# Simulated properties of Mn2Si3S9O, polymorph F3 (part 2 of 3)

The nominal charges in Mn2Si3S9O are Mn +4, Si +4, S -2 and O -2. A structure search gave the polymorphs and their orderings their names. “The learned potential” is the interatomic potential of that search. Our DFT code, like VASP, is a plane-wave DFT code. These logs supplement a report on the compound, whose other calculations supply the inputs that aren't derived here.

F3-1, one ordering of polymorph F3, as relaxed in r²SCAN+rVV10 with no U, in fractional coordinates:
P1; a 9.628, b 11.673, c 13.258, α 76.4, β 72.2, γ 81.8
Mn 0.175 0.379 0.519
Mn 0.095 0.222 0.768
Mn 0.681 0.894 0.524
Mn 0.598 0.240 0.277
Mn 0.166 0.872 0.021
Mn 0.096 0.722 0.270
Mn 0.670 0.384 0.019
Mn 0.593 0.729 0.767
Si 0.292 0.926 0.763
Si 0.171 0.018 0.197
Si 0.329 0.751 0.588
Si 0.811 0.939 0.269
Si 0.636 0.028 0.719
Si 0.815 0.258 0.600
Si 0.286 0.423 0.261
Si 0.168 0.515 0.707
Si 0.336 0.249 0.084
Si 0.810 0.439 0.763
Si 0.640 0.524 0.208
Si 0.804 0.763 0.103
S 0.676 0.895 0.186
S 0.144 0.029 0.867
S 0.328 0.974 0.376
S 0.545 0.720 0.598
S 0.335 0.792 0.419
S 0.119 0.032 0.362
S 0.976 0.039 0.143
S 0.877 0.800 0.381
S 0.286 0.857 0.164
S 0.181 0.880 0.664
S 0.680 0.053 0.370
S 0.779 0.997 0.902
S 0.031 0.207 0.606
S 0.845 0.301 0.429
S 0.565 0.025 0.889
S 0.456 0.039 0.650
S 0.344 0.278 0.373
S 0.774 0.878 0.679
S 0.687 0.403 0.667
S 0.135 0.525 0.363
S 0.324 0.488 0.883
S 0.543 0.209 0.112
S 0.374 0.307 0.910
S 0.109 0.520 0.874
S 0.982 0.540 0.644
S 0.865 0.292 0.874
S 0.287 0.356 0.668
S 0.179 0.373 0.161
S 0.681 0.551 0.867
S 0.626 0.337 0.436
S 0.018 0.705 0.113
S 0.829 0.817 0.931
S 0.587 0.517 0.380
S 0.454 0.532 0.146
S 0.356 0.783 0.874
S 0.784 0.380 0.163
O 0.263 0.623 0.630
O 0.716 0.146 0.651
O 0.262 0.124 0.113
O 0.706 0.649 0.145
Mn has 4 or 5 S at 2.37–2.90 Å (uncounted ones from 2.89); Si has 4 S/O at 1.61–2.18 Å; S–S contacts of 2.06–2.09 Å.
By those neighbours, the Mn polyhedra share corners and edges with one another and form sheets; the Si polyhedra share corners with one another and form chains. All the bonds between cations and anions together form isolated groups and a three-dimensional network.

A calculation below may use another cell or other axes, or relax the structure again.

## The vibrations under pressure: polymorph F3 of Mn2Si3S9O

The state of this polymorph that was run is F3-1.

The modes are from r²SCAN+rVV10 with a Hubbard U of 3.41 eV on Mn, in our DFT code. The log of the vibrations tells of the spins and the U.

Pressure shortens bonds and usually raises their frequencies, and a mode that falls instead may point to a coming distortion. The elastic constants and the atoms' shifts under strain, from strained cells, gave the cell and the atoms for a small pressure of each sign. Each of those cells then had its force constants calculated as the relaxed one had, by displacements of 0.015 Å in r²SCAN+rVV10 with a Hubbard U of 3.41 eV on Mn, in our DFT code.

### The squeezed cell

Its vectors, as rows in Å, are:

```
 9.5953   0.0387   0.0045
 1.6700  11.5995  -0.0276
 4.0869   2.6394  12.4036
```

It returned this stress in GPa, positive in tension:

```
-0.2369  -0.0031   0.0019
-0.0031  -0.2345  -0.0029
 0.0019  -0.0029  -0.2387
```

So its pressure is +0.2368 GPa from the relaxed cell's -0.0001, at a volume -1.20% from it. The largest force left on an atom is 10.6 meV/Å. Its displaced cells returned these forces in eV/Å, with the shifts in Å:

```
at rest
O1 0.00087 0.00075 0.00081
O2 -0.00136 -0.00163 0.00205
O3 0.00025 0.00014 -0.00048
O4 0.00194 0.00263 -0.00412
Si1 -0.00025 -0.00068 0.00349
Si2 0.00113 -0.00001 0.00120
Si3 -0.00089 0.00134 0.00065
Si4 0.00009 0.00179 0.00146
Si5 0.00188 0.00153 -0.00188
Si6 -0.00171 -0.00032 0.00003
Si7 -0.00135 0.00007 0.00319
Si8 0.00129 -0.00022 -0.00048
Si9 -0.00208 -0.00021 0.00022
Si10 -0.00045 0.00003 0.00224
Si11 0.00045 -0.00121 0.00138
Si12 -0.00320 -0.00328 0.00086
S1 0.00366 -0.00053 0.00025
S2 -0.00058 0.00203 -0.00306
S3 -0.00136 -0.00127 0.00297
S4 -0.00033 0.00118 -0.00002
S5 -0.00023 0.00204 -0.00071
S6 0.00102 -0.00097 0.00044
S7 -0.00135 0.00002 0.00097
S8 0.00039 0.00076 -0.00062
S9 -0.00228 0.00147 -0.00143
S10 0.00222 -0.00190 -0.00163
S11 0.00169 -0.00193 -0.00264
S12 -0.00031 -0.00148 0.00000
S13 -0.00086 0.00050 -0.00033
S14 -0.00061 -0.00020 0.00049
S15 0.00155 -0.00199 -0.00119
S16 0.00234 -0.00031 -0.00009
S17 0.00282 -0.00095 -0.00218
S18 -0.00481 0.00251 -0.00038
S19 0.00298 -0.00079 0.00021
S20 0.00010 0.00919 -0.00523
S21 0.00012 -0.00038 -0.00026
S22 -0.00116 0.00103 0.00081
S23 0.00021 0.00166 0.00267
S24 0.00007 -0.00027 0.00101
S25 0.00041 0.00012 -0.00072
S26 -0.00119 0.00256 -0.00101
S27 -0.00386 0.00065 -0.00051
S28 0.00269 -0.00315 -0.00157
S29 0.00190 -0.00268 -0.00081
S30 0.00118 -0.00039 -0.00065
S31 -0.00089 0.00012 0.00014
S32 -0.00021 0.00182 0.00119
S33 -0.00035 0.00047 0.00060
S34 0.00137 0.00002 0.00092
S35 0.00178 0.00008 -0.00341
S36 -0.00236 0.00213 0.00010
Mn1 -0.00072 0.00004 -0.00319
Mn2 0.00134 -0.00342 0.00213
Mn3 0.00015 0.00018 -0.00063
Mn4 -0.00163 0.00031 0.00030
Mn5 -0.00061 -0.00022 -0.00057
Mn6 0.00194 -0.00894 0.00499
Mn7 -0.00137 0.00010 0.00010
Mn8 -0.00149 0.00003 0.00192

O1 moved by 0.01500 0.00006 0.00001
O1 -0.23326 -0.28294 0.18058
O2 -0.00013 0.00172 0.00119
O3 0.00119 0.00186 -0.00187
O4 0.00150 0.00173 -0.00408
Si1 -0.00142 -0.00381 0.00112
Si2 0.00069 -0.00048 0.00322
Si3 0.08040 0.12324 -0.05022
Si4 0.00072 0.00137 0.00278
Si5 0.00176 -0.00225 -0.00240
Si6 -0.00186 -0.00451 -0.00139
Si7 -0.00066 -0.00028 0.00322
Si8 0.10926 0.11389 -0.10051
Si9 -0.00227 -0.00187 0.00233
Si10 -0.00789 -0.00314 0.01588
Si11 0.00092 -0.00028 0.00195
Si12 -0.00313 -0.00214 0.00127
S1 0.00354 -0.00093 -0.00010
S2 -0.00087 0.00377 -0.00282
S3 -0.00214 -0.00215 0.00244
S4 0.03317 0.02480 -0.00713
S5 -0.00249 0.00511 -0.00089
S6 0.00049 -0.00084 -0.00080
S7 -0.00135 0.00016 0.00024
S8 0.00161 0.00024 -0.00312
S9 -0.00243 0.00143 -0.00188
S10 -0.00154 0.00165 -0.00164
S11 0.00156 -0.00072 -0.00401
S12 -0.00040 -0.00165 0.00025
S13 -0.00043 0.00193 -0.00015
S14 -0.00020 0.00006 0.00108
S15 0.00173 -0.00163 -0.00079
S16 0.00214 0.00126 0.00070
S17 0.00245 -0.00052 -0.00182
S18 -0.00338 0.00547 0.00140
S19 0.00786 0.00348 0.00048
S20 0.00004 0.00880 -0.00407
S21 0.00183 -0.00182 0.00125
S22 -0.00139 0.00139 0.00004
S23 -0.00044 0.00296 0.00179
S24 -0.00069 0.00309 -0.00711
S25 0.02614 0.01843 -0.01778
S26 -0.00057 0.00363 -0.00344
S27 -0.00659 0.00615 -0.00168
S28 0.00254 -0.00311 -0.00168
S29 0.00379 -0.00460 -0.00224
S30 0.00086 -0.00009 -0.00078
S31 -0.00108 -0.00039 -0.00004
S32 -0.00024 0.00197 0.00109
S33 -0.00047 0.00059 0.00056
S34 0.00106 -0.00010 0.00074
S35 0.00142 0.00076 -0.00164
S36 -0.00229 0.00182 -0.00043
Mn1 -0.00039 -0.00308 -0.00665
Mn2 0.00084 -0.00638 0.00293
Mn3 -0.00303 -0.00595 0.00269
Mn4 -0.00103 -0.00084 0.00093
Mn5 -0.00006 -0.00031 -0.00069
Mn6 0.00157 -0.00714 0.00505
Mn7 -0.00167 0.00026 0.00142
Mn8 -0.00527 0.00092 -0.00478

O1 moved by -0.01500 -0.00006 -0.00001
O1 0.23628 0.28573 -0.18182
O2 -0.00261 -0.00499 0.00291
O3 -0.00068 -0.00158 0.00091
O4 0.00239 0.00353 -0.00417
Si1 0.00103 0.00244 0.00594
Si2 0.00156 0.00046 -0.00083
Si3 -0.08246 -0.11573 0.04939
Si4 -0.00055 0.00220 0.00016
Si5 0.00203 0.00530 -0.00137
Si6 -0.00158 0.00393 0.00148
Si7 -0.00203 0.00044 0.00315
Si8 -0.10772 -0.12028 0.10461
Si9 -0.00189 0.00146 -0.00188
Si10 0.00702 0.00323 -0.01154
Si11 -0.00001 -0.00214 0.00081
Si12 -0.00326 -0.00442 0.00045
S1 0.00378 -0.00013 0.00060
S2 -0.00030 0.00029 -0.00333
S3 -0.00063 -0.00037 0.00354
S4 -0.03300 -0.02199 0.00690
S5 0.00197 -0.00111 -0.00049
S6 0.00156 -0.00110 0.00167
S7 -0.00134 -0.00011 0.00170
S8 -0.00083 0.00128 0.00187
S9 -0.00213 0.00151 -0.00099
S10 0.00585 -0.00567 -0.00168
S11 0.00182 -0.00312 -0.00127
S12 -0.00022 -0.00130 -0.00026
S13 -0.00127 -0.00095 -0.00052
S14 -0.00103 -0.00046 -0.00011
S15 0.00136 -0.00234 -0.00158
S16 0.00251 -0.00186 -0.00087
S17 0.00319 -0.00137 -0.00254
S18 -0.00622 -0.00042 -0.00214
S19 -0.00197 -0.00510 -0.00008
S20 0.00015 0.00958 -0.00638
S21 -0.00154 0.00102 -0.00173
S22 -0.00094 0.00066 0.00158
S23 0.00087 0.00037 0.00354
S24 0.00094 -0.00358 0.00905
S25 -0.02612 -0.01866 0.01655
S26 -0.00180 0.00146 0.00146
S27 -0.00098 -0.00473 0.00062
S28 0.00284 -0.00320 -0.00146
S29 0.00000 -0.00075 0.00067
S30 0.00150 -0.00068 -0.00053
S31 -0.00070 0.00062 0.00033
S32 -0.00018 0.00167 0.00130
S33 -0.00023 0.00034 0.00065
S34 0.00168 0.00015 0.00110
S35 0.00212 -0.00058 -0.00518
S36 -0.00243 0.00243 0.00064
Mn1 -0.00109 0.00320 0.00027
Mn2 0.00180 -0.00045 0.00135
Mn3 0.00334 0.00627 -0.00393
Mn4 -0.00222 0.00145 -0.00033
Mn5 -0.00116 -0.00014 -0.00045
Mn6 0.00231 -0.01074 0.00495
Mn7 -0.00108 -0.00006 -0.00125
Mn8 0.00230 -0.00088 0.00856

O1 moved by 0.00214 0.01485 -0.00004
O1 -0.31407 -0.58156 0.31114
O2 0.00195 0.00384 0.00020
O3 0.00236 0.00433 -0.00414
O4 0.00095 0.00026 -0.00336
Si1 -0.01447 -0.00696 -0.01087
Si2 0.00125 -0.00071 0.00680
Si3 0.13412 0.29771 -0.11564
Si4 0.00085 0.00134 0.00217
Si5 0.00005 -0.00329 -0.00281
Si6 -0.00315 -0.00459 -0.00084
Si7 -0.00030 0.00029 0.00336
Si8 0.12417 0.19357 -0.14361
Si9 -0.00246 -0.00417 0.00493
Si10 -0.00646 -0.00337 0.01314
Si11 0.00062 0.00091 0.00044
Si12 -0.00309 -0.00061 0.00126
S1 0.00363 -0.00116 -0.00020
S2 -0.00020 0.00755 -0.00102
S3 0.00055 -0.00289 -0.00192
S4 0.02444 0.01205 -0.00372
S5 0.00267 0.01431 -0.01133
S6 -0.00083 -0.00132 -0.00122
S7 -0.00204 -0.00001 -0.00001
S8 0.00108 0.00029 -0.00270
S9 -0.00294 0.00118 -0.00252
S10 0.01232 0.03101 0.00605
S11 0.00153 -0.00042 -0.00384
S12 -0.00009 -0.00191 0.00032
S13 0.00231 0.00271 0.00035
S14 -0.00019 0.00005 0.00118
S15 0.00165 -0.00156 -0.00069
S16 0.00535 0.00244 0.00134
S17 0.00225 -0.00002 -0.00095
S18 -0.00382 0.00481 0.00117
S19 0.00689 0.00285 0.00051
S20 0.00032 0.00790 -0.00338
S21 0.00330 -0.00134 -0.00078
S22 -0.00176 0.00191 -0.00066
S23 -0.00005 0.00238 0.00089
S24 0.00056 -0.00002 -0.00991
S25 0.02060 0.00874 -0.01308
S26 0.00047 0.00284 -0.00351
S27 0.01013 0.03930 -0.01157
S28 0.00237 -0.00307 -0.00229
S29 0.00379 -0.00517 -0.00218
S30 0.00124 -0.00068 -0.00093
S31 -0.00123 -0.00089 -0.00003
S32 -0.00022 0.00208 0.00110
S33 -0.00036 0.00103 0.00123
S34 0.00109 -0.00025 0.00094
S35 0.00329 0.00006 -0.00001
S36 -0.00216 0.00195 -0.00012
Mn1 -0.00554 -0.00342 -0.01143
Mn2 -0.00545 -0.01068 0.00742
Mn3 -0.00227 -0.00460 0.00172
Mn4 -0.00093 -0.00182 0.00111
Mn5 0.00054 0.00014 -0.00067
Mn6 0.00234 -0.00577 0.00513
Mn7 -0.00183 0.00035 0.00186
Mn8 -0.00517 0.00209 -0.00385

O1 moved by -0.00214 -0.01485 0.00004
O1 0.31278 0.56980 -0.31047
O2 -0.00466 -0.00707 0.00390
O3 -0.00184 -0.00402 0.00316
O4 0.00294 0.00499 -0.00488
Si1 0.01380 0.00560 0.01772
Si2 0.00100 0.00067 -0.00439
Si3 -0.12185 -0.27022 0.10402
Si4 -0.00067 0.00224 0.00076
Si5 0.00368 0.00636 -0.00097
Si6 -0.00025 0.00391 0.00090
Si7 -0.00238 -0.00015 0.00303
Si8 -0.13273 -0.20578 0.15681
Si9 -0.00170 0.00375 -0.00445
Si10 0.00550 0.00345 -0.00859
Si11 0.00028 -0.00331 0.00231
Si12 -0.00330 -0.00593 0.00045
S1 0.00369 0.00009 0.00070
S2 -0.00095 -0.00347 -0.00504
S3 -0.00332 0.00034 0.00785
S4 -0.02485 -0.00977 0.00364
S5 -0.00310 -0.01019 0.00956
S6 0.00289 -0.00062 0.00209
S7 -0.00066 0.00005 0.00196
S8 -0.00031 0.00123 0.00147
S9 -0.00164 0.00176 -0.00035
S10 -0.00780 -0.03393 -0.00916
S11 0.00185 -0.00343 -0.00144
S12 -0.00053 -0.00104 -0.00033
S13 -0.00406 -0.00169 -0.00102
S14 -0.00103 -0.00044 -0.00020
S15 0.00145 -0.00242 -0.00168
S16 -0.00064 -0.00306 -0.00150
S17 0.00338 -0.00188 -0.00343
S18 -0.00579 0.00020 -0.00192
S19 -0.00090 -0.00442 -0.00009
S20 -0.00013 0.01049 -0.00707
S21 -0.00298 0.00055 0.00028
S22 -0.00056 0.00014 0.00228
S23 0.00046 0.00096 0.00440
S24 -0.00041 -0.00030 0.01169
S25 -0.01990 -0.00836 0.01162
S26 -0.00286 0.00230 0.00149
S27 -0.01793 -0.03895 0.01076
S28 0.00301 -0.00323 -0.00086
S29 0.00001 -0.00019 0.00058
S30 0.00111 -0.00010 -0.00037
S31 -0.00056 0.00112 0.00033
S32 -0.00020 0.00156 0.00129
S33 -0.00035 -0.00009 -0.00003
S34 0.00165 0.00030 0.00090
S35 0.00030 0.00008 -0.00677
S36 -0.00256 0.00230 0.00033
Mn1 0.00413 0.00347 0.00508
Mn2 0.00819 0.00379 -0.00319
Mn3 0.00257 0.00497 -0.00297
Mn4 -0.00232 0.00243 -0.00050
Mn5 -0.00176 -0.00057 -0.00050
Mn6 0.00155 -0.01209 0.00485
Mn7 -0.00092 -0.00015 -0.00167
Mn8 0.00219 -0.00201 0.00767

O1 moved by 0.00460 0.00297 0.01396
O1 0.04180 0.07598 -0.11505
O2 -0.00100 -0.00113 0.00161
O3 -0.00077 -0.00203 0.00221
O4 0.00174 0.00266 -0.00344
Si1 -0.00159 -0.00240 0.00220
Si2 0.00061 -0.00040 -0.00293
Si3 0.00361 -0.00492 0.03315
Si4 0.00009 0.00165 0.00136
Si5 0.00130 0.00144 -0.00156
Si6 -0.00137 -0.00063 0.00083
Si7 -0.00189 -0.00102 0.00142
Si8 -0.03516 -0.05529 0.07657
Si9 -0.00247 0.00115 -0.00387
Si10 -0.00167 -0.00092 0.00601
Si11 0.00035 -0.00196 -0.00014
Si12 -0.00275 -0.00403 -0.00033
S1 0.00365 -0.00016 0.00063
S2 -0.00075 0.00222 -0.00296
S3 -0.00521 0.00032 0.00778
S4 0.00297 0.00416 -0.00718
S5 -0.00315 -0.01540 0.00550
S6 0.00340 -0.00041 0.00179
S7 -0.00079 0.00029 0.00162
S8 0.00114 0.00077 -0.00109
S9 -0.00190 0.00181 -0.00046
S10 0.00186 0.00745 -0.00507
S11 0.00155 -0.00190 -0.00272
S12 -0.00044 -0.00140 0.00003
S13 -0.00136 0.00075 -0.00080
S14 -0.00094 0.00003 0.00016
S15 0.00175 -0.00200 -0.00132
S16 0.00282 -0.00018 -0.00015
S17 0.00304 -0.00107 -0.00171
S18 -0.00465 0.00232 -0.00060
S19 0.00375 -0.00027 0.00013
S20 0.00024 0.00986 -0.00448
S21 -0.00607 0.00178 -0.00119
S22 -0.00034 0.00075 0.00193
S23 0.00089 0.00055 0.00526
S24 -0.00381 -0.01089 0.02059
S25 0.00637 0.00355 -0.00907
S26 -0.00153 0.00272 -0.00200
S27 -0.00513 0.00158 -0.00621
S28 0.00317 -0.00261 -0.00047
S29 0.00261 -0.00300 -0.00180
S30 0.00132 -0.00070 -0.00025
S31 -0.00073 0.00048 0.00064
S32 -0.00001 0.00172 0.00146
S33 0.00004 0.00066 0.00111
S34 0.00142 0.00023 0.00133
S35 0.00195 0.00062 -0.00323
S36 -0.00260 0.00257 0.00080
Mn1 -0.00115 -0.00171 -0.00234
Mn2 0.00138 -0.00330 0.00238
Mn3 -0.00044 -0.00067 0.00022
Mn4 -0.00153 0.00057 -0.00046
Mn5 -0.00078 -0.00081 -0.00182
Mn6 0.00090 -0.00930 0.00407
Mn7 -0.00125 0.00013 -0.00048
Mn8 -0.00251 -0.00028 0.00239

O1 moved by -0.00460 -0.00297 -0.01396
O1 -0.03832 -0.07154 0.11678
O2 -0.00173 -0.00213 0.00250
O3 0.00127 0.00230 -0.00316
O4 0.00215 0.00260 -0.00482
Si1 0.00113 0.00103 0.00485
Si2 0.00166 0.00039 0.00534
Si3 -0.00643 0.00519 -0.03068
Si4 0.00008 0.00193 0.00156
Si5 0.00247 0.00164 -0.00218
Si6 -0.00205 -0.00001 -0.00078
Si7 -0.00082 0.00116 0.00495
Si8 0.03713 0.05428 -0.07895
Si9 -0.00170 -0.00156 0.00429
Si10 0.00076 0.00096 -0.00145
Si11 0.00055 -0.00046 0.00290
Si12 -0.00364 -0.00253 0.00205
S1 0.00367 -0.00091 -0.00013
S2 -0.00042 0.00184 -0.00319
S3 0.00249 -0.00285 -0.00186
S4 -0.00372 -0.00188 0.00714
S5 0.00271 0.01968 -0.00715
S6 -0.00137 -0.00153 -0.00092
S7 -0.00191 -0.00026 0.00032
S8 -0.00037 0.00076 -0.00013
S9 -0.00267 0.00112 -0.00241
S10 0.00249 -0.01130 0.00173
S11 0.00184 -0.00196 -0.00254
S12 -0.00019 -0.00155 -0.00004
S13 -0.00035 0.00026 0.00014
S14 -0.00028 -0.00043 0.00082
S15 0.00135 -0.00198 -0.00106
S16 0.00185 -0.00044 -0.00004
S17 0.00260 -0.00082 -0.00265
S18 -0.00497 0.00269 -0.00016
S19 0.00224 -0.00129 0.00028
S20 -0.00005 0.00852 -0.00597
S21 0.00629 -0.00258 0.00074
S22 -0.00197 0.00130 -0.00030
S23 -0.00046 0.00278 0.00010
S24 0.00385 0.01018 -0.01814
S25 -0.00548 -0.00322 0.00755
S26 -0.00085 0.00240 -0.00002
S27 -0.00254 -0.00023 0.00512
S28 0.00222 -0.00368 -0.00267
S29 0.00119 -0.00235 0.00018
S30 0.00102 -0.00007 -0.00106
S31 -0.00106 -0.00024 -0.00036
S32 -0.00040 0.00192 0.00092
S33 -0.00075 0.00027 0.00009
S34 0.00132 -0.00019 0.00051
S35 0.00161 -0.00044 -0.00360
S36 -0.00212 0.00168 -0.00059
Mn1 -0.00028 0.00181 -0.00408
Mn2 0.00128 -0.00355 0.00189
Mn3 0.00076 0.00106 -0.00151
Mn4 -0.00173 0.00005 0.00106
Mn5 -0.00044 0.00036 0.00069
Mn6 0.00300 -0.00859 0.00593
Mn7 -0.00150 0.00007 0.00068
Mn8 -0.00046 0.00034 0.00147

O2 moved by 0.01500 0.00006 0.00001
O1 0.00211 0.00393 0.00012
O2 -0.27486 -0.30580 0.19621
O3 -0.00011 -0.00102 -0.00068
O4 0.00304 0.00466 -0.00561
Si1 -0.00787 -0.00500 0.01670
Si2 0.00148 0.00084 0.00176
Si3 -0.00039 -0.00324 -0.00118
Si4 0.00051 0.00161 0.00177
Si5 0.08947 0.11309 -0.07595
Si6 0.14092 0.14298 -0.08408
Si7 -0.00075 -0.00050 0.00477
Si8 0.00027 -0.00317 -0.00098
Si9 -0.00188 0.00153 0.00089
Si10 -0.00444 -0.00345 -0.00188
Si11 -0.00007 -0.00259 0.00346
Si12 -0.00344 -0.00467 0.00344
S1 0.00350 -0.00060 -0.00004
S2 0.00144 0.00031 -0.00434
S3 -0.00153 -0.00075 0.00287
S4 -0.00047 0.00301 0.00014
S5 -0.00019 0.00205 -0.00007
S6 0.00107 -0.00081 0.00036
S7 -0.00162 -0.00008 0.00085
S8 0.00000 0.00111 -0.00026
S9 -0.00208 0.00131 -0.00211
S10 0.00659 0.00277 -0.00100
S11 0.00166 -0.00263 -0.00168
S12 0.00199 -0.00316 0.00132
S13 0.03019 0.01682 -0.00936
S14 -0.00285 0.00391 -0.00701
S15 0.00043 0.00287 -0.01120
S16 0.02577 0.02055 -0.01430
S17 0.00357 -0.00103 -0.00472
S18 -0.00887 0.00568 -0.00031
S19 0.00280 0.00891 0.00048
S20 -0.00014 0.01037 -0.00665
S21 0.00005 -0.00069 -0.00022
S22 -0.00154 0.00044 0.00046
S23 -0.00004 0.00211 0.00285
S24 0.00047 -0.00007 0.00139
S25 0.00139 0.00132 0.00005
S26 -0.00096 0.00325 0.00096
S27 -0.00215 0.00300 0.00098
S28 0.00259 -0.00369 -0.00216
S29 0.00171 -0.00060 -0.00003
S30 0.00462 -0.00248 -0.00074
S31 -0.00133 0.00052 -0.00072
S32 -0.00105 0.00336 -0.00006
S33 -0.00136 0.00208 -0.00032
S34 0.00145 0.00027 0.00019
S35 0.00225 0.00140 -0.00580
S36 -0.00254 0.00215 -0.00026
Mn1 -0.00381 -0.00582 0.00020
Mn2 -0.00317 -0.00217 -0.00393
Mn3 0.00102 -0.00259 -0.00405
Mn4 -0.00218 0.00206 0.00072
Mn5 -0.00100 -0.00011 0.00071
Mn6 0.00239 -0.01035 0.00579
Mn7 -0.00075 0.00005 -0.00022
Mn8 -0.00132 -0.00322 0.00249

O2 moved by -0.01500 -0.00006 -0.00001
O1 -0.00037 -0.00243 0.00150
O2 0.26757 0.29766 -0.18925
O3 0.00062 0.00130 -0.00028
O4 0.00085 0.00061 -0.00265
Si1 0.00737 0.00367 -0.00981
Si2 0.00077 -0.00086 0.00065
Si3 -0.00142 0.00594 0.00251
Si4 -0.00033 0.00198 0.00116
Si5 -0.08564 -0.11478 0.07542
Si6 -0.14001 -0.13392 0.07840
Si7 -0.00194 0.00063 0.00162
Si8 0.00233 0.00270 0.00001
Si9 -0.00229 -0.00194 -0.00045
Si10 0.00360 0.00346 0.00639
Si11 0.00097 0.00016 -0.00070
Si12 -0.00294 -0.00189 -0.00170
S1 0.00382 -0.00047 0.00054
S2 -0.00261 0.00375 -0.00175
S3 -0.00120 -0.00177 0.00307
S4 -0.00015 -0.00065 -0.00018
S5 -0.00027 0.00202 -0.00136
S6 0.00097 -0.00114 0.00051
S7 -0.00108 0.00012 0.00110
S8 0.00077 0.00041 -0.00096
S9 -0.00249 0.00162 -0.00076
S10 -0.00220 -0.00661 -0.00229
S11 0.00172 -0.00123 -0.00359
S12 -0.00256 0.00018 -0.00129
S13 -0.03104 -0.01551 0.00843
S14 0.00154 -0.00435 0.00804
S15 0.00280 -0.00680 0.00873
S16 -0.02168 -0.02164 0.01420
S17 0.00208 -0.00086 0.00033
S18 -0.00061 -0.00040 -0.00049
S19 0.00300 -0.01055 -0.00010
S20 0.00033 0.00802 -0.00381
S21 0.00019 -0.00007 -0.00029
S22 -0.00078 0.00161 0.00117
S23 0.00047 0.00122 0.00248
S24 -0.00032 -0.00046 0.00064
S25 -0.00060 -0.00106 -0.00148
S26 -0.00145 0.00189 -0.00297
S27 -0.00556 -0.00167 -0.00199
S28 0.00279 -0.00261 -0.00098
S29 0.00209 -0.00473 -0.00160
S30 -0.00231 0.00173 -0.00058
S31 -0.00047 -0.00028 0.00101
S32 0.00064 0.00029 0.00244
S33 0.00065 -0.00115 0.00152
S34 0.00130 -0.00022 0.00165
S35 0.00134 -0.00126 -0.00099
S36 -0.00217 0.00210 0.00047
Mn1 0.00237 0.00584 -0.00654
Mn2 0.00584 -0.00469 0.00811
Mn3 -0.00077 0.00297 0.00276
Mn4 -0.00108 -0.00144 -0.00012
Mn5 -0.00022 -0.00034 -0.00187
Mn6 0.00150 -0.00753 0.00420
Mn7 -0.00199 0.00014 0.00042
Mn8 -0.00172 0.00328 0.00138

O2 moved by 0.00214 0.01485 -0.00004
O1 0.00435 0.00617 -0.00090
O2 -0.33856 -0.54304 0.30639
O3 -0.00054 -0.00223 -0.00018
O4 0.00416 0.00697 -0.00755
Si1 -0.00666 -0.00511 0.01443
Si2 0.00158 0.00140 0.00137
Si3 -0.00206 -0.00405 -0.00085
Si4 0.00068 0.00233 0.00166
Si5 0.11926 0.23913 -0.14081
Si6 0.16184 0.21425 -0.11374
Si7 -0.00094 -0.00041 0.00438
Si8 -0.00172 -0.00374 -0.00147
Si9 -0.00208 0.00309 0.00017
Si10 -0.01711 -0.00506 -0.01350
Si11 0.00022 -0.00348 0.00575
Si12 -0.00371 -0.00641 0.00554
S1 0.00332 -0.00073 -0.00049
S2 0.00137 -0.00007 -0.00426
S3 -0.00146 -0.00063 0.00290
S4 0.00232 0.00393 0.00068
S5 0.00005 0.00193 0.00009
S6 0.00119 -0.00071 0.00040
S7 -0.00173 -0.00027 0.00098
S8 -0.00025 0.00130 0.00067
S9 -0.00200 0.00128 -0.00223
S10 0.00582 0.00240 -0.00091
S11 0.00203 -0.00378 -0.00088
S12 0.00341 -0.00265 0.00028
S13 0.01652 0.00352 -0.00401
S14 0.00044 0.00505 -0.01665
S15 0.00286 0.00007 -0.01433
S16 0.02297 0.01260 -0.01123
S17 0.00270 -0.00101 -0.00404
S18 0.00460 0.03972 -0.00771
S19 0.02151 0.03781 0.00741
S20 -0.00013 0.01057 -0.00651
S21 0.00030 -0.00112 -0.00013
S22 -0.00164 0.00005 0.00065
S23 0.00017 0.00210 0.00287
S24 0.00053 -0.00002 0.00151
S25 0.00469 0.00164 0.00066
S26 0.00074 0.00246 0.00248
S27 -0.00271 0.00178 0.00058
S28 0.00275 -0.00384 -0.00203
S29 0.00230 0.00338 0.00167
S30 0.00700 -0.00312 -0.00047
S31 -0.00165 0.00088 -0.00112
S32 -0.00081 0.00302 -0.00063
S33 -0.00119 0.00137 -0.00186
S34 0.00096 0.00011 0.00003
S35 0.00324 0.00084 -0.00588
S36 -0.00304 0.00209 -0.00122
Mn1 -0.00266 -0.00312 -0.00097
Mn2 -0.00241 -0.00061 -0.00225
Mn3 -0.00358 -0.00286 -0.00908
Mn4 -0.00131 0.00366 0.00123
Mn5 -0.00111 -0.00003 0.00112
Mn6 0.00276 -0.01110 0.00600
Mn7 -0.00018 0.00036 -0.00032
Mn8 -0.00741 -0.00807 0.00635

O2 moved by -0.00214 -0.01485 0.00004
O1 -0.00261 -0.00468 0.00253
O2 0.33333 0.54390 -0.30640
O3 0.00105 0.00251 -0.00078
O4 -0.00027 -0.00170 -0.00070
Si1 0.00612 0.00378 -0.00747
Si2 0.00067 -0.00142 0.00104
Si3 0.00030 0.00673 0.00217
Si4 -0.00050 0.00124 0.00127
Si5 -0.12777 -0.25423 0.15254
Si6 -0.15028 -0.20081 0.10237
Si7 -0.00176 0.00056 0.00198
Si8 0.00427 0.00335 0.00049
Si9 -0.00208 -0.00351 0.00027
Si10 0.01606 0.00516 0.01789
Si11 0.00069 0.00105 -0.00301
Si12 -0.00268 -0.00014 -0.00380
S1 0.00399 -0.00033 0.00099
S2 -0.00255 0.00414 -0.00185
S3 -0.00127 -0.00191 0.00304
S4 -0.00300 -0.00156 -0.00073
S5 -0.00052 0.00214 -0.00153
S6 0.00085 -0.00124 0.00047
S7 -0.00096 0.00031 0.00097
S8 0.00102 0.00022 -0.00191
S9 -0.00257 0.00165 -0.00065
S10 -0.00140 -0.00623 -0.00236
S11 0.00135 -0.00006 -0.00440
S12 -0.00395 -0.00033 -0.00026
S13 -0.01834 -0.00272 0.00336
S14 -0.00163 -0.00558 0.01751
S15 0.00024 -0.00386 0.01184
S16 -0.01862 -0.01327 0.01111
S17 0.00293 -0.00088 -0.00030
S18 -0.01419 -0.03561 0.00713
S19 -0.01532 -0.03836 -0.00691
S20 0.00032 0.00781 -0.00393
S21 -0.00006 0.00035 -0.00039
S22 -0.00068 0.00201 0.00098
S23 0.00025 0.00122 0.00246
S24 -0.00038 -0.00051 0.00052
S25 -0.00384 -0.00141 -0.00210
S26 -0.00310 0.00263 -0.00448
S27 -0.00502 -0.00051 -0.00162
S28 0.00264 -0.00246 -0.00111
S29 0.00152 -0.00873 -0.00322
S30 -0.00468 0.00236 -0.00086
S31 -0.00014 -0.00065 0.00140
S32 0.00038 0.00063 0.00299
S33 0.00049 -0.00044 0.00308
S34 0.00178 -0.00007 0.00182
S35 0.00032 -0.00066 -0.00092
S36 -0.00168 0.00217 0.00143
Mn1 0.00123 0.00325 -0.00543
Mn2 0.00511 -0.00624 0.00655
Mn3 0.00391 0.00321 0.00788
Mn4 -0.00194 -0.00305 -0.00063
Mn5 -0.00011 -0.00042 -0.00227
Mn6 0.00112 -0.00677 0.00399
Mn7 -0.00256 -0.00015 0.00050
Mn8 0.00450 0.00812 -0.00254

O2 moved by 0.00460 0.00297 0.01396
O1 0.00111 0.00109 0.00044
O2 0.03550 0.06855 -0.10063
O3 0.00001 0.00051 0.00032
O4 0.00082 0.00031 -0.00153
Si1 -0.00173 -0.00203 0.00785
Si2 0.00155 -0.00068 0.00009
Si3 -0.00026 0.00088 0.00086
Si4 0.00012 0.00032 0.00003
Si5 -0.01704 -0.04483 0.05562
Si6 -0.00740 -0.01292 0.03578
Si7 -0.00143 0.00007 0.00257
Si8 0.00065 0.00013 0.00007
Si9 -0.00196 -0.00146 -0.00104
Si10 -0.00184 -0.00163 0.00131
Si11 0.00011 -0.00067 -0.00205
Si12 -0.00326 -0.00243 -0.00292
S1 0.00400 0.00013 0.00114
S2 0.00011 0.00177 -0.00429
S3 -0.00136 -0.00139 0.00309
S4 -0.00093 0.00155 -0.00040
S5 -0.00042 0.00218 -0.00082
S6 0.00117 -0.00099 0.00066
S7 -0.00150 0.00027 0.00129
S8 0.00029 0.00107 -0.00030
S9 -0.00271 0.00158 -0.00078
S10 0.00304 -0.00103 -0.00163
S11 0.00138 -0.00081 -0.00197
S12 -0.00629 0.00022 -0.00152
S13 0.00062 0.00192 -0.00660
S14 -0.00377 -0.01345 0.01672
S15 -0.00249 -0.01334 0.01651
S16 0.00891 0.00503 -0.00820
S17 0.00375 -0.00103 -0.00225
S18 -0.00608 0.00348 -0.00608
S19 0.00363 0.00820 -0.00494
S20 -0.00007 0.00882 -0.00502
S21 0.00021 -0.00033 -0.00013
S22 -0.00074 0.00141 0.00138
S23 0.00065 0.00137 0.00267
S24 -0.00004 -0.00022 0.00077
S25 0.00097 0.00008 -0.00083
S26 -0.00085 0.00303 -0.00090
S27 -0.00374 0.00027 -0.00085
S28 0.00271 -0.00258 -0.00101
S29 0.00178 -0.00254 -0.00085
S30 -0.00498 0.00237 -0.00170
S31 -0.00009 -0.00008 0.00102
S32 0.00065 0.00072 0.00369
S33 0.00074 -0.00041 0.00330
S34 0.00180 0.00021 0.00153
S35 0.00147 0.00028 -0.00454
S36 -0.00181 0.00237 0.00141
Mn1 -0.00121 -0.00042 -0.00240
Mn2 0.00045 -0.00347 0.00290
Mn3 0.00012 -0.00173 -0.00010
Mn4 -0.00286 -0.00062 -0.00113
Mn5 -0.00025 -0.00016 -0.00083
Mn6 0.00189 -0.00846 0.00429
Mn7 -0.00165 -0.00053 -0.00112
Mn8 -0.00149 0.00003 0.00211

O2 moved by -0.00460 -0.00297 -0.01396
O1 0.00062 0.00041 0.00119
O2 -0.03682 -0.07077 0.10492
O3 0.00050 -0.00022 -0.00128
O4 0.00306 0.00494 -0.00672
Si1 0.00121 0.00066 -0.00080
Si2 0.00071 0.00065 0.00231
Si3 -0.00152 0.00179 0.00043
Si4 0.00003 0.00327 0.00289
Si5 0.02088 0.04853 -0.06108
Si6 0.00263 0.01056 -0.03424
Si7 -0.00127 0.00008 0.00380
Si8 0.00194 -0.00056 -0.00102
Si9 -0.00221 0.00105 0.00148
Si10 0.00099 0.00168 0.00323
Si11 0.00080 -0.00173 0.00482
Si12 -0.00315 -0.00412 0.00463
S1 0.00333 -0.00120 -0.00063
S2 -0.00128 0.00229 -0.00185
S3 -0.00136 -0.00114 0.00286
S4 0.00028 0.00082 0.00036
S5 -0.00004 0.00189 -0.00060
S6 0.00087 -0.00095 0.00023
S7 -0.00119 -0.00023 0.00066
S8 0.00049 0.00045 -0.00093
S9 -0.00186 0.00135 -0.00209
S10 0.00141 -0.00276 -0.00164
S11 0.00201 -0.00305 -0.00331
S12 0.00565 -0.00321 0.00157
S13 -0.00242 -0.00099 0.00597
S14 0.00263 0.01325 -0.01604
S15 0.00548 0.00918 -0.01854
S16 -0.00423 -0.00561 0.00797
S17 0.00188 -0.00087 -0.00210
S18 -0.00347 0.00164 0.00528
S19 0.00225 -0.00983 0.00529
S20 0.00026 0.00955 -0.00542
S21 0.00002 -0.00043 -0.00039
S22 -0.00158 0.00064 0.00025
S23 -0.00022 0.00195 0.00266
S24 0.00018 -0.00031 0.00125
S25 -0.00017 0.00017 -0.00061
S26 -0.00154 0.00211 -0.00113
S27 -0.00399 0.00102 -0.00019
S28 0.00267 -0.00372 -0.00213
S29 0.00202 -0.00281 -0.00078
S30 0.00733 -0.00311 0.00038
S31 -0.00169 0.00032 -0.00072
S32 -0.00107 0.00293 -0.00127
S33 -0.00145 0.00133 -0.00212
S34 0.00094 -0.00017 0.00031
S35 0.00210 -0.00013 -0.00228
S36 -0.00291 0.00188 -0.00121
Mn1 -0.00022 0.00052 -0.00402
Mn2 0.00224 -0.00338 0.00139
Mn3 0.00019 0.00212 -0.00120
Mn4 -0.00038 0.00123 0.00174
Mn5 -0.00097 -0.00029 -0.00031
Mn6 0.00199 -0.00942 0.00570
Mn7 -0.00109 0.00072 0.00132
Mn8 -0.00150 0.00003 0.00175

O3 moved by 0.01500 0.00006 0.00001
O1 0.00181 0.00275 -0.00103
O2 -0.00173 -0.00238 0.00207
O3 -0.24197 -0.28253 0.16290
O4 0.00307 0.00608 -0.00464
Si1 0.00089 -0.00132 0.00340
Si2 0.09577 0.09532 -0.09700
Si3 -0.00078 -0.00013 0.00323
Si4 -0.00646 -0.00095 0.01591
Si5 0.00255 0.00229 -0.00085
Si6 -0.00180 0.00056 0.00035
Si7 -0.00228 -0.00288 0.00075
Si8 0.00097 -0.00073 0.00186
Si9 0.10158 0.13950 -0.03753
Si10 -0.00002 -0.00023 0.00327
Si11 0.00080 -0.00533 0.00092
Si12 -0.00369 -0.00748 -0.00123
S1 0.00857 0.00362 0.00000
S2 -0.00074 0.00184 -0.00170
S3 -0.00087 -0.00170 0.00302
S4 -0.00065 0.00148 -0.00080
S5 -0.00082 0.00299 -0.00205
S6 -0.00105 0.00125 -0.00532
S7 0.02342 0.01772 -0.01826
S8 0.00082 0.00164 -0.00330
S9 -0.00520 0.00692 -0.00308
S10 0.00195 -0.00180 -0.00182
S11 0.00354 -0.00404 -0.00413
S12 -0.00095 -0.00091 -0.00007
S13 -0.00096 0.00007 -0.00044
S14 -0.00050 -0.00019 0.00031
S15 0.00216 -0.00202 -0.00196
S16 0.00183 -0.00042 -0.00026
S17 0.00237 -0.00029 -0.00036
S18 -0.00473 0.00210 -0.00113
S19 0.00296 -0.00112 -0.00014
S20 -0.00018 0.01094 -0.00495
S21 0.00115 -0.00062 -0.00229
S22 0.03188 0.02368 -0.00164
S23 -0.00272 0.00671 0.00182
S24 -0.00069 -0.00053 0.00022
S25 0.00040 0.00025 -0.00145
S26 -0.00020 0.00206 -0.00298
S27 -0.00404 0.00052 -0.00092
S28 -0.00101 0.00004 -0.00160
S29 0.00181 -0.00178 -0.00196
S30 0.00113 0.00002 -0.00038
S31 -0.00037 0.00165 0.00041
S32 0.00004 0.00154 0.00183
S33 -0.00033 0.00048 0.00112
S34 0.00094 0.00163 0.00171
S35 0.00118 0.00076 -0.00301
S36 -0.00051 0.00574 0.00171
Mn1 -0.00027 -0.00011 -0.00322
Mn2 0.00081 -0.00173 0.00182
Mn3 -0.00013 0.00044 0.00078
Mn4 -0.00519 0.00051 -0.00665
Mn5 -0.00041 -0.00362 -0.00393
Mn6 0.00137 -0.01187 0.00575
Mn7 -0.00363 -0.00540 0.00430
Mn8 -0.00088 -0.00099 0.00263

O3 moved by -0.01500 -0.00006 -0.00001
O1 -0.00007 -0.00125 0.00265
O2 -0.00100 -0.00087 0.00203
O3 0.24133 0.28012 -0.16596
O4 0.00081 -0.00082 -0.00361
Si1 -0.00139 -0.00002 0.00359
Si2 -0.09377 -0.09981 0.10370
Si3 -0.00098 0.00281 -0.00190
Si4 0.00664 0.00456 -0.01311
Si5 0.00121 0.00077 -0.00291
Si6 -0.00162 -0.00120 -0.00029
Si7 -0.00030 0.00301 0.00569
Si8 0.00160 0.00029 -0.00283
Si9 -0.10451 -0.13268 0.03577
Si10 -0.00087 0.00027 0.00122
Si11 0.00014 0.00289 0.00183
Si12 -0.00272 0.00096 0.00297
S1 -0.00132 -0.00473 0.00049
S2 -0.00043 0.00221 -0.00443
S3 -0.00180 -0.00087 0.00299
S4 -0.00001 0.00089 0.00075
S5 0.00035 0.00110 0.00061
S6 0.00321 -0.00314 0.00600
S7 -0.02686 -0.01811 0.02047
S8 -0.00003 -0.00014 0.00210
S9 0.00078 -0.00385 0.00018
S10 0.00248 -0.00201 -0.00146
S11 -0.00017 0.00019 -0.00110
S12 0.00033 -0.00204 0.00007
S13 -0.00077 0.00094 -0.00023
S14 -0.00073 -0.00021 0.00067
S15 0.00094 -0.00196 -0.00043
S16 0.00285 -0.00019 0.00008
S17 0.00324 -0.00159 -0.00401
S18 -0.00488 0.00291 0.00038
S19 0.00301 -0.00046 0.00055
S20 0.00036 0.00743 -0.00553
S21 -0.00095 -0.00014 0.00177
S22 -0.03331 -0.02116 0.00325
S23 0.00307 -0.00340 0.00354
S24 0.00085 0.00000 0.00179
S25 0.00043 -0.00001 0.00000
S26 -0.00217 0.00307 0.00095
S27 -0.00368 0.00078 -0.00011
S28 0.00625 -0.00657 -0.00161
S29 0.00199 -0.00357 0.00034
S30 0.00122 -0.00078 -0.00092
S31 -0.00139 -0.00144 -0.00011
S32 -0.00046 0.00210 0.00055
S33 -0.00038 0.00045 0.00009
S34 0.00176 -0.00157 0.00014
S35 0.00239 -0.00060 -0.00380
S36 -0.00419 -0.00145 -0.00149
Mn1 -0.00117 0.00018 -0.00317
Mn2 0.00188 -0.00511 0.00245
Mn3 0.00044 -0.00007 -0.00206
Mn4 0.00194 0.00008 0.00717
Mn5 -0.00085 0.00321 0.00279
Mn6 0.00247 -0.00600 0.00425
Mn7 0.00088 0.00555 -0.00407
Mn8 -0.00208 0.00106 0.00121

O3 moved by 0.00214 0.01485 -0.00004
O1 0.00270 0.00498 -0.00317
O2 -0.00256 -0.00395 0.00329
O3 -0.31514 -0.55139 0.26018
O4 0.00517 0.00832 -0.00567
Si1 0.00113 -0.00103 0.00340
Si2 0.10340 0.17234 -0.14412
Si3 -0.00069 -0.00223 0.00537
Si4 -0.00511 -0.00101 0.01273
Si5 0.00234 0.00310 -0.00274
Si6 -0.00165 0.00217 0.00008
Si7 -0.01543 -0.00541 -0.01108
Si8 0.00133 -0.00100 0.00527
Si9 0.15310 0.29078 -0.07362
Si10 -0.00014 -0.00003 0.00277
Si11 -0.00109 -0.00643 0.00060
Si12 -0.00487 -0.00733 -0.00060
S1 0.00755 0.00273 0.00015
S2 -0.00046 0.00101 -0.00090
S3 0.00043 -0.00223 0.00341
S4 -0.00087 0.00188 -0.00126
S5 -0.00062 0.00278 -0.00232
S6 0.00193 -0.00199 -0.00847
S7 0.01783 0.00820 -0.01269
S8 0.00185 0.00073 -0.00336
S9 0.01098 0.03874 -0.01482
S10 0.00182 -0.00178 -0.00221
S11 0.00360 -0.00458 -0.00407
S12 -0.00070 -0.00090 0.00024
S13 -0.00107 -0.00039 -0.00033
S14 -0.00028 -0.00028 0.00027
S15 0.00237 -0.00177 -0.00107
S16 0.00197 -0.00051 0.00004
S17 0.00412 -0.00088 0.00118
S18 -0.00470 0.00244 -0.00075
S19 0.00324 -0.00143 -0.00038
S20 0.00068 0.01488 -0.00257
S21 0.00327 -0.00203 -0.00515
S22 0.02160 0.01020 0.00018
S23 0.00474 0.01500 -0.00666
S24 -0.00215 -0.00057 -0.00003
S25 -0.00014 0.00010 -0.00161
S26 -0.00057 0.00191 -0.00251
S27 -0.00439 0.00019 -0.00144
S28 0.01450 0.02915 0.00934
S29 0.00188 -0.00145 -0.00193
S30 0.00102 -0.00015 -0.00030
S31 0.00240 0.00222 0.00080
S32 0.00002 0.00141 0.00168
S33 -0.00008 0.00050 0.00114
S34 0.00426 0.00254 0.00226
S35 0.00088 0.00140 -0.00211
S36 -0.00109 0.00467 0.00144
Mn1 0.00016 0.00042 -0.00333
Mn2 0.00136 -0.00041 0.00181
Mn3 -0.00042 0.00055 0.00109
Mn4 -0.00500 0.00160 -0.00522
Mn5 -0.00547 -0.00391 -0.00840
Mn6 -0.00473 -0.01592 0.01056
Mn7 -0.00347 -0.00387 0.00273
Mn8 -0.00073 -0.00206 0.00293

O3 moved by -0.00214 -0.01485 0.00004
O1 -0.00095 -0.00345 0.00476
O2 -0.00018 0.00067 0.00082
O3 0.30783 0.53587 -0.26582
O4 -0.00127 -0.00304 -0.00259
Si1 -0.00162 -0.00034 0.00360
Si2 -0.11001 -0.18167 0.15995
Si3 -0.00107 0.00490 -0.00401
Si4 0.00522 0.00462 -0.00974
Si5 0.00142 -0.00002 -0.00103
Si6 -0.00176 -0.00279 -0.00001
Si7 0.01255 0.00555 0.01732
Si8 0.00125 0.00056 -0.00620
Si9 -0.14077 -0.26643 0.06542
Si10 -0.00076 0.00009 0.00170
Si11 0.00195 0.00402 0.00214
Si12 -0.00151 0.00073 0.00232
S1 -0.00021 -0.00379 0.00035
S2 -0.00071 0.00306 -0.00522
S3 -0.00306 -0.00035 0.00258
S4 0.00021 0.00049 0.00120
S5 0.00014 0.00132 0.00085
S6 0.00015 0.00024 0.00902
S7 -0.02066 -0.00804 0.01466
S8 -0.00108 0.00081 0.00212
S9 -0.01559 -0.03667 0.01225
S10 0.00260 -0.00202 -0.00106
S11 -0.00022 0.00072 -0.00119
S12 0.00009 -0.00205 -0.00025
S13 -0.00066 0.00139 -0.00033
S14 -0.00094 -0.00011 0.00071
S15 0.00073 -0.00221 -0.00130
S16 0.00272 -0.00011 -0.00021
S17 0.00154 -0.00104 -0.00552
S18 -0.00491 0.00258 0.00000
S19 0.00273 -0.00015 0.00079
S20 -0.00047 0.00353 -0.00781
S21 -0.00304 0.00124 0.00459
S22 -0.02375 -0.00828 0.00148
S23 -0.00421 -0.01150 0.01163
S24 0.00229 0.00005 0.00204
S25 0.00095 0.00015 0.00018
S26 -0.00182 0.00321 0.00050
S27 -0.00333 0.00110 0.00041
S28 -0.00898 -0.03457 -0.01223
S29 0.00192 -0.00390 0.00031
S30 0.00132 -0.00062 -0.00101
S31 -0.00421 -0.00197 -0.00051
S32 -0.00044 0.00224 0.00071
S33 -0.00062 0.00043 0.00006
S34 -0.00148 -0.00249 -0.00041
S35 0.00269 -0.00123 -0.00472
S36 -0.00363 -0.00044 -0.00124
Mn1 -0.00160 -0.00033 -0.00308
Mn2 0.00133 -0.00643 0.00245
Mn3 0.00072 -0.00019 -0.00235
Mn4 0.00174 -0.00098 0.00581
Mn5 0.00429 0.00344 0.00729
Mn6 0.00867 -0.00200 -0.00059
Mn7 0.00071 0.00408 -0.00253
Mn8 -0.00225 0.00211 0.00092

O3 moved by 0.00460 0.00297 0.01396
O1 0.00021 -0.00111 0.00332
O2 -0.00189 -0.00198 0.00309
O3 0.02492 0.04059 -0.12762
O4 0.00241 0.00341 -0.00472
Si1 -0.00049 -0.00205 0.00154
Si2 -0.04267 -0.06962 0.10338
Si3 -0.00169 0.00186 -0.00339
Si4 -0.00073 0.00091 0.00474
Si5 0.00193 0.00113 -0.00390
Si6 -0.00112 -0.00083 -0.00135
Si7 -0.00324 -0.00140 0.00108
Si8 0.00096 -0.00022 -0.00392
Si9 0.02610 0.03520 0.01997
Si10 -0.00026 -0.00015 0.00195
Si11 -0.00009 -0.00156 0.00150
Si12 -0.00285 -0.00362 0.00208
S1 0.00423 -0.00016 0.00003
S2 -0.00054 0.00296 -0.00198
S3 -0.00712 0.00194 0.00027
S4 0.00042 0.00112 0.00087
S5 0.00066 0.00043 0.00190
S6 -0.00365 -0.01000 0.02124
S7 0.00281 0.00233 -0.00666
S8 -0.00007 0.00090 -0.00155
S9 -0.00408 0.00184 -0.00654
S10 0.00261 -0.00112 -0.00062
S11 0.00223 -0.00223 -0.00343
S12 0.00016 -0.00178 0.00050
S13 -0.00063 0.00075 0.00023
S14 -0.00046 -0.00028 0.00088
S15 0.00109 -0.00180 -0.00031
S16 0.00243 -0.00009 0.00048
S17 0.00309 -0.00054 -0.00181
S18 -0.00510 0.00307 0.00049
S19 0.00280 -0.00040 0.00070
S20 0.00000 0.00942 -0.00487
S21 -0.00446 0.00077 0.00346
S22 0.00546 0.00645 -0.00683
S23 -0.00316 -0.01334 0.00739
S24 0.00224 0.00028 0.00175
S25 0.00081 0.00034 -0.00012
S26 -0.00055 0.00249 -0.00152
S27 -0.00360 0.00089 0.00037
S28 0.00299 0.00790 -0.00380
S29 0.00170 -0.00264 -0.00088
S30 0.00119 -0.00040 -0.00072
S31 -0.00139 0.00036 -0.00045
S32 -0.00055 0.00241 0.00067
S33 -0.00043 0.00063 0.00065
S34 0.00196 0.00023 0.00100
S35 0.00191 -0.00008 -0.00300
S36 -0.00207 0.00228 0.00019
Mn1 -0.00086 -0.00039 -0.00444
Mn2 0.00029 -0.00338 0.00096
Mn3 0.00045 0.00015 -0.00138
Mn4 -0.00241 0.00020 0.00015
Mn5 -0.00103 -0.00210 0.00069
Mn6 0.00209 -0.00897 0.00523
Mn7 -0.00167 -0.00118 0.00182
Mn8 -0.00128 0.00018 0.00125

O3 moved by -0.00460 -0.00297 -0.01396
O1 0.00153 0.00259 -0.00168
O2 -0.00083 -0.00127 0.00100
O3 -0.02129 -0.03606 0.12711
O4 0.00148 0.00185 -0.00352
Si1 -0.00003 0.00070 0.00546
Si2 0.04321 0.06755 -0.10142
Si3 -0.00010 0.00082 0.00467
Si4 0.00089 0.00266 -0.00174
Si5 0.00183 0.00193 0.00015
Si6 -0.00229 0.00019 0.00142
Si7 0.00059 0.00154 0.00535
Si8 0.00162 -0.00020 0.00295
Si9 -0.03160 -0.03784 -0.01965
Si10 -0.00064 0.00020 0.00253
Si11 0.00100 -0.00085 0.00127
Si12 -0.00354 -0.00294 -0.00039
S1 0.00311 -0.00089 0.00047
S2 -0.00063 0.00109 -0.00416
S3 0.00433 -0.00445 0.00570
S4 -0.00107 0.00125 -0.00092
S5 -0.00112 0.00364 -0.00330
S6 0.00560 0.00789 -0.01986
S7 -0.00543 -0.00221 0.00850
S8 0.00084 0.00062 0.00031
S9 -0.00045 0.00114 0.00361
S10 0.00183 -0.00269 -0.00265
S11 0.00115 -0.00162 -0.00185
S12 -0.00078 -0.00117 -0.00052
S13 -0.00109 0.00027 -0.00090
S14 -0.00077 -0.00011 0.00009
S15 0.00202 -0.00218 -0.00208
S16 0.00226 -0.00052 -0.00065
S17 0.00254 -0.00135 -0.00257
S18 -0.00451 0.00195 -0.00124
S19 0.00316 -0.00118 -0.00028
S20 0.00018 0.00895 -0.00560
S21 0.00471 -0.00155 -0.00398
S22 -0.00779 -0.00446 0.00841
S23 0.00361 0.01680 -0.00221
S24 -0.00210 -0.00081 0.00027
S25 0.00001 -0.00009 -0.00132
S26 -0.00184 0.00264 -0.00048
S27 -0.00412 0.00040 -0.00140
S28 0.00230 -0.01418 0.00057
S29 0.00210 -0.00272 -0.00072
S30 0.00117 -0.00037 -0.00059
S31 -0.00039 -0.00013 0.00074
S32 0.00014 0.00123 0.00172
S33 -0.00028 0.00030 0.00055
S34 0.00077 -0.00019 0.00083
S35 0.00167 0.00024 -0.00381
S36 -0.00266 0.00195 0.00001
Mn1 -0.00058 0.00047 -0.00194
Mn2 0.00241 -0.00348 0.00331
Mn3 -0.00014 0.00022 0.00012
Mn4 -0.00084 0.00041 0.00048
Mn5 -0.00018 0.00168 -0.00186
Mn6 0.00179 -0.00890 0.00477
Mn7 -0.00107 0.00139 -0.00165
Mn8 -0.00169 -0.00011 0.00258

O4 moved by 0.01500 0.00006 0.00001
O1 0.00042 -0.00021 0.00094
O2 -0.00027 0.00047 0.00003
O3 0.00139 0.00327 -0.00102
O4 -0.25187 -0.29517 0.14782
Si1 0.00016 -0.00073 0.00467
Si2 0.00018 -0.00281 0.00088
Si3 -0.00053 0.00253 0.00105
Si4 -0.00404 -0.00168 -0.00212
Si5 0.00168 0.00055 0.00071
Si6 -0.00169 -0.00140 0.00283
Si7 -0.00976 -0.00330 0.01707
Si8 0.00169 0.00047 -0.00022
Si9 -0.00145 -0.00484 -0.00185
Si10 0.00033 -0.00049 0.00249
Si11 0.07044 0.09998 -0.06075
Si12 0.14004 0.14226 -0.06716
S1 0.00419 0.00952 0.00135
S2 -0.00069 0.00298 -0.00441
S3 -0.00129 -0.00139 0.00302
S4 -0.00064 0.00073 -0.00019
S5 -0.00046 0.00213 -0.00070
S6 0.00130 -0.00092 0.00075
S7 -0.00025 0.00121 0.00163
S8 0.00067 0.00161 0.00119
S9 -0.00012 0.00388 -0.00013
S10 0.00212 -0.00234 -0.00203
S11 0.00153 0.00036 -0.00165
S12 0.00073 -0.00159 -0.00207
S13 -0.00134 0.00082 -0.00125
S14 -0.00164 -0.00015 -0.00037
S15 0.00062 -0.00218 -0.00200
S16 0.00224 -0.00016 -0.00084
S17 0.00334 0.00020 -0.00485
S18 -0.00502 0.00248 -0.00080
S19 0.00277 -0.00078 -0.00009
S20 0.00231 0.00711 -0.00651
S21 -0.00013 0.00020 -0.00034
S22 -0.00149 0.00294 0.00094
S23 0.00027 0.00150 0.00320
S24 0.00021 -0.00008 0.00100
S25 0.00006 0.00007 -0.00075
S26 -0.00162 0.00318 -0.00080
S27 -0.00381 0.00045 -0.00101
S28 0.00721 0.00145 -0.00103
S29 0.00177 -0.00308 0.00024
S30 0.00226 -0.00057 -0.00276
S31 0.03206 0.01659 -0.00684
S32 -0.00260 0.00635 -0.00053
S33 -0.00308 0.00582 -0.00060
S34 0.02520 0.02209 -0.01293
S35 0.00281 -0.00038 -0.00540
S36 -0.00744 0.00344 0.00066
Mn1 -0.00102 0.00040 -0.00201
Mn2 0.00177 -0.00464 0.00298
Mn3 0.00075 0.00006 -0.00099
Mn4 -0.00132 -0.00310 0.00056
Mn5 -0.00385 -0.00581 0.00330
Mn6 -0.00280 -0.00785 -0.00101
Mn7 -0.00027 -0.00298 -0.00306
Mn8 -0.00204 0.00155 0.00177

O4 moved by -0.01500 -0.00006 -0.00001
O1 0.00132 0.00169 0.00069
O2 -0.00245 -0.00371 0.00406
O3 -0.00088 -0.00296 0.00005
O4 0.24975 0.29303 -0.15272
Si1 -0.00066 -0.00065 0.00233
Si2 0.00210 0.00274 0.00152
Si3 -0.00125 0.00016 0.00025
Si4 0.00426 0.00521 0.00506
Si5 0.00207 0.00251 -0.00446
Si6 -0.00171 0.00076 -0.00274
Si7 0.00707 0.00347 -0.01075
Si8 0.00090 -0.00090 -0.00074
Si9 -0.00275 0.00444 0.00231
Si10 -0.00122 0.00055 0.00199
Si11 -0.06853 -0.10528 0.06525
Si12 -0.14170 -0.13862 0.06413
S1 0.00297 -0.01062 -0.00087
S2 -0.00048 0.00109 -0.00173
S3 -0.00144 -0.00114 0.00293
S4 -0.00002 0.00164 0.00014
S5 0.00000 0.00194 -0.00072
S6 0.00074 -0.00102 0.00013
S7 -0.00247 -0.00115 0.00032
S8 0.00008 -0.00007 -0.00241
S9 -0.00443 -0.00090 -0.00272
S10 0.00231 -0.00146 -0.00124
S11 0.00184 -0.00419 -0.00364
S12 -0.00139 -0.00137 0.00207
S13 -0.00040 0.00019 0.00058
S14 0.00040 -0.00025 0.00136
S15 0.00249 -0.00179 -0.00039
S16 0.00245 -0.00045 0.00066
S17 0.00231 -0.00211 0.00051
S18 -0.00459 0.00255 0.00004
S19 0.00319 -0.00080 0.00050
S20 -0.00212 0.01126 -0.00390
S21 0.00036 -0.00096 -0.00018
S22 -0.00079 -0.00090 0.00069
S23 0.00016 0.00182 0.00213
S24 -0.00006 -0.00045 0.00103
S25 0.00076 0.00018 -0.00068
S26 -0.00077 0.00194 -0.00121
S27 -0.00391 0.00085 -0.00002
S28 -0.00186 -0.00778 -0.00212
S29 0.00204 -0.00228 -0.00185
S30 0.00015 -0.00021 0.00141
S31 -0.03288 -0.01603 0.00693
S32 0.00210 -0.00273 0.00294
S33 0.00245 -0.00480 0.00172
S34 -0.02300 -0.02248 0.01482
S35 0.00077 0.00055 -0.00145
S36 0.00283 0.00106 -0.00052
Mn1 -0.00042 -0.00032 -0.00439
Mn2 0.00092 -0.00222 0.00129
Mn3 -0.00044 0.00029 -0.00027
Mn4 -0.00201 0.00370 0.00006
Mn5 0.00262 0.00529 -0.00439
Mn6 0.00666 -0.01005 0.01091
Mn7 -0.00254 0.00319 0.00323
Mn8 -0.00094 -0.00148 0.00208

O4 moved by 0.00214 0.01485 -0.00004
O1 -0.00008 -0.00162 0.00163
O2 0.00078 0.00272 -0.00222
O3 0.00381 0.00577 -0.00195
O4 -0.32547 -0.58688 0.27261
Si1 -0.00019 -0.00033 0.00439
Si2 -0.00184 -0.00384 0.00064
Si3 -0.00081 0.00422 0.00027
Si4 -0.01740 -0.00336 -0.01203
Si5 0.00203 -0.00033 0.00397
Si6 -0.00154 -0.00297 0.00560
Si7 -0.00875 -0.00372 0.01575
Si8 0.00173 0.00125 -0.00073
Si9 -0.00304 -0.00598 -0.00210
Si10 0.00070 -0.00002 0.00255
Si11 0.10409 0.26931 -0.14201
Si12 0.16193 0.21851 -0.09141
S1 0.02490 0.03634 0.00985
S2 -0.00049 0.00321 -0.00450
S3 -0.00097 -0.00183 0.00290
S4 -0.00071 0.00032 0.00000
S5 -0.00037 0.00224 -0.00039
S6 0.00126 -0.00086 0.00093
S7 0.00280 0.00173 0.00188
S8 0.00241 0.00090 0.00248
S9 -0.00109 0.00293 -0.00040
S10 0.00235 -0.00258 -0.00197
S11 0.00225 0.00470 0.00063
S12 0.00215 -0.00307 -0.00405
S13 -0.00173 0.00121 -0.00183
S14 -0.00196 0.00039 -0.00031
S15 -0.00084 -0.00203 -0.00235
S16 0.00171 -0.00034 -0.00122
S17 0.00424 -0.00016 -0.00476
S18 -0.00537 0.00227 -0.00126
S19 0.00264 -0.00094 -0.00042
S20 0.00245 0.00662 -0.00659
S21 -0.00003 0.00037 -0.00018
S22 0.00151 0.00381 0.00167
S23 0.00046 0.00125 0.00323
S24 0.00036 -0.00007 0.00096
S25 -0.00002 -0.00011 -0.00066
S26 -0.00189 0.00365 0.00001
S27 -0.00368 0.00045 -0.00118
S28 0.00670 0.00148 -0.00088
S29 0.00207 -0.00399 0.00110
S30 0.00307 -0.00189 -0.00448
S31 0.01755 0.00300 -0.00252
S32 0.00586 0.01162 -0.01111
S33 0.00236 0.00780 -0.00854
S34 0.02391 0.01480 -0.01115
S35 0.00237 -0.00055 -0.00481
S36 0.00455 0.03692 -0.00722
Mn1 -0.00144 0.00039 -0.00149
Mn2 0.00205 -0.00563 0.00341
Mn3 0.00121 0.00044 -0.00120
Mn4 -0.00703 -0.00750 0.00523
Mn5 -0.00290 -0.00319 0.00184
Mn6 -0.00190 -0.00612 0.00074
Mn7 -0.00514 -0.00347 -0.00809
Mn8 -0.00159 0.00277 0.00176

O4 moved by -0.00214 -0.01485 0.00004
O1 0.00182 0.00312 0.00000
O2 -0.00351 -0.00597 0.00632
O3 -0.00330 -0.00550 0.00099
O4 0.32494 0.59889 -0.28778
Si1 -0.00032 -0.00102 0.00259
Si2 0.00406 0.00386 0.00175
Si3 -0.00096 -0.00155 0.00103
Si4 0.01741 0.00698 0.01488
Si5 0.00174 0.00338 -0.00774
Si6 -0.00188 0.00235 -0.00551
Si7 0.00603 0.00391 -0.00942
Si8 0.00085 -0.00168 -0.00023
Si9 -0.00110 0.00556 0.00255
Si10 -0.00159 0.00006 0.00193
Si11 -0.11459 -0.29433 0.16122
Si12 -0.15236 -0.20929 0.08342
S1 -0.01726 -0.03641 -0.00912
S2 -0.00068 0.00084 -0.00162
S3 -0.00175 -0.00070 0.00304
S4 0.00006 0.00204 -0.00004
S5 -0.00010 0.00183 -0.00103
S6 0.00078 -0.00109 -0.00005
S7 -0.00546 -0.00171 0.00007
S8 -0.00161 0.00060 -0.00369
S9 -0.00349 -0.00004 -0.00248
S10 0.00208 -0.00122 -0.00130
S11 0.00115 -0.00851 -0.00584
S12 -0.00282 0.00009 0.00405
S13 0.00000 -0.00020 0.00116
S14 0.00070 -0.00079 0.00128
S15 0.00395 -0.00193 -0.00003
S16 0.00297 -0.00028 0.00105
S17 0.00139 -0.00174 0.00040
S18 -0.00425 0.00275 0.00052
S19 0.00333 -0.00063 0.00083
S20 -0.00227 0.01178 -0.00384
S21 0.00027 -0.00114 -0.00034
S22 -0.00384 -0.00176 -0.00005
S23 -0.00004 0.00208 0.00210
S24 -0.00022 -0.00047 0.00106
S25 0.00084 0.00036 -0.00077
S26 -0.00050 0.00147 -0.00204
S27 -0.00404 0.00084 0.00015
S28 -0.00134 -0.00780 -0.00227
S29 0.00173 -0.00135 -0.00271
S30 -0.00064 0.00113 0.00313
S31 -0.01948 -0.00299 0.00284
S32 -0.00617 -0.00798 0.01318
S33 -0.00308 -0.00667 0.00985
S34 -0.02156 -0.01485 0.01309
S35 0.00119 0.00071 -0.00199
S36 -0.00921 -0.03353 0.00755
Mn1 -0.00001 -0.00031 -0.00491
Mn2 0.00064 -0.00121 0.00086
Mn3 -0.00090 -0.00006 -0.00008
Mn4 0.00382 0.00810 -0.00469
Mn5 0.00169 0.00280 -0.00301
Mn6 0.00580 -0.01176 0.00929
Mn7 0.00242 0.00366 0.00835
Mn8 -0.00137 -0.00271 0.00207

O4 moved by 0.00460 0.00297 0.01396
O1 0.00060 0.00073 0.00153
O2 -0.00200 -0.00321 0.00433
O3 0.00080 0.00075 -0.00107
O4 0.00731 0.04622 -0.08347
Si1 -0.00021 -0.00089 0.00285
Si2 0.00026 0.00027 0.00173
Si3 -0.00091 0.00064 -0.00055
Si4 -0.00376 0.00073 -0.00106
Si5 0.00140 0.00180 -0.00545
Si6 -0.00214 -0.00007 -0.00377
Si7 -0.00312 -0.00138 0.00776
Si8 0.00174 -0.00064 -0.00149
Si9 -0.00163 -0.00079 0.00054
Si10 -0.00049 -0.00113 0.00051
Si11 -0.01284 -0.04747 0.05815
Si12 0.00881 0.00560 0.02638
S1 0.00722 0.01305 -0.00210
S2 -0.00080 0.00196 -0.00284
S3 -0.00124 -0.00139 0.00300
S4 0.00000 0.00139 0.00048
S5 0.00004 0.00217 -0.00042
S6 0.00090 -0.00090 0.00025
S7 -0.00021 0.00002 0.00096
S8 0.00098 0.00072 -0.00021
S9 -0.00209 0.00108 -0.00165
S10 0.00225 -0.00147 -0.00117
S11 0.00187 -0.00186 -0.00223
S12 -0.00463 -0.00062 0.00365
S13 -0.00006 0.00038 0.00058
S14 0.00142 0.00024 0.00105
S15 0.00366 -0.00138 -0.00060
S16 0.00269 -0.00016 0.00066
S17 0.00224 -0.00053 -0.00347
S18 -0.00458 0.00272 0.00049
S19 0.00318 -0.00004 0.00111
S20 0.00050 0.00905 -0.00632
S21 0.00012 -0.00054 -0.00015
S22 -0.00160 0.00144 0.00034
S23 0.00004 0.00191 0.00258
S24 0.00015 -0.00024 0.00120
S25 0.00018 0.00029 -0.00030
S26 -0.00130 0.00246 -0.00051
S27 -0.00406 0.00083 -0.00007
S28 0.00361 -0.00222 -0.00165
S29 0.00170 -0.00185 0.00002
S30 -0.00366 0.00035 0.00309
S31 0.00190 0.00200 -0.00691
S32 -0.00408 -0.01188 0.00735
S33 -0.00346 -0.01508 0.00824
S34 0.00852 0.00524 -0.00739
S35 0.00234 0.00006 -0.00358
S36 -0.00355 0.00576 -0.00572
Mn1 -0.00024 -0.00002 -0.00352
Mn2 0.00155 -0.00317 0.00137
Mn3 0.00001 -0.00001 -0.00185
Mn4 -0.00150 0.00049 0.00206
Mn5 -0.00109 -0.00098 0.00035
Mn6 0.00119 -0.00878 0.00552
Mn7 -0.00161 -0.00156 0.00051
Mn8 -0.00236 -0.00009 0.00088

O4 moved by -0.00460 -0.00297 -0.01396
O1 0.00114 0.00077 0.00009
O2 -0.00073 -0.00006 -0.00022
O3 -0.00029 -0.00047 0.00011
O4 -0.00175 -0.03995 0.07614
Si1 -0.00030 -0.00048 0.00414
Si2 0.00201 -0.00029 0.00069
Si3 -0.00087 0.00203 0.00186
Si4 0.00396 0.00284 0.00402
Si5 0.00236 0.00127 0.00169
Si6 -0.00129 -0.00056 0.00382
Si7 0.00042 0.00151 -0.00133
Si8 0.00084 0.00021 0.00052
Si9 -0.00254 0.00037 -0.00011
Si10 -0.00043 0.00119 0.00397
Si11 0.01388 0.04599 -0.05713
Si12 -0.01688 -0.01416 -0.02388
S1 0.00002 -0.01405 0.00253
S2 -0.00037 0.00209 -0.00328
S3 -0.00149 -0.00115 0.00294
S4 -0.00065 0.00098 -0.00052
S5 -0.00051 0.00190 -0.00101
S6 0.00114 -0.00105 0.00063
S7 -0.00250 0.00002 0.00098
S8 -0.00021 0.00080 -0.00103
S9 -0.00248 0.00184 -0.00123
S10 0.00218 -0.00233 -0.00210
S11 0.00150 -0.00200 -0.00306
S12 0.00404 -0.00235 -0.00367
S13 -0.00166 0.00063 -0.00124
S14 -0.00263 -0.00063 -0.00007
S15 -0.00056 -0.00260 -0.00178
S16 0.00199 -0.00045 -0.00084
S17 0.00339 -0.00136 -0.00090
S18 -0.00503 0.00230 -0.00124
S19 0.00279 -0.00154 -0.00070
S20 -0.00031 0.00934 -0.00414
S21 0.00012 -0.00023 -0.00037
S22 -0.00072 0.00062 0.00129
S23 0.00039 0.00141 0.00276
S24 -0.00001 -0.00029 0.00083
S25 0.00064 -0.00005 -0.00113
S26 -0.00108 0.00266 -0.00150
S27 -0.00366 0.00047 -0.00096
S28 0.00179 -0.00406 -0.00149
S29 0.00211 -0.00351 -0.00164
S30 0.00596 -0.00111 -0.00436
S31 -0.00377 -0.00184 0.00720
S32 0.00369 0.01570 -0.00514
S33 0.00269 0.01578 -0.00675
S34 -0.00577 -0.00514 0.00919
S35 0.00122 0.00011 -0.00323
S36 -0.00113 -0.00144 0.00588
Mn1 -0.00120 0.00010 -0.00286
Mn2 0.00113 -0.00367 0.00289
Mn3 0.00029 0.00037 0.00060
Mn4 -0.00177 0.00013 -0.00144
Mn5 -0.00011 0.00056 -0.00152
Mn6 0.00270 -0.00910 0.00449
Mn7 -0.00113 0.00178 -0.00034
Mn8 -0.00060 0.00014 0.00297

Si1 moved by 0.01500 0.00006 0.00001
O1 -0.00030 -0.01335 0.00274
O2 -0.00890 -0.00696 0.00413
O3 0.00139 0.00136 -0.00137
O4 0.00235 0.00264 -0.00422
Si1 -0.26780 0.02756 -0.01675
Si2 0.00099 0.00122 0.00314
Si3 -0.02770 0.03169 0.01185
Si4 0.00245 0.00100 -0.00055
Si5 0.03190 0.00689 0.00072
Si6 0.00460 0.00342 -0.00217
Si7 -0.00187 0.00040 0.00368
Si8 0.00467 0.00562 -0.00580
Si9 -0.00307 -0.00159 0.00125
Si10 0.00097 -0.00156 0.00159
Si11 0.00056 -0.00128 0.00148
Si12 -0.00417 -0.00221 0.00080
S1 0.00361 -0.00069 0.00034
S2 0.04688 -0.04529 -0.04145
S3 -0.00137 -0.00404 0.00221
S4 0.00892 0.00163 0.00187
S5 0.00165 -0.00141 -0.00855
S6 0.00077 -0.00129 0.00000
S7 -0.00341 -0.00045 0.00266
S8 -0.00045 0.00115 0.00028
S9 -0.00249 -0.00001 -0.00295
S10 0.11822 0.02229 0.05984
S11 0.00095 -0.00083 0.00052
S12 0.00187 -0.00423 -0.00158
S13 -0.00364 0.00111 -0.00108
S14 -0.00102 -0.00057 0.00115
S15 -0.00316 -0.00089 -0.00151
S16 0.05046 0.03204 -0.04244
S17 0.00297 -0.00117 -0.00247
S18 -0.00970 0.00569 0.00016
S19 0.00191 -0.00111 -0.00005
S20 0.00009 0.00890 -0.00562
S21 -0.00120 -0.00223 -0.00059
S22 -0.00097 0.00112 0.00074
S23 0.00072 0.00340 0.00267
S24 0.00094 -0.00063 0.00215
S25 -0.00010 -0.00009 -0.00004
S26 -0.00256 0.00406 -0.00069
S27 -0.00365 -0.00025 -0.00091
S28 0.00289 -0.00298 -0.00156
S29 0.00117 -0.00090 -0.00113
S30 0.00146 -0.00011 -0.00180
S31 0.00012 -0.00077 -0.00055
S32 -0.00067 0.00295 0.00093
S33 -0.00079 0.00064 0.00122
S34 0.00145 -0.00004 0.00078
S35 0.05080 -0.04825 0.03499
S36 -0.00246 0.00219 0.00022
Mn1 -0.00155 0.00036 -0.00264
Mn2 0.00304 -0.01006 0.00741
Mn3 0.00386 -0.00735 -0.00711
Mn4 -0.00203 0.00067 -0.00023
Mn5 -0.00836 0.01145 -0.00116
Mn6 0.00309 -0.00842 0.00558
Mn7 -0.00103 -0.00060 0.00000
Mn8 0.00668 -0.00986 -0.00012

Si1 moved by -0.01500 -0.00006 -0.00001
O1 0.00207 0.01492 -0.00112
O2 0.00632 0.00378 0.00000
O3 -0.00088 -0.00108 0.00041
O4 0.00154 0.00263 -0.00405
Si1 0.26917 -0.02838 0.02905
Si2 0.00125 -0.00124 -0.00075
Si3 0.02596 -0.02915 -0.01056
Si4 -0.00227 0.00259 0.00347
Si5 -0.02807 -0.00367 -0.00475
Si6 -0.00805 -0.00409 0.00226
Si7 -0.00083 -0.00026 0.00269
Si8 -0.00212 -0.00609 0.00487
Si9 -0.00110 0.00118 -0.00081
Si10 -0.00187 0.00160 0.00291
Si11 0.00034 -0.00114 0.00128
Si12 -0.00222 -0.00435 0.00095
S1 0.00370 -0.00039 0.00015
S2 -0.04789 0.05053 0.03624
S3 -0.00136 0.00152 0.00376
S4 -0.00961 0.00076 -0.00191
S5 -0.00210 0.00550 0.00713
S6 0.00127 -0.00066 0.00088
S7 0.00072 0.00048 -0.00071
S8 0.00122 0.00037 -0.00151
S9 -0.00207 0.00294 0.00009
S10 -0.11787 -0.02865 -0.06757
S11 0.00243 -0.00303 -0.00579
S12 -0.00247 0.00127 0.00159
S13 0.00193 -0.00011 0.00040
S14 -0.00020 0.00017 -0.00017
S15 0.00624 -0.00307 -0.00086
S16 -0.04386 -0.03084 0.03974
S17 0.00266 -0.00072 -0.00189
S18 0.00012 -0.00070 -0.00089
S19 0.00406 -0.00046 0.00046
S20 0.00010 0.00949 -0.00483
S21 0.00146 0.00149 0.00007
S22 -0.00135 0.00093 0.00089
S23 -0.00030 -0.00009 0.00267
S24 -0.00080 0.00010 -0.00013
S25 0.00093 0.00034 -0.00140
S26 0.00016 0.00108 -0.00133
S27 -0.00406 0.00155 -0.00013
S28 0.00250 -0.00331 -0.00158
S29 0.00263 -0.00444 -0.00049
S30 0.00089 -0.00067 0.00050
S31 -0.00191 0.00101 0.00082
S32 0.00025 0.00069 0.00144
S33 0.00008 0.00029 -0.00002
S34 0.00129 0.00008 0.00107
S35 -0.04743 0.04733 -0.04087
S36 -0.00226 0.00206 -0.00001
Mn1 0.00011 -0.00028 -0.00374
Mn2 -0.00034 0.00318 -0.00310
Mn3 -0.00354 0.00775 0.00584
Mn4 -0.00122 -0.00006 0.00083
Mn5 0.00716 -0.01188 -0.00008
Mn6 0.00080 -0.00946 0.00440
Mn7 -0.00172 0.00080 0.00019
Mn8 -0.00962 0.00983 0.00401

Si1 moved by 0.00214 0.01485 -0.00004
O1 -0.00235 -0.00708 0.00152
O2 -0.00669 -0.00620 0.00315
O3 -0.00023 0.00006 -0.00180
O4 0.00196 0.00298 -0.00442
Si1 -0.00961 -0.28519 0.00365
Si2 0.00507 -0.00153 0.00490
Si3 -0.00047 0.02477 0.01656
Si4 -0.00023 -0.00168 0.00240
Si5 0.02547 0.00196 0.00711
Si6 -0.00105 0.00370 -0.00115
Si7 -0.00103 0.00090 0.00250
Si8 0.00288 0.00715 -0.00075
Si9 -0.00245 0.00028 -0.00006
Si10 -0.00099 0.00326 0.00223
Si11 -0.00057 -0.00116 0.00099
Si12 -0.00199 -0.00459 0.00332
S1 0.00346 0.00021 0.00018
S2 -0.04479 0.09906 0.05653
S3 -0.00180 -0.00372 0.00220
S4 0.00524 0.00096 -0.00358
S5 -0.00059 0.00167 -0.00452
S6 0.00056 -0.00068 0.00039
S7 -0.00255 0.00068 -0.00125
S8 -0.00009 0.00196 -0.00119
S9 -0.00374 0.00346 -0.00165
S10 0.05207 0.03203 0.03428
S11 0.00164 -0.00064 -0.00077
S12 -0.00418 -0.00362 -0.00004
S13 0.00035 -0.00036 0.00096
S14 -0.00019 -0.00079 0.00067
S15 0.00241 0.00010 -0.00130
S16 0.03244 0.04962 -0.04869
S17 0.00293 -0.00134 -0.00162
S18 -0.00955 0.01020 -0.00297
S19 0.00300 -0.00220 -0.00009
S20 0.00008 0.00867 -0.00492
S21 -0.00047 0.00226 -0.00132
S22 -0.00082 0.00083 0.00089
S23 0.00018 0.00056 0.00376
S24 0.00031 -0.00172 0.00092
S25 0.00051 -0.00107 -0.00074
S26 0.00063 -0.00029 -0.00101
S27 -0.00368 -0.00296 -0.00023
S28 0.00289 -0.00335 -0.00154
S29 0.00334 -0.00591 -0.00070
S30 0.00119 0.00022 -0.00108
S31 -0.00307 0.00127 0.00009
S32 0.00124 0.00343 -0.00004
S33 -0.00030 0.00043 0.00128
S34 0.00148 -0.00028 0.00129
S35 -0.03616 0.09220 -0.06836
S36 -0.00208 0.00171 0.00024
Mn1 -0.00104 0.00117 -0.00413
Mn2 -0.00404 0.00977 -0.00143
Mn3 0.00167 -0.01019 -0.00373
Mn4 -0.00207 0.00103 -0.00024
Mn5 0.00935 -0.01904 0.00035
Mn6 0.00270 -0.00858 0.00488
Mn7 -0.00187 0.00148 -0.00009
Mn8 -0.01432 0.00415 0.00820

Si1 moved by -0.00214 -0.01485 0.00004
O1 0.00411 0.00856 0.00012
O2 0.00409 0.00302 0.00097
O3 0.00074 0.00022 0.00084
O4 0.00194 0.00229 -0.00384
Si1 0.00903 0.28276 -0.00005
Si2 -0.00282 0.00152 -0.00249
Si3 -0.00152 -0.02205 -0.01540
Si4 0.00040 0.00526 0.00053
Si5 -0.02175 0.00121 -0.01098
Si6 -0.00241 -0.00436 0.00124
Si7 -0.00166 -0.00076 0.00387
Si8 -0.00031 -0.00758 -0.00022
Si9 -0.00172 -0.00069 0.00050
Si10 0.00009 -0.00321 0.00226
Si11 0.00147 -0.00126 0.00177
Si12 -0.00441 -0.00197 -0.00159
S1 0.00386 -0.00128 0.00032
S2 0.04108 -0.09220 -0.05924
S3 -0.00093 0.00117 0.00377
S4 -0.00588 0.00142 0.00356
S5 0.00016 0.00238 0.00303
S6 0.00147 -0.00127 0.00049
S7 -0.00014 -0.00066 0.00319
S8 0.00086 -0.00044 -0.00002
S9 -0.00083 -0.00054 -0.00123
S10 -0.04912 -0.03604 -0.03891
S11 0.00174 -0.00322 -0.00449
S12 0.00360 0.00067 0.00005
S13 -0.00205 0.00136 -0.00162
S14 -0.00104 0.00040 0.00030
S15 0.00066 -0.00410 -0.00108
S16 -0.02591 -0.04949 0.04653
S17 0.00271 -0.00055 -0.00274
S18 -0.00009 -0.00519 0.00221
S19 0.00297 0.00063 0.00051
S20 0.00012 0.00972 -0.00553
S21 0.00071 -0.00302 0.00081
S22 -0.00150 0.00122 0.00073
S23 0.00024 0.00275 0.00157
S24 -0.00017 0.00120 0.00110
S25 0.00031 0.00132 -0.00070
S26 -0.00301 0.00542 -0.00102
S27 -0.00404 0.00425 -0.00079
S28 0.00250 -0.00294 -0.00160
S29 0.00046 0.00056 -0.00092
S30 0.00116 -0.00099 -0.00022
S31 0.00129 -0.00104 0.00018
S32 -0.00164 0.00022 0.00242
S33 -0.00040 0.00050 -0.00008
S34 0.00126 0.00033 0.00056
S35 0.04210 -0.09448 0.06512
S36 -0.00264 0.00254 -0.00003
Mn1 -0.00040 -0.00109 -0.00226
Mn2 0.00666 -0.01656 0.00574
Mn3 -0.00135 0.01057 0.00244
Mn4 -0.00119 -0.00042 0.00084
Mn5 -0.01057 0.01859 -0.00155
Mn6 0.00119 -0.00930 0.00511
Mn7 -0.00087 -0.00128 0.00028
Mn8 0.01138 -0.00407 -0.00433

Si1 moved by 0.00460 0.00297 0.01396
O1 -0.00228 -0.01785 0.00369
O2 0.00779 0.00451 0.00131
O3 0.00038 0.00037 -0.00290
O4 0.00315 0.00339 -0.00536
Si1 -0.09418 -0.04335 -0.30805
Si2 0.00239 0.00250 0.00705
Si3 -0.01710 0.03990 0.02377
Si4 -0.00041 0.00159 0.00466
Si5 -0.00992 0.00506 -0.01969
Si6 -0.00312 -0.00333 0.00222
Si7 -0.00106 -0.00031 0.00504
Si8 0.00541 0.00878 -0.00876
Si9 -0.00176 -0.00016 0.00224
Si10 -0.00100 0.00025 -0.00457
Si11 0.00041 -0.00149 0.00337
Si12 -0.00632 -0.00164 0.00255
S1 0.00403 -0.00139 -0.00066
S2 -0.03428 0.06712 0.07819
S3 -0.00135 -0.00380 0.00171
S4 0.00909 -0.00292 0.00181
S5 0.00023 0.00067 -0.00645
S6 0.00020 -0.00172 -0.00100
S7 -0.00149 -0.00070 -0.00096
S8 0.00076 0.00047 -0.00293
S9 -0.00333 0.00014 -0.00541
S10 0.10819 0.03208 0.07650
S11 0.00197 -0.00139 -0.00427
S12 -0.00228 -0.00380 0.00254
S13 0.00099 0.00089 0.00119
S14 -0.00063 -0.00003 0.00029
S15 0.00437 -0.00064 0.00088
S16 -0.00978 -0.02201 0.05406
S17 0.00254 -0.00045 -0.00301
S18 -0.00326 0.00032 0.00356
S19 0.00318 0.00005 0.00139
S20 -0.00011 0.00928 -0.00615
S21 -0.00255 -0.00268 -0.00054
S22 -0.00141 0.00123 0.00000
S23 0.00079 0.00273 0.00214
S24 0.00152 -0.00037 0.00322
S25 -0.00054 -0.00080 0.00136
S26 0.00078 0.00046 0.00070
S27 -0.00443 -0.00218 0.00177
S28 0.00257 -0.00342 -0.00224
S29 0.00110 -0.00150 0.00122
S30 0.00133 -0.00067 -0.00070
S31 0.00111 0.00043 -0.00226
S32 0.00098 0.00285 0.00003
S33 -0.00056 0.00076 0.00001
S34 0.00143 0.00011 0.00014
S35 0.04126 -0.06255 0.08507
S36 -0.00242 0.00206 -0.00065
Mn1 -0.00101 -0.00032 -0.00320
Mn2 -0.00027 0.00482 -0.00940
Mn3 -0.00341 -0.00012 0.00368
Mn4 -0.00156 -0.00012 0.00155
Mn5 -0.00334 -0.00026 0.02363
Mn6 0.00250 -0.00849 0.00766
Mn7 -0.00155 0.00026 0.00185
Mn8 0.00624 -0.00260 -0.01291

Si1 moved by -0.00460 -0.00297 -0.01396
O1 0.00405 0.01939 -0.00205
O2 -0.01045 -0.00773 0.00281
O3 0.00012 -0.00010 0.00194
O4 0.00074 0.00187 -0.00290
Si1 0.10151 0.04604 0.31586
Si2 -0.00014 -0.00250 -0.00464
Si3 0.01518 -0.03741 -0.02265
Si4 0.00057 0.00200 -0.00173
Si5 0.01356 -0.00205 0.01580
Si6 -0.00033 0.00268 -0.00215
Si7 -0.00163 0.00044 0.00133
Si8 -0.00285 -0.00924 0.00782
Si9 -0.00241 -0.00025 -0.00181
Si10 0.00010 -0.00019 0.00905
Si11 0.00049 -0.00093 -0.00061
Si12 -0.00008 -0.00491 -0.00083
S1 0.00330 0.00032 0.00115
S2 0.03081 -0.06014 -0.08251
S3 -0.00138 0.00126 0.00426
S4 -0.00976 0.00530 -0.00182
S5 -0.00066 0.00340 0.00497
S6 0.00184 -0.00023 0.00188
S7 -0.00119 0.00073 0.00289
S8 0.00001 0.00105 0.00170
S9 -0.00124 0.00279 0.00253
S10 -0.11097 -0.03952 -0.08470
S11 0.00141 -0.00247 -0.00101
S12 0.00170 0.00084 -0.00253
S13 -0.00269 0.00009 -0.00184
S14 -0.00059 -0.00036 0.00069
S15 -0.00129 -0.00331 -0.00327
S16 0.01484 0.02175 -0.05410
S17 0.00309 -0.00144 -0.00136
S18 -0.00632 0.00466 -0.00429
S19 0.00279 -0.00163 -0.00097
S20 0.00030 0.00911 -0.00430
S21 0.00280 0.00195 0.00003
S22 -0.00091 0.00083 0.00163
S23 -0.00036 0.00057 0.00319
S24 -0.00138 -0.00016 -0.00120
S25 0.00136 0.00105 -0.00280
S26 -0.00316 0.00465 -0.00272
S27 -0.00329 0.00348 -0.00280
S28 0.00281 -0.00287 -0.00090
S29 0.00270 -0.00385 -0.00283
S30 0.00102 -0.00010 -0.00060
S31 -0.00289 -0.00019 0.00255
S32 -0.00138 0.00079 0.00235
S33 -0.00015 0.00017 0.00120
S34 0.00131 -0.00006 0.00171
S35 -0.03621 0.05916 -0.08980
S36 -0.00230 0.00219 0.00085
Mn1 -0.00043 0.00041 -0.00319
Mn2 0.00299 -0.01166 0.01365
Mn3 0.00372 0.00055 -0.00492
Mn4 -0.00169 0.00074 -0.00095
Mn5 0.00204 -0.00023 -0.02448
Mn6 0.00138 -0.00939 0.00233
Mn7 -0.00119 -0.00006 -0.00166
Mn8 -0.00921 0.00272 0.01674

Si2 moved by 0.01500 0.00006 0.00001
O1 0.00044 0.00096 0.00032
O2 -0.00101 -0.00122 0.00229
O3 0.09510 0.09660 -0.10022
O4 0.00099 -0.00023 -0.00414
Si1 -0.00038 0.00332 0.00408
Si2 -0.30691 -0.06650 0.08335
Si3 0.00179 0.00164 0.00270
Si4 0.02996 0.01799 -0.03061
Si5 0.00088 0.00066 -0.00290
Si6 -0.00244 -0.00036 -0.00027
Si7 0.00189 0.00106 0.00609
Si8 0.00055 -0.00074 -0.00171
Si9 0.02099 0.03348 -0.01504
Si10 -0.00035 -0.00082 0.00262
Si11 0.00352 -0.00037 0.00089
Si12 -0.00479 0.00471 0.00466
S1 -0.00333 -0.00724 -0.00047
S2 0.00034 0.00090 -0.00569
S3 0.01498 -0.00187 0.01475
S4 -0.00214 0.00085 0.00031
S5 -0.00108 0.00095 -0.00214
S6 0.01221 -0.00033 -0.00732
S7 0.11265 -0.02315 0.05030
S8 0.00118 -0.00439 0.00659
S9 0.05008 -0.05181 -0.01425
S10 0.00160 -0.00295 -0.00289
S11 -0.00340 0.00005 0.00498
S12 0.00069 -0.00184 0.00093
S13 -0.00073 0.00046 -0.00069
S14 -0.00062 0.00002 0.00084
S15 0.00138 -0.00218 -0.00145
S16 0.00272 -0.00062 0.00029
S17 0.00196 -0.00077 -0.00300
S18 -0.00470 0.00289 0.00054
S19 0.00290 -0.00061 0.00021
S20 0.00020 0.00909 -0.00680
S21 -0.00121 0.00038 0.00098
S22 -0.00770 -0.00155 0.00087
S23 -0.00063 -0.00143 0.00474
S24 0.00098 -0.00015 0.00126
S25 0.00081 0.00030 -0.00071
S26 -0.00165 0.00329 -0.00093
S27 -0.00363 0.00094 -0.00043
S28 0.00024 -0.00965 -0.00403
S29 0.00171 -0.00270 -0.00053
S30 0.00113 -0.00049 -0.00070
S31 0.00366 -0.00381 0.00049
S32 -0.00041 0.00165 0.00005
S33 -0.00039 0.00056 0.00066
S34 -0.00066 0.00003 0.00056
S35 0.00214 -0.00077 -0.00245
S36 -0.00406 0.00232 -0.00003
Mn1 -0.00076 -0.00005 -0.00257
Mn2 0.00138 -0.00472 0.00323
Mn3 0.00036 0.00064 -0.00468
Mn4 0.00301 -0.00280 0.00219
Mn5 -0.01330 0.01359 0.00458
Mn6 -0.00774 -0.00445 0.00965
Mn7 0.00086 0.00077 -0.00065
Mn8 -0.00126 0.00045 0.00131

Si2 moved by -0.01500 -0.00006 -0.00001
O1 0.00132 0.00059 0.00125
O2 -0.00172 -0.00205 0.00181
O3 -0.09445 -0.09239 0.09524
O4 0.00291 0.00549 -0.00411
Si1 -0.00010 -0.00469 0.00294
Si2 0.32061 0.06279 -0.07151
Si3 -0.00354 0.00102 -0.00136
Si4 -0.03015 -0.01445 0.03354
Si5 0.00290 0.00242 -0.00085
Si6 -0.00098 -0.00027 0.00033
Si7 -0.00463 -0.00093 0.00023
Si8 0.00202 0.00029 0.00078
Si9 -0.02543 -0.03380 0.01534
Si10 -0.00056 0.00088 0.00187
Si11 -0.00264 -0.00204 0.00185
Si12 -0.00164 -0.01126 -0.00294
S1 0.01058 0.00609 0.00101
S2 -0.00152 0.00316 -0.00042
S3 -0.01784 -0.00068 -0.00912
S4 0.00148 0.00153 -0.00038
S5 0.00064 0.00301 0.00071
S6 -0.01063 -0.00168 0.00727
S7 -0.12555 0.02384 -0.05204
S8 -0.00040 0.00594 -0.00785
S9 -0.05511 0.05386 0.01108
S10 0.00282 -0.00085 -0.00041
S11 0.00682 -0.00390 -0.01030
S12 -0.00131 -0.00110 -0.00093
S13 -0.00100 0.00054 0.00002
S14 -0.00060 -0.00042 0.00013
S15 0.00172 -0.00180 -0.00093
S16 0.00196 0.00001 -0.00047
S17 0.00370 -0.00113 -0.00135
S18 -0.00491 0.00212 -0.00130
S19 0.00306 -0.00097 0.00021
S20 -0.00001 0.00930 -0.00363
S21 0.00147 -0.00115 -0.00153
S22 0.00542 0.00357 0.00079
S23 0.00107 0.00482 0.00056
S24 -0.00085 -0.00038 0.00076
S25 0.00001 -0.00005 -0.00073
S26 -0.00074 0.00183 -0.00108
S27 -0.00409 0.00035 -0.00060
S28 0.00518 0.00341 0.00092
S29 0.00209 -0.00265 -0.00109
S30 0.00122 -0.00028 -0.00061
S31 -0.00543 0.00407 -0.00019
S32 0.00000 0.00199 0.00234
S33 -0.00032 0.00037 0.00055
S34 0.00342 0.00001 0.00129
S35 0.00142 0.00094 -0.00438
S36 -0.00065 0.00191 0.00024
Mn1 -0.00068 0.00013 -0.00383
Mn2 0.00130 -0.00212 0.00103
Mn3 -0.00005 -0.00028 0.00345
Mn4 -0.00627 0.00344 -0.00161
Mn5 0.01223 -0.01403 -0.00571
Mn6 0.01171 -0.01341 0.00032
Mn7 -0.00361 -0.00056 0.00084
Mn8 -0.00171 -0.00039 0.00254

Si2 moved by 0.00214 0.01485 -0.00004
O1 0.00034 0.00014 0.00062
O2 -0.00048 -0.00028 0.00083
O3 0.11423 0.18123 -0.16062
O4 -0.00092 -0.00123 -0.00219
Si1 0.00094 -0.00181 0.00617
Si2 -0.11321 -0.42279 0.10878
Si3 0.00113 0.00486 0.00334
Si4 0.00777 0.00238 0.00154
Si5 0.00120 0.00138 -0.00082
Si6 -0.00180 -0.00145 0.00067
Si7 0.00496 0.00665 0.01023
Si8 0.00065 -0.00061 -0.00275
Si9 0.03319 0.05483 -0.02623
Si10 -0.00051 0.00045 0.00224
Si11 0.00057 0.00380 0.00039
Si12 0.00158 -0.00590 0.00082
S1 0.00576 0.00157 0.00012
S2 -0.00142 0.00433 -0.00565
S3 0.00710 -0.00564 0.00656
S4 -0.00147 0.00053 -0.00036
S5 -0.00256 0.00465 -0.00816
S6 -0.00105 0.03474 0.04402
S7 0.00299 0.01665 0.00291
S8 -0.00333 0.00351 0.00306
S9 -0.06058 0.13115 0.02322
S10 0.00139 -0.00234 -0.00233
S11 -0.00040 0.00046 -0.00112
S12 -0.00006 -0.00231 -0.00024
S13 -0.00100 0.00087 -0.00038
S14 -0.00072 0.00009 0.00040
S15 0.00085 -0.00276 -0.00178
S16 0.00263 0.00007 -0.00059
S17 0.00260 -0.00282 -0.00377
S18 -0.00457 0.00273 -0.00036
S19 0.00286 -0.00070 0.00023
S20 0.00066 0.00337 -0.00493
S21 -0.00174 0.00171 0.00134
S22 -0.01249 -0.00447 0.00088
S23 -0.00020 -0.00305 0.00494
S24 0.00146 -0.00013 0.00158
S25 0.00076 0.00015 -0.00026
S26 -0.00161 0.00286 -0.00013
S27 -0.00349 0.00096 -0.00009
S28 -0.00165 -0.01290 -0.00622
S29 0.00196 -0.00368 -0.00033
S30 0.00093 -0.00021 -0.00081
S31 -0.00875 -0.00090 -0.00113
S32 -0.00056 0.00308 0.00094
S33 -0.00029 -0.00006 0.00057
S34 -0.00001 -0.00247 0.00044
S35 0.00245 -0.00084 -0.00801
S36 -0.00297 0.00002 -0.00054
Mn1 -0.00170 0.00066 -0.00373
Mn2 0.00134 -0.00554 0.00246
Mn3 0.00054 -0.00121 -0.00222
Mn4 0.00104 -0.00005 0.00313
Mn5 0.01391 0.00431 0.01853
Mn6 0.01452 0.00749 -0.00622
Mn7 0.00012 0.00297 -0.00144
Mn8 -0.00292 0.00151 0.00246

Si2 moved by -0.00214 -0.01485 0.00004
O1 0.00140 0.00135 0.00100
O2 -0.00225 -0.00297 0.00327
O3 -0.10525 -0.17188 0.14656
O4 0.00482 0.00648 -0.00606
Si1 -0.00146 0.00046 0.00080
Si2 0.10126 0.42306 -0.09073
Si3 -0.00293 -0.00218 -0.00201
Si4 -0.00757 0.00137 0.00125
Si5 0.00256 0.00169 -0.00294
Si6 -0.00161 0.00082 -0.00059
Si7 -0.00759 -0.00649 -0.00384
Si8 0.00193 0.00019 0.00180
Si9 -0.03701 -0.05513 0.02610
Si10 -0.00039 -0.00040 0.00225
Si11 0.00033 -0.00622 0.00237
Si12 -0.00803 -0.00061 0.00091
S1 0.00151 -0.00270 0.00038
S2 0.00026 -0.00029 -0.00047
S3 -0.00973 0.00319 -0.00056
S4 0.00082 0.00184 0.00030
S5 0.00205 -0.00057 0.00668
S6 0.00315 -0.03717 -0.04305
S7 -0.00474 -0.01658 -0.00071
S8 0.00416 -0.00204 -0.00428
S9 0.06049 -0.13724 -0.02833
S10 0.00305 -0.00147 -0.00093
S11 0.00378 -0.00432 -0.00412
S12 -0.00056 -0.00064 0.00023
S13 -0.00072 0.00014 -0.00029
S14 -0.00050 -0.00049 0.00057
S15 0.00225 -0.00122 -0.00058
S16 0.00206 -0.00069 0.00041
S17 0.00301 0.00092 -0.00060
S18 -0.00504 0.00228 -0.00039
S19 0.00311 -0.00087 0.00018
S20 -0.00048 0.01504 -0.00554
S21 0.00199 -0.00247 -0.00189
S22 0.01020 0.00653 0.00079
S23 0.00061 0.00644 0.00040
S24 -0.00133 -0.00040 0.00044
S25 0.00006 0.00009 -0.00118
S26 -0.00078 0.00227 -0.00189
S27 -0.00423 0.00034 -0.00094
S28 0.00697 0.00657 0.00309
S29 0.00184 -0.00167 -0.00128
S30 0.00142 -0.00056 -0.00049
S31 0.00703 0.00113 0.00143
S32 0.00015 0.00056 0.00145
S33 -0.00042 0.00099 0.00063
S34 0.00273 0.00250 0.00141
S35 0.00112 0.00101 0.00123
S36 -0.00174 0.00423 0.00075
Mn1 0.00026 -0.00058 -0.00264
Mn2 0.00134 -0.00131 0.00181
Mn3 -0.00025 0.00159 0.00096
Mn4 -0.00429 0.00065 -0.00255
Mn5 -0.01524 -0.00477 -0.01985
Mn6 -0.01072 -0.02556 0.01628
Mn7 -0.00287 -0.00278 0.00164
Mn8 -0.00004 -0.00145 0.00138

Si2 moved by 0.00460 0.00297 0.01396
O1 0.00252 0.00569 -0.00520
O2 -0.00057 -0.00117 0.00057
O3 -0.04376 -0.06663 0.10255
O4 0.00081 0.00059 -0.00302
Si1 0.00177 0.00343 0.00876
Si2 -0.03495 -0.02276 -0.35486
Si3 0.00344 0.00171 0.01471
Si4 0.00821 0.01237 -0.02534
Si5 0.00171 0.00252 0.00146
Si6 -0.00326 0.00036 0.00135
Si7 -0.00443 0.00228 -0.00191
Si8 -0.00049 -0.00281 0.00324
Si9 -0.01025 -0.01480 0.00577
Si10 -0.00009 -0.00035 0.00414
Si11 0.00111 -0.00071 -0.00239
Si12 -0.00195 -0.00171 0.00241
S1 -0.00086 -0.00405 0.00057
S2 -0.00071 0.00119 -0.00726
S3 0.02841 -0.01695 0.00765
S4 -0.00435 0.00071 -0.00275
S5 -0.00248 0.01042 -0.01022
S6 -0.00908 0.05720 0.16297
S7 0.07125 -0.01007 0.06183
S8 0.00167 0.00019 0.00585
S9 -0.01457 0.03648 0.02872
S10 0.00040 -0.00432 -0.00510
S11 -0.00237 -0.00121 0.00536
S12 -0.00033 -0.00159 -0.00047
S13 -0.00131 -0.00027 -0.00129
S14 -0.00046 0.00062 0.00028
S15 0.00097 -0.00230 -0.00191
S16 0.00191 -0.00078 -0.00098
S17 0.00260 -0.00357 -0.00010
S18 -0.00446 0.00166 -0.00157
S19 0.00308 -0.00130 -0.00058
S20 0.00102 0.00758 -0.00272
S21 0.00093 -0.00134 -0.00021
S22 0.00395 0.00342 0.00109
S23 0.00047 0.00250 0.00180
S24 -0.00059 0.00000 -0.00024
S25 0.00065 0.00032 -0.00150
S26 -0.00126 0.00296 -0.00235
S27 -0.00387 0.00101 -0.00136
S28 0.00365 0.00144 0.00143
S29 0.00176 -0.00225 -0.00186
S30 0.00064 0.00006 -0.00026
S31 -0.00273 -0.00171 0.00018
S32 -0.00036 0.00184 0.00085
S33 0.00020 -0.00025 0.00146
S34 0.00162 -0.00063 0.00227
S35 0.00198 -0.00075 -0.00567
S36 -0.00234 0.00293 0.00121
Mn1 -0.00092 0.00119 -0.00327
Mn2 0.00210 -0.00414 0.00437
Mn3 0.00015 0.00090 -0.00162
Mn4 0.00015 -0.00077 -0.00300
Mn5 0.00197 0.01425 0.01202
Mn6 0.00453 -0.00768 -0.00114
Mn7 -0.00156 -0.00113 0.00148
Mn8 -0.00126 0.00018 0.00384

Si2 moved by -0.00460 -0.00297 -0.01396
O1 -0.00076 -0.00414 0.00677
O2 -0.00216 -0.00209 0.00353
O3 0.04580 0.06879 -0.10308
O4 0.00308 0.00468 -0.00522
Si1 -0.00222 -0.00481 -0.00175
Si2 0.03844 0.01669 0.34491
Si3 -0.00518 0.00094 -0.01324
Si4 -0.00806 -0.00892 0.02826
Si5 0.00208 0.00056 -0.00519
Si6 -0.00015 -0.00099 -0.00129
Si7 0.00168 -0.00213 0.00819
Si8 0.00305 0.00235 -0.00416
Si9 0.00596 0.01418 -0.00519
Si10 -0.00081 0.00039 0.00035
Si11 -0.00022 -0.00172 0.00511
Si12 -0.00444 -0.00487 -0.00069
S1 0.00815 0.00298 -0.00004
S2 -0.00046 0.00287 0.00116
S3 -0.03077 0.01421 -0.00181
S4 0.00365 0.00166 0.00266
S5 0.00203 -0.00630 0.00868
S6 0.01117 -0.05517 -0.15004
S7 -0.07708 0.01062 -0.06026
S8 -0.00090 0.00137 -0.00705
S9 0.01002 -0.03333 -0.03117
S10 0.00401 0.00051 0.00178
S11 0.00575 -0.00264 -0.01068
S12 -0.00030 -0.00136 0.00047
S13 -0.00041 0.00128 0.00063
S14 -0.00075 -0.00102 0.00069
S15 0.00212 -0.00168 -0.00047
S16 0.00276 0.00017 0.00080
S17 0.00303 0.00163 -0.00423
S18 -0.00516 0.00335 0.00081
S19 0.00288 -0.00027 0.00099
S20 -0.00082 0.01080 -0.00770
S21 -0.00068 0.00056 -0.00032
S22 -0.00617 -0.00132 0.00055
S23 -0.00004 0.00085 0.00350
S24 0.00073 -0.00053 0.00226
S25 0.00017 -0.00007 0.00006
S26 -0.00112 0.00216 0.00033
S27 -0.00385 0.00029 0.00033
S28 0.00176 -0.00767 -0.00451
S29 0.00204 -0.00309 0.00024
S30 0.00171 -0.00083 -0.00104
S31 0.00092 0.00195 0.00010
S32 -0.00005 0.00180 0.00153
S33 -0.00091 0.00118 -0.00025
S34 0.00114 0.00067 -0.00041
S35 0.00158 0.00093 -0.00116
S36 -0.00236 0.00133 -0.00099
Mn1 -0.00053 -0.00111 -0.00312
Mn2 0.00057 -0.00269 -0.00011
Mn3 0.00018 -0.00055 0.00037
Mn4 -0.00342 0.00141 0.00353
Mn5 -0.00323 -0.01493 -0.01322
Mn6 -0.00060 -0.01015 0.01104
Mn7 -0.00120 0.00131 -0.00126
Mn8 -0.00170 -0.00012 0.00002

Si3 moved by 0.01500 0.00006 0.00001
O1 0.08244 0.11702 -0.04495
O2 -0.00087 -0.00293 0.00284
O3 0.00035 0.00030 -0.00140
O4 0.00231 0.00267 -0.00428
Si1 -0.02702 0.00375 -0.00578
Si2 0.00379 0.00168 0.00461
Si3 -0.37306 -0.06170 0.03744
Si4 -0.00116 0.00320 -0.00342
Si5 -0.00216 0.00819 -0.00044
Si6 0.00149 -0.00154 -0.00230
Si7 -0.00204 -0.00041 0.00364
Si8 0.02298 0.02978 -0.02065
Si9 -0.00306 -0.00049 -0.00010
Si10 0.00581 -0.00110 -0.00099
Si11 -0.00001 -0.00056 0.00089
Si12 -0.00333 -0.00328 0.00109
S1 0.00431 -0.00018 0.00075
S2 0.00205 0.00433 0.00259
S3 0.00215 -0.00383 -0.00323
S4 0.17211 -0.04464 0.00260
S5 0.02775 0.00710 0.03659
S6 -0.00124 -0.00169 0.00190
S7 -0.00304 -0.00080 0.00233
S8 -0.00289 0.00134 0.00528
S9 -0.00288 0.00057 -0.00148
S10 0.07122 -0.05443 -0.02152
S11 0.00203 -0.00464 0.00120
S12 0.00042 -0.00175 -0.00064
S13 -0.00337 0.00065 -0.00026
S14 -0.00067 -0.00023 0.00085
S15 0.00108 -0.00265 -0.00200
S16 0.00888 -0.00323 -0.00135
S17 0.00312 -0.00077 -0.00272
S18 -0.00762 -0.00504 -0.00345
S19 0.00019 -0.00018 0.00105
S20 -0.00015 0.00953 -0.00603
S21 -0.00263 0.00031 0.00014
S22 -0.00013 0.00124 0.00094
S23 0.00073 0.00128 0.00305
S24 0.00086 -0.00209 0.00633
S25 -0.00403 -0.00165 0.00125
S26 -0.00318 0.00370 -0.00021
S27 -0.00638 -0.00614 0.00036
S28 0.00301 -0.00294 -0.00153
S29 -0.00069 0.00106 -0.00349
S30 0.00126 -0.00047 -0.00041
S31 -0.00085 0.00029 0.00041
S32 -0.00026 0.00179 0.00129
S33 -0.00111 0.00044 0.00057
S34 0.00207 0.00009 0.00081
S35 0.00914 -0.00515 -0.00571
S36 -0.00235 0.00220 0.00024
Mn1 0.00056 0.00138 -0.00157
Mn2 0.00332 -0.00343 0.00159
Mn3 0.01368 0.01747 -0.01041
Mn4 -0.00327 0.00135 -0.00025
Mn5 -0.00132 0.00185 -0.00039
Mn6 0.00420 -0.01042 0.00436
Mn7 -0.00160 -0.00126 0.00122
Mn8 0.00905 0.00505 0.02274

Si3 moved by -0.01500 -0.00006 -0.00001
O1 -0.08041 -0.11973 0.04835
O2 -0.00188 -0.00036 0.00127
O3 0.00016 -0.00002 0.00045
O4 0.00158 0.00260 -0.00397
Si1 0.02642 -0.00516 0.01283
Si2 -0.00152 -0.00170 -0.00220
Si3 0.35611 0.07026 -0.03961
Si4 0.00133 0.00040 0.00630
Si5 0.00596 -0.00509 -0.00328
Si6 -0.00488 0.00091 0.00234
Si7 -0.00065 0.00054 0.00273
Si8 -0.02014 -0.03030 0.01970
Si9 -0.00112 0.00008 0.00052
Si10 -0.00670 0.00116 0.00546
Si11 0.00091 -0.00186 0.00186
Si12 -0.00306 -0.00329 0.00063
S1 0.00301 -0.00088 -0.00024
S2 -0.00320 -0.00026 -0.00868
S3 -0.00495 0.00128 0.00920
S4 -0.15866 0.04417 -0.00180
S5 -0.02779 -0.00303 -0.03799
S6 0.00329 -0.00026 -0.00106
S7 0.00032 0.00084 -0.00038
S8 0.00362 0.00019 -0.00645
S9 -0.00170 0.00236 -0.00140
S10 -0.06673 0.05199 0.01894
S11 0.00135 0.00076 -0.00644
S12 -0.00104 -0.00121 0.00063
S13 0.00162 0.00036 -0.00041
S14 -0.00055 -0.00016 0.00013
S15 0.00202 -0.00134 -0.00038
S16 -0.00424 0.00256 0.00112
S17 0.00252 -0.00113 -0.00165
S18 -0.00201 0.01004 0.00268
S19 0.00575 -0.00137 -0.00063
S20 0.00034 0.00886 -0.00442
S21 0.00284 -0.00106 -0.00067
S22 -0.00218 0.00081 0.00069
S23 -0.00030 0.00205 0.00230
S24 -0.00072 0.00154 -0.00423
S25 0.00482 0.00190 -0.00270
S26 0.00079 0.00143 -0.00181
S27 -0.00139 0.00731 -0.00138
S28 0.00237 -0.00335 -0.00161
S29 0.00448 -0.00639 0.00186
S30 0.00109 -0.00030 -0.00089
S31 -0.00095 -0.00005 -0.00012
S32 -0.00016 0.00185 0.00109
S33 0.00039 0.00050 0.00064
S34 0.00068 -0.00004 0.00103
S35 -0.00554 0.00527 -0.00118
S36 -0.00237 0.00205 -0.00003
Mn1 -0.00197 -0.00129 -0.00479
Mn2 -0.00061 -0.00341 0.00265
Mn3 -0.01320 -0.01701 0.00911
Mn4 0.00001 -0.00072 0.00084
Mn5 0.00010 -0.00228 -0.00075
Mn6 -0.00029 -0.00747 0.00562
Mn7 -0.00115 0.00145 -0.00102
Mn8 -0.01184 -0.00500 -0.01881

Si3 moved by 0.00214 0.01485 -0.00004
O1 0.12293 0.27190 -0.10047
O2 -0.00581 -0.00654 0.00418
O3 -0.00118 -0.00319 0.00114
O4 0.00316 0.00534 -0.00584
Si1 0.02589 0.01913 0.02933
Si2 0.00180 0.00369 0.00123
Si3 -0.10697 -0.47385 0.05794
Si4 0.00016 0.00119 0.00204
Si5 0.00911 0.00281 -0.00009
Si6 -0.00158 0.00414 -0.00128
Si7 -0.00268 0.00007 0.00313
Si8 0.03674 0.05585 -0.03836
Si9 -0.00212 0.00214 -0.00293
Si10 0.00485 0.00213 -0.00534
Si11 0.00072 -0.00347 0.00360
Si12 -0.00325 -0.00510 0.00295
S1 0.00329 -0.00051 -0.00020
S2 -0.00152 -0.00491 -0.00719
S3 -0.00173 0.00260 -0.01140
S4 -0.01038 0.02177 -0.00120
S5 0.00887 0.02601 0.02637
S6 -0.00163 -0.00020 -0.00093
S7 -0.00109 -0.00025 0.00058
S8 0.00044 0.00088 -0.00096
S9 -0.00118 0.00072 -0.00080
S10 -0.05534 0.09604 0.03767
S11 0.00181 -0.00264 -0.00173
S12 -0.00121 -0.00091 -0.00006
S13 -0.00182 -0.00172 0.00007
S14 -0.00022 -0.00080 0.00048
S15 0.00129 -0.00204 -0.00157
S16 -0.00522 -0.00174 -0.00162
S17 0.00315 -0.00146 -0.00254
S18 -0.00433 0.00502 0.00034
S19 0.00005 -0.00278 0.00010
S20 -0.00007 0.00982 -0.00676
S21 -0.00368 0.00032 -0.00074
S22 -0.00042 0.00073 0.00163
S23 0.00055 0.00141 0.00489
S24 0.00061 -0.00419 0.01227
S25 -0.00918 -0.00567 0.00449
S26 -0.00187 0.00132 0.00073
S27 -0.00750 -0.01065 0.00096
S28 0.00319 -0.00313 -0.00102
S29 0.00054 -0.00076 -0.00003
S30 0.00084 0.00054 -0.00107
S31 -0.00056 0.00088 -0.00065
S32 -0.00028 0.00151 0.00014
S33 -0.00076 0.00001 0.00027
S34 0.00153 0.00021 0.00066
S35 -0.00389 0.00249 -0.00908
S36 -0.00257 0.00201 -0.00023
Mn1 0.00217 0.00425 0.00027
Mn2 0.00311 0.00342 -0.00080
Mn3 0.00515 -0.00144 -0.00218
Mn4 -0.00216 0.00154 -0.00028
Mn5 -0.00165 -0.00053 0.00244
Mn6 0.00123 -0.01093 0.00584
Mn7 -0.00120 -0.00010 -0.00038
Mn8 0.00184 -0.00237 0.00199

Si3 moved by -0.00214 -0.01485 0.00004
O1 -0.13524 -0.29571 0.11490
O2 0.00308 0.00329 -0.00008
O3 0.00169 0.00349 -0.00211
O4 0.00073 -0.00009 -0.00240
Si1 -0.02645 -0.02035 -0.02216
Si2 0.00046 -0.00373 0.00118
Si3 0.12426 0.49739 -0.07452
Si4 0.00001 0.00237 0.00089
Si5 -0.00530 0.00025 -0.00365
Si6 -0.00184 -0.00477 0.00135
Si7 -0.00001 0.00007 0.00325
Si8 -0.03468 -0.05696 0.03792
Si9 -0.00205 -0.00256 0.00337
Si10 -0.00576 -0.00207 0.00984
Si11 0.00018 0.00106 -0.00087
Si12 -0.00314 -0.00144 -0.00123
S1 0.00403 -0.00056 0.00069
S2 0.00039 0.00903 0.00113
S3 -0.00100 -0.00506 0.01732
S4 0.00831 -0.01916 0.00122
S5 -0.00905 -0.02206 -0.02674
S6 0.00365 -0.00169 0.00180
S7 -0.00160 0.00030 0.00137
S8 0.00033 0.00065 -0.00028
S9 -0.00339 0.00222 -0.00207
S10 0.05641 -0.09517 -0.03757
S11 0.00156 -0.00120 -0.00354
S12 0.00059 -0.00204 0.00005
S13 0.00010 0.00272 -0.00074
S14 -0.00101 0.00041 0.00049
S15 0.00181 -0.00193 -0.00080
S16 0.00987 0.00115 0.00143
S17 0.00249 -0.00043 -0.00182
S18 -0.00528 0.00002 -0.00109
S19 0.00591 0.00120 0.00031
S20 0.00026 0.00856 -0.00368
S21 0.00393 -0.00108 0.00020
S22 -0.00190 0.00133 -0.00001
S23 -0.00013 0.00191 0.00044
S24 -0.00047 0.00368 -0.01025
S25 0.01003 0.00594 -0.00594
S26 -0.00052 0.00380 -0.00275
S27 -0.00018 0.01193 -0.00202
S28 0.00219 -0.00317 -0.00212
S29 0.00326 -0.00460 -0.00157
S30 0.00151 -0.00133 -0.00023
S31 -0.00123 -0.00065 0.00094
S32 -0.00014 0.00213 0.00224
S33 0.00005 0.00094 0.00096
S34 0.00121 -0.00016 0.00119
S35 0.00742 -0.00231 0.00225
S36 -0.00214 0.00224 0.00045
Mn1 -0.00363 -0.00418 -0.00666
Mn2 -0.00043 -0.01030 0.00508
Mn3 -0.00481 0.00174 0.00090
Mn4 -0.00110 -0.00093 0.00088
Mn5 0.00044 0.00010 -0.00359
Mn6 0.00267 -0.00693 0.00415
Mn7 -0.00155 0.00030 0.00057
Mn8 -0.00483 0.00238 0.00178

Si3 moved by 0.00460 0.00297 0.01396
O1 0.00383 -0.00481 0.03328
O2 -0.00382 -0.00414 0.00372
O3 0.00236 0.00357 -0.00606
O4 0.00266 0.00277 -0.00575
Si1 0.00784 0.01819 0.02291
Si2 0.00387 0.00345 0.01494
Si3 -0.08822 -0.05948 -0.25593
Si4 -0.00092 0.00264 -0.00051
Si5 0.00577 0.00375 0.00098
Si6 -0.00216 -0.00025 -0.00454
Si7 -0.00152 0.00007 0.00478
Si8 -0.00152 -0.00660 0.00482
Si9 -0.00337 -0.00302 0.00496
Si10 0.00067 -0.00064 0.00256
Si11 0.00015 -0.00013 0.00246
Si12 -0.00360 -0.00133 0.00553
S1 0.00410 -0.00174 -0.00106
S2 0.00059 0.00119 -0.00468
S3 0.00319 -0.02712 0.00426
S4 0.04877 -0.00999 0.02174
S5 0.04807 0.03479 0.14096
S6 -0.00992 0.00271 -0.00744
S7 -0.00382 -0.00145 -0.00063
S8 -0.00293 0.00072 0.00357
S9 -0.00395 -0.00048 -0.00555
S10 -0.01681 0.04314 0.03547
S11 0.00255 -0.00269 -0.00071
S12 -0.00036 -0.00195 -0.00027
S13 -0.00005 -0.00047 0.00116
S14 0.00041 -0.00073 0.00172
S15 0.00074 -0.00228 -0.00198
S16 -0.00183 -0.00243 -0.00175
S17 0.00264 0.00007 -0.00230
S18 -0.00587 0.00215 -0.00085
S19 0.00303 -0.00009 0.00086
S20 -0.00022 0.00798 -0.00521
S21 0.00048 -0.00150 0.00031
S22 -0.00087 0.00178 -0.00059
S23 0.00008 0.00241 0.00096
S24 -0.00097 0.00008 0.00274
S25 0.00107 0.00091 -0.00128
S26 -0.00110 0.00270 -0.00155
S27 -0.00405 0.00128 -0.00046
S28 0.00288 -0.00303 -0.00245
S29 0.00131 -0.00130 -0.00168
S30 0.00096 -0.00001 -0.00120
S31 -0.00117 -0.00035 -0.00142
S32 -0.00057 0.00191 -0.00039
S33 -0.00129 0.00108 0.00124
S34 0.00172 -0.00018 0.00035
S35 -0.00011 -0.00164 -0.00942
S36 -0.00226 0.00183 -0.00047
Mn1 0.00000 0.00051 -0.00660
Mn2 0.00081 -0.00190 0.00205
Mn3 0.00517 0.00681 -0.00833
Mn4 -0.00250 -0.00033 0.00090
Mn5 -0.00074 0.00205 0.00608
Mn6 0.00660 -0.00711 0.00720
Mn7 -0.00181 -0.00039 0.00265
Mn8 0.00602 -0.00098 0.00593

Si3 moved by -0.00460 -0.00297 -0.01396
O1 -0.00078 0.00917 -0.03315
O2 0.00110 0.00088 0.00038
O3 -0.00187 -0.00331 0.00516
O4 0.00123 0.00250 -0.00250
Si1 -0.00844 -0.01930 -0.01597
Si2 -0.00163 -0.00353 -0.01271
Si3 0.08913 0.05778 0.27053
Si4 0.00109 0.00094 0.00343
Si5 -0.00201 -0.00068 -0.00476
Si6 -0.00126 -0.00036 0.00465
Si7 -0.00118 0.00008 0.00158
Si8 0.00417 0.00634 -0.00604
Si9 -0.00078 0.00264 -0.00456
Si10 -0.00155 0.00071 0.00185
Si11 0.00076 -0.00229 0.00030
Si12 -0.00279 -0.00525 -0.00385
S1 0.00320 0.00068 0.00158
S2 -0.00173 0.00287 -0.00137
S3 -0.00610 0.02515 0.00158
S4 -0.04917 0.01218 -0.02239
S5 -0.05175 -0.03101 -0.15344
S6 0.01215 -0.00471 0.00836
S7 0.00113 0.00150 0.00260
S8 0.00372 0.00081 -0.00480
S9 -0.00063 0.00345 0.00267
S10 0.02027 -0.04563 -0.03865
S11 0.00082 -0.00116 -0.00458
S12 -0.00026 -0.00099 0.00027
S13 -0.00169 0.00146 -0.00184
S14 -0.00164 0.00034 -0.00076
S15 0.00236 -0.00169 -0.00039
S16 0.00652 0.00181 0.00160
S17 0.00300 -0.00199 -0.00207
S18 -0.00372 0.00289 0.00012
S19 0.00292 -0.00150 -0.00045
S20 0.00042 0.01041 -0.00525
S21 -0.00025 0.00074 -0.00081
S22 -0.00146 0.00027 0.00224
S23 0.00035 0.00090 0.00439
S24 0.00113 -0.00062 -0.00065
S25 -0.00032 -0.00071 -0.00010
S26 -0.00128 0.00242 -0.00044
S27 -0.00370 -0.00010 -0.00055
S28 0.00250 -0.00327 -0.00068
S29 0.00249 -0.00405 0.00009
S30 0.00139 -0.00077 -0.00010
S31 -0.00062 0.00059 0.00172
S32 0.00016 0.00173 0.00279
S33 0.00058 -0.00013 -0.00004
S34 0.00102 0.00022 0.00149
S35 0.00367 0.00175 0.00263
S36 -0.00246 0.00242 0.00068
Mn1 -0.00143 -0.00041 0.00027
Mn2 0.00190 -0.00494 0.00220
Mn3 -0.00490 -0.00650 0.00715
Mn4 -0.00074 0.00096 -0.00031
Mn5 -0.00049 -0.00248 -0.00724
Mn6 -0.00270 -0.01078 0.00278
Mn7 -0.00093 0.00059 -0.00248
Mn8 -0.00891 0.00101 -0.00216

Si4 moved by 0.01500 0.00006 0.00001
O1 0.00150 0.00143 0.00046
O2 -0.00094 -0.00110 0.00184
O3 -0.00621 -0.00410 0.00172
O4 -0.00213 -0.01435 -0.00330
Si1 0.00211 -0.00135 0.00234
Si2 0.03126 0.00345 -0.00082
Si3 -0.00213 0.00159 -0.00005
Si4 -0.27802 0.03080 -0.02030
Si5 0.00267 0.00269 0.00018
Si6 -0.00319 -0.00151 -0.00117
Si7 0.00034 -0.00092 0.00160
Si8 0.00160 -0.00050 0.00012
Si9 0.00407 0.00366 -0.00085
Si10 -0.00137 0.00047 0.00279
Si11 0.00400 0.00576 -0.00227
Si12 -0.02508 0.03251 0.01723
S1 0.13874 0.02320 0.05274
S2 -0.00131 0.00297 -0.00002
S3 0.00051 -0.00402 0.00103
S4 0.00137 0.00043 -0.00057
S5 -0.00058 0.00332 -0.00058
S6 -0.00330 0.00080 0.00062
S7 0.04549 0.02653 -0.04629
S8 0.05282 -0.04998 0.04440
S9 -0.00697 0.00515 -0.00073
S10 0.00228 -0.00192 -0.00137
S11 0.03473 -0.04355 -0.02804
S12 0.00013 -0.00437 -0.00053
S13 -0.00008 0.00057 -0.00007
S14 -0.00009 0.00104 0.00111
S15 0.00120 -0.00227 -0.00177
S16 0.00038 -0.00094 0.00034
S17 0.00173 -0.00027 -0.00168
S18 -0.00498 0.00096 -0.00179
S19 0.00336 -0.00046 0.00064
S20 -0.00069 0.01105 -0.00504
S21 -0.00013 -0.00041 -0.00014
S22 -0.00365 0.00153 0.00010
S23 -0.00029 0.00125 0.00239
S24 0.00003 -0.00004 0.00090
S25 0.00046 0.00012 -0.00098
S26 -0.00075 0.00220 -0.00128
S27 -0.00403 0.00076 -0.00051
S28 0.00152 -0.00355 -0.00170
S29 0.00203 -0.00296 -0.00124
S30 0.00114 -0.00088 -0.00054
S31 0.00926 -0.00073 0.00066
S32 0.00109 -0.00111 -0.00686
S33 0.00002 0.00049 0.00084
S34 -0.00005 -0.00018 0.00165
S35 0.00103 0.00039 -0.00286
S36 -0.00235 0.00083 -0.00022
Mn1 -0.00038 -0.00060 -0.00288
Mn2 0.00092 -0.00284 0.00121
Mn3 -0.00762 0.01124 -0.00106
Mn4 0.00149 -0.00478 0.00233
Mn5 0.00110 -0.00892 -0.00634
Mn6 0.00836 -0.01934 0.00110
Mn7 -0.00209 0.00028 0.00091
Mn8 -0.00031 0.00050 0.00263

Si4 moved by -0.01500 -0.00006 -0.00001
O1 0.00024 0.00008 0.00115
O2 -0.00178 -0.00217 0.00227
O3 0.00687 0.00445 -0.00267
O4 0.00607 0.01970 -0.00495
Si1 -0.00261 0.00000 0.00465
Si2 -0.02893 -0.00337 0.00293
Si3 0.00035 0.00109 0.00138
Si4 0.28248 -0.02437 0.02943
Si5 0.00108 0.00038 -0.00396
Si6 -0.00023 0.00088 0.00123
Si7 -0.00303 0.00105 0.00479
Si8 0.00097 0.00006 -0.00108
Si9 -0.00827 -0.00411 0.00130
Si10 0.00047 -0.00042 0.00168
Si11 -0.00311 -0.00823 0.00507
Si12 0.01871 -0.03925 -0.01557
S1 -0.13791 -0.02741 -0.05702
S2 0.00014 0.00109 -0.00610
S3 -0.00322 0.00148 0.00493
S4 -0.00201 0.00193 0.00050
S5 0.00012 0.00075 -0.00086
S6 0.00533 -0.00271 0.00027
S7 -0.04671 -0.02524 0.04562
S8 -0.05211 0.05016 -0.04436
S9 0.00243 -0.00223 -0.00212
S10 0.00215 -0.00190 -0.00190
S11 -0.03089 0.04006 0.02295
S12 -0.00076 0.00143 0.00055
S13 -0.00164 0.00044 -0.00059
S14 -0.00113 -0.00144 -0.00013
S15 0.00191 -0.00171 -0.00060
S16 0.00430 0.00032 -0.00050
S17 0.00390 -0.00162 -0.00269
S18 -0.00462 0.00406 0.00105
S19 0.00261 -0.00111 -0.00022
S20 0.00089 0.00733 -0.00543
S21 0.00037 -0.00036 -0.00038
S22 0.00134 0.00052 0.00153
S23 0.00072 0.00208 0.00295
S24 0.00012 -0.00049 0.00112
S25 0.00036 0.00013 -0.00045
S26 -0.00164 0.00292 -0.00073
S27 -0.00369 0.00054 -0.00052
S28 0.00387 -0.00274 -0.00144
S29 0.00177 -0.00238 -0.00037
S30 0.00120 0.00010 -0.00078
S31 -0.01109 0.00099 -0.00037
S32 -0.00149 0.00478 0.00927
S33 -0.00072 0.00046 0.00036
S34 0.00280 0.00023 0.00019
S35 0.00254 -0.00023 -0.00395
S36 -0.00237 0.00343 0.00042
Mn1 -0.00106 0.00068 -0.00351
Mn2 0.00177 -0.00401 0.00305
Mn3 0.00794 -0.01085 -0.00031
Mn4 -0.00471 0.00537 -0.00167
Mn5 -0.00231 0.00851 0.00519
Mn6 -0.00448 0.00140 0.00893
Mn7 -0.00066 -0.00008 -0.00071
Mn8 -0.00266 -0.00044 0.00121

Si4 moved by 0.00214 0.01485 -0.00004
O1 0.00055 0.00046 0.00083
O2 -0.00149 -0.00099 0.00039
O3 -0.00337 -0.00288 0.00032
O4 -0.00201 -0.00447 -0.00301
Si1 -0.00069 -0.00413 0.00407
Si2 0.02150 -0.00129 0.00733
Si3 0.00033 0.00059 0.00117
Si4 -0.01068 -0.28221 0.00418
Si5 0.00518 0.00032 0.00202
Si6 -0.00158 -0.00007 0.00196
Si7 -0.00280 0.00312 0.00309
Si8 0.00048 0.00038 -0.00057
Si9 -0.00244 0.00208 -0.00051
Si10 0.00036 0.00097 0.00179
Si11 0.00119 0.00530 -0.00027
Si12 0.00199 0.01964 0.01572
S1 0.05654 0.02920 0.02877
S2 -0.00051 0.00331 -0.00133
S3 -0.00448 -0.00409 0.00204
S4 -0.00206 0.00244 0.00012
S5 0.00031 0.00361 -0.00081
S6 0.00245 0.00131 0.00092
S7 0.02384 0.04238 -0.04699
S8 -0.04109 0.08706 -0.06467
S9 -0.00594 0.00805 -0.00434
S10 0.00199 -0.00082 -0.00118
S11 -0.03662 0.11292 0.06356
S12 -0.00019 -0.00377 -0.00103
S13 -0.00099 0.00028 -0.00057
S14 -0.00030 -0.00071 -0.00035
S15 0.00089 -0.00166 -0.00143
S16 0.00183 0.00054 -0.00260
S17 0.00488 -0.00355 -0.00195
S18 -0.00637 0.00434 -0.00137
S19 0.00287 -0.00140 -0.00023
S20 0.00166 0.00590 -0.00477
S21 -0.00022 0.00011 -0.00015
S22 0.00043 0.00081 0.00198
S23 0.00061 0.00098 0.00303
S24 0.00049 -0.00027 0.00103
S25 0.00038 -0.00023 -0.00040
S26 -0.00116 0.00218 -0.00063
S27 -0.00362 -0.00001 -0.00057
S28 0.00294 -0.00410 -0.00181
S29 0.00190 -0.00327 -0.00055
S30 0.00009 0.00091 -0.00095
S31 0.00333 -0.00133 -0.00404
S32 -0.00067 0.00173 -0.00258
S33 -0.00009 -0.00081 0.00102
S34 0.00177 -0.00083 0.00118
S35 0.00150 0.00100 -0.00385
S36 -0.00183 -0.00077 0.00062
Mn1 -0.00128 0.00148 -0.00327
Mn2 0.00109 -0.00268 0.00190
Mn3 0.00982 -0.02004 0.00232
Mn4 -0.00729 0.01293 -0.00425
Mn5 -0.00098 -0.00979 -0.00165
Mn6 -0.00955 -0.00118 0.01052
Mn7 -0.00178 0.00089 -0.00088
Mn8 -0.00118 0.00017 0.00166

Si4 moved by -0.00214 -0.01485 0.00004
O1 0.00119 0.00104 0.00079
O2 -0.00124 -0.00227 0.00371
O3 0.00400 0.00323 -0.00129
O4 0.00592 0.00968 -0.00523
Si1 0.00017 0.00277 0.00292
Si2 -0.01934 0.00134 -0.00503
Si3 -0.00212 0.00209 0.00014
Si4 0.01204 0.28299 -0.00630
Si5 -0.00142 0.00276 -0.00577
Si6 -0.00184 -0.00057 -0.00189
Si7 0.00010 -0.00298 0.00329
Si8 0.00209 -0.00082 -0.00039
Si9 -0.00177 -0.00254 0.00096
Si10 -0.00126 -0.00092 0.00269
Si11 -0.00029 -0.00770 0.00303
Si12 -0.00865 -0.02611 -0.01412
S1 -0.05080 -0.03035 -0.02930
S2 -0.00066 0.00074 -0.00479
S3 0.00179 0.00155 0.00391
S4 0.00142 -0.00006 -0.00018
S5 -0.00077 0.00046 -0.00062
S6 -0.00043 -0.00327 -0.00003
S7 -0.02553 -0.04231 0.04764
S8 0.04407 -0.08732 0.06664
S9 0.00134 -0.00512 0.00146
S10 0.00245 -0.00299 -0.00209
S11 0.03732 -0.11225 -0.06445
S12 -0.00044 0.00080 0.00105
S13 -0.00074 0.00073 -0.00010
S14 -0.00093 0.00031 0.00132
S15 0.00221 -0.00232 -0.00094
S16 0.00286 -0.00117 0.00241
S17 0.00076 0.00166 -0.00243
S18 -0.00324 0.00068 0.00061
S19 0.00309 -0.00018 0.00064
S20 -0.00147 0.01249 -0.00569
S21 0.00046 -0.00088 -0.00037
S22 -0.00272 0.00123 -0.00034
S23 -0.00018 0.00235 0.00230
S24 -0.00035 -0.00026 0.00099
S25 0.00044 0.00048 -0.00104
S26 -0.00123 0.00294 -0.00138
S27 -0.00410 0.00131 -0.00045
S28 0.00244 -0.00219 -0.00132
S29 0.00190 -0.00208 -0.00106
S30 0.00225 -0.00169 -0.00037
S31 -0.00510 0.00157 0.00436
S32 0.00028 0.00190 0.00492
S33 -0.00061 0.00176 0.00019
S34 0.00098 0.00088 0.00066
S35 0.00206 -0.00084 -0.00296
S36 -0.00289 0.00501 -0.00041
Mn1 -0.00017 -0.00140 -0.00312
Mn2 0.00160 -0.00417 0.00237
Mn3 -0.00951 0.02036 -0.00366
Mn4 0.00399 -0.01224 0.00490
Mn5 -0.00022 0.00937 0.00048
Mn6 0.01350 -0.01669 -0.00048
Mn7 -0.00097 -0.00069 0.00106
Mn8 -0.00179 -0.00010 0.00218

Si4 moved by 0.00460 0.00297 0.01396
O1 0.00220 0.00137 0.00011
O2 -0.00099 -0.00122 0.00011
O3 0.01121 0.00698 -0.00274
O4 -0.00327 -0.01572 -0.00252
Si1 -0.00156 -0.00039 0.00686
Si2 -0.01636 0.00504 -0.01605
Si3 -0.00552 0.00245 -0.00017
Si4 -0.10044 -0.03805 -0.31469
Si5 0.00231 0.00383 0.00374
Si6 -0.00146 -0.00071 0.00204
Si7 -0.00158 -0.00004 -0.00372
Si8 0.00174 -0.00035 0.00142
Si9 -0.00396 -0.00550 0.00205
Si10 -0.00007 -0.00036 0.00442
Si11 0.00355 0.00780 -0.00533
Si12 -0.01029 0.03231 0.02348
S1 0.10718 0.02819 0.05894
S2 -0.00006 0.00256 -0.00532
S3 -0.00215 -0.00399 0.00414
S4 0.00249 0.00185 -0.00228
S5 0.00004 0.00309 -0.00039
S6 0.00377 -0.00021 0.00295
S7 -0.01846 -0.02489 0.07075
S8 0.04710 -0.06359 0.09801
S9 -0.00011 -0.00221 0.00272
S10 0.00309 -0.00266 -0.00218
S11 -0.02189 0.07279 0.07913
S12 0.00033 -0.00344 -0.00058
S13 -0.00134 0.00075 -0.00121
S14 -0.00033 -0.00081 -0.00062
S15 0.00071 -0.00275 -0.00285
S16 0.00285 -0.00091 -0.00280
S17 0.00404 -0.00228 -0.00065
S18 -0.00510 0.00108 -0.00453
S19 0.00264 -0.00110 -0.00067
S20 -0.00085 0.01080 -0.00276
S21 0.00020 -0.00041 -0.00039
S22 0.00097 0.00198 0.00206
S23 0.00039 0.00186 0.00248
S24 -0.00018 -0.00020 0.00051
S25 0.00041 0.00023 -0.00150
S26 -0.00144 0.00321 -0.00203
S27 -0.00399 0.00062 -0.00131
S28 0.00275 -0.00196 -0.00008
S29 0.00183 -0.00259 -0.00181
S30 0.00059 -0.00012 -0.00005
S31 0.00675 -0.00471 0.00118
S32 -0.00044 0.00059 -0.00357
S33 -0.00060 -0.00080 0.00154
S34 0.00048 -0.00074 0.00298
S35 0.00256 -0.00043 -0.00569
S36 -0.00254 -0.00061 0.00186
Mn1 -0.00058 0.00017 -0.00147
Mn2 0.00140 -0.00411 0.00361
Mn3 -0.00384 0.00107 0.02456
Mn4 -0.00520 0.00902 -0.01061
Mn5 -0.00452 0.00204 0.00531
Mn6 0.00851 -0.01339 -0.01124
Mn7 -0.00169 -0.00068 0.00023
Mn8 -0.00130 0.00023 0.00461

Si4 moved by -0.00460 -0.00297 -0.01396
O1 -0.00046 0.00014 0.00150
O2 -0.00174 -0.00205 0.00399
O3 -0.01064 -0.00667 0.00179
O4 0.00718 0.02095 -0.00570
Si1 0.00105 -0.00096 0.00014
Si2 0.01851 -0.00513 0.01834
Si3 0.00374 0.00023 0.00149
Si4 0.10623 0.04402 0.31644
Si5 0.00144 -0.00074 -0.00749
Si6 -0.00195 0.00008 -0.00198
Si7 -0.00112 0.00019 0.01009
Si8 0.00083 -0.00009 -0.00238
Si9 -0.00024 0.00507 -0.00161
Si10 -0.00083 0.00041 0.00006
Si11 -0.00264 -0.01022 0.00810
Si12 0.00365 -0.03895 -0.02188
S1 -0.10632 -0.03192 -0.06135
S2 -0.00111 0.00149 -0.00082
S3 -0.00054 0.00145 0.00181
S4 -0.00313 0.00053 0.00222
S5 -0.00050 0.00098 -0.00105
S6 -0.00175 -0.00171 -0.00207
S7 0.01688 0.02576 -0.06944
S8 -0.04435 0.06115 -0.09654
S9 -0.00446 0.00511 -0.00556
S10 0.00135 -0.00115 -0.00109
S11 0.02330 -0.07314 -0.08254
S12 -0.00095 0.00048 0.00058
S13 -0.00039 0.00025 0.00055
S14 -0.00090 0.00041 0.00160
S15 0.00239 -0.00123 0.00047
S16 0.00184 0.00029 0.00262
S17 0.00161 0.00038 -0.00372
S18 -0.00450 0.00393 0.00376
S19 0.00333 -0.00048 0.00108
S20 0.00104 0.00759 -0.00769
S21 0.00003 -0.00036 -0.00013
S22 -0.00326 0.00006 -0.00041
S23 0.00003 0.00146 0.00285
S24 0.00032 -0.00034 0.00151
S25 0.00041 0.00002 0.00006
S26 -0.00095 0.00192 0.00002
S27 -0.00373 0.00068 0.00028
S28 0.00264 -0.00433 -0.00306
S29 0.00197 -0.00276 0.00019
S30 0.00175 -0.00067 -0.00126
S31 -0.00854 0.00495 -0.00085
S32 0.00005 0.00306 0.00593
S33 -0.00010 0.00175 -0.00034
S34 0.00226 0.00079 -0.00114
S35 0.00101 0.00059 -0.00113
S36 -0.00219 0.00485 -0.00164
Mn1 -0.00086 -0.00009 -0.00492
Mn2 0.00129 -0.00274 0.00066
Mn3 0.00405 -0.00071 -0.02550
Mn4 0.00196 -0.00838 0.01120
Mn5 0.00332 -0.00243 -0.00644
Mn6 -0.00462 -0.00443 0.02121
Mn7 -0.00105 0.00088 -0.00004
Mn8 -0.00167 -0.00017 -0.00076

Si5 moved by 0.01500 0.00006 0.00001
O1 0.00074 -0.00109 0.00062
O2 0.08605 0.11323 -0.07278
O3 0.00092 0.00051 -0.00073
O4 0.00176 0.00283 -0.00464
Si1 0.02952 0.01878 -0.02316
Si2 0.00013 -0.00054 0.00146
Si3 -0.00499 0.00923 0.00451
Si4 0.00088 0.00501 0.00102
Si5 -0.30249 -0.07518 0.07508
Si6 0.02466 0.03088 -0.01993
Si7 -0.00116 -0.00059 0.00328
Si8 0.00448 -0.00042 -0.00097
Si9 -0.00277 -0.00022 -0.00019
Si10 0.00335 0.00041 0.00454
Si11 -0.00001 -0.00124 0.00063
Si12 -0.00104 -0.00357 0.00207
S1 0.00296 -0.00114 -0.00060
S2 -0.00639 0.00279 0.00396
S3 -0.00120 -0.00145 0.00328
S4 0.00617 -0.00236 0.00064
S5 0.00012 0.00152 -0.00165
S6 0.00119 -0.00120 0.00024
S7 -0.00115 -0.00036 0.00141
S8 0.00043 0.00041 0.00075
S9 -0.00194 0.00169 -0.00106
S10 -0.00356 -0.00930 -0.00344
S11 0.00245 -0.00312 -0.00417
S12 0.01211 0.00128 0.01006
S13 -0.00749 -0.00152 0.00016
S14 -0.00015 -0.00254 0.00552
S15 0.01489 -0.00484 -0.02263
S16 0.10633 -0.01461 0.05278
S17 0.00275 -0.00049 -0.00200
S18 0.06436 -0.06011 -0.01976
S19 -0.00026 -0.00645 -0.00166
S20 -0.00009 0.00914 -0.00490
S21 0.00005 0.00023 -0.00009
S22 -0.00076 0.00095 0.00066
S23 0.00007 0.00140 0.00275
S24 -0.00010 -0.00028 0.00116
S25 -0.00196 0.00032 -0.00100
S26 -0.00278 0.00310 -0.00162
S27 -0.00554 0.00163 -0.00072
S28 0.00269 -0.00297 -0.00154
S29 0.00187 -0.00173 -0.00268
S30 -0.00196 0.00058 -0.00060
S31 -0.00222 0.00003 0.00076
S32 -0.00026 -0.00108 0.00120
S33 0.00021 0.00024 0.00115
S34 0.00172 0.00015 0.00087
S35 0.00263 -0.00563 0.00275
S36 -0.00215 0.00221 0.00026
Mn1 0.00151 0.00057 -0.00362
Mn2 0.00711 -0.00750 0.00341
Mn3 -0.01582 0.01013 0.00061
Mn4 -0.00190 -0.00078 0.00075
Mn5 -0.00060 0.00021 -0.00445
Mn6 0.00223 -0.00868 0.00440
Mn7 -0.00159 -0.00026 0.00090
Mn8 -0.01401 0.00181 0.00695

Si5 moved by -0.01500 -0.00006 -0.00001
O1 0.00103 0.00258 0.00100
O2 -0.08905 -0.11236 0.07405
O3 -0.00043 -0.00024 -0.00022
O4 0.00216 0.00249 -0.00366
Si1 -0.03036 -0.02020 0.03007
Si2 0.00215 0.00053 0.00095
Si3 0.00314 -0.00653 -0.00319
Si4 -0.00069 -0.00143 0.00194
Si5 0.31584 0.07658 -0.06935
Si6 -0.02837 -0.03142 0.01992
Si7 -0.00154 0.00072 0.00310
Si8 -0.00193 0.00000 0.00000
Si9 -0.00140 -0.00020 0.00062
Si10 -0.00431 -0.00035 -0.00012
Si11 0.00091 -0.00120 0.00216
Si12 -0.00534 -0.00300 -0.00029
S1 0.00433 0.00007 0.00106
S2 0.00526 0.00128 -0.01011
S3 -0.00153 -0.00108 0.00267
S4 -0.00679 0.00477 -0.00067
S5 -0.00058 0.00256 0.00022
S6 0.00085 -0.00075 0.00064
S7 -0.00155 0.00040 0.00054
S8 0.00033 0.00112 -0.00200
S9 -0.00263 0.00123 -0.00182
S10 0.00794 0.00539 0.00019
S11 0.00092 -0.00074 -0.00109
S12 -0.01289 -0.00422 -0.01046
S13 0.00582 0.00249 -0.00080
S14 -0.00107 0.00219 -0.00464
S15 -0.01203 0.00083 0.01923
S16 -0.11050 0.01369 -0.05723
S17 0.00289 -0.00140 -0.00237
S18 -0.07372 0.06289 0.01823
S19 0.00628 0.00497 0.00212
S20 0.00028 0.00925 -0.00556
S21 0.00019 -0.00100 -0.00042
S22 -0.00155 0.00110 0.00097
S23 0.00036 0.00191 0.00258
S24 0.00024 -0.00025 0.00086
S25 0.00280 -0.00008 -0.00043
S26 0.00041 0.00201 -0.00038
S27 -0.00217 -0.00035 -0.00030
S28 0.00269 -0.00333 -0.00160
S29 0.00194 -0.00360 0.00109
S30 0.00435 -0.00137 -0.00069
S31 0.00041 0.00021 -0.00049
S32 -0.00011 0.00462 0.00115
S33 -0.00092 0.00070 0.00003
S34 0.00102 -0.00010 0.00097
S35 0.00094 0.00582 -0.00958
S36 -0.00257 0.00205 -0.00006
Mn1 -0.00295 -0.00049 -0.00276
Mn2 -0.00442 0.00068 0.00082
Mn3 0.01623 -0.00972 -0.00183
Mn4 -0.00135 0.00141 -0.00014
Mn5 -0.00060 -0.00065 0.00333
Mn6 0.00166 -0.00920 0.00561
Mn7 -0.00115 0.00047 -0.00071
Mn8 0.01109 -0.00171 -0.00312

Si5 moved by 0.00214 0.01485 -0.00004
O1 -0.00287 -0.00380 0.00282
O2 0.12931 0.25403 -0.15193
O3 0.00110 0.00166 -0.00149
O4 0.00094 0.00093 -0.00321
Si1 0.00923 0.00180 0.00182
Si2 0.00011 -0.00011 0.00256
Si3 0.00507 0.00281 0.00132
Si4 0.00134 0.00086 0.00372
Si5 -0.12464 -0.46896 0.11152
Si6 0.03924 0.05508 -0.03414
Si7 -0.00135 0.00056 0.00268
Si8 0.00236 0.00434 -0.00104
Si9 -0.00177 -0.00248 0.00096
Si10 0.00579 0.00587 0.00905
Si11 0.00016 -0.00103 -0.00177
Si12 -0.00173 0.00027 0.00213
S1 0.00301 -0.00090 -0.00010
S2 -0.00296 0.00452 -0.00111
S3 -0.00128 -0.00206 0.00302
S4 -0.00678 -0.00106 -0.00167
S5 -0.00088 0.00255 -0.00157
S6 0.00067 -0.00149 -0.00019
S7 -0.00086 0.00031 0.00038
S8 0.00114 -0.00017 -0.00483
S9 -0.00167 0.00159 -0.00183
S10 0.00379 -0.00066 -0.00165
S11 0.00059 0.00056 -0.00579
S12 0.00745 -0.00291 0.00581
S13 -0.01444 -0.00409 0.00168
S14 0.00039 -0.00507 0.00927
S15 -0.00296 0.02264 0.02301
S16 0.01286 0.01504 0.00451
S17 0.00282 -0.00074 -0.00088
S18 -0.06972 0.11469 0.02390
S19 -0.00167 -0.01039 -0.00330
S20 0.00019 0.00803 -0.00452
S21 0.00005 0.00059 -0.00090
S22 -0.00112 0.00173 0.00088
S23 -0.00030 0.00140 0.00309
S24 0.00008 -0.00089 0.00096
S25 -0.00092 -0.00184 -0.00125
S26 -0.00174 0.00076 -0.00261
S27 -0.00464 -0.00109 -0.00129
S28 0.00261 -0.00296 -0.00167
S29 0.00254 -0.00853 -0.00039
S30 -0.00295 0.00179 -0.00198
S31 -0.00207 -0.00057 -0.00028
S32 -0.00222 0.00280 -0.00494
S33 0.00041 0.00022 0.00318
S34 0.00167 0.00007 0.00162
S35 -0.00197 0.00102 0.00032
S36 -0.00193 0.00239 0.00112
Mn1 0.00074 0.00280 -0.00502
Mn2 0.00464 -0.00554 0.00511
Mn3 0.01037 0.00490 0.01890
Mn4 -0.00166 -0.00267 -0.00015
Mn5 -0.00042 -0.00134 -0.00260
Mn6 0.00061 -0.00690 0.00548
Mn7 -0.00221 0.00085 -0.00044
Mn8 0.00846 0.01880 -0.00626

Si5 moved by -0.00214 -0.01485 0.00004
O1 0.00461 0.00528 -0.00119
O2 -0.11999 -0.23899 0.14076
O3 -0.00059 -0.00136 0.00053
O4 0.00294 0.00432 -0.00503
Si1 -0.00973 -0.00297 0.00502
Si2 0.00214 0.00010 -0.00016
Si3 -0.00690 -0.00009 -0.00001
Si4 -0.00118 0.00272 -0.00081
Si5 0.11056 0.46010 -0.09645
Si6 -0.04223 -0.05534 0.03363
Si7 -0.00134 -0.00042 0.00370
Si8 0.00023 -0.00477 0.00007
Si9 -0.00238 0.00205 -0.00050
Si10 -0.00664 -0.00581 -0.00456
Si11 0.00075 -0.00138 0.00453
Si12 -0.00468 -0.00682 -0.00041
S1 0.00431 -0.00017 0.00060
S2 0.00178 -0.00047 -0.00498
S3 -0.00145 -0.00047 0.00293
S4 0.00618 0.00342 0.00164
S5 0.00042 0.00152 0.00015
S6 0.00137 -0.00045 0.00107
S7 -0.00183 -0.00028 0.00157
S8 -0.00036 0.00170 0.00362
S9 -0.00289 0.00134 -0.00103
S10 0.00060 -0.00320 -0.00162
S11 0.00280 -0.00443 0.00052
S12 -0.00806 0.00003 -0.00575
S13 0.01273 0.00508 -0.00233
S14 -0.00161 0.00470 -0.00836
S15 0.00624 -0.02699 -0.02627
S16 -0.00752 -0.01547 -0.00446
S17 0.00282 -0.00115 -0.00349
S18 0.06478 -0.11615 -0.02689
S19 0.00759 0.00879 0.00373
S20 0.00000 0.01036 -0.00593
S21 0.00019 -0.00135 0.00038
S22 -0.00120 0.00033 0.00074
S23 0.00072 0.00192 0.00224
S24 0.00007 0.00036 0.00107
S25 0.00173 0.00207 -0.00019
S26 -0.00066 0.00437 0.00060
S27 -0.00307 0.00238 0.00027
S28 0.00277 -0.00334 -0.00148
S29 0.00125 0.00321 -0.00124
S30 0.00532 -0.00258 0.00069
S31 0.00029 0.00081 0.00056
S32 0.00177 0.00084 0.00731
S33 -0.00113 0.00072 -0.00198
S34 0.00108 -0.00003 0.00022
S35 0.00559 -0.00091 -0.00712
S36 -0.00279 0.00186 -0.00092
Mn1 -0.00218 -0.00273 -0.00137
Mn2 -0.00194 -0.00133 -0.00085
Mn3 -0.01013 -0.00454 -0.02029
Mn4 -0.00160 0.00328 0.00076
Mn5 -0.00081 0.00092 0.00146
Mn6 0.00328 -0.01098 0.00450
Mn7 -0.00053 -0.00066 0.00066
Mn8 -0.01150 -0.01896 0.01015

Si5 moved by 0.00460 0.00297 0.01396
O1 -0.00039 -0.00146 0.00179
O2 -0.02241 -0.04914 0.06203
O3 0.00156 -0.00040 -0.00288
O4 0.00410 0.00753 -0.00957
Si1 0.01246 0.01324 -0.02454
Si2 -0.00030 0.00097 0.00495
Si3 0.00049 0.00530 0.00398
Si4 0.00250 0.00590 0.00606
Si5 -0.03750 -0.02550 -0.32821
Si6 -0.00738 -0.00964 0.00741
Si7 -0.00062 -0.00024 0.00518
Si8 0.00204 -0.00012 -0.00475
Si9 -0.00336 0.00263 0.00186
Si10 -0.00275 0.00131 -0.00151
Si11 -0.00069 -0.00393 0.00488
Si12 -0.00078 -0.00400 0.01449
S1 0.00170 -0.00279 -0.00300
S2 -0.00560 0.00283 0.00635
S3 -0.00113 -0.00177 0.00286
S4 -0.00157 -0.00150 -0.00060
S5 -0.00051 0.00208 -0.00204
S6 0.00044 -0.00128 -0.00068
S7 -0.00121 -0.00042 0.00022
S8 0.00078 -0.00035 -0.00315
S9 -0.00142 0.00105 -0.00286
S10 -0.00235 -0.00720 -0.00240
S11 0.00163 -0.00296 -0.00694
S12 0.03164 -0.01242 0.00478
S13 0.00204 0.00163 -0.00084
S14 -0.00146 -0.00010 0.00087
S15 -0.02499 0.03370 0.16254
S16 0.07585 -0.00749 0.07054
S17 0.00259 -0.00062 -0.00362
S18 -0.02125 0.03261 0.02985
S19 0.00407 0.00323 0.00146
S20 -0.00025 0.00979 -0.00656
S21 0.00015 0.00002 -0.00074
S22 -0.00221 -0.00036 -0.00047
S23 -0.00117 0.00225 0.00381
S24 0.00103 -0.00076 0.00239
S25 0.00051 -0.00022 0.00045
S26 -0.00131 0.00114 0.00094
S27 -0.00403 0.00168 0.00057
S28 0.00272 -0.00387 -0.00245
S29 0.00238 -0.00445 0.00180
S30 0.00158 -0.00122 -0.00014
S31 -0.00558 0.00025 -0.00299
S32 -0.00358 0.00918 -0.00743
S33 -0.00042 0.00098 -0.00098
S34 0.00140 0.00012 0.00008
S35 0.00227 -0.00127 0.00387
S36 -0.00251 0.00232 -0.00065
Mn1 -0.00068 -0.00102 -0.00160
Mn2 0.00389 -0.00519 -0.00090
Mn3 -0.00118 0.01395 0.01427
Mn4 -0.00052 -0.00001 0.00275
Mn5 -0.00097 0.00006 -0.00279
Mn6 0.00217 -0.00882 0.00726
Mn7 -0.00080 0.00149 -0.00080
Mn8 0.00089 0.00328 -0.00422

Si5 moved by -0.00460 -0.00297 -0.01396
O1 0.00214 0.00296 -0.00017
O2 0.01929 0.04492 -0.05605
O3 -0.00108 0.00068 0.00194
O4 -0.00017 -0.00219 0.00125
Si1 -0.01303 -0.01476 0.03152
Si2 0.00259 -0.00097 -0.00253
Si3 -0.00226 -0.00264 -0.00266
Si4 -0.00227 -0.00233 -0.00311
Si5 0.04721 0.02733 0.31166
Si6 0.00378 0.00877 -0.00710
Si7 -0.00207 0.00037 0.00121
Si8 0.00052 -0.00032 0.00375
Si9 -0.00081 -0.00305 -0.00143
Si10 0.00178 -0.00125 0.00589
Si11 0.00157 0.00147 -0.00208
Si12 -0.00560 -0.00260 -0.01259
S1 0.00559 0.00172 0.00345
S2 0.00445 0.00124 -0.01251
S3 -0.00160 -0.00076 0.00309
S4 0.00089 0.00388 0.00053
S5 0.00004 0.00200 0.00061
S6 0.00160 -0.00066 0.00156
S7 -0.00151 0.00046 0.00172
S8 -0.00002 0.00189 0.00190
S9 -0.00316 0.00187 -0.00002
S10 0.00677 0.00337 -0.00086
S11 0.00174 -0.00090 0.00167
S12 -0.03195 0.00936 -0.00495
S13 -0.00364 -0.00058 0.00016
S14 0.00023 -0.00027 0.00004
S15 0.02663 -0.03545 -0.15301
S16 -0.07548 0.00710 -0.07187
S17 0.00305 -0.00128 -0.00077
S18 0.01160 -0.02739 -0.03019
S19 0.00195 -0.00470 -0.00100
S20 0.00044 0.00860 -0.00391
S21 0.00009 -0.00077 0.00022
S22 -0.00010 0.00240 0.00210
S23 0.00160 0.00103 0.00153
S24 -0.00088 0.00023 -0.00035
S25 0.00033 0.00047 -0.00187
S26 -0.00107 0.00395 -0.00291
S27 -0.00368 -0.00038 -0.00159
S28 0.00267 -0.00242 -0.00069
S29 0.00143 -0.00090 -0.00338
S30 0.00080 0.00044 -0.00116
S31 0.00373 -0.00001 0.00323
S32 0.00317 -0.00550 0.00970
S33 -0.00029 -0.00004 0.00216
S34 0.00134 -0.00007 0.00176
S35 0.00129 0.00147 -0.01066
S36 -0.00221 0.00194 0.00085
Mn1 -0.00078 0.00107 -0.00476
Mn2 -0.00122 -0.00163 0.00510
Mn3 0.00151 -0.01381 -0.01562
Mn4 -0.00274 0.00065 -0.00215
Mn5 -0.00021 -0.00051 0.00165
Mn6 0.00174 -0.00906 0.00276
Mn7 -0.00195 -0.00128 0.00099
Mn8 -0.00379 -0.00315 0.00799

Si6 moved by 0.01500 0.00006 0.00001
O1 0.00071 -0.00072 0.00154
O2 0.13685 0.13159 -0.07622
O3 0.00017 0.00023 0.00016
O4 0.00194 0.00278 -0.00461
Si1 0.00609 -0.00090 -0.00006
Si2 0.00040 -0.00001 -0.00023
Si3 0.00231 0.00103 -0.00082
Si4 -0.00141 0.00214 0.00214
Si5 0.02840 0.03890 -0.02454
Si6 -0.41967 -0.06497 0.07805
Si7 -0.00254 0.00167 -0.00102
Si8 -0.00084 0.00528 0.00072
Si9 -0.00205 -0.00050 -0.00055
Si10 -0.02153 0.00997 -0.00299
Si11 0.00288 -0.00035 0.00309
Si12 -0.00469 -0.00327 -0.00047
S1 0.00416 -0.00052 0.00037
S2 -0.00340 0.00585 -0.00578
S3 -0.00088 -0.00200 0.00302
S4 -0.00287 0.00074 -0.00015
S5 -0.00042 0.00236 -0.00075
S6 0.00071 -0.00106 0.00072
S7 -0.00054 -0.00002 0.00071
S8 0.00111 0.00025 -0.00121
S9 -0.00231 0.00172 -0.00086
S10 -0.00051 -0.00194 -0.00090
S11 0.00179 -0.00232 -0.00366
S12 -0.00359 -0.00060 -0.00016
S13 0.16869 -0.06666 0.00264
S14 0.00957 0.00101 0.00471
S15 0.00183 -0.00463 0.00593
S16 -0.00355 -0.00310 0.00204
S17 0.00040 -0.00080 0.00319
S18 -0.00719 -0.00760 0.00043
S19 0.05564 -0.04771 -0.00920
S20 0.00084 0.00698 -0.00172
S21 0.00094 -0.00068 -0.00064
S22 -0.00122 0.00132 0.00129
S23 0.00042 0.00131 0.00263
S24 -0.00071 -0.00064 0.00029
S25 0.00487 -0.00308 -0.00199
S26 0.00439 -0.00295 -0.00398
S27 -0.00763 -0.00540 -0.00276
S28 0.00309 -0.00295 -0.00063
S29 0.00446 -0.00175 0.00412
S30 0.01837 -0.00360 0.01411
S31 0.00036 0.00001 0.00058
S32 0.00044 0.00125 0.00197
S33 -0.00062 -0.00020 -0.00147
S34 -0.00034 -0.00090 0.00209
S35 -0.00024 0.00085 -0.00241
S36 -0.00357 0.00176 -0.00171
Mn1 0.01298 0.01558 -0.01381
Mn2 0.01371 0.00080 0.02023
Mn3 0.00148 0.00209 0.00172
Mn4 0.00222 -0.00006 0.00039
Mn5 -0.00039 -0.00131 0.00033
Mn6 0.00102 -0.00749 0.00444
Mn7 -0.00176 0.00236 0.00068
Mn8 0.00123 0.00082 0.00099

Si6 moved by -0.01500 -0.00006 -0.00001
O1 0.00101 0.00220 0.00009
O2 -0.14407 -0.14429 0.08596
O3 0.00034 0.00006 -0.00112
O4 0.00193 0.00246 -0.00362
Si1 -0.00659 -0.00046 0.00704
Si2 0.00186 -0.00001 0.00262
Si3 -0.00406 0.00166 0.00212
Si4 0.00157 0.00144 0.00079
Si5 -0.02457 -0.03609 0.02094
Si6 0.40657 0.07861 -0.08523
Si7 -0.00017 -0.00152 0.00737
Si8 0.00344 -0.00567 -0.00166
Si9 -0.00212 0.00008 0.00098
Si10 0.02047 -0.00999 0.00750
Si11 -0.00197 -0.00206 -0.00033
Si12 -0.00170 -0.00327 0.00217
S1 0.00317 -0.00055 0.00013
S2 0.00221 -0.00176 -0.00036
S3 -0.00184 -0.00053 0.00293
S4 0.00220 0.00164 0.00010
S5 -0.00005 0.00171 -0.00068
S6 0.00133 -0.00088 0.00017
S7 -0.00215 0.00006 0.00123
S8 -0.00033 0.00127 -0.00002
S9 -0.00225 0.00121 -0.00200
S10 0.00493 -0.00186 -0.00237
S11 0.00158 -0.00153 -0.00162
S12 0.00295 -0.00234 0.00014
S13 -0.15729 0.06283 -0.00292
S14 -0.01033 -0.00159 -0.00302
S15 0.00127 0.00064 -0.00824
S16 0.00822 0.00250 -0.00222
S17 0.00520 -0.00109 -0.00751
S18 -0.00243 0.01254 -0.00118
S19 -0.04923 0.04659 0.00979
S20 -0.00065 0.01137 -0.00870
S21 -0.00070 -0.00009 0.00012
S22 -0.00109 0.00073 0.00035
S23 0.00001 0.00201 0.00270
S24 0.00085 0.00011 0.00173
S25 -0.00407 0.00329 0.00052
S26 -0.00673 0.00803 0.00194
S27 -0.00011 0.00667 0.00171
S28 0.00229 -0.00335 -0.00250
S29 -0.00063 -0.00358 -0.00569
S30 -0.01595 0.00281 -0.01534
S31 -0.00214 0.00022 -0.00029
S32 -0.00085 0.00238 0.00043
S33 -0.00015 0.00125 0.00268
S34 0.00308 0.00095 -0.00024
S35 0.00380 -0.00068 -0.00441
S36 -0.00114 0.00248 0.00195
Mn1 -0.01426 -0.01542 0.00735
Mn2 -0.01087 -0.00767 -0.01591
Mn3 -0.00116 -0.00172 -0.00296
Mn4 -0.00548 0.00064 0.00018
Mn5 -0.00083 0.00086 -0.00147
Mn6 0.00286 -0.01037 0.00555
Mn7 -0.00100 -0.00216 -0.00050
Mn8 -0.00418 -0.00076 0.00284

Si6 moved by 0.00214 0.01485 -0.00004
O1 -0.00332 -0.00311 0.00273
O2 0.14786 0.19872 -0.10157
O3 0.00110 0.00250 -0.00171
O4 0.00089 0.00014 -0.00305
Si1 0.00436 0.00278 -0.00218
Si2 0.00099 -0.00114 0.00196
Si3 -0.00166 0.00593 -0.00007
Si4 -0.00131 0.00225 0.00143
Si5 0.03605 0.05751 -0.03561
Si6 -0.12063 -0.41748 0.07116
Si7 -0.00060 -0.00105 0.00373
Si8 0.00908 -0.00290 0.00065
Si9 -0.00165 -0.00238 0.00270
Si10 0.03242 0.01777 0.02937
Si11 0.00098 0.00210 0.00207
Si12 -0.00355 -0.00187 -0.00229
S1 0.00416 -0.00053 0.00075
S2 -0.00150 0.00275 -0.00200
S3 -0.00151 -0.00109 0.00285
S4 -0.00100 -0.00150 0.00028
S5 -0.00003 0.00170 -0.00064
S6 0.00087 -0.00113 0.00037
S7 -0.00106 0.00010 0.00086
S8 0.00091 0.00015 -0.00093
S9 -0.00249 0.00147 -0.00110
S10 0.00030 -0.00420 -0.00228
S11 0.00192 -0.00143 -0.00411
S12 -0.00409 -0.00099 -0.00080
S13 -0.02814 0.03439 -0.00032
S14 -0.00204 0.01590 0.00586
S15 0.00205 -0.00577 0.00867
S16 -0.00553 -0.00612 0.00325
S17 0.00371 -0.00059 -0.00342
S18 -0.00788 -0.00939 0.00074
S19 -0.05180 0.11289 0.03590
S20 0.00017 0.00940 -0.00461
S21 -0.00063 0.00049 -0.00004
S22 -0.00096 0.00165 -0.00014
S23 0.00062 0.00095 0.00079
S24 -0.00048 0.00032 0.00079
S25 -0.00888 0.00034 -0.00182
S26 -0.00787 0.00633 -0.00651
S27 -0.00278 0.00545 0.00068
S28 0.00223 -0.00325 -0.00221
S29 0.00015 -0.01009 -0.00639
S30 0.00686 0.00038 0.00294
S31 -0.00007 -0.00030 0.00098
S32 0.00042 0.00123 0.00333
S33 -0.00319 0.00129 -0.00392
S34 0.00135 -0.00004 0.00048
S35 0.00134 -0.00149 -0.00201
S36 -0.00229 0.00150 -0.00052
Mn1 0.00313 -0.00527 -0.00315
Mn2 0.00329 -0.00725 -0.00178
Mn3 0.00280 0.00436 0.00305
Mn4 -0.00210 -0.00144 0.00061
Mn5 -0.00043 -0.00010 -0.00128
Mn6 0.00156 -0.00786 0.00421
Mn7 -0.00218 -0.00043 0.00380
Mn8 0.00008 0.00746 -0.00050

Si6 moved by -0.00214 -0.01485 0.00004
O1 0.00504 0.00459 -0.00110
O2 -0.16526 -0.21617 0.11670
O3 -0.00059 -0.00222 0.00075
O4 0.00301 0.00513 -0.00521
Si1 -0.00486 -0.00413 0.00915
Si2 0.00127 0.00112 0.00043
Si3 -0.00012 -0.00323 0.00137
Si4 0.00148 0.00133 0.00149
Si5 -0.03284 -0.05473 0.03231
Si6 0.13652 0.42379 -0.08767
Si7 -0.00207 0.00117 0.00264
Si8 -0.00643 0.00245 -0.00159
Si9 -0.00251 0.00197 -0.00224
Si10 -0.03327 -0.01752 -0.02465
Si11 -0.00007 -0.00452 0.00070
Si12 -0.00285 -0.00469 0.00400
S1 0.00316 -0.00053 -0.00025
S2 0.00034 0.00130 -0.00411
S3 -0.00122 -0.00144 0.00310
S4 0.00036 0.00386 -0.00032
S5 -0.00044 0.00237 -0.00079
S6 0.00117 -0.00082 0.00051
S7 -0.00164 -0.00007 0.00109
S8 -0.00014 0.00137 -0.00029
S9 -0.00208 0.00147 -0.00177
S10 0.00412 0.00038 -0.00099
S11 0.00147 -0.00243 -0.00115
S12 0.00346 -0.00195 0.00078
S13 0.02551 -0.03281 -0.00021
S14 0.00091 -0.01627 -0.00356
S15 0.00104 0.00179 -0.01100
S16 0.01020 0.00548 -0.00341
S17 0.00191 -0.00129 -0.00095
S18 -0.00168 0.01443 -0.00153
S19 0.05447 -0.10763 -0.03200
S20 0.00002 0.00900 -0.00583
S21 0.00086 -0.00124 -0.00048
S22 -0.00136 0.00041 0.00176
S23 -0.00019 0.00236 0.00451
S24 0.00062 -0.00085 0.00124
S25 0.00962 -0.00009 0.00035
S26 0.00545 -0.00119 0.00446
S27 -0.00495 -0.00413 -0.00171
S28 0.00315 -0.00305 -0.00094
S29 0.00369 0.00478 0.00483
S30 -0.00451 -0.00120 -0.00425
S31 -0.00172 0.00053 -0.00069
S32 -0.00083 0.00241 -0.00094
S33 0.00249 -0.00037 0.00510
S34 0.00138 0.00009 0.00136
S35 0.00223 0.00165 -0.00480
S36 -0.00244 0.00275 0.00072
Mn1 -0.00454 0.00530 -0.00328
Mn2 -0.00061 0.00034 0.00600
Mn3 -0.00252 -0.00400 -0.00432
Mn4 -0.00114 0.00208 0.00000
Mn5 -0.00079 -0.00034 0.00013
Mn6 0.00233 -0.01002 0.00577
Mn7 -0.00056 0.00064 -0.00360
Mn8 -0.00306 -0.00743 0.00436

Si6 moved by 0.00460 0.00297 0.01396
O1 -0.00134 -0.00105 0.00277
O2 -0.00557 -0.01140 0.03600
O3 0.00070 0.00063 -0.00203
O4 0.00431 0.00701 -0.00970
Si1 0.00039 -0.00087 0.00438
Si2 0.00062 0.00040 0.00223
Si3 -0.00231 0.00124 -0.00357
Si4 -0.00173 0.00395 0.00360
Si5 -0.00228 -0.00594 0.00445
Si6 -0.06590 -0.04297 -0.26170
Si7 -0.00110 0.00034 0.00409
Si8 0.00567 -0.00050 0.00106
Si9 -0.00201 0.00115 0.00467
Si10 0.01021 0.01842 0.01927
Si11 0.00233 0.00031 0.01418
Si12 -0.00524 -0.00581 0.00508
S1 0.00390 -0.00114 -0.00067
S2 -0.00080 0.00277 -0.00329
S3 -0.00154 -0.00075 0.00283
S4 0.00090 -0.00023 0.00159
S5 0.00066 0.00158 0.00053
S6 0.00089 -0.00047 0.00035
S7 -0.00090 -0.00042 0.00040
S8 0.00076 0.00026 -0.00029
S9 -0.00213 0.00141 -0.00190
S10 0.00270 -0.00121 -0.00115
S11 0.00197 -0.00550 -0.00316
S12 -0.00015 -0.00238 0.00058
S13 0.04426 -0.01353 0.02525
S14 -0.00074 0.00938 0.15259
S15 0.00078 -0.00199 0.00010
S16 0.00375 0.00087 -0.00106
S17 -0.00229 -0.00065 -0.00019
S18 -0.00487 0.00380 -0.00015
S19 -0.00997 0.04453 0.03275
S20 0.00068 0.00946 -0.00436
S21 -0.00005 -0.00066 -0.00048
S22 -0.00192 0.00066 -0.00101
S23 -0.00011 0.00170 0.00103
S24 -0.00061 -0.00012 0.00070
S25 -0.00447 -0.00104 -0.00173
S26 -0.00410 0.00121 -0.00628
S27 -0.00525 0.00171 -0.00014
S28 0.00229 -0.00465 -0.00327
S29 0.00280 -0.00373 -0.00267
S30 0.03335 -0.01449 0.00030
S31 -0.00066 0.00054 -0.00089
S32 -0.00026 0.00240 -0.00060
S33 -0.00646 0.00767 -0.01013
S34 -0.00067 -0.00133 -0.00124
S35 0.00199 -0.00001 -0.00399
S36 -0.00378 0.00060 -0.00456
Mn1 0.00349 0.00450 -0.01112
Mn2 0.00812 -0.00576 0.00338
Mn3 0.00096 0.00179 -0.00435
Mn4 0.00325 0.00443 0.00534
Mn5 -0.00087 -0.00030 0.00161
Mn6 0.00206 -0.00975 0.00562
Mn7 -0.00169 0.00235 0.00689
Mn8 -0.00204 0.00160 0.00210

Si6 moved by -0.00460 -0.00297 -0.01396
O1 0.00309 0.00254 -0.00115
O2 0.00454 0.01031 -0.03366
O3 -0.00019 -0.00034 0.00107
O4 -0.00043 -0.00177 0.00148
Si1 -0.00087 -0.00048 0.00254
Si2 0.00164 -0.00042 0.00017
Si3 0.00053 0.00146 0.00491
Si4 0.00191 -0.00039 -0.00069
Si5 0.00615 0.00920 -0.00846
Si6 0.06342 0.03843 0.27631
Si7 -0.00162 -0.00018 0.00225
Si8 -0.00309 0.00007 -0.00205
Si9 -0.00217 -0.00157 -0.00425
Si10 -0.01121 -0.01810 -0.01489
Si11 -0.00142 -0.00274 -0.01154
Si12 -0.00113 -0.00072 -0.00340
S1 0.00342 0.00008 0.00118
S2 -0.00038 0.00130 -0.00282
S3 -0.00119 -0.00179 0.00312
S4 -0.00157 0.00258 -0.00165
S5 -0.00113 0.00249 -0.00196
S6 0.00114 -0.00147 0.00054
S7 -0.00180 0.00046 0.00155
S8 0.00001 0.00126 -0.00095
S9 -0.00244 0.00153 -0.00096
S10 0.00172 -0.00262 -0.00213
S11 0.00141 0.00169 -0.00211
S12 -0.00050 -0.00057 -0.00057
S13 -0.04634 0.01449 -0.02657
S14 -0.00167 -0.00948 -0.16362
S15 0.00234 -0.00200 -0.00240
S16 0.00086 -0.00153 0.00093
S17 0.00797 -0.00126 -0.00414
S18 -0.00477 0.00110 -0.00059
S19 0.01526 -0.04488 -0.03235
S20 -0.00051 0.00890 -0.00608
S21 0.00029 -0.00011 -0.00003
S22 -0.00038 0.00139 0.00265
S23 0.00054 0.00162 0.00431
S24 0.00075 -0.00041 0.00134
S25 0.00531 0.00128 0.00031
S26 0.00170 0.00383 0.00427
S27 -0.00246 -0.00040 -0.00088
S28 0.00311 -0.00165 0.00014
S29 0.00104 -0.00162 0.00114
S30 -0.03145 0.01384 -0.00158
S31 -0.00113 -0.00032 0.00119
S32 -0.00015 0.00123 0.00300
S33 0.00577 -0.00677 0.01139
S34 0.00343 0.00139 0.00312
S35 0.00158 0.00017 -0.00280
S36 -0.00095 0.00366 0.00478
Mn1 -0.00497 -0.00445 0.00481
Mn2 -0.00534 -0.00112 0.00083
Mn3 -0.00064 -0.00141 0.00315
Mn4 -0.00652 -0.00384 -0.00478
Mn5 -0.00035 -0.00015 -0.00278
Mn6 0.00182 -0.00812 0.00436
Mn7 -0.00108 -0.00212 -0.00669
Mn8 -0.00091 -0.00152 0.00172

Si7 moved by 0.01500 0.00006 0.00001
O1 0.00155 0.00170 -0.00020
O2 -0.00077 -0.00130 0.00169
O3 -0.00068 -0.01385 0.00075
O4 -0.00638 -0.00359 -0.00192
Si1 -0.00077 -0.00029 0.00388
Si2 0.00436 0.00587 -0.00438
Si3 -0.00158 0.00009 0.00096
Si4 0.00177 0.00009 0.00103
Si5 0.00206 0.00150 -0.00116
Si6 -0.00289 0.00060 0.00052
Si7 -0.26623 0.03171 -0.01609
Si8 0.00095 0.00098 0.00178
Si9 -0.03107 0.02744 0.01108
Si10 0.00198 -0.00052 0.00024
Si11 0.02996 0.00357 0.00339
Si12 0.00346 0.00079 -0.00105
S1 0.00243 -0.00090 0.00005
S2 -0.00055 0.00183 -0.00347
S3 -0.00233 -0.00249 0.00261
S4 -0.00004 0.00124 0.00008
S5 0.00022 0.00290 -0.00030
S6 0.00199 -0.00118 0.00165
S7 -0.00185 -0.00016 0.00154
S8 -0.00118 0.00255 -0.00040
S9 -0.00209 0.00061 -0.00169
S10 0.00241 -0.00172 -0.00147
S11 0.00080 0.00012 -0.00289
S12 -0.00078 -0.00153 0.00002
S13 0.00032 -0.00060 -0.00121
S14 -0.00202 0.00051 -0.00125
S15 0.00164 -0.00178 -0.00131
S16 0.00235 -0.00038 -0.00028
S17 0.04716 -0.04881 0.03648
S18 -0.00491 0.00254 -0.00037
S19 0.00308 -0.00109 0.00024
S20 0.05375 -0.04189 -0.04598
S21 0.00042 -0.00324 -0.00110
S22 0.00799 0.00210 0.00267
S23 0.00323 -0.00064 -0.00479
S24 0.00003 -0.00051 0.00086
S25 -0.00159 -0.00030 0.00138
S26 -0.00199 0.00279 -0.00018
S27 -0.00403 -0.00080 -0.00189
S28 0.11588 0.02408 0.05902
S29 0.00125 -0.00173 0.00244
S30 0.00473 -0.00278 0.00080
S31 -0.00380 0.00075 -0.00057
S32 -0.00063 0.00145 0.00112
S33 -0.00359 0.00170 -0.00259
S34 0.04800 0.03106 -0.04042
S35 0.00206 -0.00014 -0.00367
S36 -0.00768 0.00545 0.00098
Mn1 -0.00872 0.01206 -0.00357
Mn2 0.00240 -0.00295 0.00271
Mn3 0.00062 -0.00058 -0.00084
Mn4 0.00730 -0.00934 -0.00044
Mn5 -0.00152 0.00008 0.00015
Mn6 0.00340 -0.01583 0.01067
Mn7 0.00206 -0.00767 -0.00656
Mn8 -0.00192 0.00041 0.00124

Si7 moved by -0.01500 -0.00006 -0.00001
O1 0.00019 -0.00021 0.00182
O2 -0.00195 -0.00195 0.00240
O3 0.00122 0.01419 -0.00171
O4 0.01041 0.00894 -0.00631
Si1 0.00027 -0.00108 0.00310
Si2 -0.00213 -0.00592 0.00681
Si3 -0.00020 0.00259 0.00034
Si4 -0.00160 0.00348 0.00192
Si5 0.00169 0.00156 -0.00260
Si6 -0.00052 -0.00123 -0.00043
Si7 0.26532 -0.03129 0.02746
Si8 0.00163 -0.00141 -0.00276
Si9 0.02695 -0.02797 -0.01064
Si10 -0.00288 0.00058 0.00424
Si11 -0.02905 -0.00587 -0.00093
Si12 -0.00989 -0.00738 0.00279
S1 0.00490 -0.00016 0.00045
S2 -0.00062 0.00223 -0.00265
S3 -0.00037 -0.00001 0.00334
S4 -0.00061 0.00112 -0.00012
S5 -0.00069 0.00116 -0.00112
S6 0.00005 -0.00076 -0.00078
S7 -0.00084 0.00020 0.00041
S8 0.00195 -0.00102 -0.00084
S9 -0.00247 0.00233 -0.00119
S10 0.00203 -0.00208 -0.00180
S11 0.00258 -0.00396 -0.00239
S12 0.00016 -0.00142 -0.00003
S13 -0.00205 0.00160 0.00053
S14 0.00080 -0.00091 0.00222
S15 0.00146 -0.00219 -0.00107
S16 0.00233 -0.00024 0.00011
S17 -0.04178 0.04598 -0.03999
S18 -0.00470 0.00249 -0.00038
S19 0.00288 -0.00050 0.00017
S20 -0.05357 0.06177 0.03670
S21 -0.00019 0.00248 0.00060
S22 -0.01034 -0.00003 -0.00104
S23 -0.00280 0.00398 0.01015
S24 0.00011 -0.00003 0.00117
S25 0.00242 0.00053 -0.00281
S26 -0.00040 0.00233 -0.00183
S27 -0.00368 0.00210 0.00087
S28 -0.11427 -0.03299 -0.06644
S29 0.00255 -0.00362 -0.00404
S30 -0.00240 0.00200 -0.00210
S31 0.00202 -0.00052 0.00086
S32 0.00022 0.00219 0.00127
S33 0.00287 -0.00076 0.00382
S34 -0.04326 -0.02931 0.03970
S35 0.00151 0.00030 -0.00315
S36 0.00300 -0.00123 -0.00075
Mn1 0.00728 -0.01199 -0.00291
Mn2 0.00029 -0.00389 0.00156
Mn3 -0.00032 0.00095 -0.00043
Mn4 -0.01050 0.00986 0.00107
Mn5 0.00030 -0.00053 -0.00129
Mn6 0.00049 -0.00208 -0.00064
Mn7 -0.00479 0.00791 0.00675
Mn8 -0.00104 -0.00034 0.00260

Si7 moved by 0.00214 0.01485 -0.00004
O1 0.00061 0.00115 -0.00043
O2 -0.00184 -0.00199 0.00227
O3 -0.00275 -0.00689 0.00017
O4 -0.00256 -0.00158 -0.00353
Si1 -0.00001 0.00016 0.00287
Si2 0.00253 0.00724 0.00108
Si3 -0.00146 0.00123 0.00083
Si4 -0.00065 0.00474 0.00095
Si5 0.00125 0.00211 -0.00201
Si6 -0.00029 -0.00152 0.00014
Si7 -0.00651 -0.28173 0.00228
Si8 0.00529 -0.00145 0.00293
Si9 -0.00411 0.02288 0.01604
Si10 -0.00122 -0.00343 0.00269
Si11 0.02306 0.00103 0.01193
Si12 -0.00324 0.00039 -0.00020
S1 0.00373 -0.00176 -0.00002
S2 -0.00056 0.00141 -0.00264
S3 -0.00241 0.00080 0.00196
S4 -0.00001 0.00105 -0.00006
S5 -0.00009 0.00107 0.00012
S6 0.00149 -0.00238 0.00023
S7 -0.00136 -0.00117 0.00106
S8 0.00216 -0.00208 -0.00075
S9 -0.00212 -0.00219 -0.00113
S10 0.00237 -0.00215 -0.00170
S11 0.00297 -0.00459 -0.00238
S12 -0.00080 -0.00088 0.00013
S13 -0.00208 0.00185 0.00024
S14 0.00233 0.00115 0.00096
S15 0.00220 -0.00204 -0.00106
S16 0.00242 -0.00061 0.00019
S17 -0.03357 0.09433 -0.07033
S18 -0.00458 0.00193 -0.00039
S19 0.00297 0.00033 0.00044
S20 -0.04856 0.10404 0.05143
S21 0.00004 -0.00292 -0.00132
S22 0.00449 0.00122 -0.00265
S23 0.00060 0.00151 -0.00148
S24 -0.00042 -0.00005 0.00110
S25 -0.00074 0.00073 -0.00284
S26 -0.00161 0.00367 -0.00122
S27 -0.00514 0.00238 -0.00062
S28 0.05514 0.03221 0.03744
S29 0.00201 -0.00152 0.00129
S30 -0.00068 -0.00307 -0.00037
S31 0.00067 -0.00095 0.00151
S32 0.00020 0.00088 0.00165
S33 -0.00170 0.00266 -0.00258
S34 0.02819 0.04563 -0.04446
S35 0.00184 -0.00024 -0.00290
S36 -0.00835 0.00901 -0.00171
Mn1 0.00907 -0.01834 0.00060
Mn2 0.00181 -0.00321 0.00165
Mn3 -0.00039 0.00141 -0.00049
Mn4 -0.01392 0.00229 0.00497
Mn5 -0.00080 0.00094 -0.00174
Mn6 -0.00284 0.00485 0.00159
Mn7 -0.00015 -0.01026 -0.00319
Mn8 -0.00195 0.00072 0.00146

Si7 moved by -0.00214 -0.01485 0.00004
O1 0.00113 0.00035 0.00205
O2 -0.00088 -0.00127 0.00183
O3 0.00329 0.00715 -0.00111
O4 0.00657 0.00692 -0.00471
Si1 -0.00049 -0.00152 0.00411
Si2 -0.00029 -0.00726 0.00131
Si3 -0.00032 0.00145 0.00048
Si4 0.00083 -0.00116 0.00199
Si5 0.00250 0.00095 -0.00174
Si6 -0.00314 0.00089 -0.00007
Si7 0.00440 0.28114 0.00078
Si8 -0.00271 0.00103 -0.00389
Si9 -0.00027 -0.02327 -0.01576
Si10 0.00032 0.00349 0.00179
Si11 -0.02222 -0.00335 -0.00931
Si12 -0.00319 -0.00698 0.00193
S1 0.00359 0.00070 0.00052
S2 -0.00061 0.00265 -0.00349
S3 -0.00030 -0.00332 0.00399
S4 -0.00064 0.00132 0.00001
S5 -0.00038 0.00300 -0.00155
S6 0.00054 0.00043 0.00066
S7 -0.00133 0.00121 0.00088
S8 -0.00139 0.00361 -0.00050
S9 -0.00245 0.00512 -0.00173
S10 0.00206 -0.00166 -0.00157
S11 0.00040 0.00074 -0.00291
S12 0.00018 -0.00207 -0.00013
S13 0.00037 -0.00084 -0.00092
S14 -0.00351 -0.00154 0.00001
S15 0.00090 -0.00193 -0.00131
S16 0.00226 -0.00001 -0.00036
S17 0.04150 -0.09858 0.06963
S18 -0.00503 0.00309 -0.00036
S19 0.00300 -0.00191 -0.00003
S20 0.04609 -0.08298 -0.05863
S21 0.00020 0.00214 0.00082
S22 -0.00680 0.00084 0.00430
S23 -0.00014 0.00181 0.00676
S24 0.00056 -0.00048 0.00093
S25 0.00157 -0.00050 0.00139
S26 -0.00078 0.00144 -0.00078
S27 -0.00258 -0.00109 -0.00042
S28 -0.05145 -0.03885 -0.04216
S29 0.00179 -0.00384 -0.00289
S30 0.00295 0.00230 -0.00095
S31 -0.00243 0.00118 -0.00122
S32 -0.00061 0.00276 0.00073
S33 0.00099 -0.00172 0.00380
S34 -0.02379 -0.04504 0.04457
S35 0.00172 0.00040 -0.00391
S36 0.00361 -0.00478 0.00191
Mn1 -0.01052 0.01842 -0.00704
Mn2 0.00088 -0.00364 0.00261
Mn3 0.00070 -0.00105 -0.00078
Mn4 0.01068 -0.00165 -0.00434
Mn5 -0.00042 -0.00139 0.00059
Mn6 0.00666 -0.02267 0.00844
Mn7 -0.00257 0.01047 0.00336
Mn8 -0.00102 -0.00066 0.00239

Si7 moved by 0.00460 0.00297 0.01396
O1 0.00104 0.00124 -0.00152
O2 0.00017 -0.00069 0.00070
O3 -0.00284 -0.01819 0.00138
O4 0.01164 0.01004 -0.00522
Si1 0.00011 -0.00111 0.00533
Si2 0.00501 0.00927 -0.00764
Si3 -0.00077 0.00086 0.00226
Si4 -0.00108 0.00201 -0.00520
Si5 0.00189 0.00115 0.00035
Si6 -0.00567 0.00078 0.00217
Si7 -0.09287 -0.04185 -0.30933
Si8 0.00267 0.00245 0.00565
Si9 -0.02034 0.03659 0.02413
Si10 -0.00093 0.00006 0.00556
Si11 -0.01212 0.00072 -0.01610
Si12 -0.00521 -0.00643 0.00264
S1 0.00398 0.00031 0.00138
S2 -0.00074 0.00220 -0.00403
S3 -0.00400 -0.00331 0.00210
S4 -0.00050 0.00140 -0.00076
S5 0.00057 0.00242 -0.00044
S6 0.00266 -0.00084 0.00286
S7 -0.00216 -0.00099 0.00306
S8 0.00247 -0.00167 0.00087
S9 -0.00278 -0.00127 0.00076
S10 0.00205 -0.00212 -0.00223
S11 0.00117 -0.00102 -0.00062
S12 -0.00045 -0.00139 -0.00009
S13 0.00085 0.00097 -0.00327
S14 -0.00099 -0.00107 -0.00172
S15 0.00163 -0.00195 -0.00172
S16 0.00236 -0.00018 -0.00086
S17 0.04078 -0.06702 0.08904
S18 -0.00481 0.00247 -0.00119
S19 0.00342 -0.00173 -0.00094
S20 -0.03572 0.07075 0.07166
S21 0.00048 -0.00312 -0.00152
S22 0.00817 -0.00262 0.00287
S23 0.00121 0.00080 -0.00305
S24 -0.00070 -0.00111 -0.00033
S25 0.00044 -0.00054 -0.00270
S26 -0.00073 0.00217 -0.00334
S27 -0.00478 -0.00089 -0.00462
S28 0.10767 0.03500 0.07745
S29 0.00227 -0.00216 -0.00251
S30 0.00263 0.00085 0.00098
S31 0.00120 0.00027 0.00180
S32 0.00003 0.00169 0.00113
S33 -0.00064 -0.00016 0.00486
S34 -0.01050 -0.02063 0.05507
S35 0.00151 0.00070 -0.00422
S36 0.00006 0.00042 0.00314
Mn1 -0.00233 0.00181 0.02169
Mn2 0.00186 -0.00294 0.00487
Mn3 -0.00013 0.00041 0.00106
Mn4 0.00761 -0.00180 -0.01362
Mn5 -0.00077 -0.00052 -0.00056
Mn6 0.00108 0.00005 -0.00569
Mn7 -0.00460 0.00000 0.00508
Mn8 -0.00152 -0.00053 0.00313

Si7 moved by -0.00460 -0.00297 -0.01396
O1 0.00070 0.00025 0.00315
O2 -0.00289 -0.00256 0.00339
O3 0.00339 0.01848 -0.00231
O4 -0.00770 -0.00474 -0.00302
Si1 -0.00062 -0.00025 0.00165
Si2 -0.00277 -0.00932 0.01005
Si3 -0.00100 0.00182 -0.00096
Si4 0.00125 0.00157 0.00814
Si5 0.00186 0.00191 -0.00411
Si6 0.00224 -0.00141 -0.00210
Si7 0.09769 0.04693 0.31675
Si8 -0.00009 -0.00286 -0.00662
Si9 0.01603 -0.03718 -0.02388
Si10 0.00002 0.00001 -0.00107
Si11 0.01291 -0.00320 0.01872
Si12 -0.00122 -0.00014 -0.00092
S1 0.00334 -0.00137 -0.00088
S2 -0.00042 0.00187 -0.00210
S3 0.00129 0.00080 0.00385
S4 -0.00015 0.00097 0.00071
S5 -0.00104 0.00163 -0.00098
S6 -0.00062 -0.00109 -0.00198
S7 -0.00053 0.00103 -0.00112
S8 -0.00169 0.00319 -0.00210
S9 -0.00179 0.00421 -0.00363
S10 0.00239 -0.00169 -0.00104
S11 0.00220 -0.00283 -0.00465
S12 -0.00017 -0.00156 0.00008
S13 -0.00256 0.00004 0.00259
S14 -0.00021 0.00068 0.00267
S15 0.00147 -0.00203 -0.00066
S16 0.00233 -0.00043 0.00069
S17 -0.03360 0.06136 -0.09108
S18 -0.00480 0.00255 0.00044
S19 0.00255 0.00015 0.00135
S20 0.03372 -0.04981 -0.08068
S21 -0.00025 0.00235 0.00103
S22 -0.01052 0.00467 -0.00118
S23 -0.00076 0.00254 0.00836
S24 0.00084 0.00057 0.00236
S25 0.00039 0.00078 0.00125
S26 -0.00165 0.00295 0.00132
S27 -0.00294 0.00218 0.00358
S28 -0.10939 -0.04524 -0.08561
S29 0.00153 -0.00320 0.00088
S30 -0.00031 -0.00163 -0.00228
S31 -0.00296 -0.00006 -0.00149
S32 -0.00044 0.00195 0.00126
S33 -0.00008 0.00110 -0.00364
S34 0.01366 0.02104 -0.05314
S35 0.00206 -0.00053 -0.00259
S36 -0.00473 0.00380 -0.00291
Mn1 0.00082 -0.00173 -0.02775
Mn2 0.00082 -0.00391 -0.00060
Mn3 0.00043 -0.00004 -0.00232
Mn4 -0.01087 0.00247 0.01420
Mn5 -0.00044 0.00007 -0.00058
Mn6 0.00284 -0.01793 0.01568
Mn7 0.00186 0.00026 -0.00486
Mn8 -0.00144 0.00059 0.00072

Si8 moved by 0.01500 0.00006 0.00001
O1 0.10984 0.11805 -0.10077
O2 -0.00239 -0.00453 0.00231
O3 -0.00005 0.00026 -0.00077
O4 0.00234 0.00302 -0.00385
Si1 0.00313 0.00047 0.00657
Si2 0.00039 -0.00056 -0.00033
Si3 0.02054 0.03454 -0.01666
Si4 0.00040 0.00093 0.00203
Si5 0.00507 0.00217 -0.00226
Si6 -0.00388 0.00783 0.00372
Si7 -0.00168 0.00416 0.00395
Si8 -0.31629 -0.08203 0.08801
Si9 -0.00004 -0.00008 0.00170
Si10 0.03149 0.01633 -0.02630
Si11 -0.00051 -0.00184 0.00010
Si12 -0.00385 -0.00350 0.00035
S1 0.00359 -0.00038 0.00019
S2 -0.00047 0.00203 -0.00460
S3 -0.00229 -0.00069 0.00473
S4 -0.00671 -0.00110 0.00006
S5 -0.00091 -0.00136 0.00142
S6 0.00192 -0.00087 0.00096
S7 -0.00088 0.00028 0.00091
S8 -0.00019 0.00153 -0.00063
S9 -0.00200 0.00179 -0.00128
S10 -0.00015 -0.00899 -0.00378
S11 0.00142 -0.00191 -0.00239
S12 -0.00008 -0.00097 0.00006
S13 0.00367 -0.00306 -0.00001
S14 -0.00116 -0.00078 -0.00054
S15 0.00107 -0.00197 -0.00106
S16 0.00020 -0.00029 -0.00052
S17 0.00318 -0.00172 -0.00132
S18 -0.00633 0.00294 -0.00063
S19 -0.00365 -0.00747 -0.00126
S20 0.00115 0.00792 -0.00814
S21 0.01399 0.00100 0.00917
S22 -0.00283 0.00073 0.00126
S23 0.00018 -0.00126 0.00241
S24 0.01137 -0.00133 -0.01101
S25 0.11084 -0.02405 0.05208
S26 -0.00121 -0.00290 0.00566
S27 0.04896 -0.05394 -0.01510
S28 0.00214 -0.00409 -0.00309
S29 -0.00361 -0.00110 0.00646
S30 0.00229 -0.00119 -0.00105
S31 -0.00072 0.00013 -0.00014
S32 -0.00033 0.00165 0.00127
S33 -0.00001 0.00062 0.00101
S34 0.00175 -0.00024 0.00146
S35 0.00063 0.00028 -0.00421
S36 -0.00200 0.00249 0.00097
Mn1 -0.01371 0.01354 0.00175
Mn2 -0.00836 0.00115 0.00642
Mn3 0.00239 0.00076 -0.00121
Mn4 -0.00145 0.00075 -0.00013
Mn5 -0.00080 -0.00037 0.00005
Mn6 0.00173 -0.01041 0.00608
Mn7 -0.00088 0.00073 -0.00399
Mn8 0.00371 -0.00311 0.00391

Si8 moved by -0.01500 -0.00006 -0.00001
O1 -0.10714 -0.11108 0.09760
O2 -0.00032 0.00126 0.00178
O3 0.00058 0.00008 -0.00024
O4 0.00154 0.00223 -0.00439
Si1 -0.00368 -0.00184 0.00036
Si2 0.00186 0.00053 0.00277
Si3 -0.02255 -0.03175 0.01781
Si4 -0.00023 0.00264 0.00090
Si5 -0.00133 0.00091 -0.00151
Si6 0.00042 -0.00845 -0.00364
Si7 -0.00098 -0.00402 0.00246
Si8 0.32879 0.07630 -0.07798
Si9 -0.00411 -0.00036 -0.00122
Si10 -0.03274 -0.01631 0.03073
Si11 0.00144 -0.00056 0.00267
Si12 -0.00254 -0.00305 0.00137
S1 0.00373 -0.00069 0.00031
S2 -0.00069 0.00203 -0.00151
S3 -0.00042 -0.00184 0.00118
S4 0.00609 0.00343 -0.00009
S5 0.00045 0.00549 -0.00286
S6 0.00011 -0.00107 -0.00010
S7 -0.00182 -0.00025 0.00103
S8 0.00096 -0.00001 -0.00060
S9 -0.00257 0.00115 -0.00159
S10 0.00462 0.00525 0.00054
S11 0.00196 -0.00194 -0.00289
S12 -0.00054 -0.00198 -0.00006
S13 -0.00538 0.00409 -0.00065
S14 -0.00006 0.00039 0.00151
S15 0.00202 -0.00200 -0.00131
S16 0.00450 -0.00034 0.00036
S17 0.00245 -0.00017 -0.00306
S18 -0.00328 0.00206 -0.00011
S19 0.00954 0.00580 0.00170
S20 -0.00097 0.01046 -0.00228
S21 -0.01395 -0.00179 -0.01009
S22 0.00050 0.00133 0.00035
S23 0.00031 0.00446 0.00292
S24 -0.01163 0.00072 0.01203
S25 -0.11959 0.02506 -0.05771
S26 -0.00117 0.00804 -0.00769
S27 -0.05712 0.05431 0.01372
S28 0.00323 -0.00221 -0.00009
S29 0.00746 -0.00425 -0.00811
S30 0.00006 0.00042 -0.00025
S31 -0.00107 0.00011 0.00043
S32 -0.00008 0.00199 0.00111
S33 -0.00071 0.00031 0.00019
S34 0.00099 0.00028 0.00037
S35 0.00296 -0.00013 -0.00259
S36 -0.00273 0.00175 -0.00077
Mn1 0.01239 -0.01345 -0.00813
Mn2 0.01113 -0.00796 -0.00218
Mn3 -0.00209 -0.00040 -0.00005
Mn4 -0.00180 -0.00014 0.00075
Mn5 -0.00042 -0.00007 -0.00120
Mn6 0.00216 -0.00745 0.00391
Mn7 -0.00186 -0.00054 0.00421
Mn8 -0.00668 0.00319 -0.00010

Si8 moved by 0.00214 0.01485 -0.00004
O1 0.13721 0.20586 -0.15572
O2 -0.00440 -0.00517 0.00407
O3 -0.00030 -0.00057 -0.00020
O4 0.00268 0.00405 -0.00505
Si1 0.00604 0.00604 0.01024
Si2 0.00052 -0.00041 -0.00152
Si3 0.03195 0.05829 -0.02983
Si4 -0.00015 0.00230 0.00136
Si5 0.00212 0.00620 -0.00272
Si6 0.00338 -0.00260 -0.00080
Si7 -0.00023 -0.00075 0.00600
Si8 -0.12985 -0.43908 0.11024
Si9 -0.00063 0.00281 0.00227
Si10 0.00692 0.00057 0.00307
Si11 0.00003 -0.00164 0.00312
Si12 -0.00329 -0.00479 0.00092
S1 0.00362 -0.00033 0.00035
S2 -0.00005 -0.00387 -0.00252
S3 -0.00286 0.00083 0.00506
S4 -0.01160 -0.00434 0.00072
S5 -0.00084 -0.00321 0.00184
S6 0.00257 -0.00095 0.00144
S7 -0.00089 0.00011 0.00151
S8 -0.00004 0.00104 0.00047
S9 -0.00185 0.00178 -0.00086
S10 -0.00181 -0.01210 -0.00574
S11 0.00176 -0.00308 -0.00213
S12 -0.00016 -0.00095 -0.00040
S13 -0.00818 -0.00073 -0.00161
S14 -0.00118 0.00029 0.00000
S15 0.00148 -0.00236 -0.00112
S16 0.00096 -0.00284 -0.00053
S17 0.00302 -0.00197 -0.00665
S18 -0.00527 0.00054 -0.00110
S19 0.00567 0.00120 0.00032
S20 -0.00071 0.01112 -0.00769
S21 0.00837 -0.00309 0.00444
S22 -0.00231 0.00025 0.00033
S23 -0.00200 0.00349 -0.00385
S24 -0.00347 0.02969 0.03527
S25 0.00287 0.01686 -0.00022
S26 -0.00524 0.00477 0.00202
S27 -0.06313 0.12888 0.02715
S28 0.00175 -0.00380 -0.00244
S29 0.00000 -0.00030 0.00051
S30 0.00110 -0.00076 0.00001
S31 -0.00088 0.00069 0.00027
S32 -0.00052 0.00157 0.00148
S33 -0.00008 -0.00012 -0.00071
S34 0.00153 0.00030 0.00030
S35 0.00145 -0.00183 -0.00490
S36 -0.00211 0.00211 -0.00043
Mn1 0.01300 0.00337 0.01553
Mn2 0.01410 0.01371 -0.00821
Mn3 0.00178 0.00322 -0.00195
Mn4 -0.00266 0.00207 0.00115
Mn5 -0.00168 0.00045 -0.00105
Mn6 0.00169 -0.01123 0.00512
Mn7 -0.00083 -0.00104 -0.00138
Mn8 0.00162 -0.00057 0.00477

Si8 moved by -0.00214 -0.01485 0.00004
O1 -0.12468 -0.19276 0.14358
O2 0.00168 0.00190 0.00003
O3 0.00081 0.00085 -0.00076
O4 0.00121 0.00121 -0.00320
Si1 -0.00648 -0.00739 -0.00324
Si2 0.00174 0.00040 0.00394
Si3 -0.03333 -0.05544 0.03055
Si4 0.00033 0.00127 0.00157
Si5 0.00165 -0.00314 -0.00104
Si6 -0.00686 0.00200 0.00087
Si7 -0.00248 0.00091 0.00036
Si8 0.11581 0.43596 -0.09403
Si9 -0.00355 -0.00323 -0.00182
Si10 -0.00778 -0.00034 0.00129
Si11 0.00087 -0.00078 -0.00036
Si12 -0.00310 -0.00177 0.00081
S1 0.00370 -0.00074 0.00014
S2 -0.00113 0.00797 -0.00362
S3 0.00014 -0.00334 0.00085
S4 0.01099 0.00673 -0.00074
S5 0.00037 0.00732 -0.00324
S6 -0.00053 -0.00099 -0.00057
S7 -0.00180 -0.00007 0.00043
S8 0.00081 0.00048 -0.00171
S9 -0.00272 0.00116 -0.00202
S10 0.00619 0.00826 0.00248
S11 0.00162 -0.00077 -0.00315
S12 -0.00046 -0.00200 0.00040
S13 0.00652 0.00173 0.00096
S14 -0.00004 -0.00069 0.00098
S15 0.00162 -0.00161 -0.00126
S16 0.00371 0.00221 0.00037
S17 0.00262 0.00008 0.00231
S18 -0.00434 0.00448 0.00035
S19 0.00026 -0.00284 0.00009
S20 0.00091 0.00725 -0.00275
S21 -0.00808 0.00241 -0.00488
S22 -0.00001 0.00180 0.00129
S23 0.00238 -0.00016 0.00914
S24 0.00372 -0.03071 -0.03374
S25 -0.00105 -0.01659 -0.00090
S26 0.00291 0.00030 -0.00402
S27 0.05985 -0.13624 -0.03079
S28 0.00364 -0.00251 -0.00070
S29 0.00379 -0.00506 -0.00209
S30 0.00124 0.00000 -0.00130
S31 -0.00091 -0.00045 0.00001
S32 0.00010 0.00207 0.00091
S33 -0.00063 0.00106 0.00192
S34 0.00122 -0.00026 0.00155
S35 0.00210 0.00200 -0.00192
S36 -0.00261 0.00214 0.00064
Mn1 -0.01454 -0.00328 -0.02208
Mn2 -0.01151 -0.02076 0.01254
Mn3 -0.00147 -0.00287 0.00069
Mn4 -0.00059 -0.00146 -0.00055
Mn5 0.00046 -0.00090 -0.00007
Mn6 0.00220 -0.00665 0.00488
Mn7 -0.00193 0.00126 0.00158
Mn8 -0.00458 0.00061 -0.00094

Si8 moved by 0.00460 0.00297 0.01396
O1 -0.03774 -0.05472 0.08037
O2 -0.00271 -0.00399 0.00340
O3 0.00224 0.00513 -0.00576
O4 0.00244 0.00275 -0.00526
Si1 -0.00306 0.00143 -0.00110
Si2 -0.00036 -0.00222 0.00475
Si3 -0.00711 -0.01138 0.00859
Si4 0.00069 0.00149 0.00336
Si5 0.00236 0.00217 -0.00618
Si6 -0.00018 0.00238 0.00190
Si7 0.00090 0.00396 0.00880
Si8 -0.03397 -0.02717 -0.35043
Si9 0.00046 -0.00201 0.01395
Si10 0.01169 0.01158 -0.02537
Si11 0.00040 -0.00001 0.00461
Si12 -0.00479 -0.00222 0.00169
S1 0.00373 -0.00110 -0.00043
S2 0.00011 -0.00001 -0.00065
S3 -0.00054 -0.00230 0.00326
S4 0.00369 0.00313 -0.00037
S5 -0.00027 0.00253 -0.00160
S6 0.00034 -0.00070 -0.00074
S7 -0.00119 0.00019 0.00015
S8 0.00026 0.00104 -0.00203
S9 -0.00233 0.00179 -0.00220
S10 0.00285 0.00217 0.00049
S11 0.00146 -0.00151 -0.00380
S12 0.00051 -0.00110 -0.00005
S13 -0.00280 -0.00164 -0.00058
S14 -0.00123 -0.00036 0.00018
S15 0.00110 -0.00180 0.00011
S16 0.00269 -0.00122 0.00124
S17 0.00270 -0.00176 -0.00493
S18 -0.00495 0.00317 0.00082
S19 -0.00196 -0.00494 -0.00023
S20 -0.00025 0.00844 -0.00949
S21 0.03161 -0.01343 0.00239
S22 -0.00546 0.00083 -0.00254
S23 -0.00233 0.00930 -0.00558
S24 -0.01795 0.04744 0.17174
S25 0.07419 -0.01282 0.06681
S26 -0.00071 0.00160 0.00575
S27 -0.01856 0.03906 0.03238
S28 0.00086 -0.00538 -0.00531
S29 -0.00295 -0.00179 0.00787
S30 0.00107 -0.00069 -0.00131
S31 -0.00130 -0.00090 -0.00079
S32 -0.00095 0.00199 0.00147
S33 -0.00069 0.00034 -0.00088
S34 0.00094 -0.00043 0.00009
S35 0.00171 -0.00218 -0.00122
S36 -0.00192 0.00127 -0.00110
Mn1 0.00151 0.01419 0.01103
Mn2 0.00447 -0.00136 -0.00438
Mn3 -0.00015 -0.00101 0.00058
Mn4 -0.00117 0.00079 0.00278
Mn5 -0.00050 0.00125 -0.00091
Mn6 0.00270 -0.00942 0.00714
Mn7 -0.00055 0.00082 -0.00130
Mn8 0.00091 -0.00062 -0.00116

Si8 moved by -0.00460 -0.00297 -0.01396
O1 0.03983 0.05652 -0.07724
O2 -0.00001 0.00074 0.00070
O3 -0.00170 -0.00478 0.00474
O4 0.00144 0.00251 -0.00299
Si1 0.00249 -0.00279 0.00800
Si2 0.00260 0.00218 -0.00230
Si3 0.00522 0.01383 -0.00708
Si4 -0.00051 0.00208 -0.00042
Si5 0.00138 0.00089 0.00238
Si6 -0.00323 -0.00303 -0.00183
Si7 -0.00355 -0.00382 -0.00239
Si8 0.04017 0.02318 0.33605
Si9 -0.00462 0.00155 -0.01333
Si10 -0.01263 -0.01167 0.02985
Si11 0.00053 -0.00239 -0.00183
Si12 -0.00160 -0.00433 0.00003
S1 0.00359 0.00003 0.00093
S2 -0.00127 0.00406 -0.00545
S3 -0.00218 -0.00024 0.00267
S4 -0.00422 -0.00071 0.00032
S5 -0.00019 0.00157 0.00014
S6 0.00169 -0.00125 0.00160
S7 -0.00151 -0.00015 0.00179
S8 0.00052 0.00048 0.00078
S9 -0.00223 0.00115 -0.00067
S10 0.00162 -0.00588 -0.00371
S11 0.00192 -0.00233 -0.00149
S12 -0.00112 -0.00185 0.00004
S13 0.00106 0.00265 -0.00010
S14 0.00000 -0.00003 0.00079
S15 0.00199 -0.00217 -0.00248
S16 0.00201 0.00059 -0.00139
S17 0.00293 -0.00012 0.00055
S18 -0.00465 0.00186 -0.00156
S19 0.00790 0.00335 0.00066
S20 0.00044 0.00993 -0.00094
S21 -0.03104 0.01250 -0.00305
S22 0.00309 0.00123 0.00411
S23 0.00278 -0.00593 0.01080
S24 0.01745 -0.04486 -0.15722
S25 -0.07713 0.01370 -0.06903
S26 -0.00168 0.00356 -0.00774
S27 0.01098 -0.03778 -0.03298
S28 0.00450 -0.00092 0.00211
S29 0.00676 -0.00355 -0.00953
S30 0.00127 -0.00008 0.00001
S31 -0.00049 0.00113 0.00108
S32 0.00053 0.00165 0.00092
S33 -0.00003 0.00060 0.00208
S34 0.00178 0.00048 0.00174
S35 0.00186 0.00231 -0.00556
S36 -0.00281 0.00298 0.00130
Mn1 -0.00298 -0.01433 -0.01751
Mn2 -0.00174 -0.00542 0.00857
Mn3 0.00044 0.00134 -0.00182
Mn4 -0.00207 -0.00017 -0.00215
Mn5 -0.00072 -0.00168 -0.00024
Mn6 0.00118 -0.00843 0.00285
Mn7 -0.00216 -0.00064 0.00150
Mn8 -0.00389 0.00071 0.00494

Si9 moved by 0.01500 0.00006 0.00001
O1 0.00067 0.00037 0.00054
O2 -0.00115 -0.00164 0.00211
O3 0.10266 0.13118 -0.03091
O4 0.00257 0.00152 -0.00361
Si1 -0.00124 -0.00091 0.00422
Si2 0.02445 0.03218 -0.02208
Si3 -0.00186 0.00145 -0.00046
Si4 0.00628 0.00056 -0.00234
Si5 0.00119 0.00193 -0.00309
Si6 -0.00168 0.00010 0.00003
Si7 -0.03029 0.00234 -0.00712
Si8 0.00333 0.00099 0.00133
Si9 -0.38851 -0.06997 0.02888
Si10 -0.00192 0.00148 -0.00154
Si11 -0.00371 0.00507 0.00228
Si12 0.00013 -0.00413 -0.00048
S1 0.00073 -0.00009 0.00127
S2 -0.00069 0.00224 -0.00418
S3 -0.00457 -0.00005 0.00320
S4 0.00062 0.00130 0.00024
S5 0.00041 0.00118 -0.00014
S6 0.00175 -0.00278 0.00691
S7 -0.00621 -0.00207 0.00325
S8 -0.00165 0.00198 0.00045
S9 -0.00513 -0.00649 0.00005
S10 0.00257 -0.00183 -0.00159
S11 -0.00103 0.00188 -0.00532
S12 0.00004 -0.00219 -0.00064
S13 -0.00075 0.00066 0.00000
S14 -0.00051 -0.00035 0.00026
S15 0.00101 -0.00202 -0.00052
S16 0.00310 -0.00017 -0.00026
S17 0.01022 -0.00609 -0.00377
S18 -0.00468 0.00272 0.00004
S19 0.00396 -0.00071 0.00037
S20 0.00303 0.01176 0.00098
S21 0.00323 -0.00168 -0.00311
S22 0.16800 -0.04970 0.02404
S23 0.01893 0.00183 0.01640
S24 -0.00075 -0.00114 0.00376
S25 -0.00073 -0.00060 0.00080
S26 -0.00401 0.00294 0.00417
S27 -0.00384 0.00000 -0.00009
S28 0.07761 -0.05504 -0.02397
S29 0.00229 -0.00468 0.00217
S30 0.00115 -0.00166 -0.00115
S31 -0.00373 0.00022 0.00003
S32 -0.00026 0.00219 0.00149
S33 -0.00025 0.00036 -0.00054
S34 0.00831 -0.00319 -0.00046
S35 0.00231 0.00021 -0.00412
S36 -0.00554 -0.00544 -0.00231
Mn1 -0.00160 0.00207 -0.00378
Mn2 0.00333 -0.00492 0.00206
Mn3 0.00017 -0.00106 0.00011
Mn4 0.00888 0.00746 0.02004
Mn5 0.00088 0.00133 0.00143
Mn6 0.00411 -0.00895 0.00439
Mn7 0.01133 0.01720 -0.01125
Mn8 -0.00301 0.00087 0.00152

Si9 moved by -0.01500 -0.00006 -0.00001
O1 0.00106 0.00112 0.00108
O2 -0.00157 -0.00161 0.00198
O3 -0.10343 -0.13766 0.03190
O4 0.00129 0.00371 -0.00463
Si1 0.00073 -0.00046 0.00277
Si2 -0.02200 -0.03237 0.02450
Si3 0.00008 0.00123 0.00176
Si4 -0.00610 0.00302 0.00526
Si5 0.00256 0.00114 -0.00066
Si6 -0.00174 -0.00075 0.00004
Si7 0.02751 -0.00225 0.01355
Si8 -0.00073 -0.00141 -0.00228
Si9 0.37193 0.07806 -0.03492
Si10 0.00102 -0.00140 0.00599
Si11 0.00465 -0.00745 0.00051
Si12 -0.00649 -0.00242 0.00218
S1 0.00656 -0.00095 -0.00077
S2 -0.00048 0.00183 -0.00195
S3 0.00182 -0.00246 0.00273
S4 -0.00127 0.00107 -0.00029
S5 -0.00087 0.00289 -0.00128
S6 0.00029 0.00083 -0.00597
S7 0.00349 0.00212 -0.00131
S8 0.00241 -0.00044 -0.00168
S9 0.00052 0.00930 -0.00289
S10 0.00187 -0.00197 -0.00168
S11 0.00439 -0.00572 0.00004
S12 -0.00067 -0.00076 0.00064
S13 -0.00098 0.00035 -0.00067
S14 -0.00071 -0.00004 0.00071
S15 0.00208 -0.00194 -0.00185
S16 0.00159 -0.00045 0.00008
S17 -0.00454 0.00415 -0.00068
S18 -0.00493 0.00230 -0.00079
S19 0.00200 -0.00087 0.00005
S20 -0.00282 0.00663 -0.01139
S21 -0.00296 0.00087 0.00256
S22 -0.15684 0.04857 -0.01982
S23 -0.01830 0.00147 -0.01019
S24 0.00088 0.00060 -0.00175
S25 0.00153 0.00084 -0.00223
S26 0.00158 0.00218 -0.00612
S27 -0.00389 0.00129 -0.00095
S28 -0.07254 0.05050 0.02182
S29 0.00152 -0.00070 -0.00375
S30 0.00120 0.00088 -0.00016
S31 0.00191 0.00001 0.00026
S32 -0.00016 0.00145 0.00090
S33 -0.00046 0.00057 0.00174
S34 -0.00561 0.00317 0.00225
S35 0.00126 -0.00004 -0.00271
S36 0.00079 0.00967 0.00250
Mn1 0.00015 -0.00197 -0.00260
Mn2 -0.00062 -0.00194 0.00218
Mn3 0.00014 0.00142 -0.00137
Mn4 -0.01197 -0.00685 -0.01936
Mn5 -0.00208 -0.00177 -0.00255
Mn6 -0.00020 -0.00892 0.00558
Mn7 -0.01392 -0.01688 0.01137
Mn8 0.00002 -0.00079 0.00232

Si9 moved by 0.00214 0.01485 -0.00004
O1 -0.00079 -0.00302 0.00356
O2 0.00037 0.00141 -0.00047
O3 0.14057 0.26588 -0.06119
O4 -0.00254 -0.00262 -0.00208
Si1 -0.00177 -0.00004 0.00395
Si2 0.03726 0.05441 -0.03892
Si3 -0.00132 0.00373 -0.00293
Si4 0.00480 0.00336 -0.00633
Si5 0.00178 -0.00066 0.00141
Si6 -0.00198 -0.00238 0.00201
Si7 0.02178 0.01961 0.02786
Si8 0.00170 0.00294 -0.00281
Si9 -0.11711 -0.46031 0.03761
Si10 -0.00009 -0.00087 0.00312
Si11 0.00774 0.00035 0.00260
Si12 -0.00284 0.00114 -0.00006
S1 0.00077 -0.00221 0.00034
S2 -0.00059 0.00239 -0.00500
S3 -0.00464 0.00006 0.00183
S4 0.00023 0.00080 0.00071
S5 0.00037 0.00127 0.00151
S6 0.00101 -0.00431 0.01207
S7 -0.01053 -0.00547 0.00659
S8 -0.00018 -0.00025 0.00125
S9 -0.00598 -0.00987 0.00049
S10 0.00267 -0.00214 -0.00126
S11 0.00041 -0.00002 -0.00170
S12 -0.00113 -0.00109 -0.00052
S13 -0.00068 0.00131 -0.00120
S14 -0.00154 -0.00038 0.00018
S15 0.00143 -0.00154 -0.00181
S16 0.00244 -0.00020 -0.00060
S17 -0.00254 0.00103 -0.00748
S18 -0.00482 0.00207 -0.00092
S19 0.00250 -0.00054 -0.00006
S20 -0.00071 0.00274 -0.00874
S21 0.00046 0.00918 -0.01520
S22 -0.01421 0.02365 -0.00139
S23 0.00010 0.02080 0.01473
S24 -0.00060 -0.00120 0.00153
S25 0.00091 -0.00002 -0.00090
S26 -0.00118 0.00318 -0.00160
S27 -0.00249 0.00035 0.00052
S28 -0.05427 0.08460 0.03634
S29 0.00194 -0.00336 0.00007
S30 0.00172 -0.00013 -0.00103
S31 -0.00201 -0.00207 0.00048
S32 0.00016 0.00112 0.00156
S33 -0.00122 0.00069 0.00031
S34 -0.00566 -0.00077 -0.00054
S35 0.00232 -0.00061 -0.00386
S36 -0.00153 0.00517 0.00067
Mn1 -0.00170 -0.00021 -0.00101
Mn2 0.00084 -0.00584 0.00356
Mn3 0.00061 0.00001 -0.00121
Mn4 0.00105 -0.00244 -0.00086
Mn5 0.00219 0.00396 0.00271
Mn6 0.00381 -0.00245 0.00198
Mn7 0.00488 -0.00173 -0.00102
Mn8 -0.00217 0.00157 0.00119

Si9 moved by -0.00214 -0.01485 0.00004
O1 0.00254 0.00454 -0.00194
O2 -0.00310 -0.00469 0.00459
O3 -0.15662 -0.29087 0.06877
O4 0.00642 0.00789 -0.00617
Si1 0.00126 -0.00133 0.00304
Si2 -0.03562 -0.05511 0.04173
Si3 -0.00046 -0.00107 0.00425
Si4 -0.00464 0.00023 0.00926
Si5 0.00198 0.00374 -0.00522
Si6 -0.00143 0.00177 -0.00194
Si7 -0.02457 -0.01936 -0.02131
Si8 0.00087 -0.00338 0.00188
Si9 0.13460 0.48179 -0.05007
Si10 -0.00080 0.00091 0.00136
Si11 -0.00678 -0.00278 0.00017
Si12 -0.00355 -0.00769 0.00179
S1 0.00653 0.00114 0.00016
S2 -0.00057 0.00167 -0.00112
S3 0.00193 -0.00259 0.00411
S4 -0.00089 0.00157 -0.00076
S5 -0.00083 0.00281 -0.00294
S6 0.00105 0.00240 -0.01123
S7 0.00785 0.00552 -0.00464
S8 0.00096 0.00177 -0.00248
S9 0.00146 0.01280 -0.00337
S10 0.00176 -0.00166 -0.00201
S11 0.00298 -0.00384 -0.00356
S12 0.00052 -0.00186 0.00052
S13 -0.00105 -0.00031 0.00054
S14 0.00032 -0.00001 0.00079
S15 0.00165 -0.00243 -0.00053
S16 0.00225 -0.00042 0.00044
S17 0.00816 -0.00292 0.00310
S18 -0.00479 0.00296 0.00018
S19 0.00347 -0.00104 0.00047
S20 0.00094 0.01571 -0.00165
S21 -0.00029 -0.00990 0.01461
S22 0.01057 -0.02130 0.00294
S23 0.00050 -0.01772 -0.00843
S24 0.00071 0.00072 0.00047
S25 -0.00010 0.00027 -0.00054
S26 -0.00121 0.00195 -0.00042
S27 -0.00522 0.00094 -0.00154
S28 0.05645 -0.08716 -0.03645
S29 0.00186 -0.00198 -0.00167
S30 0.00063 -0.00064 -0.00027
S31 0.00022 0.00231 -0.00019
S32 -0.00059 0.00253 0.00082
S33 0.00051 0.00025 0.00088
S34 0.00836 0.00084 0.00236
S35 0.00125 0.00078 -0.00296
S36 -0.00319 -0.00091 -0.00047
Mn1 0.00026 0.00031 -0.00539
Mn2 0.00185 -0.00099 0.00071
Mn3 -0.00030 0.00036 -0.00006
Mn4 -0.00433 0.00299 0.00140
Mn5 -0.00342 -0.00441 -0.00385
Mn6 0.00007 -0.01545 0.00803
Mn7 -0.00760 0.00187 0.00119
Mn8 -0.00080 -0.00152 0.00265

Si9 moved by 0.00460 0.00297 0.01396
O1 0.00242 0.00400 -0.00429
O2 -0.00033 -0.00117 0.00013
O3 0.02533 0.03386 0.02157
O4 -0.00070 -0.00063 -0.00221
Si1 0.00012 -0.00101 0.00557
Si2 0.00083 -0.00259 0.00148
Si3 -0.00152 -0.00105 0.00508
Si4 0.00176 0.00123 0.00110
Si5 0.00129 0.00195 0.00005
Si6 -0.00248 0.00181 0.00460
Si7 0.00523 0.01827 0.02301
Si8 0.00328 0.00249 0.01231
Si9 -0.10362 -0.08068 -0.24803
Si10 -0.00179 0.00178 0.00122
Si11 0.00386 0.00160 0.00400
Si12 -0.00310 -0.00262 -0.00343
S1 0.00321 -0.00013 0.00090
S2 -0.00100 0.00121 -0.00326
S3 -0.00102 -0.00238 0.00356
S4 -0.00015 0.00171 -0.00123
S5 -0.00047 0.00269 -0.00230
S6 -0.00012 -0.00063 0.00336
S7 -0.00226 -0.00003 0.00128
S8 0.00037 0.00089 -0.00105
S9 -0.00314 0.00007 -0.00087
S10 0.00217 -0.00196 -0.00248
S11 0.00102 -0.00049 -0.00354
S12 -0.00179 -0.00078 -0.00060
S13 -0.00125 0.00015 -0.00188
S14 -0.00186 -0.00065 -0.00095
S15 0.00247 -0.00151 -0.00188
S16 0.00260 -0.00036 -0.00082
S17 0.00111 -0.00269 -0.00812
S18 -0.00448 0.00223 -0.00118
S19 0.00382 -0.00234 -0.00126
S20 0.00122 0.00819 -0.00687
S21 0.01118 -0.02453 -0.00264
S22 0.06405 -0.01628 0.03366
S23 0.02219 0.02323 0.14322
S24 -0.01126 0.00183 -0.00522
S25 -0.00174 -0.00134 -0.00246
S26 -0.00356 0.00197 0.00282
S27 -0.00516 -0.00128 -0.00434
S28 -0.01738 0.03886 0.03652
S29 0.00327 -0.00318 0.00057
S30 0.00204 -0.00067 -0.00083
S31 -0.00066 -0.00081 0.00153
S32 0.00080 0.00067 0.00266
S33 -0.00078 0.00033 -0.00042
S34 -0.00233 -0.00235 -0.00091
S35 0.00140 0.00185 -0.00387
S36 -0.00360 0.00102 -0.00083
Mn1 -0.00076 0.00239 0.00294
Mn2 0.00507 -0.00211 0.00397
Mn3 -0.00022 -0.00026 0.00173
Mn4 0.00502 -0.00006 0.00591
Mn5 0.00038 0.00023 -0.00348
Mn6 0.00182 -0.00708 0.00458
Mn7 0.00177 0.00786 -0.01094
Mn8 -0.00256 -0.00069 0.00288

Si9 moved by -0.00460 -0.00297 -0.01396
O1 -0.00070 -0.00253 0.00597
O2 -0.00239 -0.00209 0.00397
O3 -0.02330 -0.03102 -0.02277
O4 0.00459 0.00589 -0.00604
Si1 -0.00064 -0.00035 0.00140
Si2 0.00152 0.00276 0.00066
Si3 -0.00025 0.00375 -0.00381
Si4 -0.00157 0.00237 0.00176
Si5 0.00248 0.00112 -0.00382
Si6 -0.00094 -0.00247 -0.00455
Si7 -0.00801 -0.01788 -0.01666
Si8 -0.00070 -0.00296 -0.01342
Si9 0.09861 0.07537 0.25920
Si10 0.00089 -0.00173 0.00324
Si11 -0.00295 -0.00402 -0.00127
Si12 -0.00329 -0.00392 0.00520
S1 0.00409 -0.00095 -0.00041
S2 -0.00016 0.00285 -0.00287
S3 -0.00172 -0.00015 0.00239
S4 -0.00050 0.00065 0.00120
S5 0.00001 0.00138 0.00089
S6 0.00217 -0.00131 -0.00242
S7 -0.00050 0.00003 0.00072
S8 0.00041 0.00063 -0.00016
S9 -0.00146 0.00276 -0.00198
S10 0.00227 -0.00185 -0.00078
S11 0.00236 -0.00336 -0.00171
S12 0.00117 -0.00218 0.00060
S13 -0.00047 0.00086 0.00122
S14 0.00065 0.00026 0.00193
S15 0.00061 -0.00246 -0.00049
S16 0.00209 -0.00026 0.00065
S17 0.00453 0.00076 0.00379
S18 -0.00513 0.00279 0.00044
S19 0.00214 0.00078 0.00170
S20 -0.00100 0.01021 -0.00351
S21 -0.01124 0.02430 0.00204
S22 -0.06494 0.01785 -0.03255
S23 -0.02271 -0.01906 -0.14780
S24 0.01159 -0.00237 0.00729
S25 0.00256 0.00160 0.00104
S26 0.00118 0.00315 -0.00482
S27 -0.00257 0.00260 0.00333
S28 0.02177 -0.04394 -0.03956
S29 0.00052 -0.00217 -0.00219
S30 0.00031 -0.00010 -0.00048
S31 -0.00114 0.00103 -0.00126
S32 -0.00122 0.00298 -0.00028
S33 0.00007 0.00060 0.00164
S34 0.00509 0.00240 0.00277
S35 0.00218 -0.00173 -0.00293
S36 -0.00110 0.00325 0.00105
Mn1 -0.00070 -0.00229 -0.00935
Mn2 -0.00239 -0.00475 0.00027
Mn3 0.00053 0.00063 -0.00302
Mn4 -0.00821 0.00063 -0.00538
Mn5 -0.00159 -0.00065 0.00240
Mn6 0.00209 -0.01078 0.00539
Mn7 -0.00456 -0.00771 0.01122
Mn8 -0.00040 0.00076 0.00095

Si10 moved by 0.01500 0.00006 0.00001
O1 -0.00650 -0.00419 0.00303
O2 -0.00532 -0.01779 0.00528
O3 0.00068 0.00040 -0.00048
O4 0.00271 0.00368 -0.00463
Si1 0.00116 -0.00143 0.00260
Si2 0.00123 -0.00009 0.00157
Si3 0.00533 0.00578 -0.00115
Si4 -0.00084 0.00274 0.00197
Si5 0.00568 0.00725 -0.00677
Si6 -0.02280 0.03593 0.01084
Si7 0.00109 -0.00107 0.00211
Si8 0.03349 0.00265 0.00128
Si9 -0.00355 0.00035 -0.00083
Si10 -0.26443 0.02304 -0.01983
Si11 0.00061 -0.00064 0.00313
Si12 -0.00448 -0.00429 0.00110
S1 0.00401 -0.00051 0.00039
S2 -0.00101 0.00329 -0.00323
S3 -0.00179 -0.00115 0.00311
S4 -0.00299 0.00175 -0.00071
S5 -0.00075 0.00147 -0.00083
S6 0.00113 -0.00070 0.00045
S7 -0.00127 -0.00016 0.00086
S8 0.00090 0.00007 -0.00075
S9 -0.00239 0.00145 -0.00139
S10 0.00109 -0.00239 -0.00182
S11 0.00183 -0.00275 -0.00312
S12 -0.00112 -0.00268 0.00012
S13 0.00846 -0.00018 0.00054
S14 -0.00212 -0.00640 -0.00830
S15 0.00188 -0.00237 -0.00023
S16 0.00129 -0.00044 0.00065
S17 0.00163 -0.00036 -0.00173
S18 -0.00485 0.00160 -0.00058
S19 0.12691 0.01719 0.06303
S20 -0.00082 0.01025 -0.00194
S21 0.00227 -0.00337 -0.00207
S22 0.00023 0.00042 -0.00023
S23 0.00004 0.00290 0.00264
S24 -0.00464 0.00128 0.00092
S25 0.05228 0.03051 -0.05001
S26 0.04275 -0.04202 0.03436
S27 -0.00884 0.00483 -0.00041
S28 0.00269 -0.00297 -0.00111
S29 0.03329 -0.04021 -0.02433
S30 0.00510 -0.00182 -0.00046
S31 -0.00039 0.00003 0.00028
S32 -0.00006 0.00353 0.00086
S33 -0.00052 0.00107 -0.00038
S34 -0.00032 -0.00046 0.00130
S35 0.00083 0.00074 -0.00285
S36 -0.00231 0.00095 -0.00088
Mn1 0.00158 -0.00936 -0.00982
Mn2 0.00688 -0.01299 0.00041
Mn3 -0.00066 0.00055 -0.00002
Mn4 0.00012 0.00145 0.00166
Mn5 -0.00032 -0.00064 -0.00049
Mn6 0.00175 -0.00828 0.00416
Mn7 -0.00730 0.01024 -0.00140
Mn8 0.00144 -0.00569 0.00414

Si10 moved by -0.01500 -0.00006 -0.00001
O1 0.00839 0.00576 -0.00138
O2 0.00263 0.01463 -0.00119
O3 -0.00016 -0.00010 -0.00050
O4 0.00118 0.00158 -0.00361
Si1 -0.00167 0.00005 0.00440
Si2 0.00102 0.00006 0.00084
Si3 -0.00713 -0.00314 0.00247
Si4 0.00101 0.00083 0.00095
Si5 -0.00195 -0.00424 0.00305
Si6 0.01943 -0.03674 -0.01079
Si7 -0.00377 0.00122 0.00426
Si8 -0.03081 -0.00295 -0.00254
Si9 -0.00061 -0.00078 0.00131
Si10 0.26625 -0.02167 0.03188
Si11 0.00029 -0.00178 -0.00039
Si12 -0.00192 -0.00227 0.00061
S1 0.00331 -0.00055 0.00011
S2 -0.00015 0.00077 -0.00291
S3 -0.00093 -0.00138 0.00284
S4 0.00235 0.00061 0.00066
S5 0.00028 0.00261 -0.00060
S6 0.00091 -0.00125 0.00043
S7 -0.00143 0.00020 0.00110
S8 -0.00012 0.00145 -0.00048
S9 -0.00218 0.00149 -0.00147
S10 0.00334 -0.00142 -0.00145
S11 0.00155 -0.00110 -0.00215
S12 0.00052 -0.00024 -0.00013
S13 -0.01022 0.00121 -0.00121
S14 0.00089 0.00606 0.00931
S15 0.00121 -0.00160 -0.00216
S16 0.00340 -0.00017 -0.00083
S17 0.00400 -0.00153 -0.00263
S18 -0.00476 0.00344 -0.00018
S19 -0.12621 -0.02127 -0.06762
S20 0.00101 0.00813 -0.00850
S21 -0.00201 0.00260 0.00156
S22 -0.00255 0.00163 0.00183
S23 0.00039 0.00042 0.00267
S24 0.00477 -0.00178 0.00112
S25 -0.04937 -0.02866 0.04560
S26 -0.04552 0.04642 -0.03580
S27 0.00115 -0.00355 -0.00060
S28 0.00269 -0.00334 -0.00203
S29 -0.02902 0.03505 0.02277
S30 -0.00277 0.00104 -0.00087
S31 -0.00140 0.00020 0.00002
S32 -0.00036 0.00009 0.00153
S33 -0.00018 -0.00015 0.00160
S34 0.00305 0.00050 0.00055
S35 0.00273 -0.00056 -0.00397
S36 -0.00240 0.00330 0.00109
Mn1 -0.00300 0.00947 0.00342
Mn2 -0.00420 0.00608 0.00389
Mn3 0.00097 -0.00019 -0.00124
Mn4 -0.00336 -0.00083 -0.00107
Mn5 -0.00090 0.00019 -0.00066
Mn6 0.00214 -0.00959 0.00582
Mn7 0.00458 -0.01002 0.00150
Mn8 -0.00437 0.00574 -0.00024

Si10 moved by 0.00214 0.01485 -0.00004
O1 -0.00330 -0.00290 0.00180
O2 -0.00531 -0.00854 0.00286
O3 0.00007 0.00015 -0.00058
O4 0.00154 0.00281 -0.00527
Si1 -0.00163 0.00267 0.00340
Si2 0.00029 0.00053 0.00102
Si3 -0.00114 0.00423 -0.00043
Si4 0.00039 0.00281 0.00079
Si5 0.00277 0.00813 -0.00255
Si6 0.00499 0.02108 0.01418
Si7 -0.00153 -0.00348 0.00395
Si8 0.02204 -0.00164 0.00722
Si9 -0.00086 -0.00122 0.00169
Si10 -0.01481 -0.29127 0.00404
Si11 0.00339 -0.00237 0.00529
Si12 -0.00342 -0.00280 0.00103
S1 0.00371 -0.00092 0.00011
S2 0.00102 -0.00153 -0.00281
S3 -0.00169 -0.00076 0.00296
S4 0.00109 0.00075 0.00133
S5 0.00026 0.00145 -0.00021
S6 0.00139 -0.00094 0.00055
S7 -0.00128 -0.00035 0.00135
S8 0.00054 0.00020 -0.00001
S9 -0.00206 0.00082 -0.00142
S10 0.00248 -0.00302 -0.00188
S11 0.00177 -0.00274 -0.00233
S12 -0.00033 0.00061 -0.00111
S13 0.00304 -0.00071 -0.00424
S14 -0.00206 -0.00250 -0.00188
S15 0.00156 -0.00287 -0.00110
S16 0.00260 -0.00125 0.00002
S17 0.00212 0.00025 -0.00274
S18 -0.00437 -0.00085 0.00003
S19 0.04714 0.03042 0.03082
S20 0.00006 0.01036 -0.00341
S21 -0.00283 -0.00298 -0.00074
S22 -0.00336 0.00194 0.00128
S23 0.00104 0.00338 0.00180
S24 0.00110 0.00157 0.00132
S25 0.02893 0.04386 -0.04749
S26 -0.03727 0.09915 -0.06917
S27 -0.00759 0.00778 -0.00368
S28 0.00238 -0.00211 -0.00123
S29 -0.03229 0.10956 0.06664
S30 0.00209 -0.00141 -0.00169
S31 -0.00066 -0.00017 0.00016
S32 -0.00007 0.00086 0.00224
S33 -0.00090 0.00101 -0.00006
S34 0.00106 0.00086 -0.00171
S35 0.00426 -0.00293 -0.00337
S36 -0.00373 0.00410 -0.00099
Mn1 -0.00084 -0.00989 -0.00521
Mn2 -0.01097 0.00366 0.00844
Mn3 -0.00019 0.00116 -0.00172
Mn4 -0.00105 0.00082 0.00068
Mn5 -0.00120 0.00129 -0.00053
Mn6 0.00175 -0.00814 0.00459
Mn7 0.00771 -0.02075 0.00148
Mn8 -0.00787 0.01277 -0.00348

Si10 moved by -0.00214 -0.01485 0.00004
O1 0.00516 0.00447 -0.00017
O2 0.00260 0.00524 0.00126
O3 0.00044 0.00014 -0.00038
O4 0.00235 0.00245 -0.00298
Si1 0.00112 -0.00404 0.00360
Si2 0.00195 -0.00055 0.00139
Si3 -0.00068 -0.00160 0.00176
Si4 -0.00021 0.00077 0.00214
Si5 0.00099 -0.00506 -0.00121
Si6 -0.00863 -0.02165 -0.01427
Si7 -0.00117 0.00362 0.00243
Si8 -0.01955 0.00129 -0.00829
Si9 -0.00332 0.00080 -0.00125
Si10 0.01393 0.28953 -0.00542
Si11 -0.00248 -0.00004 -0.00253
Si12 -0.00297 -0.00376 0.00069
S1 0.00361 -0.00015 0.00039
S2 -0.00219 0.00559 -0.00333
S3 -0.00104 -0.00177 0.00298
S4 -0.00172 0.00161 -0.00137
S5 -0.00072 0.00262 -0.00121
S6 0.00065 -0.00101 0.00033
S7 -0.00141 0.00039 0.00060
S8 0.00023 0.00133 -0.00121
S9 -0.00251 0.00211 -0.00145
S10 0.00196 -0.00078 -0.00139
S11 0.00161 -0.00111 -0.00294
S12 -0.00029 -0.00355 0.00110
S13 -0.00474 0.00173 0.00360
S14 0.00082 0.00209 0.00281
S15 0.00153 -0.00111 -0.00127
S16 0.00208 0.00063 -0.00020
S17 0.00352 -0.00215 -0.00162
S18 -0.00523 0.00585 -0.00078
S19 -0.04225 -0.03196 -0.03126
S20 0.00013 0.00801 -0.00703
S21 0.00311 0.00221 0.00023
S22 0.00106 0.00011 0.00033
S23 -0.00061 -0.00005 0.00353
S24 -0.00099 -0.00212 0.00071
S25 -0.02685 -0.04348 0.04466
S26 0.03722 -0.09684 0.07113
S27 -0.00017 -0.00649 0.00265
S28 0.00301 -0.00419 -0.00191
S29 0.03367 -0.11062 -0.06385
S30 0.00028 0.00063 0.00037
S31 -0.00113 0.00041 0.00013
S32 -0.00035 0.00277 0.00014
S33 0.00019 -0.00008 0.00127
S34 0.00168 -0.00083 0.00353
S35 -0.00069 0.00310 -0.00345
S36 -0.00099 0.00014 0.00118
Mn1 -0.00059 0.00999 -0.00120
Mn2 0.01371 -0.01051 -0.00413
Mn3 0.00050 -0.00080 0.00045
Mn4 -0.00219 -0.00021 -0.00007
Mn5 -0.00002 -0.00173 -0.00062
Mn6 0.00213 -0.00973 0.00541
Mn7 -0.01046 0.02093 -0.00134
Mn8 0.00485 -0.01264 0.00737

Si10 moved by 0.00460 0.00297 0.01396
O1 0.01072 0.00703 -0.00062
O2 -0.00703 -0.02170 0.00643
O3 0.00129 0.00058 -0.00118
O4 0.00231 0.00321 -0.00636
Si1 -0.00075 -0.00016 -0.00340
Si2 0.00134 0.00002 0.00306
Si3 -0.00220 -0.00355 0.00270
Si4 0.00041 0.00176 0.00358
Si5 0.00526 0.01051 -0.00906
Si6 -0.01131 0.04014 0.01897
Si7 -0.00258 -0.00025 0.00683
Si8 -0.01225 0.00485 -0.01832
Si9 -0.00576 0.00109 0.00008
Si10 -0.09736 -0.04332 -0.31509
Si11 0.00040 0.00050 0.00701
Si12 -0.00286 -0.00312 0.00324
S1 0.00338 -0.00104 -0.00058
S2 -0.00127 0.00317 -0.00098
S3 -0.00129 -0.00132 0.00287
S4 0.00154 0.00222 0.00140
S5 -0.00003 0.00233 -0.00079
S6 0.00076 -0.00082 -0.00003
S7 -0.00131 0.00002 0.00016
S8 0.00013 0.00109 -0.00153
S9 -0.00241 0.00130 -0.00222
S10 0.00234 -0.00086 -0.00013
S11 0.00163 -0.00232 -0.00355
S12 -0.00282 -0.00317 -0.00017
S13 0.00690 -0.00436 0.00129
S14 -0.00245 -0.00384 -0.00494
S15 0.00266 -0.00214 0.00064
S16 0.00160 -0.00120 0.00196
S17 0.00279 -0.00110 -0.00447
S18 -0.00503 -0.00110 0.00178
S19 0.11152 0.02630 0.07476
S20 0.00039 0.00966 -0.00727
S21 -0.00156 -0.00322 0.00166
S22 0.00110 0.00167 -0.00144
S23 0.00136 0.00282 0.00225
S24 0.00326 0.00085 0.00339
S25 -0.01686 -0.02211 0.05984
S26 0.03479 -0.06075 0.08890
S27 -0.00212 -0.00267 0.00341
S28 0.00334 -0.00374 -0.00211
S29 -0.02022 0.07399 0.08592
S30 0.00337 -0.00235 -0.00175
S31 -0.00138 0.00028 -0.00073
S32 0.00022 0.00278 0.00047
S33 -0.00062 0.00086 -0.00164
S34 0.00211 -0.00052 -0.00188
S35 0.00391 -0.00191 -0.00184
S36 -0.00268 0.00090 -0.00408
Mn1 -0.00432 0.00137 0.00195
Mn2 0.00841 -0.00696 -0.01243
Mn3 -0.00033 -0.00042 -0.00110
Mn4 -0.00094 0.00128 0.00379
Mn5 -0.00065 0.00011 0.00137
Mn6 0.00202 -0.00950 0.00644
Mn7 -0.00515 -0.00087 0.02404
Mn8 -0.00576 0.00770 -0.01049

Si10 moved by -0.00460 -0.00297 -0.01396
O1 -0.00892 -0.00550 0.00226
O2 0.00434 0.01849 -0.00231
O3 -0.00078 -0.00029 0.00021
O4 0.00158 0.00205 -0.00189
Si1 0.00023 -0.00120 0.01039
Si2 0.00091 -0.00005 -0.00066
Si3 0.00038 0.00621 -0.00139
Si4 -0.00023 0.00181 -0.00066
Si5 -0.00152 -0.00746 0.00534
Si6 0.00773 -0.04092 -0.01905
Si7 -0.00012 0.00040 -0.00045
Si8 0.01470 -0.00535 0.01723
Si9 0.00159 -0.00150 0.00037
Si10 0.10408 0.04551 0.31967
Si11 0.00050 -0.00289 -0.00425
Si12 -0.00354 -0.00343 -0.00152
S1 0.00394 -0.00003 0.00108
S2 0.00011 0.00089 -0.00515
S3 -0.00143 -0.00121 0.00307
S4 -0.00217 0.00012 -0.00144
S5 -0.00043 0.00174 -0.00063
S6 0.00128 -0.00112 0.00090
S7 -0.00139 0.00002 0.00178
S8 0.00064 0.00043 0.00030
S9 -0.00216 0.00163 -0.00065
S10 0.00210 -0.00294 -0.00314
S11 0.00175 -0.00153 -0.00173
S12 0.00220 0.00024 0.00017
S13 -0.00864 0.00537 -0.00191
S14 0.00122 0.00347 0.00590
S15 0.00043 -0.00184 -0.00303
S16 0.00309 0.00058 -0.00214
S17 0.00285 -0.00080 0.00011
S18 -0.00458 0.00610 -0.00252
S19 -0.11287 -0.03073 -0.07872
S20 -0.00020 0.00872 -0.00319
S21 0.00184 0.00244 -0.00217
S22 -0.00341 0.00040 0.00306
S23 -0.00092 0.00050 0.00306
S24 -0.00313 -0.00135 -0.00137
S25 0.01839 0.02289 -0.06141
S26 -0.03594 0.06233 -0.08886
S27 -0.00559 0.00393 -0.00441
S28 0.00204 -0.00256 -0.00103
S29 0.02201 -0.07550 -0.08525
S30 -0.00103 0.00156 0.00041
S31 -0.00041 -0.00004 0.00102
S32 -0.00063 0.00085 0.00193
S33 -0.00008 0.00006 0.00285
S34 0.00064 0.00056 0.00372
S35 -0.00033 0.00206 -0.00498
S36 -0.00204 0.00334 0.00427
Mn1 0.00289 -0.00123 -0.00832
Mn2 -0.00572 0.00017 0.01669
Mn3 0.00064 0.00079 -0.00016
Mn4 -0.00231 -0.00066 -0.00318
Mn5 -0.00057 -0.00055 -0.00251
Mn6 0.00187 -0.00838 0.00355
Mn7 0.00231 0.00104 -0.02356
Mn8 0.00280 -0.00762 0.01432

Si11 moved by 0.01500 0.00006 0.00001
O1 0.00134 0.00086 0.00053
O2 -0.00188 -0.00179 0.00188
O3 0.00059 -0.00146 -0.00084
O4 0.07080 0.10491 -0.06377
Si1 -0.00014 -0.00173 0.00363
Si2 0.00420 -0.00031 0.00097
Si3 -0.00135 0.00167 0.00041
Si4 0.00364 0.00206 0.00356
Si5 0.00142 0.00130 -0.00289
Si6 0.00071 -0.00012 0.00122
Si7 0.02793 0.01862 -0.02395
Si8 0.00032 -0.00049 -0.00017
Si9 -0.00631 0.00775 0.00358
Si10 -0.00030 0.00296 0.00152
Si11 -0.28512 -0.06361 0.05196
Si12 0.01989 0.02662 -0.01466
S1 0.00058 -0.00503 -0.00152
S2 -0.00081 0.00208 -0.00267
S3 -0.00155 -0.00073 0.00315
S4 -0.00007 0.00137 -0.00007
S5 -0.00033 0.00195 -0.00062
S6 0.00096 -0.00100 0.00059
S7 -0.00351 0.00022 0.00067
S8 -0.00105 0.00140 -0.00125
S9 -0.00399 0.00240 -0.00169
S10 0.00218 -0.00165 -0.00160
S11 0.00153 -0.00134 -0.00437
S12 -0.00144 -0.00078 0.00082
S13 -0.00187 0.00037 0.00052
S14 -0.00056 -0.00052 0.00392
S15 0.00245 -0.00191 -0.00090
S16 0.00275 -0.00006 -0.00008
S17 0.00316 -0.00620 0.00482
S18 -0.00463 0.00272 -0.00030
S19 0.00293 -0.00144 -0.00002
S20 -0.00525 0.01040 0.00183
S21 0.00033 -0.00079 0.00025
S22 0.00582 -0.00274 0.00185
S23 0.00044 0.00149 0.00183
S24 0.00018 -0.00049 0.00061
S25 0.00074 -0.00026 -0.00041
S26 -0.00101 0.00210 0.00080
S27 -0.00353 0.00091 -0.00012
S28 -0.00320 -0.01062 -0.00315
S29 0.00271 -0.00382 -0.00213
S30 0.00242 -0.00264 -0.00383
S31 -0.00723 -0.00197 0.00058
S32 -0.00096 -0.00041 0.00339
S33 0.01930 0.00208 0.00549
S34 0.10496 -0.01366 0.04940
S35 0.00138 0.00077 -0.00334
S36 0.07545 -0.06608 -0.02477
Mn1 -0.00143 -0.00005 -0.00694
Mn2 0.00160 -0.00332 0.00139
Mn3 0.00004 -0.00028 0.00011
Mn4 -0.01448 0.00315 0.00571
Mn5 0.00194 0.00025 -0.00122
Mn6 0.00730 -0.01294 0.00629
Mn7 -0.01836 0.01052 0.00145
Mn8 -0.00165 -0.00070 0.00255

Si11 moved by -0.01500 -0.00006 -0.00001
O1 0.00040 0.00063 0.00110
O2 -0.00083 -0.00146 0.00221
O3 -0.00005 0.00174 -0.00013
O4 -0.06816 -0.09756 0.05418
Si1 -0.00037 0.00037 0.00335
Si2 -0.00197 0.00030 0.00143
Si3 -0.00043 0.00101 0.00089
Si4 -0.00352 0.00152 -0.00068
Si5 0.00234 0.00176 -0.00085
Si6 -0.00415 -0.00052 -0.00115
Si7 -0.03099 -0.01854 0.03027
Si8 0.00227 0.00007 -0.00080
Si9 0.00206 -0.00814 -0.00314
Si10 -0.00061 -0.00292 0.00296
Si11 0.29649 0.06204 -0.04203
Si12 -0.02662 -0.03312 0.01632
S1 0.00681 0.00404 0.00206
S2 -0.00035 0.00197 -0.00345
S3 -0.00118 -0.00181 0.00279
S4 -0.00058 0.00100 0.00003
S5 -0.00013 0.00212 -0.00080
S6 0.00108 -0.00094 0.00029
S7 0.00083 -0.00019 0.00128
S8 0.00184 0.00011 0.00002
S9 -0.00057 0.00051 -0.00117
S10 0.00226 -0.00216 -0.00167
S11 0.00186 -0.00250 -0.00089
S12 0.00084 -0.00217 -0.00084
S13 0.00015 0.00064 -0.00120
S14 -0.00064 0.00013 -0.00295
S15 0.00064 -0.00207 -0.00148
S16 0.00192 -0.00055 -0.00010
S17 0.00250 0.00434 -0.00922
S18 -0.00499 0.00230 -0.00046
S19 0.00304 -0.00013 0.00043
S20 0.00549 0.00799 -0.01232
S21 -0.00009 0.00002 -0.00077
S22 -0.00808 0.00484 -0.00020
S23 -0.00002 0.00183 0.00351
S24 -0.00004 -0.00004 0.00142
S25 0.00008 0.00051 -0.00103
S26 -0.00138 0.00303 -0.00281
S27 -0.00419 0.00038 -0.00091
S28 0.00852 0.00422 0.00003
S29 0.00109 -0.00153 0.00055
S30 -0.00014 0.00191 0.00256
S31 0.00549 0.00216 -0.00026
S32 0.00056 0.00410 -0.00105
S33 -0.02014 -0.00138 -0.00531
S34 -0.11129 0.01327 -0.05135
S35 0.00219 -0.00061 -0.00347
S36 -0.07968 0.06781 0.02406
Mn1 -0.00002 0.00013 0.00059
Mn2 0.00108 -0.00353 0.00287
Mn3 0.00026 0.00065 -0.00137
Mn4 0.01128 -0.00247 -0.00509
Mn5 -0.00315 -0.00068 0.00007
Mn6 -0.00342 -0.00490 0.00368
Mn7 0.01570 -0.01029 -0.00129
Mn8 -0.00132 0.00078 0.00129

Si11 moved by 0.00214 0.01485 -0.00004
O1 0.00185 0.00275 -0.00075
O2 -0.00279 -0.00373 0.00348
O3 -0.00375 -0.00473 0.00141
O4 0.11833 0.29568 -0.16077
Si1 -0.00030 -0.00077 0.00322
Si2 0.00238 0.00484 0.00041
Si3 -0.00030 -0.00098 0.00206
Si4 0.00753 0.00735 0.00791
Si5 0.00180 0.00168 -0.00493
Si6 -0.00054 0.00290 0.00084
Si7 0.00751 0.00429 -0.00046
Si8 0.00052 -0.00060 0.00110
Si9 0.00348 0.00161 0.00150
Si10 0.00013 -0.00080 0.00400
Si11 -0.10981 -0.52992 0.11424
Si12 0.03885 0.05597 -0.02851
S1 -0.00207 -0.01046 -0.00388
S2 -0.00063 0.00088 -0.00217
S3 -0.00141 -0.00042 0.00258
S4 -0.00045 0.00186 -0.00014
S5 -0.00062 0.00153 -0.00111
S6 0.00107 -0.00158 0.00029
S7 -0.00289 -0.00192 0.00054
S8 -0.00029 -0.00056 -0.00246
S9 -0.00314 -0.00059 -0.00220
S10 0.00200 -0.00165 -0.00175
S11 0.00210 -0.00723 -0.00261
S12 -0.00280 0.00076 0.00204
S13 -0.00176 -0.00022 -0.00059
S14 -0.00402 -0.00056 -0.00055
S15 0.00348 -0.00179 -0.00033
S16 0.00276 -0.00018 0.00056
S17 0.00027 -0.00031 0.00152
S18 -0.00448 0.00288 0.00019
S19 0.00280 -0.00101 -0.00025
S20 -0.00229 0.01147 -0.00302
S21 0.00023 -0.00111 -0.00052
S22 -0.00743 -0.00144 -0.00079
S23 -0.00038 0.00233 0.00228
S24 -0.00033 -0.00087 0.00038
S25 0.00088 0.00033 -0.00127
S26 -0.00037 0.00131 -0.00454
S27 -0.00385 0.00055 -0.00050
S28 0.00432 -0.00228 -0.00150
S29 0.00085 -0.00046 -0.00387
S30 0.00464 0.00187 -0.01490
S31 -0.01593 -0.00466 0.00178
S32 -0.00090 -0.00441 0.00504
S33 0.00274 0.03530 0.04185
S34 0.01192 0.01435 0.00543
S35 0.00117 0.00070 -0.00230
S36 -0.07146 0.11888 0.03169
Mn1 -0.00063 -0.00067 -0.00460
Mn2 0.00019 -0.00120 0.00229
Mn3 -0.00065 0.00054 -0.00081
Mn4 0.00755 0.01924 -0.01278
Mn5 0.00123 0.00251 -0.00298
Mn6 0.00520 -0.01127 0.00838
Mn7 0.00957 0.00640 0.01870
Mn8 -0.00112 -0.00241 0.00213

Si11 moved by -0.00214 -0.01485 0.00004
O1 -0.00011 -0.00124 0.00237
O2 0.00007 0.00047 0.00061
O3 0.00426 0.00500 -0.00237
O4 -0.10312 -0.26757 0.13611
Si1 -0.00020 -0.00059 0.00377
Si2 -0.00012 -0.00485 0.00199
Si3 -0.00147 0.00364 -0.00074
Si4 -0.00731 -0.00377 -0.00497
Si5 0.00196 0.00139 0.00118
Si6 -0.00288 -0.00353 -0.00077
Si7 -0.01020 -0.00399 0.00671
Si8 0.00206 0.00016 -0.00206
Si9 -0.00769 -0.00200 -0.00106
Si10 -0.00104 0.00086 0.00047
Si11 0.09376 0.51068 -0.09130
Si12 -0.04488 -0.06206 0.02962
S1 0.00933 0.00935 0.00439
S2 -0.00054 0.00318 -0.00396
S3 -0.00132 -0.00211 0.00336
S4 -0.00020 0.00051 0.00009
S5 0.00015 0.00253 -0.00033
S6 0.00098 -0.00036 0.00059
S7 0.00018 0.00195 0.00141
S8 0.00105 0.00209 0.00123
S9 -0.00142 0.00352 -0.00067
S10 0.00244 -0.00216 -0.00152
S11 0.00126 0.00341 -0.00269
S12 0.00219 -0.00368 -0.00208
S13 0.00004 0.00122 -0.00008
S14 0.00279 0.00012 0.00154
S15 -0.00039 -0.00219 -0.00205
S16 0.00193 -0.00044 -0.00074
S17 0.00541 -0.00164 -0.00588
S18 -0.00513 0.00214 -0.00095
S19 0.00317 -0.00057 0.00067
S20 0.00246 0.00690 -0.00740
S21 0.00000 0.00034 0.00000
S22 0.00515 0.00347 0.00244
S23 0.00081 0.00099 0.00305
S24 0.00047 0.00034 0.00165
S25 -0.00006 -0.00009 -0.00016
S26 -0.00202 0.00382 0.00254
S27 -0.00387 0.00074 -0.00053
S28 0.00102 -0.00407 -0.00165
S29 0.00296 -0.00490 0.00226
S30 -0.00217 -0.00272 0.01355
S31 0.01413 0.00487 -0.00145
S32 0.00049 0.00808 -0.00266
S33 -0.00360 -0.03445 -0.04126
S34 -0.00860 -0.01409 -0.00339
S35 0.00240 -0.00053 -0.00451
S36 0.07160 -0.12090 -0.03411
Mn1 -0.00080 0.00077 -0.00179
Mn2 0.00250 -0.00565 0.00197
Mn3 0.00096 -0.00018 -0.00043
Mn4 -0.01088 -0.01890 0.01349
Mn5 -0.00244 -0.00296 0.00183
Mn6 -0.00130 -0.00663 0.00160
Mn7 -0.01237 -0.00622 -0.01863
Mn8 -0.00185 0.00248 0.00172

Si11 moved by 0.00460 0.00297 0.01396
O1 0.00173 0.00021 -0.00106
O2 0.00014 0.00176 -0.00263
O3 -0.00087 -0.00193 0.00019
O4 -0.01506 -0.04765 0.05628
Si1 -0.00014 -0.00137 0.00553
Si2 0.00178 -0.00002 -0.00245
Si3 -0.00136 0.00314 0.00163
Si4 -0.00088 0.00189 -0.00206
Si5 0.00102 -0.00137 0.00157
Si6 0.00079 0.00083 0.01285
Si7 0.01057 0.01568 -0.02523
Si8 -0.00033 0.00146 0.00315
Si9 -0.00132 0.00339 0.00356
Si10 0.00135 0.00413 0.00676
Si11 -0.05540 -0.03300 -0.30481
Si12 -0.00639 -0.00952 0.00588
S1 0.00483 0.00330 0.00178
S2 -0.00075 0.00265 -0.00434
S3 -0.00142 -0.00060 0.00266
S4 -0.00107 0.00055 -0.00074
S5 -0.00097 0.00188 -0.00027
S6 0.00174 -0.00140 0.00153
S7 -0.00143 -0.00018 0.00197
S8 -0.00004 0.00061 0.00077
S9 -0.00242 0.00250 -0.00060
S10 0.00218 -0.00230 -0.00227
S11 0.00153 -0.00162 0.00016
S12 0.00006 -0.00225 0.00038
S13 -0.00499 0.00025 -0.00317
S14 -0.01107 0.00223 -0.00445
S15 0.00114 -0.00175 -0.00225
S16 0.00262 0.00005 -0.00100
S17 0.00546 -0.00277 0.00561
S18 -0.00493 0.00303 -0.00105
S19 0.00180 -0.00333 -0.00279
S20 -0.00298 0.00907 0.00379
S21 0.00051 -0.00078 -0.00054
S22 -0.00203 -0.00176 0.00055
S23 -0.00003 0.00179 0.00171
S24 -0.00043 -0.00079 -0.00007
S25 0.00090 -0.00048 -0.00160
S26 -0.00061 0.00149 -0.00327
S27 -0.00299 -0.00005 -0.00215
S28 -0.00150 -0.00843 -0.00181
S29 0.00194 -0.00372 -0.00489
S30 0.01470 -0.02562 0.00811
S31 0.00126 0.00106 -0.00026
S32 -0.00058 0.00172 0.00124
S33 0.01659 0.05625 0.14495
S34 0.06844 -0.00650 0.06254
S35 0.00162 0.00070 -0.00474
S36 -0.02066 0.03902 0.03675
Mn1 -0.00314 0.00052 -0.00472
Mn2 0.00125 -0.00339 0.00435
Mn3 0.00061 0.00042 -0.00120
Mn4 -0.00135 -0.00012 -0.01141
Mn5 -0.00045 -0.00118 0.00095
Mn6 0.00387 -0.01090 0.00265
Mn7 -0.00215 0.01408 0.01407
Mn8 -0.00070 -0.00088 0.00392

Si11 moved by -0.00460 -0.00297 -0.01396
O1 0.00000 0.00127 0.00270
O2 -0.00284 -0.00497 0.00667
O3 0.00139 0.00222 -0.00115
O4 0.01858 0.05154 -0.06249
Si1 -0.00037 0.00000 0.00148
Si2 0.00046 -0.00002 0.00483
Si3 -0.00041 -0.00047 -0.00033
Si4 0.00100 0.00167 0.00492
Si5 0.00273 0.00440 -0.00528
Si6 -0.00419 -0.00145 -0.01263
Si7 -0.01334 -0.01564 0.03155
Si8 0.00293 -0.00187 -0.00411
Si9 -0.00285 -0.00382 -0.00310
Si10 -0.00221 -0.00409 -0.00227
Si11 0.05981 0.03019 0.29466
Si12 -0.00013 0.00278 -0.00398
S1 0.00254 -0.00428 -0.00124
S2 -0.00041 0.00142 -0.00180
S3 -0.00131 -0.00193 0.00328
S4 0.00042 0.00182 0.00070
S5 0.00051 0.00218 -0.00115
S6 0.00030 -0.00055 -0.00065
S7 -0.00126 0.00022 -0.00001
S8 0.00082 0.00090 -0.00198
S9 -0.00214 0.00044 -0.00225
S10 0.00226 -0.00150 -0.00100
S11 0.00185 -0.00222 -0.00539
S12 -0.00068 -0.00072 -0.00040
S13 0.00324 0.00075 0.00247
S14 0.00972 -0.00264 0.00539
S15 0.00195 -0.00223 -0.00014
S16 0.00207 -0.00066 0.00082
S17 0.00019 0.00090 -0.00994
S18 -0.00468 0.00200 0.00029
S19 0.00415 0.00175 0.00317
S20 0.00321 0.00930 -0.01426
S21 -0.00028 0.00001 0.00002
S22 -0.00030 0.00382 0.00106
S23 0.00046 0.00154 0.00361
S24 0.00057 0.00026 0.00209
S25 -0.00009 0.00073 0.00016
S26 -0.00179 0.00365 0.00126
S27 -0.00472 0.00133 0.00111
S28 0.00685 0.00209 -0.00131
S29 0.00186 -0.00162 0.00329
S30 -0.01210 0.02436 -0.00926
S31 -0.00294 -0.00079 0.00054
S32 0.00017 0.00194 0.00111
S33 -0.01696 -0.05303 -0.13279
S34 -0.06942 0.00668 -0.06146
S35 0.00195 -0.00054 -0.00209
S36 0.01609 -0.03464 -0.03597
Mn1 0.00171 -0.00044 -0.00166
Mn2 0.00145 -0.00346 -0.00006
Mn3 -0.00030 -0.00006 -0.00007
Mn4 -0.00186 0.00082 0.01192
Mn5 -0.00078 0.00071 -0.00206
Mn6 0.00001 -0.00695 0.00728
Mn7 -0.00061 -0.01409 -0.01397
Mn8 -0.00229 0.00096 -0.00009

Si12 moved by 0.01500 0.00006 0.00001
O1 0.00094 0.00086 0.00124
O2 -0.00162 -0.00212 0.00218
O3 -0.00025 -0.00151 0.00041
O4 0.14033 0.13671 -0.06397
Si1 -0.00123 0.00067 0.00017
Si2 -0.00042 0.00509 0.00199
Si3 -0.00102 0.00129 0.00028
Si4 -0.02176 0.01038 -0.00049
Si5 0.00403 0.00274 -0.00025
Si6 -0.00320 -0.00045 -0.00167
Si7 0.00535 -0.00091 -0.00098
Si8 0.00063 -0.00023 -0.00198
Si9 0.00124 -0.00030 -0.00075
Si10 -0.00173 -0.00001 0.00304
Si11 0.02367 0.03777 -0.01790
Si12 -0.39785 -0.06807 0.06022
S1 0.05743 -0.04650 -0.01985
S2 0.00004 -0.00009 0.00005
S3 -0.00044 -0.00185 0.00241
S4 -0.00030 0.00135 0.00033
S5 -0.00015 0.00200 -0.00060
S6 0.00033 -0.00117 -0.00028
S7 0.00216 -0.00312 -0.00071
S8 0.00603 -0.00490 -0.00335
S9 -0.00663 -0.00427 -0.00330
S10 0.00264 -0.00189 -0.00114
S11 0.00448 -0.00029 0.00238
S12 0.00359 -0.00309 -0.00191
S13 0.00040 0.00058 0.00004
S14 0.00050 -0.00012 0.00080
S15 0.00049 -0.00326 0.00122
S16 0.00092 -0.00106 0.00086
S17 0.00076 -0.00002 -0.00120
S18 -0.00505 0.00179 -0.00030
S19 0.00337 -0.00068 0.00035
S20 -0.00343 0.01348 -0.00813
S21 0.00078 -0.00105 -0.00032
S22 -0.00359 0.00060 0.00061
S23 0.00002 0.00190 0.00260
S24 -0.00034 -0.00050 0.00138
S25 0.00123 0.00019 -0.00107
S26 -0.00055 0.00258 -0.00169
S27 -0.00382 0.00103 0.00005
S28 -0.00003 -0.00324 -0.00091
S29 0.00197 -0.00251 -0.00187
S30 -0.00070 0.00020 0.00138
S31 0.15089 -0.06720 0.00538
S32 0.02007 0.00179 0.02281
S33 -0.00088 -0.00409 0.00406
S34 -0.00463 -0.00269 0.00301
S35 -0.00099 0.00033 0.00139
S36 -0.00406 -0.00797 0.00090
Mn1 -0.00021 -0.00117 -0.00205
Mn2 0.00014 -0.00230 0.00164
Mn3 -0.00084 0.00226 -0.00047
Mn4 0.00112 0.00141 -0.00035
Mn5 0.01401 0.01523 -0.01218
Mn6 0.01540 -0.00429 0.02240
Mn7 0.00003 0.00174 0.00231
Mn8 0.00072 -0.00106 0.00176

Si12 moved by -0.01500 -0.00006 -0.00001
O1 0.00080 0.00064 0.00038
O2 -0.00111 -0.00114 0.00192
O3 0.00074 0.00177 -0.00136
O4 -0.14141 -0.14138 0.06037
Si1 0.00073 -0.00203 0.00679
Si2 0.00270 -0.00505 0.00043
Si3 -0.00075 0.00138 0.00102
Si4 0.02179 -0.00683 0.00346
Si5 -0.00025 0.00033 -0.00350
Si6 -0.00022 -0.00018 0.00172
Si7 -0.00804 0.00105 0.00734
Si8 0.00194 -0.00021 0.00100
Si9 -0.00538 -0.00010 0.00118
Si10 0.00083 0.00006 0.00144
Si11 -0.02276 -0.04049 0.02082
Si12 0.38347 0.07656 -0.06470
S1 -0.04959 0.04563 0.02049
S2 -0.00121 0.00413 -0.00615
S3 -0.00228 -0.00068 0.00352
S4 -0.00035 0.00102 -0.00038
S5 -0.00032 0.00208 -0.00082
S6 0.00170 -0.00078 0.00115
S7 -0.00487 0.00312 0.00263
S8 -0.00523 0.00638 0.00208
S9 0.00205 0.00717 0.00042
S10 0.00179 -0.00192 -0.00212
S11 -0.00107 -0.00354 -0.00762
S12 -0.00418 0.00010 0.00188
S13 -0.00211 0.00043 -0.00070
S14 -0.00172 -0.00027 0.00017
S15 0.00259 -0.00072 -0.00362
S16 0.00375 0.00044 -0.00103
S17 0.00487 -0.00187 -0.00316
S18 -0.00457 0.00323 -0.00046
S19 0.00260 -0.00089 0.00007
S20 0.00360 0.00492 -0.00234
S21 -0.00054 0.00028 -0.00020
S22 0.00126 0.00146 0.00101
S23 0.00041 0.00143 0.00273
S24 0.00048 -0.00002 0.00066
S25 -0.00041 0.00005 -0.00037
S26 -0.00183 0.00254 -0.00033
S27 -0.00390 0.00027 -0.00107
S28 0.00540 -0.00305 -0.00223
S29 0.00183 -0.00284 0.00026
S30 0.00304 -0.00098 -0.00266
S31 -0.14071 0.06257 -0.00444
S32 -0.02019 0.00182 -0.01980
S33 0.00017 0.00500 -0.00284
S34 0.00735 0.00275 -0.00118
S35 0.00452 -0.00016 -0.00815
S36 -0.00066 0.01215 -0.00069
Mn1 -0.00123 0.00124 -0.00433
Mn2 0.00253 -0.00453 0.00262
Mn3 0.00114 -0.00188 -0.00079
Mn4 -0.00435 -0.00080 0.00095
Mn5 -0.01506 -0.01560 0.01096
Mn6 -0.01136 -0.01363 -0.01236
Mn7 -0.00276 -0.00154 -0.00210
Mn8 -0.00367 0.00112 0.00207

Si12 moved by 0.00214 0.01485 -0.00004
O1 0.00199 0.00326 -0.00082
O2 -0.00277 -0.00464 0.00405
O3 -0.00398 -0.00352 0.00138
O4 0.15261 0.20836 -0.08474
Si1 0.00068 -0.00196 0.00471
Si2 0.00885 -0.00307 0.00120
Si3 -0.00089 -0.00049 0.00306
Si4 0.03235 0.02089 0.02365
Si5 0.00189 0.00528 -0.00308
Si6 -0.00192 0.00107 -0.00322
Si7 0.00365 0.00303 -0.00275
Si8 0.00098 -0.00169 0.00081
Si9 -0.00248 0.00433 0.00010
Si10 -0.00164 0.00064 0.00270
Si11 0.03283 0.05892 -0.02904
Si12 -0.11907 -0.43970 0.03911
S1 -0.05004 0.11042 0.05208
S2 -0.00069 0.00210 -0.00274
S3 -0.00229 -0.00041 0.00391
S4 0.00000 0.00182 -0.00094
S5 0.00039 0.00158 -0.00236
S6 0.00090 -0.00022 0.00023
S7 -0.01021 0.00026 0.00058
S8 -0.00689 0.00389 -0.00519
S9 -0.00103 0.00648 -0.00024
S10 0.00177 -0.00180 -0.00222
S11 0.00050 -0.00975 -0.00694
S12 -0.00099 0.00667 -0.01572
S13 -0.00022 0.00015 0.00048
S14 0.00087 -0.00056 0.00095
S15 0.00065 -0.00300 -0.00091
S16 0.00290 -0.00032 -0.00034
S17 0.00221 -0.00237 -0.00073
S18 -0.00346 0.00202 0.00049
S19 0.00327 -0.00092 0.00044
S20 -0.00099 0.01006 -0.00393
S21 -0.00009 -0.00030 -0.00043
S22 -0.00213 -0.00154 0.00099
S23 0.00040 0.00141 0.00277
S24 0.00003 -0.00023 0.00087
S25 0.00073 0.00028 -0.00101
S26 -0.00075 0.00216 -0.00151
S27 -0.00396 0.00069 -0.00034
S28 0.00066 -0.00552 -0.00220
S29 0.00187 -0.00217 -0.00253
S30 -0.00143 0.00135 0.00221
S31 -0.03005 0.03743 -0.00034
S32 0.00082 0.02335 0.01754
S33 -0.00113 -0.00675 0.00528
S34 -0.00657 -0.00585 0.00423
S35 0.00219 0.00056 -0.00491
S36 -0.00514 -0.01007 0.00104
Mn1 -0.00035 0.00002 -0.00418
Mn2 0.00076 -0.00229 0.00146
Mn3 -0.00087 -0.00016 0.00221
Mn4 0.00010 0.00752 -0.00224
Mn5 0.00313 -0.00574 0.00020
Mn6 0.00322 -0.01304 -0.00007
Mn7 0.00115 0.00396 0.00378
Mn8 -0.00230 -0.00189 0.00315

Si12 moved by -0.00214 -0.01485 0.00004
O1 -0.00026 -0.00176 0.00244
O2 0.00005 0.00138 0.00004
O3 0.00447 0.00379 -0.00234
O4 -0.16445 -0.21903 0.08592
Si1 -0.00118 0.00059 0.00227
Si2 -0.00653 0.00304 0.00122
Si3 -0.00088 0.00318 -0.00175
Si4 -0.03218 -0.01713 -0.02050
Si5 0.00187 -0.00221 -0.00065
Si6 -0.00150 -0.00171 0.00328
Si7 -0.00634 -0.00288 0.00910
Si8 0.00160 0.00126 -0.00178
Si9 -0.00170 -0.00472 0.00034
Si10 0.00074 -0.00060 0.00177
Si11 -0.03255 -0.06175 0.03225
Si12 0.13247 0.44305 -0.05279
S1 0.05443 -0.10562 -0.04724
S2 -0.00047 0.00197 -0.00338
S3 -0.00043 -0.00212 0.00202
S4 -0.00065 0.00055 0.00089
S5 -0.00084 0.00249 0.00093
S6 0.00113 -0.00172 0.00065
S7 0.00745 -0.00022 0.00134
S8 0.00763 -0.00236 0.00392
S9 -0.00355 -0.00354 -0.00263
S10 0.00266 -0.00201 -0.00105
S11 0.00293 0.00596 0.00173
S12 0.00028 -0.00958 0.01564
S13 -0.00150 0.00086 -0.00115
S14 -0.00209 0.00017 0.00003
S15 0.00241 -0.00092 -0.00150
S16 0.00177 -0.00030 0.00016
S17 0.00343 0.00047 -0.00363
S18 -0.00615 0.00300 -0.00124
S19 0.00270 -0.00065 -0.00002
S20 0.00119 0.00832 -0.00650
S21 0.00033 -0.00046 -0.00008
S22 -0.00017 0.00358 0.00065
S23 0.00002 0.00191 0.00256
S24 0.00012 -0.00030 0.00116
S25 0.00008 -0.00004 -0.00042
S26 -0.00163 0.00296 -0.00050
S27 -0.00376 0.00061 -0.00068
S28 0.00470 -0.00080 -0.00095
S29 0.00194 -0.00318 0.00093
S30 0.00378 -0.00215 -0.00351
S31 0.02762 -0.03666 0.00073
S32 -0.00099 -0.01990 -0.01415
S33 0.00044 0.00769 -0.00410
S34 0.00928 0.00586 -0.00237
S35 0.00138 -0.00039 -0.00191
S36 0.00048 0.01435 -0.00087
Mn1 -0.00110 0.00006 -0.00222
Mn2 0.00193 -0.00456 0.00280
Mn3 0.00117 0.00054 -0.00347
Mn4 -0.00337 -0.00692 0.00286
Mn5 -0.00433 0.00525 -0.00138
Mn6 0.00066 -0.00490 0.01002
Mn7 -0.00392 -0.00377 -0.00359
Mn8 -0.00066 0.00197 0.00070

Si12 moved by 0.00460 0.00297 0.01396
O1 0.00149 0.00161 -0.00078
O2 0.00065 0.00166 -0.00291
O3 -0.00268 -0.00213 0.00224
O4 0.01278 0.01182 0.02185
Si1 -0.00042 0.00176 0.00403
Si2 0.00577 0.00024 0.00191
Si3 -0.00073 0.00290 0.00523
Si4 0.01566 0.01998 0.02046
Si5 0.00357 0.00367 0.01121
Si6 -0.00338 -0.00284 0.00412
Si7 -0.00026 -0.00034 0.00335
Si8 0.00057 -0.00039 0.00032
Si9 -0.00248 -0.00002 -0.00381
Si10 -0.00082 0.00028 0.00482
Si11 -0.00086 -0.00344 0.00483
Si12 -0.07808 -0.08023 -0.25276
S1 -0.01834 0.06079 0.04790
S2 0.00108 0.00166 -0.00274
S3 -0.00168 -0.00132 0.00321
S4 -0.00092 0.00074 -0.00164
S5 -0.00044 0.00174 -0.00281
S6 0.00064 -0.00088 0.00004
S7 -0.00702 -0.00144 0.00009
S8 -0.00305 -0.00027 -0.00614
S9 -0.00360 0.00209 -0.00116
S10 0.00215 -0.00361 -0.00309
S11 0.00240 -0.00351 -0.00539
S12 0.01142 -0.02579 -0.00160
S13 -0.00056 0.00106 -0.00150
S14 -0.00122 -0.00005 -0.00077
S15 -0.01004 -0.00024 -0.00710
S16 0.00033 -0.00173 -0.00245
S17 0.00274 -0.00092 -0.00262
S18 -0.00576 0.00057 -0.00430
S19 0.00303 -0.00103 -0.00059
S20 -0.00038 0.01022 -0.00551
S21 -0.00006 0.00026 -0.00016
S22 -0.00033 -0.00020 0.00260
S23 0.00108 0.00072 0.00341
S24 0.00017 -0.00007 0.00079
S25 0.00089 0.00011 -0.00146
S26 -0.00111 0.00395 -0.00154
S27 -0.00364 0.00087 -0.00096
S28 0.00269 -0.00262 -0.00101
S29 0.00192 -0.00402 -0.00124
S30 0.00196 -0.00123 0.00052
S31 0.03913 -0.01335 0.02511
S32 0.02821 0.02473 0.14010
S33 -0.00091 -0.00058 0.00108
S34 0.00164 0.00045 0.00020
S35 -0.00060 -0.00071 -0.00078
S36 -0.00263 0.00228 0.00041
Mn1 -0.00098 -0.00027 -0.00099
Mn2 0.00074 -0.00439 0.00323
Mn3 -0.00024 0.00219 0.00595
Mn4 -0.00196 0.00238 0.00014
Mn5 0.00250 0.00525 -0.00914
Mn6 0.00830 -0.01112 0.00663
Mn7 -0.00042 0.00087 -0.00313
Mn8 0.00206 0.00188 0.00430

Si12 moved by -0.00460 -0.00297 -0.01396
O1 0.00025 -0.00010 0.00240
O2 -0.00341 -0.00495 0.00707
O3 0.00319 0.00241 -0.00321
O4 -0.00701 -0.00410 -0.03117
Si1 -0.00009 -0.00314 0.00294
Si2 -0.00351 -0.00027 0.00048
Si3 -0.00105 -0.00024 -0.00394
Si4 -0.01550 -0.01615 -0.01751
Si5 0.00020 -0.00063 -0.01513
Si6 -0.00003 0.00222 -0.00410
Si7 -0.00241 0.00051 0.00296
Si8 0.00201 -0.00005 -0.00129
Si9 -0.00169 -0.00036 0.00430
Si10 -0.00009 -0.00022 -0.00036
Si11 0.00187 0.00125 -0.00225
Si12 0.07309 0.06739 0.26569
S1 0.02438 -0.05936 -0.04677
S2 -0.00227 0.00240 -0.00338
S3 -0.00104 -0.00120 0.00273
S4 0.00028 0.00163 0.00160
S5 -0.00002 0.00233 0.00139
S6 0.00140 -0.00107 0.00084
S7 0.00431 0.00147 0.00186
S8 0.00382 0.00177 0.00493
S9 -0.00095 0.00087 -0.00170
S10 0.00229 -0.00019 -0.00017
S11 0.00101 -0.00033 0.00019
S12 -0.01237 0.02335 0.00152
S13 -0.00116 -0.00005 0.00085
S14 0.00000 -0.00035 0.00176
S15 0.01333 -0.00373 0.00475
S16 0.00435 0.00113 0.00229
S17 0.00290 -0.00098 -0.00173
S18 -0.00386 0.00447 0.00356
S19 0.00294 -0.00055 0.00102
S20 0.00056 0.00816 -0.00492
S21 0.00030 -0.00103 -0.00036
S22 -0.00199 0.00222 -0.00099
S23 -0.00066 0.00260 0.00192
S24 -0.00003 -0.00046 0.00125
S25 -0.00007 0.00014 0.00003
S26 -0.00127 0.00114 -0.00046
S27 -0.00408 0.00043 -0.00006
S28 0.00267 -0.00371 -0.00214
S29 0.00188 -0.00132 -0.00037
S30 0.00038 0.00046 -0.00181
S31 -0.04113 0.01354 -0.02532
S32 -0.03031 -0.02042 -0.14784
S33 0.00020 0.00148 0.00016
S34 0.00104 -0.00046 0.00168
S35 0.00419 0.00088 -0.00604
S36 -0.00211 0.00185 -0.00020
Mn1 -0.00046 0.00035 -0.00542
Mn2 0.00195 -0.00245 0.00102
Mn3 0.00054 -0.00181 -0.00723
Mn4 -0.00127 -0.00175 0.00044
Mn5 -0.00376 -0.00575 0.00808
Mn6 -0.00436 -0.00681 0.00329
Mn7 -0.00232 -0.00065 0.00338
Mn8 -0.00503 -0.00183 -0.00047

S1 moved by 0.01500 0.00006 0.00001
O1 0.00075 0.00073 0.00085
O2 -0.00152 -0.00195 0.00253
O3 0.00524 0.00337 -0.00220
O4 0.00259 0.02407 -0.00492
Si1 -0.00030 -0.00088 0.00394
Si2 -0.00589 0.00318 -0.00205
Si3 -0.00024 0.00087 0.00100
Si4 0.14152 0.03808 0.06583
Si5 0.00120 0.00098 -0.00364
Si6 -0.00122 0.00012 0.00003
Si7 -0.00259 0.00031 0.00389
Si8 0.00122 -0.00024 -0.00038
Si9 -0.00497 -0.00271 0.00125
Si10 -0.00010 0.00002 0.00182
Si11 -0.00268 -0.00659 0.00481
Si12 0.04997 -0.06363 -0.02680
S1 -0.21159 0.00311 -0.04718
S2 -0.00072 0.00212 -0.00372
S3 -0.00069 -0.00070 0.00215
S4 -0.00056 0.00125 0.00018
S5 0.00105 0.00166 -0.00201
S6 0.00213 -0.00133 0.00067
S7 0.01807 0.00537 0.00447
S8 0.00707 0.00141 0.00902
S9 0.00029 0.00094 -0.00153
S10 0.00200 -0.00184 -0.00175
S11 -0.00161 -0.00340 -0.00584
S12 -0.00075 0.00029 0.00103
S13 -0.00112 0.00042 -0.00029
S14 -0.00083 -0.00037 0.00046
S15 0.00173 -0.00179 -0.00133
S16 0.00288 -0.00003 0.00007
S17 0.00326 -0.00115 -0.00232
S18 -0.00459 0.00320 0.00055
S19 0.00289 -0.00086 0.00019
S20 0.00061 0.00836 -0.00505
S21 0.00012 -0.00035 -0.00032
S22 0.00036 -0.00014 0.00120
S23 0.00032 0.00189 0.00267
S24 0.00012 -0.00030 0.00100
S25 0.00028 0.00008 -0.00053
S26 -0.00131 0.00251 -0.00081
S27 -0.00383 0.00055 -0.00055
S28 0.00353 -0.00311 -0.00168
S29 0.00188 -0.00260 -0.00059
S30 0.00146 -0.00039 -0.00077
S31 0.00320 -0.00679 -0.00412
S32 -0.00491 0.00397 0.00828
S33 -0.00043 0.00065 0.00039
S34 0.00232 0.00023 0.00050
S35 0.00214 0.00015 -0.00407
S36 -0.00213 0.00380 -0.00011
Mn1 -0.00082 0.00031 -0.00353
Mn2 0.00157 -0.00346 0.00219
Mn3 0.00177 -0.00211 -0.00190
Mn4 -0.00207 0.00053 0.00043
Mn5 -0.00213 -0.00029 0.00218
Mn6 -0.00056 -0.00737 0.00490
Mn7 -0.00132 -0.00006 -0.00015
Mn8 -0.00205 -0.00008 0.00168

S1 moved by -0.01500 -0.00006 -0.00001
O1 0.00099 0.00076 0.00078
O2 -0.00121 -0.00132 0.00157
O3 -0.00466 -0.00307 0.00123
O4 0.00146 -0.01866 -0.00331
Si1 -0.00021 -0.00049 0.00305
Si2 0.00809 -0.00313 0.00440
Si3 -0.00155 0.00180 0.00028
Si4 -0.13503 -0.03119 -0.05797
Si5 0.00257 0.00210 -0.00013
Si6 -0.00220 -0.00075 0.00003
Si7 -0.00011 -0.00018 0.00248
Si8 0.00136 -0.00019 -0.00059
Si9 0.00083 0.00229 -0.00080
Si10 -0.00080 0.00003 0.00266
Si11 0.00355 0.00410 -0.00200
Si12 -0.05716 0.05647 0.02824
S1 0.21263 -0.00727 0.04266
S2 -0.00044 0.00194 -0.00240
S3 -0.00204 -0.00183 0.00381
S4 -0.00009 0.00112 -0.00022
S5 -0.00153 0.00241 0.00065
S6 -0.00009 -0.00062 0.00021
S7 -0.02032 -0.00509 -0.00253
S8 -0.00621 0.00010 -0.01007
S9 -0.00491 0.00197 -0.00135
S10 0.00244 -0.00196 -0.00151
S11 0.00503 -0.00043 0.00060
S12 0.00011 -0.00322 -0.00104
S13 -0.00060 0.00058 -0.00038
S14 -0.00039 -0.00002 0.00052
S15 0.00139 -0.00218 -0.00101
S16 0.00181 -0.00058 -0.00024
S17 0.00237 -0.00074 -0.00204
S18 -0.00501 0.00182 -0.00128
S19 0.00308 -0.00072 0.00023
S20 -0.00042 0.01003 -0.00540
S21 0.00012 -0.00043 -0.00020
S22 -0.00267 0.00222 0.00042
S23 0.00010 0.00143 0.00266
S24 0.00002 -0.00023 0.00102
S25 0.00054 0.00016 -0.00091
S26 -0.00108 0.00261 -0.00121
S27 -0.00389 0.00075 -0.00048
S28 0.00186 -0.00318 -0.00146
S29 0.00192 -0.00274 -0.00103
S30 0.00089 -0.00039 -0.00054
S31 -0.00491 0.00686 0.00436
S32 0.00452 -0.00022 -0.00578
S33 -0.00028 0.00029 0.00081
S34 0.00044 -0.00017 0.00134
S35 0.00143 0.00002 -0.00275
S36 -0.00258 0.00046 0.00032
Mn1 -0.00062 -0.00023 -0.00286
Mn2 0.00111 -0.00338 0.00207
Mn3 -0.00146 0.00247 0.00062
Mn4 -0.00119 0.00006 0.00016
Mn5 0.00092 -0.00014 -0.00331
Mn6 0.00446 -0.01050 0.00510
Mn7 -0.00143 0.00025 0.00036
Mn8 -0.00093 0.00014 0.00215

S1 moved by 0.00214 0.01485 -0.00004
O1 0.00046 0.00019 0.00146
O2 -0.00145 -0.00186 0.00289
O3 0.00509 0.00328 -0.00226
O4 0.01173 0.04008 -0.00061
Si1 -0.00041 0.00005 0.00254
Si2 -0.00646 0.00350 -0.00149
Si3 -0.00045 0.00124 -0.00067
Si4 0.04534 0.03300 0.02884
Si5 0.00119 0.00117 -0.00426
Si6 -0.00162 -0.00026 -0.00062
Si7 -0.00188 -0.00107 0.00453
Si8 0.00144 -0.00004 -0.00115
Si9 -0.00207 -0.00229 0.00102
Si10 -0.00038 -0.00037 0.00172
Si11 -0.00443 -0.01118 0.00929
Si12 -0.04019 0.09995 0.04924
S1 -0.02266 -0.18939 -0.10682
S2 -0.00076 0.00160 -0.00286
S3 -0.00155 -0.00064 0.00333
S4 -0.00036 0.00104 0.00077
S5 0.00005 0.00201 -0.00079
S6 0.00113 -0.00142 0.00099
S7 0.01653 -0.00003 0.00408
S8 0.00064 -0.00367 -0.00141
S9 -0.00076 -0.00106 -0.00181
S10 0.00223 -0.00169 -0.00122
S11 0.00737 0.00979 0.01115
S12 -0.00183 0.00006 -0.00188
S13 -0.00082 0.00052 -0.00018
S14 -0.00079 0.00016 0.00085
S15 0.00262 -0.00206 -0.00072
S16 0.00239 -0.00048 0.00095
S17 0.00257 -0.00028 -0.00248
S18 -0.00432 0.00259 0.00115
S19 0.00299 -0.00060 0.00042
S20 0.00001 0.00943 -0.00585
S21 0.00043 -0.00074 -0.00031
S22 -0.00262 0.00457 -0.00056
S23 -0.00003 0.00206 0.00239
S24 -0.00013 -0.00034 0.00113
S25 0.00036 0.00017 -0.00055
S26 -0.00124 0.00255 -0.00084
S27 -0.00388 0.00075 -0.00037
S28 0.00267 -0.00224 -0.00129
S29 0.00189 -0.00234 -0.00051
S30 0.00185 -0.00095 -0.00107
S31 -0.00944 0.00131 0.00320
S32 -0.00182 0.00495 0.00814
S33 -0.00044 0.00142 -0.00006
S34 0.00252 0.00102 0.00005
S35 0.00169 -0.00011 -0.00255
S36 -0.00208 0.00529 -0.00055
Mn1 -0.00069 -0.00020 -0.00329
Mn2 0.00142 -0.00341 0.00203
Mn3 -0.00059 0.00231 -0.00412
Mn4 -0.00056 -0.00309 0.00228
Mn5 0.00046 0.00379 -0.00016
Mn6 0.00334 -0.00704 0.00778
Mn7 -0.00187 -0.00079 0.00006
Mn8 -0.00185 -0.00021 0.00105

S1 moved by -0.00214 -0.01485 0.00004
O1 0.00128 0.00132 0.00016
O2 -0.00128 -0.00140 0.00122
O3 -0.00456 -0.00297 0.00129
O4 -0.00806 -0.03585 -0.00786
Si1 -0.00009 -0.00142 0.00446
Si2 0.00873 -0.00356 0.00386
Si3 -0.00133 0.00144 0.00200
Si4 -0.04357 -0.02919 -0.02487
Si5 0.00257 0.00191 0.00050
Si6 -0.00180 -0.00037 0.00068
Si7 -0.00081 0.00121 0.00182
Si8 0.00115 -0.00039 0.00019
Si9 -0.00211 0.00189 -0.00059
Si10 -0.00053 0.00042 0.00276
Si11 0.00536 0.00880 -0.00660
Si12 0.03663 -0.11211 -0.05197
S1 0.02552 0.19456 0.11104
S2 -0.00041 0.00247 -0.00327
S3 -0.00120 -0.00188 0.00261
S4 -0.00029 0.00133 -0.00083
S5 -0.00050 0.00207 -0.00065
S6 0.00090 -0.00052 -0.00009
S7 -0.01908 0.00003 -0.00210
S8 -0.00004 0.00519 0.00007
S9 -0.00382 0.00399 -0.00104
S10 0.00221 -0.00212 -0.00205
S11 -0.00388 -0.01344 -0.01615
S12 0.00123 -0.00308 0.00199
S13 -0.00091 0.00049 -0.00048
S14 -0.00043 -0.00056 0.00012
S15 0.00046 -0.00192 -0.00168
S16 0.00230 -0.00014 -0.00112
S17 0.00307 -0.00161 -0.00188
S18 -0.00529 0.00242 -0.00191
S19 0.00298 -0.00098 -0.00001
S20 0.00018 0.00896 -0.00459
S21 -0.00019 -0.00003 -0.00021
S22 0.00026 -0.00243 0.00216
S23 0.00045 0.00126 0.00294
S24 0.00027 -0.00019 0.00089
S25 0.00046 0.00007 -0.00089
S26 -0.00114 0.00257 -0.00117
S27 -0.00385 0.00055 -0.00066
S28 0.00271 -0.00406 -0.00184
S29 0.00191 -0.00301 -0.00111
S30 0.00050 0.00017 -0.00024
S31 0.00780 -0.00111 -0.00294
S32 0.00144 -0.00134 -0.00597
S33 -0.00027 -0.00049 0.00128
S34 0.00021 -0.00098 0.00181
S35 0.00188 0.00027 -0.00427
S36 -0.00264 -0.00107 0.00076
Mn1 -0.00075 0.00027 -0.00310
Mn2 0.00127 -0.00344 0.00224
Mn3 0.00087 -0.00190 0.00288
Mn4 -0.00268 0.00372 -0.00167
Mn5 -0.00168 -0.00424 -0.00098
Mn6 0.00058 -0.01086 0.00215
Mn7 -0.00087 0.00100 0.00014
Mn8 -0.00111 0.00028 0.00280

S1 moved by 0.00460 0.00297 0.01396
O1 0.00043 0.00026 0.00152
O2 -0.00169 -0.00241 0.00346
O3 0.00235 0.00159 -0.00144
O4 0.00510 0.02480 -0.00808
Si1 -0.00021 -0.00067 0.00251
Si2 -0.00300 0.00152 0.00032
Si3 -0.00015 0.00070 -0.00087
Si4 0.10161 0.03903 0.06449
Si5 0.00079 0.00108 -0.00576
Si6 -0.00144 0.00026 -0.00115
Si7 -0.00198 -0.00031 0.00490
Si8 0.00125 -0.00008 -0.00128
Si9 -0.00194 -0.00136 0.00101
Si10 -0.00020 -0.00020 0.00117
Si11 -0.00304 -0.00834 0.00674
Si12 -0.01441 0.04935 0.04599
S1 -0.10545 -0.13399 -0.14729
S2 -0.00092 0.00178 -0.00275
S3 -0.00229 -0.00062 0.00365
S4 -0.00064 0.00119 0.00083
S5 -0.00128 0.00198 0.00104
S6 0.00120 -0.00108 0.00033
S7 0.00565 0.00085 -0.00025
S8 0.01594 -0.00175 0.00893
S9 -0.00035 0.00025 -0.00229
S10 0.00210 -0.00135 -0.00111
S11 0.00562 0.01024 0.00764
S12 -0.00178 0.00398 0.00465
S13 -0.00084 0.00035 0.00002
S14 -0.00066 0.00010 0.00097
S15 0.00278 -0.00178 -0.00010
S16 0.00271 -0.00018 0.00131
S17 0.00271 -0.00059 -0.00244
S18 -0.00384 0.00327 0.00251
S19 0.00300 -0.00067 0.00052
S20 0.00034 0.00875 -0.00587
S21 0.00037 -0.00067 -0.00027
S22 -0.00156 0.00133 0.00018
S23 -0.00009 0.00205 0.00241
S24 -0.00004 -0.00036 0.00116
S25 0.00032 0.00012 -0.00034
S26 -0.00119 0.00234 -0.00071
S27 -0.00384 0.00062 -0.00028
S28 0.00278 -0.00281 -0.00164
S29 0.00190 -0.00221 -0.00044
S30 0.00148 -0.00068 -0.00111
S31 -0.00508 0.00032 -0.00244
S32 -0.00219 0.00877 0.01746
S33 -0.00019 0.00137 0.00012
S34 0.00223 0.00067 0.00018
S35 0.00188 0.00017 -0.00292
S36 -0.00208 0.00445 -0.00051
Mn1 -0.00073 0.00008 -0.00375
Mn2 0.00147 -0.00309 0.00175
Mn3 0.00123 -0.00042 -0.00614
Mn4 -0.00071 -0.00262 0.00223
Mn5 0.00034 0.00154 0.00020
Mn6 0.00037 -0.00586 0.00988
Mn7 -0.00176 -0.00050 0.00044
Mn8 -0.00235 -0.00056 0.00072

S1 moved by -0.00460 -0.00297 -0.01396
O1 0.00131 0.00124 0.00010
O2 -0.00104 -0.00084 0.00063
O3 -0.00187 -0.00132 0.00049
O4 -0.00115 -0.01973 -0.00004
Si1 -0.00030 -0.00069 0.00448
Si2 0.00530 -0.00160 0.00211
Si3 -0.00162 0.00198 0.00219
Si4 -0.09508 -0.03280 -0.05885
Si5 0.00299 0.00199 0.00202
Si6 -0.00198 -0.00090 0.00123
Si7 -0.00071 0.00046 0.00148
Si8 0.00133 -0.00035 0.00031
Si9 -0.00223 0.00096 -0.00059
Si10 -0.00070 0.00026 0.00330
Si11 0.00395 0.00591 -0.00398
Si12 0.00907 -0.05847 -0.04496
S1 0.10501 0.13306 0.14591
S2 -0.00024 0.00228 -0.00337
S3 -0.00047 -0.00189 0.00230
S4 -0.00002 0.00117 -0.00089
S5 0.00079 0.00208 -0.00247
S6 0.00084 -0.00086 0.00055
S7 -0.00847 -0.00082 0.00213
S8 -0.01481 0.00318 -0.01000
S9 -0.00425 0.00269 -0.00058
S10 0.00233 -0.00246 -0.00216
S11 -0.00214 -0.01380 -0.01268
S12 0.00116 -0.00696 -0.00494
S13 -0.00088 0.00066 -0.00069
S14 -0.00057 -0.00050 0.00000
S15 0.00033 -0.00220 -0.00228
S16 0.00197 -0.00044 -0.00148
S17 0.00293 -0.00130 -0.00193
S18 -0.00577 0.00175 -0.00327
S19 0.00297 -0.00091 -0.00011
S20 -0.00015 0.00963 -0.00459
S21 -0.00013 -0.00009 -0.00025
S22 -0.00075 0.00070 0.00146
S23 0.00051 0.00127 0.00292
S24 0.00019 -0.00017 0.00086
S25 0.00051 0.00013 -0.00110
S26 -0.00119 0.00278 -0.00130
S27 -0.00388 0.00068 -0.00075
S28 0.00261 -0.00349 -0.00150
S29 0.00191 -0.00314 -0.00117
S30 0.00087 -0.00010 -0.00020
S31 0.00326 -0.00007 0.00277
S32 0.00179 -0.00527 -0.01548
S33 -0.00052 -0.00044 0.00109
S34 0.00051 -0.00063 0.00166
S35 0.00169 -0.00001 -0.00389
S36 -0.00264 -0.00021 0.00072
Mn1 -0.00071 0.00000 -0.00264
Mn2 0.00122 -0.00376 0.00251
Mn3 -0.00091 0.00078 0.00487
Mn4 -0.00254 0.00323 -0.00162
Mn5 -0.00154 -0.00197 -0.00136
Mn6 0.00352 -0.01199 0.00015
Mn7 -0.00098 0.00070 -0.00025
Mn8 -0.00062 0.00062 0.00312

S2 moved by 0.01500 0.00006 0.00001
O1 0.00059 0.00120 0.00064
O2 0.00065 0.00005 0.00177
O3 0.00010 0.00028 -0.00041
O4 0.00184 0.00274 -0.00434
Si1 0.04701 -0.05118 -0.03666
Si2 0.00204 -0.00098 0.00097
Si3 0.00177 -0.00006 0.00131
Si4 -0.00063 0.00198 0.00222
Si5 -0.00392 -0.00001 -0.00500
Si6 -0.00450 -0.00084 0.00084
Si7 -0.00131 0.00009 0.00300
Si8 0.00140 0.00029 0.00012
Si9 -0.00218 -0.00020 -0.00020
Si10 -0.00089 0.00169 0.00130
Si11 0.00023 -0.00122 0.00128
Si12 -0.00258 -0.00347 0.00248
S1 0.00352 -0.00069 -0.00004
S2 -0.06734 0.09195 0.02761
S3 -0.00143 -0.00114 0.00287
S4 -0.00124 0.00097 -0.00060
S5 -0.00049 0.00262 0.00012
S6 0.00095 -0.00087 0.00055
S7 -0.00138 0.00020 -0.00102
S8 0.00055 0.00076 -0.00113
S9 -0.00236 0.00149 -0.00041
S10 -0.00171 0.00309 0.00139
S11 0.00204 -0.00223 -0.00401
S12 0.00023 -0.00140 0.00125
S13 0.00149 -0.00092 0.00188
S14 -0.00023 -0.00025 0.00027
S15 0.00546 -0.00150 -0.00041
S16 0.01148 -0.00455 -0.01259
S17 0.00278 -0.00091 -0.00196
S18 -0.00368 0.00219 0.00007
S19 0.00337 -0.00095 0.00038
S20 0.00011 0.00904 -0.00500
S21 0.00067 0.00033 -0.00025
S22 -0.00100 0.00106 0.00080
S23 -0.00008 0.00122 0.00282
S24 -0.00020 -0.00046 0.00076
S25 0.00034 -0.00022 -0.00076
S26 0.00135 -0.00104 -0.00078
S27 -0.00408 0.00057 -0.00057
S28 0.00273 -0.00312 -0.00149
S29 0.00274 -0.00451 -0.00058
S30 0.00119 -0.00034 -0.00034
S31 -0.00155 0.00042 -0.00017
S32 0.00214 0.00290 -0.00019
S33 -0.00023 0.00043 0.00064
S34 0.00143 -0.00002 0.00099
S35 0.00730 -0.01609 -0.00601
S36 -0.00228 0.00209 0.00005
Mn1 -0.00018 0.00049 -0.00374
Mn2 0.00028 -0.01321 0.00794
Mn3 -0.00109 0.00213 0.00101
Mn4 -0.00152 -0.00005 0.00041
Mn5 0.00413 -0.01295 0.01221
Mn6 0.00210 -0.00860 0.00475
Mn7 -0.00177 0.00063 0.00065
Mn8 -0.00416 0.00105 0.00331

S2 moved by -0.01500 -0.00006 -0.00001
O1 0.00115 0.00031 0.00099
O2 -0.00338 -0.00331 0.00232
O3 0.00041 0.00000 -0.00056
O4 0.00205 0.00252 -0.00390
Si1 -0.04777 0.04853 0.04260
Si2 0.00019 0.00096 0.00145
Si3 -0.00351 0.00269 -0.00002
Si4 0.00081 0.00160 0.00070
Si5 0.00770 0.00309 0.00129
Si6 0.00108 0.00021 -0.00077
Si7 -0.00138 0.00005 0.00338
Si8 0.00118 -0.00072 -0.00107
Si9 -0.00198 -0.00021 0.00064
Si10 -0.00002 -0.00165 0.00319
Si11 0.00068 -0.00119 0.00148
Si12 -0.00382 -0.00308 -0.00079
S1 0.00380 -0.00037 0.00054
S2 0.06675 -0.08617 -0.03281
S3 -0.00129 -0.00138 0.00307
S4 0.00058 0.00140 0.00055
S5 0.00002 0.00145 -0.00153
S6 0.00110 -0.00108 0.00032
S7 -0.00130 -0.00017 0.00298
S8 0.00022 0.00075 -0.00009
S9 -0.00220 0.00144 -0.00246
S10 0.00611 -0.00682 -0.00460
S11 0.00134 -0.00162 -0.00126
S12 -0.00094 -0.00154 -0.00130
S13 -0.00323 0.00193 -0.00257
S14 -0.00099 -0.00015 0.00071
S15 -0.00248 -0.00249 -0.00194
S16 -0.00679 0.00389 0.01221
S17 0.00286 -0.00098 -0.00241
S18 -0.00593 0.00283 -0.00083
S19 0.00259 -0.00062 0.00003
S20 0.00008 0.00935 -0.00545
S21 -0.00043 -0.00109 -0.00027
S22 -0.00133 0.00100 0.00083
S23 0.00051 0.00209 0.00251
S24 0.00034 -0.00007 0.00126
S25 0.00048 0.00047 -0.00068
S26 -0.00376 0.00620 -0.00123
S27 -0.00363 0.00073 -0.00046
S28 0.00265 -0.00318 -0.00165
S29 0.00106 -0.00083 -0.00103
S30 0.00116 -0.00043 -0.00097
S31 -0.00022 -0.00018 0.00046
S32 -0.00260 0.00069 0.00261
S33 -0.00047 0.00050 0.00057
S34 0.00131 0.00007 0.00086
S35 -0.00375 0.01605 -0.00079
S36 -0.00243 0.00216 0.00016
Mn1 -0.00126 -0.00041 -0.00265
Mn2 0.00265 0.00610 -0.00345
Mn3 0.00140 -0.00175 -0.00228
Mn4 -0.00173 0.00066 0.00018
Mn5 -0.00564 0.01250 -0.01335
Mn6 0.00178 -0.00928 0.00524
Mn7 -0.00098 -0.00044 -0.00046
Mn8 0.00119 -0.00098 0.00053

S2 moved by 0.00214 0.01485 -0.00004
O1 0.00254 0.00609 -0.00070
O2 -0.00278 -0.00326 0.00269
O3 0.00004 -0.00085 0.00080
O4 0.00287 0.00371 -0.00476
Si1 -0.03992 0.09328 0.05742
Si2 0.00014 0.00234 0.00013
Si3 0.00178 -0.00616 0.00065
Si4 0.00091 0.00296 0.00161
Si5 0.00180 0.00370 -0.00225
Si6 0.00168 -0.00021 -0.00035
Si7 -0.00154 -0.00052 0.00353
Si8 0.00133 -0.00609 -0.00132
Si9 -0.00189 0.00014 -0.00086
Si10 0.00075 -0.00348 0.00371
Si11 0.00048 -0.00238 0.00226
Si12 -0.00522 -0.00294 0.00132
S1 0.00373 -0.00101 0.00001
S2 0.07753 -0.19833 -0.01045
S3 -0.00125 -0.00025 0.00258
S4 -0.00111 0.00149 0.00089
S5 -0.00066 0.00315 0.00161
S6 0.00137 -0.00133 0.00049
S7 -0.00138 -0.00164 0.00297
S8 0.00045 0.00027 -0.00048
S9 -0.00199 0.00052 -0.00223
S10 -0.00157 0.00840 0.00820
S11 0.00156 -0.00235 -0.00241
S12 0.00096 0.00055 -0.00046
S13 -0.00398 0.00171 -0.00262
S14 -0.00124 -0.00005 0.00056
S15 0.00053 -0.00238 -0.00121
S16 0.00477 -0.00487 -0.00179
S17 0.00285 -0.00089 -0.00276
S18 -0.00474 0.00118 0.00014
S19 0.00232 -0.00036 -0.00013
S20 -0.00012 0.00994 -0.00595
S21 0.00033 -0.00175 0.00044
S22 -0.00122 0.00090 0.00129
S23 0.00052 0.00327 0.00247
S24 0.00008 0.00038 0.00120
S25 -0.00010 0.00119 -0.00077
S26 -0.00593 0.00876 -0.00164
S27 -0.00449 0.00539 -0.00244
S28 0.00264 -0.00293 -0.00135
S29 0.00009 0.00138 -0.00095
S30 0.00118 -0.00059 -0.00085
S31 0.00045 0.00096 -0.00158
S32 0.00215 0.00199 0.00066
S33 -0.00044 0.00055 0.00019
S34 0.00136 0.00031 0.00073
S35 -0.01783 0.02142 0.00345
S36 -0.00243 0.00254 0.00016
Mn1 -0.00034 -0.00054 -0.00065
Mn2 -0.00839 0.04379 -0.03073
Mn3 0.00018 0.00135 -0.00083
Mn4 -0.00182 0.00065 0.00022
Mn5 -0.01168 0.02322 -0.02355
Mn6 0.00205 -0.00959 0.00640
Mn7 -0.00074 -0.00125 -0.00123
Mn8 0.00333 -0.00150 -0.00145

S2 moved by -0.00214 -0.01485 0.00004
O1 -0.00078 -0.00454 0.00231
O2 0.00003 -0.00003 0.00142
O3 0.00046 0.00111 -0.00175
O4 0.00103 0.00157 -0.00350
Si1 0.04210 -0.09741 -0.05398
Si2 0.00212 -0.00233 0.00228
Si3 -0.00355 0.00881 0.00065
Si4 -0.00072 0.00061 0.00134
Si5 0.00202 -0.00063 -0.00151
Si6 -0.00507 -0.00041 0.00041
Si7 -0.00115 0.00065 0.00285
Si8 0.00125 0.00561 0.00035
Si9 -0.00227 -0.00054 0.00128
Si10 -0.00164 0.00352 0.00080
Si11 0.00042 -0.00006 0.00051
Si12 -0.00120 -0.00362 0.00042
S1 0.00359 -0.00006 0.00049
S2 -0.08122 0.20361 0.00903
S3 -0.00148 -0.00228 0.00336
S4 0.00046 0.00089 -0.00094
S5 0.00019 0.00092 -0.00304
S6 0.00066 -0.00062 0.00038
S7 -0.00132 0.00162 -0.00106
S8 0.00032 0.00125 -0.00075
S9 -0.00259 0.00241 -0.00067
S10 0.00599 -0.01225 -0.01162
S11 0.00182 -0.00151 -0.00286
S12 -0.00161 -0.00349 0.00046
S13 0.00224 -0.00070 0.00195
S14 0.00001 -0.00034 0.00041
S15 0.00257 -0.00159 -0.00117
S16 -0.00019 0.00428 0.00174
S17 0.00279 -0.00100 -0.00161
S18 -0.00488 0.00386 -0.00090
S19 0.00364 -0.00122 0.00054
S20 0.00031 0.00845 -0.00451
S21 -0.00009 0.00099 -0.00096
S22 -0.00110 0.00115 0.00035
S23 -0.00009 0.00006 0.00287
S24 0.00006 -0.00091 0.00082
S25 0.00092 -0.00094 -0.00067
S26 0.00349 -0.00359 -0.00038
S27 -0.00324 -0.00404 0.00137
S28 0.00275 -0.00337 -0.00179
S29 0.00370 -0.00671 -0.00067
S30 0.00117 -0.00018 -0.00046
S31 -0.00223 -0.00072 0.00186
S32 -0.00259 0.00164 0.00173
S33 -0.00027 0.00038 0.00101
S34 0.00138 -0.00026 0.00112
S35 0.02179 -0.02163 -0.01030
S36 -0.00229 0.00172 0.00005
Mn1 -0.00109 0.00062 -0.00571
Mn2 0.01018 -0.04837 0.03299
Mn3 0.00014 -0.00101 -0.00045
Mn4 -0.00144 -0.00003 0.00038
Mn5 0.01094 -0.02405 0.02341
Mn6 0.00184 -0.00830 0.00360
Mn7 -0.00201 0.00145 0.00140
Mn8 -0.00629 0.00154 0.00531

S2 moved by 0.00460 0.00297 0.01396
O1 0.00135 0.00375 0.00012
O2 -0.00228 -0.00244 0.00148
O3 0.00144 0.00185 0.00008
O4 0.00085 0.00170 -0.00343
Si1 -0.03047 0.06279 0.08231
Si2 -0.00125 -0.00192 -0.00204
Si3 0.00561 -0.00520 -0.00156
Si4 0.00287 0.00328 -0.00173
Si5 0.00678 0.00242 0.00424
Si6 -0.00435 0.00092 0.00048
Si7 -0.00176 0.00042 0.00226
Si8 -0.00011 -0.00048 0.00224
Si9 -0.00311 -0.00182 0.00040
Si10 -0.00049 0.00007 0.00433
Si11 0.00075 -0.00065 -0.00003
Si12 -0.00052 -0.00338 0.00081
S1 0.00302 -0.00039 0.00058
S2 0.02329 -0.02471 -0.16064
S3 -0.00146 -0.00026 0.00301
S4 -0.00178 0.00184 -0.00031
S5 -0.00093 0.00335 0.00240
S6 0.00192 -0.00090 0.00122
S7 -0.00401 0.00257 0.01171
S8 -0.00004 0.00076 0.00093
S9 -0.00158 0.00111 0.00147
S10 -0.00461 0.01406 0.00868
S11 0.00056 -0.00134 -0.00018
S12 0.00206 -0.00075 -0.00024
S13 0.00275 -0.00231 0.00252
S14 0.00005 -0.00050 0.00033
S15 0.00042 -0.00247 -0.00214
S16 -0.01058 0.00288 0.00500
S17 0.00293 -0.00111 -0.00148
S18 -0.00621 0.00369 -0.00162
S19 0.00313 -0.00129 -0.00031
S20 0.00036 0.00856 -0.00435
S21 0.00091 -0.00045 -0.00027
S22 -0.00084 0.00119 0.00087
S23 0.00020 0.00217 0.00257
S24 -0.00039 -0.00035 0.00028
S25 0.00078 0.00007 -0.00136
S26 -0.00207 0.00357 -0.00248
S27 -0.00337 -0.00036 -0.00085
S28 0.00284 -0.00287 -0.00128
S29 0.00193 -0.00253 -0.00141
S30 0.00128 -0.00001 -0.00038
S31 -0.00216 -0.00084 0.00150
S32 -0.00071 0.00143 0.00101
S33 -0.00023 0.00028 0.00119
S34 0.00141 -0.00011 0.00132
S35 0.00513 -0.00628 -0.00978
S36 -0.00238 0.00212 0.00041
Mn1 -0.00029 0.00087 -0.00453
Mn2 0.00553 -0.02887 0.02419
Mn3 0.00144 -0.00145 -0.00325
Mn4 -0.00145 -0.00012 -0.00031
Mn5 0.01017 -0.02317 0.02914
Mn6 0.00195 -0.00808 0.00289
Mn7 -0.00150 -0.00005 0.00025
Mn8 -0.00282 -0.00025 0.00376

S2 moved by -0.00460 -0.00297 -0.01396
O1 0.00038 -0.00233 0.00152
O2 -0.00043 -0.00080 0.00262
O3 -0.00092 -0.00154 -0.00103
O4 0.00303 0.00356 -0.00482
Si1 0.03241 -0.06719 -0.07709
Si2 0.00352 0.00188 0.00444
Si3 -0.00745 0.00790 0.00286
Si4 -0.00270 0.00029 0.00466
Si5 -0.00303 0.00064 -0.00804
Si6 0.00092 -0.00155 -0.00043
Si7 -0.00094 -0.00027 0.00411
Si8 0.00270 0.00010 -0.00320
Si9 -0.00107 0.00139 0.00005
Si10 -0.00042 -0.00001 0.00012
Si11 0.00015 -0.00176 0.00279
Si12 -0.00585 -0.00317 0.00093
S1 0.00430 -0.00068 -0.00008
S2 -0.02752 0.03294 0.15512
S3 -0.00126 -0.00227 0.00294
S4 0.00115 0.00053 0.00027
S5 0.00047 0.00072 -0.00385
S6 0.00012 -0.00104 -0.00034
S7 0.00128 -0.00246 -0.00961
S8 0.00081 0.00076 -0.00216
S9 -0.00298 0.00181 -0.00430
S10 0.00910 -0.01819 -0.01219
S11 0.00281 -0.00251 -0.00508
S12 -0.00268 -0.00220 0.00027
S13 -0.00451 0.00335 -0.00322
S14 -0.00127 0.00011 0.00065
S15 0.00270 -0.00150 -0.00024
S16 0.01543 -0.00351 -0.00519
S17 0.00270 -0.00078 -0.00289
S18 -0.00340 0.00132 0.00088
S19 0.00284 -0.00028 0.00072
S20 -0.00017 0.00981 -0.00610
S21 -0.00067 -0.00032 -0.00025
S22 -0.00148 0.00087 0.00075
S23 0.00023 0.00116 0.00276
S24 0.00053 -0.00018 0.00175
S25 0.00004 0.00017 -0.00007
S26 -0.00027 0.00150 0.00045
S27 -0.00435 0.00161 -0.00016
S28 0.00254 -0.00343 -0.00186
S29 0.00187 -0.00283 -0.00020
S30 0.00107 -0.00076 -0.00093
S31 0.00036 0.00107 -0.00120
S32 0.00030 0.00222 0.00136
S33 -0.00048 0.00065 0.00002
S34 0.00134 0.00015 0.00052
S35 -0.00164 0.00656 0.00300
S36 -0.00234 0.00213 -0.00020
Mn1 -0.00116 -0.00079 -0.00188
Mn2 -0.00279 0.02261 -0.01986
Mn3 -0.00113 0.00181 0.00198
Mn4 -0.00181 0.00073 0.00091
Mn5 -0.01096 0.02124 -0.02905
Mn6 0.00194 -0.00979 0.00708
Mn7 -0.00125 0.00026 -0.00003
Mn8 -0.00014 0.00031 0.00006

S3 moved by 0.01500 0.00006 0.00001
O1 0.00008 0.00276 -0.00341
O2 -0.00152 -0.00170 0.00212
O3 0.00075 0.00182 -0.00708
O4 0.00202 0.00301 -0.00410
Si1 -0.00029 -0.00114 0.00359
Si2 0.01723 0.00621 0.02601
Si3 0.00259 0.00046 0.00434
Si4 0.00199 -0.00168 0.00061
Si5 0.00203 0.00160 -0.00169
Si6 -0.00123 -0.00053 -0.00026
Si7 -0.00232 -0.00084 0.00086
Si8 0.00039 -0.00155 0.00097
Si9 -0.00525 -0.00305 0.00223
Si10 -0.00088 -0.00023 0.00251
Si11 0.00027 -0.00122 0.00140
Si12 -0.00227 -0.00434 0.00043
S1 0.00436 -0.00083 -0.00090
S2 -0.00065 0.00217 -0.00317
S3 -0.20340 -0.00342 -0.00520
S4 -0.00047 0.00196 -0.00030
S5 0.02276 0.03604 -0.00939
S6 0.15709 -0.03349 0.00032
S7 0.00019 0.00055 0.00479
S8 -0.00197 0.00141 -0.00078
S9 -0.00343 -0.00204 -0.00506
S10 0.00209 -0.00271 -0.00218
S11 0.00271 -0.00107 -0.00223
S12 -0.00039 -0.00141 -0.00009
S13 -0.00072 0.00101 -0.00005
S14 -0.00073 -0.00075 0.00026
S15 0.00156 -0.00198 -0.00117
S16 0.00245 -0.00028 -0.00040
S17 0.00365 -0.00173 -0.00154
S18 -0.00495 0.00252 -0.00055
S19 0.00303 -0.00050 0.00039
S20 0.00052 0.00966 -0.00438
S21 0.00039 -0.00048 -0.00043
S22 -0.00011 0.00111 0.00097
S23 0.00033 0.00198 0.00246
S24 -0.00001 -0.00020 0.00061
S25 0.00066 0.00029 -0.00088
S26 -0.00118 0.00269 -0.00102
S27 -0.00374 0.00104 -0.00068
S28 0.00359 -0.00202 -0.00145
S29 0.00195 -0.00264 -0.00096
S30 0.00143 -0.00060 -0.00053
S31 -0.00124 0.00007 0.00013
S32 -0.00024 0.00189 0.00142
S33 -0.00055 0.00057 0.00074
S34 0.00154 -0.00005 0.00121
S35 0.00186 0.00010 -0.00377
S36 -0.00232 0.00196 0.00020
Mn1 -0.00112 -0.00059 -0.00267
Mn2 0.00108 -0.00357 0.00199
Mn3 0.00137 -0.00051 0.00080
Mn4 -0.00115 0.00243 -0.00085
Mn5 0.00080 -0.00090 -0.00015
Mn6 0.00222 -0.00773 0.00362
Mn7 -0.00141 0.00009 0.00016
Mn8 -0.00146 0.00038 0.00221

S3 moved by -0.01500 -0.00006 -0.00001
O1 0.00162 -0.00133 0.00521
O2 -0.00120 -0.00156 0.00198
O3 -0.00017 -0.00154 0.00621
O4 0.00188 0.00225 -0.00415
Si1 -0.00026 -0.00024 0.00337
Si2 -0.01554 -0.00616 -0.02401
Si3 -0.00449 0.00218 -0.00343
Si4 -0.00174 0.00522 0.00213
Si5 0.00171 0.00148 -0.00207
Si6 -0.00219 -0.00010 0.00034
Si7 -0.00036 0.00100 0.00552
Si8 0.00224 0.00118 -0.00198
Si9 0.00111 0.00266 -0.00182
Si10 -0.00002 0.00029 0.00196
Si11 0.00064 -0.00119 0.00138
Si12 -0.00411 -0.00220 0.00128
S1 0.00300 -0.00028 0.00138
S2 -0.00051 0.00190 -0.00295
S3 0.21272 -0.00347 0.01303
S4 -0.00013 0.00041 0.00026
S5 -0.02277 -0.03176 0.00812
S6 -0.16696 0.03563 -0.00074
S7 -0.00310 -0.00058 -0.00300
S8 0.00280 0.00017 -0.00042
S9 -0.00107 0.00503 0.00228
S10 0.00236 -0.00106 -0.00106
S11 0.00064 -0.00275 -0.00302
S12 -0.00023 -0.00154 0.00009
S13 -0.00100 -0.00001 -0.00062
S14 -0.00050 0.00034 0.00071
S15 0.00154 -0.00200 -0.00121
S16 0.00226 -0.00034 0.00023
S17 0.00198 -0.00019 -0.00282
S18 -0.00466 0.00250 -0.00021
S19 0.00294 -0.00108 0.00002
S20 -0.00034 0.00872 -0.00608
S21 -0.00016 -0.00028 -0.00009
S22 -0.00220 0.00094 0.00067
S23 0.00010 0.00134 0.00288
S24 0.00015 -0.00034 0.00144
S25 0.00015 -0.00005 -0.00055
S26 -0.00121 0.00243 -0.00099
S27 -0.00399 0.00025 -0.00035
S28 0.00179 -0.00430 -0.00168
S29 0.00185 -0.00272 -0.00065
S30 0.00092 -0.00016 -0.00079
S31 -0.00052 0.00016 0.00017
S32 -0.00018 0.00175 0.00097
S33 -0.00017 0.00035 0.00047
S34 0.00119 0.00009 0.00063
S35 0.00172 0.00007 -0.00303
S36 -0.00240 0.00227 0.00001
Mn1 -0.00031 0.00068 -0.00371
Mn2 0.00161 -0.00328 0.00228
Mn3 -0.00109 0.00084 -0.00199
Mn4 -0.00211 -0.00176 0.00142
Mn5 -0.00205 0.00047 -0.00101
Mn6 0.00168 -0.01018 0.00636
Mn7 -0.00134 0.00011 0.00002
Mn8 -0.00152 -0.00032 0.00162

S3 moved by 0.00214 0.01485 -0.00004
O1 -0.00016 -0.00052 0.00258
O2 -0.00088 -0.00107 0.00164
O3 -0.00008 -0.00046 0.00226
O4 0.00183 0.00214 -0.00409
Si1 -0.00299 -0.00279 0.00217
Si2 0.00289 -0.00343 -0.01053
Si3 -0.00291 0.00518 -0.02644
Si4 -0.00233 -0.00111 -0.00014
Si5 0.00173 0.00078 -0.00216
Si6 -0.00237 -0.00007 0.00072
Si7 -0.00275 0.00220 0.00054
Si8 0.00174 0.00161 -0.00199
Si9 -0.00136 0.00051 -0.00131
Si10 -0.00040 0.00048 0.00208
Si11 0.00097 -0.00044 0.00175
Si12 -0.00364 -0.00250 0.00072
S1 0.00430 -0.00004 0.00048
S2 -0.00048 0.00305 -0.00226
S3 -0.03011 -0.17500 0.04761
S4 0.00463 0.00180 0.00465
S5 0.02163 0.15167 -0.02502
S6 0.00163 0.01571 0.00349
S7 -0.00021 0.00071 0.00366
S8 0.00190 0.00322 -0.00123
S9 -0.00086 0.00461 0.00061
S10 0.00347 -0.00066 0.00332
S11 0.00107 -0.00098 -0.00227
S12 -0.00024 -0.00152 0.00002
S13 -0.00063 0.00018 -0.00095
S14 -0.00082 -0.00029 0.00025
S15 0.00158 -0.00191 -0.00105
S16 0.00279 0.00012 -0.00009
S17 0.00322 -0.00156 -0.00150
S18 -0.00445 0.00329 -0.00045
S19 0.00303 -0.00109 0.00001
S20 0.00088 0.00820 -0.00501
S21 0.00003 -0.00011 -0.00021
S22 -0.00091 0.00148 0.00094
S23 0.00023 0.00136 0.00308
S24 0.00024 -0.00045 0.00120
S25 0.00030 -0.00019 -0.00063
S26 -0.00115 0.00232 -0.00087
S27 -0.00389 0.00019 -0.00071
S28 0.00292 -0.00334 -0.00096
S29 0.00214 -0.00316 -0.00025
S30 0.00124 -0.00035 -0.00091
S31 -0.00052 0.00008 0.00041
S32 -0.00018 0.00180 0.00127
S33 -0.00082 0.00085 0.00113
S34 0.00100 -0.00045 0.00136
S35 0.00208 0.00028 -0.00238
S36 -0.00244 0.00179 0.00013
Mn1 -0.00120 0.00102 -0.00151
Mn2 0.00158 -0.00366 0.00245
Mn3 -0.00109 -0.00167 0.00181
Mn4 -0.00017 0.00120 -0.00091
Mn5 -0.00034 -0.00051 -0.00192
Mn6 0.00300 -0.00832 0.00570
Mn7 -0.00129 0.00029 -0.00067
Mn8 -0.00237 -0.00047 0.00040

S3 moved by -0.00214 -0.01485 0.00004
O1 0.00181 0.00185 -0.00073
O2 -0.00184 -0.00218 0.00246
O3 0.00060 0.00080 -0.00330
O4 0.00206 0.00312 -0.00416
Si1 0.00250 0.00144 0.00483
Si2 -0.00059 0.00355 0.01323
Si3 0.00112 -0.00290 0.02812
Si4 0.00254 0.00474 0.00304
Si5 0.00204 0.00229 -0.00159
Si6 -0.00105 -0.00057 -0.00067
Si7 -0.00001 -0.00200 0.00571
Si8 0.00089 -0.00199 0.00100
Si9 -0.00282 -0.00099 0.00176
Si10 -0.00050 -0.00043 0.00240
Si11 -0.00005 -0.00197 0.00101
Si12 -0.00274 -0.00406 0.00099
S1 0.00300 -0.00103 0.00005
S2 -0.00069 0.00101 -0.00387
S3 0.02778 0.18446 -0.04596
S4 -0.00528 0.00059 -0.00478
S5 -0.02240 -0.15930 0.02745
S6 0.00038 -0.01757 -0.00267
S7 -0.00252 -0.00072 -0.00175
S8 -0.00111 -0.00171 0.00002
S9 -0.00376 -0.00178 -0.00357
S10 0.00097 -0.00312 -0.00668
S11 0.00225 -0.00285 -0.00299
S12 -0.00038 -0.00143 -0.00003
S13 -0.00109 0.00083 0.00027
S14 -0.00042 -0.00011 0.00072
S15 0.00152 -0.00206 -0.00132
S16 0.00189 -0.00074 -0.00009
S17 0.00244 -0.00036 -0.00282
S18 -0.00516 0.00173 -0.00029
S19 0.00294 -0.00049 0.00041
S20 -0.00067 0.01014 -0.00542
S21 0.00021 -0.00066 -0.00031
S22 -0.00138 0.00061 0.00068
S23 0.00019 0.00197 0.00226
S24 -0.00009 -0.00009 0.00084
S25 0.00052 0.00043 -0.00080
S26 -0.00123 0.00281 -0.00115
S27 -0.00383 0.00109 -0.00033
S28 0.00248 -0.00295 -0.00215
S29 0.00166 -0.00218 -0.00137
S30 0.00114 -0.00042 -0.00040
S31 -0.00128 0.00015 -0.00011
S32 -0.00024 0.00184 0.00112
S33 0.00008 0.00009 0.00008
S34 0.00173 0.00048 0.00050
S35 0.00149 -0.00012 -0.00445
S36 -0.00228 0.00246 0.00009
Mn1 -0.00026 -0.00091 -0.00482
Mn2 0.00111 -0.00319 0.00181
Mn3 0.00141 0.00204 -0.00307
Mn4 -0.00303 -0.00060 0.00148
Mn5 -0.00087 0.00007 0.00079
Mn6 0.00089 -0.00954 0.00425
Mn7 -0.00146 -0.00010 0.00086
Mn8 -0.00059 0.00055 0.00345

S3 moved by 0.00460 0.00297 0.01396
O1 -0.00002 -0.00340 0.00588
O2 -0.00141 -0.00159 0.00215
O3 0.00031 0.00087 -0.00459
O4 0.00198 0.00257 -0.00408
Si1 -0.00155 -0.00189 0.00237
Si2 0.01715 0.00272 0.00658
Si3 -0.00603 -0.01082 0.00220
Si4 -0.00168 -0.00035 0.00285
Si5 0.00219 0.00140 -0.00209
Si6 -0.00167 -0.00045 -0.00005
Si7 -0.00224 -0.00068 0.00146
Si8 0.00276 0.00150 -0.00098
Si9 -0.00261 -0.00194 0.00122
Si10 -0.00043 0.00002 0.00215
Si11 0.00067 -0.00145 0.00117
Si12 -0.00355 -0.00248 0.00091
S1 0.00320 -0.00005 0.00082
S2 -0.00068 0.00192 -0.00280
S3 -0.07341 0.00744 -0.05371
S4 -0.00023 0.00192 -0.00056
S5 0.01296 0.01621 0.01716
S6 0.04422 -0.00978 0.01739
S7 0.00215 0.00159 0.00596
S8 -0.00026 0.00046 -0.00131
S9 0.00109 0.00259 0.00110
S10 0.00240 -0.00387 0.00419
S11 0.00189 -0.00160 -0.00201
S12 -0.00039 -0.00148 -0.00006
S13 -0.00071 0.00046 -0.00039
S14 -0.00114 -0.00023 0.00035
S15 0.00161 -0.00191 -0.00111
S16 0.00229 -0.00025 -0.00014
S17 0.00333 -0.00123 -0.00101
S18 -0.00498 0.00251 -0.00034
S19 0.00294 -0.00074 0.00029
S20 0.00050 0.00977 -0.00493
S21 0.00004 -0.00036 -0.00045
S22 -0.00065 0.00164 0.00074
S23 0.00015 0.00186 0.00265
S24 -0.00002 -0.00042 0.00139
S25 0.00024 0.00003 -0.00072
S26 -0.00115 0.00252 -0.00103
S27 -0.00398 0.00029 -0.00065
S28 0.00299 -0.00245 -0.00126
S29 0.00190 -0.00261 -0.00085
S30 0.00154 -0.00065 -0.00037
S31 -0.00013 0.00021 0.00021
S32 -0.00015 0.00169 0.00119
S33 -0.00041 0.00098 0.00036
S34 0.00135 0.00001 0.00133
S35 0.00214 0.00026 -0.00291
S36 -0.00233 0.00228 0.00025
Mn1 -0.00081 -0.00018 -0.00242
Mn2 0.00131 -0.00323 0.00192
Mn3 0.00146 0.00017 -0.00017
Mn4 -0.00192 0.00017 -0.00042
Mn5 -0.00025 -0.00099 -0.00178
Mn6 0.00094 -0.00894 0.00485
Mn7 -0.00162 -0.00025 0.00004
Mn8 -0.00133 0.00021 0.00207

S3 moved by -0.00460 -0.00297 -0.01396
O1 0.00178 0.00495 -0.00427
O2 -0.00132 -0.00167 0.00196
O3 0.00016 -0.00058 0.00361
O4 0.00190 0.00270 -0.00417
Si1 0.00098 0.00048 0.00464
Si2 -0.01488 -0.00283 -0.00401
Si3 0.00429 0.01340 -0.00096
Si4 0.00188 0.00395 0.00012
Si5 0.00159 0.00167 -0.00167
Si6 -0.00176 -0.00018 0.00010
Si7 -0.00047 0.00082 0.00493
Si8 -0.00019 -0.00194 0.00002
Si9 -0.00158 0.00156 -0.00079
Si10 -0.00047 0.00004 0.00233
Si11 0.00023 -0.00096 0.00159
Si12 -0.00284 -0.00412 0.00079
S1 0.00412 -0.00099 -0.00031
S2 -0.00049 0.00215 -0.00334
S3 0.07111 -0.01117 0.05922
S4 -0.00041 0.00046 0.00053
S5 -0.01322 -0.01116 -0.01875
S6 -0.04252 0.00843 -0.01614
S7 -0.00489 -0.00154 -0.00404
S8 0.00101 0.00107 0.00008
S9 -0.00594 0.00013 -0.00425
S10 0.00201 0.00001 -0.00712
S11 0.00156 -0.00224 -0.00324
S12 -0.00023 -0.00147 0.00005
S13 -0.00101 0.00055 -0.00027
S14 -0.00009 -0.00017 0.00063
S15 0.00149 -0.00207 -0.00127
S16 0.00239 -0.00036 -0.00004
S17 0.00232 -0.00065 -0.00332
S18 -0.00463 0.00251 -0.00041
S19 0.00302 -0.00084 0.00012
S20 -0.00030 0.00861 -0.00552
S21 0.00020 -0.00041 -0.00007
S22 -0.00168 0.00039 0.00091
S23 0.00028 0.00146 0.00268
S24 0.00017 -0.00011 0.00063
S25 0.00058 0.00021 -0.00072
S26 -0.00124 0.00260 -0.00098
S27 -0.00374 0.00101 -0.00038
S28 0.00240 -0.00385 -0.00188
S29 0.00191 -0.00274 -0.00076
S30 0.00080 -0.00012 -0.00094
S31 -0.00171 0.00003 0.00008
S32 -0.00027 0.00196 0.00121
S33 -0.00030 -0.00004 0.00084
S34 0.00139 0.00003 0.00052
S35 0.00145 -0.00010 -0.00392
S36 -0.00240 0.00197 -0.00004
Mn1 -0.00063 0.00026 -0.00398
Mn2 0.00138 -0.00362 0.00235
Mn3 -0.00114 0.00019 -0.00110
Mn4 -0.00134 0.00043 0.00103
Mn5 -0.00094 0.00053 0.00066
Mn6 0.00296 -0.00891 0.00511
Mn7 -0.00112 0.00045 0.00015
Mn8 -0.00165 -0.00014 0.00178

S4 moved by 0.01500 0.00006 0.00001
O1 0.03349 0.02067 -0.01066
O2 -0.00153 0.00109 0.00088
O3 -0.00006 -0.00035 0.00052
O4 0.00163 0.00228 -0.00360
Si1 0.00893 0.00362 0.00962
Si2 -0.00067 -0.00091 -0.00229
Si3 0.15757 -0.03051 0.00546
Si4 0.00179 -0.00021 0.00433
Si5 0.00841 -0.00596 -0.00375
Si6 -0.00424 -0.00065 0.00225
Si7 -0.00107 0.00035 0.00285
Si8 -0.00507 -0.01067 0.00807
Si9 -0.00114 0.00022 0.00001
Si10 -0.00311 0.00184 0.00472
Si11 0.00071 -0.00137 0.00052
Si12 -0.00317 -0.00295 0.00013
S1 0.00342 -0.00053 0.00000
S2 -0.00148 0.00137 -0.00419
S3 -0.00155 0.00373 0.00206
S4 -0.26387 -0.01167 -0.01484
S5 0.01184 -0.00284 0.00864
S6 0.00332 -0.00204 0.00287
S7 0.00003 0.00102 0.00020
S8 0.00588 0.00069 -0.00967
S9 -0.00117 0.00171 -0.00043
S10 0.00944 -0.01045 -0.00664
S11 0.00107 -0.00068 -0.00418
S12 -0.00100 -0.00115 0.00084
S13 0.00029 0.00018 -0.00054
S14 -0.00079 -0.00006 0.00001
S15 0.00175 -0.00117 -0.00015
S16 -0.00157 0.00046 0.00054
S17 0.00274 -0.00109 -0.00190
S18 0.00195 0.01578 0.00493
S19 0.00467 -0.00253 -0.00033
S20 0.00029 0.00923 -0.00493
S21 0.00111 -0.00038 -0.00019
S22 -0.00178 0.00091 0.00091
S23 0.00005 0.00156 0.00237
S24 -0.00029 0.00027 -0.00041
S25 0.00352 0.00125 -0.00239
S26 -0.00019 0.00159 -0.00152
S27 -0.00306 0.00215 -0.00081
S28 0.00248 -0.00325 -0.00153
S29 0.00383 -0.00562 0.00238
S30 0.00150 -0.00049 -0.00040
S31 -0.00052 -0.00002 -0.00001
S32 -0.00015 0.00178 0.00117
S33 -0.00001 0.00054 0.00084
S34 0.00111 0.00007 0.00131
S35 -0.00153 0.00077 -0.00490
S36 -0.00238 0.00238 0.00056
Mn1 -0.00121 -0.00025 -0.00340
Mn2 0.00059 -0.00320 0.00253
Mn3 0.02069 0.02592 -0.00825
Mn4 -0.00089 -0.00041 0.00037
Mn5 -0.00124 -0.00080 -0.00067
Mn6 -0.00080 -0.00827 0.00506
Mn7 -0.00123 0.00119 -0.00142
Mn8 0.01269 0.00584 0.01707

S4 moved by -0.01500 -0.00006 -0.00001
O1 -0.03271 -0.01963 0.01252
O2 -0.00121 -0.00435 0.00322
O3 0.00057 0.00064 -0.00149
O4 0.00226 0.00298 -0.00465
Si1 -0.00957 -0.00498 -0.00267
Si2 0.00294 0.00090 0.00473
Si3 -0.17311 0.03582 -0.00496
Si4 -0.00160 0.00378 -0.00144
Si5 -0.00459 0.00904 0.00001
Si6 0.00083 0.00001 -0.00220
Si7 -0.00163 -0.00021 0.00353
Si8 0.00767 0.01032 -0.00911
Si9 -0.00303 -0.00064 0.00043
Si10 0.00224 -0.00178 -0.00027
Si11 0.00020 -0.00105 0.00223
Si12 -0.00322 -0.00360 0.00158
S1 0.00390 -0.00053 0.00051
S2 0.00033 0.00269 -0.00193
S3 -0.00118 -0.00635 0.00388
S4 0.27758 0.01011 0.01540
S5 -0.01259 0.00703 -0.01039
S6 -0.00131 0.00012 -0.00201
S7 -0.00274 -0.00098 0.00174
S8 -0.00510 0.00086 0.00838
S9 -0.00341 0.00121 -0.00246
S10 -0.00517 0.00686 0.00350
S11 0.00231 -0.00321 -0.00105
S12 0.00038 -0.00180 -0.00085
S13 -0.00203 0.00083 -0.00012
S14 -0.00043 -0.00033 0.00096
S15 0.00135 -0.00281 -0.00222
S16 0.00626 -0.00115 -0.00075
S17 0.00290 -0.00080 -0.00247
S18 -0.01147 -0.01064 -0.00562
S19 0.00128 0.00095 0.00075
S20 -0.00010 0.00915 -0.00552
S21 -0.00088 -0.00039 -0.00033
S22 -0.00053 0.00114 0.00072
S23 0.00037 0.00176 0.00296
S24 0.00044 -0.00081 0.00245
S25 -0.00272 -0.00102 0.00097
S26 -0.00220 0.00353 -0.00049
S27 -0.00467 -0.00088 -0.00022
S28 0.00290 -0.00305 -0.00161
S29 -0.00004 0.00028 -0.00398
S30 0.00085 -0.00028 -0.00091
S31 -0.00127 0.00026 0.00029
S32 -0.00026 0.00186 0.00122
S33 -0.00070 0.00039 0.00037
S34 0.00164 -0.00003 0.00054
S35 0.00518 -0.00068 -0.00202
S36 -0.00234 0.00187 -0.00035
Mn1 -0.00023 0.00034 -0.00298
Mn2 0.00210 -0.00364 0.00173
Mn3 -0.01993 -0.02440 0.00647
Mn4 -0.00238 0.00103 0.00023
Mn5 0.00001 0.00037 -0.00045
Mn6 0.00471 -0.00961 0.00493
Mn7 -0.00152 -0.00099 0.00162
Mn8 -0.01536 -0.00553 -0.01236

S4 moved by 0.00214 0.01485 -0.00004
O1 0.02859 0.01121 -0.00682
O2 0.00042 0.00124 0.00115
O3 0.00050 0.00073 -0.00064
O4 0.00146 0.00179 -0.00352
Si1 0.00152 -0.00034 -0.00007
Si2 0.00053 -0.00075 0.00044
Si3 -0.02078 0.02316 -0.00172
Si4 -0.00041 0.00285 0.00255
Si5 -0.00073 -0.00125 -0.00348
Si6 -0.00250 -0.00299 -0.00044
Si7 -0.00125 -0.00003 0.00338
Si8 -0.00186 -0.00693 0.00464
Si9 -0.00183 -0.00054 0.00080
Si10 -0.00026 -0.00022 0.00363
Si11 0.00067 -0.00059 0.00038
Si12 -0.00303 -0.00262 0.00011
S1 0.00369 -0.00069 0.00023
S2 -0.00092 0.00226 -0.00253
S3 -0.00063 -0.00006 0.00326
S4 -0.05086 -0.09383 0.00608
S5 0.00066 -0.00232 0.00058
S6 0.00178 -0.00154 0.00128
S7 -0.00080 -0.00002 0.00087
S8 0.00176 -0.00030 -0.00182
S9 -0.00211 0.00162 -0.00111
S10 -0.00332 -0.00285 -0.00037
S11 0.00206 -0.00054 -0.00452
S12 -0.00040 -0.00145 0.00039
S13 -0.00107 0.00116 -0.00027
S14 -0.00075 0.00008 0.00049
S15 0.00197 -0.00174 -0.00083
S16 0.00263 0.00591 0.00361
S17 0.00274 -0.00080 -0.00215
S18 -0.00003 0.00563 0.00182
S19 0.00217 0.00253 0.00030
S20 0.00020 0.00908 -0.00505
S21 0.00053 -0.00009 0.00005
S22 -0.00141 0.00119 0.00056
S23 0.00022 0.00148 0.00198
S24 -0.00003 0.00017 0.00007
S25 0.00185 0.00108 -0.00155
S26 -0.00136 0.00293 -0.00142
S27 -0.00369 0.00196 -0.00057
S28 0.00258 -0.00315 -0.00171
S29 0.00110 -0.00231 -0.00250
S30 0.00140 -0.00060 -0.00035
S31 -0.00090 -0.00006 0.00035
S32 -0.00017 0.00176 0.00139
S33 -0.00021 0.00082 0.00121
S34 0.00150 0.00007 0.00108
S35 0.00127 -0.00006 -0.00029
S36 -0.00242 0.00243 0.00025
Mn1 -0.00092 -0.00051 -0.00364
Mn2 0.00164 -0.00463 0.00238
Mn3 0.03189 0.05229 -0.02286
Mn4 -0.00110 -0.00083 0.00073
Mn5 -0.00059 -0.00045 -0.00122
Mn6 0.00140 -0.00852 0.00484
Mn7 -0.00153 -0.00019 0.00051
Mn8 0.00911 0.00839 0.02006

S4 moved by -0.00214 -0.01485 0.00004
O1 -0.02710 -0.00968 0.00849
O2 -0.00314 -0.00450 0.00295
O3 0.00000 -0.00045 -0.00032
O4 0.00243 0.00348 -0.00473
Si1 -0.00198 -0.00097 0.00708
Si2 0.00172 0.00073 0.00196
Si3 0.02014 -0.02097 0.00288
Si4 0.00060 0.00071 0.00039
Si5 0.00446 0.00434 -0.00028
Si6 -0.00091 0.00235 0.00051
Si7 -0.00145 0.00017 0.00299
Si8 0.00441 0.00647 -0.00557
Si9 -0.00233 0.00013 -0.00036
Si10 -0.00063 0.00028 0.00085
Si11 0.00023 -0.00184 0.00238
Si12 -0.00336 -0.00393 0.00161
S1 0.00363 -0.00038 0.00026
S2 -0.00024 0.00179 -0.00360
S3 -0.00211 -0.00246 0.00268
S4 0.04708 0.09477 -0.00468
S5 -0.00108 0.00640 -0.00199
S6 0.00026 -0.00040 -0.00040
S7 -0.00189 0.00006 0.00107
S8 -0.00101 0.00185 0.00058
S9 -0.00245 0.00131 -0.00175
S10 0.00774 -0.00099 -0.00289
S11 0.00133 -0.00330 -0.00075
S12 -0.00023 -0.00150 -0.00040
S13 -0.00064 -0.00016 -0.00040
S14 -0.00048 -0.00047 0.00049
S15 0.00113 -0.00224 -0.00155
S16 0.00204 -0.00636 -0.00372
S17 0.00290 -0.00110 -0.00221
S18 -0.00953 -0.00059 -0.00258
S19 0.00383 -0.00418 0.00014
S20 -0.00001 0.00930 -0.00540
S21 -0.00030 -0.00069 -0.00057
S22 -0.00091 0.00087 0.00107
S23 0.00021 0.00184 0.00335
S24 0.00018 -0.00070 0.00195
S25 -0.00103 -0.00084 0.00012
S26 -0.00103 0.00219 -0.00059
S27 -0.00403 -0.00066 -0.00046
S28 0.00281 -0.00315 -0.00143
S29 0.00270 -0.00304 0.00089
S30 0.00095 -0.00017 -0.00096
S31 -0.00088 0.00030 -0.00006
S32 -0.00025 0.00188 0.00100
S33 -0.00050 0.00010 -0.00003
S34 0.00124 -0.00002 0.00077
S35 0.00229 0.00019 -0.00656
S36 -0.00230 0.00181 -0.00005
Mn1 -0.00052 0.00059 -0.00275
Mn2 0.00105 -0.00221 0.00188
Mn3 -0.02951 -0.04983 0.02018
Mn4 -0.00215 0.00145 -0.00013
Mn5 -0.00064 0.00001 0.00010
Mn6 0.00248 -0.00935 0.00515
Mn7 -0.00122 0.00039 -0.00032
Mn8 -0.01201 -0.00864 -0.01627

S4 moved by 0.00460 0.00297 0.01396
O1 0.00916 0.00595 -0.00841
O2 -0.00092 0.00034 0.00097
O3 -0.00051 -0.00093 0.00112
O4 0.00161 0.00241 -0.00332
Si1 0.00447 -0.00302 0.00654
Si2 0.00083 -0.00077 -0.00266
Si3 0.04285 -0.00485 0.02364
Si4 -0.00005 0.00166 0.00035
Si5 0.00382 -0.00276 -0.00314
Si6 -0.00270 -0.00063 0.00216
Si7 -0.00115 0.00008 0.00237
Si8 -0.00106 -0.00382 0.00244
Si9 -0.00152 0.00050 -0.00116
Si10 -0.00182 0.00186 0.00456
Si11 0.00052 -0.00123 0.00026
Si12 -0.00282 -0.00397 -0.00103
S1 0.00378 0.00017 0.00083
S2 -0.00144 0.00282 -0.00359
S3 -0.00156 0.00482 0.00137
S4 -0.10019 -0.01419 -0.09218
S5 0.01686 -0.00427 0.00987
S6 0.00359 -0.00248 0.00333
S7 -0.00088 0.00047 0.00191
S8 -0.00270 0.00101 0.00154
S9 -0.00168 0.00201 0.00071
S10 -0.00018 -0.00265 -0.00565
S11 0.00109 -0.00322 -0.00163
S12 -0.00062 -0.00112 0.00039
S13 -0.00066 0.00058 -0.00091
S14 -0.00095 -0.00013 -0.00016
S15 0.00185 -0.00159 -0.00062
S16 0.00143 0.00221 -0.00017
S17 0.00287 -0.00116 -0.00202
S18 0.00028 0.00957 0.00101
S19 0.00345 -0.00178 -0.00053
S20 0.00012 0.00972 -0.00511
S21 0.00059 -0.00004 -0.00033
S22 -0.00126 0.00079 0.00138
S23 0.00012 0.00138 0.00312
S24 -0.00010 -0.00015 0.00034
S25 0.00164 0.00032 -0.00151
S26 -0.00067 0.00171 -0.00131
S27 -0.00351 0.00120 -0.00083
S28 0.00262 -0.00312 -0.00126
S29 0.00377 -0.00518 0.00152
S30 0.00154 -0.00045 -0.00027
S31 -0.00094 0.00027 0.00112
S32 -0.00007 0.00175 0.00171
S33 -0.00009 0.00077 0.00126
S34 0.00130 0.00011 0.00149
S35 -0.00236 0.00629 0.00524
S36 -0.00234 0.00230 0.00079
Mn1 -0.00100 -0.00008 -0.00228
Mn2 0.00117 -0.00379 0.00265
Mn3 0.00268 -0.00242 0.00382
Mn4 -0.00185 0.00089 -0.00033
Mn5 0.00022 -0.00222 -0.00406
Mn6 0.00064 -0.01020 0.00355
Mn7 -0.00126 0.00107 -0.00196
Mn8 0.02400 0.01721 0.05305

S4 moved by -0.00460 -0.00297 -0.01396
O1 -0.00731 -0.00436 0.01004
O2 -0.00183 -0.00361 0.00313
O3 0.00101 0.00121 -0.00208
O4 0.00228 0.00286 -0.00493
Si1 -0.00491 0.00168 0.00054
Si2 0.00143 0.00076 0.00507
Si3 -0.04503 0.00758 -0.02172
Si4 0.00021 0.00193 0.00257
Si5 0.00000 0.00581 -0.00062
Si6 -0.00073 0.00001 -0.00208
Si7 -0.00154 0.00006 0.00400
Si8 0.00360 0.00334 -0.00336
Si9 -0.00264 -0.00091 0.00160
Si10 0.00090 -0.00178 -0.00007
Si11 0.00038 -0.00119 0.00249
Si12 -0.00357 -0.00259 0.00275
S1 0.00354 -0.00123 -0.00031
S2 0.00028 0.00123 -0.00255
S3 -0.00119 -0.00741 0.00457
S4 0.09809 0.01572 0.08791
S5 -0.01764 0.00846 -0.01154
S6 -0.00157 0.00055 -0.00246
S7 -0.00182 -0.00044 0.00005
S8 0.00348 0.00052 -0.00274
S9 -0.00289 0.00092 -0.00358
S10 0.00470 -0.00121 0.00234
S11 0.00229 -0.00064 -0.00364
S12 -0.00001 -0.00183 -0.00039
S13 -0.00105 0.00042 0.00024
S14 -0.00027 -0.00027 0.00113
S15 0.00125 -0.00238 -0.00175
S16 0.00323 -0.00284 -0.00003
S17 0.00276 -0.00073 -0.00234
S18 -0.00983 -0.00448 -0.00174
S19 0.00252 0.00020 0.00092
S20 0.00007 0.00866 -0.00534
S21 -0.00035 -0.00073 -0.00019
S22 -0.00106 0.00126 0.00025
S23 0.00030 0.00195 0.00221
S24 0.00024 -0.00038 0.00168
S25 -0.00079 -0.00007 0.00007
S26 -0.00171 0.00340 -0.00070
S27 -0.00420 0.00010 -0.00020
S28 0.00277 -0.00318 -0.00188
S29 0.00005 -0.00018 -0.00310
S30 0.00082 -0.00033 -0.00103
S31 -0.00085 -0.00004 -0.00083
S32 -0.00034 0.00189 0.00067
S33 -0.00062 0.00014 -0.00008
S34 0.00144 -0.00006 0.00035
S35 0.00588 -0.00605 -0.01194
S36 -0.00238 0.00195 -0.00058
Mn1 -0.00044 0.00017 -0.00410
Mn2 0.00151 -0.00305 0.00161
Mn3 -0.00256 0.00234 -0.00479
Mn4 -0.00141 -0.00026 0.00092
Mn5 -0.00143 0.00177 0.00291
Mn6 0.00326 -0.00768 0.00643
Mn7 -0.00149 -0.00086 0.00214
Mn8 -0.02482 -0.01611 -0.04587

S5 moved by 0.01500 0.00006 0.00001
O1 -0.00139 0.00403 -0.00232
O2 -0.00133 -0.00135 0.00178
O3 -0.00033 -0.00015 0.00072
O4 0.00172 0.00253 -0.00373
Si1 0.00164 -0.00133 0.00350
Si2 0.00027 -0.00219 -0.00044
Si3 0.02656 0.00646 0.04418
Si4 -0.00026 0.00239 0.00174
Si5 0.00224 0.00083 -0.00214
Si6 -0.00189 -0.00008 0.00100
Si7 -0.00089 0.00015 0.00387
Si8 0.00061 -0.00073 -0.00019
Si9 -0.00145 0.00030 -0.00035
Si10 -0.00097 0.00060 0.00251
Si11 0.00035 -0.00159 0.00070
Si12 -0.00311 -0.00267 0.00048
S1 0.00495 -0.00044 -0.00132
S2 -0.00084 0.00164 -0.00365
S3 0.02121 0.01785 0.00550
S4 0.01194 0.00028 0.01473
S5 -0.05235 -0.00069 -0.05845
S6 -0.00103 -0.01697 0.00492
S7 -0.00115 0.00005 0.00030
S8 0.00126 -0.00012 -0.00062
S9 -0.00174 0.00124 0.00127
S10 -0.00269 -0.00322 -0.00360
S11 0.00146 -0.00204 -0.00304
S12 -0.00036 -0.00147 0.00012
S13 -0.00088 0.00041 -0.00052
S14 -0.00077 0.00003 0.00024
S15 0.00163 -0.00194 -0.00112
S16 0.00197 -0.00008 0.00009
S17 0.00270 -0.00025 -0.00254
S18 -0.00453 0.00350 -0.00017
S19 0.00310 -0.00107 -0.00010
S20 -0.00009 0.00955 -0.00542
S21 0.00019 -0.00033 -0.00032
S22 -0.00134 0.00099 0.00085
S23 0.00017 0.00159 0.00279
S24 0.00004 -0.00028 0.00097
S25 0.00064 -0.00002 -0.00071
S26 -0.00100 0.00232 -0.00106
S27 -0.00374 0.00075 -0.00050
S28 0.00246 -0.00336 -0.00154
S29 0.00237 -0.00339 0.00001
S30 0.00110 -0.00069 -0.00043
S31 -0.00074 0.00012 0.00032
S32 -0.00020 0.00176 0.00121
S33 0.00046 0.00015 0.00058
S34 0.00143 0.00019 0.00091
S35 0.00094 0.00074 -0.00315
S36 -0.00231 0.00233 0.00034
Mn1 -0.00065 0.00012 -0.00328
Mn2 0.00127 -0.00330 0.00213
Mn3 -0.00170 -0.00147 0.00040
Mn4 -0.00194 -0.00006 0.00042
Mn5 -0.00067 -0.00056 -0.00093
Mn6 0.00144 -0.00960 0.00432
Mn7 -0.00138 0.00033 -0.00041
Mn8 -0.00244 -0.00180 -0.00085

S5 moved by -0.01500 -0.00006 -0.00001
O1 0.00307 -0.00251 0.00404
O2 -0.00140 -0.00191 0.00233
O3 0.00084 0.00044 -0.00169
O4 0.00217 0.00273 -0.00452
Si1 -0.00209 -0.00003 0.00352
Si2 0.00198 0.00220 0.00285
Si3 -0.02898 -0.00408 -0.04285
Si4 0.00044 0.00119 0.00118
Si5 0.00153 0.00225 -0.00162
Si6 -0.00153 -0.00055 -0.00094
Si7 -0.00180 -0.00001 0.00248
Si8 0.00199 0.00033 -0.00078
Si9 -0.00272 -0.00073 0.00079
Si10 0.00007 -0.00054 0.00197
Si11 0.00055 -0.00083 0.00207
Si12 -0.00328 -0.00388 0.00124
S1 0.00237 -0.00063 0.00179
S2 -0.00034 0.00241 -0.00250
S3 -0.02444 -0.02132 0.00062
S4 -0.01245 0.00200 -0.01461
S5 0.05301 0.00594 0.05698
S6 0.00308 0.01517 -0.00425
S7 -0.00158 -0.00002 0.00164
S8 -0.00051 0.00166 -0.00061
S9 -0.00286 0.00171 -0.00419
S10 0.00707 -0.00065 0.00023
S11 0.00191 -0.00180 -0.00223
S12 -0.00027 -0.00148 -0.00012
S13 -0.00085 0.00059 -0.00015
S14 -0.00045 -0.00043 0.00073
S15 0.00147 -0.00204 -0.00126
S16 0.00271 -0.00054 -0.00027
S17 0.00293 -0.00165 -0.00182
S18 -0.00509 0.00151 -0.00058
S19 0.00287 -0.00051 0.00052
S20 0.00028 0.00884 -0.00502
S21 0.00004 -0.00044 -0.00020
S22 -0.00097 0.00107 0.00077
S23 0.00025 0.00173 0.00254
S24 0.00010 -0.00026 0.00107
S25 0.00018 0.00026 -0.00072
S26 -0.00139 0.00280 -0.00095
S27 -0.00399 0.00054 -0.00053
S28 0.00292 -0.00293 -0.00160
S29 0.00144 -0.00196 -0.00162
S30 0.00126 -0.00006 -0.00088
S31 -0.00106 0.00011 -0.00003
S32 -0.00021 0.00188 0.00118
S33 -0.00118 0.00074 0.00062
S34 0.00131 -0.00015 0.00094
S35 0.00263 -0.00058 -0.00368
S36 -0.00241 0.00192 -0.00013
Mn1 -0.00079 -0.00004 -0.00311
Mn2 0.00141 -0.00354 0.00213
Mn3 0.00202 0.00184 -0.00167
Mn4 -0.00132 0.00068 0.00018
Mn5 -0.00054 0.00012 -0.00019
Mn6 0.00244 -0.00828 0.00564
Mn7 -0.00137 -0.00013 0.00061
Mn8 -0.00052 0.00186 0.00471

S5 moved by 0.00214 0.01485 -0.00004
O1 0.00357 0.01295 -0.02165
O2 -0.00135 -0.00171 0.00218
O3 0.00111 0.00070 -0.00245
O4 0.00201 0.00281 -0.00400
Si1 -0.00340 -0.00062 0.00315
Si2 -0.00003 0.00247 0.00962
Si3 0.00775 0.02531 0.03468
Si4 0.00130 0.00328 0.00190
Si5 0.00142 0.00203 -0.00182
Si6 -0.00141 -0.00067 -0.00035
Si7 -0.00042 -0.00101 0.00366
Si8 -0.00219 -0.00508 0.00222
Si9 -0.00284 -0.00078 0.00126
Si10 -0.00109 -0.00040 0.00288
Si11 0.00035 -0.00174 0.00125
Si12 -0.00323 -0.00365 0.00060
S1 0.00347 -0.00049 0.00010
S2 -0.00004 0.00301 -0.00216
S3 0.03504 0.15806 -0.02696
S4 -0.00353 -0.00261 -0.00242
S5 -0.00980 -0.20898 0.01491
S6 -0.03121 0.01457 -0.00781
S7 -0.00180 -0.00047 0.00074
S8 -0.00038 -0.00051 -0.00022
S9 -0.00154 -0.00009 -0.00167
S10 0.00507 0.00177 0.00528
S11 0.00230 -0.00257 -0.00265
S12 -0.00021 -0.00147 -0.00009
S13 -0.00079 0.00074 -0.00015
S14 -0.00117 -0.00013 0.00052
S15 0.00152 -0.00206 -0.00125
S16 0.00270 -0.00037 -0.00017
S17 0.00239 0.00063 -0.00287
S18 -0.00511 0.00173 -0.00046
S19 0.00318 -0.00050 0.00036
S20 -0.00021 0.01084 -0.00486
S21 0.00058 -0.00065 -0.00023
S22 -0.00115 0.00095 0.00066
S23 0.00018 0.00188 0.00234
S24 0.00006 0.00015 -0.00032
S25 0.00095 0.00048 -0.00091
S26 -0.00119 0.00285 -0.00124
S27 -0.00358 0.00172 -0.00044
S28 0.00283 -0.00272 -0.00182
S29 0.00193 -0.00257 -0.00108
S30 0.00131 0.00007 -0.00017
S31 -0.00103 0.00014 0.00022
S32 -0.00020 0.00186 0.00133
S33 -0.00044 0.00110 -0.00071
S34 0.00154 0.00018 0.00074
S35 0.00222 -0.00041 -0.00366
S36 -0.00234 0.00224 0.00009
Mn1 -0.00072 -0.00085 -0.00394
Mn2 0.00118 -0.00407 0.00239
Mn3 0.00048 0.00119 -0.00171
Mn4 -0.00202 0.00005 0.00065
Mn5 -0.00055 0.00029 -0.00054
Mn6 0.00117 -0.00907 0.00361
Mn7 -0.00140 0.00004 0.00047
Mn8 -0.00127 0.00016 0.00297

S5 moved by -0.00214 -0.01485 0.00004
O1 -0.00187 -0.01154 0.02358
O2 -0.00139 -0.00157 0.00193
O3 -0.00060 -0.00041 0.00150
O4 0.00189 0.00245 -0.00426
Si1 0.00287 -0.00073 0.00386
Si2 0.00228 -0.00250 -0.00721
Si3 -0.00978 -0.02285 -0.03380
Si4 -0.00113 0.00032 0.00101
Si5 0.00235 0.00106 -0.00193
Si6 -0.00201 0.00003 0.00039
Si7 -0.00228 0.00115 0.00273
Si8 0.00475 0.00463 -0.00316
Si9 -0.00133 0.00038 -0.00082
Si10 0.00019 0.00044 0.00159
Si11 0.00054 -0.00066 0.00151
Si12 -0.00317 -0.00293 0.00112
S1 0.00385 -0.00056 0.00042
S2 -0.00111 0.00106 -0.00396
S3 -0.03739 -0.14882 0.02924
S4 0.00276 0.00497 0.00220
S5 0.00986 0.20099 -0.01260
S6 0.03277 -0.01603 0.00860
S7 -0.00089 0.00050 0.00122
S8 0.00116 0.00205 -0.00100
S9 -0.00303 0.00304 -0.00120
S10 -0.00065 -0.00548 -0.00840
S11 0.00106 -0.00129 -0.00261
S12 -0.00041 -0.00148 0.00008
S13 -0.00093 0.00027 -0.00051
S14 -0.00004 -0.00027 0.00047
S15 0.00157 -0.00192 -0.00113
S16 0.00198 -0.00025 -0.00001
S17 0.00325 -0.00250 -0.00149
S18 -0.00451 0.00327 -0.00029
S19 0.00279 -0.00107 0.00006
S20 0.00039 0.00751 -0.00560
S21 -0.00035 -0.00012 -0.00029
S22 -0.00117 0.00110 0.00097
S23 0.00025 0.00144 0.00299
S24 0.00008 -0.00068 0.00236
S25 -0.00013 -0.00024 -0.00053
S26 -0.00120 0.00228 -0.00077
S27 -0.00414 -0.00042 -0.00059
S28 0.00255 -0.00358 -0.00133
S29 0.00187 -0.00277 -0.00054
S30 0.00105 -0.00087 -0.00115
S31 -0.00076 0.00010 0.00006
S32 -0.00022 0.00179 0.00106
S33 -0.00028 -0.00017 0.00195
S34 0.00120 -0.00013 0.00110
S35 0.00136 0.00056 -0.00317
S36 -0.00238 0.00201 0.00011
Mn1 -0.00072 0.00094 -0.00246
Mn2 0.00151 -0.00278 0.00187
Mn3 -0.00015 -0.00081 0.00044
Mn4 -0.00124 0.00057 -0.00005
Mn5 -0.00066 -0.00073 -0.00059
Mn6 0.00277 -0.00881 0.00640
Mn7 -0.00135 0.00016 -0.00027
Mn8 -0.00169 -0.00008 0.00091

S5 moved by 0.00460 0.00297 0.01396
O1 0.00066 -0.00573 0.00402
O2 -0.00075 -0.00089 0.00155
O3 -0.00099 -0.00115 0.00278
O4 0.00190 0.00294 -0.00376
Si1 -0.00769 -0.00337 0.00063
Si2 -0.00066 -0.00697 -0.00526
Si3 0.04475 0.02779 0.15657
Si4 0.00035 0.00213 0.00194
Si5 0.00101 0.00074 -0.00284
Si6 -0.00174 -0.00024 0.00148
Si7 -0.00066 0.00062 0.00346
Si8 0.00239 0.00077 -0.00186
Si9 -0.00152 0.00185 -0.00194
Si10 -0.00083 0.00059 0.00229
Si11 0.00050 -0.00180 0.00167
Si12 -0.00307 -0.00475 -0.00111
S1 0.00276 -0.00038 0.00192
S2 0.00022 0.00422 -0.00059
S3 0.00392 0.01103 0.02367
S4 0.01146 0.00011 0.01153
S5 -0.07222 -0.01915 -0.21281
S6 0.01059 -0.00737 0.00554
S7 -0.00071 0.00094 0.00146
S8 0.00166 0.00068 -0.00102
S9 -0.00004 0.00117 0.00547
S10 0.00842 0.00539 0.01349
S11 0.00125 -0.00201 -0.00335
S12 -0.00010 -0.00130 0.00006
S13 -0.00110 0.00051 -0.00084
S14 -0.00067 -0.00018 0.00013
S15 0.00167 -0.00193 -0.00093
S16 0.00357 0.00023 0.00017
S17 0.00265 -0.00095 -0.00288
S18 -0.00417 0.00338 -0.00035
S19 0.00300 -0.00112 -0.00015
S20 -0.00014 0.00970 -0.00548
S21 0.00004 -0.00002 -0.00019
S22 -0.00164 0.00017 0.00158
S23 0.00031 0.00133 0.00315
S24 0.00030 -0.00034 0.00100
S25 0.00045 -0.00005 -0.00064
S26 -0.00127 0.00245 -0.00076
S27 -0.00396 0.00038 -0.00053
S28 0.00246 -0.00361 -0.00146
S29 0.00236 -0.00352 0.00014
S30 0.00116 -0.00002 -0.00084
S31 -0.00094 0.00036 0.00079
S32 -0.00011 0.00184 0.00188
S33 -0.00008 -0.00056 0.00045
S34 0.00123 -0.00006 0.00077
S35 0.00241 0.00006 -0.00194
S36 -0.00240 0.00194 0.00011
Mn1 -0.00073 0.00020 -0.00231
Mn2 0.00174 -0.00422 0.00257
Mn3 -0.00176 -0.00141 0.00241
Mn4 -0.00127 0.00112 0.00039
Mn5 -0.00068 -0.00061 -0.00282
Mn6 0.00052 -0.01035 0.00334
Mn7 -0.00099 0.00071 -0.00103
Mn8 -0.00285 -0.00131 -0.00066

S5 moved by -0.00460 -0.00297 -0.01396
O1 0.00112 0.00714 -0.00213
O2 -0.00197 -0.00237 0.00255
O3 0.00147 0.00140 -0.00368
O4 0.00199 0.00233 -0.00449
Si1 0.00710 0.00199 0.00632
Si2 0.00286 0.00689 0.00747
Si3 -0.04345 -0.02534 -0.14436
Si4 -0.00020 0.00142 0.00098
Si5 0.00274 0.00232 -0.00093
Si6 -0.00169 -0.00038 -0.00140
Si7 -0.00204 -0.00047 0.00291
Si8 0.00018 -0.00120 0.00086
Si9 -0.00262 -0.00223 0.00236
Si10 -0.00007 -0.00053 0.00218
Si11 0.00042 -0.00062 0.00112
Si12 -0.00333 -0.00181 0.00282
S1 0.00460 -0.00068 -0.00142
S2 -0.00138 -0.00012 -0.00549
S3 -0.00706 -0.01407 -0.01772
S4 -0.01179 0.00219 -0.01132
S5 0.06858 0.02385 0.19984
S6 -0.00824 0.00541 -0.00456
S7 -0.00196 -0.00088 0.00051
S8 -0.00087 0.00086 -0.00022
S9 -0.00461 0.00184 -0.00857
S10 -0.00397 -0.00898 -0.01634
S11 0.00212 -0.00184 -0.00193
S12 -0.00052 -0.00165 -0.00007
S13 -0.00063 0.00049 0.00017
S14 -0.00054 -0.00021 0.00084
S15 0.00143 -0.00205 -0.00145
S16 0.00112 -0.00083 -0.00034
S17 0.00299 -0.00095 -0.00149
S18 -0.00543 0.00165 -0.00040
S19 0.00297 -0.00046 0.00056
S20 0.00033 0.00869 -0.00497
S21 0.00019 -0.00075 -0.00032
S22 -0.00069 0.00188 0.00006
S23 0.00011 0.00199 0.00219
S24 -0.00015 -0.00019 0.00103
S25 0.00037 0.00029 -0.00079
S26 -0.00112 0.00267 -0.00125
S27 -0.00377 0.00091 -0.00050
S28 0.00292 -0.00269 -0.00167
S29 0.00145 -0.00184 -0.00174
S30 0.00119 -0.00074 -0.00048
S31 -0.00085 -0.00013 -0.00050
S32 -0.00031 0.00180 0.00052
S33 -0.00063 0.00149 0.00074
S34 0.00150 0.00011 0.00107
S35 0.00117 0.00010 -0.00486
S36 -0.00232 0.00230 0.00009
Mn1 -0.00071 -0.00011 -0.00407
Mn2 0.00095 -0.00263 0.00169
Mn3 0.00205 0.00174 -0.00362
Mn4 -0.00198 -0.00049 0.00021
Mn5 -0.00055 0.00017 0.00163
Mn6 0.00338 -0.00752 0.00668
Mn7 -0.00175 -0.00051 0.00121
Mn8 -0.00012 0.00135 0.00447

S6 moved by 0.01500 0.00006 0.00001
O1 0.00033 -0.00105 0.00396
O2 -0.00132 -0.00146 0.00217
O3 -0.00185 0.00136 -0.00503
O4 0.00223 0.00283 -0.00439
Si1 -0.00050 -0.00110 0.00279
Si2 0.01242 -0.00351 -0.01200
Si3 -0.00314 -0.00108 -0.00998
Si4 -0.00421 0.00388 0.00537
Si5 0.00205 0.00115 -0.00248
Si6 -0.00201 -0.00043 0.00002
Si7 -0.00037 0.00041 0.00457
Si8 0.00220 0.00122 -0.00181
Si9 -0.00135 -0.00032 -0.00123
Si10 -0.00034 0.00038 0.00184
Si11 0.00039 -0.00115 0.00217
Si12 -0.00389 -0.00328 0.00068
S1 0.00476 -0.00058 0.00010
S2 -0.00066 0.00240 -0.00215
S3 0.16628 -0.02606 0.00160
S4 0.00198 0.00163 0.00188
S5 -0.00216 -0.03009 0.01698
S6 -0.18904 0.05031 -0.00406
S7 0.00492 0.00377 0.00938
S8 0.00603 0.00458 -0.00160
S9 -0.00171 0.00214 -0.00003
S10 0.00246 -0.00076 -0.00082
S11 0.00500 -0.00270 -0.00396
S12 -0.00033 -0.00147 0.00000
S13 -0.00064 0.00053 -0.00023
S14 0.00031 -0.00041 0.00071
S15 0.00162 -0.00188 -0.00096
S16 0.00225 -0.00016 0.00024
S17 0.00399 0.00128 -0.00226
S18 -0.00477 0.00286 -0.00006
S19 0.00300 -0.00096 0.00015
S20 -0.00014 0.00914 -0.00572
S21 0.00006 -0.00021 -0.00032
S22 -0.00157 0.00095 0.00090
S23 0.00016 0.00173 0.00289
S24 0.00009 -0.00039 0.00140
S25 0.00020 -0.00007 -0.00052
S26 -0.00115 0.00234 -0.00083
S27 -0.00396 0.00030 -0.00036
S28 0.00200 -0.00378 -0.00148
S29 0.00197 -0.00288 -0.00052
S30 0.00092 -0.00051 -0.00114
S31 -0.00034 0.00039 0.00022
S32 -0.00014 0.00174 0.00119
S33 -0.00038 0.00035 0.00077
S34 0.00116 -0.00011 0.00067
S35 0.00153 0.00034 -0.00283
S36 -0.00234 0.00206 -0.00015
Mn1 -0.00040 0.00037 -0.00320
Mn2 0.00147 -0.00316 0.00191
Mn3 -0.00069 0.00074 -0.00022
Mn4 -0.00183 -0.00037 0.00109
Mn5 -0.00023 -0.00114 -0.00193
Mn6 0.00271 -0.01015 0.00574
Mn7 -0.00141 0.00030 -0.00013
Mn8 -0.00164 -0.00025 0.00106

S6 moved by -0.01500 -0.00006 -0.00001
O1 0.00139 0.00254 -0.00228
O2 -0.00142 -0.00180 0.00194
O3 0.00240 -0.00100 0.00407
O4 0.00166 0.00243 -0.00387
Si1 0.00000 -0.00025 0.00421
Si2 -0.01045 0.00376 0.01511
Si3 0.00137 0.00366 0.01121
Si4 0.00442 -0.00031 -0.00252
Si5 0.00172 0.00192 -0.00128
Si6 -0.00139 -0.00021 0.00004
Si7 -0.00230 -0.00026 0.00182
Si8 0.00039 -0.00164 0.00084
Si9 -0.00280 -0.00006 0.00164
Si10 -0.00056 -0.00034 0.00263
Si11 0.00052 -0.00126 0.00060
Si12 -0.00251 -0.00326 0.00104
S1 0.00255 -0.00049 0.00042
S2 -0.00050 0.00166 -0.00398
S3 -0.15768 0.01928 0.00549
S4 -0.00263 0.00075 -0.00194
S5 0.00184 0.03378 -0.01811
S6 0.18013 -0.04778 0.00309
S7 -0.00789 -0.00382 -0.00772
S8 -0.00534 -0.00316 0.00039
S9 -0.00277 0.00076 -0.00277
S10 0.00197 -0.00303 -0.00247
S11 -0.00164 -0.00113 -0.00130
S12 -0.00029 -0.00148 -0.00001
S13 -0.00108 0.00049 -0.00043
S14 -0.00156 0.00002 0.00028
S15 0.00147 -0.00210 -0.00142
S16 0.00243 -0.00045 -0.00041
S17 0.00168 -0.00312 -0.00210
S18 -0.00484 0.00216 -0.00069
S19 0.00296 -0.00061 0.00027
S20 0.00033 0.00924 -0.00474
S21 0.00018 -0.00055 -0.00020
S22 -0.00076 0.00109 0.00074
S23 0.00026 0.00160 0.00244
S24 0.00005 -0.00014 0.00063
S25 0.00062 0.00032 -0.00091
S26 -0.00124 0.00279 -0.00118
S27 -0.00376 0.00100 -0.00067
S28 0.00338 -0.00254 -0.00164
S29 0.00183 -0.00247 -0.00110
S30 0.00144 -0.00026 -0.00016
S31 -0.00143 -0.00016 0.00007
S32 -0.00027 0.00190 0.00119
S33 -0.00034 0.00058 0.00043
S34 0.00158 0.00015 0.00117
S35 0.00204 -0.00017 -0.00399
S36 -0.00239 0.00218 0.00035
Mn1 -0.00104 -0.00029 -0.00318
Mn2 0.00121 -0.00369 0.00235
Mn3 0.00099 -0.00039 -0.00103
Mn4 -0.00141 0.00100 -0.00049
Mn5 -0.00102 0.00072 0.00079
Mn6 0.00115 -0.00773 0.00426
Mn7 -0.00133 -0.00010 0.00033
Mn8 -0.00133 0.00031 0.00278

S6 moved by 0.00214 0.01485 -0.00004
O1 0.00093 0.00013 0.00188
O2 -0.00119 -0.00136 0.00194
O3 0.00213 -0.00115 -0.01107
O4 0.00203 0.00276 -0.00412
Si1 -0.00060 -0.00041 0.00263
Si2 0.00330 0.03569 0.05064
Si3 -0.00190 0.00185 0.00317
Si4 0.00118 0.00414 0.00181
Si5 0.00169 0.00099 -0.00212
Si6 -0.00184 -0.00048 0.00062
Si7 -0.00140 -0.00125 0.00387
Si8 0.00152 -0.00001 -0.00041
Si9 -0.00375 -0.00333 0.00162
Si10 -0.00016 0.00007 0.00226
Si11 0.00042 -0.00181 0.00117
Si12 -0.00348 -0.00250 0.00083
S1 0.00347 -0.00094 0.00031
S2 -0.00049 0.00171 -0.00282
S3 -0.01268 0.01725 -0.00036
S4 -0.00107 0.00083 -0.00093
S5 -0.01637 0.01507 -0.00344
S6 0.02355 -0.07582 -0.04640
S7 -0.00191 -0.00268 -0.00121
S8 0.00485 0.00215 -0.00086
S9 -0.00273 0.00912 0.01081
S10 0.00236 -0.00184 -0.00136
S11 0.00244 -0.00204 -0.00323
S12 -0.00028 -0.00141 0.00013
S13 -0.00086 0.00054 -0.00023
S14 -0.00064 0.00054 0.00024
S15 0.00165 -0.00182 -0.00106
S16 0.00237 -0.00040 0.00008
S17 0.00496 0.00205 -0.00208
S18 -0.00507 0.00247 -0.00006
S19 0.00291 -0.00094 0.00001
S20 -0.00015 0.00975 -0.00544
S21 0.00021 -0.00054 -0.00037
S22 -0.00080 0.00132 0.00074
S23 0.00015 0.00203 0.00252
S24 -0.00003 -0.00029 0.00106
S25 0.00028 0.00007 -0.00071
S26 -0.00120 0.00253 -0.00113
S27 -0.00393 0.00056 -0.00050
S28 0.00290 -0.00217 -0.00184
S29 0.00184 -0.00261 -0.00088
S30 0.00066 -0.00027 -0.00053
S31 -0.00008 0.00006 0.00019
S32 -0.00021 0.00166 0.00114
S33 0.00002 0.00039 0.00048
S34 0.00158 0.00050 0.00070
S35 0.00189 0.00004 -0.00238
S36 -0.00228 0.00241 0.00021
Mn1 -0.00031 -0.00008 -0.00363
Mn2 0.00150 -0.00326 0.00219
Mn3 0.00051 0.00113 -0.00119
Mn4 -0.00231 -0.00031 0.00055
Mn5 -0.00328 0.00047 -0.00202
Mn6 0.00031 -0.01049 0.00642
Mn7 -0.00155 -0.00022 0.00023
Mn8 -0.00105 0.00014 0.00193

S6 moved by -0.00214 -0.01485 0.00004
O1 0.00081 0.00137 -0.00026
O2 -0.00153 -0.00189 0.00216
O3 -0.00165 0.00138 0.01018
O4 0.00185 0.00250 -0.00412
Si1 0.00009 -0.00096 0.00435
Si2 -0.00100 -0.03502 -0.04837
Si3 0.00017 0.00081 -0.00184
Si4 -0.00105 -0.00052 0.00111
Si5 0.00208 0.00208 -0.00165
Si6 -0.00158 -0.00017 -0.00055
Si7 -0.00127 0.00139 0.00251
Si8 0.00107 -0.00042 -0.00056
Si9 -0.00038 0.00295 -0.00118
Si10 -0.00074 -0.00002 0.00222
Si11 0.00049 -0.00061 0.00158
Si12 -0.00290 -0.00405 0.00088
S1 0.00385 -0.00012 0.00019
S2 -0.00068 0.00235 -0.00331
S3 0.00961 -0.01940 0.00626
S4 0.00042 0.00154 0.00088
S5 0.01615 -0.01103 0.00213
S6 -0.02151 0.07299 0.04754
S7 -0.00077 0.00266 0.00317
S8 -0.00415 -0.00065 -0.00037
S9 -0.00179 -0.00636 -0.01394
S10 0.00208 -0.00197 -0.00192
S11 0.00091 -0.00183 -0.00205
S12 -0.00034 -0.00154 -0.00014
S13 -0.00086 0.00048 -0.00043
S14 -0.00059 -0.00092 0.00073
S15 0.00145 -0.00216 -0.00132
S16 0.00232 -0.00022 -0.00025
S17 0.00075 -0.00387 -0.00228
S18 -0.00455 0.00254 -0.00069
S19 0.00306 -0.00064 0.00040
S20 0.00034 0.00863 -0.00501
S21 0.00002 -0.00023 -0.00015
S22 -0.00153 0.00073 0.00089
S23 0.00027 0.00129 0.00282
S24 0.00017 -0.00024 0.00096
S25 0.00054 0.00018 -0.00073
S26 -0.00119 0.00259 -0.00089
S27 -0.00379 0.00074 -0.00052
S28 0.00248 -0.00411 -0.00131
S29 0.00197 -0.00274 -0.00073
S30 0.00169 -0.00051 -0.00078
S31 -0.00172 0.00017 0.00010
S32 -0.00020 0.00198 0.00125
S33 -0.00073 0.00055 0.00073
S34 0.00116 -0.00046 0.00114
S35 0.00168 0.00013 -0.00444
S36 -0.00244 0.00184 0.00000
Mn1 -0.00113 0.00016 -0.00275
Mn2 0.00119 -0.00359 0.00207
Mn3 -0.00021 -0.00074 -0.00006
Mn4 -0.00094 0.00092 0.00006
Mn5 0.00208 -0.00092 0.00089
Mn6 0.00360 -0.00739 0.00353
Mn7 -0.00120 0.00041 -0.00004
Mn8 -0.00192 -0.00008 0.00191

S6 moved by 0.00460 0.00297 0.01396
O1 -0.00041 -0.00124 0.00391
O2 -0.00138 -0.00155 0.00230
O3 -0.00511 -0.00712 0.01973
O4 0.00233 0.00313 -0.00457
Si1 -0.00078 -0.00073 0.00183
Si2 -0.00259 0.04665 0.15142
Si3 -0.00032 -0.00072 -0.00978
Si4 -0.00072 0.00327 0.00499
Si5 0.00171 0.00075 -0.00302
Si6 -0.00156 -0.00048 -0.00001
Si7 0.00004 -0.00046 0.00582
Si8 0.00207 0.00109 -0.00234
Si9 0.00370 0.00917 -0.00113
Si10 -0.00035 0.00023 0.00165
Si11 0.00057 -0.00147 0.00263
Si12 -0.00411 -0.00323 0.00064
S1 0.00414 -0.00014 -0.00007
S2 -0.00048 0.00210 -0.00202
S3 0.04226 -0.00133 0.01778
S4 0.00242 0.00170 0.00236
S5 0.00031 -0.01250 0.00891
S6 -0.04896 -0.04439 -0.19945
S7 0.00137 -0.00016 0.00019
S8 0.00249 0.00196 -0.00245
S9 0.00063 0.01070 0.00822
S10 0.00206 -0.00082 -0.00048
S11 0.00463 -0.00223 -0.00435
S12 -0.00018 -0.00140 0.00020
S13 -0.00046 0.00103 0.00051
S14 -0.00001 -0.00045 0.00038
S15 0.00169 -0.00182 -0.00082
S16 0.00248 -0.00022 0.00038
S17 0.00394 0.00135 -0.00315
S18 -0.00479 0.00308 0.00021
S19 0.00292 -0.00081 0.00027
S20 -0.00032 0.00943 -0.00614
S21 -0.00049 -0.00017 0.00013
S22 -0.00251 0.00047 0.00060
S23 0.00017 0.00049 0.00302
S24 0.00040 -0.00031 0.00156
S25 0.00027 0.00000 -0.00039
S26 -0.00120 0.00245 -0.00062
S27 -0.00388 0.00044 -0.00018
S28 0.00203 -0.00475 -0.00228
S29 0.00194 -0.00289 -0.00035
S30 0.00078 -0.00039 -0.00090
S31 0.00015 0.00027 0.00022
S32 -0.00019 0.00179 0.00123
S33 -0.00038 0.00047 0.00051
S34 0.00111 0.00035 0.00021
S35 0.00159 0.00022 -0.00187
S36 -0.00251 0.00204 -0.00025
Mn1 -0.00044 -0.00013 -0.00344
Mn2 0.00126 -0.00327 0.00165
Mn3 -0.00073 0.00013 -0.00037
Mn4 -0.00184 0.00012 0.00161
Mn5 -0.00306 0.00015 -0.00271
Mn6 0.00090 -0.01003 0.00784
Mn7 -0.00111 0.00044 -0.00032
Mn8 -0.00149 -0.00022 0.00058

S6 moved by -0.00460 -0.00297 -0.01396
O1 0.00216 0.00278 -0.00232
O2 -0.00134 -0.00171 0.00180
O3 0.00583 0.00756 -0.02125
O4 0.00156 0.00213 -0.00368
Si1 0.00031 -0.00062 0.00518
Si2 0.00424 -0.05016 -0.16047
Si3 -0.00144 0.00340 0.01120
Si4 0.00092 0.00031 -0.00208
Si5 0.00206 0.00232 -0.00072
Si6 -0.00186 -0.00015 0.00008
Si7 -0.00274 0.00060 0.00053
Si8 0.00050 -0.00154 0.00140
Si9 -0.00795 -0.00971 0.00156
Si10 -0.00055 -0.00018 0.00284
Si11 0.00033 -0.00095 0.00011
Si12 -0.00228 -0.00333 0.00107
S1 0.00318 -0.00092 0.00057
S2 -0.00069 0.00195 -0.00410
S3 -0.04432 -0.00177 -0.01182
S4 -0.00312 0.00066 -0.00245
S5 -0.00070 0.01673 -0.01055
S6 0.05085 0.04648 0.21277
S7 -0.00434 0.00019 0.00158
S8 -0.00172 -0.00044 0.00126
S9 -0.00510 -0.00803 -0.01126
S10 0.00236 -0.00299 -0.00281
S11 -0.00129 -0.00162 -0.00091
S12 -0.00045 -0.00155 -0.00021
S13 -0.00125 0.00001 -0.00114
S14 -0.00119 0.00005 0.00060
S15 0.00141 -0.00216 -0.00156
S16 0.00220 -0.00039 -0.00056
S17 0.00170 -0.00324 -0.00122
S18 -0.00483 0.00193 -0.00096
S19 0.00305 -0.00077 0.00015
S20 0.00051 0.00895 -0.00430
S21 0.00073 -0.00060 -0.00066
S22 0.00021 0.00159 0.00103
S23 0.00026 0.00285 0.00230
S24 -0.00026 -0.00022 0.00045
S25 0.00055 0.00025 -0.00104
S26 -0.00118 0.00267 -0.00140
S27 -0.00384 0.00086 -0.00085
S28 0.00336 -0.00154 -0.00084
S29 0.00186 -0.00246 -0.00127
S30 0.00157 -0.00039 -0.00040
S31 -0.00194 -0.00004 0.00007
S32 -0.00022 0.00186 0.00116
S33 -0.00032 0.00046 0.00070
S34 0.00164 -0.00030 0.00164
S35 0.00197 -0.00005 -0.00495
S36 -0.00221 0.00221 0.00046
Mn1 -0.00100 0.00021 -0.00295
Mn2 0.00142 -0.00358 0.00261
Mn3 0.00104 0.00023 -0.00091
Mn4 -0.00141 0.00050 -0.00102
Mn5 0.00186 -0.00060 0.00160
Mn6 0.00300 -0.00783 0.00213
Mn7 -0.00164 -0.00024 0.00052
Mn8 -0.00148 0.00029 0.00328

S7 moved by 0.01500 0.00006 0.00001
O1 0.00087 0.00006 0.00156
O2 -0.00164 -0.00198 0.00205
O3 0.02584 0.01615 -0.00778
O4 0.00305 0.00665 -0.00411
Si1 -0.00231 -0.00161 0.00420
Si2 0.12506 -0.01330 0.04626
Si3 -0.00258 0.00183 -0.00157
Si4 0.04552 0.01951 -0.03535
Si5 0.00208 0.00200 -0.00188
Si6 -0.00091 -0.00014 0.00021
Si7 -0.00186 0.00012 0.00246
Si8 0.00177 0.00018 -0.00055
Si9 -0.00692 -0.00883 0.00270
Si10 -0.00037 0.00008 0.00225
Si11 -0.00172 -0.00245 0.00227
Si12 0.00032 -0.01273 -0.00440
S1 0.02259 0.01457 -0.00169
S2 -0.00063 0.00200 -0.00584
S3 0.00028 -0.00032 0.00603
S4 0.00107 0.00153 -0.00005
S5 -0.00001 0.00154 -0.00001
S6 0.00751 -0.00248 0.00178
S7 -0.25102 -0.01254 0.01388
S8 -0.00336 0.00260 -0.00231
S9 0.01368 -0.01305 0.00294
S10 0.00278 -0.00184 -0.00137
S11 0.00816 -0.00277 -0.01806
S12 -0.00056 -0.00106 -0.00058
S13 -0.00118 0.00067 -0.00034
S14 -0.00071 -0.00049 0.00030
S15 0.00156 -0.00203 -0.00102
S16 0.00320 -0.00002 -0.00116
S17 0.00339 -0.00121 -0.00206
S18 -0.00469 0.00250 -0.00084
S19 0.00287 -0.00084 0.00013
S20 -0.00001 0.00879 -0.00479
S21 0.00039 -0.00050 -0.00049
S22 0.00186 0.00195 0.00116
S23 0.00041 0.00219 0.00259
S24 -0.00012 -0.00038 0.00104
S25 0.00025 0.00010 -0.00069
S26 -0.00124 0.00262 -0.00102
S27 -0.00391 0.00062 -0.00055
S28 0.00329 -0.00219 -0.00110
S29 0.00194 -0.00263 -0.00084
S30 0.00132 -0.00027 -0.00073
S31 -0.00400 0.00233 0.00051
S32 -0.00028 0.00210 0.00257
S33 -0.00049 0.00046 0.00056
S34 0.00209 -0.00035 0.00100
S35 0.00224 0.00009 -0.00430
S36 -0.00159 0.00200 0.00016
Mn1 -0.00080 0.00008 -0.00325
Mn2 0.00150 -0.00372 0.00227
Mn3 0.00066 -0.00202 0.00232
Mn4 -0.00407 0.00339 -0.00082
Mn5 0.00594 0.00059 0.00134
Mn6 0.00734 -0.00755 0.00270
Mn7 -0.00185 0.00017 -0.00001
Mn8 -0.00204 -0.00018 0.00230

S7 moved by -0.01500 -0.00006 -0.00001
O1 0.00087 0.00144 0.00006
O2 -0.00109 -0.00128 0.00206
O3 -0.02445 -0.01553 0.00666
O4 0.00086 -0.00139 -0.00414
Si1 0.00181 0.00022 0.00279
Si2 -0.11306 0.01281 -0.04027
Si3 0.00079 0.00084 0.00286
Si4 -0.04673 -0.01722 0.04099
Si5 0.00169 0.00107 -0.00187
Si6 -0.00251 -0.00050 -0.00015
Si7 -0.00084 0.00002 0.00390
Si8 0.00082 -0.00061 -0.00041
Si9 0.00273 0.00838 -0.00225
Si10 -0.00053 -0.00002 0.00223
Si11 0.00261 0.00003 0.00049
Si12 -0.00677 0.00616 0.00610
S1 -0.01572 -0.01589 0.00225
S2 -0.00055 0.00207 -0.00023
S3 -0.00302 -0.00220 -0.00005
S4 -0.00171 0.00084 0.00000
S5 -0.00044 0.00253 -0.00142
S6 -0.00535 0.00055 -0.00075
S7 0.23894 0.01459 -0.01847
S8 0.00417 -0.00105 0.00100
S9 -0.01793 0.01560 -0.00574
S10 0.00165 -0.00196 -0.00189
S11 -0.00477 -0.00109 0.01296
S12 -0.00008 -0.00189 0.00058
S13 -0.00054 0.00034 -0.00032
S14 -0.00052 0.00010 0.00068
S15 0.00154 -0.00195 -0.00136
S16 0.00146 -0.00059 0.00099
S17 0.00225 -0.00068 -0.00230
S18 -0.00492 0.00252 0.00009
S19 0.00310 -0.00074 0.00029
S20 0.00020 0.00959 -0.00566
S21 -0.00015 -0.00027 -0.00003
S22 -0.00416 0.00010 0.00047
S23 0.00001 0.00114 0.00274
S24 0.00026 -0.00015 0.00098
S25 0.00057 0.00015 -0.00075
S26 -0.00115 0.00250 -0.00099
S27 -0.00381 0.00067 -0.00047
S28 0.00210 -0.00409 -0.00203
S29 0.00186 -0.00272 -0.00078
S30 0.00103 -0.00050 -0.00058
S31 0.00222 -0.00204 -0.00022
S32 -0.00013 0.00155 -0.00017
S33 -0.00022 0.00047 0.00064
S34 0.00065 0.00040 0.00084
S35 0.00132 0.00008 -0.00251
S36 -0.00312 0.00225 0.00005
Mn1 -0.00064 0.00000 -0.00314
Mn2 0.00118 -0.00312 0.00198
Mn3 -0.00036 0.00241 -0.00358
Mn4 0.00082 -0.00278 0.00140
Mn5 -0.00704 -0.00110 -0.00254
Mn6 -0.00339 -0.01033 0.00727
Mn7 -0.00090 0.00003 0.00021
Mn8 -0.00093 0.00024 0.00154

S7 moved by 0.00214 0.01485 -0.00004
O1 0.00101 0.00061 0.00117
O2 -0.00150 -0.00196 0.00240
O3 0.02174 0.00802 -0.00614
O4 0.00325 0.00475 -0.00483
Si1 -0.00101 -0.00007 0.00284
Si2 -0.00580 0.01818 -0.00055
Si3 -0.00194 0.00124 -0.00092
Si4 0.03167 0.04319 -0.04708
Si5 0.00154 0.00195 -0.00229
Si6 -0.00164 -0.00020 -0.00042
Si7 -0.00160 -0.00109 0.00231
Si8 0.00162 -0.00011 -0.00040
Si9 -0.00482 -0.00664 0.00233
Si10 -0.00062 -0.00031 0.00238
Si11 0.00036 -0.00335 0.00163
Si12 -0.00578 -0.00396 -0.00055
S1 0.01150 0.00081 -0.00068
S2 -0.00039 0.00037 -0.00050
S3 -0.00060 -0.00050 0.00474
S4 0.00086 0.00105 0.00017
S5 -0.00016 0.00148 0.00045
S6 0.00568 -0.00440 -0.00011
S7 -0.04859 -0.07284 0.05740
S8 0.00315 0.00236 -0.01074
S9 -0.01268 0.00280 -0.00201
S10 0.00261 -0.00215 -0.00153
S11 -0.00253 -0.00497 0.00351
S12 -0.00035 -0.00100 0.00006
S13 -0.00078 0.00055 -0.00024
S14 -0.00068 -0.00039 0.00053
S15 0.00178 -0.00207 -0.00113
S16 0.00245 -0.00049 0.00029
S17 0.00260 -0.00039 -0.00206
S18 -0.00464 0.00217 -0.00044
S19 0.00297 -0.00065 0.00027
S20 -0.00033 0.01027 -0.00532
S21 0.00036 -0.00071 -0.00042
S22 0.00038 0.00187 0.00073
S23 0.00015 0.00216 0.00247
S24 -0.00016 -0.00034 0.00102
S25 0.00036 0.00021 -0.00084
S26 -0.00110 0.00267 -0.00123
S27 -0.00395 0.00072 -0.00051
S28 0.00288 -0.00228 -0.00099
S29 0.00187 -0.00240 -0.00094
S30 0.00140 -0.00052 -0.00060
S31 0.00050 0.00537 0.00057
S32 -0.00010 0.00149 0.00166
S33 -0.00049 0.00080 0.00067
S34 0.00127 0.00045 0.00099
S35 0.00158 0.00008 -0.00243
S36 -0.00269 0.00335 0.00046
Mn1 -0.00055 -0.00030 -0.00310
Mn2 0.00127 -0.00319 0.00230
Mn3 -0.00180 0.00313 -0.00019
Mn4 -0.00089 -0.00030 0.00000
Mn5 0.00007 0.00678 -0.00228
Mn6 0.00379 -0.01071 0.00560
Mn7 -0.00121 -0.00036 0.00062
Mn8 -0.00129 -0.00023 0.00194

S7 moved by -0.00214 -0.01485 0.00004
O1 0.00074 0.00090 0.00045
O2 -0.00123 -0.00130 0.00170
O3 -0.02092 -0.00767 0.00513
O4 0.00063 0.00050 -0.00342
Si1 0.00051 -0.00130 0.00415
Si2 0.00718 -0.01801 0.00247
Si3 0.00017 0.00142 0.00224
Si4 -0.03262 -0.03935 0.05129
Si5 0.00223 0.00112 -0.00146
Si6 -0.00179 -0.00043 0.00048
Si7 -0.00110 0.00123 0.00406
Si8 0.00096 -0.00032 -0.00056
Si9 0.00066 0.00622 -0.00188
Si10 -0.00028 0.00036 0.00211
Si11 0.00056 0.00093 0.00111
Si12 -0.00062 -0.00264 0.00229
S1 -0.00430 -0.00197 0.00117
S2 -0.00077 0.00369 -0.00556
S3 -0.00216 -0.00205 0.00119
S4 -0.00152 0.00132 -0.00022
S5 -0.00030 0.00259 -0.00187
S6 -0.00366 0.00244 0.00100
S7 0.04759 0.07307 -0.05610
S8 -0.00239 -0.00085 0.00969
S9 0.00815 0.00015 -0.00092
S10 0.00183 -0.00166 -0.00175
S11 0.00593 0.00112 -0.00880
S12 -0.00027 -0.00195 -0.00007
S13 -0.00095 0.00046 -0.00042
S14 -0.00054 -0.00001 0.00045
S15 0.00131 -0.00191 -0.00125
S16 0.00222 -0.00012 -0.00046
S17 0.00304 -0.00150 -0.00230
S18 -0.00497 0.00285 -0.00031
S19 0.00300 -0.00093 0.00015
S20 0.00052 0.00812 -0.00513
S21 -0.00012 -0.00006 -0.00010
S22 -0.00268 0.00019 0.00090
S23 0.00027 0.00116 0.00286
S24 0.00030 -0.00020 0.00100
S25 0.00046 0.00004 -0.00059
S26 -0.00128 0.00245 -0.00079
S27 -0.00377 0.00058 -0.00052
S28 0.00250 -0.00401 -0.00214
S29 0.00193 -0.00295 -0.00067
S30 0.00095 -0.00025 -0.00071
S31 -0.00230 -0.00530 -0.00030
S32 -0.00031 0.00215 0.00073
S33 -0.00022 0.00013 0.00054
S34 0.00147 -0.00040 0.00086
S35 0.00198 0.00009 -0.00438
S36 -0.00204 0.00092 -0.00024
Mn1 -0.00089 0.00038 -0.00329
Mn2 0.00141 -0.00365 0.00197
Mn3 0.00212 -0.00278 -0.00107
Mn4 -0.00236 0.00092 0.00059
Mn5 -0.00112 -0.00761 0.00087
Mn6 0.00006 -0.00719 0.00439
Mn7 -0.00153 0.00056 -0.00042
Mn8 -0.00168 0.00029 0.00190

S7 moved by 0.00460 0.00297 0.01396
O1 0.00022 -0.00030 0.00214
O2 -0.00158 -0.00177 0.00247
O3 -0.00654 -0.00419 -0.00302
O4 0.00312 0.00494 -0.00464
Si1 0.00060 -0.00313 0.00161
Si2 0.08225 -0.00536 0.05937
Si3 -0.00031 0.00091 -0.00219
Si4 -0.02403 -0.02355 0.07365
Si5 0.00227 0.00112 -0.00271
Si6 -0.00171 -0.00032 -0.00049
Si7 -0.00101 -0.00013 0.00473
Si8 0.00143 0.00043 -0.00140
Si9 -0.00187 0.00111 -0.00014
Si10 -0.00057 0.00033 0.00142
Si11 -0.00045 -0.00234 0.00284
Si12 -0.00427 -0.00618 -0.00123
S1 0.01379 0.00639 -0.00323
S2 -0.00241 0.00387 0.00736
S3 0.00288 0.00119 0.00759
S4 -0.00042 0.00126 0.00117
S5 -0.00079 0.00166 0.00042
S6 0.01187 -0.00530 -0.00190
S7 -0.06515 0.03352 -0.14117
S8 -0.00279 -0.00512 0.00457
S9 -0.00248 0.00145 -0.00616
S10 0.00217 -0.00068 -0.00030
S11 -0.00749 -0.00100 0.00418
S12 -0.00078 -0.00127 -0.00002
S13 -0.00052 0.00051 0.00009
S14 -0.00066 -0.00031 0.00064
S15 0.00191 -0.00187 -0.00085
S16 0.00113 -0.00009 0.00148
S17 0.00268 -0.00054 -0.00268
S18 -0.00497 0.00297 0.00036
S19 0.00310 -0.00070 0.00053
S20 -0.00003 0.00914 -0.00583
S21 0.00007 -0.00041 -0.00026
S22 -0.00175 0.00083 0.00062
S23 0.00023 0.00167 0.00269
S24 0.00016 -0.00032 0.00128
S25 0.00039 0.00000 -0.00039
S26 -0.00101 0.00220 -0.00066
S27 -0.00384 0.00043 -0.00019
S28 0.00268 -0.00341 -0.00196
S29 0.00194 -0.00277 -0.00046
S30 0.00134 -0.00056 -0.00080
S31 -0.00050 0.00414 -0.00092
S32 -0.00007 0.00169 0.00158
S33 -0.00038 0.00070 0.00030
S34 0.00159 0.00011 0.00046
S35 0.00112 0.00066 -0.00191
S36 -0.00216 0.00239 -0.00027
Mn1 -0.00074 -0.00007 -0.00358
Mn2 0.00096 -0.00231 0.00127
Mn3 0.00016 -0.00025 -0.00330
Mn4 -0.00164 -0.00085 0.00252
Mn5 0.00394 -0.00307 -0.00393
Mn6 0.00181 -0.00780 0.00841
Mn7 -0.00162 0.00053 -0.00001
Mn8 -0.00129 -0.00020 0.00087

S7 moved by -0.00460 -0.00297 -0.01396
O1 0.00152 0.00180 -0.00052
O2 -0.00114 -0.00149 0.00163
O3 0.00696 0.00443 0.00219
O4 0.00077 0.00033 -0.00361
Si1 -0.00112 0.00178 0.00538
Si2 -0.07665 0.00479 -0.05700
Si3 -0.00148 0.00177 0.00349
Si4 0.02285 0.02611 -0.07013
Si5 0.00149 0.00195 -0.00105
Si6 -0.00170 -0.00031 0.00056
Si7 -0.00168 0.00027 0.00164
Si8 0.00115 -0.00086 0.00043
Si9 -0.00230 -0.00149 0.00058
Si10 -0.00032 -0.00029 0.00306
Si11 0.00136 -0.00007 -0.00008
Si12 -0.00211 -0.00039 0.00295
S1 -0.00652 -0.00750 0.00379
S2 0.00129 0.00016 -0.01372
S3 -0.00558 -0.00370 -0.00157
S4 -0.00023 0.00111 -0.00122
S5 0.00032 0.00242 -0.00184
S6 -0.00953 0.00333 0.00290
S7 0.06043 -0.03164 0.14246
S8 0.00352 0.00653 -0.00575
S9 -0.00215 0.00148 0.00329
S10 0.00227 -0.00313 -0.00297
S11 0.01073 -0.00280 -0.00946
S12 0.00016 -0.00168 0.00001
S13 -0.00121 0.00050 -0.00076
S14 -0.00056 -0.00008 0.00033
S15 0.00119 -0.00211 -0.00153
S16 0.00358 -0.00053 -0.00167
S17 0.00296 -0.00136 -0.00169
S18 -0.00464 0.00204 -0.00111
S19 0.00286 -0.00087 -0.00012
S20 0.00022 0.00924 -0.00462
S21 0.00016 -0.00036 -0.00026
S22 -0.00057 0.00122 0.00101
S23 0.00020 0.00166 0.00264
S24 -0.00001 -0.00021 0.00075
S25 0.00043 0.00025 -0.00105
S26 -0.00138 0.00293 -0.00135
S27 -0.00388 0.00087 -0.00084
S28 0.00271 -0.00288 -0.00118
S29 0.00186 -0.00258 -0.00115
S30 0.00101 -0.00021 -0.00051
S31 -0.00129 -0.00393 0.00123
S32 -0.00034 0.00196 0.00081
S33 -0.00032 0.00023 0.00090
S34 0.00115 -0.00007 0.00138
S35 0.00245 -0.00049 -0.00491
S36 -0.00256 0.00185 0.00048
Mn1 -0.00070 0.00015 -0.00280
Mn2 0.00173 -0.00455 0.00300
Mn3 0.00015 0.00060 0.00206
Mn4 -0.00163 0.00148 -0.00193
Mn5 -0.00510 0.00253 0.00273
Mn6 0.00208 -0.01009 0.00158
Mn7 -0.00113 -0.00034 0.00020
Mn8 -0.00168 0.00026 0.00297

S8 moved by 0.01500 0.00006 0.00001
O1 0.00209 0.00128 0.00111
O2 -0.00174 -0.00222 0.00219
O3 0.00067 0.00156 -0.00141
O4 0.00223 0.00463 -0.00401
Si1 -0.00108 -0.00104 0.00424
Si2 0.00195 -0.00390 0.00315
Si3 -0.00415 0.00185 -0.00197
Si4 0.05260 -0.04764 0.04304
Si5 0.00193 0.00228 -0.00163
Si6 -0.00099 0.00011 0.00011
Si7 -0.00292 0.00209 0.00551
Si8 0.00071 -0.00056 -0.00036
Si9 -0.00411 -0.00049 0.00093
Si10 0.00006 0.00011 0.00178
Si11 -0.00099 -0.00168 0.00149
Si12 0.00244 -0.01142 -0.00298
S1 0.01026 -0.00111 0.01460
S2 -0.00042 0.00207 -0.00358
S3 -0.00377 0.00062 0.00267
S4 0.00516 0.00176 -0.00523
S5 0.00067 0.00112 0.00055
S6 0.00674 0.00281 0.00004
S7 -0.00513 0.00334 -0.00188
S8 -0.10980 0.10347 -0.00923
S9 -0.00042 0.00285 -0.00559
S10 0.00265 -0.00195 -0.00152
S11 0.00739 -0.02027 0.00313
S12 -0.00046 -0.00114 0.00028
S13 -0.00119 0.00036 -0.00020
S14 -0.00064 -0.00044 0.00034
S15 0.00127 -0.00196 -0.00146
S16 0.00300 -0.00048 -0.00081
S17 0.00467 -0.00278 -0.00236
S18 -0.00496 0.00255 -0.00084
S19 0.00287 -0.00094 0.00021
S20 0.00258 0.00427 -0.00634
S21 0.00013 -0.00034 -0.00022
S22 -0.00017 0.00070 0.00111
S23 0.00042 0.00163 0.00258
S24 0.00018 -0.00028 0.00102
S25 0.00046 0.00018 -0.00046
S26 -0.00131 0.00257 -0.00081
S27 -0.00372 0.00058 -0.00038
S28 0.00318 -0.00356 -0.00201
S29 0.00175 -0.00248 -0.00084
S30 0.00136 -0.00056 -0.00059
S31 -0.00460 0.00058 -0.00141
S32 -0.00061 0.00236 0.00224
S33 -0.00053 0.00020 0.00045
S34 0.00247 -0.00030 0.00054
S35 0.00216 -0.00014 -0.00428
S36 -0.00210 0.00163 0.00035
Mn1 -0.00119 0.00080 -0.00456
Mn2 0.00133 -0.00330 0.00208
Mn3 0.00713 -0.00993 -0.00733
Mn4 -0.00370 0.00316 -0.00170
Mn5 0.00043 -0.00028 0.00150
Mn6 0.03040 -0.03251 -0.02401
Mn7 -0.00145 0.00032 0.00001
Mn8 -0.00120 -0.00015 0.00274

S8 moved by -0.01500 -0.00006 -0.00001
O1 -0.00034 0.00023 0.00052
O2 -0.00099 -0.00105 0.00191
O3 -0.00018 -0.00128 0.00045
O4 0.00166 0.00064 -0.00424
Si1 0.00058 -0.00033 0.00275
Si2 0.00037 0.00385 -0.00074
Si3 0.00235 0.00082 0.00325
Si4 -0.05232 0.05263 -0.04149
Si5 0.00183 0.00079 -0.00213
Si6 -0.00242 -0.00074 -0.00004
Si7 0.00022 -0.00194 0.00088
Si8 0.00185 0.00012 -0.00061
Si9 -0.00006 0.00008 -0.00049
Si10 -0.00095 -0.00005 0.00269
Si11 0.00189 -0.00074 0.00126
Si12 -0.00884 0.00487 0.00467
S1 -0.00303 0.00007 -0.01430
S2 -0.00075 0.00199 -0.00254
S3 0.00101 -0.00313 0.00327
S4 -0.00582 0.00058 0.00527
S5 -0.00111 0.00293 -0.00197
S6 -0.00462 -0.00466 0.00083
S7 0.00242 -0.00333 0.00387
S8 0.10968 -0.10272 0.01058
S9 -0.00412 0.00010 0.00266
S10 0.00179 -0.00186 -0.00175
S11 -0.00394 0.01659 -0.00842
S12 -0.00017 -0.00182 -0.00029
S13 -0.00053 0.00064 -0.00047
S14 -0.00058 0.00004 0.00063
S15 0.00183 -0.00202 -0.00091
S16 0.00169 -0.00014 0.00062
S17 0.00098 0.00087 -0.00200
S18 -0.00466 0.00247 0.00006
S19 0.00309 -0.00064 0.00020
S20 -0.00238 0.01408 -0.00412
S21 0.00011 -0.00042 -0.00030
S22 -0.00215 0.00135 0.00052
S23 0.00001 0.00169 0.00275
S24 -0.00003 -0.00025 0.00101
S25 0.00036 0.00006 -0.00096
S26 -0.00107 0.00255 -0.00120
S27 -0.00400 0.00072 -0.00065
S28 0.00221 -0.00274 -0.00113
S29 0.00205 -0.00287 -0.00077
S30 0.00099 -0.00021 -0.00072
S31 0.00280 -0.00033 0.00173
S32 0.00020 0.00128 0.00014
S33 -0.00018 0.00074 0.00075
S34 0.00028 0.00035 0.00130
S35 0.00141 0.00030 -0.00254
S36 -0.00262 0.00262 -0.00014
Mn1 -0.00026 -0.00071 -0.00184
Mn2 0.00136 -0.00354 0.00218
Mn3 -0.00684 0.01058 0.00637
Mn4 0.00045 -0.00252 0.00230
Mn5 -0.00163 -0.00018 -0.00263
Mn6 -0.02581 0.01346 0.03269
Mn7 -0.00130 -0.00012 0.00018
Mn8 -0.00177 0.00021 0.00110

S8 moved by 0.00214 0.01485 -0.00004
O1 0.00054 0.00044 0.00111
O2 -0.00108 -0.00123 0.00219
O3 0.00120 0.00017 -0.00071
O4 0.00282 0.00295 -0.00443
Si1 0.00001 0.00041 0.00293
Si2 -0.00388 0.00295 0.00176
Si3 -0.00081 0.00145 0.00003
Si4 -0.04364 0.08985 -0.06425
Si5 0.00153 0.00078 -0.00273
Si6 -0.00210 -0.00079 -0.00022
Si7 0.00020 -0.00275 0.00102
Si8 0.00196 -0.00010 -0.00045
Si9 -0.00117 -0.00143 0.00032
Si10 -0.00105 -0.00043 0.00285
Si11 0.00090 -0.00269 0.00133
Si12 -0.00796 -0.00053 0.00024
S1 0.00527 -0.00514 0.00046
S2 -0.00055 0.00155 -0.00304
S3 -0.00109 0.00139 0.00190
S4 0.00042 0.00021 -0.00030
S5 -0.00099 0.00075 -0.00010
S6 0.00569 0.00043 0.00022
S7 -0.00008 0.00184 -0.00656
S8 0.08864 -0.14192 0.04324
S9 -0.00212 -0.00121 -0.00026
S10 0.00235 -0.00228 -0.00168
S11 -0.01477 0.02147 -0.00962
S12 -0.00028 -0.00112 0.00030
S13 -0.00065 0.00073 -0.00041
S14 -0.00082 -0.00012 0.00066
S15 0.00190 -0.00200 -0.00089
S16 0.00209 -0.00031 0.00063
S17 0.00071 0.00193 -0.00214
S18 -0.00483 0.00270 0.00140
S19 0.00305 -0.00059 0.00031
S20 -0.00357 0.01562 -0.00405
S21 0.00025 -0.00060 -0.00033
S22 -0.00203 0.00143 0.00024
S23 0.00001 0.00195 0.00260
S24 -0.00016 -0.00027 0.00102
S25 0.00051 0.00027 -0.00110
S26 -0.00113 0.00280 -0.00135
S27 -0.00403 0.00090 -0.00062
S28 0.00238 -0.00237 -0.00113
S29 0.00197 -0.00262 -0.00091
S30 0.00157 -0.00051 -0.00053
S31 0.00060 0.00060 0.00634
S32 0.00011 0.00111 0.00116
S33 -0.00038 0.00129 0.00059
S34 0.00056 0.00052 0.00124
S35 0.00159 -0.00014 -0.00285
S36 -0.00256 0.00319 -0.00009
Mn1 -0.00022 -0.00106 -0.00205
Mn2 0.00137 -0.00369 0.00236
Mn3 -0.00986 0.01421 0.00951
Mn4 0.00000 -0.00416 0.00320
Mn5 -0.00059 0.00238 -0.00133
Mn6 -0.01530 0.00178 0.02096
Mn7 -0.00124 -0.00041 0.00037
Mn8 -0.00127 0.00044 0.00164

S8 moved by -0.00214 -0.01485 0.00004
O1 0.00121 0.00107 0.00051
O2 -0.00165 -0.00204 0.00192
O3 -0.00070 0.00010 -0.00024
O4 0.00108 0.00233 -0.00382
Si1 -0.00052 -0.00178 0.00406
Si2 0.00617 -0.00296 0.00060
Si3 -0.00099 0.00123 0.00128
Si4 0.04140 -0.08452 0.06393
Si5 0.00222 0.00231 -0.00104
Si6 -0.00131 0.00017 0.00027
Si7 -0.00291 0.00289 0.00538
Si8 0.00060 -0.00034 -0.00051
Si9 -0.00299 0.00103 0.00012
Si10 0.00016 0.00048 0.00162
Si11 0.00001 0.00027 0.00144
Si12 0.00160 -0.00609 0.00146
S1 0.00210 0.00407 0.00013
S2 -0.00061 0.00251 -0.00309
S3 -0.00161 -0.00390 0.00404
S4 -0.00103 0.00217 0.00020
S5 0.00051 0.00332 -0.00133
S6 -0.00358 -0.00234 0.00067
S7 -0.00262 -0.00182 0.00843
S8 -0.08533 0.14109 -0.04123
S9 -0.00246 0.00416 -0.00259
S10 0.00209 -0.00153 -0.00159
S11 0.01775 -0.02485 0.00429
S12 -0.00034 -0.00183 -0.00030
S13 -0.00108 0.00027 -0.00026
S14 -0.00040 -0.00027 0.00032
S15 0.00120 -0.00198 -0.00150
S16 0.00260 -0.00031 -0.00081
S17 0.00493 -0.00383 -0.00223
S18 -0.00477 0.00230 -0.00217
S19 0.00292 -0.00099 0.00010
S20 0.00382 0.00268 -0.00641
S21 -0.00002 -0.00017 -0.00019
S22 -0.00029 0.00062 0.00138
S23 0.00042 0.00137 0.00274
S24 0.00031 -0.00026 0.00100
S25 0.00031 -0.00002 -0.00033
S26 -0.00125 0.00232 -0.00065
S27 -0.00368 0.00040 -0.00041
S28 0.00301 -0.00394 -0.00202
S29 0.00182 -0.00273 -0.00070
S30 0.00078 -0.00026 -0.00078
S31 -0.00240 -0.00036 -0.00612
S32 -0.00052 0.00253 0.00123
S33 -0.00033 -0.00037 0.00062
S34 0.00218 -0.00047 0.00059
S35 0.00198 0.00031 -0.00397
S36 -0.00216 0.00106 0.00029
Mn1 -0.00122 0.00114 -0.00436
Mn2 0.00132 -0.00315 0.00190
Mn3 0.00974 -0.01368 -0.01029
Mn4 -0.00326 0.00477 -0.00257
Mn5 -0.00064 -0.00284 0.00019
Mn6 0.01964 -0.01960 -0.01128
Mn7 -0.00151 0.00060 -0.00017
Mn8 -0.00170 -0.00038 0.00221

S8 moved by 0.00460 0.00297 0.01396
O1 -0.00118 -0.00080 0.00158
O2 -0.00109 -0.00054 0.00207
O3 -0.00194 -0.00168 -0.00042
O4 0.00386 0.00591 -0.00485
Si1 0.00040 -0.00124 0.00114
Si2 0.00705 0.00202 0.00556
Si3 0.00370 0.00041 0.00244
Si4 0.04677 -0.06026 0.09714
Si5 0.00314 -0.00260 -0.00405
Si6 -0.00215 -0.00052 0.00058
Si7 -0.00127 -0.00008 0.00483
Si8 0.00125 0.00074 -0.00206
Si9 -0.00148 0.00108 -0.00068
Si10 -0.00056 0.00054 0.00123
Si11 -0.00044 -0.00329 0.00332
Si12 -0.00510 -0.00892 -0.00422
S1 0.01459 -0.00352 0.01118
S2 -0.00102 0.00215 -0.00154
S3 -0.00214 -0.00079 0.00215
S4 -0.00709 0.00125 0.00336
S5 -0.00013 0.00190 -0.00072
S6 0.00259 0.00024 -0.00126
S7 -0.00363 -0.00800 0.00630
S8 -0.02115 0.03973 -0.15894
S9 -0.00387 0.00156 -0.00144
S10 0.00136 -0.00102 -0.00114
S11 -0.00235 0.00375 -0.00955
S12 -0.00089 -0.00050 0.00069
S13 -0.00065 0.00049 -0.00031
S14 -0.00077 -0.00020 0.00041
S15 0.00203 -0.00108 0.00017
S16 0.00131 0.00056 0.00155
S17 0.00275 -0.00078 -0.00257
S18 -0.00608 0.00616 0.00464
S19 0.00313 -0.00083 0.00033
S20 0.00003 0.00877 -0.00675
S21 0.00017 -0.00029 -0.00024
S22 -0.00157 0.00077 0.00081
S23 0.00016 0.00152 0.00291
S24 0.00019 -0.00039 0.00142
S25 0.00044 -0.00012 -0.00033
S26 -0.00105 0.00212 -0.00044
S27 -0.00378 0.00046 -0.00023
S28 0.00269 -0.00341 -0.00186
S29 0.00206 -0.00316 -0.00006
S30 0.00142 -0.00052 -0.00078
S31 -0.00120 0.00383 0.00787
S32 -0.00014 0.00137 0.00253
S33 -0.00034 0.00073 0.00019
S34 0.00153 0.00026 0.00036
S35 0.00100 0.00061 -0.00161
S36 -0.00223 0.00257 -0.00025
Mn1 -0.00082 0.00014 -0.00287
Mn2 0.00138 -0.00319 0.00149
Mn3 -0.00402 0.00724 0.01041
Mn4 -0.00155 -0.00068 0.00153
Mn5 0.00109 -0.00035 -0.00382
Mn6 -0.02185 0.00890 0.03403
Mn7 -0.00136 0.00040 -0.00059
Mn8 -0.00123 0.00060 -0.00060

S8 moved by -0.00460 -0.00297 -0.01396
O1 0.00290 0.00228 0.00005
O2 -0.00163 -0.00270 0.00202
O3 0.00246 0.00195 -0.00054
O4 0.00002 -0.00065 -0.00339
Si1 -0.00091 -0.00013 0.00584
Si2 -0.00481 -0.00199 -0.00317
Si3 -0.00545 0.00227 -0.00111
Si4 -0.04865 0.06803 -0.09685
Si5 0.00065 0.00562 0.00029
Si6 -0.00128 -0.00012 -0.00049
Si7 -0.00142 0.00021 0.00151
Si8 0.00133 -0.00116 0.00109
Si9 -0.00269 -0.00150 0.00111
Si10 -0.00034 -0.00048 0.00324
Si11 0.00135 0.00087 -0.00057
Si12 -0.00132 0.00238 0.00589
S1 -0.00753 0.00256 -0.01083
S2 -0.00015 0.00192 -0.00458
S3 -0.00058 -0.00175 0.00379
S4 0.00638 0.00113 -0.00341
S5 -0.00033 0.00218 -0.00071
S6 -0.00057 -0.00219 0.00212
S7 0.00098 0.00817 -0.00443
S8 0.02398 -0.04274 0.16030
S9 -0.00071 0.00135 -0.00139
S10 0.00307 -0.00277 -0.00212
S11 0.00581 -0.00772 0.00430
S12 0.00026 -0.00244 -0.00069
S13 -0.00108 0.00052 -0.00036
S14 -0.00045 -0.00020 0.00056
S15 0.00107 -0.00289 -0.00253
S16 0.00337 -0.00118 -0.00172
S17 0.00288 -0.00111 -0.00179
S18 -0.00354 -0.00109 -0.00531
S19 0.00284 -0.00075 0.00008
S20 0.00012 0.00969 -0.00371
S21 0.00007 -0.00047 -0.00028
S22 -0.00074 0.00128 0.00082
S23 0.00026 0.00180 0.00243
S24 -0.00004 -0.00014 0.00061
S25 0.00038 0.00036 -0.00111
S26 -0.00133 0.00300 -0.00157
S27 -0.00394 0.00083 -0.00080
S28 0.00269 -0.00288 -0.00127
S29 0.00174 -0.00219 -0.00155
S30 0.00094 -0.00026 -0.00053
S31 -0.00056 -0.00370 -0.00770
S32 -0.00026 0.00227 -0.00013
S33 -0.00037 0.00020 0.00101
S34 0.00121 -0.00021 0.00149
S35 0.00256 -0.00044 -0.00520
S36 -0.00249 0.00168 0.00046
Mn1 -0.00062 -0.00005 -0.00349
Mn2 0.00131 -0.00366 0.00277
Mn3 0.00374 -0.00631 -0.01117
Mn4 -0.00171 0.00131 -0.00095
Mn5 -0.00233 -0.00009 0.00266
Mn6 0.02657 -0.02717 -0.02421
Mn7 -0.00139 -0.00021 0.00077
Mn8 -0.00174 -0.00053 0.00443

S9 moved by 0.01500 0.00006 0.00001
O1 0.00072 0.00011 0.00142
O2 -0.00116 -0.00137 0.00146
O3 -0.00281 0.01406 -0.00441
O4 0.00412 0.00354 -0.00482
Si1 -0.00047 -0.00212 0.00273
Si2 0.05413 -0.06759 -0.01457
Si3 -0.00149 0.00254 -0.00120
Si4 -0.00460 -0.00117 0.00594
Si5 0.00223 0.00211 -0.00117
Si6 -0.00174 -0.00052 0.00025
Si7 -0.00114 0.00020 0.00255
Si8 0.00158 0.00019 -0.00072
Si9 -0.00490 -0.00358 0.00096
Si10 -0.00056 0.00026 0.00209
Si11 -0.00127 -0.00185 0.00193
Si12 -0.00758 -0.00135 0.00047
S1 0.00629 0.00064 0.00125
S2 -0.00066 0.00234 -0.00234
S3 -0.00255 0.00041 0.00683
S4 0.00080 0.00119 0.00026
S5 0.00032 0.00271 0.00141
S6 0.00157 -0.00153 0.00347
S7 0.01431 -0.01262 -0.00172
S8 0.00225 0.00064 -0.00289
S9 -0.14443 0.04083 0.00356
S10 0.00245 -0.00128 -0.00052
S11 0.00267 -0.00229 -0.00432
S12 -0.00103 -0.00101 -0.00013
S13 -0.00083 0.00053 -0.00025
S14 -0.00059 -0.00024 0.00040
S15 0.00202 -0.00226 -0.00193
S16 0.00230 -0.00025 -0.00017
S17 0.00283 -0.00091 -0.00206
S18 -0.00476 0.00232 -0.00067
S19 0.00302 -0.00079 0.00023
S20 -0.00022 0.00858 -0.00450
S21 0.00034 -0.00046 -0.00040
S22 -0.00033 0.00108 0.00094
S23 0.00038 0.00199 0.00245
S24 -0.00008 -0.00034 0.00110
S25 0.00036 0.00005 -0.00068
S26 -0.00108 0.00236 -0.00093
S27 -0.00390 0.00057 -0.00044
S28 0.00300 -0.00240 -0.00120
S29 0.00197 -0.00275 -0.00078
S30 0.00120 -0.00039 -0.00071
S31 0.00794 0.00344 0.00195
S32 0.00018 0.00120 0.00180
S33 -0.00035 0.00054 0.00054
S34 0.00214 -0.00073 0.00099
S35 0.00140 0.00050 -0.00358
S36 -0.00173 0.00197 0.00003
Mn1 -0.00073 -0.00001 -0.00327
Mn2 0.00128 -0.00311 0.00181
Mn3 -0.00020 0.00041 0.00073
Mn4 -0.00264 0.00104 0.00023
Mn5 0.03477 0.00200 0.02705
Mn6 0.03870 0.01230 -0.01855
Mn7 -0.00191 0.00028 0.00020
Mn8 -0.00156 -0.00002 0.00191

S9 moved by -0.01500 -0.00006 -0.00001
O1 0.00102 0.00138 0.00021
O2 -0.00157 -0.00188 0.00263
O3 0.00324 -0.01393 0.00346
O4 -0.00021 0.00173 -0.00343
Si1 -0.00004 0.00074 0.00424
Si2 -0.05120 0.06874 0.01721
Si3 -0.00029 0.00015 0.00251
Si4 0.00476 0.00476 -0.00305
Si5 0.00154 0.00097 -0.00257
Si6 -0.00169 -0.00012 -0.00018
Si7 -0.00151 -0.00005 0.00380
Si8 0.00101 -0.00061 -0.00025
Si9 0.00078 0.00320 -0.00054
Si10 -0.00035 -0.00021 0.00240
Si11 0.00214 -0.00058 0.00082
Si12 0.00116 -0.00520 0.00125
S1 0.00110 -0.00169 -0.00072
S2 -0.00050 0.00171 -0.00376
S3 -0.00014 -0.00292 -0.00081
S4 -0.00144 0.00117 -0.00030
S5 -0.00080 0.00137 -0.00284
S6 0.00050 -0.00052 -0.00264
S7 -0.01730 0.01298 0.00361
S8 -0.00146 0.00086 0.00168
S9 0.14139 -0.03769 -0.00615
S10 0.00199 -0.00252 -0.00273
S11 0.00072 -0.00157 -0.00094
S12 0.00039 -0.00194 0.00012
S13 -0.00089 0.00047 -0.00042
S14 -0.00064 -0.00015 0.00057
S15 0.00108 -0.00172 -0.00047
S16 0.00237 -0.00036 0.00000
S17 0.00280 -0.00099 -0.00230
S18 -0.00485 0.00269 -0.00009
S19 0.00295 -0.00078 0.00018
S20 0.00040 0.00983 -0.00595
S21 -0.00010 -0.00031 -0.00011
S22 -0.00200 0.00096 0.00069
S23 0.00004 0.00133 0.00288
S24 0.00022 -0.00019 0.00093
S25 0.00046 0.00019 -0.00076
S26 -0.00130 0.00276 -0.00108
S27 -0.00382 0.00073 -0.00059
S28 0.00237 -0.00391 -0.00194
S29 0.00183 -0.00260 -0.00084
S30 0.00115 -0.00038 -0.00059
S31 -0.00979 -0.00331 -0.00170
S32 -0.00058 0.00244 0.00059
S33 -0.00035 0.00039 0.00067
S34 0.00061 0.00074 0.00086
S35 0.00215 -0.00032 -0.00321
S36 -0.00298 0.00228 0.00018
Mn1 -0.00071 0.00009 -0.00311
Mn2 0.00140 -0.00373 0.00245
Mn3 0.00050 -0.00004 -0.00198
Mn4 -0.00061 -0.00042 0.00035
Mn5 -0.03703 -0.00267 -0.02979
Mn6 -0.03566 -0.03135 0.02965
Mn7 -0.00085 -0.00008 0.00001
Mn8 -0.00141 0.00008 0.00193

S9 moved by 0.00214 0.01485 -0.00004
O1 0.00082 0.00038 0.00134
O2 -0.00149 -0.00176 0.00218
O3 0.00499 0.03959 -0.01036
O4 0.00461 0.00390 -0.00565
Si1 -0.00175 0.00132 0.00199
Si2 -0.04645 0.13643 0.02434
Si3 -0.00186 0.00088 -0.00127
Si4 0.00304 0.00742 -0.00428
Si5 0.00216 0.00170 -0.00231
Si6 -0.00146 -0.00038 -0.00008
Si7 -0.00217 -0.00345 0.00121
Si8 0.00165 0.00010 -0.00033
Si9 -0.01029 -0.01091 0.00364
Si10 -0.00048 -0.00058 0.00218
Si11 0.00115 -0.00348 0.00270
Si12 -0.00951 0.00281 0.00208
S1 0.00353 -0.00282 -0.00023
S2 -0.00056 0.00112 -0.00314
S3 -0.00504 0.00270 0.00523
S4 0.00008 0.00131 0.00048
S5 -0.00039 0.00061 -0.00040
S6 0.00173 0.00664 0.00905
S7 -0.01334 0.00155 0.00455
S8 0.00205 -0.00215 -0.00069
S9 0.02002 -0.21748 -0.02079
S10 0.00295 -0.00192 -0.00084
S11 0.00155 -0.00280 -0.00108
S12 -0.00050 -0.00067 0.00016
S13 -0.00071 0.00088 -0.00027
S14 -0.00075 -0.00038 0.00045
S15 0.00219 -0.00206 -0.00125
S16 0.00229 -0.00065 0.00037
S17 0.00230 0.00057 -0.00210
S18 -0.00489 0.00230 -0.00016
S19 0.00295 -0.00063 0.00024
S20 -0.00018 0.01353 -0.00695
S21 0.00063 -0.00092 -0.00070
S22 0.00053 0.00214 0.00078
S23 0.00049 0.00291 0.00205
S24 -0.00033 -0.00033 0.00102
S25 0.00038 0.00018 -0.00091
S26 -0.00120 0.00275 -0.00113
S27 -0.00393 0.00066 -0.00065
S28 0.00368 0.00004 -0.00006
S29 0.00186 -0.00227 -0.00077
S30 0.00147 -0.00054 -0.00068
S31 0.01278 0.00020 0.00230
S32 0.00028 0.00048 0.00148
S33 -0.00053 0.00089 0.00043
S34 0.00062 0.00276 0.00101
S35 0.00189 0.00016 0.00078
S36 -0.00265 0.00315 0.00018
Mn1 -0.00011 -0.00083 -0.00190
Mn2 0.00118 -0.00321 0.00211
Mn3 -0.00014 0.00114 -0.00080
Mn4 -0.00155 -0.00072 -0.00013
Mn5 0.00491 0.00834 0.00355
Mn6 0.02356 0.01095 -0.00932
Mn7 -0.00139 -0.00112 0.00007
Mn8 -0.00067 -0.00043 0.00128

S9 moved by -0.00214 -0.01485 0.00004
O1 0.00093 0.00112 0.00029
O2 -0.00124 -0.00151 0.00193
O3 -0.00452 -0.03830 0.00915
O4 -0.00072 0.00136 -0.00260
Si1 0.00124 -0.00269 0.00497
Si2 0.04428 -0.12757 -0.01975
Si3 0.00007 0.00179 0.00256
Si4 -0.00288 -0.00383 0.00720
Si5 0.00161 0.00136 -0.00146
Si6 -0.00195 -0.00025 0.00013
Si7 -0.00055 0.00359 0.00516
Si8 0.00093 -0.00054 -0.00063
Si9 0.00606 0.01046 -0.00318
Si10 -0.00042 0.00063 0.00229
Si11 -0.00025 0.00106 0.00006
Si12 0.00309 -0.00938 -0.00036
S1 0.00378 0.00174 0.00072
S2 -0.00059 0.00293 -0.00296
S3 0.00231 -0.00517 0.00081
S4 -0.00073 0.00107 -0.00053
S5 -0.00009 0.00347 -0.00106
S6 0.00029 -0.00848 -0.00799
S7 0.01055 -0.00156 -0.00260
S8 -0.00124 0.00365 -0.00057
S9 -0.01881 0.21096 0.01469
S10 0.00149 -0.00188 -0.00242
S11 0.00184 -0.00106 -0.00420
S12 -0.00012 -0.00228 -0.00016
S13 -0.00102 0.00012 -0.00039
S14 -0.00048 -0.00001 0.00053
S15 0.00091 -0.00192 -0.00112
S16 0.00239 0.00003 -0.00054
S17 0.00334 -0.00247 -0.00226
S18 -0.00472 0.00272 -0.00059
S19 0.00302 -0.00095 0.00018
S20 0.00036 0.00482 -0.00347
S21 -0.00039 0.00014 0.00017
S22 -0.00284 -0.00009 0.00085
S23 -0.00006 0.00043 0.00327
S24 0.00047 -0.00021 0.00101
S25 0.00044 0.00007 -0.00053
S26 -0.00118 0.00237 -0.00089
S27 -0.00379 0.00063 -0.00037
S28 0.00172 -0.00631 -0.00306
S29 0.00194 -0.00308 -0.00084
S30 0.00088 -0.00023 -0.00063
S31 -0.01463 0.00006 -0.00202
S32 -0.00069 0.00317 0.00090
S33 -0.00017 0.00004 0.00077
S34 0.00215 -0.00276 0.00083
S35 0.00167 0.00003 -0.00757
S36 -0.00207 0.00110 0.00003
Mn1 -0.00133 0.00091 -0.00451
Mn2 0.00150 -0.00362 0.00215
Mn3 0.00044 -0.00077 -0.00045
Mn4 -0.00171 0.00134 0.00073
Mn5 -0.00606 -0.00868 -0.00460
Mn6 -0.02084 -0.02943 0.02029
Mn7 -0.00136 0.00132 0.00014
Mn8 -0.00229 0.00049 0.00255

S9 moved by 0.00460 0.00297 0.01396
O1 0.00041 -0.00046 0.00239
O2 -0.00195 -0.00223 0.00291
O3 -0.00112 -0.00081 -0.00542
O4 0.00428 0.00394 -0.00539
Si1 -0.00203 -0.00068 -0.00051
Si2 -0.00520 0.03319 0.02920
Si3 -0.00127 0.00219 -0.00447
Si4 0.00001 -0.00074 0.00612
Si5 0.00239 0.00129 -0.00321
Si6 -0.00114 -0.00015 -0.00062
Si7 -0.00168 -0.00028 0.00482
Si8 0.00159 0.00048 -0.00144
Si9 -0.00312 -0.00163 0.00086
Si10 -0.00045 -0.00002 0.00139
Si11 -0.00013 -0.00252 0.00284
Si12 -0.00741 -0.00017 0.00154
S1 0.00428 -0.00101 -0.00032
S2 0.00035 0.00107 -0.00014
S3 -0.00584 0.00252 0.00787
S4 0.00102 0.00138 0.00195
S5 0.00247 0.00137 0.00635
S6 0.00255 0.01197 0.00996
S7 0.00477 -0.00438 -0.00487
S8 -0.00261 0.00180 -0.00038
S9 -0.03243 -0.04765 -0.08944
S10 0.00314 -0.00055 0.00108
S11 0.00217 -0.00163 -0.00414
S12 -0.00052 -0.00142 0.00034
S13 -0.00058 0.00064 0.00032
S14 -0.00068 -0.00040 0.00063
S15 0.00162 -0.00187 -0.00011
S16 0.00206 -0.00039 0.00078
S17 0.00308 -0.00048 -0.00266
S18 -0.00501 0.00282 0.00026
S19 0.00296 -0.00065 0.00045
S20 -0.00009 0.00849 -0.00548
S21 0.00009 -0.00069 -0.00035
S22 -0.00093 0.00122 0.00059
S23 0.00027 0.00203 0.00246
S24 0.00010 -0.00032 0.00132
S25 0.00033 0.00009 -0.00042
S26 -0.00104 0.00239 -0.00073
S27 -0.00385 0.00044 -0.00016
S28 0.00283 -0.00318 -0.00185
S29 0.00185 -0.00246 -0.00054
S30 0.00138 -0.00049 -0.00078
S31 0.00761 0.00171 -0.00010
S32 0.00015 0.00147 0.00106
S33 -0.00050 0.00081 0.00036
S34 0.00153 0.00096 0.00044
S35 0.00141 0.00198 0.00287
S36 -0.00224 0.00235 -0.00015
Mn1 -0.00085 -0.00008 -0.00380
Mn2 0.00087 -0.00211 0.00105
Mn3 0.00034 -0.00069 -0.00171
Mn4 -0.00216 0.00025 0.00090
Mn5 0.03215 0.00339 0.03129
Mn6 -0.00350 -0.01125 0.01406
Mn7 -0.00149 -0.00003 0.00024
Mn8 -0.00025 -0.00085 0.00052

S9 moved by -0.00460 -0.00297 -0.01396
O1 0.00133 0.00195 -0.00077
O2 -0.00077 -0.00102 0.00119
O3 0.00161 0.00095 0.00450
O4 -0.00039 0.00132 -0.00284
Si1 0.00151 -0.00068 0.00751
Si2 0.00733 -0.03337 -0.02741
Si3 -0.00048 0.00052 0.00578
Si4 0.00012 0.00430 -0.00314
Si5 0.00137 0.00177 -0.00054
Si6 -0.00228 -0.00049 0.00069
Si7 -0.00099 0.00041 0.00154
Si8 0.00100 -0.00091 0.00047
Si9 -0.00101 0.00127 -0.00044
Si10 -0.00045 0.00007 0.00309
Si11 0.00102 0.00011 -0.00009
Si12 0.00101 -0.00642 0.00016
S1 0.00305 -0.00004 0.00083
S2 -0.00153 0.00300 -0.00601
S3 0.00315 -0.00492 -0.00170
S4 -0.00165 0.00099 -0.00200
S5 -0.00286 0.00272 -0.00759
S6 -0.00049 -0.01372 -0.00892
S7 -0.00737 0.00435 0.00683
S8 0.00339 -0.00028 -0.00087
S9 0.03021 0.05081 0.08903
S10 0.00130 -0.00326 -0.00433
S11 0.00121 -0.00222 -0.00115
S12 -0.00010 -0.00153 -0.00034
S13 -0.00115 0.00037 -0.00099
S14 -0.00054 0.00000 0.00034
S15 0.00148 -0.00210 -0.00228
S16 0.00263 -0.00023 -0.00096
S17 0.00255 -0.00141 -0.00170
S18 -0.00460 0.00219 -0.00101
S19 0.00301 -0.00092 -0.00004
S20 0.00028 0.00992 -0.00497
S21 0.00015 -0.00008 -0.00016
S22 -0.00139 0.00082 0.00104
S23 0.00015 0.00129 0.00288
S24 0.00005 -0.00022 0.00071
S25 0.00049 0.00015 -0.00102
S26 -0.00134 0.00273 -0.00129
S27 -0.00388 0.00086 -0.00087
S28 0.00255 -0.00313 -0.00130
S29 0.00196 -0.00289 -0.00107
S30 0.00097 -0.00029 -0.00052
S31 -0.00945 -0.00148 0.00040
S32 -0.00056 0.00218 0.00134
S33 -0.00020 0.00013 0.00085
S34 0.00121 -0.00094 0.00142
S35 0.00216 -0.00186 -0.00974
S36 -0.00247 0.00189 0.00036
Mn1 -0.00059 0.00015 -0.00258
Mn2 0.00182 -0.00475 0.00322
Mn3 -0.00004 0.00106 0.00046
Mn4 -0.00109 0.00038 -0.00030
Mn5 -0.03591 -0.00410 -0.03454
Mn6 0.00750 -0.00656 -0.00442
Mn7 -0.00126 0.00024 -0.00005
Mn8 -0.00273 0.00092 0.00333

S10 moved by 0.01500 0.00006 0.00001
O1 -0.00281 0.01166 -0.00056
O2 0.00306 0.00141 0.00083
O3 -0.00001 -0.00021 0.00010
O4 0.00185 0.00278 -0.00408
Si1 0.11971 0.03516 0.07751
Si2 0.00052 -0.00076 -0.00039
Si3 0.06798 -0.06556 -0.02816
Si4 0.00015 0.00155 0.00242
Si5 -0.00392 0.00400 -0.00542
Si6 -0.00441 -0.00186 0.00179
Si7 -0.00116 0.00020 0.00291
Si8 -0.00114 -0.00396 0.00181
Si9 -0.00173 0.00020 -0.00004
Si10 -0.00158 0.00044 0.00265
Si11 0.00041 -0.00142 0.00139
Si12 -0.00277 -0.00379 0.00074
S1 0.00344 -0.00049 0.00020
S2 -0.00444 -0.00120 -0.00839
S3 -0.00152 0.00003 0.00296
S4 0.00706 -0.00555 -0.00367
S5 -0.00511 0.00572 0.00687
S6 0.00127 -0.00087 0.00019
S7 -0.00078 0.00033 0.00068
S8 0.00082 0.00083 -0.00169
S9 -0.00205 0.00217 -0.00066
S10 -0.20072 0.01805 -0.05682
S11 0.00164 -0.00172 -0.00348
S12 -0.00104 -0.00087 0.00042
S13 0.00067 -0.00027 -0.00036
S14 -0.00059 -0.00006 0.00015
S15 0.00260 -0.00212 -0.00058
S16 0.01929 0.00605 0.00557
S17 0.00281 -0.00104 -0.00202
S18 -0.00131 0.00207 -0.00052
S19 0.00381 -0.00103 0.00007
S20 0.00015 0.00919 -0.00508
S21 0.00083 -0.00012 -0.00026
S22 -0.00134 0.00094 0.00088
S23 0.00003 0.00156 0.00262
S24 -0.00036 0.00002 0.00053
S25 0.00098 0.00018 -0.00099
S26 -0.00073 0.00219 -0.00109
S27 -0.00357 0.00149 -0.00062
S28 0.00262 -0.00323 -0.00154
S29 0.00232 -0.00350 -0.00053
S30 0.00121 -0.00043 -0.00044
S31 -0.00107 0.00023 0.00030
S32 -0.00005 0.00166 0.00100
S33 -0.00012 0.00038 0.00045
S34 0.00126 -0.00001 0.00105
S35 0.00630 0.00131 0.00652
S36 -0.00233 0.00210 0.00010
Mn1 -0.00066 -0.00004 -0.00331
Mn2 0.00109 -0.00265 0.00180
Mn3 -0.00203 -0.00094 0.00188
Mn4 -0.00134 0.00024 0.00036
Mn5 0.00097 -0.00272 -0.00134
Mn6 0.00132 -0.00892 0.00487
Mn7 -0.00138 0.00041 -0.00019
Mn8 -0.00411 0.00077 0.00062

S10 moved by -0.01500 -0.00006 -0.00001
O1 0.00464 -0.01001 0.00220
O2 -0.00574 -0.00465 0.00326
O3 0.00052 0.00049 -0.00107
O4 0.00204 0.00248 -0.00416
Si1 -0.11628 -0.03379 -0.06581
Si2 0.00174 0.00075 0.00279
Si3 -0.07007 0.06648 0.02864
Si4 0.00002 0.00203 0.00051
Si5 0.00766 -0.00088 0.00164
Si6 0.00102 0.00122 -0.00172
Si7 -0.00154 -0.00006 0.00346
Si8 0.00366 0.00350 -0.00272
Si9 -0.00243 -0.00061 0.00048
Si10 0.00068 -0.00039 0.00182
Si11 0.00049 -0.00099 0.00137
Si12 -0.00363 -0.00277 0.00097
S1 0.00388 -0.00057 0.00031
S2 0.00330 0.00525 0.00227
S3 -0.00123 -0.00255 0.00301
S4 -0.00753 0.00775 0.00356
S5 0.00470 -0.00154 -0.00821
S6 0.00078 -0.00108 0.00071
S7 -0.00191 -0.00029 0.00127
S8 -0.00004 0.00070 0.00046
S9 -0.00251 0.00076 -0.00220
S10 0.20097 -0.02323 0.04938
S11 0.00174 -0.00213 -0.00179
S12 0.00043 -0.00209 -0.00042
S13 -0.00239 0.00130 -0.00031
S14 -0.00064 -0.00033 0.00083
S15 0.00049 -0.00186 -0.00179
S16 -0.01427 -0.00642 -0.00570
S17 0.00283 -0.00085 -0.00235
S18 -0.00839 0.00295 -0.00023
S19 0.00215 -0.00054 0.00035
S20 0.00004 0.00920 -0.00537
S21 -0.00059 -0.00065 -0.00026
S22 -0.00098 0.00111 0.00075
S23 0.00039 0.00176 0.00271
S24 0.00051 -0.00055 0.00149
S25 -0.00016 0.00007 -0.00045
S26 -0.00165 0.00293 -0.00092
S27 -0.00414 -0.00018 -0.00041
S28 0.00276 -0.00306 -0.00160
S29 0.00148 -0.00184 -0.00109
S30 0.00114 -0.00035 -0.00087
S31 -0.00072 0.00001 -0.00001
S32 -0.00037 0.00198 0.00141
S33 -0.00059 0.00056 0.00075
S34 0.00149 0.00006 0.00079
S35 -0.00271 -0.00115 -0.01319
S36 -0.00239 0.00215 0.00011
Mn1 -0.00080 0.00011 -0.00307
Mn2 0.00159 -0.00421 0.00245
Mn3 0.00234 0.00130 -0.00314
Mn4 -0.00192 0.00038 0.00024
Mn5 -0.00219 0.00227 0.00019
Mn6 0.00256 -0.00896 0.00512
Mn7 -0.00137 -0.00021 0.00039
Mn8 0.00114 -0.00071 0.00321

S10 moved by 0.00214 0.01485 -0.00004
O1 0.00384 0.03378 0.00257
O2 0.00390 0.00246 0.00050
O3 0.00032 0.00020 0.00038
O4 0.00150 0.00204 -0.00339
Si1 0.04219 0.03478 0.03754
Si2 0.00000 -0.00040 -0.00118
Si3 -0.04247 0.09289 0.03752
Si4 0.00008 0.00283 0.00058
Si5 -0.00620 0.00418 -0.00611
Si6 -0.00213 -0.00282 0.00152
Si7 -0.00114 -0.00018 0.00292
Si8 -0.00602 -0.00987 0.00832
Si9 -0.00196 -0.00040 0.00016
Si10 -0.00108 -0.00097 0.00378
Si11 0.00070 -0.00102 0.00083
Si12 -0.00312 -0.00325 -0.00099
S1 0.00369 -0.00033 0.00077
S2 0.00375 0.01127 0.00976
S3 -0.00221 0.00021 0.00093
S4 -0.00780 0.00056 0.00146
S5 -0.00219 0.00634 0.00745
S6 0.00216 -0.00106 0.00119
S7 -0.00121 -0.00019 0.00226
S8 0.00041 0.00040 0.00025
S9 -0.00164 0.00146 -0.00008
S10 -0.00759 -0.17613 -0.10393
S11 0.00154 -0.00227 -0.00260
S12 0.00064 -0.00139 -0.00003
S13 -0.00178 0.00291 -0.00119
S14 -0.00090 0.00013 0.00017
S15 0.00192 -0.00236 -0.00066
S16 0.02187 0.00205 0.00576
S17 0.00277 -0.00095 -0.00211
S18 -0.00345 -0.00027 -0.00080
S19 0.00304 0.00020 0.00033
S20 0.00016 0.00947 -0.00501
S21 0.00106 -0.00064 0.00006
S22 -0.00129 0.00103 0.00088
S23 0.00015 0.00184 0.00227
S24 -0.00037 0.00045 -0.00045
S25 0.00150 0.00090 -0.00147
S26 -0.00153 0.00339 -0.00138
S27 -0.00298 0.00401 -0.00141
S28 0.00258 -0.00309 -0.00152
S29 0.00187 -0.00259 -0.00125
S30 0.00126 -0.00071 -0.00036
S31 -0.00074 -0.00006 0.00090
S32 -0.00028 0.00174 0.00202
S33 -0.00022 0.00040 0.00040
S34 0.00129 0.00010 0.00106
S35 0.00092 -0.00399 -0.00522
S36 -0.00239 0.00221 0.00022
Mn1 -0.00128 -0.00098 -0.00317
Mn2 0.00201 -0.00704 0.00423
Mn3 0.00051 0.00395 0.00060
Mn4 -0.00151 0.00027 0.00028
Mn5 -0.00178 0.00196 -0.00356
Mn6 0.00133 -0.00925 0.00414
Mn7 -0.00127 -0.00012 -0.00014
Mn8 -0.00046 0.00191 0.00402

S10 moved by -0.00214 -0.01485 0.00004
O1 -0.00209 -0.03317 -0.00109
O2 -0.00660 -0.00569 0.00360
O3 0.00019 0.00008 -0.00133
O4 0.00239 0.00323 -0.00486
Si1 -0.04122 -0.03584 -0.02913
Si2 0.00224 0.00039 0.00358
Si3 0.04397 -0.09469 -0.03961
Si4 0.00009 0.00074 0.00235
Si5 0.00998 -0.00113 0.00232
Si6 -0.00129 0.00219 -0.00146
Si7 -0.00156 0.00032 0.00346
Si8 0.00867 0.00947 -0.00938
Si9 -0.00221 -0.00002 0.00028
Si10 0.00019 0.00102 0.00069
Si11 0.00021 -0.00140 0.00193
Si12 -0.00327 -0.00330 0.00272
S1 0.00363 -0.00074 -0.00027
S2 -0.00485 -0.00707 -0.01564
S3 -0.00052 -0.00281 0.00513
S4 0.00722 0.00184 -0.00151
S5 0.00178 -0.00232 -0.00912
S6 -0.00015 -0.00089 -0.00033
S7 -0.00149 0.00022 -0.00031
S8 0.00037 0.00112 -0.00148
S9 -0.00293 0.00147 -0.00280
S10 0.00691 0.17723 0.10285
S11 0.00184 -0.00159 -0.00268
S12 -0.00127 -0.00156 0.00003
S13 0.00003 -0.00184 0.00051
S14 -0.00033 -0.00052 0.00080
S15 0.00118 -0.00162 -0.00171
S16 -0.01697 -0.00266 -0.00588
S17 0.00287 -0.00094 -0.00226
S18 -0.00614 0.00527 0.00006
S19 0.00292 -0.00177 0.00009
S20 0.00004 0.00891 -0.00545
S21 -0.00082 -0.00013 -0.00058
S22 -0.00103 0.00102 0.00075
S23 0.00028 0.00149 0.00306
S24 0.00052 -0.00099 0.00249
S25 -0.00069 -0.00066 0.00004
S26 -0.00085 0.00174 -0.00064
S27 -0.00475 -0.00274 0.00039
S28 0.00281 -0.00320 -0.00161
S29 0.00193 -0.00275 -0.00036
S30 0.00109 -0.00006 -0.00094
S31 -0.00104 0.00029 -0.00061
S32 -0.00014 0.00190 0.00035
S33 -0.00049 0.00054 0.00081
S34 0.00145 -0.00005 0.00078
S35 0.00250 0.00415 -0.00171
S36 -0.00233 0.00204 -0.00001
Mn1 -0.00016 0.00107 -0.00321
Mn2 0.00069 0.00020 0.00004
Mn3 -0.00019 -0.00358 -0.00185
Mn4 -0.00175 0.00034 0.00032
Mn5 0.00053 -0.00237 0.00243
Mn6 0.00256 -0.00863 0.00586
Mn7 -0.00148 0.00032 0.00033
Mn8 -0.00247 -0.00186 -0.00021

S10 moved by 0.00460 0.00297 0.01396
O1 0.00046 0.01759 -0.00408
O2 0.00150 0.00062 0.00108
O3 0.00003 -0.00045 0.00103
O4 0.00146 0.00229 -0.00332
Si1 0.10363 0.04383 0.08800
Si2 -0.00041 -0.00080 -0.00267
Si3 -0.00884 0.03907 0.03550
Si4 0.00035 0.00233 0.00084
Si5 -0.00303 0.00296 -0.00397
Si6 -0.00186 -0.00195 0.00123
Si7 -0.00110 -0.00002 0.00243
Si8 -0.00285 -0.00678 0.00544
Si9 -0.00192 0.00021 -0.00079
Si10 -0.00106 -0.00026 0.00427
Si11 0.00052 -0.00134 0.00064
Si12 -0.00260 -0.00403 -0.00102
S1 0.00349 -0.00007 0.00082
S2 0.00198 0.01204 0.00574
S3 -0.00211 0.00418 0.00724
S4 -0.00455 0.00108 -0.00356
S5 -0.00379 0.01056 0.01692
S6 0.00209 -0.00081 0.00140
S7 -0.00093 0.00014 0.00239
S8 0.00062 0.00065 -0.00027
S9 -0.00107 0.00227 0.00129
S10 -0.10841 -0.12290 -0.16057
S11 0.00147 -0.00214 -0.00257
S12 0.00007 -0.00123 -0.00027
S13 -0.00121 0.00119 -0.00105
S14 -0.00095 0.00010 0.00014
S15 0.00182 -0.00211 -0.00111
S16 0.01242 0.00218 0.00086
S17 0.00286 -0.00110 -0.00201
S18 -0.00308 0.00088 -0.00144
S19 0.00307 -0.00034 0.00007
S20 0.00019 0.00958 -0.00496
S21 0.00078 0.00030 -0.00017
S22 -0.00121 0.00086 0.00116
S23 0.00016 0.00139 0.00276
S24 -0.00025 -0.00004 -0.00013
S25 0.00119 0.00074 -0.00152
S26 -0.00150 0.00305 -0.00139
S27 -0.00332 0.00278 -0.00128
S28 0.00262 -0.00312 -0.00135
S29 0.00215 -0.00324 -0.00142
S30 0.00122 -0.00059 -0.00037
S31 -0.00119 0.00017 0.00112
S32 -0.00043 0.00179 0.00251
S33 -0.00007 0.00029 0.00043
S34 0.00128 0.00006 0.00127
S35 0.01664 -0.00191 0.00837
S36 -0.00234 0.00217 0.00032
Mn1 -0.00107 -0.00063 -0.00275
Mn2 0.00198 -0.00626 0.00419
Mn3 0.00055 0.00209 0.00063
Mn4 -0.00146 0.00056 0.00002
Mn5 0.00021 -0.00107 -0.00578
Mn6 0.00082 -0.00951 0.00380
Mn7 -0.00127 0.00015 -0.00058
Mn8 -0.00377 0.00262 0.00649

S10 moved by -0.00460 -0.00297 -0.01396
O1 0.00137 -0.01605 0.00581
O2 -0.00423 -0.00387 0.00302
O3 0.00048 0.00075 -0.00200
O4 0.00243 0.00297 -0.00492
Si1 -0.09712 -0.04157 -0.07633
Si2 0.00268 0.00078 0.00507
Si3 0.00794 -0.03787 -0.03445
Si4 -0.00018 0.00126 0.00208
Si5 0.00679 0.00009 0.00020
Si6 -0.00156 0.00131 -0.00117
Si7 -0.00160 0.00017 0.00394
Si8 0.00540 0.00629 -0.00638
Si9 -0.00225 -0.00063 0.00124
Si10 0.00016 0.00031 0.00022
Si11 0.00038 -0.00107 0.00211
Si12 -0.00379 -0.00252 0.00274
S1 0.00383 -0.00099 -0.00031
S2 -0.00309 -0.00770 -0.01161
S3 -0.00060 -0.00673 -0.00155
S4 0.00383 0.00132 0.00353
S5 0.00335 -0.00665 -0.01874
S6 -0.00003 -0.00115 -0.00052
S7 -0.00177 -0.00010 -0.00044
S8 0.00016 0.00087 -0.00095
S9 -0.00350 0.00067 -0.00416
S10 0.10443 0.11693 0.15291
S11 0.00191 -0.00171 -0.00270
S12 -0.00069 -0.00172 0.00027
S13 -0.00051 -0.00019 0.00039
S14 -0.00028 -0.00049 0.00083
S15 0.00128 -0.00187 -0.00127
S16 -0.00773 -0.00279 -0.00110
S17 0.00277 -0.00080 -0.00235
S18 -0.00652 0.00413 0.00068
S19 0.00289 -0.00123 0.00035
S20 0.00000 0.00881 -0.00549
S21 -0.00053 -0.00106 -0.00035
S22 -0.00110 0.00120 0.00046
S23 0.00026 0.00194 0.00257
S24 0.00038 -0.00048 0.00215
S25 -0.00037 -0.00049 0.00008
S26 -0.00089 0.00208 -0.00063
S27 -0.00440 -0.00147 0.00025
S28 0.00276 -0.00318 -0.00179
S29 0.00165 -0.00212 -0.00021
S30 0.00113 -0.00018 -0.00094
S31 -0.00060 0.00007 -0.00083
S32 0.00001 0.00186 -0.00012
S33 -0.00064 0.00065 0.00078
S34 0.00147 -0.00002 0.00058
S35 -0.01270 0.00197 -0.01494
S36 -0.00238 0.00208 -0.00011
Mn1 -0.00037 0.00071 -0.00364
Mn2 0.00070 -0.00062 0.00008
Mn3 -0.00022 -0.00170 -0.00190
Mn4 -0.00179 0.00006 0.00058
Mn5 -0.00142 0.00061 0.00460
Mn6 0.00307 -0.00837 0.00618
Mn7 -0.00147 0.00005 0.00077
Mn8 0.00079 -0.00253 -0.00259

S11 moved by 0.01500 0.00006 0.00001
O1 0.00075 0.00061 0.00073
O2 -0.00140 -0.00129 0.00166
O3 0.00209 0.00179 -0.00086
O4 0.00180 0.00325 -0.00401
Si1 -0.00098 -0.00061 0.00403
Si2 -0.00396 -0.00137 -0.00116
Si3 -0.00057 0.00142 0.00144
Si4 0.03263 -0.04006 -0.02455
Si5 0.00263 0.00032 -0.00193
Si6 -0.00160 -0.00010 0.00024
Si7 -0.00223 0.00148 0.00263
Si8 0.00102 -0.00011 -0.00066
Si9 -0.00477 -0.00111 0.00058
Si10 -0.00032 0.00009 0.00212
Si11 0.00029 -0.00079 0.00118
Si12 -0.00039 -0.00497 0.00103
S1 0.00029 0.00573 0.00428
S2 -0.00024 0.00185 -0.00434
S3 -0.00035 -0.00200 0.00295
S4 -0.00094 0.00165 -0.00057
S5 -0.00045 0.00268 -0.00123
S6 0.00428 -0.00068 0.00246
S7 0.00512 -0.00525 -0.00989
S8 0.00604 -0.01649 -0.00318
S9 -0.00131 0.00117 -0.00118
S10 0.00217 -0.00205 -0.00182
S11 -0.05214 0.08713 0.00567
S12 -0.00038 -0.00138 -0.00014
S13 -0.00096 0.00054 -0.00053
S14 -0.00020 0.00110 0.00106
S15 0.00145 -0.00184 -0.00106
S16 0.00264 -0.00016 -0.00199
S17 0.00537 -0.00398 -0.00187
S18 -0.00498 0.00248 0.00100
S19 0.00297 -0.00082 0.00026
S20 0.00106 0.00717 -0.00521
S21 0.00013 -0.00010 -0.00028
S22 0.00124 0.00001 0.00272
S23 0.00068 0.00147 0.00303
S24 0.00022 -0.00035 0.00109
S25 0.00046 0.00006 -0.00063
S26 -0.00133 0.00261 -0.00081
S27 -0.00375 0.00058 -0.00057
S28 0.00311 -0.00325 -0.00148
S29 0.00190 -0.00284 -0.00058
S30 0.00173 -0.00027 -0.00037
S31 -0.00205 -0.00002 -0.00035
S32 -0.00046 0.00241 0.00210
S33 -0.00064 0.00003 0.00044
S34 0.00167 -0.00032 0.00096
S35 0.00192 0.00004 -0.00373
S36 -0.00241 0.00217 0.00013
Mn1 -0.00108 0.00060 -0.00277
Mn2 0.00144 -0.00379 0.00240
Mn3 0.00195 -0.00964 0.00890
Mn4 0.00466 -0.02017 0.01382
Mn5 -0.00126 0.00168 0.00082
Mn6 -0.00034 -0.00732 0.00703
Mn7 -0.00095 0.00052 -0.00060
Mn8 -0.00129 0.00049 0.00165

S11 moved by -0.01500 -0.00006 -0.00001
O1 0.00099 0.00089 0.00090
O2 -0.00133 -0.00197 0.00244
O3 -0.00159 -0.00151 -0.00011
O4 0.00210 0.00204 -0.00425
Si1 0.00049 -0.00075 0.00296
Si2 0.00623 0.00137 0.00361
Si3 -0.00123 0.00126 -0.00016
Si4 -0.03298 0.04318 0.02715
Si5 0.00111 0.00275 -0.00182
Si6 -0.00181 -0.00053 -0.00017
Si7 -0.00046 -0.00135 0.00374
Si8 0.00156 -0.00032 -0.00030
Si9 0.00061 0.00069 -0.00014
Si10 -0.00058 -0.00004 0.00236
Si11 0.00062 -0.00164 0.00160
Si12 -0.00597 -0.00164 0.00068
S1 0.00701 -0.00673 -0.00373
S2 -0.00093 0.00221 -0.00178
S3 -0.00244 -0.00052 0.00297
S4 0.00030 0.00073 0.00052
S5 0.00000 0.00136 -0.00017
S6 -0.00234 -0.00127 -0.00159
S7 -0.00784 0.00524 0.01170
S8 -0.00529 0.01783 0.00198
S9 -0.00326 0.00176 -0.00170
S10 0.00227 -0.00176 -0.00145
S11 0.05624 -0.09082 -0.01025
S12 -0.00024 -0.00157 0.00013
S13 -0.00076 0.00047 -0.00013
S14 -0.00102 -0.00149 -0.00008
S15 0.00165 -0.00214 -0.00132
S16 0.00204 -0.00047 0.00183
S17 0.00023 0.00212 -0.00249
S18 -0.00462 0.00254 -0.00175
S19 0.00299 -0.00076 0.00015
S20 -0.00087 0.01121 -0.00524
S21 0.00011 -0.00067 -0.00024
S22 -0.00358 0.00205 -0.00112
S23 -0.00026 0.00186 0.00230
S24 -0.00008 -0.00018 0.00094
S25 0.00036 0.00019 -0.00080
S26 -0.00105 0.00251 -0.00121
S27 -0.00397 0.00072 -0.00046
S28 0.00227 -0.00305 -0.00166
S29 0.00191 -0.00251 -0.00103
S30 0.00058 -0.00051 -0.00096
S31 0.00025 0.00026 0.00064
S32 0.00004 0.00124 0.00030
S33 -0.00006 0.00092 0.00077
S34 0.00107 0.00036 0.00088
S35 0.00165 0.00012 -0.00308
S36 -0.00230 0.00209 0.00007
Mn1 -0.00036 -0.00052 -0.00362
Mn2 0.00125 -0.00306 0.00187
Mn3 -0.00189 0.01020 -0.01038
Mn4 -0.00757 0.02103 -0.01330
Mn5 0.00004 -0.00212 -0.00197
Mn6 0.00423 -0.01056 0.00296
Mn7 -0.00180 -0.00033 0.00080
Mn8 -0.00168 -0.00043 0.00220

S11 moved by 0.00214 0.01485 -0.00004
O1 0.00205 0.00208 0.00015
O2 -0.00206 -0.00336 0.00379
O3 -0.00158 -0.00198 0.00033
O4 0.00416 0.00901 -0.00611
Si1 0.00072 0.00045 0.00356
Si2 0.00236 0.00190 0.00051
Si3 -0.00354 0.00101 0.00090
Si4 -0.03569 0.11213 0.06141
Si5 0.00081 0.00405 -0.00314
Si6 -0.00208 0.00027 -0.00377
Si7 0.00056 -0.00269 0.00404
Si8 0.00127 -0.00136 0.00017
Si9 0.00131 0.00104 0.00027
Si10 -0.00125 -0.00067 0.00222
Si11 0.00103 -0.00657 0.00261
Si12 -0.00118 -0.01159 0.00038
S1 0.00166 0.01211 0.01145
S2 -0.00083 0.00163 -0.00245
S3 -0.00039 -0.00056 0.00286
S4 0.00084 0.00246 -0.00215
S5 -0.00038 0.00151 -0.00070
S6 0.00072 -0.00091 0.00066
S7 -0.00126 -0.00363 0.00133
S8 -0.01696 0.02392 0.00567
S9 -0.00250 0.00061 -0.00079
S10 0.00242 -0.00229 -0.00188
S11 0.08182 -0.22457 -0.01690
S12 -0.00039 -0.00047 -0.00037
S13 -0.00032 0.00042 0.00045
S14 0.00023 0.00290 0.00281
S15 0.00203 -0.00235 -0.00108
S16 0.00212 -0.00200 0.00119
S17 -0.00066 0.00322 -0.00276
S18 -0.00422 0.00150 -0.00115
S19 0.00333 -0.00013 0.00111
S20 -0.00164 0.01301 -0.00528
S21 0.00020 -0.00090 -0.00023
S22 -0.00429 0.00163 -0.00106
S23 -0.00038 0.00206 0.00210
S24 -0.00019 -0.00012 0.00084
S25 0.00052 0.00043 -0.00088
S26 -0.00095 0.00255 -0.00132
S27 -0.00398 0.00109 -0.00032
S28 0.00197 -0.00305 -0.00183
S29 0.00176 -0.00184 -0.00138
S30 0.00242 0.00444 0.00025
S31 -0.00129 0.00080 0.00110
S32 -0.00062 0.00267 0.00337
S33 0.00012 0.00188 0.00107
S34 0.00039 0.00092 0.00058
S35 0.00180 -0.00028 -0.00327
S36 -0.00344 0.00601 -0.00123
Mn1 -0.00017 -0.00127 -0.00405
Mn2 0.00104 -0.00296 0.00163
Mn3 -0.00976 0.02970 -0.03197
Mn4 -0.02085 0.03865 -0.02845
Mn5 -0.00038 0.00036 -0.00134
Mn6 0.00580 -0.01201 0.00123
Mn7 -0.00105 -0.00028 0.00235
Mn8 -0.00121 -0.00058 0.00350

S11 moved by -0.00214 -0.01485 0.00004
O1 -0.00029 -0.00056 0.00146
O2 -0.00068 0.00007 0.00033
O3 0.00206 0.00224 -0.00128
O4 -0.00026 -0.00370 -0.00215
Si1 -0.00122 -0.00182 0.00344
Si2 -0.00004 -0.00192 0.00188
Si3 0.00173 0.00165 0.00041
Si4 0.03862 -0.11308 -0.06301
Si5 0.00296 -0.00094 -0.00061
Si6 -0.00134 -0.00089 0.00380
Si7 -0.00325 0.00281 0.00236
Si8 0.00131 0.00092 -0.00113
Si9 -0.00545 -0.00143 0.00018
Si10 0.00034 0.00071 0.00226
Si11 -0.00011 0.00411 0.00014
Si12 -0.00523 0.00503 0.00132
S1 0.00564 -0.01329 -0.01115
S2 -0.00033 0.00243 -0.00367
S3 -0.00234 -0.00198 0.00308
S4 -0.00148 -0.00008 0.00209
S5 -0.00008 0.00257 -0.00072
S6 0.00133 -0.00101 0.00023
S7 -0.00154 0.00374 0.00076
S8 0.01812 -0.02283 -0.00693
S9 -0.00208 0.00234 -0.00208
S10 0.00202 -0.00151 -0.00139
S11 -0.08075 0.22433 0.01652
S12 -0.00023 -0.00249 0.00036
S13 -0.00141 0.00058 -0.00111
S14 -0.00140 -0.00322 -0.00179
S15 0.00106 -0.00163 -0.00130
S16 0.00256 0.00134 -0.00143
S17 0.00628 -0.00508 -0.00162
S18 -0.00540 0.00351 0.00036
S19 0.00264 -0.00144 -0.00069
S20 0.00182 0.00539 -0.00518
S21 0.00003 0.00013 -0.00029
S22 0.00197 0.00042 0.00269
S23 0.00080 0.00126 0.00323
S24 0.00033 -0.00041 0.00118
S25 0.00030 -0.00018 -0.00055
S26 -0.00143 0.00256 -0.00070
S27 -0.00374 0.00021 -0.00071
S28 0.00340 -0.00326 -0.00131
S29 0.00204 -0.00350 -0.00024
S30 -0.00007 -0.00508 -0.00151
S31 -0.00049 -0.00056 -0.00081
S32 0.00020 0.00097 -0.00100
S33 -0.00081 -0.00093 0.00015
S34 0.00234 -0.00086 0.00126
S35 0.00176 0.00044 -0.00355
S36 -0.00129 -0.00170 0.00141
Mn1 -0.00127 0.00134 -0.00236
Mn2 0.00164 -0.00387 0.00263
Mn3 0.01052 -0.02985 0.03201
Mn4 0.01636 -0.03637 0.02752
Mn5 -0.00083 -0.00084 0.00019
Mn6 -0.00191 -0.00589 0.00878
Mn7 -0.00169 0.00048 -0.00212
Mn8 -0.00176 0.00063 0.00036

S11 moved by 0.00460 0.00297 0.01396
O1 -0.00021 0.00003 0.00119
O2 -0.00062 -0.00033 0.00233
O3 -0.00100 -0.00097 -0.00050
O4 0.00325 0.00693 -0.00498
Si1 0.00268 0.00089 0.00078
Si2 0.00705 0.00039 0.00597
Si3 0.00224 0.00164 0.00162
Si4 -0.02115 0.07462 0.08093
Si5 0.00046 -0.00109 -0.00540
Si6 -0.00271 -0.00141 -0.00061
Si7 -0.00145 0.00021 0.00522
Si8 0.00144 0.00003 -0.00173
Si9 -0.00466 0.00102 -0.00003
Si10 -0.00102 0.00026 0.00137
Si11 -0.00110 -0.00185 0.00483
Si12 0.00263 -0.01015 -0.00250
S1 -0.00073 0.01688 0.01184
S2 -0.00182 0.00231 -0.00051
S3 -0.00052 -0.00105 0.00338
S4 -0.00172 0.00001 0.00122
S5 -0.00070 0.00215 -0.00145
S6 0.00065 -0.00126 -0.00019
S7 -0.01391 0.00570 0.00791
S8 0.00385 -0.00664 -0.00722
S9 -0.00363 0.00290 -0.00256
S10 0.00145 -0.00187 -0.00145
S11 0.00916 -0.03654 -0.16857
S12 -0.00058 -0.00066 0.00004
S13 -0.00032 0.00063 -0.00019
S14 0.00009 0.00227 0.00135
S15 0.00238 -0.00166 -0.00020
S16 -0.00093 0.00050 0.00766
S17 0.00245 -0.00061 -0.00337
S18 -0.00457 0.00200 0.00366
S19 0.00326 -0.00046 0.00069
S20 0.00024 0.00918 -0.00594
S21 0.00001 0.00017 -0.00024
S22 0.00261 -0.00101 0.00330
S23 0.00093 0.00108 0.00345
S24 0.00038 -0.00037 0.00144
S25 0.00044 0.00002 -0.00037
S26 -0.00121 0.00240 -0.00029
S27 -0.00382 0.00074 -0.00022
S28 0.00296 -0.00362 -0.00209
S29 0.00209 -0.00324 0.00009
S30 0.00167 0.00070 -0.00135
S31 -0.00225 0.00083 0.00009
S32 -0.00079 0.00276 0.00389
S33 -0.00015 0.00149 0.00003
S34 0.00177 -0.00006 0.00017
S35 0.00119 0.00003 -0.00192
S36 -0.00169 0.00083 -0.00016
Mn1 -0.00087 -0.00011 -0.00289
Mn2 0.00157 -0.00373 0.00152
Mn3 0.00763 -0.02780 0.03618
Mn4 0.00857 -0.02594 0.02265
Mn5 0.00034 -0.00233 -0.00330
Mn6 0.00072 -0.00895 0.00706
Mn7 -0.00095 0.00097 -0.00138
Mn8 -0.00109 0.00116 -0.00026

S11 moved by -0.00460 -0.00297 -0.01396
O1 0.00194 0.00147 0.00043
O2 -0.00210 -0.00291 0.00176
O3 0.00152 0.00127 -0.00045
O4 0.00062 -0.00175 -0.00326
Si1 -0.00317 -0.00224 0.00621
Si2 -0.00481 -0.00042 -0.00361
Si3 -0.00400 0.00105 -0.00030
Si4 0.02347 -0.07472 -0.07982
Si5 0.00330 0.00413 0.00164
Si6 -0.00072 0.00076 0.00068
Si7 -0.00125 -0.00006 0.00113
Si8 0.00114 -0.00046 0.00076
Si9 0.00049 -0.00144 0.00046
Si10 0.00012 -0.00020 0.00311
Si11 0.00201 -0.00053 -0.00206
Si12 -0.00908 0.00360 0.00422
S1 0.00805 -0.01826 -0.01156
S2 0.00065 0.00176 -0.00561
S3 -0.00222 -0.00150 0.00257
S4 0.00106 0.00236 -0.00127
S5 0.00024 0.00193 0.00002
S6 0.00140 -0.00068 0.00107
S7 0.01139 -0.00572 -0.00602
S8 -0.00315 0.00829 0.00600
S9 -0.00093 0.00003 -0.00029
S10 0.00298 -0.00194 -0.00182
S11 -0.00815 0.03763 0.16390
S12 -0.00004 -0.00229 -0.00004
S13 -0.00140 0.00038 -0.00048
S14 -0.00129 -0.00262 -0.00037
S15 0.00072 -0.00232 -0.00218
S16 0.00557 -0.00110 -0.00773
S17 0.00325 -0.00133 -0.00101
S18 -0.00504 0.00301 -0.00435
S19 0.00271 -0.00112 -0.00028
S20 -0.00004 0.00920 -0.00451
S21 0.00023 -0.00094 -0.00028
S22 -0.00495 0.00308 -0.00170
S23 -0.00051 0.00224 0.00188
S24 -0.00023 -0.00016 0.00058
S25 0.00038 0.00022 -0.00107
S26 -0.00117 0.00273 -0.00173
S27 -0.00390 0.00055 -0.00081
S28 0.00243 -0.00267 -0.00104
S29 0.00171 -0.00212 -0.00169
S30 0.00065 -0.00150 -0.00001
S31 0.00048 -0.00060 0.00021
S32 0.00038 0.00088 -0.00153
S33 -0.00055 -0.00053 0.00117
S34 0.00097 0.00010 0.00168
S35 0.00238 0.00013 -0.00489
S36 -0.00302 0.00339 0.00038
Mn1 -0.00057 0.00019 -0.00348
Mn2 0.00112 -0.00313 0.00274
Mn3 -0.00709 0.02650 -0.03604
Mn4 -0.01190 0.02728 -0.02199
Mn5 -0.00155 0.00189 0.00215
Mn6 0.00318 -0.00893 0.00290
Mn7 -0.00180 -0.00077 0.00155
Mn8 -0.00187 -0.00109 0.00409

S12 moved by 0.01500 0.00006 0.00001
O1 0.00078 0.00098 0.00066
O2 0.00092 0.00173 -0.00576
O3 -0.00038 -0.00016 0.00030
O4 0.00297 0.00494 -0.00956
Si1 0.00198 -0.00498 0.00143
Si2 0.00212 0.00010 0.00083
Si3 -0.00016 0.00032 0.00056
Si4 0.00049 0.00184 0.00198
Si5 0.01407 0.00765 0.02667
Si6 -0.00495 -0.00364 0.00199
Si7 -0.00182 -0.00035 0.00328
Si8 0.00152 -0.00009 0.00029
Si9 -0.00173 -0.00110 -0.00129
Si10 -0.00128 0.00013 -0.00022
Si11 -0.00066 -0.00352 0.00263
Si12 0.00063 -0.00445 0.01227
S1 0.00325 -0.00200 -0.00083
S2 -0.00003 0.00330 -0.00092
S3 -0.00144 -0.00118 0.00290
S4 -0.00101 0.00120 -0.00012
S5 -0.00028 0.00215 -0.00049
S6 0.00100 -0.00094 0.00058
S7 -0.00157 0.00001 0.00055
S8 0.00025 0.00081 -0.00118
S9 -0.00298 0.00138 -0.00141
S10 0.00147 -0.00083 -0.00119
S11 0.00163 -0.00199 -0.00288
S12 -0.18588 -0.00521 -0.02455
S13 0.00014 0.00071 -0.00014
S14 -0.00063 0.00019 -0.00017
S15 0.15266 -0.00747 0.00101
S16 0.00267 -0.00030 0.00359
S17 0.00284 -0.00081 -0.00210
S18 -0.00572 -0.00131 -0.00511
S19 0.00350 -0.00004 0.00079
S20 0.00014 0.00930 -0.00527
S21 0.00009 -0.00045 0.00045
S22 -0.00018 0.00172 0.00152
S23 0.00095 0.00166 0.00157
S24 -0.00059 -0.00005 0.00057
S25 0.00021 -0.00008 -0.00035
S26 -0.00062 0.00143 -0.00007
S27 -0.00396 0.00038 -0.00044
S28 0.00284 -0.00273 -0.00116
S29 0.00231 -0.00219 0.00015
S30 0.00162 -0.00054 -0.00070
S31 -0.00090 0.00101 0.00055
S32 0.01330 0.00910 -0.00383
S33 -0.00038 0.00085 0.00028
S34 0.00174 0.00030 0.00079
S35 -0.00050 0.00090 -0.00357
S36 -0.00214 0.00264 -0.00009
Mn1 -0.00072 -0.00006 -0.00320
Mn2 0.00196 -0.00162 0.00035
Mn3 0.00169 -0.00032 0.00013
Mn4 -0.00207 0.00010 -0.00002
Mn5 0.00176 -0.00098 0.00082
Mn6 0.00218 -0.00868 0.00521
Mn7 -0.00216 -0.00045 0.00094
Mn8 -0.00098 0.00166 0.00101

S12 moved by -0.01500 -0.00006 -0.00001
O1 0.00096 0.00051 0.00097
O2 -0.00360 -0.00500 0.00998
O3 0.00089 0.00045 -0.00125
O4 0.00087 0.00027 0.00142
Si1 -0.00238 0.00355 0.00534
Si2 0.00012 -0.00010 0.00157
Si3 -0.00162 0.00235 0.00073
Si4 -0.00037 0.00173 0.00092
Si5 -0.01089 -0.00455 -0.03074
Si6 0.00156 0.00304 -0.00194
Si7 -0.00087 0.00049 0.00309
Si8 0.00106 -0.00034 -0.00125
Si9 -0.00244 0.00068 0.00174
Si10 0.00037 -0.00006 0.00469
Si11 0.00159 0.00116 0.00010
Si12 -0.00713 -0.00215 -0.01100
S1 0.00409 0.00096 0.00137
S2 -0.00119 0.00084 -0.00510
S3 -0.00129 -0.00134 0.00305
S4 0.00037 0.00117 0.00008
S5 -0.00019 0.00193 -0.00093
S6 0.00104 -0.00101 0.00029
S7 -0.00109 0.00002 0.00139
S8 0.00053 0.00071 -0.00003
S9 -0.00157 0.00156 -0.00147
S10 0.00294 -0.00297 -0.00204
S11 0.00176 -0.00185 -0.00238
S12 0.19878 0.00026 0.02632
S13 -0.00186 0.00030 -0.00052
S14 -0.00059 -0.00058 0.00115
S15 -0.16257 0.00529 -0.00487
S16 0.00178 -0.00039 -0.00396
S17 0.00280 -0.00109 -0.00227
S18 -0.00380 0.00639 0.00448
S19 0.00247 -0.00154 -0.00038
S20 0.00005 0.00909 -0.00518
S21 0.00014 -0.00030 -0.00098
S22 -0.00215 0.00032 0.00010
S23 -0.00053 0.00161 0.00377
S24 0.00074 -0.00048 0.00146
S25 0.00061 0.00032 -0.00108
S26 -0.00175 0.00365 -0.00193
S27 -0.00376 0.00091 -0.00059
S28 0.00254 -0.00356 -0.00198
S29 0.00149 -0.00318 -0.00177
S30 0.00072 -0.00022 -0.00060
S31 -0.00083 -0.00075 -0.00025
S32 -0.01357 -0.00534 0.00654
S33 -0.00033 0.00008 0.00093
S34 0.00100 -0.00026 0.00106
S35 0.00409 -0.00068 -0.00321
S36 -0.00258 0.00160 0.00030
Mn1 -0.00072 0.00014 -0.00320
Mn2 0.00073 -0.00516 0.00386
Mn3 -0.00142 0.00070 -0.00142
Mn4 -0.00118 0.00051 0.00062
Mn5 -0.00298 0.00052 -0.00188
Mn6 0.00170 -0.00920 0.00477
Mn7 -0.00059 0.00066 -0.00073
Mn8 -0.00198 -0.00162 0.00282

S12 moved by 0.00214 0.01485 -0.00004
O1 0.00068 0.00036 0.00102
O2 -0.00269 -0.00204 0.00345
O3 0.00072 0.00060 -0.00097
O4 0.00195 0.00136 -0.00357
Si1 -0.00263 -0.00302 0.00200
Si2 0.00092 -0.00078 0.00130
Si3 -0.00105 0.00180 0.00009
Si4 -0.00270 -0.00007 0.00080
Si5 0.00637 0.00055 -0.00971
Si6 -0.00132 -0.00048 -0.00100
Si7 -0.00147 0.00061 0.00318
Si8 0.00184 0.00026 -0.00024
Si9 -0.00274 0.00015 0.00088
Si10 -0.00182 0.00232 -0.00006
Si11 0.00097 0.00059 0.00007
Si12 -0.00419 0.00467 -0.02465
S1 0.00531 0.00061 0.00498
S2 -0.00046 0.00422 -0.00243
S3 -0.00131 -0.00130 0.00295
S4 -0.00011 0.00116 0.00024
S5 -0.00023 0.00206 -0.00050
S6 0.00102 -0.00090 0.00052
S7 -0.00098 0.00044 0.00091
S8 0.00070 0.00107 0.00015
S9 -0.00193 0.00219 -0.00168
S10 0.00271 -0.00175 -0.00151
S11 0.00177 -0.00093 -0.00205
S12 -0.03075 -0.19506 0.02629
S13 -0.00071 0.00072 0.00007
S14 -0.00046 -0.00021 0.00087
S15 0.03345 0.01432 0.00412
S16 0.00306 -0.00009 0.00266
S17 0.00296 -0.00123 -0.00212
S18 -0.00423 0.00514 0.00141
S19 0.00321 -0.00092 0.00085
S20 0.00050 0.00856 -0.00454
S21 -0.00013 -0.00023 -0.00012
S22 -0.00140 0.00133 0.00061
S23 0.00016 0.00173 0.00219
S24 0.00002 -0.00020 0.00094
S25 0.00010 -0.00033 -0.00019
S26 -0.00050 0.00265 0.00034
S27 -0.00399 0.00041 -0.00037
S28 0.00274 -0.00343 -0.00174
S29 0.00277 -0.00334 -0.00061
S30 0.00102 -0.00023 -0.00071
S31 0.00425 -0.00023 0.00541
S32 -0.00975 0.16603 -0.01245
S33 -0.00030 0.00036 0.00078
S34 0.00138 -0.00023 0.00096
S35 0.00320 0.00239 -0.00360
S36 -0.00241 0.00159 -0.00003
Mn1 -0.00077 0.00017 -0.00396
Mn2 0.00259 -0.00336 0.00073
Mn3 0.00073 -0.00005 -0.00175
Mn4 -0.00136 0.00012 0.00060
Mn5 -0.00313 -0.00212 0.00152
Mn6 0.00063 -0.00958 0.00372
Mn7 -0.00182 0.00110 0.00153
Mn8 -0.00041 0.00045 0.00244

S12 moved by -0.00214 -0.01485 0.00004
O1 0.00105 0.00113 0.00061
O2 -0.00003 -0.00117 0.00056
O3 -0.00021 -0.00030 0.00002
O4 0.00184 0.00380 -0.00455
Si1 0.00216 0.00171 0.00498
Si2 0.00136 0.00076 0.00109
Si3 -0.00072 0.00088 0.00121
Si4 0.00290 0.00366 0.00213
Si5 -0.00260 0.00263 0.00625
Si6 -0.00213 -0.00023 0.00108
Si7 -0.00123 -0.00048 0.00319
Si8 0.00077 -0.00069 -0.00073
Si9 -0.00142 -0.00058 -0.00044
Si10 0.00085 -0.00220 0.00442
Si11 -0.00006 -0.00297 0.00268
Si12 -0.00210 -0.01165 0.02673
S1 0.00197 -0.00165 -0.00459
S2 -0.00075 -0.00016 -0.00368
S3 -0.00142 -0.00122 0.00300
S4 -0.00055 0.00120 -0.00029
S5 -0.00023 0.00201 -0.00092
S6 0.00102 -0.00104 0.00036
S7 -0.00172 -0.00040 0.00104
S8 0.00007 0.00045 -0.00139
S9 -0.00264 0.00075 -0.00119
S10 0.00172 -0.00206 -0.00175
S11 0.00161 -0.00292 -0.00323
S12 0.02770 0.20456 -0.02941
S13 -0.00101 0.00031 -0.00073
S14 -0.00076 -0.00018 0.00010
S15 -0.03011 -0.01800 -0.00654
S16 0.00160 -0.00056 -0.00289
S17 0.00268 -0.00066 -0.00224
S18 -0.00541 -0.00020 -0.00225
S19 0.00277 -0.00065 -0.00041
S20 -0.00030 0.00982 -0.00591
S21 0.00037 -0.00054 -0.00039
S22 -0.00092 0.00076 0.00104
S23 0.00026 0.00157 0.00314
S24 0.00011 -0.00033 0.00109
S25 0.00071 0.00057 -0.00123
S26 -0.00186 0.00247 -0.00227
S27 -0.00374 0.00090 -0.00065
S28 0.00264 -0.00287 -0.00140
S29 0.00105 -0.00203 -0.00098
S30 0.00133 -0.00054 -0.00060
S31 -0.00597 0.00050 -0.00514
S32 0.01149 -0.17481 0.01750
S33 -0.00041 0.00056 0.00042
S34 0.00137 0.00027 0.00088
S35 0.00038 -0.00224 -0.00320
S36 -0.00230 0.00265 0.00023
Mn1 -0.00067 -0.00010 -0.00244
Mn2 0.00015 -0.00353 0.00350
Mn3 -0.00042 0.00042 0.00050
Mn4 -0.00190 0.00049 0.00000
Mn5 0.00194 0.00169 -0.00267
Mn6 0.00326 -0.00829 0.00626
Mn7 -0.00095 -0.00089 -0.00128
Mn8 -0.00257 -0.00038 0.00136

S12 moved by 0.00460 0.00297 0.01396
O1 0.00104 0.00101 0.00071
O2 0.00020 -0.00069 -0.00184
O3 0.00011 0.00039 0.00012
O4 0.00034 -0.00045 -0.00053
Si1 -0.00159 -0.00215 0.00566
Si2 0.00224 -0.00048 0.00045
Si3 -0.00130 0.00117 0.00044
Si4 -0.00088 0.00050 0.00128
Si5 0.01578 0.00703 0.00544
Si6 -0.00269 -0.00198 0.00114
Si7 -0.00148 0.00018 0.00310
Si8 0.00152 -0.00047 -0.00020
Si9 -0.00273 -0.00078 -0.00041
Si10 -0.00081 -0.00056 0.00115
Si11 0.00100 0.00031 0.00122
Si12 -0.00402 -0.01651 0.00104
S1 0.00487 -0.00270 0.00598
S2 0.00082 0.00219 -0.00289
S3 -0.00146 -0.00122 0.00291
S4 0.00029 0.00144 0.00007
S5 -0.00013 0.00198 -0.00057
S6 0.00102 -0.00082 0.00067
S7 -0.00188 0.00024 0.00097
S8 0.00068 0.00108 -0.00008
S9 -0.00252 0.00176 -0.00114
S10 0.00250 -0.00166 -0.00188
S11 0.00156 -0.00207 -0.00245
S12 -0.08292 -0.01315 -0.06050
S13 -0.00053 0.00074 -0.00036
S14 -0.00058 0.00005 0.00017
S15 0.05288 -0.00378 0.01679
S16 0.00485 0.00055 0.00481
S17 0.00288 -0.00105 -0.00219
S18 -0.00119 0.00458 0.00267
S19 0.00318 -0.00024 0.00053
S20 0.00019 0.00908 -0.00506
S21 0.00038 -0.00038 0.00014
S22 -0.00068 0.00137 0.00141
S23 0.00038 0.00187 0.00206
S24 -0.00042 -0.00020 0.00085
S25 0.00028 0.00008 -0.00042
S26 -0.00084 0.00309 -0.00013
S27 -0.00389 0.00073 -0.00049
S28 0.00282 -0.00312 -0.00144
S29 0.00212 -0.00163 -0.00045
S30 0.00126 -0.00044 -0.00057
S31 0.00076 0.00102 0.00152
S32 0.00835 0.02522 0.01899
S33 -0.00041 0.00026 0.00069
S34 0.00133 -0.00011 0.00091
S35 0.00139 -0.00015 -0.00439
S36 -0.00236 0.00188 -0.00002
Mn1 -0.00082 -0.00008 -0.00333
Mn2 0.00093 -0.00381 0.00202
Mn3 0.00074 -0.00039 -0.00189
Mn4 -0.00167 0.00055 0.00022
Mn5 0.00078 -0.00037 -0.00042
Mn6 0.00193 -0.00900 0.00453
Mn7 -0.00141 0.00011 0.00067
Mn8 -0.00224 0.00001 0.00232

S12 moved by -0.00460 -0.00297 -0.01396
O1 0.00069 0.00049 0.00091
O2 -0.00297 -0.00254 0.00590
O3 0.00040 -0.00011 -0.00108
O4 0.00357 0.00577 -0.00775
Si1 0.00111 0.00081 0.00136
Si2 0.00004 0.00046 0.00197
Si3 -0.00045 0.00149 0.00087
Si4 0.00099 0.00303 0.00169
Si5 -0.01204 -0.00409 -0.00908
Si6 -0.00076 0.00138 -0.00109
Si7 -0.00122 -0.00004 0.00328
Si8 0.00106 0.00004 -0.00076
Si9 -0.00147 0.00037 0.00082
Si10 -0.00006 0.00060 0.00337
Si11 -0.00011 -0.00274 0.00154
Si12 -0.00235 0.00989 0.00062
S1 0.00250 0.00158 -0.00510
S2 -0.00193 0.00185 -0.00327
S3 -0.00127 -0.00132 0.00303
S4 -0.00098 0.00093 -0.00013
S5 -0.00034 0.00210 -0.00086
S6 0.00102 -0.00112 0.00020
S7 -0.00082 -0.00020 0.00097
S8 0.00012 0.00044 -0.00117
S9 -0.00204 0.00118 -0.00174
S10 0.00193 -0.00215 -0.00140
S11 0.00182 -0.00177 -0.00284
S12 0.08324 0.00895 0.06008
S13 -0.00120 0.00025 -0.00030
S14 -0.00064 -0.00045 0.00081
S15 -0.05062 0.00032 -0.01874
S16 -0.00020 -0.00116 -0.00504
S17 0.00276 -0.00084 -0.00218
S18 -0.00866 0.00021 -0.00374
S19 0.00278 -0.00134 -0.00012
S20 0.00000 0.00930 -0.00539
S21 -0.00015 -0.00037 -0.00066
S22 -0.00162 0.00067 0.00023
S23 0.00005 0.00144 0.00328
S24 0.00056 -0.00033 0.00118
S25 0.00054 0.00016 -0.00102
S26 -0.00154 0.00208 -0.00191
S27 -0.00383 0.00057 -0.00055
S28 0.00258 -0.00318 -0.00170
S29 0.00168 -0.00371 -0.00116
S30 0.00109 -0.00033 -0.00074
S31 -0.00256 -0.00079 -0.00122
S32 -0.00871 -0.02045 -0.01662
S33 -0.00030 0.00068 0.00052
S34 0.00141 0.00016 0.00093
S35 0.00217 0.00031 -0.00242
S36 -0.00236 0.00237 0.00022
Mn1 -0.00061 0.00017 -0.00305
Mn2 0.00176 -0.00304 0.00227
Mn3 -0.00041 0.00074 0.00067
Mn4 -0.00157 0.00007 0.00040
Mn5 -0.00200 -0.00009 -0.00075
Mn6 0.00195 -0.00888 0.00547
Mn7 -0.00132 0.00011 -0.00050
Mn8 -0.00072 0.00008 0.00150

S13 moved by 0.01500 0.00006 0.00001
O1 0.00128 0.00391 -0.00054
O2 0.02882 0.01145 -0.00909
O3 0.00016 -0.00006 -0.00016
O4 0.00148 0.00183 -0.00295
Si1 -0.00304 0.00094 0.00604
Si2 0.00126 -0.00017 0.00070
Si3 -0.00338 0.00073 0.00248
Si4 0.00086 0.00155 0.00075
Si5 -0.00473 -0.01118 0.00603
Si6 0.15480 -0.04848 0.00554
Si7 -0.00016 -0.00133 0.00491
Si8 0.00586 -0.00831 -0.00234
Si9 -0.00197 -0.00003 -0.00028
Si10 0.00882 0.00264 0.00692
Si11 -0.00055 -0.00198 -0.00253
Si12 -0.00195 -0.00282 0.00067
S1 0.00340 -0.00045 0.00034
S2 0.00178 -0.00143 0.00079
S3 -0.00122 -0.00106 0.00305
S4 0.00083 0.00080 -0.00011
S5 -0.00025 0.00211 -0.00097
S6 0.00124 -0.00100 0.00080
S7 -0.00167 0.00015 0.00142
S8 0.00006 0.00102 -0.00033
S9 -0.00225 0.00162 -0.00116
S10 0.00374 -0.00303 -0.00227
S11 0.00159 -0.00136 -0.00215
S12 0.00069 -0.00147 0.00003
S13 -0.25837 0.02395 -0.01717
S14 0.01599 -0.00606 0.00285
S15 0.00130 -0.00144 -0.00263
S16 0.00557 0.00098 -0.00146
S17 0.00877 -0.00081 -0.01003
S18 -0.00396 0.00420 -0.00061
S19 0.00673 -0.00929 -0.00309
S20 -0.00019 0.01008 -0.00664
S21 -0.00040 -0.00008 0.00038
S22 -0.00073 0.00084 0.00066
S23 0.00023 0.00166 0.00273
S24 0.00049 0.00054 0.00186
S25 -0.00262 0.00179 0.00023
S26 -0.00474 0.00401 -0.00135
S27 0.00495 0.01329 0.00373
S28 0.00257 -0.00307 -0.00165
S29 0.00092 -0.00288 -0.00180
S30 -0.00033 0.00193 0.00369
S31 -0.00160 0.00009 0.00024
S32 -0.00044 0.00173 0.00101
S33 0.00116 -0.00072 0.00378
S34 0.00269 0.00108 0.00077
S35 0.00286 -0.00076 -0.00401
S36 -0.00184 0.00247 0.00118
Mn1 0.01620 0.01868 -0.00991
Mn2 0.01676 0.00352 0.01885
Mn3 -0.00021 -0.00022 -0.00080
Mn4 -0.00464 -0.00065 -0.00124
Mn5 -0.00087 0.00074 -0.00219
Mn6 0.00227 -0.00958 0.00503
Mn7 -0.00178 -0.00073 -0.00051
Mn8 -0.00227 0.00011 0.00254

S13 moved by -0.01500 -0.00006 -0.00001
O1 0.00045 -0.00241 0.00216
O2 -0.03243 -0.01492 0.01344
O3 0.00035 0.00034 -0.00080
O4 0.00241 0.00344 -0.00531
Si1 0.00255 -0.00230 0.00093
Si2 0.00099 0.00015 0.00170
Si3 0.00161 0.00195 -0.00118
Si4 -0.00070 0.00203 0.00218
Si5 0.00850 0.01437 -0.00987
Si6 -0.17106 0.05244 -0.00589
Si7 -0.00253 0.00146 0.00143
Si8 -0.00322 0.00787 0.00138
Si9 -0.00220 -0.00038 0.00071
Si10 -0.00983 -0.00256 -0.00248
Si11 0.00146 -0.00042 0.00533
Si12 -0.00445 -0.00374 0.00105
S1 0.00392 -0.00062 0.00016
S2 -0.00296 0.00551 -0.00690
S3 -0.00150 -0.00148 0.00290
S4 -0.00149 0.00157 0.00007
S5 -0.00022 0.00197 -0.00045
S6 0.00080 -0.00094 0.00008
S7 -0.00103 -0.00011 0.00053
S8 0.00072 0.00050 -0.00090
S9 -0.00232 0.00131 -0.00170
S10 0.00068 -0.00078 -0.00099
S11 0.00179 -0.00249 -0.00313
S12 -0.00132 -0.00148 -0.00003
S13 0.26977 -0.02902 0.01656
S14 -0.01758 0.00579 -0.00208
S15 0.00180 -0.00255 0.00027
S16 -0.00090 -0.00161 0.00130
S17 -0.00316 -0.00106 0.00562
S18 -0.00564 0.00080 -0.00013
S19 -0.00082 0.00789 0.00358
S20 0.00038 0.00827 -0.00377
S21 0.00064 -0.00069 -0.00090
S22 -0.00158 0.00121 0.00096
S23 0.00019 0.00167 0.00260
S24 -0.00035 -0.00107 0.00017
S25 0.00344 -0.00160 -0.00169
S26 0.00241 0.00103 -0.00077
S27 -0.01255 -0.01187 -0.00471
S28 0.00281 -0.00323 -0.00148
S29 0.00290 -0.00248 0.00021
S30 0.00270 -0.00271 -0.00509
S31 -0.00019 0.00015 0.00005
S32 0.00002 0.00191 0.00138
S33 -0.00190 0.00167 -0.00261
S34 0.00005 -0.00104 0.00107
S35 0.00070 0.00093 -0.00280
S36 -0.00288 0.00177 -0.00098
Mn1 -0.01719 -0.01766 0.00297
Mn2 -0.01358 -0.01006 -0.01354
Mn3 0.00052 0.00060 -0.00046
Mn4 0.00141 0.00128 0.00185
Mn5 -0.00035 -0.00119 0.00105
Mn6 0.00161 -0.00829 0.00495
Mn7 -0.00098 0.00095 0.00073
Mn8 -0.00070 -0.00005 0.00130

S13 moved by 0.00214 0.01485 -0.00004
O1 0.00235 0.00318 -0.00001
O2 0.01898 0.00111 -0.00343
O3 -0.00019 -0.00071 0.00013
O4 0.00219 0.00318 -0.00433
Si1 -0.00004 -0.00139 0.00428
Si2 0.00111 0.00033 0.00025
Si3 -0.00109 -0.00099 0.00032
Si4 0.00026 0.00152 0.00165
Si5 -0.00104 -0.00461 0.00201
Si6 -0.04237 0.03488 -0.00216
Si7 -0.00227 0.00137 0.00397
Si8 -0.00162 -0.00207 -0.00171
Si9 -0.00192 0.00061 -0.00044
Si10 0.00021 -0.00071 -0.00179
Si11 0.00018 -0.00202 0.00075
Si12 -0.00294 -0.00357 0.00148
S1 0.00355 -0.00050 0.00012
S2 -0.00166 0.00294 -0.00535
S3 -0.00084 -0.00163 0.00285
S4 -0.00049 0.00183 0.00001
S5 -0.00032 0.00229 -0.00076
S6 0.00107 -0.00095 0.00101
S7 -0.00123 0.00006 0.00098
S8 0.00020 0.00105 -0.00059
S9 -0.00225 0.00186 -0.00134
S10 0.00166 0.00040 -0.00125
S11 0.00171 -0.00193 -0.00243
S12 0.00003 -0.00130 0.00016
S13 -0.01306 -0.08804 0.00528
S14 -0.00030 -0.00181 0.00026
S15 0.00144 -0.00167 -0.00200
S16 0.00332 0.00049 -0.00049
S17 0.00387 -0.00207 -0.00275
S18 -0.00456 0.00367 -0.00043
S19 -0.00314 0.00021 0.00107
S20 0.00045 0.01035 -0.00721
S21 0.00002 -0.00043 0.00002
S22 -0.00121 0.00085 0.00108
S23 0.00019 0.00170 0.00293
S24 0.00053 -0.00017 0.00126
S25 0.00177 0.00497 0.00197
S26 -0.00156 0.00312 0.00311
S27 0.00114 0.00250 0.00115
S28 0.00280 -0.00333 -0.00154
S29 0.00163 -0.00218 -0.00025
S30 -0.00050 -0.00124 -0.00073
S31 -0.00116 0.00035 -0.00015
S32 -0.00028 0.00174 0.00070
S33 0.00063 -0.00006 0.00167
S34 0.00185 -0.00005 0.00101
S35 0.00160 0.00059 -0.00366
S36 -0.00226 0.00230 0.00045
Mn1 0.02342 0.04074 -0.02368
Mn2 0.01334 0.00534 0.02071
Mn3 -0.00013 -0.00043 -0.00119
Mn4 -0.00204 0.00052 0.00004
Mn5 -0.00073 -0.00064 0.00001
Mn6 0.00218 -0.01007 0.00551
Mn7 -0.00111 -0.00021 -0.00074
Mn8 -0.00138 -0.00127 0.00223

S13 moved by -0.00214 -0.01485 0.00004
O1 -0.00060 -0.00170 0.00163
O2 -0.02176 -0.00427 0.00755
O3 0.00070 0.00100 -0.00110
O4 0.00169 0.00208 -0.00391
Si1 -0.00046 0.00004 0.00271
Si2 0.00115 -0.00036 0.00217
Si3 -0.00068 0.00367 0.00099
Si4 -0.00009 0.00206 0.00127
Si5 0.00478 0.00763 -0.00574
Si6 0.03954 -0.03638 0.00208
Si7 -0.00041 -0.00124 0.00240
Si8 0.00416 0.00168 0.00074
Si9 -0.00225 -0.00102 0.00089
Si10 -0.00108 0.00080 0.00628
Si11 0.00072 -0.00039 0.00200
Si12 -0.00345 -0.00298 0.00024
S1 0.00378 -0.00057 0.00038
S2 0.00050 0.00111 -0.00076
S3 -0.00189 -0.00090 0.00310
S4 -0.00016 0.00053 -0.00006
S5 -0.00014 0.00178 -0.00067
S6 0.00097 -0.00100 -0.00015
S7 -0.00147 -0.00002 0.00097
S8 0.00058 0.00048 -0.00064
S9 -0.00232 0.00107 -0.00153
S10 0.00279 -0.00426 -0.00201
S11 0.00167 -0.00192 -0.00284
S12 -0.00066 -0.00165 -0.00017
S13 0.00909 0.08854 -0.00468
S14 -0.00084 0.00137 0.00074
S15 0.00166 -0.00231 -0.00038
S16 0.00138 -0.00110 0.00032
S17 0.00175 0.00020 -0.00160
S18 -0.00505 0.00134 -0.00032
S19 0.00903 -0.00178 -0.00063
S20 -0.00025 0.00804 -0.00324
S21 0.00022 -0.00033 -0.00054
S22 -0.00111 0.00121 0.00055
S23 0.00023 0.00162 0.00240
S24 -0.00039 -0.00036 0.00077
S25 -0.00094 -0.00459 -0.00336
S26 -0.00083 0.00198 -0.00512
S27 -0.00882 -0.00121 -0.00219
S28 0.00258 -0.00296 -0.00160
S29 0.00217 -0.00319 -0.00137
S30 0.00283 0.00049 -0.00057
S31 -0.00063 -0.00012 0.00045
S32 -0.00014 0.00191 0.00169
S33 -0.00134 0.00099 -0.00046
S34 0.00090 0.00010 0.00083
S35 0.00197 -0.00042 -0.00316
S36 -0.00245 0.00195 -0.00023
Mn1 -0.02328 -0.03914 0.01596
Mn2 -0.01058 -0.01252 -0.01642
Mn3 0.00044 0.00080 -0.00007
Mn4 -0.00122 0.00009 0.00056
Mn5 -0.00049 0.00020 -0.00115
Mn6 0.00170 -0.00781 0.00447
Mn7 -0.00165 0.00041 0.00094
Mn8 -0.00159 0.00135 0.00161

S13 moved by 0.00460 0.00297 0.01396
O1 0.00144 0.00273 -0.00039
O2 0.00301 0.00033 -0.00527
O3 0.00004 -0.00007 0.00033
O4 0.00102 0.00124 -0.00238
Si1 -0.00169 0.00095 0.00582
Si2 0.00083 0.00001 0.00002
Si3 -0.00156 0.00109 0.00250
Si4 0.00058 0.00141 0.00040
Si5 -0.00012 -0.00146 0.00009
Si6 0.03806 -0.00762 0.02660
Si7 -0.00202 0.00060 0.00102
Si8 0.00230 -0.00410 -0.00131
Si9 -0.00170 -0.00087 -0.00152
Si10 0.00313 -0.00319 0.00492
Si11 0.00093 -0.00194 -0.00283
Si12 -0.00245 -0.00249 -0.00051
S1 0.00360 -0.00037 0.00056
S2 0.00196 -0.00120 0.00027
S3 -0.00095 -0.00189 0.00295
S4 -0.00023 0.00129 -0.00058
S5 -0.00042 0.00230 -0.00128
S6 0.00118 -0.00090 0.00142
S7 -0.00143 0.00015 0.00152
S8 0.00038 0.00080 -0.00053
S9 -0.00219 0.00163 -0.00072
S10 0.00252 -0.00255 -0.00229
S11 0.00148 -0.00101 -0.00241
S12 0.00021 -0.00109 -0.00012
S13 -0.09334 -0.00344 -0.09021
S14 0.01734 -0.00693 -0.00094
S15 0.00144 -0.00192 -0.00166
S16 0.00342 -0.00023 -0.00068
S17 0.00072 -0.00101 0.00162
S18 -0.00444 0.00300 -0.00067
S19 -0.00038 -0.00066 -0.00263
S20 0.00000 0.00767 -0.00389
S21 -0.00006 -0.00001 0.00003
S22 -0.00122 0.00117 0.00207
S23 0.00029 0.00163 0.00320
S24 0.00039 -0.00001 0.00136
S25 0.00021 0.00196 -0.00105
S26 -0.00456 0.00990 0.00808
S27 0.00163 0.00653 -0.00018
S28 0.00289 -0.00246 -0.00059
S29 0.00109 -0.00163 -0.00129
S30 0.00139 0.00189 0.00474
S31 -0.00098 -0.00013 0.00072
S32 -0.00030 0.00153 0.00171
S33 0.00095 -0.00081 0.00414
S34 0.00159 0.00034 0.00234
S35 0.00239 -0.00070 -0.00372
S36 -0.00235 0.00282 0.00190
Mn1 -0.00064 -0.00465 0.00357
Mn2 0.02771 0.01385 0.04705
Mn3 -0.00021 -0.00011 0.00036
Mn4 -0.00210 -0.00169 -0.00216
Mn5 -0.00081 0.00067 -0.00279
Mn6 0.00165 -0.00811 0.00438
Mn7 0.00002 -0.00183 -0.00360
Mn8 -0.00164 -0.00040 0.00252

S13 moved by -0.00460 -0.00297 -0.01396
O1 0.00029 -0.00124 0.00201
O2 -0.00560 -0.00352 0.00934
O3 0.00047 0.00036 -0.00129
O4 0.00287 0.00403 -0.00588
Si1 0.00117 -0.00230 0.00116
Si2 0.00142 -0.00004 0.00238
Si3 -0.00023 0.00160 -0.00118
Si4 -0.00041 0.00217 0.00253
Si5 0.00384 0.00445 -0.00382
Si6 -0.04140 0.00698 -0.02603
Si7 -0.00069 -0.00045 0.00534
Si8 0.00032 0.00366 0.00035
Si9 -0.00246 0.00045 0.00197
Si10 -0.00398 0.00327 -0.00037
Si11 -0.00001 -0.00046 0.00562
Si12 -0.00394 -0.00406 0.00223
S1 0.00372 -0.00070 -0.00006
S2 -0.00310 0.00525 -0.00636
S3 -0.00178 -0.00064 0.00300
S4 -0.00042 0.00107 0.00053
S5 -0.00004 0.00177 -0.00014
S6 0.00085 -0.00106 -0.00057
S7 -0.00127 -0.00011 0.00043
S8 0.00039 0.00072 -0.00070
S9 -0.00238 0.00130 -0.00214
S10 0.00192 -0.00126 -0.00099
S11 0.00191 -0.00284 -0.00286
S12 -0.00083 -0.00186 0.00012
S13 0.08942 0.00354 0.08582
S14 -0.01875 0.00661 0.00189
S15 0.00166 -0.00206 -0.00072
S16 0.00129 -0.00038 0.00050
S17 0.00493 -0.00088 -0.00598
S18 -0.00516 0.00203 -0.00008
S19 0.00642 -0.00097 0.00302
S20 0.00019 0.01071 -0.00656
S21 0.00029 -0.00075 -0.00055
S22 -0.00110 0.00089 -0.00044
S23 0.00013 0.00169 0.00213
S24 -0.00025 -0.00052 0.00067
S25 0.00059 -0.00172 -0.00041
S26 0.00215 -0.00468 -0.00996
S27 -0.00931 -0.00519 -0.00084
S28 0.00249 -0.00384 -0.00255
S29 0.00271 -0.00373 -0.00034
S30 0.00086 -0.00263 -0.00612
S31 -0.00081 0.00037 -0.00043
S32 -0.00012 0.00212 0.00068
S33 -0.00169 0.00176 -0.00297
S34 0.00115 -0.00030 -0.00049
S35 0.00118 0.00086 -0.00309
S36 -0.00237 0.00142 -0.00169
Mn1 -0.00089 0.00443 -0.00967
Mn2 -0.02277 -0.01969 -0.03995
Mn3 0.00051 0.00048 -0.00162
Mn4 -0.00114 0.00231 0.00277
Mn5 -0.00041 -0.00111 0.00163
Mn6 0.00224 -0.00977 0.00561
Mn7 -0.00276 0.00202 0.00379
Mn8 -0.00133 0.00047 0.00132

S14 moved by 0.01500 0.00006 0.00001
O1 0.00128 0.00111 0.00025
O2 -0.00351 -0.00023 -0.00111
O3 0.00037 0.00046 -0.00042
O4 0.00095 0.00146 -0.00140
Si1 -0.00067 -0.00020 0.00351
Si2 0.00112 -0.00012 0.00140
Si3 -0.00095 0.00174 0.00166
Si4 0.00061 0.00202 0.00153
Si5 0.00230 0.00241 -0.00310
Si6 0.00825 -0.00308 -0.00229
Si7 -0.00275 0.00325 0.00254
Si8 0.00075 -0.00071 -0.00086
Si9 -0.00197 -0.00117 -0.00096
Si10 -0.00196 -0.00121 0.00102
Si11 0.00051 -0.00465 -0.00893
Si12 -0.00210 -0.00197 -0.00042
S1 0.00344 -0.00068 0.00031
S2 -0.00020 0.00135 -0.00234
S3 -0.00148 -0.00146 0.00249
S4 -0.00050 0.00108 -0.00030
S5 -0.00038 0.00150 -0.00061
S6 0.00196 -0.00113 0.00079
S7 -0.00145 -0.00004 0.00097
S8 0.00035 0.00056 -0.00073
S9 -0.00226 0.00133 -0.00149
S10 0.00225 -0.00219 -0.00194
S11 0.00211 -0.00114 -0.00218
S12 -0.00033 -0.00132 0.00001
S13 0.01604 -0.00169 0.01405
S14 -0.20649 0.03785 0.00519
S15 0.00165 -0.00201 -0.00111
S16 0.00239 -0.00047 -0.00001
S17 0.00597 -0.00234 0.00002
S18 -0.00491 0.00228 -0.00027
S19 0.00254 -0.00060 0.00203
S20 0.00408 0.01069 -0.00714
S21 0.00019 -0.00027 -0.00017
S22 -0.00128 0.00120 0.00118
S23 0.00020 0.00167 0.00305
S24 0.00018 -0.00029 0.00106
S25 0.00096 0.00035 -0.00057
S26 -0.00105 0.00261 -0.00041
S27 -0.00306 0.00143 -0.00057
S28 0.00347 -0.00290 -0.00089
S29 0.00188 -0.00216 -0.00031
S30 0.16600 -0.00513 -0.02291
S31 -0.00120 -0.00010 0.00038
S32 -0.00023 0.00161 0.00151
S33 0.00703 -0.02943 0.01467
S34 0.00228 0.00035 0.00219
S35 0.00188 -0.00008 -0.00335
S36 -0.00282 0.00407 0.00040
Mn1 -0.00302 -0.00051 -0.00034
Mn2 0.00039 -0.00453 -0.00018
Mn3 0.00031 0.00042 -0.00024
Mn4 0.00149 -0.00003 0.00045
Mn5 -0.00058 0.00008 -0.00117
Mn6 0.00212 -0.00899 0.00510
Mn7 -0.00090 -0.00002 -0.00103
Mn8 -0.00125 -0.00005 0.00202

S14 moved by -0.01500 -0.00006 -0.00001
O1 0.00045 0.00038 0.00139
O2 0.00085 -0.00296 0.00500
O3 0.00014 -0.00017 -0.00055
O4 0.00298 0.00384 -0.00692
Si1 0.00015 -0.00117 0.00348
Si2 0.00114 0.00010 0.00102
Si3 -0.00083 0.00092 -0.00040
Si4 -0.00044 0.00154 0.00138
Si5 0.00140 0.00055 -0.00060
Si6 -0.01168 0.00265 0.00186
Si7 0.00009 -0.00307 0.00380
Si8 0.00185 0.00029 -0.00011
Si9 -0.00219 0.00075 0.00141
Si10 0.00109 0.00128 0.00347
Si11 0.00039 0.00230 0.01195
Si12 -0.00431 -0.00463 0.00218
S1 0.00388 -0.00038 0.00020
S2 -0.00097 0.00272 -0.00379
S3 -0.00125 -0.00108 0.00346
S4 -0.00014 0.00130 0.00026
S5 -0.00007 0.00259 -0.00081
S6 0.00009 -0.00081 0.00008
S7 -0.00125 0.00008 0.00098
S8 0.00042 0.00097 -0.00050
S9 -0.00231 0.00161 -0.00138
S10 0.00220 -0.00161 -0.00132
S11 0.00128 -0.00269 -0.00308
S12 -0.00028 -0.00164 -0.00001
S13 -0.01749 0.00254 -0.01451
S14 0.21884 -0.04219 -0.00390
S15 0.00145 -0.00196 -0.00129
S16 0.00231 -0.00013 -0.00017
S17 -0.00037 0.00041 -0.00438
S18 -0.00470 0.00276 -0.00048
S19 0.00336 -0.00098 -0.00167
S20 -0.00383 0.00776 -0.00334
S21 0.00004 -0.00050 -0.00035
S22 -0.00104 0.00085 0.00045
S23 0.00022 0.00165 0.00228
S24 -0.00004 -0.00024 0.00096
S25 -0.00015 -0.00011 -0.00087
S26 -0.00134 0.00250 -0.00164
S27 -0.00467 -0.00014 -0.00046
S28 0.00191 -0.00341 -0.00226
S29 0.00193 -0.00320 -0.00131
S30 -0.17713 0.00744 0.02200
S31 -0.00058 0.00034 -0.00009
S32 -0.00019 0.00204 0.00087
S33 -0.00812 0.03105 -0.01374
S34 0.00043 -0.00033 -0.00035
S35 0.00169 0.00025 -0.00347
S36 -0.00192 0.00014 -0.00022
Mn1 0.00161 0.00062 -0.00606
Mn2 0.00235 -0.00231 0.00446
Mn3 -0.00001 -0.00008 -0.00102
Mn4 -0.00480 0.00067 0.00012
Mn5 -0.00064 -0.00053 0.00004
Mn6 0.00178 -0.00889 0.00488
Mn7 -0.00185 0.00023 0.00126
Mn8 -0.00173 0.00011 0.00182

S14 moved by 0.00214 0.01485 -0.00004
O1 0.00119 0.00101 0.00084
O2 0.00242 0.00333 -0.01492
O3 0.00028 0.00009 -0.00054
O4 0.00185 0.00305 -0.00342
Si1 -0.00068 -0.00115 0.00391
Si2 0.00135 0.00024 0.00196
Si3 -0.00093 0.00079 0.00037
Si4 0.00138 0.00114 0.00057
Si5 -0.00040 -0.00291 -0.00022
Si6 0.00093 0.01510 0.00499
Si7 -0.00085 0.00174 0.00166
Si8 0.00063 0.00028 -0.00064
Si9 -0.00222 -0.00049 -0.00034
Si10 -0.00681 -0.00157 0.00053
Si11 0.00012 -0.00199 0.00265
Si12 -0.00297 -0.00347 0.00090
S1 0.00346 -0.00017 0.00055
S2 -0.00057 0.00208 -0.00329
S3 -0.00192 -0.00130 0.00305
S4 -0.00022 0.00142 -0.00009
S5 -0.00002 0.00200 -0.00077
S6 0.00094 -0.00025 0.00014
S7 -0.00165 -0.00014 0.00098
S8 0.00015 0.00084 -0.00057
S9 -0.00232 0.00127 -0.00160
S10 0.00236 -0.00164 -0.00148
S11 0.00299 0.00101 -0.00103
S12 0.00007 -0.00152 0.00015
S13 -0.00431 -0.00053 -0.00335
S14 0.00847 -0.04745 0.00127
S15 0.00167 -0.00152 -0.00235
S16 0.00272 -0.00003 -0.00022
S17 0.00508 -0.00149 -0.00091
S18 -0.00469 0.00324 -0.00039
S19 0.00563 0.00439 0.01481
S20 0.00200 0.00931 -0.00570
S21 0.00028 -0.00045 -0.00031
S22 -0.00114 0.00097 0.00115
S23 0.00015 0.00177 0.00306
S24 0.00007 -0.00037 0.00102
S25 0.00124 0.00004 -0.00089
S26 -0.00029 0.00205 -0.00043
S27 -0.00393 0.00018 -0.00068
S28 0.00297 -0.00285 -0.00096
S29 0.00261 -0.00115 0.00039
S30 0.00160 0.01933 -0.00539
S31 -0.00102 0.00007 0.00020
S32 -0.00027 0.00190 0.00117
S33 -0.01689 0.00363 0.00205
S34 0.00119 -0.00044 0.00068
S35 0.00175 0.00031 -0.00349
S36 -0.00247 0.00204 0.00019
Mn1 -0.00028 0.00112 -0.00236
Mn2 0.00110 -0.00265 0.00279
Mn3 -0.00010 -0.00057 -0.00033
Mn4 -0.00059 -0.00015 -0.00133
Mn5 -0.00052 -0.00023 -0.00055
Mn6 0.00210 -0.00879 0.00489
Mn7 -0.00130 0.00042 -0.00065
Mn8 -0.00141 -0.00088 0.00228

S14 moved by -0.00214 -0.01485 0.00004
O1 0.00056 0.00049 0.00077
O2 -0.00514 -0.00652 0.01911
O3 0.00022 0.00018 -0.00041
O4 0.00205 0.00222 -0.00484
Si1 0.00017 -0.00020 0.00309
Si2 0.00091 -0.00025 0.00042
Si3 -0.00085 0.00188 0.00095
Si4 -0.00123 0.00244 0.00235
Si5 0.00414 0.00595 -0.00352
Si6 -0.00433 -0.01589 -0.00610
Si7 -0.00184 -0.00164 0.00468
Si8 0.00195 -0.00073 -0.00032
Si9 -0.00194 0.00011 0.00078
Si10 0.00590 0.00161 0.00398
Si11 0.00076 -0.00044 0.00009
Si12 -0.00344 -0.00309 0.00083
S1 0.00387 -0.00090 -0.00005
S2 -0.00059 0.00197 -0.00283
S3 -0.00080 -0.00123 0.00290
S4 -0.00043 0.00095 0.00004
S5 -0.00044 0.00207 -0.00066
S6 0.00111 -0.00172 0.00074
S7 -0.00104 0.00018 0.00098
S8 0.00063 0.00068 -0.00065
S9 -0.00225 0.00167 -0.00126
S10 0.00208 -0.00217 -0.00179
S11 0.00034 -0.00496 -0.00429
S12 -0.00069 -0.00143 -0.00016
S13 0.00264 0.00158 0.00278
S14 -0.01044 0.04757 0.00083
S15 0.00143 -0.00245 -0.00003
S16 0.00197 -0.00059 0.00004
S17 0.00056 -0.00040 -0.00344
S18 -0.00492 0.00179 -0.00037
S19 0.00031 -0.00595 -0.01426
S20 -0.00179 0.00908 -0.00473
S21 -0.00004 -0.00032 -0.00021
S22 -0.00118 0.00108 0.00048
S23 0.00027 0.00155 0.00227
S24 0.00008 -0.00016 0.00100
S25 -0.00043 0.00021 -0.00055
S26 -0.00209 0.00307 -0.00158
S27 -0.00380 0.00113 -0.00036
S28 0.00242 -0.00346 -0.00219
S29 0.00119 -0.00419 -0.00201
S30 0.00168 -0.02039 0.00401
S31 -0.00076 0.00017 0.00009
S32 -0.00015 0.00174 0.00121
S33 0.01605 -0.00275 -0.00098
S34 0.00153 0.00049 0.00116
S35 0.00182 -0.00014 -0.00333
S36 -0.00228 0.00223 -0.00001
Mn1 -0.00114 -0.00107 -0.00402
Mn2 0.00157 -0.00421 0.00146
Mn3 0.00040 0.00093 -0.00093
Mn4 -0.00265 0.00080 0.00193
Mn5 -0.00070 -0.00021 -0.00060
Mn6 0.00178 -0.00908 0.00509
Mn7 -0.00144 -0.00022 0.00086
Mn8 -0.00156 0.00094 0.00156

S14 moved by 0.00460 0.00297 0.01396
O1 0.00160 0.00147 0.00003
O2 -0.00823 -0.01538 0.01984
O3 0.00013 0.00004 0.00001
O4 0.00084 0.00175 -0.00225
Si1 0.00017 -0.00056 0.00315
Si2 0.00149 -0.00012 0.00112
Si3 -0.00058 0.00129 0.00202
Si4 0.00107 0.00086 0.00020
Si5 0.00626 0.00854 -0.00466
Si6 0.00577 0.00597 0.16244
Si7 -0.00327 0.00197 0.00091
Si8 0.00004 -0.00057 -0.00054
Si9 -0.00229 -0.00080 -0.00155
Si10 -0.01039 -0.00167 -0.00097
Si11 0.00362 -0.00378 -0.00695
Si12 -0.00255 -0.00255 -0.00094
S1 0.00353 -0.00016 0.00074
S2 -0.00069 0.00196 -0.00303
S3 -0.00171 -0.00151 0.00282
S4 -0.00080 0.00127 -0.00063
S5 -0.00046 0.00194 -0.00098
S6 0.00146 -0.00112 0.00036
S7 -0.00161 0.00004 0.00117
S8 0.00020 0.00090 -0.00071
S9 -0.00237 0.00137 -0.00131
S10 0.00194 -0.00218 -0.00187
S11 0.00258 0.00095 -0.00194
S12 -0.00086 -0.00099 -0.00018
S13 0.00547 -0.00089 0.00101
S14 -0.05407 0.00073 -0.21723
S15 0.00146 -0.00266 0.00034
S16 0.00167 -0.00077 0.00012
S17 0.00879 -0.00188 -0.00059
S18 -0.00511 0.00143 -0.00059
S19 0.01022 0.00838 0.01866
S20 0.00112 0.00907 -0.00586
S21 0.00033 -0.00030 -0.00024
S22 -0.00089 0.00116 0.00166
S23 0.00028 0.00159 0.00330
S24 0.00012 -0.00021 0.00113
S25 0.00181 0.00023 -0.00079
S26 0.00010 0.00171 -0.00021
S27 -0.00393 0.00079 -0.00053
S28 0.00343 -0.00261 0.00005
S29 0.00303 -0.00057 0.00179
S30 0.02590 0.00468 0.01533
S31 -0.00092 -0.00002 0.00060
S32 -0.00011 0.00157 0.00183
S33 0.00467 -0.01137 0.00847
S34 0.00231 0.00067 0.00317
S35 0.00150 0.00019 -0.00319
S36 -0.00253 0.00304 0.00196
Mn1 -0.00114 0.00067 -0.00029
Mn2 0.00144 -0.00266 0.00225
Mn3 0.00030 0.00002 0.00109
Mn4 -0.00010 -0.00169 -0.00305
Mn5 -0.00046 -0.00025 -0.00133
Mn6 0.00199 -0.00855 0.00463
Mn7 -0.00089 0.00030 -0.00213
Mn8 -0.00072 -0.00069 0.00234

S14 moved by -0.00460 -0.00297 -0.01396
O1 0.00014 0.00003 0.00160
O2 0.00539 0.01193 -0.01543
O3 0.00039 0.00025 -0.00097
O4 0.00304 0.00350 -0.00599
Si1 -0.00066 -0.00081 0.00382
Si2 0.00076 0.00010 0.00129
Si3 -0.00119 0.00138 -0.00072
Si4 -0.00091 0.00273 0.00274
Si5 -0.00248 -0.00544 0.00089
Si6 -0.00789 -0.00717 -0.15079
Si7 0.00055 -0.00181 0.00547
Si8 0.00252 0.00015 -0.00042
Si9 -0.00188 0.00037 0.00197
Si10 0.00938 0.00172 0.00540
Si11 -0.00270 0.00138 0.00968
Si12 -0.00384 -0.00399 0.00265
S1 0.00379 -0.00091 -0.00024
S2 -0.00049 0.00212 -0.00312
S3 -0.00101 -0.00101 0.00312
S4 0.00014 0.00110 0.00058
S5 -0.00001 0.00214 -0.00044
S6 0.00057 -0.00081 0.00052
S7 -0.00108 0.00000 0.00077
S8 0.00058 0.00063 -0.00052
S9 -0.00220 0.00157 -0.00156
S10 0.00250 -0.00162 -0.00139
S11 0.00077 -0.00485 -0.00333
S12 0.00023 -0.00196 0.00018
S13 -0.00708 0.00183 -0.00163
S14 0.05185 -0.00079 0.20561
S15 0.00164 -0.00132 -0.00270
S16 0.00300 0.00015 -0.00029
S17 -0.00314 -0.00004 -0.00377
S18 -0.00451 0.00358 -0.00016
S19 -0.00425 -0.00972 -0.01781
S20 -0.00093 0.00931 -0.00460
S21 -0.00009 -0.00046 -0.00028
S22 -0.00142 0.00089 -0.00003
S23 0.00014 0.00173 0.00203
S24 0.00002 -0.00033 0.00090
S25 -0.00097 0.00001 -0.00064
S26 -0.00246 0.00339 -0.00180
S27 -0.00380 0.00048 -0.00050
S28 0.00195 -0.00369 -0.00318
S29 0.00079 -0.00475 -0.00337
S30 -0.02365 -0.00509 -0.01644
S31 -0.00087 0.00025 -0.00031
S32 -0.00031 0.00207 0.00056
S33 -0.00541 0.01218 -0.00716
S34 0.00044 -0.00062 -0.00131
S35 0.00206 -0.00002 -0.00363
S36 -0.00225 0.00123 -0.00183
Mn1 -0.00030 -0.00057 -0.00610
Mn2 0.00128 -0.00415 0.00207
Mn3 0.00000 0.00035 -0.00235
Mn4 -0.00319 0.00228 0.00363
Mn5 -0.00076 -0.00020 0.00019
Mn6 0.00190 -0.00933 0.00536
Mn7 -0.00186 -0.00010 0.00231
Mn8 -0.00224 0.00074 0.00150

S15 moved by 0.01500 0.00006 0.00001
O1 0.00106 0.00083 0.00095
O2 -0.00253 -0.00011 -0.00218
O3 0.00086 0.00088 -0.00132
O4 0.00102 0.00037 -0.00108
Si1 -0.00492 0.00090 0.00773
Si2 0.00097 -0.00069 0.00078
Si3 -0.00137 0.00114 -0.00002
Si4 -0.00026 0.00118 0.00081
Si5 0.01508 -0.00496 -0.03205
Si6 -0.00143 0.00016 -0.00101
Si7 -0.00126 0.00071 0.00311
Si8 0.00082 -0.00022 -0.00080
Si9 -0.00262 -0.00026 0.00139
Si10 -0.00011 0.00000 0.00333
Si11 0.00135 0.00061 0.00026
Si12 -0.00421 -0.00408 -0.01120
S1 0.00381 0.00054 0.00127
S2 0.00339 0.00042 -0.00526
S3 -0.00135 -0.00123 0.00303
S4 -0.00012 0.00158 0.00015
S5 -0.00015 0.00200 -0.00060
S6 0.00110 -0.00088 0.00055
S7 -0.00134 0.00025 0.00131
S8 0.00010 0.00115 -0.00009
S9 -0.00183 0.00204 -0.00163
S10 0.00327 -0.00168 -0.00174
S11 0.00159 -0.00143 -0.00182
S12 0.16348 0.00705 0.00234
S13 -0.00112 0.00043 -0.00035
S14 -0.00051 -0.00009 0.00034
S15 -0.19398 0.02838 0.01304
S16 0.00714 0.00341 0.00928
S17 0.00289 -0.00122 -0.00214
S18 -0.00408 0.00187 -0.00125
S19 0.00284 -0.00102 0.00003
S20 0.00034 0.00873 -0.00481
S21 -0.00017 -0.00144 -0.00106
S22 -0.00134 0.00073 0.00053
S23 0.00018 0.00080 0.00413
S24 0.00092 -0.00031 0.00122
S25 0.00066 0.00013 -0.00082
S26 -0.00123 0.00333 -0.00149
S27 -0.00371 0.00071 -0.00059
S28 0.00270 -0.00347 -0.00190
S29 0.00170 -0.00274 -0.00125
S30 0.00121 -0.00034 -0.00063
S31 0.00237 0.00010 0.00320
S32 0.00742 -0.03463 0.01574
S33 -0.00040 0.00024 0.00087
S34 0.00115 -0.00026 0.00106
S35 0.00627 0.00301 -0.00365
S36 -0.00252 0.00167 0.00021
Mn1 -0.00094 0.00026 -0.00355
Mn2 0.00056 -0.00418 0.00307
Mn3 0.00131 -0.00066 -0.00178
Mn4 -0.00134 0.00054 0.00033
Mn5 -0.00247 -0.00019 -0.00001
Mn6 0.00117 -0.00944 0.00385
Mn7 -0.00094 0.00045 -0.00009
Mn8 -0.00050 -0.00107 0.00228

S15 moved by -0.01500 -0.00006 -0.00001
O1 0.00069 0.00067 0.00067
O2 -0.00018 -0.00308 0.00632
O3 -0.00037 -0.00059 0.00040
O4 0.00287 0.00493 -0.00720
Si1 0.00449 -0.00226 -0.00079
Si2 0.00131 0.00068 0.00161
Si3 -0.00042 0.00154 0.00133
Si4 0.00045 0.00241 0.00213
Si5 -0.01187 0.00814 0.02901
Si6 -0.00197 -0.00075 0.00104
Si7 -0.00144 -0.00058 0.00327
Si8 0.00177 -0.00021 -0.00015
Si9 -0.00155 -0.00020 -0.00097
Si10 -0.00078 0.00006 0.00114
Si11 -0.00045 -0.00304 0.00249
Si12 -0.00213 -0.00254 0.01288
S1 0.00349 -0.00160 -0.00080
S2 -0.00458 0.00365 -0.00087
S3 -0.00138 -0.00129 0.00292
S4 -0.00052 0.00079 -0.00020
S5 -0.00031 0.00207 -0.00082
S6 0.00095 -0.00106 0.00033
S7 -0.00136 -0.00022 0.00064
S8 0.00066 0.00037 -0.00114
S9 -0.00275 0.00089 -0.00123
S10 0.00116 -0.00213 -0.00153
S11 0.00179 -0.00243 -0.00346
S12 -0.15162 -0.01194 -0.00111
S13 -0.00062 0.00057 -0.00031
S14 -0.00071 -0.00031 0.00064
S15 0.18493 -0.02990 -0.01724
S16 -0.00265 -0.00410 -0.00975
S17 0.00274 -0.00067 -0.00222
S18 -0.00545 0.00310 0.00054
S19 0.00313 -0.00057 0.00039
S20 -0.00015 0.00966 -0.00564
S21 0.00042 0.00072 0.00054
S22 -0.00096 0.00134 0.00111
S23 0.00024 0.00247 0.00119
S24 -0.00078 -0.00022 0.00080
S25 0.00015 0.00011 -0.00061
S26 -0.00115 0.00178 -0.00052
S27 -0.00402 0.00058 -0.00044
S28 0.00269 -0.00282 -0.00124
S29 0.00211 -0.00261 -0.00036
S30 0.00114 -0.00042 -0.00067
S31 -0.00416 0.00014 -0.00291
S32 -0.00758 0.03778 -0.01313
S33 -0.00031 0.00070 0.00034
S34 0.00159 0.00030 0.00078
S35 -0.00275 -0.00294 -0.00318
S36 -0.00219 0.00258 0.00000
Mn1 -0.00049 -0.00017 -0.00285
Mn2 0.00214 -0.00266 0.00118
Mn3 -0.00104 0.00105 0.00052
Mn4 -0.00192 0.00007 0.00027
Mn5 0.00128 -0.00025 -0.00113
Mn6 0.00272 -0.00843 0.00614
Mn7 -0.00181 -0.00025 0.00030
Mn8 -0.00250 0.00112 0.00157

S15 moved by 0.00214 0.01485 -0.00004
O1 0.00124 0.00113 0.00063
O2 0.00325 -0.00018 -0.01242
O3 0.00031 0.00050 -0.00043
O4 0.00162 0.00228 -0.00297
Si1 0.00013 0.00152 0.00474
Si2 0.00093 -0.00084 0.00102
Si3 -0.00160 0.00135 0.00044
Si4 -0.00024 0.00206 0.00057
Si5 0.00089 0.02610 0.02604
Si6 -0.00426 -0.00366 0.00147
Si7 -0.00113 0.00008 0.00317
Si8 0.00124 -0.00059 -0.00027
Si9 -0.00222 0.00022 0.00084
Si10 -0.00078 -0.00081 0.00254
Si11 0.00066 -0.00076 0.00141
Si12 -0.00459 -0.00424 0.00160
S1 0.00388 -0.00048 0.00058
S2 0.00046 0.00133 -0.00396
S3 -0.00135 -0.00119 0.00305
S4 0.00051 0.00137 0.00013
S5 -0.00017 0.00195 -0.00064
S6 0.00114 -0.00080 0.00056
S7 -0.00139 -0.00002 0.00118
S8 0.00037 0.00080 0.00041
S9 -0.00248 0.00151 -0.00125
S10 0.00224 -0.00223 -0.00165
S11 0.00182 -0.00224 -0.00214
S12 0.01534 0.01696 -0.00356
S13 -0.00035 0.00074 -0.00050
S14 -0.00063 0.00029 -0.00033
S15 0.00402 -0.05621 -0.02708
S16 0.00282 -0.00196 -0.00071
S17 0.00278 -0.00095 -0.00226
S18 -0.00710 0.00834 0.01265
S19 0.00308 -0.00050 0.00042
S20 0.00000 0.00930 -0.00534
S21 -0.00076 -0.00026 -0.00002
S22 -0.00101 0.00112 0.00127
S23 -0.00013 0.00500 0.00199
S24 -0.00021 0.00017 0.00102
S25 0.00057 0.00041 -0.00087
S26 -0.00119 0.00286 -0.00114
S27 -0.00374 0.00080 -0.00051
S28 0.00264 -0.00326 -0.00170
S29 0.00177 -0.00214 -0.00117
S30 0.00148 -0.00059 -0.00052
S31 -0.00166 0.00005 -0.00093
S32 -0.01685 0.00496 0.00261
S33 -0.00043 0.00044 0.00049
S34 0.00124 -0.00008 0.00092
S35 0.00557 0.00136 -0.00332
S36 -0.00243 0.00203 0.00008
Mn1 -0.00084 -0.00021 -0.00306
Mn2 0.00072 -0.00381 0.00246
Mn3 -0.00227 0.00042 -0.00246
Mn4 -0.00157 0.00060 0.00032
Mn5 0.00028 0.00091 -0.00097
Mn6 0.00258 -0.00878 0.00489
Mn7 -0.00115 -0.00005 -0.00015
Mn8 -0.00308 -0.00214 0.00287

S15 moved by -0.00214 -0.01485 0.00004
O1 0.00049 0.00036 0.00100
O2 -0.00602 -0.00314 0.01653
O3 0.00019 -0.00017 -0.00051
O4 0.00226 0.00297 -0.00527
Si1 -0.00068 -0.00283 0.00223
Si2 0.00134 0.00084 0.00135
Si3 -0.00017 0.00133 0.00085
Si4 0.00041 0.00151 0.00234
Si5 0.00279 -0.02249 -0.02901
Si6 0.00088 0.00306 -0.00141
Si7 -0.00156 0.00006 0.00321
Si8 0.00134 0.00016 -0.00071
Si9 -0.00197 -0.00068 -0.00035
Si10 -0.00012 0.00085 0.00195
Si11 0.00025 -0.00165 0.00134
Si12 -0.00177 -0.00232 0.00011
S1 0.00345 -0.00058 -0.00007
S2 -0.00167 0.00272 -0.00218
S3 -0.00138 -0.00134 0.00290
S4 -0.00117 0.00099 -0.00017
S5 -0.00030 0.00212 -0.00079
S6 0.00090 -0.00115 0.00032
S7 -0.00131 0.00006 0.00077
S8 0.00040 0.00072 -0.00164
S9 -0.00209 0.00141 -0.00162
S10 0.00220 -0.00158 -0.00161
S11 0.00156 -0.00161 -0.00314
S12 -0.01682 -0.01985 0.00347
S13 -0.00138 0.00027 -0.00017
S14 -0.00060 -0.00068 0.00132
S15 -0.00004 0.05165 0.02408
S16 0.00186 0.00129 0.00049
S17 0.00286 -0.00094 -0.00211
S18 -0.00244 -0.00340 -0.01360
S19 0.00288 -0.00108 0.00000
S20 0.00020 0.00907 -0.00511
S21 0.00097 -0.00050 -0.00051
S22 -0.00130 0.00094 0.00036
S23 0.00050 -0.00158 0.00335
S24 0.00036 -0.00069 0.00101
S25 0.00025 -0.00016 -0.00056
S26 -0.00118 0.00227 -0.00087
S27 -0.00398 0.00050 -0.00051
S28 0.00274 -0.00304 -0.00144
S29 0.00203 -0.00320 -0.00044
S30 0.00086 -0.00018 -0.00078
S31 -0.00011 0.00018 0.00122
S32 0.01659 -0.00132 -0.00009
S33 -0.00028 0.00049 0.00072
S34 0.00150 0.00012 0.00093
S35 -0.00205 -0.00121 -0.00349
S36 -0.00229 0.00222 0.00013
Mn1 -0.00061 0.00029 -0.00333
Mn2 0.00196 -0.00305 0.00181
Mn3 0.00259 -0.00005 0.00121
Mn4 -0.00168 0.00001 0.00028
Mn5 -0.00152 -0.00133 -0.00016
Mn6 0.00131 -0.00909 0.00510
Mn7 -0.00159 0.00025 0.00034
Mn8 0.00014 0.00221 0.00095

S15 moved by 0.00460 0.00297 0.01396
O1 0.00136 0.00126 0.00048
O2 -0.00990 -0.01175 0.02069
O3 -0.00029 0.00063 0.00036
O4 0.00088 0.00096 -0.00202
Si1 -0.00177 0.00014 0.00710
Si2 0.00080 -0.00090 0.00053
Si3 -0.00191 0.00104 -0.00006
Si4 -0.00061 0.00152 -0.00033
Si5 -0.01388 0.03001 0.14818
Si6 0.00440 0.00740 -0.00263
Si7 -0.00139 0.00038 0.00265
Si8 0.00126 -0.00024 0.00071
Si9 -0.00163 -0.00080 -0.00009
Si10 0.00047 -0.00019 0.00414
Si11 0.00101 0.00015 -0.00023
Si12 -0.00151 -0.00376 -0.00894
S1 0.00359 0.00025 0.00163
S2 0.00142 0.00132 -0.00500
S3 -0.00134 -0.00112 0.00305
S4 0.00085 0.00154 0.00026
S5 -0.00014 0.00195 -0.00042
S6 0.00128 -0.00082 0.00077
S7 -0.00120 0.00011 0.00139
S8 0.00005 0.00120 0.00109
S9 -0.00288 0.00167 -0.00015
S10 0.00308 -0.00150 -0.00186
S11 0.00181 -0.00176 -0.00138
S12 0.05000 0.00924 0.01561
S13 -0.00217 -0.00003 -0.00028
S14 -0.00050 -0.00117 0.00200
S15 -0.03741 -0.03011 -0.20423
S16 0.00575 0.00072 0.00044
S17 0.00290 -0.00108 -0.00171
S18 -0.00418 0.01144 0.01157
S19 0.00246 -0.00194 -0.00049
S20 0.00027 0.00877 -0.00458
S21 -0.00047 -0.00074 -0.00039
S22 -0.00030 0.00181 0.00208
S23 0.00112 0.00138 0.00247
S24 -0.00009 0.00008 0.00066
S25 0.00029 0.00032 -0.00126
S26 -0.00130 0.00314 -0.00193
S27 -0.00396 0.00051 -0.00087
S28 0.00266 -0.00315 -0.00156
S29 0.00168 -0.00244 -0.00182
S30 0.00038 0.00015 -0.00079
S31 0.00276 0.00006 0.00329
S32 0.00109 -0.01499 0.00957
S33 -0.00021 0.00014 0.00122
S34 0.00131 -0.00008 0.00121
S35 0.00428 0.00168 -0.00465
S36 -0.00231 0.00198 0.00043
Mn1 -0.00055 0.00044 -0.00378
Mn2 0.00108 -0.00336 0.00324
Mn3 -0.00212 0.00019 -0.00345
Mn4 -0.00191 0.00032 -0.00044
Mn5 -0.00182 -0.00057 0.00044
Mn6 0.00164 -0.00933 0.00355
Mn7 -0.00140 -0.00023 0.00017
Mn8 -0.00279 -0.00180 0.00435

S15 moved by -0.00460 -0.00297 -0.01396
O1 0.00038 0.00024 0.00115
O2 0.00741 0.00869 -0.01699
O3 0.00078 -0.00034 -0.00133
O4 0.00302 0.00434 -0.00627
Si1 0.00130 -0.00149 -0.00014
Si2 0.00145 0.00088 0.00189
Si3 0.00014 0.00165 0.00138
Si4 0.00081 0.00207 0.00328
Si5 0.01837 -0.02884 -0.16318
Si6 -0.00787 -0.00812 0.00272
Si7 -0.00130 -0.00025 0.00373
Si8 0.00132 -0.00019 -0.00169
Si9 -0.00252 0.00041 0.00052
Si10 -0.00138 0.00025 0.00031
Si11 -0.00011 -0.00259 0.00300
Si12 -0.00489 -0.00282 0.01078
S1 0.00371 -0.00132 -0.00116
S2 -0.00264 0.00274 -0.00111
S3 -0.00139 -0.00141 0.00289
S4 -0.00151 0.00083 -0.00031
S5 -0.00033 0.00213 -0.00101
S6 0.00076 -0.00113 0.00010
S7 -0.00150 -0.00007 0.00055
S8 0.00072 0.00032 -0.00234
S9 -0.00170 0.00125 -0.00271
S10 0.00135 -0.00231 -0.00141
S11 0.00157 -0.00209 -0.00390
S12 -0.04942 -0.01271 -0.01572
S13 0.00046 0.00105 -0.00039
S14 -0.00073 0.00078 -0.00104
S15 0.03849 0.02844 0.21403
S16 -0.00135 -0.00138 -0.00084
S17 0.00274 -0.00081 -0.00266
S18 -0.00527 -0.00665 -0.01254
S19 0.00352 0.00038 0.00091
S20 -0.00008 0.00962 -0.00588
S21 0.00071 -0.00003 -0.00013
S22 -0.00198 0.00030 -0.00039
S23 -0.00069 0.00192 0.00289
S24 0.00024 -0.00061 0.00137
S25 0.00053 -0.00008 -0.00017
S26 -0.00108 0.00197 -0.00007
S27 -0.00376 0.00080 -0.00016
S28 0.00272 -0.00315 -0.00158
S29 0.00212 -0.00291 0.00022
S30 0.00197 -0.00093 -0.00052
S31 -0.00460 0.00018 -0.00305
S32 -0.00148 0.01884 -0.00734
S33 -0.00050 0.00079 -0.00003
S34 0.00144 0.00013 0.00063
S35 -0.00074 -0.00154 -0.00213
S36 -0.00241 0.00228 -0.00023
Mn1 -0.00089 -0.00037 -0.00260
Mn2 0.00162 -0.00350 0.00101
Mn3 0.00245 0.00019 0.00223
Mn4 -0.00135 0.00030 0.00104
Mn5 0.00061 0.00013 -0.00161
Mn6 0.00226 -0.00853 0.00646
Mn7 -0.00135 0.00042 0.00003
Mn8 -0.00016 0.00189 -0.00054

S16 moved by 0.01500 0.00006 0.00001
O1 0.00069 0.00381 0.00074
O2 0.02275 0.01622 -0.00244
O3 -0.00026 -0.00016 -0.00015
O4 0.00184 0.00201 -0.00359
Si1 0.04603 0.02120 -0.02891
Si2 0.00150 0.00023 0.00057
Si3 0.00566 -0.00726 -0.00419
Si4 -0.00188 0.00155 0.00270
Si5 0.11449 -0.00334 0.04691
Si6 -0.00758 -0.00745 0.00505
Si7 -0.00134 0.00015 0.00318
Si8 -0.00086 -0.00131 0.00082
Si9 -0.00133 -0.00022 0.00025
Si10 -0.00151 0.00043 0.00170
Si11 0.00087 -0.00085 0.00147
Si12 -0.00462 -0.00250 -0.00100
S1 0.00420 -0.00056 0.00048
S2 0.00851 0.00315 -0.02012
S3 -0.00127 -0.00082 0.00280
S4 -0.00424 0.00211 0.00012
S5 -0.00061 0.00245 0.00064
S6 0.00093 -0.00094 0.00061
S7 -0.00048 0.00000 -0.00061
S8 0.00104 0.00041 -0.00185
S9 -0.00232 0.00141 -0.00172
S10 0.01877 0.01518 0.00002
S11 0.00199 -0.00221 -0.00615
S12 0.00013 -0.00080 0.00244
S13 0.00238 0.00102 -0.00037
S14 -0.00058 0.00018 -0.00032
S15 0.00649 -0.00220 0.00112
S16 -0.23698 -0.03466 -0.00440
S17 0.00279 -0.00091 -0.00214
S18 0.01425 -0.01190 0.00491
S19 0.00377 0.00027 0.00059
S20 0.00018 0.00919 -0.00520
S21 0.00023 -0.00069 -0.00022
S22 -0.00140 0.00119 0.00078
S23 0.00034 0.00160 0.00240
S24 -0.00005 -0.00004 0.00072
S25 0.00113 -0.00005 -0.00073
S26 -0.00023 0.00188 -0.00107
S27 -0.00302 -0.00042 -0.00048
S28 0.00259 -0.00319 -0.00158
S29 0.00200 -0.00348 -0.00026
S30 0.00158 -0.00056 -0.00017
S31 0.00057 0.00028 0.00002
S32 0.00022 0.00159 0.00184
S33 -0.00033 0.00047 0.00019
S34 0.00118 0.00001 0.00095
S35 -0.00194 0.00243 -0.00530
S36 -0.00241 0.00214 0.00001
Mn1 -0.00119 0.00004 -0.00354
Mn2 -0.00157 0.00064 0.00105
Mn3 0.00569 0.00194 0.00302
Mn4 -0.00121 -0.00010 0.00043
Mn5 0.00044 -0.00232 0.00292
Mn6 0.00133 -0.00900 0.00536
Mn7 -0.00149 0.00025 0.00018
Mn8 0.00409 0.00245 -0.00045

S16 moved by -0.01500 -0.00006 -0.00001
O1 0.00107 -0.00231 0.00088
O2 -0.02473 -0.01905 0.00655
O3 0.00077 0.00045 -0.00081
O4 0.00205 0.00325 -0.00467
Si1 -0.04836 -0.02437 0.03851
Si2 0.00075 -0.00024 0.00183
Si3 -0.00750 0.00992 0.00548
Si4 0.00205 0.00202 0.00022
Si5 -0.10228 0.00688 -0.04651
Si6 0.00415 0.00678 -0.00496
Si7 -0.00136 0.00000 0.00319
Si8 0.00343 0.00087 -0.00178
Si9 -0.00284 -0.00020 0.00019
Si10 0.00060 -0.00039 0.00278
Si11 0.00004 -0.00157 0.00130
Si12 -0.00178 -0.00405 0.00272
S1 0.00313 -0.00050 0.00002
S2 -0.00973 0.00088 0.01427
S3 -0.00146 -0.00171 0.00315
S4 0.00359 0.00033 -0.00017
S5 0.00014 0.00162 -0.00207
S6 0.00111 -0.00101 0.00027
S7 -0.00222 0.00004 0.00258
S8 -0.00027 0.00112 0.00063
S9 -0.00225 0.00152 -0.00115
S10 -0.01471 -0.01928 -0.00329
S11 0.00138 -0.00165 0.00090
S12 -0.00077 -0.00216 -0.00242
S13 -0.00409 -0.00001 -0.00030
S14 -0.00065 -0.00057 0.00129
S15 -0.00335 -0.00175 -0.00336
S16 0.23404 0.03562 -0.00292
S17 0.00284 -0.00098 -0.00222
S18 -0.02341 0.01651 -0.00556
S19 0.00220 -0.00182 -0.00017
S20 0.00001 0.00919 -0.00525
S21 0.00001 -0.00008 -0.00030
S22 -0.00091 0.00086 0.00085
S23 0.00009 0.00172 0.00294
S24 0.00020 -0.00049 0.00131
S25 -0.00030 0.00029 -0.00070
S26 -0.00215 0.00325 -0.00094
S27 -0.00469 0.00172 -0.00055
S28 0.00279 -0.00311 -0.00156
S29 0.00180 -0.00187 -0.00135
S30 0.00077 -0.00022 -0.00114
S31 -0.00235 -0.00005 0.00026
S32 -0.00062 0.00206 0.00053
S33 -0.00038 0.00046 0.00100
S34 0.00156 0.00004 0.00089
S35 0.00556 -0.00223 -0.00161
S36 -0.00231 0.00211 0.00020
Mn1 -0.00026 0.00004 -0.00284
Mn2 0.00427 -0.00751 0.00319
Mn3 -0.00523 -0.00166 -0.00436
Mn4 -0.00204 0.00072 0.00017
Mn5 -0.00168 0.00191 -0.00406
Mn6 0.00256 -0.00888 0.00463
Mn7 -0.00126 -0.00006 0.00001
Mn8 -0.00699 -0.00238 0.00428

S16 moved by 0.00214 0.01485 -0.00004
O1 0.00238 0.00370 -0.00010
O2 0.02310 0.01090 -0.00191
O3 0.00007 -0.00009 -0.00013
O4 0.00207 0.00250 -0.00394
Si1 0.03654 0.04741 -0.04356
Si2 0.00087 0.00045 0.00062
Si3 -0.00282 -0.00094 -0.00112
Si4 -0.00082 0.00270 0.00101
Si5 0.00281 0.01808 -0.00236
Si6 -0.00529 -0.00673 0.00408
Si7 -0.00141 -0.00021 0.00341
Si8 0.00103 -0.00289 -0.00075
Si9 -0.00184 -0.00012 0.00011
Si10 -0.00074 -0.00084 0.00145
Si11 0.00075 -0.00106 0.00167
Si12 -0.00414 -0.00308 -0.00068
S1 0.00401 -0.00075 0.00038
S2 -0.00339 -0.00176 0.00006
S3 -0.00132 -0.00078 0.00291
S4 -0.00011 0.00724 0.00113
S5 -0.00006 0.00201 -0.00001
S6 0.00115 -0.00108 0.00053
S7 -0.00094 -0.00021 0.00093
S8 0.00031 0.00074 0.00018
S9 -0.00223 0.00111 -0.00151
S10 0.01067 0.00194 -0.00112
S11 0.00190 -0.00366 -0.00197
S12 -0.00023 -0.00116 0.00117
S13 0.00089 0.00118 -0.00081
S14 -0.00078 0.00016 -0.00013
S15 0.00595 -0.00418 -0.00051
S16 -0.06452 -0.08738 0.05148
S17 0.00288 -0.00086 -0.00244
S18 -0.01309 0.00100 -0.00043
S19 0.00324 0.00031 0.00062
S20 0.00006 0.00946 -0.00540
S21 0.00001 -0.00096 -0.00015
S22 -0.00118 0.00108 0.00085
S23 0.00035 0.00179 0.00228
S24 0.00000 0.00025 0.00125
S25 0.00005 0.00062 -0.00056
S26 -0.00139 0.00307 -0.00082
S27 -0.00472 0.00380 0.00034
S28 0.00263 -0.00310 -0.00155
S29 0.00153 -0.00171 -0.00086
S30 0.00146 -0.00067 -0.00025
S31 0.00039 -0.00006 0.00027
S32 -0.00008 0.00127 0.00237
S33 -0.00042 0.00053 0.00015
S34 0.00131 0.00010 0.00079
S35 0.00497 0.00371 -0.01337
S36 -0.00244 0.00218 0.00002
Mn1 -0.00047 -0.00039 -0.00255
Mn2 0.00259 -0.00352 0.00133
Mn3 0.00045 0.00694 -0.00108
Mn4 -0.00168 0.00040 0.00054
Mn5 -0.00227 0.00233 0.00073
Mn6 0.00200 -0.00930 0.00503
Mn7 -0.00129 -0.00025 0.00021
Mn8 0.00127 -0.00123 0.00216

S16 moved by -0.00214 -0.01485 0.00004
O1 -0.00064 -0.00221 0.00172
O2 -0.02540 -0.01401 0.00600
O3 0.00044 0.00037 -0.00083
O4 0.00182 0.00277 -0.00432
Si1 -0.03897 -0.04923 0.05248
Si2 0.00139 -0.00047 0.00178
Si3 0.00101 0.00357 0.00244
Si4 0.00099 0.00087 0.00191
Si5 0.00035 -0.01500 -0.00179
Si6 0.00188 0.00609 -0.00401
Si7 -0.00128 0.00035 0.00297
Si8 0.00156 0.00247 -0.00024
Si9 -0.00233 -0.00029 0.00033
Si10 -0.00017 0.00089 0.00302
Si11 0.00015 -0.00136 0.00109
Si12 -0.00225 -0.00349 0.00242
S1 0.00331 -0.00032 0.00012
S2 0.00227 0.00584 -0.00621
S3 -0.00140 -0.00176 0.00304
S4 -0.00053 -0.00505 -0.00123
S5 -0.00040 0.00207 -0.00141
S6 0.00089 -0.00087 0.00035
S7 -0.00176 0.00025 0.00102
S8 0.00046 0.00079 -0.00140
S9 -0.00234 0.00182 -0.00136
S10 -0.00640 -0.00588 -0.00219
S11 0.00148 -0.00020 -0.00324
S12 -0.00043 -0.00181 -0.00119
S13 -0.00260 -0.00018 0.00014
S14 -0.00045 -0.00055 0.00110
S15 -0.00286 0.00019 -0.00185
S16 0.07144 0.08762 -0.05308
S17 0.00276 -0.00104 -0.00192
S18 0.00344 0.00408 -0.00041
S19 0.00272 -0.00189 -0.00020
S20 0.00013 0.00892 -0.00506
S21 0.00023 0.00020 -0.00037
S22 -0.00114 0.00097 0.00078
S23 0.00007 0.00153 0.00305
S24 0.00015 -0.00078 0.00077
S25 0.00076 -0.00037 -0.00087
S26 -0.00099 0.00205 -0.00119
S27 -0.00303 -0.00243 -0.00135
S28 0.00276 -0.00320 -0.00159
S29 0.00227 -0.00363 -0.00075
S30 0.00089 -0.00010 -0.00106
S31 -0.00219 0.00030 0.00002
S32 -0.00033 0.00237 0.00002
S33 -0.00029 0.00041 0.00105
S34 0.00144 -0.00005 0.00105
S35 -0.00144 -0.00361 0.00677
S36 -0.00228 0.00207 0.00018
Mn1 -0.00097 0.00047 -0.00383
Mn2 0.00011 -0.00332 0.00293
Mn3 0.00004 -0.00682 -0.00041
Mn4 -0.00158 0.00022 0.00007
Mn5 0.00107 -0.00280 -0.00189
Mn6 0.00190 -0.00858 0.00496
Mn7 -0.00146 0.00045 -0.00001
Mn8 -0.00428 0.00127 0.00169

S16 moved by 0.00460 0.00297 0.01396
O1 0.00184 0.00342 0.00005
O2 -0.00316 -0.00285 -0.00184
O3 -0.00009 0.00015 0.00027
O4 0.00125 0.00146 -0.00275
Si1 -0.01802 -0.02413 0.05946
Si2 0.00154 -0.00038 0.00001
Si3 -0.00058 -0.00279 -0.00208
Si4 -0.00025 -0.00051 -0.00061
Si5 0.08569 0.00029 0.06644
Si6 -0.00210 -0.00073 -0.00002
Si7 -0.00154 0.00032 0.00245
Si8 0.00023 -0.00142 0.00136
Si9 -0.00198 -0.00066 -0.00038
Si10 -0.00012 -0.00002 0.00375
Si11 0.00064 -0.00047 0.00042
Si12 -0.00290 -0.00339 -0.00256
S1 0.00402 0.00037 0.00149
S2 -0.01021 0.00163 0.00163
S3 -0.00162 -0.00100 0.00295
S4 -0.00079 0.00601 -0.00072
S5 -0.00013 0.00205 0.00003
S6 0.00132 -0.00087 0.00085
S7 -0.00202 0.00047 0.00231
S8 -0.00011 0.00144 0.00088
S9 -0.00237 0.00182 -0.00072
S10 0.01376 0.00835 -0.00279
S11 0.00005 -0.00084 0.00441
S12 0.00334 0.00090 0.00427
S13 -0.00089 0.00058 -0.00056
S14 -0.00056 -0.00016 0.00035
S15 0.01283 -0.00433 -0.00224
S16 -0.07957 0.02197 -0.13179
S17 0.00297 -0.00121 -0.00187
S18 -0.00300 0.00121 -0.00433
S19 0.00293 -0.00099 -0.00004
S20 0.00020 0.00908 -0.00484
S21 0.00051 -0.00011 -0.00004
S22 -0.00084 0.00117 0.00119
S23 0.00028 0.00126 0.00247
S24 -0.00023 -0.00025 0.00037
S25 0.00064 0.00023 -0.00121
S26 -0.00133 0.00290 -0.00160
S27 -0.00371 0.00112 -0.00092
S28 0.00275 -0.00299 -0.00128
S29 0.00186 -0.00283 -0.00134
S30 0.00127 -0.00034 -0.00067
S31 -0.00029 0.00012 0.00144
S32 -0.00078 0.00119 0.00277
S33 -0.00036 0.00028 0.00095
S34 0.00136 -0.00006 0.00127
S35 -0.00133 -0.00534 -0.00046
S36 -0.00231 0.00198 0.00039
Mn1 -0.00099 0.00047 -0.00338
Mn2 0.00072 -0.00387 0.00454
Mn3 0.00573 -0.00181 -0.00326
Mn4 -0.00213 0.00110 -0.00053
Mn5 -0.00080 -0.00062 -0.00270
Mn6 0.00194 -0.00927 0.00394
Mn7 -0.00147 -0.00007 -0.00017
Mn8 -0.00112 0.00098 0.00499

S16 moved by -0.00460 -0.00297 -0.01396
O1 -0.00010 -0.00192 0.00157
O2 0.00044 -0.00042 0.00603
O3 0.00059 0.00013 -0.00123
O4 0.00264 0.00380 -0.00550
Si1 0.01693 0.02219 -0.05264
Si2 0.00072 0.00036 0.00239
Si3 -0.00119 0.00543 0.00338
Si4 0.00040 0.00409 0.00354
Si5 -0.07747 0.00259 -0.06946
Si6 -0.00135 0.00010 0.00008
Si7 -0.00115 -0.00018 0.00392
Si8 0.00235 0.00098 -0.00232
Si9 -0.00218 0.00025 0.00082
Si10 -0.00079 0.00007 0.00072
Si11 0.00027 -0.00195 0.00234
Si12 -0.00351 -0.00316 0.00427
S1 0.00330 -0.00144 -0.00099
S2 0.00894 0.00246 -0.00784
S3 -0.00111 -0.00153 0.00300
S4 0.00014 -0.00366 0.00069
S5 -0.00033 0.00203 -0.00144
S6 0.00072 -0.00107 0.00003
S7 -0.00066 -0.00043 -0.00038
S8 0.00089 0.00009 -0.00212
S9 -0.00220 0.00111 -0.00215
S10 -0.00942 -0.01222 -0.00044
S11 0.00338 -0.00301 -0.00981
S12 -0.00396 -0.00383 -0.00419
S13 -0.00083 0.00042 -0.00010
S14 -0.00066 -0.00023 0.00062
S15 -0.00940 0.00036 0.00003
S16 0.08020 -0.02158 0.13092
S17 0.00266 -0.00067 -0.00250
S18 -0.00663 0.00377 0.00356
S19 0.00304 -0.00057 0.00046
S20 -0.00001 0.00930 -0.00561
S21 -0.00027 -0.00066 -0.00048
S22 -0.00148 0.00089 0.00043
S23 0.00014 0.00206 0.00286
S24 0.00037 -0.00028 0.00166
S25 0.00019 0.00002 -0.00022
S26 -0.00105 0.00222 -0.00041
S27 -0.00401 0.00016 -0.00011
S28 0.00263 -0.00331 -0.00187
S29 0.00195 -0.00252 -0.00027
S30 0.00107 -0.00044 -0.00062
S31 -0.00149 0.00012 -0.00115
S32 0.00037 0.00245 -0.00038
S33 -0.00035 0.00066 0.00025
S34 0.00138 0.00011 0.00057
S35 0.00486 0.00543 -0.00636
S36 -0.00241 0.00227 -0.00018
Mn1 -0.00045 -0.00039 -0.00302
Mn2 0.00194 -0.00295 -0.00030
Mn3 -0.00536 0.00212 0.00196
Mn4 -0.00112 -0.00048 0.00114
Mn5 -0.00041 0.00016 0.00158
Mn6 0.00194 -0.00861 0.00605
Mn7 -0.00128 0.00027 0.00037
Mn8 -0.00183 -0.00093 -0.00116

S17 moved by 0.01500 0.00006 0.00001
O1 0.00051 0.00023 0.00128
O2 -0.00062 -0.00185 0.00286
O3 -0.00018 0.00151 -0.00033
O4 0.00245 0.00400 -0.00520
Si1 -0.00010 -0.00060 0.00313
Si2 0.00025 -0.00010 0.00127
Si3 -0.00059 0.00163 0.00030
Si4 -0.00101 0.00402 0.00265
Si5 0.00181 0.00154 -0.00211
Si6 -0.00412 0.00093 -0.00498
Si7 0.04325 -0.04332 0.03709
Si8 0.00166 -0.00007 -0.00076
Si9 0.00530 -0.00668 -0.00269
Si10 -0.00163 -0.00051 0.00271
Si11 0.00080 -0.00385 0.00467
Si12 -0.00525 -0.00360 0.00152
S1 0.00411 -0.00085 0.00005
S2 -0.00062 0.00207 -0.00293
S3 -0.00052 -0.00099 0.00318
S4 -0.00041 0.00112 0.00008
S5 -0.00034 0.00162 -0.00077
S6 0.00216 0.00098 0.00085
S7 -0.00078 -0.00028 0.00070
S8 0.00224 -0.00163 -0.00078
S9 -0.00226 0.00095 -0.00104
S10 0.00221 -0.00195 -0.00157
S11 0.00428 -0.00580 -0.00310
S12 -0.00029 -0.00133 0.00003
S13 0.00512 0.00069 -0.00455
S14 0.00260 0.00165 0.00550
S15 0.00162 -0.00204 -0.00112
S16 0.00232 -0.00024 0.00008
S17 -0.12670 0.08301 -0.01180
S18 -0.00475 0.00242 -0.00026
S19 0.00341 -0.00051 0.00071
S20 0.00573 -0.01221 0.00110
S21 0.00012 -0.00008 0.00009
S22 -0.00477 0.00044 -0.00317
S23 -0.00057 0.00211 0.00355
S24 -0.00024 -0.00007 0.00090
S25 0.00096 0.00001 -0.00142
S26 -0.00081 0.00239 -0.00152
S27 -0.00414 0.00104 -0.00045
S28 0.00698 -0.00366 0.01299
S29 0.00206 -0.00256 -0.00117
S30 0.01248 0.00172 0.00082
S31 0.00027 -0.00025 0.00062
S32 -0.00003 0.00172 0.00116
S33 0.00126 0.00166 0.00010
S34 -0.00279 0.00306 -0.00189
S35 0.00170 0.00007 -0.00318
S36 -0.00218 0.00272 -0.00120
Mn1 0.00452 -0.00806 -0.00755
Mn2 0.00149 -0.00358 0.00247
Mn3 -0.00015 0.00102 -0.00128
Mn4 0.04383 -0.01406 -0.03034
Mn5 -0.00060 -0.00001 -0.00093
Mn6 0.00142 -0.00548 0.00230
Mn7 -0.00107 -0.00016 0.00155
Mn8 -0.00143 0.00006 0.00184

S17 moved by -0.01500 -0.00006 -0.00001
O1 0.00123 0.00126 0.00035
O2 -0.00210 -0.00141 0.00125
O3 0.00069 -0.00122 -0.00063
O4 0.00142 0.00126 -0.00305
Si1 -0.00040 -0.00076 0.00385
Si2 0.00200 0.00008 0.00114
Si3 -0.00119 0.00105 0.00100
Si4 0.00118 -0.00043 0.00028
Si5 0.00195 0.00152 -0.00165
Si6 0.00068 -0.00156 0.00498
Si7 -0.04566 0.04441 -0.03168
Si8 0.00093 -0.00035 -0.00020
Si9 -0.00947 0.00626 0.00311
Si10 0.00072 0.00055 0.00177
Si11 0.00016 0.00141 -0.00189
Si12 -0.00115 -0.00295 0.00020
S1 0.00322 -0.00022 0.00045
S2 -0.00054 0.00199 -0.00319
S3 -0.00218 -0.00154 0.00277
S4 -0.00024 0.00125 -0.00012
S5 -0.00013 0.00245 -0.00065
S6 -0.00015 -0.00297 0.00002
S7 -0.00192 0.00032 0.00125
S8 -0.00146 0.00314 -0.00045
S9 -0.00230 0.00199 -0.00183
S10 0.00223 -0.00186 -0.00169
S11 -0.00087 0.00192 -0.00219
S12 -0.00033 -0.00162 -0.00003
S13 -0.00681 0.00029 0.00397
S14 -0.00372 -0.00202 -0.00445
S15 0.00148 -0.00193 -0.00126
S16 0.00237 -0.00037 -0.00024
S17 0.12920 -0.08513 0.01018
S18 -0.00486 0.00260 -0.00049
S19 0.00256 -0.00107 -0.00029
S20 -0.00547 0.03080 -0.01156
S21 0.00012 -0.00069 -0.00061
S22 0.00245 0.00162 0.00483
S23 0.00100 0.00121 0.00178
S24 0.00038 -0.00046 0.00113
S25 -0.00014 0.00023 -0.00003
S26 -0.00158 0.00273 -0.00049
S27 -0.00359 0.00024 -0.00061
S28 -0.00164 -0.00263 -0.01631
S29 0.00174 -0.00279 -0.00044
S30 -0.00984 -0.00242 -0.00204
S31 -0.00205 0.00048 -0.00033
S32 -0.00038 0.00192 0.00123
S33 -0.00196 -0.00070 0.00110
S34 0.00551 -0.00304 0.00378
S35 0.00187 0.00009 -0.00364
S36 -0.00253 0.00154 0.00139
Mn1 -0.00590 0.00826 0.00131
Mn2 0.00119 -0.00328 0.00180
Mn3 0.00046 -0.00065 0.00002
Mn4 -0.04484 0.01361 0.02901
Mn5 -0.00062 -0.00043 -0.00022
Mn6 0.00248 -0.01237 0.00770
Mn7 -0.00166 0.00036 -0.00136
Mn8 -0.00155 0.00001 0.00200

S17 moved by 0.00214 0.01485 -0.00004
O1 0.00123 0.00153 0.00043
O2 -0.00133 -0.00170 0.00211
O3 0.00084 0.00033 -0.00024
O4 0.00316 0.00345 -0.00434
Si1 -0.00045 -0.00103 0.00412
Si2 0.00119 -0.00192 -0.00119
Si3 -0.00067 0.00085 0.00174
Si4 0.00061 -0.00060 0.00058
Si5 0.00231 0.00166 -0.00173
Si6 -0.00192 0.00019 -0.00046
Si7 -0.04363 0.09819 -0.06859
Si8 0.00058 -0.00108 -0.00095
Si9 -0.00608 0.00155 -0.00092
Si10 -0.00005 0.00107 0.00173
Si11 -0.00473 -0.00016 0.00130
Si12 -0.00257 -0.00487 0.00102
S1 0.00351 0.00011 0.00052
S2 -0.00056 0.00209 -0.00324
S3 -0.00200 -0.00173 0.00304
S4 -0.00048 0.00134 -0.00022
S5 0.00043 0.00342 -0.00125
S6 0.00330 0.00192 0.00165
S7 -0.00153 0.00057 0.00133
S8 -0.00117 0.00356 -0.00053
S9 -0.00225 0.00291 -0.00122
S10 0.00212 -0.00190 -0.00176
S11 -0.00096 0.00209 -0.00230
S12 -0.00017 -0.00176 -0.00009
S13 0.00014 -0.00061 -0.00085
S14 -0.00155 -0.00030 0.00072
S15 0.00129 -0.00196 -0.00124
S16 0.00237 -0.00022 -0.00038
S17 0.07019 -0.14681 0.05639
S18 -0.00493 0.00270 -0.00047
S19 0.00306 -0.00125 0.00017
S20 -0.01540 0.03029 -0.01139
S21 0.00010 -0.00009 0.00003
S22 -0.00101 0.00129 0.00802
S23 0.00062 0.00110 0.00271
S24 0.00036 -0.00027 0.00112
S25 0.00037 0.00013 -0.00016
S26 -0.00140 0.00228 -0.00057
S27 -0.00369 0.00075 0.00127
S28 0.00521 -0.00752 -0.00013
S29 0.00185 -0.00306 -0.00094
S30 0.00394 0.00074 -0.00081
S31 -0.00168 0.00081 -0.00059
S32 -0.00037 0.00220 0.00108
S33 0.00270 0.00073 0.00039
S34 0.00319 0.00332 -0.00658
S35 0.00180 0.00032 -0.00377
S36 -0.00163 0.00022 0.00029
Mn1 -0.01018 0.02034 0.01166
Mn2 0.00165 -0.00298 0.00200
Mn3 0.00044 -0.00071 -0.00011
Mn4 -0.00469 0.00057 0.00177
Mn5 -0.00068 -0.00081 -0.00025
Mn6 0.00189 -0.01379 0.00764
Mn7 -0.00131 0.00276 0.00021
Mn8 -0.00143 -0.00023 0.00223

S17 moved by -0.00214 -0.01485 0.00004
O1 0.00050 -0.00006 0.00121
O2 -0.00139 -0.00154 0.00198
O3 -0.00032 -0.00002 -0.00073
O4 0.00072 0.00180 -0.00390
Si1 -0.00005 -0.00033 0.00286
Si2 0.00106 0.00190 0.00364
Si3 -0.00111 0.00184 -0.00046
Si4 -0.00043 0.00418 0.00237
Si5 0.00143 0.00138 -0.00202
Si6 -0.00151 -0.00083 0.00057
Si7 0.03845 -0.09574 0.07121
Si8 0.00200 0.00069 -0.00003
Si9 0.00195 -0.00203 0.00136
Si10 -0.00086 -0.00101 0.00276
Si11 0.00565 -0.00223 0.00144
Si12 -0.00382 -0.00167 0.00070
S1 0.00381 -0.00119 -0.00002
S2 -0.00061 0.00198 -0.00289
S3 -0.00071 -0.00083 0.00289
S4 -0.00017 0.00102 0.00018
S5 -0.00091 0.00060 -0.00015
S6 -0.00135 -0.00394 -0.00079
S7 -0.00117 -0.00053 0.00061
S8 0.00194 -0.00204 -0.00070
S9 -0.00232 0.00002 -0.00166
S10 0.00231 -0.00190 -0.00151
S11 0.00438 -0.00598 -0.00299
S12 -0.00045 -0.00120 0.00009
S13 -0.00185 0.00164 0.00013
S14 0.00028 -0.00012 0.00022
S15 0.00181 -0.00201 -0.00114
S16 0.00231 -0.00040 0.00021
S17 -0.06096 0.14197 -0.05780
S18 -0.00468 0.00232 -0.00028
S19 0.00291 -0.00033 0.00024
S20 0.01521 -0.01153 0.00092
S21 0.00014 -0.00068 -0.00055
S22 -0.00130 0.00078 -0.00646
S23 -0.00020 0.00223 0.00262
S24 -0.00022 -0.00027 0.00090
S25 0.00046 0.00011 -0.00129
S26 -0.00098 0.00284 -0.00145
S27 -0.00403 0.00052 -0.00233
S28 0.00021 0.00122 -0.00291
S29 0.00196 -0.00229 -0.00068
S30 -0.00158 -0.00149 -0.00049
S31 -0.00011 -0.00058 0.00087
S32 -0.00005 0.00144 0.00131
S33 -0.00334 0.00026 0.00082
S34 -0.00044 -0.00325 0.00831
S35 0.00177 -0.00016 -0.00304
S36 -0.00309 0.00403 -0.00007
Mn1 0.00825 -0.01993 -0.01731
Mn2 0.00103 -0.00388 0.00227
Mn3 -0.00014 0.00108 -0.00117
Mn4 0.00113 0.00013 -0.00094
Mn5 -0.00053 0.00036 -0.00088
Mn6 0.00198 -0.00409 0.00237
Mn7 -0.00145 -0.00257 -0.00002
Mn8 -0.00155 0.00029 0.00161

S17 moved by 0.00460 0.00297 0.01396
O1 0.00118 0.00189 0.00098
O2 -0.00350 -0.00313 0.00329
O3 0.00194 0.00346 -0.00117
O4 -0.00016 0.00111 -0.00449
Si1 -0.00052 -0.00016 0.00266
Si2 0.00013 -0.00179 0.00334
Si3 -0.00126 0.00105 0.00089
Si4 0.00035 0.00209 0.00295
Si5 0.00212 0.00277 -0.00365
Si6 0.00259 -0.00175 -0.00073
Si7 0.03792 -0.06165 0.09106
Si8 0.00209 -0.00471 -0.00274
Si9 -0.00226 -0.00643 -0.00532
Si10 -0.00027 -0.00051 -0.00004
Si11 0.00604 0.00084 0.00736
Si12 -0.00274 -0.00246 0.00006
S1 0.00363 -0.00075 0.00010
S2 -0.00037 0.00147 -0.00230
S3 -0.00068 -0.00076 0.00390
S4 -0.00011 0.00119 0.00003
S5 -0.00046 0.00161 -0.00130
S6 0.00174 0.00026 -0.00016
S7 -0.00111 0.00014 0.00042
S8 0.00043 0.00072 -0.00099
S9 -0.00216 0.00167 -0.00181
S10 0.00235 -0.00187 -0.00154
S11 0.00215 -0.00276 -0.00386
S12 -0.00020 -0.00145 -0.00005
S13 -0.00632 0.00086 0.00450
S14 0.00218 0.00120 0.00266
S15 0.00156 -0.00208 -0.00070
S16 0.00238 -0.00052 0.00026
S17 -0.02904 0.04605 -0.15153
S18 -0.00477 0.00232 -0.00007
S19 0.00255 0.00022 0.00097
S20 -0.00307 0.01246 -0.01150
S21 -0.00031 0.00071 0.00048
S22 -0.00335 0.00489 0.01111
S23 0.00013 0.00114 0.00422
S24 0.00056 0.00072 0.00219
S25 -0.00030 0.00109 0.00077
S26 -0.00195 0.00310 0.00085
S27 -0.00413 0.00441 0.00509
S28 0.01395 -0.00637 0.01340
S29 0.00162 -0.00248 0.00060
S30 0.00445 -0.00192 -0.00199
S31 -0.00125 0.00004 0.00008
S32 -0.00024 0.00178 0.00141
S33 0.00040 0.00219 -0.00228
S34 -0.00141 -0.00760 0.00482
S35 0.00196 -0.00030 -0.00294
S36 -0.00354 0.00186 -0.00082
Mn1 -0.00545 0.01327 0.01403
Mn2 0.00156 -0.00300 -0.00047
Mn3 -0.00001 0.00027 -0.00038
Mn4 -0.01707 0.00437 0.01504
Mn5 -0.00072 0.00004 -0.00124
Mn6 0.00148 -0.00969 0.00595
Mn7 0.00080 0.00061 -0.00276
Mn8 -0.00148 0.00023 0.00137

S17 moved by -0.00460 -0.00297 -0.01396
O1 0.00057 -0.00038 0.00063
O2 0.00076 -0.00014 0.00082
O3 -0.00143 -0.00318 0.00023
O4 0.00405 0.00415 -0.00376
Si1 0.00001 -0.00120 0.00433
Si2 0.00212 0.00177 -0.00096
Si3 -0.00052 0.00162 0.00044
Si4 -0.00018 0.00148 -0.00004
Si5 0.00165 0.00031 -0.00011
Si6 -0.00598 0.00111 0.00079
Si7 -0.04222 0.06575 -0.08695
Si8 0.00051 0.00424 0.00179
Si9 -0.00194 0.00604 0.00570
Si10 -0.00063 0.00056 0.00451
Si11 -0.00513 -0.00322 -0.00459
Si12 -0.00366 -0.00410 0.00165
S1 0.00370 -0.00031 0.00041
S2 -0.00079 0.00258 -0.00382
S3 -0.00207 -0.00181 0.00206
S4 -0.00054 0.00118 -0.00009
S5 0.00000 0.00248 -0.00014
S6 0.00031 -0.00220 0.00105
S7 -0.00158 -0.00010 0.00153
S8 0.00035 0.00081 -0.00024
S9 -0.00241 0.00127 -0.00105
S10 0.00209 -0.00194 -0.00173
S11 0.00120 -0.00105 -0.00143
S12 -0.00043 -0.00150 0.00004
S13 0.00454 0.00015 -0.00512
S14 -0.00330 -0.00159 -0.00167
S15 0.00155 -0.00190 -0.00168
S16 0.00231 -0.00010 -0.00043
S17 0.03690 -0.05298 0.14882
S18 -0.00484 0.00270 -0.00069
S19 0.00341 -0.00178 -0.00055
S20 0.00334 0.00582 0.00108
S21 0.00054 -0.00148 -0.00099
S22 0.00112 -0.00294 -0.00964
S23 0.00031 0.00218 0.00113
S24 -0.00042 -0.00125 -0.00016
S25 0.00112 -0.00084 -0.00221
S26 -0.00044 0.00202 -0.00286
S27 -0.00359 -0.00307 -0.00603
S28 -0.00887 0.00019 -0.01679
S29 0.00218 -0.00287 -0.00220
S30 -0.00215 0.00109 0.00062
S31 -0.00054 0.00019 0.00022
S32 -0.00017 0.00186 0.00098
S33 -0.00111 -0.00122 0.00345
S34 0.00419 0.00773 -0.00300
S35 0.00161 0.00046 -0.00387
S36 -0.00119 0.00238 0.00104
Mn1 0.00335 -0.01229 -0.01961
Mn2 0.00113 -0.00384 0.00472
Mn3 0.00032 0.00009 -0.00086
Mn4 0.01399 -0.00369 -0.01424
Mn5 -0.00050 -0.00049 0.00009
Mn6 0.00241 -0.00817 0.00402
Mn7 -0.00355 -0.00042 0.00294
Mn8 -0.00149 -0.00017 0.00247

S18 moved by 0.01500 0.00006 0.00001
O1 0.00231 0.00156 0.00034
O2 -0.00555 0.00853 -0.00015
O3 0.00033 0.00023 -0.00084
O4 0.00173 0.00209 -0.00369
Si1 -0.00513 -0.00470 0.00757
Si2 0.00123 0.00022 0.00150
Si3 -0.00376 0.00225 0.00024
Si4 -0.00010 0.00023 0.00152
Si5 0.07096 -0.07463 -0.02531
Si6 -0.00409 -0.00314 0.00136
Si7 -0.00145 0.00031 0.00316
Si8 -0.00025 -0.00048 -0.00009
Si9 -0.00196 -0.00024 0.00053
Si10 -0.00049 0.00045 0.00190
Si11 0.00063 -0.00090 0.00112
Si12 -0.00345 -0.00188 -0.00039
S1 0.00388 -0.00006 0.00113
S2 0.00054 0.00192 -0.00491
S3 -0.00151 -0.00088 0.00275
S4 0.00643 0.00499 0.00237
S5 0.00006 0.00169 -0.00005
S6 0.00106 -0.00124 0.00051
S7 -0.00123 0.00017 0.00073
S8 0.00023 0.00076 -0.00190
S9 -0.00223 0.00137 -0.00165
S10 0.00581 -0.00107 -0.00115
S11 0.00151 -0.00131 -0.00244
S12 -0.00128 -0.00072 0.00421
S13 -0.00002 0.00063 -0.00025
S14 -0.00072 -0.00007 0.00017
S15 0.00227 -0.00444 -0.00029
S16 0.02095 -0.01122 -0.00203
S17 0.00288 -0.00108 -0.00214
S18 -0.16021 0.05218 0.00076
S19 0.00332 -0.00029 0.00045
S20 0.00019 0.00908 -0.00523
S21 0.00015 -0.00051 -0.00024
S22 -0.00129 0.00106 0.00082
S23 0.00021 0.00171 0.00259
S24 0.00017 -0.00020 0.00087
S25 0.00115 -0.00023 -0.00063
S26 -0.00093 0.00237 -0.00097
S27 -0.00327 0.00023 -0.00050
S28 0.00269 -0.00319 -0.00159
S29 0.00186 -0.00373 0.00026
S30 0.00161 -0.00048 -0.00066
S31 -0.00003 -0.00006 0.00012
S32 0.00001 0.00263 0.00333
S33 -0.00045 0.00047 0.00063
S34 0.00134 -0.00002 0.00101
S35 0.00333 0.00061 -0.00508
S36 -0.00238 0.00209 0.00017
Mn1 -0.00128 0.00021 -0.00318
Mn2 -0.00004 -0.00237 0.00217
Mn3 0.03280 0.00358 0.03110
Mn4 -0.00161 0.00041 0.00017
Mn5 -0.00093 -0.00007 0.00081
Mn6 0.00155 -0.00887 0.00513
Mn7 -0.00141 0.00019 -0.00008
Mn8 0.03385 0.02386 -0.01607

S18 moved by -0.01500 -0.00006 -0.00001
O1 -0.00055 -0.00005 0.00128
O2 0.00277 -0.01195 0.00427
O3 0.00018 0.00005 -0.00013
O4 0.00215 0.00316 -0.00455
Si1 0.00463 0.00337 -0.00064
Si2 0.00103 -0.00023 0.00092
Si3 0.00193 0.00044 0.00107
Si4 0.00026 0.00333 0.00140
Si5 -0.06725 0.08022 0.02229
Si6 0.00073 0.00253 -0.00133
Si7 -0.00124 -0.00017 0.00321
Si8 0.00280 0.00003 -0.00088
Si9 -0.00221 -0.00017 -0.00009
Si10 -0.00038 -0.00040 0.00256
Si11 0.00027 -0.00151 0.00164
Si12 -0.00294 -0.00466 0.00210
S1 0.00345 -0.00099 -0.00061
S2 -0.00171 0.00213 -0.00120
S3 -0.00122 -0.00165 0.00319
S4 -0.00707 -0.00271 -0.00246
S5 -0.00051 0.00238 -0.00137
S6 0.00098 -0.00071 0.00037
S7 -0.00146 -0.00013 0.00122
S8 0.00053 0.00078 0.00069
S9 -0.00233 0.00156 -0.00122
S10 -0.00127 -0.00275 -0.00213
S11 0.00187 -0.00255 -0.00280
S12 0.00068 -0.00223 -0.00416
S13 -0.00171 0.00038 -0.00041
S14 -0.00051 -0.00033 0.00081
S15 0.00088 0.00040 -0.00213
S16 -0.01670 0.01093 0.00178
S17 0.00276 -0.00081 -0.00223
S18 0.15228 -0.04825 -0.00161
S19 0.00263 -0.00130 -0.00003
S20 0.00000 0.00930 -0.00523
S21 0.00009 -0.00026 -0.00028
S22 -0.00103 0.00099 0.00080
S23 0.00021 0.00161 0.00274
S24 -0.00002 -0.00033 0.00116
S25 -0.00032 0.00046 -0.00080
S26 -0.00146 0.00275 -0.00104
S27 -0.00444 0.00107 -0.00052
S28 0.00270 -0.00311 -0.00155
S29 0.00192 -0.00159 -0.00188
S30 0.00074 -0.00029 -0.00064
S31 -0.00175 0.00029 0.00017
S32 -0.00044 0.00102 -0.00094
S33 -0.00026 0.00046 0.00057
S34 0.00141 0.00006 0.00084
S35 0.00026 -0.00047 -0.00173
S36 -0.00234 0.00215 0.00004
Mn1 -0.00017 -0.00013 -0.00320
Mn2 0.00273 -0.00448 0.00208
Mn3 -0.03303 -0.00343 -0.03378
Mn4 -0.00165 0.00021 0.00043
Mn5 -0.00030 -0.00037 -0.00195
Mn6 0.00234 -0.00901 0.00486
Mn7 -0.00134 0.00001 0.00028
Mn8 -0.03762 -0.02508 0.02077

S18 moved by 0.00214 0.01485 -0.00004
O1 0.00397 0.00274 -0.00080
O2 0.00086 0.03756 -0.00621
O3 -0.00014 0.00014 0.00020
O4 0.00188 0.00232 -0.00379
Si1 0.00217 0.00597 -0.00080
Si2 0.00153 0.00019 0.00018
Si3 -0.00876 0.00503 0.00189
Si4 -0.00148 0.00361 0.00003
Si5 -0.05193 0.11787 0.02144
Si6 -0.01202 -0.01120 0.00718
Si7 -0.00134 -0.00048 0.00326
Si8 0.00151 -0.00228 0.00055
Si9 -0.00186 -0.00068 0.00000
Si10 -0.00136 -0.00313 -0.00066
Si11 0.00068 -0.00082 0.00175
Si12 -0.00395 -0.00347 -0.00107
S1 0.00437 -0.00048 0.00096
S2 -0.00073 0.00072 -0.00170
S3 -0.00138 -0.00044 0.00278
S4 0.01364 0.00296 0.00320
S5 0.00080 0.00108 0.00017
S6 0.00137 -0.00109 0.00097
S7 -0.00134 -0.00029 0.00151
S8 0.00040 0.00097 0.00299
S9 -0.00246 0.00127 -0.00103
S10 0.00229 -0.00449 -0.00257
S11 0.00164 -0.00284 -0.00292
S12 -0.00426 0.00187 0.00352
S13 0.00095 0.00144 -0.00056
S14 -0.00087 0.00058 -0.00079
S15 0.00100 0.00363 0.00753
S16 -0.00904 -0.00144 0.00282
S17 0.00274 -0.00076 -0.00239
S18 0.02667 -0.19563 -0.03080
S19 0.00451 0.00275 0.00162
S20 0.00006 0.00961 -0.00527
S21 -0.00003 -0.00069 0.00005
S22 -0.00086 0.00148 0.00094
S23 0.00058 0.00161 0.00220
S24 0.00000 0.00009 0.00082
S25 0.00025 0.00127 -0.00054
S26 -0.00190 0.00412 -0.00059
S27 -0.00401 0.00161 -0.00041
S28 0.00263 -0.00302 -0.00153
S29 0.00184 0.00279 -0.00317
S30 0.00194 -0.00097 -0.00024
S31 -0.00022 0.00020 0.00072
S32 -0.00028 0.00090 0.00146
S33 -0.00051 0.00050 0.00003
S34 0.00141 0.00010 0.00068
S35 0.00391 -0.00246 -0.00391
S36 -0.00243 0.00214 -0.00023
Mn1 -0.00087 -0.00106 -0.00296
Mn2 0.00148 -0.00432 0.00135
Mn3 0.00643 0.00863 0.00616
Mn4 -0.00183 0.00057 0.00033
Mn5 -0.00097 0.00079 -0.00046
Mn6 0.00255 -0.00963 0.00433
Mn7 -0.00117 -0.00103 0.00169
Mn8 0.02195 0.02359 -0.00989

S18 moved by -0.00214 -0.01485 0.00004
O1 -0.00223 -0.00124 0.00243
O2 -0.00368 -0.03983 0.01017
O3 0.00064 0.00014 -0.00115
O4 0.00201 0.00294 -0.00446
Si1 -0.00270 -0.00734 0.00781
Si2 0.00074 -0.00021 0.00222
Si3 0.00697 -0.00238 -0.00060
Si4 0.00165 -0.00005 0.00288
Si5 0.05106 -0.10841 -0.02300
Si6 0.00852 0.01053 -0.00706
Si7 -0.00136 0.00063 0.00311
Si8 0.00106 0.00185 -0.00152
Si9 -0.00231 0.00027 0.00043
Si10 0.00045 0.00320 0.00513
Si11 0.00022 -0.00159 0.00101
Si12 -0.00246 -0.00309 0.00278
S1 0.00295 -0.00058 -0.00045
S2 -0.00042 0.00334 -0.00444
S3 -0.00135 -0.00210 0.00317
S4 -0.01439 -0.00059 -0.00328
S5 -0.00126 0.00300 -0.00160
S6 0.00067 -0.00085 -0.00009
S7 -0.00136 0.00033 0.00044
S8 0.00037 0.00058 -0.00421
S9 -0.00211 0.00167 -0.00184
S10 0.00213 0.00069 -0.00070
S11 0.00175 -0.00102 -0.00232
S12 0.00364 -0.00479 -0.00343
S13 -0.00266 -0.00044 -0.00011
S14 -0.00036 -0.00097 0.00174
S15 0.00206 -0.00758 -0.00977
S16 0.01373 0.00073 -0.00300
S17 0.00290 -0.00113 -0.00198
S18 -0.02988 0.19430 0.02665
S19 0.00147 -0.00430 -0.00120
S20 0.00013 0.00877 -0.00518
S21 0.00027 -0.00007 -0.00057
S22 -0.00146 0.00057 0.00069
S23 -0.00015 0.00171 0.00314
S24 0.00015 -0.00062 0.00121
S25 0.00058 -0.00105 -0.00090
S26 -0.00048 0.00099 -0.00142
S27 -0.00371 -0.00032 -0.00062
S28 0.00276 -0.00328 -0.00160
S29 0.00195 -0.00818 0.00160
S30 0.00042 0.00019 -0.00106
S31 -0.00157 0.00004 -0.00043
S32 -0.00016 0.00274 0.00089
S33 -0.00020 0.00043 0.00117
S34 0.00133 -0.00005 0.00117
S35 -0.00032 0.00262 -0.00293
S36 -0.00229 0.00211 0.00045
Mn1 -0.00058 0.00114 -0.00342
Mn2 0.00120 -0.00252 0.00292
Mn3 -0.00604 -0.00815 -0.00730
Mn4 -0.00143 0.00006 0.00027
Mn5 -0.00024 -0.00123 -0.00068
Mn6 0.00135 -0.00826 0.00565
Mn7 -0.00158 0.00123 -0.00151
Mn8 -0.02642 -0.02458 0.01472

S18 moved by 0.00460 0.00297 0.01396
O1 0.00352 0.00258 -0.00065
O2 -0.00197 0.00185 -0.00440
O3 -0.00051 -0.00008 0.00070
O4 0.00148 0.00164 -0.00278
Si1 -0.00066 -0.00299 0.00809
Si2 0.00209 -0.00002 -0.00037
Si3 -0.00610 0.00340 0.00101
Si4 -0.00160 0.00097 -0.00235
Si5 -0.00695 0.02892 0.02588
Si6 -0.00366 -0.00229 0.00158
Si7 -0.00137 0.00001 0.00238
Si8 0.00067 -0.00134 0.00124
Si9 -0.00161 -0.00089 -0.00055
Si10 -0.00082 -0.00007 0.00369
Si11 0.00062 -0.00052 0.00057
Si12 -0.00333 -0.00212 -0.00399
S1 0.00471 0.00093 0.00297
S2 0.00012 0.00217 -0.00479
S3 -0.00157 -0.00105 0.00297
S4 0.00921 0.00396 0.00076
S5 0.00025 0.00164 -0.00037
S6 0.00139 -0.00082 0.00100
S7 -0.00174 0.00000 0.00189
S8 -0.00008 0.00254 0.00446
S9 -0.00257 0.00165 -0.00074
S10 0.00309 -0.00256 -0.00261
S11 0.00290 -0.00282 0.00111
S12 -0.00584 0.00184 0.00616
S13 -0.00049 0.00070 -0.00057
S14 -0.00059 -0.00003 -0.00009
S15 0.00073 0.01104 0.01057
S16 0.01025 -0.00435 -0.00543
S17 0.00292 -0.00105 -0.00191
S18 -0.04025 -0.04959 -0.09729
S19 0.00317 -0.00063 0.00012
S20 0.00007 0.00938 -0.00492
S21 0.00026 -0.00033 -0.00011
S22 -0.00061 0.00145 0.00160
S23 0.00058 0.00134 0.00245
S24 -0.00025 -0.00007 0.00056
S25 0.00070 0.00058 -0.00117
S26 -0.00097 0.00265 -0.00145
S27 -0.00374 0.00077 -0.00081
S28 0.00265 -0.00294 -0.00131
S29 0.00191 -0.00374 -0.00091
S30 0.00132 -0.00039 -0.00049
S31 0.00055 0.00009 0.00179
S32 0.00239 0.00107 0.00824
S33 -0.00039 0.00028 0.00071
S34 0.00132 0.00004 0.00123
S35 -0.00048 0.00044 -0.00387
S36 -0.00228 0.00200 0.00041
Mn1 -0.00083 -0.00009 -0.00306
Mn2 0.00069 -0.00327 0.00271
Mn3 0.03504 0.00586 0.04139
Mn4 -0.00242 0.00172 -0.00080
Mn5 -0.00049 -0.00081 -0.00129
Mn6 0.00285 -0.00997 0.00362
Mn7 -0.00155 -0.00008 -0.00036
Mn8 -0.00175 0.00138 0.00759

S18 moved by -0.00460 -0.00297 -0.01396
O1 -0.00179 -0.00109 0.00229
O2 -0.00078 -0.00524 0.00854
O3 0.00102 0.00037 -0.00167
O4 0.00240 0.00362 -0.00547
Si1 0.00010 0.00160 -0.00107
Si2 0.00016 0.00000 0.00278
Si3 0.00433 -0.00075 0.00029
Si4 0.00176 0.00261 0.00529
Si5 0.01066 -0.02600 -0.03022
Si6 0.00028 0.00169 -0.00155
Si7 -0.00133 0.00013 0.00399
Si8 0.00190 0.00092 -0.00221
Si9 -0.00255 0.00047 0.00099
Si10 -0.00005 0.00012 0.00077
Si11 0.00029 -0.00189 0.00218
Si12 -0.00304 -0.00440 0.00572
S1 0.00261 -0.00199 -0.00245
S2 -0.00128 0.00189 -0.00135
S3 -0.00116 -0.00149 0.00297
S4 -0.00994 -0.00161 -0.00081
S5 -0.00071 0.00243 -0.00105
S6 0.00065 -0.00113 -0.00012
S7 -0.00095 0.00003 0.00006
S8 0.00085 -0.00104 -0.00573
S9 -0.00199 0.00129 -0.00213
S10 0.00135 -0.00123 -0.00064
S11 0.00046 -0.00103 -0.00641
S12 0.00524 -0.00466 -0.00590
S13 -0.00124 0.00030 -0.00009
S14 -0.00063 -0.00037 0.00108
S15 0.00234 -0.01484 -0.01277
S16 -0.00546 0.00369 0.00528
S17 0.00272 -0.00084 -0.00245
S18 0.03305 0.05487 0.09967
S19 0.00279 -0.00095 0.00029
S20 0.00012 0.00900 -0.00553
S21 -0.00002 -0.00044 -0.00041
S22 -0.00171 0.00061 0.00002
S23 -0.00015 0.00198 0.00288
S24 0.00039 -0.00046 0.00147
S25 0.00012 -0.00035 -0.00026
S26 -0.00142 0.00247 -0.00056
S27 -0.00398 0.00052 -0.00022
S28 0.00273 -0.00335 -0.00183
S29 0.00189 -0.00159 -0.00071
S30 0.00103 -0.00038 -0.00082
S31 -0.00232 0.00014 -0.00150
S32 -0.00273 0.00258 -0.00565
S33 -0.00032 0.00066 0.00050
S34 0.00142 0.00000 0.00061
S35 0.00406 -0.00027 -0.00296
S36 -0.00244 0.00225 -0.00020
Mn1 -0.00061 0.00017 -0.00333
Mn2 0.00199 -0.00357 0.00155
Mn3 -0.03742 -0.00593 -0.04559
Mn4 -0.00083 -0.00112 0.00140
Mn5 -0.00073 0.00036 0.00016
Mn6 0.00103 -0.00790 0.00638
Mn7 -0.00119 0.00027 0.00057
Mn8 -0.00097 -0.00114 -0.00402

S19 moved by 0.01500 0.00006 0.00001
O1 0.00582 0.00399 -0.00069
O2 -0.00142 0.01722 -0.00112
O3 0.00023 0.00040 -0.00071
O4 0.00173 0.00231 -0.00377
Si1 -0.00134 -0.00052 0.00403
Si2 0.00105 -0.00012 0.00136
Si3 -0.00364 -0.00124 0.00218
Si4 0.00047 0.00162 0.00100
Si5 -0.00142 -0.00273 0.00129
Si6 0.05043 -0.06149 -0.01778
Si7 -0.00125 0.00004 0.00362
Si8 -0.00537 0.00351 -0.00441
Si9 -0.00111 -0.00084 0.00092
Si10 0.12862 0.02863 0.07803
Si11 0.00039 -0.00139 0.00015
Si12 -0.00281 -0.00304 0.00073
S1 0.00356 -0.00051 0.00030
S2 -0.00019 0.00131 -0.00289
S3 -0.00131 -0.00123 0.00291
S4 0.00136 0.00013 0.00014
S5 -0.00012 0.00222 -0.00077
S6 0.00104 -0.00105 0.00038
S7 -0.00147 0.00003 0.00114
S8 0.00028 0.00084 -0.00044
S9 -0.00225 0.00143 -0.00146
S10 0.00304 -0.00195 -0.00180
S11 0.00168 -0.00157 -0.00242
S12 0.00021 -0.00133 0.00001
S13 0.00295 -0.00627 -0.00383
S14 -0.00105 0.00269 0.00794
S15 0.00140 -0.00187 -0.00174
S16 0.00314 -0.00015 -0.00044
S17 0.00325 -0.00094 -0.00278
S18 -0.00446 0.00402 -0.00060
S19 -0.19767 0.01114 -0.06809
S20 0.00001 0.00923 -0.00587
S21 -0.00025 0.00069 -0.00039
S22 -0.00143 0.00107 0.00098
S23 0.00080 0.00147 0.00098
S24 0.00129 -0.00055 0.00170
S25 0.02104 0.00568 0.00476
S26 0.00377 0.00270 0.00803
S27 -0.00122 0.00019 -0.00043
S28 0.00243 -0.00326 -0.00194
S29 -0.00124 -0.00363 -0.00429
S30 -0.00282 0.00091 -0.00038
S31 -0.00108 0.00011 0.00018
S32 -0.00029 0.00170 0.00122
S33 -0.00048 0.00040 0.00114
S34 0.00176 0.00028 0.00101
S35 0.00219 -0.00013 -0.00357
S36 -0.00218 0.00254 0.00117
Mn1 -0.00229 0.00011 -0.00066
Mn2 -0.00095 -0.00216 0.00171
Mn3 0.00023 0.00001 -0.00080
Mn4 -0.00248 -0.00002 -0.00027
Mn5 -0.00068 -0.00002 -0.00086
Mn6 0.00208 -0.00903 0.00502
Mn7 -0.00009 -0.00206 -0.00100
Mn8 -0.00186 0.00050 0.00222

S19 moved by -0.01500 -0.00006 -0.00001
O1 -0.00402 -0.00248 0.00230
O2 -0.00116 -0.02032 0.00523
O3 0.00028 -0.00012 -0.00024
O4 0.00215 0.00295 -0.00447
Si1 0.00082 -0.00085 0.00296
Si2 0.00121 0.00010 0.00104
Si3 0.00189 0.00390 -0.00086
Si4 -0.00029 0.00196 0.00193
Si5 0.00514 0.00574 -0.00499
Si6 -0.05454 0.06005 0.01763
Si7 -0.00145 0.00010 0.00275
Si8 0.00790 -0.00386 0.00341
Si9 -0.00307 0.00043 -0.00050
Si10 -0.12443 -0.02594 -0.06832
Si11 0.00050 -0.00103 0.00259
Si12 -0.00358 -0.00351 0.00098
S1 0.00376 -0.00056 0.00021
S2 -0.00097 0.00276 -0.00324
S3 -0.00141 -0.00131 0.00304
S4 -0.00202 0.00227 -0.00019
S5 -0.00035 0.00185 -0.00066
S6 0.00100 -0.00090 0.00049
S7 -0.00123 0.00001 0.00081
S8 0.00050 0.00068 -0.00079
S9 -0.00232 0.00150 -0.00140
S10 0.00139 -0.00184 -0.00147
S11 0.00170 -0.00227 -0.00286
S12 -0.00083 -0.00162 -0.00002
S13 -0.00459 0.00712 0.00312
S14 -0.00021 -0.00290 -0.00679
S15 0.00170 -0.00211 -0.00064
S16 0.00156 -0.00046 0.00027
S17 0.00239 -0.00096 -0.00158
S18 -0.00514 0.00102 -0.00016
S19 0.19860 -0.01498 0.06314
S20 0.00019 0.00915 -0.00458
S21 0.00049 -0.00147 -0.00012
S22 -0.00088 0.00098 0.00066
S23 -0.00038 0.00184 0.00440
S24 -0.00115 0.00001 0.00034
S25 -0.01974 -0.00517 -0.00616
S26 -0.00611 0.00240 -0.00989
S27 -0.00656 0.00108 -0.00061
S28 0.00296 -0.00303 -0.00118
S29 0.00507 -0.00169 0.00273
S30 0.00514 -0.00168 -0.00099
S31 -0.00071 0.00013 0.00011
S32 -0.00012 0.00194 0.00117
S33 -0.00020 0.00050 0.00008
S34 0.00099 -0.00023 0.00084
S35 0.00137 0.00030 -0.00325
S36 -0.00253 0.00171 -0.00096
Mn1 0.00086 -0.00002 -0.00571
Mn2 0.00364 -0.00469 0.00256
Mn3 0.00006 0.00034 -0.00045
Mn4 -0.00077 0.00063 0.00086
Mn5 -0.00054 -0.00043 -0.00029
Mn6 0.00181 -0.00884 0.00497
Mn7 -0.00265 0.00225 0.00118
Mn8 -0.00112 -0.00046 0.00161

S19 moved by 0.00214 0.01485 -0.00004
O1 0.00581 0.00424 -0.00089
O2 0.00800 0.03719 0.00022
O3 -0.00007 -0.00041 0.00013
O4 0.00193 0.00243 -0.00326
Si1 -0.00072 -0.00202 0.00485
Si2 0.00129 0.00003 0.00061
Si3 -0.00070 -0.00109 0.00186
Si4 0.00046 0.00111 0.00111
Si5 -0.00418 -0.00780 0.00645
Si6 -0.03973 0.10474 0.03381
Si7 -0.00162 0.00122 0.00211
Si8 -0.00621 0.00325 -0.00392
Si9 -0.00186 -0.00006 -0.00139
Si10 0.03688 0.03239 0.03097
Si11 -0.00020 -0.00136 -0.00124
Si12 -0.00304 -0.00340 0.00059
S1 0.00358 -0.00033 0.00037
S2 -0.00069 0.00238 -0.00361
S3 -0.00107 -0.00160 0.00299
S4 -0.00184 0.00467 -0.00126
S5 -0.00049 0.00239 -0.00104
S6 0.00085 -0.00111 0.00049
S7 -0.00141 0.00017 0.00107
S8 0.00022 0.00099 -0.00063
S9 -0.00228 0.00163 -0.00133
S10 0.00209 -0.00089 -0.00132
S11 0.00166 -0.00122 -0.00239
S12 0.00050 -0.00170 0.00039
S13 -0.00876 0.00177 0.00166
S14 -0.00053 0.00529 0.00983
S15 0.00131 -0.00165 -0.00248
S16 0.00348 0.00066 -0.00090
S17 0.00315 -0.00144 -0.00119
S18 -0.00427 0.00615 -0.00113
S19 -0.01352 -0.19449 -0.09214
S20 0.00005 0.00865 -0.00513
S21 0.00050 0.00008 0.00005
S22 -0.00100 0.00085 0.00162
S23 0.00026 0.00162 0.00275
S24 0.00053 -0.00080 0.00152
S25 0.01942 -0.00017 0.00389
S26 -0.00304 -0.00176 -0.00367
S27 -0.00256 -0.00212 -0.00078
S28 0.00277 -0.00297 -0.00106
S29 0.00766 0.00707 0.01311
S30 -0.00143 0.00177 0.00012
S31 -0.00094 0.00018 0.00022
S32 -0.00032 0.00209 0.00090
S33 0.00013 -0.00018 0.00167
S34 0.00139 -0.00019 0.00199
S35 0.00137 0.00092 -0.00372
S36 -0.00186 0.00210 0.00167
Mn1 0.00003 0.00413 -0.00237
Mn2 0.00290 -0.00177 0.00437
Mn3 -0.00036 -0.00096 -0.00066
Mn4 -0.00226 -0.00035 -0.00101
Mn5 -0.00055 -0.00055 -0.00076
Mn6 0.00192 -0.00897 0.00501
Mn7 -0.00224 0.00281 -0.00321
Mn8 -0.00037 -0.00359 0.00409

S19 moved by -0.00214 -0.01485 0.00004
O1 -0.00406 -0.00272 0.00252
O2 -0.01092 -0.04152 0.00380
O3 0.00058 0.00070 -0.00110
O4 0.00196 0.00283 -0.00500
Si1 0.00022 0.00066 0.00212
Si2 0.00096 -0.00005 0.00180
Si3 -0.00110 0.00378 -0.00056
Si4 -0.00030 0.00247 0.00182
Si5 0.00797 0.01090 -0.01028
Si6 0.03960 -0.11192 -0.03734
Si7 -0.00106 -0.00108 0.00428
Si8 0.00882 -0.00372 0.00293
Si9 -0.00230 -0.00035 0.00186
Si10 -0.03661 -0.03226 -0.02558
Si11 0.00111 -0.00105 0.00401
Si12 -0.00336 -0.00316 0.00113
S1 0.00375 -0.00074 0.00013
S2 -0.00048 0.00168 -0.00251
S3 -0.00166 -0.00093 0.00295
S4 0.00114 -0.00222 0.00119
S5 0.00003 0.00168 -0.00038
S6 0.00119 -0.00084 0.00039
S7 -0.00128 -0.00013 0.00087
S8 0.00055 0.00053 -0.00060
S9 -0.00228 0.00131 -0.00154
S10 0.00234 -0.00291 -0.00194
S11 0.00173 -0.00264 -0.00289
S12 -0.00113 -0.00126 -0.00040
S13 0.00716 -0.00077 -0.00234
S14 -0.00072 -0.00576 -0.00911
S15 0.00179 -0.00233 0.00012
S16 0.00119 -0.00128 0.00073
S17 0.00248 -0.00045 -0.00318
S18 -0.00534 -0.00117 0.00038
S19 0.01497 0.20036 0.09558
S20 0.00015 0.00974 -0.00532
S21 -0.00028 -0.00083 -0.00057
S22 -0.00131 0.00121 0.00000
S23 0.00017 0.00171 0.00255
S24 -0.00038 0.00027 0.00052
S25 -0.01847 0.00037 -0.00529
S26 0.00050 0.00692 0.00155
S27 -0.00516 0.00341 -0.00023
S28 0.00261 -0.00333 -0.00209
S29 -0.00376 -0.01231 -0.01448
S30 0.00382 -0.00260 -0.00148
S31 -0.00084 0.00006 0.00007
S32 -0.00009 0.00155 0.00149
S33 -0.00084 0.00111 -0.00047
S34 0.00135 0.00024 -0.00015
S35 0.00220 -0.00076 -0.00310
S36 -0.00286 0.00214 -0.00149
Mn1 -0.00146 -0.00406 -0.00402
Mn2 -0.00019 -0.00510 -0.00016
Mn3 0.00068 0.00134 -0.00060
Mn4 -0.00098 0.00098 0.00163
Mn5 -0.00067 0.00011 -0.00038
Mn6 0.00197 -0.00891 0.00498
Mn7 -0.00052 -0.00257 0.00344
Mn8 -0.00259 0.00367 -0.00025

S19 moved by 0.00460 0.00297 0.01396
O1 0.00347 0.00258 -0.00015
O2 0.00078 0.01816 -0.00574
O3 -0.00014 -0.00040 0.00028
O4 0.00161 0.00195 -0.00274
Si1 -0.00089 -0.00115 0.00523
Si2 0.00114 -0.00001 0.00034
Si3 -0.00083 -0.00007 0.00175
Si4 0.00067 0.00114 0.00036
Si5 -0.00200 -0.00459 0.00314
Si6 -0.00369 0.03688 0.03055
Si7 -0.00134 0.00051 0.00189
Si8 -0.00343 0.00180 -0.00231
Si9 -0.00161 -0.00064 -0.00137
Si10 0.10642 0.03608 0.08268
Si11 0.00010 -0.00170 -0.00231
Si12 -0.00293 -0.00305 -0.00012
S1 0.00360 -0.00028 0.00056
S2 -0.00033 0.00156 -0.00363
S3 -0.00112 -0.00153 0.00303
S4 -0.00065 0.00171 -0.00081
S5 -0.00054 0.00234 -0.00109
S6 0.00094 -0.00119 0.00055
S7 -0.00147 0.00012 0.00138
S8 0.00033 0.00093 -0.00046
S9 -0.00225 0.00151 -0.00119
S10 0.00229 -0.00159 -0.00174
S11 0.00173 -0.00085 -0.00224
S12 0.00054 -0.00096 0.00012
S13 -0.00454 0.00015 -0.00296
S14 0.00095 0.01502 0.01905
S15 0.00129 -0.00167 -0.00230
S16 0.00314 0.00026 -0.00079
S17 0.00347 -0.00114 -0.00152
S18 -0.00438 0.00496 -0.00102
S19 -0.11983 -0.11686 -0.14495
S20 0.00008 0.00894 -0.00505
S21 0.00022 -0.00015 0.00001
S22 -0.00151 0.00097 0.00181
S23 -0.00121 0.00147 0.00538
S24 0.00027 -0.00044 0.00086
S25 0.01008 0.00130 -0.00066
S26 0.01332 -0.00082 0.00948
S27 -0.00204 -0.00072 -0.00134
S28 0.00264 -0.00261 -0.00090
S29 0.00521 0.00710 0.00784
S30 -0.00476 0.00308 0.00073
S31 -0.00089 0.00005 0.00045
S32 -0.00034 0.00175 0.00136
S33 0.00041 -0.00105 0.00258
S34 0.00145 0.00016 0.00221
S35 0.00157 0.00050 -0.00371
S36 -0.00190 0.00272 0.00243
Mn1 -0.00016 0.00186 -0.00205
Mn2 -0.00060 -0.00070 0.00666
Mn3 -0.00020 -0.00059 -0.00013
Mn4 -0.00285 -0.00071 -0.00170
Mn5 -0.00061 -0.00025 -0.00123
Mn6 0.00197 -0.00868 0.00464
Mn7 -0.00017 -0.00049 -0.00506
Mn8 -0.00049 -0.00269 0.00394

S19 moved by -0.00460 -0.00297 -0.01396
O1 -0.00174 -0.00109 0.00178
O2 -0.00340 -0.02133 0.00999
O3 0.00065 0.00068 -0.00124
O4 0.00228 0.00331 -0.00550
Si1 0.00038 -0.00022 0.00177
Si2 0.00112 -0.00001 0.00206
Si3 -0.00094 0.00275 -0.00046
Si4 -0.00050 0.00244 0.00257
Si5 0.00574 0.00759 -0.00685
Si6 0.00085 -0.03893 -0.03063
Si7 -0.00135 -0.00036 0.00448
Si8 0.00601 -0.00226 0.00134
Si9 -0.00255 0.00022 0.00182
Si10 -0.10015 -0.03320 -0.07407
Si11 0.00081 -0.00072 0.00506
Si12 -0.00347 -0.00351 0.00184
S1 0.00372 -0.00079 -0.00006
S2 -0.00084 0.00250 -0.00251
S3 -0.00161 -0.00100 0.00292
S4 0.00000 0.00064 0.00077
S5 0.00008 0.00173 -0.00033
S6 0.00110 -0.00075 0.00033
S7 -0.00123 -0.00008 0.00057
S8 0.00045 0.00059 -0.00077
S9 -0.00232 0.00142 -0.00168
S10 0.00215 -0.00222 -0.00153
S11 0.00165 -0.00301 -0.00304
S12 -0.00116 -0.00199 -0.00012
S13 0.00274 0.00089 0.00231
S14 -0.00217 -0.01569 -0.01847
S15 0.00181 -0.00231 -0.00008
S16 0.00155 -0.00088 0.00061
S17 0.00217 -0.00075 -0.00284
S18 -0.00522 0.00007 0.00027
S19 0.11768 0.11404 0.14129
S20 0.00011 0.00943 -0.00539
S21 0.00000 -0.00061 -0.00053
S22 -0.00082 0.00108 -0.00018
S23 0.00159 0.00184 -0.00003
S24 -0.00012 -0.00009 0.00116
S25 -0.00928 -0.00105 -0.00085
S26 -0.01535 0.00582 -0.01128
S27 -0.00568 0.00201 0.00030
S28 0.00274 -0.00369 -0.00224
S29 -0.00132 -0.01219 -0.00921
S30 0.00709 -0.00393 -0.00218
S31 -0.00090 0.00019 -0.00016
S32 -0.00008 0.00189 0.00103
S33 -0.00113 0.00199 -0.00139
S34 0.00129 -0.00012 -0.00036
S35 0.00200 -0.00033 -0.00311
S36 -0.00281 0.00153 -0.00223
Mn1 -0.00127 -0.00175 -0.00434
Mn2 0.00328 -0.00612 -0.00234
Mn3 0.00050 0.00095 -0.00114
Mn4 -0.00040 0.00133 0.00230
Mn5 -0.00061 -0.00019 0.00008
Mn6 0.00192 -0.00920 0.00535
Mn7 -0.00256 0.00069 0.00523
Mn8 -0.00247 0.00272 -0.00009

S20 moved by 0.01500 0.00006 0.00001
O1 0.00081 0.00098 0.00093
O2 -0.00159 -0.00182 0.00199
O3 -0.00001 0.00079 -0.00063
O4 0.00413 0.00468 -0.00485
Si1 -0.00026 -0.00070 0.00328
Si2 0.00123 0.00052 0.00203
Si3 -0.00113 0.00121 0.00041
Si4 -0.00071 0.00347 0.00036
Si5 0.00170 0.00165 -0.00221
Si6 -0.00098 -0.00035 0.00043
Si7 0.05226 -0.05595 -0.04037
Si8 0.00233 -0.00118 -0.00100
Si9 0.00088 -0.00151 0.00071
Si10 -0.00135 0.00013 0.00283
Si11 -0.00490 -0.00282 0.00018
Si12 -0.00669 -0.00387 0.00164
S1 0.00417 -0.00069 0.00038
S2 -0.00057 0.00182 -0.00274
S3 -0.00094 -0.00054 0.00311
S4 -0.00014 0.00126 -0.00007
S5 -0.00041 0.00176 -0.00084
S6 0.00078 -0.00118 0.00012
S7 -0.00145 -0.00039 0.00096
S8 0.00285 -0.00328 -0.00061
S9 -0.00259 0.00125 -0.00149
S10 0.00228 -0.00185 -0.00156
S11 0.00265 -0.00379 -0.00241
S12 -0.00027 -0.00108 0.00000
S13 -0.00114 0.00090 -0.00044
S14 0.00331 0.00112 0.00001
S15 0.00179 -0.00212 -0.00105
S16 0.00243 -0.00035 0.00001
S17 0.00840 -0.01723 -0.00400
S18 -0.00471 0.00246 -0.00042
S19 0.00289 -0.00083 0.00023
S20 -0.07290 0.10249 0.02436
S21 0.00005 -0.00029 -0.00037
S22 -0.00210 0.00072 0.00024
S23 -0.00022 0.00217 0.00352
S24 -0.00007 -0.00017 0.00114
S25 0.00011 0.00039 -0.00230
S26 -0.00100 0.00257 -0.00140
S27 -0.00407 0.00075 0.00039
S28 -0.00143 0.00177 0.00156
S29 0.00220 -0.00285 -0.00204
S30 -0.00065 0.00170 -0.00157
S31 0.00196 -0.00192 0.00304
S32 0.00031 0.00145 0.00157
S33 0.00074 -0.00064 0.00143
S34 0.00960 -0.00413 -0.01019
S35 0.00164 0.00015 -0.00314
S36 -0.00121 0.00159 0.00030
Mn1 0.00910 -0.01483 0.01529
Mn2 0.00143 -0.00306 0.00170
Mn3 -0.00037 0.00071 0.00007
Mn4 -0.00430 0.00132 0.00126
Mn5 0.00013 0.00035 -0.00128
Mn6 -0.00029 -0.01439 0.00772
Mn7 -0.00238 0.00201 0.00169
Mn8 -0.00135 -0.00033 0.00210

S20 moved by -0.01500 -0.00006 -0.00001
O1 0.00093 0.00052 0.00068
O2 -0.00113 -0.00143 0.00211
O3 0.00052 -0.00050 -0.00033
O4 -0.00025 0.00057 -0.00340
Si1 -0.00025 -0.00066 0.00371
Si2 0.00102 -0.00055 0.00037
Si3 -0.00064 0.00147 0.00090
Si4 0.00088 0.00010 0.00258
Si5 0.00207 0.00142 -0.00155
Si6 -0.00246 -0.00029 -0.00037
Si7 -0.05510 0.05449 0.04547
Si8 0.00022 0.00075 0.00005
Si9 -0.00501 0.00106 -0.00028
Si10 0.00047 -0.00007 0.00165
Si11 0.00581 0.00042 0.00259
Si12 0.00031 -0.00268 0.00008
S1 0.00315 -0.00037 0.00012
S2 -0.00060 0.00224 -0.00339
S3 -0.00179 -0.00198 0.00284
S4 -0.00052 0.00111 0.00002
S5 -0.00005 0.00231 -0.00058
S6 0.00126 -0.00076 0.00076
S7 -0.00124 0.00043 0.00098
S8 -0.00210 0.00485 -0.00062
S9 -0.00197 0.00168 -0.00138
S10 0.00216 -0.00196 -0.00171
S11 0.00072 -0.00005 -0.00287
S12 -0.00035 -0.00187 -0.00001
S13 -0.00057 0.00011 -0.00023
S14 -0.00460 -0.00157 0.00100
S15 0.00131 -0.00185 -0.00133
S16 0.00226 -0.00026 -0.00018
S17 -0.00277 0.01514 -0.00034
S18 -0.00490 0.00256 -0.00033
S19 0.00307 -0.00075 0.00018
S20 0.07341 -0.08173 -0.03398
S21 0.00018 -0.00047 -0.00014
S22 -0.00022 0.00133 0.00139
S23 0.00064 0.00116 0.00181
S24 0.00022 -0.00037 0.00088
S25 0.00073 -0.00015 0.00087
S26 -0.00139 0.00255 -0.00061
S27 -0.00364 0.00054 -0.00143
S28 0.00678 -0.00800 -0.00465
S29 0.00160 -0.00250 0.00043
S30 0.00301 -0.00249 0.00027
S31 -0.00376 0.00217 -0.00278
S32 -0.00073 0.00220 0.00081
S33 -0.00143 0.00157 -0.00023
S34 -0.00683 0.00413 0.01186
S35 0.00193 0.00002 -0.00368
S36 -0.00351 0.00266 -0.00009
Mn1 -0.01083 0.01473 -0.02142
Mn2 0.00126 -0.00379 0.00257
Mn3 0.00068 -0.00035 -0.00134
Mn4 0.00105 -0.00071 -0.00066
Mn5 -0.00135 -0.00080 0.00014
Mn6 0.00432 -0.00390 0.00256
Mn7 -0.00036 -0.00181 -0.00151
Mn8 -0.00162 0.00039 0.00174

S20 moved by 0.00214 0.01485 -0.00004
O1 0.00047 -0.00047 0.00193
O2 -0.00023 -0.00043 0.00101
O3 0.00194 0.00568 -0.00198
O4 0.00020 0.00063 -0.00322
Si1 -0.00055 -0.00117 0.00376
Si2 0.00107 -0.00578 0.00086
Si3 -0.00059 0.00191 -0.00092
Si4 0.00184 -0.00154 0.00316
Si5 0.00180 0.00038 -0.00102
Si6 -0.00380 0.00019 0.00101
Si7 -0.04392 0.09177 0.05478
Si8 0.00019 0.00178 -0.00137
Si9 0.00089 -0.00724 -0.00017
Si10 0.00046 0.00106 0.00228
Si11 0.00088 0.00068 0.00023
Si12 0.00056 -0.00310 0.00062
S1 0.00290 -0.00020 0.00000
S2 -0.00074 0.00277 -0.00380
S3 -0.00083 -0.00219 0.00368
S4 -0.00026 0.00108 0.00055
S5 0.00009 0.00362 -0.00065
S6 0.00094 -0.00043 0.00055
S7 -0.00177 0.00110 0.00081
S8 -0.00417 0.00738 -0.00102
S9 -0.00297 0.00591 -0.00295
S10 0.00222 -0.00161 -0.00127
S11 -0.00019 0.00191 -0.00282
S12 -0.00020 -0.00207 -0.00001
S13 0.00000 0.00159 -0.00248
S14 0.00139 -0.00010 -0.00017
S15 0.00112 -0.00182 -0.00151
S16 0.00235 -0.00004 -0.00025
S17 -0.01757 0.02058 0.00303
S18 -0.00490 0.00294 -0.00024
S19 0.00302 -0.00135 0.00005
S20 0.08028 -0.19274 -0.01199
S21 0.00011 0.00068 -0.00049
S22 -0.00181 0.00134 0.00186
S23 -0.00050 0.00231 0.00478
S24 0.00053 -0.00058 0.00104
S25 0.00054 -0.00123 0.00131
S26 -0.00118 0.00218 -0.00094
S27 -0.00348 -0.00026 -0.00104
S28 -0.00162 0.00718 0.00835
S29 0.00173 -0.00304 -0.00050
S30 0.00161 0.00133 -0.00139
S31 -0.00437 0.00149 -0.00227
S32 -0.00078 0.00245 0.00063
S33 -0.00062 -0.00047 0.00126
S34 0.00309 -0.00397 0.00014
S35 0.00197 0.00005 -0.00392
S36 -0.00226 0.00118 0.00053
Mn1 -0.01310 0.01891 -0.02289
Mn2 0.00167 -0.00392 0.00351
Mn3 0.00094 -0.00118 -0.00199
Mn4 0.00351 -0.00079 -0.00252
Mn5 -0.00041 -0.00081 0.00198
Mn6 -0.00460 0.04513 -0.02931
Mn7 -0.00121 0.00102 -0.00021
Mn8 -0.00173 0.00035 0.00163

S20 moved by -0.00214 -0.01485 0.00004
O1 0.00126 0.00194 -0.00029
O2 -0.00248 -0.00281 0.00308
O3 -0.00142 -0.00534 0.00100
O4 0.00366 0.00460 -0.00502
Si1 0.00004 -0.00020 0.00323
Si2 0.00119 0.00571 0.00154
Si3 -0.00119 0.00078 0.00220
Si4 -0.00165 0.00510 -0.00022
Si5 0.00196 0.00267 -0.00273
Si6 0.00035 -0.00083 -0.00091
Si7 0.04402 -0.09427 -0.05178
Si8 0.00240 -0.00218 0.00041
Si9 -0.00505 0.00681 0.00060
Si10 -0.00136 -0.00101 0.00221
Si11 0.00007 -0.00308 0.00253
Si12 -0.00692 -0.00344 0.00110
S1 0.00441 -0.00087 0.00050
S2 -0.00043 0.00129 -0.00234
S3 -0.00188 -0.00033 0.00227
S4 -0.00039 0.00129 -0.00059
S5 -0.00055 0.00047 -0.00077
S6 0.00110 -0.00151 0.00033
S7 -0.00093 -0.00105 0.00113
S8 0.00490 -0.00579 -0.00022
S9 -0.00161 -0.00292 0.00005
S10 0.00221 -0.00219 -0.00199
S11 0.00356 -0.00575 -0.00245
S12 -0.00042 -0.00089 0.00001
S13 -0.00171 -0.00058 0.00181
S14 -0.00264 -0.00030 0.00114
S15 0.00198 -0.00215 -0.00087
S16 0.00233 -0.00057 0.00007
S17 0.02362 -0.02282 -0.00742
S18 -0.00471 0.00208 -0.00051
S19 0.00295 -0.00023 0.00036
S20 -0.08277 0.21142 0.00660
S21 0.00013 -0.00145 -0.00002
S22 -0.00051 0.00072 -0.00023
S23 0.00092 0.00101 0.00054
S24 -0.00038 0.00004 0.00098
S25 0.00028 0.00143 -0.00278
S26 -0.00121 0.00294 -0.00107
S27 -0.00425 0.00155 -0.00002
S28 0.00700 -0.01353 -0.01163
S29 0.00207 -0.00231 -0.00111
S30 0.00072 -0.00210 0.00009
S31 0.00256 -0.00125 0.00256
S32 0.00036 0.00120 0.00175
S33 -0.00010 0.00140 -0.00005
S34 -0.00044 0.00405 0.00180
S35 0.00160 0.00011 -0.00290
S36 -0.00247 0.00308 -0.00033
Mn1 0.01203 -0.01891 0.01713
Mn2 0.00102 -0.00294 0.00077
Mn3 -0.00063 0.00154 0.00071
Mn4 -0.00676 0.00138 0.00313
Mn5 -0.00080 0.00036 -0.00309
Mn6 0.00770 -0.06026 0.03713
Mn7 -0.00153 -0.00084 0.00039
Mn8 -0.00125 -0.00028 0.00221

S20 moved by 0.00460 0.00297 0.01396
O1 0.00185 0.00216 0.00112
O2 -0.00253 -0.00247 0.00268
O3 0.00077 0.00381 -0.00105
O4 0.00101 0.00169 -0.00460
Si1 -0.00068 -0.00044 0.00261
Si2 -0.00033 -0.00047 0.00423
Si3 -0.00165 0.00007 0.00083
Si4 0.00038 0.00202 0.00380
Si5 0.00212 0.00196 -0.00336
Si6 0.00134 -0.00011 0.00011
Si7 -0.03277 0.05939 0.07786
Si8 -0.00135 -0.00204 -0.00377
Si9 0.00507 -0.00613 -0.00242
Si10 0.00253 0.00151 -0.00091
Si11 0.00562 -0.00016 0.00742
Si12 -0.00613 -0.00181 0.00128
S1 0.00382 -0.00113 -0.00033
S2 -0.00039 0.00141 -0.00216
S3 -0.00034 -0.00117 0.00316
S4 0.00001 0.00131 0.00007
S5 -0.00041 0.00265 -0.00101
S6 0.00048 -0.00107 -0.00037
S7 -0.00105 -0.00004 0.00024
S8 -0.00084 0.00217 -0.00216
S9 -0.00182 0.00053 -0.00185
S10 0.00237 -0.00164 -0.00136
S11 0.00160 -0.00174 -0.00331
S12 -0.00032 -0.00083 0.00004
S13 -0.00211 -0.00085 0.00135
S14 -0.00087 0.00000 0.00021
S15 0.00192 -0.00216 -0.00066
S16 0.00239 -0.00043 0.00032
S17 0.00617 -0.00774 -0.00847
S18 -0.00480 0.00254 -0.00005
S19 0.00236 -0.00073 0.00052
S20 0.02159 -0.01638 -0.15915
S21 -0.00009 0.00056 -0.00011
S22 -0.00255 0.00165 0.00047
S23 -0.00080 0.00238 0.00542
S24 0.00104 -0.00008 0.00178
S25 -0.00204 0.00255 0.00933
S26 -0.00169 0.00250 0.00049
S27 -0.00349 0.00045 0.00207
S28 -0.00476 0.01271 0.00908
S29 0.00072 -0.00224 0.00165
S30 0.00120 -0.00068 -0.00113
S31 0.00339 -0.00333 0.00343
S32 0.00053 0.00105 0.00190
S33 -0.00047 0.00028 -0.00107
S34 -0.01097 0.00328 0.00550
S35 0.00173 -0.00005 -0.00271
S36 -0.00401 0.00322 -0.00103
Mn1 0.01648 -0.02139 0.03080
Mn2 0.00139 -0.00257 0.00001
Mn3 0.00005 0.00002 -0.00058
Mn4 -0.00302 -0.00006 0.00234
Mn5 -0.00002 0.00067 -0.00195
Mn6 0.00380 -0.03273 0.02470
Mn7 -0.00021 -0.00157 -0.00269
Mn8 -0.00125 -0.00028 0.00145

S20 moved by -0.00460 -0.00297 -0.01396
O1 -0.00010 -0.00065 0.00050
O2 -0.00021 -0.00079 0.00142
O3 -0.00027 -0.00361 0.00010
O4 0.00289 0.00358 -0.00365
Si1 0.00017 -0.00092 0.00438
Si2 0.00259 0.00051 -0.00184
Si3 -0.00014 0.00259 0.00049
Si4 -0.00023 0.00157 -0.00089
Si5 0.00164 0.00111 -0.00040
Si6 -0.00474 -0.00051 -0.00003
Si7 0.03240 -0.06195 -0.07289
Si8 0.00394 0.00159 0.00280
Si9 -0.00931 0.00573 0.00286
Si10 -0.00343 -0.00146 0.00538
Si11 -0.00472 -0.00227 -0.00469
Si12 -0.00027 -0.00474 0.00043
S1 0.00351 0.00006 0.00083
S2 -0.00077 0.00265 -0.00396
S3 -0.00238 -0.00136 0.00278
S4 -0.00066 0.00106 -0.00012
S5 -0.00006 0.00143 -0.00042
S6 0.00156 -0.00088 0.00124
S7 -0.00164 0.00007 0.00171
S8 0.00166 -0.00070 0.00089
S9 -0.00274 0.00237 -0.00100
S10 0.00207 -0.00216 -0.00191
S11 0.00178 -0.00212 -0.00196
S12 -0.00030 -0.00212 -0.00004
S13 0.00038 0.00185 -0.00200
S14 -0.00034 -0.00039 0.00075
S15 0.00118 -0.00182 -0.00172
S16 0.00229 -0.00019 -0.00049
S17 -0.00060 0.00596 0.00412
S18 -0.00481 0.00248 -0.00071
S19 0.00360 -0.00085 -0.00010
S20 -0.02472 0.03887 0.14847
S21 0.00033 -0.00133 -0.00041
S22 0.00024 0.00040 0.00116
S23 0.00123 0.00094 -0.00011
S24 -0.00090 -0.00045 0.00025
S25 0.00282 -0.00224 -0.01063
S26 -0.00070 0.00262 -0.00250
S27 -0.00424 0.00084 -0.00307
S28 0.01020 -0.01932 -0.01246
S29 0.00308 -0.00310 -0.00325
S30 0.00115 -0.00009 -0.00018
S31 -0.00522 0.00361 -0.00318
S32 -0.00095 0.00259 0.00049
S33 -0.00023 0.00065 0.00227
S34 0.01386 -0.00324 -0.00366
S35 0.00184 0.00021 -0.00410
S36 -0.00070 0.00102 0.00125
Mn1 -0.01711 0.01989 -0.03555
Mn2 0.00130 -0.00427 0.00423
Mn3 0.00025 0.00035 -0.00066
Mn4 -0.00022 0.00068 -0.00176
Mn5 -0.00120 -0.00111 0.00078
Mn6 0.00019 0.01525 -0.01452
Mn7 -0.00253 0.00177 0.00288
Mn8 -0.00172 0.00034 0.00239

S21 moved by 0.01500 0.00006 0.00001
O1 0.00256 0.00365 -0.00693
O2 -0.00143 -0.00144 0.00213
O3 0.00126 0.00313 -0.00632
O4 0.00170 0.00252 -0.00402
Si1 -0.00158 -0.00108 0.00114
Si2 -0.00019 -0.00167 0.00284
Si3 -0.00360 -0.00209 0.00266
Si4 -0.00016 0.00148 0.00170
Si5 0.00182 0.00148 -0.00179
Si6 -0.00089 -0.00118 -0.00024
Si7 -0.00107 -0.00006 0.00349
Si8 0.01494 0.00617 0.02701
Si9 0.00098 -0.00023 0.01093
Si10 0.00174 -0.00333 0.00030
Si11 0.00065 -0.00112 0.00172
Si12 -0.00254 -0.00358 0.00052
S1 0.00366 -0.00022 0.00045
S2 -0.00003 0.00216 -0.00242
S3 -0.00109 -0.00139 0.00282
S4 0.00067 0.00146 0.00010
S5 -0.00016 0.00249 -0.00091
S6 0.00096 -0.00087 -0.00021
S7 -0.00108 0.00022 0.00079
S8 0.00040 0.00090 -0.00059
S9 -0.00207 0.00194 -0.00164
S10 0.00292 -0.00106 -0.00134
S11 0.00170 -0.00184 -0.00277
S12 -0.00035 -0.00173 0.00034
S13 -0.00137 0.00047 -0.00034
S14 -0.00053 -0.00005 0.00066
S15 0.00127 -0.00282 -0.00156
S16 0.00245 -0.00044 0.00032
S17 0.00282 -0.00097 -0.00262
S18 -0.00477 0.00234 -0.00021
S19 0.00262 -0.00035 0.00036
S20 0.00003 0.00920 -0.00542
S21 -0.18814 -0.00143 -0.01156
S22 -0.00178 0.00190 0.00032
S23 0.01666 0.00950 -0.00447
S24 0.15019 -0.01021 -0.00375
S25 0.00095 -0.00007 0.00261
S26 -0.00325 0.00345 -0.00096
S27 -0.00503 -0.00310 -0.00493
S28 0.00289 -0.00398 -0.00350
S29 0.00217 -0.00202 0.00054
S30 0.00103 -0.00029 -0.00062
S31 -0.00072 0.00079 0.00053
S32 0.00006 0.00213 0.00082
S33 -0.00033 0.00038 0.00059
S34 0.00166 0.00006 0.00067
S35 0.00278 -0.00120 -0.00251
S36 -0.00266 0.00203 -0.00026
Mn1 0.00066 -0.00047 -0.00255
Mn2 0.00201 -0.00198 0.00114
Mn3 0.00008 0.00006 -0.00062
Mn4 -0.00148 0.00064 0.00071
Mn5 -0.00128 -0.00077 0.00004
Mn6 0.00155 -0.00907 0.00483
Mn7 0.00083 -0.00035 0.00179
Mn8 -0.00111 0.00192 0.00020

S21 moved by -0.01500 -0.00006 -0.00001
O1 -0.00077 -0.00217 0.00868
O2 -0.00129 -0.00181 0.00196
O3 -0.00081 -0.00290 0.00548
O4 0.00219 0.00274 -0.00423
Si1 0.00109 -0.00028 0.00585
Si2 0.00247 0.00169 -0.00047
Si3 0.00184 0.00480 -0.00138
Si4 0.00033 0.00210 0.00122
Si5 0.00195 0.00160 -0.00193
Si6 -0.00253 0.00056 0.00030
Si7 -0.00165 0.00020 0.00286
Si8 -0.01295 -0.00655 -0.02828
Si9 -0.00519 -0.00022 -0.01091
Si10 -0.00254 0.00333 0.00397
Si11 0.00024 -0.00129 0.00104
Si12 -0.00386 -0.00297 0.00120
S1 0.00366 -0.00085 0.00005
S2 -0.00113 0.00190 -0.00370
S3 -0.00164 -0.00114 0.00312
S4 -0.00132 0.00091 -0.00014
S5 -0.00030 0.00157 -0.00051
S6 0.00108 -0.00108 0.00110
S7 -0.00162 -0.00018 0.00116
S8 0.00037 0.00063 -0.00064
S9 -0.00250 0.00098 -0.00123
S10 0.00151 -0.00276 -0.00193
S11 0.00168 -0.00201 -0.00250
S12 -0.00030 -0.00123 -0.00036
S13 -0.00034 0.00053 -0.00032
S14 -0.00069 -0.00035 0.00032
S15 0.00187 -0.00116 -0.00083
S16 0.00223 -0.00018 -0.00050
S17 0.00282 -0.00092 -0.00173
S18 -0.00484 0.00266 -0.00055
S19 0.00336 -0.00125 0.00007
S20 0.00016 0.00919 -0.00502
S21 0.20150 -0.00179 0.01233
S22 -0.00050 0.00017 0.00131
S23 -0.01607 -0.00597 0.01011
S24 -0.16275 0.01191 0.00488
S25 -0.00035 0.00026 -0.00424
S26 0.00090 0.00172 -0.00102
S27 -0.00261 0.00444 0.00399
S28 0.00250 -0.00228 0.00038
S29 0.00159 -0.00329 -0.00209
S30 0.00132 -0.00049 -0.00069
S31 -0.00107 -0.00056 -0.00025
S32 -0.00046 0.00148 0.00157
S33 -0.00038 0.00055 0.00062
S34 0.00112 -0.00001 0.00118
S35 0.00080 0.00133 -0.00430
S36 -0.00206 0.00222 0.00046
Mn1 -0.00214 0.00058 -0.00385
Mn2 0.00068 -0.00488 0.00311
Mn3 0.00023 0.00031 -0.00064
Mn4 -0.00178 -0.00003 -0.00012
Mn5 0.00006 0.00033 -0.00117
Mn6 0.00234 -0.00881 0.00516
Mn7 -0.00360 0.00053 -0.00152
Mn8 -0.00186 -0.00179 0.00360

S21 moved by 0.00214 0.01485 -0.00004
O1 -0.00029 0.00046 0.00259
O2 -0.00168 -0.00230 0.00237
O3 0.00012 -0.00108 0.00039
O4 0.00248 0.00329 -0.00461
Si1 -0.00234 0.00221 0.00062
Si2 0.00169 0.00174 -0.00024
Si3 -0.00061 0.00140 -0.00060
Si4 0.00002 0.00224 0.00137
Si5 0.00249 0.00242 -0.00184
Si6 -0.00188 0.00046 -0.00040
Si7 -0.00412 -0.00206 0.00172
Si8 0.00466 -0.00224 -0.00997
Si9 -0.00287 0.00927 -0.02566
Si10 -0.00306 -0.00260 0.00038
Si11 0.00009 -0.00187 0.00128
Si12 -0.00376 -0.00315 0.00168
S1 0.00370 -0.00085 0.00003
S2 0.00022 0.00055 -0.00295
S3 -0.00143 -0.00099 0.00295
S4 -0.00017 0.00153 0.00029
S5 -0.00016 0.00183 -0.00031
S6 0.00118 -0.00114 0.00056
S7 -0.00142 -0.00027 0.00103
S8 0.00043 0.00056 -0.00048
S9 -0.00233 0.00101 -0.00166
S10 0.00259 -0.00207 -0.00087
S11 0.00198 -0.00247 -0.00204
S12 -0.00039 -0.00135 0.00003
S13 -0.00064 0.00040 -0.00002
S14 -0.00049 -0.00026 0.00058
S15 0.00044 -0.00183 -0.00132
S16 0.00205 -0.00088 0.00049
S17 0.00312 -0.00070 -0.00124
S18 -0.00493 0.00220 -0.00018
S19 0.00399 -0.00043 0.00007
S20 0.00017 0.01024 -0.00450
S21 -0.02772 -0.18999 0.02912
S22 0.00309 0.00107 0.00590
S23 -0.00276 0.16162 -0.00820
S24 0.02599 0.01677 0.00615
S25 0.00131 0.00036 0.00204
S26 0.00082 0.00469 -0.00125
S27 -0.00359 0.00295 0.00023
S28 0.00369 -0.00201 0.00338
S29 0.00119 -0.00096 -0.00031
S30 0.00116 -0.00034 -0.00061
S31 -0.00065 -0.00017 -0.00053
S32 -0.00035 0.00208 0.00088
S33 -0.00029 0.00052 0.00067
S34 0.00201 0.00047 0.00100
S35 0.00252 0.00054 -0.00196
S36 -0.00192 0.00269 -0.00003
Mn1 -0.00026 -0.00029 -0.00430
Mn2 0.00249 -0.00300 0.00250
Mn3 0.00021 0.00033 -0.00143
Mn4 -0.00285 -0.00047 -0.00109
Mn5 -0.00126 0.00081 0.00114
Mn6 0.00220 -0.00930 0.00534
Mn7 -0.00397 -0.00207 0.00186
Mn8 0.00007 0.00039 0.00002

S21 moved by -0.00214 -0.01485 0.00004
O1 0.00205 0.00109 -0.00106
O2 -0.00105 -0.00097 0.00174
O3 0.00028 0.00123 -0.00120
O4 0.00141 0.00198 -0.00364
Si1 0.00174 -0.00348 0.00622
Si2 0.00058 -0.00173 0.00263
Si3 -0.00119 0.00119 0.00191
Si4 0.00015 0.00133 0.00155
Si5 0.00129 0.00066 -0.00192
Si6 -0.00153 -0.00110 0.00046
Si7 0.00144 0.00221 0.00466
Si8 -0.00206 0.00193 0.00935
Si9 -0.00118 -0.01012 0.02638
Si10 0.00221 0.00269 0.00408
Si11 0.00083 -0.00056 0.00147
Si12 -0.00263 -0.00341 0.00005
S1 0.00362 -0.00022 0.00047
S2 -0.00135 0.00347 -0.00316
S3 -0.00130 -0.00154 0.00299
S4 -0.00047 0.00086 -0.00034
S5 -0.00030 0.00225 -0.00111
S6 0.00086 -0.00081 0.00033
S7 -0.00128 0.00030 0.00092
S8 0.00035 0.00096 -0.00075
S9 -0.00224 0.00191 -0.00122
S10 0.00186 -0.00173 -0.00236
S11 0.00140 -0.00139 -0.00323
S12 -0.00023 -0.00161 -0.00003
S13 -0.00110 0.00060 -0.00064
S14 -0.00073 -0.00014 0.00040
S15 0.00266 -0.00214 -0.00105
S16 0.00262 0.00024 -0.00064
S17 0.00252 -0.00120 -0.00313
S18 -0.00469 0.00283 -0.00056
S19 0.00196 -0.00115 0.00037
S20 0.00002 0.00814 -0.00595
S21 0.02579 0.20205 -0.03250
S22 -0.00534 0.00102 -0.00428
S23 0.00508 -0.17091 0.01604
S24 -0.02562 -0.01714 -0.00424
S25 -0.00053 -0.00015 -0.00353
S26 -0.00320 0.00041 -0.00076
S27 -0.00417 -0.00174 -0.00133
S28 0.00168 -0.00425 -0.00663
S29 0.00255 -0.00436 -0.00129
S30 0.00119 -0.00042 -0.00070
S31 -0.00113 0.00042 0.00081
S32 -0.00006 0.00155 0.00150
S33 -0.00042 0.00041 0.00054
S34 0.00073 -0.00042 0.00085
S35 0.00107 -0.00039 -0.00476
S36 -0.00280 0.00156 0.00024
Mn1 -0.00118 0.00038 -0.00207
Mn2 0.00019 -0.00383 0.00173
Mn3 0.00010 0.00002 0.00016
Mn4 -0.00040 0.00109 0.00168
Mn5 0.00001 -0.00124 -0.00222
Mn6 0.00169 -0.00859 0.00465
Mn7 0.00126 0.00228 -0.00165
Mn8 -0.00298 -0.00037 0.00377

S21 moved by 0.00460 0.00297 0.01396
O1 0.00247 0.00082 -0.00231
O2 -0.00141 -0.00159 0.00223
O3 -0.00133 -0.00353 0.00328
O4 0.00191 0.00281 -0.00407
Si1 -0.00133 -0.00119 0.00232
Si2 0.00202 0.00122 0.00077
Si3 -0.00123 -0.00008 0.00149
Si4 0.00012 0.00188 0.00132
Si5 0.00214 0.00107 -0.00225
Si6 -0.00186 -0.00017 -0.00029
Si7 -0.00264 -0.00131 0.00217
Si8 0.01484 0.00416 0.00450
Si9 -0.00398 -0.01195 -0.00054
Si10 -0.00205 -0.00162 0.00390
Si11 0.00092 -0.00163 0.00108
Si12 -0.00319 -0.00349 0.00107
S1 0.00362 -0.00055 0.00028
S2 -0.00027 0.00243 -0.00302
S3 -0.00146 -0.00117 0.00278
S4 0.00004 0.00160 -0.00007
S5 -0.00025 0.00216 -0.00061
S6 0.00098 -0.00107 0.00071
S7 -0.00150 -0.00010 0.00103
S8 0.00043 0.00069 -0.00056
S9 -0.00237 0.00112 -0.00150
S10 0.00249 -0.00140 -0.00138
S11 0.00173 -0.00198 -0.00253
S12 0.00034 -0.00149 0.00027
S13 -0.00039 0.00066 -0.00022
S14 -0.00048 -0.00022 0.00055
S15 0.00049 -0.00185 -0.00127
S16 0.00235 -0.00036 0.00033
S17 0.00321 -0.00067 -0.00154
S18 -0.00480 0.00269 -0.00021
S19 0.00296 -0.00027 0.00046
S20 -0.00001 0.00920 -0.00491
S21 -0.07034 -0.00957 -0.05497
S22 -0.00023 0.00201 0.00147
S23 0.00899 0.02679 0.02108
S24 0.04482 -0.00226 0.01692
S25 0.00317 0.00100 0.00426
S26 -0.00163 0.00249 -0.00183
S27 -0.00170 0.00146 0.00049
S28 0.00319 -0.00617 0.00507
S29 0.00243 -0.00242 -0.00014
S30 0.00113 -0.00028 -0.00054
S31 -0.00075 0.00011 0.00011
S32 -0.00034 0.00228 0.00075
S33 -0.00036 0.00052 0.00072
S34 0.00136 0.00024 0.00100
S35 0.00237 0.00034 -0.00205
S36 -0.00258 0.00236 0.00021
Mn1 -0.00028 -0.00077 -0.00446
Mn2 0.00071 -0.00341 0.00244
Mn3 0.00001 -0.00003 -0.00085
Mn4 -0.00170 0.00028 -0.00003
Mn5 -0.00066 -0.00025 0.00005
Mn6 0.00194 -0.00877 0.00481
Mn7 0.00012 -0.00016 0.00077
Mn8 -0.00217 -0.00062 0.00150

S21 moved by -0.00460 -0.00297 -0.01396
O1 -0.00079 0.00073 0.00385
O2 -0.00132 -0.00166 0.00187
O3 0.00187 0.00386 -0.00426
O4 0.00198 0.00244 -0.00417
Si1 0.00083 -0.00018 0.00471
Si2 0.00022 -0.00124 0.00165
Si3 -0.00059 0.00278 -0.00021
Si4 0.00006 0.00170 0.00160
Si5 0.00162 0.00200 -0.00151
Si6 -0.00154 -0.00051 0.00035
Si7 -0.00012 0.00140 0.00423
Si8 -0.01217 -0.00473 -0.00527
Si9 -0.00019 0.01149 0.00091
Si10 0.00118 0.00169 0.00062
Si11 0.00000 -0.00078 0.00167
Si12 -0.00322 -0.00306 0.00063
S1 0.00370 -0.00052 0.00022
S2 -0.00090 0.00163 -0.00311
S3 -0.00127 -0.00135 0.00317
S4 -0.00070 0.00075 0.00004
S5 -0.00021 0.00192 -0.00081
S6 0.00106 -0.00088 0.00016
S7 -0.00120 0.00014 0.00092
S8 0.00034 0.00083 -0.00067
S9 -0.00220 0.00181 -0.00137
S10 0.00195 -0.00241 -0.00190
S11 0.00165 -0.00187 -0.00274
S12 -0.00095 -0.00146 -0.00028
S13 -0.00138 0.00035 -0.00045
S14 -0.00075 -0.00017 0.00042
S15 0.00260 -0.00213 -0.00111
S16 0.00233 -0.00026 -0.00050
S17 0.00245 -0.00122 -0.00283
S18 -0.00481 0.00233 -0.00055
S19 0.00301 -0.00129 -0.00005
S20 0.00021 0.00919 -0.00555
S21 0.07111 0.00744 0.05362
S22 -0.00210 0.00004 0.00016
S23 -0.00846 -0.02232 -0.01565
S24 -0.04513 0.00225 -0.01440
S25 -0.00238 -0.00074 -0.00572
S26 -0.00077 0.00264 -0.00018
S27 -0.00623 -0.00034 -0.00174
S28 0.00215 -0.00023 -0.00783
S29 0.00145 -0.00293 -0.00147
S30 0.00122 -0.00050 -0.00076
S31 -0.00103 0.00012 0.00019
S32 -0.00008 0.00136 0.00164
S33 -0.00035 0.00041 0.00047
S34 0.00138 -0.00018 0.00085
S35 0.00121 -0.00012 -0.00477
S36 -0.00214 0.00189 0.00000
Mn1 -0.00114 0.00083 -0.00190
Mn2 0.00200 -0.00342 0.00181
Mn3 0.00030 0.00040 -0.00041
Mn4 -0.00156 0.00033 0.00064
Mn5 -0.00055 -0.00019 -0.00121
Mn6 0.00195 -0.00910 0.00518
Mn7 -0.00285 0.00034 -0.00060
Mn8 -0.00081 0.00068 0.00238

S22 moved by 0.01500 0.00006 0.00001
O1 0.00065 0.00018 0.00187
O2 -0.00175 -0.00206 0.00272
O3 0.03240 0.01817 -0.00793
O4 0.00158 0.00540 -0.00507
Si1 -0.00006 -0.00037 0.00310
Si2 -0.00539 -0.01048 0.01099
Si3 0.00013 0.00193 0.00051
Si4 -0.00241 0.00375 0.00414
Si5 0.00228 0.00152 -0.00315
Si6 -0.00178 -0.00011 -0.00083
Si7 0.00773 0.00447 0.00923
Si8 -0.00036 -0.00114 -0.00432
Si9 0.15370 -0.03450 0.02236
Si10 0.00095 -0.00240 0.00470
Si11 0.00745 -0.00858 -0.00029
Si12 -0.00562 -0.00393 0.00268
S1 0.00517 -0.00220 -0.00033
S2 -0.00042 0.00195 -0.00276
S3 -0.00032 -0.00118 0.00316
S4 -0.00095 0.00103 0.00011
S5 -0.00042 0.00207 -0.00117
S6 0.00062 -0.00055 -0.00097
S7 0.00165 0.00112 -0.00088
S8 0.00138 -0.00026 -0.00117
S9 -0.00145 0.00304 -0.00179
S10 0.00204 -0.00200 -0.00161
S11 0.00410 -0.00542 0.00138
S12 0.00068 -0.00186 0.00026
S13 -0.00044 0.00039 -0.00051
S14 -0.00073 -0.00016 0.00081
S15 0.00136 -0.00181 -0.00026
S16 0.00210 -0.00029 0.00034
S17 -0.00075 -0.00032 -0.00357
S18 -0.00493 0.00283 0.00020
S19 0.00271 -0.00059 -0.00011
S20 -0.00084 0.00866 -0.00629
S21 -0.00053 0.00394 0.00002
S22 -0.25083 -0.00065 -0.02976
S23 0.00965 -0.00488 0.01092
S24 0.00258 -0.00109 0.00348
S25 0.00188 0.00113 -0.00127
S26 0.00286 0.00295 -0.00874
S27 -0.00279 0.00102 0.00052
S28 0.01012 -0.01234 -0.00533
S29 0.00131 -0.00166 -0.00208
S30 0.00151 0.00087 -0.00015
S31 0.00033 -0.00012 -0.00008
S32 -0.00035 0.00196 0.00069
S33 -0.00087 0.00076 0.00200
S34 -0.00279 0.00075 0.00140
S35 0.00170 -0.00017 -0.00308
S36 0.00584 0.01630 0.00402
Mn1 -0.00137 -0.00059 -0.00338
Mn2 -0.00111 -0.00283 0.00229
Mn3 0.00017 0.00125 -0.00225
Mn4 0.00754 0.00427 0.00895
Mn5 -0.00114 -0.00049 -0.00075
Mn6 0.00122 -0.00875 0.00537
Mn7 0.01572 0.02256 -0.01031
Mn8 -0.00070 -0.00047 0.00195

S22 moved by -0.01500 -0.00006 -0.00001
O1 0.00109 0.00132 -0.00026
O2 -0.00098 -0.00119 0.00138
O3 -0.03284 -0.01831 0.00705
O4 0.00229 -0.00013 -0.00318
Si1 -0.00045 -0.00100 0.00389
Si2 0.00767 0.01055 -0.00868
Si3 -0.00191 0.00074 0.00080
Si4 0.00260 -0.00016 -0.00124
Si5 0.00148 0.00155 -0.00061
Si6 -0.00165 -0.00053 0.00089
Si7 -0.01057 -0.00432 -0.00292
Si8 0.00295 0.00073 0.00338
Si9 -0.17103 0.03703 -0.02446
Si10 -0.00185 0.00245 -0.00025
Si11 -0.00648 0.00617 0.00305
Si12 -0.00076 -0.00263 -0.00097
S1 0.00213 0.00112 0.00084
S2 -0.00075 0.00212 -0.00337
S3 -0.00242 -0.00135 0.00278
S4 0.00030 0.00134 -0.00015
S5 -0.00005 0.00200 -0.00025
S6 0.00143 -0.00140 0.00186
S7 -0.00437 -0.00110 0.00284
S8 -0.00061 0.00178 -0.00005
S9 -0.00312 -0.00013 -0.00107
S10 0.00240 -0.00180 -0.00166
S11 -0.00073 0.00157 -0.00662
S12 -0.00130 -0.00109 -0.00026
S13 -0.00128 0.00061 -0.00016
S14 -0.00049 -0.00023 0.00017
S15 0.00174 -0.00216 -0.00212
S16 0.00259 -0.00032 -0.00051
S17 0.00648 -0.00166 -0.00091
S18 -0.00467 0.00219 -0.00094
S19 0.00326 -0.00098 0.00053
S20 0.00105 0.00971 -0.00414
S21 0.00078 -0.00477 -0.00057
S22 0.26238 -0.00138 0.03399
S23 -0.00939 0.00838 -0.00586
S24 -0.00247 0.00057 -0.00147
S25 -0.00107 -0.00089 -0.00017
S26 -0.00527 0.00219 0.00671
S27 -0.00493 0.00027 -0.00156
S28 -0.00493 0.00627 0.00229
S29 0.00249 -0.00371 0.00050
S30 0.00084 -0.00166 -0.00117
S31 -0.00213 0.00036 0.00037
S32 -0.00007 0.00168 0.00170
S33 0.00016 0.00017 -0.00080
S34 0.00554 -0.00078 0.00042
S35 0.00187 0.00033 -0.00374
S36 -0.01045 -0.01191 -0.00378
Mn1 -0.00008 0.00070 -0.00299
Mn2 0.00381 -0.00402 0.00197
Mn3 0.00013 -0.00088 0.00098
Mn4 -0.01046 -0.00336 -0.00760
Mn5 -0.00007 0.00005 -0.00038
Mn6 0.00266 -0.00912 0.00461
Mn7 -0.01828 -0.02149 0.01003
Mn8 -0.00228 0.00054 0.00188

S22 moved by 0.00214 0.01485 -0.00004
O1 0.00120 0.00149 0.00038
O2 -0.00199 -0.00258 0.00293
O3 0.02695 0.00880 -0.00433
O4 0.00378 0.00553 -0.00498
Si1 -0.00013 -0.00084 0.00366
Si2 -0.00233 -0.00665 0.00706
Si3 -0.00053 0.00109 0.00143
Si4 0.00023 0.00179 0.00276
Si5 0.00186 0.00223 -0.00364
Si6 -0.00143 0.00029 -0.00069
Si7 0.00103 0.00076 -0.00017
Si8 0.00075 -0.00107 -0.00099
Si9 -0.02716 0.02387 -0.00486
Si10 -0.00085 0.00067 0.00326
Si11 -0.00231 -0.00416 -0.00019
Si12 -0.00396 -0.00587 0.00050
S1 0.00271 0.00286 0.00013
S2 -0.00053 0.00189 -0.00283
S3 -0.00113 -0.00084 0.00355
S4 -0.00053 0.00134 -0.00026
S5 -0.00030 0.00197 -0.00165
S6 0.00090 -0.00061 -0.00040
S7 -0.00001 0.00088 0.00005
S8 0.00021 0.00107 -0.00095
S9 -0.00211 0.00280 -0.00153
S10 0.00211 -0.00190 -0.00179
S11 0.00102 -0.00168 -0.00407
S12 0.00052 -0.00135 0.00014
S13 -0.00098 0.00033 -0.00012
S14 -0.00046 -0.00028 0.00063
S15 0.00122 -0.00183 -0.00020
S16 0.00247 -0.00028 0.00006
S17 0.00173 -0.00054 0.00187
S18 -0.00479 0.00301 0.00004
S19 0.00299 -0.00095 0.00012
S20 -0.00034 0.00946 -0.00469
S21 0.00088 0.00013 0.00056
S22 -0.03839 -0.09555 0.01362
S23 -0.00113 -0.00299 0.00193
S24 0.00066 -0.00056 0.00160
S25 0.00088 0.00014 -0.00081
S26 0.00022 0.00164 -0.00242
S27 -0.00378 0.00084 -0.00033
S28 -0.00226 -0.00459 -0.00121
S29 0.00202 -0.00193 -0.00211
S30 0.00104 0.00009 -0.00061
S31 -0.00114 0.00079 0.00018
S32 -0.00029 0.00212 0.00126
S33 -0.00015 0.00028 0.00137
S34 0.00134 0.00742 0.00483
S35 0.00169 0.00026 -0.00339
S36 0.00303 0.00562 0.00176
Mn1 -0.00070 -0.00035 -0.00385
Mn2 0.00084 -0.00286 0.00198
Mn3 -0.00007 0.00000 -0.00033
Mn4 0.00871 0.00964 0.01827
Mn5 -0.00079 -0.00077 -0.00099
Mn6 0.00225 -0.01019 0.00520
Mn7 0.02636 0.05108 -0.02924
Mn8 -0.00103 -0.00098 0.00247

S22 moved by -0.00214 -0.01485 0.00004
O1 0.00054 -0.00001 0.00126
O2 -0.00073 -0.00067 0.00116
O3 -0.02667 -0.00848 0.00335
O4 0.00011 -0.00028 -0.00327
Si1 -0.00038 -0.00052 0.00332
Si2 0.00456 0.00660 -0.00462
Si3 -0.00125 0.00159 -0.00014
Si4 -0.00005 0.00180 0.00017
Si5 0.00190 0.00082 -0.00011
Si6 -0.00199 -0.00093 0.00076
Si7 -0.00368 -0.00056 0.00656
Si8 0.00182 0.00065 0.00001
Si9 0.02407 -0.02487 0.00534
Si10 -0.00004 -0.00064 0.00123
Si11 0.00318 0.00177 0.00294
Si12 -0.00243 -0.00069 0.00122
S1 0.00465 -0.00401 0.00040
S2 -0.00064 0.00218 -0.00329
S3 -0.00160 -0.00171 0.00239
S4 -0.00012 0.00103 0.00021
S5 -0.00017 0.00211 0.00024
S6 0.00114 -0.00134 0.00127
S7 -0.00268 -0.00085 0.00190
S8 0.00057 0.00045 -0.00027
S9 -0.00245 0.00014 -0.00134
S10 0.00233 -0.00191 -0.00148
S11 0.00236 -0.00217 -0.00120
S12 -0.00114 -0.00161 -0.00015
S13 -0.00074 0.00067 -0.00055
S14 -0.00077 -0.00012 0.00034
S15 0.00188 -0.00215 -0.00220
S16 0.00221 -0.00034 -0.00023
S17 0.00391 -0.00139 -0.00625
S18 -0.00482 0.00201 -0.00080
S19 0.00298 -0.00063 0.00029
S20 0.00053 0.00891 -0.00576
S21 -0.00065 -0.00088 -0.00109
S22 0.03316 0.09631 -0.01059
S23 0.00162 0.00631 0.00343
S24 -0.00050 0.00003 0.00043
S25 -0.00005 0.00011 -0.00063
S26 -0.00263 0.00350 0.00041
S27 -0.00393 0.00045 -0.00070
S28 0.00762 -0.00175 -0.00192
S29 0.00178 -0.00342 0.00051
S30 0.00131 -0.00086 -0.00070
S31 -0.00064 -0.00056 0.00011
S32 -0.00013 0.00152 0.00112
S33 -0.00055 0.00065 -0.00017
S34 0.00139 -0.00718 -0.00293
S35 0.00188 -0.00010 -0.00343
S36 -0.00769 -0.00135 -0.00157
Mn1 -0.00075 0.00044 -0.00253
Mn2 0.00184 -0.00399 0.00228
Mn3 0.00038 0.00036 -0.00093
Mn4 -0.01179 -0.00927 -0.01748
Mn5 -0.00043 0.00033 -0.00015
Mn6 0.00165 -0.00768 0.00478
Mn7 -0.02734 -0.04886 0.02766
Mn8 -0.00194 0.00104 0.00137

S22 moved by 0.00460 0.00297 0.01396
O1 0.00016 -0.00054 0.00264
O2 -0.00192 -0.00205 0.00311
O3 0.01243 0.00667 -0.01012
O4 0.00232 0.00477 -0.00524
Si1 -0.00024 -0.00055 0.00261
Si2 -0.00136 -0.00425 0.00538
Si3 -0.00042 0.00221 -0.00085
Si4 -0.00126 0.00353 0.00367
Si5 0.00184 0.00175 -0.00384
Si6 -0.00123 -0.00110 -0.00212
Si7 0.00343 -0.00208 0.00645
Si8 0.00116 -0.00116 -0.00500
Si9 0.05760 -0.01001 0.03344
Si10 -0.00111 0.00007 0.00106
Si11 0.00283 -0.00551 0.00039
Si12 -0.00421 -0.00377 0.00312
S1 0.00426 -0.00165 -0.00043
S2 -0.00054 0.00242 -0.00296
S3 -0.00089 -0.00105 0.00299
S4 -0.00045 0.00092 0.00056
S5 -0.00026 0.00188 -0.00024
S6 0.00096 -0.00086 -0.00034
S7 0.00010 0.00037 -0.00001
S8 0.00091 -0.00004 -0.00081
S9 -0.00190 0.00213 -0.00180
S10 0.00221 -0.00188 -0.00134
S11 0.00404 -0.00488 0.00056
S12 0.00079 -0.00186 0.00053
S13 -0.00091 0.00071 0.00091
S14 -0.00028 0.00007 0.00129
S15 0.00115 -0.00146 0.00047
S16 0.00226 -0.00026 0.00044
S17 -0.00220 0.00676 0.00839
S18 -0.00483 0.00281 0.00063
S19 0.00305 -0.00002 0.00090
S20 -0.00080 0.01016 -0.00582
S21 -0.00040 0.00575 -0.00025
S22 -0.10934 -0.00329 -0.09465
S23 0.01523 -0.00803 0.01254
S24 0.00343 -0.00169 0.00437
S25 0.00099 0.00049 0.00052
S26 -0.00411 0.00289 0.00199
S27 -0.00320 0.00137 0.00177
S28 0.00019 -0.00392 -0.00543
S29 0.00144 -0.00343 -0.00036
S30 0.00083 0.00034 -0.00041
S31 -0.00063 0.00023 -0.00050
S32 -0.00044 0.00225 0.00057
S33 -0.00032 0.00071 0.00130
S34 0.00021 0.00253 0.00033
S35 0.00196 -0.00028 -0.00322
S36 0.00329 0.00993 0.00051
Mn1 -0.00020 -0.00244 -0.00701
Mn2 0.00051 -0.00463 0.00096
Mn3 0.00019 0.00108 -0.00279
Mn4 0.01680 0.01604 0.03502
Mn5 -0.00093 -0.00031 0.00040
Mn6 0.00178 -0.00941 0.00552
Mn7 -0.00237 -0.00897 0.00899
Mn8 -0.00159 0.00055 0.00125

S22 moved by -0.00460 -0.00297 -0.01396
O1 0.00158 0.00203 -0.00102
O2 -0.00080 -0.00121 0.00099
O3 -0.01185 -0.00632 0.00919
O4 0.00156 0.00049 -0.00301
Si1 -0.00026 -0.00082 0.00437
Si2 0.00358 0.00417 -0.00292
Si3 -0.00136 0.00047 0.00215
Si4 0.00141 0.00007 -0.00074
Si5 0.00191 0.00131 0.00008
Si6 -0.00219 0.00046 0.00219
Si7 -0.00608 0.00224 0.00001
Si8 0.00143 0.00074 0.00405
Si9 -0.06331 0.01001 -0.03243
Si10 0.00019 0.00000 0.00340
Si11 -0.00188 0.00309 0.00238
Si12 -0.00218 -0.00276 -0.00138
S1 0.00306 0.00057 0.00091
S2 -0.00062 0.00164 -0.00317
S3 -0.00184 -0.00148 0.00296
S4 -0.00020 0.00145 -0.00060
S5 -0.00021 0.00219 -0.00117
S6 0.00108 -0.00108 0.00122
S7 -0.00276 -0.00033 0.00195
S8 -0.00013 0.00156 -0.00042
S9 -0.00266 0.00081 -0.00107
S10 0.00223 -0.00193 -0.00193
S11 -0.00063 0.00101 -0.00578
S12 -0.00142 -0.00110 -0.00054
S13 -0.00082 0.00030 -0.00157
S14 -0.00094 -0.00046 -0.00031
S15 0.00193 -0.00256 -0.00290
S16 0.00242 -0.00036 -0.00061
S17 0.00776 -0.00854 -0.01259
S18 -0.00478 0.00220 -0.00138
S19 0.00291 -0.00155 -0.00048
S20 0.00099 0.00822 -0.00465
S21 0.00061 -0.00660 -0.00030
S22 0.10707 0.00385 0.09291
S23 -0.01508 0.01159 -0.00746
S24 -0.00334 0.00119 -0.00236
S25 -0.00018 -0.00025 -0.00194
S26 0.00174 0.00223 -0.00398
S27 -0.00452 -0.00008 -0.00280
S28 0.00527 -0.00242 0.00227
S29 0.00237 -0.00193 -0.00125
S30 0.00151 -0.00113 -0.00091
S31 -0.00115 0.00000 0.00079
S32 0.00003 0.00139 0.00181
S33 -0.00038 0.00023 -0.00009
S34 0.00251 -0.00251 0.00147
S35 0.00161 0.00045 -0.00360
S36 -0.00796 -0.00561 -0.00031
Mn1 -0.00124 0.00251 0.00061
Mn2 0.00219 -0.00222 0.00329
Mn3 0.00012 -0.00071 0.00151
Mn4 -0.01831 -0.01430 -0.03194
Mn5 -0.00029 -0.00014 -0.00153
Mn6 0.00210 -0.00846 0.00448
Mn7 -0.00044 0.00888 -0.00841
Mn8 -0.00139 -0.00048 0.00258

S23 moved by 0.01500 0.00006 0.00001
O1 0.00022 0.00059 0.00178
O2 -0.00161 -0.00163 0.00260
O3 -0.00265 0.00515 -0.00431
O4 0.00200 0.00287 -0.00437
Si1 0.00027 -0.00079 0.00396
Si2 0.00026 -0.00031 0.00183
Si3 -0.00038 0.00160 0.00029
Si4 -0.00043 0.00226 0.00173
Si5 0.00174 0.00104 -0.00320
Si6 -0.00150 0.00005 -0.00046
Si7 0.00167 0.00002 0.00327
Si8 0.00123 -0.00240 -0.00272
Si9 0.01640 -0.00305 0.01843
Si10 -0.00062 0.00091 0.00335
Si11 0.00068 -0.00184 0.00117
Si12 -0.00339 -0.00306 0.00180
S1 0.00377 -0.00079 -0.00005
S2 -0.00088 0.00239 -0.00305
S3 -0.00124 -0.00127 0.00287
S4 -0.00049 0.00121 -0.00007
S5 -0.00027 0.00201 -0.00059
S6 0.00097 -0.00102 0.00041
S7 -0.00115 -0.00007 0.00094
S8 0.00059 0.00053 -0.00069
S9 -0.00211 0.00172 -0.00148
S10 0.00204 -0.00194 -0.00162
S11 0.00216 -0.00259 -0.00188
S12 0.00041 -0.00164 -0.00004
S13 -0.00085 0.00048 -0.00025
S14 -0.00062 -0.00025 0.00058
S15 0.00155 -0.00228 -0.00015
S16 0.00247 -0.00018 -0.00008
S17 0.00204 -0.00043 -0.00214
S18 -0.00481 0.00288 -0.00007
S19 0.00356 -0.00083 -0.00149
S20 -0.00033 0.00853 -0.00603
S21 0.01656 -0.00627 0.00491
S22 0.00838 -0.00177 0.01458
S23 -0.04133 0.03398 -0.02637
S24 0.00629 -0.01887 0.00297
S25 0.00038 0.00034 -0.00163
S26 -0.00076 0.00191 -0.00130
S27 -0.00312 0.00053 0.00292
S28 -0.00269 -0.00588 -0.00554
S29 0.00269 -0.00164 -0.00182
S30 0.00121 -0.00027 -0.00060
S31 -0.00091 0.00003 -0.00004
S32 -0.00049 0.00197 0.00102
S33 -0.00035 0.00052 0.00075
S34 0.00087 0.00020 0.00112
S35 0.00158 0.00082 -0.00369
S36 -0.00205 0.00285 0.00042
Mn1 -0.00076 -0.00027 -0.00312
Mn2 0.00070 -0.00385 0.00139
Mn3 0.00006 0.00033 -0.00102
Mn4 -0.00262 -0.00149 -0.00182
Mn5 -0.00051 -0.00025 -0.00069
Mn6 0.00185 -0.00873 0.00497
Mn7 -0.00408 -0.00145 0.00005
Mn8 -0.00162 -0.00062 0.00229

S23 moved by -0.01500 -0.00006 -0.00001
O1 0.00151 0.00091 -0.00016
O2 -0.00111 -0.00162 0.00149
O3 0.00313 -0.00482 0.00331
O4 0.00189 0.00239 -0.00387
Si1 -0.00077 -0.00058 0.00301
Si2 0.00198 0.00029 0.00059
Si3 -0.00140 0.00106 0.00103
Si4 0.00059 0.00132 0.00120
Si5 0.00203 0.00203 -0.00054
Si6 -0.00191 -0.00071 0.00053
Si7 -0.00433 0.00014 0.00312
Si8 0.00136 0.00201 0.00172
Si9 -0.02086 0.00246 -0.01901
Si10 -0.00027 -0.00082 0.00114
Si11 0.00022 -0.00057 0.00158
Si12 -0.00300 -0.00349 -0.00010
S1 0.00355 -0.00027 0.00055
S2 -0.00028 0.00168 -0.00307
S3 -0.00148 -0.00127 0.00308
S4 -0.00017 0.00116 0.00002
S5 -0.00019 0.00207 -0.00084
S6 0.00107 -0.00092 0.00046
S7 -0.00155 0.00011 0.00100
S8 0.00018 0.00100 -0.00054
S9 -0.00245 0.00121 -0.00139
S10 0.00240 -0.00186 -0.00165
S11 0.00122 -0.00126 -0.00339
S12 -0.00106 -0.00133 0.00003
S13 -0.00088 0.00053 -0.00042
S14 -0.00060 -0.00014 0.00039
S15 0.00161 -0.00169 -0.00223
S16 0.00221 -0.00044 -0.00009
S17 0.00360 -0.00148 -0.00223
S18 -0.00480 0.00214 -0.00069
S19 0.00238 -0.00075 0.00189
S20 0.00052 0.00984 -0.00442
S21 -0.01628 0.00494 -0.00562
S22 -0.01061 0.00372 -0.01281
S23 0.04180 -0.03011 0.03310
S24 -0.00606 0.01855 -0.00106
S25 0.00042 -0.00010 0.00018
S26 -0.00162 0.00321 -0.00071
S27 -0.00462 0.00078 -0.00400
S28 0.00808 -0.00045 0.00234
S29 0.00115 -0.00368 0.00019
S30 0.00114 -0.00050 -0.00071
S31 -0.00088 0.00021 0.00033
S32 0.00009 0.00165 0.00138
S33 -0.00036 0.00041 0.00045
S34 0.00187 -0.00015 0.00073
S35 0.00199 -0.00067 -0.00311
S36 -0.00267 0.00139 -0.00021
Mn1 -0.00068 0.00035 -0.00326
Mn2 0.00198 -0.00299 0.00286
Mn3 0.00024 0.00003 -0.00023
Mn4 -0.00062 0.00211 0.00244
Mn5 -0.00071 -0.00020 -0.00045
Mn6 0.00203 -0.00915 0.00502
Mn7 0.00131 0.00166 0.00012
Mn8 -0.00134 0.00067 0.00155

S23 moved by 0.00214 0.01485 -0.00004
O1 0.00207 0.00126 -0.00078
O2 -0.00097 -0.00126 0.00161
O3 0.00475 0.01326 -0.02117
O4 0.00179 0.00227 -0.00376
Si1 0.00155 -0.00204 0.00443
Si2 -0.00208 -0.00435 0.00411
Si3 -0.00120 0.00118 0.00158
Si4 -0.00039 0.00123 0.00198
Si5 0.00161 0.00124 -0.00132
Si6 -0.00202 -0.00091 0.00027
Si7 -0.00320 0.00025 0.00300
Si8 -0.00159 0.00175 0.00781
Si9 0.00058 0.01859 0.02063
Si10 0.00076 0.00170 0.00289
Si11 0.00032 -0.00061 0.00139
Si12 -0.00298 -0.00354 -0.00002
S1 0.00390 -0.00020 0.00047
S2 -0.00107 0.00373 -0.00273
S3 -0.00103 -0.00161 0.00314
S4 -0.00044 0.00102 -0.00027
S5 -0.00031 0.00226 -0.00107
S6 0.00108 -0.00062 -0.00091
S7 -0.00080 0.00043 0.00071
S8 0.00039 0.00102 -0.00083
S9 -0.00194 0.00269 -0.00140
S10 0.00209 -0.00172 -0.00193
S11 0.00156 -0.00159 -0.00318
S12 -0.00017 -0.00143 0.00019
S13 -0.00087 0.00054 -0.00036
S14 -0.00060 -0.00010 0.00040
S15 0.00071 0.00132 -0.00176
S16 0.00230 -0.00015 -0.00052
S17 0.00315 -0.00151 -0.00275
S18 -0.00476 0.00251 -0.00067
S19 0.00289 -0.00082 -0.00017
S20 0.00053 0.00968 -0.00486
S21 0.00839 0.17015 -0.01197
S22 -0.00638 -0.00306 -0.00479
S23 0.02837 -0.21146 0.01736
S24 -0.03360 0.00648 -0.00709
S25 0.00004 -0.00047 -0.00143
S26 -0.00200 0.00169 -0.00080
S27 -0.00290 -0.00090 -0.00046
S28 0.00252 -0.00063 0.00347
S29 0.00253 -0.00284 -0.00128
S30 0.00118 -0.00051 -0.00064
S31 -0.00071 0.00033 0.00048
S32 -0.00008 0.00194 0.00110
S33 -0.00035 0.00040 0.00050
S34 0.00137 -0.00019 0.00075
S35 0.00113 0.00294 -0.00470
S36 -0.00281 0.00127 0.00022
Mn1 -0.00082 0.00051 -0.00284
Mn2 0.00039 -0.00352 0.00108
Mn3 0.00018 0.00015 0.00002
Mn4 -0.00072 0.00121 0.00191
Mn5 -0.00054 -0.00119 -0.00155
Mn6 0.00164 -0.00936 0.00511
Mn7 -0.00075 0.00150 -0.00130
Mn8 -0.00170 0.00006 0.00271

S23 moved by -0.00214 -0.01485 0.00004
O1 -0.00032 0.00026 0.00240
O2 -0.00177 -0.00201 0.00251
O3 -0.00435 -0.01316 0.02057
O4 0.00210 0.00299 -0.00450
Si1 -0.00206 0.00068 0.00257
Si2 0.00433 0.00433 -0.00169
Si3 -0.00058 0.00150 -0.00027
Si4 0.00057 0.00234 0.00095
Si5 0.00215 0.00183 -0.00249
Si6 -0.00139 0.00028 -0.00020
Si7 0.00048 -0.00011 0.00338
Si8 0.00411 -0.00217 -0.00869
Si9 -0.00484 -0.01913 -0.02070
Si10 -0.00164 -0.00163 0.00157
Si11 0.00059 -0.00181 0.00137
Si12 -0.00340 -0.00303 0.00175
S1 0.00342 -0.00087 0.00003
S2 -0.00011 0.00030 -0.00340
S3 -0.00170 -0.00092 0.00281
S4 -0.00021 0.00134 0.00022
S5 -0.00016 0.00181 -0.00036
S6 0.00096 -0.00132 0.00180
S7 -0.00190 -0.00039 0.00124
S8 0.00039 0.00051 -0.00040
S9 -0.00263 0.00023 -0.00146
S10 0.00235 -0.00209 -0.00134
S11 0.00182 -0.00226 -0.00211
S12 -0.00043 -0.00153 -0.00020
S13 -0.00086 0.00047 -0.00030
S14 -0.00062 -0.00030 0.00057
S15 0.00240 -0.00541 -0.00059
S16 0.00239 -0.00047 0.00035
S17 0.00249 -0.00039 -0.00163
S18 -0.00485 0.00252 -0.00007
S19 0.00308 -0.00076 0.00060
S20 -0.00034 0.00872 -0.00558
S21 -0.01023 -0.15857 0.00935
S22 0.00404 0.00516 0.00630
S23 -0.02509 0.20243 -0.00975
S24 0.03323 -0.00679 0.00894
S25 0.00077 0.00070 -0.00002
S26 -0.00038 0.00343 -0.00121
S27 -0.00480 0.00220 -0.00055
S28 0.00281 -0.00559 -0.00651
S29 0.00127 -0.00249 -0.00033
S30 0.00117 -0.00027 -0.00067
S31 -0.00109 -0.00010 -0.00019
S32 -0.00035 0.00171 0.00129
S33 -0.00036 0.00053 0.00070
S34 0.00136 0.00023 0.00108
S35 0.00245 -0.00275 -0.00212
S36 -0.00191 0.00298 -0.00001
Mn1 -0.00062 -0.00042 -0.00354
Mn2 0.00232 -0.00332 0.00319
Mn3 0.00013 0.00021 -0.00129
Mn4 -0.00251 -0.00058 -0.00129
Mn5 -0.00068 0.00075 0.00040
Mn6 0.00225 -0.00852 0.00488
Mn7 -0.00196 -0.00128 0.00150
Mn8 -0.00128 -0.00001 0.00114

S23 moved by 0.00460 0.00297 0.01396
O1 0.00011 -0.00075 0.00396
O2 -0.00118 -0.00138 0.00202
O3 -0.00043 -0.00437 0.00128
O4 0.00243 0.00308 -0.00447
Si1 0.00024 0.00005 0.00307
Si2 0.00220 0.00091 0.00005
Si3 -0.00046 0.00344 -0.00154
Si4 -0.00041 0.00219 0.00145
Si5 0.00188 0.00172 -0.00107
Si6 -0.00175 -0.00208 -0.00132
Si7 -0.00785 -0.00280 0.00034
Si8 0.00048 -0.00654 -0.00637
Si9 0.01634 0.01153 0.15390
Si10 -0.00028 -0.00023 0.00244
Si11 -0.00029 -0.00151 0.00068
Si12 -0.00327 -0.00315 0.00169
S1 0.00375 -0.00080 0.00001
S2 -0.00061 0.00226 -0.00310
S3 -0.00146 -0.00092 0.00294
S4 -0.00067 0.00055 0.00059
S5 -0.00014 0.00175 -0.00023
S6 0.00123 -0.00109 0.00050
S7 -0.00125 -0.00010 0.00100
S8 0.00036 0.00069 -0.00040
S9 -0.00237 0.00123 -0.00147
S10 0.00211 -0.00225 -0.00150
S11 0.00214 -0.00262 -0.00173
S12 -0.00112 -0.00181 -0.00018
S13 -0.00079 0.00074 0.00015
S14 -0.00026 0.00013 0.00095
S15 0.00275 -0.00225 -0.00152
S16 0.00211 -0.00056 -0.00022
S17 0.00349 -0.00099 -0.00099
S18 -0.00486 0.00217 -0.00046
S19 0.00157 -0.00047 0.00280
S20 0.00085 0.01100 -0.00326
S21 -0.00046 0.02004 0.02177
S22 0.00839 -0.00244 0.01145
S23 -0.03400 -0.01324 -0.20622
S24 0.00858 -0.00464 0.00415
S25 0.00108 0.00108 -0.00011
S26 -0.00057 0.00285 -0.00139
S27 -0.00049 0.00054 0.00688
S28 0.00497 0.00291 0.01349
S29 0.00147 -0.00234 -0.00134
S30 0.00105 -0.00038 -0.00053
S31 -0.00092 0.00010 -0.00024
S32 -0.00007 0.00155 0.00117
S33 -0.00025 0.00048 0.00077
S34 0.00238 0.00041 0.00111
S35 0.00170 -0.00074 -0.00402
S36 -0.00188 0.00248 0.00009
Mn1 -0.00100 -0.00052 -0.00501
Mn2 0.00027 -0.00441 0.00094
Mn3 0.00049 0.00071 -0.00150
Mn4 -0.00301 -0.00122 -0.00157
Mn5 -0.00078 -0.00016 0.00041
Mn6 0.00220 -0.00959 0.00529
Mn7 -0.00297 -0.00134 0.00277
Mn8 -0.00074 0.00109 0.00166

S23 moved by -0.00460 -0.00297 -0.01396
O1 0.00161 0.00221 -0.00229
O2 -0.00154 -0.00186 0.00207
O3 0.00091 0.00456 -0.00202
O4 0.00146 0.00217 -0.00378
Si1 -0.00076 -0.00140 0.00391
Si2 0.00007 -0.00090 0.00232
Si3 -0.00131 -0.00073 0.00282
Si4 0.00058 0.00139 0.00146
Si5 0.00190 0.00133 -0.00262
Si6 -0.00168 0.00145 0.00138
Si7 0.00509 0.00292 0.00599
Si8 0.00206 0.00609 0.00524
Si9 -0.01968 -0.01330 -0.14375
Si10 -0.00064 0.00025 0.00202
Si11 0.00119 -0.00089 0.00207
Si12 -0.00313 -0.00339 0.00003
S1 0.00357 -0.00027 0.00049
S2 -0.00055 0.00179 -0.00303
S3 -0.00127 -0.00161 0.00301
S4 0.00002 0.00181 -0.00064
S5 -0.00032 0.00232 -0.00118
S6 0.00081 -0.00086 0.00039
S7 -0.00145 0.00013 0.00095
S8 0.00041 0.00083 -0.00083
S9 -0.00220 0.00169 -0.00140
S10 0.00233 -0.00157 -0.00176
S11 0.00125 -0.00123 -0.00353
S12 0.00047 -0.00114 0.00017
S13 -0.00092 0.00027 -0.00082
S14 -0.00097 -0.00052 0.00003
S15 0.00037 -0.00174 -0.00091
S16 0.00256 -0.00005 0.00005
S17 0.00215 -0.00091 -0.00337
S18 -0.00475 0.00283 -0.00031
S19 0.00447 -0.00109 -0.00243
S20 -0.00066 0.00740 -0.00717
S21 0.00019 -0.02151 -0.02252
S22 -0.01046 0.00435 -0.00959
S23 0.03385 0.01869 0.20161
S24 -0.00813 0.00416 -0.00204
S25 -0.00024 -0.00082 -0.00130
S26 -0.00181 0.00229 -0.00063
S27 -0.00736 0.00081 -0.00815
S28 0.00032 -0.00904 -0.01625
S29 0.00232 -0.00301 -0.00026
S30 0.00130 -0.00040 -0.00078
S31 -0.00087 0.00012 0.00053
S32 -0.00033 0.00208 0.00122
S33 -0.00046 0.00045 0.00044
S34 0.00038 -0.00036 0.00074
S35 0.00187 0.00089 -0.00279
S36 -0.00284 0.00177 0.00011
Mn1 -0.00046 0.00060 -0.00142
Mn2 0.00240 -0.00245 0.00334
Mn3 -0.00018 -0.00034 0.00023
Mn4 -0.00024 0.00182 0.00216
Mn5 -0.00044 -0.00027 -0.00154
Mn6 0.00169 -0.00829 0.00470
Mn7 0.00022 0.00152 -0.00253
Mn8 -0.00223 -0.00101 0.00217

S24 moved by 0.01500 0.00006 0.00001
O1 0.00009 0.00137 -0.00319
O2 -0.00097 -0.00123 0.00172
O3 -0.00051 -0.00197 0.00255
O4 0.00208 0.00290 -0.00414
Si1 0.00062 -0.00056 0.00474
Si2 0.00203 0.00126 -0.00007
Si3 -0.00010 0.00178 -0.00084
Si4 0.00004 0.00222 0.00112
Si5 0.00171 0.00156 -0.00079
Si6 -0.00249 -0.00076 -0.00034
Si7 -0.00138 -0.00041 0.00248
Si8 0.01260 -0.00531 -0.02150
Si9 -0.00287 -0.00081 -0.01168
Si10 -0.00513 0.00178 0.00682
Si11 0.00057 -0.00163 0.00088
Si12 -0.00360 -0.00327 0.00109
S1 0.00371 -0.00074 0.00016
S2 -0.00085 0.00209 -0.00348
S3 -0.00145 -0.00109 0.00286
S4 -0.00069 0.00113 -0.00008
S5 -0.00026 0.00203 -0.00046
S6 0.00104 -0.00108 0.00081
S7 -0.00153 -0.00018 0.00117
S8 0.00049 0.00051 -0.00047
S9 -0.00243 0.00109 -0.00128
S10 0.00178 -0.00229 -0.00175
S11 0.00184 -0.00221 -0.00230
S12 -0.00098 -0.00142 -0.00032
S13 -0.00044 0.00091 -0.00021
S14 -0.00050 -0.00022 0.00051
S15 0.00240 -0.00240 -0.00156
S16 0.00222 -0.00037 -0.00036
S17 0.00251 -0.00061 -0.00162
S18 -0.00471 0.00242 -0.00074
S19 0.00420 -0.00051 -0.00004
S20 -0.00004 0.00967 -0.00424
S21 0.16262 0.00203 -0.00384
S22 0.00136 0.00126 0.00356
S23 0.00656 -0.03316 0.01705
S24 -0.19187 0.03083 0.01046
S25 0.00607 0.00400 0.00871
S26 0.00399 0.00526 -0.00168
S27 -0.00401 0.00108 -0.00016
S28 0.00257 -0.00184 -0.00056
S29 0.00578 -0.00373 -0.00252
S30 0.00118 -0.00024 -0.00053
S31 -0.00074 0.00002 0.00019
S32 -0.00018 0.00133 0.00162
S33 -0.00034 0.00049 0.00080
S34 0.00120 0.00020 0.00123
S35 0.00205 0.00138 -0.00383
S36 -0.00216 0.00253 0.00031
Mn1 -0.00004 -0.00120 -0.00466
Mn2 0.00180 -0.00487 0.00270
Mn3 0.00010 0.00042 -0.00079
Mn4 -0.00207 -0.00029 -0.00080
Mn5 -0.00024 0.00006 -0.00068
Mn6 0.00214 -0.00868 0.00480
Mn7 -0.00282 0.00020 0.00030
Mn8 -0.00194 -0.00073 0.00286

S24 moved by -0.01500 -0.00006 -0.00001
O1 0.00170 0.00018 0.00483
O2 -0.00176 -0.00203 0.00238
O3 0.00102 0.00228 -0.00353
O4 0.00180 0.00236 -0.00410
Si1 -0.00112 -0.00080 0.00224
Si2 0.00022 -0.00129 0.00248
Si3 -0.00167 0.00094 0.00211
Si4 0.00013 0.00135 0.00181
Si5 0.00206 0.00151 -0.00294
Si6 -0.00093 0.00012 0.00041
Si7 -0.00131 0.00056 0.00390
Si8 -0.01044 0.00509 0.02133
Si9 -0.00125 0.00034 0.01207
Si10 0.00429 -0.00173 -0.00241
Si11 0.00034 -0.00078 0.00186
Si12 -0.00278 -0.00330 0.00061
S1 0.00361 -0.00032 0.00035
S2 -0.00031 0.00198 -0.00265
S3 -0.00128 -0.00144 0.00309
S4 0.00003 0.00123 0.00003
S5 -0.00020 0.00204 -0.00096
S6 0.00100 -0.00087 0.00007
S7 -0.00116 0.00022 0.00078
S8 0.00028 0.00101 -0.00076
S9 -0.00214 0.00185 -0.00159
S10 0.00265 -0.00152 -0.00152
S11 0.00154 -0.00164 -0.00298
S12 0.00035 -0.00153 0.00032
S13 -0.00128 0.00010 -0.00045
S14 -0.00072 -0.00017 0.00046
S15 0.00070 -0.00159 -0.00083
S16 0.00246 -0.00025 0.00018
S17 0.00313 -0.00129 -0.00274
S18 -0.00490 0.00260 -0.00002
S19 0.00176 -0.00107 0.00047
S20 0.00024 0.00871 -0.00621
S21 -0.15020 -0.00517 0.00403
S22 -0.00368 0.00080 -0.00194
S23 -0.00590 0.03604 -0.01149
S24 0.18012 -0.02867 -0.00980
S25 -0.00548 -0.00383 -0.01046
S26 -0.00646 -0.00023 -0.00033
S27 -0.00363 0.00018 -0.00081
S28 0.00281 -0.00445 -0.00261
S29 -0.00200 -0.00161 0.00092
S30 0.00117 -0.00053 -0.00078
S31 -0.00105 0.00022 0.00010
S32 -0.00022 0.00230 0.00076
S33 -0.00037 0.00044 0.00041
S34 0.00154 -0.00016 0.00061
S35 0.00154 -0.00121 -0.00299
S36 -0.00256 0.00172 -0.00010
Mn1 -0.00144 0.00131 -0.00172
Mn2 0.00086 -0.00197 0.00157
Mn3 0.00021 -0.00005 -0.00048
Mn4 -0.00118 0.00091 0.00140
Mn5 -0.00098 -0.00051 -0.00045
Mn6 0.00174 -0.00920 0.00519
Mn7 0.00009 0.00000 -0.00010
Mn8 -0.00102 0.00079 0.00098

S24 moved by 0.00214 0.01485 -0.00004
O1 0.00406 0.00046 -0.01199
O2 -0.00112 -0.00136 0.00195
O3 -0.00012 -0.00043 0.00067
O4 0.00214 0.00285 -0.00420
Si1 -0.00048 -0.00208 0.00398
Si2 0.00137 0.00029 0.00124
Si3 -0.00256 -0.00228 0.00218
Si4 0.00030 0.00181 0.00143
Si5 0.00184 0.00091 -0.00213
Si6 -0.00219 0.00026 0.00011
Si7 -0.00159 0.00025 0.00222
Si8 0.00180 0.02973 0.03914
Si9 -0.00305 -0.00112 0.00125
Si10 0.00037 0.00193 0.00321
Si11 0.00025 -0.00185 0.00094
Si12 -0.00349 -0.00322 0.00118
S1 0.00363 -0.00064 0.00016
S2 -0.00081 0.00272 -0.00329
S3 -0.00131 -0.00143 0.00281
S4 0.00015 0.00153 -0.00016
S5 -0.00025 0.00245 -0.00084
S6 0.00090 -0.00099 0.00048
S7 -0.00149 -0.00006 0.00099
S8 0.00039 0.00072 -0.00072
S9 -0.00238 0.00136 -0.00143
S10 0.00243 -0.00128 -0.00165
S11 0.00163 -0.00181 -0.00271
S12 -0.00019 -0.00143 -0.00006
S13 -0.00001 0.00054 -0.00030
S14 -0.00062 -0.00030 0.00058
S15 0.00162 -0.00161 -0.00095
S16 0.00255 0.00017 -0.00028
S17 0.00297 -0.00092 -0.00112
S18 -0.00473 0.00284 -0.00031
S19 0.00288 -0.00125 0.00019
S20 0.00017 0.00893 -0.00486
S21 0.01102 0.01872 -0.00361
S22 -0.00162 0.00088 -0.00002
S23 -0.01737 0.00605 0.00418
S24 0.00352 -0.05734 -0.03962
S25 0.00032 -0.00178 -0.00210
S26 0.00220 0.00300 -0.00105
S27 -0.00418 0.00756 0.01295
S28 0.00294 -0.00298 -0.00133
S29 0.00336 -0.00300 -0.00145
S30 0.00111 -0.00030 -0.00075
S31 -0.00084 0.00017 0.00043
S32 -0.00042 0.00198 0.00124
S33 -0.00035 0.00063 0.00100
S34 0.00140 -0.00003 0.00116
S35 0.00275 0.00146 -0.00360
S36 -0.00260 0.00224 0.00051
Mn1 -0.00332 0.00061 -0.00485
Mn2 -0.00063 -0.00532 0.00340
Mn3 -0.00002 -0.00014 -0.00049
Mn4 -0.00119 0.00043 0.00015
Mn5 -0.00022 -0.00037 -0.00097
Mn6 0.00212 -0.00870 0.00504
Mn7 -0.00087 0.00105 -0.00031
Mn8 -0.00220 -0.00055 0.00238

S24 moved by -0.00214 -0.01485 0.00004
O1 -0.00236 0.00097 0.01368
O2 -0.00161 -0.00191 0.00216
O3 0.00062 0.00071 -0.00163
O4 0.00175 0.00243 -0.00405
Si1 -0.00001 0.00070 0.00302
Si2 0.00089 -0.00031 0.00116
Si3 0.00081 0.00500 -0.00089
Si4 -0.00013 0.00177 0.00150
Si5 0.00192 0.00215 -0.00164
Si6 -0.00123 -0.00089 -0.00006
Si7 -0.00110 -0.00011 0.00415
Si8 0.00077 -0.02951 -0.03972
Si9 -0.00109 0.00071 -0.00079
Si10 -0.00130 -0.00182 0.00125
Si11 0.00066 -0.00058 0.00181
Si12 -0.00290 -0.00336 0.00056
S1 0.00369 -0.00043 0.00034
S2 -0.00035 0.00135 -0.00283
S3 -0.00142 -0.00110 0.00313
S4 -0.00081 0.00083 0.00011
S5 -0.00022 0.00161 -0.00058
S6 0.00114 -0.00095 0.00039
S7 -0.00121 0.00010 0.00095
S8 0.00038 0.00080 -0.00051
S9 -0.00219 0.00157 -0.00144
S10 0.00200 -0.00253 -0.00162
S11 0.00175 -0.00205 -0.00256
S12 -0.00043 -0.00152 0.00005
S13 -0.00172 0.00047 -0.00036
S14 -0.00060 -0.00010 0.00039
S15 0.00148 -0.00237 -0.00142
S16 0.00214 -0.00078 0.00011
S17 0.00267 -0.00097 -0.00325
S18 -0.00488 0.00218 -0.00044
S19 0.00309 -0.00034 0.00024
S20 0.00002 0.00945 -0.00560
S21 -0.01157 -0.01933 0.00304
S22 -0.00069 0.00117 0.00165
S23 0.01795 -0.00272 0.00123
S24 -0.00278 0.05609 0.04144
S25 0.00049 0.00198 0.00062
S26 -0.00461 0.00213 -0.00095
S27 -0.00348 -0.00638 -0.01421
S28 0.00245 -0.00332 -0.00181
S29 0.00040 -0.00236 -0.00018
S30 0.00124 -0.00047 -0.00055
S31 -0.00094 0.00007 -0.00014
S32 -0.00001 0.00166 0.00114
S33 -0.00035 0.00030 0.00021
S34 0.00134 0.00008 0.00068
S35 0.00086 -0.00125 -0.00321
S36 -0.00212 0.00201 -0.00030
Mn1 0.00190 -0.00052 -0.00154
Mn2 0.00334 -0.00153 0.00083
Mn3 0.00033 0.00050 -0.00077
Mn4 -0.00206 0.00019 0.00045
Mn5 -0.00100 -0.00008 -0.00018
Mn6 0.00177 -0.00918 0.00495
Mn7 -0.00188 -0.00082 0.00051
Mn8 -0.00077 0.00060 0.00147

S24 moved by 0.00460 0.00297 0.01396
O1 -0.00611 -0.00808 0.02067
O2 -0.00086 -0.00105 0.00149
O3 -0.00075 -0.00141 0.00174
O4 0.00201 0.00270 -0.00395
Si1 0.00100 -0.00116 0.00584
Si2 0.00165 0.00089 -0.00057
Si3 0.00385 0.01057 -0.00146
Si4 0.00001 0.00194 0.00089
Si5 0.00197 0.00134 -0.00030
Si6 -0.00269 -0.00044 -0.00013
Si7 -0.00153 0.00007 0.00149
Si8 -0.00633 0.03731 0.15631
Si9 0.00006 -0.00045 -0.00995
Si10 -0.00167 0.00120 0.00606
Si11 0.00007 -0.00200 0.00032
Si12 -0.00303 -0.00344 0.00069
S1 0.00366 -0.00050 0.00033
S2 -0.00094 0.00239 -0.00392
S3 -0.00176 -0.00102 0.00337
S4 -0.00165 0.00055 -0.00015
S5 -0.00028 0.00087 -0.00041
S6 0.00136 -0.00101 0.00098
S7 -0.00140 -0.00005 0.00129
S8 0.00042 0.00070 -0.00020
S9 -0.00227 0.00134 -0.00111
S10 0.00170 -0.00320 -0.00238
S11 0.00179 -0.00215 -0.00212
S12 -0.00089 -0.00146 -0.00013
S13 0.00020 0.00074 -0.00024
S14 -0.00054 -0.00022 0.00061
S15 0.00200 -0.00205 -0.00166
S16 0.00208 0.00003 -0.00081
S17 0.00265 -0.00073 -0.00064
S18 -0.00490 0.00239 -0.00084
S19 0.00393 -0.00042 -0.00031
S20 0.00019 0.00929 -0.00416
S21 0.04219 0.00967 0.01378
S22 0.00173 0.00129 0.00395
S23 0.00035 -0.01480 0.01098
S24 -0.04174 -0.04174 -0.20477
S25 0.00366 0.00103 -0.00088
S26 0.00120 0.00368 -0.00237
S27 -0.00166 0.00950 0.01033
S28 0.00231 -0.00203 -0.00039
S29 0.00476 -0.00322 -0.00265
S30 0.00116 -0.00021 -0.00057
S31 -0.00041 0.00086 0.00129
S32 0.00007 0.00153 0.00131
S33 -0.00019 0.00059 0.00126
S34 0.00156 0.00011 0.00141
S35 0.00207 0.00137 -0.00452
S36 -0.00239 0.00267 0.00082
Mn1 -0.00304 0.00020 -0.00557
Mn2 0.00004 -0.00479 0.00477
Mn3 0.00045 0.00056 -0.00101
Mn4 -0.00190 -0.00024 -0.00121
Mn5 -0.00049 -0.00056 -0.00076
Mn6 0.00177 -0.00883 0.00446
Mn7 -0.00282 -0.00010 0.00042
Mn8 -0.00168 -0.00003 0.00324

S24 moved by -0.00460 -0.00297 -0.01396
O1 0.00806 0.00975 -0.01952
O2 -0.00187 -0.00221 0.00261
O3 0.00128 0.00174 -0.00274
O4 0.00188 0.00255 -0.00431
Si1 -0.00152 -0.00020 0.00113
Si2 0.00059 -0.00093 0.00299
Si3 -0.00567 -0.00800 0.00278
Si4 0.00016 0.00163 0.00204
Si5 0.00180 0.00172 -0.00348
Si6 -0.00072 -0.00020 0.00020
Si7 -0.00113 0.00008 0.00491
Si8 0.00894 -0.04050 -0.16910
Si9 -0.00423 0.00001 0.01051
Si10 0.00081 -0.00114 -0.00160
Si11 0.00083 -0.00042 0.00245
Si12 -0.00336 -0.00311 0.00103
S1 0.00366 -0.00057 0.00017
S2 -0.00023 0.00166 -0.00219
S3 -0.00096 -0.00151 0.00257
S4 0.00102 0.00183 0.00011
S5 -0.00018 0.00321 -0.00102
S6 0.00068 -0.00094 -0.00012
S7 -0.00129 0.00009 0.00066
S8 0.00035 0.00083 -0.00104
S9 -0.00230 0.00160 -0.00176
S10 0.00274 -0.00059 -0.00088
S11 0.00159 -0.00170 -0.00317
S12 0.00027 -0.00149 0.00012
S13 -0.00194 0.00027 -0.00044
S14 -0.00069 -0.00017 0.00036
S15 0.00110 -0.00193 -0.00072
S16 0.00261 -0.00065 0.00064
S17 0.00298 -0.00117 -0.00374
S18 -0.00471 0.00264 0.00009
S19 0.00203 -0.00115 0.00072
S20 0.00000 0.00909 -0.00630
S21 -0.04118 -0.01094 -0.01435
S22 -0.00409 0.00077 -0.00237
S23 0.00011 0.01833 -0.00581
S24 0.04105 0.04441 0.21957
S25 -0.00312 -0.00080 -0.00075
S26 -0.00361 0.00142 0.00039
S27 -0.00595 -0.00848 -0.01158
S28 0.00307 -0.00428 -0.00276
S29 -0.00101 -0.00212 0.00105
S30 0.00119 -0.00056 -0.00073
S31 -0.00138 -0.00059 -0.00096
S32 -0.00049 0.00211 0.00108
S33 -0.00052 0.00034 -0.00006
S34 0.00118 -0.00007 0.00043
S35 0.00151 -0.00122 -0.00229
S36 -0.00233 0.00158 -0.00061
Mn1 0.00162 -0.00012 -0.00078
Mn2 0.00266 -0.00203 -0.00053
Mn3 -0.00015 -0.00020 -0.00025
Mn4 -0.00134 0.00087 0.00183
Mn5 -0.00073 0.00012 -0.00039
Mn6 0.00212 -0.00905 0.00553
Mn7 0.00008 0.00030 -0.00024
Mn8 -0.00128 0.00009 0.00059

S25 moved by 0.01500 0.00006 0.00001
O1 0.02746 0.01766 -0.00502
O2 -0.00037 0.00255 0.00145
O3 0.00024 -0.00040 0.00007
O4 0.00159 0.00224 -0.00417
Si1 -0.00077 -0.00052 0.00260
Si2 0.00153 0.00029 0.00127
Si3 -0.00529 -0.00776 0.00480
Si4 0.00014 0.00175 0.00145
Si5 -0.00051 0.00053 -0.00079
Si6 0.00276 -0.01033 -0.00458
Si7 -0.00334 -0.00082 0.00406
Si8 0.12104 -0.01491 0.04800
Si9 -0.00322 0.00046 -0.00187
Si10 0.04943 0.02014 -0.03646
Si11 0.00078 -0.00077 0.00171
Si12 -0.00237 -0.00307 0.00105
S1 0.00353 -0.00056 0.00020
S2 -0.00065 0.00153 -0.00254
S3 -0.00111 -0.00142 0.00274
S4 0.00280 0.00220 0.00004
S5 -0.00001 0.00256 -0.00086
S6 0.00081 -0.00107 0.00038
S7 -0.00151 -0.00001 0.00101
S8 0.00044 0.00085 -0.00062
S9 -0.00233 0.00144 -0.00150
S10 0.00279 -0.00087 -0.00120
S11 0.00174 -0.00182 -0.00264
S12 -0.00051 -0.00176 -0.00002
S13 -0.00389 0.00236 0.00008
S14 -0.00006 0.00057 0.00163
S15 0.00180 -0.00186 -0.00143
S16 0.00306 -0.00077 0.00002
S17 0.00336 -0.00107 -0.00309
S18 -0.00407 0.00224 -0.00025
S19 0.02308 0.01528 0.00046
S20 -0.00022 0.00936 -0.00772
S21 0.00076 0.00046 0.00235
S22 0.00033 0.00128 0.00090
S23 0.00020 0.00130 0.00345
S24 0.00591 -0.00119 0.00301
S25 -0.25393 -0.01501 0.00496
S26 -0.00456 0.00521 -0.00358
S27 0.01306 -0.01536 0.00476
S28 0.00318 -0.00307 -0.00133
S29 0.00953 -0.00299 -0.01694
S30 0.00053 0.00008 -0.00012
S31 -0.00121 0.00032 0.00012
S32 -0.00011 0.00181 0.00108
S33 -0.00040 0.00027 0.00033
S34 0.00216 0.00029 -0.00026
S35 0.00254 -0.00035 -0.00334
S36 -0.00245 0.00205 -0.00044
Mn1 0.00596 0.00085 -0.00094
Mn2 0.00711 -0.00187 -0.00033
Mn3 -0.00036 0.00017 -0.00076
Mn4 -0.00225 -0.00007 0.00046
Mn5 -0.00072 -0.00017 -0.00058
Mn6 0.00207 -0.00924 0.00513
Mn7 -0.00121 -0.00222 0.00328
Mn8 -0.00431 0.00321 0.00055

S25 moved by -0.01500 -0.00006 -0.00001
O1 -0.02481 -0.01578 0.00655
O2 -0.00234 -0.00580 0.00265
O3 0.00027 0.00069 -0.00103
O4 0.00229 0.00301 -0.00407
Si1 0.00026 -0.00086 0.00438
Si2 0.00073 -0.00031 0.00114
Si3 0.00350 0.01039 -0.00347
Si4 0.00003 0.00183 0.00148
Si5 0.00425 0.00253 -0.00297
Si6 -0.00624 0.00968 0.00463
Si7 0.00066 0.00094 0.00231
Si8 -0.10932 0.01392 -0.04486
Si9 -0.00096 -0.00088 0.00230
Si10 -0.05229 -0.02171 0.04399
Si11 0.00013 -0.00164 0.00105
Si12 -0.00402 -0.00349 0.00066
S1 0.00379 -0.00050 0.00031
S2 -0.00051 0.00253 -0.00358
S3 -0.00162 -0.00112 0.00320
S4 -0.00344 0.00017 -0.00009
S5 -0.00046 0.00152 -0.00057
S6 0.00123 -0.00088 0.00050
S7 -0.00119 0.00004 0.00093
S8 0.00034 0.00067 -0.00061
S9 -0.00224 0.00149 -0.00136
S10 0.00165 -0.00292 -0.00206
S11 0.00165 -0.00203 -0.00264
S12 -0.00011 -0.00120 0.00001
S13 0.00218 -0.00129 -0.00075
S14 -0.00116 -0.00096 -0.00066
S15 0.00130 -0.00212 -0.00095
S16 0.00163 0.00015 -0.00019
S17 0.00227 -0.00081 -0.00127
S18 -0.00554 0.00278 -0.00050
S19 -0.01762 -0.01715 -0.00003
S20 0.00039 0.00903 -0.00266
S21 -0.00053 -0.00123 -0.00284
S22 -0.00264 0.00077 0.00072
S23 0.00024 0.00204 0.00186
S24 -0.00568 0.00066 -0.00084
S25 0.24657 0.01774 -0.01388
S26 0.00222 -0.00006 0.00150
S27 -0.02044 0.01624 -0.00570
S28 0.00220 -0.00322 -0.00181
S29 -0.00574 -0.00237 0.01555
S30 0.00182 -0.00085 -0.00119
S31 -0.00058 -0.00009 0.00018
S32 -0.00030 0.00183 0.00131
S33 -0.00031 0.00066 0.00088
S34 0.00056 -0.00024 0.00211
S35 0.00103 0.00052 -0.00348
S36 -0.00228 0.00220 0.00065
Mn1 -0.00728 -0.00085 -0.00551
Mn2 -0.00436 -0.00497 0.00458
Mn3 0.00066 0.00019 -0.00049
Mn4 -0.00100 0.00068 0.00014
Mn5 -0.00050 -0.00027 -0.00057
Mn6 0.00182 -0.00863 0.00485
Mn7 -0.00155 0.00245 -0.00308
Mn8 0.00134 -0.00316 0.00328

S25 moved by 0.00214 0.01485 -0.00004
O1 0.02312 0.00908 -0.00372
O2 -0.00006 0.00031 0.00125
O3 0.00038 0.00003 -0.00021
O4 0.00184 0.00234 -0.00388
Si1 -0.00054 -0.00183 0.00269
Si2 0.00135 0.00003 0.00137
Si3 -0.00326 -0.00552 0.00387
Si4 0.00009 0.00143 0.00165
Si5 0.00176 -0.00059 -0.00175
Si6 -0.00422 -0.00110 -0.00095
Si7 -0.00205 0.00062 0.00261
Si8 -0.00725 0.01805 -0.00463
Si9 -0.00296 -0.00016 -0.00139
Si10 0.03535 0.04255 -0.04490
Si11 0.00012 -0.00088 0.00085
Si12 -0.00301 -0.00309 0.00082
S1 0.00360 -0.00048 0.00024
S2 -0.00094 0.00308 -0.00316
S3 -0.00115 -0.00162 0.00286
S4 0.00125 0.00213 -0.00034
S5 -0.00034 0.00249 -0.00095
S6 0.00080 -0.00102 0.00036
S7 -0.00140 0.00010 0.00084
S8 0.00045 0.00091 -0.00093
S9 -0.00236 0.00153 -0.00147
S10 0.00235 -0.00098 -0.00110
S11 0.00163 -0.00159 -0.00279
S12 -0.00054 -0.00194 0.00010
S13 0.00036 0.00522 0.00016
S14 -0.00031 -0.00020 0.00071
S15 0.00160 -0.00169 -0.00107
S16 0.00227 0.00015 -0.00001
S17 0.00278 -0.00094 -0.00125
S18 -0.00505 0.00369 0.00000
S19 0.01119 0.00042 -0.00007
S20 0.00033 0.00785 -0.00283
S21 0.00002 0.00000 0.00101
S22 0.00005 0.00094 0.00091
S23 0.00044 0.00099 0.00385
S24 0.00475 -0.00283 0.00151
S25 -0.05022 -0.07614 0.05231
S26 0.00241 0.00497 -0.01073
S27 -0.01476 0.00211 -0.00110
S28 0.00307 -0.00332 -0.00144
S29 -0.00251 -0.00588 0.00504
S30 0.00118 -0.00009 -0.00040
S31 -0.00090 0.00014 0.00017
S32 -0.00007 0.00197 0.00092
S33 -0.00027 0.00041 0.00082
S34 0.00146 -0.00014 0.00131
S35 0.00156 0.00065 -0.00327
S36 -0.00226 0.00186 0.00015
Mn1 -0.00071 0.00822 -0.00382
Mn2 0.00321 -0.00513 0.00268
Mn3 0.00027 -0.00041 -0.00012
Mn4 -0.00147 -0.00006 0.00020
Mn5 -0.00046 -0.00055 -0.00051
Mn6 0.00192 -0.00864 0.00525
Mn7 -0.00317 0.00304 0.00067
Mn8 -0.00075 -0.00051 0.00164

S25 moved by -0.00214 -0.01485 0.00004
O1 -0.02105 -0.00752 0.00532
O2 -0.00268 -0.00358 0.00286
O3 0.00013 0.00027 -0.00076
O4 0.00205 0.00291 -0.00436
Si1 0.00003 0.00046 0.00429
Si2 0.00090 -0.00006 0.00105
Si3 0.00148 0.00819 -0.00255
Si4 0.00008 0.00215 0.00128
Si5 0.00202 0.00366 -0.00202
Si6 0.00079 0.00042 0.00104
Si7 -0.00064 -0.00048 0.00377
Si8 0.00893 -0.01827 0.00314
Si9 -0.00120 -0.00026 0.00184
Si10 -0.03761 -0.04232 0.05075
Si11 0.00079 -0.00153 0.00190
Si12 -0.00338 -0.00345 0.00090
S1 0.00372 -0.00059 0.00026
S2 -0.00023 0.00099 -0.00296
S3 -0.00157 -0.00091 0.00309
S4 -0.00189 0.00024 0.00029
S5 -0.00013 0.00158 -0.00048
S6 0.00124 -0.00093 0.00051
S7 -0.00130 -0.00006 0.00111
S8 0.00032 0.00061 -0.00031
S9 -0.00221 0.00140 -0.00140
S10 0.00208 -0.00282 -0.00216
S11 0.00175 -0.00225 -0.00249
S12 -0.00008 -0.00101 -0.00011
S13 -0.00209 -0.00437 -0.00085
S14 -0.00092 -0.00019 0.00026
S15 0.00150 -0.00229 -0.00130
S16 0.00241 -0.00076 -0.00016
S17 0.00285 -0.00095 -0.00310
S18 -0.00457 0.00135 -0.00074
S19 -0.00533 -0.00209 0.00045
S20 -0.00013 0.01053 -0.00756
S21 0.00019 -0.00079 -0.00155
S22 -0.00238 0.00112 0.00072
S23 -0.00001 0.00232 0.00149
S24 -0.00462 0.00229 0.00053
S25 0.05296 0.07665 -0.05439
S26 -0.00484 0.00011 0.00890
S27 0.00707 -0.00077 -0.00001
S28 0.00231 -0.00298 -0.00171
S29 0.00635 0.00053 -0.00666
S30 0.00117 -0.00068 -0.00091
S31 -0.00089 0.00009 0.00012
S32 -0.00035 0.00167 0.00147
S33 -0.00043 0.00052 0.00038
S34 0.00127 0.00019 0.00053
S35 0.00201 -0.00049 -0.00354
S36 -0.00246 0.00239 0.00006
Mn1 -0.00054 -0.00852 -0.00288
Mn2 -0.00057 -0.00174 0.00159
Mn3 0.00003 0.00077 -0.00114
Mn4 -0.00178 0.00067 0.00040
Mn5 -0.00076 0.00011 -0.00063
Mn6 0.00197 -0.00923 0.00474
Mn7 0.00044 -0.00286 -0.00048
Mn8 -0.00221 0.00058 0.00219

S25 moved by 0.00460 0.00297 0.01396
O1 -0.00343 -0.00228 -0.00272
O2 -0.00012 0.00111 0.00112
O3 -0.00039 -0.00078 0.00071
O4 0.00179 0.00252 -0.00368
Si1 0.00018 -0.00097 0.00497
Si2 0.00129 0.00051 0.00038
Si3 -0.00078 0.00209 0.00026
Si4 -0.00015 0.00204 0.00073
Si5 0.00092 0.00038 -0.00020
Si6 -0.00212 -0.00413 -0.00190
Si7 -0.00009 -0.00234 0.00117
Si8 0.08478 -0.00785 0.06442
Si9 -0.00117 -0.00039 -0.00282
Si10 -0.02389 -0.02284 0.06468
Si11 0.00077 -0.00159 0.00051
Si12 -0.00325 -0.00341 0.00031
S1 0.00379 -0.00040 0.00053
S2 -0.00071 0.00205 -0.00356
S3 -0.00141 -0.00128 0.00292
S4 -0.00071 0.00109 -0.00022
S5 -0.00019 0.00209 -0.00068
S6 0.00110 -0.00103 0.00068
S7 -0.00137 -0.00009 0.00130
S8 0.00064 0.00043 -0.00028
S9 -0.00227 0.00129 -0.00113
S10 0.00216 -0.00211 -0.00198
S11 0.00177 -0.00200 -0.00231
S12 -0.00008 -0.00120 0.00011
S13 -0.00058 0.00433 -0.00123
S14 -0.00025 -0.00016 0.00077
S15 0.00153 -0.00203 -0.00172
S16 0.00251 -0.00020 -0.00056
S17 0.00231 -0.00035 -0.00068
S18 -0.00457 0.00282 -0.00078
S19 0.01532 0.00754 -0.00208
S20 -0.00142 0.01112 0.00445
S21 0.00347 0.00211 0.00424
S22 -0.00101 0.00107 0.00226
S23 -0.00059 0.00089 0.00411
S24 0.01172 -0.00362 -0.00076
S25 -0.07237 0.02981 -0.13890
S26 -0.00469 -0.00277 0.00258
S27 -0.00341 0.00009 -0.00525
S28 0.00260 -0.00188 -0.00018
S29 -0.00806 -0.00200 0.00572
S30 0.00104 0.00004 -0.00033
S31 -0.00052 0.00014 0.00056
S32 -0.00012 0.00146 0.00125
S33 -0.00030 0.00035 0.00112
S34 0.00030 0.00020 0.00233
S35 0.00154 0.00058 -0.00396
S36 -0.00250 0.00254 0.00080
Mn1 0.00356 -0.00196 -0.00589
Mn2 0.00129 -0.00248 0.00518
Mn3 -0.00008 0.00060 -0.00061
Mn4 -0.00150 -0.00003 -0.00085
Mn5 -0.00061 -0.00041 -0.00100
Mn6 0.00166 -0.00776 0.00415
Mn7 -0.00164 -0.00002 -0.00233
Mn8 -0.00169 -0.00094 0.00431

S25 moved by -0.00460 -0.00297 -0.01396
O1 0.00512 0.00376 0.00446
O2 -0.00261 -0.00437 0.00298
O3 0.00091 0.00106 -0.00167
O4 0.00209 0.00274 -0.00457
Si1 -0.00069 -0.00040 0.00201
Si2 0.00097 -0.00053 0.00203
Si3 -0.00103 0.00060 0.00104
Si4 0.00032 0.00153 0.00220
Si5 0.00283 0.00269 -0.00355
Si6 -0.00129 0.00346 0.00196
Si7 -0.00262 0.00249 0.00519
Si8 -0.07827 0.00678 -0.06502
Si9 -0.00302 -0.00003 0.00325
Si10 0.02206 0.02214 -0.06008
Si11 0.00014 -0.00082 0.00225
Si12 -0.00314 -0.00314 0.00141
S1 0.00353 -0.00067 -0.00003
S2 -0.00045 0.00201 -0.00257
S3 -0.00132 -0.00126 0.00303
S4 0.00005 0.00127 0.00018
S5 -0.00028 0.00199 -0.00074
S6 0.00094 -0.00092 0.00020
S7 -0.00132 0.00013 0.00064
S8 0.00012 0.00111 -0.00095
S9 -0.00229 0.00164 -0.00174
S10 0.00228 -0.00170 -0.00129
S11 0.00161 -0.00185 -0.00297
S12 -0.00055 -0.00175 -0.00011
S13 -0.00115 -0.00335 0.00058
S14 -0.00096 -0.00022 0.00021
S15 0.00157 -0.00195 -0.00066
S16 0.00217 -0.00041 0.00039
S17 0.00332 -0.00154 -0.00368
S18 -0.00504 0.00219 0.00003
S19 -0.00944 -0.00916 0.00256
S20 0.00164 0.00723 -0.01511
S21 -0.00322 -0.00286 -0.00468
S22 -0.00129 0.00098 -0.00063
S23 0.00102 0.00244 0.00122
S24 -0.01125 0.00307 0.00291
S25 0.07013 -0.02786 0.13691
S26 0.00226 0.00781 -0.00457
S27 -0.00436 0.00119 0.00422
S28 0.00279 -0.00442 -0.00296
S29 0.01171 -0.00330 -0.00736
S30 0.00131 -0.00080 -0.00097
S31 -0.00127 0.00010 -0.00027
S32 -0.00029 0.00218 0.00113
S33 -0.00040 0.00058 0.00008
S34 0.00247 -0.00015 -0.00050
S35 0.00203 -0.00041 -0.00286
S36 -0.00221 0.00170 -0.00059
Mn1 -0.00492 0.00192 -0.00056
Mn2 0.00141 -0.00438 -0.00093
Mn3 0.00039 -0.00025 -0.00066
Mn4 -0.00175 0.00064 0.00145
Mn5 -0.00061 -0.00003 -0.00014
Mn6 0.00223 -0.01012 0.00584
Mn7 -0.00111 0.00021 0.00254
Mn8 -0.00130 0.00102 -0.00048

S26 moved by 0.01500 0.00006 0.00001
O1 0.00148 0.00234 -0.00009
O2 -0.00112 0.00028 0.00194
O3 0.00124 0.00063 -0.00022
O4 0.00152 0.00199 -0.00397
Si1 -0.00162 0.00136 0.00563
Si2 0.00067 -0.00037 0.00135
Si3 -0.00287 0.00094 0.00149
Si4 0.00053 0.00176 0.00106
Si5 0.00029 0.00120 -0.00142
Si6 0.00386 -0.00785 -0.00334
Si7 -0.00214 -0.00023 0.00401
Si8 0.00130 -0.00434 0.00092
Si9 -0.00489 0.00021 -0.00151
Si10 0.04389 -0.04310 0.03437
Si11 0.00063 -0.00040 0.00178
Si12 -0.00255 -0.00292 0.00066
S1 0.00355 -0.00057 0.00030
S2 0.00198 -0.00309 -0.00379
S3 -0.00135 -0.00123 0.00301
S4 0.00068 0.00087 0.00027
S5 -0.00004 0.00201 -0.00085
S6 0.00107 -0.00099 0.00042
S7 -0.00139 0.00011 0.00117
S8 0.00027 0.00084 -0.00044
S9 -0.00217 0.00144 -0.00130
S10 0.00268 -0.00231 -0.00203
S11 0.00155 -0.00166 -0.00267
S12 0.00025 -0.00087 0.00006
S13 -0.00444 0.00066 -0.00274
S14 -0.00047 0.00069 0.00163
S15 0.00151 -0.00199 -0.00130
S16 0.00330 -0.00065 -0.00048
S17 0.00320 -0.00122 -0.00306
S18 -0.00454 0.00176 -0.00006
S19 0.00790 -0.00325 0.01441
S20 0.00029 0.00918 -0.00581
S21 -0.00197 0.00197 -0.00054
S22 0.00291 0.00185 -0.00382
S23 0.00064 0.00077 0.00338
S24 0.00533 0.00246 0.00131
S25 -0.00300 0.00426 -0.00422
S26 -0.10508 0.09794 0.00045
S27 -0.00211 0.00214 -0.00423
S28 0.00303 -0.00326 -0.00159
S29 0.00600 -0.02082 0.00490
S30 0.00065 -0.00022 -0.00049
S31 -0.00116 0.00004 0.00031
S32 -0.00033 0.00159 0.00113
S33 -0.00051 0.00048 0.00024
S34 0.00202 -0.00018 0.00018
S35 0.00376 -0.00195 -0.00372
S36 -0.00271 0.00206 -0.00041
Mn1 0.00011 0.00004 -0.00096
Mn2 0.03748 -0.02585 -0.02785
Mn3 0.00009 0.00038 -0.00071
Mn4 -0.00151 0.00020 0.00112
Mn5 -0.00094 0.00055 -0.00188
Mn6 0.00191 -0.00887 0.00495
Mn7 0.00512 -0.00924 -0.00667
Mn8 -0.00380 0.00241 -0.00024

S26 moved by -0.01500 -0.00006 -0.00001
O1 0.00025 -0.00084 0.00172
O2 -0.00160 -0.00353 0.00216
O3 -0.00072 -0.00034 -0.00075
O4 0.00236 0.00326 -0.00428
Si1 0.00111 -0.00270 0.00138
Si2 0.00157 0.00034 0.00105
Si3 0.00109 0.00174 -0.00018
Si4 -0.00035 0.00182 0.00186
Si5 0.00346 0.00186 -0.00234
Si6 -0.00728 0.00720 0.00337
Si7 -0.00056 0.00037 0.00237
Si8 0.00134 0.00387 -0.00187
Si9 0.00070 -0.00062 0.00193
Si10 -0.04438 0.04394 -0.03058
Si11 0.00028 -0.00201 0.00098
Si12 -0.00384 -0.00362 0.00106
S1 0.00377 -0.00050 0.00021
S2 -0.00313 0.00711 -0.00235
S3 -0.00138 -0.00130 0.00294
S4 -0.00133 0.00149 -0.00031
S5 -0.00042 0.00206 -0.00057
S6 0.00098 -0.00096 0.00046
S7 -0.00130 -0.00008 0.00079
S8 0.00051 0.00068 -0.00079
S9 -0.00239 0.00149 -0.00156
S10 0.00176 -0.00150 -0.00125
S11 0.00183 -0.00219 -0.00260
S12 -0.00087 -0.00209 -0.00007
S13 0.00270 0.00037 0.00211
S14 -0.00076 -0.00109 -0.00065
S15 0.00158 -0.00199 -0.00108
S16 0.00139 0.00003 0.00030
S17 0.00243 -0.00068 -0.00131
S18 -0.00507 0.00326 -0.00069
S19 -0.00199 0.00172 -0.01417
S20 -0.00010 0.00921 -0.00464
S21 0.00219 -0.00271 0.00001
S22 -0.00522 0.00018 0.00549
S23 -0.00022 0.00254 0.00196
S24 -0.00511 -0.00292 0.00072
S25 0.00379 -0.00403 0.00282
S26 0.10086 -0.09268 -0.00030
S27 -0.00559 -0.00082 0.00314
S28 0.00235 -0.00304 -0.00155
S29 -0.00209 0.01558 -0.00650
S30 0.00170 -0.00055 -0.00082
S31 -0.00063 0.00019 -0.00001
S32 -0.00009 0.00206 0.00126
S33 -0.00020 0.00045 0.00096
S34 0.00073 0.00022 0.00166
S35 -0.00017 0.00210 -0.00310
S36 -0.00201 0.00218 0.00059
Mn1 -0.00153 0.00003 -0.00542
Mn2 -0.03355 0.01767 0.03054
Mn3 0.00022 -0.00002 -0.00055
Mn4 -0.00174 0.00042 -0.00051
Mn5 -0.00028 -0.00099 0.00072
Mn6 0.00197 -0.00900 0.00504
Mn7 -0.00787 0.00968 0.00716
Mn8 0.00083 -0.00232 0.00407

S26 moved by 0.00214 0.01485 -0.00004
O1 0.00203 0.00109 0.00049
O2 -0.00066 -0.00153 0.00234
O3 -0.00009 -0.00035 -0.00024
O4 0.00248 0.00352 -0.00461
Si1 0.00104 -0.00347 0.00175
Si2 0.00177 0.00012 0.00137
Si3 -0.00004 -0.00012 0.00085
Si4 -0.00020 0.00146 0.00228
Si5 0.00220 -0.00040 -0.00308
Si6 -0.00634 0.00313 -0.00100
Si7 -0.00124 0.00111 0.00260
Si8 -0.00414 0.00222 -0.00021
Si9 -0.00213 0.00041 -0.00090
Si10 -0.03966 0.09951 -0.06839
Si11 0.00002 -0.00225 0.00069
Si12 -0.00308 -0.00362 0.00238
S1 0.00360 -0.00054 0.00004
S2 -0.00380 0.00797 -0.00230
S3 -0.00123 -0.00152 0.00295
S4 -0.00114 0.00165 -0.00068
S5 -0.00045 0.00235 -0.00084
S6 0.00080 -0.00097 0.00039
S7 -0.00130 0.00014 0.00057
S8 0.00038 0.00101 -0.00111
S9 -0.00246 0.00168 -0.00158
S10 0.00191 -0.00109 -0.00124
S11 0.00172 -0.00190 -0.00283
S12 -0.00134 -0.00117 0.00085
S13 0.00010 0.00089 0.00645
S14 -0.00053 -0.00059 -0.00015
S15 0.00230 -0.00180 -0.00087
S16 0.00180 0.00025 0.00031
S17 0.00271 -0.00124 -0.00163
S18 -0.00496 0.00400 -0.00051
S19 0.00385 -0.00552 -0.00039
S20 0.00014 0.00880 -0.00530
S21 0.00068 0.00197 -0.00108
S22 -0.00016 0.00017 0.00055
S23 -0.00037 0.00076 0.00344
S24 0.00355 0.00017 0.00136
S25 0.00253 0.00278 -0.00820
S26 0.08057 -0.15289 0.05289
S27 -0.00354 -0.00196 0.00036
S28 0.00286 -0.00346 -0.00151
S29 -0.01370 0.02226 -0.00806
S30 0.00138 -0.00019 -0.00049
S31 -0.00109 0.00032 -0.00013
S32 0.00013 0.00411 -0.00053
S33 -0.00019 0.00036 0.00109
S34 0.00118 0.00000 0.00159
S35 -0.00064 0.00311 -0.00323
S36 -0.00223 0.00247 0.00183
Mn1 -0.00073 0.00279 -0.00345
Mn2 -0.01398 0.00330 0.01291
Mn3 0.00021 -0.00039 -0.00028
Mn4 -0.00140 0.00063 -0.00003
Mn5 -0.00016 -0.00133 0.00025
Mn6 0.00202 -0.00920 0.00538
Mn7 -0.01146 0.01517 0.01154
Mn8 0.00047 -0.00419 0.00539

S26 moved by -0.00214 -0.01485 0.00004
O1 -0.00030 0.00039 0.00115
O2 -0.00206 -0.00171 0.00175
O3 0.00062 0.00065 -0.00073
O4 0.00139 0.00171 -0.00362
Si1 -0.00155 0.00210 0.00527
Si2 0.00047 -0.00015 0.00103
Si3 -0.00173 0.00281 0.00045
Si4 0.00038 0.00212 0.00064
Si5 0.00156 0.00346 -0.00066
Si6 0.00295 -0.00382 0.00107
Si7 -0.00146 -0.00097 0.00379
Si8 0.00674 -0.00264 -0.00079
Si9 -0.00206 -0.00083 0.00135
Si10 0.03622 -0.09668 0.06884
Si11 0.00088 -0.00012 0.00206
Si12 -0.00331 -0.00293 -0.00070
S1 0.00373 -0.00052 0.00047
S2 0.00269 -0.00397 -0.00384
S3 -0.00150 -0.00101 0.00300
S4 0.00049 0.00072 0.00063
S5 -0.00002 0.00172 -0.00059
S6 0.00124 -0.00097 0.00049
S7 -0.00140 -0.00010 0.00138
S8 0.00040 0.00051 -0.00012
S9 -0.00210 0.00126 -0.00129
S10 0.00252 -0.00273 -0.00203
S11 0.00166 -0.00195 -0.00244
S12 0.00071 -0.00185 -0.00087
S13 -0.00182 0.00012 -0.00718
S14 -0.00068 0.00020 0.00113
S15 0.00078 -0.00217 -0.00151
S16 0.00289 -0.00087 -0.00049
S17 0.00293 -0.00065 -0.00274
S18 -0.00465 0.00103 -0.00024
S19 0.00215 0.00391 0.00088
S20 0.00005 0.00957 -0.00515
S21 -0.00042 -0.00273 0.00056
S22 -0.00212 0.00190 0.00103
S23 0.00079 0.00256 0.00189
S24 -0.00337 -0.00069 0.00068
S25 -0.00171 -0.00253 0.00667
S26 -0.07998 0.15465 -0.05111
S27 -0.00420 0.00326 -0.00136
S28 0.00252 -0.00283 -0.00163
S29 0.01711 -0.02708 0.00640
S30 0.00097 -0.00059 -0.00082
S31 -0.00070 -0.00009 0.00043
S32 -0.00054 -0.00054 0.00297
S33 -0.00052 0.00057 0.00011
S34 0.00158 0.00004 0.00025
S35 0.00421 -0.00295 -0.00359
S36 -0.00248 0.00175 -0.00165
Mn1 -0.00072 -0.00272 -0.00294
Mn2 0.01689 -0.01001 -0.00875
Mn3 0.00010 0.00075 -0.00098
Mn4 -0.00185 -0.00003 0.00064
Mn5 -0.00106 0.00088 -0.00141
Mn6 0.00186 -0.00867 0.00461
Mn7 0.00828 -0.01481 -0.01085
Mn8 -0.00344 0.00425 -0.00152

S26 moved by 0.00460 0.00297 0.01396
O1 -0.00100 -0.00077 0.00068
O2 0.00066 0.00193 0.00096
O3 -0.00137 -0.00098 -0.00003
O4 0.00212 0.00358 -0.00395
Si1 -0.00008 -0.00071 0.00534
Si2 0.00120 0.00074 -0.00026
Si3 -0.00053 0.00246 -0.00021
Si4 -0.00010 0.00210 0.00049
Si5 0.00093 -0.00037 0.00042
Si6 -0.00383 -0.00649 -0.00449
Si7 -0.00077 -0.00013 0.00078
Si8 0.00641 0.00111 0.00425
Si9 0.00194 -0.00121 0.00204
Si10 0.03655 -0.06122 0.08971
Si11 0.00212 -0.00480 -0.00070
Si12 -0.00363 -0.00363 0.00088
S1 0.00380 -0.00042 0.00043
S2 -0.00032 0.00120 -0.00452
S3 -0.00135 -0.00117 0.00292
S4 -0.00069 0.00087 -0.00015
S5 -0.00027 0.00188 -0.00047
S6 0.00116 -0.00111 0.00079
S7 -0.00136 -0.00013 0.00134
S8 0.00054 0.00048 -0.00009
S9 -0.00222 0.00138 -0.00114
S10 0.00221 -0.00219 -0.00194
S11 0.00184 -0.00217 -0.00196
S12 0.00050 -0.00014 0.00057
S13 -0.00193 0.00450 0.00855
S14 0.00002 0.00043 0.00119
S15 0.00124 -0.00201 -0.00193
S16 0.00244 -0.00011 -0.00073
S17 0.00242 -0.00059 -0.00040
S18 -0.00473 0.00298 -0.00085
S19 0.01276 -0.00599 0.01237
S20 -0.00021 0.00923 -0.00381
S21 -0.00032 0.00049 -0.00129
S22 -0.00706 0.00080 0.00490
S23 -0.00006 0.00147 0.00268
S24 0.00159 0.00061 -0.00003
S25 -0.00243 -0.00703 0.00304
S26 -0.01287 0.04481 -0.14915
S27 -0.00520 0.00078 -0.00094
S28 0.00202 -0.00242 -0.00112
S29 -0.00217 0.00343 -0.00765
S30 0.00079 0.00079 0.00024
S31 -0.00062 0.00013 0.00024
S32 -0.00034 0.00108 0.00095
S33 -0.00055 0.00064 0.00234
S34 0.00032 0.00080 0.00248
S35 0.00170 0.00017 -0.00383
S36 -0.00341 0.00577 0.00500
Mn1 0.00101 0.00013 -0.00600
Mn2 -0.02062 0.00895 0.02500
Mn3 0.00023 0.00045 -0.00105
Mn4 -0.00167 0.00031 -0.00257
Mn5 -0.00070 -0.00023 -0.00047
Mn6 0.00194 -0.00876 0.00435
Mn7 -0.00678 0.00911 0.01348
Mn8 -0.00128 -0.00080 0.00332

S26 moved by -0.00460 -0.00297 -0.01396
O1 0.00274 0.00225 0.00095
O2 -0.00339 -0.00519 0.00315
O3 0.00187 0.00126 -0.00093
O4 0.00177 0.00170 -0.00431
Si1 -0.00043 -0.00067 0.00163
Si2 0.00106 -0.00075 0.00266
Si3 -0.00124 0.00021 0.00150
Si4 0.00027 0.00148 0.00243
Si5 0.00283 0.00343 -0.00418
Si6 0.00039 0.00587 0.00450
Si7 -0.00192 0.00027 0.00559
Si8 -0.00383 -0.00149 -0.00522
Si9 -0.00608 0.00080 -0.00157
Si10 -0.03876 0.06501 -0.08721
Si11 -0.00120 0.00234 0.00347
Si12 -0.00277 -0.00292 0.00087
S1 0.00352 -0.00065 0.00007
S2 -0.00088 0.00292 -0.00162
S3 -0.00138 -0.00136 0.00302
S4 0.00004 0.00150 0.00010
S5 -0.00019 0.00219 -0.00095
S6 0.00089 -0.00083 0.00009
S7 -0.00133 0.00017 0.00061
S8 0.00024 0.00104 -0.00114
S9 -0.00235 0.00155 -0.00173
S10 0.00223 -0.00161 -0.00132
S11 0.00154 -0.00169 -0.00331
S12 -0.00113 -0.00281 -0.00055
S13 0.00026 -0.00360 -0.00937
S14 -0.00123 -0.00083 -0.00021
S15 0.00186 -0.00196 -0.00046
S16 0.00224 -0.00051 0.00056
S17 0.00321 -0.00130 -0.00396
S18 -0.00488 0.00204 0.00010
S19 -0.00705 0.00455 -0.01214
S20 0.00040 0.00915 -0.00664
S21 0.00056 -0.00127 0.00077
S22 0.00468 0.00125 -0.00325
S23 0.00048 0.00186 0.00265
S24 -0.00144 -0.00114 0.00204
S25 0.00329 0.00738 -0.00452
S26 0.01209 -0.04408 0.14875
S27 -0.00253 0.00050 -0.00006
S28 0.00336 -0.00387 -0.00202
S29 0.00604 -0.00889 0.00606
S30 0.00156 -0.00155 -0.00155
S31 -0.00117 0.00010 0.00004
S32 -0.00008 0.00256 0.00141
S33 -0.00016 0.00030 -0.00112
S34 0.00242 -0.00075 -0.00063
S35 0.00187 0.00000 -0.00298
S36 -0.00132 -0.00146 -0.00471
Mn1 -0.00246 -0.00005 -0.00041
Mn2 0.02386 -0.01595 -0.02067
Mn3 0.00008 -0.00009 -0.00022
Mn4 -0.00157 0.00031 0.00315
Mn5 -0.00052 -0.00021 -0.00065
Mn6 0.00195 -0.00912 0.00564
Mn7 0.00339 -0.00828 -0.01270
Mn8 -0.00169 0.00088 0.00050

S27 moved by 0.01500 0.00006 0.00001
O1 -0.00201 0.01540 -0.00277
O2 0.00036 -0.00070 0.00142
O3 0.00007 -0.00037 -0.00003
O4 0.00199 0.00280 -0.00439
Si1 -0.00003 -0.00054 0.00276
Si2 0.00136 0.00033 0.00105
Si3 -0.00338 -0.00202 0.00200
Si4 -0.00008 0.00205 0.00133
Si5 0.00018 0.00097 -0.00139
Si6 -0.00552 0.00135 -0.00056
Si7 -0.00153 -0.00120 0.00251
Si8 0.05472 -0.06881 -0.01877
Si9 -0.00206 0.00118 -0.00148
Si10 -0.00542 -0.00296 0.00635
Si11 0.00079 -0.00124 0.00221
Si12 -0.00316 -0.00338 0.00111
S1 0.00369 -0.00055 0.00026
S2 -0.00081 0.00146 -0.00234
S3 -0.00124 -0.00132 0.00281
S4 0.00048 0.00124 0.00007
S5 -0.00011 0.00231 -0.00091
S6 0.00092 -0.00103 0.00046
S7 -0.00139 -0.00007 0.00102
S8 0.00053 0.00056 -0.00053
S9 -0.00232 0.00140 -0.00139
S10 0.00250 -0.00104 -0.00132
S11 0.00180 -0.00206 -0.00260
S12 -0.00042 -0.00159 0.00002
S13 0.00790 0.00423 0.00185
S14 0.00020 -0.00038 0.00018
S15 0.00171 -0.00189 -0.00137
S16 0.00318 -0.00130 0.00001
S17 0.00254 -0.00073 -0.00239
S18 -0.00422 0.00228 -0.00039
S19 0.00569 0.00015 0.00109
S20 -0.00012 0.00960 -0.00482
S21 -0.00109 0.00010 0.00251
S22 -0.00008 0.00095 0.00119
S23 0.00095 0.00252 0.00594
S24 -0.00010 -0.00060 0.00346
S25 0.01700 -0.01315 -0.00290
S26 0.00056 0.00262 -0.00302
S27 -0.14791 0.04207 0.00754
S28 0.00273 -0.00267 -0.00051
S29 0.00297 -0.00295 -0.00257
S30 0.00204 -0.00042 -0.00166
S31 -0.00089 0.00015 0.00021
S32 -0.00015 0.00182 0.00113
S33 -0.00020 -0.00010 0.00056
S34 0.00136 0.00008 0.00076
S35 0.00186 0.00011 -0.00328
S36 -0.00243 0.00197 -0.00045
Mn1 0.03194 0.00122 0.02400
Mn2 0.03972 0.01946 -0.02112
Mn3 -0.00039 0.00038 -0.00055
Mn4 -0.00162 0.00031 0.00029
Mn5 -0.00060 -0.00028 -0.00062
Mn6 0.00194 -0.00871 0.00473
Mn7 -0.00179 0.00025 0.00151
Mn8 -0.00262 0.00077 0.00181

S27 moved by -0.01500 -0.00006 -0.00001
O1 0.00367 -0.01406 0.00442
O2 -0.00307 -0.00255 0.00267
O3 0.00043 0.00065 -0.00093
O4 0.00190 0.00246 -0.00387
Si1 -0.00043 -0.00081 0.00419
Si2 0.00090 -0.00035 0.00136
Si3 0.00164 0.00474 -0.00072
Si4 0.00025 0.00153 0.00160
Si5 0.00354 0.00208 -0.00238
Si6 0.00207 -0.00197 0.00063
Si7 -0.00117 0.00133 0.00385
Si8 -0.05149 0.06961 0.01814
Si9 -0.00210 -0.00157 0.00192
Si10 0.00451 0.00303 -0.00190
Si11 0.00012 -0.00117 0.00056
Si12 -0.00324 -0.00317 0.00062
S1 0.00363 -0.00052 0.00024
S2 -0.00037 0.00262 -0.00379
S3 -0.00149 -0.00121 0.00314
S4 -0.00114 0.00112 -0.00011
S5 -0.00036 0.00176 -0.00051
S6 0.00113 -0.00091 0.00042
S7 -0.00130 0.00010 0.00092
S8 0.00025 0.00096 -0.00070
S9 -0.00225 0.00153 -0.00148
S10 0.00193 -0.00278 -0.00195
S11 0.00158 -0.00179 -0.00268
S12 -0.00021 -0.00136 -0.00003
S13 -0.00967 -0.00333 -0.00256
S14 -0.00141 -0.00001 0.00078
S15 0.00139 -0.00209 -0.00101
S16 0.00151 0.00063 -0.00017
S17 0.00309 -0.00114 -0.00195
S18 -0.00538 0.00274 -0.00036
S19 0.00036 -0.00170 -0.00067
S20 0.00032 0.00877 -0.00560
S21 0.00137 -0.00087 -0.00297
S22 -0.00222 0.00110 0.00045
S23 -0.00054 0.00081 -0.00058
S24 0.00028 -0.00003 -0.00149
S25 -0.01648 0.01373 0.00140
S26 -0.00293 0.00248 0.00102
S27 0.14159 -0.04059 -0.00849
S28 0.00265 -0.00362 -0.00261
S29 0.00084 -0.00241 0.00096
S30 0.00033 -0.00036 0.00033
S31 -0.00090 0.00008 0.00008
S32 -0.00026 0.00182 0.00126
S33 -0.00051 0.00103 0.00064
S34 0.00138 -0.00003 0.00109
S35 0.00170 0.00006 -0.00352
S36 -0.00229 0.00228 0.00065
Mn1 -0.03424 -0.00129 -0.03188
Mn2 -0.03799 -0.02758 0.02651
Mn3 0.00069 -0.00001 -0.00070
Mn4 -0.00162 0.00031 0.00031
Mn5 -0.00061 -0.00017 -0.00053
Mn6 0.00194 -0.00916 0.00526
Mn7 -0.00097 -0.00005 -0.00131
Mn8 -0.00035 -0.00070 0.00202

S27 moved by 0.00214 0.01485 -0.00004
O1 0.00570 0.04173 -0.00870
O2 0.00119 -0.00069 0.00063
O3 0.00011 -0.00036 -0.00003
O4 0.00175 0.00249 -0.00387
Si1 -0.00111 -0.00415 0.00141
Si2 0.00145 0.00030 0.00141
Si3 -0.00788 -0.00948 0.00597
Si4 0.00017 0.00115 0.00152
Si5 0.00263 -0.00042 -0.00064
Si6 -0.00825 0.00556 0.00184
Si7 -0.00282 0.00182 0.00152
Si8 -0.04749 0.13446 0.02694
Si9 -0.00273 -0.00022 -0.00183
Si10 0.00296 0.00613 -0.00344
Si11 0.00076 -0.00134 0.00071
Si12 -0.00282 -0.00330 0.00101
S1 0.00357 -0.00042 0.00023
S2 -0.00072 0.00666 -0.00496
S3 -0.00095 -0.00178 0.00255
S4 0.00129 0.00229 -0.00016
S5 -0.00011 0.00314 -0.00128
S6 0.00066 -0.00102 0.00034
S7 -0.00138 0.00008 0.00074
S8 0.00034 0.00099 -0.00084
S9 -0.00237 0.00148 -0.00163
S10 0.00307 0.00150 -0.00029
S11 0.00163 -0.00149 -0.00260
S12 -0.00059 -0.00170 0.00022
S13 0.01279 0.00112 0.00209
S14 0.00028 -0.00081 0.00048
S15 0.00164 -0.00183 -0.00142
S16 0.00141 0.00279 0.00009
S17 0.00317 -0.00085 0.00162
S18 -0.00514 0.00350 -0.00032
S19 0.00294 -0.00337 -0.00040
S20 0.00017 0.00833 -0.00521
S21 -0.00379 0.00259 0.00173
S22 -0.00063 0.00116 0.00148
S23 0.00018 0.00025 0.00332
S24 0.00045 0.00661 0.00937
S25 -0.01291 0.00188 0.00277
S26 0.00055 -0.00026 -0.00105
S27 0.02025 -0.21857 -0.02549
S28 0.00343 -0.00304 -0.00061
S29 0.00167 -0.00365 0.00081
S30 0.00034 0.00019 -0.00026
S31 -0.00077 0.00053 0.00019
S32 0.00005 0.00191 0.00084
S33 -0.00015 0.00035 0.00109
S34 0.00140 -0.00023 0.00147
S35 0.00118 0.00155 -0.00324
S36 -0.00247 0.00201 0.00043
Mn1 0.00336 0.00837 0.00009
Mn2 0.02480 0.01730 -0.01262
Mn3 0.00015 -0.00106 -0.00072
Mn4 -0.00098 -0.00021 -0.00049
Mn5 -0.00011 -0.00122 0.00078
Mn6 0.00178 -0.00872 0.00506
Mn7 -0.00174 0.00105 -0.00008
Mn8 -0.00140 -0.00109 0.00146

S27 moved by -0.00214 -0.01485 0.00004
O1 -0.00397 -0.03918 0.01014
O2 -0.00391 -0.00257 0.00347
O3 0.00041 0.00065 -0.00093
O4 0.00213 0.00277 -0.00438
Si1 0.00058 0.00278 0.00558
Si2 0.00081 -0.00032 0.00100
Si3 0.00606 0.01213 -0.00463
Si4 0.00000 0.00243 0.00140
Si5 0.00113 0.00349 -0.00312
Si6 0.00480 -0.00621 -0.00177
Si7 0.00012 -0.00169 0.00483
Si8 0.04566 -0.12636 -0.02533
Si9 -0.00145 -0.00020 0.00225
Si10 -0.00387 -0.00607 0.00792
Si11 0.00015 -0.00107 0.00204
Si12 -0.00357 -0.00325 0.00070
S1 0.00375 -0.00064 0.00028
S2 -0.00045 -0.00263 -0.00113
S3 -0.00177 -0.00076 0.00339
S4 -0.00193 0.00008 0.00011
S5 -0.00035 0.00095 -0.00015
S6 0.00138 -0.00092 0.00054
S7 -0.00132 -0.00004 0.00121
S8 0.00044 0.00053 -0.00040
S9 -0.00220 0.00145 -0.00124
S10 0.00137 -0.00528 -0.00297
S11 0.00175 -0.00236 -0.00267
S12 -0.00004 -0.00125 -0.00022
S13 -0.01458 -0.00009 -0.00278
S14 -0.00150 0.00042 0.00050
S15 0.00146 -0.00214 -0.00096
S16 0.00330 -0.00347 -0.00028
S17 0.00246 -0.00103 -0.00596
S18 -0.00447 0.00152 -0.00043
S19 0.00303 0.00178 0.00081
S20 0.00003 0.01005 -0.00521
S21 0.00403 -0.00332 -0.00218
S22 -0.00168 0.00090 0.00015
S23 0.00022 0.00307 0.00198
S24 -0.00033 -0.00708 -0.00718
S25 0.01364 -0.00169 -0.00421
S26 -0.00291 0.00537 -0.00099
S27 -0.02213 0.21086 0.02078
S28 0.00196 -0.00325 -0.00252
S29 0.00214 -0.00170 -0.00243
S30 0.00201 -0.00095 -0.00104
S31 -0.00102 -0.00029 0.00011
S32 -0.00047 0.00173 0.00155
S33 -0.00056 0.00058 0.00012
S34 0.00134 0.00027 0.00038
S35 0.00239 -0.00139 -0.00357
S36 -0.00225 0.00224 -0.00022
Mn1 -0.00472 -0.00822 -0.00635
Mn2 -0.02339 -0.02480 0.01787
Mn3 0.00015 0.00143 -0.00054
Mn4 -0.00227 0.00082 0.00108
Mn5 -0.00111 0.00078 -0.00194
Mn6 0.00210 -0.00915 0.00492
Mn7 -0.00101 -0.00085 0.00027
Mn8 -0.00158 0.00115 0.00238

S27 moved by 0.00460 0.00297 0.01396
O1 0.00000 0.00246 -0.00516
O2 0.00100 -0.00035 0.00064
O3 -0.00020 -0.00092 0.00092
O4 0.00146 0.00210 -0.00344
Si1 -0.00072 -0.00101 0.00521
Si2 0.00133 0.00054 0.00025
Si3 -0.00215 -0.00045 0.00158
Si4 0.00006 0.00168 0.00065
Si5 0.00136 0.00029 -0.00021
Si6 -0.00615 0.00273 0.00097
Si7 -0.00297 0.00015 -0.00102
Si8 -0.00685 0.03575 0.03020
Si9 -0.00179 0.00109 -0.00481
Si10 -0.00108 -0.00258 0.00679
Si11 0.00097 -0.00129 -0.00026
Si12 -0.00259 -0.00323 0.00032
S1 0.00362 -0.00038 0.00047
S2 -0.00071 0.00102 -0.00320
S3 -0.00140 -0.00154 0.00280
S4 -0.00006 0.00141 -0.00025
S5 -0.00016 0.00239 -0.00091
S6 0.00106 -0.00101 0.00071
S7 -0.00140 0.00002 0.00128
S8 0.00054 0.00064 -0.00037
S9 -0.00224 0.00131 -0.00110
S10 0.00237 -0.00183 -0.00184
S11 0.00166 -0.00169 -0.00235
S12 -0.00033 -0.00143 0.00003
S13 0.00821 0.00267 -0.00040
S14 -0.00026 -0.00051 0.00044
S15 0.00155 -0.00192 -0.00162
S16 0.00241 0.00082 -0.00059
S17 0.00288 0.00081 0.00366
S18 -0.00470 0.00274 -0.00069
S19 0.00380 -0.00131 -0.00046
S20 0.00089 0.00854 -0.00271
S21 -0.00515 0.00172 0.00318
S22 0.00022 0.00107 0.00301
S23 0.00369 0.00122 0.01036
S24 0.00034 0.01388 0.01160
S25 0.00735 -0.00452 -0.00669
S26 -0.00379 0.00333 -0.00117
S27 -0.03122 -0.05367 -0.09028
S28 0.00336 -0.00192 0.00116
S29 0.00263 -0.00242 -0.00249
S30 0.00004 -0.00005 0.00090
S31 -0.00060 0.00035 0.00083
S32 -0.00003 0.00164 0.00121
S33 -0.00054 0.00066 0.00164
S34 0.00109 -0.00004 0.00188
S35 0.00204 0.00044 -0.00394
S36 -0.00253 0.00249 0.00085
Mn1 0.02966 0.00224 0.02937
Mn2 -0.00263 -0.00473 0.01032
Mn3 0.00006 0.00001 -0.00051
Mn4 -0.00051 -0.00054 -0.00114
Mn5 -0.00081 -0.00040 -0.00119
Mn6 0.00149 -0.00770 0.00397
Mn7 -0.00147 -0.00070 -0.00092
Mn8 -0.00212 -0.00007 0.00253

S27 moved by -0.00460 -0.00297 -0.01396
O1 0.00171 -0.00112 0.00683
O2 -0.00373 -0.00291 0.00348
O3 0.00071 0.00120 -0.00189
O4 0.00243 0.00317 -0.00482
Si1 0.00024 -0.00036 0.00176
Si2 0.00092 -0.00055 0.00215
Si3 0.00041 0.00317 -0.00030
Si4 0.00010 0.00191 0.00228
Si5 0.00239 0.00278 -0.00356
Si6 0.00273 -0.00339 -0.00093
Si7 0.00027 -0.00001 0.00740
Si8 0.00920 -0.03609 -0.03178
Si9 -0.00235 -0.00147 0.00526
Si10 0.00013 0.00262 -0.00227
Si11 -0.00007 -0.00113 0.00303
Si12 -0.00380 -0.00333 0.00140
S1 0.00370 -0.00069 0.00004
S2 -0.00045 0.00306 -0.00294
S3 -0.00133 -0.00099 0.00315
S4 -0.00060 0.00095 0.00020
S5 -0.00031 0.00168 -0.00051
S6 0.00098 -0.00093 0.00017
S7 -0.00129 0.00002 0.00067
S8 0.00023 0.00089 -0.00086
S9 -0.00233 0.00162 -0.00177
S10 0.00206 -0.00199 -0.00143
S11 0.00173 -0.00217 -0.00293
S12 -0.00030 -0.00152 -0.00004
S13 -0.00999 -0.00168 -0.00025
S14 -0.00096 0.00012 0.00053
S15 0.00155 -0.00205 -0.00076
S16 0.00227 -0.00146 0.00044
S17 0.00275 -0.00274 -0.00808
S18 -0.00491 0.00228 -0.00006
S19 0.00217 -0.00025 0.00087
S20 -0.00072 0.00984 -0.00776
S21 0.00541 -0.00240 -0.00353
S22 -0.00252 0.00098 -0.00138
S23 -0.00316 0.00212 -0.00482
S24 -0.00020 -0.01421 -0.00939
S25 -0.00644 0.00471 0.00527
S26 0.00142 0.00180 -0.00087
S27 0.02581 0.05485 0.09188
S28 0.00201 -0.00438 -0.00429
S29 0.00118 -0.00293 0.00087
S30 0.00234 -0.00072 -0.00223
S31 -0.00119 -0.00011 -0.00055
S32 -0.00039 0.00200 0.00118
S33 -0.00016 0.00027 -0.00045
S34 0.00165 0.00009 -0.00004
S35 0.00153 -0.00028 -0.00288
S36 -0.00219 0.00176 -0.00065
Mn1 -0.03355 -0.00231 -0.03801
Mn2 0.00549 -0.00201 -0.00639
Mn3 0.00025 0.00036 -0.00075
Mn4 -0.00275 0.00116 0.00174
Mn5 -0.00040 -0.00006 0.00006
Mn6 0.00239 -0.01019 0.00603
Mn7 -0.00129 0.00090 0.00113
Mn8 -0.00086 0.00014 0.00131

S28 moved by 0.01500 0.00006 0.00001
O1 0.00072 0.00045 0.00143
O2 -0.00146 -0.00157 0.00210
O3 -0.00336 0.01273 -0.00150
O4 0.00651 0.00607 -0.00537
Si1 -0.00006 -0.00051 0.00326
Si2 -0.00138 -0.00405 0.00393
Si3 -0.00057 0.00180 0.00066
Si4 -0.00109 0.00221 0.00182
Si5 0.00188 0.00145 -0.00184
Si6 -0.00131 -0.00085 -0.00044
Si7 0.11551 0.03911 0.07631
Si8 0.00075 -0.00110 -0.00208
Si9 0.07306 -0.06770 -0.03180
Si10 -0.00045 -0.00029 0.00300
Si11 -0.00546 0.00133 -0.00173
Si12 -0.00589 -0.00494 0.00212
S1 0.00449 -0.00067 0.00010
S2 -0.00054 0.00197 -0.00290
S3 -0.00046 -0.00117 0.00298
S4 -0.00054 0.00110 -0.00002
S5 -0.00046 0.00221 -0.00092
S6 0.00033 -0.00066 -0.00013
S7 -0.00074 0.00013 0.00073
S8 0.00087 0.00038 -0.00069
S9 -0.00196 0.00243 -0.00159
S10 0.00215 -0.00201 -0.00166
S11 0.00211 -0.00271 -0.00232
S12 -0.00016 -0.00145 0.00007
S13 -0.00098 0.00063 -0.00010
S14 0.00017 -0.00003 0.00100
S15 0.00155 -0.00204 -0.00121
S16 0.00224 -0.00036 0.00002
S17 0.00713 0.00097 0.00832
S18 -0.00481 0.00244 -0.00040
S19 0.00272 -0.00067 0.00022
S20 -0.00396 0.00545 -0.01105
S21 0.00029 0.00062 0.00003
S22 0.00645 -0.00515 -0.00313
S23 -0.00519 0.00237 0.00690
S24 -0.00004 0.00000 0.00060
S25 0.00090 0.00044 -0.00104
S26 -0.00085 0.00268 -0.00186
S27 -0.00382 0.00139 0.00005
S28 -0.20363 0.01530 -0.04981
S29 0.00183 -0.00252 -0.00154
S30 0.00061 -0.00025 -0.00096
S31 0.00069 -0.00042 0.00016
S32 -0.00015 0.00194 0.00108
S33 0.00009 0.00008 0.00137
S34 0.01857 0.00614 0.00631
S35 0.00174 -0.00003 -0.00324
S36 0.00163 0.00156 -0.00007
Mn1 0.00087 -0.00263 -0.00360
Mn2 0.00089 -0.00343 0.00196
Mn3 0.00010 0.00049 -0.00081
Mn4 -0.00428 0.00071 -0.00128
Mn5 -0.00058 -0.00030 -0.00079
Mn6 0.00168 -0.00809 0.00452
Mn7 -0.00315 -0.00101 0.00287
Mn8 -0.00120 0.00002 0.00198

S28 moved by -0.01500 -0.00006 -0.00001
O1 0.00102 0.00105 0.00019
O2 -0.00126 -0.00169 0.00201
O3 0.00397 -0.01231 0.00058
O4 -0.00258 -0.00079 -0.00288
Si1 -0.00045 -0.00085 0.00373
Si2 0.00359 0.00401 -0.00148
Si3 -0.00121 0.00088 0.00064
Si4 0.00126 0.00137 0.00109
Si5 0.00188 0.00161 -0.00192
Si6 -0.00212 0.00021 0.00049
Si7 -0.11455 -0.03617 -0.06539
Si8 0.00184 0.00068 0.00111
Si9 -0.07719 0.06516 0.03110
Si10 -0.00046 0.00034 0.00148
Si11 0.00634 -0.00369 0.00446
Si12 -0.00048 -0.00162 -0.00039
S1 0.00282 -0.00039 0.00040
S2 -0.00062 0.00209 -0.00323
S3 -0.00227 -0.00136 0.00297
S4 -0.00012 0.00127 -0.00003
S5 0.00000 0.00186 -0.00050
S6 0.00172 -0.00128 0.00100
S7 -0.00195 -0.00009 0.00121
S8 -0.00010 0.00114 -0.00053
S9 -0.00260 0.00052 -0.00128
S10 0.00229 -0.00180 -0.00161
S11 0.00127 -0.00114 -0.00295
S12 -0.00046 -0.00151 -0.00007
S13 -0.00074 0.00038 -0.00056
S14 -0.00139 -0.00036 -0.00001
S15 0.00154 -0.00194 -0.00117
S16 0.00244 -0.00026 -0.00019
S17 -0.00147 -0.00286 -0.01253
S18 -0.00480 0.00258 -0.00035
S19 0.00325 -0.00090 0.00020
S20 0.00417 0.01292 0.00060
S21 -0.00008 -0.00138 -0.00051
S22 -0.00857 0.00702 0.00470
S23 0.00561 0.00106 -0.00145
S24 0.00020 -0.00054 0.00144
S25 -0.00007 -0.00019 -0.00039
S26 -0.00153 0.00244 -0.00016
S27 -0.00389 -0.00009 -0.00107
S28 0.20483 -0.02263 0.04294
S29 0.00197 -0.00283 -0.00008
S30 0.00173 -0.00053 -0.00034
S31 -0.00248 0.00067 0.00013
S32 -0.00027 0.00171 0.00130
S33 -0.00080 0.00084 -0.00016
S34 -0.01550 -0.00585 -0.00443
S35 0.00183 0.00019 -0.00358
S36 -0.00646 0.00269 0.00028
Mn1 -0.00231 0.00270 -0.00280
Mn2 0.00179 -0.00342 0.00230
Mn3 0.00020 -0.00013 -0.00045
Mn4 0.00103 -0.00010 0.00186
Mn5 -0.00065 -0.00015 -0.00034
Mn6 0.00220 -0.00979 0.00545
Mn7 0.00040 0.00120 -0.00266
Mn8 -0.00177 0.00005 0.00186

S28 moved by 0.00214 0.01485 -0.00004
O1 0.00090 0.00078 0.00144
O2 -0.00190 -0.00223 0.00297
O3 0.00287 0.03287 0.00329
O4 0.00715 0.00711 -0.00567
Si1 -0.00006 -0.00089 0.00317
Si2 -0.00562 -0.00935 0.01036
Si3 -0.00064 0.00139 0.00072
Si4 -0.00048 0.00095 0.00309
Si5 0.00206 0.00169 -0.00273
Si6 -0.00146 -0.00052 -0.00165
Si7 0.04380 0.03711 0.04058
Si8 0.00028 -0.00085 -0.00266
Si9 -0.04240 0.08195 0.03556
Si10 -0.00027 0.00100 0.00145
Si11 -0.00773 0.00108 -0.00267
Si12 -0.00367 -0.00586 0.00214
S1 0.00381 0.00035 0.00039
S2 -0.00055 0.00224 -0.00280
S3 -0.00011 -0.00161 0.00342
S4 -0.00046 0.00119 0.00004
S5 -0.00048 0.00252 -0.00126
S6 0.00031 0.00012 -0.00135
S7 -0.00033 0.00076 0.00020
S8 0.00005 0.00155 -0.00095
S9 -0.00150 0.00465 -0.00237
S10 0.00212 -0.00185 -0.00159
S11 0.00165 -0.00192 -0.00309
S12 0.00012 -0.00181 -0.00003
S13 -0.00080 0.00033 0.00044
S14 -0.00025 0.00009 0.00099
S15 0.00123 -0.00206 -0.00108
S16 0.00229 -0.00026 0.00009
S17 0.00283 -0.00499 -0.00320
S18 -0.00484 0.00263 -0.00018
S19 0.00283 -0.00058 0.00077
S20 0.00433 0.01841 0.00743
S21 -0.00069 0.00094 -0.00333
S22 -0.00925 0.00008 0.00252
S23 -0.00320 0.00462 0.00976
S24 0.00133 -0.00024 0.00171
S25 0.00055 -0.00001 0.00060
S26 -0.00125 0.00228 -0.00026
S27 -0.00339 0.00079 0.00070
S28 -0.00932 -0.16785 -0.10599
S29 0.00168 -0.00299 -0.00079
S30 0.00111 -0.00036 -0.00058
S31 -0.00157 0.00198 -0.00055
S32 -0.00043 0.00237 0.00085
S33 0.00032 -0.00004 0.00129
S34 0.02092 0.00220 0.00634
S35 0.00176 0.00001 -0.00330
S36 -0.00099 -0.00074 -0.00042
Mn1 -0.00192 0.00198 -0.00625
Mn2 0.00093 -0.00361 0.00133
Mn3 0.00022 0.00002 -0.00090
Mn4 -0.00089 0.00248 0.00244
Mn5 -0.00117 -0.00122 -0.00050
Mn6 0.00243 -0.01262 0.00699
Mn7 -0.00093 0.00396 0.00122
Mn8 -0.00132 -0.00003 0.00189

S28 moved by -0.00214 -0.01485 0.00004
O1 0.00085 0.00072 0.00019
O2 -0.00082 -0.00102 0.00113
O3 -0.00237 -0.03344 -0.00447
O4 -0.00323 -0.00182 -0.00258
Si1 -0.00045 -0.00048 0.00383
Si2 0.00793 0.00934 -0.00804
Si3 -0.00113 0.00129 0.00058
Si4 0.00065 0.00262 -0.00017
Si5 0.00170 0.00138 -0.00102
Si6 -0.00197 -0.00011 0.00173
Si7 -0.04483 -0.03653 -0.03258
Si8 0.00228 0.00043 0.00169
Si9 0.04132 -0.08593 -0.03820
Si10 -0.00063 -0.00094 0.00304
Si11 0.00864 -0.00351 0.00538
Si12 -0.00273 -0.00070 -0.00042
S1 0.00351 -0.00141 0.00011
S2 -0.00062 0.00182 -0.00333
S3 -0.00262 -0.00092 0.00252
S4 -0.00019 0.00118 -0.00008
S5 0.00002 0.00155 -0.00017
S6 0.00174 -0.00208 0.00226
S7 -0.00238 -0.00072 0.00175
S8 0.00073 -0.00003 -0.00028
S9 -0.00307 -0.00174 -0.00049
S10 0.00231 -0.00196 -0.00167
S11 0.00173 -0.00193 -0.00218
S12 -0.00074 -0.00114 0.00002
S13 -0.00092 0.00068 -0.00111
S14 -0.00098 -0.00049 -0.00002
S15 0.00187 -0.00192 -0.00130
S16 0.00239 -0.00036 -0.00027
S17 0.00266 0.00306 -0.00130
S18 -0.00477 0.00239 -0.00057
S19 0.00314 -0.00100 -0.00037
S20 -0.00407 0.00013 -0.01762
S21 0.00093 -0.00177 0.00291
S22 0.00700 0.00199 -0.00089
S23 0.00371 -0.00130 -0.00460
S24 -0.00121 -0.00029 0.00029
S25 0.00027 0.00026 -0.00203
S26 -0.00113 0.00284 -0.00175
S27 -0.00433 0.00050 -0.00173
S28 0.00960 0.16537 0.10452
S29 0.00212 -0.00236 -0.00082
S30 0.00125 -0.00040 -0.00073
S31 -0.00025 -0.00171 0.00084
S32 0.00002 0.00127 0.00154
S33 -0.00103 0.00097 -0.00007
S34 -0.01795 -0.00215 -0.00443
S35 0.00181 0.00015 -0.00352
S36 -0.00370 0.00497 0.00064
Mn1 0.00045 -0.00186 -0.00013
Mn2 0.00176 -0.00324 0.00295
Mn3 0.00008 0.00034 -0.00036
Mn4 -0.00232 -0.00187 -0.00187
Mn5 -0.00005 0.00078 -0.00064
Mn6 0.00147 -0.00526 0.00301
Mn7 -0.00181 -0.00376 -0.00102
Mn8 -0.00165 0.00009 0.00195

S28 moved by 0.00460 0.00297 0.01396
O1 0.00073 0.00002 0.00238
O2 -0.00205 -0.00209 0.00307
O3 -0.00023 0.02032 -0.00427
O4 0.00474 0.00505 -0.00515
Si1 -0.00015 -0.00065 0.00269
Si2 -0.00321 -0.00705 0.00838
Si3 -0.00071 0.00199 -0.00033
Si4 -0.00048 0.00153 0.00347
Si5 0.00194 0.00145 -0.00291
Si6 -0.00067 -0.00123 -0.00228
Si7 0.10128 0.04906 0.08871
Si8 -0.00044 -0.00122 -0.00448
Si9 -0.01054 0.03473 0.03584
Si10 0.00001 0.00039 0.00155
Si11 -0.00429 0.00022 -0.00010
Si12 -0.00342 -0.00493 0.00197
S1 0.00382 -0.00012 0.00014
S2 -0.00049 0.00225 -0.00274
S3 -0.00075 -0.00076 0.00322
S4 -0.00037 0.00102 0.00032
S5 -0.00032 0.00195 -0.00074
S6 0.00076 -0.00093 -0.00077
S7 -0.00054 0.00067 0.00012
S8 0.00004 0.00129 -0.00097
S9 -0.00170 0.00373 -0.00234
S10 0.00221 -0.00188 -0.00143
S11 0.00188 -0.00240 -0.00314
S12 0.00020 -0.00175 0.00006
S13 -0.00096 0.00055 0.00088
S14 0.00032 0.00040 0.00204
S15 0.00118 -0.00209 -0.00104
S16 0.00230 -0.00029 0.00027
S17 0.01787 -0.00189 0.01141
S18 -0.00483 0.00255 -0.00008
S19 0.00252 -0.00018 0.00100
S20 0.00268 0.01911 0.00368
S21 -0.00180 0.00515 0.00506
S22 -0.00427 -0.00001 -0.00279
S23 -0.00563 0.00765 0.02004
S24 0.00125 -0.00010 0.00189
S25 0.00080 0.00028 0.00076
S26 -0.00113 0.00260 -0.00065
S27 -0.00279 0.00164 0.00212
S28 -0.10306 -0.12549 -0.16668
S29 0.00153 -0.00288 -0.00068
S30 0.00011 -0.00111 -0.00092
S31 -0.00117 0.00086 -0.00050
S32 -0.00052 0.00234 0.00080
S33 0.00006 0.00053 0.00018
S34 0.01123 0.00236 0.00157
S35 0.00189 -0.00024 -0.00317
S36 -0.00065 0.00037 -0.00091
Mn1 -0.00016 -0.00104 -0.00821
Mn2 0.00048 -0.00394 0.00098
Mn3 0.00025 0.00024 -0.00127
Mn4 -0.00412 0.00254 0.00404
Mn5 -0.00100 -0.00084 -0.00018
Mn6 0.00237 -0.01185 0.00703
Mn7 -0.00077 0.00181 0.00150
Mn8 -0.00124 0.00032 0.00159

S28 moved by -0.00460 -0.00297 -0.01396
O1 0.00100 0.00148 -0.00076
O2 -0.00068 -0.00117 0.00104
O3 0.00084 -0.02012 0.00343
O4 -0.00087 0.00021 -0.00310
Si1 -0.00035 -0.00071 0.00430
Si2 0.00545 0.00699 -0.00597
Si3 -0.00106 0.00069 0.00165
Si4 0.00065 0.00205 -0.00053
Si5 0.00182 0.00162 -0.00086
Si6 -0.00274 0.00060 0.00233
Si7 -0.09703 -0.04500 -0.07759
Si8 0.00304 0.00078 0.00352
Si9 0.00726 -0.03649 -0.03567
Si10 -0.00092 -0.00034 0.00292
Si11 0.00521 -0.00266 0.00287
Si12 -0.00296 -0.00163 -0.00026
S1 0.00350 -0.00094 0.00036
S2 -0.00068 0.00181 -0.00338
S3 -0.00196 -0.00177 0.00273
S4 -0.00028 0.00135 -0.00037
S5 -0.00015 0.00213 -0.00070
S6 0.00128 -0.00101 0.00164
S7 -0.00215 -0.00063 0.00183
S8 0.00073 0.00024 -0.00027
S9 -0.00286 -0.00080 -0.00053
S10 0.00223 -0.00192 -0.00184
S11 0.00150 -0.00145 -0.00214
S12 -0.00082 -0.00120 -0.00006
S13 -0.00076 0.00046 -0.00154
S14 -0.00153 -0.00079 -0.00105
S15 0.00192 -0.00188 -0.00133
S16 0.00239 -0.00032 -0.00045
S17 -0.01184 -0.00009 -0.01550
S18 -0.00478 0.00247 -0.00067
S19 0.00344 -0.00140 -0.00058
S20 -0.00244 -0.00046 -0.01389
S21 0.00208 -0.00592 -0.00584
S22 0.00188 0.00208 0.00444
S23 0.00615 -0.00443 -0.01509
S24 -0.00110 -0.00043 0.00013
S25 0.00002 -0.00004 -0.00219
S26 -0.00126 0.00252 -0.00135
S27 -0.00494 -0.00035 -0.00315
S28 0.10000 0.11664 0.15909
S29 0.00227 -0.00247 -0.00093
S30 0.00222 0.00033 -0.00039
S31 -0.00062 -0.00063 0.00079
S32 0.00010 0.00130 0.00159
S33 -0.00077 0.00041 0.00101
S34 -0.00851 -0.00231 0.00021
S35 0.00168 0.00041 -0.00364
S36 -0.00405 0.00387 0.00112
Mn1 -0.00128 0.00111 0.00180
Mn2 0.00221 -0.00291 0.00328
Mn3 0.00005 0.00012 0.00001
Mn4 0.00086 -0.00190 -0.00339
Mn5 -0.00022 0.00039 -0.00096
Mn6 0.00152 -0.00605 0.00297
Mn7 -0.00196 -0.00159 -0.00132
Mn8 -0.00173 -0.00026 0.00225

S29 moved by 0.01500 0.00006 0.00001
O1 0.00275 0.00238 0.00060
O2 -0.00154 -0.00117 0.00189
O3 0.00017 0.00014 -0.00066
O4 0.00181 0.00282 -0.00434
Si1 -0.00098 0.00086 0.00255
Si2 0.00094 0.00007 0.00110
Si3 -0.00345 0.00034 0.00108
Si4 0.00021 0.00177 0.00135
Si5 0.00185 0.00216 -0.00150
Si6 0.00087 -0.00254 0.00059
Si7 -0.00199 0.00029 0.00375
Si8 -0.00422 -0.00133 -0.00361
Si9 -0.00171 -0.00022 0.00156
Si10 0.03045 -0.03748 -0.02247
Si11 0.00125 -0.00238 0.00139
Si12 -0.00312 -0.00332 0.00086
S1 0.00364 -0.00054 0.00025
S2 0.00026 0.00011 -0.00290
S3 -0.00132 -0.00104 0.00290
S4 0.00159 0.00011 0.00155
S5 0.00023 0.00200 -0.00038
S6 0.00109 -0.00105 0.00047
S7 -0.00131 -0.00002 0.00102
S8 0.00023 0.00086 -0.00042
S9 -0.00221 0.00142 -0.00151
S10 0.00264 -0.00199 -0.00149
S11 0.00169 -0.00206 -0.00240
S12 0.00009 -0.00067 -0.00007
S13 -0.00186 0.00038 -0.00084
S14 -0.00064 0.00054 0.00156
S15 0.00134 -0.00209 -0.00133
S16 0.00244 -0.00069 -0.00009
S17 0.00298 -0.00103 -0.00252
S18 -0.00484 0.00248 -0.00035
S19 -0.00022 0.00553 0.00350
S20 0.00039 0.00897 -0.00654
S21 0.00039 -0.00110 0.00030
S22 -0.00174 0.00124 0.00046
S23 0.00098 0.00217 0.00185
S24 0.00390 0.00067 0.00263
S25 0.00806 -0.00552 -0.01274
S26 0.00281 -0.01356 -0.00330
S27 -0.00280 0.00026 -0.00001
S28 0.00263 -0.00337 -0.00190
S29 -0.05148 0.07969 0.01086
S30 0.00078 -0.00021 -0.00063
S31 -0.00085 0.00019 0.00002
S32 -0.00032 0.00165 0.00119
S33 -0.00046 0.00043 0.00069
S34 0.00163 0.00013 -0.00087
S35 0.00476 -0.00327 -0.00314
S36 -0.00230 0.00209 0.00161
Mn1 -0.00147 0.00220 -0.00172
Mn2 -0.00097 -0.00205 0.00355
Mn3 0.00066 0.00063 -0.00133
Mn4 -0.00152 0.00066 0.00005
Mn5 -0.00098 0.00030 0.00006
Mn6 0.00200 -0.00936 0.00522
Mn7 -0.00074 -0.00601 0.00457
Mn8 0.00749 -0.02147 0.01803

S29 moved by -0.01500 -0.00006 -0.00001
O1 -0.00101 -0.00088 0.00102
O2 -0.00118 -0.00206 0.00221
O3 0.00034 0.00015 -0.00029
O4 0.00208 0.00244 -0.00391
Si1 0.00048 -0.00223 0.00444
Si2 0.00132 -0.00009 0.00131
Si3 0.00168 0.00233 0.00022
Si4 -0.00004 0.00181 0.00158
Si5 0.00191 0.00089 -0.00226
Si6 -0.00426 0.00184 -0.00053
Si7 -0.00070 -0.00014 0.00262
Si8 0.00682 0.00091 0.00270
Si9 -0.00247 -0.00019 -0.00115
Si10 -0.03186 0.03724 0.02675
Si11 -0.00037 -0.00003 0.00136
Si12 -0.00327 -0.00323 0.00086
S1 0.00368 -0.00053 0.00025
S2 -0.00143 0.00396 -0.00323
S3 -0.00141 -0.00150 0.00304
S4 -0.00226 0.00227 -0.00162
S5 -0.00070 0.00207 -0.00105
S6 0.00095 -0.00090 0.00041
S7 -0.00139 0.00005 0.00093
S8 0.00054 0.00066 -0.00081
S9 -0.00236 0.00152 -0.00136
S10 0.00180 -0.00181 -0.00178
S11 0.00170 -0.00179 -0.00287
S12 -0.00072 -0.00228 0.00006
S13 0.00013 0.00064 0.00018
S14 -0.00058 -0.00092 -0.00057
S15 0.00176 -0.00189 -0.00104
S16 0.00224 0.00008 -0.00009
S17 0.00266 -0.00087 -0.00184
S18 -0.00477 0.00255 -0.00040
S19 0.00616 -0.00704 -0.00304
S20 -0.00020 0.00941 -0.00391
S21 -0.00021 0.00035 -0.00085
S22 -0.00056 0.00082 0.00116
S23 -0.00056 0.00112 0.00350
S24 -0.00387 -0.00121 -0.00060
S25 -0.00725 0.00571 0.01114
S26 -0.00526 0.01854 0.00130
S27 -0.00493 0.00104 -0.00103
S28 0.00276 -0.00293 -0.00124
S29 0.05586 -0.08524 -0.01173
S30 0.00156 -0.00055 -0.00068
S31 -0.00094 0.00004 0.00027
S32 -0.00009 0.00200 0.00121
S33 -0.00025 0.00050 0.00051
S34 0.00110 -0.00010 0.00273
S35 -0.00123 0.00347 -0.00367
S36 -0.00242 0.00215 -0.00140
Mn1 0.00003 -0.00211 -0.00468
Mn2 0.00367 -0.00480 0.00071
Mn3 -0.00036 -0.00027 0.00007
Mn4 -0.00174 -0.00004 0.00055
Mn5 -0.00024 -0.00075 -0.00120
Mn6 0.00189 -0.00852 0.00477
Mn7 -0.00213 0.00646 -0.00463
Mn8 -0.01014 0.02188 -0.01436

S29 moved by 0.00214 0.01485 -0.00004
O1 -0.00077 -0.00125 0.00154
O2 0.00063 0.00421 0.00028
O3 0.00113 0.00125 -0.00100
O4 0.00153 0.00138 -0.00287
Si1 0.00141 -0.00395 0.00478
Si2 0.00107 -0.00101 0.00186
Si3 0.00245 0.00260 0.00067
Si4 -0.00018 0.00123 0.00175
Si5 0.00284 -0.00440 -0.00276
Si6 -0.00042 -0.00819 0.00030
Si7 -0.00052 0.00112 0.00332
Si8 0.00207 0.00178 -0.00098
Si9 -0.00401 -0.00063 0.00061
Si10 -0.03244 0.10801 0.06352
Si11 -0.00057 0.00103 0.00015
Si12 -0.00302 -0.00280 -0.00074
S1 0.00373 -0.00020 0.00065
S2 -0.00230 0.00607 -0.00319
S3 -0.00132 -0.00173 0.00312
S4 -0.00299 0.00182 -0.00166
S5 -0.00088 0.00223 -0.00137
S6 0.00083 -0.00089 0.00026
S7 -0.00130 0.00028 0.00081
S8 0.00056 0.00080 -0.00118
S9 -0.00235 0.00188 -0.00128
S10 0.00145 -0.00172 -0.00199
S11 0.00152 -0.00108 -0.00333
S12 0.00025 -0.00207 0.00108
S13 -0.00120 0.00102 0.00066
S14 -0.00011 0.00136 0.00237
S15 0.00145 -0.00146 -0.00105
S16 0.00155 0.00071 -0.00022
S17 0.00295 -0.00136 -0.00198
S18 -0.00589 0.00818 -0.00238
S19 0.00152 0.00990 0.00906
S20 -0.00003 0.00882 -0.00483
S21 0.00077 0.00111 -0.00045
S22 -0.00022 0.00166 -0.00050
S23 0.00133 0.00141 0.00264
S24 -0.00041 -0.00029 0.00105
S25 0.00118 -0.00382 -0.00091
S26 -0.01856 0.02732 0.00537
S27 -0.00397 -0.00034 0.00012
S28 0.00284 -0.00352 -0.00182
S29 0.07578 -0.21389 -0.01562
S30 0.00019 -0.00013 -0.00069
S31 -0.00079 -0.00004 0.00067
S32 0.00017 0.00412 0.00101
S33 -0.00002 0.00018 0.00080
S34 0.00112 -0.00167 0.00168
S35 -0.00309 0.00524 -0.00391
S36 -0.00203 0.00113 -0.00077
Mn1 -0.00060 0.00076 -0.00369
Mn2 0.00582 -0.00608 -0.00133
Mn3 0.00053 -0.00026 0.00199
Mn4 -0.00158 -0.00035 0.00141
Mn5 0.00000 -0.00154 -0.00183
Mn6 0.00169 -0.00848 0.00472
Mn7 -0.00776 0.02948 -0.02754
Mn8 -0.02105 0.03506 -0.02637

S29 moved by -0.00214 -0.01485 0.00004
O1 0.00248 0.00271 0.00010
O2 -0.00335 -0.00742 0.00381
O3 -0.00061 -0.00094 0.00002
O4 0.00235 0.00385 -0.00536
Si1 -0.00191 0.00257 0.00224
Si2 0.00118 0.00097 0.00055
Si3 -0.00420 0.00011 0.00063
Si4 0.00035 0.00234 0.00117
Si5 0.00094 0.00742 -0.00101
Si6 -0.00300 0.00753 -0.00023
Si7 -0.00217 -0.00099 0.00308
Si8 0.00058 -0.00221 0.00001
Si9 -0.00017 0.00020 -0.00016
Si10 0.03406 -0.11223 -0.06359
Si11 0.00148 -0.00340 0.00261
Si12 -0.00337 -0.00375 0.00244
S1 0.00359 -0.00086 -0.00015
S2 0.00113 -0.00199 -0.00294
S3 -0.00141 -0.00080 0.00282
S4 0.00232 0.00055 0.00162
S5 0.00041 0.00184 -0.00006
S6 0.00121 -0.00105 0.00061
S7 -0.00140 -0.00024 0.00114
S8 0.00021 0.00072 -0.00006
S9 -0.00222 0.00106 -0.00158
S10 0.00298 -0.00209 -0.00129
S11 0.00186 -0.00276 -0.00195
S12 -0.00085 -0.00085 -0.00108
S13 -0.00053 -0.00001 -0.00133
S14 -0.00112 -0.00175 -0.00141
S15 0.00164 -0.00251 -0.00133
S16 0.00312 -0.00132 0.00004
S17 0.00268 -0.00054 -0.00238
S18 -0.00373 -0.00309 0.00159
S19 0.00443 -0.01153 -0.00880
S20 0.00023 0.00957 -0.00561
S21 -0.00055 -0.00189 -0.00006
S22 -0.00209 0.00040 0.00212
S23 -0.00091 0.00190 0.00269
S24 0.00057 -0.00023 0.00098
S25 -0.00048 0.00413 -0.00038
S26 0.01656 -0.02271 -0.00743
S27 -0.00376 0.00165 -0.00115
S28 0.00254 -0.00278 -0.00132
S29 -0.07394 0.21261 0.01880
S30 0.00216 -0.00065 -0.00062
S31 -0.00100 0.00027 -0.00037
S32 -0.00057 -0.00044 0.00139
S33 -0.00068 0.00075 0.00040
S34 0.00163 0.00168 0.00009
S35 0.00661 -0.00503 -0.00292
S36 -0.00270 0.00311 0.00094
Mn1 -0.00084 -0.00071 -0.00271
Mn2 -0.00314 -0.00079 0.00563
Mn3 -0.00021 0.00062 -0.00322
Mn4 -0.00167 0.00095 -0.00080
Mn5 -0.00122 0.00109 0.00066
Mn6 0.00219 -0.00938 0.00526
Mn7 0.00537 -0.02999 0.02912
Mn8 0.01691 -0.03365 0.02877

S29 moved by 0.00460 0.00297 0.01396
O1 -0.00027 -0.00029 0.00059
O2 -0.00031 0.00181 0.00093
O3 -0.00067 -0.00054 -0.00017
O4 0.00279 0.00410 -0.00378
Si1 -0.00043 -0.00075 0.00556
Si2 0.00133 0.00022 0.00008
Si3 -0.00344 0.00239 0.00048
Si4 -0.00034 0.00197 0.00056
Si5 0.00030 0.00122 0.00109
Si6 0.00382 -0.00842 -0.00192
Si7 0.00166 0.00187 0.00035
Si8 0.00668 0.00013 0.00493
Si9 0.00040 0.00013 0.00107
Si10 -0.01955 0.07431 0.08608
Si11 -0.00076 -0.00382 -0.00197
Si12 -0.00413 -0.00469 0.00075
S1 0.00387 -0.00021 0.00057
S2 -0.00048 0.00213 -0.00368
S3 -0.00149 -0.00075 0.00287
S4 0.00264 -0.00100 0.00185
S5 0.00053 0.00170 0.00002
S6 0.00127 -0.00109 0.00081
S7 -0.00135 -0.00006 0.00133
S8 0.00035 0.00070 0.00011
S9 -0.00225 0.00156 -0.00118
S10 0.00245 -0.00235 -0.00226
S11 0.00187 -0.00236 -0.00177
S12 0.00081 -0.00133 0.00025
S13 -0.00214 0.00123 -0.00058
S14 -0.00006 0.00138 0.00335
S15 0.00106 -0.00220 -0.00203
S16 0.00272 -0.00034 -0.00078
S17 0.00255 -0.00112 -0.00071
S18 -0.00402 0.00121 -0.00068
S19 -0.00151 0.01641 0.00954
S20 -0.00101 0.00952 -0.00277
S21 0.00155 -0.00001 0.00007
S22 -0.00234 0.00015 0.00152
S23 -0.00028 0.00145 0.00226
S24 -0.00054 -0.00038 0.00023
S25 -0.01237 0.00545 0.00578
S26 0.00174 -0.00445 -0.00737
S27 -0.00523 0.00210 -0.00175
S28 0.00202 -0.00317 -0.00139
S29 0.01148 -0.03792 -0.16371
S30 -0.00013 0.00074 -0.00033
S31 -0.00045 0.00027 0.00025
S32 -0.00020 0.00298 0.00102
S33 -0.00002 0.00013 0.00220
S34 -0.00193 0.00078 0.00865
S35 0.00091 0.00087 -0.00471
S36 -0.00160 0.00152 0.00462
Mn1 0.00012 -0.00205 -0.00585
Mn2 -0.00004 -0.00355 0.00395
Mn3 0.00065 0.00102 -0.00194
Mn4 -0.00136 0.00117 -0.00197
Mn5 -0.00076 -0.00042 -0.00036
Mn6 0.00215 -0.00933 0.00437
Mn7 0.00165 -0.02208 0.02692
Mn8 0.01207 -0.02796 0.02869

S29 moved by -0.00460 -0.00297 -0.01396
O1 0.00203 0.00180 0.00104
O2 -0.00244 -0.00514 0.00320
O3 0.00117 0.00083 -0.00079
O4 0.00111 0.00118 -0.00447
Si1 -0.00009 -0.00061 0.00140
Si2 0.00093 -0.00024 0.00233
Si3 0.00165 0.00028 0.00082
Si4 0.00051 0.00161 0.00237
Si5 0.00346 0.00190 -0.00484
Si6 -0.00731 0.00782 0.00197
Si7 -0.00433 -0.00172 0.00602
Si8 -0.00411 -0.00057 -0.00594
Si9 -0.00455 -0.00054 -0.00061
Si10 0.02083 -0.07824 -0.08382
Si11 0.00167 0.00138 0.00472
Si12 -0.00227 -0.00188 0.00097
S1 0.00345 -0.00085 -0.00007
S2 -0.00068 0.00192 -0.00244
S3 -0.00124 -0.00178 0.00307
S4 -0.00331 0.00338 -0.00191
S5 -0.00100 0.00237 -0.00144
S6 0.00077 -0.00086 0.00007
S7 -0.00134 0.00010 0.00062
S8 0.00043 0.00082 -0.00133
S9 -0.00232 0.00137 -0.00170
S10 0.00199 -0.00145 -0.00101
S11 0.00152 -0.00150 -0.00350
S12 -0.00142 -0.00163 -0.00025
S13 0.00043 -0.00023 -0.00008
S14 -0.00117 -0.00178 -0.00240
S15 0.00204 -0.00178 -0.00035
S16 0.00196 -0.00028 0.00061
S17 0.00308 -0.00078 -0.00365
S18 -0.00559 0.00376 -0.00005
S19 0.00750 -0.01831 -0.00934
S20 0.00119 0.00887 -0.00767
S21 -0.00132 -0.00077 -0.00058
S22 0.00002 0.00190 0.00011
S23 0.00071 0.00188 0.00306
S24 0.00069 -0.00015 0.00180
S25 0.01337 -0.00526 -0.00727
S26 -0.00421 0.00970 0.00537
S27 -0.00248 -0.00081 0.00074
S28 0.00336 -0.00313 -0.00175
S29 -0.00980 0.03724 0.16367
S30 0.00249 -0.00151 -0.00097
S31 -0.00133 -0.00003 0.00004
S32 -0.00021 0.00068 0.00137
S33 -0.00069 0.00080 -0.00099
S34 0.00463 -0.00072 -0.00671
S35 0.00272 -0.00075 -0.00212
S36 -0.00311 0.00272 -0.00435
Mn1 -0.00156 0.00213 -0.00054
Mn2 0.00274 -0.00330 0.00028
Mn3 -0.00035 -0.00065 0.00066
Mn4 -0.00189 -0.00054 0.00256
Mn5 -0.00046 -0.00002 -0.00076
Mn6 0.00174 -0.00855 0.00562
Mn7 -0.00434 0.02098 -0.02576
Mn8 -0.01526 0.02895 -0.02497

S30 moved by 0.01500 0.00006 0.00001
O1 0.00055 0.00086 0.00106
O2 0.00209 0.00378 -0.00691
O3 0.00022 0.00001 -0.00043
O4 0.00303 0.00436 -0.01008
Si1 0.00002 -0.00070 0.00358
Si2 0.00108 -0.00026 0.00070
Si3 -0.00081 0.00099 0.00046
Si4 0.00005 0.00069 0.00106
Si5 -0.00127 -0.00220 0.00037
Si6 0.01572 0.00306 0.02852
Si7 0.00219 -0.00220 0.00400
Si8 0.00241 -0.00045 -0.00091
Si9 -0.00211 0.00033 0.00101
Si10 0.00349 0.00036 0.00323
Si11 0.00176 0.00217 0.01484
Si12 -0.00509 -0.00567 0.00284
S1 0.00395 0.00012 0.00035
S2 -0.00057 0.00203 -0.00294
S3 -0.00111 -0.00127 0.00329
S4 0.00000 0.00137 0.00022
S5 -0.00031 0.00220 -0.00073
S6 0.00076 -0.00144 0.00020
S7 -0.00120 0.00022 0.00106
S8 0.00057 0.00114 -0.00049
S9 -0.00226 0.00177 -0.00129
S10 0.00226 -0.00182 -0.00161
S11 0.00227 -0.00069 -0.00251
S12 0.00015 -0.00170 -0.00001
S13 -0.00224 -0.00099 0.00086
S14 0.17802 -0.02656 -0.02424
S15 0.00158 -0.00168 -0.00212
S16 0.00275 -0.00007 -0.00016
S17 0.01386 0.00017 -0.00252
S18 -0.00437 0.00321 -0.00051
S19 -0.00103 -0.00287 -0.00442
S20 -0.00173 0.00988 -0.00473
S21 -0.00003 -0.00037 -0.00026
S22 -0.00082 0.00084 0.00039
S23 0.00025 0.00166 0.00253
S24 0.00008 -0.00032 0.00101
S25 -0.00023 0.00023 -0.00067
S26 -0.00172 0.00285 -0.00130
S27 -0.00303 -0.00030 -0.00180
S28 0.00215 -0.00314 -0.00249
S29 0.00151 -0.00362 -0.00189
S30 -0.22830 0.01699 0.00207
S31 -0.00047 0.00034 -0.00007
S32 -0.00022 0.00223 0.00083
S33 0.01686 0.00347 -0.00443
S34 0.00046 0.00072 -0.00034
S35 0.00187 -0.00001 -0.00338
S36 -0.00175 -0.00023 -0.00072
Mn1 0.00279 -0.00041 -0.00485
Mn2 0.00179 -0.00384 0.00212
Mn3 -0.00027 -0.00050 -0.00071
Mn4 -0.00289 0.00430 0.00607
Mn5 -0.00070 -0.00044 -0.00044
Mn6 0.00170 -0.00891 0.00487
Mn7 -0.00165 0.00011 0.00067
Mn8 -0.00207 0.00023 0.00179

S30 moved by -0.01500 -0.00006 -0.00001
O1 0.00119 0.00063 0.00058
O2 -0.00479 -0.00697 0.01084
O3 0.00030 0.00030 -0.00054
O4 0.00092 0.00095 0.00166
Si1 -0.00055 -0.00066 0.00342
Si2 0.00117 0.00023 0.00171
Si3 -0.00097 0.00168 0.00083
Si4 0.00011 0.00286 0.00183
Si5 0.00500 0.00522 -0.00411
Si6 -0.01854 -0.00364 -0.02825
Si7 -0.00494 0.00251 0.00219
Si8 0.00019 0.00001 -0.00006
Si9 -0.00204 -0.00079 -0.00062
Si10 -0.00436 -0.00033 0.00125
Si11 -0.00074 -0.00441 -0.01150
Si12 -0.00137 -0.00095 -0.00108
S1 0.00338 -0.00117 0.00016
S2 -0.00059 0.00202 -0.00317
S3 -0.00162 -0.00130 0.00267
S4 -0.00064 0.00101 -0.00026
S5 -0.00014 0.00190 -0.00070
S6 0.00128 -0.00048 0.00068
S7 -0.00149 -0.00019 0.00089
S8 0.00021 0.00039 -0.00073
S9 -0.00231 0.00117 -0.00158
S10 0.00219 -0.00198 -0.00165
S11 0.00113 -0.00308 -0.00274
S12 -0.00076 -0.00125 0.00000
S13 0.00076 0.00194 -0.00134
S14 -0.16528 0.02296 0.02496
S15 0.00152 -0.00229 -0.00027
S16 0.00194 -0.00054 -0.00002
S17 -0.00846 -0.00220 -0.00174
S18 -0.00524 0.00182 -0.00024
S19 0.00691 0.00129 0.00477
S20 0.00192 0.00844 -0.00568
S21 0.00026 -0.00039 -0.00026
S22 -0.00151 0.00122 0.00126
S23 0.00018 0.00166 0.00282
S24 0.00007 -0.00020 0.00102
S25 0.00105 0.00002 -0.00077
S26 -0.00067 0.00228 -0.00071
S27 -0.00474 0.00164 0.00083
S28 0.00326 -0.00316 -0.00058
S29 0.00228 -0.00174 0.00027
S30 0.21618 -0.01472 -0.00349
S31 -0.00130 -0.00010 0.00036
S32 -0.00019 0.00142 0.00156
S33 -0.01770 -0.00246 0.00533
S34 0.00222 -0.00072 0.00223
S35 0.00171 0.00017 -0.00344
S36 -0.00298 0.00440 0.00092
Mn1 -0.00431 0.00050 -0.00142
Mn2 0.00088 -0.00303 0.00211
Mn3 0.00057 0.00085 -0.00054
Mn4 -0.00023 -0.00371 -0.00561
Mn5 -0.00052 -0.00001 -0.00071
Mn6 0.00219 -0.00894 0.00510
Mn7 -0.00106 0.00008 -0.00047
Mn8 -0.00091 -0.00017 0.00204

S30 moved by 0.00214 0.01485 -0.00004
O1 0.00112 0.00043 0.00048
O2 -0.00294 -0.00333 0.00495
O3 0.00064 0.00030 -0.00065
O4 0.00198 0.00144 -0.00389
Si1 0.00007 -0.00012 0.00299
Si2 0.00102 0.00014 0.00159
Si3 -0.00096 0.00224 0.00086
Si4 -0.00040 0.00298 0.00156
Si5 0.00240 0.00307 -0.00320
Si6 -0.00252 0.00136 -0.01028
Si7 -0.00319 -0.00257 0.00586
Si8 0.00065 -0.00052 -0.00054
Si9 -0.00335 0.00031 0.00036
Si10 -0.00132 -0.00075 0.00095
Si11 -0.00173 0.00198 -0.02331
Si12 -0.00290 -0.00198 -0.00030
S1 0.00370 -0.00100 0.00008
S2 -0.00053 0.00182 -0.00262
S3 -0.00155 -0.00120 0.00279
S4 -0.00039 0.00100 0.00002
S5 -0.00056 0.00257 -0.00034
S6 0.00086 -0.00090 0.00042
S7 -0.00121 -0.00010 0.00079
S8 0.00024 0.00072 -0.00066
S9 -0.00228 0.00135 -0.00148
S10 0.00219 -0.00222 -0.00177
S11 0.00186 0.00289 -0.00249
S12 -0.00041 -0.00133 -0.00005
S13 0.00125 -0.00089 0.00174
S14 0.01735 0.01703 -0.00024
S15 0.00159 -0.00215 -0.00071
S16 0.00222 -0.00054 0.00007
S17 0.00652 0.00002 -0.00466
S18 -0.00484 0.00204 -0.00025
S19 0.00372 0.00094 0.00244
S20 0.00191 0.01071 -0.00645
S21 0.00020 -0.00036 -0.00018
S22 0.00015 0.00129 0.00107
S23 0.00033 0.00152 0.00265
S24 0.00021 -0.00021 0.00114
S25 0.00078 0.00037 -0.00047
S26 -0.00110 0.00278 0.00011
S27 -0.00376 0.00108 -0.00047
S28 0.00275 -0.00316 -0.00250
S29 0.00201 -0.00257 0.00013
S30 -0.01283 -0.18281 0.05388
S31 -0.00114 -0.00018 0.00034
S32 -0.00016 0.00173 0.00137
S33 -0.00345 0.15091 -0.04115
S34 0.00254 0.00133 0.00231
S35 0.00178 -0.00012 -0.00317
S36 -0.00268 0.00274 0.00934
Mn1 -0.00278 -0.00155 -0.00287
Mn2 0.00081 -0.00418 0.00138
Mn3 0.00018 0.00093 -0.00032
Mn4 -0.00161 0.00380 0.00923
Mn5 -0.00056 0.00002 -0.00096
Mn6 0.00207 -0.00901 0.00524
Mn7 -0.00259 -0.00043 -0.00195
Mn8 -0.00140 0.00032 0.00181

S30 moved by -0.00214 -0.01485 0.00004
O1 0.00062 0.00107 0.00113
O2 0.00023 0.00000 -0.00076
O3 -0.00013 -0.00002 -0.00031
O4 0.00202 0.00390 -0.00448
Si1 -0.00057 -0.00124 0.00400
Si2 0.00124 -0.00017 0.00081
Si3 -0.00082 0.00044 0.00045
Si4 0.00058 0.00055 0.00134
Si5 0.00138 0.00004 -0.00058
Si6 -0.00099 -0.00202 0.01014
Si7 0.00051 0.00277 0.00043
Si8 0.00193 0.00008 -0.00042
Si9 -0.00082 -0.00072 0.00008
Si10 0.00039 0.00079 0.00354
Si11 0.00240 -0.00414 0.02572
Si12 -0.00352 -0.00461 0.00202
S1 0.00362 -0.00006 0.00043
S2 -0.00063 0.00224 -0.00350
S3 -0.00118 -0.00134 0.00316
S4 -0.00027 0.00136 -0.00007
S5 0.00010 0.00150 -0.00109
S6 0.00118 -0.00104 0.00046
S7 -0.00149 0.00014 0.00116
S8 0.00054 0.00080 -0.00057
S9 -0.00229 0.00158 -0.00138
S10 0.00225 -0.00159 -0.00150
S11 0.00149 -0.00693 -0.00279
S12 -0.00022 -0.00162 0.00004
S13 -0.00290 0.00190 -0.00233
S14 -0.01913 -0.01744 0.00122
S15 0.00150 -0.00183 -0.00166
S16 0.00245 -0.00008 -0.00024
S17 -0.00075 -0.00195 0.00033
S18 -0.00478 0.00297 -0.00051
S19 0.00231 -0.00248 -0.00200
S20 -0.00172 0.00768 -0.00399
S21 0.00004 -0.00041 -0.00033
S22 -0.00245 0.00076 0.00058
S23 0.00009 0.00180 0.00268
S24 -0.00007 -0.00032 0.00088
S25 0.00005 -0.00012 -0.00097
S26 -0.00128 0.00234 -0.00210
S27 -0.00394 0.00021 -0.00058
S28 0.00263 -0.00315 -0.00062
S29 0.00179 -0.00278 -0.00173
S30 0.01774 0.17252 -0.05030
S31 -0.00064 0.00041 -0.00005
S32 -0.00026 0.00192 0.00102
S33 0.00093 -0.14018 0.03823
S34 0.00011 -0.00133 -0.00053
S35 0.00179 0.00028 -0.00364
S36 -0.00203 0.00151 -0.00896
Mn1 0.00131 0.00161 -0.00349
Mn2 0.00187 -0.00268 0.00287
Mn3 0.00012 -0.00058 -0.00092
Mn4 -0.00180 -0.00342 -0.00902
Mn5 -0.00066 -0.00046 -0.00019
Mn6 0.00182 -0.00886 0.00473
Mn7 -0.00017 0.00064 0.00213
Mn8 -0.00157 -0.00026 0.00204

S30 moved by 0.00460 0.00297 0.01396
O1 0.00072 0.00047 0.00131
O2 -0.00080 -0.00031 -0.00086
O3 0.00057 0.00043 -0.00071
O4 0.00030 -0.00043 -0.00065
Si1 -0.00118 -0.00082 0.00378
Si2 0.00105 -0.00019 0.00158
Si3 -0.00066 0.00099 0.00011
Si4 0.00010 0.00143 0.00198
Si5 0.00116 -0.00046 -0.00075
Si6 0.01662 0.00236 0.00195
Si7 0.00060 -0.00100 0.00511
Si8 0.00109 0.00036 -0.00130
Si9 -0.00281 -0.00024 0.00051
Si10 0.00065 -0.00104 0.00132
Si11 -0.00251 -0.01254 0.01260
Si12 -0.00178 -0.00126 0.00121
S1 0.00364 -0.00082 -0.00009
S2 -0.00028 0.00177 -0.00272
S3 -0.00121 -0.00150 0.00332
S4 -0.00001 0.00145 0.00029
S5 -0.00011 0.00261 -0.00098
S6 0.00046 -0.00090 0.00023
S7 -0.00135 0.00012 0.00083
S8 0.00046 0.00097 -0.00075
S9 -0.00233 0.00152 -0.00151
S10 0.00242 -0.00170 -0.00149
S11 0.00215 0.00022 -0.00349
S12 -0.00025 -0.00155 0.00010
S13 0.00324 -0.00085 0.00461
S14 0.02975 -0.00516 0.01631
S15 0.00159 -0.00182 -0.00152
S16 0.00288 0.00003 -0.00032
S17 0.00804 -0.00078 -0.00446
S18 -0.00470 0.00299 -0.00030
S19 0.00239 -0.00027 0.00064
S20 -0.00090 0.00911 -0.00541
S21 0.00013 -0.00034 -0.00015
S22 -0.00032 0.00100 0.00086
S23 0.00030 0.00164 0.00273
S24 0.00022 -0.00039 0.00110
S25 0.00082 0.00036 -0.00053
S26 -0.00115 0.00281 -0.00004
S27 -0.00452 0.00095 0.00089
S28 0.00226 -0.00304 -0.00221
S29 0.00184 -0.00294 -0.00059
S30 -0.06111 0.01775 -0.08064
S31 -0.00119 0.00000 0.00000
S32 -0.00028 0.00161 0.00118
S33 0.00849 -0.00350 0.02217
S34 0.00151 0.00069 -0.00093
S35 0.00194 0.00015 -0.00348
S36 -0.00285 -0.00207 0.01383
Mn1 -0.00111 -0.00039 -0.00334
Mn2 0.00056 -0.00429 0.00110
Mn3 -0.00003 -0.00039 -0.00082
Mn4 -0.00122 0.00685 0.01310
Mn5 -0.00056 -0.00008 -0.00066
Mn6 0.00188 -0.00886 0.00530
Mn7 -0.00279 -0.00071 -0.00092
Mn8 -0.00184 0.00001 0.00161

S30 moved by -0.00460 -0.00297 -0.01396
O1 0.00103 0.00103 0.00031
O2 -0.00193 -0.00303 0.00505
O3 -0.00006 -0.00015 -0.00025
O4 0.00358 0.00569 -0.00763
Si1 0.00068 -0.00054 0.00321
Si2 0.00121 0.00017 0.00083
Si3 -0.00113 0.00169 0.00120
Si4 0.00009 0.00213 0.00089
Si5 0.00261 0.00353 -0.00301
Si6 -0.02003 -0.00297 -0.00204
Si7 -0.00334 0.00121 0.00118
Si8 0.00147 -0.00073 0.00032
Si9 -0.00137 -0.00017 -0.00007
Si10 -0.00159 0.00107 0.00316
Si11 0.00347 0.01028 -0.00979
Si12 -0.00461 -0.00532 0.00051
S1 0.00368 -0.00024 0.00060
S2 -0.00089 0.00230 -0.00341
S3 -0.00152 -0.00103 0.00262
S4 -0.00064 0.00091 -0.00035
S5 -0.00035 0.00146 -0.00044
S6 0.00158 -0.00103 0.00065
S7 -0.00135 -0.00008 0.00113
S8 0.00030 0.00057 -0.00047
S9 -0.00224 0.00142 -0.00136
S10 0.00202 -0.00211 -0.00178
S11 0.00121 -0.00396 -0.00176
S12 -0.00037 -0.00140 -0.00010
S13 -0.00492 0.00184 -0.00526
S14 -0.03115 0.00445 -0.01584
S15 0.00151 -0.00216 -0.00086
S16 0.00180 -0.00064 0.00014
S17 -0.00229 -0.00114 0.00009
S18 -0.00491 0.00202 -0.00046
S19 0.00375 -0.00122 -0.00010
S20 0.00111 0.00925 -0.00504
S21 0.00012 -0.00043 -0.00037
S22 -0.00198 0.00106 0.00080
S23 0.00013 0.00168 0.00261
S24 -0.00007 -0.00016 0.00092
S25 0.00004 -0.00012 -0.00090
S26 -0.00120 0.00229 -0.00195
S27 -0.00318 0.00031 -0.00194
S28 0.00312 -0.00326 -0.00091
S29 0.00197 -0.00239 -0.00101
S30 0.06376 -0.01715 0.08118
S31 -0.00060 0.00024 0.00029
S32 -0.00014 0.00203 0.00121
S33 -0.00936 0.00383 -0.02080
S34 0.00122 -0.00066 0.00280
S35 0.00163 0.00002 -0.00334
S36 -0.00177 0.00633 -0.01423
Mn1 -0.00035 0.00048 -0.00304
Mn2 0.00210 -0.00257 0.00317
Mn3 0.00034 0.00076 -0.00042
Mn4 -0.00251 -0.00697 -0.01349
Mn5 -0.00066 -0.00036 -0.00049
Mn6 0.00201 -0.00902 0.00468
Mn7 0.00010 0.00093 0.00110
Mn8 -0.00113 0.00004 0.00224

S31 moved by 0.01500 0.00006 0.00001
O1 0.00068 0.00043 0.00112
O2 -0.00179 -0.00232 0.00319
O3 0.00076 0.00341 -0.00188
O4 0.03394 0.01652 -0.01464
Si1 0.00077 -0.00303 0.00579
Si2 0.00573 -0.00865 -0.00043
Si3 -0.00084 0.00167 0.00027
Si4 0.01019 0.00461 0.00570
Si5 0.00057 0.00052 -0.00622
Si6 -0.00047 0.00033 -0.00027
Si7 -0.00425 0.00206 0.00595
Si8 0.00147 -0.00022 -0.00098
Si9 -0.00490 -0.00094 0.00156
Si10 0.00005 0.00019 0.00153
Si11 -0.00586 -0.01541 0.00872
Si12 0.13671 -0.05097 0.00628
S1 0.00769 -0.00974 -0.00354
S2 -0.00125 0.00346 -0.00449
S3 -0.00173 -0.00083 0.00385
S4 0.00005 0.00112 -0.00018
S5 -0.00007 0.00188 -0.00078
S6 0.00156 -0.00022 0.00123
S7 -0.00446 0.00188 0.00203
S8 -0.00330 0.00278 -0.00021
S9 0.00661 0.01412 0.00217
S10 0.00204 -0.00173 -0.00193
S11 0.00055 -0.00217 -0.00367
S12 -0.00037 0.00367 0.00068
S13 -0.00156 0.00034 -0.00016
S14 -0.00092 -0.00028 0.00058
S15 0.00480 -0.00323 0.00194
S16 0.00379 0.00079 -0.00016
S17 0.00398 -0.00190 -0.00274
S18 -0.00395 0.00307 0.00076
S19 0.00280 -0.00081 0.00028
S20 0.00295 0.00530 -0.00073
S21 0.00030 -0.00017 -0.00021
S22 0.00007 0.00060 0.00078
S23 0.00020 0.00186 0.00260
S24 0.00023 -0.00023 0.00149
S25 0.00010 0.00017 -0.00022
S26 -0.00146 0.00240 -0.00059
S27 -0.00386 0.00078 -0.00022
S28 0.00427 -0.00404 -0.00219
S29 0.00195 -0.00258 -0.00037
S30 0.00159 -0.00070 -0.00104
S31 -0.24439 0.02291 -0.01757
S32 0.01035 -0.00865 0.00893
S33 -0.00025 0.00148 -0.00007
S34 0.00467 0.00131 -0.00045
S35 0.00554 0.00051 -0.00991
S36 -0.00145 0.00400 -0.00010
Mn1 -0.00124 0.00097 -0.00496
Mn2 0.00193 -0.00404 0.00218
Mn3 -0.00002 -0.00087 -0.00125
Mn4 -0.00252 0.00030 0.00087
Mn5 0.01933 0.01995 -0.01028
Mn6 0.01853 -0.00183 0.02028
Mn7 -0.00179 -0.00005 -0.00022
Mn8 -0.00405 0.00024 0.00193

S31 moved by -0.01500 -0.00006 -0.00001
O1 0.00106 0.00106 0.00050
O2 -0.00094 -0.00093 0.00090
O3 -0.00026 -0.00312 0.00092
O4 -0.03102 -0.01151 0.00662
Si1 -0.00127 0.00166 0.00117
Si2 -0.00341 0.00862 0.00284
Si3 -0.00094 0.00101 0.00104
Si4 -0.01012 -0.00100 -0.00280
Si5 0.00320 0.00256 0.00250
Si6 -0.00296 -0.00097 0.00033
Si7 0.00158 -0.00192 0.00039
Si8 0.00111 -0.00021 0.00001
Si9 0.00074 0.00052 -0.00112
Si10 -0.00096 -0.00013 0.00296
Si11 0.00677 0.01315 -0.00603
Si12 -0.15476 0.04903 -0.00517
S1 -0.00044 0.00886 0.00414
S2 0.00009 0.00057 -0.00160
S3 -0.00100 -0.00171 0.00209
S4 -0.00070 0.00125 0.00013
S5 -0.00039 0.00220 -0.00065
S6 0.00048 -0.00173 -0.00034
S7 0.00176 -0.00190 -0.00010
S8 0.00412 -0.00134 -0.00113
S9 -0.01104 -0.01105 -0.00499
S10 0.00239 -0.00208 -0.00134
S11 0.00285 -0.00169 -0.00160
S12 -0.00026 -0.00668 -0.00073
S13 -0.00016 0.00067 -0.00051
S14 -0.00030 -0.00011 0.00039
S15 -0.00174 -0.00073 -0.00434
S16 0.00088 -0.00140 -0.00002
S17 0.00165 0.00001 -0.00162
S18 -0.00566 0.00194 -0.00152
S19 0.00317 -0.00076 0.00013
S20 -0.00279 0.01310 -0.00972
S21 -0.00005 -0.00060 -0.00031
S22 -0.00239 0.00146 0.00084
S23 0.00023 0.00147 0.00273
S24 -0.00008 -0.00030 0.00055
S25 0.00073 0.00008 -0.00121
S26 -0.00092 0.00272 -0.00143
S27 -0.00386 0.00052 -0.00080
S28 0.00110 -0.00227 -0.00094
S29 0.00186 -0.00277 -0.00125
S30 0.00076 -0.00007 -0.00026
S31 0.25423 -0.02895 0.01813
S32 -0.01094 0.01253 -0.00681
S33 -0.00046 -0.00057 0.00128
S34 -0.00195 -0.00128 0.00231
S35 -0.00198 -0.00033 0.00307
S36 -0.00327 0.00023 0.00030
Mn1 -0.00020 -0.00089 -0.00142
Mn2 0.00075 -0.00280 0.00208
Mn3 0.00031 0.00125 0.00001
Mn4 -0.00073 0.00033 -0.00028
Mn5 -0.02004 -0.01936 0.00849
Mn6 -0.01397 -0.01568 -0.00916
Mn7 -0.00096 0.00025 0.00042
Mn8 0.00109 -0.00018 0.00191

S31 moved by 0.00214 0.01485 -0.00004
O1 0.00035 -0.00023 0.00160
O2 -0.00103 -0.00102 0.00172
O3 0.00185 0.00247 -0.00132
O4 0.02268 0.00534 -0.00904
Si1 -0.00099 0.00026 0.00418
Si2 -0.00214 -0.00167 0.00040
Si3 -0.00072 0.00212 -0.00010
Si4 0.00071 0.00088 -0.00250
Si5 0.00160 0.00071 -0.00219
Si6 -0.00164 -0.00062 0.00057
Si7 -0.00113 -0.00080 0.00379
Si8 0.00132 0.00035 -0.00175
Si9 -0.00237 -0.00252 -0.00014
Si10 -0.00046 -0.00023 0.00240
Si11 -0.00248 -0.00774 0.00504
Si12 -0.04660 0.03545 -0.00140
S1 -0.00255 0.00032 0.00169
S2 -0.00038 0.00303 -0.00455
S3 -0.00146 -0.00123 0.00321
S4 -0.00041 0.00102 0.00019
S5 -0.00020 0.00203 -0.00047
S6 0.00137 -0.00096 0.00065
S7 0.00036 0.00538 0.00366
S8 0.00030 0.00146 0.00320
S9 0.00232 0.00285 -0.00024
S10 0.00230 -0.00207 -0.00162
S11 0.00139 -0.00127 -0.00213
S12 0.00055 -0.00123 0.00087
S13 -0.00099 0.00072 -0.00062
S14 -0.00087 -0.00023 0.00043
S15 0.00199 -0.00222 -0.00079
S16 0.00271 -0.00035 -0.00011
S17 0.00262 -0.00034 -0.00238
S18 -0.00485 0.00270 -0.00020
S19 0.00295 -0.00073 0.00013
S20 -0.00153 0.01030 -0.00796
S21 0.00081 -0.00074 -0.00039
S22 -0.00122 0.00167 0.00086
S23 0.00012 0.00192 0.00263
S24 -0.00001 -0.00020 0.00186
S25 0.00056 0.00012 -0.00069
S26 -0.00131 0.00275 -0.00095
S27 -0.00383 0.00107 -0.00033
S28 0.00238 -0.00137 -0.00110
S29 0.00198 -0.00282 -0.00058
S30 0.00145 -0.00075 -0.00084
S31 -0.01142 -0.09120 0.01022
S32 -0.00366 -0.00247 -0.00082
S33 -0.00035 0.00116 0.00022
S34 0.00227 0.00081 0.00053
S35 0.00251 -0.00060 -0.00375
S36 -0.00193 0.00347 0.00007
Mn1 -0.00082 -0.00040 -0.00245
Mn2 0.00165 -0.00449 0.00269
Mn3 0.00053 -0.00012 -0.00138
Mn4 -0.00154 -0.00103 0.00071
Mn5 0.02618 0.04118 -0.02421
Mn6 0.01442 0.00009 0.02229
Mn7 -0.00166 -0.00046 -0.00056
Mn8 -0.00174 0.00047 0.00174

S31 moved by -0.00214 -0.01485 0.00004
O1 0.00140 0.00173 0.00002
O2 -0.00170 -0.00224 0.00239
O3 -0.00134 -0.00220 0.00035
O4 -0.01886 0.00001 0.00080
Si1 0.00049 -0.00164 0.00281
Si2 0.00435 0.00169 0.00200
Si3 -0.00106 0.00055 0.00141
Si4 -0.00050 0.00274 0.00544
Si5 0.00215 0.00235 -0.00159
Si6 -0.00178 -0.00001 -0.00051
Si7 -0.00156 0.00095 0.00258
Si8 0.00126 -0.00079 0.00080
Si9 -0.00179 0.00211 0.00058
Si10 -0.00044 0.00028 0.00208
Si11 0.00337 0.00527 -0.00226
Si12 0.04052 -0.04287 0.00300
S1 0.00980 -0.00139 -0.00116
S2 -0.00078 0.00103 -0.00157
S3 -0.00127 -0.00130 0.00273
S4 -0.00024 0.00135 -0.00024
S5 -0.00026 0.00204 -0.00096
S6 0.00067 -0.00099 0.00023
S7 -0.00304 -0.00521 -0.00167
S8 0.00046 0.00005 -0.00442
S9 -0.00686 0.00008 -0.00264
S10 0.00213 -0.00173 -0.00165
S11 0.00200 -0.00260 -0.00315
S12 -0.00118 -0.00170 -0.00088
S13 -0.00073 0.00029 -0.00005
S14 -0.00035 -0.00017 0.00054
S15 0.00112 -0.00176 -0.00157
S16 0.00197 -0.00026 -0.00006
S17 0.00302 -0.00156 -0.00199
S18 -0.00475 0.00232 -0.00054
S19 0.00302 -0.00085 0.00028
S20 0.00173 0.00808 -0.00248
S21 -0.00058 -0.00002 -0.00013
S22 -0.00109 0.00037 0.00076
S23 0.00030 0.00141 0.00270
S24 0.00015 -0.00034 0.00015
S25 0.00025 0.00012 -0.00074
S26 -0.00108 0.00237 -0.00106
S27 -0.00389 0.00022 -0.00070
S28 0.00302 -0.00496 -0.00204
S29 0.00182 -0.00252 -0.00104
S30 0.00090 -0.00001 -0.00047
S31 0.00760 0.09104 -0.00861
S32 0.00331 0.00607 0.00325
S33 -0.00036 -0.00023 0.00099
S34 0.00048 -0.00076 0.00132
S35 0.00104 0.00078 -0.00306
S36 -0.00279 0.00077 0.00014
Mn1 -0.00062 0.00048 -0.00394
Mn2 0.00104 -0.00236 0.00157
Mn3 -0.00023 0.00049 0.00012
Mn4 -0.00172 0.00166 -0.00012
Mn5 -0.02577 -0.04023 0.02166
Mn6 -0.01044 -0.01828 -0.01225
Mn7 -0.00109 0.00066 0.00076
Mn8 -0.00124 -0.00041 0.00210

S31 moved by 0.00460 0.00297 0.01396
O1 0.00054 0.00032 0.00164
O2 -0.00222 -0.00277 0.00367
O3 0.00095 0.00209 -0.00184
O4 0.00877 0.00549 -0.01267
Si1 -0.00076 -0.00110 0.00206
Si2 0.00210 -0.00401 0.00079
Si3 -0.00059 0.00080 -0.00109
Si4 0.00356 -0.00162 0.00360
Si5 0.00205 0.00060 -0.00634
Si6 -0.00094 0.00053 -0.00128
Si7 -0.00280 0.00184 0.00565
Si8 0.00108 0.00005 -0.00176
Si9 -0.00304 -0.00052 0.00189
Si10 -0.00019 0.00001 0.00115
Si11 -0.00152 -0.00505 0.00334
Si12 0.03324 -0.01049 0.02622
S1 -0.00037 0.00048 -0.00259
S2 -0.00102 0.00106 -0.00198
S3 -0.00151 -0.00089 0.00328
S4 -0.00038 0.00135 0.00095
S5 -0.00002 0.00204 -0.00010
S6 0.00131 -0.00073 0.00074
S7 -0.00154 0.00195 0.00052
S8 -0.00216 0.00762 0.00732
S9 0.00280 0.00705 -0.00139
S10 0.00233 -0.00120 -0.00093
S11 0.00085 -0.00090 -0.00295
S12 0.00018 0.00490 0.00056
S13 -0.00100 0.00021 0.00027
S14 -0.00053 -0.00021 0.00088
S15 0.00537 -0.00378 0.00228
S16 0.00271 0.00012 0.00119
S17 0.00355 -0.00185 -0.00243
S18 -0.00460 0.00325 0.00152
S19 0.00296 -0.00071 0.00049
S20 0.00331 0.00566 -0.00151
S21 0.00067 -0.00108 -0.00028
S22 -0.00104 0.00109 0.00023
S23 0.00002 0.00211 0.00224
S24 0.00014 0.00001 0.00235
S25 0.00032 0.00017 -0.00016
S26 -0.00114 0.00227 -0.00077
S27 -0.00380 0.00080 0.00027
S28 0.00309 -0.00370 -0.00217
S29 0.00181 -0.00217 -0.00060
S30 0.00115 -0.00034 -0.00092
S31 -0.08986 -0.00023 -0.08609
S32 0.01333 -0.01124 0.00891
S33 -0.00020 0.00078 0.00046
S34 0.00263 0.00020 0.00034
S35 -0.00043 0.00054 -0.00122
S36 -0.00201 0.00263 -0.00013
Mn1 -0.00108 0.00082 -0.00546
Mn2 0.00116 -0.00272 0.00145
Mn3 0.00158 -0.00170 -0.00409
Mn4 -0.00189 -0.00021 0.00086
Mn5 -0.00135 -0.00655 0.00727
Mn6 0.02816 0.00790 0.04466
Mn7 -0.00172 0.00001 0.00098
Mn8 -0.00200 -0.00100 0.00073

S31 moved by -0.00460 -0.00297 -0.01396
O1 0.00120 0.00118 -0.00002
O2 -0.00051 -0.00049 0.00043
O3 -0.00045 -0.00181 0.00087
O4 -0.00477 -0.00015 0.00442
Si1 0.00024 -0.00026 0.00491
Si2 0.00020 0.00397 0.00162
Si3 -0.00119 0.00187 0.00240
Si4 -0.00332 0.00522 -0.00060
Si5 0.00171 0.00247 0.00260
Si6 -0.00247 -0.00116 0.00134
Si7 0.00008 -0.00168 0.00072
Si8 0.00150 -0.00049 0.00079
Si9 -0.00114 0.00013 -0.00143
Si10 -0.00071 0.00004 0.00332
Si11 0.00239 0.00256 -0.00055
Si12 -0.03960 0.00393 -0.02400
S1 0.00775 -0.00159 0.00306
S2 -0.00015 0.00299 -0.00414
S3 -0.00122 -0.00164 0.00266
S4 -0.00028 0.00102 -0.00100
S5 -0.00045 0.00203 -0.00132
S6 0.00073 -0.00122 0.00014
S7 -0.00118 -0.00192 0.00140
S8 0.00291 -0.00599 -0.00842
S9 -0.00733 -0.00407 -0.00148
S10 0.00210 -0.00261 -0.00233
S11 0.00253 -0.00296 -0.00234
S12 -0.00084 -0.00791 -0.00059
S13 -0.00073 0.00080 -0.00093
S14 -0.00069 -0.00019 0.00010
S15 -0.00232 -0.00016 -0.00468
S16 0.00197 -0.00075 -0.00136
S17 0.00209 -0.00005 -0.00193
S18 -0.00501 0.00176 -0.00226
S19 0.00301 -0.00086 -0.00008
S20 -0.00307 0.01270 -0.00888
S21 -0.00043 0.00031 -0.00024
S22 -0.00127 0.00095 0.00140
S23 0.00041 0.00122 0.00309
S24 0.00000 -0.00057 -0.00036
S25 0.00050 0.00008 -0.00128
S26 -0.00124 0.00285 -0.00124
S27 -0.00392 0.00049 -0.00130
S28 0.00230 -0.00261 -0.00098
S29 0.00199 -0.00318 -0.00101
S30 0.00121 -0.00044 -0.00039
S31 0.08594 -0.00044 0.08313
S32 -0.01394 0.01512 -0.00669
S33 -0.00051 0.00016 0.00075
S34 0.00015 -0.00015 0.00150
S35 0.00401 -0.00038 -0.00558
S36 -0.00270 0.00162 0.00034
Mn1 -0.00037 -0.00074 -0.00094
Mn2 0.00153 -0.00412 0.00281
Mn3 -0.00126 0.00206 0.00283
Mn4 -0.00137 0.00084 -0.00026
Mn5 0.00003 0.00583 -0.00808
Mn6 -0.02206 -0.02486 -0.03224
Mn7 -0.00102 0.00019 -0.00079
Mn8 -0.00096 0.00106 0.00311

S32 moved by 0.01500 0.00006 0.00001
O1 0.00084 0.00075 0.00103
O2 -0.00220 -0.00209 0.00334
O3 0.00050 0.00033 -0.00097
O4 -0.00041 0.00910 -0.00897
Si1 -0.00071 0.00087 0.00459
Si2 0.00093 -0.00034 0.00117
Si3 -0.00094 0.00127 0.00030
Si4 0.00138 0.00113 0.00092
Si5 0.00181 -0.00046 -0.00504
Si6 -0.00107 0.00021 -0.00034
Si7 -0.00178 0.00053 0.00348
Si8 0.00116 -0.00051 -0.00117
Si9 -0.00213 0.00018 0.00123
Si10 -0.00029 0.00014 0.00262
Si11 -0.00031 -0.00183 0.00135
Si12 0.01672 -0.00523 0.02578
S1 -0.00105 -0.00151 -0.00013
S2 0.00182 0.00411 -0.00484
S3 -0.00139 -0.00123 0.00304
S4 -0.00028 0.00122 0.00010
S5 -0.00023 0.00205 -0.00061
S6 0.00109 -0.00099 0.00044
S7 -0.00142 0.00013 0.00112
S8 -0.00001 0.00113 -0.00050
S9 -0.00191 0.00190 -0.00127
S10 0.00237 -0.00200 -0.00191
S11 0.00145 -0.00230 -0.00311
S12 0.01319 -0.01368 0.00725
S13 -0.00109 0.00047 -0.00035
S14 -0.00063 -0.00026 0.00061
S15 0.00903 -0.01981 0.00142
S16 0.00275 -0.00025 -0.00087
S17 0.00299 -0.00113 -0.00224
S18 -0.00459 0.00242 0.00230
S19 0.00290 -0.00089 0.00012
S20 0.00061 0.00854 -0.00447
S21 0.00038 -0.00056 -0.00045
S22 -0.00130 0.00097 0.00062
S23 -0.00007 0.00183 0.00286
S24 0.00009 -0.00047 0.00135
S25 0.00050 0.00025 -0.00069
S26 -0.00132 0.00292 -0.00118
S27 -0.00381 0.00091 -0.00039
S28 0.00275 -0.00338 -0.00187
S29 0.00178 -0.00228 -0.00084
S30 0.00116 -0.00034 -0.00074
S31 0.00978 -0.00499 0.01238
S32 -0.04424 0.03639 -0.03751
S33 -0.00027 0.00054 0.00046
S34 0.00158 -0.00005 0.00093
S35 0.00230 -0.00053 -0.00353
S36 -0.00229 0.00231 0.00016
Mn1 -0.00083 0.00019 -0.00358
Mn2 0.00146 -0.00402 0.00255
Mn3 0.00008 -0.00002 -0.00081
Mn4 -0.00172 0.00040 0.00028
Mn5 -0.00297 -0.00113 -0.00019
Mn6 0.00088 -0.01052 0.00341
Mn7 -0.00128 0.00018 0.00001
Mn8 -0.00175 -0.00058 0.00132

S32 moved by -0.01500 -0.00006 -0.00001
O1 0.00090 0.00075 0.00059
O2 -0.00052 -0.00115 0.00075
O3 0.00001 -0.00005 0.00001
O4 0.00430 -0.00378 0.00068
Si1 0.00022 -0.00219 0.00239
Si2 0.00133 0.00032 0.00124
Si3 -0.00083 0.00140 0.00101
Si4 -0.00117 0.00246 0.00201
Si5 0.00197 0.00357 0.00126
Si6 -0.00235 -0.00087 0.00042
Si7 -0.00092 -0.00040 0.00289
Si8 0.00142 0.00008 0.00021
Si9 -0.00203 -0.00059 -0.00080
Si10 -0.00060 -0.00009 0.00185
Si11 0.00121 -0.00060 0.00140
Si12 -0.02356 -0.00157 -0.02488
S1 0.00835 0.00040 0.00057
S2 -0.00290 0.00001 -0.00132
S3 -0.00133 -0.00130 0.00290
S4 -0.00038 0.00115 -0.00015
S5 -0.00024 0.00203 -0.00082
S6 0.00096 -0.00096 0.00044
S7 -0.00128 -0.00010 0.00083
S8 0.00079 0.00038 -0.00074
S9 -0.00266 0.00103 -0.00160
S10 0.00205 -0.00181 -0.00136
S11 0.00193 -0.00156 -0.00218
S12 -0.01383 0.01018 -0.00747
S13 -0.00063 0.00054 -0.00032
S14 -0.00060 -0.00014 0.00036
S15 -0.00584 0.01608 -0.00395
S16 0.00191 -0.00038 0.00068
S17 0.00264 -0.00076 -0.00213
S18 -0.00504 0.00260 -0.00309
S19 0.00307 -0.00068 0.00030
S20 -0.00042 0.00984 -0.00599
S21 -0.00015 -0.00020 -0.00008
S22 -0.00102 0.00109 0.00101
S23 0.00050 0.00148 0.00247
S24 0.00006 -0.00006 0.00068
S25 0.00032 -0.00001 -0.00075
S26 -0.00107 0.00219 -0.00082
S27 -0.00391 0.00039 -0.00064
S28 0.00263 -0.00291 -0.00127
S29 0.00201 -0.00307 -0.00077
S30 0.00119 -0.00044 -0.00057
S31 -0.01146 0.00509 -0.01195
S32 0.04403 -0.03222 0.04115
S33 -0.00044 0.00039 0.00074
S34 0.00116 0.00010 0.00091
S35 0.00126 0.00070 -0.00328
S36 -0.00243 0.00194 0.00005
Mn1 -0.00062 -0.00011 -0.00280
Mn2 0.00123 -0.00284 0.00171
Mn3 0.00023 0.00039 -0.00044
Mn4 -0.00153 0.00022 0.00031
Mn5 0.00176 0.00070 -0.00096
Mn6 0.00304 -0.00735 0.00659
Mn7 -0.00147 0.00002 0.00019
Mn8 -0.00122 0.00064 0.00250

S32 moved by 0.00214 0.01485 -0.00004
O1 0.00102 0.00099 0.00064
O2 0.00004 -0.00072 0.00036
O3 0.00001 -0.00021 0.00025
O4 0.00601 0.01264 -0.02274
Si1 0.00080 0.00099 0.00407
Si2 0.00093 0.00123 0.00100
Si3 -0.00093 0.00102 0.00078
Si4 -0.00264 0.00203 0.00097
Si5 -0.00098 0.00267 0.00614
Si6 -0.00218 -0.00075 0.00089
Si7 -0.00177 -0.00076 0.00340
Si8 0.00110 -0.00048 -0.00030
Si9 -0.00172 -0.00091 -0.00083
Si10 0.00128 -0.00116 0.00301
Si11 -0.00187 -0.00722 0.00325
Si12 -0.00059 0.01800 0.02330
S1 0.00502 0.00222 0.00641
S2 0.00087 0.00235 -0.00411
S3 -0.00130 -0.00129 0.00282
S4 -0.00036 0.00114 -0.00006
S5 -0.00029 0.00208 -0.00067
S6 0.00095 -0.00113 0.00046
S7 -0.00109 -0.00033 0.00084
S8 0.00086 0.00003 -0.00109
S9 -0.00284 0.00028 -0.00132
S10 0.00208 -0.00197 -0.00165
S11 0.00224 -0.00121 -0.00206
S12 0.00695 0.17233 -0.01407
S13 -0.00098 0.00043 -0.00061
S14 -0.00082 -0.00010 0.00028
S15 -0.03351 0.00384 -0.00881
S16 0.00217 -0.00082 -0.00069
S17 0.00274 -0.00058 -0.00229
S18 -0.00397 0.00147 -0.00083
S19 0.00285 -0.00052 0.00010
S20 -0.00021 0.00978 -0.00596
S21 0.00047 -0.00019 0.00005
S22 -0.00104 0.00130 0.00114
S23 0.00034 0.00177 0.00234
S24 -0.00040 -0.00007 0.00086
S25 0.00041 0.00029 -0.00112
S26 -0.00145 0.00497 -0.00224
S27 -0.00386 0.00078 -0.00071
S28 0.00281 -0.00265 -0.00120
S29 0.00169 -0.00034 -0.00003
S30 0.00158 -0.00054 -0.00099
S31 -0.00986 -0.00333 -0.00816
S32 0.02993 -0.21145 0.01583
S33 -0.00031 0.00140 0.00000
S34 0.00178 0.00049 0.00079
S35 0.00099 -0.00086 -0.00313
S36 -0.00226 0.00314 0.00022
Mn1 -0.00062 -0.00004 -0.00251
Mn2 0.00130 -0.00346 0.00287
Mn3 0.00006 0.00074 -0.00031
Mn4 -0.00179 -0.00031 0.00032
Mn5 0.00044 0.00164 -0.00225
Mn6 0.00314 -0.00785 0.00700
Mn7 -0.00133 -0.00087 -0.00073
Mn8 -0.00191 0.00008 0.00107

S32 moved by -0.00214 -0.01485 0.00004
O1 0.00072 0.00051 0.00099
O2 -0.00277 -0.00253 0.00376
O3 0.00050 0.00049 -0.00121
O4 -0.00224 -0.00747 0.01480
Si1 -0.00130 -0.00234 0.00291
Si2 0.00133 -0.00124 0.00140
Si3 -0.00085 0.00165 0.00053
Si4 0.00278 0.00155 0.00196
Si5 0.00470 0.00040 -0.00988
Si6 -0.00124 0.00013 -0.00084
Si7 -0.00092 0.00089 0.00297
Si8 0.00148 0.00005 -0.00066
Si9 -0.00244 0.00050 0.00126
Si10 -0.00218 0.00121 0.00146
Si11 0.00277 0.00482 -0.00049
Si12 -0.00601 -0.02476 -0.02209
S1 0.00228 -0.00319 -0.00577
S2 -0.00200 0.00173 -0.00204
S3 -0.00142 -0.00124 0.00312
S4 -0.00029 0.00123 0.00001
S5 -0.00017 0.00199 -0.00076
S6 0.00108 -0.00082 0.00042
S7 -0.00161 0.00037 0.00111
S8 -0.00009 0.00149 -0.00015
S9 -0.00173 0.00266 -0.00155
S10 0.00236 -0.00184 -0.00162
S11 0.00115 -0.00263 -0.00321
S12 -0.00978 -0.16306 0.01177
S13 -0.00075 0.00058 -0.00006
S14 -0.00040 -0.00030 0.00070
S15 0.03612 -0.00761 0.00631
S16 0.00251 0.00020 0.00051
S17 0.00289 -0.00131 -0.00208
S18 -0.00563 0.00357 0.00011
S19 0.00312 -0.00107 0.00031
S20 0.00039 0.00861 -0.00450
S21 -0.00024 -0.00058 -0.00057
S22 -0.00128 0.00075 0.00049
S23 0.00009 0.00154 0.00299
S24 0.00056 -0.00047 0.00117
S25 0.00041 -0.00005 -0.00031
S26 -0.00093 0.00015 0.00023
S27 -0.00387 0.00052 -0.00032
S28 0.00257 -0.00365 -0.00193
S29 0.00209 -0.00507 -0.00160
S30 0.00077 -0.00024 -0.00032
S31 0.00806 0.00366 0.00833
S32 -0.02732 0.20276 -0.01090
S33 -0.00040 -0.00047 0.00121
S34 0.00096 -0.00045 0.00105
S35 0.00259 0.00103 -0.00367
S36 -0.00246 0.00111 -0.00002
Mn1 -0.00082 0.00012 -0.00388
Mn2 0.00139 -0.00339 0.00140
Mn3 0.00024 -0.00037 -0.00094
Mn4 -0.00146 0.00092 0.00028
Mn5 -0.00163 -0.00207 0.00111
Mn6 0.00076 -0.01001 0.00300
Mn7 -0.00142 0.00107 0.00093
Mn8 -0.00105 -0.00001 0.00278

S32 moved by 0.00460 0.00297 0.01396
O1 0.00080 0.00072 0.00116
O2 -0.00249 -0.00313 0.00529
O3 0.00087 0.00049 -0.00128
O4 0.00050 -0.00483 0.00009
Si1 -0.00041 -0.00107 0.00307
Si2 -0.00004 0.00006 0.00118
Si3 -0.00082 0.00025 -0.00084
Si4 -0.00765 -0.00081 -0.00056
Si5 0.00133 -0.00460 -0.00860
Si6 -0.00091 0.00166 -0.00235
Si7 -0.00162 0.00048 0.00317
Si8 0.00130 -0.00009 -0.00044
Si9 -0.00175 0.00008 0.00162
Si10 -0.00038 0.00086 0.00165
Si11 0.00185 0.00078 0.00040
Si12 0.02348 0.01224 0.15228
S1 0.00914 0.00558 0.01469
S2 -0.00095 0.00234 -0.00343
S3 -0.00115 -0.00122 0.00287
S4 -0.00034 0.00137 0.00050
S5 -0.00023 0.00218 -0.00002
S6 0.00103 -0.00106 0.00049
S7 -0.00003 0.00024 0.00090
S8 0.00136 0.00054 0.00037
S9 -0.00173 0.00154 -0.00174
S10 0.00205 -0.00113 -0.00051
S11 0.00256 0.00007 -0.00061
S12 0.00011 0.01488 0.02163
S13 -0.00112 0.00004 0.00028
S14 -0.00036 -0.00026 0.00104
S15 0.01029 -0.00647 0.00227
S16 0.00304 0.00064 0.00074
S17 0.00282 -0.00103 -0.00197
S18 -0.00264 0.00231 0.00646
S19 0.00296 -0.00104 0.00038
S20 0.00054 0.00855 -0.00445
S21 -0.00009 -0.00064 -0.00054
S22 -0.00165 0.00119 0.00033
S23 -0.00001 0.00167 0.00270
S24 0.00038 -0.00029 0.00106
S25 0.00033 -0.00005 -0.00064
S26 -0.00133 0.00150 -0.00117
S27 -0.00391 0.00042 -0.00042
S28 0.00263 -0.00343 -0.00188
S29 0.00183 -0.00227 -0.00080
S30 0.00091 -0.00019 -0.00069
S31 0.00774 -0.00502 0.00799
S32 -0.04413 -0.01148 -0.20340
S33 -0.00031 0.00026 0.00096
S34 0.00133 -0.00012 0.00103
S35 0.00246 0.00040 -0.00354
S36 -0.00244 0.00175 0.00006
Mn1 -0.00059 0.00040 -0.00414
Mn2 0.00181 -0.00270 0.00171
Mn3 0.00020 -0.00018 -0.00252
Mn4 -0.00126 -0.00037 0.00054
Mn5 -0.00218 -0.00123 0.00202
Mn6 0.00064 -0.00993 0.00403
Mn7 -0.00157 0.00023 0.00110
Mn8 -0.00220 -0.00107 0.00050

S32 moved by -0.00460 -0.00297 -0.01396
O1 0.00094 0.00078 0.00047
O2 -0.00026 -0.00016 -0.00114
O3 -0.00035 -0.00021 0.00030
O4 0.00332 0.00995 -0.00804
Si1 -0.00011 -0.00033 0.00390
Si2 0.00228 -0.00007 0.00122
Si3 -0.00097 0.00243 0.00213
Si4 0.00772 0.00437 0.00345
Si5 0.00241 0.00765 0.00468
Si6 -0.00250 -0.00227 0.00239
Si7 -0.00107 -0.00034 0.00319
Si8 0.00130 -0.00034 -0.00051
Si9 -0.00242 -0.00048 -0.00116
Si10 -0.00052 -0.00080 0.00282
Si11 -0.00092 -0.00314 0.00231
Si12 -0.02831 -0.01998 -0.14063
S1 -0.00181 -0.00644 -0.01376
S2 -0.00024 0.00171 -0.00268
S3 -0.00158 -0.00131 0.00307
S4 -0.00030 0.00100 -0.00054
S5 -0.00024 0.00190 -0.00140
S6 0.00101 -0.00089 0.00039
S7 -0.00265 -0.00020 0.00105
S8 -0.00057 0.00097 -0.00159
S9 -0.00284 0.00139 -0.00114
S10 0.00241 -0.00268 -0.00277
S11 0.00083 -0.00389 -0.00463
S12 -0.00119 -0.01854 -0.02177
S13 -0.00060 0.00096 -0.00094
S14 -0.00086 -0.00014 -0.00005
S15 -0.00689 0.00255 -0.00455
S16 0.00166 -0.00124 -0.00089
S17 0.00282 -0.00087 -0.00239
S18 -0.00707 0.00278 -0.00745
S19 0.00301 -0.00054 0.00004
S20 -0.00035 0.00983 -0.00600
S21 0.00031 -0.00013 0.00001
S22 -0.00067 0.00085 0.00129
S23 0.00043 0.00165 0.00263
S24 -0.00023 -0.00024 0.00096
S25 0.00049 0.00030 -0.00079
S26 -0.00105 0.00361 -0.00084
S27 -0.00382 0.00087 -0.00061
S28 0.00275 -0.00287 -0.00126
S29 0.00198 -0.00308 -0.00082
S30 0.00144 -0.00058 -0.00062
S31 -0.00929 0.00509 -0.00753
S32 0.04231 0.01702 0.19539
S33 -0.00040 0.00066 0.00026
S34 0.00141 0.00015 0.00082
S35 0.00112 -0.00021 -0.00328
S36 -0.00228 0.00248 0.00015
Mn1 -0.00085 -0.00032 -0.00226
Mn2 0.00088 -0.00413 0.00254
Mn3 0.00010 0.00054 0.00122
Mn4 -0.00198 0.00099 0.00006
Mn5 0.00095 0.00076 -0.00312
Mn6 0.00324 -0.00796 0.00595
Mn7 -0.00117 -0.00002 -0.00088
Mn8 -0.00078 0.00112 0.00336

S33 moved by 0.01500 0.00006 0.00001
O1 0.00074 0.00076 0.00128
O2 -0.00236 -0.00233 0.00370
O3 0.00028 0.00041 -0.00063
O4 -0.00078 0.00578 -0.00726
Si1 -0.00068 -0.00057 0.00339
Si2 0.00109 0.00006 0.00180
Si3 -0.00163 0.00103 -0.00004
Si4 0.00045 0.00200 0.00102
Si5 0.00244 0.00223 -0.00228
Si6 -0.00194 -0.00318 -0.00582
Si7 -0.00458 -0.00083 0.00415
Si8 0.00164 0.00001 -0.00100
Si9 -0.00197 -0.00110 -0.00009
Si10 -0.00061 -0.00050 0.00212
Si11 0.02024 -0.00042 0.01365
Si12 -0.00374 -0.00402 0.00059
S1 0.00359 -0.00060 0.00048
S2 -0.00046 0.00193 -0.00295
S3 -0.00155 -0.00170 0.00307
S4 0.00002 0.00129 0.00013
S5 0.00059 0.00186 -0.00065
S6 0.00099 -0.00059 0.00033
S7 -0.00148 -0.00010 0.00101
S8 0.00021 0.00076 -0.00054
S9 -0.00228 0.00128 -0.00155
S10 0.00245 -0.00180 -0.00143
S11 0.00140 -0.00141 -0.00243
S12 -0.00034 -0.00142 -0.00007
S13 0.00066 0.00128 0.00042
S14 0.00690 -0.01802 0.00721
S15 0.00151 -0.00206 -0.00101
S16 0.00236 -0.00037 -0.00008
S17 0.00439 0.00183 -0.00249
S18 -0.00490 0.00237 -0.00035
S19 0.00284 -0.00028 0.00097
S20 0.00117 0.00877 -0.00563
S21 0.00014 -0.00032 -0.00028
S22 -0.00167 0.00131 0.00096
S23 0.00022 0.00167 0.00277
S24 0.00008 -0.00026 0.00119
S25 0.00036 0.00021 -0.00067
S26 -0.00135 0.00275 -0.00120
S27 -0.00371 0.00083 -0.00081
S28 0.00313 -0.00253 -0.00139
S29 0.00180 -0.00233 -0.00048
S30 0.01845 -0.00422 0.00410
S31 -0.00079 0.00011 0.00028
S32 -0.00012 0.00185 0.00121
S33 -0.04296 0.02290 -0.01990
S34 0.00503 0.00217 0.01030
S35 0.00189 -0.00003 -0.00340
S36 -0.00630 -0.00318 -0.00564
Mn1 -0.00171 -0.00024 -0.00170
Mn2 0.00097 -0.00348 0.00170
Mn3 0.00026 0.00030 -0.00038
Mn4 -0.00084 -0.00021 -0.00201
Mn5 -0.00070 -0.00006 -0.00062
Mn6 0.00176 -0.00856 0.00486
Mn7 0.00074 -0.00109 0.00029
Mn8 -0.00138 0.00009 0.00183

S33 moved by -0.01500 -0.00006 -0.00001
O1 0.00099 0.00073 0.00035
O2 -0.00036 -0.00093 0.00040
O3 0.00023 -0.00012 -0.00033
O4 0.00473 -0.00055 -0.00100
Si1 0.00018 -0.00080 0.00359
Si2 0.00117 -0.00008 0.00062
Si3 -0.00013 0.00164 0.00133
Si4 -0.00029 0.00158 0.00189
Si5 0.00132 0.00084 -0.00148
Si6 -0.00149 0.00252 0.00591
Si7 0.00187 0.00094 0.00224
Si8 0.00094 -0.00044 0.00004
Si9 -0.00219 0.00068 0.00053
Si10 -0.00029 0.00055 0.00236
Si11 -0.01920 -0.00153 -0.00977
Si12 -0.00266 -0.00253 0.00112
S1 0.00374 -0.00046 0.00003
S2 -0.00070 0.00213 -0.00318
S3 -0.00118 -0.00084 0.00288
S4 -0.00066 0.00109 -0.00017
S5 -0.00105 0.00225 -0.00077
S6 0.00104 -0.00135 0.00054
S7 -0.00121 0.00014 0.00094
S8 0.00056 0.00076 -0.00069
S9 -0.00229 0.00165 -0.00131
S10 0.00198 -0.00201 -0.00183
S11 0.00198 -0.00244 -0.00284
S12 -0.00029 -0.00153 0.00006
S13 -0.00238 -0.00027 -0.00108
S14 -0.00816 0.01738 -0.00610
S15 0.00159 -0.00192 -0.00137
S16 0.00232 -0.00024 -0.00009
S17 0.00119 -0.00381 -0.00188
S18 -0.00471 0.00265 -0.00040
S19 0.00312 -0.00130 -0.00056
S20 -0.00099 0.00961 -0.00483
S21 0.00009 -0.00044 -0.00024
S22 -0.00065 0.00075 0.00067
S23 0.00021 0.00166 0.00256
S24 0.00006 -0.00027 0.00084
S25 0.00046 0.00004 -0.00077
S26 -0.00104 0.00237 -0.00081
S27 -0.00401 0.00047 -0.00022
S28 0.00226 -0.00376 -0.00174
S29 0.00201 -0.00303 -0.00112
S30 -0.01617 0.00395 -0.00540
S31 -0.00100 0.00012 0.00001
S32 -0.00029 0.00179 0.00118
S33 0.04230 -0.02257 0.01993
S34 -0.00234 -0.00212 -0.00855
S35 0.00167 0.00020 -0.00342
S36 0.00155 0.00744 0.00584
Mn1 0.00027 0.00031 -0.00468
Mn2 0.00172 -0.00337 0.00256
Mn3 0.00004 0.00007 -0.00087
Mn4 -0.00240 0.00086 0.00262
Mn5 -0.00052 -0.00039 -0.00053
Mn6 0.00213 -0.00931 0.00512
Mn7 -0.00349 0.00128 -0.00010
Mn8 -0.00160 -0.00002 0.00200

S33 moved by 0.00214 0.01485 -0.00004
O1 0.00097 0.00130 0.00094
O2 0.00009 -0.00104 0.00068
O3 0.00028 0.00022 -0.00034
O4 0.00682 0.00953 -0.02418
Si1 -0.00014 -0.00072 0.00375
Si2 0.00122 -0.00055 0.00061
Si3 -0.00102 0.00082 0.00131
Si4 0.00015 0.00053 0.00032
Si5 0.00173 0.00141 -0.00127
Si6 -0.00244 0.00022 0.00693
Si7 -0.00060 0.00195 0.00181
Si8 0.00151 -0.00079 -0.00062
Si9 -0.00218 -0.00010 0.00002
Si10 0.00013 0.00041 0.00236
Si11 0.00484 0.03376 0.05292
Si12 -0.00775 -0.00996 0.00260
S1 0.00382 0.00038 0.00099
S2 -0.00060 0.00211 -0.00326
S3 -0.00128 -0.00095 0.00342
S4 -0.00020 0.00155 0.00024
S5 -0.00041 0.00269 -0.00186
S6 0.00090 -0.00098 0.00048
S7 -0.00137 0.00033 0.00116
S8 0.00010 0.00163 -0.00042
S9 -0.00221 0.00186 -0.00120
S10 0.00216 -0.00194 -0.00176
S11 0.00121 -0.00039 -0.00171
S12 0.00007 -0.00162 -0.00033
S13 -0.00182 0.00026 -0.00112
S14 -0.02941 0.00469 -0.00277
S15 0.00132 -0.00199 -0.00144
S16 0.00235 -0.00026 -0.00030
S17 0.00422 -0.00050 -0.00082
S18 -0.00481 0.00253 -0.00058
S19 0.00292 -0.00136 -0.00117
S20 -0.00084 0.00835 -0.00495
S21 0.00003 -0.00030 -0.00019
S22 -0.00094 0.00084 0.00105
S23 0.00026 0.00159 0.00270
S24 0.00010 -0.00010 0.00113
S25 0.00021 0.00010 -0.00076
S26 -0.00120 0.00248 -0.00084
S27 -0.00439 0.00063 -0.00016
S28 0.00238 -0.00351 -0.00126
S29 0.00185 -0.00291 -0.00104
S30 0.00707 0.13926 -0.03377
S31 0.00014 0.00067 0.00004
S32 -0.00012 0.00275 0.00076
S33 0.01561 -0.18862 -0.00539
S34 0.00151 -0.00400 0.00164
S35 0.00182 0.00008 -0.00362
S36 -0.00274 0.00592 0.00404
Mn1 0.00049 0.00113 -0.00330
Mn2 0.00192 -0.00316 0.00243
Mn3 0.00028 -0.00014 -0.00035
Mn4 -0.00115 0.00302 0.00004
Mn5 -0.00083 -0.00063 -0.00035
Mn6 0.00171 -0.00926 0.00467
Mn7 -0.00228 0.00073 -0.00003
Mn8 -0.00144 0.00009 0.00211

S33 moved by -0.00214 -0.01485 0.00004
O1 0.00076 0.00021 0.00071
O2 -0.00281 -0.00220 0.00341
O3 0.00024 0.00008 -0.00063
O4 -0.00287 -0.00428 0.01575
Si1 -0.00036 -0.00064 0.00323
Si2 0.00103 0.00052 0.00180
Si3 -0.00075 0.00182 0.00001
Si4 0.00001 0.00305 0.00262
Si5 0.00202 0.00165 -0.00249
Si6 -0.00094 -0.00089 -0.00686
Si7 -0.00212 -0.00183 0.00457
Si8 0.00109 0.00037 -0.00037
Si9 -0.00200 -0.00032 0.00042
Si10 -0.00103 -0.00036 0.00212
Si11 -0.00386 -0.03569 -0.05001
Si12 0.00136 0.00341 -0.00088
S1 0.00349 -0.00146 -0.00049
S2 -0.00056 0.00195 -0.00287
S3 -0.00145 -0.00156 0.00254
S4 -0.00045 0.00083 -0.00028
S5 -0.00005 0.00139 0.00039
S6 0.00114 -0.00096 0.00039
S7 -0.00132 -0.00030 0.00078
S8 0.00068 -0.00010 -0.00081
S9 -0.00236 0.00108 -0.00167
S10 0.00227 -0.00186 -0.00151
S11 0.00218 -0.00348 -0.00358
S12 -0.00069 -0.00133 0.00032
S13 0.00012 0.00076 0.00048
S14 0.02840 -0.00524 0.00384
S15 0.00179 -0.00199 -0.00094
S16 0.00233 -0.00036 0.00013
S17 0.00143 -0.00145 -0.00356
S18 -0.00480 0.00249 -0.00017
S19 0.00305 -0.00022 0.00156
S20 0.00104 0.01002 -0.00550
S21 0.00020 -0.00046 -0.00033
S22 -0.00137 0.00122 0.00059
S23 0.00016 0.00174 0.00264
S24 0.00005 -0.00043 0.00090
S25 0.00061 0.00014 -0.00067
S26 -0.00119 0.00265 -0.00117
S27 -0.00332 0.00065 -0.00087
S28 0.00301 -0.00278 -0.00188
S29 0.00195 -0.00244 -0.00056
S30 -0.00254 -0.14985 0.03618
S31 -0.00192 -0.00043 0.00025
S32 -0.00029 0.00089 0.00162
S33 -0.01898 0.19934 0.00285
S34 0.00122 0.00409 0.00027
S35 0.00175 0.00009 -0.00320
S36 -0.00189 -0.00178 -0.00392
Mn1 -0.00194 -0.00105 -0.00307
Mn2 0.00077 -0.00369 0.00182
Mn3 0.00003 0.00051 -0.00092
Mn4 -0.00213 -0.00252 0.00055
Mn5 -0.00039 0.00019 -0.00080
Mn6 0.00217 -0.00861 0.00531
Mn7 -0.00045 -0.00054 0.00022
Mn8 -0.00153 -0.00002 0.00172

S33 moved by 0.00460 0.00297 0.01396
O1 0.00081 0.00146 0.00137
O2 -0.00218 -0.00389 0.00567
O3 0.00074 0.00067 -0.00070
O4 0.00111 -0.00352 0.00048
Si1 0.00022 -0.00011 0.00262
Si2 0.00118 -0.00013 0.00209
Si3 -0.00117 0.00084 0.00130
Si4 0.00041 0.00195 0.00189
Si5 0.00251 0.00404 -0.00410
Si6 -0.00383 -0.00498 -0.00944
Si7 -0.00506 -0.00233 0.00891
Si8 0.00183 -0.00156 -0.00199
Si9 -0.00313 -0.00055 -0.00056
Si10 -0.00129 -0.00053 0.00041
Si11 0.01149 0.04379 0.13866
Si12 -0.00107 -0.00088 -0.00027
S1 0.00348 -0.00097 0.00017
S2 -0.00052 0.00163 -0.00241
S3 -0.00127 -0.00085 0.00271
S4 0.00001 0.00185 0.00056
S5 -0.00005 0.00086 -0.00078
S6 0.00114 -0.00101 0.00031
S7 -0.00143 0.00012 0.00072
S8 0.00014 0.00094 -0.00092
S9 -0.00233 0.00134 -0.00161
S10 0.00214 -0.00205 -0.00169
S11 0.00136 -0.00102 -0.00300
S12 -0.00055 -0.00128 0.00006
S13 0.00232 0.00124 0.00215
S14 0.00882 -0.00464 0.00519
S15 0.00174 -0.00215 -0.00062
S16 0.00198 -0.00068 0.00042
S17 0.00310 -0.00021 -0.00465
S18 -0.00480 0.00194 -0.00020
S19 0.00342 0.00017 0.00177
S20 0.00098 0.00940 -0.00730
S21 0.00009 -0.00029 -0.00014
S22 0.00004 0.00160 0.00105
S23 0.00036 0.00153 0.00285
S24 0.00026 0.00011 0.00161
S25 0.00010 0.00039 -0.00016
S26 -0.00157 0.00311 0.00070
S27 -0.00397 0.00115 0.00044
S28 0.00346 -0.00251 -0.00221
S29 0.00194 -0.00245 0.00076
S30 0.00272 -0.00924 0.02445
S31 -0.00128 -0.00005 0.00028
S32 -0.00029 0.00147 0.00161
S33 -0.02711 -0.03279 -0.19017
S34 0.00752 0.00186 0.00979
S35 0.00182 -0.00030 -0.00290
S36 -0.00212 0.00983 0.01109
Mn1 0.00006 -0.00015 -0.00264
Mn2 0.00143 -0.00374 0.00055
Mn3 0.00015 0.00051 0.00003
Mn4 -0.00279 0.00046 0.00288
Mn5 -0.00059 0.00006 -0.00118
Mn6 0.00176 -0.00897 0.00561
Mn7 -0.00274 -0.00095 -0.00293
Mn8 -0.00155 0.00051 0.00144

S33 moved by -0.00460 -0.00297 -0.01396
O1 0.00092 0.00004 0.00027
O2 -0.00051 0.00066 -0.00161
O3 -0.00023 -0.00038 -0.00027
O4 0.00282 0.00893 -0.00913
Si1 -0.00073 -0.00126 0.00438
Si2 0.00107 0.00010 0.00031
Si3 -0.00064 0.00184 -0.00001
Si4 -0.00026 0.00161 0.00101
Si5 0.00124 -0.00099 0.00036
Si6 0.00042 0.00437 0.00965
Si7 0.00240 0.00253 -0.00263
Si8 0.00077 0.00114 0.00102
Si9 -0.00103 0.00013 0.00100
Si10 0.00041 0.00060 0.00409
Si11 -0.01084 -0.04780 -0.14654
Si12 -0.00536 -0.00570 0.00204
S1 0.00385 -0.00009 0.00034
S2 -0.00065 0.00243 -0.00372
S3 -0.00145 -0.00169 0.00324
S4 -0.00065 0.00054 -0.00059
S5 -0.00040 0.00322 -0.00063
S6 0.00089 -0.00093 0.00057
S7 -0.00127 -0.00008 0.00123
S8 0.00063 0.00058 -0.00031
S9 -0.00224 0.00160 -0.00125
S10 0.00230 -0.00175 -0.00157
S11 0.00202 -0.00282 -0.00226
S12 -0.00007 -0.00168 -0.00006
S13 -0.00409 -0.00024 -0.00285
S14 -0.01033 0.00417 -0.00432
S15 0.00136 -0.00182 -0.00177
S16 0.00271 0.00007 -0.00060
S17 0.00258 -0.00168 0.00033
S18 -0.00481 0.00309 -0.00055
S19 0.00255 -0.00177 -0.00136
S20 -0.00080 0.00897 -0.00313
S21 0.00014 -0.00048 -0.00038
S22 -0.00236 0.00045 0.00058
S23 0.00006 0.00179 0.00249
S24 -0.00012 -0.00064 0.00042
S25 0.00072 -0.00015 -0.00128
S26 -0.00081 0.00201 -0.00272
S27 -0.00377 0.00012 -0.00145
S28 0.00192 -0.00379 -0.00091
S29 0.00186 -0.00291 -0.00238
S30 -0.00001 0.00871 -0.02575
S31 -0.00049 0.00028 0.00000
S32 -0.00012 0.00218 0.00076
S33 0.02666 0.03520 0.20285
S34 -0.00506 -0.00184 -0.00825
S35 0.00175 0.00047 -0.00392
S36 -0.00249 -0.00581 -0.01107
Mn1 -0.00149 0.00025 -0.00374
Mn2 0.00127 -0.00310 0.00373
Mn3 0.00016 -0.00015 -0.00130
Mn4 -0.00046 0.00015 -0.00235
Mn5 -0.00063 -0.00051 0.00005
Mn6 0.00214 -0.00890 0.00437
Mn7 -0.00001 0.00117 0.00316
Mn8 -0.00142 -0.00044 0.00241

S34 moved by 0.01500 0.00006 0.00001
O1 0.00056 0.00051 0.00102
O2 -0.00128 -0.00205 0.00258
O3 -0.00015 0.00311 -0.00033
O4 0.02644 0.02242 -0.00854
Si1 -0.00017 -0.00058 0.00351
Si2 -0.00092 -0.00111 0.00236
Si3 -0.00020 0.00140 0.00078
Si4 -0.00134 0.00239 0.00084
Si5 0.00223 0.00178 -0.00201
Si6 -0.00343 -0.00008 -0.00167
Si7 0.04336 0.01899 -0.02780
Si8 0.00167 -0.00011 -0.00108
Si9 0.00487 -0.00832 -0.00436
Si10 -0.00214 -0.00004 0.00359
Si11 0.11291 -0.00591 0.04278
Si12 -0.00918 -0.01046 0.00468
S1 0.00460 0.00051 0.00065
S2 -0.00052 0.00201 -0.00305
S3 -0.00119 -0.00166 0.00298
S4 -0.00059 0.00136 -0.00005
S5 -0.00017 0.00220 -0.00092
S6 0.00081 -0.00073 0.00018
S7 -0.00062 -0.00018 0.00102
S8 0.00148 -0.00021 -0.00059
S9 -0.00151 0.00060 -0.00133
S10 0.00210 -0.00196 -0.00168
S11 0.00199 -0.00295 -0.00209
S12 0.00006 -0.00153 -0.00016
S13 0.00047 0.00079 -0.00060
S14 0.00032 -0.00050 0.00124
S15 0.00133 -0.00209 -0.00117
S16 0.00215 -0.00035 -0.00003
S17 -0.00131 0.00151 -0.00443
S18 -0.00484 0.00256 -0.00043
S19 0.00337 -0.00082 0.00017
S20 0.00827 0.00972 -0.02123
S21 0.00038 0.00023 -0.00049
S22 -0.00532 0.00168 0.00083
S23 -0.00028 0.00174 0.00389
S24 -0.00010 -0.00021 0.00126
S25 0.00121 0.00010 -0.00213
S26 -0.00055 0.00227 -0.00227
S27 -0.00387 0.00068 -0.00082
S28 0.01948 0.01392 -0.00021
S29 0.00216 -0.00299 -0.00433
S30 0.00029 0.00099 -0.00048
S31 0.00243 0.00055 0.00029
S32 0.00000 0.00221 0.00100
S33 0.00336 0.00007 0.00629
S34 -0.23614 -0.03529 0.00345
S35 0.00173 0.00013 -0.00333
S36 0.01793 -0.01146 0.00344
Mn1 0.00098 -0.00179 0.00047
Mn2 0.00079 -0.00341 0.00257
Mn3 -0.00007 0.00046 -0.00052
Mn4 0.00413 0.00320 -0.00230
Mn5 -0.00110 -0.00015 -0.00094
Mn6 -0.00059 -0.00456 0.00376
Mn7 0.00478 0.00186 0.00361
Mn8 -0.00105 -0.00042 0.00211

S34 moved by -0.01500 -0.00006 -0.00001
O1 0.00118 0.00098 0.00060
O2 -0.00144 -0.00120 0.00152
O3 0.00068 -0.00282 -0.00063
O4 -0.02179 -0.01667 0.00028
Si1 -0.00034 -0.00078 0.00347
Si2 0.00316 0.00108 0.00004
Si3 -0.00158 0.00128 0.00052
Si4 0.00151 0.00119 0.00208
Si5 0.00154 0.00128 -0.00174
Si6 -0.00001 -0.00054 0.00172
Si7 -0.04798 -0.02057 0.03682
Si8 0.00091 -0.00031 0.00012
Si9 -0.00909 0.00789 0.00478
Si10 0.00124 0.00008 0.00088
Si11 -0.10330 0.00412 -0.03632
Si12 0.00277 0.00386 -0.00295
S1 0.00273 -0.00155 -0.00014
S2 -0.00065 0.00205 -0.00308
S3 -0.00154 -0.00087 0.00297
S4 -0.00006 0.00101 0.00001
S5 -0.00030 0.00187 -0.00051
S6 0.00123 -0.00121 0.00070
S7 -0.00206 0.00022 0.00093
S8 -0.00071 0.00174 -0.00063
S9 -0.00305 0.00234 -0.00154
S10 0.00233 -0.00184 -0.00158
S11 0.00139 -0.00090 -0.00318
S12 -0.00068 -0.00143 0.00015
S13 -0.00218 0.00021 -0.00008
S14 -0.00154 0.00011 -0.00029
S15 0.00177 -0.00189 -0.00121
S16 0.00253 -0.00027 -0.00015
S17 0.00699 -0.00337 -0.00004
S18 -0.00477 0.00246 -0.00032
S19 0.00260 -0.00075 0.00024
S20 -0.00813 0.00863 0.01105
S21 -0.00015 -0.00099 -0.00003
S22 0.00301 0.00046 0.00080
S23 0.00071 0.00158 0.00145
S24 0.00024 -0.00032 0.00077
S25 -0.00039 0.00015 0.00071
S26 -0.00184 0.00286 0.00027
S27 -0.00385 0.00062 -0.00021
S28 -0.01449 -0.02050 -0.00292
S29 0.00163 -0.00236 0.00274
S30 0.00205 -0.00173 -0.00080
S31 -0.00420 -0.00031 0.00000
S32 -0.00042 0.00144 0.00139
S33 -0.00404 0.00085 -0.00497
S34 0.23107 0.03658 -0.00821
S35 0.00184 0.00003 -0.00348
S36 -0.02212 0.01532 -0.00317
Mn1 -0.00244 0.00191 -0.00686
Mn2 0.00190 -0.00344 0.00169
Mn3 0.00038 -0.00010 -0.00074
Mn4 -0.00732 -0.00257 0.00288
Mn5 -0.00013 -0.00030 -0.00020
Mn6 0.00448 -0.01334 0.00620
Mn7 -0.00736 -0.00175 -0.00350
Mn8 -0.00192 0.00049 0.00173

S34 moved by 0.00214 0.01485 -0.00004
O1 0.00070 0.00046 0.00116
O2 -0.00110 -0.00163 0.00223
O3 0.00177 0.00285 -0.00124
O4 0.02764 0.01718 -0.00898
Si1 -0.00030 -0.00096 0.00368
Si2 0.00086 -0.00264 0.00118
Si3 -0.00073 0.00152 0.00040
Si4 -0.00032 0.00105 0.00079
Si5 0.00206 0.00160 -0.00184
Si6 -0.00287 -0.00022 -0.00135
Si7 0.03410 0.04379 -0.04142
Si8 0.00109 0.00012 -0.00103
Si9 -0.00424 -0.00174 -0.00183
Si10 -0.00117 0.00093 0.00183
Si11 0.00205 0.01420 0.00070
Si12 -0.00672 -0.00977 0.00393
S1 0.00399 0.00059 0.00073
S2 -0.00062 0.00232 -0.00325
S3 -0.00141 -0.00177 0.00309
S4 -0.00031 0.00124 0.00004
S5 -0.00006 0.00219 -0.00092
S6 0.00086 -0.00044 0.00069
S7 -0.00162 0.00047 0.00110
S8 0.00022 0.00116 -0.00037
S9 -0.00292 0.00424 -0.00077
S10 0.00217 -0.00183 -0.00161
S11 0.00139 -0.00113 -0.00273
S12 0.00002 -0.00177 -0.00020
S13 0.00037 0.00032 -0.00033
S14 -0.00014 -0.00075 0.00127
S15 0.00124 -0.00206 -0.00120
S16 0.00230 -0.00023 -0.00018
S17 0.00523 0.00222 -0.01215
S18 -0.00485 0.00260 -0.00037
S19 0.00329 -0.00105 0.00032
S20 -0.00277 0.00586 -0.00202
S21 0.00019 0.00014 -0.00018
S22 -0.00102 0.00819 0.00170
S23 0.00032 0.00144 0.00324
S24 0.00023 -0.00034 0.00110
S25 0.00078 -0.00009 -0.00078
S26 -0.00130 0.00253 -0.00030
S27 -0.00380 0.00039 -0.00059
S28 0.01094 0.00054 -0.00114
S29 0.00206 -0.00442 -0.00018
S30 0.00176 0.00104 -0.00040
S31 0.00087 0.00078 -0.00020
S32 -0.00026 0.00236 0.00095
S33 0.00227 -0.00396 0.00357
S34 -0.06616 -0.08364 0.04948
S35 0.00187 0.00017 -0.00364
S36 -0.00956 0.00010 0.00105
Mn1 -0.00192 0.00249 -0.00217
Mn2 0.00149 -0.00374 0.00224
Mn3 0.00021 -0.00008 -0.00057
Mn4 0.00157 -0.00023 0.00146
Mn5 -0.00034 -0.00066 0.00010
Mn6 0.00327 -0.00921 0.00411
Mn7 -0.00107 0.00719 -0.00028
Mn8 -0.00160 0.00010 0.00209

S34 moved by -0.00214 -0.01485 0.00004
O1 0.00104 0.00104 0.00047
O2 -0.00162 -0.00162 0.00186
O3 -0.00126 -0.00257 0.00027
O4 -0.02330 -0.01173 0.00069
Si1 -0.00021 -0.00040 0.00331
Si2 0.00140 0.00263 0.00120
Si3 -0.00106 0.00116 0.00090
Si4 0.00049 0.00253 0.00212
Si5 0.00170 0.00146 -0.00191
Si6 -0.00054 -0.00042 0.00143
Si7 -0.03852 -0.04390 0.04946
Si8 0.00150 -0.00055 0.00007
Si9 0.00005 0.00127 0.00229
Si10 0.00028 -0.00088 0.00265
Si11 -0.00171 -0.01663 0.00173
Si12 0.00033 0.00321 -0.00221
S1 0.00334 -0.00165 -0.00023
S2 -0.00055 0.00175 -0.00288
S3 -0.00132 -0.00075 0.00286
S4 -0.00034 0.00112 -0.00008
S5 -0.00041 0.00188 -0.00051
S6 0.00118 -0.00151 0.00020
S7 -0.00108 -0.00043 0.00085
S8 0.00055 0.00036 -0.00086
S9 -0.00167 -0.00124 -0.00208
S10 0.00227 -0.00197 -0.00166
S11 0.00199 -0.00272 -0.00254
S12 -0.00064 -0.00118 0.00019
S13 -0.00210 0.00069 -0.00034
S14 -0.00108 0.00035 -0.00030
S15 0.00186 -0.00192 -0.00118
S16 0.00239 -0.00038 0.00001
S17 0.00037 -0.00417 0.00798
S18 -0.00476 0.00242 -0.00039
S19 0.00268 -0.00053 0.00009
S20 0.00300 0.01253 -0.00845
S21 0.00004 -0.00091 -0.00034
S22 -0.00128 -0.00635 -0.00012
S23 0.00011 0.00189 0.00209
S24 -0.00008 -0.00019 0.00092
S25 0.00003 0.00033 -0.00065
S26 -0.00109 0.00260 -0.00170
S27 -0.00392 0.00090 -0.00044
S28 -0.00573 -0.00698 -0.00204
S29 0.00174 -0.00095 -0.00137
S30 0.00059 -0.00180 -0.00090
S31 -0.00264 -0.00054 0.00049
S32 -0.00016 0.00128 0.00144
S33 -0.00301 0.00484 -0.00237
S34 0.07088 0.08443 -0.04879
S35 0.00170 -0.00001 -0.00318
S36 0.00478 0.00420 -0.00092
Mn1 0.00048 -0.00243 -0.00423
Mn2 0.00120 -0.00312 0.00202
Mn3 0.00009 0.00044 -0.00069
Mn4 -0.00487 0.00082 -0.00086
Mn5 -0.00088 0.00022 -0.00124
Mn6 0.00062 -0.00866 0.00588
Mn7 -0.00149 -0.00726 0.00022
Mn8 -0.00138 -0.00003 0.00175

S34 moved by 0.00460 0.00297 0.01396
O1 0.00058 0.00067 0.00140
O2 -0.00196 -0.00249 0.00323
O3 0.00117 0.00266 -0.00099
O4 0.00084 0.00138 -0.00829
Si1 -0.00038 -0.00035 0.00272
Si2 0.00016 -0.00124 0.00307
Si3 -0.00076 0.00115 0.00015
Si4 0.00028 0.00196 0.00296
Si5 0.00197 0.00228 -0.00288
Si6 -0.00134 -0.00081 -0.00314
Si7 -0.01891 -0.02235 0.05920
Si8 0.00187 -0.00078 -0.00161
Si9 -0.00182 -0.00396 -0.00264
Si10 -0.00072 -0.00233 0.00016
Si11 0.07971 -0.00210 0.05952
Si12 -0.00364 -0.00375 0.00056
S1 0.00360 -0.00079 0.00001
S2 -0.00051 0.00189 -0.00267
S3 -0.00106 -0.00111 0.00324
S4 -0.00004 0.00134 0.00041
S5 -0.00019 0.00195 -0.00092
S6 0.00069 -0.00097 -0.00018
S7 -0.00113 0.00010 0.00051
S8 0.00031 0.00092 -0.00108
S9 -0.00213 0.00184 -0.00180
S10 0.00230 -0.00179 -0.00136
S11 0.00175 -0.00238 -0.00320
S12 -0.00027 -0.00149 -0.00006
S13 -0.00038 0.00066 0.00103
S14 0.00094 -0.00079 0.00280
S15 0.00156 -0.00205 -0.00093
S16 0.00231 -0.00043 0.00028
S17 -0.00050 -0.00628 0.00139
S18 -0.00474 0.00230 -0.00006
S19 0.00323 0.00015 0.00127
S20 -0.00851 0.00941 -0.00131
S21 -0.00004 -0.00001 -0.00018
S22 -0.00185 0.00622 -0.00046
S23 0.00028 0.00146 0.00329
S24 0.00035 -0.00008 0.00146
S25 -0.00039 0.00060 0.00053
S26 -0.00173 0.00321 0.00041
S27 -0.00401 0.00114 0.00028
S28 0.01402 0.00670 -0.00297
S29 0.00035 -0.00209 0.00629
S30 -0.00017 0.00183 -0.00236
S31 -0.00091 0.00018 0.00000
S32 -0.00015 0.00192 0.00121
S33 0.01011 -0.00114 0.00918
S34 -0.07365 0.01893 -0.12261
S35 0.00197 -0.00025 -0.00307
S36 -0.00095 0.00132 -0.00524
Mn1 -0.00051 -0.00072 -0.00548
Mn2 0.00143 -0.00371 0.00110
Mn3 0.00003 0.00015 -0.00093
Mn4 -0.00105 0.00198 0.00402
Mn5 -0.00088 0.00021 -0.00073
Mn6 0.00153 -0.00943 0.00707
Mn7 0.00402 -0.00171 -0.00258
Mn8 -0.00208 0.00090 0.00103

S34 moved by -0.00460 -0.00297 -0.01396
O1 0.00116 0.00082 0.00023
O2 -0.00076 -0.00076 0.00087
O3 -0.00066 -0.00238 0.00003
O4 0.00305 0.00386 0.00012
Si1 -0.00013 -0.00102 0.00427
Si2 0.00209 0.00122 -0.00066
Si3 -0.00101 0.00153 0.00115
Si4 -0.00012 0.00162 -0.00004
Si5 0.00180 0.00078 -0.00088
Si6 -0.00210 0.00018 0.00319
Si7 0.01558 0.02189 -0.05296
Si8 0.00072 0.00035 0.00064
Si9 -0.00234 0.00353 0.00308
Si10 -0.00020 0.00239 0.00433
Si11 -0.07493 -0.00046 -0.05649
Si12 -0.00279 -0.00281 0.00117
S1 0.00373 -0.00027 0.00049
S2 -0.00065 0.00217 -0.00346
S3 -0.00167 -0.00142 0.00271
S4 -0.00062 0.00103 -0.00046
S5 -0.00027 0.00212 -0.00050
S6 0.00135 -0.00097 0.00106
S7 -0.00157 -0.00006 0.00144
S8 0.00048 0.00059 -0.00015
S9 -0.00243 0.00109 -0.00107
S10 0.00214 -0.00201 -0.00191
S11 0.00163 -0.00147 -0.00207
S12 -0.00035 -0.00146 0.00006
S13 -0.00133 0.00036 -0.00170
S14 -0.00213 0.00038 -0.00182
S15 0.00154 -0.00192 -0.00145
S16 0.00237 -0.00018 -0.00045
S17 0.00609 0.00431 -0.00574
S18 -0.00487 0.00272 -0.00070
S19 0.00274 -0.00173 -0.00085
S20 0.00862 0.00900 -0.00923
S21 0.00026 -0.00076 -0.00035
S22 -0.00047 -0.00418 0.00212
S23 0.00015 0.00187 0.00205
S24 -0.00020 -0.00045 0.00057
S25 0.00122 -0.00036 -0.00198
S26 -0.00066 0.00192 -0.00242
S27 -0.00371 0.00015 -0.00131
S28 -0.00873 -0.01306 -0.00012
S29 0.00351 -0.00325 -0.00803
S30 0.00250 -0.00251 0.00103
S31 -0.00088 0.00005 0.00029
S32 -0.00026 0.00173 0.00117
S33 -0.01056 0.00203 -0.00765
S34 0.07300 -0.01790 0.12414
S35 0.00159 0.00043 -0.00375
S36 -0.00378 0.00288 0.00544
Mn1 -0.00091 0.00079 -0.00087
Mn2 0.00126 -0.00314 0.00317
Mn3 0.00028 0.00022 -0.00032
Mn4 -0.00218 -0.00137 -0.00343
Mn5 -0.00033 -0.00067 -0.00042
Mn6 0.00233 -0.00841 0.00290
Mn7 -0.00670 0.00184 0.00272
Mn8 -0.00089 -0.00084 0.00282

S35 moved by 0.01500 0.00006 0.00001
O1 0.00052 0.00232 0.00078
O2 -0.00092 -0.00022 0.00126
O3 -0.00035 -0.00068 0.00002
O4 0.00296 0.00308 -0.00395
Si1 0.04898 -0.04626 0.03800
Si2 0.00148 0.00061 0.00117
Si3 0.00646 -0.00544 -0.00239
Si4 -0.00067 0.00162 0.00258
Si5 0.00275 -0.00241 -0.00079
Si6 -0.00373 -0.00048 0.00095
Si7 -0.00107 0.00009 0.00279
Si8 0.00012 -0.00039 -0.00015
Si9 -0.00156 0.00026 -0.00046
Si10 -0.00141 0.00267 0.00427
Si11 0.00005 -0.00177 0.00145
Si12 -0.00596 -0.00247 -0.00099
S1 0.00402 -0.00068 0.00027
S2 0.00499 -0.01857 0.00312
S3 -0.00130 -0.00098 0.00326
S4 -0.00369 0.00115 -0.00329
S5 -0.00108 0.00259 0.00012
S6 0.00077 -0.00083 0.00029
S7 -0.00089 -0.00025 0.00017
S8 0.00077 0.00050 -0.00152
S9 -0.00267 0.00163 -0.00175
S10 0.00671 -0.00332 0.01285
S11 0.00183 -0.00193 -0.00332
S12 -0.00262 0.00030 -0.00004
S13 0.00022 0.00016 0.00003
S14 -0.00051 -0.00024 0.00016
S15 0.00608 0.00126 -0.00065
S16 -0.00142 0.00346 -0.00298
S17 0.00274 -0.00092 -0.00197
S18 -0.00326 0.00442 -0.00375
S19 0.00339 -0.00127 -0.00006
S20 -0.00005 0.00940 -0.00528
S21 0.00111 0.00021 -0.00009
S22 -0.00124 0.00094 0.00104
S23 0.00001 0.00104 0.00277
S24 0.00031 0.00064 0.00104
S25 0.00117 -0.00021 -0.00116
S26 0.00078 -0.00016 -0.00117
S27 -0.00377 0.00003 -0.00014
S28 0.00265 -0.00317 -0.00144
S29 0.00492 -0.00801 -0.00164
S30 0.00125 -0.00040 -0.00051
S31 0.00287 0.00030 -0.00350
S32 0.00032 0.00093 0.00194
S33 -0.00024 0.00048 0.00061
S34 0.00132 0.00012 0.00113
S35 -0.11832 0.09470 -0.00181
S36 -0.00223 0.00216 0.00028
Mn1 -0.00074 0.00026 -0.00328
Mn2 0.00024 -0.00024 -0.00063
Mn3 0.00067 -0.00015 0.00164
Mn4 -0.00158 0.00035 0.00020
Mn5 0.00661 -0.00973 -0.00836
Mn6 0.00221 -0.00906 0.00585
Mn7 -0.00155 0.00109 -0.00112
Mn8 0.04156 -0.01852 -0.03183

S35 moved by -0.01500 -0.00006 -0.00001
O1 0.00123 -0.00081 0.00084
O2 -0.00183 -0.00304 0.00284
O3 0.00085 0.00096 -0.00098
O4 0.00094 0.00219 -0.00430
Si1 -0.04923 0.04605 -0.03204
Si2 0.00078 -0.00062 0.00124
Si3 -0.00823 0.00810 0.00366
Si4 0.00084 0.00195 0.00036
Si5 0.00107 0.00545 -0.00296
Si6 0.00031 -0.00015 -0.00089
Si7 -0.00162 0.00005 0.00357
Si8 0.00245 -0.00005 -0.00081
Si9 -0.00260 -0.00067 0.00090
Si10 0.00051 -0.00260 0.00022
Si11 0.00084 -0.00065 0.00130
Si12 -0.00046 -0.00408 0.00269
S1 0.00331 -0.00039 0.00023
S2 -0.00609 0.02283 -0.00926
S3 -0.00143 -0.00155 0.00269
S4 0.00302 0.00123 0.00327
S5 0.00062 0.00148 -0.00154
S6 0.00127 -0.00112 0.00059
S7 -0.00181 0.00029 0.00178
S8 0.00001 0.00102 0.00029
S9 -0.00191 0.00130 -0.00115
S10 -0.00231 -0.00046 -0.01629
S11 0.00155 -0.00192 -0.00196
S12 0.00198 -0.00324 0.00004
S13 -0.00194 0.00084 -0.00070
S14 -0.00071 -0.00015 0.00081
S15 -0.00294 -0.00516 -0.00172
S16 0.00608 -0.00410 0.00284
S17 0.00290 -0.00098 -0.00239
S18 -0.00632 0.00062 0.00294
S19 0.00257 -0.00032 0.00047
S20 0.00024 0.00898 -0.00517
S21 -0.00086 -0.00098 -0.00043
S22 -0.00107 0.00111 0.00059
S23 0.00041 0.00229 0.00256
S24 -0.00019 -0.00120 0.00098
S25 -0.00034 0.00045 -0.00028
S26 -0.00316 0.00527 -0.00084
S27 -0.00395 0.00126 -0.00089
S28 0.00274 -0.00313 -0.00170
S29 -0.00108 0.00262 0.00002
S30 0.00110 -0.00037 -0.00080
S31 -0.00465 -0.00008 0.00383
S32 -0.00072 0.00270 0.00045
S33 -0.00046 0.00045 0.00060
S34 0.00143 -0.00007 0.00072
S35 0.11973 -0.09489 -0.00213
S36 -0.00249 0.00209 -0.00007
Mn1 -0.00070 -0.00017 -0.00311
Mn2 0.00245 -0.00658 0.00490
Mn3 -0.00034 0.00050 -0.00290
Mn4 -0.00167 0.00027 0.00039
Mn5 -0.00780 0.00951 0.00751
Mn6 0.00168 -0.00882 0.00414
Mn7 -0.00119 -0.00088 0.00130
Mn8 -0.04278 0.01735 0.03373

S35 moved by 0.00214 0.01485 -0.00004
O1 0.00148 0.00087 0.00117
O2 0.00002 -0.00087 0.00161
O3 0.00083 0.00123 -0.00105
O4 0.00164 0.00214 -0.00386
Si1 -0.04229 0.09408 -0.06381
Si2 0.00033 -0.00070 0.00075
Si3 -0.00499 0.00350 -0.00053
Si4 0.00028 0.00264 0.00080
Si5 -0.00368 0.00276 -0.00172
Si6 -0.00124 -0.00202 0.00017
Si7 -0.00152 -0.00021 0.00392
Si8 0.00134 -0.00219 -0.00247
Si9 -0.00188 -0.00085 0.00212
Si10 0.00007 -0.00271 0.00088
Si11 0.00107 -0.00078 0.00172
Si12 -0.00337 -0.00272 -0.00042
S1 0.00378 -0.00075 0.00037
S2 -0.01597 0.02305 -0.00879
S3 -0.00134 -0.00103 0.00316
S4 -0.00008 0.00097 0.00583
S5 0.00030 0.00154 -0.00071
S6 0.00123 -0.00104 0.00049
S7 -0.00127 -0.00004 0.00146
S8 0.00023 0.00053 -0.00008
S9 -0.00193 0.00148 0.00040
S10 0.00409 -0.00636 -0.00111
S11 0.00167 -0.00229 -0.00270
S12 0.00015 0.00099 -0.00098
S13 -0.00155 0.00108 -0.00097
S14 -0.00076 0.00005 0.00055
S15 0.00516 -0.00065 -0.00054
S16 0.00411 0.00358 -0.00777
S17 0.00280 -0.00071 -0.00260
S18 -0.00405 0.00016 -0.00009
S19 0.00282 0.00002 0.00050
S20 0.00014 0.00919 -0.00538
S21 -0.00100 0.00031 0.00027
S22 -0.00142 0.00123 0.00050
S23 0.00091 0.00427 0.00102
S24 0.00136 0.00103 0.00172
S25 0.00009 0.00071 -0.00025
S26 -0.00293 0.00549 -0.00099
S27 -0.00383 0.00202 -0.00040
S28 0.00257 -0.00321 -0.00185
S29 -0.00101 0.00217 -0.00016
S30 0.00110 -0.00058 -0.00050
S31 0.00009 -0.00060 0.00011
S32 -0.00075 0.00083 0.00201
S33 -0.00045 0.00048 0.00023
S34 0.00141 0.00012 0.00056
S35 0.08089 -0.14343 0.04856
S36 -0.00253 0.00221 -0.00009
Mn1 -0.00071 -0.00054 -0.00294
Mn2 0.00182 -0.00792 0.00500
Mn3 0.00012 0.00279 -0.00058
Mn4 -0.00154 0.00008 0.00068
Mn5 -0.01161 0.01597 0.01313
Mn6 0.00206 -0.00858 0.00474
Mn7 -0.00107 -0.00095 0.00086
Mn8 -0.01123 0.00216 0.00806

S35 moved by -0.00214 -0.01485 0.00004
O1 0.00026 0.00064 0.00044
O2 -0.00276 -0.00240 0.00251
O3 -0.00033 -0.00097 0.00011
O4 0.00226 0.00314 -0.00440
Si1 0.03923 -0.09307 0.06715
Si2 0.00192 0.00072 0.00164
Si3 0.00324 -0.00088 0.00184
Si4 -0.00011 0.00094 0.00213
Si5 0.00745 0.00033 -0.00207
Si6 -0.00218 0.00140 -0.00011
Si7 -0.00117 0.00035 0.00245
Si8 0.00124 0.00175 0.00153
Si9 -0.00229 0.00044 -0.00172
Si10 -0.00097 0.00277 0.00363
Si11 -0.00018 -0.00165 0.00104
Si12 -0.00304 -0.00384 0.00214
S1 0.00354 -0.00031 0.00013
S2 0.01442 -0.01861 0.00264
S3 -0.00139 -0.00150 0.00279
S4 -0.00057 0.00142 -0.00592
S5 -0.00077 0.00254 -0.00071
S6 0.00080 -0.00091 0.00038
S7 -0.00142 0.00006 0.00047
S8 0.00055 0.00099 -0.00115
S9 -0.00263 0.00143 -0.00330
S10 0.00038 0.00253 -0.00208
S11 0.00171 -0.00157 -0.00257
S12 -0.00074 -0.00392 0.00097
S13 -0.00018 -0.00007 0.00030
S14 -0.00047 -0.00044 0.00043
S15 -0.00200 -0.00329 -0.00182
S16 0.00058 -0.00416 0.00746
S17 0.00284 -0.00119 -0.00176
S18 -0.00558 0.00485 -0.00064
S19 0.00315 -0.00160 -0.00009
S20 0.00005 0.00920 -0.00507
S21 0.00124 -0.00115 -0.00081
S22 -0.00090 0.00082 0.00114
S23 -0.00049 -0.00103 0.00437
S24 -0.00126 -0.00158 0.00030
S25 0.00074 -0.00047 -0.00119
S26 0.00054 -0.00038 -0.00103
S27 -0.00389 -0.00073 -0.00064
S28 0.00281 -0.00309 -0.00129
S29 0.00485 -0.00756 -0.00147
S30 0.00125 -0.00019 -0.00081
S31 -0.00185 0.00085 0.00016
S32 0.00032 0.00280 0.00038
S33 -0.00025 0.00045 0.00098
S34 0.00133 -0.00008 0.00129
S35 -0.07396 0.14072 -0.05226
S36 -0.00218 0.00204 0.00030
Mn1 -0.00073 0.00062 -0.00344
Mn2 0.00086 0.00107 -0.00071
Mn3 0.00018 -0.00243 -0.00069
Mn4 -0.00171 0.00054 -0.00009
Mn5 0.00995 -0.01629 -0.01374
Mn6 0.00183 -0.00931 0.00526
Mn7 -0.00167 0.00115 -0.00067
Mn8 0.00813 -0.00191 -0.00408

S35 moved by 0.00460 0.00297 0.01396
O1 0.00253 0.00415 -0.00009
O2 -0.00319 -0.00310 0.00177
O3 0.00057 0.00132 -0.00043
O4 0.00032 0.00159 -0.00337
Si1 0.04009 -0.06074 0.08936
Si2 0.00199 -0.00448 -0.00049
Si3 -0.00176 -0.00514 -0.00472
Si4 0.00043 0.00141 -0.00071
Si5 0.00673 0.00339 0.00326
Si6 -0.00125 0.00047 -0.00084
Si7 -0.00155 0.00053 0.00238
Si8 0.00022 -0.00195 0.00190
Si9 -0.00255 -0.00053 0.00024
Si10 -0.00009 0.00017 0.00393
Si11 0.00052 -0.00024 -0.00010
Si12 0.00047 -0.00499 0.00170
S1 0.00316 0.00029 0.00078
S2 -0.00448 0.00717 -0.00950
S3 -0.00170 -0.00011 0.00349
S4 -0.00253 0.00425 0.00853
S5 -0.00011 0.00183 0.00096
S6 0.00153 -0.00005 0.00159
S7 -0.00204 0.00098 0.00240
S8 -0.00035 0.00129 0.00117
S9 -0.00251 0.00552 0.00443
S10 0.01288 -0.00607 0.01167
S11 0.00142 -0.00182 -0.00129
S12 -0.00103 -0.00067 -0.00110
S13 -0.00126 0.00037 -0.00045
S14 -0.00056 -0.00024 0.00063
S15 0.00330 -0.00072 -0.00213
S16 -0.00001 -0.00765 0.00304
S17 0.00301 -0.00127 -0.00173
S18 -0.00579 0.00232 -0.00113
S19 0.00292 -0.00103 0.00000
S20 0.00032 0.00873 -0.00455
S21 0.00099 0.00112 0.00075
S22 -0.00093 0.00102 0.00091
S23 0.00003 0.00085 0.00207
S24 0.00002 0.00012 0.00020
S25 0.00062 0.00026 -0.00134
S26 -0.00128 0.00260 -0.00142
S27 -0.00372 0.00089 -0.00098
S28 0.00281 -0.00308 -0.00142
S29 0.00239 -0.00367 -0.00219
S30 0.00121 -0.00021 -0.00071
S31 -0.00573 0.00059 0.00318
S32 -0.00029 0.00165 0.00142
S33 -0.00033 0.00027 0.00108
S34 0.00144 -0.00016 0.00127
S35 -0.01492 0.04295 -0.15217
S36 -0.00232 0.00197 0.00036
Mn1 -0.00079 0.00028 -0.00380
Mn2 0.00094 -0.00427 0.00341
Mn3 0.00220 0.00072 -0.00325
Mn4 -0.00173 0.00048 -0.00031
Mn5 -0.00743 0.01049 0.01567
Mn6 0.00224 -0.00846 0.00254
Mn7 -0.00152 0.00011 0.00028
Mn8 -0.02356 0.00852 0.02385

S35 moved by -0.00460 -0.00297 -0.01396
O1 -0.00079 -0.00265 0.00174
O2 0.00046 -0.00016 0.00233
O3 -0.00005 -0.00101 -0.00055
O4 0.00355 0.00366 -0.00488
Si1 -0.04215 0.06311 -0.08438
Si2 0.00028 0.00442 0.00291
Si3 -0.00004 0.00784 0.00597
Si4 -0.00026 0.00216 0.00363
Si5 -0.00298 -0.00028 -0.00702
Si6 -0.00217 -0.00111 0.00089
Si7 -0.00115 -0.00038 0.00399
Si8 0.00235 0.00151 -0.00288
Si9 -0.00161 0.00012 0.00023
Si10 -0.00081 -0.00013 0.00053
Si11 0.00038 -0.00216 0.00285
Si12 -0.00683 -0.00157 0.00004
S1 0.00416 -0.00135 -0.00028
S2 0.00339 -0.00321 0.00339
S3 -0.00104 -0.00242 0.00246
S4 0.00195 -0.00197 -0.00872
S5 -0.00034 0.00224 -0.00237
S6 0.00051 -0.00189 -0.00070
S7 -0.00066 -0.00094 -0.00045
S8 0.00113 0.00024 -0.00239
S9 -0.00206 -0.00253 -0.00719
S10 -0.00874 0.00239 -0.01516
S11 0.00196 -0.00203 -0.00398
S12 0.00041 -0.00229 0.00109
S13 -0.00046 0.00064 -0.00021
S14 -0.00066 -0.00015 0.00035
S15 -0.00020 -0.00325 -0.00026
S16 0.00474 0.00713 -0.00324
S17 0.00263 -0.00063 -0.00263
S18 -0.00383 0.00268 0.00040
S19 0.00305 -0.00055 0.00042
S20 -0.00012 0.00964 -0.00590
S21 -0.00077 -0.00191 -0.00123
S22 -0.00139 0.00104 0.00071
S23 0.00040 0.00249 0.00323
S24 0.00013 -0.00065 0.00182
S25 0.00020 -0.00001 -0.00009
S26 -0.00110 0.00253 -0.00059
S27 -0.00400 0.00041 -0.00004
S28 0.00257 -0.00322 -0.00172
S29 0.00138 -0.00164 0.00055
S30 0.00114 -0.00055 -0.00060
S31 0.00389 -0.00034 -0.00288
S32 -0.00013 0.00200 0.00097
S33 -0.00037 0.00066 0.00013
S34 0.00131 0.00020 0.00058
S35 0.02051 -0.04737 0.14682
S36 -0.00240 0.00228 -0.00016
Mn1 -0.00065 -0.00020 -0.00260
Mn2 0.00174 -0.00257 0.00083
Mn3 -0.00190 -0.00036 0.00197
Mn4 -0.00153 0.00013 0.00091
Mn5 0.00549 -0.01022 -0.01609
Mn6 0.00165 -0.00940 0.00744
Mn7 -0.00123 0.00008 -0.00007
Mn8 0.02105 -0.00850 -0.01989

S36 moved by 0.01500 0.00006 0.00001
O1 0.00094 0.00094 0.00049
O2 -0.00155 -0.00229 0.00285
O3 0.00212 0.00117 -0.00100
O4 -0.00324 0.01038 -0.00538
Si1 -0.00035 -0.00038 0.00340
Si2 -0.00059 -0.00040 0.00186
Si3 -0.00088 0.00112 0.00080
Si4 0.00010 0.00231 0.00114
Si5 0.00209 0.00194 -0.00219
Si6 -0.00293 -0.00007 -0.00115
Si7 -0.00665 -0.00514 0.00859
Si8 0.00166 -0.00001 -0.00017
Si9 -0.00531 0.00111 -0.00035
Si10 -0.00040 -0.00136 0.00216
Si11 0.07797 -0.08273 -0.02563
Si12 -0.00489 -0.00590 0.00170
S1 0.00388 -0.00028 0.00043
S2 -0.00051 0.00195 -0.00310
S3 -0.00133 -0.00135 0.00302
S4 -0.00035 0.00113 0.00002
S5 -0.00018 0.00205 -0.00078
S6 0.00105 -0.00089 0.00025
S7 -0.00058 -0.00043 0.00103
S8 0.00064 0.00053 -0.00051
S9 -0.00165 0.00109 -0.00144
S10 0.00224 -0.00193 -0.00162
S11 0.00163 -0.00298 -0.00169
S12 -0.00009 -0.00157 -0.00005
S13 -0.00034 0.00052 -0.00049
S14 -0.00106 -0.00023 0.00049
S15 0.00138 -0.00204 -0.00107
S16 0.00229 -0.00038 0.00000
S17 0.00300 -0.00026 -0.00365
S18 -0.00483 0.00244 -0.00026
S19 0.00316 -0.00030 0.00054
S20 0.00125 0.00912 -0.00735
S21 -0.00019 0.00011 -0.00050
S22 0.00702 0.00524 0.00327
S23 0.00053 0.00116 0.00319
S24 0.00028 -0.00054 0.00097
S25 0.00032 0.00024 -0.00086
S26 -0.00156 0.00275 -0.00201
S27 -0.00393 0.00055 -0.00065
S28 0.00679 -0.00238 -0.00125
S29 0.00196 -0.00235 -0.00007
S30 0.00180 -0.00083 -0.00140
S31 0.00002 0.00043 0.00015
S32 -0.00014 0.00191 0.00106
S33 -0.00429 0.00061 0.00208
S34 0.02114 -0.00996 -0.00201
S35 0.00191 -0.00011 -0.00337
S36 -0.15941 0.06428 0.01472
Mn1 -0.00062 0.00009 -0.00213
Mn2 0.00116 -0.00334 0.00226
Mn3 0.00009 0.00031 -0.00089
Mn4 0.02756 0.01815 -0.01912
Mn5 -0.00130 -0.00004 -0.00040
Mn6 0.00060 -0.00784 0.00499
Mn7 0.03406 0.00442 0.02940
Mn8 -0.00155 0.00028 0.00170

S36 moved by -0.01500 -0.00006 -0.00001
O1 0.00080 0.00056 0.00113
O2 -0.00118 -0.00097 0.00126
O3 -0.00159 -0.00088 0.00003
O4 0.00709 -0.00528 -0.00287
Si1 -0.00016 -0.00098 0.00359
Si2 0.00282 0.00037 0.00054
Si3 -0.00090 0.00156 0.00051
Si4 0.00010 0.00127 0.00176
Si5 0.00167 0.00113 -0.00157
Si6 -0.00050 -0.00056 0.00121
Si7 0.00397 0.00533 -0.00227
Si8 0.00093 -0.00041 -0.00078
Si9 0.00109 -0.00150 0.00079
Si10 -0.00050 0.00140 0.00231
Si11 -0.07729 0.08320 0.02936
Si12 -0.00143 -0.00063 -0.00001
S1 0.00342 -0.00080 0.00007
S2 -0.00066 0.00211 -0.00303
S3 -0.00140 -0.00118 0.00293
S4 -0.00030 0.00124 -0.00006
S5 -0.00029 0.00202 -0.00065
S6 0.00100 -0.00105 0.00063
S7 -0.00211 0.00045 0.00092
S8 0.00012 0.00100 -0.00071
S9 -0.00291 0.00185 -0.00143
S10 0.00219 -0.00187 -0.00165
S11 0.00173 -0.00085 -0.00359
S12 -0.00054 -0.00139 0.00005
S13 -0.00139 0.00048 -0.00017
S14 -0.00018 -0.00016 0.00049
S15 0.00172 -0.00194 -0.00131
S16 0.00239 -0.00023 -0.00018
S17 0.00265 -0.00166 -0.00070
S18 -0.00478 0.00258 -0.00049
S19 0.00281 -0.00127 -0.00012
S20 -0.00105 0.00925 -0.00308
S21 0.00042 -0.00088 -0.00002
S22 -0.00934 -0.00329 -0.00168
S23 -0.00010 0.00216 0.00215
S24 -0.00013 0.00000 0.00105
S25 0.00049 0.00001 -0.00057
S26 -0.00085 0.00240 0.00003
S27 -0.00379 0.00075 -0.00038
S28 -0.00129 -0.00393 -0.00190
S29 0.00184 -0.00301 -0.00151
S30 0.00059 0.00000 0.00000
S31 -0.00181 -0.00019 0.00014
S32 -0.00028 0.00173 0.00132
S33 0.00362 0.00029 -0.00094
S34 -0.01888 0.01033 0.00382
S35 0.00166 0.00028 -0.00346
S36 0.15670 -0.06171 -0.01463
Mn1 -0.00083 0.00000 -0.00426
Mn2 0.00153 -0.00351 0.00200
Mn3 0.00022 0.00005 -0.00037
Mn4 -0.03140 -0.01845 0.02065
Mn5 0.00008 -0.00040 -0.00072
Mn6 0.00329 -0.01004 0.00499
Mn7 -0.03769 -0.00455 -0.03075
Mn8 -0.00143 -0.00020 0.00214

S36 moved by 0.00214 0.01485 -0.00004
O1 0.00057 0.00064 0.00137
O2 -0.00136 -0.00176 0.00242
O3 0.00406 0.00232 -0.00198
O4 0.00216 0.03928 -0.00830
Si1 -0.00020 -0.00106 0.00348
Si2 0.00109 -0.00219 0.00252
Si3 -0.00081 0.00119 0.00036
Si4 -0.00120 -0.00084 -0.00049
Si5 0.00199 0.00184 -0.00180
Si6 -0.00223 -0.00087 -0.00151
Si7 0.00116 0.00573 -0.00028
Si8 0.00171 -0.00025 -0.00145
Si9 -0.01003 0.00409 0.00054
Si10 -0.00161 0.00197 0.00086
Si11 -0.05760 0.11948 0.03225
Si12 -0.01341 -0.01444 0.00679
S1 0.00534 0.00246 0.00159
S2 -0.00061 0.00243 -0.00315
S3 -0.00151 -0.00159 0.00326
S4 -0.00008 0.00145 0.00003
S5 -0.00002 0.00213 -0.00099
S6 0.00097 -0.00067 0.00028
S7 -0.00136 0.00118 0.00105
S8 -0.00006 0.00186 -0.00021
S9 -0.00235 0.00246 -0.00136
S10 0.00220 -0.00182 -0.00160
S11 0.00171 0.00175 -0.00467
S12 0.00024 -0.00210 -0.00032
S13 -0.00045 0.00064 0.00025
S14 0.00127 -0.00057 0.00088
S15 0.00107 -0.00203 -0.00118
S16 0.00235 -0.00027 -0.00024
S17 0.00344 -0.00284 -0.00244
S18 -0.00484 0.00252 -0.00049
S19 0.00342 -0.00080 0.00077
S20 -0.00026 0.00831 -0.00401
S21 -0.00002 0.00026 -0.00014
S22 0.01389 0.00311 0.00450
S23 0.00098 0.00063 0.00308
S24 0.00050 -0.00025 0.00144
S25 0.00033 -0.00011 -0.00022
S26 -0.00131 0.00297 0.00261
S27 -0.00402 0.00054 -0.00007
S28 0.00272 -0.00582 -0.00261
S29 0.00189 -0.00362 -0.00111
S30 -0.00104 0.00046 -0.00475
S31 0.00111 0.00125 -0.00016
S32 -0.00002 0.00282 0.00051
S33 -0.00621 0.00513 0.00992
S34 -0.00902 -0.00160 0.00408
S35 0.00184 0.00013 -0.00360
S36 0.04135 -0.18773 -0.03692
Mn1 -0.00069 0.00073 -0.00359
Mn2 0.00210 -0.00409 0.00152
Mn3 0.00041 -0.00053 0.00042
Mn4 0.01498 0.01867 -0.01030
Mn5 -0.00089 -0.00127 -0.00016
Mn6 0.00193 -0.00977 0.00422
Mn7 0.00614 0.00815 0.00724
Mn8 -0.00172 0.00032 0.00186

S36 moved by -0.00214 -0.01485 0.00004
O1 0.00116 0.00085 0.00026
O2 -0.00136 -0.00149 0.00168
O3 -0.00356 -0.00204 0.00102
O4 0.00156 -0.03308 -0.00002
Si1 -0.00031 -0.00030 0.00351
Si2 0.00115 0.00218 -0.00012
Si3 -0.00097 0.00149 0.00094
Si4 0.00135 0.00443 0.00341
Si5 0.00177 0.00122 -0.00196
Si6 -0.00119 0.00022 0.00157
Si7 -0.00388 -0.00561 0.00667
Si8 0.00088 -0.00018 0.00048
Si9 0.00585 -0.00453 -0.00011
Si10 0.00071 -0.00193 0.00360
Si11 0.05376 -0.11573 -0.02695
Si12 0.00691 0.00783 -0.00502
S1 0.00200 -0.00351 -0.00108
S2 -0.00055 0.00163 -0.00298
S3 -0.00122 -0.00094 0.00269
S4 -0.00057 0.00092 -0.00007
S5 -0.00044 0.00194 -0.00043
S6 0.00108 -0.00128 0.00060
S7 -0.00132 -0.00116 0.00090
S8 0.00084 -0.00034 -0.00102
S9 -0.00221 0.00047 -0.00151
S10 0.00224 -0.00199 -0.00167
S11 0.00167 -0.00564 -0.00057
S12 -0.00086 -0.00086 0.00031
S13 -0.00128 0.00037 -0.00091
S14 -0.00249 0.00018 0.00009
S15 0.00202 -0.00195 -0.00120
S16 0.00233 -0.00035 0.00007
S17 0.00220 0.00095 -0.00193
S18 -0.00477 0.00250 -0.00026
S19 0.00255 -0.00077 -0.00035
S20 0.00046 0.01007 -0.00645
S21 0.00025 -0.00104 -0.00038
S22 -0.01632 -0.00106 -0.00291
S23 -0.00056 0.00270 0.00225
S24 -0.00036 -0.00028 0.00058
S25 0.00049 0.00036 -0.00122
S26 -0.00108 0.00217 -0.00463
S27 -0.00370 0.00076 -0.00095
S28 0.00265 -0.00048 -0.00053
S29 0.00193 -0.00175 -0.00046
S30 0.00337 -0.00125 0.00333
S31 -0.00288 -0.00101 0.00045
S32 -0.00039 0.00083 0.00187
S33 0.00544 -0.00416 -0.00856
S34 0.01178 0.00156 -0.00224
S35 0.00173 0.00003 -0.00322
S36 -0.03986 0.18555 0.03363
Mn1 -0.00075 -0.00065 -0.00280
Mn2 0.00059 -0.00277 0.00274
Mn3 -0.00011 0.00090 -0.00169
Mn4 -0.01923 -0.01866 0.01183
Mn5 -0.00033 0.00083 -0.00097
Mn6 0.00195 -0.00809 0.00577
Mn7 -0.00889 -0.00785 -0.00705
Mn8 -0.00126 -0.00024 0.00198

S36 moved by 0.00460 0.00297 0.01396
O1 0.00034 0.00065 0.00172
O2 -0.00175 -0.00304 0.00403
O3 0.00301 0.00190 -0.00154
O4 0.00113 0.00490 -0.00978
Si1 -0.00016 -0.00056 0.00266
Si2 0.00052 -0.00113 0.00291
Si3 -0.00074 0.00090 0.00009
Si4 -0.00046 0.00194 0.00271
Si5 0.00211 0.00265 -0.00295
Si6 -0.00387 -0.00070 -0.00464
Si7 -0.00154 -0.00209 0.00717
Si8 0.00229 -0.00079 -0.00192
Si9 -0.00681 0.00186 -0.00026
Si10 -0.00159 -0.00086 -0.00173
Si11 -0.01199 0.03340 0.03592
Si12 -0.00493 -0.00541 0.00215
S1 0.00386 -0.00046 0.00014
S2 -0.00062 0.00215 -0.00278
S3 -0.00129 -0.00135 0.00315
S4 0.00014 0.00130 0.00052
S5 0.00004 0.00202 -0.00084
S6 0.00078 -0.00076 0.00005
S7 -0.00109 0.00044 0.00055
S8 0.00059 0.00070 -0.00089
S9 -0.00219 0.00164 -0.00167
S10 0.00221 -0.00178 -0.00143
S11 0.00171 -0.00272 -0.00280
S12 -0.00032 -0.00172 -0.00012
S13 0.00037 0.00071 0.00116
S14 -0.00007 -0.00022 0.00239
S15 0.00151 -0.00205 -0.00085
S16 0.00224 -0.00038 0.00024
S17 0.00179 -0.00078 -0.00326
S18 -0.00476 0.00217 -0.00001
S19 0.00411 0.00069 0.00213
S20 0.00053 0.00937 -0.00686
S21 -0.00033 -0.00020 -0.00007
S22 0.00774 0.00367 0.00124
S23 0.00075 0.00138 0.00278
S24 0.00040 0.00001 0.00166
S25 -0.00014 0.00023 0.00018
S26 -0.00179 0.00439 0.00406
S27 -0.00442 0.00098 0.00037
S28 0.00366 -0.00393 -0.00254
S29 0.00331 -0.00376 0.00354
S30 0.00008 0.00847 0.01097
S31 -0.00043 0.00042 -0.00008
S32 -0.00010 0.00215 0.00094
S33 -0.00805 0.00605 0.01488
S34 0.00801 -0.00267 -0.00572
S35 0.00199 -0.00017 -0.00318
S36 -0.02302 -0.05262 -0.09921
Mn1 -0.00001 -0.00035 -0.00369
Mn2 0.00250 -0.00420 0.00080
Mn3 -0.00003 0.00028 -0.00108
Mn4 -0.00585 -0.00185 0.00920
Mn5 -0.00077 -0.00037 -0.00041
Mn6 0.00145 -0.00882 0.00535
Mn7 0.03221 0.00678 0.03380
Mn8 -0.00229 0.00156 0.00084

S36 moved by -0.00460 -0.00297 -0.01396
O1 0.00141 0.00086 -0.00010
O2 -0.00098 -0.00023 0.00009
O3 -0.00251 -0.00162 0.00059
O4 0.00273 0.00022 0.00156
Si1 -0.00034 -0.00080 0.00433
Si2 0.00172 0.00112 -0.00051
Si3 -0.00104 0.00176 0.00122
Si4 0.00065 0.00163 0.00019
Si5 0.00166 0.00042 -0.00082
Si6 0.00042 0.00007 0.00472
Si7 -0.00121 0.00220 -0.00075
Si8 0.00029 0.00036 0.00096
Si9 0.00263 -0.00229 0.00069
Si10 0.00068 0.00093 0.00622
Si11 0.01270 -0.03582 -0.03377
Si12 -0.00141 -0.00110 -0.00046
S1 0.00346 -0.00062 0.00036
S2 -0.00054 0.00191 -0.00335
S3 -0.00143 -0.00118 0.00279
S4 -0.00079 0.00107 -0.00058
S5 -0.00051 0.00206 -0.00058
S6 0.00126 -0.00119 0.00083
S7 -0.00161 -0.00042 0.00141
S8 0.00018 0.00082 -0.00034
S9 -0.00237 0.00129 -0.00120
S10 0.00222 -0.00202 -0.00184
S11 0.00167 -0.00110 -0.00248
S12 -0.00030 -0.00123 0.00011
S13 -0.00209 0.00029 -0.00183
S14 -0.00115 -0.00017 -0.00134
S15 0.00159 -0.00193 -0.00153
S16 0.00244 -0.00023 -0.00041
S17 0.00386 -0.00111 -0.00112
S18 -0.00485 0.00286 -0.00074
S19 0.00186 -0.00227 -0.00172
S20 -0.00033 0.00901 -0.00360
S21 0.00056 -0.00057 -0.00045
S22 -0.01008 -0.00162 0.00041
S23 -0.00032 0.00194 0.00256
S24 -0.00026 -0.00055 0.00036
S25 0.00096 0.00002 -0.00162
S26 -0.00060 0.00070 -0.00611
S27 -0.00330 0.00032 -0.00140
S28 0.00172 -0.00234 -0.00059
S29 0.00047 -0.00158 -0.00519
S30 0.00223 -0.00915 -0.01191
S31 -0.00136 -0.00019 0.00038
S32 -0.00032 0.00149 0.00145
S33 0.00721 -0.00498 -0.01341
S34 -0.00515 0.00266 0.00756
S35 0.00158 0.00034 -0.00364
S36 0.02118 0.05738 0.10188
Mn1 -0.00142 0.00044 -0.00268
Mn2 0.00019 -0.00264 0.00346
Mn3 0.00033 0.00008 -0.00017
Mn4 0.00264 0.00248 -0.00885
Mn5 -0.00045 -0.00007 -0.00074
Mn6 0.00243 -0.00905 0.00464
Mn7 -0.03754 -0.00712 -0.03594
Mn8 -0.00067 -0.00152 0.00300

Mn1 moved by 0.01500 0.00006 0.00001
O1 0.00123 -0.00421 0.00128
O2 -0.00450 -0.00316 0.00287
O3 0.00070 0.00097 -0.00095
O4 0.00165 0.00195 -0.00336
Si1 -0.00109 -0.00088 0.00350
Si2 0.00109 -0.00099 0.00122
Si3 0.00037 0.00411 0.00042
Si4 0.00042 0.00118 0.00163
Si5 0.00412 0.00270 -0.00281
Si6 0.01196 0.00150 -0.00025
Si7 -0.00935 0.01104 0.00187
Si8 -0.01179 0.01559 0.00291
Si9 -0.00294 -0.00107 0.00067
Si10 0.00182 -0.00045 -0.00225
Si11 -0.00027 -0.00103 -0.00107
Si12 -0.00269 -0.00297 0.00035
S1 0.00356 -0.00049 0.00027
S2 -0.00004 0.00233 -0.00284
S3 -0.00177 -0.00167 0.00310
S4 -0.00081 0.00105 -0.00014
S5 -0.00017 0.00202 -0.00074
S6 0.00134 -0.00060 0.00056
S7 -0.00143 0.00020 0.00094
S8 -0.00008 0.00133 -0.00069
S9 -0.00230 0.00208 -0.00170
S10 0.00229 -0.00249 -0.00191
S11 0.00133 -0.00132 -0.00281
S12 -0.00031 -0.00152 -0.00010
S13 0.01562 0.02139 -0.01000
S14 -0.00293 0.00057 0.00064
S15 0.00132 -0.00207 -0.00091
S16 0.00187 0.00001 -0.00029
S17 0.00802 -0.01097 -0.00648
S18 -0.00536 0.00244 -0.00030
S19 0.00140 0.00021 0.00111
S20 0.01017 -0.00474 0.01233
S21 0.00152 -0.00012 -0.00032
S22 -0.00181 0.00115 0.00154
S23 0.00017 0.00157 0.00240
S24 0.00078 -0.00301 -0.00114
S25 0.00700 -0.00086 0.00188
S26 -0.00037 0.00245 0.00060
S27 0.02972 0.00014 0.02343
S28 0.00428 -0.00457 -0.00119
S29 0.00115 -0.00245 0.00029
S30 0.00474 -0.00297 -0.00169
S31 -0.00142 0.00009 -0.00006
S32 -0.00031 0.00194 0.00134
S33 -0.00136 0.00185 0.00150
S34 0.00309 -0.00142 0.00088
S35 0.00176 0.00010 -0.00348
S36 -0.00225 0.00215 0.00083
Mn1 -0.06358 -0.00951 -0.02916
Mn2 -0.00802 -0.00770 0.00086
Mn3 0.00064 -0.00007 -0.00060
Mn4 0.00082 -0.00025 -0.00029
Mn5 -0.00047 -0.00016 -0.00037
Mn6 0.00329 -0.01075 0.00556
Mn7 -0.00100 0.00062 -0.00078
Mn8 -0.00085 -0.00024 0.00195

Mn1 moved by -0.01500 -0.00006 -0.00001
O1 0.00052 0.00570 0.00034
O2 0.00172 -0.00010 0.00123
O3 -0.00019 -0.00069 -0.00001
O4 0.00224 0.00330 -0.00487
Si1 0.00058 -0.00048 0.00350
Si2 0.00117 0.00097 0.00118
Si3 -0.00215 -0.00142 0.00089
Si4 -0.00025 0.00239 0.00129
Si5 -0.00034 0.00037 -0.00095
Si6 -0.01538 -0.00227 0.00043
Si7 0.00665 -0.01090 0.00461
Si8 0.01433 -0.01606 -0.00391
Si9 -0.00122 0.00066 -0.00023
Si10 -0.00269 0.00055 0.00675
Si11 0.00115 -0.00139 0.00375
Si12 -0.00369 -0.00358 0.00136
S1 0.00376 -0.00057 0.00024
S2 -0.00112 0.00173 -0.00329
S3 -0.00095 -0.00085 0.00284
S4 0.00016 0.00132 0.00009
S5 -0.00030 0.00205 -0.00068
S6 0.00070 -0.00134 0.00032
S7 -0.00127 -0.00016 0.00101
S8 0.00085 0.00020 -0.00054
S9 -0.00227 0.00085 -0.00117
S10 0.00215 -0.00132 -0.00136
S11 0.00205 -0.00253 -0.00247
S12 -0.00031 -0.00143 0.00010
S13 -0.01774 -0.02123 0.00983
S14 0.00172 -0.00097 0.00034
S15 0.00178 -0.00191 -0.00147
S16 0.00281 -0.00062 0.00011
S17 -0.00242 0.00899 0.00202
S18 -0.00425 0.00258 -0.00046
S19 0.00456 -0.00179 -0.00071
S20 -0.00976 0.02329 -0.02300
S21 -0.00127 -0.00065 -0.00020
S22 -0.00051 0.00090 0.00007
S23 0.00025 0.00176 0.00293
S24 -0.00064 0.00247 0.00316
S25 -0.00624 0.00113 -0.00327
S26 -0.00202 0.00267 -0.00262
S27 -0.03647 0.00131 -0.02294
S28 0.00111 -0.00174 -0.00195
S29 0.00264 -0.00291 -0.00189
S30 -0.00238 0.00220 0.00037
S31 -0.00038 0.00014 0.00035
S32 -0.00010 0.00170 0.00104
S33 0.00063 -0.00090 -0.00025
S34 -0.00033 0.00148 0.00097
S35 0.00181 0.00007 -0.00334
S36 -0.00246 0.00211 -0.00060
Mn1 0.06155 0.01032 0.02096
Mn2 0.01070 0.00088 0.00334
Mn3 -0.00033 0.00044 -0.00067
Mn4 -0.00411 0.00085 0.00088
Mn5 -0.00074 -0.00029 -0.00077
Mn6 0.00060 -0.00716 0.00443
Mn7 -0.00175 -0.00043 0.00097
Mn8 -0.00212 0.00030 0.00190

Mn1 moved by 0.00214 0.01485 -0.00004
O1 -0.00217 -0.00293 0.00064
O2 -0.00759 -0.00420 0.00407
O3 0.00017 0.00066 -0.00104
O4 0.00225 0.00283 -0.00426
Si1 -0.00006 0.00038 0.00278
Si2 0.00103 0.00049 0.00231
Si3 0.00061 0.00577 -0.00017
Si4 -0.00051 0.00323 0.00151
Si5 0.00272 0.00439 -0.00386
Si6 0.01562 -0.00756 0.00128
Si7 0.00949 -0.01845 0.00520
Si8 0.01280 0.00340 0.01052
Si9 -0.00020 -0.00088 0.00221
Si10 -0.00941 -0.00865 0.00785
Si11 0.00027 -0.00189 0.00172
Si12 -0.00432 -0.00308 0.00082
S1 0.00392 -0.00080 0.00027
S2 -0.00005 0.00142 -0.00216
S3 -0.00205 -0.00027 0.00274
S4 -0.00069 0.00066 0.00003
S5 -0.00014 0.00113 -0.00039
S6 0.00140 -0.00109 0.00020
S7 -0.00131 -0.00030 0.00092
S8 0.00107 -0.00037 -0.00051
S9 -0.00233 0.00069 -0.00140
S10 0.00216 -0.00301 -0.00215
S11 0.00220 -0.00323 -0.00271
S12 -0.00041 -0.00133 -0.00015
S13 0.01859 0.04008 -0.01977
S14 -0.00151 0.00109 0.00110
S15 0.00173 -0.00228 -0.00073
S16 0.00228 -0.00070 0.00043
S17 -0.00440 0.01873 0.00854
S18 -0.00471 0.00137 -0.00032
S19 0.00280 0.00344 0.00137
S20 -0.01338 0.02825 -0.02462
S21 -0.00021 -0.00061 -0.00089
S22 -0.00189 0.00074 -0.00144
S23 -0.00010 0.00216 0.00203
S24 -0.00107 0.00010 0.00114
S25 0.00209 0.00840 -0.00432
S26 -0.00109 0.00530 -0.00126
S27 0.00190 0.00864 0.00293
S28 0.00027 -0.00104 -0.00226
S29 0.00393 -0.00222 -0.00366
S30 0.00123 -0.00227 -0.00079
S31 -0.00005 -0.00045 0.00076
S32 -0.00008 0.00174 0.00158
S33 -0.00078 0.00179 0.00037
S34 -0.00023 0.00253 0.00015
S35 0.00200 -0.00053 -0.00310
S36 -0.00231 0.00282 -0.00037
Mn1 -0.01820 -0.07507 0.01455
Mn2 -0.00390 -0.00726 -0.00435
Mn3 -0.00002 0.00124 -0.00059
Mn4 -0.00532 0.00205 0.00201
Mn5 -0.00047 0.00028 -0.00107
Mn6 0.00144 -0.00556 0.00338
Mn7 -0.00104 -0.00104 0.00121
Mn8 -0.00202 0.00126 0.00174

Mn1 moved by -0.00214 -0.01485 0.00004
O1 0.00390 0.00443 0.00095
O2 0.00483 0.00095 0.00004
O3 0.00033 -0.00037 0.00008
O4 0.00163 0.00243 -0.00399
Si1 -0.00044 -0.00174 0.00422
Si2 0.00122 -0.00051 0.00008
Si3 -0.00236 -0.00306 0.00147
Si4 0.00068 0.00035 0.00142
Si5 0.00106 -0.00132 0.00011
Si6 -0.01906 0.00689 -0.00122
Si7 -0.01218 0.01862 0.00129
Si8 -0.01014 -0.00389 -0.01131
Si9 -0.00395 0.00047 -0.00177
Si10 0.00848 0.00865 -0.00335
Si11 0.00063 -0.00053 0.00102
Si12 -0.00207 -0.00348 0.00090
S1 0.00340 -0.00026 0.00023
S2 -0.00111 0.00263 -0.00397
S3 -0.00067 -0.00225 0.00320
S4 0.00003 0.00171 -0.00007
S5 -0.00033 0.00294 -0.00103
S6 0.00065 -0.00086 0.00068
S7 -0.00138 0.00034 0.00103
S8 -0.00030 0.00189 -0.00071
S9 -0.00224 0.00225 -0.00147
S10 0.00227 -0.00080 -0.00112
S11 0.00119 -0.00063 -0.00256
S12 -0.00022 -0.00162 0.00014
S13 -0.02188 -0.04070 0.02042
S14 0.00030 -0.00148 -0.00013
S15 0.00137 -0.00170 -0.00165
S16 0.00240 0.00008 -0.00061
S17 0.01043 -0.02101 -0.01362
S18 -0.00490 0.00364 -0.00043
S19 0.00318 -0.00502 -0.00095
S20 0.01326 -0.00979 0.01359
S21 0.00044 -0.00017 0.00037
S22 -0.00043 0.00131 0.00305
S23 0.00052 0.00117 0.00330
S24 0.00121 -0.00061 0.00090
S25 -0.00140 -0.00780 0.00309
S26 -0.00130 -0.00018 -0.00077
S27 -0.00981 -0.00742 -0.00413
S28 0.00511 -0.00525 -0.00087
S29 -0.00012 -0.00313 0.00203
S30 0.00110 0.00150 -0.00051
S31 -0.00175 0.00069 -0.00048
S32 -0.00034 0.00190 0.00081
S33 0.00007 -0.00086 0.00084
S34 0.00298 -0.00249 0.00170
S35 0.00157 0.00069 -0.00372
S36 -0.00241 0.00144 0.00058
Mn1 0.01855 0.07685 -0.02121
Mn2 0.00660 0.00047 0.00858
Mn3 0.00033 -0.00088 -0.00068
Mn4 0.00203 -0.00145 -0.00140
Mn5 -0.00075 -0.00073 -0.00007
Mn6 0.00244 -0.01235 0.00660
Mn7 -0.00171 0.00123 -0.00101
Mn8 -0.00095 -0.00120 0.00210

Mn1 moved by 0.00460 0.00297 0.01396
O1 -0.00283 -0.00868 0.00439
O2 -0.00035 -0.00093 0.00211
O3 0.00034 0.00036 -0.00194
O4 0.00302 0.00393 -0.00494
Si1 0.00007 -0.00148 0.00338
Si2 0.00169 -0.00078 0.00128
Si3 0.00125 0.00603 -0.00415
Si4 0.00035 0.00179 0.00317
Si5 0.00228 0.00078 -0.00047
Si6 -0.00426 0.00023 -0.00483
Si7 -0.00172 0.00314 0.02706
Si8 0.00451 0.02209 0.01188
Si9 -0.00250 0.00157 0.00661
Si10 -0.00778 -0.00282 0.00949
Si11 -0.00328 -0.00211 0.00058
Si12 -0.00221 -0.00422 0.00280
S1 0.00337 -0.00062 -0.00018
S2 -0.00084 0.00445 -0.00450
S3 -0.00114 0.00031 0.00327
S4 -0.00073 0.00066 0.00101
S5 -0.00027 0.00117 0.00039
S6 0.00118 -0.00131 0.00027
S7 -0.00141 0.00010 0.00056
S8 -0.00088 0.00196 -0.00015
S9 -0.00237 0.00272 -0.00235
S10 0.00211 -0.00225 -0.00134
S11 0.00209 -0.00286 -0.00235
S12 -0.00033 -0.00217 -0.00005
S13 0.00200 -0.00311 0.00515
S14 0.00123 0.00067 0.00259
S15 0.00120 -0.00190 -0.00154
S16 0.00187 0.00035 -0.00025
S17 -0.00111 0.01408 0.01360
S18 -0.00493 0.00248 -0.00026
S19 0.00486 0.00078 0.00097
S20 0.01700 -0.01141 0.02711
S21 0.00106 -0.00149 -0.00163
S22 -0.00166 0.00039 -0.00306
S23 0.00020 0.00205 0.00058
S24 -0.00132 -0.00233 -0.00122
S25 0.00473 0.00075 -0.00391
S26 0.00115 0.00252 -0.00397
S27 0.03372 0.00152 0.03305
S28 0.00229 -0.00596 -0.00588
S29 0.00348 -0.00319 -0.00403
S30 0.00056 -0.00095 -0.00070
S31 -0.00252 0.00094 -0.00171
S32 -0.00058 0.00254 0.00034
S33 0.00068 0.00080 0.00096
S34 0.00494 0.00059 -0.00277
S35 0.00174 0.00021 -0.00399
S36 -0.00132 0.00175 -0.00051
Mn1 -0.04642 0.00140 -0.12820
Mn2 -0.00438 -0.01280 0.01154
Mn3 0.00071 0.00029 -0.00356
Mn4 -0.00724 0.00210 0.00309
Mn5 -0.00052 -0.00068 0.00238
Mn6 0.00392 -0.01541 0.00814
Mn7 -0.00251 0.00095 0.00491
Mn8 -0.00215 0.00103 0.00180

Mn1 moved by -0.00460 -0.00297 -0.01396
O1 0.00457 0.01014 -0.00276
O2 -0.00242 -0.00234 0.00200
O3 0.00017 -0.00007 0.00098
O4 0.00086 0.00133 -0.00331
Si1 -0.00057 0.00012 0.00360
Si2 0.00057 0.00076 0.00112
Si3 -0.00302 -0.00334 0.00546
Si4 -0.00019 0.00178 -0.00025
Si5 0.00150 0.00231 -0.00330
Si6 0.00094 -0.00087 0.00493
Si7 -0.00092 -0.00299 -0.02105
Si8 -0.00184 -0.02230 -0.01267
Si9 -0.00164 -0.00199 -0.00618
Si10 0.00685 0.00287 -0.00500
Si11 0.00419 -0.00030 0.00218
Si12 -0.00418 -0.00233 -0.00108
S1 0.00395 -0.00044 0.00068
S2 -0.00033 -0.00037 -0.00163
S3 -0.00159 -0.00283 0.00267
S4 0.00008 0.00171 -0.00106
S5 -0.00020 0.00290 -0.00182
S6 0.00086 -0.00064 0.00061
S7 -0.00128 -0.00006 0.00139
S8 0.00166 -0.00045 -0.00108
S9 -0.00219 0.00021 -0.00051
S10 0.00232 -0.00156 -0.00193
S11 0.00129 -0.00098 -0.00292
S12 -0.00029 -0.00078 0.00004
S13 -0.00348 0.00446 -0.00605
S14 -0.00245 -0.00107 -0.00162
S15 0.00190 -0.00208 -0.00084
S16 0.00281 -0.00097 0.00008
S17 0.00733 -0.01681 -0.01878
S18 -0.00468 0.00253 -0.00049
S19 0.00111 -0.00234 -0.00055
S20 -0.01758 0.03128 -0.03921
S21 -0.00081 0.00072 0.00113
S22 -0.00065 0.00166 0.00467
S23 0.00022 0.00128 0.00475
S24 0.00147 0.00179 0.00325
S25 -0.00393 -0.00040 0.00255
S26 -0.00352 0.00259 0.00196
S27 -0.03910 -0.00004 -0.03179
S28 0.00309 -0.00033 0.00276
S29 0.00032 -0.00216 0.00243
S30 0.00175 0.00019 -0.00060
S31 0.00073 -0.00070 0.00199
S32 0.00016 0.00111 0.00205
S33 -0.00138 0.00012 0.00024
S34 -0.00220 -0.00054 0.00462
S35 0.00183 -0.00005 -0.00282
S36 -0.00339 0.00250 0.00072
Mn1 0.04248 -0.00264 0.12215
Mn2 0.00704 0.00582 -0.00714
Mn3 -0.00041 0.00008 0.00230
Mn4 0.00397 -0.00149 -0.00250
Mn5 -0.00070 0.00023 -0.00352
Mn6 -0.00004 -0.00251 0.00183
Mn7 -0.00024 -0.00076 -0.00471
Mn8 -0.00082 -0.00096 0.00204

Mn2 moved by 0.01500 0.00006 0.00001
O1 0.00040 -0.00609 0.00248
O2 -0.00586 -0.00477 0.00325
O3 -0.00027 0.00025 -0.00147
O4 0.00236 0.00328 -0.00418
Si1 0.00139 -0.00628 0.00245
Si2 0.00116 -0.00003 0.00202
Si3 0.00107 0.00287 -0.00090
Si4 -0.00034 0.00160 0.00170
Si5 0.00764 0.00402 -0.00157
Si6 0.01061 -0.00015 0.00309
Si7 -0.00029 0.00039 0.00333
Si8 -0.00850 0.01419 0.00301
Si9 -0.00011 -0.00101 0.00378
Si10 0.00507 -0.01316 0.01081
Si11 0.00072 -0.00240 0.00145
Si12 -0.00438 -0.00370 0.00070
S1 0.00389 -0.00049 0.00030
S2 -0.00189 -0.00685 0.00353
S3 -0.00163 -0.00099 0.00297
S4 -0.00108 0.00159 -0.00004
S5 -0.00030 0.00188 -0.00023
S6 0.00115 -0.00083 0.00028
S7 -0.00119 -0.00007 0.00053
S8 0.00037 0.00079 -0.00058
S9 -0.00234 0.00132 -0.00188
S10 0.00197 -0.00121 -0.00103
S11 0.00179 -0.00225 -0.00236
S12 0.00031 -0.00033 -0.00089
S13 0.01408 0.01037 0.01928
S14 -0.00161 -0.00028 0.00093
S15 0.00076 -0.00250 -0.00111
S16 -0.00057 0.00139 -0.00015
S17 0.00296 -0.00065 -0.00206
S18 -0.00619 0.00285 -0.00069
S19 0.00069 0.00111 -0.00151
S20 0.00018 0.00951 -0.00527
S21 0.00078 0.00069 -0.00140
S22 -0.00363 0.00088 0.00074
S23 -0.00044 0.00076 0.00191
S24 0.00055 -0.00235 -0.00011
S25 0.00616 0.00119 -0.00290
S26 0.03365 -0.01753 -0.03134
S27 0.03555 0.02009 -0.02228
S28 0.00224 -0.00351 -0.00229
S29 -0.00043 0.00219 -0.00256
S30 0.00163 -0.00099 -0.00151
S31 -0.00031 0.00034 -0.00029
S32 -0.00009 0.00176 0.00166
S33 -0.00074 0.00110 0.00067
S34 0.00081 0.00025 0.00114
S35 0.00071 0.00069 -0.00362
S36 -0.00255 0.00291 0.00123
Mn1 -0.01008 -0.00395 -0.00540
Mn2 -0.09037 0.00619 0.02277
Mn3 0.00104 -0.00049 -0.00159
Mn4 -0.00142 0.00112 -0.00002
Mn5 0.00083 -0.00111 0.00176
Mn6 0.00211 -0.00921 0.00529
Mn7 0.00213 -0.00270 -0.00467
Mn8 -0.00015 -0.00166 0.00285

Mn2 moved by -0.01500 -0.00006 -0.00001
O1 0.00133 0.00760 -0.00085
O2 0.00312 0.00150 0.00088
O3 0.00079 0.00005 0.00050
O4 0.00153 0.00199 -0.00408
Si1 -0.00198 0.00492 0.00462
Si2 0.00109 0.00000 0.00039
Si3 -0.00286 -0.00018 0.00220
Si4 0.00052 0.00198 0.00122
Si5 -0.00384 -0.00096 -0.00220
Si6 -0.01401 -0.00052 -0.00316
Si7 -0.00240 -0.00024 0.00305
Si8 0.01108 -0.01464 -0.00399
Si9 -0.00405 0.00058 -0.00329
Si10 -0.00603 0.01328 -0.00629
Si11 0.00019 -0.00002 0.00132
Si12 -0.00200 -0.00286 0.00104
S1 0.00343 -0.00058 0.00020
S2 0.00049 0.01118 -0.00983
S3 -0.00110 -0.00154 0.00298
S4 0.00043 0.00079 -0.00001
S5 -0.00016 0.00219 -0.00119
S6 0.00089 -0.00111 0.00060
S7 -0.00151 0.00011 0.00142
S8 0.00040 0.00074 -0.00065
S9 -0.00223 0.00162 -0.00098
S10 0.00247 -0.00260 -0.00225
S11 0.00159 -0.00161 -0.00291
S12 -0.00093 -0.00262 0.00090
S13 -0.01623 -0.00962 -0.02086
S14 0.00036 -0.00010 0.00006
S15 0.00233 -0.00147 -0.00127
S16 0.00525 -0.00195 -0.00004
S17 0.00267 -0.00124 -0.00230
S18 -0.00343 0.00218 -0.00006
S19 0.00528 -0.00269 0.00193
S20 0.00001 0.00888 -0.00518
S21 -0.00055 -0.00144 0.00087
S22 0.00129 0.00117 0.00088
S23 0.00084 0.00254 0.00340
S24 -0.00040 0.00181 0.00214
S25 -0.00532 -0.00095 0.00145
S26 -0.03738 0.02398 0.03091
S27 -0.04219 -0.01747 0.02007
S28 0.00314 -0.00280 -0.00086
S29 0.00423 -0.00750 0.00094
S30 0.00072 0.00022 0.00019
S31 -0.00148 -0.00011 0.00058
S32 -0.00032 0.00188 0.00071
S33 0.00002 -0.00017 0.00052
S34 0.00193 -0.00020 0.00070
S35 0.00290 -0.00055 -0.00321
S36 -0.00217 0.00133 -0.00103
Mn1 0.00864 0.00400 -0.00092
Mn2 0.09415 -0.01571 -0.01779
Mn3 -0.00073 0.00084 0.00031
Mn4 -0.00183 -0.00049 0.00062
Mn5 -0.00205 0.00068 -0.00292
Mn6 0.00178 -0.00867 0.00470
Mn7 -0.00487 0.00288 0.00483
Mn8 -0.00282 0.00172 0.00100

Mn2 moved by 0.00214 0.01485 -0.00004
O1 -0.00211 -0.00701 0.00359
O2 -0.00077 0.00055 0.00120
O3 0.00184 0.00292 -0.00170
O4 0.00081 0.00069 -0.00304
Si1 -0.00660 0.01259 0.01133
Si2 -0.00015 -0.00194 0.00137
Si3 -0.00064 0.00841 0.00059
Si4 0.00060 0.00242 0.00044
Si5 -0.00133 0.00037 -0.00206
Si6 0.00424 -0.00469 -0.00243
Si7 -0.00073 0.00027 0.00353
Si8 0.00441 0.01850 -0.00287
Si9 -0.00326 -0.00254 0.00309
Si10 -0.00917 0.00654 0.00107
Si11 0.00059 0.00083 0.00092
Si12 -0.00226 -0.00236 -0.00076
S1 0.00365 -0.00051 0.00062
S2 -0.01007 0.04699 -0.03537
S3 -0.00155 -0.00144 0.00328
S4 -0.00021 0.00000 -0.00023
S5 -0.00012 0.00135 -0.00139
S6 0.00130 -0.00082 0.00047
S7 -0.00162 0.00028 0.00214
S8 0.00050 0.00048 -0.00034
S9 -0.00199 0.00161 -0.00023
S10 0.00296 -0.00554 -0.00401
S11 0.00134 -0.00146 -0.00290
S12 0.00153 -0.00148 -0.00107
S13 0.00789 0.00999 0.01628
S14 -0.00185 0.00073 0.00151
S15 0.00069 -0.00233 -0.00080
S16 0.00595 -0.00076 -0.00177
S17 0.00268 -0.00043 -0.00176
S18 -0.00396 0.00151 -0.00039
S19 0.00390 0.00097 0.00210
S20 0.00047 0.00870 -0.00433
S21 0.00166 -0.00003 -0.00093
S22 -0.00093 0.00148 -0.00077
S23 -0.00031 0.00150 0.00166
S24 -0.00130 -0.00226 0.00021
S25 0.00278 -0.00164 -0.00014
S26 -0.01776 0.00927 0.01281
S27 0.02557 0.02137 -0.01692
S28 0.00262 -0.00339 -0.00218
S29 0.00293 -0.00480 -0.00105
S30 0.00084 -0.00116 -0.00141
S31 -0.00142 -0.00083 0.00124
S32 -0.00078 0.00186 0.00220
S33 -0.00047 0.00083 0.00023
S34 0.00130 -0.00026 0.00072
S35 0.00481 -0.00480 -0.00434
S36 -0.00230 0.00157 -0.00045
Mn1 -0.00628 -0.00381 -0.01135
Mn2 -0.00155 -0.11040 0.03023
Mn3 -0.00033 0.00132 0.00042
Mn4 -0.00099 -0.00033 0.00128
Mn5 -0.00145 0.00360 -0.00662
Mn6 0.00184 -0.00774 0.00388
Mn7 -0.00213 0.00250 0.00317
Mn8 -0.00336 0.00278 0.00205

Mn2 moved by -0.00214 -0.01485 0.00004
O1 0.00384 0.00857 -0.00196
O2 -0.00199 -0.00383 0.00292
O3 -0.00133 -0.00264 0.00073
O4 0.00308 0.00458 -0.00522
Si1 0.00616 -0.01409 -0.00428
Si2 0.00240 0.00192 0.00103
Si3 -0.00113 -0.00576 0.00070
Si4 -0.00043 0.00116 0.00249
Si5 0.00511 0.00272 -0.00170
Si6 -0.00760 0.00403 0.00248
Si7 -0.00196 -0.00013 0.00285
Si8 -0.00166 -0.01882 0.00177
Si9 -0.00089 0.00212 -0.00263
Si10 0.00817 -0.00654 0.00349
Si11 0.00032 -0.00325 0.00185
Si12 -0.00413 -0.00420 0.00249
S1 0.00367 -0.00056 -0.00012
S2 0.00976 -0.04535 0.03135
S3 -0.00118 -0.00108 0.00267
S4 -0.00045 0.00238 0.00018
S5 -0.00034 0.00273 -0.00003
S6 0.00074 -0.00112 0.00041
S7 -0.00108 -0.00024 -0.00020
S8 0.00027 0.00104 -0.00089
S9 -0.00258 0.00132 -0.00264
S10 0.00146 0.00175 0.00075
S11 0.00204 -0.00239 -0.00237
S12 -0.00215 -0.00147 0.00108
S13 -0.00970 -0.00877 -0.01708
S14 0.00062 -0.00113 -0.00052
S15 0.00241 -0.00164 -0.00158
S16 -0.00129 0.00014 0.00160
S17 0.00295 -0.00146 -0.00261
S18 -0.00566 0.00351 -0.00036
S19 0.00207 -0.00254 -0.00169
S20 -0.00028 0.00969 -0.00612
S21 -0.00140 -0.00075 0.00041
S22 -0.00140 0.00057 0.00240
S23 0.00072 0.00183 0.00366
S24 0.00142 0.00172 0.00182
S25 -0.00195 0.00189 -0.00131
S26 0.01510 -0.00434 -0.01466
S27 -0.03203 -0.01938 0.01492
S28 0.00276 -0.00291 -0.00096
S29 0.00087 -0.00052 -0.00058
S30 0.00151 0.00039 0.00010
S31 -0.00037 0.00106 -0.00095
S32 0.00036 0.00178 0.00018
S33 -0.00024 0.00010 0.00097
S34 0.00144 0.00030 0.00113
S35 -0.00120 0.00493 -0.00249
S36 -0.00242 0.00269 0.00066
Mn1 0.00484 0.00384 0.00496
Mn2 0.00231 0.10540 -0.02704
Mn3 0.00064 -0.00096 -0.00169
Mn4 -0.00226 0.00095 -0.00068
Mn5 0.00021 -0.00406 0.00544
Mn6 0.00205 -0.01014 0.00611
Mn7 -0.00060 -0.00233 -0.00301
Mn8 0.00039 -0.00272 0.00180

Mn2 moved by 0.00460 0.00297 0.01396
O1 0.00087 0.00220 0.00080
O2 -0.00807 -0.00538 0.00551
O3 0.00013 0.00047 -0.00203
O4 0.00261 0.00350 -0.00517
Si1 0.00387 -0.00367 -0.00751
Si2 0.00191 -0.00025 0.00334
Si3 -0.00078 0.00047 0.00087
Si4 -0.00079 0.00177 0.00311
Si5 0.00403 0.00461 -0.00577
Si6 0.01970 -0.00724 -0.00263
Si7 -0.00039 -0.00032 0.00597
Si8 0.00322 -0.00291 -0.00561
Si9 -0.00182 0.00046 0.00338
Si10 -0.00224 0.00375 -0.01092
Si11 -0.00014 -0.00088 0.00369
Si12 -0.00379 -0.00378 0.00186
S1 0.00378 -0.00062 -0.00003
S2 0.00251 -0.02223 0.01892
S3 -0.00161 -0.00091 0.00279
S4 -0.00014 0.00124 0.00029
S5 -0.00023 0.00211 -0.00033
S6 0.00091 -0.00082 -0.00003
S7 -0.00122 0.00018 0.00014
S8 0.00036 0.00093 -0.00122
S9 -0.00253 0.00148 -0.00231
S10 0.00198 -0.00041 -0.00021
S11 0.00190 -0.00243 -0.00320
S12 -0.00140 -0.00222 0.00017
S13 0.01899 0.02009 0.04240
S14 -0.00330 0.00090 0.00143
S15 0.00203 -0.00202 -0.00030
S16 0.00126 -0.00054 0.00244
S17 0.00314 -0.00094 -0.00473
S18 -0.00498 0.00166 0.00026
S19 0.00213 0.00228 0.00427
S20 -0.00021 0.01052 -0.00731
S21 -0.00032 0.00049 -0.00020
S22 -0.00165 0.00091 -0.00070
S23 -0.00077 0.00046 0.00146
S24 0.00046 -0.00010 0.00279
S25 0.00018 0.00092 0.00242
S26 -0.02207 0.01239 0.02184
S27 -0.00958 -0.00126 0.00857
S28 0.00240 -0.00404 -0.00283
S29 0.00279 -0.00520 0.00079
S30 0.00124 -0.00141 -0.00193
S31 -0.00079 0.00051 -0.00056
S32 0.00010 0.00244 0.00085
S33 -0.00088 0.00106 -0.00099
S34 0.00161 0.00007 -0.00023
S35 -0.00050 0.00234 -0.00217
S36 -0.00228 0.00163 -0.00094
Mn1 -0.00555 -0.00767 0.00547
Mn2 -0.00439 0.00286 -0.08890
Mn3 0.00032 0.00033 -0.00062
Mn4 -0.00195 0.00146 0.00203
Mn5 0.00012 -0.00125 0.00244
Mn6 0.00225 -0.00995 0.00591
Mn7 -0.00162 0.00158 0.00317
Mn8 -0.00080 0.00039 0.00001

Mn2 moved by -0.00460 -0.00297 -0.01396
O1 0.00088 -0.00066 0.00083
O2 0.00538 0.00215 -0.00142
O3 0.00038 -0.00017 0.00105
O4 0.00127 0.00175 -0.00308
Si1 -0.00436 0.00235 0.01454
Si2 0.00035 0.00021 -0.00092
Si3 -0.00100 0.00219 0.00044
Si4 0.00095 0.00181 -0.00018
Si5 -0.00028 -0.00156 0.00203
Si6 -0.02322 0.00657 0.00258
Si7 -0.00230 0.00047 0.00041
Si8 -0.00063 0.00236 0.00458
Si9 -0.00232 -0.00088 -0.00289
Si10 0.00140 -0.00371 0.01545
Si11 0.00105 -0.00153 -0.00092
Si12 -0.00260 -0.00278 -0.00015
S1 0.00354 -0.00044 0.00054
S2 -0.00371 0.02578 -0.02509
S3 -0.00112 -0.00163 0.00315
S4 -0.00051 0.00113 -0.00034
S5 -0.00023 0.00197 -0.00110
S6 0.00113 -0.00113 0.00091
S7 -0.00147 -0.00014 0.00180
S8 0.00041 0.00059 -0.00001
S9 -0.00203 0.00146 -0.00055
S10 0.00245 -0.00339 -0.00306
S11 0.00148 -0.00142 -0.00208
S12 0.00079 -0.00072 -0.00019
S13 -0.02300 -0.02002 -0.04600
S14 0.00207 -0.00129 -0.00043
S15 0.00106 -0.00196 -0.00208
S16 0.00343 -0.00008 -0.00262
S17 0.00248 -0.00095 0.00037
S18 -0.00463 0.00336 -0.00101
S19 0.00385 -0.00388 -0.00385
S20 0.00041 0.00785 -0.00312
S21 0.00055 -0.00123 -0.00033
S22 -0.00069 0.00114 0.00233
S23 0.00115 0.00282 0.00385
S24 -0.00030 -0.00043 -0.00074
S25 0.00062 -0.00067 -0.00386
S26 0.01920 -0.00713 -0.02392
S27 0.00159 0.00239 -0.00934
S28 0.00298 -0.00226 -0.00031
S29 0.00100 -0.00012 -0.00241
S30 0.00111 0.00065 0.00061
S31 -0.00100 -0.00028 0.00086
S32 -0.00052 0.00120 0.00154
S33 0.00017 -0.00012 0.00218
S34 0.00113 -0.00003 0.00208
S35 0.00409 -0.00220 -0.00466
S36 -0.00244 0.00261 0.00114
Mn1 0.00416 0.00786 -0.01198
Mn2 0.01015 -0.00821 0.09618
Mn3 -0.00001 0.00004 -0.00064
Mn4 -0.00130 -0.00085 -0.00143
Mn5 -0.00135 0.00081 -0.00362
Mn6 0.00164 -0.00793 0.00408
Mn7 -0.00112 -0.00140 -0.00301
Mn8 -0.00218 -0.00033 0.00384

Mn3 moved by 0.01500 0.00006 0.00001
O1 -0.00236 -0.00126 0.00165
O2 -0.00047 -0.00556 0.00255
O3 -0.00003 -0.00039 0.00005
O4 0.00254 0.00361 -0.00468
Si1 0.00341 0.00028 -0.00173
Si2 0.00132 0.00034 0.00102
Si3 0.01261 0.00435 0.00102
Si4 -0.00771 0.01260 -0.00244
Si5 -0.01414 0.01420 -0.00071
Si6 -0.00039 0.00220 -0.00007
Si7 -0.00088 -0.00054 0.00286
Si8 0.00353 0.00112 -0.00183
Si9 -0.00207 0.00025 -0.00028
Si10 -0.00126 -0.00020 0.00204
Si11 0.00035 -0.00200 0.00207
Si12 -0.00418 -0.00417 0.00096
S1 0.00527 -0.00149 0.00107
S2 -0.00182 0.00224 -0.00133
S3 -0.00013 -0.00271 0.00427
S4 0.01977 0.02891 -0.00967
S5 -0.00210 0.00263 -0.00228
S6 0.00018 -0.00047 -0.00033
S7 -0.00083 -0.00202 0.00124
S8 0.00741 -0.01023 -0.00488
S9 -0.00263 0.00123 -0.00106
S10 0.00003 -0.00122 -0.00064
S11 0.00372 -0.01242 0.00690
S12 0.00124 -0.00112 0.00003
S13 -0.00123 0.00027 -0.00055
S14 -0.00045 -0.00047 0.00066
S15 0.00273 -0.00462 -0.00347
S16 0.00776 -0.00083 0.00420
S17 0.00252 -0.00061 -0.00233
S18 0.02845 0.00428 0.02808
S19 0.00307 -0.00133 -0.00008
S20 -0.00043 0.01005 -0.00535
S21 0.00005 -0.00032 -0.00041
S22 -0.00114 0.00080 0.00090
S23 0.00012 0.00170 0.00305
S24 0.00002 -0.00044 0.00139
S25 -0.00010 0.00032 -0.00084
S26 -0.00125 0.00263 -0.00092
S27 -0.00440 0.00072 -0.00045
S28 0.00264 -0.00307 -0.00146
S29 0.00241 -0.00238 -0.00050
S30 0.00075 -0.00029 -0.00074
S31 -0.00107 0.00053 0.00163
S32 -0.00028 0.00175 0.00129
S33 -0.00024 0.00058 0.00054
S34 0.00114 0.00012 0.00084
S35 0.00229 0.00000 -0.00136
S36 -0.00243 0.00240 -0.00013
Mn1 -0.00023 -0.00020 -0.00270
Mn2 0.00223 -0.00404 0.00215
Mn3 -0.05666 -0.02152 -0.02032
Mn4 -0.00039 0.00014 0.00065
Mn5 -0.00009 0.00017 -0.00214
Mn6 0.00549 -0.01049 0.00365
Mn7 -0.00116 0.00023 -0.00005
Mn8 -0.01050 -0.00421 -0.00098

Mn3 moved by -0.01500 -0.00006 -0.00001
O1 0.00404 0.00274 -0.00002
O2 -0.00226 0.00230 0.00156
O3 0.00053 0.00067 -0.00099
O4 0.00135 0.00165 -0.00357
Si1 -0.00392 -0.00161 0.00875
Si2 0.00091 -0.00038 0.00133
Si3 -0.01437 -0.00181 0.00036
Si4 0.00784 -0.00899 0.00547
Si5 0.01792 -0.01119 -0.00311
Si6 -0.00303 -0.00283 0.00014
Si7 -0.00182 0.00069 0.00351
Si8 -0.00094 -0.00154 0.00086
Si9 -0.00209 -0.00066 0.00072
Si10 0.00036 0.00026 0.00245
Si11 0.00056 -0.00042 0.00068
Si12 -0.00222 -0.00239 0.00075
S1 0.00206 0.00042 -0.00057
S2 0.00065 0.00182 -0.00479
S3 -0.00259 0.00018 0.00167
S4 -0.02083 -0.02760 0.01011
S5 0.00164 0.00145 0.00084
S6 0.00186 -0.00145 0.00123
S7 -0.00184 0.00206 0.00070
S8 -0.00656 0.01148 0.00336
S9 -0.00193 0.00171 -0.00180
S10 0.00440 -0.00259 -0.00264
S11 -0.00012 0.00835 -0.01187
S12 -0.00186 -0.00183 -0.00003
S13 -0.00050 0.00074 -0.00012
S14 -0.00077 0.00008 0.00032
S15 0.00036 0.00064 0.00109
S16 -0.00318 0.00025 -0.00432
S17 0.00312 -0.00128 -0.00203
S18 -0.03740 0.00095 -0.02741
S19 0.00290 -0.00024 0.00050
S20 0.00062 0.00832 -0.00510
S21 0.00019 -0.00045 -0.00011
S22 -0.00119 0.00126 0.00073
S23 0.00030 0.00162 0.00228
S24 0.00012 -0.00010 0.00063
S25 0.00092 -0.00007 -0.00059
S26 -0.00113 0.00250 -0.00109
S27 -0.00333 0.00057 -0.00057
S28 0.00274 -0.00323 -0.00167
S29 0.00139 -0.00297 -0.00112
S30 0.00160 -0.00048 -0.00057
S31 -0.00072 -0.00030 -0.00135
S32 -0.00013 0.00190 0.00110
S33 -0.00046 0.00036 0.00066
S34 0.00160 -0.00007 0.00100
S35 0.00128 0.00017 -0.00547
S36 -0.00229 0.00186 0.00033
Mn1 -0.00121 0.00028 -0.00369
Mn2 0.00046 -0.00281 0.00212
Mn3 0.05660 0.02328 0.01705
Mn4 -0.00285 0.00046 -0.00005
Mn5 -0.00113 -0.00062 0.00100
Mn6 -0.00162 -0.00737 0.00634
Mn7 -0.00159 -0.00004 0.00025
Mn8 0.00753 0.00429 0.00476

Mn3 moved by 0.00214 0.01485 -0.00004
O1 -0.00564 -0.00345 0.00284
O2 -0.00397 -0.00480 0.00152
O3 0.00046 0.00039 -0.00059
O4 0.00191 0.00304 -0.00442
Si1 -0.00715 -0.00985 0.00680
Si2 0.00163 -0.00142 0.00210
Si3 0.01811 -0.00230 0.00302
Si4 0.00999 -0.01845 0.00284
Si5 0.00942 0.00660 0.00916
Si6 0.00035 0.00396 0.00029
Si7 -0.00204 0.00132 0.00334
Si8 0.00218 0.00294 -0.00274
Si9 -0.00331 -0.00014 0.00007
Si10 -0.00020 0.00092 0.00126
Si11 -0.00003 -0.00090 0.00179
Si12 -0.00128 -0.00406 0.00244
S1 0.00162 0.00177 -0.00002
S2 0.00116 0.00296 -0.00537
S3 -0.00185 -0.00323 0.00374
S4 0.02628 0.05156 -0.02151
S5 -0.00214 0.00336 -0.00233
S6 0.00145 -0.00005 -0.00009
S7 -0.00348 0.00300 0.00061
S8 -0.00864 0.01451 0.00583
S9 -0.00212 0.00235 -0.00257
S10 0.00079 0.00212 0.00005
S11 -0.00817 0.02802 -0.03423
S12 -0.00060 -0.00159 -0.00039
S13 -0.00132 -0.00009 -0.00043
S14 -0.00034 -0.00103 0.00042
S15 0.00087 -0.00200 -0.00130
S16 0.00482 0.00633 -0.00349
S17 0.00361 -0.00191 -0.00217
S18 0.00316 0.01057 0.00686
S19 0.00283 -0.00200 -0.00036
S20 0.00055 0.00788 -0.00529
S21 -0.00002 -0.00020 -0.00050
S22 -0.00010 0.00066 0.00150
S23 0.00035 0.00162 0.00324
S24 0.00030 -0.00064 0.00147
S25 0.00033 -0.00044 -0.00016
S26 -0.00100 0.00197 -0.00065
S27 -0.00374 -0.00061 -0.00049
S28 0.00299 -0.00334 -0.00155
S29 0.00242 -0.00314 0.00009
S30 0.00044 0.00048 -0.00123
S31 -0.00196 0.00002 -0.00126
S32 -0.00042 0.00240 0.00077
S33 -0.00022 0.00014 0.00098
S34 0.00162 -0.00026 0.00085
S35 0.00152 0.00272 -0.00300
S36 -0.00224 0.00143 0.00029
Mn1 -0.00091 0.00110 -0.00315
Mn2 0.00081 -0.00228 0.00224
Mn3 -0.02852 -0.09137 0.03308
Mn4 -0.00275 0.00400 -0.00079
Mn5 0.00009 -0.00131 0.00023
Mn6 0.00000 -0.00594 0.00694
Mn7 -0.00128 0.00061 -0.00055
Mn8 -0.00662 -0.00398 -0.00600

Mn3 moved by -0.00214 -0.01485 0.00004
O1 0.00734 0.00494 -0.00120
O2 0.00124 0.00155 0.00256
O3 0.00005 -0.00011 -0.00037
O4 0.00197 0.00222 -0.00382
Si1 0.00663 0.00846 0.00019
Si2 0.00063 0.00140 0.00030
Si3 -0.01992 0.00491 -0.00171
Si4 -0.00982 0.02203 0.00019
Si5 -0.00561 -0.00359 -0.01275
Si6 -0.00375 -0.00456 -0.00022
Si7 -0.00065 -0.00118 0.00303
Si8 0.00041 -0.00336 0.00178
Si9 -0.00085 -0.00027 0.00037
Si10 -0.00069 -0.00087 0.00323
Si11 0.00093 -0.00152 0.00095
Si12 -0.00510 -0.00250 -0.00073
S1 0.00570 -0.00283 0.00053
S2 -0.00232 0.00110 -0.00077
S3 -0.00087 0.00071 0.00220
S4 -0.02898 -0.05144 0.02291
S5 0.00169 0.00071 0.00092
S6 0.00058 -0.00190 0.00097
S7 0.00079 -0.00296 0.00135
S8 0.00976 -0.01319 -0.00750
S9 -0.00245 0.00058 -0.00030
S10 0.00366 -0.00593 -0.00332
S11 0.01118 -0.03140 0.02768
S12 -0.00003 -0.00137 0.00039
S13 -0.00041 0.00109 -0.00024
S14 -0.00088 0.00063 0.00056
S15 0.00223 -0.00196 -0.00107
S16 -0.00023 -0.00675 0.00342
S17 0.00203 0.00002 -0.00219
S18 -0.01293 -0.00570 -0.00776
S19 0.00313 0.00042 0.00077
S20 -0.00036 0.01050 -0.00516
S21 0.00025 -0.00057 -0.00002
S22 -0.00222 0.00139 0.00012
S23 0.00007 0.00171 0.00209
S24 -0.00016 0.00011 0.00055
S25 0.00048 0.00068 -0.00128
S26 -0.00138 0.00315 -0.00137
S27 -0.00399 0.00191 -0.00054
S28 0.00239 -0.00296 -0.00159
S29 0.00138 -0.00221 -0.00170
S30 0.00190 -0.00124 -0.00007
S31 0.00017 0.00021 0.00154
S32 0.00001 0.00125 0.00161
S33 -0.00048 0.00079 0.00024
S34 0.00112 0.00031 0.00100
S35 0.00205 -0.00256 -0.00384
S36 -0.00248 0.00283 -0.00008
Mn1 -0.00053 -0.00102 -0.00324
Mn2 0.00188 -0.00457 0.00202
Mn3 0.03117 0.09370 -0.03426
Mn4 -0.00049 -0.00342 0.00138
Mn5 -0.00131 0.00086 -0.00137
Mn6 0.00386 -0.01192 0.00306
Mn7 -0.00147 -0.00041 0.00075
Mn8 0.00367 0.00411 0.00982

Mn3 moved by 0.00460 0.00297 0.01396
O1 0.00175 0.00110 0.00092
O2 -0.00478 -0.01089 0.00528
O3 0.00153 0.00146 -0.00184
O4 0.00177 0.00251 -0.00535
Si1 -0.00663 -0.00426 0.00941
Si2 -0.00250 -0.00114 0.00179
Si3 -0.00239 0.00133 -0.00348
Si4 -0.00043 0.00370 0.02498
Si5 -0.00002 0.02450 0.01143
Si6 0.00124 0.00438 -0.00509
Si7 -0.00155 0.00032 0.00484
Si8 0.00156 -0.00037 0.00031
Si9 -0.00163 -0.00070 0.00234
Si10 -0.00005 -0.00097 0.00156
Si11 0.00102 -0.00165 0.00092
Si12 -0.00295 -0.00102 0.00718
S1 0.00254 -0.00347 -0.00402
S2 0.00095 0.00187 -0.00607
S3 0.00017 0.00005 0.00308
S4 0.00421 0.00030 0.00333
S5 -0.00017 0.00132 0.00147
S6 0.00125 -0.00124 0.00038
S7 0.00112 0.00006 -0.00262
S8 -0.00566 0.01049 0.01003
S9 -0.00108 0.00123 -0.00299
S10 0.00365 -0.00009 -0.00070
S11 0.00926 -0.02943 0.03291
S12 0.00079 -0.00256 -0.00133
S13 -0.00122 -0.00018 0.00074
S14 -0.00015 -0.00020 0.00207
S15 0.00068 -0.00431 -0.00400
S16 0.00781 0.00005 -0.00313
S17 0.00228 -0.00046 -0.00190
S18 0.03746 0.00688 0.04342
S19 0.00282 -0.00119 0.00057
S20 0.00070 0.00781 -0.00516
S21 0.00008 -0.00108 -0.00041
S22 -0.00245 0.00138 -0.00079
S23 -0.00015 0.00233 0.00200
S24 -0.00004 -0.00024 0.00085
S25 0.00013 0.00056 -0.00068
S26 -0.00125 0.00280 -0.00137
S27 -0.00392 0.00032 -0.00037
S28 0.00257 -0.00339 -0.00208
S29 0.00148 -0.00013 -0.00216
S30 0.00083 0.00010 -0.00103
S31 -0.00174 -0.00042 -0.00286
S32 -0.00045 0.00223 -0.00075
S33 -0.00007 0.00067 0.00120
S34 0.00146 0.00003 0.00054
S35 0.00400 0.00033 -0.00600
S36 -0.00260 0.00309 -0.00052
Mn1 -0.00059 0.00022 -0.00600
Mn2 0.00059 -0.00225 0.00222
Mn3 -0.04071 0.00837 -0.13239
Mn4 0.00141 -0.00499 0.00296
Mn5 -0.00118 0.00077 0.00403
Mn6 -0.00155 -0.00511 0.00896
Mn7 -0.00141 -0.00035 0.00282
Mn8 -0.00780 -0.01050 0.01057

Mn3 moved by -0.00460 -0.00297 -0.01396
O1 -0.00005 0.00037 0.00071
O2 0.00205 0.00759 -0.00116
O3 -0.00102 -0.00118 0.00088
O4 0.00212 0.00276 -0.00290
Si1 0.00611 0.00290 -0.00242
Si2 0.00476 0.00112 0.00061
Si3 0.00070 0.00135 0.00483
Si4 0.00070 -0.00010 -0.02242
Si5 0.00381 -0.02122 -0.01501
Si6 -0.00465 -0.00500 0.00515
Si7 -0.00114 -0.00018 0.00153
Si8 0.00103 -0.00005 -0.00129
Si9 -0.00253 0.00029 -0.00190
Si10 -0.00084 0.00101 0.00291
Si11 -0.00011 -0.00078 0.00183
Si12 -0.00343 -0.00555 -0.00547
S1 0.00478 0.00242 0.00455
S2 -0.00212 0.00220 -0.00005
S3 -0.00290 -0.00258 0.00286
S4 -0.00452 0.00255 -0.00359
S5 -0.00030 0.00275 -0.00290
S6 0.00079 -0.00071 0.00050
S7 -0.00381 -0.00001 0.00456
S8 0.00697 -0.00951 -0.01178
S9 -0.00349 0.00171 0.00012
S10 0.00077 -0.00371 -0.00256
S11 -0.00613 0.02717 -0.03958
S12 -0.00141 -0.00039 0.00135
S13 -0.00051 0.00119 -0.00141
S14 -0.00107 -0.00019 -0.00110
S15 0.00243 0.00032 0.00163
S16 -0.00313 -0.00061 0.00301
S17 0.00336 -0.00144 -0.00246
S18 -0.04449 -0.00142 -0.04117
S19 0.00315 -0.00040 -0.00016
S20 -0.00051 0.01058 -0.00529
S21 0.00015 0.00031 -0.00011
S22 0.00013 0.00067 0.00241
S23 0.00058 0.00099 0.00333
S24 0.00019 -0.00029 0.00118
S25 0.00069 -0.00032 -0.00075
S26 -0.00114 0.00232 -0.00064
S27 -0.00380 0.00097 -0.00066
S28 0.00281 -0.00290 -0.00106
S29 0.00232 -0.00520 0.00055
S30 0.00152 -0.00088 -0.00028
S31 -0.00005 0.00065 0.00314
S32 0.00003 0.00142 0.00313
S33 -0.00064 0.00026 0.00001
S34 0.00128 0.00001 0.00131
S35 -0.00041 -0.00016 -0.00081
S36 -0.00212 0.00117 0.00072
Mn1 -0.00085 -0.00014 -0.00039
Mn2 0.00209 -0.00460 0.00204
Mn3 0.03769 -0.01008 0.13021
Mn4 -0.00465 0.00557 -0.00238
Mn5 -0.00004 -0.00121 -0.00517
Mn6 0.00541 -0.01277 0.00102
Mn7 -0.00133 0.00054 -0.00262
Mn8 0.00479 0.01043 -0.00659

Mn4 moved by 0.01500 0.00006 0.00001
O1 0.00146 0.00136 0.00059
O2 -0.00191 -0.00121 0.00080
O3 -0.00331 -0.00275 0.00048
O4 0.00229 -0.00294 -0.00291
Si1 -0.00065 -0.00106 0.00377
Si2 0.00576 0.00201 0.00115
Si3 -0.00252 0.00104 0.00031
Si4 0.00318 -0.00431 -0.00204
Si5 0.00160 0.00153 -0.00059
Si6 0.00215 -0.00136 0.00426
Si7 0.00750 -0.01355 0.01307
Si8 0.00147 -0.00127 0.00018
Si9 0.00840 0.00098 0.00358
Si10 0.00130 0.00035 0.00233
Si11 -0.01247 0.01002 0.00353
Si12 -0.00046 -0.00189 -0.00069
S1 0.00322 0.00059 0.00112
S2 -0.00048 0.00182 -0.00286
S3 -0.00088 0.00010 0.00221
S4 0.00041 0.00160 -0.00059
S5 -0.00054 0.00169 -0.00016
S6 0.00081 -0.00163 0.00042
S7 -0.00379 0.00113 0.00153
S8 -0.00167 0.00268 -0.00027
S9 -0.00330 0.00169 -0.00172
S10 0.00251 -0.00182 -0.00157
S11 0.00766 -0.02153 0.01045
S12 -0.00076 -0.00114 0.00002
S13 -0.00389 0.00053 0.00014
S14 0.00256 0.00041 0.00099
S15 0.00184 -0.00197 -0.00160
S16 0.00275 -0.00041 -0.00074
S17 0.04598 -0.00982 -0.03051
S18 -0.00479 0.00230 -0.00119
S19 0.00213 -0.00132 -0.00073
S20 -0.00259 0.01476 -0.00703
S21 0.00028 -0.00165 -0.00012
S22 0.00770 0.01007 0.01455
S23 -0.00081 0.00272 0.00127
S24 -0.00038 0.00024 0.00075
S25 -0.00022 0.00037 -0.00043
S26 -0.00108 0.00277 -0.00114
S27 -0.00386 0.00130 0.00054
S28 0.00004 -0.00204 -0.00358
S29 0.00202 -0.00265 -0.00056
S30 -0.00017 -0.00006 0.00044
S31 -0.00178 0.00033 0.00011
S32 -0.00030 0.00166 0.00164
S33 0.00043 0.00086 -0.00099
S34 0.00710 0.00244 -0.00087
S35 0.00183 0.00016 -0.00355
S36 0.02747 0.01564 -0.01741
Mn1 0.00175 -0.00404 -0.00916
Mn2 0.00155 -0.00282 0.00159
Mn3 0.00139 -0.00111 0.00246
Mn4 -0.09573 0.01554 0.01262
Mn5 0.00001 -0.00078 -0.00119
Mn6 0.00303 -0.01122 0.00579
Mn7 -0.00977 -0.00424 -0.00093
Mn8 -0.00147 -0.00008 0.00244

Mn4 moved by -0.01500 -0.00006 -0.00001
O1 0.00028 0.00014 0.00103
O2 -0.00082 -0.00203 0.00329
O3 0.00380 0.00302 -0.00142
O4 0.00158 0.00819 -0.00534
Si1 0.00015 -0.00030 0.00321
Si2 -0.00349 -0.00204 0.00124
Si3 0.00075 0.00164 0.00100
Si4 -0.00304 0.00789 0.00503
Si5 0.00216 0.00153 -0.00316
Si6 -0.00555 0.00071 -0.00418
Si7 -0.01032 0.01380 -0.00669
Si8 0.00111 0.00085 -0.00113
Si9 -0.01251 -0.00144 -0.00323
Si10 -0.00219 -0.00030 0.00215
Si11 0.01336 -0.01248 -0.00073
Si12 -0.00593 -0.00465 0.00241
S1 0.00410 -0.00166 -0.00063
S2 -0.00069 0.00224 -0.00326
S3 -0.00185 -0.00264 0.00374
S4 -0.00107 0.00077 0.00054
S5 0.00008 0.00239 -0.00127
S6 0.00123 -0.00031 0.00046
S7 0.00109 -0.00107 0.00041
S8 0.00247 -0.00119 -0.00098
S9 -0.00127 0.00125 -0.00115
S10 0.00193 -0.00198 -0.00170
S11 -0.00456 0.01746 -0.01560
S12 0.00013 -0.00181 -0.00002
S13 0.00217 0.00048 -0.00079
S14 -0.00372 -0.00077 0.00001
S15 0.00126 -0.00200 -0.00078
S16 0.00193 -0.00020 0.00057
S17 -0.04265 0.00897 0.02804
S18 -0.00482 0.00272 0.00044
S19 0.00383 -0.00026 0.00113
S20 0.00280 0.00363 -0.00342
S21 -0.00004 0.00087 -0.00040
S22 -0.01025 -0.00822 -0.01349
S23 0.00122 0.00062 0.00405
S24 0.00052 -0.00077 0.00127
S25 0.00104 -0.00012 -0.00100
S26 -0.00131 0.00235 -0.00087
S27 -0.00386 -0.00001 -0.00158
S28 0.00535 -0.00426 0.00046
S29 0.00179 -0.00270 -0.00105
S30 0.00245 -0.00067 -0.00174
S31 0.00000 -0.00010 0.00017
S32 -0.00011 0.00198 0.00075
S33 -0.00113 0.00008 0.00220
S34 -0.00435 -0.00240 0.00271
S35 0.00174 0.00000 -0.00327
S36 -0.03153 -0.01049 0.01673
Mn1 -0.00322 0.00411 0.00276
Mn2 0.00114 -0.00403 0.00267
Mn3 -0.00108 0.00148 -0.00375
Mn4 0.09475 -0.01648 -0.01268
Mn5 -0.00122 0.00033 0.00004
Mn6 0.00085 -0.00665 0.00421
Mn7 0.00703 0.00440 0.00118
Mn8 -0.00150 0.00015 0.00139

Mn4 moved by 0.00214 0.01485 -0.00004
O1 -0.00017 -0.00112 0.00184
O2 0.00027 0.00153 -0.00034
O3 -0.00005 0.00099 -0.00079
O4 -0.00135 -0.00546 -0.00110
Si1 0.00005 -0.00006 0.00281
Si2 -0.00130 0.00037 0.00104
Si3 -0.00009 0.00238 -0.00064
Si4 -0.00452 0.01420 0.00910
Si5 0.00077 -0.00128 -0.00110
Si6 -0.00150 -0.00216 0.00549
Si7 -0.00961 0.00141 0.00483
Si8 0.00175 0.00133 -0.00039
Si9 0.00649 -0.00378 -0.00121
Si10 0.00092 0.00043 0.00283
Si11 0.00138 0.01920 -0.00373
Si12 -0.00174 0.00398 0.00097
S1 0.00384 -0.00382 -0.00208
S2 -0.00092 0.00239 -0.00345
S3 0.00077 -0.00047 0.00192
S4 -0.00093 0.00021 0.00096
S5 -0.00064 0.00178 0.00039
S6 0.00032 -0.00159 0.00057
S7 0.00136 -0.00088 -0.00097
S8 0.00295 -0.00386 -0.00153
S9 -0.00170 0.00037 -0.00154
S10 0.00219 -0.00192 -0.00133
S11 -0.01741 0.03485 -0.03016
S12 -0.00058 -0.00158 0.00036
S13 -0.00225 0.00085 -0.00214
S14 -0.00051 -0.00054 -0.00134
S15 0.00182 -0.00172 -0.00137
S16 0.00199 -0.00017 0.00076
S17 -0.00433 -0.00019 0.00182
S18 -0.00471 0.00272 0.00093
S19 0.00255 -0.00148 -0.00077
S20 0.00072 0.00877 -0.00596
S21 0.00048 -0.00139 -0.00020
S22 0.00374 0.01128 0.01557
S23 -0.00171 0.00296 0.00120
S24 -0.00058 0.00001 0.00054
S25 -0.00005 -0.00015 -0.00085
S26 -0.00129 0.00294 -0.00106
S27 -0.00386 0.00023 -0.00115
S28 0.00270 -0.00087 -0.00009
S29 0.00227 -0.00337 0.00018
S30 0.00502 0.00277 0.00503
S31 -0.00103 -0.00119 -0.00013
S32 -0.00013 0.00117 0.00064
S33 -0.00078 0.00341 0.00012
S34 0.00506 -0.00057 0.00168
S35 0.00183 -0.00014 -0.00320
S36 0.02042 0.02035 -0.01447
Mn1 -0.00092 0.00128 -0.00236
Mn2 0.00217 -0.00409 0.00317
Mn3 0.00016 0.00371 -0.00656
Mn4 -0.00035 -0.09487 0.02655
Mn5 -0.00083 0.00093 0.00025
Mn6 0.00045 -0.00631 0.00580
Mn7 -0.00691 -0.00495 -0.00620
Mn8 -0.00171 0.00120 0.00086

Mn4 moved by -0.00214 -0.01485 0.00004
O1 0.00191 0.00262 -0.00023
O2 -0.00300 -0.00478 0.00443
O3 0.00052 -0.00073 -0.00015
O4 0.00522 0.01076 -0.00714
Si1 -0.00055 -0.00130 0.00418
Si2 0.00356 -0.00038 0.00135
Si3 -0.00168 0.00030 0.00196
Si4 0.00476 -0.01074 -0.00611
Si5 0.00300 0.00435 -0.00265
Si6 -0.00191 0.00153 -0.00542
Si7 0.00686 -0.00135 0.00162
Si8 0.00083 -0.00177 -0.00057
Si9 -0.01059 0.00333 0.00164
Si10 -0.00182 -0.00037 0.00165
Si11 -0.00032 -0.02139 0.00633
Si12 -0.00464 -0.01056 0.00073
S1 0.00347 0.00276 0.00259
S2 -0.00024 0.00167 -0.00268
S3 -0.00351 -0.00206 0.00403
S4 0.00028 0.00216 -0.00101
S5 0.00018 0.00229 -0.00182
S6 0.00173 -0.00035 0.00031
S7 -0.00407 0.00092 0.00293
S8 -0.00214 0.00534 0.00028
S9 -0.00286 0.00257 -0.00133
S10 0.00224 -0.00189 -0.00194
S11 0.02199 -0.04048 0.02648
S12 -0.00005 -0.00137 -0.00036
S13 0.00051 0.00016 0.00148
S14 -0.00071 0.00014 0.00232
S15 0.00128 -0.00225 -0.00101
S16 0.00269 -0.00044 -0.00094
S17 0.01027 -0.00191 -0.00637
S18 -0.00490 0.00229 -0.00169
S19 0.00342 -0.00009 0.00118
S20 -0.00052 0.00964 -0.00451
S21 -0.00024 0.00062 -0.00032
S22 -0.00624 -0.00913 -0.01423
S23 0.00214 0.00037 0.00413
S24 0.00073 -0.00054 0.00148
S25 0.00087 0.00040 -0.00059
S26 -0.00110 0.00218 -0.00096
S27 -0.00386 0.00107 0.00012
S28 0.00267 -0.00541 -0.00305
S29 0.00154 -0.00198 -0.00179
S30 -0.00248 -0.00339 -0.00600
S31 -0.00076 0.00143 0.00042
S32 -0.00029 0.00247 0.00175
S33 0.00007 -0.00240 0.00112
S34 -0.00230 0.00062 0.00015
S35 0.00174 0.00031 -0.00361
S36 -0.02417 -0.01546 0.01381
Mn1 -0.00052 -0.00122 -0.00405
Mn2 0.00051 -0.00275 0.00109
Mn3 0.00015 -0.00336 0.00526
Mn4 -0.00559 0.09652 -0.02650
Mn5 -0.00039 -0.00138 -0.00140
Mn6 0.00342 -0.01157 0.00420
Mn7 0.00417 0.00510 0.00642
Mn8 -0.00126 -0.00114 0.00298

Mn4 moved by 0.00460 0.00297 0.01396
O1 0.00141 0.00121 -0.00014
O2 -0.00080 -0.00006 -0.00052
O3 -0.00719 -0.00473 0.00257
O4 0.00160 0.00412 -0.00249
Si1 -0.00080 -0.00110 0.00494
Si2 0.00368 0.00303 -0.00319
Si3 -0.00169 0.00099 0.00116
Si4 0.00192 -0.00200 -0.00853
Si5 0.00200 0.00048 0.00105
Si6 -0.00049 -0.00069 0.00729
Si7 -0.00119 0.00097 -0.00833
Si8 0.00102 0.00066 0.00214
Si9 0.02085 -0.00431 0.00121
Si10 0.00158 0.00038 0.00542
Si11 0.00212 -0.00722 -0.00962
Si12 -0.00274 -0.00376 0.00099
S1 0.00368 0.00097 0.00153
S2 -0.00051 0.00195 -0.00371
S3 -0.00185 -0.00169 0.00237
S4 -0.00018 0.00150 -0.00071
S5 -0.00029 0.00220 -0.00035
S6 0.00155 -0.00115 0.00150
S7 -0.00252 0.00002 0.00333
S8 -0.00155 0.00335 0.00052
S9 -0.00250 0.00091 -0.00083
S10 0.00235 -0.00191 -0.00185
S11 0.01223 -0.02826 0.01945
S12 -0.00078 -0.00108 0.00001
S13 -0.00343 0.00054 -0.00255
S14 0.00046 -0.00168 -0.00281
S15 0.00171 -0.00192 -0.00209
S16 0.00251 -0.00011 -0.00102
S17 -0.01397 0.00189 0.01299
S18 -0.00491 0.00254 -0.00141
S19 0.00214 -0.00225 -0.00183
S20 0.00036 0.00788 -0.00353
S21 0.00063 -0.00230 -0.00039
S22 0.00909 0.02086 0.03402
S23 -0.00244 0.00401 0.00040
S24 -0.00121 -0.00007 -0.00034
S25 0.00030 0.00001 -0.00184
S26 -0.00042 0.00226 -0.00407
S27 -0.00387 0.00000 -0.00162
S28 0.00049 -0.00015 0.00188
S29 0.00177 -0.00175 -0.00295
S30 0.00718 0.00849 0.01099
S31 -0.00064 0.00023 0.00039
S32 -0.00023 0.00167 0.00145
S33 -0.00239 0.00124 0.00339
S34 0.00127 0.00203 0.00479
S35 0.00172 0.00044 -0.00407
S36 -0.00828 0.00158 0.00941
Mn1 -0.00062 0.00084 -0.00209
Mn2 0.00127 -0.00242 0.00382
Mn3 0.00082 -0.00053 0.00182
Mn4 -0.01522 0.00935 -0.08347
Mn5 -0.00050 -0.00033 -0.00039
Mn6 0.00272 -0.00909 0.00322
Mn7 -0.00613 -0.00734 0.00968
Mn8 -0.00108 -0.00069 0.00297

Mn4 moved by -0.00460 -0.00297 -0.01396
O1 0.00033 0.00028 0.00176
O2 -0.00192 -0.00318 0.00460
O3 0.00774 0.00504 -0.00354
O4 0.00228 0.00117 -0.00575
Si1 0.00029 -0.00026 0.00205
Si2 -0.00145 -0.00306 0.00561
Si3 -0.00008 0.00169 0.00013
Si4 -0.00174 0.00563 0.01152
Si5 0.00177 0.00257 -0.00481
Si6 -0.00291 0.00005 -0.00717
Si7 -0.00144 -0.00085 0.01478
Si8 0.00156 -0.00109 -0.00310
Si9 -0.02510 0.00385 -0.00089
Si10 -0.00247 -0.00031 -0.00094
Si11 -0.00120 0.00467 0.01231
Si12 -0.00365 -0.00280 0.00073
S1 0.00363 -0.00203 -0.00103
S2 -0.00065 0.00211 -0.00242
S3 -0.00086 -0.00083 0.00356
S4 -0.00048 0.00087 0.00067
S5 -0.00018 0.00187 -0.00107
S6 0.00048 -0.00080 -0.00063
S7 -0.00017 0.00001 -0.00139
S8 0.00234 -0.00186 -0.00176
S9 -0.00206 0.00202 -0.00204
S10 0.00209 -0.00190 -0.00142
S11 -0.00879 0.02379 -0.02477
S12 0.00016 -0.00187 -0.00002
S13 0.00168 0.00047 0.00188
S14 -0.00166 0.00127 0.00377
S15 0.00139 -0.00205 -0.00029
S16 0.00217 -0.00050 0.00085
S17 0.01958 -0.00384 -0.01761
S18 -0.00470 0.00248 0.00066
S19 0.00382 0.00066 0.00223
S20 -0.00018 0.01052 -0.00693
S21 -0.00040 0.00153 -0.00014
S22 -0.01319 -0.01989 -0.03496
S23 0.00287 -0.00066 0.00493
S24 0.00135 -0.00046 0.00236
S25 0.00052 0.00023 0.00040
S26 -0.00197 0.00286 0.00207
S27 -0.00385 0.00129 0.00060
S28 0.00491 -0.00616 -0.00503
S29 0.00203 -0.00362 0.00135
S30 -0.00440 -0.00858 -0.01153
S31 -0.00115 0.00000 -0.00011
S32 -0.00018 0.00198 0.00094
S33 0.00166 -0.00029 -0.00215
S34 0.00146 -0.00199 -0.00296
S35 0.00185 -0.00027 -0.00275
S36 0.00340 0.00258 -0.00898
Mn1 -0.00082 -0.00077 -0.00434
Mn2 0.00143 -0.00443 0.00045
Mn3 -0.00052 0.00091 -0.00314
Mn4 0.01339 -0.00750 0.08615
Mn5 -0.00072 -0.00012 -0.00075
Mn6 0.00116 -0.00878 0.00678
Mn7 0.00344 0.00763 -0.00961
Mn8 -0.00189 0.00076 0.00087

Mn5 moved by 0.01500 0.00006 0.00001
O1 0.00142 0.00183 0.00021
O2 -0.00176 -0.00208 0.00268
O3 0.00048 -0.00484 0.00003
O4 -0.00133 0.00077 -0.00319
Si1 -0.00802 0.01042 0.00086
Si2 -0.01167 0.01658 0.00473
Si3 -0.00159 0.00039 0.00097
Si4 0.00177 0.00114 -0.00314
Si5 0.00187 0.00171 -0.00237
Si6 -0.00148 -0.00016 -0.00035
Si7 -0.00226 0.00002 0.00332
Si8 0.00110 -0.00127 -0.00008
Si9 -0.00061 0.00244 0.00023
Si10 -0.00016 -0.00061 0.00224
Si11 0.00300 0.00029 0.00040
Si12 0.01138 -0.00170 -0.00084
S1 0.00213 0.00078 0.00148
S2 0.00442 -0.00999 0.00918
S3 0.00007 -0.00120 0.00286
S4 -0.00095 0.00130 0.00103
S5 -0.00030 0.00210 -0.00078
S6 0.00142 -0.00374 -0.00175
S7 0.00512 -0.00027 0.00376
S8 0.00142 0.00065 0.00090
S9 0.03421 0.00205 0.02402
S10 0.00380 -0.00329 -0.00099
S11 0.00104 -0.00160 -0.00148
S12 0.00206 -0.00437 0.00133
S13 -0.00112 0.00042 -0.00045
S14 -0.00058 -0.00011 0.00062
S15 -0.00033 -0.00080 -0.00211
S16 0.00341 -0.00213 -0.00026
S17 0.00283 -0.00103 -0.00229
S18 -0.00511 0.00220 -0.00007
S19 0.00291 -0.00072 0.00022
S20 0.00084 0.00928 -0.00486
S21 -0.00055 -0.00092 0.00002
S22 -0.00169 0.00092 0.00067
S23 0.00031 0.00171 0.00244
S24 0.00044 0.00007 0.00095
S25 0.00030 0.00029 -0.00072
S26 -0.00153 0.00306 -0.00110
S27 -0.00386 0.00115 -0.00084
S28 0.00273 -0.00372 -0.00189
S29 0.00153 -0.00201 -0.00099
S30 0.00109 -0.00032 -0.00058
S31 0.01855 0.02316 -0.01179
S32 -0.00257 0.00322 -0.00001
S33 -0.00045 0.00026 0.00070
S34 0.00089 0.00037 0.00071
S35 0.00901 -0.01190 -0.01027
S36 -0.00305 0.00194 0.00020
Mn1 -0.00059 0.00017 -0.00317
Mn2 0.00279 -0.00447 0.00267
Mn3 0.00067 0.00080 -0.00154
Mn4 -0.00101 0.00001 0.00028
Mn5 -0.06540 -0.01407 -0.01691
Mn6 -0.00798 -0.01324 0.00400
Mn7 -0.00091 -0.00019 0.00028
Mn8 0.00181 -0.00073 0.00088

Mn5 moved by -0.01500 -0.00006 -0.00001
O1 0.00032 -0.00034 0.00141
O2 -0.00098 -0.00119 0.00145
O3 0.00004 0.00512 -0.00100
O4 0.00516 0.00450 -0.00507
Si1 0.00749 -0.01178 0.00623
Si2 0.01388 -0.01663 -0.00236
Si3 -0.00019 0.00229 0.00034
Si4 -0.00157 0.00248 0.00607
Si5 0.00187 0.00134 -0.00146
Si6 -0.00192 -0.00046 0.00041
Si7 -0.00044 0.00012 0.00306
Si8 0.00148 0.00083 -0.00089
Si9 -0.00356 -0.00284 0.00021
Si10 -0.00074 0.00066 0.00224
Si11 -0.00208 -0.00270 0.00236
Si12 -0.01778 -0.00499 0.00271
S1 0.00518 -0.00185 -0.00100
S2 -0.00535 0.01403 -0.01525
S3 -0.00279 -0.00133 0.00310
S4 0.00030 0.00107 -0.00109
S5 -0.00017 0.00197 -0.00065
S6 0.00062 0.00179 0.00262
S7 -0.00787 0.00032 -0.00177
S8 -0.00064 0.00087 -0.00214
S9 -0.03762 0.00111 -0.02526
S10 0.00064 -0.00052 -0.00228
S11 0.00233 -0.00226 -0.00378
S12 -0.00270 0.00145 -0.00133
S13 -0.00062 0.00059 -0.00022
S14 -0.00064 -0.00028 0.00035
S15 0.00342 -0.00317 -0.00024
S16 0.00129 0.00153 0.00009
S17 0.00280 -0.00087 -0.00208
S18 -0.00449 0.00283 -0.00067
S19 0.00305 -0.00086 0.00020
S20 -0.00065 0.00910 -0.00560
S21 0.00079 0.00015 -0.00054
S22 -0.00063 0.00114 0.00096
S23 0.00011 0.00161 0.00290
S24 -0.00030 -0.00061 0.00108
S25 0.00052 -0.00004 -0.00071
S26 -0.00086 0.00207 -0.00091
S27 -0.00387 0.00015 -0.00019
S28 0.00265 -0.00257 -0.00125
S29 0.00227 -0.00334 -0.00062
S30 0.00126 -0.00045 -0.00073
S31 -0.02080 -0.02389 0.01272
S32 0.00219 0.00043 0.00239
S33 -0.00026 0.00067 0.00050
S34 0.00185 -0.00032 0.00113
S35 -0.00542 0.01185 0.00319
S36 -0.00167 0.00231 0.00001
Mn1 -0.00086 -0.00009 -0.00321
Mn2 -0.00010 -0.00240 0.00160
Mn3 -0.00037 -0.00044 0.00028
Mn4 -0.00224 0.00061 0.00032
Mn5 0.06339 0.01466 0.01360
Mn6 0.01185 -0.00462 0.00592
Mn7 -0.00183 0.00039 -0.00008
Mn8 -0.00481 0.00079 0.00296

Mn5 moved by 0.00214 0.01485 -0.00004
O1 0.00086 0.00127 0.00006
O2 -0.00131 -0.00151 0.00214
O3 -0.00308 -0.00374 -0.00065
O4 -0.00403 0.00016 -0.00253
Si1 0.01027 -0.01958 0.00362
Si2 0.01300 0.00489 0.01224
Si3 0.00106 0.00059 0.00254
Si4 -0.00827 -0.00665 0.00778
Si5 0.00232 0.00037 -0.00153
Si6 -0.00275 -0.00002 0.00019
Si7 -0.00118 0.00119 0.00256
Si8 0.00111 0.00033 0.00103
Si9 -0.00035 0.00414 -0.00064
Si10 -0.00083 0.00150 0.00239
Si11 0.00127 0.00168 -0.00048
Si12 0.01418 -0.01075 0.00307
S1 0.00335 0.00368 0.00147
S2 -0.01280 0.02596 -0.02671
S3 -0.00184 -0.00145 0.00242
S4 -0.00099 0.00105 -0.00177
S5 -0.00058 0.00260 -0.00114
S6 0.00016 -0.00053 0.00066
S7 0.00032 0.00721 -0.00328
S8 0.00047 0.00337 -0.00108
S9 0.00496 0.00966 0.00344
S10 -0.00004 0.00043 -0.00214
S11 0.00348 -0.00155 -0.00540
S12 -0.00070 -0.00369 0.00066
S13 0.00006 -0.00006 0.00040
S14 -0.00031 -0.00024 0.00040
S15 0.00130 -0.00071 -0.00194
S16 0.00039 0.00229 -0.00043
S17 0.00303 -0.00157 -0.00185
S18 -0.00471 0.00345 -0.00121
S19 0.00318 -0.00114 0.00019
S20 0.00077 0.00853 -0.00427
S21 -0.00052 0.00064 -0.00031
S22 -0.00150 0.00050 0.00090
S23 0.00020 0.00070 0.00290
S24 0.00040 -0.00040 0.00059
S25 0.00045 -0.00019 -0.00086
S26 -0.00047 0.00141 -0.00102
S27 -0.00391 -0.00027 -0.00051
S28 0.00263 -0.00423 -0.00204
S29 0.00237 -0.00397 -0.00092
S30 0.00095 -0.00010 -0.00048
S31 0.02043 0.04061 -0.02194
S32 -0.00146 0.00400 -0.00016
S33 -0.00020 0.00000 0.00095
S34 0.00138 -0.00038 0.00143
S35 -0.00658 0.01579 0.00577
S36 -0.00228 0.00102 0.00013
Mn1 -0.00064 0.00055 -0.00380
Mn2 0.00064 0.00038 0.00056
Mn3 0.00062 -0.00087 0.00040
Mn4 -0.00209 0.00150 0.00010
Mn5 -0.02272 -0.07815 0.02566
Mn6 -0.00364 -0.01297 -0.00142
Mn7 -0.00155 0.00113 0.00019
Mn8 -0.00432 0.00211 0.00372

Mn5 moved by -0.00214 -0.01485 0.00004
O1 0.00088 0.00023 0.00157
O2 -0.00142 -0.00174 0.00197
O3 0.00357 0.00402 -0.00034
O4 0.00788 0.00510 -0.00572
Si1 -0.01077 0.01821 0.00348
Si2 -0.01063 -0.00495 -0.00964
Si3 -0.00283 0.00209 -0.00124
Si4 0.00840 0.01018 -0.00482
Si5 0.00144 0.00269 -0.00223
Si6 -0.00066 -0.00061 -0.00013
Si7 -0.00151 -0.00104 0.00383
Si8 0.00147 -0.00077 -0.00201
Si9 -0.00379 -0.00452 0.00108
Si10 -0.00008 -0.00145 0.00209
Si11 -0.00035 -0.00409 0.00324
Si12 -0.02059 0.00416 -0.00135
S1 0.00398 -0.00475 -0.00096
S2 0.01124 -0.02152 0.01960
S3 -0.00089 -0.00109 0.00353
S4 0.00034 0.00132 0.00170
S5 0.00012 0.00147 -0.00029
S6 0.00188 -0.00140 0.00022
S7 -0.00313 -0.00684 0.00540
S8 0.00031 -0.00184 -0.00017
S9 -0.00969 -0.00683 -0.00643
S10 0.00447 -0.00423 -0.00112
S11 -0.00009 -0.00230 0.00011
S12 0.00009 0.00074 -0.00066
S13 -0.00180 0.00107 -0.00107
S14 -0.00092 -0.00016 0.00058
S15 0.00179 -0.00327 -0.00043
S16 0.00430 -0.00291 0.00026
S17 0.00261 -0.00032 -0.00252
S18 -0.00490 0.00157 0.00046
S19 0.00279 -0.00044 0.00023
S20 -0.00058 0.00985 -0.00618
S21 0.00076 -0.00140 -0.00021
S22 -0.00082 0.00155 0.00073
S23 0.00022 0.00261 0.00243
S24 -0.00026 -0.00013 0.00144
S25 0.00038 0.00044 -0.00057
S26 -0.00192 0.00371 -0.00099
S27 -0.00381 0.00158 -0.00051
S28 0.00275 -0.00208 -0.00110
S29 0.00143 -0.00138 -0.00069
S30 0.00140 -0.00067 -0.00083
S31 -0.02384 -0.04190 0.02364
S32 0.00105 -0.00037 0.00255
S33 -0.00051 0.00093 0.00025
S34 0.00136 0.00042 0.00041
S35 0.01050 -0.01581 -0.01309
S36 -0.00245 0.00323 0.00008
Mn1 -0.00081 -0.00047 -0.00258
Mn2 0.00205 -0.00726 0.00370
Mn3 -0.00032 0.00123 -0.00165
Mn4 -0.00116 -0.00088 0.00050
Mn5 0.02340 0.07884 -0.02702
Mn6 0.00754 -0.00484 0.01137
Mn7 -0.00119 -0.00093 0.00000
Mn8 0.00131 -0.00205 0.00013

Mn5 moved by 0.00460 0.00297 0.01396
O1 0.00091 0.00109 -0.00071
O2 -0.00027 -0.00032 0.00128
O3 -0.00345 -0.00896 0.00341
O4 0.00341 0.00338 -0.00416
Si1 -0.00080 -0.00031 0.02661
Si2 0.00469 0.02310 0.01181
Si3 -0.00054 0.00375 0.00712
Si4 -0.00649 -0.00028 0.00913
Si5 -0.00165 -0.00003 -0.00267
Si6 -0.00101 -0.00100 0.00204
Si7 -0.00089 -0.00092 0.00313
Si8 0.00179 -0.00095 -0.00048
Si9 0.00051 0.00421 -0.00409
Si10 -0.00037 0.00018 0.00417
Si11 0.00073 -0.00238 0.00290
Si12 -0.00640 -0.00202 -0.00471
S1 0.00573 0.00070 0.00077
S2 0.01017 -0.01964 0.02531
S3 -0.00065 -0.00262 0.00177
S4 -0.00073 0.00057 -0.00340
S5 -0.00067 0.00224 -0.00295
S6 -0.00029 -0.00285 -0.00162
S7 0.00261 -0.00038 -0.00264
S8 0.00263 0.00025 -0.00395
S9 0.03685 0.00346 0.03167
S10 0.00151 -0.00455 -0.00593
S11 0.00317 -0.00267 -0.00582
S12 0.00152 -0.00093 -0.00013
S13 -0.00227 0.00113 -0.00209
S14 -0.00110 -0.00008 -0.00009
S15 0.00151 -0.00186 -0.00065
S16 0.00550 0.00046 -0.00357
S17 0.00253 -0.00075 -0.00277
S18 -0.00358 0.00252 -0.00159
S19 0.00274 -0.00098 -0.00033
S20 -0.00023 0.01157 -0.00661
S21 0.00036 0.00117 -0.00007
S22 -0.00155 0.00052 0.00189
S23 0.00013 0.00059 0.00385
S24 0.00013 -0.00055 0.00084
S25 0.00038 0.00016 -0.00119
S26 -0.00235 0.00343 -0.00075
S27 -0.00392 0.00189 -0.00149
S28 0.00248 -0.00343 -0.00132
S29 0.00248 -0.00400 -0.00061
S30 0.00123 -0.00069 -0.00065
S31 0.00045 -0.00525 0.00692
S32 -0.00075 0.00102 0.00338
S33 -0.00039 0.00053 0.00006
S34 0.00089 0.00072 0.00078
S35 -0.00503 0.01333 0.01164
S36 -0.00239 0.00221 0.00018
Mn1 -0.00048 -0.00031 -0.00031
Mn2 0.00380 -0.00895 0.00554
Mn3 -0.00108 0.00112 0.00419
Mn4 -0.00212 0.00132 0.00044
Mn5 -0.03895 0.00595 -0.12181
Mn6 -0.00334 -0.01802 0.01559
Mn7 -0.00096 0.00026 -0.00296
Mn8 -0.00615 0.00286 0.00571

Mn5 moved by -0.00460 -0.00297 -0.01396
O1 0.00083 0.00041 0.00234
O2 -0.00246 -0.00294 0.00282
O3 0.00396 0.00921 -0.00437
O4 0.00044 0.00187 -0.00409
Si1 0.00037 -0.00102 -0.01996
Si2 -0.00233 -0.02289 -0.00926
Si3 -0.00122 -0.00109 -0.00583
Si4 0.00664 0.00386 -0.00619
Si5 0.00541 0.00310 -0.00109
Si6 -0.00240 0.00037 -0.00198
Si7 -0.00180 0.00106 0.00323
Si8 0.00080 0.00051 -0.00049
Si9 -0.00467 -0.00461 0.00453
Si10 -0.00054 -0.00013 0.00030
Si11 0.00018 -0.00002 -0.00015
Si12 0.00012 -0.00454 0.00648
S1 0.00158 -0.00175 -0.00027
S2 -0.01175 0.02510 -0.03269
S3 -0.00207 0.00009 0.00420
S4 0.00008 0.00179 0.00334
S5 0.00019 0.00184 0.00152
S6 0.00234 0.00089 0.00250
S7 -0.00532 0.00050 0.00465
S8 -0.00184 0.00127 0.00271
S9 -0.03900 -0.00025 -0.03239
S10 0.00292 0.00075 0.00268
S11 0.00021 -0.00118 0.00055
S12 -0.00215 -0.00201 0.00012
S13 0.00054 -0.00012 0.00142
S14 -0.00012 -0.00032 0.00107
S15 0.00159 -0.00213 -0.00173
S16 -0.00081 -0.00107 0.00340
S17 0.00310 -0.00114 -0.00159
S18 -0.00603 0.00250 0.00084
S19 0.00323 -0.00060 0.00075
S20 0.00042 0.00683 -0.00385
S21 -0.00013 -0.00194 -0.00045
S22 -0.00077 0.00153 -0.00026
S23 0.00029 0.00274 0.00148
S24 0.00001 0.00002 0.00119
S25 0.00044 0.00008 -0.00025
S26 -0.00003 0.00169 -0.00126
S27 -0.00381 -0.00059 0.00046
S28 0.00290 -0.00287 -0.00183
S29 0.00132 -0.00135 -0.00100
S30 0.00112 -0.00008 -0.00066
S31 -0.00199 0.00581 -0.00690
S32 0.00034 0.00262 -0.00100
S33 -0.00031 0.00040 0.00115
S34 0.00185 -0.00067 0.00107
S35 0.00927 -0.01385 -0.01920
S36 -0.00233 0.00203 0.00003
Mn1 -0.00096 0.00039 -0.00608
Mn2 -0.00112 0.00207 -0.00129
Mn3 0.00138 -0.00076 -0.00546
Mn4 -0.00113 -0.00071 0.00015
Mn5 0.03462 -0.00788 0.12072
Mn6 0.00720 0.00000 -0.00543
Mn7 -0.00179 -0.00006 0.00316
Mn8 0.00315 -0.00280 -0.00189

Mn6 moved by 0.01500 0.00006 0.00001
O1 0.00051 0.00122 -0.00030
O2 -0.00093 -0.00087 0.00169
O3 -0.00029 -0.00657 0.00129
O4 -0.00279 -0.00057 -0.00269
Si1 0.00090 -0.00008 0.00360
Si2 -0.00863 0.01420 0.00414
Si3 0.00136 0.00028 0.00518
Si4 0.00649 -0.01069 0.00906
Si5 0.00217 0.00016 -0.00144
Si6 -0.00262 -0.00057 0.00052
Si7 0.00006 -0.00488 0.00289
Si8 0.00107 -0.00046 0.00046
Si9 0.00006 0.00140 -0.00096
Si10 -0.00064 -0.00013 0.00242
Si11 0.00580 0.00130 0.00115
Si12 0.01022 -0.00395 0.00331
S1 0.00115 0.00123 -0.00097
S2 -0.00042 0.00211 -0.00313
S3 -0.00110 -0.00023 0.00157
S4 -0.00309 0.00103 -0.00051
S5 -0.00074 0.00129 -0.00195
S6 0.00181 -0.00276 -0.00057
S7 0.00403 0.00112 -0.00117
S8 0.02810 -0.02039 -0.03051
S9 0.03541 0.01918 -0.02383
S10 0.00159 -0.00244 -0.00253
S11 -0.00061 0.00230 -0.00411
S12 -0.00007 -0.00285 0.00019
S13 -0.00054 0.00069 -0.00079
S14 -0.00045 -0.00006 0.00045
S15 0.00077 -0.00123 -0.00143
S16 0.00172 -0.00017 0.00008
S17 0.00232 -0.00095 -0.00252
S18 -0.00521 0.00317 0.00058
S19 0.00312 -0.00084 0.00020
S20 -0.00230 0.00373 -0.00154
S21 -0.00028 -0.00007 -0.00020
S22 -0.00188 0.00143 0.00079
S23 0.00013 0.00136 0.00303
S24 0.00027 -0.00012 0.00073
S25 0.00053 0.00008 -0.00105
S26 -0.00122 0.00264 -0.00101
S27 -0.00386 0.00049 -0.00096
S28 0.00244 -0.00265 -0.00115
S29 0.00195 -0.00293 -0.00055
S30 0.00093 -0.00023 -0.00067
S31 0.01504 0.01028 0.01914
S32 -0.00131 0.00320 -0.00014
S33 -0.00054 0.00026 0.00050
S34 -0.00115 0.00175 0.00095
S35 0.00204 0.00016 -0.00319
S36 -0.00370 0.00231 -0.00002
Mn1 0.00061 -0.00064 -0.00140
Mn2 0.00151 -0.00355 0.00243
Mn3 0.00372 -0.00229 -0.00502
Mn4 -0.00054 -0.00134 0.00113
Mn5 -0.01052 -0.00448 -0.00206
Mn6 -0.08073 0.00046 0.03020
Mn7 -0.00059 -0.00058 -0.00082
Mn8 -0.00111 0.00075 0.00153

Mn6 moved by -0.01500 -0.00006 -0.00001
O1 0.00123 0.00029 0.00191
O2 -0.00180 -0.00238 0.00240
O3 0.00079 0.00686 -0.00224
O4 0.00665 0.00582 -0.00553
Si1 -0.00139 -0.00128 0.00340
Si2 0.01089 -0.01424 -0.00175
Si3 -0.00312 0.00238 -0.00381
Si4 -0.00636 0.01434 -0.00608
Si5 0.00159 0.00291 -0.00230
Si6 -0.00079 -0.00007 -0.00045
Si7 -0.00284 0.00503 0.00356
Si8 0.00150 0.00001 -0.00142
Si9 -0.00424 -0.00181 0.00140
Si10 -0.00025 0.00019 0.00206
Si11 -0.00486 -0.00372 0.00160
Si12 -0.01659 -0.00265 -0.00171
S1 0.00617 -0.00230 0.00148
S2 -0.00074 0.00195 -0.00300
S3 -0.00164 -0.00228 0.00436
S4 0.00241 0.00134 0.00045
S5 0.00026 0.00277 0.00049
S6 0.00024 0.00081 0.00146
S7 -0.00671 -0.00108 0.00311
S8 -0.02810 0.02306 0.03061
S9 -0.03899 -0.01502 0.01979
S10 0.00284 -0.00137 -0.00075
S11 0.00398 -0.00611 -0.00119
S12 -0.00056 -0.00011 -0.00020
S13 -0.00119 0.00031 0.00013
S14 -0.00078 -0.00033 0.00052
S15 0.00233 -0.00274 -0.00096
S16 0.00295 -0.00045 -0.00026
S17 0.00335 -0.00097 -0.00186
S18 -0.00441 0.00185 -0.00134
S19 0.00285 -0.00074 0.00022
S20 0.00231 0.01506 -0.00915
S21 0.00051 -0.00070 -0.00032
S22 -0.00044 0.00063 0.00083
S23 0.00030 0.00196 0.00230
S24 -0.00012 -0.00041 0.00130
S25 0.00028 0.00016 -0.00038
S26 -0.00116 0.00248 -0.00100
S27 -0.00386 0.00081 -0.00007
S28 0.00296 -0.00366 -0.00200
S29 0.00185 -0.00242 -0.00106
S30 0.00142 -0.00055 -0.00063
S31 -0.01743 -0.01036 -0.01985
S32 0.00088 0.00047 0.00252
S33 -0.00017 0.00068 0.00070
S34 0.00389 -0.00166 0.00088
S35 0.00152 0.00000 -0.00362
S36 -0.00102 0.00195 0.00023
Mn1 -0.00206 0.00072 -0.00501
Mn2 0.00118 -0.00329 0.00183
Mn3 -0.00340 0.00263 0.00372
Mn4 -0.00272 0.00195 -0.00052
Mn5 0.00931 0.00401 0.00099
Mn6 0.08533 -0.02081 -0.01909
Mn7 -0.00215 0.00076 0.00100
Mn8 -0.00185 -0.00068 0.00231

Mn6 moved by 0.00214 0.01485 -0.00004
O1 0.00259 0.00371 -0.00092
O2 -0.00269 -0.00348 0.00338
O3 -0.00271 -0.00733 0.00208
O4 0.00235 0.00483 -0.00467
Si1 0.00042 -0.00031 0.00375
Si2 0.00417 0.01797 -0.00193
Si3 -0.00201 -0.00060 0.00411
Si4 -0.00933 0.00920 -0.00070
Si5 0.00217 0.00333 -0.00220
Si6 -0.00042 0.00052 -0.00142
Si7 -0.00799 0.01406 0.01186
Si8 -0.00020 -0.00233 0.00005
Si9 -0.00181 0.00652 0.00064
Si10 0.00017 0.00070 0.00130
Si11 -0.00275 -0.00259 0.00094
Si12 0.00334 -0.00811 -0.00159
S1 0.00484 0.00141 0.00245
S2 -0.00022 0.00135 -0.00212
S3 -0.00010 -0.00068 0.00227
S4 -0.00006 0.00148 -0.00171
S5 -0.00096 0.00190 -0.00217
S6 -0.00007 -0.00261 -0.00019
S7 0.00081 -0.00179 0.00183
S8 -0.01858 0.01159 0.01883
S9 0.02517 0.02129 -0.01828
S10 0.00215 -0.00229 -0.00231
S11 0.00297 -0.00459 -0.00271
S12 -0.00002 -0.00235 0.00002
S13 -0.00145 -0.00050 0.00091
S14 -0.00064 -0.00003 0.00088
S15 0.00094 -0.00166 -0.00153
S16 0.00220 -0.00064 -0.00031
S17 0.00620 -0.00631 -0.00304
S18 -0.00479 0.00191 -0.00121
S19 0.00291 -0.00081 0.00052
S20 -0.00528 0.06037 -0.03871
S21 -0.00007 -0.00067 0.00004
S22 -0.00108 -0.00020 0.00051
S23 0.00041 0.00117 0.00205
S24 0.00036 -0.00004 0.00096
S25 0.00012 0.00046 0.00051
S26 -0.00113 0.00229 -0.00078
S27 -0.00364 0.00081 0.00063
S28 0.00351 -0.00687 -0.00406
S29 0.00149 -0.00220 -0.00115
S30 0.00116 -0.00044 -0.00056
S31 0.00814 0.00988 0.01617
S32 -0.00193 0.00332 0.00020
S33 -0.00001 0.00006 0.00051
S34 0.00534 -0.00064 -0.00086
S35 0.00170 0.00048 -0.00291
S36 -0.00146 0.00116 0.00006
Mn1 -0.00233 0.00357 -0.01000
Mn2 0.00110 -0.00221 0.00092
Mn3 -0.00089 0.00304 0.00262
Mn4 -0.00374 0.00302 0.00038
Mn5 -0.00626 -0.00431 -0.00825
Mn6 0.00034 -0.12533 0.03071
Mn7 -0.00186 0.00131 0.00123
Mn8 -0.00061 -0.00075 0.00300

Mn6 moved by -0.00214 -0.01485 0.00004
O1 -0.00085 -0.00222 0.00254
O2 -0.00004 0.00023 0.00071
O3 0.00320 0.00768 -0.00304
O4 0.00151 0.00040 -0.00356
Si1 -0.00092 -0.00105 0.00324
Si2 -0.00176 -0.01789 0.00421
Si3 0.00025 0.00327 -0.00278
Si4 0.00941 -0.00565 0.00371
Si5 0.00159 -0.00027 -0.00155
Si6 -0.00300 -0.00116 0.00149
Si7 0.00535 -0.01407 -0.00544
Si8 0.00278 0.00190 -0.00101
Si9 -0.00234 -0.00696 -0.00022
Si10 -0.00107 -0.00065 0.00318
Si11 0.00368 0.00020 0.00182
Si12 -0.00967 0.00152 0.00330
S1 0.00247 -0.00246 -0.00196
S2 -0.00095 0.00272 -0.00400
S3 -0.00261 -0.00184 0.00368
S4 -0.00060 0.00089 0.00166
S5 0.00048 0.00218 0.00073
S6 0.00210 0.00066 0.00108
S7 -0.00350 0.00183 0.00010
S8 0.01887 -0.01016 -0.01967
S9 -0.02859 -0.01773 0.01446
S10 0.00229 -0.00152 -0.00096
S11 0.00041 0.00077 -0.00259
S12 -0.00061 -0.00061 -0.00003
S13 -0.00028 0.00151 -0.00158
S14 -0.00058 -0.00036 0.00009
S15 0.00216 -0.00232 -0.00085
S16 0.00248 0.00003 0.00014
S17 -0.00053 0.00439 -0.00134
S18 -0.00482 0.00311 0.00046
S19 0.00306 -0.00076 -0.00010
S20 0.00618 -0.04489 0.03052
S21 0.00030 -0.00009 -0.00056
S22 -0.00125 0.00226 0.00111
S23 0.00001 0.00216 0.00328
S24 -0.00022 -0.00049 0.00106
S25 0.00070 -0.00021 -0.00196
S26 -0.00126 0.00283 -0.00123
S27 -0.00408 0.00049 -0.00166
S28 0.00186 0.00060 0.00094
S29 0.00231 -0.00315 -0.00046
S30 0.00119 -0.00033 -0.00074
S31 -0.01003 -0.00945 -0.01602
S32 0.00152 0.00033 0.00219
S33 -0.00070 0.00087 0.00070
S34 -0.00263 0.00069 0.00271
S35 0.00187 -0.00031 -0.00390
S36 -0.00326 0.00310 0.00015
Mn1 0.00086 -0.00351 0.00358
Mn2 0.00159 -0.00464 0.00334
Mn3 0.00121 -0.00269 -0.00391
Mn4 0.00049 -0.00241 0.00022
Mn5 0.00505 0.00381 0.00712
Mn6 0.00213 0.10975 -0.02218
Mn7 -0.00088 -0.00111 -0.00104
Mn8 -0.00236 0.00082 0.00084

Mn6 moved by 0.00460 0.00297 0.01396
O1 0.00116 0.00160 -0.00082
O2 -0.00077 -0.00095 0.00109
O3 0.00020 0.00195 -0.00057
O4 -0.00480 -0.00102 -0.00082
Si1 0.00075 -0.00062 0.00610
Si2 0.00340 -0.00377 -0.00377
Si3 -0.00107 0.00154 0.00484
Si4 -0.00361 0.00544 -0.01309
Si5 0.00145 0.00206 0.00050
Si6 -0.00222 -0.00088 0.00081
Si7 0.00302 -0.00250 -0.00673
Si8 0.00195 -0.00074 0.00171
Si9 -0.00198 -0.00119 0.00034
Si10 -0.00116 -0.00016 0.00386
Si11 0.00249 0.00221 -0.00213
Si12 0.01800 -0.01152 -0.00115
S1 0.00310 0.00301 0.00468
S2 -0.00070 0.00325 -0.00519
S3 -0.00233 0.00003 0.00254
S4 -0.00099 0.00105 -0.00193
S5 -0.00115 0.00054 -0.00258
S6 0.00171 -0.00053 0.00241
S7 -0.00157 0.00085 0.00448
S8 -0.02240 0.01614 0.02859
S9 -0.00909 -0.00060 0.00826
S10 0.00191 -0.00293 -0.00300
S11 0.00321 -0.00510 -0.00080
S12 0.00002 -0.00326 -0.00022
S13 -0.00085 0.00084 -0.00094
S14 -0.00047 -0.00024 0.00018
S15 0.00014 -0.00166 -0.00244
S16 0.00248 -0.00035 -0.00125
S17 0.00083 0.00082 -0.00126
S18 -0.00478 0.00193 -0.00156
S19 0.00303 -0.00079 -0.00010
S20 0.00079 -0.01361 0.01436
S21 -0.00019 -0.00001 -0.00039
S22 -0.00099 0.00104 0.00112
S23 0.00020 0.00159 0.00292
S24 0.00000 -0.00011 0.00044
S25 0.00052 0.00040 -0.00150
S26 -0.00123 0.00290 -0.00167
S27 -0.00406 0.00074 -0.00138
S28 0.00234 -0.00181 -0.00019
S29 0.00205 -0.00294 -0.00144
S30 0.00099 -0.00010 -0.00035
S31 0.01797 0.01885 0.03843
S32 -0.00234 0.00460 -0.00029
S33 -0.00046 0.00005 0.00128
S34 0.00033 -0.00030 0.00317
S35 0.00263 -0.00019 -0.00588
S36 -0.00255 0.00125 0.00057
Mn1 -0.00014 -0.00103 -0.00075
Mn2 0.00162 -0.00430 0.00303
Mn3 -0.00032 0.00208 0.00274
Mn4 -0.00101 0.00103 -0.00161
Mn5 -0.00535 -0.00802 0.00944
Mn6 0.00320 -0.00760 -0.08593
Mn7 -0.00121 0.00018 0.00033
Mn8 -0.00172 0.00086 0.00346

Mn6 moved by -0.00460 -0.00297 -0.01396
O1 0.00058 -0.00009 0.00242
O2 -0.00196 -0.00231 0.00301
O3 0.00031 -0.00162 -0.00039
O4 0.00873 0.00630 -0.00743
Si1 -0.00125 -0.00074 0.00089
Si2 -0.00113 0.00363 0.00612
Si3 -0.00069 0.00112 -0.00346
Si4 0.00385 -0.00188 0.01605
Si5 0.00231 0.00102 -0.00425
Si6 -0.00119 0.00024 -0.00076
Si7 -0.00571 0.00269 0.01316
Si8 0.00064 0.00029 -0.00266
Si9 -0.00219 0.00077 0.00010
Si10 0.00025 0.00021 0.00062
Si11 -0.00161 -0.00464 0.00489
Si12 -0.02448 0.00493 0.00276
S1 0.00424 -0.00409 -0.00417
S2 -0.00046 0.00079 -0.00092
S3 -0.00042 -0.00251 0.00338
S4 0.00031 0.00132 0.00187
S5 0.00063 0.00347 0.00110
S6 0.00035 -0.00141 -0.00150
S7 -0.00114 -0.00081 -0.00254
S8 0.02239 -0.01422 -0.02966
S9 0.00431 0.00342 -0.01088
S10 0.00252 -0.00088 -0.00028
S11 0.00016 0.00127 -0.00449
S12 -0.00065 0.00030 0.00021
S13 -0.00087 0.00016 0.00028
S14 -0.00076 -0.00015 0.00079
S15 0.00295 -0.00231 0.00006
S16 0.00220 -0.00027 0.00107
S17 0.00483 -0.00275 -0.00312
S18 -0.00483 0.00308 0.00081
S19 0.00294 -0.00078 0.00051
S20 -0.00068 0.03168 -0.02499
S21 0.00042 -0.00076 -0.00013
S22 -0.00133 0.00101 0.00051
S23 0.00022 0.00173 0.00240
S24 0.00014 -0.00042 0.00159
S25 0.00030 -0.00015 0.00006
S26 -0.00116 0.00223 -0.00034
S27 -0.00366 0.00057 0.00035
S28 0.00304 -0.00448 -0.00295
S29 0.00175 -0.00241 -0.00018
S30 0.00136 -0.00068 -0.00096
S31 -0.02199 -0.01948 -0.04067
S32 0.00193 -0.00094 0.00268
S33 -0.00025 0.00089 -0.00007
S34 0.00242 0.00034 -0.00134
S35 0.00093 0.00035 -0.00093
S36 -0.00217 0.00300 -0.00036
Mn1 -0.00131 0.00110 -0.00569
Mn2 0.00107 -0.00254 0.00123
Mn3 0.00064 -0.00173 -0.00404
Mn4 -0.00224 -0.00042 0.00222
Mn5 0.00418 0.00769 -0.01074
Mn6 0.00402 -0.00935 0.09852
Mn7 -0.00154 0.00002 -0.00013
Mn8 -0.00125 -0.00079 0.00038

Mn7 moved by 0.01500 0.00006 0.00001
O1 0.00058 0.00033 0.00114
O2 -0.00075 -0.00052 0.00131
O3 -0.00204 -0.00165 0.00032
O4 0.00308 -0.00137 -0.00391
Si1 0.00009 -0.00123 0.00331
Si2 0.00336 0.00119 0.00001
Si3 -0.00112 0.00155 0.00021
Si4 -0.00063 0.00149 0.00141
Si5 0.00167 0.00072 -0.00101
Si6 -0.00208 -0.00108 0.00000
Si7 0.00205 0.00077 -0.00153
Si8 0.00177 0.00026 0.00009
Si9 0.01059 0.00419 -0.00141
Si10 -0.00640 0.00998 -0.00187
Si11 -0.01659 0.01234 0.00331
Si12 -0.00180 -0.00090 0.00092
S1 0.00372 -0.00106 -0.00008
S2 -0.00098 0.00272 -0.00322
S3 -0.00140 -0.00117 0.00270
S4 -0.00018 0.00101 0.00009
S5 -0.00024 0.00201 -0.00029
S6 0.00098 -0.00114 0.00077
S7 -0.00183 0.00025 0.00082
S8 0.00031 0.00090 -0.00061
S9 -0.00281 0.00152 -0.00140
S10 0.00222 -0.00180 -0.00155
S11 0.00212 -0.00166 -0.00237
S12 -0.00109 -0.00179 0.00027
S13 -0.00127 0.00083 0.00121
S14 -0.00014 -0.00019 0.00085
S15 0.00198 -0.00183 -0.00139
S16 0.00223 -0.00020 -0.00017
S17 0.00311 -0.00090 0.00004
S18 -0.00484 0.00272 -0.00060
S19 0.00426 -0.00183 0.00129
S20 -0.00091 0.00950 -0.00372
S21 0.00233 -0.00333 0.00123
S22 0.01575 0.02548 -0.01091
S23 -0.00247 0.00267 0.00162
S24 -0.00138 0.00046 -0.00020
S25 0.00059 -0.00171 -0.00067
S26 0.00534 -0.00842 -0.00639
S27 -0.00426 0.00035 -0.00041
S28 0.00090 -0.00243 -0.00049
S29 0.00266 -0.00942 0.00367
S30 0.00089 -0.00158 -0.00186
S31 -0.00131 -0.00012 -0.00004
S32 -0.00011 0.00184 0.00095
S33 0.00176 -0.00077 -0.00130
S34 0.00740 -0.00058 0.00483
S35 0.00161 0.00040 -0.00357
S36 0.03401 0.00482 0.02601
Mn1 -0.00035 0.00032 -0.00459
Mn2 0.00482 -0.00469 0.00099
Mn3 0.00037 0.00025 -0.00076
Mn4 -0.01003 -0.00410 -0.00119
Mn5 -0.00015 -0.00047 -0.00023
Mn6 0.00273 -0.00954 0.00504
Mn7 -0.05760 -0.02346 -0.00892
Mn8 -0.00050 0.00006 0.00227

Mn7 moved by -0.01500 -0.00006 -0.00001
O1 0.00116 0.00115 0.00050
O2 -0.00198 -0.00274 0.00280
O3 0.00250 0.00194 -0.00130
O4 0.00081 0.00663 -0.00433
Si1 -0.00060 -0.00013 0.00368
Si2 -0.00110 -0.00121 0.00239
Si3 -0.00065 0.00113 0.00109
Si4 0.00080 0.00209 0.00152
Si5 0.00210 0.00234 -0.00275
Si6 -0.00134 0.00045 0.00006
Si7 -0.00473 -0.00059 0.00793
Si8 0.00079 -0.00071 -0.00111
Si9 -0.01475 -0.00474 0.00199
Si10 0.00547 -0.00990 0.00645
Si11 0.01750 -0.01481 -0.00062
Si12 -0.00459 -0.00565 0.00080
S1 0.00360 -0.00001 0.00058
S2 -0.00018 0.00134 -0.00291
S3 -0.00133 -0.00136 0.00325
S4 -0.00048 0.00136 -0.00014
S5 -0.00023 0.00206 -0.00113
S6 0.00106 -0.00080 0.00010
S7 -0.00087 -0.00021 0.00113
S8 0.00047 0.00062 -0.00063
S9 -0.00176 0.00141 -0.00147
S10 0.00222 -0.00201 -0.00172
S11 0.00127 -0.00219 -0.00291
S12 0.00047 -0.00116 -0.00028
S13 -0.00046 0.00017 -0.00189
S14 -0.00109 -0.00020 0.00012
S15 0.00111 -0.00215 -0.00098
S16 0.00245 -0.00041 0.00000
S17 0.00252 -0.00099 -0.00442
S18 -0.00477 0.00231 -0.00015
S19 0.00171 0.00025 -0.00088
S20 0.00110 0.00888 -0.00672
S21 -0.00212 0.00260 -0.00176
S22 -0.01823 -0.02419 0.01300
S23 0.00294 0.00066 0.00370
S24 0.00153 -0.00098 0.00226
S25 0.00025 0.00196 -0.00077
S26 -0.00767 0.01330 0.00410
S27 -0.00345 0.00096 -0.00061
S28 0.00446 -0.00387 -0.00266
S29 0.00126 0.00381 -0.00497
S30 0.00147 0.00080 0.00054
S31 -0.00048 0.00035 0.00033
S32 -0.00031 0.00180 0.00144
S33 -0.00247 0.00170 0.00251
S34 -0.00476 0.00067 -0.00292
S35 0.00196 -0.00024 -0.00324
S36 -0.03776 -0.00023 -0.02426
Mn1 -0.00110 -0.00024 -0.00180
Mn2 -0.00216 -0.00215 0.00327
Mn3 -0.00006 0.00012 -0.00050
Mn4 0.00677 0.00473 0.00174
Mn5 -0.00107 0.00002 -0.00091
Mn6 0.00116 -0.00834 0.00495
Mn7 0.05405 0.02462 0.00695
Mn8 -0.00245 -0.00002 0.00157

Mn7 moved by 0.00214 0.01485 -0.00004
O1 0.00098 0.00091 0.00079
O2 -0.00132 -0.00120 0.00125
O3 -0.00550 -0.00332 0.00073
O4 -0.00093 -0.00104 -0.00422
Si1 -0.00090 0.00072 0.00355
Si2 0.00210 0.00294 -0.00107
Si3 -0.00226 0.00136 0.00051
Si4 0.00016 0.00251 0.00042
Si5 0.00148 0.00223 -0.00034
Si6 0.00048 -0.00129 0.00183
Si7 -0.00852 -0.00909 0.00686
Si8 0.00200 -0.00139 0.00043
Si9 0.01660 -0.00381 0.00362
Si10 0.00882 -0.02085 0.00203
Si11 0.00833 0.00551 0.01226
Si12 -0.00139 0.00069 0.00039
S1 0.00352 -0.00149 -0.00020
S2 -0.00011 0.00070 -0.00312
S3 -0.00138 -0.00105 0.00252
S4 0.00078 0.00072 0.00076
S5 -0.00001 0.00194 -0.00005
S6 0.00121 -0.00134 0.00086
S7 -0.00135 -0.00042 0.00150
S8 0.00060 0.00024 -0.00025
S9 -0.00218 0.00023 -0.00137
S10 0.00253 -0.00215 -0.00161
S11 0.00218 -0.00233 -0.00172
S12 -0.00098 -0.00045 -0.00001
S13 -0.00175 0.00035 -0.00184
S14 -0.00067 0.00014 0.00073
S15 0.00196 -0.00216 -0.00163
S16 0.00248 -0.00067 -0.00025
S17 0.00259 0.00176 -0.00180
S18 -0.00472 0.00139 -0.00038
S19 0.00102 0.00208 -0.00018
S20 0.00184 0.00989 -0.00754
S21 0.00001 -0.00292 0.00028
S22 0.02203 0.05032 -0.02661
S23 -0.00172 0.00342 0.00116
S24 -0.00004 0.00075 0.00040
S25 -0.00190 0.00315 -0.00075
S26 -0.00951 0.01725 0.00685
S27 -0.00377 0.00153 -0.00159
S28 0.00133 0.00097 -0.00010
S29 -0.00444 0.02735 -0.02826
S30 0.00115 -0.00108 -0.00158
S31 -0.00110 -0.00045 0.00018
S32 -0.00011 0.00084 0.00147
S33 -0.00124 0.00110 -0.00056
S34 0.00394 0.00700 -0.00240
S35 0.00274 -0.00106 -0.00349
S36 0.00703 0.00979 0.00796
Mn1 -0.00014 -0.00113 -0.00241
Mn2 -0.00094 -0.00079 0.00386
Mn3 0.00031 0.00068 -0.00127
Mn4 -0.00707 -0.00470 -0.00558
Mn5 -0.00084 0.00081 -0.00048
Mn6 0.00139 -0.00772 0.00503
Mn7 -0.03181 -0.09153 0.03401
Mn8 -0.00301 0.00415 0.00049

Mn7 moved by -0.00214 -0.01485 0.00004
O1 0.00076 0.00058 0.00083
O2 -0.00141 -0.00205 0.00286
O3 0.00598 0.00360 -0.00170
O4 0.00481 0.00631 -0.00405
Si1 0.00039 -0.00209 0.00344
Si2 0.00016 -0.00295 0.00348
Si3 0.00049 0.00131 0.00080
Si4 0.00002 0.00107 0.00252
Si5 0.00228 0.00083 -0.00343
Si6 -0.00389 0.00065 -0.00177
Si7 0.00581 0.00920 -0.00047
Si8 0.00058 0.00095 -0.00140
Si9 -0.02080 0.00336 -0.00316
Si10 -0.00972 0.02089 0.00255
Si11 -0.00734 -0.00798 -0.00934
Si12 -0.00498 -0.00723 0.00134
S1 0.00380 0.00042 0.00070
S2 -0.00106 0.00335 -0.00300
S3 -0.00135 -0.00148 0.00342
S4 -0.00143 0.00165 -0.00081
S5 -0.00046 0.00213 -0.00137
S6 0.00083 -0.00061 0.00002
S7 -0.00135 0.00045 0.00045
S8 0.00018 0.00128 -0.00098
S9 -0.00239 0.00270 -0.00150
S10 0.00191 -0.00166 -0.00166
S11 0.00120 -0.00152 -0.00356
S12 0.00035 -0.00250 0.00000
S13 0.00002 0.00065 0.00116
S14 -0.00056 -0.00054 0.00025
S15 0.00114 -0.00181 -0.00074
S16 0.00220 0.00005 0.00008
S17 0.00305 -0.00366 -0.00259
S18 -0.00490 0.00364 -0.00037
S19 0.00494 -0.00364 0.00060
S20 -0.00164 0.00849 -0.00291
S21 0.00024 0.00216 -0.00080
S22 -0.02611 -0.05042 0.03003
S23 0.00215 -0.00010 0.00418
S24 0.00019 -0.00129 0.00163
S25 0.00272 -0.00290 -0.00068
S26 0.00746 -0.01231 -0.00931
S27 -0.00395 -0.00023 0.00056
S28 0.00407 -0.00727 -0.00304
S29 0.00795 -0.03201 0.02529
S30 0.00120 0.00032 0.00027
S31 -0.00069 0.00068 0.00011
S32 -0.00030 0.00279 0.00092
S33 0.00052 -0.00016 0.00179
S34 -0.00129 -0.00675 0.00437
S35 0.00083 0.00123 -0.00333
S36 -0.01185 -0.00566 -0.00779
Mn1 -0.00130 0.00121 -0.00397
Mn2 0.00359 -0.00605 0.00041
Mn3 -0.00001 -0.00032 0.00002
Mn4 0.00383 0.00537 0.00613
Mn5 -0.00038 -0.00126 -0.00067
Mn6 0.00250 -0.01016 0.00496
Mn7 0.03095 0.09336 -0.03410
Mn8 0.00006 -0.00411 0.00335

Mn7 moved by 0.00460 0.00297 0.01396
O1 0.00205 0.00214 -0.00040
O2 -0.00148 -0.00158 0.00064
O3 0.00236 0.00086 0.00003
O4 -0.00121 -0.00654 -0.00114
Si1 -0.00037 -0.00071 0.00527
Si2 0.00125 -0.00043 0.00230
Si3 -0.00018 0.00081 0.00284
Si4 0.00066 0.00082 0.00134
Si5 0.00250 0.00081 -0.00234
Si6 -0.00084 0.00269 0.00626
Si7 -0.00802 -0.00373 0.01008
Si8 -0.00224 -0.00116 -0.00010
Si9 -0.00531 0.00079 -0.00725
Si10 -0.00158 0.00024 0.02480
Si11 -0.00150 0.02143 0.01408
Si12 -0.00040 0.00134 -0.00382
S1 0.00341 -0.00087 0.00050
S2 -0.00008 0.00065 -0.00287
S3 -0.00131 -0.00193 0.00289
S4 -0.00148 0.00163 -0.00155
S5 -0.00067 0.00242 -0.00152
S6 0.00083 -0.00094 0.00024
S7 -0.00158 0.00050 0.00086
S8 0.00033 0.00096 -0.00125
S9 -0.00232 0.00119 -0.00129
S10 0.00201 -0.00211 -0.00215
S11 0.00124 0.00027 -0.00409
S12 0.00011 -0.00015 0.00014
S13 -0.00172 -0.00015 -0.00356
S14 -0.00155 -0.00069 -0.00111
S15 0.00157 -0.00218 -0.00116
S16 0.00242 -0.00026 -0.00046
S17 0.00421 -0.00049 -0.00476
S18 -0.00497 0.00387 -0.00117
S19 0.00194 -0.00349 -0.00374
S20 0.00165 0.00891 -0.00843
S21 0.00224 -0.00027 0.00014
S22 -0.00090 -0.00721 0.00888
S23 -0.00094 0.00098 0.00501
S24 -0.00017 -0.00028 0.00091
S25 0.00297 0.00032 -0.00415
S26 -0.00727 0.01367 0.01162
S27 -0.00264 0.00038 -0.00208
S28 0.00449 -0.00143 -0.00056
S29 0.00520 -0.02521 0.02528
S30 0.00163 -0.00286 -0.00194
S31 -0.00135 -0.00064 0.00120
S32 -0.00024 0.00087 0.00236
S33 0.00024 0.00009 -0.00323
S34 0.00689 0.00053 -0.00223
S35 0.00080 0.00083 -0.00311
S36 0.03875 0.00740 0.03494
Mn1 -0.00132 0.00106 0.00140
Mn2 -0.00259 0.00030 0.00595
Mn3 0.00010 -0.00029 0.00209
Mn4 -0.00602 -0.00774 0.00999
Mn5 -0.00036 -0.00002 -0.00358
Mn6 0.00120 -0.00768 0.00527
Mn7 -0.03234 0.00695 -0.11744
Mn8 0.00192 -0.00468 0.00524

Mn7 moved by -0.00460 -0.00297 -0.01396
O1 -0.00031 -0.00065 0.00203
O2 -0.00124 -0.00168 0.00347
O3 -0.00188 -0.00059 -0.00100
O4 0.00510 0.01177 -0.00710
Si1 -0.00013 -0.00065 0.00172
Si2 0.00101 0.00042 0.00010
Si3 -0.00159 0.00187 -0.00154
Si4 -0.00049 0.00275 0.00158
Si5 0.00127 0.00225 -0.00142
Si6 -0.00257 -0.00334 -0.00621
Si7 0.00532 0.00387 -0.00370
Si8 0.00483 0.00073 -0.00087
Si9 0.00125 -0.00119 0.00777
Si10 0.00078 -0.00014 -0.02064
Si11 0.00247 -0.02364 -0.01116
Si12 -0.00598 -0.00788 0.00554
S1 0.00391 -0.00020 0.00000
S2 -0.00109 0.00342 -0.00325
S3 -0.00142 -0.00060 0.00306
S4 0.00083 0.00074 0.00150
S5 0.00020 0.00165 0.00010
S6 0.00121 -0.00101 0.00064
S7 -0.00111 -0.00046 0.00109
S8 0.00045 0.00056 0.00002
S9 -0.00225 0.00174 -0.00158
S10 0.00243 -0.00170 -0.00112
S11 0.00213 -0.00411 -0.00118
S12 -0.00073 -0.00280 -0.00015
S13 0.00000 0.00115 0.00289
S14 0.00033 0.00030 0.00209
S15 0.00153 -0.00179 -0.00122
S16 0.00227 -0.00036 0.00029
S17 0.00143 -0.00141 0.00040
S18 -0.00464 0.00115 0.00042
S19 0.00402 0.00193 0.00417
S20 -0.00147 0.00947 -0.00201
S21 -0.00202 -0.00047 -0.00066
S22 -0.00119 0.00963 -0.00758
S23 0.00139 0.00234 0.00031
S24 0.00032 -0.00026 0.00112
S25 -0.00213 -0.00007 0.00271
S26 0.00548 -0.00916 -0.01425
S27 -0.00508 0.00091 0.00106
S28 0.00088 -0.00485 -0.00258
S29 -0.00148 0.02109 -0.02786
S30 0.00072 0.00208 0.00062
S31 -0.00044 0.00087 -0.00092
S32 -0.00017 0.00277 0.00003
S33 -0.00096 0.00083 0.00445
S34 -0.00417 -0.00041 0.00414
S35 0.00277 -0.00067 -0.00370
S36 -0.04099 -0.00260 -0.03234
Mn1 -0.00012 -0.00098 -0.00780
Mn2 0.00525 -0.00715 -0.00171
Mn3 0.00021 0.00065 -0.00335
Mn4 0.00275 0.00826 -0.00925
Mn5 -0.00086 -0.00042 0.00245
Mn6 0.00269 -0.01020 0.00471
Mn7 0.02618 -0.00849 0.11711
Mn8 -0.00487 0.00472 -0.00141

Mn8 moved by 0.01500 0.00006 0.00001
O1 -0.00291 -0.00243 0.00164
O2 -0.00116 -0.00771 0.00328
O3 0.00085 0.00082 -0.00060
O4 0.00140 0.00261 -0.00489
Si1 0.00786 -0.01475 0.01210
Si2 0.00136 -0.00149 0.00168
Si3 0.00961 0.00319 0.00476
Si4 0.00126 0.00193 0.00125
Si5 -0.01071 0.01350 0.00224
Si6 0.00099 0.00091 -0.00172
Si7 -0.00178 -0.00033 0.00337
Si8 0.00647 0.00217 -0.00013
Si9 -0.00359 -0.00067 -0.00034
Si10 0.00245 -0.00678 -0.00181
Si11 0.00028 -0.00082 0.00220
Si12 -0.00100 -0.00443 0.00422
S1 0.00310 -0.00083 -0.00044
S2 -0.00327 0.00728 -0.00473
S3 -0.00133 -0.00218 0.00333
S4 0.01357 0.00983 0.01944
S5 -0.00122 0.00239 -0.00195
S6 0.00086 -0.00051 0.00038
S7 -0.00190 0.00030 0.00131
S8 0.00067 0.00094 -0.00047
S9 -0.00237 0.00229 -0.00026
S10 -0.00041 -0.00051 -0.00349
S11 0.00189 -0.00168 -0.00233
S12 0.00019 -0.00045 -0.00121
S13 -0.00164 0.00072 -0.00029
S14 -0.00037 -0.00016 0.00122
S15 0.00256 -0.00377 -0.00256
S16 0.00789 0.00169 -0.00195
S17 0.00288 -0.00090 -0.00221
S18 0.03141 0.02250 -0.01713
S19 0.00261 0.00037 0.00113
S20 0.00023 0.00893 -0.00496
S21 0.00050 0.00111 -0.00143
S22 -0.00038 0.00137 0.00038
S23 0.00007 0.00147 0.00355
S24 -0.00039 -0.00092 0.00109
S25 -0.00241 0.00128 -0.00025
S26 -0.00350 0.00484 -0.00052
S27 -0.00500 0.00090 -0.00087
S28 0.00298 -0.00303 -0.00143
S29 0.01059 -0.02312 0.01529
S30 0.00060 -0.00021 -0.00088
S31 -0.00347 0.00023 0.00040
S32 -0.00048 0.00142 0.00059
S33 -0.00024 0.00049 0.00050
S34 0.00180 -0.00015 0.00018
S35 0.04302 -0.01524 -0.03686
S36 -0.00242 0.00190 -0.00069
Mn1 -0.00008 -0.00059 -0.00399
Mn2 0.00268 -0.00550 0.00288
Mn3 -0.00887 -0.00377 -0.00359
Mn4 -0.00161 0.00009 0.00077
Mn5 0.00271 -0.00356 -0.00595
Mn6 0.00232 -0.00811 0.00445
Mn7 -0.00039 -0.00156 0.00374
Mn8 -0.10475 0.01870 0.01256

Mn8 moved by -0.01500 -0.00006 -0.00001
O1 0.00463 0.00391 0.00001
O2 -0.00158 0.00445 0.00083
O3 -0.00034 -0.00053 -0.00037
O4 0.00249 0.00266 -0.00337
Si1 -0.00846 0.01348 -0.00508
Si2 0.00090 0.00147 0.00073
Si3 -0.01133 -0.00053 -0.00357
Si4 -0.00109 0.00165 0.00168
Si5 0.01447 -0.01046 -0.00600
Si6 -0.00441 -0.00154 0.00178
Si7 -0.00091 0.00048 0.00300
Si8 -0.00387 -0.00261 -0.00085
Si9 -0.00057 0.00026 0.00080
Si10 -0.00339 0.00683 0.00635
Si11 0.00062 -0.00160 0.00056
Si12 -0.00539 -0.00214 -0.00246
S1 0.00422 -0.00024 0.00093
S2 0.00211 -0.00319 -0.00140
S3 -0.00139 -0.00037 0.00262
S4 -0.01445 -0.00765 -0.02019
S5 0.00072 0.00170 0.00051
S6 0.00118 -0.00143 0.00049
S7 -0.00079 -0.00026 0.00064
S8 0.00010 0.00058 -0.00076
S9 -0.00220 0.00064 -0.00262
S10 0.00485 -0.00330 0.00024
S11 0.00149 -0.00217 -0.00295
S12 -0.00081 -0.00249 0.00119
S13 -0.00008 0.00029 -0.00038
S14 -0.00085 -0.00024 -0.00024
S15 0.00055 -0.00021 0.00018
S16 -0.00320 -0.00231 0.00178
S17 0.00276 -0.00100 -0.00215
S18 -0.04010 -0.01618 0.01549
S19 0.00336 -0.00195 -0.00072
S20 -0.00004 0.00945 -0.00549
S21 -0.00026 -0.00187 0.00092
S22 -0.00195 0.00068 0.00125
S23 0.00036 0.00185 0.00177
S24 0.00053 0.00040 0.00094
S25 0.00323 -0.00100 -0.00120
S26 0.00114 0.00025 -0.00151
S27 -0.00273 0.00041 -0.00016
S28 0.00240 -0.00327 -0.00171
S29 -0.00703 0.01742 -0.01666
S30 0.00175 -0.00056 -0.00043
S31 0.00167 0.00000 -0.00011
S32 0.00005 0.00221 0.00178
S33 -0.00046 0.00044 0.00071
S34 0.00094 0.00020 0.00166
S35 -0.04131 0.01662 0.03200
S36 -0.00230 0.00235 0.00090
Mn1 -0.00136 0.00067 -0.00241
Mn2 0.00000 -0.00135 0.00139
Mn3 0.00917 0.00409 0.00240
Mn4 -0.00164 0.00053 -0.00018
Mn5 -0.00393 0.00309 0.00477
Mn6 0.00157 -0.00977 0.00554
Mn7 -0.00235 0.00177 -0.00358
Mn8 0.10331 -0.02061 -0.00929

Mn8 moved by 0.00214 0.01485 -0.00004
O1 0.00122 0.00221 -0.00010
O2 -0.00453 -0.01010 0.00490
O3 -0.00067 -0.00170 0.00040
O4 0.00335 0.00515 -0.00538
Si1 -0.00888 0.00276 0.00402
Si2 0.00157 0.00119 0.00100
Si3 0.00557 -0.00149 -0.00080
Si4 0.00072 0.00188 0.00148
Si5 0.00182 0.02197 -0.00243
Si6 -0.00056 0.00717 -0.00038
Si7 -0.00104 0.00065 0.00236
Si8 -0.00109 -0.00002 -0.00008
Si9 -0.00148 0.00115 -0.00120
Si10 -0.00572 0.01257 0.00887
Si11 -0.00030 -0.00349 0.00125
Si12 -0.00395 -0.00521 0.00404
S1 0.00347 -0.00080 -0.00039
S2 0.00004 0.00114 -0.00359
S3 -0.00102 -0.00195 0.00322
S4 0.00719 0.01025 0.01685
S5 -0.00218 0.00247 -0.00179
S6 0.00072 -0.00076 0.00022
S7 -0.00164 -0.00017 0.00090
S8 0.00024 0.00123 -0.00002
S9 -0.00234 0.00113 -0.00209
S10 0.00257 0.00008 0.00020
S11 0.00217 -0.00256 -0.00140
S12 0.00139 -0.00115 -0.00079
S13 -0.00090 -0.00078 -0.00053
S14 -0.00065 -0.00109 0.00005
S15 0.00061 -0.00428 -0.00256
S16 0.00555 -0.00162 0.00019
S17 0.00286 -0.00120 -0.00193
S18 0.02521 0.02642 -0.01422
S19 0.00341 -0.00432 -0.00191
S20 -0.00024 0.00952 -0.00548
S21 0.00201 -0.00005 -0.00174
S22 -0.00155 0.00014 0.00166
S23 -0.00044 0.00176 0.00409
S24 -0.00074 -0.00082 0.00130
S25 0.00317 -0.00071 -0.00252
S26 0.00085 -0.00170 -0.00165
S27 -0.00329 -0.00054 -0.00066
S28 0.00272 -0.00319 -0.00123
S29 -0.01789 0.03115 -0.02892
S30 0.00129 -0.00010 -0.00083
S31 -0.00106 0.00054 -0.00106
S32 -0.00086 0.00190 0.00011
S33 -0.00028 0.00051 0.00107
S34 0.00098 0.00013 0.00186
S35 -0.00984 0.00227 0.00547
S36 -0.00213 0.00234 0.00150
Mn1 -0.00091 0.00122 -0.00243
Mn2 -0.00016 -0.00073 0.00255
Mn3 -0.00531 -0.00384 -0.01010
Mn4 -0.00175 0.00147 -0.00062
Mn5 -0.00089 0.00148 0.00142
Mn6 0.00271 -0.00970 0.00574
Mn7 -0.00120 0.00398 -0.00529
Mn8 0.00203 -0.09369 0.02739

Mn8 moved by -0.00214 -0.01485 0.00004
O1 0.00050 -0.00075 0.00174
O2 0.00178 0.00690 -0.00079
O3 0.00118 0.00199 -0.00137
O4 0.00053 0.00011 -0.00287
Si1 0.00830 -0.00421 0.00306
Si2 0.00069 -0.00122 0.00142
Si3 -0.00728 0.00416 0.00209
Si4 -0.00054 0.00170 0.00145
Si5 0.00210 -0.01874 -0.00144
Si6 -0.00284 -0.00785 0.00042
Si7 -0.00165 -0.00051 0.00401
Si8 0.00368 -0.00040 -0.00090
Si9 -0.00268 -0.00156 0.00166
Si10 0.00489 -0.01260 -0.00431
Si11 0.00120 0.00108 0.00151
Si12 -0.00243 -0.00135 -0.00230
S1 0.00384 -0.00026 0.00089
S2 -0.00121 0.00296 -0.00255
S3 -0.00171 -0.00059 0.00273
S4 -0.00790 -0.00765 -0.01698
S5 0.00170 0.00162 0.00035
S6 0.00131 -0.00119 0.00065
S7 -0.00106 0.00021 0.00105
S8 0.00053 0.00030 -0.00121
S9 -0.00222 0.00181 -0.00078
S10 0.00186 -0.00387 -0.00348
S11 0.00121 -0.00129 -0.00387
S12 -0.00199 -0.00180 0.00078
S13 -0.00084 0.00180 -0.00013
S14 -0.00057 0.00070 0.00093
S15 0.00247 0.00028 0.00019
S16 -0.00084 0.00101 -0.00038
S17 0.00278 -0.00069 -0.00244
S18 -0.03333 -0.02029 0.01248
S19 0.00254 0.00276 0.00233
S20 0.00044 0.00886 -0.00497
S21 -0.00178 -0.00071 0.00124
S22 -0.00077 0.00191 -0.00004
S23 0.00087 0.00156 0.00123
S24 0.00089 0.00030 0.00072
S25 -0.00235 0.00096 0.00109
S26 -0.00321 0.00677 -0.00038
S27 -0.00443 0.00184 -0.00037
S28 0.00266 -0.00311 -0.00192
S29 0.02286 -0.03796 0.02885
S30 0.00106 -0.00067 -0.00048
S31 -0.00074 -0.00030 0.00135
S32 0.00043 0.00175 0.00226
S33 -0.00042 0.00042 0.00014
S34 0.00176 -0.00008 -0.00002
S35 0.01350 -0.00238 -0.01238
S36 -0.00259 0.00191 -0.00129
Mn1 -0.00054 -0.00114 -0.00396
Mn2 0.00283 -0.00613 0.00173
Mn3 0.00562 0.00415 0.00882
Mn4 -0.00151 -0.00085 0.00122
Mn5 -0.00032 -0.00195 -0.00260
Mn6 0.00118 -0.00817 0.00424
Mn7 -0.00153 -0.00377 0.00544
Mn8 -0.00792 0.09424 -0.02383

Mn8 moved by 0.00460 0.00297 0.01396
O1 -0.00628 -0.00434 0.00431
O2 -0.00143 -0.00088 0.00210
O3 0.00089 0.00080 -0.00140
O4 0.00193 0.00301 -0.00557
Si1 -0.00160 0.00221 -0.00949
Si2 0.00071 0.00042 0.00327
Si3 0.02262 -0.00142 -0.00029
Si4 0.00121 0.00151 0.00394
Si5 0.00309 0.00045 -0.00674
Si6 -0.00158 -0.00066 0.00040
Si7 -0.00204 -0.00027 0.00456
Si8 0.00411 0.00289 -0.00447
Si9 -0.00275 -0.00070 0.00099
Si10 0.00138 -0.00477 -0.00950
Si11 0.00084 -0.00145 0.00337
Si12 -0.00288 -0.00281 0.00464
S1 0.00325 -0.00147 -0.00103
S2 0.00009 -0.00005 -0.00150
S3 -0.00101 -0.00313 0.00349
S4 0.01762 0.02015 0.04889
S5 -0.00349 0.00357 -0.00328
S6 0.00011 -0.00068 -0.00074
S7 -0.00120 0.00002 -0.00011
S8 0.00120 0.00052 -0.00314
S9 -0.00232 0.00103 -0.00251
S10 0.00035 0.00105 0.00269
S11 0.00158 -0.00048 -0.00471
S12 -0.00068 -0.00048 0.00006
S13 -0.00051 0.00052 0.00001
S14 -0.00046 -0.00004 0.00092
S15 0.00198 -0.00208 0.00032
S16 0.00230 0.00053 0.00313
S17 0.00277 -0.00068 -0.00273
S18 -0.00630 0.00334 0.00590
S19 0.00324 0.00084 0.00154
S20 0.00023 0.00889 -0.00566
S21 -0.00097 -0.00144 -0.00048
S22 -0.00099 0.00145 0.00008
S23 0.00038 0.00231 0.00269
S24 0.00065 -0.00026 0.00207
S25 -0.00110 0.00020 0.00188
S26 -0.00345 0.00589 0.00032
S27 -0.00416 0.00006 0.00009
S28 0.00284 -0.00316 -0.00180
S29 0.01559 -0.02992 0.02578
S30 0.00092 -0.00037 -0.00101
S31 -0.00165 0.00006 -0.00118
S32 -0.00098 0.00098 -0.00029
S33 -0.00039 0.00068 0.00016
S34 0.00159 0.00013 -0.00008
S35 -0.01957 0.00631 0.01850
S36 -0.00253 0.00208 -0.00084
Mn1 -0.00056 -0.00007 -0.00335
Mn2 0.00228 -0.00348 0.00022
Mn3 -0.00607 -0.00869 0.00755
Mn4 -0.00115 -0.00059 0.00136
Mn5 -0.00072 0.00103 0.00205
Mn6 0.00184 -0.00779 0.00643
Mn7 -0.00074 -0.00097 0.00354
Mn8 -0.01803 0.01019 -0.09537

Mn8 moved by -0.00460 -0.00297 -0.01396
O1 0.00807 0.00586 -0.00270
O2 -0.00129 -0.00233 0.00201
O3 -0.00039 -0.00053 0.00044
O4 0.00196 0.00227 -0.00270
Si1 0.00116 -0.00359 0.01653
Si2 0.00155 -0.00043 -0.00086
Si3 -0.02448 0.00405 0.00148
Si4 -0.00103 0.00207 -0.00102
Si5 0.00070 0.00251 0.00291
Si6 -0.00184 0.00000 -0.00033
Si7 -0.00066 0.00041 0.00182
Si8 -0.00154 -0.00334 0.00352
Si9 -0.00141 0.00029 -0.00056
Si10 -0.00227 0.00486 0.01402
Si11 0.00007 -0.00098 -0.00061
Si12 -0.00349 -0.00376 -0.00286
S1 0.00407 0.00040 0.00153
S2 -0.00127 0.00413 -0.00463
S3 -0.00173 0.00059 0.00246
S4 -0.02048 -0.01876 -0.05237
S5 0.00300 0.00053 0.00183
S6 0.00192 -0.00126 0.00161
S7 -0.00150 0.00001 0.00206
S8 -0.00044 0.00101 0.00192
S9 -0.00224 0.00190 -0.00036
S10 0.00411 -0.00487 -0.00596
S11 0.00180 -0.00338 -0.00055
S12 0.00005 -0.00244 -0.00008
S13 -0.00122 0.00049 -0.00068
S14 -0.00076 -0.00036 0.00005
S15 0.00113 -0.00191 -0.00267
S16 0.00236 -0.00115 -0.00332
S17 0.00287 -0.00121 -0.00164
S18 -0.00362 0.00144 -0.00647
S19 0.00273 -0.00241 -0.00112
S20 -0.00004 0.00950 -0.00479
S21 0.00122 0.00068 -0.00005
S22 -0.00133 0.00060 0.00155
S23 0.00004 0.00101 0.00265
S24 -0.00051 -0.00028 -0.00004
S25 0.00192 0.00004 -0.00332
S26 0.00108 -0.00080 -0.00234
S27 -0.00356 0.00124 -0.00112
S28 0.00255 -0.00314 -0.00134
S29 -0.01158 0.02371 -0.02724
S30 0.00143 -0.00040 -0.00030
S31 -0.00016 0.00018 0.00147
S32 0.00052 0.00263 0.00265
S33 -0.00032 0.00026 0.00104
S34 0.00115 -0.00008 0.00192
S35 0.02274 -0.00611 -0.02545
S36 -0.00218 0.00218 0.00106
Mn1 -0.00088 0.00016 -0.00304
Mn2 0.00040 -0.00337 0.00404
Mn3 0.00644 0.00916 -0.00893
Mn4 -0.00210 0.00120 -0.00077
Mn5 -0.00050 -0.00149 -0.00323
Mn6 0.00206 -0.01009 0.00356
Mn7 -0.00200 0.00118 -0.00338
Mn8 0.01773 -0.00806 0.10273
```

### The stretched cell

Its vectors, as rows in Å, are:

```
 9.7478  -0.0140   0.0031
 1.6326  11.6348   0.0118
 4.1354   2.6696  12.4669
```

It returned this stress in GPa, positive in tension:

```
 0.2391  -0.0033   0.0018
-0.0033   0.2408  -0.0026
 0.0018  -0.0026   0.2368
```

So its pressure is -0.2388 GPa from the relaxed cell's -0.0001, at a volume +1.20% from it. The largest force left on an atom is 10.1 meV/Å. Its displaced cells returned these forces in eV/Å, with the shifts in Å:

```
at rest
O1 0.00098 0.00067 0.00080
O2 -0.00171 -0.00141 0.00222
O3 0.00033 -0.00002 -0.00069
O4 0.00163 0.00283 -0.00415
Si1 -0.00021 -0.00072 0.00345
Si2 0.00133 0.00013 0.00127
Si3 -0.00111 0.00128 0.00060
Si4 0.00017 0.00172 0.00144
Si5 0.00202 0.00175 -0.00182
Si6 -0.00173 -0.00047 0.00011
Si7 -0.00122 -0.00004 0.00309
Si8 0.00143 -0.00006 -0.00039
Si9 -0.00222 -0.00030 0.00008
Si10 -0.00044 -0.00005 0.00221
Si11 0.00049 -0.00102 0.00152
Si12 -0.00319 -0.00348 0.00080
S1 0.00330 -0.00049 0.00056
S2 -0.00073 0.00200 -0.00277
S3 -0.00098 -0.00144 0.00291
S4 -0.00002 0.00113 0.00005
S5 -0.00031 0.00188 -0.00069
S6 0.00083 -0.00070 0.00035
S7 -0.00158 0.00003 0.00068
S8 0.00039 0.00075 -0.00061
S9 -0.00217 0.00136 -0.00145
S10 0.00193 -0.00184 -0.00149
S11 0.00180 -0.00177 -0.00252
S12 -0.00013 -0.00141 0.00012
S13 -0.00063 0.00039 -0.00029
S14 -0.00027 -0.00023 0.00040
S15 0.00118 -0.00192 -0.00107
S16 0.00215 -0.00036 -0.00028
S17 0.00268 -0.00107 -0.00223
S18 -0.00442 0.00242 -0.00048
S19 0.00291 -0.00076 0.00022
S20 -0.00099 0.00878 -0.00481
S21 0.00030 -0.00038 -0.00020
S22 -0.00082 0.00092 0.00091
S23 0.00027 0.00167 0.00250
S24 -0.00018 -0.00013 0.00098
S25 0.00020 0.00014 -0.00089
S26 -0.00125 0.00251 -0.00108
S27 -0.00367 0.00056 -0.00060
S28 0.00235 -0.00313 -0.00137
S29 0.00198 -0.00255 -0.00060
S30 0.00090 -0.00018 -0.00051
S31 -0.00066 -0.00002 0.00024
S32 -0.00012 0.00181 0.00118
S33 -0.00035 0.00047 0.00063
S34 0.00117 -0.00004 0.00080
S35 0.00164 -0.00006 -0.00344
S36 -0.00202 0.00200 -0.00002
Mn1 -0.00057 0.00008 -0.00317
Mn2 0.00154 -0.00328 0.00200
Mn3 0.00010 0.00017 -0.00064
Mn4 -0.00155 0.00033 0.00022
Mn5 -0.00068 -0.00022 -0.00058
Mn6 0.00273 -0.00842 0.00463
Mn7 -0.00146 0.00008 0.00010
Mn8 -0.00132 0.00012 0.00178

O1 moved by 0.01500 -0.00002 0.00000
O1 -0.23321 -0.28059 0.17548
O2 -0.00038 0.00203 0.00134
O3 0.00131 0.00175 -0.00216
O4 0.00116 0.00190 -0.00407
Si1 -0.00159 -0.00386 0.00090
Si2 0.00089 -0.00035 0.00336
Si3 0.08407 0.12370 -0.04967
Si4 0.00075 0.00137 0.00273
Si5 0.00180 -0.00208 -0.00231
Si6 -0.00194 -0.00475 -0.00140
Si7 -0.00053 -0.00040 0.00314
Si8 0.10639 0.11114 -0.09656
Si9 -0.00241 -0.00193 0.00227
Si10 -0.00807 -0.00323 0.01588
Si11 0.00097 -0.00009 0.00203
Si12 -0.00310 -0.00234 0.00117
S1 0.00319 -0.00089 0.00020
S2 -0.00106 0.00382 -0.00245
S3 -0.00160 -0.00228 0.00222
S4 0.03326 0.02402 -0.00681
S5 -0.00265 0.00518 -0.00080
S6 0.00026 -0.00062 -0.00087
S7 -0.00158 0.00016 -0.00005
S8 0.00158 0.00021 -0.00300
S9 -0.00231 0.00130 -0.00186
S10 -0.00153 0.00230 -0.00137
S11 0.00168 -0.00058 -0.00393
S12 -0.00022 -0.00156 0.00036
S13 -0.00022 0.00183 -0.00009
S14 0.00015 0.00004 0.00098
S15 0.00139 -0.00157 -0.00068
S16 0.00207 0.00114 0.00052
S17 0.00229 -0.00063 -0.00186
S18 -0.00289 0.00542 0.00132
S19 0.00771 0.00343 0.00055
S20 -0.00103 0.00838 -0.00366
S21 0.00195 -0.00179 0.00116
S22 -0.00106 0.00129 0.00013
S23 -0.00040 0.00302 0.00154
S24 -0.00122 0.00322 -0.00697
S25 0.02568 0.01827 -0.01772
S26 -0.00062 0.00360 -0.00359
S27 -0.00645 0.00600 -0.00168
S28 0.00220 -0.00308 -0.00150
S29 0.00398 -0.00453 -0.00204
S30 0.00059 0.00010 -0.00062
S31 -0.00085 -0.00050 0.00007
S32 -0.00015 0.00195 0.00108
S33 -0.00045 0.00059 0.00062
S34 0.00085 -0.00016 0.00063
S35 0.00130 0.00064 -0.00165
S36 -0.00196 0.00171 -0.00054
Mn1 -0.00021 -0.00299 -0.00665
Mn2 0.00108 -0.00628 0.00282
Mn3 -0.00321 -0.00593 0.00282
Mn4 -0.00095 -0.00086 0.00086
Mn5 -0.00013 -0.00032 -0.00072
Mn6 0.00228 -0.00666 0.00465
Mn7 -0.00176 0.00026 0.00142
Mn8 -0.00509 0.00106 -0.00499

O1 moved by -0.01500 0.00002 0.00000
O1 0.23601 0.28264 -0.17633
O2 -0.00304 -0.00486 0.00311
O3 -0.00065 -0.00179 0.00078
O4 0.00210 0.00376 -0.00423
Si1 0.00128 0.00242 0.00606
Si2 0.00176 0.00060 -0.00084
Si3 -0.08632 -0.11596 0.04863
Si4 -0.00041 0.00206 0.00016
Si5 0.00227 0.00557 -0.00133
Si6 -0.00153 0.00386 0.00164
Si7 -0.00191 0.00034 0.00305
Si8 -0.10445 -0.11699 0.10055
Si9 -0.00202 0.00134 -0.00210
Si10 0.00722 0.00316 -0.01160
Si11 0.00001 -0.00195 0.00100
Si12 -0.00327 -0.00462 0.00042
S1 0.00341 -0.00009 0.00091
S2 -0.00042 0.00018 -0.00310
S3 -0.00041 -0.00060 0.00364
S4 -0.03248 -0.02133 0.00672
S5 0.00198 -0.00150 -0.00053
S6 0.00142 -0.00078 0.00156
S7 -0.00158 -0.00010 0.00141
S8 -0.00079 0.00130 0.00177
S9 -0.00202 0.00143 -0.00104
S10 0.00526 -0.00618 -0.00166
S11 0.00192 -0.00296 -0.00113
S12 -0.00004 -0.00125 -0.00012
S13 -0.00101 -0.00107 -0.00049
S14 -0.00069 -0.00051 -0.00020
S15 0.00098 -0.00225 -0.00146
S16 0.00220 -0.00186 -0.00108
S17 0.00306 -0.00151 -0.00260
S18 -0.00594 -0.00056 -0.00227
S19 -0.00195 -0.00500 -0.00013
S20 -0.00095 0.00917 -0.00596
S21 -0.00130 0.00100 -0.00152
S22 -0.00058 0.00055 0.00170
S23 0.00094 0.00032 0.00346
S24 0.00098 -0.00343 0.00883
S25 -0.02607 -0.01846 0.01615
S26 -0.00188 0.00140 0.00146
S27 -0.00075 -0.00476 0.00045
S28 0.00250 -0.00318 -0.00125
S29 -0.00004 -0.00058 0.00087
S30 0.00121 -0.00047 -0.00040
S31 -0.00048 0.00046 0.00042
S32 -0.00008 0.00167 0.00128
S33 -0.00024 0.00036 0.00064
S34 0.00149 0.00008 0.00097
S35 0.00194 -0.00074 -0.00524
S36 -0.00208 0.00229 0.00051
Mn1 -0.00097 0.00319 0.00030
Mn2 0.00195 -0.00026 0.00120
Mn3 0.00340 0.00622 -0.00408
Mn4 -0.00214 0.00152 -0.00042
Mn5 -0.00123 -0.00014 -0.00043
Mn6 0.00317 -0.01018 0.00463
Mn7 -0.00115 -0.00010 -0.00124
Mn8 0.00245 -0.00084 0.00849

O1 moved by 0.00208 0.01485 0.00002
O1 -0.31323 -0.57186 0.30115
O2 0.00177 0.00407 0.00033
O3 0.00249 0.00423 -0.00449
O4 0.00061 0.00048 -0.00338
Si1 -0.01447 -0.00694 -0.01104
Si2 0.00145 -0.00059 0.00703
Si3 0.13608 0.28992 -0.10999
Si4 0.00089 0.00140 0.00212
Si5 -0.00006 -0.00287 -0.00266
Si6 -0.00342 -0.00479 -0.00080
Si7 -0.00016 0.00017 0.00324
Si8 0.12111 0.19349 -0.14044
Si9 -0.00257 -0.00420 0.00488
Si10 -0.00670 -0.00352 0.01311
Si11 0.00075 0.00106 0.00064
Si12 -0.00305 -0.00086 0.00114
S1 0.00329 -0.00113 0.00011
S2 -0.00049 0.00772 -0.00059
S3 0.00110 -0.00301 -0.00204
S4 0.02413 0.01113 -0.00338
S5 0.00285 0.01425 -0.01134
S6 -0.00114 -0.00104 -0.00127
S7 -0.00228 0.00000 -0.00033
S8 0.00107 0.00023 -0.00256
S9 -0.00278 0.00100 -0.00248
S10 0.01294 0.03071 0.00652
S11 0.00167 -0.00032 -0.00374
S12 0.00007 -0.00183 0.00043
S13 0.00264 0.00249 0.00043
S14 0.00018 0.00003 0.00105
S15 0.00135 -0.00154 -0.00061
S16 0.00537 0.00210 0.00114
S17 0.00206 -0.00012 -0.00096
S18 -0.00335 0.00468 0.00105
S19 0.00673 0.00284 0.00059
S20 -0.00072 0.00746 -0.00292
S21 0.00345 -0.00151 -0.00046
S22 -0.00141 0.00181 -0.00056
S23 -0.00005 0.00252 0.00067
S24 0.00037 0.00013 -0.01013
S25 0.02031 0.00883 -0.01314
S26 0.00044 0.00280 -0.00364
S27 0.01035 0.03850 -0.01127
S28 0.00201 -0.00307 -0.00206
S29 0.00400 -0.00505 -0.00199
S30 0.00094 -0.00041 -0.00072
S31 -0.00100 -0.00097 0.00009
S32 -0.00013 0.00205 0.00110
S33 -0.00032 0.00095 0.00117
S34 0.00086 -0.00031 0.00083
S35 0.00314 -0.00005 -0.00006
S36 -0.00183 0.00181 -0.00028
Mn1 -0.00531 -0.00331 -0.01155
Mn2 -0.00522 -0.01060 0.00734
Mn3 -0.00244 -0.00449 0.00175
Mn4 -0.00086 -0.00185 0.00105
Mn5 0.00046 0.00014 -0.00068
Mn6 0.00297 -0.00533 0.00467
Mn7 -0.00194 0.00034 0.00187
Mn8 -0.00496 0.00225 -0.00396

O1 moved by -0.00208 -0.01485 -0.00002
O1 0.31176 0.56086 -0.30097
O2 -0.00517 -0.00686 0.00411
O3 -0.00182 -0.00424 0.00308
O4 0.00264 0.00517 -0.00492
Si1 0.01389 0.00551 0.01780
Si2 0.00121 0.00082 -0.00448
Si3 -0.12397 -0.26329 0.09886
Si4 -0.00056 0.00204 0.00075
Si5 0.00407 0.00637 -0.00099
Si6 -0.00001 0.00381 0.00101
Si7 -0.00227 -0.00024 0.00295
Si8 -0.12929 -0.20555 0.15367
Si9 -0.00187 0.00360 -0.00467
Si10 0.00576 0.00344 -0.00862
Si11 0.00023 -0.00308 0.00239
Si12 -0.00332 -0.00609 0.00045
S1 0.00331 0.00015 0.00101
S2 -0.00096 -0.00369 -0.00488
S3 -0.00311 0.00011 0.00785
S4 -0.02395 -0.00897 0.00344
S5 -0.00343 -0.01045 0.00960
S6 0.00281 -0.00036 0.00195
S7 -0.00088 0.00006 0.00169
S8 -0.00028 0.00127 0.00135
S9 -0.00155 0.00172 -0.00042
S10 -0.00896 -0.03351 -0.00933
S11 0.00193 -0.00323 -0.00131
S12 -0.00033 -0.00098 -0.00019
S13 -0.00392 -0.00170 -0.00102
S14 -0.00073 -0.00050 -0.00025
S15 0.00102 -0.00229 -0.00152
S16 -0.00104 -0.00283 -0.00169
S17 0.00329 -0.00201 -0.00351
S18 -0.00549 0.00015 -0.00201
S19 -0.00089 -0.00434 -0.00016
S20 -0.00127 0.01010 -0.00670
S21 -0.00276 0.00072 0.00009
S22 -0.00023 0.00004 0.00237
S23 0.00057 0.00082 0.00429
S24 -0.00072 -0.00018 0.01185
S25 -0.02004 -0.00843 0.01135
S26 -0.00296 0.00224 0.00147
S27 -0.01778 -0.03831 0.01030
S28 0.00268 -0.00320 -0.00069
S29 -0.00005 -0.00006 0.00079
S30 0.00085 0.00004 -0.00030
S31 -0.00033 0.00093 0.00040
S32 -0.00010 0.00157 0.00127
S33 -0.00038 0.00000 0.00008
S34 0.00149 0.00023 0.00077
S35 0.00016 -0.00009 -0.00680
S36 -0.00221 0.00218 0.00024
Mn1 0.00420 0.00345 0.00524
Mn2 0.00835 0.00401 -0.00337
Mn3 0.00263 0.00482 -0.00303
Mn4 -0.00224 0.00251 -0.00060
Mn5 -0.00182 -0.00058 -0.00050
Mn6 0.00250 -0.01151 0.00459
Mn7 -0.00098 -0.00019 -0.00167
Mn8 0.00231 -0.00199 0.00750

O1 moved by 0.00463 0.00299 0.01395
O1 0.03708 0.06859 -0.11143
O2 -0.00131 -0.00088 0.00178
O3 -0.00069 -0.00220 0.00203
O4 0.00143 0.00286 -0.00351
Si1 -0.00177 -0.00236 0.00191
Si2 0.00082 -0.00019 -0.00285
Si3 0.00556 -0.00037 0.03138
Si4 0.00013 0.00156 0.00133
Si5 0.00141 0.00165 -0.00153
Si6 -0.00144 -0.00082 0.00081
Si7 -0.00170 -0.00116 0.00131
Si8 -0.03280 -0.05336 0.07497
Si9 -0.00264 0.00098 -0.00404
Si10 -0.00173 -0.00104 0.00594
Si11 0.00047 -0.00172 0.00015
Si12 -0.00279 -0.00420 -0.00032
S1 0.00329 -0.00011 0.00093
S2 -0.00088 0.00222 -0.00260
S3 -0.00502 0.00006 0.00759
S4 0.00351 0.00418 -0.00711
S5 -0.00313 -0.01523 0.00547
S6 0.00322 -0.00012 0.00159
S7 -0.00102 0.00029 0.00134
S8 0.00111 0.00075 -0.00106
S9 -0.00180 0.00172 -0.00049
S10 0.00195 0.00785 -0.00469
S11 0.00165 -0.00173 -0.00261
S12 -0.00023 -0.00134 0.00016
S13 -0.00107 0.00063 -0.00074
S14 -0.00056 -0.00003 0.00011
S15 0.00136 -0.00190 -0.00119
S16 0.00270 -0.00023 -0.00032
S17 0.00286 -0.00119 -0.00175
S18 -0.00426 0.00225 -0.00068
S19 0.00368 -0.00023 0.00014
S20 -0.00088 0.00946 -0.00401
S21 -0.00591 0.00191 -0.00146
S22 0.00000 0.00065 0.00203
S23 0.00104 0.00050 0.00513
S24 -0.00406 -0.01087 0.02071
S25 0.00613 0.00352 -0.00909
S26 -0.00158 0.00270 -0.00212
S27 -0.00479 0.00179 -0.00634
S28 0.00281 -0.00255 -0.00030
S29 0.00271 -0.00289 -0.00158
S30 0.00102 -0.00046 -0.00014
S31 -0.00048 0.00032 0.00073
S32 0.00007 0.00173 0.00145
S33 0.00000 0.00064 0.00103
S34 0.00119 0.00016 0.00120
S35 0.00183 0.00044 -0.00321
S36 -0.00226 0.00240 0.00062
Mn1 -0.00104 -0.00171 -0.00239
Mn2 0.00152 -0.00324 0.00230
Mn3 -0.00052 -0.00073 0.00024
Mn4 -0.00141 0.00060 -0.00054
Mn5 -0.00085 -0.00077 -0.00182
Mn6 0.00174 -0.00871 0.00376
Mn7 -0.00131 0.00009 -0.00041
Mn8 -0.00236 -0.00018 0.00218

O1 moved by -0.00463 -0.00299 -0.01395
O1 -0.03338 -0.06442 0.11328
O2 -0.00211 -0.00194 0.00267
O3 0.00134 0.00214 -0.00340
O4 0.00182 0.00281 -0.00479
Si1 0.00141 0.00092 0.00505
Si2 0.00185 0.00046 0.00539
Si3 -0.00890 0.00054 -0.02915
Si4 0.00020 0.00188 0.00154
Si5 0.00264 0.00186 -0.00209
Si6 -0.00201 -0.00012 -0.00062
Si7 -0.00076 0.00109 0.00488
Si8 0.03512 0.05275 -0.07719
Si9 -0.00182 -0.00157 0.00419
Si10 0.00083 0.00093 -0.00144
Si11 0.00051 -0.00032 0.00289
Si12 -0.00358 -0.00277 0.00193
S1 0.00331 -0.00087 0.00019
S2 -0.00060 0.00178 -0.00295
S3 0.00307 -0.00294 -0.00179
S4 -0.00362 -0.00202 0.00721
S5 0.00253 0.01919 -0.00708
S6 -0.00157 -0.00129 -0.00091
S7 -0.00215 -0.00023 0.00003
S8 -0.00033 0.00077 -0.00014
S9 -0.00253 0.00100 -0.00241
S10 0.00183 -0.01156 0.00163
S11 0.00195 -0.00183 -0.00243
S12 -0.00003 -0.00147 0.00008
S13 -0.00018 0.00015 0.00016
S14 0.00002 -0.00044 0.00069
S15 0.00100 -0.00194 -0.00096
S16 0.00158 -0.00050 -0.00025
S17 0.00250 -0.00095 -0.00271
S18 -0.00459 0.00257 -0.00029
S19 0.00216 -0.00127 0.00030
S20 -0.00110 0.00810 -0.00562
S21 0.00649 -0.00270 0.00112
S22 -0.00163 0.00119 -0.00020
S23 -0.00050 0.00284 -0.00010
S24 0.00361 0.01043 -0.01833
S25 -0.00568 -0.00317 0.00723
S26 -0.00093 0.00232 -0.00006
S27 -0.00251 -0.00062 0.00510
S28 0.00190 -0.00371 -0.00244
S29 0.00125 -0.00222 0.00036
S30 0.00077 0.00010 -0.00089
S31 -0.00085 -0.00035 -0.00024
S32 -0.00030 0.00189 0.00092
S33 -0.00070 0.00031 0.00023
S34 0.00116 -0.00024 0.00040
S35 0.00145 -0.00055 -0.00370
S36 -0.00178 0.00160 -0.00066
Mn1 -0.00009 0.00190 -0.00398
Mn2 0.00154 -0.00331 0.00171
Mn3 0.00072 0.00108 -0.00154
Mn4 -0.00169 0.00006 0.00097
Mn5 -0.00051 0.00032 0.00067
Mn6 0.00373 -0.00814 0.00551
Mn7 -0.00160 0.00006 0.00061
Mn8 -0.00029 0.00042 0.00140

O2 moved by 0.01500 -0.00002 0.00000
O1 0.00231 0.00398 0.00008
O2 -0.27145 -0.30203 0.19326
O3 -0.00008 -0.00115 -0.00080
O4 0.00274 0.00490 -0.00567
Si1 -0.00796 -0.00500 0.01678
Si2 0.00174 0.00099 0.00177
Si3 -0.00078 -0.00333 -0.00128
Si4 0.00066 0.00155 0.00171
Si5 0.09189 0.11140 -0.07805
Si6 0.13541 0.14129 -0.07885
Si7 -0.00067 -0.00057 0.00465
Si8 0.00043 -0.00324 -0.00087
Si9 -0.00203 0.00136 0.00067
Si10 -0.00425 -0.00350 -0.00185
Si11 -0.00008 -0.00240 0.00362
Si12 -0.00340 -0.00488 0.00342
S1 0.00312 -0.00054 0.00027
S2 0.00138 0.00020 -0.00409
S3 -0.00117 -0.00093 0.00279
S4 -0.00006 0.00288 0.00024
S5 -0.00026 0.00187 -0.00003
S6 0.00090 -0.00056 0.00029
S7 -0.00187 -0.00009 0.00057
S8 -0.00001 0.00112 -0.00024
S9 -0.00200 0.00118 -0.00211
S10 0.00632 0.00276 -0.00084
S11 0.00177 -0.00246 -0.00153
S12 0.00204 -0.00303 0.00139
S13 0.03030 0.01714 -0.00912
S14 -0.00278 0.00395 -0.00695
S15 -0.00011 0.00266 -0.01077
S16 0.02585 0.01996 -0.01486
S17 0.00347 -0.00120 -0.00471
S18 -0.00831 0.00615 -0.00059
S19 0.00243 0.00857 0.00053
S20 -0.00125 0.00998 -0.00627
S21 0.00023 -0.00061 -0.00014
S22 -0.00117 0.00035 0.00058
S23 0.00005 0.00199 0.00264
S24 0.00021 0.00010 0.00135
S25 0.00109 0.00137 -0.00009
S26 -0.00109 0.00319 0.00090
S27 -0.00191 0.00304 0.00095
S28 0.00226 -0.00365 -0.00194
S29 0.00174 -0.00044 0.00018
S30 0.00430 -0.00218 -0.00069
S31 -0.00110 0.00036 -0.00063
S32 -0.00095 0.00336 -0.00012
S33 -0.00139 0.00208 -0.00030
S34 0.00127 0.00020 0.00006
S35 0.00214 0.00123 -0.00590
S36 -0.00219 0.00201 -0.00038
Mn1 -0.00382 -0.00580 0.00030
Mn2 -0.00278 -0.00207 -0.00422
Mn3 0.00088 -0.00263 -0.00412
Mn4 -0.00210 0.00212 0.00062
Mn5 -0.00106 -0.00006 0.00072
Mn6 0.00325 -0.00981 0.00544
Mn7 -0.00085 0.00003 -0.00021
Mn8 -0.00124 -0.00315 0.00240

O2 moved by -0.01500 0.00002 0.00000
O1 -0.00035 -0.00263 0.00152
O2 0.26412 0.29481 -0.18664
O3 0.00074 0.00110 -0.00058
O4 0.00052 0.00077 -0.00264
Si1 0.00756 0.00359 -0.00998
Si2 0.00092 -0.00073 0.00078
Si3 -0.00148 0.00592 0.00249
Si4 -0.00032 0.00191 0.00116
Si5 -0.08793 -0.11278 0.07781
Si6 -0.13501 -0.13288 0.07380
Si7 -0.00177 0.00048 0.00156
Si8 0.00245 0.00308 0.00008
Si9 -0.00242 -0.00194 -0.00050
Si10 0.00344 0.00336 0.00631
Si11 0.00105 0.00036 -0.00058
Si12 -0.00296 -0.00209 -0.00180
S1 0.00347 -0.00044 0.00084
S2 -0.00286 0.00380 -0.00141
S3 -0.00080 -0.00195 0.00303
S4 0.00006 -0.00064 -0.00014
S5 -0.00036 0.00188 -0.00136
S6 0.00076 -0.00085 0.00040
S7 -0.00129 0.00015 0.00080
S8 0.00079 0.00039 -0.00097
S9 -0.00233 0.00154 -0.00080
S10 -0.00250 -0.00648 -0.00216
S11 0.00184 -0.00110 -0.00351
S12 -0.00225 0.00018 -0.00111
S13 -0.03068 -0.01604 0.00829
S14 0.00215 -0.00447 0.00780
S15 0.00260 -0.00644 0.00852
S16 -0.02217 -0.02115 0.01440
S17 0.00189 -0.00094 0.00022
S18 -0.00039 -0.00108 -0.00042
S19 0.00322 -0.01017 -0.00013
S20 -0.00074 0.00759 -0.00336
S21 0.00037 -0.00014 -0.00025
S22 -0.00046 0.00149 0.00124
S23 0.00048 0.00134 0.00237
S24 -0.00056 -0.00035 0.00061
S25 -0.00073 -0.00107 -0.00169
S26 -0.00145 0.00186 -0.00305
S27 -0.00542 -0.00188 -0.00212
S28 0.00244 -0.00261 -0.00081
S29 0.00222 -0.00465 -0.00141
S30 -0.00254 0.00183 -0.00035
S31 -0.00024 -0.00040 0.00111
S32 0.00072 0.00028 0.00248
S33 0.00069 -0.00114 0.00155
S34 0.00108 -0.00027 0.00153
S35 0.00115 -0.00137 -0.00096
S36 -0.00186 0.00199 0.00034
Mn1 0.00267 0.00590 -0.00661
Mn2 0.00585 -0.00450 0.00815
Mn3 -0.00074 0.00298 0.00282
Mn4 -0.00101 -0.00145 -0.00018
Mn5 -0.00030 -0.00038 -0.00190
Mn6 0.00221 -0.00704 0.00383
Mn7 -0.00206 0.00011 0.00041
Mn8 -0.00148 0.00339 0.00117

O2 moved by 0.00208 0.01485 0.00002
O1 0.00458 0.00611 -0.00093
O2 -0.33682 -0.53731 0.30257
O3 -0.00054 -0.00231 -0.00025
O4 0.00387 0.00726 -0.00766
Si1 -0.00670 -0.00507 0.01425
Si2 0.00184 0.00156 0.00131
Si3 -0.00259 -0.00394 -0.00090
Si4 0.00083 0.00227 0.00160
Si5 0.11858 0.22899 -0.13947
Si6 0.16013 0.22049 -0.11127
Si7 -0.00078 -0.00051 0.00425
Si8 -0.00167 -0.00358 -0.00129
Si9 -0.00218 0.00282 0.00004
Si10 -0.01703 -0.00527 -0.01360
Si11 0.00018 -0.00331 0.00598
Si12 -0.00363 -0.00662 0.00551
S1 0.00294 -0.00067 -0.00016
S2 0.00133 -0.00016 -0.00400
S3 -0.00110 -0.00081 0.00283
S4 0.00285 0.00368 0.00080
S5 -0.00002 0.00173 0.00012
S6 0.00104 -0.00047 0.00033
S7 -0.00199 -0.00029 0.00070
S8 -0.00027 0.00132 0.00070
S9 -0.00193 0.00115 -0.00220
S10 0.00550 0.00230 -0.00076
S11 0.00215 -0.00362 -0.00073
S12 0.00339 -0.00264 0.00044
S13 0.01706 0.00384 -0.00391
S14 0.00078 0.00550 -0.01702
S15 0.00248 -0.00034 -0.01388
S16 0.02257 0.01177 -0.01148
S17 0.00259 -0.00113 -0.00408
S18 0.00588 0.03966 -0.00826
S19 0.02122 0.03702 0.00787
S20 -0.00126 0.01017 -0.00611
S21 0.00048 -0.00098 -0.00007
S22 -0.00130 -0.00004 0.00074
S23 0.00020 0.00200 0.00271
S24 0.00028 0.00011 0.00143
S25 0.00452 0.00162 0.00051
S26 0.00063 0.00240 0.00241
S27 -0.00249 0.00178 0.00053
S28 0.00239 -0.00382 -0.00185
S29 0.00224 0.00367 0.00204
S30 0.00677 -0.00295 -0.00026
S31 -0.00140 0.00071 -0.00101
S32 -0.00069 0.00300 -0.00065
S33 -0.00126 0.00142 -0.00187
S34 0.00075 0.00004 -0.00010
S35 0.00316 0.00059 -0.00594
S36 -0.00269 0.00193 -0.00132
Mn1 -0.00269 -0.00322 -0.00092
Mn2 -0.00213 -0.00059 -0.00256
Mn3 -0.00375 -0.00285 -0.00916
Mn4 -0.00121 0.00373 0.00113
Mn5 -0.00118 0.00004 0.00112
Mn6 0.00361 -0.01056 0.00564
Mn7 -0.00026 0.00039 -0.00030
Mn8 -0.00731 -0.00799 0.00637

O2 moved by -0.00208 -0.01485 -0.00002
O1 -0.00263 -0.00478 0.00254
O2 0.33050 0.53639 -0.30184
O3 0.00120 0.00227 -0.00113
O4 -0.00061 -0.00159 -0.00065
Si1 0.00626 0.00367 -0.00738
Si2 0.00082 -0.00129 0.00123
Si3 0.00039 0.00649 0.00209
Si4 -0.00049 0.00116 0.00128
Si5 -0.12656 -0.24228 0.15093
Si6 -0.14850 -0.20652 0.10007
Si7 -0.00168 0.00044 0.00192
Si8 0.00450 0.00350 0.00049
Si9 -0.00227 -0.00341 0.00012
Si10 0.01599 0.00520 0.01792
Si11 0.00079 0.00126 -0.00296
Si12 -0.00274 -0.00034 -0.00388
S1 0.00365 -0.00031 0.00128
S2 -0.00281 0.00418 -0.00151
S3 -0.00087 -0.00208 0.00299
S4 -0.00291 -0.00142 -0.00071
S5 -0.00060 0.00203 -0.00151
S6 0.00062 -0.00093 0.00035
S7 -0.00117 0.00034 0.00066
S8 0.00106 0.00019 -0.00193
S9 -0.00240 0.00157 -0.00070
S10 -0.00165 -0.00599 -0.00222
S11 0.00145 0.00008 -0.00432
S12 -0.00357 -0.00020 -0.00017
S13 -0.01839 -0.00326 0.00334
S14 -0.00129 -0.00609 0.01768
S15 -0.00011 -0.00330 0.01159
S16 -0.01858 -0.01252 0.01097
S17 0.00276 -0.00101 -0.00037
S18 -0.01473 -0.03573 0.00747
S19 -0.01517 -0.03753 -0.00734
S20 -0.00073 0.00738 -0.00350
S21 0.00012 0.00023 -0.00033
S22 -0.00034 0.00188 0.00109
S23 0.00033 0.00133 0.00230
S24 -0.00063 -0.00037 0.00053
S25 -0.00410 -0.00135 -0.00229
S26 -0.00311 0.00260 -0.00455
S27 -0.00486 -0.00069 -0.00173
S28 0.00231 -0.00244 -0.00089
S29 0.00173 -0.00877 -0.00318
S30 -0.00500 0.00260 -0.00079
S31 0.00007 -0.00075 0.00149
S32 0.00045 0.00063 0.00299
S33 0.00057 -0.00047 0.00314
S34 0.00159 -0.00012 0.00170
S35 0.00011 -0.00070 -0.00094
S36 -0.00136 0.00207 0.00129
Mn1 0.00155 0.00343 -0.00545
Mn2 0.00522 -0.00597 0.00659
Mn3 0.00397 0.00317 0.00794
Mn4 -0.00188 -0.00307 -0.00069
Mn5 -0.00018 -0.00049 -0.00229
Mn6 0.00184 -0.00628 0.00363
Mn7 -0.00265 -0.00023 0.00048
Mn8 0.00472 0.00822 -0.00285

O2 moved by 0.00463 0.00299 0.01395
O1 0.00125 0.00103 0.00044
O2 0.03374 0.06623 -0.10125
O3 0.00011 0.00031 0.00003
O4 0.00050 0.00044 -0.00149
Si1 -0.00167 -0.00208 0.00763
Si2 0.00170 -0.00053 0.00022
Si3 -0.00054 0.00082 0.00082
Si4 0.00018 0.00025 -0.00002
Si5 -0.01857 -0.04522 0.05794
Si6 -0.00423 -0.01007 0.03400
Si7 -0.00133 -0.00001 0.00254
Si8 0.00075 0.00025 0.00009
Si9 -0.00209 -0.00147 -0.00109
Si10 -0.00198 -0.00166 0.00105
Si11 0.00018 -0.00046 -0.00197
Si12 -0.00335 -0.00263 -0.00308
S1 0.00366 0.00020 0.00147
S2 -0.00004 0.00174 -0.00395
S3 -0.00097 -0.00157 0.00304
S4 -0.00059 0.00146 -0.00033
S5 -0.00048 0.00204 -0.00081
S6 0.00096 -0.00072 0.00053
S7 -0.00172 0.00028 0.00100
S8 0.00030 0.00106 -0.00028
S9 -0.00255 0.00152 -0.00085
S10 0.00272 -0.00102 -0.00150
S11 0.00151 -0.00066 -0.00181
S12 -0.00616 0.00048 -0.00149
S13 0.00098 0.00196 -0.00665
S14 -0.00343 -0.01381 0.01652
S15 -0.00291 -0.01314 0.01720
S16 0.00858 0.00463 -0.00826
S17 0.00362 -0.00120 -0.00230
S18 -0.00568 0.00344 -0.00621
S19 0.00369 0.00862 -0.00465
S20 -0.00112 0.00845 -0.00465
S21 0.00039 -0.00035 -0.00008
S22 -0.00042 0.00130 0.00147
S23 0.00063 0.00149 0.00255
S24 -0.00026 -0.00008 0.00076
S25 0.00081 0.00011 -0.00099
S26 -0.00093 0.00295 -0.00093
S27 -0.00353 0.00019 -0.00091
S28 0.00238 -0.00259 -0.00084
S29 0.00187 -0.00241 -0.00059
S30 -0.00522 0.00258 -0.00166
S31 0.00016 -0.00021 0.00113
S32 0.00080 0.00065 0.00375
S33 0.00078 -0.00041 0.00332
S34 0.00161 0.00014 0.00142
S35 0.00133 0.00016 -0.00458
S36 -0.00148 0.00225 0.00126
Mn1 -0.00107 -0.00041 -0.00237
Mn2 0.00063 -0.00335 0.00271
Mn3 0.00001 -0.00178 -0.00009
Mn4 -0.00279 -0.00056 -0.00119
Mn5 -0.00034 -0.00019 -0.00082
Mn6 0.00269 -0.00798 0.00394
Mn7 -0.00173 -0.00052 -0.00112
Mn8 -0.00134 0.00008 0.00195

O2 moved by -0.00463 -0.00299 -0.01395
O1 0.00070 0.00030 0.00117
O2 -0.03566 -0.06773 0.10591
O3 0.00054 -0.00035 -0.00141
O4 0.00275 0.00521 -0.00681
Si1 0.00125 0.00064 -0.00067
Si2 0.00096 0.00079 0.00231
Si3 -0.00169 0.00173 0.00035
Si4 0.00014 0.00320 0.00289
Si5 0.02262 0.04918 -0.06322
Si6 -0.00060 0.00731 -0.03240
Si7 -0.00112 -0.00006 0.00364
Si8 0.00211 -0.00036 -0.00086
Si9 -0.00236 0.00087 0.00126
Si10 0.00115 0.00154 0.00344
Si11 0.00081 -0.00156 0.00502
Si12 -0.00304 -0.00433 0.00466
S1 0.00295 -0.00118 -0.00035
S2 -0.00143 0.00227 -0.00159
S3 -0.00099 -0.00131 0.00278
S4 0.00056 0.00080 0.00043
S5 -0.00013 0.00171 -0.00056
S6 0.00070 -0.00069 0.00017
S7 -0.00144 -0.00022 0.00037
S8 0.00049 0.00044 -0.00093
S9 -0.00178 0.00120 -0.00205
S10 0.00116 -0.00264 -0.00149
S11 0.00210 -0.00289 -0.00324
S12 0.00589 -0.00332 0.00178
S13 -0.00231 -0.00125 0.00609
S14 0.00296 0.01354 -0.01601
S15 0.00516 0.00912 -0.01897
S16 -0.00427 -0.00531 0.00765
S17 0.00173 -0.00094 -0.00215
S18 -0.00311 0.00147 0.00519
S19 0.00204 -0.01018 0.00501
S20 -0.00087 0.00910 -0.00496
S21 0.00021 -0.00041 -0.00032
S22 -0.00122 0.00055 0.00036
S23 -0.00009 0.00184 0.00245
S24 -0.00010 -0.00017 0.00119
S25 -0.00044 0.00017 -0.00080
S26 -0.00158 0.00209 -0.00125
S27 -0.00382 0.00092 -0.00028
S28 0.00233 -0.00367 -0.00190
S29 0.00209 -0.00270 -0.00064
S30 0.00701 -0.00292 0.00062
S31 -0.00147 0.00017 -0.00063
S32 -0.00103 0.00298 -0.00136
S33 -0.00148 0.00134 -0.00209
S34 0.00073 -0.00022 0.00018
S35 0.00195 -0.00028 -0.00232
S36 -0.00256 0.00175 -0.00130
Mn1 -0.00006 0.00059 -0.00400
Mn2 0.00245 -0.00321 0.00131
Mn3 0.00019 0.00214 -0.00122
Mn4 -0.00029 0.00121 0.00163
Mn5 -0.00102 -0.00026 -0.00034
Mn6 0.00276 -0.00886 0.00532
Mn7 -0.00118 0.00067 0.00133
Mn8 -0.00133 0.00016 0.00162

O3 moved by 0.01500 -0.00002 0.00000
O1 0.00196 0.00270 -0.00105
O2 -0.00212 -0.00222 0.00230
O3 -0.24277 -0.28099 0.16302
O4 0.00288 0.00637 -0.00473
Si1 0.00085 -0.00129 0.00341
Si2 0.09668 0.09637 -0.09465
Si3 -0.00106 -0.00022 0.00319
Si4 -0.00681 -0.00124 0.01572
Si5 0.00269 0.00256 -0.00098
Si6 -0.00178 0.00047 0.00038
Si7 -0.00239 -0.00305 0.00042
Si8 0.00108 -0.00059 0.00201
Si9 0.10203 0.13662 -0.04043
Si10 -0.00003 -0.00024 0.00327
Si11 0.00065 -0.00514 0.00103
Si12 -0.00370 -0.00778 -0.00123
S1 0.00817 0.00367 0.00052
S2 -0.00087 0.00176 -0.00146
S3 -0.00030 -0.00201 0.00308
S4 -0.00034 0.00145 -0.00077
S5 -0.00092 0.00292 -0.00205
S6 -0.00128 0.00170 -0.00567
S7 0.02321 0.01760 -0.01805
S8 0.00089 0.00168 -0.00331
S9 -0.00498 0.00700 -0.00299
S10 0.00168 -0.00175 -0.00169
S11 0.00377 -0.00389 -0.00403
S12 -0.00067 -0.00085 0.00000
S13 -0.00074 -0.00004 -0.00040
S14 -0.00014 -0.00023 0.00024
S15 0.00164 -0.00184 -0.00147
S16 0.00167 -0.00048 -0.00043
S17 0.00226 -0.00038 -0.00035
S18 -0.00436 0.00206 -0.00119
S19 0.00288 -0.00111 -0.00014
S20 -0.00132 0.01066 -0.00447
S21 0.00129 -0.00058 -0.00219
S22 0.03224 0.02298 -0.00234
S23 -0.00274 0.00658 0.00173
S24 -0.00095 -0.00039 0.00014
S25 0.00018 0.00026 -0.00163
S26 -0.00025 0.00195 -0.00305
S27 -0.00384 0.00042 -0.00099
S28 -0.00106 0.00068 -0.00121
S29 0.00188 -0.00163 -0.00183
S30 0.00084 0.00021 -0.00026
S31 -0.00014 0.00150 0.00051
S32 0.00011 0.00158 0.00184
S33 -0.00032 0.00050 0.00116
S34 0.00090 0.00153 0.00162
S35 0.00105 0.00061 -0.00303
S36 -0.00009 0.00554 0.00161
Mn1 -0.00010 -0.00007 -0.00323
Mn2 0.00099 -0.00160 0.00173
Mn3 -0.00021 0.00042 0.00078
Mn4 -0.00522 0.00067 -0.00673
Mn5 -0.00048 -0.00353 -0.00400
Mn6 0.00220 -0.01141 0.00543
Mn7 -0.00394 -0.00546 0.00438
Mn8 -0.00073 -0.00099 0.00250

O3 moved by -0.01500 0.00002 0.00000
O1 -0.00001 -0.00136 0.00265
O2 -0.00129 -0.00059 0.00214
O3 0.24231 0.27842 -0.16633
O4 0.00037 -0.00072 -0.00357
Si1 -0.00126 -0.00013 0.00349
Si2 -0.09439 -0.10072 0.10146
Si3 -0.00115 0.00278 -0.00197
Si4 0.00716 0.00471 -0.01297
Si5 0.00136 0.00094 -0.00265
Si6 -0.00167 -0.00140 -0.00017
Si7 0.00005 0.00297 0.00583
Si8 0.00176 0.00046 -0.00280
Si9 -0.10517 -0.13001 0.03826
Si10 -0.00085 0.00013 0.00117
Si11 0.00036 0.00308 0.00200
Si12 -0.00269 0.00086 0.00285
S1 -0.00164 -0.00469 0.00059
S2 -0.00060 0.00224 -0.00408
S3 -0.00160 -0.00091 0.00280
S4 0.00030 0.00080 0.00086
S5 0.00030 0.00085 0.00065
S6 0.00307 -0.00305 0.00617
S7 -0.02711 -0.01797 0.01966
S8 -0.00010 -0.00020 0.00213
S9 0.00081 -0.00415 0.00006
S10 0.00218 -0.00194 -0.00130
S11 -0.00017 0.00034 -0.00098
S12 0.00041 -0.00196 0.00025
S13 -0.00052 0.00082 -0.00019
S14 -0.00040 -0.00023 0.00056
S15 0.00072 -0.00199 -0.00067
S16 0.00262 -0.00025 -0.00012
S17 0.00306 -0.00175 -0.00411
S18 -0.00448 0.00277 0.00022
S19 0.00294 -0.00041 0.00057
S20 -0.00068 0.00690 -0.00518
S21 -0.00072 -0.00017 0.00180
S22 -0.03299 -0.02068 0.00412
S23 0.00320 -0.00327 0.00331
S24 0.00061 0.00014 0.00181
S25 0.00022 0.00002 -0.00016
S26 -0.00225 0.00308 0.00087
S27 -0.00351 0.00070 -0.00020
S28 0.00562 -0.00715 -0.00159
S29 0.00207 -0.00347 0.00061
S30 0.00096 -0.00057 -0.00076
S31 -0.00116 -0.00156 -0.00002
S32 -0.00034 0.00204 0.00052
S33 -0.00038 0.00045 0.00010
S34 0.00141 -0.00159 -0.00002
S35 0.00223 -0.00073 -0.00385
S36 -0.00394 -0.00150 -0.00163
Mn1 -0.00105 0.00022 -0.00312
Mn2 0.00208 -0.00496 0.00229
Mn3 0.00040 -0.00009 -0.00207
Mn4 0.00212 -0.00004 0.00710
Mn5 -0.00092 0.00311 0.00285
Mn6 0.00322 -0.00542 0.00385
Mn7 0.00104 0.00556 -0.00415
Mn8 -0.00191 0.00123 0.00105

O3 moved by 0.00208 0.01485 0.00002
O1 0.00288 0.00496 -0.00322
O2 -0.00289 -0.00366 0.00342
O3 -0.31498 -0.54441 0.26189
O4 0.00505 0.00855 -0.00574
Si1 0.00112 -0.00095 0.00336
Si2 0.10488 0.17489 -0.14085
Si3 -0.00096 -0.00230 0.00537
Si4 -0.00544 -0.00132 0.01249
Si5 0.00254 0.00327 -0.00261
Si6 -0.00167 0.00200 0.00011
Si7 -0.01532 -0.00555 -0.01138
Si8 0.00146 -0.00087 0.00546
Si9 0.15148 0.28267 -0.07778
Si10 -0.00010 -0.00003 0.00277
Si11 -0.00134 -0.00605 0.00067
Si12 -0.00511 -0.00761 -0.00059
S1 0.00712 0.00282 0.00063
S2 -0.00056 0.00092 -0.00062
S3 0.00101 -0.00252 0.00336
S4 -0.00056 0.00187 -0.00124
S5 -0.00071 0.00269 -0.00236
S6 0.00171 -0.00156 -0.00900
S7 0.01759 0.00821 -0.01259
S8 0.00195 0.00075 -0.00334
S9 0.01144 0.03834 -0.01406
S10 0.00154 -0.00173 -0.00207
S11 0.00381 -0.00439 -0.00397
S12 -0.00050 -0.00082 0.00031
S13 -0.00084 -0.00049 -0.00029
S14 0.00007 -0.00034 0.00019
S15 0.00196 -0.00171 -0.00102
S16 0.00174 -0.00059 -0.00018
S17 0.00397 -0.00098 0.00119
S18 -0.00432 0.00233 -0.00091
S19 0.00312 -0.00142 -0.00032
S20 -0.00062 0.01470 -0.00217
S21 0.00341 -0.00189 -0.00501
S22 0.02167 0.00953 -0.00019
S23 0.00475 0.01454 -0.00728
S24 -0.00244 -0.00041 -0.00014
S25 -0.00038 0.00009 -0.00184
S26 -0.00063 0.00180 -0.00258
S27 -0.00419 0.00007 -0.00152
S28 0.01471 0.02892 0.00899
S29 0.00197 -0.00136 -0.00177
S30 0.00072 0.00004 -0.00017
S31 0.00275 0.00202 0.00094
S32 0.00013 0.00141 0.00173
S33 -0.00008 0.00051 0.00117
S34 0.00429 0.00218 0.00218
S35 0.00071 0.00124 -0.00210
S36 -0.00067 0.00442 0.00132
Mn1 0.00036 0.00045 -0.00329
Mn2 0.00151 -0.00030 0.00167
Mn3 -0.00048 0.00054 0.00113
Mn4 -0.00498 0.00178 -0.00527
Mn5 -0.00550 -0.00383 -0.00862
Mn6 -0.00390 -0.01548 0.01015
Mn7 -0.00369 -0.00385 0.00280
Mn8 -0.00058 -0.00205 0.00280

O3 moved by -0.00208 -0.01485 -0.00002
O1 -0.00092 -0.00359 0.00479
O2 -0.00054 0.00083 0.00104
O3 0.30835 0.52998 -0.26750
O4 -0.00178 -0.00287 -0.00257
Si1 -0.00151 -0.00049 0.00354
Si2 -0.11138 -0.18433 0.15677
Si3 -0.00125 0.00485 -0.00412
Si4 0.00572 0.00479 -0.00956
Si5 0.00150 0.00025 -0.00104
Si6 -0.00178 -0.00292 0.00010
Si7 0.01269 0.00548 0.01744
Si8 0.00139 0.00073 -0.00622
Si9 -0.13966 -0.25949 0.06892
Si10 -0.00078 -0.00007 0.00165
Si11 0.00227 0.00402 0.00234
Si12 -0.00124 0.00060 0.00219
S1 -0.00051 -0.00379 0.00049
S2 -0.00091 0.00309 -0.00491
S3 -0.00288 -0.00041 0.00250
S4 0.00052 0.00039 0.00132
S5 0.00007 0.00109 0.00093
S6 -0.00002 0.00035 0.00938
S7 -0.02088 -0.00804 0.01397
S8 -0.00117 0.00078 0.00212
S9 -0.01583 -0.03649 0.01143
S10 0.00232 -0.00195 -0.00093
S11 -0.00021 0.00084 -0.00106
S12 0.00024 -0.00199 -0.00006
S13 -0.00042 0.00126 -0.00028
S14 -0.00061 -0.00013 0.00060
S15 0.00040 -0.00212 -0.00111
S16 0.00256 -0.00014 -0.00038
S17 0.00140 -0.00118 -0.00562
S18 -0.00452 0.00251 -0.00005
S19 0.00270 -0.00010 0.00076
S20 -0.00135 0.00289 -0.00737
S21 -0.00283 0.00110 0.00458
S22 -0.02315 -0.00781 0.00204
S23 -0.00411 -0.01105 0.01193
S24 0.00209 0.00016 0.00209
S25 0.00077 0.00019 0.00006
S26 -0.00188 0.00322 0.00042
S27 -0.00316 0.00105 0.00032
S28 -0.00985 -0.03431 -0.01149
S29 0.00199 -0.00375 0.00056
S30 0.00107 -0.00040 -0.00085
S31 -0.00410 -0.00204 -0.00045
S32 -0.00037 0.00222 0.00064
S33 -0.00061 0.00044 0.00008
S34 -0.00190 -0.00226 -0.00057
S35 0.00257 -0.00135 -0.00480
S36 -0.00337 -0.00044 -0.00136
Mn1 -0.00151 -0.00027 -0.00308
Mn2 0.00157 -0.00624 0.00232
Mn3 0.00067 -0.00021 -0.00241
Mn4 0.00188 -0.00111 0.00570
Mn5 0.00417 0.00336 0.00750
Mn6 0.00941 -0.00141 -0.00091
Mn7 0.00077 0.00401 -0.00260
Mn8 -0.00207 0.00228 0.00077

O3 moved by 0.00463 0.00299 0.01395
O1 0.00026 -0.00127 0.00337
O2 -0.00216 -0.00166 0.00315
O3 0.02446 0.04225 -0.12231
O4 0.00208 0.00358 -0.00471
Si1 -0.00046 -0.00203 0.00156
Si2 -0.03972 -0.06533 0.09712
Si3 -0.00191 0.00190 -0.00349
Si4 -0.00077 0.00076 0.00471
Si5 0.00211 0.00129 -0.00353
Si6 -0.00120 -0.00103 -0.00118
Si7 -0.00315 -0.00147 0.00102
Si8 0.00110 -0.00006 -0.00396
Si9 0.02333 0.03012 0.02074
Si10 -0.00032 -0.00024 0.00195
Si11 -0.00008 -0.00131 0.00166
Si12 -0.00289 -0.00384 0.00184
S1 0.00389 -0.00009 0.00039
S2 -0.00069 0.00286 -0.00173
S3 -0.00686 0.00170 0.00032
S4 0.00075 0.00103 0.00098
S5 0.00065 0.00030 0.00197
S6 -0.00368 -0.01014 0.02114
S7 0.00284 0.00248 -0.00691
S8 -0.00002 0.00092 -0.00159
S9 -0.00370 0.00215 -0.00678
S10 0.00234 -0.00109 -0.00048
S11 0.00241 -0.00208 -0.00336
S12 0.00024 -0.00168 0.00056
S13 -0.00040 0.00065 0.00026
S14 -0.00013 -0.00030 0.00076
S15 0.00091 -0.00183 -0.00057
S16 0.00220 -0.00016 0.00023
S17 0.00294 -0.00068 -0.00188
S18 -0.00469 0.00288 0.00026
S19 0.00276 -0.00036 0.00067
S20 -0.00109 0.00904 -0.00448
S21 -0.00441 0.00073 0.00355
S22 0.00530 0.00585 -0.00677
S23 -0.00294 -0.01339 0.00768
S24 0.00207 0.00044 0.00175
S25 0.00062 0.00036 -0.00027
S26 -0.00062 0.00244 -0.00156
S27 -0.00340 0.00084 0.00031
S28 0.00285 0.00768 -0.00372
S29 0.00177 -0.00252 -0.00068
S30 0.00091 -0.00020 -0.00057
S31 -0.00110 0.00022 -0.00029
S32 -0.00040 0.00232 0.00073
S33 -0.00041 0.00063 0.00065
S34 0.00180 0.00015 0.00087
S35 0.00175 -0.00022 -0.00303
S36 -0.00175 0.00210 0.00004
Mn1 -0.00071 -0.00035 -0.00439
Mn2 0.00053 -0.00328 0.00092
Mn3 0.00038 0.00013 -0.00127
Mn4 -0.00233 0.00023 0.00016
Mn5 -0.00117 -0.00212 0.00051
Mn6 0.00279 -0.00850 0.00491
Mn7 -0.00181 -0.00115 0.00169
Mn8 -0.00107 0.00035 0.00110

O3 moved by -0.00463 -0.00299 -0.01395
O1 0.00169 0.00260 -0.00175
O2 -0.00125 -0.00115 0.00130
O3 -0.02093 -0.03839 0.12146
O4 0.00116 0.00208 -0.00359
Si1 0.00003 0.00060 0.00534
Si2 0.04094 0.06390 -0.09528
Si3 -0.00033 0.00067 0.00466
Si4 0.00110 0.00267 -0.00176
Si5 0.00193 0.00221 -0.00009
Si6 -0.00225 0.00009 0.00140
Si7 0.00074 0.00139 0.00522
Si8 0.00176 -0.00005 0.00317
Si9 -0.02913 -0.03296 -0.02054
Si10 -0.00056 0.00013 0.00247
Si11 0.00106 -0.00072 0.00139
Si12 -0.00349 -0.00313 -0.00026
S1 0.00272 -0.00088 0.00073
S2 -0.00078 0.00114 -0.00382
S3 0.00484 -0.00457 0.00553
S4 -0.00077 0.00123 -0.00088
S5 -0.00126 0.00345 -0.00333
S6 0.00525 0.00855 -0.01996
S7 -0.00593 -0.00235 0.00817
S8 0.00080 0.00058 0.00037
S9 -0.00059 0.00062 0.00382
S10 0.00153 -0.00259 -0.00250
S11 0.00120 -0.00147 -0.00170
S12 -0.00050 -0.00113 -0.00032
S13 -0.00086 0.00014 -0.00084
S14 -0.00041 -0.00017 0.00003
S15 0.00145 -0.00200 -0.00158
S16 0.00210 -0.00057 -0.00079
S17 0.00240 -0.00146 -0.00260
S18 -0.00415 0.00195 -0.00123
S19 0.00306 -0.00116 -0.00024
S20 -0.00090 0.00852 -0.00516
S21 0.00502 -0.00150 -0.00394
S22 -0.00697 -0.00407 0.00856
S23 0.00350 0.01686 -0.00284
S24 -0.00243 -0.00070 0.00021
S25 -0.00023 -0.00008 -0.00151
S26 -0.00190 0.00259 -0.00060
S27 -0.00394 0.00028 -0.00150
S28 0.00176 -0.01392 0.00089
S29 0.00219 -0.00259 -0.00052
S30 0.00089 -0.00017 -0.00045
S31 -0.00022 -0.00026 0.00079
S32 0.00017 0.00130 0.00165
S33 -0.00029 0.00032 0.00060
S34 0.00053 -0.00023 0.00073
S35 0.00153 0.00010 -0.00385
S36 -0.00231 0.00189 -0.00008
Mn1 -0.00043 0.00051 -0.00195
Mn2 0.00256 -0.00329 0.00309
Mn3 -0.00019 0.00020 0.00000
Mn4 -0.00076 0.00042 0.00030
Mn5 -0.00018 0.00170 -0.00170
Mn6 0.00266 -0.00834 0.00437
Mn7 -0.00110 0.00131 -0.00152
Mn8 -0.00158 -0.00011 0.00245

O4 moved by 0.01500 -0.00002 0.00000
O1 0.00050 -0.00029 0.00095
O2 -0.00060 0.00070 0.00020
O3 0.00158 0.00325 -0.00131
O4 -0.24643 -0.29245 0.14747
Si1 0.00018 -0.00076 0.00465
Si2 0.00040 -0.00299 0.00093
Si3 -0.00077 0.00246 0.00096
Si4 -0.00357 -0.00174 -0.00209
Si5 0.00175 0.00080 0.00075
Si6 -0.00169 -0.00159 0.00291
Si7 -0.00978 -0.00317 0.01711
Si8 0.00184 0.00065 -0.00017
Si9 -0.00179 -0.00498 -0.00194
Si10 0.00033 -0.00052 0.00246
Si11 0.07401 0.10257 -0.06103
Si12 0.13119 0.13738 -0.06652
S1 0.00327 0.00891 0.00150
S2 -0.00085 0.00299 -0.00419
S3 -0.00095 -0.00154 0.00299
S4 -0.00031 0.00068 -0.00011
S5 -0.00051 0.00196 -0.00069
S6 0.00114 -0.00059 0.00067
S7 -0.00062 0.00126 0.00138
S8 0.00056 0.00166 0.00122
S9 -0.00005 0.00398 -0.00004
S10 0.00184 -0.00227 -0.00189
S11 0.00156 0.00050 -0.00156
S12 0.00078 -0.00157 -0.00180
S13 -0.00110 0.00072 -0.00121
S14 -0.00129 -0.00021 -0.00045
S15 0.00031 -0.00211 -0.00194
S16 0.00209 -0.00022 -0.00104
S17 0.00328 0.00003 -0.00494
S18 -0.00461 0.00237 -0.00089
S19 0.00271 -0.00075 -0.00008
S20 0.00129 0.00661 -0.00611
S21 0.00005 0.00017 -0.00029
S22 -0.00107 0.00281 0.00107
S23 0.00034 0.00155 0.00306
S24 -0.00004 0.00003 0.00097
S25 -0.00015 0.00007 -0.00094
S26 -0.00171 0.00314 -0.00084
S27 -0.00363 0.00037 -0.00110
S28 0.00694 0.00137 -0.00087
S29 0.00186 -0.00295 0.00045
S30 0.00198 -0.00030 -0.00270
S31 0.03238 0.01699 -0.00714
S32 -0.00276 0.00610 -0.00017
S33 -0.00307 0.00585 -0.00051
S34 0.02513 0.02157 -0.01286
S35 0.00270 -0.00058 -0.00547
S36 -0.00695 0.00386 0.00048
Mn1 -0.00088 0.00046 -0.00199
Mn2 0.00200 -0.00452 0.00286
Mn3 0.00071 0.00002 -0.00102
Mn4 -0.00132 -0.00310 0.00054
Mn5 -0.00408 -0.00588 0.00337
Mn6 -0.00183 -0.00741 -0.00157
Mn7 -0.00039 -0.00300 -0.00313
Mn8 -0.00190 0.00166 0.00163

O4 moved by -0.01500 0.00002 0.00000
O1 0.00145 0.00162 0.00065
O2 -0.00281 -0.00350 0.00424
O3 -0.00092 -0.00328 -0.00008
O4 0.24465 0.29185 -0.15290
Si1 -0.00059 -0.00069 0.00226
Si2 0.00228 0.00320 0.00160
Si3 -0.00145 0.00011 0.00023
Si4 0.00397 0.00514 0.00498
Si5 0.00228 0.00269 -0.00438
Si6 -0.00175 0.00066 -0.00267
Si7 0.00733 0.00312 -0.01099
Si8 0.00101 -0.00076 -0.00061
Si9 -0.00269 0.00440 0.00212
Si10 -0.00121 0.00043 0.00197
Si11 -0.07218 -0.10784 0.06598
Si12 -0.13366 -0.13489 0.06366
S1 0.00317 -0.00994 -0.00040
S2 -0.00062 0.00103 -0.00136
S3 -0.00102 -0.00134 0.00283
S4 0.00028 0.00157 0.00019
S5 -0.00011 0.00179 -0.00069
S6 0.00052 -0.00082 0.00002
S7 -0.00256 -0.00119 -0.00001
S8 0.00020 -0.00013 -0.00242
S9 -0.00426 -0.00122 -0.00284
S10 0.00202 -0.00140 -0.00110
S11 0.00204 -0.00403 -0.00350
S12 -0.00108 -0.00125 0.00206
S13 -0.00017 0.00007 0.00063
S14 0.00074 -0.00026 0.00126
S15 0.00207 -0.00171 -0.00022
S16 0.00222 -0.00051 0.00047
S17 0.00209 -0.00219 0.00050
S18 -0.00423 0.00246 -0.00008
S19 0.00312 -0.00077 0.00051
S20 -0.00328 0.01093 -0.00348
S21 0.00055 -0.00092 -0.00010
S22 -0.00053 -0.00097 0.00077
S23 0.00020 0.00178 0.00194
S24 -0.00031 -0.00029 0.00099
S25 0.00054 0.00021 -0.00084
S26 -0.00081 0.00189 -0.00132
S27 -0.00372 0.00075 -0.00009
S28 -0.00227 -0.00766 -0.00188
S29 0.00210 -0.00216 -0.00165
S30 -0.00013 -0.00007 0.00163
S31 -0.03276 -0.01669 0.00742
S32 0.00246 -0.00251 0.00257
S33 0.00245 -0.00482 0.00168
S34 -0.02335 -0.02209 0.01451
S35 0.00059 0.00046 -0.00145
S36 0.00302 0.00038 -0.00057
Mn1 -0.00027 -0.00029 -0.00438
Mn2 0.00109 -0.00204 0.00115
Mn3 -0.00051 0.00030 -0.00026
Mn4 -0.00184 0.00374 -0.00008
Mn5 0.00271 0.00537 -0.00448
Mn6 0.00727 -0.00945 0.01075
Mn7 -0.00257 0.00317 0.00331
Mn8 -0.00075 -0.00141 0.00193

O4 moved by 0.00208 0.01485 0.00002
O1 -0.00001 -0.00168 0.00163
O2 0.00049 0.00303 -0.00216
O3 0.00402 0.00564 -0.00226
O4 -0.32469 -0.58512 0.27216
Si1 -0.00007 -0.00039 0.00433
Si2 -0.00171 -0.00368 0.00071
Si3 -0.00098 0.00410 0.00028
Si4 -0.01691 -0.00366 -0.01252
Si5 0.00212 -0.00001 0.00422
Si6 -0.00153 -0.00326 0.00581
Si7 -0.00881 -0.00362 0.01565
Si8 0.00189 0.00143 -0.00069
Si9 -0.00343 -0.00596 -0.00209
Si10 0.00072 -0.00004 0.00253
Si11 0.10783 0.26595 -0.13704
Si12 0.15689 0.22171 -0.09485
S1 0.02343 0.03584 0.00973
S2 -0.00068 0.00318 -0.00421
S3 -0.00064 -0.00195 0.00292
S4 -0.00042 0.00027 0.00006
S5 -0.00043 0.00208 -0.00042
S6 0.00113 -0.00057 0.00078
S7 0.00264 0.00172 0.00168
S8 0.00233 0.00094 0.00256
S9 -0.00091 0.00291 -0.00036
S10 0.00204 -0.00252 -0.00184
S11 0.00216 0.00478 0.00075
S12 0.00237 -0.00297 -0.00398
S13 -0.00150 0.00111 -0.00183
S14 -0.00170 0.00036 -0.00044
S15 -0.00121 -0.00200 -0.00233
S16 0.00151 -0.00039 -0.00143
S17 0.00422 -0.00035 -0.00481
S18 -0.00497 0.00213 -0.00138
S19 0.00257 -0.00092 -0.00044
S20 0.00147 0.00610 -0.00617
S21 0.00014 0.00031 -0.00013
S22 0.00200 0.00358 0.00177
S23 0.00053 0.00132 0.00309
S24 0.00011 0.00005 0.00095
S25 -0.00024 -0.00011 -0.00085
S26 -0.00199 0.00365 -0.00002
S27 -0.00349 0.00036 -0.00126
S28 0.00641 0.00138 -0.00071
S29 0.00219 -0.00388 0.00129
S30 0.00283 -0.00170 -0.00443
S31 0.01848 0.00338 -0.00272
S32 0.00549 0.01164 -0.01107
S33 0.00259 0.00794 -0.00877
S34 0.02360 0.01405 -0.01100
S35 0.00225 -0.00072 -0.00491
S36 0.00578 0.03651 -0.00712
Mn1 -0.00128 0.00048 -0.00147
Mn2 0.00223 -0.00551 0.00330
Mn3 0.00119 0.00040 -0.00120
Mn4 -0.00703 -0.00752 0.00523
Mn5 -0.00313 -0.00342 0.00192
Mn6 -0.00113 -0.00578 0.00013
Mn7 -0.00528 -0.00345 -0.00819
Mn8 -0.00146 0.00290 0.00160

O4 moved by -0.00208 -0.01485 -0.00002
O1 0.00196 0.00302 -0.00003
O2 -0.00391 -0.00584 0.00661
O3 -0.00336 -0.00570 0.00088
O4 0.32432 0.59676 -0.28648
Si1 -0.00034 -0.00105 0.00255
Si2 0.00434 0.00398 0.00181
Si3 -0.00124 -0.00155 0.00091
Si4 0.01709 0.00713 0.01530
Si5 0.00192 0.00350 -0.00786
Si6 -0.00191 0.00234 -0.00558
Si7 0.00633 0.00359 -0.00950
Si8 0.00096 -0.00155 -0.00009
Si9 -0.00100 0.00537 0.00227
Si10 -0.00159 -0.00007 0.00190
Si11 -0.11872 -0.29031 0.15606
Si12 -0.14763 -0.21240 0.08632
S1 -0.01654 -0.03584 -0.00840
S2 -0.00079 0.00082 -0.00131
S3 -0.00132 -0.00092 0.00289
S4 0.00038 0.00199 0.00003
S5 -0.00019 0.00167 -0.00096
S6 0.00054 -0.00085 -0.00009
S7 -0.00577 -0.00168 -0.00032
S8 -0.00152 0.00054 -0.00376
S9 -0.00343 -0.00022 -0.00255
S10 0.00183 -0.00116 -0.00114
S11 0.00146 -0.00829 -0.00572
S12 -0.00268 0.00013 0.00424
S13 0.00024 -0.00033 0.00124
S14 0.00113 -0.00083 0.00124
S15 0.00359 -0.00181 0.00019
S16 0.00278 -0.00033 0.00087
S17 0.00113 -0.00178 0.00036
S18 -0.00387 0.00270 0.00043
S19 0.00325 -0.00060 0.00087
S20 -0.00346 0.01147 -0.00343
S21 0.00046 -0.00108 -0.00026
S22 -0.00365 -0.00174 0.00005
S23 0.00000 0.00201 0.00191
S24 -0.00047 -0.00030 0.00101
S25 0.00063 0.00039 -0.00093
S26 -0.00051 0.00138 -0.00216
S27 -0.00385 0.00076 0.00007
S28 -0.00172 -0.00766 -0.00204
S29 0.00177 -0.00122 -0.00250
S30 -0.00095 0.00134 0.00336
S31 -0.01992 -0.00364 0.00323
S32 -0.00562 -0.00803 0.01312
S33 -0.00331 -0.00679 0.01014
S34 -0.02162 -0.01420 0.01268
S35 0.00102 0.00060 -0.00197
S36 -0.00979 -0.03337 0.00719
Mn1 0.00013 -0.00032 -0.00489
Mn2 0.00084 -0.00104 0.00071
Mn3 -0.00100 -0.00006 -0.00010
Mn4 0.00398 0.00816 -0.00484
Mn5 0.00178 0.00302 -0.00310
Mn6 0.00660 -0.01106 0.00917
Mn7 0.00240 0.00360 0.00845
Mn8 -0.00118 -0.00266 0.00195

O4 moved by 0.00463 0.00299 0.01395
O1 0.00072 0.00064 0.00147
O2 -0.00237 -0.00303 0.00457
O3 0.00088 0.00063 -0.00126
O4 0.00814 0.04474 -0.08170
Si1 -0.00018 -0.00092 0.00287
Si2 0.00045 0.00033 0.00177
Si3 -0.00109 0.00063 -0.00054
Si4 -0.00342 0.00058 -0.00099
Si5 0.00153 0.00195 -0.00548
Si6 -0.00219 -0.00011 -0.00375
Si7 -0.00300 -0.00142 0.00775
Si8 0.00184 -0.00047 -0.00135
Si9 -0.00182 -0.00093 0.00038
Si10 -0.00055 -0.00112 0.00055
Si11 -0.01155 -0.04174 0.05497
Si12 0.00630 0.00238 0.02794
S1 0.00643 0.01241 -0.00199
S2 -0.00094 0.00199 -0.00260
S3 -0.00088 -0.00154 0.00295
S4 0.00028 0.00133 0.00054
S5 -0.00007 0.00199 -0.00042
S6 0.00075 -0.00063 0.00018
S7 -0.00050 0.00005 0.00066
S8 0.00095 0.00077 -0.00021
S9 -0.00199 0.00102 -0.00166
S10 0.00196 -0.00142 -0.00106
S11 0.00195 -0.00172 -0.00217
S12 -0.00457 -0.00055 0.00389
S13 0.00017 0.00026 0.00064
S14 0.00177 0.00019 0.00095
S15 0.00335 -0.00128 -0.00044
S16 0.00252 -0.00022 0.00047
S17 0.00209 -0.00066 -0.00354
S18 -0.00418 0.00265 0.00040
S19 0.00312 -0.00006 0.00112
S20 -0.00058 0.00860 -0.00586
S21 0.00032 -0.00051 -0.00009
S22 -0.00121 0.00131 0.00047
S23 0.00010 0.00189 0.00243
S24 -0.00012 -0.00011 0.00115
S25 0.00000 0.00030 -0.00050
S26 -0.00134 0.00238 -0.00059
S27 -0.00387 0.00074 -0.00016
S28 0.00330 -0.00220 -0.00146
S29 0.00182 -0.00181 0.00018
S30 -0.00396 0.00055 0.00322
S31 0.00219 0.00187 -0.00687
S32 -0.00364 -0.01214 0.00733
S33 -0.00352 -0.01506 0.00840
S34 0.00843 0.00506 -0.00764
S35 0.00220 -0.00009 -0.00362
S36 -0.00299 0.00587 -0.00589
Mn1 -0.00015 0.00000 -0.00348
Mn2 0.00178 -0.00303 0.00125
Mn3 -0.00005 -0.00004 -0.00187
Mn4 -0.00143 0.00051 0.00202
Mn5 -0.00121 -0.00100 0.00030
Mn6 0.00190 -0.00830 0.00511
Mn7 -0.00172 -0.00152 0.00044
Mn8 -0.00218 -0.00001 0.00082

O4 moved by -0.00463 -0.00299 -0.01395
O1 0.00123 0.00070 0.00013
O2 -0.00105 0.00021 -0.00011
O3 -0.00023 -0.00067 -0.00012
O4 -0.00345 -0.03825 0.07421
Si1 -0.00024 -0.00051 0.00402
Si2 0.00221 -0.00007 0.00078
Si3 -0.00113 0.00192 0.00174
Si4 0.00379 0.00285 0.00391
Si5 0.00252 0.00155 0.00184
Si6 -0.00127 -0.00082 0.00395
Si7 0.00054 0.00134 -0.00150
Si8 0.00101 0.00035 0.00057
Si9 -0.00263 0.00033 -0.00022
Si10 -0.00035 0.00103 0.00388
Si11 0.01282 0.04083 -0.05367
Si12 -0.01425 -0.01135 -0.02546
S1 0.00009 -0.01334 0.00304
S2 -0.00053 0.00202 -0.00292
S3 -0.00109 -0.00135 0.00287
S4 -0.00031 0.00092 -0.00045
S5 -0.00055 0.00176 -0.00097
S6 0.00091 -0.00078 0.00051
S7 -0.00267 0.00000 0.00069
S8 -0.00017 0.00074 -0.00102
S9 -0.00235 0.00169 -0.00125
S10 0.00190 -0.00225 -0.00193
S11 0.00165 -0.00183 -0.00289
S12 0.00434 -0.00228 -0.00366
S13 -0.00142 0.00052 -0.00121
S14 -0.00229 -0.00065 -0.00015
S15 -0.00099 -0.00256 -0.00171
S16 0.00178 -0.00051 -0.00103
S17 0.00326 -0.00148 -0.00092
S18 -0.00466 0.00218 -0.00137
S19 0.00271 -0.00147 -0.00069
S20 -0.00141 0.00896 -0.00376
S21 0.00028 -0.00025 -0.00030
S22 -0.00042 0.00054 0.00136
S23 0.00043 0.00144 0.00259
S24 -0.00024 -0.00014 0.00081
S25 0.00039 -0.00002 -0.00128
S26 -0.00117 0.00265 -0.00157
S27 -0.00348 0.00038 -0.00103
S28 0.00141 -0.00405 -0.00128
S29 0.00214 -0.00331 -0.00140
S30 0.00571 -0.00091 -0.00421
S31 -0.00360 -0.00199 0.00735
S32 0.00344 0.01595 -0.00514
S33 0.00276 0.01578 -0.00686
S34 -0.00608 -0.00509 0.00919
S35 0.00107 -0.00002 -0.00326
S36 -0.00101 -0.00182 0.00581
Mn1 -0.00100 0.00016 -0.00287
Mn2 0.00130 -0.00352 0.00275
Mn3 0.00024 0.00037 0.00059
Mn4 -0.00168 0.00016 -0.00156
Mn5 -0.00014 0.00057 -0.00149
Mn6 0.00356 -0.00855 0.00418
Mn7 -0.00118 0.00169 -0.00026
Mn8 -0.00046 0.00024 0.00274

Si1 moved by 0.01500 -0.00002 0.00000
O1 -0.00046 -0.01341 0.00260
O2 -0.00939 -0.00682 0.00441
O3 0.00139 0.00116 -0.00155
O4 0.00201 0.00292 -0.00427
Si1 -0.26876 0.02919 -0.01638
Si2 0.00124 0.00139 0.00328
Si3 -0.02740 0.03195 0.01211
Si4 0.00269 0.00101 -0.00051
Si5 0.03227 0.00671 0.00055
Si6 0.00472 0.00346 -0.00207
Si7 -0.00179 0.00028 0.00363
Si8 0.00503 0.00570 -0.00567
Si9 -0.00323 -0.00168 0.00092
Si10 0.00113 -0.00160 0.00158
Si11 0.00058 -0.00119 0.00156
Si12 -0.00394 -0.00254 0.00085
S1 0.00321 -0.00064 0.00064
S2 0.04701 -0.04597 -0.03988
S3 -0.00090 -0.00416 0.00232
S4 0.00946 0.00150 0.00188
S5 0.00154 -0.00158 -0.00851
S6 0.00052 -0.00100 -0.00014
S7 -0.00363 -0.00045 0.00229
S8 -0.00046 0.00114 0.00031
S9 -0.00231 -0.00021 -0.00287
S10 0.11662 0.02161 0.05776
S11 0.00105 -0.00072 0.00059
S12 0.00188 -0.00413 -0.00139
S13 -0.00355 0.00095 -0.00110
S14 -0.00073 -0.00061 0.00106
S15 -0.00346 -0.00078 -0.00140
S16 0.05113 0.03182 -0.04256
S17 0.00286 -0.00129 -0.00254
S18 -0.00939 0.00580 0.00006
S19 0.00179 -0.00113 -0.00007
S20 -0.00098 0.00848 -0.00523
S21 -0.00094 -0.00194 -0.00058
S22 -0.00056 0.00102 0.00087
S23 0.00073 0.00325 0.00258
S24 0.00063 -0.00053 0.00211
S25 -0.00044 -0.00008 -0.00022
S26 -0.00271 0.00405 -0.00074
S27 -0.00360 -0.00016 -0.00104
S28 0.00256 -0.00295 -0.00134
S29 0.00114 -0.00068 -0.00088
S30 0.00118 0.00011 -0.00168
S31 0.00024 -0.00094 -0.00031
S32 -0.00061 0.00296 0.00088
S33 -0.00075 0.00061 0.00127
S34 0.00127 -0.00008 0.00065
S35 0.05149 -0.04847 0.03611
S36 -0.00212 0.00209 0.00012
Mn1 -0.00130 0.00039 -0.00255
Mn2 0.00417 -0.01021 0.00703
Mn3 0.00350 -0.00757 -0.00721
Mn4 -0.00202 0.00069 -0.00035
Mn5 -0.00876 0.01181 -0.00164
Mn6 0.00382 -0.00796 0.00515
Mn7 -0.00111 -0.00064 -0.00001
Mn8 0.00647 -0.00995 -0.00048

Si1 moved by -0.01500 0.00002 0.00000
O1 0.00244 0.01482 -0.00099
O2 0.00612 0.00408 0.00006
O3 -0.00073 -0.00121 0.00017
O4 0.00125 0.00275 -0.00404
Si1 0.27019 -0.03015 0.02836
Si2 0.00141 -0.00112 -0.00075
Si3 0.02521 -0.02954 -0.01094
Si4 -0.00235 0.00244 0.00338
Si5 -0.02816 -0.00306 -0.00445
Si6 -0.00820 -0.00443 0.00231
Si7 -0.00066 -0.00036 0.00255
Si8 -0.00220 -0.00585 0.00491
Si9 -0.00122 0.00109 -0.00075
Si10 -0.00201 0.00149 0.00287
Si11 0.00039 -0.00086 0.00148
Si12 -0.00243 -0.00443 0.00078
S1 0.00338 -0.00034 0.00047
S2 -0.04841 0.05127 0.03535
S3 -0.00107 0.00129 0.00352
S4 -0.00952 0.00078 -0.00178
S5 -0.00214 0.00536 0.00713
S6 0.00114 -0.00041 0.00083
S7 0.00047 0.00049 -0.00092
S8 0.00124 0.00037 -0.00152
S9 -0.00201 0.00293 -0.00002
S10 -0.11681 -0.02783 -0.06509
S11 0.00255 -0.00283 -0.00563
S12 -0.00211 0.00132 0.00164
S13 0.00231 -0.00017 0.00051
S14 0.00018 0.00014 -0.00027
S15 0.00581 -0.00303 -0.00073
S16 -0.04486 -0.03074 0.03944
S17 0.00249 -0.00085 -0.00192
S18 0.00058 -0.00100 -0.00101
S19 0.00404 -0.00038 0.00050
S20 -0.00101 0.00908 -0.00439
S21 0.00155 0.00120 0.00019
S22 -0.00108 0.00082 0.00096
S23 -0.00019 0.00007 0.00243
S24 -0.00099 0.00028 -0.00015
S25 0.00084 0.00036 -0.00156
S26 0.00019 0.00100 -0.00143
S27 -0.00374 0.00128 -0.00015
S28 0.00215 -0.00331 -0.00140
S29 0.00281 -0.00442 -0.00034
S30 0.00062 -0.00049 0.00066
S31 -0.00157 0.00090 0.00078
S32 0.00039 0.00066 0.00147
S33 0.00005 0.00034 -0.00002
S34 0.00107 0.00000 0.00096
S35 -0.04837 0.04723 -0.04199
S36 -0.00193 0.00190 -0.00016
Mn1 0.00015 -0.00023 -0.00380
Mn2 -0.00108 0.00363 -0.00298
Mn3 -0.00329 0.00794 0.00592
Mn4 -0.00107 -0.00003 0.00079
Mn5 0.00742 -0.01225 0.00040
Mn6 0.00164 -0.00889 0.00411
Mn7 -0.00179 0.00080 0.00020
Mn8 -0.00909 0.01011 0.00408

Si1 moved by 0.00208 0.01485 0.00002
O1 -0.00233 -0.00711 0.00159
O2 -0.00697 -0.00590 0.00330
O3 -0.00010 -0.00001 -0.00199
O4 0.00165 0.00318 -0.00445
Si1 -0.00853 -0.28039 0.00544
Si2 0.00512 -0.00132 0.00499
Si3 -0.00050 0.02487 0.01607
Si4 -0.00002 -0.00150 0.00232
Si5 0.02511 0.00189 0.00714
Si6 -0.00104 0.00344 -0.00105
Si7 -0.00091 0.00075 0.00243
Si8 0.00305 0.00731 -0.00069
Si9 -0.00260 0.00006 -0.00008
Si10 -0.00104 0.00303 0.00213
Si11 -0.00056 -0.00100 0.00114
Si12 -0.00206 -0.00470 0.00318
S1 0.00308 0.00023 0.00049
S2 -0.04530 0.09792 0.05455
S3 -0.00133 -0.00390 0.00221
S4 0.00560 0.00073 -0.00355
S5 -0.00064 0.00149 -0.00457
S6 0.00032 -0.00039 0.00026
S7 -0.00275 0.00063 -0.00149
S8 -0.00006 0.00188 -0.00116
S9 -0.00364 0.00328 -0.00173
S10 0.05105 0.03193 0.03352
S11 0.00174 -0.00053 -0.00075
S12 -0.00367 -0.00333 -0.00001
S13 0.00053 -0.00045 0.00103
S14 0.00014 -0.00080 0.00059
S15 0.00192 0.00006 -0.00112
S16 0.03222 0.04875 -0.04788
S17 0.00277 -0.00144 -0.00167
S18 -0.00893 0.01012 -0.00318
S19 0.00291 -0.00212 -0.00008
S20 -0.00101 0.00826 -0.00450
S21 -0.00035 0.00202 -0.00121
S22 -0.00048 0.00074 0.00096
S23 0.00029 0.00061 0.00354
S24 0.00009 -0.00155 0.00091
S25 0.00026 -0.00102 -0.00088
S26 0.00057 -0.00031 -0.00109
S27 -0.00351 -0.00305 -0.00030
S28 0.00254 -0.00334 -0.00137
S29 0.00346 -0.00563 -0.00050
S30 0.00091 0.00042 -0.00094
S31 -0.00274 0.00120 0.00004
S32 0.00115 0.00328 -0.00001
S33 -0.00029 0.00043 0.00129
S34 0.00131 -0.00033 0.00116
S35 -0.03628 0.08935 -0.06758
S36 -0.00173 0.00160 0.00010
Mn1 -0.00088 0.00114 -0.00415
Mn2 -0.00383 0.00940 -0.00180
Mn3 0.00124 -0.01007 -0.00366
Mn4 -0.00200 0.00099 -0.00030
Mn5 0.00953 -0.01891 0.00098
Mn6 0.00346 -0.00807 0.00454
Mn7 -0.00198 0.00139 -0.00001
Mn8 -0.01396 0.00481 0.00782

Si1 moved by -0.00208 -0.01485 -0.00002
O1 0.00431 0.00843 0.00003
O2 0.00368 0.00315 0.00116
O3 0.00075 -0.00003 0.00061
O4 0.00161 0.00249 -0.00386
Si1 0.00833 0.27776 -0.00187
Si2 -0.00246 0.00158 -0.00245
Si3 -0.00194 -0.02228 -0.01503
Si4 0.00036 0.00494 0.00055
Si5 -0.02111 0.00171 -0.01089
Si6 -0.00245 -0.00440 0.00128
Si7 -0.00153 -0.00082 0.00376
Si8 -0.00021 -0.00743 -0.00010
Si9 -0.00185 -0.00065 0.00026
Si10 0.00015 -0.00314 0.00231
Si11 0.00153 -0.00104 0.00189
Si12 -0.00432 -0.00226 -0.00157
S1 0.00352 -0.00121 0.00063
S2 0.04124 -0.09107 -0.05674
S3 -0.00064 0.00100 0.00363
S4 -0.00561 0.00154 0.00367
S5 0.00005 0.00224 0.00313
S6 0.00134 -0.00102 0.00043
S7 -0.00040 -0.00059 0.00285
S8 0.00084 -0.00037 -0.00004
S9 -0.00069 -0.00056 -0.00118
S10 -0.04870 -0.03585 -0.03786
S11 0.00187 -0.00302 -0.00428
S12 0.00345 0.00052 0.00027
S13 -0.00176 0.00122 -0.00161
S14 -0.00068 0.00034 0.00020
S15 0.00041 -0.00391 -0.00102
S16 -0.02615 -0.04884 0.04545
S17 0.00258 -0.00070 -0.00279
S18 0.00005 -0.00530 0.00221
S19 0.00291 0.00061 0.00051
S20 -0.00098 0.00930 -0.00512
S21 0.00095 -0.00276 0.00081
S22 -0.00116 0.00110 0.00086
S23 0.00024 0.00271 0.00147
S24 -0.00044 0.00129 0.00105
S25 0.00014 0.00130 -0.00090
S26 -0.00308 0.00535 -0.00109
S27 -0.00383 0.00416 -0.00089
S28 0.00217 -0.00292 -0.00138
S29 0.00049 0.00052 -0.00072
S30 0.00089 -0.00079 -0.00008
S31 0.00142 -0.00124 0.00043
S32 -0.00137 0.00035 0.00237
S33 -0.00041 0.00052 -0.00004
S34 0.00103 0.00025 0.00045
S35 0.04182 -0.09168 0.06413
S36 -0.00231 0.00240 -0.00014
Mn1 -0.00027 -0.00097 -0.00220
Mn2 0.00685 -0.01590 0.00585
Mn3 -0.00103 0.01041 0.00235
Mn4 -0.00110 -0.00033 0.00075
Mn5 -0.01089 0.01845 -0.00219
Mn6 0.00200 -0.00878 0.00473
Mn7 -0.00093 -0.00124 0.00021
Mn8 0.01135 -0.00455 -0.00423

Si1 moved by 0.00463 0.00299 0.01395
O1 -0.00250 -0.01804 0.00353
O2 0.00753 0.00458 0.00128
O3 0.00050 0.00023 -0.00305
O4 0.00286 0.00361 -0.00533
Si1 -0.09450 -0.03985 -0.30440
Si2 0.00248 0.00272 0.00707
Si3 -0.01684 0.03974 0.02385
Si4 -0.00033 0.00163 0.00452
Si5 -0.01009 0.00590 -0.01898
Si6 -0.00327 -0.00360 0.00226
Si7 -0.00097 -0.00042 0.00494
Si8 0.00559 0.00913 -0.00845
Si9 -0.00191 -0.00036 0.00198
Si10 -0.00092 0.00016 -0.00441
Si11 0.00049 -0.00134 0.00344
Si12 -0.00642 -0.00189 0.00224
S1 0.00370 -0.00136 -0.00031
S2 -0.03268 0.06375 0.07539
S3 -0.00086 -0.00395 0.00180
S4 0.00945 -0.00307 0.00185
S5 0.00015 0.00050 -0.00640
S6 -0.00005 -0.00145 -0.00113
S7 -0.00167 -0.00066 -0.00132
S8 0.00081 0.00041 -0.00285
S9 -0.00308 -0.00008 -0.00544
S10 0.10569 0.03133 0.07393
S11 0.00212 -0.00129 -0.00415
S12 -0.00177 -0.00362 0.00249
S13 0.00126 0.00076 0.00121
S14 -0.00028 -0.00005 0.00018
S15 0.00377 -0.00074 0.00088
S16 -0.00959 -0.02173 0.05382
S17 0.00240 -0.00054 -0.00306
S18 -0.00280 0.00003 0.00343
S19 0.00311 0.00007 0.00138
S20 -0.00119 0.00887 -0.00573
S21 -0.00226 -0.00237 -0.00069
S22 -0.00105 0.00114 0.00012
S23 0.00083 0.00264 0.00214
S24 0.00122 -0.00029 0.00315
S25 -0.00077 -0.00080 0.00112
S26 0.00066 0.00042 0.00049
S27 -0.00423 -0.00244 0.00165
S28 0.00222 -0.00338 -0.00201
S29 0.00121 -0.00136 0.00144
S30 0.00106 -0.00045 -0.00053
S31 0.00145 0.00029 -0.00215
S32 0.00095 0.00276 0.00015
S33 -0.00054 0.00073 0.00004
S34 0.00123 0.00006 0.00002
S35 0.04230 -0.06230 0.08779
S36 -0.00209 0.00196 -0.00075
Mn1 -0.00084 -0.00028 -0.00322
Mn2 -0.00052 0.00509 -0.00923
Mn3 -0.00356 -0.00014 0.00358
Mn4 -0.00150 -0.00015 0.00144
Mn5 -0.00379 0.00029 0.02332
Mn6 0.00322 -0.00801 0.00724
Mn7 -0.00165 0.00022 0.00179
Mn8 0.00627 -0.00302 -0.01339

Si1 moved by -0.00463 -0.00299 -0.01395
O1 0.00449 0.01941 -0.00191
O2 -0.01088 -0.00736 0.00319
O3 0.00015 -0.00028 0.00167
O4 0.00040 0.00206 -0.00298
Si1 0.10157 0.04275 0.31194
Si2 0.00017 -0.00244 -0.00453
Si3 0.01445 -0.03735 -0.02284
Si4 0.00066 0.00182 -0.00164
Si5 0.01402 -0.00246 0.01521
Si6 -0.00022 0.00266 -0.00204
Si7 -0.00147 0.00035 0.00124
Si8 -0.00276 -0.00928 0.00769
Si9 -0.00253 -0.00022 -0.00182
Si10 0.00004 -0.00026 0.00884
Si11 0.00048 -0.00070 -0.00040
Si12 0.00004 -0.00507 -0.00064
S1 0.00290 0.00038 0.00143
S2 0.02903 -0.05704 -0.07931
S3 -0.00111 0.00106 0.00404
S4 -0.00950 0.00533 -0.00172
S5 -0.00074 0.00325 0.00496
S6 0.00170 0.00003 0.00182
S7 -0.00148 0.00071 0.00268
S8 -0.00003 0.00109 0.00164
S9 -0.00125 0.00279 0.00252
S10 -0.10889 -0.03860 -0.08167
S11 0.00149 -0.00227 -0.00091
S12 0.00154 0.00080 -0.00223
S13 -0.00249 0.00000 -0.00178
S14 -0.00026 -0.00041 0.00061
S15 -0.00142 -0.00306 -0.00302
S16 0.01425 0.02134 -0.05424
S17 0.00295 -0.00160 -0.00140
S18 -0.00601 0.00476 -0.00437
S19 0.00272 -0.00158 -0.00095
S20 -0.00079 0.00869 -0.00389
S21 0.00287 0.00164 0.00029
S22 -0.00059 0.00070 0.00170
S23 -0.00030 0.00068 0.00287
S24 -0.00158 0.00004 -0.00120
S25 0.00117 0.00108 -0.00290
S26 -0.00316 0.00460 -0.00266
S27 -0.00312 0.00356 -0.00284
S28 0.00248 -0.00288 -0.00073
S29 0.00275 -0.00374 -0.00265
S30 0.00073 0.00008 -0.00049
S31 -0.00276 -0.00032 0.00263
S32 -0.00118 0.00086 0.00220
S33 -0.00016 0.00022 0.00121
S34 0.00111 -0.00014 0.00158
S35 -0.03744 0.05852 -0.09240
S36 -0.00195 0.00204 0.00071
Mn1 -0.00030 0.00044 -0.00314
Mn2 0.00362 -0.01164 0.01323
Mn3 0.00376 0.00053 -0.00484
Mn4 -0.00160 0.00080 -0.00099
Mn5 0.00234 -0.00076 -0.02419
Mn6 0.00224 -0.00884 0.00203
Mn7 -0.00127 -0.00007 -0.00160
Mn8 -0.00892 0.00333 0.01693

Si2 moved by 0.01500 -0.00002 0.00000
O1 0.00055 0.00088 0.00032
O2 -0.00130 -0.00096 0.00240
O3 0.09597 0.09750 -0.09807
O4 0.00069 -0.00010 -0.00416
Si1 -0.00027 0.00312 0.00391
Si2 -0.30491 -0.06607 0.08144
Si3 0.00161 0.00155 0.00263
Si4 0.03043 0.01808 -0.03001
Si5 0.00109 0.00089 -0.00262
Si6 -0.00257 -0.00051 -0.00023
Si7 0.00227 0.00097 0.00589
Si8 0.00066 -0.00058 -0.00168
Si9 0.02116 0.03308 -0.01545
Si10 -0.00036 -0.00094 0.00262
Si11 0.00355 -0.00022 0.00102
Si12 -0.00504 0.00477 0.00476
S1 -0.00372 -0.00734 -0.00044
S2 0.00021 0.00082 -0.00522
S3 0.01541 -0.00184 0.01461
S4 -0.00184 0.00079 0.00043
S5 -0.00119 0.00078 -0.00206
S6 0.01241 -0.00021 -0.00689
S7 0.10955 -0.02393 0.04919
S8 0.00102 -0.00458 0.00666
S9 0.04986 -0.05161 -0.01434
S10 0.00129 -0.00286 -0.00268
S11 -0.00353 0.00017 0.00497
S12 0.00074 -0.00178 0.00100
S13 -0.00042 0.00034 -0.00064
S14 -0.00028 -0.00004 0.00076
S15 0.00101 -0.00207 -0.00130
S16 0.00243 -0.00067 0.00014
S17 0.00171 -0.00090 -0.00303
S18 -0.00432 0.00276 0.00040
S19 0.00287 -0.00058 0.00022
S20 -0.00090 0.00878 -0.00647
S21 -0.00109 0.00035 0.00106
S22 -0.00740 -0.00160 0.00102
S23 -0.00050 -0.00143 0.00472
S24 0.00078 -0.00002 0.00125
S25 0.00064 0.00033 -0.00090
S26 -0.00170 0.00326 -0.00105
S27 -0.00344 0.00087 -0.00052
S28 -0.00026 -0.00966 -0.00378
S29 0.00176 -0.00257 -0.00032
S30 0.00088 -0.00028 -0.00057
S31 0.00415 -0.00393 0.00053
S32 -0.00027 0.00156 0.00001
S33 -0.00040 0.00060 0.00070
S34 -0.00094 -0.00020 0.00046
S35 0.00193 -0.00085 -0.00247
S36 -0.00371 0.00221 -0.00016
Mn1 -0.00062 -0.00003 -0.00249
Mn2 0.00158 -0.00447 0.00313
Mn3 0.00037 0.00060 -0.00480
Mn4 0.00316 -0.00277 0.00220
Mn5 -0.01341 0.01300 0.00409
Mn6 -0.00718 -0.00381 0.00928
Mn7 0.00085 0.00081 -0.00064
Mn8 -0.00104 0.00056 0.00116

Si2 moved by -0.01500 0.00002 0.00000
O1 0.00142 0.00051 0.00123
O2 -0.00212 -0.00187 0.00206
O3 -0.09508 -0.09348 0.09269
O4 0.00257 0.00575 -0.00415
Si1 -0.00011 -0.00456 0.00302
Si2 0.31873 0.06238 -0.06955
Si3 -0.00381 0.00098 -0.00140
Si4 -0.03045 -0.01467 0.03287
Si5 0.00296 0.00262 -0.00100
Si6 -0.00088 -0.00042 0.00044
Si7 -0.00476 -0.00105 0.00024
Si8 0.00218 0.00045 0.00093
Si9 -0.02587 -0.03358 0.01547
Si10 -0.00052 0.00083 0.00181
Si11 -0.00261 -0.00181 0.00200
Si12 -0.00138 -0.01173 -0.00315
S1 0.01026 0.00627 0.00159
S2 -0.00169 0.00319 -0.00030
S3 -0.01751 -0.00106 -0.00910
S4 0.00181 0.00147 -0.00035
S5 0.00059 0.00286 0.00068
S6 -0.01122 -0.00124 0.00667
S7 -0.12272 0.02469 -0.05146
S8 -0.00023 0.00612 -0.00790
S9 -0.05466 0.05349 0.01114
S10 0.00256 -0.00082 -0.00034
S11 0.00718 -0.00371 -0.01005
S12 -0.00100 -0.00103 -0.00075
S13 -0.00083 0.00044 0.00006
S14 -0.00026 -0.00044 0.00003
S15 0.00135 -0.00176 -0.00084
S16 0.00186 -0.00006 -0.00071
S17 0.00366 -0.00124 -0.00142
S18 -0.00453 0.00206 -0.00137
S19 0.00296 -0.00094 0.00021
S20 -0.00109 0.00879 -0.00313
S21 0.00171 -0.00111 -0.00148
S22 0.00580 0.00341 0.00083
S23 0.00104 0.00482 0.00025
S24 -0.00115 -0.00024 0.00070
S25 -0.00025 -0.00005 -0.00089
S26 -0.00081 0.00176 -0.00111
S27 -0.00391 0.00026 -0.00068
S28 0.00500 0.00346 0.00108
S29 0.00220 -0.00253 -0.00090
S30 0.00091 -0.00009 -0.00046
S31 -0.00546 0.00392 -0.00004
S32 0.00004 0.00206 0.00236
S33 -0.00029 0.00035 0.00056
S34 0.00331 0.00012 0.00115
S35 0.00133 0.00075 -0.00443
S36 -0.00032 0.00177 0.00013
Mn1 -0.00052 0.00020 -0.00386
Mn2 0.00150 -0.00207 0.00087
Mn3 -0.00017 -0.00027 0.00355
Mn4 -0.00626 0.00345 -0.00177
Mn5 0.01219 -0.01343 -0.00524
Mn6 0.01272 -0.01301 -0.00003
Mn7 -0.00377 -0.00065 0.00084
Mn8 -0.00160 -0.00032 0.00241

Si2 moved by 0.00208 0.01485 0.00002
O1 0.00045 0.00006 0.00068
O2 -0.00080 -0.00004 0.00098
O3 0.11586 0.18390 -0.15728
O4 -0.00157 -0.00099 -0.00219
Si1 0.00102 -0.00180 0.00619
Si2 -0.11342 -0.42413 0.10618
Si3 0.00082 0.00481 0.00333
Si4 0.00755 0.00234 0.00218
Si5 0.00132 0.00153 -0.00064
Si6 -0.00180 -0.00168 0.00077
Si7 0.00498 0.00657 0.01027
Si8 0.00079 -0.00052 -0.00283
Si9 0.03313 0.05446 -0.02646
Si10 -0.00051 0.00029 0.00219
Si11 0.00075 0.00376 0.00066
Si12 0.00220 -0.00604 0.00057
S1 0.00544 0.00171 0.00046
S2 -0.00164 0.00427 -0.00548
S3 0.00773 -0.00552 0.00656
S4 -0.00125 0.00044 -0.00038
S5 -0.00278 0.00428 -0.00817
S6 -0.00128 0.03383 0.04248
S7 0.00123 0.01673 0.00172
S8 -0.00347 0.00351 0.00290
S9 -0.06009 0.13181 0.02388
S10 0.00110 -0.00235 -0.00226
S11 -0.00034 0.00060 -0.00111
S12 0.00008 -0.00221 -0.00009
S13 -0.00078 0.00077 -0.00033
S14 -0.00035 0.00005 0.00030
S15 0.00050 -0.00260 -0.00171
S16 0.00245 0.00001 -0.00083
S17 0.00250 -0.00299 -0.00385
S18 -0.00417 0.00256 -0.00052
S19 0.00280 -0.00065 0.00024
S20 -0.00023 0.00268 -0.00445
S21 -0.00167 0.00163 0.00145
S22 -0.01230 -0.00446 0.00110
S23 -0.00008 -0.00313 0.00490
S24 0.00132 0.00001 0.00162
S25 0.00056 0.00020 -0.00038
S26 -0.00168 0.00288 -0.00020
S27 -0.00331 0.00093 -0.00015
S28 -0.00205 -0.01292 -0.00593
S29 0.00202 -0.00355 -0.00009
S30 0.00065 -0.00002 -0.00069
S31 -0.00874 -0.00103 -0.00109
S32 -0.00050 0.00301 0.00089
S33 -0.00029 -0.00005 0.00060
S34 -0.00027 -0.00239 0.00029
S35 0.00238 -0.00108 -0.00812
S36 -0.00268 -0.00007 -0.00067
Mn1 -0.00156 0.00073 -0.00381
Mn2 0.00162 -0.00544 0.00236
Mn3 0.00056 -0.00115 -0.00225
Mn4 0.00119 -0.00007 0.00315
Mn5 0.01360 0.00381 0.01860
Mn6 0.01557 0.00799 -0.00637
Mn7 0.00016 0.00294 -0.00152
Mn8 -0.00273 0.00176 0.00234

Si2 moved by -0.00208 -0.01485 -0.00002
O1 0.00151 0.00128 0.00093
O2 -0.00262 -0.00278 0.00347
O3 -0.10643 -0.17447 0.14285
O4 0.00483 0.00663 -0.00611
Si1 -0.00144 0.00038 0.00069
Si2 0.10161 0.42439 -0.08785
Si3 -0.00306 -0.00225 -0.00211
Si4 -0.00718 0.00127 0.00056
Si5 0.00272 0.00197 -0.00300
Si6 -0.00165 0.00074 -0.00055
Si7 -0.00736 -0.00663 -0.00407
Si8 0.00207 0.00041 0.00206
Si9 -0.03722 -0.05494 0.02606
Si10 -0.00037 -0.00040 0.00225
Si11 0.00023 -0.00580 0.00237
Si12 -0.00863 -0.00088 0.00104
S1 0.00111 -0.00274 0.00066
S2 0.00018 -0.00028 -0.00004
S3 -0.00960 0.00272 -0.00069
S4 0.00122 0.00181 0.00046
S5 0.00212 -0.00051 0.00673
S6 0.00301 -0.03574 -0.04181
S7 -0.00343 -0.01668 -0.00010
S8 0.00431 -0.00205 -0.00411
S9 0.06018 -0.13822 -0.02913
S10 0.00277 -0.00133 -0.00072
S11 0.00394 -0.00416 -0.00391
S12 -0.00034 -0.00060 0.00033
S13 -0.00048 0.00002 -0.00026
S14 -0.00019 -0.00052 0.00049
S15 0.00186 -0.00123 -0.00042
S16 0.00185 -0.00075 0.00027
S17 0.00283 0.00086 -0.00061
S18 -0.00467 0.00226 -0.00044
S19 0.00302 -0.00088 0.00020
S20 -0.00177 0.01491 -0.00519
S21 0.00229 -0.00238 -0.00187
S22 0.01069 0.00631 0.00076
S23 0.00060 0.00652 0.00011
S24 -0.00168 -0.00028 0.00034
S25 -0.00017 0.00008 -0.00140
S26 -0.00083 0.00215 -0.00197
S27 -0.00404 0.00019 -0.00105
S28 0.00670 0.00663 0.00320
S29 0.00194 -0.00155 -0.00112
S30 0.00114 -0.00035 -0.00034
S31 0.00749 0.00098 0.00159
S32 0.00027 0.00061 0.00148
S33 -0.00041 0.00099 0.00066
S34 0.00259 0.00230 0.00131
S35 0.00089 0.00098 0.00127
S36 -0.00136 0.00408 0.00064
Mn1 0.00042 -0.00057 -0.00252
Mn2 0.00146 -0.00111 0.00165
Mn3 -0.00037 0.00150 0.00097
Mn4 -0.00428 0.00070 -0.00273
Mn5 -0.01507 -0.00426 -0.01993
Mn6 -0.01021 -0.02503 0.01571
Mn7 -0.00308 -0.00280 0.00172
Mn8 0.00009 -0.00153 0.00121

Si2 moved by 0.00463 0.00299 0.01395
O1 0.00272 0.00576 -0.00525
O2 -0.00095 -0.00104 0.00083
O3 -0.04125 -0.06330 0.09635
O4 0.00041 0.00077 -0.00306
Si1 0.00192 0.00336 0.00862
Si2 -0.03668 -0.02462 -0.34964
Si3 0.00318 0.00147 0.01490
Si4 0.00914 0.01276 -0.02481
Si5 0.00184 0.00275 0.00138
Si6 -0.00331 0.00026 0.00127
Si7 -0.00418 0.00217 -0.00170
Si8 -0.00039 -0.00276 0.00334
Si9 -0.01009 -0.01405 0.00591
Si10 -0.00011 -0.00040 0.00407
Si11 0.00118 -0.00053 -0.00213
Si12 -0.00177 -0.00172 0.00248
S1 -0.00116 -0.00406 0.00062
S2 -0.00088 0.00114 -0.00699
S3 0.02908 -0.01705 0.00743
S4 -0.00422 0.00069 -0.00280
S5 -0.00290 0.01035 -0.01055
S6 -0.00842 0.05476 0.16300
S7 0.06906 -0.01105 0.06131
S8 0.00146 0.00008 0.00595
S9 -0.01469 0.03778 0.02954
S10 0.00004 -0.00430 -0.00498
S11 -0.00259 -0.00100 0.00551
S12 -0.00012 -0.00160 -0.00029
S13 -0.00103 -0.00041 -0.00121
S14 -0.00003 0.00048 0.00024
S15 0.00064 -0.00223 -0.00185
S16 0.00171 -0.00083 -0.00113
S17 0.00253 -0.00356 -0.00017
S18 -0.00410 0.00158 -0.00161
S19 0.00304 -0.00127 -0.00053
S20 -0.00006 0.00697 -0.00221
S21 0.00112 -0.00135 -0.00006
S22 0.00409 0.00312 0.00105
S23 0.00049 0.00241 0.00165
S24 -0.00085 0.00015 -0.00030
S25 0.00045 0.00034 -0.00168
S26 -0.00132 0.00289 -0.00241
S27 -0.00367 0.00094 -0.00140
S28 0.00336 0.00131 0.00140
S29 0.00182 -0.00212 -0.00167
S30 0.00036 0.00022 -0.00017
S31 -0.00253 -0.00190 0.00015
S32 -0.00028 0.00187 0.00074
S33 0.00015 -0.00019 0.00150
S34 0.00137 -0.00063 0.00212
S35 0.00183 -0.00090 -0.00574
S36 -0.00201 0.00276 0.00105
Mn1 -0.00072 0.00126 -0.00344
Mn2 0.00231 -0.00395 0.00417
Mn3 0.00018 0.00092 -0.00191
Mn4 0.00028 -0.00067 -0.00286
Mn5 0.00167 0.01376 0.01217
Mn6 0.00554 -0.00679 -0.00147
Mn7 -0.00162 -0.00108 0.00152
Mn8 -0.00107 0.00028 0.00374

Si2 moved by -0.00463 -0.00299 -0.01395
O1 -0.00075 -0.00437 0.00680
O2 -0.00247 -0.00179 0.00362
O3 0.04316 0.06475 -0.09703
O4 0.00285 0.00490 -0.00524
Si1 -0.00228 -0.00481 -0.00170
Si2 0.04068 0.01947 0.33952
Si3 -0.00537 0.00106 -0.01354
Si4 -0.00883 -0.00945 0.02768
Si5 0.00223 0.00077 -0.00499
Si6 -0.00014 -0.00119 -0.00105
Si7 0.00168 -0.00224 0.00780
Si8 0.00322 0.00261 -0.00408
Si9 0.00552 0.01325 -0.00560
Si10 -0.00077 0.00029 0.00037
Si11 -0.00022 -0.00152 0.00513
Si12 -0.00460 -0.00527 -0.00088
S1 0.00773 0.00307 0.00052
S2 -0.00059 0.00287 0.00148
S3 -0.03066 0.01396 -0.00170
S4 0.00414 0.00157 0.00284
S5 0.00230 -0.00654 0.00904
S6 0.01022 -0.05242 -0.15023
S7 -0.07533 0.01165 -0.06034
S8 -0.00068 0.00146 -0.00714
S9 0.01042 -0.03491 -0.03201
S10 0.00380 0.00062 0.00195
S11 0.00619 -0.00255 -0.01059
S12 -0.00015 -0.00121 0.00053
S13 -0.00022 0.00119 0.00064
S14 -0.00051 -0.00096 0.00055
S15 0.00172 -0.00160 -0.00030
S16 0.00257 0.00010 0.00056
S17 0.00282 0.00138 -0.00426
S18 -0.00475 0.00324 0.00064
S19 0.00279 -0.00025 0.00096
S20 -0.00192 0.01059 -0.00738
S21 -0.00051 0.00058 -0.00035
S22 -0.00562 -0.00123 0.00079
S23 0.00005 0.00095 0.00333
S24 0.00049 -0.00041 0.00224
S25 -0.00006 -0.00006 -0.00011
S26 -0.00119 0.00213 0.00024
S27 -0.00367 0.00018 0.00020
S28 0.00138 -0.00750 -0.00409
S29 0.00214 -0.00298 0.00045
S30 0.00144 -0.00058 -0.00085
S31 0.00118 0.00187 0.00032
S32 0.00005 0.00176 0.00163
S33 -0.00085 0.00114 -0.00024
S34 0.00099 0.00055 -0.00050
S35 0.00143 0.00080 -0.00116
S36 -0.00202 0.00125 -0.00107
Mn1 -0.00044 -0.00109 -0.00291
Mn2 0.00076 -0.00258 -0.00017
Mn3 0.00004 -0.00060 0.00064
Mn4 -0.00339 0.00135 0.00325
Mn5 -0.00307 -0.01443 -0.01339
Mn6 -0.00003 -0.01000 0.01065
Mn7 -0.00130 0.00121 -0.00129
Mn8 -0.00156 -0.00004 -0.00017

Si3 moved by 0.01500 -0.00002 0.00000
O1 0.08617 0.11713 -0.04417
O2 -0.00137 -0.00297 0.00306
O3 0.00038 0.00013 -0.00159
O4 0.00197 0.00291 -0.00426
Si1 -0.02659 0.00366 -0.00560
Si2 0.00405 0.00170 0.00464
Si3 -0.37219 -0.06032 0.03693
Si4 -0.00086 0.00305 -0.00332
Si5 -0.00196 0.00867 -0.00042
Si6 0.00150 -0.00149 -0.00206
Si7 -0.00201 -0.00043 0.00362
Si8 0.02345 0.03020 -0.02065
Si9 -0.00324 -0.00056 -0.00029
Si10 0.00595 -0.00110 -0.00129
Si11 -0.00005 -0.00047 0.00094
Si12 -0.00321 -0.00356 0.00099
S1 0.00388 -0.00019 0.00109
S2 0.00178 0.00424 0.00295
S3 0.00274 -0.00389 -0.00293
S4 0.16937 -0.04617 0.00331
S5 0.02700 0.00606 0.03489
S6 -0.00139 -0.00143 0.00199
S7 -0.00333 -0.00077 0.00200
S8 -0.00284 0.00135 0.00515
S9 -0.00274 0.00046 -0.00157
S10 0.06920 -0.05311 -0.02113
S11 0.00215 -0.00448 0.00136
S12 0.00058 -0.00170 -0.00047
S13 -0.00314 0.00045 -0.00025
S14 -0.00039 -0.00024 0.00073
S15 0.00073 -0.00258 -0.00191
S16 0.00857 -0.00328 -0.00159
S17 0.00304 -0.00091 -0.00280
S18 -0.00749 -0.00517 -0.00356
S19 0.00022 -0.00027 0.00098
S20 -0.00123 0.00909 -0.00567
S21 -0.00251 0.00046 0.00013
S22 0.00025 0.00113 0.00103
S23 0.00081 0.00119 0.00288
S24 0.00064 -0.00201 0.00648
S25 -0.00440 -0.00172 0.00113
S26 -0.00330 0.00366 -0.00018
S27 -0.00626 -0.00646 0.00030
S28 0.00269 -0.00295 -0.00134
S29 -0.00082 0.00129 -0.00322
S30 0.00098 -0.00024 -0.00029
S31 -0.00071 0.00013 0.00054
S32 -0.00017 0.00182 0.00130
S33 -0.00098 0.00036 0.00062
S34 0.00192 0.00003 0.00067
S35 0.00890 -0.00541 -0.00575
S36 -0.00199 0.00209 0.00017
Mn1 0.00074 0.00149 -0.00145
Mn2 0.00372 -0.00324 0.00137
Mn3 0.01383 0.01724 -0.01062
Mn4 -0.00328 0.00141 -0.00033
Mn5 -0.00145 0.00185 -0.00044
Mn6 0.00502 -0.00989 0.00399
Mn7 -0.00166 -0.00128 0.00125
Mn8 0.00930 0.00504 0.02264

Si3 moved by -0.01500 0.00002 0.00000
O1 -0.08420 -0.12038 0.04767
O2 -0.00207 0.00013 0.00140
O3 0.00027 -0.00017 0.00021
O4 0.00129 0.00276 -0.00405
Si1 0.02608 -0.00514 0.01256
Si2 -0.00137 -0.00144 -0.00210
Si3 0.35522 0.06944 -0.03936
Si4 0.00119 0.00041 0.00616
Si5 0.00604 -0.00513 -0.00319
Si6 -0.00492 0.00056 0.00225
Si7 -0.00044 0.00035 0.00256
Si8 -0.02035 -0.03042 0.01989
Si9 -0.00122 -0.00003 0.00044
Si10 -0.00682 0.00100 0.00571
Si11 0.00102 -0.00157 0.00210
Si12 -0.00317 -0.00342 0.00060
S1 0.00271 -0.00079 0.00005
S2 -0.00323 -0.00022 -0.00844
S3 -0.00476 0.00098 0.00876
S4 -0.15553 0.04544 -0.00233
S5 -0.02720 -0.00230 -0.03621
S6 0.00306 0.00002 -0.00133
S7 0.00016 0.00082 -0.00063
S8 0.00358 0.00016 -0.00631
S9 -0.00160 0.00226 -0.00134
S10 -0.06520 0.05066 0.01877
S11 0.00145 0.00091 -0.00637
S12 -0.00084 -0.00111 0.00071
S13 0.00187 0.00033 -0.00034
S14 -0.00016 -0.00022 0.00006
S15 0.00163 -0.00126 -0.00023
S16 -0.00431 0.00250 0.00098
S17 0.00231 -0.00123 -0.00166
S18 -0.00138 0.00998 0.00258
S19 0.00559 -0.00124 -0.00054
S20 -0.00076 0.00848 -0.00395
S21 0.00309 -0.00120 -0.00054
S22 -0.00187 0.00071 0.00080
S23 -0.00028 0.00214 0.00213
S24 -0.00099 0.00173 -0.00445
S25 0.00476 0.00200 -0.00291
S26 0.00077 0.00138 -0.00198
S27 -0.00113 0.00746 -0.00147
S28 0.00202 -0.00330 -0.00140
S29 0.00476 -0.00637 0.00200
S30 0.00082 -0.00012 -0.00074
S31 -0.00062 -0.00017 -0.00005
S32 -0.00006 0.00181 0.00107
S33 0.00027 0.00059 0.00064
S34 0.00043 -0.00010 0.00093
S35 -0.00559 0.00526 -0.00120
S36 -0.00206 0.00191 -0.00020
Mn1 -0.00186 -0.00132 -0.00487
Mn2 -0.00061 -0.00331 0.00261
Mn3 -0.01346 -0.01682 0.00930
Mn4 0.00017 -0.00074 0.00076
Mn5 0.00008 -0.00228 -0.00072
Mn6 0.00046 -0.00696 0.00526
Mn7 -0.00125 0.00143 -0.00105
Mn8 -0.01177 -0.00481 -0.01900

Si3 moved by 0.00208 0.01485 0.00002
O1 0.12490 0.26485 -0.09521
O2 -0.00625 -0.00620 0.00436
O3 -0.00115 -0.00336 0.00105
O4 0.00284 0.00550 -0.00581
Si1 0.02659 0.01926 0.02911
Si2 0.00200 0.00383 0.00113
Si3 -0.10714 -0.46834 0.05257
Si4 0.00033 0.00107 0.00209
Si5 0.00957 0.00237 -0.00026
Si6 -0.00152 0.00400 -0.00103
Si7 -0.00261 -0.00001 0.00307
Si8 0.03688 0.05589 -0.03771
Si9 -0.00228 0.00192 -0.00319
Si10 0.00500 0.00216 -0.00532
Si11 0.00064 -0.00325 0.00352
Si12 -0.00327 -0.00524 0.00286
S1 0.00291 -0.00047 0.00012
S2 -0.00154 -0.00518 -0.00702
S3 -0.00146 0.00256 -0.01149
S4 -0.01239 0.02304 -0.00121
S5 0.00789 0.02604 0.02570
S6 -0.00168 -0.00021 -0.00086
S7 -0.00133 -0.00025 0.00028
S8 0.00045 0.00091 -0.00105
S9 -0.00111 0.00066 -0.00096
S10 -0.05446 0.09669 0.03875
S11 0.00189 -0.00238 -0.00168
S12 -0.00100 -0.00085 0.00007
S13 -0.00163 -0.00180 0.00009
S14 0.00007 -0.00082 0.00039
S15 0.00084 -0.00185 -0.00135
S16 -0.00584 -0.00165 -0.00177
S17 0.00305 -0.00158 -0.00260
S18 -0.00399 0.00522 0.00037
S19 0.00009 -0.00288 0.00004
S20 -0.00118 0.00942 -0.00638
S21 -0.00350 0.00047 -0.00087
S22 -0.00006 0.00064 0.00174
S23 0.00068 0.00129 0.00480
S24 0.00043 -0.00404 0.01221
S25 -0.00945 -0.00564 0.00422
S26 -0.00195 0.00123 0.00069
S27 -0.00740 -0.01083 0.00086
S28 0.00286 -0.00310 -0.00082
S29 0.00058 -0.00072 0.00023
S30 0.00062 0.00065 -0.00093
S31 -0.00033 0.00070 -0.00058
S32 -0.00017 0.00150 0.00013
S33 -0.00072 0.00003 0.00034
S34 0.00139 0.00016 0.00055
S35 -0.00424 0.00240 -0.00915
S36 -0.00222 0.00195 -0.00027
Mn1 0.00230 0.00426 0.00040
Mn2 0.00324 0.00368 -0.00100
Mn3 0.00490 -0.00181 -0.00190
Mn4 -0.00211 0.00152 -0.00040
Mn5 -0.00171 -0.00053 0.00251
Mn6 0.00215 -0.01034 0.00558
Mn7 -0.00129 -0.00014 -0.00043
Mn8 0.00187 -0.00239 0.00140

Si3 moved by -0.00208 -0.01485 -0.00002
O1 -0.13726 -0.28805 0.10900
O2 0.00283 0.00339 0.00009
O3 0.00181 0.00333 -0.00243
O4 0.00041 0.00015 -0.00249
Si1 -0.02706 -0.02054 -0.02203
Si2 0.00066 -0.00359 0.00141
Si3 0.12417 0.49077 -0.06874
Si4 0.00002 0.00235 0.00079
Si5 -0.00548 0.00112 -0.00336
Si6 -0.00193 -0.00493 0.00124
Si7 0.00016 -0.00006 0.00311
Si8 -0.03456 -0.05667 0.03743
Si9 -0.00217 -0.00252 0.00336
Si10 -0.00589 -0.00226 0.00976
Si11 0.00033 0.00122 -0.00052
Si12 -0.00310 -0.00171 -0.00126
S1 0.00369 -0.00051 0.00100
S2 0.00010 0.00925 0.00156
S3 -0.00053 -0.00538 0.01728
S4 0.01099 -0.02049 0.00137
S5 -0.00822 -0.02241 -0.02604
S6 0.00331 -0.00114 0.00153
S7 -0.00183 0.00031 0.00109
S8 0.00033 0.00060 -0.00018
S9 -0.00322 0.00207 -0.00194
S10 0.05503 -0.09552 -0.03825
S11 0.00171 -0.00115 -0.00336
S12 0.00074 -0.00196 0.00016
S13 0.00038 0.00258 -0.00067
S14 -0.00062 0.00036 0.00040
S15 0.00151 -0.00198 -0.00079
S16 0.01010 0.00094 0.00118
S17 0.00231 -0.00055 -0.00185
S18 -0.00485 -0.00037 -0.00134
S19 0.00572 0.00135 0.00039
S20 -0.00080 0.00814 -0.00323
S21 0.00411 -0.00122 0.00046
S22 -0.00158 0.00121 0.00009
S23 -0.00014 0.00204 0.00020
S24 -0.00079 0.00381 -0.01025
S25 0.00987 0.00594 -0.00601
S26 -0.00056 0.00379 -0.00286
S27 0.00010 0.01195 -0.00208
S28 0.00185 -0.00316 -0.00192
S29 0.00339 -0.00440 -0.00142
S30 0.00118 -0.00103 -0.00010
S31 -0.00100 -0.00075 0.00107
S32 -0.00006 0.00212 0.00223
S33 0.00002 0.00093 0.00093
S34 0.00096 -0.00023 0.00105
S35 0.00748 -0.00251 0.00225
S36 -0.00182 0.00205 0.00024
Mn1 -0.00346 -0.00410 -0.00675
Mn2 -0.00017 -0.01027 0.00502
Mn3 -0.00468 0.00208 0.00060
Mn4 -0.00099 -0.00087 0.00084
Mn5 0.00035 0.00010 -0.00368
Mn6 0.00332 -0.00649 0.00369
Mn7 -0.00162 0.00030 0.00062
Mn8 -0.00453 0.00258 0.00209

Si3 moved by 0.00463 0.00299 0.01395
O1 0.00610 -0.00045 0.03175
O2 -0.00428 -0.00397 0.00395
O3 0.00244 0.00346 -0.00632
O4 0.00231 0.00305 -0.00569
Si1 0.00850 0.01773 0.02301
Si2 0.00409 0.00356 0.01520
Si3 -0.08952 -0.06373 -0.25392
Si4 -0.00054 0.00277 -0.00046
Si5 0.00612 0.00372 0.00084
Si6 -0.00203 -0.00024 -0.00426
Si7 -0.00149 0.00003 0.00477
Si8 -0.00094 -0.00557 0.00432
Si9 -0.00351 -0.00315 0.00477
Si10 0.00076 -0.00067 0.00240
Si11 0.00013 -0.00014 0.00243
Si12 -0.00348 -0.00165 0.00532
S1 0.00365 -0.00174 -0.00066
S2 0.00039 0.00115 -0.00455
S3 0.00442 -0.02750 0.00401
S4 0.04843 -0.01050 0.02262
S5 0.04631 0.03421 0.13914
S6 -0.01049 0.00291 -0.00736
S7 -0.00414 -0.00145 -0.00098
S8 -0.00274 0.00065 0.00342
S9 -0.00380 -0.00072 -0.00553
S10 -0.01683 0.04434 0.03681
S11 0.00273 -0.00257 -0.00063
S12 -0.00019 -0.00187 -0.00013
S13 0.00010 -0.00050 0.00118
S14 0.00065 -0.00072 0.00156
S15 0.00036 -0.00216 -0.00181
S16 -0.00233 -0.00241 -0.00193
S17 0.00255 -0.00005 -0.00236
S18 -0.00562 0.00212 -0.00090
S19 0.00289 -0.00013 0.00084
S20 -0.00126 0.00757 -0.00487
S21 0.00067 -0.00141 0.00038
S22 -0.00048 0.00168 -0.00049
S23 0.00011 0.00237 0.00080
S24 -0.00122 0.00016 0.00293
S25 0.00071 0.00083 -0.00135
S26 -0.00118 0.00260 -0.00158
S27 -0.00390 0.00099 -0.00046
S28 0.00253 -0.00305 -0.00222
S29 0.00136 -0.00119 -0.00144
S30 0.00073 0.00025 -0.00102
S31 -0.00100 -0.00047 -0.00129
S32 -0.00047 0.00189 -0.00039
S33 -0.00113 0.00086 0.00120
S34 0.00157 -0.00021 0.00024
S35 -0.00034 -0.00171 -0.00950
S36 -0.00191 0.00178 -0.00053
Mn1 0.00018 0.00064 -0.00647
Mn2 0.00102 -0.00162 0.00183
Mn3 0.00512 0.00682 -0.00838
Mn4 -0.00254 -0.00038 0.00080
Mn5 -0.00081 0.00197 0.00606
Mn6 0.00702 -0.00680 0.00654
Mn7 -0.00191 -0.00041 0.00258
Mn8 0.00614 -0.00099 0.00576

Si3 moved by -0.00463 -0.00299 -0.01395
O1 -0.00277 0.00463 -0.03152
O2 0.00087 0.00115 0.00049
O3 -0.00181 -0.00353 0.00500
O4 0.00095 0.00262 -0.00261
Si1 -0.00899 -0.01892 -0.01615
Si2 -0.00145 -0.00336 -0.01284
Si3 0.08979 0.06165 0.26796
Si4 0.00087 0.00068 0.00333
Si5 -0.00208 -0.00022 -0.00450
Si6 -0.00142 -0.00067 0.00452
Si7 -0.00096 -0.00010 0.00140
Si8 0.00387 0.00563 -0.00534
Si9 -0.00092 0.00260 -0.00465
Si10 -0.00162 0.00059 0.00196
Si11 0.00084 -0.00191 0.00061
Si12 -0.00290 -0.00534 -0.00375
S1 0.00294 0.00077 0.00180
S2 -0.00183 0.00287 -0.00090
S3 -0.00659 0.02518 0.00170
S4 -0.04820 0.01258 -0.02312
S5 -0.04998 -0.03063 -0.15136
S6 0.01234 -0.00437 0.00808
S7 0.00098 0.00151 0.00236
S8 0.00355 0.00086 -0.00463
S9 -0.00055 0.00348 0.00264
S10 0.01968 -0.04657 -0.03963
S11 0.00087 -0.00097 -0.00443
S12 -0.00007 -0.00094 0.00037
S13 -0.00136 0.00126 -0.00178
S14 -0.00120 0.00025 -0.00078
S15 0.00200 -0.00168 -0.00033
S16 0.00664 0.00169 0.00139
S17 0.00281 -0.00212 -0.00210
S18 -0.00321 0.00273 -0.00005
S19 0.00291 -0.00141 -0.00042
S20 -0.00073 0.00999 -0.00475
S21 -0.00008 0.00066 -0.00075
S22 -0.00116 0.00015 0.00233
S23 0.00042 0.00095 0.00422
S24 0.00088 -0.00042 -0.00090
S25 -0.00039 -0.00060 -0.00038
S26 -0.00133 0.00242 -0.00057
S27 -0.00347 0.00002 -0.00071
S28 0.00217 -0.00321 -0.00051
S29 0.00259 -0.00391 0.00025
S30 0.00107 -0.00063 0.00000
S31 -0.00032 0.00043 0.00178
S32 0.00024 0.00173 0.00276
S33 0.00043 0.00010 0.00005
S34 0.00077 0.00013 0.00137
S35 0.00361 0.00154 0.00264
S36 -0.00213 0.00222 0.00050
Mn1 -0.00132 -0.00045 0.00018
Mn2 0.00208 -0.00492 0.00216
Mn3 -0.00497 -0.00655 0.00718
Mn4 -0.00055 0.00105 -0.00036
Mn5 -0.00056 -0.00239 -0.00723
Mn6 -0.00156 -0.01006 0.00272
Mn7 -0.00099 0.00056 -0.00241
Mn8 -0.00871 0.00119 -0.00228

Si4 moved by 0.01500 -0.00002 0.00000
O1 0.00156 0.00133 0.00043
O2 -0.00122 -0.00081 0.00196
O3 -0.00659 -0.00463 0.00162
O4 -0.00214 -0.01375 -0.00320
Si1 0.00232 -0.00125 0.00220
Si2 0.03178 0.00335 -0.00001
Si3 -0.00214 0.00158 0.00012
Si4 -0.27618 0.03330 -0.01921
Si5 0.00270 0.00296 0.00028
Si6 -0.00323 -0.00174 -0.00101
Si7 0.00056 -0.00109 0.00164
Si8 0.00168 -0.00036 0.00014
Si9 0.00413 0.00383 -0.00114
Si10 -0.00134 0.00036 0.00274
Si11 0.00415 0.00584 -0.00199
Si12 -0.02524 0.03197 0.01625
S1 0.13373 0.02175 0.05371
S2 -0.00147 0.00291 0.00026
S3 0.00074 -0.00415 0.00115
S4 0.00148 0.00034 -0.00046
S5 -0.00067 0.00315 -0.00071
S6 -0.00354 0.00098 0.00042
S7 0.04652 0.02723 -0.04571
S8 0.05223 -0.04926 0.04346
S9 -0.00694 0.00521 -0.00079
S10 0.00192 -0.00190 -0.00128
S11 0.03748 -0.04549 -0.02973
S12 0.00034 -0.00425 -0.00031
S13 0.00015 0.00047 -0.00005
S14 0.00021 0.00091 0.00096
S15 0.00078 -0.00221 -0.00170
S16 0.00013 -0.00102 0.00027
S17 0.00153 -0.00029 -0.00175
S18 -0.00457 0.00080 -0.00184
S19 0.00329 -0.00041 0.00062
S20 -0.00188 0.01074 -0.00471
S21 0.00003 -0.00038 -0.00008
S22 -0.00349 0.00137 0.00017
S23 -0.00024 0.00125 0.00226
S24 -0.00019 0.00010 0.00089
S25 0.00026 0.00013 -0.00114
S26 -0.00082 0.00218 -0.00134
S27 -0.00382 0.00068 -0.00057
S28 0.00113 -0.00356 -0.00154
S29 0.00210 -0.00284 -0.00103
S30 0.00079 -0.00065 -0.00042
S31 0.00953 -0.00079 0.00097
S32 0.00113 -0.00128 -0.00684
S33 0.00003 0.00059 0.00086
S34 -0.00023 -0.00027 0.00147
S35 0.00084 0.00025 -0.00279
S36 -0.00209 0.00077 -0.00040
Mn1 -0.00025 -0.00059 -0.00289
Mn2 0.00103 -0.00275 0.00110
Mn3 -0.00779 0.01160 -0.00141
Mn4 0.00191 -0.00512 0.00250
Mn5 0.00103 -0.00895 -0.00659
Mn6 0.00912 -0.01896 0.00085
Mn7 -0.00212 0.00026 0.00091
Mn8 -0.00016 0.00058 0.00242

Si4 moved by -0.01500 0.00002 0.00000
O1 0.00039 0.00002 0.00117
O2 -0.00220 -0.00201 0.00249
O3 0.00739 0.00466 -0.00300
O4 0.00544 0.01950 -0.00510
Si1 -0.00272 -0.00017 0.00469
Si2 -0.02904 -0.00299 0.00225
Si3 -0.00008 0.00097 0.00110
Si4 0.28028 -0.02755 0.02812
Si5 0.00133 0.00055 -0.00393
Si6 -0.00022 0.00081 0.00121
Si7 -0.00301 0.00101 0.00456
Si8 0.00117 0.00024 -0.00092
Si9 -0.00861 -0.00446 0.00132
Si10 0.00047 -0.00046 0.00168
Si11 -0.00320 -0.00793 0.00506
Si12 0.01889 -0.03913 -0.01470
S1 -0.13318 -0.02572 -0.05729
S2 0.00000 0.00110 -0.00578
S3 -0.00269 0.00126 0.00469
S4 -0.00150 0.00191 0.00053
S5 0.00006 0.00060 -0.00069
S6 0.00520 -0.00236 0.00028
S7 -0.04803 -0.02584 0.04439
S8 -0.05153 0.04948 -0.04346
S9 0.00264 -0.00251 -0.00210
S10 0.00194 -0.00179 -0.00171
S11 -0.03349 0.04254 0.02505
S12 -0.00060 0.00145 0.00058
S13 -0.00141 0.00031 -0.00053
S14 -0.00075 -0.00138 -0.00017
S15 0.00159 -0.00162 -0.00043
S16 0.00417 0.00029 -0.00082
S17 0.00382 -0.00184 -0.00271
S18 -0.00426 0.00403 0.00089
S19 0.00254 -0.00111 -0.00018
S20 -0.00011 0.00683 -0.00492
S21 0.00057 -0.00038 -0.00032
S22 0.00187 0.00047 0.00165
S23 0.00077 0.00208 0.00274
S24 -0.00016 -0.00036 0.00107
S25 0.00013 0.00015 -0.00064
S26 -0.00169 0.00285 -0.00082
S27 -0.00353 0.00044 -0.00062
S28 0.00358 -0.00270 -0.00120
S29 0.00186 -0.00226 -0.00017
S30 0.00100 0.00028 -0.00061
S31 -0.01090 0.00077 -0.00048
S32 -0.00135 0.00493 0.00923
S33 -0.00072 0.00037 0.00039
S34 0.00258 0.00020 0.00012
S35 0.00244 -0.00036 -0.00409
S36 -0.00195 0.00324 0.00035
Mn1 -0.00089 0.00076 -0.00347
Mn2 0.00205 -0.00380 0.00291
Mn3 0.00799 -0.01125 0.00003
Mn4 -0.00497 0.00576 -0.00200
Mn5 -0.00238 0.00853 0.00543
Mn6 -0.00366 0.00205 0.00846
Mn7 -0.00079 -0.00011 -0.00071
Mn8 -0.00248 -0.00034 0.00114

Si4 moved by 0.00208 0.01485 0.00002
O1 0.00072 0.00049 0.00075
O2 -0.00182 -0.00074 0.00054
O3 -0.00352 -0.00327 0.00015
O4 -0.00230 -0.00444 -0.00304
Si1 -0.00057 -0.00391 0.00409
Si2 0.02169 -0.00114 0.00787
Si3 0.00004 0.00050 0.00139
Si4 -0.00814 -0.27812 0.00480
Si5 0.00529 0.00049 0.00211
Si6 -0.00161 -0.00028 0.00199
Si7 -0.00256 0.00289 0.00308
Si8 0.00059 0.00045 -0.00048
Si9 -0.00238 0.00222 -0.00069
Si10 0.00033 0.00086 0.00176
Si11 0.00137 0.00561 -0.00003
Si12 0.00179 0.01944 0.01540
S1 0.05387 0.02909 0.02933
S2 -0.00068 0.00321 -0.00120
S3 -0.00400 -0.00400 0.00204
S4 -0.00180 0.00238 0.00007
S5 0.00014 0.00334 -0.00096
S6 0.00211 0.00140 0.00085
S7 0.02424 0.04266 -0.04591
S8 -0.04015 0.08718 -0.06430
S9 -0.00575 0.00819 -0.00439
S10 0.00170 -0.00084 -0.00113
S11 -0.03805 0.10878 0.06096
S12 0.00000 -0.00370 -0.00087
S13 -0.00074 0.00019 -0.00053
S14 0.00003 -0.00073 -0.00041
S15 0.00051 -0.00159 -0.00134
S16 0.00156 0.00040 -0.00277
S17 0.00468 -0.00364 -0.00205
S18 -0.00596 0.00421 -0.00139
S19 0.00282 -0.00134 -0.00020
S20 0.00065 0.00556 -0.00444
S21 -0.00004 0.00010 -0.00010
S22 0.00065 0.00063 0.00209
S23 0.00065 0.00099 0.00287
S24 0.00025 -0.00013 0.00101
S25 0.00020 -0.00020 -0.00058
S26 -0.00123 0.00217 -0.00069
S27 -0.00344 -0.00006 -0.00065
S28 0.00254 -0.00410 -0.00163
S29 0.00199 -0.00314 -0.00034
S30 -0.00020 0.00102 -0.00080
S31 0.00372 -0.00140 -0.00390
S32 -0.00064 0.00171 -0.00253
S33 -0.00008 -0.00079 0.00101
S34 0.00150 -0.00087 0.00103
S35 0.00135 0.00083 -0.00390
S36 -0.00154 -0.00094 0.00047
Mn1 -0.00110 0.00147 -0.00326
Mn2 0.00126 -0.00261 0.00176
Mn3 0.01004 -0.01978 0.00219
Mn4 -0.00710 0.01270 -0.00410
Mn5 -0.00108 -0.00972 -0.00194
Mn6 -0.00899 -0.00081 0.01028
Mn7 -0.00185 0.00083 -0.00089
Mn8 -0.00097 0.00032 0.00154

Si4 moved by -0.00208 -0.01485 -0.00002
O1 0.00123 0.00085 0.00085
O2 -0.00160 -0.00207 0.00390
O3 0.00430 0.00329 -0.00154
O4 0.00558 0.01005 -0.00525
Si1 0.00016 0.00248 0.00281
Si2 -0.01912 0.00147 -0.00543
Si3 -0.00228 0.00206 -0.00019
Si4 0.00962 0.27909 -0.00679
Si5 -0.00124 0.00302 -0.00573
Si6 -0.00184 -0.00065 -0.00177
Si7 0.00010 -0.00297 0.00311
Si8 0.00226 -0.00058 -0.00030
Si9 -0.00210 -0.00285 0.00087
Si10 -0.00120 -0.00097 0.00267
Si11 -0.00040 -0.00763 0.00307
Si12 -0.00843 -0.02632 -0.01392
S1 -0.04877 -0.03017 -0.02924
S2 -0.00079 0.00079 -0.00433
S3 0.00207 0.00111 0.00379
S4 0.00178 -0.00012 0.00000
S5 -0.00075 0.00041 -0.00043
S6 -0.00047 -0.00282 -0.00015
S7 -0.02635 -0.04255 0.04597
S8 0.04310 -0.08748 0.06632
S9 0.00138 -0.00548 0.00149
S10 0.00217 -0.00284 -0.00186
S11 0.03894 -0.10812 -0.06185
S12 -0.00026 0.00088 0.00114
S13 -0.00051 0.00059 -0.00005
S14 -0.00057 0.00025 0.00120
S15 0.00185 -0.00224 -0.00080
S16 0.00274 -0.00114 0.00219
S17 0.00068 0.00151 -0.00241
S18 -0.00288 0.00061 0.00041
S19 0.00300 -0.00018 0.00063
S20 -0.00264 0.01201 -0.00519
S21 0.00064 -0.00086 -0.00030
S22 -0.00226 0.00121 -0.00025
S23 -0.00011 0.00234 0.00214
S24 -0.00060 -0.00013 0.00095
S25 0.00019 0.00047 -0.00120
S26 -0.00128 0.00286 -0.00147
S27 -0.00391 0.00118 -0.00054
S28 0.00216 -0.00216 -0.00111
S29 0.00197 -0.00197 -0.00087
S30 0.00198 -0.00140 -0.00023
S31 -0.00503 0.00137 0.00442
S32 0.00043 0.00190 0.00484
S33 -0.00061 0.00175 0.00024
S34 0.00085 0.00079 0.00057
S35 0.00192 -0.00095 -0.00298
S36 -0.00250 0.00493 -0.00051
Mn1 -0.00005 -0.00131 -0.00309
Mn2 0.00182 -0.00394 0.00225
Mn3 -0.00985 0.02007 -0.00353
Mn4 0.00396 -0.01198 0.00459
Mn5 -0.00026 0.00930 0.00075
Mn6 0.01451 -0.01602 -0.00097
Mn7 -0.00106 -0.00068 0.00108
Mn8 -0.00167 -0.00007 0.00202

Si4 moved by 0.00463 0.00299 0.01395
O1 0.00229 0.00130 0.00008
O2 -0.00134 -0.00099 0.00025
O3 0.01096 0.00651 -0.00287
O4 -0.00352 -0.01590 -0.00231
Si1 -0.00139 -0.00042 0.00668
Si2 -0.01530 0.00560 -0.01535
Si3 -0.00558 0.00244 -0.00008
Si4 -0.09861 -0.03565 -0.31043
Si5 0.00251 0.00415 0.00384
Si6 -0.00150 -0.00091 0.00206
Si7 -0.00145 -0.00017 -0.00359
Si8 0.00185 -0.00023 0.00146
Si9 -0.00412 -0.00532 0.00196
Si10 -0.00006 -0.00043 0.00435
Si11 0.00377 0.00814 -0.00519
Si12 -0.01122 0.03298 0.02341
S1 0.10591 0.02757 0.06098
S2 -0.00023 0.00244 -0.00490
S3 -0.00186 -0.00407 0.00418
S4 0.00276 0.00176 -0.00221
S5 0.00006 0.00289 -0.00048
S6 0.00351 0.00000 0.00267
S7 -0.01757 -0.02374 0.06696
S8 0.04600 -0.06273 0.09767
S9 -0.00006 -0.00222 0.00260
S10 0.00275 -0.00262 -0.00207
S11 -0.02259 0.06871 0.07724
S12 0.00051 -0.00344 -0.00044
S13 -0.00107 0.00064 -0.00115
S14 -0.00001 -0.00080 -0.00067
S15 0.00031 -0.00270 -0.00275
S16 0.00255 -0.00097 -0.00289
S17 0.00392 -0.00242 -0.00078
S18 -0.00474 0.00094 -0.00461
S19 0.00258 -0.00103 -0.00063
S20 -0.00196 0.01035 -0.00244
S21 0.00038 -0.00040 -0.00031
S22 0.00128 0.00178 0.00215
S23 0.00047 0.00186 0.00233
S24 -0.00042 -0.00006 0.00049
S25 0.00019 0.00025 -0.00167
S26 -0.00151 0.00317 -0.00209
S27 -0.00379 0.00055 -0.00137
S28 0.00241 -0.00200 0.00003
S29 0.00189 -0.00246 -0.00159
S30 0.00030 0.00001 0.00008
S31 0.00727 -0.00487 0.00140
S32 -0.00029 0.00051 -0.00372
S33 -0.00057 -0.00075 0.00155
S34 0.00026 -0.00083 0.00281
S35 0.00237 -0.00058 -0.00566
S36 -0.00224 -0.00081 0.00173
Mn1 -0.00048 0.00019 -0.00153
Mn2 0.00159 -0.00396 0.00341
Mn3 -0.00396 0.00110 0.02397
Mn4 -0.00509 0.00928 -0.01041
Mn5 -0.00455 0.00154 0.00491
Mn6 0.00930 -0.01285 -0.01172
Mn7 -0.00175 -0.00064 0.00024
Mn8 -0.00112 0.00034 0.00441

Si4 moved by -0.00463 -0.00299 -0.01395
O1 -0.00033 0.00005 0.00152
O2 -0.00208 -0.00183 0.00420
O3 -0.01025 -0.00652 0.00151
O4 0.00680 0.02154 -0.00597
Si1 0.00097 -0.00100 0.00023
Si2 0.01785 -0.00541 0.01778
Si3 0.00334 0.00012 0.00128
Si4 0.10490 0.04191 0.31235
Si5 0.00153 -0.00062 -0.00747
Si6 -0.00195 -0.00002 -0.00185
Si7 -0.00101 0.00010 0.00977
Si8 0.00099 0.00011 -0.00224
Si9 -0.00036 0.00471 -0.00179
Si10 -0.00082 0.00032 0.00008
Si11 -0.00280 -0.01019 0.00823
Si12 0.00461 -0.04003 -0.02194
S1 -0.10588 -0.03129 -0.06303
S2 -0.00124 0.00157 -0.00064
S3 -0.00007 0.00118 0.00164
S4 -0.00277 0.00050 0.00229
S5 -0.00068 0.00085 -0.00092
S6 -0.00186 -0.00138 -0.00198
S7 0.01536 0.02451 -0.06603
S8 -0.04330 0.06030 -0.09620
S9 -0.00427 0.00491 -0.00548
S10 0.00112 -0.00106 -0.00092
S11 0.02422 -0.06902 -0.08054
S12 -0.00077 0.00062 0.00070
S13 -0.00019 0.00014 0.00057
S14 -0.00054 0.00033 0.00146
S15 0.00206 -0.00114 0.00062
S16 0.00175 0.00023 0.00233
S17 0.00144 0.00028 -0.00368
S18 -0.00410 0.00388 0.00363
S19 0.00324 -0.00049 0.00107
S20 -0.00004 0.00721 -0.00718
S21 0.00022 -0.00036 -0.00008
S22 -0.00289 0.00005 -0.00031
S23 0.00007 0.00148 0.00268
S24 0.00007 -0.00020 0.00147
S25 0.00021 0.00003 -0.00011
S26 -0.00100 0.00186 -0.00007
S27 -0.00355 0.00057 0.00018
S28 0.00230 -0.00426 -0.00277
S29 0.00207 -0.00265 0.00038
S30 0.00149 -0.00039 -0.00111
S31 -0.00860 0.00484 -0.00087
S32 0.00008 0.00312 0.00606
S33 -0.00012 0.00171 -0.00030
S34 0.00208 0.00076 -0.00121
S35 0.00090 0.00046 -0.00123
S36 -0.00181 0.00480 -0.00176
Mn1 -0.00067 -0.00003 -0.00482
Mn2 0.00149 -0.00260 0.00060
Mn3 0.00406 -0.00078 -0.02494
Mn4 0.00201 -0.00859 0.01085
Mn5 0.00321 -0.00193 -0.00606
Mn6 -0.00384 -0.00393 0.02096
Mn7 -0.00115 0.00079 -0.00005
Mn8 -0.00153 -0.00010 -0.00085

Si5 moved by 0.01500 -0.00002 0.00000
O1 0.00075 -0.00138 0.00065
O2 0.08815 0.11142 -0.07489
O3 0.00099 0.00041 -0.00090
O4 0.00138 0.00300 -0.00466
Si1 0.02987 0.01838 -0.02369
Si2 0.00041 -0.00044 0.00149
Si3 -0.00514 0.00944 0.00459
Si4 0.00087 0.00493 0.00106
Si5 -0.30217 -0.07231 0.07461
Si6 0.02454 0.03092 -0.01970
Si7 -0.00109 -0.00068 0.00321
Si8 0.00462 -0.00015 -0.00089
Si9 -0.00301 -0.00032 -0.00031
Si10 0.00360 0.00043 0.00459
Si11 0.00000 -0.00104 0.00073
Si12 -0.00090 -0.00372 0.00209
S1 0.00259 -0.00114 -0.00029
S2 -0.00661 0.00303 0.00421
S3 -0.00079 -0.00167 0.00327
S4 0.00648 -0.00246 0.00066
S5 0.00002 0.00135 -0.00168
S6 0.00096 -0.00091 0.00013
S7 -0.00141 -0.00032 0.00110
S8 0.00043 0.00039 0.00071
S9 -0.00186 0.00159 -0.00099
S10 -0.00406 -0.00930 -0.00333
S11 0.00261 -0.00297 -0.00410
S12 0.01291 0.00096 0.01042
S13 -0.00723 -0.00169 0.00021
S14 0.00022 -0.00268 0.00553
S15 0.01439 -0.00471 -0.02033
S16 0.10575 -0.01680 0.05144
S17 0.00260 -0.00062 -0.00207
S18 0.06183 -0.05898 -0.01877
S19 -0.00044 -0.00665 -0.00174
S20 -0.00117 0.00871 -0.00447
S21 0.00021 0.00021 -0.00004
S22 -0.00042 0.00086 0.00074
S23 0.00015 0.00142 0.00260
S24 -0.00034 -0.00015 0.00114
S25 -0.00224 0.00023 -0.00117
S26 -0.00282 0.00305 -0.00172
S27 -0.00531 0.00141 -0.00083
S28 0.00238 -0.00294 -0.00133
S29 0.00191 -0.00167 -0.00253
S30 -0.00229 0.00081 -0.00046
S31 -0.00205 -0.00014 0.00086
S32 -0.00032 -0.00079 0.00112
S33 0.00024 0.00024 0.00117
S34 0.00154 0.00009 0.00075
S35 0.00242 -0.00587 0.00295
S36 -0.00181 0.00208 0.00012
Mn1 0.00172 0.00071 -0.00364
Mn2 0.00707 -0.00704 0.00360
Mn3 -0.01545 0.01032 0.00079
Mn4 -0.00183 -0.00079 0.00072
Mn5 -0.00062 0.00016 -0.00457
Mn6 0.00302 -0.00815 0.00401
Mn7 -0.00165 -0.00027 0.00094
Mn8 -0.01362 0.00223 0.00683

Si5 moved by -0.01500 0.00002 0.00000
O1 0.00122 0.00271 0.00095
O2 -0.09166 -0.10997 0.07631
O3 -0.00034 -0.00046 -0.00047
O4 0.00190 0.00272 -0.00370
Si1 -0.03062 -0.01987 0.03051
Si2 0.00227 0.00071 0.00105
Si3 0.00285 -0.00687 -0.00338
Si4 -0.00051 -0.00148 0.00184
Si5 0.31590 0.07362 -0.06876
Si6 -0.02828 -0.03175 0.01983
Si7 -0.00136 0.00060 0.00298
Si8 -0.00178 0.00004 0.00010
Si9 -0.00143 -0.00027 0.00047
Si10 -0.00454 -0.00053 -0.00023
Si11 0.00096 -0.00102 0.00234
Si12 -0.00546 -0.00326 -0.00043
S1 0.00398 0.00016 0.00137
S2 0.00518 0.00098 -0.00977
S3 -0.00117 -0.00121 0.00255
S4 -0.00647 0.00476 -0.00056
S5 -0.00063 0.00240 0.00029
S6 0.00070 -0.00050 0.00056
S7 -0.00176 0.00037 0.00025
S8 0.00034 0.00112 -0.00194
S9 -0.00248 0.00113 -0.00191
S10 0.00787 0.00553 0.00036
S11 0.00099 -0.00058 -0.00094
S12 -0.01332 -0.00376 -0.01056
S13 0.00602 0.00244 -0.00077
S14 -0.00076 0.00225 -0.00484
S15 -0.01231 0.00084 0.01716
S16 -0.11039 0.01595 -0.05616
S17 0.00275 -0.00152 -0.00239
S18 -0.07057 0.06179 0.01712
S19 0.00632 0.00522 0.00222
S20 -0.00082 0.00886 -0.00515
S21 0.00039 -0.00097 -0.00036
S22 -0.00121 0.00099 0.00109
S23 0.00039 0.00191 0.00241
S24 -0.00001 -0.00010 0.00082
S25 0.00265 0.00004 -0.00060
S26 0.00032 0.00196 -0.00043
S27 -0.00203 -0.00031 -0.00036
S28 0.00233 -0.00332 -0.00141
S29 0.00205 -0.00343 0.00135
S30 0.00412 -0.00120 -0.00056
S31 0.00071 0.00010 -0.00039
S32 0.00013 0.00431 0.00122
S33 -0.00095 0.00072 0.00006
S34 0.00080 -0.00016 0.00085
S35 0.00087 0.00578 -0.00986
S36 -0.00224 0.00192 -0.00017
Mn1 -0.00287 -0.00055 -0.00271
Mn2 -0.00399 0.00051 0.00038
Mn3 0.01575 -0.00995 -0.00204
Mn4 -0.00127 0.00146 -0.00027
Mn5 -0.00073 -0.00061 0.00343
Mn6 0.00245 -0.00870 0.00527
Mn7 -0.00126 0.00043 -0.00075
Mn8 0.01103 -0.00196 -0.00328

Si5 moved by 0.00208 0.01485 0.00002
O1 -0.00285 -0.00371 0.00280
O2 0.12811 0.24246 -0.15011
O3 0.00123 0.00145 -0.00178
O4 0.00065 0.00123 -0.00335
Si1 0.00884 0.00145 0.00257
Si2 0.00034 -0.00005 0.00266
Si3 0.00514 0.00209 0.00106
Si4 0.00145 0.00074 0.00383
Si5 -0.12269 -0.46025 0.10761
Si6 0.03836 0.05460 -0.03325
Si7 -0.00130 0.00044 0.00262
Si8 0.00250 0.00429 -0.00099
Si9 -0.00199 -0.00235 0.00075
Si10 0.00584 0.00597 0.00919
Si11 0.00018 -0.00093 -0.00161
Si12 -0.00164 0.00006 0.00238
S1 0.00261 -0.00091 0.00009
S2 -0.00312 0.00450 -0.00095
S3 -0.00088 -0.00222 0.00294
S4 -0.00692 -0.00093 -0.00163
S5 -0.00094 0.00248 -0.00150
S6 0.00044 -0.00118 -0.00029
S7 -0.00110 0.00036 0.00005
S8 0.00115 -0.00017 -0.00494
S9 -0.00162 0.00144 -0.00177
S10 0.00352 -0.00034 -0.00153
S11 0.00069 0.00073 -0.00566
S12 0.00810 -0.00310 0.00565
S13 -0.01390 -0.00429 0.00160
S14 0.00083 -0.00507 0.00887
S15 -0.00352 0.02390 0.02613
S16 0.01059 0.01498 0.00306
S17 0.00267 -0.00088 -0.00097
S18 -0.06843 0.11799 0.02427
S19 -0.00186 -0.01050 -0.00341
S20 -0.00086 0.00761 -0.00412
S21 0.00021 0.00048 -0.00078
S22 -0.00078 0.00157 0.00101
S23 -0.00017 0.00138 0.00283
S24 -0.00018 -0.00070 0.00095
S25 -0.00126 -0.00179 -0.00144
S26 -0.00173 0.00067 -0.00269
S27 -0.00443 -0.00121 -0.00136
S28 0.00228 -0.00293 -0.00142
S29 0.00276 -0.00859 -0.00023
S30 -0.00315 0.00195 -0.00180
S31 -0.00194 -0.00068 -0.00026
S32 -0.00228 0.00292 -0.00522
S33 0.00045 0.00024 0.00316
S34 0.00149 0.00002 0.00150
S35 -0.00227 0.00117 0.00018
S36 -0.00160 0.00229 0.00098
Mn1 0.00104 0.00292 -0.00495
Mn2 0.00482 -0.00505 0.00510
Mn3 0.01089 0.00450 0.01897
Mn4 -0.00160 -0.00265 -0.00021
Mn5 -0.00041 -0.00137 -0.00257
Mn6 0.00136 -0.00639 0.00517
Mn7 -0.00233 0.00081 -0.00053
Mn8 0.00918 0.01858 -0.00667

Si5 moved by -0.00208 -0.01485 -0.00002
O1 0.00481 0.00504 -0.00120
O2 -0.11976 -0.22840 0.13973
O3 -0.00057 -0.00148 0.00040
O4 0.00260 0.00443 -0.00495
Si1 -0.00924 -0.00270 0.00419
Si2 0.00231 0.00031 -0.00013
Si3 -0.00742 0.00050 0.00014
Si4 -0.00113 0.00271 -0.00097
Si5 0.10911 0.45384 -0.09290
Si6 -0.04139 -0.05520 0.03290
Si7 -0.00115 -0.00052 0.00357
Si8 0.00036 -0.00441 0.00020
Si9 -0.00245 0.00174 -0.00056
Si10 -0.00667 -0.00607 -0.00475
Si11 0.00080 -0.00109 0.00464
Si12 -0.00474 -0.00702 -0.00078
S1 0.00399 -0.00007 0.00103
S2 0.00164 -0.00050 -0.00454
S3 -0.00108 -0.00066 0.00288
S4 0.00695 0.00318 0.00174
S5 0.00033 0.00127 0.00011
S6 0.00122 -0.00023 0.00098
S7 -0.00205 -0.00030 0.00131
S8 -0.00037 0.00169 0.00375
S9 -0.00271 0.00128 -0.00113
S10 0.00031 -0.00340 -0.00145
S11 0.00292 -0.00429 0.00062
S12 -0.00834 0.00037 -0.00534
S13 0.01266 0.00506 -0.00217
S14 -0.00137 0.00463 -0.00815
S15 0.00604 -0.02813 -0.02904
S16 -0.00556 -0.01556 -0.00337
S17 0.00268 -0.00125 -0.00350
S18 0.06426 -0.12014 -0.02755
S19 0.00763 0.00895 0.00386
S20 -0.00113 0.00995 -0.00551
S21 0.00038 -0.00123 0.00038
S22 -0.00085 0.00028 0.00081
S23 0.00070 0.00194 0.00217
S24 -0.00017 0.00045 0.00101
S25 0.00164 0.00206 -0.00034
S26 -0.00079 0.00436 0.00052
S27 -0.00291 0.00233 0.00017
S28 0.00242 -0.00333 -0.00133
S29 0.00118 0.00351 -0.00099
S30 0.00496 -0.00234 0.00079
S31 0.00062 0.00064 0.00075
S32 0.00202 0.00070 0.00756
S33 -0.00115 0.00072 -0.00192
S34 0.00085 -0.00010 0.00009
S35 0.00560 -0.00134 -0.00706
S36 -0.00245 0.00170 -0.00102
Mn1 -0.00219 -0.00276 -0.00140
Mn2 -0.00174 -0.00153 -0.00111
Mn3 -0.01077 -0.00417 -0.02039
Mn4 -0.00150 0.00331 0.00066
Mn5 -0.00096 0.00095 0.00142
Mn6 0.00411 -0.01045 0.00409
Mn7 -0.00058 -0.00066 0.00075
Mn8 -0.01190 -0.01855 0.01028

Si5 moved by 0.00463 0.00299 0.01395
O1 -0.00031 -0.00150 0.00175
O2 -0.02434 -0.04938 0.06442
O3 0.00146 -0.00045 -0.00276
O4 0.00377 0.00793 -0.00976
Si1 0.01241 0.01315 -0.02393
Si2 0.00014 0.00115 0.00479
Si3 0.00032 0.00499 0.00378
Si4 0.00261 0.00582 0.00610
Si5 -0.03841 -0.02670 -0.32842
Si6 -0.00753 -0.00990 0.00739
Si7 -0.00058 -0.00036 0.00501
Si8 0.00217 0.00009 -0.00443
Si9 -0.00353 0.00213 0.00144
Si10 -0.00281 0.00138 -0.00150
Si11 -0.00078 -0.00390 0.00506
Si12 -0.00042 -0.00416 0.01478
S1 0.00127 -0.00283 -0.00278
S2 -0.00576 0.00289 0.00641
S3 -0.00076 -0.00194 0.00279
S4 -0.00133 -0.00147 -0.00052
S5 -0.00056 0.00194 -0.00194
S6 0.00024 -0.00099 -0.00070
S7 -0.00153 -0.00041 -0.00008
S8 0.00074 -0.00034 -0.00313
S9 -0.00141 0.00086 -0.00274
S10 -0.00257 -0.00688 -0.00224
S11 0.00176 -0.00282 -0.00684
S12 0.03178 -0.01318 0.00487
S13 0.00246 0.00155 -0.00077
S14 -0.00109 -0.00015 0.00074
S15 -0.02251 0.03620 0.16166
S16 0.07429 -0.00910 0.06849
S17 0.00247 -0.00072 -0.00364
S18 -0.02032 0.03417 0.03039
S19 0.00404 0.00327 0.00161
S20 -0.00134 0.00938 -0.00610
S21 0.00030 0.00014 -0.00067
S22 -0.00173 -0.00038 -0.00028
S23 -0.00093 0.00192 0.00358
S24 0.00070 -0.00060 0.00226
S25 0.00028 -0.00022 0.00026
S26 -0.00132 0.00096 0.00085
S27 -0.00382 0.00150 0.00044
S28 0.00240 -0.00380 -0.00218
S29 0.00253 -0.00443 0.00202
S30 0.00134 -0.00101 0.00002
S31 -0.00541 0.00004 -0.00290
S32 -0.00359 0.00955 -0.00785
S33 -0.00042 0.00098 -0.00095
S34 0.00125 0.00007 -0.00004
S35 0.00212 -0.00138 0.00380
S36 -0.00215 0.00224 -0.00077
Mn1 -0.00057 -0.00095 -0.00161
Mn2 0.00403 -0.00473 -0.00077
Mn3 -0.00085 0.01372 0.01397
Mn4 -0.00047 0.00000 0.00260
Mn5 -0.00097 0.00017 -0.00289
Mn6 0.00300 -0.00828 0.00687
Mn7 -0.00095 0.00146 -0.00079
Mn8 0.00123 0.00336 -0.00420

Si5 moved by -0.00463 -0.00299 -0.01395
O1 0.00227 0.00285 -0.00015
O2 0.02062 0.04578 -0.05815
O3 -0.00082 0.00040 0.00139
O4 -0.00048 -0.00219 0.00139
Si1 -0.01289 -0.01474 0.03082
Si2 0.00256 -0.00087 -0.00225
Si3 -0.00254 -0.00245 -0.00258
Si4 -0.00222 -0.00238 -0.00319
Si5 0.04782 0.02855 0.31190
Si6 0.00390 0.00874 -0.00693
Si7 -0.00186 0.00027 0.00119
Si8 0.00067 -0.00023 0.00362
Si9 -0.00092 -0.00272 -0.00128
Si10 0.00186 -0.00148 0.00583
Si11 0.00174 0.00182 -0.00198
Si12 -0.00593 -0.00284 -0.01300
S1 0.00530 0.00185 0.00384
S2 0.00430 0.00113 -0.01198
S3 -0.00121 -0.00094 0.00303
S4 0.00127 0.00374 0.00060
S5 -0.00006 0.00182 0.00055
S6 0.00142 -0.00042 0.00139
S7 -0.00164 0.00046 0.00143
S8 0.00002 0.00186 0.00190
S9 -0.00293 0.00185 -0.00017
S10 0.00642 0.00318 -0.00073
S11 0.00184 -0.00074 0.00180
S12 -0.03170 0.01024 -0.00477
S13 -0.00359 -0.00073 0.00017
S14 0.00053 -0.00030 -0.00001
S15 0.02368 -0.03761 -0.15190
S16 -0.07412 0.00867 -0.07010
S17 0.00289 -0.00141 -0.00084
S18 0.01147 -0.02918 -0.03094
S19 0.00184 -0.00468 -0.00113
S20 -0.00065 0.00820 -0.00354
S21 0.00030 -0.00089 0.00027
S22 0.00010 0.00222 0.00210
S23 0.00148 0.00138 0.00144
S24 -0.00106 0.00035 -0.00029
S25 0.00013 0.00049 -0.00202
S26 -0.00118 0.00404 -0.00298
S27 -0.00352 -0.00038 -0.00162
S28 0.00231 -0.00246 -0.00056
S29 0.00144 -0.00068 -0.00319
S30 0.00048 0.00064 -0.00104
S31 0.00403 -0.00008 0.00334
S32 0.00337 -0.00587 0.01010
S33 -0.00028 -0.00003 0.00219
S34 0.00110 -0.00014 0.00163
S35 0.00115 0.00131 -0.01067
S36 -0.00190 0.00177 0.00072
Mn1 -0.00059 0.00109 -0.00471
Mn2 -0.00097 -0.00180 0.00471
Mn3 0.00106 -0.01360 -0.01534
Mn4 -0.00264 0.00069 -0.00215
Mn5 -0.00035 -0.00063 0.00173
Mn6 0.00249 -0.00856 0.00242
Mn7 -0.00196 -0.00130 0.00098
Mn8 -0.00381 -0.00305 0.00768

Si6 moved by 0.01500 -0.00002 0.00000
O1 0.00077 -0.00103 0.00154
O2 0.13149 0.13053 -0.07124
O3 0.00027 0.00005 -0.00012
O4 0.00165 0.00301 -0.00469
Si1 0.00625 -0.00091 -0.00030
Si2 0.00048 0.00018 -0.00017
Si3 0.00212 0.00103 -0.00075
Si4 -0.00134 0.00204 0.00211
Si5 0.02848 0.03812 -0.02445
Si6 -0.41512 -0.06469 0.07417
Si7 -0.00216 0.00145 -0.00117
Si8 -0.00085 0.00590 0.00085
Si9 -0.00206 -0.00061 -0.00056
Si10 -0.02223 0.00909 -0.00336
Si11 0.00297 -0.00018 0.00334
Si12 -0.00471 -0.00350 -0.00052
S1 0.00380 -0.00047 0.00069
S2 -0.00369 0.00585 -0.00538
S3 -0.00047 -0.00217 0.00296
S4 -0.00260 0.00071 -0.00011
S5 -0.00051 0.00221 -0.00075
S6 0.00054 -0.00080 0.00067
S7 -0.00073 0.00000 0.00043
S8 0.00112 0.00025 -0.00122
S9 -0.00214 0.00161 -0.00087
S10 -0.00073 -0.00191 -0.00082
S11 0.00187 -0.00215 -0.00357
S12 -0.00336 -0.00041 -0.00003
S13 0.16823 -0.06471 0.00229
S14 0.01106 0.00059 0.00508
S15 0.00153 -0.00446 0.00600
S16 -0.00366 -0.00310 0.00186
S17 0.00008 -0.00082 0.00312
S18 -0.00695 -0.00745 0.00037
S19 0.05682 -0.04747 -0.01038
S20 -0.00031 0.00649 -0.00118
S21 0.00110 -0.00071 -0.00056
S22 -0.00096 0.00119 0.00139
S23 0.00041 0.00145 0.00251
S24 -0.00093 -0.00058 0.00021
S25 0.00487 -0.00309 -0.00227
S26 0.00452 -0.00305 -0.00404
S27 -0.00751 -0.00574 -0.00296
S28 0.00270 -0.00292 -0.00046
S29 0.00450 -0.00145 0.00451
S30 0.01786 -0.00329 0.01416
S31 0.00061 -0.00010 0.00066
S32 0.00054 0.00118 0.00195
S33 -0.00062 -0.00017 -0.00145
S34 -0.00062 -0.00093 0.00201
S35 -0.00044 0.00077 -0.00238
S36 -0.00326 0.00162 -0.00176
Mn1 0.01324 0.01564 -0.01378
Mn2 0.01364 0.00101 0.02059
Mn3 0.00145 0.00209 0.00173
Mn4 0.00226 -0.00014 0.00025
Mn5 -0.00049 -0.00133 0.00033
Mn6 0.00160 -0.00696 0.00408
Mn7 -0.00186 0.00235 0.00059
Mn8 0.00146 0.00088 0.00084

Si6 moved by -0.01500 0.00002 0.00000
O1 0.00117 0.00235 0.00007
O2 -0.13891 -0.14241 0.08083
O3 0.00038 -0.00008 -0.00126
O4 0.00159 0.00262 -0.00359
Si1 -0.00666 -0.00052 0.00718
Si2 0.00218 0.00008 0.00270
Si3 -0.00431 0.00154 0.00193
Si4 0.00167 0.00139 0.00077
Si5 -0.02435 -0.03486 0.02095
Si6 0.40140 0.07743 -0.08069
Si7 -0.00030 -0.00152 0.00732
Si8 0.00373 -0.00597 -0.00162
Si9 -0.00239 0.00000 0.00072
Si10 0.02120 -0.00925 0.00781
Si11 -0.00199 -0.00184 -0.00030
Si12 -0.00166 -0.00345 0.00210
S1 0.00280 -0.00051 0.00044
S2 0.00220 -0.00182 -0.00016
S3 -0.00149 -0.00072 0.00286
S4 0.00254 0.00155 0.00020
S5 -0.00011 0.00154 -0.00064
S6 0.00112 -0.00060 0.00003
S7 -0.00242 0.00006 0.00093
S8 -0.00034 0.00126 0.00000
S9 -0.00219 0.00111 -0.00202
S10 0.00458 -0.00176 -0.00216
S11 0.00173 -0.00139 -0.00149
S12 0.00308 -0.00239 0.00026
S13 -0.15629 0.06084 -0.00247
S14 -0.01113 -0.00125 -0.00362
S15 0.00083 0.00062 -0.00808
S16 0.00794 0.00239 -0.00243
S17 0.00524 -0.00132 -0.00754
S18 -0.00190 0.01218 -0.00133
S19 -0.05056 0.04644 0.01102
S20 -0.00167 0.01105 -0.00841
S21 -0.00050 -0.00006 0.00016
S22 -0.00067 0.00066 0.00044
S23 0.00013 0.00188 0.00250
S24 0.00057 0.00032 0.00175
S25 -0.00449 0.00333 0.00046
S26 -0.00699 0.00804 0.00184
S27 0.00014 0.00684 0.00175
S28 0.00200 -0.00334 -0.00227
S29 -0.00052 -0.00364 -0.00567
S30 -0.01600 0.00291 -0.01511
S31 -0.00193 0.00005 -0.00017
S32 -0.00076 0.00244 0.00043
S33 -0.00015 0.00124 0.00270
S34 0.00296 0.00085 -0.00040
S35 0.00370 -0.00088 -0.00451
S36 -0.00078 0.00237 0.00176
Mn1 -0.01422 -0.01540 0.00737
Mn2 -0.01041 -0.00759 -0.01651
Mn3 -0.00125 -0.00175 -0.00299
Mn4 -0.00537 0.00076 0.00017
Mn5 -0.00087 0.00088 -0.00149
Mn6 0.00385 -0.00986 0.00518
Mn7 -0.00106 -0.00219 -0.00041
Mn8 -0.00408 -0.00064 0.00270

Si6 moved by 0.00208 0.01485 0.00002
O1 -0.00333 -0.00328 0.00274
O2 0.14580 0.20447 -0.09890
O3 0.00125 0.00232 -0.00201
O4 0.00052 0.00023 -0.00292
Si1 0.00460 0.00264 -0.00243
Si2 0.00117 -0.00107 0.00211
Si3 -0.00168 0.00586 -0.00002
Si4 -0.00130 0.00213 0.00140
Si5 0.03651 0.05721 -0.03580
Si6 -0.11979 -0.41952 0.06820
Si7 -0.00057 -0.00105 0.00360
Si8 0.00944 -0.00262 0.00062
Si9 -0.00188 -0.00234 0.00251
Si10 0.03201 0.01810 0.02898
Si11 0.00107 0.00238 0.00207
Si12 -0.00359 -0.00208 -0.00247
S1 0.00383 -0.00047 0.00108
S2 -0.00175 0.00284 -0.00170
S3 -0.00114 -0.00128 0.00277
S4 -0.00077 -0.00146 0.00033
S5 -0.00012 0.00152 -0.00064
S6 0.00069 -0.00083 0.00027
S7 -0.00127 0.00014 0.00057
S8 0.00094 0.00013 -0.00094
S9 -0.00235 0.00139 -0.00115
S10 -0.00005 -0.00421 -0.00215
S11 0.00199 -0.00129 -0.00403
S12 -0.00392 -0.00082 -0.00074
S13 -0.02692 0.03326 -0.00037
S14 -0.00179 0.01582 0.00488
S15 0.00172 -0.00568 0.00902
S16 -0.00602 -0.00618 0.00324
S17 0.00360 -0.00080 -0.00335
S18 -0.00767 -0.00944 0.00067
S19 -0.05118 0.11034 0.03739
S20 -0.00097 0.00890 -0.00419
S21 -0.00049 0.00039 -0.00001
S22 -0.00061 0.00155 -0.00003
S23 0.00061 0.00109 0.00074
S24 -0.00075 0.00043 0.00085
S25 -0.00917 0.00027 -0.00201
S26 -0.00796 0.00616 -0.00666
S27 -0.00270 0.00521 0.00063
S28 0.00192 -0.00323 -0.00195
S29 0.00050 -0.01015 -0.00615
S30 0.00657 0.00091 0.00299
S31 0.00016 -0.00041 0.00110
S32 0.00055 0.00119 0.00340
S33 -0.00318 0.00125 -0.00372
S34 0.00118 -0.00012 0.00034
S35 0.00115 -0.00160 -0.00199
S36 -0.00194 0.00136 -0.00060
Mn1 0.00313 -0.00499 -0.00310
Mn2 0.00353 -0.00700 -0.00166
Mn3 0.00275 0.00433 0.00310
Mn4 -0.00201 -0.00149 0.00052
Mn5 -0.00049 -0.00018 -0.00131
Mn6 0.00231 -0.00736 0.00382
Mn7 -0.00226 -0.00043 0.00382
Mn8 0.00014 0.00757 -0.00073

Si6 moved by -0.00208 -0.01485 -0.00002
O1 0.00527 0.00461 -0.00114
O2 -0.16404 -0.22234 0.11437
O3 -0.00060 -0.00236 0.00063
O4 0.00274 0.00545 -0.00539
Si1 -0.00501 -0.00406 0.00931
Si2 0.00149 0.00132 0.00041
Si3 -0.00055 -0.00328 0.00121
Si4 0.00164 0.00131 0.00147
Si5 -0.03303 -0.05403 0.03263
Si6 0.13577 0.42668 -0.08460
Si7 -0.00186 0.00095 0.00258
Si8 -0.00651 0.00248 -0.00138
Si9 -0.00255 0.00175 -0.00233
Si10 -0.03285 -0.01801 -0.02433
Si11 -0.00009 -0.00441 0.00097
Si12 -0.00279 -0.00490 0.00407
S1 0.00277 -0.00050 0.00005
S2 0.00029 0.00115 -0.00382
S3 -0.00083 -0.00160 0.00306
S4 0.00075 0.00371 -0.00023
S5 -0.00050 0.00223 -0.00075
S6 0.00097 -0.00058 0.00042
S7 -0.00189 -0.00009 0.00080
S8 -0.00016 0.00138 -0.00027
S9 -0.00198 0.00133 -0.00175
S10 0.00390 0.00052 -0.00085
S11 0.00163 -0.00227 -0.00100
S12 0.00367 -0.00198 0.00097
S13 0.02472 -0.03192 -0.00008
S14 0.00134 -0.01629 -0.00277
S15 0.00064 0.00185 -0.01112
S16 0.01031 0.00543 -0.00379
S17 0.00174 -0.00133 -0.00111
S18 -0.00112 0.01429 -0.00167
S19 0.05379 -0.10525 -0.03339
S20 -0.00102 0.00867 -0.00542
S21 0.00109 -0.00114 -0.00040
S22 -0.00103 0.00030 0.00186
S23 -0.00007 0.00224 0.00424
S24 0.00039 -0.00068 0.00111
S25 0.00948 0.00002 0.00020
S26 0.00541 -0.00112 0.00446
S27 -0.00466 -0.00407 -0.00182
S28 0.00278 -0.00303 -0.00080
S29 0.00350 0.00509 0.00500
S30 -0.00477 -0.00132 -0.00402
S31 -0.00149 0.00037 -0.00061
S32 -0.00078 0.00243 -0.00102
S33 0.00250 -0.00033 0.00494
S34 0.00116 0.00005 0.00126
S35 0.00213 0.00147 -0.00489
S36 -0.00212 0.00264 0.00055
Mn1 -0.00423 0.00511 -0.00328
Mn2 -0.00047 0.00038 0.00562
Mn3 -0.00259 -0.00400 -0.00439
Mn4 -0.00108 0.00218 -0.00006
Mn5 -0.00087 -0.00026 0.00014
Mn6 0.00315 -0.00948 0.00544
Mn7 -0.00065 0.00060 -0.00362
Mn8 -0.00280 -0.00735 0.00430

Si6 moved by 0.00463 0.00299 0.01395
O1 -0.00136 -0.00125 0.00272
O2 -0.00280 -0.00820 0.03447
O3 0.00076 0.00044 -0.00217
O4 0.00401 0.00733 -0.00982
Si1 0.00055 -0.00090 0.00418
Si2 0.00075 0.00056 0.00215
Si3 -0.00233 0.00136 -0.00344
Si4 -0.00158 0.00380 0.00350
Si5 -0.00193 -0.00519 0.00417
Si6 -0.06931 -0.04595 -0.25981
Si7 -0.00080 0.00011 0.00379
Si8 0.00604 -0.00030 0.00117
Si9 -0.00208 0.00109 0.00445
Si10 0.01059 0.01802 0.01987
Si11 0.00240 0.00050 0.01449
Si12 -0.00515 -0.00609 0.00506
S1 0.00352 -0.00105 -0.00033
S2 -0.00100 0.00278 -0.00304
S3 -0.00117 -0.00093 0.00274
S4 0.00110 -0.00012 0.00159
S5 0.00051 0.00133 0.00051
S6 0.00082 -0.00027 0.00032
S7 -0.00111 -0.00042 0.00013
S8 0.00078 0.00028 -0.00031
S9 -0.00199 0.00129 -0.00189
S10 0.00235 -0.00124 -0.00103
S11 0.00206 -0.00520 -0.00304
S12 0.00009 -0.00231 0.00072
S13 0.04442 -0.01335 0.02568
S14 0.00059 0.00771 0.15052
S15 0.00039 -0.00186 0.00037
S16 0.00340 0.00067 -0.00114
S17 -0.00247 -0.00054 -0.00024
S18 -0.00448 0.00349 -0.00023
S19 -0.01075 0.04515 0.03431
S20 -0.00049 0.00898 -0.00380
S21 0.00013 -0.00068 -0.00040
S22 -0.00160 0.00056 -0.00089
S23 -0.00003 0.00170 0.00085
S24 -0.00090 0.00002 0.00065
S25 -0.00492 -0.00106 -0.00198
S26 -0.00415 0.00125 -0.00652
S27 -0.00510 0.00158 -0.00027
S28 0.00191 -0.00458 -0.00300
S29 0.00288 -0.00363 -0.00267
S30 0.03271 -0.01398 0.00037
S31 -0.00040 0.00042 -0.00080
S32 -0.00020 0.00240 -0.00061
S33 -0.00657 0.00769 -0.01016
S34 -0.00098 -0.00135 -0.00140
S35 0.00183 -0.00018 -0.00398
S36 -0.00348 0.00042 -0.00467
Mn1 0.00385 0.00467 -0.01101
Mn2 0.00838 -0.00558 0.00339
Mn3 0.00085 0.00177 -0.00426
Mn4 0.00336 0.00433 0.00513
Mn5 -0.00097 -0.00031 0.00157
Mn6 0.00270 -0.00916 0.00522
Mn7 -0.00171 0.00223 0.00689
Mn8 -0.00192 0.00180 0.00189

Si6 moved by -0.00463 -0.00299 -0.01395
O1 0.00332 0.00259 -0.00113
O2 0.00112 0.00766 -0.03170
O3 -0.00010 -0.00048 0.00079
O4 -0.00077 -0.00170 0.00155
Si1 -0.00094 -0.00052 0.00265
Si2 0.00191 -0.00031 0.00038
Si3 0.00011 0.00122 0.00467
Si4 0.00192 -0.00037 -0.00064
Si5 0.00608 0.00889 -0.00804
Si6 0.06685 0.04073 0.27416
Si7 -0.00167 -0.00016 0.00236
Si8 -0.00319 0.00018 -0.00198
Si9 -0.00237 -0.00169 -0.00430
Si10 -0.01157 -0.01786 -0.01553
Si11 -0.00142 -0.00255 -0.01157
Si12 -0.00120 -0.00085 -0.00349
S1 0.00307 0.00008 0.00146
S2 -0.00048 0.00124 -0.00248
S3 -0.00079 -0.00196 0.00308
S4 -0.00114 0.00236 -0.00151
S5 -0.00113 0.00243 -0.00191
S6 0.00083 -0.00113 0.00038
S7 -0.00205 0.00048 0.00123
S8 0.00000 0.00123 -0.00092
S9 -0.00234 0.00143 -0.00100
S10 0.00149 -0.00245 -0.00196
S11 0.00155 0.00169 -0.00201
S12 -0.00037 -0.00049 -0.00047
S13 -0.04598 0.01407 -0.02690
S14 -0.00241 -0.00775 -0.16151
S15 0.00198 -0.00198 -0.00244
S16 0.00083 -0.00145 0.00062
S17 0.00788 -0.00161 -0.00420
S18 -0.00439 0.00122 -0.00072
S19 0.01583 -0.04531 -0.03381
S20 -0.00150 0.00857 -0.00582
S21 0.00047 -0.00008 0.00000
S22 -0.00002 0.00129 0.00272
S23 0.00057 0.00163 0.00416
S24 0.00054 -0.00027 0.00132
S25 0.00533 0.00133 0.00022
S26 0.00163 0.00370 0.00436
S27 -0.00224 -0.00045 -0.00091
S28 0.00281 -0.00168 0.00028
S29 0.00111 -0.00148 0.00154
S30 -0.03136 0.01374 -0.00138
S31 -0.00093 -0.00047 0.00129
S32 -0.00003 0.00122 0.00299
S33 0.00589 -0.00677 0.01146
S34 0.00334 0.00128 0.00303
S35 0.00144 0.00007 -0.00288
S36 -0.00057 0.00358 0.00464
Mn1 -0.00503 -0.00454 0.00473
Mn2 -0.00522 -0.00100 0.00057
Mn3 -0.00065 -0.00143 0.00303
Mn4 -0.00647 -0.00371 -0.00473
Mn5 -0.00038 -0.00013 -0.00275
Mn6 0.00276 -0.00767 0.00404
Mn7 -0.00122 -0.00205 -0.00670
Mn8 -0.00070 -0.00155 0.00165

Si7 moved by 0.01500 -0.00002 0.00000
O1 0.00167 0.00164 -0.00014
O2 -0.00115 -0.00102 0.00184
O3 -0.00089 -0.01396 0.00062
O4 -0.00686 -0.00356 -0.00182
Si1 -0.00077 -0.00032 0.00382
Si2 0.00484 0.00585 -0.00428
Si3 -0.00190 0.00000 0.00084
Si4 0.00195 0.00012 0.00096
Si5 0.00215 0.00165 -0.00115
Si6 -0.00266 0.00032 0.00073
Si7 -0.26527 0.03154 -0.01496
Si8 0.00123 0.00114 0.00189
Si9 -0.03054 0.02845 0.01115
Si10 0.00214 -0.00060 0.00027
Si11 0.03047 0.00347 0.00357
Si12 0.00360 0.00083 -0.00119
S1 0.00204 -0.00090 0.00034
S2 -0.00070 0.00179 -0.00319
S3 -0.00190 -0.00256 0.00257
S4 0.00033 0.00120 0.00016
S5 0.00010 0.00277 -0.00034
S6 0.00167 -0.00098 0.00151
S7 -0.00222 -0.00016 0.00125
S8 -0.00116 0.00248 -0.00033
S9 -0.00214 0.00072 -0.00177
S10 0.00215 -0.00163 -0.00131
S11 0.00089 0.00024 -0.00274
S12 -0.00061 -0.00143 0.00016
S13 0.00040 -0.00066 -0.00106
S14 -0.00175 0.00043 -0.00128
S15 0.00131 -0.00170 -0.00117
S16 0.00219 -0.00043 -0.00047
S17 0.04683 -0.04802 0.03569
S18 -0.00451 0.00245 -0.00045
S19 0.00293 -0.00103 0.00028
S20 0.04966 -0.04157 -0.04284
S21 0.00066 -0.00319 -0.00091
S22 0.00862 0.00190 0.00270
S23 0.00301 -0.00089 -0.00509
S24 -0.00032 -0.00037 0.00072
S25 -0.00186 -0.00031 0.00097
S26 -0.00210 0.00277 -0.00021
S27 -0.00382 -0.00095 -0.00191
S28 0.11576 0.02240 0.05776
S29 0.00131 -0.00158 0.00259
S30 0.00431 -0.00264 0.00085
S31 -0.00370 0.00058 -0.00051
S32 -0.00056 0.00140 0.00112
S33 -0.00360 0.00179 -0.00254
S34 0.04904 0.03086 -0.04125
S35 0.00194 -0.00030 -0.00369
S36 -0.00745 0.00557 0.00085
Mn1 -0.00852 0.01224 -0.00414
Mn2 0.00260 -0.00283 0.00253
Mn3 0.00054 -0.00059 -0.00084
Mn4 0.00676 -0.00943 -0.00053
Mn5 -0.00146 0.00007 0.00021
Mn6 0.00540 -0.01553 0.00972
Mn7 0.00176 -0.00800 -0.00663
Mn8 -0.00185 0.00050 0.00106

Si7 moved by -0.01500 0.00002 0.00000
O1 0.00028 -0.00030 0.00175
O2 -0.00225 -0.00178 0.00260
O3 0.00158 0.01397 -0.00200
O4 0.01025 0.00931 -0.00645
Si1 0.00036 -0.00111 0.00307
Si2 -0.00221 -0.00562 0.00684
Si3 -0.00033 0.00257 0.00034
Si4 -0.00161 0.00331 0.00193
Si5 0.00188 0.00184 -0.00248
Si6 -0.00079 -0.00125 -0.00049
Si7 0.26461 -0.03130 0.02631
Si8 0.00162 -0.00126 -0.00268
Si9 0.02613 -0.02918 -0.01099
Si10 -0.00301 0.00051 0.00416
Si11 -0.02947 -0.00538 -0.00083
Si12 -0.01001 -0.00783 0.00281
S1 0.00456 -0.00007 0.00078
S2 -0.00077 0.00222 -0.00234
S3 -0.00004 -0.00031 0.00326
S4 -0.00037 0.00106 -0.00006
S5 -0.00072 0.00097 -0.00105
S6 -0.00002 -0.00043 -0.00083
S7 -0.00093 0.00022 0.00011
S8 0.00193 -0.00095 -0.00090
S9 -0.00218 0.00201 -0.00114
S10 0.00171 -0.00204 -0.00167
S11 0.00271 -0.00377 -0.00232
S12 0.00036 -0.00138 0.00008
S13 -0.00165 0.00144 0.00046
S14 0.00121 -0.00091 0.00206
S15 0.00105 -0.00213 -0.00097
S16 0.00211 -0.00030 -0.00009
S17 -0.04175 0.04499 -0.03933
S18 -0.00433 0.00238 -0.00051
S19 0.00289 -0.00050 0.00015
S20 -0.05163 0.06056 0.03430
S21 -0.00007 0.00244 0.00053
S22 -0.01029 -0.00003 -0.00086
S23 -0.00247 0.00425 0.01012
S24 -0.00003 0.00011 0.00124
S25 0.00226 0.00059 -0.00274
S26 -0.00041 0.00225 -0.00195
S27 -0.00352 0.00207 0.00072
S28 -0.11494 -0.03126 -0.06476
S29 0.00265 -0.00353 -0.00380
S30 -0.00253 0.00227 -0.00187
S31 0.00239 -0.00062 0.00099
S32 0.00033 0.00223 0.00125
S33 0.00289 -0.00084 0.00382
S34 -0.04462 -0.02924 0.04021
S35 0.00133 0.00018 -0.00319
S36 0.00344 -0.00161 -0.00087
Mn1 0.00739 -0.01207 -0.00229
Mn2 0.00048 -0.00372 0.00148
Mn3 -0.00035 0.00092 -0.00045
Mn4 -0.00981 0.01000 0.00101
Mn5 0.00010 -0.00052 -0.00137
Mn6 0.00006 -0.00134 -0.00040
Mn7 -0.00466 0.00819 0.00682
Mn8 -0.00079 -0.00026 0.00250

Si7 moved by 0.00208 0.01485 0.00002
O1 0.00071 0.00106 -0.00046
O2 -0.00215 -0.00175 0.00246
O3 -0.00282 -0.00709 0.00006
O4 -0.00261 -0.00118 -0.00358
Si1 0.00004 0.00007 0.00283
Si2 0.00282 0.00739 0.00111
Si3 -0.00161 0.00118 0.00082
Si4 -0.00062 0.00457 0.00091
Si5 0.00140 0.00230 -0.00197
Si6 -0.00040 -0.00156 0.00011
Si7 -0.00691 -0.27931 0.00282
Si8 0.00533 -0.00131 0.00313
Si9 -0.00328 0.02291 0.01550
Si10 -0.00117 -0.00336 0.00270
Si11 0.02243 0.00100 0.01204
Si12 -0.00322 0.00003 -0.00023
S1 0.00338 -0.00166 0.00029
S2 -0.00070 0.00140 -0.00233
S3 -0.00199 0.00056 0.00190
S4 0.00029 0.00101 0.00000
S5 -0.00014 0.00097 0.00016
S6 0.00126 -0.00211 0.00018
S7 -0.00159 -0.00113 0.00077
S8 0.00222 -0.00213 -0.00070
S9 -0.00202 -0.00232 -0.00114
S10 0.00208 -0.00209 -0.00156
S11 0.00314 -0.00442 -0.00228
S12 -0.00061 -0.00082 0.00021
S13 -0.00179 0.00172 0.00019
S14 0.00243 0.00106 0.00091
S15 0.00181 -0.00195 -0.00094
S16 0.00224 -0.00065 0.00000
S17 -0.03295 0.09265 -0.06957
S18 -0.00420 0.00184 -0.00050
S19 0.00288 0.00035 0.00050
S20 -0.04854 0.10494 0.05187
S21 0.00029 -0.00283 -0.00121
S22 0.00483 0.00092 -0.00261
S23 0.00046 0.00145 -0.00155
S24 -0.00071 0.00013 0.00101
S25 -0.00089 0.00072 -0.00308
S26 -0.00165 0.00357 -0.00133
S27 -0.00499 0.00231 -0.00077
S28 0.05339 0.03150 0.03609
S29 0.00209 -0.00138 0.00134
S30 -0.00108 -0.00285 -0.00025
S31 0.00086 -0.00104 0.00165
S32 0.00028 0.00092 0.00165
S33 -0.00149 0.00272 -0.00252
S34 0.02810 0.04428 -0.04368
S35 0.00170 -0.00036 -0.00293
S36 -0.00778 0.00891 -0.00197
Mn1 0.00931 -0.01858 0.00072
Mn2 0.00200 -0.00306 0.00154
Mn3 -0.00047 0.00136 -0.00046
Mn4 -0.01392 0.00286 0.00478
Mn5 -0.00088 0.00085 -0.00176
Mn6 -0.00218 0.00484 0.00086
Mn7 -0.00059 -0.01017 -0.00304
Mn8 -0.00179 0.00074 0.00133

Si7 moved by -0.00208 -0.01485 -0.00002
O1 0.00125 0.00028 0.00206
O2 -0.00126 -0.00106 0.00199
O3 0.00351 0.00702 -0.00142
O4 0.00598 0.00692 -0.00471
Si1 -0.00044 -0.00151 0.00407
Si2 -0.00017 -0.00713 0.00141
Si3 -0.00061 0.00138 0.00038
Si4 0.00096 -0.00113 0.00198
Si5 0.00263 0.00119 -0.00166
Si6 -0.00306 0.00063 0.00011
Si7 0.00523 0.27836 -0.00026
Si8 -0.00248 0.00120 -0.00391
Si9 -0.00139 -0.02348 -0.01549
Si10 0.00029 0.00326 0.00173
Si11 -0.02152 -0.00294 -0.00914
Si12 -0.00319 -0.00702 0.00185
S1 0.00322 0.00069 0.00083
S2 -0.00077 0.00261 -0.00320
S3 0.00003 -0.00344 0.00392
S4 -0.00032 0.00125 0.00009
S5 -0.00048 0.00278 -0.00155
S6 0.00040 0.00070 0.00052
S7 -0.00156 0.00118 0.00059
S8 -0.00144 0.00364 -0.00052
S9 -0.00230 0.00503 -0.00175
S10 0.00179 -0.00159 -0.00142
S11 0.00047 0.00087 -0.00278
S12 0.00035 -0.00200 0.00003
S13 0.00055 -0.00094 -0.00078
S14 -0.00293 -0.00153 -0.00013
S15 0.00055 -0.00188 -0.00120
S16 0.00206 -0.00008 -0.00055
S17 0.04052 -0.09710 0.06875
S18 -0.00464 0.00299 -0.00046
S19 0.00295 -0.00187 -0.00007
S20 0.04386 -0.08449 -0.05814
S21 0.00031 0.00206 0.00084
S22 -0.00646 0.00094 0.00447
S23 0.00011 0.00187 0.00651
S24 0.00035 -0.00039 0.00094
S25 0.00129 -0.00046 0.00129
S26 -0.00087 0.00145 -0.00082
S27 -0.00235 -0.00119 -0.00043
S28 -0.05033 -0.03808 -0.04033
S29 0.00187 -0.00373 -0.00254
S30 0.00280 0.00248 -0.00078
S31 -0.00216 0.00099 -0.00116
S32 -0.00051 0.00271 0.00071
S33 0.00079 -0.00177 0.00379
S34 -0.02420 -0.04393 0.04368
S35 0.00158 0.00024 -0.00396
S36 0.00371 -0.00493 0.00192
Mn1 -0.01047 0.01874 -0.00711
Mn2 0.00108 -0.00349 0.00247
Mn3 0.00066 -0.00103 -0.00082
Mn4 0.01085 -0.00218 -0.00431
Mn5 -0.00048 -0.00130 0.00060
Mn6 0.00758 -0.02163 0.00846
Mn7 -0.00230 0.01034 0.00320
Mn8 -0.00085 -0.00050 0.00223

Si7 moved by 0.00463 0.00299 0.01395
O1 0.00116 0.00115 -0.00154
O2 -0.00020 -0.00048 0.00094
O3 -0.00317 -0.01853 0.00140
O4 0.01146 0.01020 -0.00523
Si1 0.00018 -0.00114 0.00526
Si2 0.00525 0.00956 -0.00731
Si3 -0.00094 0.00081 0.00225
Si4 -0.00085 0.00203 -0.00507
Si5 0.00204 0.00137 0.00032
Si6 -0.00567 0.00056 0.00208
Si7 -0.09220 -0.04062 -0.30648
Si8 0.00272 0.00259 0.00573
Si9 -0.01946 0.03703 0.02362
Si10 -0.00094 0.00006 0.00549
Si11 -0.01226 0.00139 -0.01600
Si12 -0.00536 -0.00679 0.00272
S1 0.00362 0.00034 0.00166
S2 -0.00091 0.00216 -0.00370
S3 -0.00352 -0.00332 0.00202
S4 -0.00021 0.00136 -0.00071
S5 0.00044 0.00236 -0.00046
S6 0.00236 -0.00069 0.00266
S7 -0.00240 -0.00100 0.00271
S8 0.00246 -0.00168 0.00081
S9 -0.00265 -0.00164 0.00076
S10 0.00175 -0.00206 -0.00210
S11 0.00133 -0.00095 -0.00052
S12 -0.00024 -0.00132 0.00003
S13 0.00115 0.00085 -0.00316
S14 -0.00069 -0.00109 -0.00174
S15 0.00124 -0.00186 -0.00157
S16 0.00216 -0.00024 -0.00105
S17 0.03991 -0.06603 0.08946
S18 -0.00444 0.00239 -0.00127
S19 0.00335 -0.00170 -0.00087
S20 -0.03426 0.06993 0.07157
S21 0.00075 -0.00301 -0.00130
S22 0.00851 -0.00292 0.00292
S23 0.00111 0.00063 -0.00321
S24 -0.00102 -0.00095 -0.00045
S25 0.00019 -0.00052 -0.00298
S26 -0.00076 0.00209 -0.00339
S27 -0.00451 -0.00100 -0.00469
S28 0.10595 0.03298 0.07517
S29 0.00238 -0.00209 -0.00234
S30 0.00243 0.00088 0.00115
S31 0.00151 0.00016 0.00188
S32 0.00014 0.00173 0.00114
S33 -0.00062 -0.00011 0.00473
S34 -0.01078 -0.02047 0.05539
S35 0.00134 0.00058 -0.00424
S36 0.00050 0.00004 0.00300
Mn1 -0.00268 0.00167 0.02114
Mn2 0.00200 -0.00282 0.00470
Mn3 -0.00019 0.00040 0.00101
Mn4 0.00754 -0.00207 -0.01374
Mn5 -0.00085 -0.00054 -0.00066
Mn6 0.00100 0.00082 -0.00597
Mn7 -0.00478 0.00003 0.00508
Mn8 -0.00137 -0.00048 0.00297

Si7 moved by -0.00463 -0.00299 -0.01395
O1 0.00079 0.00018 0.00315
O2 -0.00321 -0.00234 0.00350
O3 0.00386 0.01850 -0.00276
O4 -0.00816 -0.00450 -0.00305
Si1 -0.00059 -0.00029 0.00163
Si2 -0.00261 -0.00932 0.00985
Si3 -0.00128 0.00175 -0.00106
Si4 0.00118 0.00141 0.00795
Si5 0.00200 0.00212 -0.00395
Si6 0.00221 -0.00149 -0.00186
Si7 0.09717 0.04531 0.31350
Si8 0.00013 -0.00269 -0.00652
Si9 0.01486 -0.03779 -0.02363
Si10 0.00006 -0.00016 -0.00105
Si11 0.01313 -0.00349 0.01890
Si12 -0.00105 -0.00019 -0.00112
S1 0.00298 -0.00132 -0.00054
S2 -0.00056 0.00186 -0.00183
S3 0.00156 0.00046 0.00380
S4 0.00018 0.00090 0.00080
S5 -0.00106 0.00138 -0.00092
S6 -0.00070 -0.00071 -0.00197
S7 -0.00075 0.00106 -0.00135
S8 -0.00167 0.00319 -0.00202
S9 -0.00169 0.00437 -0.00365
S10 0.00212 -0.00162 -0.00088
S11 0.00227 -0.00260 -0.00452
S12 -0.00002 -0.00150 0.00022
S13 -0.00239 -0.00007 0.00257
S14 0.00017 0.00062 0.00251
S15 0.00112 -0.00197 -0.00057
S16 0.00214 -0.00049 0.00049
S17 -0.03304 0.06012 -0.09155
S18 -0.00440 0.00244 0.00031
S19 0.00248 0.00018 0.00130
S20 0.03015 -0.04979 -0.07977
S21 -0.00016 0.00225 0.00093
S22 -0.01018 0.00477 -0.00104
S23 -0.00054 0.00271 0.00819
S24 0.00067 0.00068 0.00241
S25 0.00021 0.00079 0.00119
S26 -0.00174 0.00294 0.00123
S27 -0.00284 0.00212 0.00349
S28 -0.10826 -0.04303 -0.08274
S29 0.00158 -0.00302 0.00112
S30 -0.00067 -0.00126 -0.00218
S31 -0.00281 -0.00022 -0.00137
S32 -0.00037 0.00190 0.00123
S33 -0.00009 0.00107 -0.00346
S34 0.01355 0.02075 -0.05371
S35 0.00194 -0.00070 -0.00264
S36 -0.00451 0.00392 -0.00302
Mn1 0.00146 -0.00151 -0.02718
Mn2 0.00108 -0.00374 -0.00069
Mn3 0.00038 -0.00007 -0.00229
Mn4 -0.01064 0.00278 0.01417
Mn5 -0.00051 0.00009 -0.00050
Mn6 0.00448 -0.01765 0.01524
Mn7 0.00187 0.00019 -0.00487
Mn8 -0.00128 0.00072 0.00058

Si8 moved by 0.01500 -0.00002 0.00000
O1 0.10679 0.11458 -0.09667
O2 -0.00271 -0.00438 0.00246
O3 0.00000 0.00009 -0.00098
O4 0.00204 0.00323 -0.00393
Si1 0.00338 0.00040 0.00645
Si2 0.00057 -0.00042 -0.00028
Si3 0.02068 0.03425 -0.01637
Si4 0.00042 0.00084 0.00200
Si5 0.00521 0.00238 -0.00221
Si6 -0.00404 0.00791 0.00404
Si7 -0.00140 0.00393 0.00371
Si8 -0.31153 -0.07836 0.08395
Si9 -0.00007 -0.00015 0.00158
Si10 0.03134 0.01628 -0.02647
Si11 -0.00044 -0.00164 0.00039
Si12 -0.00392 -0.00368 0.00029
S1 0.00325 -0.00032 0.00051
S2 -0.00064 0.00208 -0.00440
S3 -0.00200 -0.00086 0.00461
S4 -0.00640 -0.00117 0.00014
S5 -0.00094 -0.00147 0.00150
S6 0.00177 -0.00061 0.00084
S7 -0.00108 0.00028 0.00063
S8 -0.00016 0.00154 -0.00065
S9 -0.00189 0.00170 -0.00131
S10 -0.00060 -0.00879 -0.00368
S11 0.00152 -0.00176 -0.00226
S12 0.00005 -0.00089 0.00019
S13 0.00414 -0.00327 0.00001
S14 -0.00081 -0.00087 -0.00068
S15 0.00074 -0.00192 -0.00094
S16 -0.00005 -0.00047 -0.00070
S17 0.00297 -0.00181 -0.00132
S18 -0.00593 0.00281 -0.00076
S19 -0.00376 -0.00760 -0.00129
S20 0.00002 0.00750 -0.00752
S21 0.01462 0.00092 0.00966
S22 -0.00249 0.00062 0.00140
S23 0.00006 -0.00092 0.00214
S24 0.01159 -0.00114 -0.01016
S25 0.10844 -0.02428 0.05028
S26 -0.00124 -0.00308 0.00577
S27 0.04942 -0.05374 -0.01519
S28 0.00175 -0.00407 -0.00276
S29 -0.00371 -0.00087 0.00656
S30 0.00196 -0.00096 -0.00082
S31 -0.00043 -0.00002 -0.00004
S32 -0.00022 0.00161 0.00126
S33 -0.00004 0.00064 0.00100
S34 0.00151 -0.00031 0.00134
S35 0.00044 0.00017 -0.00422
S36 -0.00168 0.00235 0.00083
Mn1 -0.01373 0.01320 0.00142
Mn2 -0.00847 0.00132 0.00639
Mn3 0.00241 0.00083 -0.00124
Mn4 -0.00131 0.00079 -0.00021
Mn5 -0.00084 -0.00040 0.00008
Mn6 0.00259 -0.00978 0.00576
Mn7 -0.00096 0.00065 -0.00407
Mn8 0.00378 -0.00291 0.00394

Si8 moved by -0.01500 0.00002 0.00000
O1 -0.10402 -0.10801 0.09378
O2 -0.00069 0.00156 0.00198
O3 0.00068 -0.00008 -0.00045
O4 0.00121 0.00242 -0.00437
Si1 -0.00384 -0.00184 0.00038
Si2 0.00209 0.00066 0.00285
Si3 -0.02314 -0.03158 0.01741
Si4 -0.00009 0.00260 0.00087
Si5 -0.00119 0.00113 -0.00143
Si6 0.00054 -0.00883 -0.00382
Si7 -0.00102 -0.00401 0.00251
Si8 0.32437 0.07318 -0.07423
Si9 -0.00437 -0.00047 -0.00136
Si10 -0.03257 -0.01641 0.03085
Si11 0.00143 -0.00038 0.00266
Si12 -0.00245 -0.00328 0.00131
S1 0.00335 -0.00066 0.00061
S2 -0.00082 0.00193 -0.00111
S3 0.00005 -0.00201 0.00117
S4 0.00640 0.00339 -0.00003
S5 0.00033 0.00528 -0.00290
S6 -0.00013 -0.00080 -0.00016
S7 -0.00208 -0.00023 0.00073
S8 0.00094 -0.00003 -0.00056
S9 -0.00245 0.00103 -0.00159
S10 0.00450 0.00517 0.00073
S11 0.00208 -0.00179 -0.00279
S12 -0.00031 -0.00193 0.00005
S13 -0.00537 0.00407 -0.00058
S14 0.00027 0.00040 0.00147
S15 0.00163 -0.00191 -0.00120
S16 0.00437 -0.00028 0.00015
S17 0.00237 -0.00032 -0.00316
S18 -0.00290 0.00201 -0.00019
S19 0.00951 0.00599 0.00175
S20 -0.00202 0.01006 -0.00208
S21 -0.01419 -0.00170 -0.01043
S22 0.00084 0.00124 0.00041
S23 0.00054 0.00414 0.00286
S24 -0.01236 0.00082 0.01113
S25 -0.11755 0.02531 -0.05611
S26 -0.00126 0.00814 -0.00795
S27 -0.05720 0.05393 0.01364
S28 0.00293 -0.00219 -0.00003
S29 0.00771 -0.00424 -0.00780
S30 -0.00017 0.00059 -0.00019
S31 -0.00089 -0.00002 0.00053
S32 -0.00001 0.00202 0.00110
S33 -0.00066 0.00030 0.00025
S34 0.00083 0.00023 0.00025
S35 0.00285 -0.00030 -0.00266
S36 -0.00237 0.00164 -0.00088
Mn1 0.01271 -0.01302 -0.00776
Mn2 0.01163 -0.00785 -0.00240
Mn3 -0.00222 -0.00050 -0.00004
Mn4 -0.00178 -0.00014 0.00067
Mn5 -0.00052 -0.00005 -0.00124
Mn6 0.00287 -0.00705 0.00351
Mn7 -0.00193 -0.00050 0.00429
Mn8 -0.00643 0.00318 -0.00041

Si8 moved by 0.00208 0.01485 0.00002
O1 0.13425 0.20568 -0.15268
O2 -0.00498 -0.00493 0.00429
O3 -0.00024 -0.00073 -0.00041
O4 0.00238 0.00428 -0.00509
Si1 0.00605 0.00601 0.01037
Si2 0.00072 -0.00033 -0.00154
Si3 0.03222 0.05800 -0.02913
Si4 -0.00009 0.00215 0.00132
Si5 0.00237 0.00620 -0.00261
Si6 0.00381 -0.00265 -0.00083
Si7 -0.00007 -0.00090 0.00589
Si8 -0.12664 -0.43856 0.10698
Si9 -0.00079 0.00280 0.00228
Si10 0.00671 0.00062 0.00335
Si11 0.00002 -0.00147 0.00327
Si12 -0.00328 -0.00500 0.00090
S1 0.00326 -0.00026 0.00067
S2 -0.00004 -0.00406 -0.00224
S3 -0.00260 0.00064 0.00496
S4 -0.01148 -0.00434 0.00079
S5 -0.00088 -0.00341 0.00187
S6 0.00246 -0.00067 0.00134
S7 -0.00112 0.00012 0.00125
S8 -0.00004 0.00107 0.00046
S9 -0.00174 0.00174 -0.00088
S10 -0.00225 -0.01203 -0.00571
S11 0.00186 -0.00291 -0.00198
S12 0.00000 -0.00088 -0.00028
S13 -0.00816 -0.00079 -0.00163
S14 -0.00088 0.00022 0.00001
S15 0.00110 -0.00231 -0.00102
S16 0.00068 -0.00277 -0.00076
S17 0.00300 -0.00210 -0.00677
S18 -0.00492 0.00042 -0.00123
S19 0.00544 0.00132 0.00025
S20 -0.00189 0.01078 -0.00737
S21 0.00891 -0.00296 0.00451
S22 -0.00207 0.00016 0.00033
S23 -0.00203 0.00337 -0.00411
S24 -0.00364 0.02958 0.03506
S25 0.00194 0.01678 -0.00078
S26 -0.00536 0.00477 0.00195
S27 -0.06252 0.12901 0.02711
S28 0.00144 -0.00379 -0.00225
S29 -0.00002 -0.00018 0.00068
S30 0.00076 -0.00051 0.00008
S31 -0.00066 0.00050 0.00035
S32 -0.00040 0.00157 0.00145
S33 -0.00016 -0.00006 -0.00062
S34 0.00136 0.00024 0.00015
S35 0.00135 -0.00199 -0.00498
S36 -0.00179 0.00194 -0.00052
Mn1 0.01308 0.00320 0.01575
Mn2 0.01449 0.01377 -0.00833
Mn3 0.00184 0.00323 -0.00203
Mn4 -0.00259 0.00219 0.00107
Mn5 -0.00174 0.00043 -0.00115
Mn6 0.00263 -0.01072 0.00480
Mn7 -0.00085 -0.00103 -0.00141
Mn8 0.00179 -0.00045 0.00479

Si8 moved by -0.00208 -0.01485 -0.00002
O1 -0.12162 -0.19257 0.14066
O2 0.00157 0.00211 0.00016
O3 0.00089 0.00069 -0.00097
O4 0.00087 0.00138 -0.00321
Si1 -0.00640 -0.00743 -0.00346
Si2 0.00195 0.00060 0.00409
Si3 -0.03404 -0.05527 0.02974
Si4 0.00043 0.00128 0.00156
Si5 0.00167 -0.00270 -0.00103
Si6 -0.00731 0.00176 0.00105
Si7 -0.00239 0.00084 0.00028
Si8 0.11303 0.43567 -0.09070
Si9 -0.00367 -0.00340 -0.00210
Si10 -0.00756 -0.00055 0.00095
Si11 0.00095 -0.00056 -0.00024
Si12 -0.00308 -0.00196 0.00071
S1 0.00333 -0.00072 0.00044
S2 -0.00144 0.00810 -0.00331
S3 0.00064 -0.00350 0.00083
S4 0.01149 0.00661 -0.00067
S5 0.00026 0.00719 -0.00323
S6 -0.00081 -0.00073 -0.00066
S7 -0.00204 -0.00007 0.00011
S8 0.00082 0.00044 -0.00168
S9 -0.00259 0.00098 -0.00203
S10 0.00606 0.00832 0.00273
S11 0.00174 -0.00064 -0.00307
S12 -0.00026 -0.00193 0.00052
S13 0.00698 0.00156 0.00106
S14 0.00035 -0.00069 0.00078
S15 0.00126 -0.00152 -0.00112
S16 0.00360 0.00202 0.00020
S17 0.00235 -0.00003 0.00234
S18 -0.00391 0.00442 0.00027
S19 0.00035 -0.00290 0.00018
S20 -0.00009 0.00676 -0.00224
S21 -0.00825 0.00228 -0.00483
S22 0.00043 0.00169 0.00149
S23 0.00252 -0.00003 0.00908
S24 0.00339 -0.03032 -0.03360
S25 -0.00056 -0.01650 -0.00069
S26 0.00290 0.00021 -0.00411
S27 0.05959 -0.13663 -0.03093
S28 0.00328 -0.00247 -0.00049
S29 0.00397 -0.00494 -0.00185
S30 0.00103 0.00014 -0.00109
S31 -0.00067 -0.00053 0.00013
S32 0.00017 0.00206 0.00091
S33 -0.00054 0.00101 0.00188
S34 0.00098 -0.00032 0.00145
S35 0.00190 0.00188 -0.00191
S36 -0.00225 0.00205 0.00048
Mn1 -0.01432 -0.00303 -0.02225
Mn2 -0.01152 -0.02053 0.01240
Mn3 -0.00165 -0.00292 0.00075
Mn4 -0.00050 -0.00153 -0.00062
Mn5 0.00038 -0.00089 0.00001
Mn6 0.00283 -0.00612 0.00447
Mn7 -0.00207 0.00120 0.00162
Mn8 -0.00443 0.00068 -0.00126

Si8 moved by 0.00463 0.00299 0.01395
O1 -0.03538 -0.05306 0.07865
O2 -0.00309 -0.00372 0.00350
O3 0.00238 0.00506 -0.00616
O4 0.00210 0.00292 -0.00524
Si1 -0.00289 0.00138 -0.00088
Si2 -0.00023 -0.00226 0.00486
Si3 -0.00725 -0.01082 0.00811
Si4 0.00068 0.00140 0.00330
Si5 0.00252 0.00232 -0.00587
Si6 -0.00009 0.00220 0.00205
Si7 0.00110 0.00390 0.00862
Si8 -0.03644 -0.02836 -0.34552
Si9 0.00047 -0.00186 0.01411
Si10 0.01174 0.01175 -0.02475
Si11 0.00035 0.00015 0.00465
Si12 -0.00471 -0.00247 0.00152
S1 0.00339 -0.00102 -0.00008
S2 0.00000 -0.00007 -0.00028
S3 -0.00018 -0.00248 0.00325
S4 0.00395 0.00295 -0.00026
S5 -0.00031 0.00232 -0.00157
S6 0.00015 -0.00040 -0.00085
S7 -0.00138 0.00022 -0.00013
S8 0.00028 0.00105 -0.00198
S9 -0.00220 0.00172 -0.00219
S10 0.00265 0.00214 0.00060
S11 0.00157 -0.00135 -0.00368
S12 0.00054 -0.00100 0.00007
S13 -0.00258 -0.00176 -0.00062
S14 -0.00092 -0.00041 0.00004
S15 0.00085 -0.00190 0.00013
S16 0.00245 -0.00117 0.00099
S17 0.00260 -0.00189 -0.00496
S18 -0.00453 0.00305 0.00065
S19 -0.00186 -0.00486 -0.00026
S20 -0.00132 0.00799 -0.00910
S21 0.03200 -0.01383 0.00287
S22 -0.00526 0.00072 -0.00250
S23 -0.00263 0.00969 -0.00624
S24 -0.01635 0.04633 0.16953
S25 0.07179 -0.01299 0.06504
S26 -0.00079 0.00149 0.00573
S27 -0.01824 0.03938 0.03268
S28 0.00047 -0.00547 -0.00509
S29 -0.00299 -0.00159 0.00792
S30 0.00090 -0.00051 -0.00117
S31 -0.00102 -0.00099 -0.00062
S32 -0.00078 0.00190 0.00146
S33 -0.00066 0.00034 -0.00077
S34 0.00078 -0.00049 -0.00001
S35 0.00164 -0.00227 -0.00136
S36 -0.00161 0.00115 -0.00118
Mn1 0.00148 0.01390 0.01099
Mn2 0.00477 -0.00103 -0.00443
Mn3 -0.00016 -0.00095 0.00059
Mn4 -0.00104 0.00083 0.00273
Mn5 -0.00059 0.00117 -0.00102
Mn6 0.00350 -0.00894 0.00669
Mn7 -0.00068 0.00087 -0.00151
Mn8 0.00107 -0.00037 -0.00106

Si8 moved by -0.00463 -0.00299 -0.01395
O1 0.03762 0.05460 -0.07552
O2 -0.00032 0.00091 0.00095
O3 -0.00170 -0.00504 0.00472
O4 0.00114 0.00273 -0.00306
Si1 0.00241 -0.00281 0.00768
Si2 0.00287 0.00249 -0.00227
Si3 0.00490 0.01315 -0.00672
Si4 -0.00034 0.00203 -0.00041
Si5 0.00150 0.00117 0.00220
Si6 -0.00335 -0.00316 -0.00183
Si7 -0.00351 -0.00398 -0.00240
Si8 0.04264 0.02492 0.33133
Si9 -0.00491 0.00123 -0.01376
Si10 -0.01267 -0.01200 0.02918
Si11 0.00065 -0.00217 -0.00159
Si12 -0.00166 -0.00448 0.00008
S1 0.00321 0.00004 0.00120
S2 -0.00146 0.00408 -0.00522
S3 -0.00178 -0.00042 0.00255
S4 -0.00386 -0.00064 0.00035
S5 -0.00030 0.00146 0.00015
S6 0.00150 -0.00100 0.00152
S7 -0.00177 -0.00017 0.00149
S8 0.00051 0.00045 0.00075
S9 -0.00213 0.00100 -0.00072
S10 0.00125 -0.00572 -0.00353
S11 0.00203 -0.00218 -0.00138
S12 -0.00079 -0.00181 0.00017
S13 0.00130 0.00255 0.00002
S14 0.00037 -0.00006 0.00075
S15 0.00151 -0.00193 -0.00226
S16 0.00187 0.00044 -0.00153
S17 0.00274 -0.00024 0.00049
S18 -0.00430 0.00179 -0.00160
S19 0.00765 0.00333 0.00071
S20 -0.00067 0.00957 -0.00051
S21 -0.03103 0.01289 -0.00338
S22 0.00358 0.00113 0.00427
S23 0.00318 -0.00631 0.01114
S24 0.01554 -0.04356 -0.15519
S25 -0.07503 0.01389 -0.06755
S26 -0.00172 0.00357 -0.00787
S27 0.01104 -0.03831 -0.03345
S28 0.00422 -0.00079 0.00230
S29 0.00695 -0.00351 -0.00917
S30 0.00090 0.00014 0.00014
S31 -0.00030 0.00094 0.00111
S32 0.00055 0.00172 0.00091
S33 -0.00004 0.00061 0.00202
S34 0.00155 0.00041 0.00160
S35 0.00164 0.00212 -0.00549
S36 -0.00244 0.00284 0.00113
Mn1 -0.00265 -0.01396 -0.01743
Mn2 -0.00164 -0.00547 0.00836
Mn3 0.00034 0.00126 -0.00185
Mn4 -0.00204 -0.00017 -0.00226
Mn5 -0.00077 -0.00161 -0.00015
Mn6 0.00195 -0.00788 0.00257
Mn7 -0.00220 -0.00073 0.00172
Mn8 -0.00373 0.00063 0.00455

Si9 moved by 0.01500 -0.00002 0.00000
O1 0.00078 0.00034 0.00049
O2 -0.00151 -0.00139 0.00230
O3 0.10324 0.12848 -0.03410
O4 0.00207 0.00153 -0.00359
Si1 -0.00121 -0.00096 0.00416
Si2 0.02494 0.03219 -0.02177
Si3 -0.00212 0.00137 -0.00048
Si4 0.00654 0.00069 -0.00247
Si5 0.00123 0.00210 -0.00304
Si6 -0.00156 -0.00015 0.00014
Si7 -0.02964 0.00295 -0.00661
Si8 0.00359 0.00109 0.00155
Si9 -0.38513 -0.06744 0.03037
Si10 -0.00168 0.00126 -0.00161
Si11 -0.00349 0.00541 0.00246
Si12 0.00014 -0.00422 -0.00053
S1 0.00046 -0.00021 0.00149
S2 -0.00087 0.00223 -0.00387
S3 -0.00418 -0.00021 0.00314
S4 0.00098 0.00125 0.00030
S5 0.00033 0.00103 -0.00013
S6 0.00159 -0.00259 0.00683
S7 -0.00658 -0.00209 0.00298
S8 -0.00168 0.00195 0.00051
S9 -0.00508 -0.00662 -0.00007
S10 0.00230 -0.00175 -0.00144
S11 -0.00101 0.00208 -0.00512
S12 0.00024 -0.00210 -0.00036
S13 -0.00059 0.00053 0.00004
S14 -0.00022 -0.00037 0.00016
S15 0.00074 -0.00200 -0.00048
S16 0.00295 -0.00023 -0.00046
S17 0.01002 -0.00633 -0.00402
S18 -0.00428 0.00264 -0.00004
S19 0.00375 -0.00068 0.00052
S20 0.00183 0.01113 0.00137
S21 0.00373 -0.00187 -0.00300
S22 0.16540 -0.05004 0.02191
S23 0.01962 0.00183 0.01797
S24 -0.00121 -0.00095 0.00368
S25 -0.00106 -0.00056 0.00056
S26 -0.00413 0.00302 0.00406
S27 -0.00379 -0.00012 -0.00037
S28 0.07450 -0.05425 -0.02250
S29 0.00241 -0.00462 0.00254
S30 0.00084 -0.00144 -0.00097
S31 -0.00350 0.00002 0.00012
S32 -0.00018 0.00216 0.00141
S33 -0.00024 0.00033 -0.00056
S34 0.00794 -0.00328 -0.00064
S35 0.00217 0.00005 -0.00416
S36 -0.00541 -0.00552 -0.00244
Mn1 -0.00142 0.00216 -0.00367
Mn2 0.00358 -0.00476 0.00183
Mn3 0.00010 -0.00109 0.00012
Mn4 0.00919 0.00715 0.02001
Mn5 0.00084 0.00138 0.00148
Mn6 0.00511 -0.00840 0.00395
Mn7 0.01157 0.01689 -0.01136
Mn8 -0.00296 0.00101 0.00139

Si9 moved by -0.01500 0.00002 0.00000
O1 0.00117 0.00099 0.00111
O2 -0.00190 -0.00142 0.00214
O3 -0.10394 -0.13525 0.03480
O4 0.00116 0.00410 -0.00471
Si1 0.00080 -0.00048 0.00273
Si2 -0.02209 -0.03211 0.02433
Si3 -0.00011 0.00119 0.00167
Si4 -0.00619 0.00276 0.00534
Si5 0.00281 0.00140 -0.00060
Si6 -0.00189 -0.00079 0.00007
Si7 0.02709 -0.00307 0.01286
Si8 -0.00072 -0.00120 -0.00232
Si9 0.36831 0.07555 -0.03640
Si10 0.00079 -0.00135 0.00600
Si11 0.00451 -0.00741 0.00059
Si12 -0.00648 -0.00274 0.00212
S1 0.00611 -0.00076 -0.00037
S2 -0.00061 0.00179 -0.00166
S3 0.00219 -0.00265 0.00267
S4 -0.00101 0.00101 -0.00021
S5 -0.00094 0.00272 -0.00125
S6 0.00007 0.00117 -0.00608
S7 0.00340 0.00215 -0.00163
S8 0.00246 -0.00044 -0.00173
S9 0.00071 0.00922 -0.00281
S10 0.00157 -0.00192 -0.00154
S11 0.00461 -0.00561 0.00007
S12 -0.00050 -0.00071 0.00060
S13 -0.00067 0.00025 -0.00062
S14 -0.00033 -0.00009 0.00063
S15 0.00162 -0.00182 -0.00166
S16 0.00135 -0.00050 -0.00010
S17 -0.00463 0.00415 -0.00052
S18 -0.00456 0.00219 -0.00092
S19 0.00208 -0.00084 -0.00007
S20 -0.00380 0.00644 -0.01095
S21 -0.00310 0.00107 0.00258
S22 -0.15370 0.04864 -0.01770
S23 -0.01886 0.00149 -0.01218
S24 0.00084 0.00068 -0.00174
S25 0.00143 0.00083 -0.00233
S26 0.00158 0.00201 -0.00616
S27 -0.00356 0.00124 -0.00083
S28 -0.06996 0.04956 0.02063
S29 0.00155 -0.00051 -0.00372
S30 0.00095 0.00106 -0.00006
S31 0.00215 -0.00006 0.00036
S32 -0.00005 0.00147 0.00096
S33 -0.00046 0.00062 0.00180
S34 -0.00564 0.00315 0.00219
S35 0.00111 -0.00016 -0.00273
S36 0.00133 0.00950 0.00239
Mn1 0.00027 -0.00198 -0.00267
Mn2 -0.00048 -0.00181 0.00216
Mn3 0.00009 0.00142 -0.00141
Mn4 -0.01213 -0.00650 -0.01949
Mn5 -0.00218 -0.00182 -0.00262
Mn6 0.00038 -0.00843 0.00530
Mn7 -0.01431 -0.01662 0.01150
Mn8 0.00030 -0.00076 0.00216

Si9 moved by 0.00208 0.01485 0.00002
O1 -0.00067 -0.00304 0.00343
O2 -0.00004 0.00148 -0.00017
O3 0.13918 0.25872 -0.06546
O4 -0.00297 -0.00236 -0.00212
Si1 -0.00172 -0.00021 0.00381
Si2 0.03737 0.05436 -0.03795
Si3 -0.00151 0.00354 -0.00300
Si4 0.00515 0.00355 -0.00622
Si5 0.00188 -0.00024 0.00102
Si6 -0.00201 -0.00242 0.00213
Si7 0.02336 0.01962 0.02811
Si8 0.00189 0.00318 -0.00245
Si9 -0.11556 -0.45705 0.03765
Si10 -0.00009 -0.00096 0.00310
Si11 0.00805 -0.00004 0.00274
Si12 -0.00282 0.00097 -0.00004
S1 0.00047 -0.00235 0.00052
S2 -0.00079 0.00242 -0.00464
S3 -0.00437 -0.00012 0.00176
S4 0.00059 0.00077 0.00080
S5 0.00033 0.00112 0.00160
S6 0.00101 -0.00413 0.01184
S7 -0.01090 -0.00546 0.00618
S8 -0.00023 -0.00032 0.00125
S9 -0.00596 -0.01000 0.00035
S10 0.00240 -0.00201 -0.00109
S11 0.00049 0.00004 -0.00153
S12 -0.00075 -0.00108 -0.00034
S13 -0.00044 0.00116 -0.00119
S14 -0.00122 -0.00042 0.00008
S15 0.00108 -0.00165 -0.00161
S16 0.00231 -0.00023 -0.00071
S17 -0.00293 0.00107 -0.00768
S18 -0.00447 0.00210 -0.00086
S19 0.00248 -0.00056 -0.00010
S20 -0.00175 0.00201 -0.00864
S21 0.00058 0.00825 -0.01520
S22 -0.01524 0.02453 -0.00128
S23 0.00064 0.02188 0.01774
S24 -0.00107 -0.00107 0.00136
S25 0.00066 -0.00001 -0.00111
S26 -0.00122 0.00308 -0.00169
S27 -0.00245 0.00024 0.00018
S28 -0.05406 0.08762 0.03683
S29 0.00201 -0.00313 0.00022
S30 0.00148 0.00013 -0.00089
S31 -0.00182 -0.00221 0.00056
S32 0.00020 0.00116 0.00148
S33 -0.00121 0.00072 0.00040
S34 -0.00639 -0.00063 -0.00064
S35 0.00219 -0.00073 -0.00389
S36 -0.00127 0.00532 0.00066
Mn1 -0.00154 -0.00019 -0.00076
Mn2 0.00111 -0.00552 0.00340
Mn3 0.00049 -0.00005 -0.00128
Mn4 0.00106 -0.00249 -0.00124
Mn5 0.00215 0.00395 0.00283
Mn6 0.00449 -0.00178 0.00161
Mn7 0.00441 -0.00208 -0.00087
Mn8 -0.00203 0.00155 0.00102

Si9 moved by -0.00208 -0.01485 -0.00002
O1 0.00263 0.00439 -0.00184
O2 -0.00338 -0.00431 0.00463
O3 -0.15482 -0.28302 0.07299
O4 0.00621 0.00803 -0.00618
Si1 0.00131 -0.00123 0.00308
Si2 -0.03533 -0.05475 0.04091
Si3 -0.00072 -0.00099 0.00420
Si4 -0.00483 -0.00009 0.00910
Si5 0.00215 0.00375 -0.00470
Si6 -0.00144 0.00150 -0.00191
Si7 -0.02590 -0.01957 -0.02174
Si8 0.00096 -0.00330 0.00170
Si9 0.13248 0.47683 -0.05096
Si10 -0.00078 0.00084 0.00133
Si11 -0.00702 -0.00200 0.00031
Si12 -0.00355 -0.00792 0.00165
S1 0.00611 0.00136 0.00059
S2 -0.00068 0.00159 -0.00088
S3 0.00243 -0.00276 0.00406
S4 -0.00062 0.00148 -0.00071
S5 -0.00095 0.00263 -0.00299
S6 0.00067 0.00276 -0.01118
S7 0.00775 0.00552 -0.00481
S8 0.00101 0.00182 -0.00247
S9 0.00167 0.01272 -0.00327
S10 0.00146 -0.00167 -0.00189
S11 0.00312 -0.00360 -0.00349
S12 0.00049 -0.00173 0.00059
S13 -0.00081 -0.00039 0.00061
S14 0.00069 -0.00005 0.00071
S15 0.00127 -0.00217 -0.00051
S16 0.00199 -0.00050 0.00015
S17 0.00826 -0.00320 0.00320
S18 -0.00437 0.00274 -0.00009
S19 0.00335 -0.00096 0.00053
S20 -0.00020 0.01562 -0.00092
S21 -0.00005 -0.00896 0.01473
S22 0.01232 -0.02236 0.00305
S23 0.00009 -0.01875 -0.01175
S24 0.00068 0.00086 0.00057
S25 -0.00027 0.00029 -0.00067
S26 -0.00129 0.00195 -0.00048
S27 -0.00489 0.00088 -0.00137
S28 0.05553 -0.08974 -0.03639
S29 0.00195 -0.00197 -0.00143
S30 0.00031 -0.00050 -0.00014
S31 0.00049 0.00216 -0.00007
S32 -0.00044 0.00247 0.00088
S33 0.00050 0.00023 0.00085
S34 0.00869 0.00057 0.00221
S35 0.00108 0.00062 -0.00299
S36 -0.00278 -0.00131 -0.00070
Mn1 0.00039 0.00037 -0.00559
Mn2 0.00197 -0.00101 0.00061
Mn3 -0.00030 0.00038 -0.00001
Mn4 -0.00417 0.00309 0.00162
Mn5 -0.00352 -0.00440 -0.00400
Mn6 0.00096 -0.01509 0.00767
Mn7 -0.00730 0.00217 0.00104
Mn8 -0.00061 -0.00131 0.00253

Si9 moved by 0.00463 0.00299 0.01395
O1 0.00261 0.00402 -0.00442
O2 -0.00077 -0.00093 0.00043
O3 0.02307 0.02914 0.02195
O4 -0.00106 -0.00036 -0.00228
Si1 -0.00002 -0.00095 0.00541
Si2 0.00089 -0.00241 0.00211
Si3 -0.00182 -0.00126 0.00502
Si4 0.00182 0.00123 0.00114
Si5 0.00141 0.00211 -0.00025
Si6 -0.00234 0.00157 0.00458
Si7 0.00605 0.01797 0.02277
Si8 0.00349 0.00275 0.01274
Si9 -0.10189 -0.07940 -0.24587
Si10 -0.00146 0.00172 0.00111
Si11 0.00411 0.00140 0.00403
Si12 -0.00311 -0.00280 -0.00336
S1 0.00292 -0.00012 0.00117
S2 -0.00111 0.00112 -0.00296
S3 -0.00065 -0.00252 0.00350
S4 0.00022 0.00173 -0.00120
S5 -0.00054 0.00252 -0.00228
S6 -0.00025 -0.00039 0.00322
S7 -0.00232 0.00004 0.00089
S8 0.00038 0.00084 -0.00105
S9 -0.00294 0.00019 -0.00095
S10 0.00192 -0.00187 -0.00230
S11 0.00115 -0.00040 -0.00338
S12 -0.00137 -0.00077 -0.00038
S13 -0.00105 0.00002 -0.00185
S14 -0.00153 -0.00066 -0.00101
S15 0.00204 -0.00152 -0.00159
S16 0.00246 -0.00043 -0.00096
S17 0.00087 -0.00272 -0.00819
S18 -0.00412 0.00223 -0.00118
S19 0.00360 -0.00230 -0.00112
S20 0.00011 0.00776 -0.00656
S21 0.01158 -0.02480 -0.00196
S22 0.06150 -0.01578 0.03310
S23 0.02420 0.02551 0.14006
S24 -0.01183 0.00200 -0.00541
S25 -0.00205 -0.00134 -0.00270
S26 -0.00372 0.00202 0.00266
S27 -0.00500 -0.00149 -0.00449
S28 -0.01674 0.03974 0.03673
S29 0.00340 -0.00311 0.00082
S30 0.00175 -0.00044 -0.00069
S31 -0.00043 -0.00090 0.00160
S32 0.00081 0.00072 0.00257
S33 -0.00081 0.00035 -0.00032
S34 -0.00286 -0.00224 -0.00099
S35 0.00131 0.00159 -0.00380
S36 -0.00338 0.00114 -0.00086
Mn1 -0.00066 0.00235 0.00305
Mn2 0.00515 -0.00200 0.00369
Mn3 -0.00031 -0.00030 0.00167
Mn4 0.00501 -0.00024 0.00537
Mn5 0.00029 0.00031 -0.00345
Mn6 0.00257 -0.00655 0.00423
Mn7 0.00197 0.00767 -0.01054
Mn8 -0.00251 -0.00074 0.00270

Si9 moved by -0.00463 -0.00299 -0.01395
O1 -0.00069 -0.00271 0.00608
O2 -0.00264 -0.00188 0.00402
O3 -0.02085 -0.02658 -0.02373
O4 0.00431 0.00602 -0.00603
Si1 -0.00040 -0.00048 0.00146
Si2 0.00187 0.00286 0.00017
Si3 -0.00040 0.00384 -0.00387
Si4 -0.00147 0.00223 0.00166
Si5 0.00263 0.00140 -0.00339
Si6 -0.00112 -0.00252 -0.00439
Si7 -0.00858 -0.01780 -0.01661
Si8 -0.00064 -0.00290 -0.01368
Si9 0.09693 0.07395 0.25689
Si10 0.00058 -0.00182 0.00330
Si11 -0.00313 -0.00343 -0.00102
Si12 -0.00326 -0.00414 0.00500
S1 0.00366 -0.00088 -0.00006
S2 -0.00036 0.00289 -0.00258
S3 -0.00133 -0.00036 0.00233
S4 -0.00025 0.00052 0.00130
S5 -0.00008 0.00123 0.00090
S6 0.00192 -0.00102 -0.00246
S7 -0.00091 -0.00003 0.00053
S8 0.00041 0.00066 -0.00015
S9 -0.00142 0.00242 -0.00193
S10 0.00195 -0.00181 -0.00067
S11 0.00246 -0.00315 -0.00164
S12 0.00111 -0.00204 0.00063
S13 -0.00020 0.00076 0.00127
S14 0.00099 0.00019 0.00180
S15 0.00031 -0.00230 -0.00054
S16 0.00184 -0.00030 0.00041
S17 0.00448 0.00055 0.00376
S18 -0.00472 0.00260 0.00023
S19 0.00222 0.00079 0.00157
S20 -0.00207 0.00980 -0.00298
S21 -0.01129 0.02458 0.00148
S22 -0.06189 0.01718 -0.03180
S23 -0.02482 -0.02151 -0.14495
S24 0.01166 -0.00228 0.00740
S25 0.00244 0.00163 0.00094
S26 0.00122 0.00301 -0.00481
S27 -0.00235 0.00263 0.00332
S28 0.02046 -0.04470 -0.03935
S29 0.00055 -0.00200 -0.00203
S30 0.00005 0.00007 -0.00034
S31 -0.00091 0.00084 -0.00113
S32 -0.00105 0.00291 -0.00021
S33 0.00011 0.00059 0.00159
S34 0.00521 0.00217 0.00260
S35 0.00197 -0.00174 -0.00308
S36 -0.00065 0.00288 0.00083
Mn1 -0.00050 -0.00218 -0.00941
Mn2 -0.00208 -0.00457 0.00030
Mn3 0.00051 0.00063 -0.00298
Mn4 -0.00804 0.00086 -0.00499
Mn5 -0.00165 -0.00073 0.00235
Mn6 0.00291 -0.01028 0.00502
Mn7 -0.00492 -0.00756 0.01081
Mn8 -0.00013 0.00099 0.00084

Si10 moved by 0.01500 -0.00002 0.00000
O1 -0.00660 -0.00450 0.00309
O2 -0.00555 -0.01749 0.00527
O3 0.00075 0.00027 -0.00077
O4 0.00240 0.00389 -0.00474
Si1 0.00136 -0.00155 0.00259
Si2 0.00141 0.00004 0.00162
Si3 0.00526 0.00586 -0.00122
Si4 -0.00074 0.00262 0.00195
Si5 0.00609 0.00747 -0.00689
Si6 -0.02339 0.03521 0.01152
Si7 0.00136 -0.00112 0.00193
Si8 0.03340 0.00273 0.00138
Si9 -0.00346 0.00022 -0.00070
Si10 -0.26616 0.02616 -0.01943
Si11 0.00052 -0.00044 0.00330
Si12 -0.00443 -0.00451 0.00101
S1 0.00364 -0.00044 0.00071
S2 -0.00130 0.00344 -0.00294
S3 -0.00141 -0.00133 0.00303
S4 -0.00284 0.00163 -0.00069
S5 -0.00085 0.00132 -0.00080
S6 0.00096 -0.00044 0.00036
S7 -0.00149 -0.00014 0.00054
S8 0.00089 0.00009 -0.00077
S9 -0.00226 0.00135 -0.00140
S10 0.00075 -0.00234 -0.00171
S11 0.00194 -0.00256 -0.00302
S12 -0.00098 -0.00256 0.00014
S13 0.00890 -0.00017 0.00063
S14 -0.00165 -0.00633 -0.00849
S15 0.00155 -0.00231 -0.00006
S16 0.00104 -0.00053 0.00045
S17 0.00145 -0.00047 -0.00170
S18 -0.00458 0.00163 -0.00073
S19 0.12495 0.01784 0.06114
S20 -0.00189 0.00985 -0.00156
S21 0.00232 -0.00332 -0.00184
S22 0.00041 0.00026 0.00002
S23 -0.00003 0.00293 0.00241
S24 -0.00488 0.00136 0.00083
S25 0.05233 0.03047 -0.04887
S26 0.04429 -0.04285 0.03589
S27 -0.00871 0.00477 -0.00041
S28 0.00231 -0.00300 -0.00101
S29 0.03581 -0.04288 -0.02566
S30 0.00476 -0.00160 -0.00023
S31 -0.00015 -0.00008 0.00038
S32 0.00005 0.00344 0.00092
S33 -0.00052 0.00106 -0.00040
S34 -0.00062 -0.00055 0.00136
S35 0.00054 0.00075 -0.00291
S36 -0.00194 0.00075 -0.00102
Mn1 0.00170 -0.00924 -0.00991
Mn2 0.00721 -0.01313 0.00005
Mn3 -0.00062 0.00054 0.00004
Mn4 0.00018 0.00143 0.00153
Mn5 -0.00037 -0.00069 -0.00050
Mn6 0.00241 -0.00778 0.00382
Mn7 -0.00782 0.01079 -0.00170
Mn8 0.00227 -0.00584 0.00417

Si10 moved by -0.01500 0.00002 0.00000
O1 0.00869 0.00591 -0.00147
O2 0.00218 0.01477 -0.00083
O3 -0.00008 -0.00030 -0.00063
O4 0.00085 0.00177 -0.00356
Si1 -0.00178 0.00010 0.00432
Si2 0.00124 0.00021 0.00092
Si3 -0.00752 -0.00334 0.00243
Si4 0.00107 0.00082 0.00092
Si5 -0.00208 -0.00402 0.00330
Si6 0.01998 -0.03632 -0.01133
Si7 -0.00379 0.00106 0.00425
Si8 -0.03045 -0.00272 -0.00246
Si9 -0.00098 -0.00083 0.00091
Si10 0.26778 -0.02506 0.03092
Si11 0.00045 -0.00159 -0.00028
Si12 -0.00195 -0.00245 0.00058
S1 0.00296 -0.00053 0.00041
S2 -0.00016 0.00057 -0.00261
S3 -0.00055 -0.00156 0.00279
S4 0.00282 0.00062 0.00078
S5 0.00023 0.00244 -0.00059
S6 0.00070 -0.00097 0.00033
S7 -0.00167 0.00019 0.00082
S8 -0.00011 0.00142 -0.00044
S9 -0.00207 0.00137 -0.00150
S10 0.00311 -0.00134 -0.00128
S11 0.00166 -0.00099 -0.00203
S12 0.00074 -0.00023 0.00010
S13 -0.01019 0.00097 -0.00121
S14 0.00110 0.00592 0.00932
S15 0.00081 -0.00152 -0.00209
S16 0.00326 -0.00019 -0.00101
S17 0.00391 -0.00167 -0.00276
S18 -0.00425 0.00322 -0.00024
S19 -0.12423 -0.02190 -0.06555
S20 -0.00010 0.00771 -0.00805
S21 -0.00170 0.00256 0.00146
S22 -0.00205 0.00159 0.00179
S23 0.00057 0.00040 0.00258
S24 0.00452 -0.00160 0.00114
S25 -0.04978 -0.02857 0.04414
S26 -0.04712 0.04706 -0.03736
S27 0.00139 -0.00368 -0.00076
S28 0.00239 -0.00327 -0.00174
S29 -0.03145 0.03821 0.02470
S30 -0.00299 0.00122 -0.00082
S31 -0.00118 0.00004 0.00011
S32 -0.00029 0.00017 0.00145
S33 -0.00017 -0.00013 0.00167
S34 0.00295 0.00047 0.00025
S35 0.00273 -0.00086 -0.00398
S36 -0.00210 0.00324 0.00099
Mn1 -0.00283 0.00943 0.00356
Mn2 -0.00414 0.00650 0.00400
Mn3 0.00081 -0.00021 -0.00131
Mn4 -0.00327 -0.00077 -0.00109
Mn5 -0.00099 0.00025 -0.00066
Mn6 0.00305 -0.00906 0.00545
Mn7 0.00494 -0.01062 0.00182
Mn8 -0.00488 0.00607 -0.00056

Si10 moved by 0.00208 0.01485 0.00002
O1 -0.00318 -0.00305 0.00177
O2 -0.00565 -0.00844 0.00311
O3 0.00021 0.00007 -0.00085
O4 0.00126 0.00306 -0.00524
Si1 -0.00151 0.00246 0.00335
Si2 0.00046 0.00058 0.00114
Si3 -0.00128 0.00425 -0.00048
Si4 0.00046 0.00270 0.00079
Si5 0.00307 0.00851 -0.00244
Si6 0.00425 0.02134 0.01413
Si7 -0.00142 -0.00342 0.00393
Si8 0.02198 -0.00133 0.00744
Si9 -0.00112 -0.00130 0.00166
Si10 -0.01238 -0.28586 0.00432
Si11 0.00349 -0.00219 0.00539
Si12 -0.00346 -0.00311 0.00097
S1 0.00336 -0.00086 0.00043
S2 0.00093 -0.00138 -0.00252
S3 -0.00131 -0.00093 0.00290
S4 0.00135 0.00061 0.00142
S5 0.00015 0.00127 -0.00020
S6 0.00123 -0.00067 0.00044
S7 -0.00150 -0.00032 0.00103
S8 0.00054 0.00021 -0.00001
S9 -0.00194 0.00075 -0.00144
S10 0.00214 -0.00295 -0.00176
S11 0.00188 -0.00258 -0.00222
S12 -0.00026 0.00064 -0.00096
S13 0.00352 -0.00079 -0.00419
S14 -0.00175 -0.00263 -0.00217
S15 0.00123 -0.00289 -0.00101
S16 0.00235 -0.00130 -0.00018
S17 0.00197 0.00009 -0.00280
S18 -0.00404 -0.00100 -0.00010
S19 0.04756 0.03092 0.03108
S20 -0.00103 0.00991 -0.00312
S21 -0.00249 -0.00266 -0.00068
S22 -0.00293 0.00193 0.00117
S23 0.00107 0.00326 0.00162
S24 0.00069 0.00158 0.00131
S25 0.02863 0.04360 -0.04649
S26 -0.03769 0.09591 -0.06794
S27 -0.00737 0.00777 -0.00373
S28 0.00206 -0.00216 -0.00113
S29 -0.03455 0.10662 0.06382
S30 0.00187 -0.00126 -0.00154
S31 -0.00043 -0.00028 0.00026
S32 0.00002 0.00087 0.00221
S33 -0.00091 0.00103 -0.00007
S34 0.00072 0.00073 -0.00179
S35 0.00403 -0.00304 -0.00345
S36 -0.00342 0.00394 -0.00109
Mn1 -0.00070 -0.00973 -0.00535
Mn2 -0.01070 0.00375 0.00816
Mn3 -0.00023 0.00113 -0.00176
Mn4 -0.00087 0.00092 0.00067
Mn5 -0.00127 0.00121 -0.00053
Mn6 0.00249 -0.00768 0.00423
Mn7 0.00800 -0.02032 0.00194
Mn8 -0.00757 0.01252 -0.00344

Si10 moved by -0.00208 -0.01485 -0.00002
O1 0.00526 0.00446 -0.00016
O2 0.00225 0.00559 0.00136
O3 0.00045 -0.00011 -0.00053
O4 0.00199 0.00260 -0.00306
Si1 0.00110 -0.00390 0.00355
Si2 0.00219 -0.00032 0.00140
Si3 -0.00098 -0.00173 0.00168
Si4 -0.00011 0.00074 0.00208
Si5 0.00096 -0.00500 -0.00119
Si6 -0.00792 -0.02220 -0.01406
Si7 -0.00103 0.00335 0.00226
Si8 -0.01921 0.00130 -0.00834
Si9 -0.00334 0.00071 -0.00149
Si10 0.01182 0.28393 -0.00535
Si11 -0.00251 0.00017 -0.00235
Si12 -0.00291 -0.00385 0.00063
S1 0.00324 -0.00012 0.00069
S2 -0.00240 0.00539 -0.00302
S3 -0.00065 -0.00195 0.00292
S4 -0.00136 0.00164 -0.00132
S5 -0.00076 0.00249 -0.00118
S6 0.00043 -0.00074 0.00025
S7 -0.00166 0.00038 0.00034
S8 0.00025 0.00130 -0.00120
S9 -0.00239 0.00197 -0.00146
S10 0.00173 -0.00072 -0.00122
S11 0.00172 -0.00097 -0.00282
S12 0.00000 -0.00344 0.00120
S13 -0.00475 0.00158 0.00364
S14 0.00120 0.00214 0.00292
S15 0.00113 -0.00094 -0.00114
S16 0.00196 0.00057 -0.00038
S17 0.00337 -0.00223 -0.00165
S18 -0.00479 0.00582 -0.00086
S19 -0.04291 -0.03246 -0.03156
S20 -0.00095 0.00764 -0.00650
S21 0.00313 0.00190 0.00029
S22 0.00131 -0.00008 0.00065
S23 -0.00053 0.00007 0.00339
S24 -0.00107 -0.00186 0.00065
S25 -0.02699 -0.04320 0.04335
S26 0.03744 -0.09342 0.06957
S27 -0.00001 -0.00665 0.00254
S28 0.00265 -0.00410 -0.00162
S29 0.03597 -0.10760 -0.06083
S30 -0.00006 0.00088 0.00050
S31 -0.00090 0.00024 0.00023
S32 -0.00025 0.00275 0.00015
S33 0.00021 -0.00009 0.00132
S34 0.00162 -0.00082 0.00337
S35 -0.00075 0.00293 -0.00345
S36 -0.00063 0.00006 0.00104
Mn1 -0.00043 0.00991 -0.00102
Mn2 0.01383 -0.01031 -0.00412
Mn3 0.00042 -0.00080 0.00047
Mn4 -0.00222 -0.00026 -0.00022
Mn5 -0.00009 -0.00166 -0.00063
Mn6 0.00296 -0.00916 0.00504
Mn7 -0.01091 0.02045 -0.00178
Mn8 0.00488 -0.01221 0.00705

Si10 moved by 0.00463 0.00299 0.01395
O1 0.01080 0.00688 -0.00071
O2 -0.00738 -0.02159 0.00639
O3 0.00140 0.00047 -0.00141
O4 0.00200 0.00344 -0.00633
Si1 -0.00063 -0.00030 -0.00324
Si2 0.00155 0.00011 0.00309
Si3 -0.00263 -0.00346 0.00259
Si4 0.00046 0.00167 0.00353
Si5 0.00562 0.01095 -0.00910
Si6 -0.01183 0.03962 0.01997
Si7 -0.00236 -0.00032 0.00666
Si8 -0.01216 0.00529 -0.01749
Si9 -0.00588 0.00098 -0.00003
Si10 -0.09739 -0.04081 -0.31085
Si11 0.00046 0.00074 0.00708
Si12 -0.00287 -0.00342 0.00305
S1 0.00302 -0.00096 -0.00024
S2 -0.00146 0.00318 -0.00070
S3 -0.00092 -0.00147 0.00280
S4 0.00191 0.00203 0.00149
S5 -0.00008 0.00213 -0.00075
S6 0.00059 -0.00056 -0.00010
S7 -0.00154 0.00004 -0.00012
S8 0.00013 0.00112 -0.00151
S9 -0.00229 0.00123 -0.00222
S10 0.00205 -0.00082 -0.00007
S11 0.00174 -0.00215 -0.00342
S12 -0.00260 -0.00307 -0.00018
S13 0.00739 -0.00440 0.00126
S14 -0.00211 -0.00384 -0.00512
S15 0.00232 -0.00209 0.00080
S16 0.00138 -0.00127 0.00170
S17 0.00267 -0.00120 -0.00450
S18 -0.00468 -0.00127 0.00168
S19 0.10962 0.02705 0.07322
S20 -0.00071 0.00923 -0.00679
S21 -0.00115 -0.00305 0.00167
S22 0.00149 0.00153 -0.00137
S23 0.00133 0.00276 0.00211
S24 0.00275 0.00087 0.00317
S25 -0.01574 -0.02145 0.05831
S26 0.03642 -0.06036 0.09110
S27 -0.00187 -0.00272 0.00326
S28 0.00299 -0.00376 -0.00196
S29 -0.02089 0.06947 0.08233
S30 0.00309 -0.00217 -0.00158
S31 -0.00110 0.00014 -0.00060
S32 0.00033 0.00279 0.00057
S33 -0.00064 0.00085 -0.00163
S34 0.00180 -0.00058 -0.00188
S35 0.00367 -0.00203 -0.00200
S36 -0.00234 0.00072 -0.00419
Mn1 -0.00420 0.00110 0.00174
Mn2 0.00853 -0.00703 -0.01292
Mn3 -0.00033 -0.00038 -0.00111
Mn4 -0.00082 0.00132 0.00369
Mn5 -0.00074 0.00007 0.00129
Mn6 0.00283 -0.00900 0.00601
Mn7 -0.00531 -0.00030 0.02367
Mn8 -0.00569 0.00806 -0.01009

Si10 moved by -0.00463 -0.00299 -0.01395
O1 -0.00879 -0.00551 0.00233
O2 0.00400 0.01881 -0.00192
O3 -0.00074 -0.00050 0.00003
O4 0.00125 0.00221 -0.00197
Si1 0.00021 -0.00113 0.01014
Si2 0.00110 0.00014 -0.00055
Si3 0.00037 0.00600 -0.00139
Si4 -0.00012 0.00177 -0.00066
Si5 -0.00160 -0.00746 0.00550
Si6 0.00821 -0.04069 -0.01991
Si7 -0.00010 0.00025 -0.00046
Si8 0.01490 -0.00547 0.01658
Si9 0.00143 -0.00157 0.00020
Si10 0.10395 0.04343 0.31535
Si11 0.00051 -0.00276 -0.00404
Si12 -0.00351 -0.00354 -0.00145
S1 0.00357 -0.00001 0.00136
S2 -0.00001 0.00082 -0.00484
S3 -0.00104 -0.00141 0.00302
S4 -0.00192 0.00021 -0.00139
S5 -0.00053 0.00163 -0.00064
S6 0.00107 -0.00085 0.00079
S7 -0.00162 0.00001 0.00149
S8 0.00065 0.00039 0.00030
S9 -0.00204 0.00149 -0.00068
S10 0.00182 -0.00286 -0.00291
S11 0.00186 -0.00140 -0.00162
S12 0.00235 0.00028 0.00043
S13 -0.00867 0.00519 -0.00179
S14 0.00155 0.00340 0.00590
S15 0.00004 -0.00174 -0.00295
S16 0.00292 0.00054 -0.00227
S17 0.00268 -0.00094 0.00004
S18 -0.00416 0.00608 -0.00264
S19 -0.11099 -0.03152 -0.07710
S20 -0.00128 0.00833 -0.00283
S21 0.00178 0.00229 -0.00206
S22 -0.00312 0.00033 0.00319
S23 -0.00079 0.00057 0.00287
S24 -0.00311 -0.00111 -0.00121
S25 0.01677 0.02221 -0.06016
S26 -0.03757 0.06174 -0.09104
S27 -0.00546 0.00380 -0.00443
S28 0.00172 -0.00251 -0.00079
S29 0.02285 -0.07110 -0.08153
S30 -0.00130 0.00178 0.00052
S31 -0.00022 -0.00018 0.00109
S32 -0.00056 0.00082 0.00180
S33 -0.00005 0.00009 0.00289
S34 0.00055 0.00049 0.00347
S35 -0.00038 0.00190 -0.00489
S36 -0.00170 0.00326 0.00412
Mn1 0.00307 -0.00088 -0.00807
Mn2 -0.00545 0.00053 0.01692
Mn3 0.00053 0.00071 -0.00018
Mn4 -0.00227 -0.00066 -0.00324
Mn5 -0.00062 -0.00052 -0.00245
Mn6 0.00263 -0.00784 0.00326
Mn7 0.00231 0.00043 -0.02319
Mn8 0.00306 -0.00779 0.01364

Si11 moved by 0.01500 -0.00002 0.00000
O1 0.00145 0.00086 0.00058
O2 -0.00227 -0.00163 0.00211
O3 0.00050 -0.00186 -0.00097
O4 0.07417 0.10764 -0.06436
Si1 -0.00011 -0.00179 0.00365
Si2 0.00440 -0.00004 0.00103
Si3 -0.00165 0.00152 0.00034
Si4 0.00380 0.00208 0.00363
Si5 0.00154 0.00151 -0.00294
Si6 0.00074 -0.00024 0.00129
Si7 0.02859 0.01794 -0.02440
Si8 0.00050 -0.00039 -0.00017
Si9 -0.00626 0.00788 0.00355
Si10 -0.00040 0.00297 0.00152
Si11 -0.28637 -0.06494 0.05173
Si12 0.01972 0.02656 -0.01481
S1 0.00020 -0.00525 -0.00128
S2 -0.00097 0.00206 -0.00236
S3 -0.00116 -0.00094 0.00307
S4 0.00026 0.00130 -0.00005
S5 -0.00039 0.00175 -0.00061
S6 0.00072 -0.00073 0.00049
S7 -0.00382 0.00015 0.00038
S8 -0.00099 0.00132 -0.00128
S9 -0.00381 0.00215 -0.00173
S10 0.00190 -0.00158 -0.00147
S11 0.00166 -0.00123 -0.00429
S12 -0.00131 -0.00071 0.00102
S13 -0.00166 0.00022 0.00058
S14 -0.00027 -0.00053 0.00383
S15 0.00212 -0.00183 -0.00074
S16 0.00260 -0.00011 -0.00028
S17 0.00291 -0.00631 0.00494
S18 -0.00423 0.00264 -0.00040
S19 0.00283 -0.00147 -0.00006
S20 -0.00641 0.01023 0.00217
S21 0.00057 -0.00076 0.00036
S22 0.00609 -0.00300 0.00183
S23 0.00048 0.00141 0.00161
S24 -0.00010 -0.00033 0.00061
S25 0.00050 -0.00023 -0.00053
S26 -0.00108 0.00203 0.00071
S27 -0.00336 0.00081 -0.00013
S28 -0.00372 -0.01054 -0.00293
S29 0.00288 -0.00380 -0.00198
S30 0.00229 -0.00245 -0.00343
S31 -0.00691 -0.00216 0.00065
S32 -0.00080 -0.00057 0.00351
S33 0.01925 0.00176 0.00559
S34 0.10441 -0.01554 0.04902
S35 0.00121 0.00068 -0.00341
S36 0.07307 -0.06502 -0.02425
Mn1 -0.00111 0.00008 -0.00701
Mn2 0.00183 -0.00313 0.00124
Mn3 -0.00003 -0.00029 0.00014
Mn4 -0.01417 0.00347 0.00558
Mn5 0.00190 0.00033 -0.00129
Mn6 0.00783 -0.01201 0.00633
Mn7 -0.01809 0.01073 0.00154
Mn8 -0.00148 -0.00066 0.00252

Si11 moved by -0.01500 0.00002 0.00000
O1 0.00049 0.00047 0.00103
O2 -0.00114 -0.00118 0.00233
O3 0.00019 0.00182 -0.00043
O4 -0.07200 -0.09950 0.05454
Si1 -0.00030 0.00035 0.00324
Si2 -0.00176 0.00031 0.00151
Si3 -0.00057 0.00105 0.00085
Si4 -0.00352 0.00136 -0.00081
Si5 0.00250 0.00199 -0.00067
Si6 -0.00422 -0.00070 -0.00108
Si7 -0.03141 -0.01807 0.03053
Si8 0.00237 0.00028 -0.00062
Si9 0.00173 -0.00845 -0.00338
Si10 -0.00049 -0.00309 0.00291
Si11 0.29777 0.06299 -0.04139
Si12 -0.02642 -0.03346 0.01635
S1 0.00646 0.00435 0.00244
S2 -0.00049 0.00195 -0.00317
S3 -0.00081 -0.00195 0.00275
S4 -0.00029 0.00096 0.00014
S5 -0.00023 0.00200 -0.00078
S6 0.00094 -0.00068 0.00020
S7 0.00068 -0.00011 0.00099
S8 0.00179 0.00017 0.00007
S9 -0.00051 0.00055 -0.00116
S10 0.00196 -0.00210 -0.00152
S11 0.00195 -0.00230 -0.00074
S12 0.00107 -0.00210 -0.00081
S13 0.00042 0.00056 -0.00117
S14 -0.00026 0.00006 -0.00305
S15 0.00023 -0.00201 -0.00140
S16 0.00169 -0.00062 -0.00028
S17 0.00246 0.00420 -0.00943
S18 -0.00461 0.00218 -0.00056
S19 0.00300 -0.00005 0.00050
S20 0.00447 0.00734 -0.01183
S21 0.00003 0.00001 -0.00075
S22 -0.00767 0.00490 0.00002
S23 0.00006 0.00191 0.00340
S24 -0.00026 0.00007 0.00135
S25 -0.00011 0.00051 -0.00125
S26 -0.00144 0.00301 -0.00287
S27 -0.00399 0.00031 -0.00107
S28 0.00837 0.00418 0.00021
S29 0.00108 -0.00130 0.00081
S30 -0.00056 0.00213 0.00244
S31 0.00563 0.00208 -0.00015
S32 0.00058 0.00424 -0.00119
S33 -0.02008 -0.00102 -0.00535
S34 -0.11112 0.01520 -0.05122
S35 0.00206 -0.00080 -0.00347
S36 -0.07678 0.06669 0.02336
Mn1 -0.00003 0.00008 0.00069
Mn2 0.00125 -0.00343 0.00277
Mn3 0.00022 0.00063 -0.00142
Mn4 0.01114 -0.00275 -0.00512
Mn5 -0.00326 -0.00077 0.00012
Mn6 -0.00238 -0.00480 0.00292
Mn7 0.01528 -0.01056 -0.00138
Mn8 -0.00116 0.00092 0.00103

Si11 moved by 0.00208 0.01485 0.00002
O1 0.00197 0.00264 -0.00070
O2 -0.00315 -0.00353 0.00369
O3 -0.00373 -0.00475 0.00127
O4 0.12240 0.29200 -0.15560
Si1 -0.00035 -0.00082 0.00319
Si2 0.00256 0.00478 0.00049
Si3 -0.00064 -0.00101 0.00183
Si4 0.00752 0.00743 0.00803
Si5 0.00195 0.00180 -0.00503
Si6 -0.00055 0.00284 0.00094
Si7 0.00734 0.00391 0.00005
Si8 0.00067 -0.00048 0.00116
Si9 0.00355 0.00094 0.00102
Si10 0.00013 -0.00089 0.00406
Si11 -0.11304 -0.52744 0.10910
Si12 0.03795 0.05595 -0.02866
S1 -0.00234 -0.01053 -0.00362
S2 -0.00074 0.00086 -0.00186
S3 -0.00102 -0.00067 0.00250
S4 -0.00011 0.00180 -0.00007
S5 -0.00065 0.00143 -0.00098
S6 0.00084 -0.00128 0.00023
S7 -0.00324 -0.00190 0.00023
S8 -0.00022 -0.00066 -0.00247
S9 -0.00303 -0.00073 -0.00224
S10 0.00175 -0.00154 -0.00156
S11 0.00231 -0.00713 -0.00248
S12 -0.00266 0.00084 0.00221
S13 -0.00153 -0.00033 -0.00055
S14 -0.00365 -0.00065 -0.00064
S15 0.00316 -0.00170 -0.00012
S16 0.00260 -0.00021 0.00037
S17 0.00006 -0.00022 0.00137
S18 -0.00409 0.00285 0.00011
S19 0.00270 -0.00105 -0.00030
S20 -0.00336 0.01113 -0.00279
S21 0.00041 -0.00102 -0.00046
S22 -0.00748 -0.00130 -0.00066
S23 -0.00031 0.00232 0.00215
S24 -0.00060 -0.00070 0.00039
S25 0.00067 0.00037 -0.00146
S26 -0.00038 0.00118 -0.00474
S27 -0.00364 0.00045 -0.00059
S28 0.00400 -0.00211 -0.00130
S29 0.00090 -0.00037 -0.00365
S30 0.00421 0.00197 -0.01473
S31 -0.01555 -0.00498 0.00190
S32 -0.00072 -0.00453 0.00506
S33 0.00265 0.03541 0.04213
S34 0.00975 0.01427 0.00427
S35 0.00103 0.00059 -0.00234
S36 -0.07001 0.12099 0.03218
Mn1 -0.00039 -0.00061 -0.00454
Mn2 0.00038 -0.00100 0.00218
Mn3 -0.00075 0.00052 -0.00085
Mn4 0.00807 0.01897 -0.01299
Mn5 0.00133 0.00265 -0.00294
Mn6 0.00606 -0.01036 0.00822
Mn7 0.01000 0.00601 0.01857
Mn8 -0.00094 -0.00240 0.00202

Si11 moved by -0.00208 -0.01485 -0.00002
O1 -0.00002 -0.00130 0.00230
O2 -0.00026 0.00071 0.00075
O3 0.00439 0.00470 -0.00265
O4 -0.10737 -0.26379 0.13135
Si1 -0.00006 -0.00061 0.00371
Si2 0.00011 -0.00451 0.00204
Si3 -0.00157 0.00355 -0.00062
Si4 -0.00714 -0.00398 -0.00514
Si5 0.00210 0.00171 0.00140
Si6 -0.00290 -0.00377 -0.00072
Si7 -0.00977 -0.00382 0.00601
Si8 0.00219 0.00035 -0.00195
Si9 -0.00804 -0.00150 -0.00085
Si10 -0.00102 0.00079 0.00036
Si11 0.09650 0.50928 -0.08631
Si12 -0.04394 -0.06245 0.02966
S1 0.00888 0.00951 0.00475
S2 -0.00073 0.00315 -0.00367
S3 -0.00095 -0.00221 0.00332
S4 0.00008 0.00046 0.00016
S5 0.00003 0.00231 -0.00042
S6 0.00083 -0.00013 0.00046
S7 0.00007 0.00195 0.00114
S8 0.00099 0.00218 0.00125
S9 -0.00130 0.00345 -0.00066
S10 0.00211 -0.00214 -0.00143
S11 0.00129 0.00361 -0.00259
S12 0.00241 -0.00363 -0.00199
S13 0.00028 0.00111 -0.00003
S14 0.00310 0.00014 0.00145
S15 -0.00080 -0.00213 -0.00202
S16 0.00170 -0.00052 -0.00094
S17 0.00534 -0.00197 -0.00583
S18 -0.00475 0.00198 -0.00107
S19 0.00313 -0.00048 0.00074
S20 0.00136 0.00643 -0.00680
S21 0.00019 0.00027 0.00006
S22 0.00589 0.00313 0.00250
S23 0.00085 0.00101 0.00285
S24 0.00025 0.00044 0.00158
S25 -0.00027 -0.00009 -0.00032
S26 -0.00213 0.00386 0.00259
S27 -0.00371 0.00067 -0.00060
S28 0.00066 -0.00421 -0.00145
S29 0.00306 -0.00475 0.00245
S30 -0.00229 -0.00241 0.01366
S31 0.01423 0.00491 -0.00138
S32 0.00049 0.00818 -0.00270
S33 -0.00350 -0.03455 -0.04150
S34 -0.00673 -0.01416 -0.00245
S35 0.00224 -0.00071 -0.00454
S36 0.07082 -0.12363 -0.03495
Mn1 -0.00075 0.00079 -0.00181
Mn2 0.00270 -0.00555 0.00183
Mn3 0.00094 -0.00019 -0.00041
Mn4 -0.01126 -0.01857 0.01355
Mn5 -0.00268 -0.00310 0.00177
Mn6 -0.00059 -0.00650 0.00104
Mn7 -0.01297 -0.00587 -0.01850
Mn8 -0.00170 0.00264 0.00154

Si11 moved by 0.00463 0.00299 0.01395
O1 0.00178 0.00023 -0.00090
O2 -0.00018 0.00206 -0.00252
O3 -0.00090 -0.00220 0.00007
O4 -0.01426 -0.04211 0.05293
Si1 -0.00017 -0.00140 0.00544
Si2 0.00198 0.00027 -0.00229
Si3 -0.00170 0.00286 0.00143
Si4 -0.00063 0.00198 -0.00206
Si5 0.00111 -0.00116 0.00161
Si6 0.00091 0.00054 0.01309
Si7 0.01094 0.01542 -0.02544
Si8 -0.00003 0.00157 0.00307
Si9 -0.00131 0.00325 0.00327
Si10 0.00137 0.00401 0.00668
Si11 -0.05722 -0.03769 -0.30158
Si12 -0.00603 -0.00923 0.00585
S1 0.00429 0.00315 0.00199
S2 -0.00091 0.00259 -0.00400
S3 -0.00103 -0.00082 0.00264
S4 -0.00066 0.00052 -0.00064
S5 -0.00094 0.00170 -0.00025
S6 0.00147 -0.00110 0.00137
S7 -0.00170 -0.00024 0.00168
S8 -0.00002 0.00047 0.00076
S9 -0.00229 0.00223 -0.00065
S10 0.00193 -0.00220 -0.00209
S11 0.00162 -0.00158 0.00028
S12 0.00027 -0.00219 0.00058
S13 -0.00477 0.00012 -0.00312
S14 -0.01079 0.00222 -0.00453
S15 0.00076 -0.00165 -0.00213
S16 0.00248 0.00001 -0.00119
S17 0.00533 -0.00287 0.00564
S18 -0.00453 0.00295 -0.00114
S19 0.00170 -0.00331 -0.00284
S20 -0.00409 0.00879 0.00402
S21 0.00066 -0.00079 -0.00044
S22 -0.00186 -0.00187 0.00065
S23 0.00003 0.00179 0.00156
S24 -0.00069 -0.00062 -0.00007
S25 0.00058 -0.00045 -0.00173
S26 -0.00069 0.00144 -0.00333
S27 -0.00284 -0.00017 -0.00211
S28 -0.00196 -0.00831 -0.00156
S29 0.00200 -0.00359 -0.00470
S30 0.01431 -0.02524 0.00820
S31 0.00138 0.00084 -0.00018
S32 -0.00044 0.00165 0.00125
S33 0.01692 0.05544 0.14438
S34 0.06786 -0.00794 0.06260
S35 0.00148 0.00057 -0.00477
S36 -0.02023 0.04027 0.03740
Mn1 -0.00264 0.00080 -0.00485
Mn2 0.00150 -0.00319 0.00420
Mn3 0.00051 0.00041 -0.00119
Mn4 -0.00119 0.00001 -0.01153
Mn5 -0.00053 -0.00110 0.00086
Mn6 0.00461 -0.01007 0.00266
Mn7 -0.00201 0.01377 0.01395
Mn8 -0.00054 -0.00080 0.00374

Si11 moved by -0.00463 -0.00299 -0.01395
O1 0.00015 0.00110 0.00251
O2 -0.00320 -0.00483 0.00691
O3 0.00156 0.00217 -0.00145
O4 0.01699 0.04618 -0.05920
Si1 -0.00024 -0.00004 0.00146
Si2 0.00067 -0.00003 0.00480
Si3 -0.00052 -0.00030 -0.00025
Si4 0.00092 0.00145 0.00486
Si5 0.00292 0.00463 -0.00520
Si6 -0.00434 -0.00146 -0.01273
Si7 -0.01347 -0.01560 0.03157
Si8 0.00291 -0.00166 -0.00385
Si9 -0.00314 -0.00386 -0.00309
Si10 -0.00222 -0.00413 -0.00224
Si11 0.06174 0.03554 0.29176
Si12 -0.00048 0.00207 -0.00406
S1 0.00236 -0.00403 -0.00083
S2 -0.00056 0.00142 -0.00154
S3 -0.00093 -0.00206 0.00318
S4 0.00064 0.00174 0.00074
S5 0.00033 0.00204 -0.00114
S6 0.00019 -0.00030 -0.00067
S7 -0.00145 0.00029 -0.00030
S8 0.00081 0.00103 -0.00195
S9 -0.00203 0.00050 -0.00223
S10 0.00193 -0.00148 -0.00090
S11 0.00199 -0.00196 -0.00529
S12 -0.00053 -0.00063 -0.00035
S13 0.00348 0.00066 0.00251
S14 0.01013 -0.00271 0.00528
S15 0.00160 -0.00217 -0.00002
S16 0.00182 -0.00073 0.00062
S17 0.00004 0.00075 -0.01007
S18 -0.00431 0.00188 0.00017
S19 0.00411 0.00179 0.00324
S20 0.00215 0.00877 -0.01367
S21 -0.00006 0.00003 0.00005
S22 0.00021 0.00372 0.00117
S23 0.00050 0.00155 0.00344
S24 0.00033 0.00036 0.00202
S25 -0.00019 0.00073 -0.00006
S26 -0.00182 0.00360 0.00117
S27 -0.00450 0.00128 0.00090
S28 0.00664 0.00201 -0.00116
S29 0.00195 -0.00152 0.00350
S30 -0.01226 0.02439 -0.00907
S31 -0.00259 -0.00084 0.00065
S32 0.00021 0.00201 0.00108
S33 -0.01725 -0.05228 -0.13223
S34 -0.06922 0.00807 -0.06176
S35 0.00180 -0.00069 -0.00213
S36 0.01639 -0.03621 -0.03688
Mn1 0.00151 -0.00063 -0.00148
Mn2 0.00159 -0.00337 -0.00017
Mn3 -0.00032 -0.00008 -0.00010
Mn4 -0.00187 0.00073 0.01188
Mn5 -0.00085 0.00063 -0.00199
Mn6 0.00083 -0.00675 0.00655
Mn7 -0.00092 -0.01381 -0.01384
Mn8 -0.00211 0.00106 -0.00019

Si12 moved by 0.01500 -0.00002 0.00000
O1 0.00106 0.00079 0.00117
O2 -0.00193 -0.00182 0.00222
O3 -0.00019 -0.00191 0.00020
O4 0.13199 0.13301 -0.06374
Si1 -0.00095 0.00054 -0.00007
Si2 -0.00048 0.00589 0.00217
Si3 -0.00113 0.00119 0.00031
Si4 -0.02200 0.00994 -0.00153
Si5 0.00431 0.00299 0.00013
Si6 -0.00326 -0.00065 -0.00147
Si7 0.00558 -0.00101 -0.00127
Si8 0.00069 -0.00005 -0.00179
Si9 0.00110 -0.00039 -0.00092
Si10 -0.00168 -0.00016 0.00299
Si11 0.02359 0.03687 -0.01718
Si12 -0.39122 -0.06543 0.05805
S1 0.05789 -0.04675 -0.01875
S2 -0.00013 -0.00024 0.00064
S3 -0.00016 -0.00198 0.00241
S4 -0.00005 0.00128 0.00038
S5 -0.00024 0.00189 -0.00057
S6 0.00014 -0.00101 -0.00041
S7 0.00234 -0.00315 -0.00099
S8 0.00621 -0.00502 -0.00336
S9 -0.00648 -0.00478 -0.00350
S10 0.00230 -0.00178 -0.00095
S11 0.00448 -0.00022 0.00261
S12 0.00401 -0.00322 -0.00207
S13 0.00065 0.00048 0.00006
S14 0.00083 -0.00017 0.00068
S15 -0.00015 -0.00311 0.00127
S16 0.00058 -0.00112 0.00070
S17 0.00056 -0.00010 -0.00122
S18 -0.00475 0.00166 -0.00054
S19 0.00330 -0.00063 0.00036
S20 -0.00463 0.01313 -0.00756
S21 0.00092 -0.00102 -0.00024
S22 -0.00328 0.00050 0.00074
S23 0.00008 0.00192 0.00244
S24 -0.00053 -0.00032 0.00135
S25 0.00103 0.00022 -0.00122
S26 -0.00061 0.00257 -0.00178
S27 -0.00361 0.00090 -0.00006
S28 -0.00031 -0.00322 -0.00072
S29 0.00199 -0.00238 -0.00163
S30 -0.00093 0.00038 0.00144
S31 0.15147 -0.06520 0.00437
S32 0.02123 0.00210 0.02476
S33 -0.00086 -0.00382 0.00401
S34 -0.00469 -0.00271 0.00291
S35 -0.00123 0.00032 0.00142
S36 -0.00386 -0.00774 0.00069
Mn1 -0.00019 -0.00119 -0.00200
Mn2 0.00016 -0.00210 0.00150
Mn3 -0.00089 0.00228 -0.00039
Mn4 0.00120 0.00139 -0.00047
Mn5 0.01402 0.01520 -0.01211
Mn6 0.01587 -0.00370 0.02268
Mn7 -0.00007 0.00168 0.00229
Mn8 0.00095 -0.00100 0.00154

Si12 moved by -0.01500 0.00002 0.00000
O1 0.00089 0.00055 0.00043
O2 -0.00149 -0.00100 0.00224
O3 0.00082 0.00184 -0.00158
O4 -0.13284 -0.13649 0.05978
Si1 0.00055 -0.00197 0.00693
Si2 0.00317 -0.00557 0.00038
Si3 -0.00109 0.00135 0.00088
Si4 0.02220 -0.00652 0.00446
Si5 -0.00025 0.00051 -0.00376
Si6 -0.00020 -0.00028 0.00167
Si7 -0.00802 0.00093 0.00744
Si8 0.00216 -0.00007 0.00100
Si9 -0.00552 -0.00019 0.00108
Si10 0.00080 0.00005 0.00144
Si11 -0.02258 -0.03918 0.02037
Si12 0.37580 0.07247 -0.06221
S1 -0.05077 0.04601 0.02002
S2 -0.00133 0.00422 -0.00613
S3 -0.00180 -0.00091 0.00340
S4 0.00001 0.00098 -0.00029
S5 -0.00038 0.00186 -0.00081
S6 0.00152 -0.00040 0.00110
S7 -0.00551 0.00316 0.00232
S8 -0.00539 0.00648 0.00210
S9 0.00213 0.00747 0.00058
S10 0.00156 -0.00189 -0.00202
S11 -0.00085 -0.00331 -0.00763
S12 -0.00425 0.00037 0.00229
S13 -0.00190 0.00030 -0.00063
S14 -0.00136 -0.00030 0.00012
S15 0.00250 -0.00073 -0.00343
S16 0.00370 0.00039 -0.00126
S17 0.00479 -0.00203 -0.00324
S18 -0.00410 0.00317 -0.00044
S19 0.00253 -0.00089 0.00008
S20 0.00262 0.00445 -0.00207
S21 -0.00031 0.00026 -0.00016
S22 0.00163 0.00135 0.00108
S23 0.00045 0.00141 0.00256
S24 0.00017 0.00007 0.00062
S25 -0.00064 0.00006 -0.00056
S26 -0.00190 0.00246 -0.00039
S27 -0.00373 0.00022 -0.00113
S28 0.00500 -0.00304 -0.00202
S29 0.00196 -0.00272 0.00042
S30 0.00271 -0.00075 -0.00244
S31 -0.14068 0.06047 -0.00328
S32 -0.02114 0.00151 -0.02187
S33 0.00017 0.00475 -0.00274
S34 0.00702 0.00265 -0.00132
S35 0.00447 -0.00043 -0.00826
S36 -0.00019 0.01167 -0.00072
Mn1 -0.00095 0.00134 -0.00435
Mn2 0.00290 -0.00444 0.00249
Mn3 0.00107 -0.00193 -0.00089
Mn4 -0.00427 -0.00073 0.00090
Mn5 -0.01521 -0.01558 0.01089
Mn6 -0.01026 -0.01318 -0.01337
Mn7 -0.00282 -0.00152 -0.00208
Mn8 -0.00357 0.00124 0.00201

Si12 moved by 0.00208 0.01485 0.00002
O1 0.00212 0.00314 -0.00081
O2 -0.00312 -0.00440 0.00421
O3 -0.00404 -0.00379 0.00123
O4 0.14754 0.21146 -0.08778
Si1 0.00063 -0.00190 0.00464
Si2 0.00928 -0.00281 0.00138
Si3 -0.00119 -0.00049 0.00293
Si4 0.03234 0.02089 0.02450
Si5 0.00212 0.00550 -0.00292
Si6 -0.00196 0.00091 -0.00319
Si7 0.00401 0.00276 -0.00308
Si8 0.00112 -0.00155 0.00087
Si9 -0.00250 0.00425 -0.00008
Si10 -0.00163 0.00044 0.00261
Si11 0.03319 0.05908 -0.02854
Si12 -0.11574 -0.44193 0.04037
S1 -0.05012 0.11072 0.05083
S2 -0.00082 0.00207 -0.00244
S3 -0.00190 -0.00066 0.00363
S4 0.00033 0.00176 -0.00088
S5 0.00020 0.00144 -0.00227
S6 0.00057 0.00001 0.00025
S7 -0.01065 0.00015 0.00016
S8 -0.00679 0.00385 -0.00543
S9 -0.00102 0.00622 -0.00020
S10 0.00151 -0.00178 -0.00206
S11 0.00074 -0.00971 -0.00710
S12 -0.00071 0.00589 -0.01553
S13 0.00003 0.00006 0.00053
S14 0.00126 -0.00058 0.00090
S15 0.00004 -0.00281 -0.00094
S16 0.00267 -0.00042 -0.00058
S17 0.00199 -0.00245 -0.00075
S18 -0.00316 0.00192 0.00020
S19 0.00321 -0.00084 0.00048
S20 -0.00219 0.00980 -0.00356
S21 0.00009 -0.00028 -0.00036
S22 -0.00182 -0.00159 0.00110
S23 0.00045 0.00136 0.00259
S24 -0.00020 -0.00009 0.00084
S25 0.00052 0.00031 -0.00114
S26 -0.00080 0.00210 -0.00158
S27 -0.00378 0.00063 -0.00042
S28 0.00025 -0.00556 -0.00198
S29 0.00190 -0.00203 -0.00228
S30 -0.00171 0.00150 0.00236
S31 -0.02884 0.03586 -0.00015
S32 0.00168 0.02432 0.01987
S33 -0.00113 -0.00667 0.00526
S34 -0.00710 -0.00599 0.00421
S35 0.00201 0.00035 -0.00482
S36 -0.00499 -0.01016 0.00086
Mn1 -0.00022 -0.00001 -0.00412
Mn2 0.00094 -0.00220 0.00131
Mn3 -0.00093 -0.00017 0.00234
Mn4 0.00015 0.00767 -0.00234
Mn5 0.00288 -0.00545 0.00007
Mn6 0.00424 -0.01231 -0.00003
Mn7 0.00106 0.00390 0.00383
Mn8 -0.00202 -0.00170 0.00303

Si12 moved by -0.00208 -0.01485 -0.00002
O1 -0.00017 -0.00180 0.00241
O2 -0.00030 0.00159 0.00024
O3 0.00468 0.00374 -0.00261
O4 -0.15970 -0.22224 0.08933
Si1 -0.00103 0.00046 0.00226
Si2 -0.00655 0.00306 0.00117
Si3 -0.00103 0.00305 -0.00173
Si4 -0.03200 -0.01726 -0.02140
Si5 0.00193 -0.00200 -0.00070
Si6 -0.00149 -0.00186 0.00340
Si7 -0.00646 -0.00282 0.00925
Si8 0.00173 0.00143 -0.00166
Si9 -0.00196 -0.00482 0.00024
Si10 0.00075 -0.00055 0.00181
Si11 -0.03283 -0.06154 0.03205
Si12 0.12888 0.44525 -0.05457
S1 0.05377 -0.10571 -0.04540
S2 -0.00065 0.00195 -0.00309
S3 -0.00006 -0.00222 0.00218
S4 -0.00036 0.00049 0.00097
S5 -0.00081 0.00231 0.00087
S6 0.00108 -0.00142 0.00045
S7 0.00743 -0.00009 0.00117
S8 0.00754 -0.00234 0.00418
S9 -0.00333 -0.00349 -0.00271
S10 0.00235 -0.00190 -0.00092
S11 0.00291 0.00623 0.00212
S12 0.00037 -0.00865 0.01571
S13 -0.00128 0.00072 -0.00111
S14 -0.00180 0.00012 -0.00010
S15 0.00228 -0.00097 -0.00123
S16 0.00162 -0.00031 0.00002
S17 0.00337 0.00030 -0.00372
S18 -0.00567 0.00291 -0.00116
S19 0.00262 -0.00068 -0.00004
S20 0.00021 0.00775 -0.00604
S21 0.00051 -0.00047 -0.00003
S22 0.00020 0.00342 0.00073
S23 0.00008 0.00197 0.00242
S24 -0.00015 -0.00016 0.00112
S25 -0.00012 -0.00003 -0.00063
S26 -0.00171 0.00293 -0.00058
S27 -0.00357 0.00049 -0.00077
S28 0.00444 -0.00072 -0.00076
S29 0.00207 -0.00307 0.00109
S30 0.00351 -0.00191 -0.00337
S31 0.02680 -0.03537 0.00074
S32 -0.00165 -0.02086 -0.01650
S33 0.00045 0.00763 -0.00403
S34 0.00942 0.00588 -0.00259
S35 0.00127 -0.00046 -0.00207
S36 0.00100 0.01419 -0.00093
Mn1 -0.00093 0.00017 -0.00223
Mn2 0.00213 -0.00435 0.00269
Mn3 0.00111 0.00052 -0.00363
Mn4 -0.00326 -0.00704 0.00281
Mn5 -0.00422 0.00496 -0.00126
Mn6 0.00121 -0.00460 0.00926
Mn7 -0.00400 -0.00375 -0.00364
Mn8 -0.00062 0.00196 0.00053

Si12 moved by 0.00463 0.00299 0.01395
O1 0.00158 0.00148 -0.00072
O2 0.00037 0.00193 -0.00290
O3 -0.00259 -0.00235 0.00185
O4 0.00997 0.00903 0.02331
Si1 -0.00022 0.00161 0.00365
Si2 0.00609 0.00040 0.00215
Si3 -0.00095 0.00280 0.00504
Si4 0.01485 0.01973 0.02061
Si5 0.00385 0.00415 0.01164
Si6 -0.00342 -0.00314 0.00428
Si7 -0.00011 -0.00045 0.00329
Si8 0.00069 -0.00021 0.00031
Si9 -0.00258 -0.00001 -0.00385
Si10 -0.00084 0.00015 0.00466
Si11 -0.00086 -0.00345 0.00526
Si12 -0.07852 -0.07828 -0.25250
S1 -0.01735 0.05930 0.04679
S2 0.00084 0.00147 -0.00217
S3 -0.00127 -0.00157 0.00307
S4 -0.00060 0.00070 -0.00156
S5 -0.00052 0.00162 -0.00268
S6 0.00033 -0.00061 -0.00005
S7 -0.00725 -0.00141 -0.00029
S8 -0.00287 -0.00037 -0.00623
S9 -0.00353 0.00194 -0.00121
S10 0.00182 -0.00350 -0.00286
S11 0.00264 -0.00321 -0.00516
S12 0.01144 -0.02628 -0.00102
S13 -0.00027 0.00097 -0.00149
S14 -0.00089 -0.00005 -0.00089
S15 -0.01073 0.00001 -0.00723
S16 -0.00001 -0.00181 -0.00260
S17 0.00261 -0.00104 -0.00268
S18 -0.00547 0.00035 -0.00448
S19 0.00300 -0.00094 -0.00057
S20 -0.00152 0.00988 -0.00519
S21 0.00008 0.00017 -0.00011
S22 0.00000 -0.00019 0.00263
S23 0.00110 0.00084 0.00326
S24 -0.00001 0.00007 0.00081
S25 0.00069 0.00011 -0.00161
S26 -0.00120 0.00394 -0.00156
S27 -0.00345 0.00077 -0.00103
S28 0.00241 -0.00263 -0.00084
S29 0.00198 -0.00385 -0.00097
S30 0.00169 -0.00104 0.00065
S31 0.03900 -0.01305 0.02502
S32 0.03090 0.02683 0.13889
S33 -0.00092 -0.00054 0.00109
S34 0.00159 0.00046 0.00007
S35 -0.00084 -0.00073 -0.00073
S36 -0.00224 0.00235 0.00026
Mn1 -0.00088 -0.00026 -0.00097
Mn2 0.00076 -0.00424 0.00306
Mn3 -0.00027 0.00217 0.00602
Mn4 -0.00193 0.00242 0.00011
Mn5 0.00287 0.00533 -0.00891
Mn6 0.00936 -0.01050 0.00646
Mn7 -0.00054 0.00082 -0.00313
Mn8 0.00218 0.00188 0.00394

Si12 moved by -0.00463 -0.00299 -0.01395
O1 0.00037 -0.00013 0.00232
O2 -0.00381 -0.00478 0.00740
O3 0.00325 0.00230 -0.00324
O4 -0.00493 -0.00091 -0.03278
Si1 -0.00020 -0.00306 0.00323
Si2 -0.00342 -0.00015 0.00037
Si3 -0.00128 -0.00025 -0.00387
Si4 -0.01452 -0.01603 -0.01772
Si5 0.00020 -0.00067 -0.01544
Si6 -0.00002 0.00223 -0.00411
Si7 -0.00231 0.00040 0.00283
Si8 0.00217 0.00008 -0.00110
Si9 -0.00187 -0.00055 0.00405
Si10 -0.00006 -0.00025 -0.00026
Si11 0.00194 0.00163 -0.00241
Si12 0.07378 0.06527 0.26549
S1 0.02272 -0.05788 -0.04510
S2 -0.00233 0.00254 -0.00336
S3 -0.00069 -0.00130 0.00275
S4 0.00058 0.00156 0.00166
S5 -0.00010 0.00213 0.00130
S6 0.00133 -0.00080 0.00075
S7 0.00408 0.00146 0.00166
S8 0.00365 0.00185 0.00504
S9 -0.00078 0.00081 -0.00168
S10 0.00205 -0.00017 -0.00011
S11 0.00099 -0.00033 0.00019
S12 -0.01202 0.02400 0.00118
S13 -0.00098 -0.00020 0.00093
S14 0.00036 -0.00042 0.00169
S15 0.01330 -0.00385 0.00512
S16 0.00431 0.00109 0.00206
S17 0.00274 -0.00111 -0.00176
S18 -0.00338 0.00451 0.00353
S19 0.00283 -0.00058 0.00101
S20 -0.00047 0.00768 -0.00441
S21 0.00052 -0.00093 -0.00029
S22 -0.00165 0.00201 -0.00082
S23 -0.00057 0.00249 0.00174
S24 -0.00035 -0.00033 0.00116
S25 -0.00030 0.00016 -0.00017
S26 -0.00131 0.00105 -0.00060
S27 -0.00390 0.00035 -0.00015
S28 0.00228 -0.00366 -0.00192
S29 0.00198 -0.00125 -0.00024
S30 0.00010 0.00067 -0.00165
S31 -0.04052 0.01296 -0.02503
S32 -0.03302 -0.02267 -0.14667
S33 0.00022 0.00146 0.00020
S34 0.00069 -0.00059 0.00157
S35 0.00413 0.00062 -0.00616
S36 -0.00183 0.00153 -0.00029
Mn1 -0.00026 0.00042 -0.00540
Mn2 0.00233 -0.00231 0.00093
Mn3 0.00045 -0.00182 -0.00731
Mn4 -0.00115 -0.00174 0.00031
Mn5 -0.00427 -0.00583 0.00783
Mn6 -0.00384 -0.00639 0.00274
Mn7 -0.00236 -0.00065 0.00339
Mn8 -0.00483 -0.00166 -0.00039

S1 moved by 0.01500 -0.00002 0.00000
O1 0.00087 0.00067 0.00083
O2 -0.00189 -0.00175 0.00274
O3 0.00526 0.00315 -0.00237
O4 0.00177 0.02302 -0.00509
Si1 -0.00030 -0.00093 0.00395
Si2 -0.00567 0.00332 -0.00189
Si3 -0.00053 0.00081 0.00087
Si4 0.13657 0.03634 0.06636
Si5 0.00133 0.00116 -0.00363
Si6 -0.00122 0.00000 0.00008
Si7 -0.00249 0.00022 0.00379
Si8 0.00138 -0.00009 -0.00027
Si9 -0.00504 -0.00275 0.00115
Si10 -0.00009 -0.00004 0.00180
Si11 -0.00266 -0.00627 0.00473
Si12 0.05072 -0.06396 -0.02608
S1 -0.20530 0.00619 -0.04871
S2 -0.00087 0.00212 -0.00347
S3 -0.00078 -0.00069 0.00252
S4 -0.00023 0.00120 0.00024
S5 0.00067 0.00148 -0.00168
S6 0.00195 -0.00104 0.00067
S7 0.01735 0.00516 0.00448
S8 0.00656 0.00145 0.00898
S9 -0.00016 0.00081 -0.00154
S10 0.00174 -0.00177 -0.00160
S11 -0.00150 -0.00342 -0.00606
S12 -0.00055 0.00040 0.00108
S13 -0.00090 0.00030 -0.00024
S14 -0.00048 -0.00040 0.00038
S15 0.00141 -0.00173 -0.00118
S16 0.00272 -0.00008 -0.00015
S17 0.00313 -0.00129 -0.00237
S18 -0.00419 0.00313 0.00044
S19 0.00281 -0.00084 0.00020
S20 -0.00044 0.00792 -0.00461
S21 0.00032 -0.00034 -0.00025
S22 0.00076 -0.00005 0.00121
S23 0.00036 0.00188 0.00249
S24 -0.00014 -0.00017 0.00096
S25 0.00006 0.00010 -0.00071
S26 -0.00136 0.00245 -0.00088
S27 -0.00365 0.00046 -0.00063
S28 0.00318 -0.00310 -0.00148
S29 0.00197 -0.00248 -0.00040
S30 0.00119 -0.00017 -0.00062
S31 0.00383 -0.00717 -0.00405
S32 -0.00481 0.00425 0.00854
S33 -0.00042 0.00063 0.00042
S34 0.00208 0.00017 0.00041
S35 0.00202 0.00000 -0.00415
S36 -0.00176 0.00361 -0.00020
Mn1 -0.00065 0.00037 -0.00352
Mn2 0.00181 -0.00331 0.00206
Mn3 0.00172 -0.00215 -0.00188
Mn4 -0.00204 0.00059 0.00032
Mn5 -0.00231 -0.00040 0.00220
Mn6 0.00023 -0.00691 0.00438
Mn7 -0.00144 -0.00008 -0.00013
Mn8 -0.00189 0.00002 0.00157

S1 moved by -0.01500 0.00002 0.00000
O1 0.00108 0.00066 0.00078
O2 -0.00153 -0.00108 0.00172
O3 -0.00455 -0.00317 0.00098
O4 0.00164 -0.01721 -0.00320
Si1 -0.00012 -0.00051 0.00294
Si2 0.00828 -0.00300 0.00439
Si3 -0.00171 0.00175 0.00030
Si4 -0.13036 -0.02973 -0.05861
Si5 0.00272 0.00235 -0.00002
Si6 -0.00223 -0.00092 0.00013
Si7 0.00003 -0.00030 0.00239
Si8 0.00148 -0.00003 -0.00051
Si9 0.00061 0.00214 -0.00098
Si10 -0.00078 -0.00007 0.00262
Si11 0.00360 0.00416 -0.00164
Si12 -0.05789 0.05635 0.02740
S1 0.20605 -0.01008 0.04490
S2 -0.00060 0.00189 -0.00206
S3 -0.00119 -0.00220 0.00332
S4 0.00020 0.00106 -0.00014
S5 -0.00131 0.00227 0.00035
S6 -0.00028 -0.00037 0.00003
S7 -0.02009 -0.00487 -0.00311
S8 -0.00570 0.00005 -0.01003
S9 -0.00420 0.00190 -0.00136
S10 0.00213 -0.00190 -0.00138
S11 0.00514 -0.00010 0.00104
S12 0.00028 -0.00319 -0.00084
S13 -0.00036 0.00047 -0.00034
S14 -0.00006 -0.00007 0.00042
S15 0.00097 -0.00210 -0.00093
S16 0.00158 -0.00065 -0.00041
S17 0.00222 -0.00084 -0.00209
S18 -0.00464 0.00170 -0.00139
S19 0.00301 -0.00068 0.00023
S20 -0.00154 0.00964 -0.00501
S21 0.00029 -0.00042 -0.00014
S22 -0.00239 0.00192 0.00061
S23 0.00017 0.00146 0.00251
S24 -0.00021 -0.00009 0.00100
S25 0.00033 0.00018 -0.00107
S26 -0.00115 0.00258 -0.00128
S27 -0.00370 0.00066 -0.00056
S28 0.00153 -0.00315 -0.00126
S29 0.00199 -0.00262 -0.00081
S30 0.00061 -0.00020 -0.00041
S31 -0.00507 0.00696 0.00449
S32 0.00462 -0.00051 -0.00606
S33 -0.00028 0.00032 0.00083
S34 0.00027 -0.00024 0.00119
S35 0.00125 -0.00011 -0.00273
S36 -0.00229 0.00040 0.00016
Mn1 -0.00049 -0.00020 -0.00284
Mn2 0.00127 -0.00324 0.00195
Mn3 -0.00153 0.00248 0.00058
Mn4 -0.00107 0.00005 0.00012
Mn5 0.00096 -0.00004 -0.00335
Mn6 0.00524 -0.00993 0.00489
Mn7 -0.00148 0.00022 0.00033
Mn8 -0.00076 0.00021 0.00198

S1 moved by 0.00208 0.01485 0.00002
O1 0.00056 0.00008 0.00146
O2 -0.00178 -0.00163 0.00309
O3 0.00517 0.00316 -0.00247
O4 0.01092 0.03965 -0.00118
Si1 -0.00036 -0.00001 0.00248
Si2 -0.00637 0.00372 -0.00143
Si3 -0.00073 0.00119 -0.00078
Si4 0.04304 0.03277 0.02856
Si5 0.00127 0.00134 -0.00427
Si6 -0.00163 -0.00039 -0.00051
Si7 -0.00180 -0.00112 0.00444
Si8 0.00159 0.00014 -0.00103
Si9 -0.00235 -0.00252 0.00095
Si10 -0.00035 -0.00042 0.00172
Si11 -0.00471 -0.01108 0.00934
Si12 -0.04006 0.09996 0.04801
S1 -0.01967 -0.18779 -0.10558
S2 -0.00091 0.00159 -0.00255
S3 -0.00082 -0.00093 0.00313
S4 -0.00003 0.00097 0.00085
S5 -0.00016 0.00183 -0.00052
S6 0.00112 -0.00121 0.00077
S7 0.01615 -0.00011 0.00403
S8 0.00056 -0.00371 -0.00144
S9 -0.00093 -0.00124 -0.00187
S10 0.00196 -0.00161 -0.00107
S11 0.00722 0.00994 0.01175
S12 -0.00167 0.00007 -0.00167
S13 -0.00060 0.00039 -0.00014
S14 -0.00047 0.00008 0.00073
S15 0.00230 -0.00198 -0.00055
S16 0.00221 -0.00053 0.00081
S17 0.00243 -0.00040 -0.00253
S18 -0.00393 0.00253 0.00104
S19 0.00291 -0.00059 0.00042
S20 -0.00108 0.00900 -0.00541
S21 0.00061 -0.00072 -0.00025
S22 -0.00210 0.00389 -0.00025
S23 0.00004 0.00207 0.00224
S24 -0.00038 -0.00021 0.00109
S25 0.00014 0.00019 -0.00073
S26 -0.00130 0.00248 -0.00092
S27 -0.00369 0.00064 -0.00045
S28 0.00236 -0.00222 -0.00110
S29 0.00198 -0.00223 -0.00031
S30 0.00154 -0.00071 -0.00094
S31 -0.00926 0.00113 0.00321
S32 -0.00160 0.00506 0.00819
S33 -0.00042 0.00143 -0.00002
S34 0.00235 0.00092 -0.00006
S35 0.00155 -0.00024 -0.00258
S36 -0.00165 0.00523 -0.00067
Mn1 -0.00054 -0.00014 -0.00327
Mn2 0.00163 -0.00324 0.00191
Mn3 -0.00069 0.00235 -0.00415
Mn4 -0.00047 -0.00317 0.00219
Mn5 0.00042 0.00377 -0.00011
Mn6 0.00413 -0.00649 0.00742
Mn7 -0.00194 -0.00082 0.00005
Mn8 -0.00170 -0.00013 0.00092

S1 moved by -0.00208 -0.01485 -0.00002
O1 0.00139 0.00126 0.00013
O2 -0.00163 -0.00118 0.00136
O3 -0.00449 -0.00318 0.00108
O4 -0.00787 -0.03501 -0.00733
Si1 -0.00005 -0.00143 0.00442
Si2 0.00905 -0.00350 0.00393
Si3 -0.00149 0.00137 0.00200
Si4 -0.04117 -0.02908 -0.02464
Si5 0.00276 0.00217 0.00064
Si6 -0.00182 -0.00054 0.00072
Si7 -0.00064 0.00105 0.00173
Si8 0.00127 -0.00026 0.00026
Si9 -0.00211 0.00195 -0.00078
Si10 -0.00053 0.00032 0.00272
Si11 0.00571 0.00909 -0.00637
Si12 0.03654 -0.11264 -0.05083
S1 0.02182 0.19315 0.11037
S2 -0.00056 0.00242 -0.00298
S3 -0.00116 -0.00194 0.00269
S4 0.00001 0.00128 -0.00077
S5 -0.00046 0.00193 -0.00089
S6 0.00054 -0.00020 -0.00006
S7 -0.01917 0.00013 -0.00263
S8 0.00005 0.00522 0.00012
S9 -0.00340 0.00395 -0.00101
S10 0.00191 -0.00207 -0.00192
S11 -0.00351 -0.01330 -0.01652
S12 0.00143 -0.00295 0.00203
S13 -0.00066 0.00039 -0.00044
S14 -0.00007 -0.00055 0.00006
S15 0.00004 -0.00185 -0.00161
S16 0.00209 -0.00021 -0.00137
S17 0.00292 -0.00174 -0.00193
S18 -0.00491 0.00229 -0.00202
S19 0.00292 -0.00093 0.00001
S20 -0.00091 0.00857 -0.00420
S21 -0.00001 -0.00004 -0.00015
S22 0.00042 -0.00197 0.00205
S23 0.00049 0.00126 0.00276
S24 0.00003 -0.00005 0.00087
S25 0.00025 0.00009 -0.00105
S26 -0.00120 0.00254 -0.00124
S27 -0.00366 0.00048 -0.00074
S28 0.00234 -0.00404 -0.00164
S29 0.00198 -0.00288 -0.00090
S30 0.00025 0.00034 -0.00009
S31 0.00808 -0.00120 -0.00275
S32 0.00141 -0.00146 -0.00605
S33 -0.00028 -0.00049 0.00128
S34 -0.00002 -0.00101 0.00167
S35 0.00173 0.00012 -0.00432
S36 -0.00240 -0.00127 0.00064
Mn1 -0.00061 0.00030 -0.00307
Mn2 0.00144 -0.00331 0.00210
Mn3 0.00086 -0.00198 0.00289
Mn4 -0.00261 0.00385 -0.00174
Mn5 -0.00178 -0.00423 -0.00104
Mn6 0.00136 -0.01038 0.00179
Mn7 -0.00096 0.00098 0.00015
Mn8 -0.00095 0.00037 0.00265

S1 moved by 0.00463 0.00299 0.01395
O1 0.00053 0.00018 0.00150
O2 -0.00204 -0.00218 0.00367
O3 0.00263 0.00157 -0.00169
O4 0.00447 0.02430 -0.00834
Si1 -0.00018 -0.00071 0.00251
Si2 -0.00311 0.00176 0.00021
Si3 -0.00038 0.00065 -0.00088
Si4 0.10095 0.03882 0.06635
Si5 0.00092 0.00117 -0.00579
Si6 -0.00145 0.00014 -0.00105
Si7 -0.00190 -0.00041 0.00478
Si8 0.00140 0.00009 -0.00114
Si9 -0.00218 -0.00158 0.00091
Si10 -0.00019 -0.00026 0.00118
Si11 -0.00318 -0.00821 0.00677
Si12 -0.01314 0.04745 0.04463
S1 -0.10612 -0.13175 -0.14707
S2 -0.00107 0.00179 -0.00248
S3 -0.00144 -0.00092 0.00328
S4 -0.00034 0.00113 0.00092
S5 -0.00113 0.00183 0.00086
S6 0.00111 -0.00086 0.00021
S7 0.00601 0.00093 -0.00022
S8 0.01551 -0.00170 0.00913
S9 -0.00063 0.00003 -0.00233
S10 0.00183 -0.00128 -0.00098
S11 0.00539 0.01033 0.00797
S12 -0.00152 0.00405 0.00452
S13 -0.00062 0.00023 0.00007
S14 -0.00033 0.00001 0.00086
S15 0.00246 -0.00169 0.00008
S16 0.00255 -0.00022 0.00115
S17 0.00256 -0.00071 -0.00248
S18 -0.00349 0.00323 0.00234
S19 0.00292 -0.00066 0.00052
S20 -0.00073 0.00832 -0.00542
S21 0.00055 -0.00065 -0.00021
S22 -0.00119 0.00131 0.00028
S23 -0.00002 0.00204 0.00225
S24 -0.00030 -0.00023 0.00111
S25 0.00010 0.00013 -0.00052
S26 -0.00125 0.00228 -0.00080
S27 -0.00366 0.00052 -0.00036
S28 0.00245 -0.00277 -0.00143
S29 0.00198 -0.00211 -0.00025
S30 0.00117 -0.00045 -0.00097
S31 -0.00492 0.00021 -0.00246
S32 -0.00201 0.00906 0.01744
S33 -0.00018 0.00138 0.00016
S34 0.00204 0.00061 0.00008
S35 0.00175 0.00003 -0.00297
S36 -0.00169 0.00433 -0.00062
Mn1 -0.00056 0.00013 -0.00372
Mn2 0.00170 -0.00293 0.00164
Mn3 0.00117 -0.00043 -0.00614
Mn4 -0.00062 -0.00264 0.00211
Mn5 0.00027 0.00158 0.00027
Mn6 0.00114 -0.00530 0.00950
Mn7 -0.00184 -0.00052 0.00045
Mn8 -0.00217 -0.00044 0.00061

S1 moved by -0.00463 -0.00299 -0.01395
O1 0.00142 0.00116 0.00010
O2 -0.00138 -0.00063 0.00077
O3 -0.00201 -0.00162 0.00032
O4 -0.00115 -0.01880 0.00017
Si1 -0.00023 -0.00073 0.00438
Si2 0.00580 -0.00155 0.00234
Si3 -0.00183 0.00191 0.00209
Si4 -0.09416 -0.03265 -0.06050
Si5 0.00314 0.00233 0.00217
Si6 -0.00200 -0.00108 0.00127
Si7 -0.00055 0.00034 0.00142
Si8 0.00145 -0.00021 0.00035
Si9 -0.00227 0.00100 -0.00075
Si10 -0.00069 0.00016 0.00325
Si11 0.00416 0.00616 -0.00373
Si12 0.00777 -0.05688 -0.04367
S1 0.10488 0.13070 0.14598
S2 -0.00040 0.00222 -0.00304
S3 -0.00055 -0.00196 0.00254
S4 0.00031 0.00112 -0.00084
S5 0.00049 0.00192 -0.00225
S6 0.00055 -0.00054 0.00048
S7 -0.00927 -0.00089 0.00151
S8 -0.01437 0.00312 -0.01018
S9 -0.00372 0.00270 -0.00057
S10 0.00203 -0.00240 -0.00201
S11 -0.00170 -0.01358 -0.01277
S12 0.00125 -0.00689 -0.00456
S13 -0.00063 0.00055 -0.00065
S14 -0.00021 -0.00048 -0.00007
S15 -0.00009 -0.00215 -0.00222
S16 0.00175 -0.00051 -0.00170
S17 0.00279 -0.00143 -0.00198
S18 -0.00535 0.00160 -0.00332
S19 0.00291 -0.00086 -0.00009
S20 -0.00125 0.00923 -0.00420
S21 0.00005 -0.00011 -0.00019
S22 -0.00044 0.00052 0.00156
S23 0.00055 0.00129 0.00276
S24 -0.00005 -0.00003 0.00085
S25 0.00029 0.00015 -0.00126
S26 -0.00126 0.00275 -0.00137
S27 -0.00369 0.00060 -0.00083
S28 0.00225 -0.00350 -0.00132
S29 0.00198 -0.00300 -0.00096
S30 0.00062 0.00008 -0.00005
S31 0.00356 -0.00023 0.00299
S32 0.00179 -0.00558 -0.01549
S33 -0.00052 -0.00043 0.00110
S34 0.00030 -0.00069 0.00152
S35 0.00152 -0.00015 -0.00391
S36 -0.00236 -0.00034 0.00058
Mn1 -0.00058 0.00003 -0.00263
Mn2 0.00138 -0.00362 0.00237
Mn3 -0.00097 0.00075 0.00485
Mn4 -0.00247 0.00329 -0.00166
Mn5 -0.00162 -0.00202 -0.00145
Mn6 0.00432 -0.01152 -0.00019
Mn7 -0.00106 0.00067 -0.00026
Mn8 -0.00047 0.00069 0.00294

S2 moved by 0.01500 -0.00002 0.00000
O1 0.00065 0.00095 0.00070
O2 0.00042 0.00039 0.00188
O3 0.00019 0.00018 -0.00065
O4 0.00151 0.00290 -0.00434
Si1 0.04742 -0.05187 -0.03537
Si2 0.00227 -0.00092 0.00103
Si3 0.00141 0.00008 0.00120
Si4 -0.00056 0.00188 0.00219
Si5 -0.00387 0.00018 -0.00491
Si6 -0.00468 -0.00108 0.00093
Si7 -0.00119 0.00000 0.00289
Si8 0.00151 0.00064 0.00022
Si9 -0.00235 -0.00033 -0.00026
Si10 -0.00101 0.00171 0.00125
Si11 0.00025 -0.00099 0.00140
Si12 -0.00259 -0.00365 0.00233
S1 0.00316 -0.00065 0.00028
S2 -0.06917 0.09542 0.02496
S3 -0.00106 -0.00136 0.00281
S4 -0.00097 0.00092 -0.00056
S5 -0.00055 0.00243 0.00006
S6 0.00075 -0.00058 0.00047
S7 -0.00154 0.00023 -0.00112
S8 0.00055 0.00076 -0.00112
S9 -0.00228 0.00142 -0.00036
S10 -0.00180 0.00290 0.00128
S11 0.00214 -0.00204 -0.00384
S12 0.00005 -0.00135 0.00131
S13 0.00180 -0.00100 0.00190
S14 0.00014 -0.00028 0.00018
S15 0.00465 -0.00143 -0.00036
S16 0.01137 -0.00462 -0.01243
S17 0.00263 -0.00104 -0.00198
S18 -0.00326 0.00207 -0.00003
S19 0.00334 -0.00093 0.00040
S20 -0.00097 0.00860 -0.00455
S21 0.00082 0.00030 -0.00016
S22 -0.00064 0.00096 0.00088
S23 -0.00002 0.00124 0.00261
S24 -0.00045 -0.00033 0.00072
S25 0.00015 -0.00024 -0.00092
S26 0.00126 -0.00098 -0.00090
S27 -0.00386 0.00032 -0.00058
S28 0.00239 -0.00310 -0.00129
S29 0.00292 -0.00450 -0.00039
S30 0.00090 -0.00013 -0.00019
S31 -0.00133 0.00032 -0.00008
S32 0.00178 0.00262 -0.00005
S33 -0.00023 0.00044 0.00067
S34 0.00124 -0.00009 0.00087
S35 0.00796 -0.01658 -0.00620
S36 -0.00194 0.00195 -0.00009
Mn1 -0.00004 0.00056 -0.00383
Mn2 0.00203 -0.01553 0.00930
Mn3 -0.00108 0.00211 0.00104
Mn4 -0.00144 -0.00004 0.00034
Mn5 0.00423 -0.01272 0.01203
Mn6 0.00291 -0.00804 0.00437
Mn7 -0.00190 0.00065 0.00069
Mn8 -0.00406 0.00131 0.00337

S2 moved by -0.01500 0.00002 0.00000
O1 0.00130 0.00040 0.00090
O2 -0.00384 -0.00321 0.00256
O3 0.00046 -0.00022 -0.00074
O4 0.00174 0.00276 -0.00395
Si1 -0.04799 0.04903 0.04113
Si2 0.00037 0.00118 0.00152
Si3 -0.00359 0.00243 -0.00002
Si4 0.00091 0.00157 0.00069
Si5 0.00792 0.00334 0.00132
Si6 0.00123 0.00015 -0.00072
Si7 -0.00126 -0.00007 0.00330
Si8 0.00133 -0.00077 -0.00100
Si9 -0.00209 -0.00025 0.00044
Si10 0.00013 -0.00182 0.00319
Si11 0.00073 -0.00105 0.00164
Si12 -0.00380 -0.00331 -0.00076
S1 0.00344 -0.00033 0.00084
S2 0.06809 -0.08968 -0.02939
S3 -0.00090 -0.00152 0.00300
S4 0.00093 0.00134 0.00065
S5 -0.00008 0.00133 -0.00143
S6 0.00091 -0.00083 0.00022
S7 -0.00160 -0.00019 0.00250
S8 0.00023 0.00074 -0.00010
S9 -0.00204 0.00130 -0.00255
S10 0.00563 -0.00650 -0.00421
S11 0.00146 -0.00151 -0.00120
S12 -0.00038 -0.00145 -0.00111
S13 -0.00307 0.00178 -0.00251
S14 -0.00069 -0.00019 0.00062
S15 -0.00239 -0.00241 -0.00176
S16 -0.00706 0.00384 0.01167
S17 0.00272 -0.00110 -0.00248
S18 -0.00559 0.00276 -0.00094
S19 0.00248 -0.00059 0.00003
S20 -0.00101 0.00896 -0.00507
S21 -0.00022 -0.00105 -0.00023
S22 -0.00100 0.00089 0.00095
S23 0.00056 0.00208 0.00240
S24 0.00009 0.00008 0.00124
S25 0.00025 0.00052 -0.00086
S26 -0.00380 0.00605 -0.00126
S27 -0.00347 0.00080 -0.00062
S28 0.00231 -0.00316 -0.00145
S29 0.00104 -0.00060 -0.00082
S30 0.00089 -0.00024 -0.00083
S31 0.00002 -0.00035 0.00056
S32 -0.00204 0.00096 0.00245
S33 -0.00047 0.00051 0.00058
S34 0.00110 0.00001 0.00073
S35 -0.00469 0.01625 -0.00067
S36 -0.00211 0.00205 0.00005
Mn1 -0.00111 -0.00040 -0.00252
Mn2 0.00132 0.00884 -0.00515
Mn3 0.00127 -0.00177 -0.00232
Mn4 -0.00166 0.00070 0.00010
Mn5 -0.00588 0.01227 -0.01319
Mn6 0.00255 -0.00880 0.00490
Mn7 -0.00101 -0.00051 -0.00050
Mn8 0.00143 -0.00107 0.00018

S2 moved by 0.00208 0.01485 0.00002
O1 0.00275 0.00619 -0.00075
O2 -0.00322 -0.00310 0.00291
O3 0.00007 -0.00105 0.00055
O4 0.00258 0.00389 -0.00474
Si1 -0.04029 0.09212 0.05506
Si2 0.00029 0.00244 0.00018
Si3 0.00144 -0.00642 0.00064
Si4 0.00097 0.00283 0.00148
Si5 0.00226 0.00390 -0.00215
Si6 0.00168 -0.00023 -0.00029
Si7 -0.00144 -0.00061 0.00342
Si8 0.00151 -0.00607 -0.00124
Si9 -0.00203 0.00009 -0.00107
Si10 0.00090 -0.00340 0.00365
Si11 0.00050 -0.00217 0.00236
Si12 -0.00532 -0.00314 0.00111
S1 0.00339 -0.00094 0.00034
S2 0.07994 -0.19308 -0.01049
S3 -0.00090 -0.00045 0.00249
S4 -0.00078 0.00151 0.00094
S5 -0.00073 0.00301 0.00164
S6 0.00121 -0.00107 0.00041
S7 -0.00157 -0.00135 0.00250
S8 0.00045 0.00029 -0.00046
S9 -0.00184 0.00042 -0.00224
S10 -0.00181 0.00883 0.00850
S11 0.00168 -0.00220 -0.00224
S12 0.00095 0.00042 -0.00029
S13 -0.00366 0.00151 -0.00246
S14 -0.00090 -0.00011 0.00047
S15 0.00019 -0.00230 -0.00114
S16 0.00410 -0.00461 -0.00163
S17 0.00273 -0.00102 -0.00282
S18 -0.00445 0.00114 0.00004
S19 0.00224 -0.00037 -0.00012
S20 -0.00122 0.00954 -0.00554
S21 0.00059 -0.00155 0.00046
S22 -0.00087 0.00080 0.00139
S23 0.00052 0.00317 0.00236
S24 -0.00018 0.00051 0.00117
S25 -0.00034 0.00119 -0.00095
S26 -0.00567 0.00824 -0.00163
S27 -0.00430 0.00559 -0.00265
S28 0.00231 -0.00290 -0.00113
S29 0.00015 0.00135 -0.00073
S30 0.00091 -0.00039 -0.00071
S31 0.00072 0.00087 -0.00160
S32 0.00167 0.00177 0.00085
S33 -0.00045 0.00057 0.00025
S34 0.00117 0.00024 0.00061
S35 -0.01772 0.02100 0.00315
S36 -0.00210 0.00240 0.00006
Mn1 -0.00017 -0.00045 -0.00061
Mn2 -0.01027 0.04070 -0.02813
Mn3 0.00021 0.00123 -0.00093
Mn4 -0.00174 0.00070 0.00011
Mn5 -0.01156 0.02256 -0.02353
Mn6 0.00290 -0.00904 0.00603
Mn7 -0.00078 -0.00125 -0.00120
Mn8 0.00333 -0.00170 -0.00164

S2 moved by -0.00208 -0.01485 -0.00002
O1 -0.00078 -0.00480 0.00235
O2 -0.00023 0.00025 0.00156
O3 0.00058 0.00099 -0.00192
O4 0.00068 0.00179 -0.00357
Si1 0.04262 -0.09637 -0.05165
Si2 0.00237 -0.00215 0.00237
Si3 -0.00366 0.00896 0.00054
Si4 -0.00063 0.00061 0.00141
Si5 0.00184 -0.00038 -0.00148
Si6 -0.00509 -0.00068 0.00050
Si7 -0.00101 0.00053 0.00277
Si8 0.00135 0.00590 0.00045
Si9 -0.00242 -0.00067 0.00122
Si10 -0.00177 0.00328 0.00080
Si11 0.00047 0.00012 0.00069
Si12 -0.00108 -0.00383 0.00051
S1 0.00321 -0.00004 0.00077
S2 -0.08385 0.19846 0.00949
S3 -0.00106 -0.00244 0.00333
S4 0.00075 0.00076 -0.00085
S5 0.00011 0.00075 -0.00304
S6 0.00045 -0.00034 0.00028
S7 -0.00159 0.00136 -0.00117
S8 0.00033 0.00122 -0.00075
S9 -0.00250 0.00230 -0.00070
S10 0.00567 -0.01256 -0.01164
S11 0.00192 -0.00135 -0.00279
S12 -0.00123 -0.00321 0.00054
S13 0.00239 -0.00073 0.00187
S14 0.00035 -0.00036 0.00033
S15 0.00218 -0.00153 -0.00101
S16 0.00009 0.00392 0.00118
S17 0.00263 -0.00111 -0.00165
S18 -0.00440 0.00371 -0.00101
S19 0.00358 -0.00116 0.00054
S20 -0.00077 0.00803 -0.00409
S21 0.00002 0.00080 -0.00085
S22 -0.00077 0.00104 0.00045
S23 0.00002 0.00018 0.00266
S24 -0.00018 -0.00077 0.00079
S25 0.00073 -0.00090 -0.00084
S26 0.00311 -0.00316 -0.00054
S27 -0.00304 -0.00441 0.00142
S28 0.00239 -0.00336 -0.00160
S29 0.00381 -0.00644 -0.00048
S30 0.00088 0.00002 -0.00032
S31 -0.00204 -0.00090 0.00208
S32 -0.00191 0.00185 0.00152
S33 -0.00025 0.00038 0.00100
S34 0.00118 -0.00031 0.00099
S35 0.02138 -0.02147 -0.01007
S36 -0.00195 0.00160 -0.00009
Mn1 -0.00096 0.00061 -0.00570
Mn2 0.01234 -0.04517 0.03031
Mn3 -0.00001 -0.00092 -0.00036
Mn4 -0.00136 -0.00004 0.00032
Mn5 0.01064 -0.02334 0.02333
Mn6 0.00256 -0.00782 0.00325
Mn7 -0.00212 0.00139 0.00137
Mn8 -0.00596 0.00192 0.00522

S2 moved by 0.00463 0.00299 0.01395
O1 0.00154 0.00379 0.00012
O2 -0.00265 -0.00223 0.00172
O3 0.00146 0.00168 -0.00018
O4 0.00047 0.00188 -0.00348
Si1 -0.02894 0.05977 0.07937
Si2 -0.00090 -0.00194 -0.00202
Si3 0.00536 -0.00536 -0.00178
Si4 0.00294 0.00307 -0.00164
Si5 0.00690 0.00250 0.00410
Si6 -0.00430 0.00074 0.00049
Si7 -0.00165 0.00032 0.00219
Si8 -0.00006 -0.00033 0.00243
Si9 -0.00326 -0.00186 0.00026
Si10 -0.00049 0.00002 0.00428
Si11 0.00080 -0.00044 0.00012
Si12 -0.00029 -0.00359 0.00088
S1 0.00262 -0.00033 0.00087
S2 0.02037 -0.02225 -0.15636
S3 -0.00114 -0.00046 0.00293
S4 -0.00155 0.00179 -0.00023
S5 -0.00100 0.00317 0.00239
S6 0.00175 -0.00060 0.00115
S7 -0.00400 0.00215 0.00988
S8 -0.00008 0.00079 0.00092
S9 -0.00153 0.00105 0.00161
S10 -0.00486 0.01448 0.00899
S11 0.00071 -0.00122 -0.00025
S12 0.00180 -0.00082 0.00002
S13 0.00284 -0.00221 0.00231
S14 0.00039 -0.00053 0.00027
S15 0.00013 -0.00232 -0.00201
S16 -0.01047 0.00276 0.00430
S17 0.00279 -0.00125 -0.00152
S18 -0.00579 0.00366 -0.00170
S19 0.00307 -0.00126 -0.00027
S20 -0.00070 0.00812 -0.00391
S21 0.00115 -0.00046 -0.00016
S22 -0.00048 0.00107 0.00098
S23 0.00022 0.00220 0.00237
S24 -0.00067 -0.00022 0.00021
S25 0.00058 0.00009 -0.00154
S26 -0.00212 0.00348 -0.00240
S27 -0.00315 -0.00060 -0.00090
S28 0.00251 -0.00286 -0.00109
S29 0.00204 -0.00247 -0.00122
S30 0.00098 0.00019 -0.00026
S31 -0.00205 -0.00111 0.00177
S32 -0.00058 0.00151 0.00097
S33 -0.00023 0.00029 0.00121
S34 0.00120 -0.00017 0.00120
S35 0.00535 -0.00693 -0.00988
S36 -0.00204 0.00199 0.00028
Mn1 -0.00016 0.00091 -0.00456
Mn2 0.00690 -0.02763 0.02359
Mn3 0.00132 -0.00142 -0.00321
Mn4 -0.00139 -0.00008 -0.00037
Mn5 0.00986 -0.02283 0.03026
Mn6 0.00276 -0.00755 0.00249
Mn7 -0.00159 -0.00006 0.00026
Mn8 -0.00271 -0.00007 0.00371

S2 moved by -0.00463 -0.00299 -0.01395
O1 0.00040 -0.00253 0.00150
O2 -0.00075 -0.00058 0.00274
O3 -0.00080 -0.00170 -0.00120
O4 0.00278 0.00378 -0.00483
Si1 0.03086 -0.06403 -0.07405
Si2 0.00357 0.00218 0.00455
Si3 -0.00765 0.00794 0.00297
Si4 -0.00260 0.00037 0.00451
Si5 -0.00287 0.00099 -0.00777
Si6 0.00084 -0.00167 -0.00029
Si7 -0.00080 -0.00039 0.00399
Si8 0.00292 0.00026 -0.00322
Si9 -0.00120 0.00125 -0.00008
Si10 -0.00040 -0.00012 0.00012
Si11 0.00017 -0.00159 0.00291
Si12 -0.00606 -0.00336 0.00073
S1 0.00397 -0.00065 0.00025
S2 -0.02474 0.03026 0.15116
S3 -0.00083 -0.00243 0.00290
S4 0.00154 0.00047 0.00033
S5 0.00039 0.00058 -0.00380
S6 -0.00009 -0.00081 -0.00046
S7 0.00081 -0.00204 -0.00839
S8 0.00086 0.00072 -0.00213
S9 -0.00279 0.00166 -0.00447
S10 0.00877 -0.01848 -0.01221
S11 0.00290 -0.00232 -0.00479
S12 -0.00207 -0.00200 0.00025
S13 -0.00413 0.00302 -0.00292
S14 -0.00093 0.00006 0.00053
S15 0.00225 -0.00151 -0.00014
S16 0.01492 -0.00350 -0.00487
S17 0.00256 -0.00089 -0.00294
S18 -0.00305 0.00116 0.00074
S19 0.00275 -0.00026 0.00071
S20 -0.00128 0.00943 -0.00570
S21 -0.00054 -0.00031 -0.00024
S22 -0.00115 0.00078 0.00085
S23 0.00031 0.00114 0.00263
S24 0.00031 -0.00004 0.00175
S25 -0.00019 0.00019 -0.00024
S26 -0.00034 0.00149 0.00022
S27 -0.00419 0.00168 -0.00027
S28 0.00219 -0.00340 -0.00166
S29 0.00192 -0.00264 0.00002
S30 0.00081 -0.00056 -0.00077
S31 0.00071 0.00106 -0.00128
S32 0.00036 0.00212 0.00138
S33 -0.00047 0.00065 0.00005
S34 0.00115 0.00009 0.00040
S35 -0.00214 0.00692 0.00301
S36 -0.00200 0.00201 -0.00032
Mn1 -0.00099 -0.00074 -0.00182
Mn2 -0.00381 0.02167 -0.01953
Mn3 -0.00112 0.00175 0.00192
Mn4 -0.00171 0.00073 0.00082
Mn5 -0.01079 0.02089 -0.03010
Mn6 0.00271 -0.00928 0.00676
Mn7 -0.00133 0.00022 -0.00004
Mn8 0.00008 0.00032 -0.00018

S3 moved by 0.01500 -0.00002 0.00000
O1 0.00036 0.00285 -0.00373
O2 -0.00189 -0.00150 0.00232
O3 0.00101 0.00186 -0.00756
O4 0.00166 0.00317 -0.00413
Si1 -0.00013 -0.00108 0.00362
Si2 0.01751 0.00658 0.02638
Si3 0.00258 0.00025 0.00533
Si4 0.00192 -0.00160 0.00052
Si5 0.00220 0.00183 -0.00166
Si6 -0.00121 -0.00069 -0.00021
Si7 -0.00215 -0.00092 0.00087
Si8 0.00043 -0.00152 0.00111
Si9 -0.00540 -0.00327 0.00213
Si10 -0.00087 -0.00033 0.00247
Si11 0.00031 -0.00102 0.00153
Si12 -0.00237 -0.00452 0.00044
S1 0.00351 -0.00036 -0.00002
S2 -0.00081 0.00210 -0.00292
S3 -0.19917 -0.00336 -0.00532
S4 -0.00023 0.00192 -0.00022
S5 0.02113 0.03222 -0.00866
S6 0.15548 -0.03057 -0.00168
S7 -0.00020 0.00036 0.00436
S8 -0.00180 0.00154 -0.00073
S9 -0.00356 -0.00213 -0.00525
S10 0.00180 -0.00276 -0.00214
S11 0.00243 -0.00106 -0.00202
S12 -0.00021 -0.00134 0.00003
S13 -0.00049 0.00091 0.00002
S14 -0.00046 -0.00075 0.00018
S15 0.00119 -0.00191 -0.00104
S16 0.00221 -0.00035 -0.00061
S17 0.00349 -0.00185 -0.00165
S18 -0.00458 0.00241 -0.00065
S19 0.00295 -0.00046 0.00041
S20 -0.00060 0.00925 -0.00393
S21 0.00060 -0.00049 -0.00035
S22 0.00023 0.00104 0.00104
S23 0.00036 0.00201 0.00228
S24 -0.00026 -0.00005 0.00052
S25 0.00047 0.00032 -0.00106
S26 -0.00124 0.00265 -0.00110
S27 -0.00353 0.00098 -0.00076
S28 0.00320 -0.00206 -0.00121
S29 0.00202 -0.00250 -0.00076
S30 0.00119 -0.00037 -0.00036
S31 -0.00113 -0.00003 0.00023
S32 -0.00014 0.00190 0.00141
S33 -0.00054 0.00061 0.00068
S34 0.00134 -0.00009 0.00108
S35 0.00170 -0.00006 -0.00386
S36 -0.00199 0.00185 0.00008
Mn1 -0.00102 -0.00057 -0.00268
Mn2 0.00126 -0.00344 0.00184
Mn3 0.00134 -0.00045 0.00073
Mn4 -0.00107 0.00242 -0.00094
Mn5 0.00076 -0.00085 -0.00007
Mn6 0.00318 -0.00719 0.00340
Mn7 -0.00150 0.00005 0.00017
Mn8 -0.00128 0.00047 0.00209

S3 moved by -0.01500 0.00002 0.00000
O1 0.00154 -0.00158 0.00552
O2 -0.00152 -0.00132 0.00213
O3 -0.00029 -0.00191 0.00627
O4 0.00159 0.00249 -0.00418
Si1 -0.00032 -0.00037 0.00325
Si2 -0.01544 -0.00626 -0.02423
Si3 -0.00492 0.00227 -0.00454
Si4 -0.00151 0.00501 0.00216
Si5 0.00182 0.00168 -0.00198
Si6 -0.00224 -0.00024 0.00044
Si7 -0.00029 0.00086 0.00532
Si8 0.00247 0.00147 -0.00194
Si9 0.00098 0.00271 -0.00200
Si10 -0.00001 0.00023 0.00195
Si11 0.00066 -0.00100 0.00152
Si12 -0.00400 -0.00242 0.00115
S1 0.00311 -0.00065 0.00113
S2 -0.00065 0.00192 -0.00260
S3 0.20944 -0.00371 0.01286
S4 0.00025 0.00034 0.00031
S5 -0.02130 -0.02819 0.00743
S6 -0.16585 0.03304 0.00119
S7 -0.00318 -0.00036 -0.00315
S8 0.00264 0.00002 -0.00045
S9 -0.00070 0.00491 0.00244
S10 0.00208 -0.00088 -0.00081
S11 0.00114 -0.00246 -0.00299
S12 -0.00005 -0.00147 0.00022
S13 -0.00077 -0.00013 -0.00061
S14 -0.00008 0.00027 0.00061
S15 0.00117 -0.00192 -0.00110
S16 0.00211 -0.00038 0.00005
S17 0.00186 -0.00032 -0.00281
S18 -0.00425 0.00242 -0.00031
S19 0.00287 -0.00107 0.00002
S20 -0.00139 0.00830 -0.00570
S21 -0.00001 -0.00027 -0.00004
S22 -0.00186 0.00080 0.00080
S23 0.00017 0.00132 0.00274
S24 -0.00009 -0.00021 0.00145
S25 -0.00008 -0.00005 -0.00072
S26 -0.00128 0.00238 -0.00107
S27 -0.00382 0.00013 -0.00043
S28 0.00150 -0.00421 -0.00153
S29 0.00194 -0.00261 -0.00045
S30 0.00061 0.00001 -0.00068
S31 -0.00017 -0.00002 0.00027
S32 -0.00010 0.00173 0.00096
S33 -0.00017 0.00033 0.00057
S34 0.00100 0.00001 0.00052
S35 0.00158 -0.00006 -0.00301
S36 -0.00206 0.00214 -0.00012
Mn1 -0.00011 0.00075 -0.00366
Mn2 0.00183 -0.00312 0.00217
Mn3 -0.00117 0.00075 -0.00193
Mn4 -0.00202 -0.00170 0.00135
Mn5 -0.00215 0.00043 -0.00110
Mn6 0.00229 -0.00968 0.00586
Mn7 -0.00140 0.00011 0.00001
Mn8 -0.00137 -0.00023 0.00145

S3 moved by 0.00208 0.01485 0.00002
O1 0.00001 -0.00055 0.00245
O2 -0.00122 -0.00086 0.00181
O3 -0.00013 -0.00071 0.00204
O4 0.00153 0.00238 -0.00411
Si1 -0.00289 -0.00283 0.00215
Si2 0.00326 -0.00296 -0.01058
Si3 -0.00298 0.00527 -0.02670
Si4 -0.00226 -0.00089 -0.00013
Si5 0.00183 0.00102 -0.00209
Si6 -0.00237 -0.00024 0.00078
Si7 -0.00250 0.00203 0.00062
Si8 0.00188 0.00175 -0.00190
Si9 -0.00147 0.00041 -0.00142
Si10 -0.00039 0.00040 0.00208
Si11 0.00097 -0.00032 0.00186
Si12 -0.00360 -0.00278 0.00060
S1 0.00406 -0.00008 0.00071
S2 -0.00066 0.00300 -0.00198
S3 -0.02951 -0.17584 0.04755
S4 0.00490 0.00170 0.00483
S5 0.01787 0.15292 -0.02468
S6 0.00473 0.01550 0.00375
S7 -0.00047 0.00063 0.00336
S8 0.00205 0.00304 -0.00112
S9 -0.00086 0.00437 0.00055
S10 0.00321 -0.00066 0.00339
S11 0.00112 -0.00079 -0.00219
S12 -0.00007 -0.00143 0.00015
S13 -0.00041 0.00007 -0.00090
S14 -0.00047 -0.00033 0.00017
S15 0.00122 -0.00185 -0.00094
S16 0.00261 0.00005 -0.00029
S17 0.00300 -0.00168 -0.00157
S18 -0.00403 0.00319 -0.00056
S19 0.00296 -0.00106 0.00002
S20 -0.00022 0.00789 -0.00462
S21 0.00020 -0.00012 -0.00015
S22 -0.00058 0.00137 0.00101
S23 0.00029 0.00138 0.00292
S24 0.00000 -0.00031 0.00115
S25 0.00007 -0.00016 -0.00081
S26 -0.00121 0.00227 -0.00094
S27 -0.00371 0.00011 -0.00078
S28 0.00255 -0.00333 -0.00078
S29 0.00223 -0.00305 -0.00005
S30 0.00100 -0.00012 -0.00073
S31 -0.00026 -0.00006 0.00053
S32 -0.00009 0.00178 0.00128
S33 -0.00078 0.00073 0.00107
S34 0.00081 -0.00048 0.00122
S35 0.00193 0.00017 -0.00240
S36 -0.00211 0.00169 0.00001
Mn1 -0.00104 0.00101 -0.00158
Mn2 0.00179 -0.00351 0.00232
Mn3 -0.00132 -0.00162 0.00174
Mn4 -0.00014 0.00115 -0.00097
Mn5 -0.00040 -0.00053 -0.00196
Mn6 0.00370 -0.00801 0.00522
Mn7 -0.00139 0.00026 -0.00066
Mn8 -0.00226 -0.00039 0.00025

S3 moved by -0.00208 -0.01485 -0.00002
O1 0.00185 0.00173 -0.00064
O2 -0.00219 -0.00196 0.00264
O3 0.00079 0.00072 -0.00350
O4 0.00172 0.00328 -0.00419
Si1 0.00249 0.00141 0.00475
Si2 -0.00056 0.00336 0.01341
Si3 0.00078 -0.00310 0.02828
Si4 0.00264 0.00438 0.00297
Si5 0.00222 0.00249 -0.00154
Si6 -0.00108 -0.00070 -0.00058
Si7 -0.00002 -0.00205 0.00545
Si8 0.00102 -0.00182 0.00110
Si9 -0.00300 -0.00107 0.00160
Si10 -0.00050 -0.00051 0.00235
Si11 0.00002 -0.00171 0.00118
Si12 -0.00276 -0.00419 0.00099
S1 0.00252 -0.00091 0.00043
S2 -0.00080 0.00101 -0.00355
S3 0.02757 0.18489 -0.04601
S4 -0.00492 0.00058 -0.00481
S5 -0.01850 -0.16088 0.02713
S6 -0.00305 -0.01681 -0.00312
S7 -0.00273 -0.00063 -0.00203
S8 -0.00125 -0.00155 -0.00008
S9 -0.00352 -0.00174 -0.00354
S10 0.00065 -0.00299 -0.00647
S11 0.00244 -0.00274 -0.00284
S12 -0.00019 -0.00138 0.00009
S13 -0.00084 0.00071 0.00031
S14 -0.00009 -0.00015 0.00062
S15 0.00114 -0.00198 -0.00120
S16 0.00169 -0.00077 -0.00027
S17 0.00237 -0.00047 -0.00285
S18 -0.00481 0.00164 -0.00039
S19 0.00287 -0.00046 0.00041
S20 -0.00175 0.00964 -0.00498
S21 0.00039 -0.00063 -0.00025
S22 -0.00103 0.00050 0.00080
S23 0.00025 0.00196 0.00209
S24 -0.00035 0.00004 0.00082
S25 0.00032 0.00044 -0.00098
S26 -0.00130 0.00276 -0.00123
S27 -0.00364 0.00099 -0.00042
S28 0.00217 -0.00292 -0.00193
S29 0.00172 -0.00206 -0.00116
S30 0.00083 -0.00025 -0.00029
S31 -0.00107 0.00001 -0.00003
S32 -0.00014 0.00184 0.00109
S33 0.00006 0.00022 0.00018
S34 0.00153 0.00039 0.00040
S35 0.00134 -0.00029 -0.00450
S36 -0.00194 0.00231 -0.00005
Mn1 -0.00013 -0.00083 -0.00472
Mn2 0.00129 -0.00304 0.00169
Mn3 0.00153 0.00196 -0.00302
Mn4 -0.00291 -0.00051 0.00138
Mn5 -0.00096 0.00009 0.00082
Mn6 0.00175 -0.00882 0.00400
Mn7 -0.00153 -0.00012 0.00086
Mn8 -0.00038 0.00064 0.00331

S3 moved by 0.00463 0.00299 0.01395
O1 -0.00004 -0.00347 0.00570
O2 -0.00178 -0.00138 0.00235
O3 0.00053 0.00075 -0.00481
O4 0.00169 0.00284 -0.00412
Si1 -0.00131 -0.00186 0.00244
Si2 0.01737 0.00311 0.00654
Si3 -0.00587 -0.01096 0.00209
Si4 -0.00148 -0.00032 0.00286
Si5 0.00238 0.00161 -0.00206
Si6 -0.00167 -0.00062 0.00000
Si7 -0.00206 -0.00078 0.00140
Si8 0.00282 0.00159 -0.00081
Si9 -0.00276 -0.00208 0.00110
Si10 -0.00044 -0.00006 0.00211
Si11 0.00068 -0.00129 0.00136
Si12 -0.00349 -0.00291 0.00080
S1 0.00314 -0.00010 0.00087
S2 -0.00083 0.00185 -0.00253
S3 -0.07216 0.00678 -0.05234
S4 0.00011 0.00189 -0.00041
S5 0.01256 0.01588 0.01720
S6 0.04280 -0.00854 0.01730
S7 0.00170 0.00138 0.00549
S8 -0.00023 0.00053 -0.00134
S9 0.00088 0.00231 0.00069
S10 0.00223 -0.00383 0.00373
S11 0.00206 -0.00146 -0.00189
S12 -0.00022 -0.00139 0.00006
S13 -0.00046 0.00036 -0.00033
S14 -0.00078 -0.00027 0.00027
S15 0.00124 -0.00184 -0.00097
S16 0.00204 -0.00031 -0.00036
S17 0.00314 -0.00135 -0.00110
S18 -0.00460 0.00244 -0.00042
S19 0.00288 -0.00071 0.00031
S20 -0.00062 0.00938 -0.00449
S21 0.00023 -0.00034 -0.00039
S22 -0.00031 0.00152 0.00082
S23 0.00020 0.00187 0.00249
S24 -0.00028 -0.00028 0.00136
S25 0.00004 0.00005 -0.00089
S26 -0.00121 0.00247 -0.00110
S27 -0.00378 0.00022 -0.00073
S28 0.00264 -0.00244 -0.00105
S29 0.00198 -0.00249 -0.00064
S30 0.00129 -0.00042 -0.00025
S31 0.00004 0.00009 0.00031
S32 -0.00006 0.00170 0.00122
S33 -0.00041 0.00091 0.00041
S34 0.00116 -0.00003 0.00120
S35 0.00195 0.00014 -0.00299
S36 -0.00199 0.00216 0.00011
Mn1 -0.00068 -0.00015 -0.00240
Mn2 0.00149 -0.00309 0.00177
Mn3 0.00136 0.00015 -0.00020
Mn4 -0.00187 0.00016 -0.00051
Mn5 -0.00027 -0.00097 -0.00175
Mn6 0.00191 -0.00840 0.00461
Mn7 -0.00171 -0.00027 0.00005
Mn8 -0.00118 0.00029 0.00189

S3 moved by -0.00463 -0.00299 -0.01395
O1 0.00200 0.00486 -0.00411
O2 -0.00164 -0.00144 0.00211
O3 0.00009 -0.00079 0.00342
O4 0.00156 0.00282 -0.00418
Si1 0.00084 0.00037 0.00447
Si2 -0.01470 -0.00293 -0.00383
Si3 0.00369 0.01342 -0.00097
Si4 0.00184 0.00378 0.00006
Si5 0.00168 0.00189 -0.00158
Si6 -0.00178 -0.00031 0.00021
Si7 -0.00040 0.00070 0.00480
Si8 0.00002 -0.00172 0.00003
Si9 -0.00171 0.00152 -0.00095
Si10 -0.00044 -0.00004 0.00231
Si11 0.00029 -0.00075 0.00168
Si12 -0.00287 -0.00409 0.00078
S1 0.00346 -0.00086 0.00025
S2 -0.00064 0.00216 -0.00301
S3 0.07058 -0.01085 0.05774
S4 -0.00013 0.00038 0.00052
S5 -0.01299 -0.01114 -0.01874
S6 -0.04145 0.00769 -0.01625
S7 -0.00489 -0.00131 -0.00416
S8 0.00100 0.00098 0.00012
S9 -0.00547 0.00022 -0.00386
S10 0.00162 0.00010 -0.00639
S11 0.00161 -0.00207 -0.00313
S12 -0.00005 -0.00143 0.00018
S13 -0.00079 0.00042 -0.00024
S14 0.00024 -0.00020 0.00052
S15 0.00112 -0.00199 -0.00117
S16 0.00225 -0.00041 -0.00020
S17 0.00222 -0.00076 -0.00334
S18 -0.00424 0.00240 -0.00054
S19 0.00295 -0.00081 0.00013
S20 -0.00136 0.00818 -0.00513
S21 0.00037 -0.00042 0.00000
S22 -0.00134 0.00031 0.00102
S23 0.00033 0.00146 0.00252
S24 -0.00007 0.00003 0.00060
S25 0.00035 0.00023 -0.00089
S26 -0.00131 0.00256 -0.00106
S27 -0.00356 0.00091 -0.00046
S28 0.00207 -0.00383 -0.00170
S29 0.00198 -0.00262 -0.00056
S30 0.00051 0.00005 -0.00078
S31 -0.00141 -0.00012 0.00017
S32 -0.00018 0.00193 0.00116
S33 -0.00029 0.00004 0.00085
S34 0.00119 -0.00005 0.00041
S35 0.00134 -0.00025 -0.00391
S36 -0.00206 0.00184 -0.00015
Mn1 -0.00046 0.00032 -0.00395
Mn2 0.00159 -0.00347 0.00224
Mn3 -0.00116 0.00017 -0.00110
Mn4 -0.00124 0.00048 0.00097
Mn5 -0.00107 0.00051 0.00062
Mn6 0.00356 -0.00842 0.00464
Mn7 -0.00119 0.00043 0.00015
Mn8 -0.00148 -0.00004 0.00167

S4 moved by 0.01500 -0.00002 0.00000
O1 0.03337 0.02011 -0.01037
O2 -0.00177 0.00151 0.00100
O3 0.00001 -0.00052 0.00033
O4 0.00133 0.00247 -0.00365
Si1 0.00922 0.00361 0.00954
Si2 -0.00049 -0.00085 -0.00239
Si3 0.15459 -0.03199 0.00573
Si4 0.00166 -0.00030 0.00433
Si5 0.00852 -0.00615 -0.00366
Si6 -0.00429 -0.00087 0.00225
Si7 -0.00088 0.00022 0.00271
Si8 -0.00497 -0.01072 0.00818
Si9 -0.00123 0.00018 -0.00009
Si10 -0.00326 0.00171 0.00482
Si11 0.00076 -0.00115 0.00076
Si12 -0.00322 -0.00313 0.00010
S1 0.00309 -0.00048 0.00028
S2 -0.00168 0.00136 -0.00397
S3 -0.00122 0.00351 0.00204
S4 -0.26009 -0.00780 -0.01589
S5 0.01125 -0.00341 0.00837
S6 0.00326 -0.00178 0.00288
S7 -0.00012 0.00103 -0.00002
S8 0.00545 0.00064 -0.00905
S9 -0.00109 0.00170 -0.00050
S10 0.00918 -0.01069 -0.00641
S11 0.00116 -0.00045 -0.00413
S12 -0.00083 -0.00105 0.00091
S13 0.00057 0.00010 -0.00049
S14 -0.00042 -0.00011 -0.00007
S15 0.00139 -0.00107 0.00000
S16 -0.00184 0.00046 0.00038
S17 0.00257 -0.00121 -0.00193
S18 0.00257 0.01578 0.00488
S19 0.00458 -0.00222 -0.00034
S20 -0.00080 0.00881 -0.00449
S21 0.00130 -0.00037 -0.00011
S22 -0.00149 0.00080 0.00102
S23 0.00009 0.00159 0.00217
S24 -0.00054 0.00041 -0.00045
S25 0.00330 0.00131 -0.00258
S26 -0.00019 0.00152 -0.00163
S27 -0.00286 0.00209 -0.00088
S28 0.00213 -0.00323 -0.00133
S29 0.00407 -0.00559 0.00259
S30 0.00120 -0.00030 -0.00027
S31 -0.00026 -0.00014 0.00008
S32 -0.00006 0.00173 0.00113
S33 -0.00003 0.00055 0.00081
S34 0.00087 0.00000 0.00118
S35 -0.00176 0.00082 -0.00470
S36 -0.00205 0.00223 0.00041
Mn1 -0.00107 -0.00023 -0.00342
Mn2 0.00070 -0.00303 0.00244
Mn3 0.02054 0.02465 -0.00832
Mn4 -0.00075 -0.00039 0.00029
Mn5 -0.00124 -0.00087 -0.00070
Mn6 0.00010 -0.00769 0.00484
Mn7 -0.00133 0.00117 -0.00146
Mn8 0.01299 0.00571 0.01685

S4 moved by -0.01500 0.00002 0.00000
O1 -0.03237 -0.01922 0.01220
O2 -0.00165 -0.00432 0.00345
O3 0.00065 0.00048 -0.00173
O4 0.00193 0.00319 -0.00465
Si1 -0.00977 -0.00504 -0.00270
Si2 0.00316 0.00112 0.00496
Si3 -0.17035 0.03733 -0.00539
Si4 -0.00131 0.00373 -0.00149
Si5 -0.00442 0.00966 0.00004
Si6 0.00085 -0.00007 -0.00204
Si7 -0.00158 -0.00030 0.00348
Si8 0.00785 0.01068 -0.00904
Si9 -0.00322 -0.00077 0.00026
Si10 0.00240 -0.00181 -0.00042
Si11 0.00021 -0.00088 0.00227
Si12 -0.00316 -0.00383 0.00150
S1 0.00351 -0.00050 0.00084
S2 0.00023 0.00264 -0.00155
S3 -0.00075 -0.00648 0.00377
S4 0.27412 0.00598 0.01664
S5 -0.01214 0.00729 -0.01007
S6 -0.00164 0.00039 -0.00220
S7 -0.00306 -0.00097 0.00138
S8 -0.00466 0.00089 0.00778
S9 -0.00325 0.00102 -0.00242
S10 -0.00547 0.00723 0.00355
S11 0.00245 -0.00313 -0.00088
S12 0.00057 -0.00177 -0.00067
S13 -0.00184 0.00069 -0.00009
S14 -0.00013 -0.00036 0.00087
S15 0.00097 -0.00276 -0.00214
S16 0.00615 -0.00126 -0.00097
S17 0.00279 -0.00092 -0.00254
S18 -0.01132 -0.01083 -0.00579
S19 0.00123 0.00070 0.00078
S20 -0.00119 0.00875 -0.00513
S21 -0.00071 -0.00039 -0.00029
S22 -0.00014 0.00105 0.00081
S23 0.00044 0.00174 0.00284
S24 0.00019 -0.00068 0.00243
S25 -0.00294 -0.00104 0.00082
S26 -0.00232 0.00351 -0.00053
S27 -0.00449 -0.00100 -0.00031
S28 0.00258 -0.00303 -0.00141
S29 -0.00013 0.00050 -0.00379
S30 0.00060 -0.00007 -0.00075
S31 -0.00106 0.00010 0.00041
S32 -0.00017 0.00189 0.00123
S33 -0.00067 0.00039 0.00045
S34 0.00148 -0.00008 0.00042
S35 0.00511 -0.00101 -0.00228
S36 -0.00200 0.00177 -0.00044
Mn1 -0.00008 0.00040 -0.00292
Mn2 0.00238 -0.00352 0.00156
Mn3 -0.01987 -0.02318 0.00651
Mn4 -0.00236 0.00105 0.00015
Mn5 -0.00013 0.00045 -0.00044
Mn6 0.00538 -0.00915 0.00443
Mn7 -0.00158 -0.00102 0.00166
Mn8 -0.01532 -0.00523 -0.01243

S4 moved by 0.00208 0.01485 0.00002
O1 0.02789 0.01033 -0.00638
O2 0.00003 0.00131 0.00133
O3 0.00061 0.00060 -0.00091
O4 0.00114 0.00198 -0.00355
Si1 0.00150 -0.00054 -0.00018
Si2 0.00073 -0.00064 0.00053
Si3 -0.02330 0.02432 -0.00197
Si4 -0.00039 0.00279 0.00248
Si5 -0.00067 -0.00089 -0.00334
Si6 -0.00250 -0.00305 -0.00024
Si7 -0.00110 -0.00013 0.00329
Si8 -0.00175 -0.00672 0.00459
Si9 -0.00197 -0.00060 0.00074
Si10 -0.00033 -0.00038 0.00350
Si11 0.00070 -0.00039 0.00056
Si12 -0.00304 -0.00282 0.00006
S1 0.00334 -0.00065 0.00054
S2 -0.00108 0.00231 -0.00225
S3 -0.00023 -0.00029 0.00323
S4 -0.04563 -0.09043 0.00623
S5 0.00013 -0.00256 0.00030
S6 0.00159 -0.00123 0.00115
S7 -0.00102 0.00000 0.00058
S8 0.00157 -0.00021 -0.00161
S9 -0.00201 0.00153 -0.00114
S10 -0.00392 -0.00259 -0.00015
S11 0.00217 -0.00041 -0.00445
S12 -0.00021 -0.00138 0.00048
S13 -0.00077 0.00101 -0.00024
S14 -0.00040 0.00004 0.00039
S15 0.00161 -0.00170 -0.00074
S16 0.00264 0.00552 0.00330
S17 0.00259 -0.00092 -0.00220
S18 0.00044 0.00528 0.00166
S19 0.00236 0.00187 0.00040
S20 -0.00089 0.00866 -0.00463
S21 0.00073 -0.00005 0.00014
S22 -0.00108 0.00108 0.00065
S23 0.00026 0.00151 0.00176
S24 -0.00028 0.00029 0.00005
S25 0.00162 0.00108 -0.00169
S26 -0.00140 0.00292 -0.00147
S27 -0.00347 0.00185 -0.00064
S28 0.00223 -0.00314 -0.00152
S29 0.00114 -0.00213 -0.00227
S30 0.00111 -0.00041 -0.00023
S31 -0.00067 -0.00019 0.00044
S32 -0.00007 0.00175 0.00138
S33 -0.00023 0.00073 0.00111
S34 0.00128 0.00000 0.00093
S35 0.00117 -0.00016 -0.00037
S36 -0.00208 0.00230 0.00012
Mn1 -0.00079 -0.00047 -0.00364
Mn2 0.00175 -0.00447 0.00229
Mn3 0.03078 0.04977 -0.02263
Mn4 -0.00102 -0.00080 0.00065
Mn5 -0.00061 -0.00046 -0.00125
Mn6 0.00223 -0.00800 0.00450
Mn7 -0.00160 -0.00021 0.00054
Mn8 0.00916 0.00827 0.01978

S4 moved by -0.00208 -0.01485 -0.00002
O1 -0.02617 -0.00895 0.00803
O2 -0.00344 -0.00412 0.00312
O3 0.00005 -0.00065 -0.00047
O4 0.00211 0.00368 -0.00476
Si1 -0.00186 -0.00084 0.00710
Si2 0.00192 0.00090 0.00199
Si3 0.02216 -0.02231 0.00302
Si4 0.00075 0.00063 0.00040
Si5 0.00468 0.00442 -0.00030
Si6 -0.00095 0.00211 0.00046
Si7 -0.00134 0.00006 0.00290
Si8 0.00457 0.00657 -0.00534
Si9 -0.00248 0.00001 -0.00057
Si10 -0.00054 0.00029 0.00092
Si11 0.00028 -0.00165 0.00247
Si12 -0.00333 -0.00414 0.00154
S1 0.00326 -0.00033 0.00058
S2 -0.00039 0.00168 -0.00329
S3 -0.00174 -0.00258 0.00258
S4 0.04260 0.09145 -0.00471
S5 -0.00070 0.00632 -0.00167
S6 0.00007 -0.00018 -0.00046
S7 -0.00213 0.00006 0.00077
S8 -0.00080 0.00174 0.00038
S9 -0.00231 0.00119 -0.00176
S10 0.00776 -0.00112 -0.00282
S11 0.00145 -0.00312 -0.00059
S12 -0.00005 -0.00144 -0.00024
S13 -0.00048 -0.00024 -0.00034
S14 -0.00014 -0.00051 0.00040
S15 0.00076 -0.00213 -0.00140
S16 0.00165 -0.00609 -0.00380
S17 0.00276 -0.00122 -0.00226
S18 -0.00923 -0.00043 -0.00262
S19 0.00349 -0.00344 0.00004
S20 -0.00110 0.00890 -0.00499
S21 -0.00013 -0.00072 -0.00053
S22 -0.00056 0.00077 0.00118
S23 0.00027 0.00183 0.00325
S24 -0.00008 -0.00055 0.00191
S25 -0.00123 -0.00080 -0.00009
S26 -0.00111 0.00211 -0.00070
S27 -0.00387 -0.00072 -0.00055
S28 0.00247 -0.00312 -0.00122
S29 0.00282 -0.00298 0.00107
S30 0.00069 0.00005 -0.00080
S31 -0.00066 0.00015 0.00004
S32 -0.00016 0.00188 0.00099
S33 -0.00047 0.00020 0.00012
S34 0.00106 -0.00007 0.00067
S35 0.00209 0.00002 -0.00654
S36 -0.00197 0.00170 -0.00016
Mn1 -0.00035 0.00063 -0.00270
Mn2 0.00133 -0.00207 0.00171
Mn3 -0.02860 -0.04750 0.01996
Mn4 -0.00208 0.00146 -0.00021
Mn5 -0.00076 0.00002 0.00010
Mn6 0.00322 -0.00884 0.00477
Mn7 -0.00131 0.00036 -0.00034
Mn8 -0.01174 -0.00834 -0.01628

S4 moved by 0.00463 0.00299 0.01395
O1 0.00940 0.00586 -0.00839
O2 -0.00120 0.00064 0.00111
O3 -0.00046 -0.00113 0.00097
O4 0.00131 0.00259 -0.00336
Si1 0.00453 -0.00309 0.00647
Si2 0.00107 -0.00075 -0.00275
Si3 0.04222 -0.00530 0.02430
Si4 0.00000 0.00148 0.00034
Si5 0.00389 -0.00267 -0.00303
Si6 -0.00275 -0.00081 0.00219
Si7 -0.00100 -0.00004 0.00225
Si8 -0.00095 -0.00375 0.00257
Si9 -0.00165 0.00046 -0.00131
Si10 -0.00190 0.00176 0.00458
Si11 0.00052 -0.00102 0.00047
Si12 -0.00285 -0.00417 -0.00107
S1 0.00343 0.00021 0.00115
S2 -0.00164 0.00281 -0.00330
S3 -0.00115 0.00472 0.00137
S4 -0.09960 -0.01224 -0.09198
S5 0.01614 -0.00516 0.00960
S6 0.00361 -0.00225 0.00338
S7 -0.00110 0.00049 0.00166
S8 -0.00234 0.00107 0.00130
S9 -0.00161 0.00199 0.00061
S10 -0.00068 -0.00244 -0.00547
S11 0.00121 -0.00305 -0.00146
S12 -0.00044 -0.00102 0.00048
S13 -0.00041 0.00047 -0.00087
S14 -0.00060 -0.00017 -0.00024
S15 0.00149 -0.00153 -0.00050
S16 0.00130 0.00206 -0.00041
S17 0.00273 -0.00129 -0.00206
S18 0.00084 0.00946 0.00084
S19 0.00339 -0.00163 -0.00047
S20 -0.00099 0.00930 -0.00467
S21 0.00074 -0.00014 -0.00026
S22 -0.00094 0.00067 0.00150
S23 0.00018 0.00141 0.00299
S24 -0.00034 0.00000 0.00030
S25 0.00144 0.00036 -0.00169
S26 -0.00069 0.00165 -0.00139
S27 -0.00332 0.00112 -0.00092
S28 0.00228 -0.00309 -0.00106
S29 0.00398 -0.00512 0.00169
S30 0.00124 -0.00027 -0.00015
S31 -0.00070 0.00014 0.00119
S32 0.00002 0.00172 0.00170
S33 -0.00014 0.00069 0.00116
S34 0.00108 0.00003 0.00135
S35 -0.00237 0.00613 0.00471
S36 -0.00199 0.00215 0.00066
Mn1 -0.00087 -0.00006 -0.00228
Mn2 0.00134 -0.00364 0.00256
Mn3 0.00251 -0.00260 0.00417
Mn4 -0.00175 0.00096 -0.00040
Mn5 0.00026 -0.00220 -0.00406
Mn6 0.00159 -0.00957 0.00333
Mn7 -0.00135 0.00103 -0.00199
Mn8 0.02409 0.01677 0.05259

S4 moved by -0.00463 -0.00299 -0.01395
O1 -0.00735 -0.00443 0.01000
O2 -0.00222 -0.00346 0.00333
O3 0.00112 0.00109 -0.00235
O4 0.00195 0.00307 -0.00494
Si1 -0.00487 0.00168 0.00051
Si2 0.00160 0.00101 0.00529
Si3 -0.04487 0.00792 -0.02250
Si4 0.00032 0.00197 0.00252
Si5 0.00020 0.00616 -0.00060
Si6 -0.00071 -0.00010 -0.00196
Si7 -0.00145 -0.00004 0.00393
Si8 0.00376 0.00358 -0.00331
Si9 -0.00279 -0.00105 0.00148
Si10 0.00100 -0.00184 -0.00015
Si11 0.00045 -0.00102 0.00256
Si12 -0.00352 -0.00280 0.00266
S1 0.00317 -0.00119 -0.00002
S2 0.00016 0.00120 -0.00225
S3 -0.00084 -0.00767 0.00445
S4 0.09812 0.01366 0.08788
S5 -0.01706 0.00905 -0.01122
S6 -0.00197 0.00087 -0.00271
S7 -0.00206 -0.00044 -0.00029
S8 0.00313 0.00044 -0.00248
S9 -0.00272 0.00073 -0.00351
S10 0.00463 -0.00129 0.00244
S11 0.00240 -0.00051 -0.00358
S12 0.00017 -0.00179 -0.00024
S13 -0.00084 0.00031 0.00028
S14 0.00005 -0.00030 0.00103
S15 0.00087 -0.00230 -0.00163
S16 0.00298 -0.00281 -0.00018
S17 0.00263 -0.00085 -0.00240
S18 -0.00962 -0.00456 -0.00178
S19 0.00244 0.00010 0.00089
S20 -0.00100 0.00826 -0.00495
S21 -0.00014 -0.00063 -0.00013
S22 -0.00070 0.00118 0.00033
S23 0.00035 0.00192 0.00202
S24 -0.00001 -0.00026 0.00165
S25 -0.00102 -0.00008 -0.00009
S26 -0.00181 0.00337 -0.00077
S27 -0.00402 0.00001 -0.00027
S28 0.00243 -0.00317 -0.00168
S29 0.00000 0.00000 -0.00286
S30 0.00057 -0.00010 -0.00087
S31 -0.00063 -0.00018 -0.00070
S32 -0.00025 0.00190 0.00067
S33 -0.00057 0.00023 0.00007
S34 0.00126 -0.00011 0.00025
S35 0.00560 -0.00616 -0.01148
S36 -0.00205 0.00185 -0.00069
Mn1 -0.00027 0.00023 -0.00407
Mn2 0.00173 -0.00290 0.00144
Mn3 -0.00249 0.00252 -0.00515
Mn4 -0.00135 -0.00029 0.00083
Mn5 -0.00161 0.00175 0.00289
Mn6 0.00388 -0.00728 0.00593
Mn7 -0.00156 -0.00087 0.00217
Mn8 -0.02458 -0.01554 -0.04572

S5 moved by 0.01500 -0.00002 0.00000
O1 -0.00137 0.00416 -0.00215
O2 -0.00166 -0.00113 0.00196
O3 -0.00029 -0.00032 0.00060
O4 0.00143 0.00274 -0.00381
Si1 0.00166 -0.00132 0.00346
Si2 0.00044 -0.00220 -0.00074
Si3 0.02568 0.00538 0.04238
Si4 -0.00019 0.00223 0.00184
Si5 0.00235 0.00107 -0.00205
Si6 -0.00192 -0.00025 0.00101
Si7 -0.00081 0.00007 0.00373
Si8 0.00081 -0.00052 -0.00008
Si9 -0.00159 0.00025 -0.00049
Si10 -0.00098 0.00048 0.00252
Si11 0.00040 -0.00135 0.00094
Si12 -0.00311 -0.00298 0.00044
S1 0.00429 -0.00048 -0.00066
S2 -0.00097 0.00161 -0.00336
S3 0.01997 0.01324 0.00644
S4 0.01175 -0.00014 0.01437
S5 -0.04987 0.00455 -0.05737
S6 -0.00021 -0.01691 0.00473
S7 -0.00137 0.00012 0.00002
S8 0.00105 0.00001 -0.00071
S9 -0.00168 0.00132 0.00096
S10 -0.00301 -0.00312 -0.00330
S11 0.00163 -0.00177 -0.00297
S12 -0.00017 -0.00139 0.00023
S13 -0.00063 0.00030 -0.00046
S14 -0.00038 -0.00003 0.00018
S15 0.00126 -0.00187 -0.00101
S16 0.00178 -0.00015 -0.00010
S17 0.00256 -0.00046 -0.00255
S18 -0.00413 0.00335 -0.00029
S19 0.00302 -0.00103 -0.00007
S20 -0.00117 0.00909 -0.00498
S21 0.00035 -0.00033 -0.00027
S22 -0.00101 0.00088 0.00095
S23 0.00023 0.00160 0.00263
S24 -0.00021 -0.00015 0.00096
S25 0.00041 0.00001 -0.00089
S26 -0.00106 0.00228 -0.00115
S27 -0.00356 0.00067 -0.00058
S28 0.00214 -0.00333 -0.00135
S29 0.00247 -0.00326 0.00017
S30 0.00083 -0.00042 -0.00033
S31 -0.00053 -0.00001 0.00039
S32 -0.00011 0.00176 0.00121
S33 0.00029 0.00029 0.00061
S34 0.00122 0.00011 0.00079
S35 0.00082 0.00060 -0.00321
S36 -0.00198 0.00218 0.00018
Mn1 -0.00049 0.00018 -0.00327
Mn2 0.00146 -0.00315 0.00201
Mn3 -0.00179 -0.00144 0.00027
Mn4 -0.00181 -0.00004 0.00036
Mn5 -0.00072 -0.00055 -0.00089
Mn6 0.00225 -0.00902 0.00404
Mn7 -0.00146 0.00030 -0.00039
Mn8 -0.00228 -0.00168 -0.00089

S5 moved by -0.01500 0.00002 0.00000
O1 0.00325 -0.00280 0.00384
O2 -0.00176 -0.00170 0.00249
O3 0.00095 0.00029 -0.00199
O4 0.00183 0.00292 -0.00450
Si1 -0.00202 -0.00011 0.00346
Si2 0.00222 0.00249 0.00329
Si3 -0.02852 -0.00314 -0.04126
Si4 0.00054 0.00122 0.00102
Si5 0.00170 0.00244 -0.00158
Si6 -0.00153 -0.00069 -0.00080
Si7 -0.00163 -0.00015 0.00244
Si8 0.00206 0.00043 -0.00070
Si9 -0.00286 -0.00086 0.00067
Si10 0.00009 -0.00059 0.00191
Si11 0.00057 -0.00068 0.00210
Si12 -0.00326 -0.00398 0.00115
S1 0.00231 -0.00051 0.00175
S2 -0.00050 0.00239 -0.00219
S3 -0.02241 -0.01708 -0.00045
S4 -0.01164 0.00231 -0.01412
S5 0.05030 0.00040 0.05603
S6 0.00190 0.01566 -0.00426
S7 -0.00182 -0.00007 0.00133
S8 -0.00028 0.00151 -0.00050
S9 -0.00268 0.00141 -0.00391
S10 0.00682 -0.00062 0.00021
S11 0.00198 -0.00177 -0.00207
S12 -0.00009 -0.00142 0.00001
S13 -0.00062 0.00048 -0.00012
S14 -0.00016 -0.00044 0.00061
S15 0.00111 -0.00197 -0.00114
S16 0.00251 -0.00058 -0.00046
S17 0.00279 -0.00169 -0.00190
S18 -0.00472 0.00147 -0.00068
S19 0.00280 -0.00049 0.00051
S20 -0.00082 0.00847 -0.00463
S21 0.00024 -0.00043 -0.00013
S22 -0.00062 0.00097 0.00087
S23 0.00030 0.00174 0.00237
S24 -0.00014 -0.00011 0.00101
S25 -0.00002 0.00027 -0.00088
S26 -0.00145 0.00275 -0.00101
S27 -0.00379 0.00045 -0.00061
S28 0.00257 -0.00292 -0.00139
S29 0.00149 -0.00184 -0.00138
S30 0.00098 0.00007 -0.00070
S31 -0.00080 -0.00003 0.00010
S32 -0.00012 0.00187 0.00116
S33 -0.00099 0.00063 0.00064
S34 0.00112 -0.00019 0.00082
S35 0.00246 -0.00072 -0.00369
S36 -0.00207 0.00182 -0.00022
Mn1 -0.00065 -0.00001 -0.00308
Mn2 0.00161 -0.00340 0.00199
Mn3 0.00198 0.00178 -0.00156
Mn4 -0.00129 0.00070 0.00008
Mn5 -0.00064 0.00011 -0.00025
Mn6 0.00321 -0.00782 0.00521
Mn7 -0.00145 -0.00015 0.00059
Mn8 -0.00035 0.00192 0.00447

S5 moved by 0.00208 0.01485 0.00002
O1 0.00397 0.01300 -0.02144
O2 -0.00171 -0.00153 0.00240
O3 0.00127 0.00060 -0.00266
O4 0.00169 0.00301 -0.00406
Si1 -0.00341 -0.00069 0.00310
Si2 0.00017 0.00233 0.00978
Si3 0.00673 0.02540 0.03442
Si4 0.00138 0.00308 0.00188
Si5 0.00155 0.00234 -0.00176
Si6 -0.00142 -0.00084 -0.00039
Si7 -0.00028 -0.00105 0.00363
Si8 -0.00201 -0.00497 0.00226
Si9 -0.00298 -0.00085 0.00110
Si10 -0.00107 -0.00052 0.00282
Si11 0.00035 -0.00148 0.00139
Si12 -0.00316 -0.00387 0.00057
S1 0.00304 -0.00048 0.00048
S2 -0.00021 0.00301 -0.00187
S3 0.03213 0.15926 -0.02674
S4 -0.00373 -0.00273 -0.00307
S5 -0.00514 -0.20972 0.01447
S6 -0.03210 0.01417 -0.00741
S7 -0.00203 -0.00045 0.00042
S8 -0.00044 -0.00033 -0.00026
S9 -0.00146 -0.00008 -0.00188
S10 0.00476 0.00175 0.00546
S11 0.00232 -0.00238 -0.00256
S12 -0.00003 -0.00141 0.00004
S13 -0.00054 0.00063 -0.00007
S14 -0.00075 -0.00019 0.00047
S15 0.00115 -0.00200 -0.00113
S16 0.00253 -0.00045 -0.00038
S17 0.00227 0.00054 -0.00293
S18 -0.00476 0.00157 -0.00057
S19 0.00310 -0.00044 0.00040
S20 -0.00132 0.01036 -0.00441
S21 0.00076 -0.00066 -0.00014
S22 -0.00082 0.00083 0.00075
S23 0.00022 0.00189 0.00216
S24 -0.00019 0.00030 -0.00037
S25 0.00075 0.00051 -0.00108
S26 -0.00126 0.00281 -0.00131
S27 -0.00338 0.00165 -0.00052
S28 0.00246 -0.00276 -0.00160
S29 0.00198 -0.00241 -0.00092
S30 0.00107 0.00011 -0.00011
S31 -0.00084 -0.00001 0.00029
S32 -0.00011 0.00186 0.00131
S33 -0.00033 0.00085 -0.00044
S34 0.00135 0.00010 0.00060
S35 0.00211 -0.00060 -0.00375
S36 -0.00199 0.00211 -0.00004
Mn1 -0.00058 -0.00080 -0.00394
Mn2 0.00139 -0.00394 0.00225
Mn3 0.00051 0.00124 -0.00179
Mn4 -0.00194 0.00012 0.00063
Mn5 -0.00061 0.00029 -0.00050
Mn6 0.00213 -0.00844 0.00349
Mn7 -0.00147 0.00002 0.00050
Mn8 -0.00104 0.00033 0.00299

S5 moved by -0.00208 -0.01485 -0.00002
O1 -0.00206 -0.01176 0.02334
O2 -0.00171 -0.00130 0.00206
O3 -0.00061 -0.00064 0.00129
O4 0.00157 0.00265 -0.00426
Si1 0.00297 -0.00073 0.00381
Si2 0.00248 -0.00207 -0.00723
Si3 -0.00920 -0.02306 -0.03366
Si4 -0.00105 0.00037 0.00098
Si5 0.00250 0.00118 -0.00187
Si6 -0.00203 -0.00010 0.00058
Si7 -0.00217 0.00098 0.00256
Si8 0.00485 0.00483 -0.00302
Si9 -0.00147 0.00027 -0.00093
Si10 0.00020 0.00040 0.00160
Si11 0.00062 -0.00054 0.00165
Si12 -0.00322 -0.00312 0.00103
S1 0.00355 -0.00049 0.00066
S2 -0.00125 0.00102 -0.00365
S3 -0.03403 -0.15037 0.02893
S4 0.00360 0.00499 0.00299
S5 0.00536 0.20141 -0.01215
S6 0.03327 -0.01513 0.00802
S7 -0.00112 0.00049 0.00095
S8 0.00124 0.00185 -0.00095
S9 -0.00287 0.00282 -0.00101
S10 -0.00090 -0.00533 -0.00829
S11 0.00127 -0.00117 -0.00248
S12 -0.00023 -0.00140 0.00020
S13 -0.00071 0.00015 -0.00050
S14 0.00022 -0.00028 0.00033
S15 0.00121 -0.00184 -0.00101
S16 0.00177 -0.00028 -0.00019
S17 0.00309 -0.00265 -0.00153
S18 -0.00409 0.00325 -0.00039
S19 0.00272 -0.00107 0.00004
S20 -0.00068 0.00716 -0.00522
S21 -0.00017 -0.00010 -0.00026
S22 -0.00082 0.00101 0.00107
S23 0.00031 0.00144 0.00284
S24 -0.00017 -0.00056 0.00234
S25 -0.00036 -0.00023 -0.00070
S26 -0.00125 0.00222 -0.00086
S27 -0.00396 -0.00053 -0.00067
S28 0.00224 -0.00351 -0.00114
S29 0.00197 -0.00269 -0.00030
S30 0.00074 -0.00049 -0.00093
S31 -0.00050 -0.00003 0.00019
S32 -0.00012 0.00177 0.00106
S33 -0.00038 0.00010 0.00172
S34 0.00100 -0.00018 0.00100
S35 0.00117 0.00047 -0.00316
S36 -0.00205 0.00188 0.00000
Mn1 -0.00056 0.00097 -0.00242
Mn2 0.00169 -0.00262 0.00176
Mn3 -0.00030 -0.00089 0.00050
Mn4 -0.00117 0.00055 -0.00018
Mn5 -0.00075 -0.00073 -0.00065
Mn6 0.00337 -0.00840 0.00579
Mn7 -0.00144 0.00013 -0.00029
Mn8 -0.00159 -0.00007 0.00060

S5 moved by 0.00463 0.00299 0.01395
O1 0.00081 -0.00573 0.00401
O2 -0.00107 -0.00067 0.00170
O3 -0.00092 -0.00137 0.00267
O4 0.00158 0.00310 -0.00382
Si1 -0.00765 -0.00348 0.00065
Si2 -0.00046 -0.00692 -0.00559
Si3 0.04263 0.02668 0.15460
Si4 0.00029 0.00188 0.00192
Si5 0.00110 0.00105 -0.00269
Si6 -0.00177 -0.00042 0.00149
Si7 -0.00059 0.00055 0.00334
Si8 0.00261 0.00093 -0.00179
Si9 -0.00166 0.00185 -0.00210
Si10 -0.00082 0.00049 0.00229
Si11 0.00052 -0.00148 0.00182
Si12 -0.00306 -0.00490 -0.00106
S1 0.00260 -0.00017 0.00201
S2 0.00000 0.00421 -0.00032
S3 0.00390 0.01049 0.02371
S4 0.01125 -0.00031 0.01118
S5 -0.06959 -0.01849 -0.20916
S6 0.01056 -0.00678 0.00531
S7 -0.00085 0.00101 0.00127
S8 0.00146 0.00078 -0.00104
S9 -0.00015 0.00140 0.00453
S10 0.00812 0.00525 0.01337
S11 0.00133 -0.00179 -0.00320
S12 0.00006 -0.00124 0.00017
S13 -0.00086 0.00039 -0.00080
S14 -0.00030 -0.00022 0.00006
S15 0.00131 -0.00188 -0.00084
S16 0.00342 0.00014 -0.00005
S17 0.00253 -0.00115 -0.00290
S18 -0.00378 0.00321 -0.00050
S19 0.00293 -0.00108 -0.00012
S20 -0.00123 0.00921 -0.00505
S21 0.00020 -0.00003 -0.00014
S22 -0.00132 0.00006 0.00170
S23 0.00037 0.00134 0.00299
S24 0.00006 -0.00020 0.00097
S25 0.00021 -0.00002 -0.00082
S26 -0.00133 0.00242 -0.00085
S27 -0.00379 0.00029 -0.00062
S28 0.00215 -0.00359 -0.00129
S29 0.00245 -0.00339 0.00032
S30 0.00085 0.00010 -0.00067
S31 -0.00074 0.00022 0.00085
S32 -0.00002 0.00184 0.00184
S33 -0.00014 -0.00037 0.00049
S34 0.00104 -0.00014 0.00066
S35 0.00230 -0.00008 -0.00199
S36 -0.00207 0.00180 -0.00001
Mn1 -0.00058 0.00025 -0.00231
Mn2 0.00198 -0.00408 0.00245
Mn3 -0.00178 -0.00138 0.00231
Mn4 -0.00113 0.00118 0.00032
Mn5 -0.00071 -0.00059 -0.00283
Mn6 0.00151 -0.00967 0.00323
Mn7 -0.00106 0.00068 -0.00102
Mn8 -0.00271 -0.00117 -0.00068

S5 moved by -0.00463 -0.00299 -0.01395
O1 0.00118 0.00697 -0.00213
O2 -0.00234 -0.00214 0.00274
O3 0.00155 0.00130 -0.00399
O4 0.00167 0.00257 -0.00449
Si1 0.00715 0.00203 0.00621
Si2 0.00307 0.00713 0.00794
Si3 -0.04194 -0.02449 -0.14272
Si4 0.00002 0.00154 0.00095
Si5 0.00294 0.00245 -0.00096
Si6 -0.00168 -0.00051 -0.00126
Si7 -0.00186 -0.00062 0.00284
Si8 0.00025 -0.00105 0.00096
Si9 -0.00276 -0.00241 0.00224
Si10 -0.00006 -0.00058 0.00212
Si11 0.00047 -0.00055 0.00124
Si12 -0.00332 -0.00206 0.00265
S1 0.00403 -0.00080 -0.00089
S2 -0.00146 -0.00017 -0.00517
S3 -0.00628 -0.01388 -0.01789
S4 -0.01097 0.00250 -0.01084
S5 0.06596 0.02306 0.19641
S6 -0.00859 0.00536 -0.00452
S7 -0.00228 -0.00094 0.00012
S8 -0.00066 0.00075 -0.00019
S9 -0.00426 0.00139 -0.00763
S10 -0.00424 -0.00871 -0.01595
S11 0.00226 -0.00176 -0.00185
S12 -0.00032 -0.00157 0.00007
S13 -0.00040 0.00039 0.00021
S14 -0.00023 -0.00025 0.00073
S15 0.00105 -0.00196 -0.00130
S16 0.00089 -0.00086 -0.00050
S17 0.00282 -0.00099 -0.00156
S18 -0.00506 0.00162 -0.00047
S19 0.00289 -0.00045 0.00055
S20 -0.00075 0.00835 -0.00458
S21 0.00040 -0.00073 -0.00026
S22 -0.00033 0.00178 0.00014
S23 0.00016 0.00199 0.00203
S24 -0.00041 -0.00006 0.00099
S25 0.00018 0.00029 -0.00096
S26 -0.00118 0.00261 -0.00131
S27 -0.00356 0.00081 -0.00057
S28 0.00255 -0.00268 -0.00145
S29 0.00151 -0.00172 -0.00151
S30 0.00094 -0.00046 -0.00036
S31 -0.00058 -0.00025 -0.00035
S32 -0.00021 0.00179 0.00053
S33 -0.00056 0.00132 0.00075
S34 0.00130 0.00006 0.00094
S35 0.00098 -0.00004 -0.00488
S36 -0.00198 0.00219 -0.00003
Mn1 -0.00056 -0.00008 -0.00402
Mn2 0.00110 -0.00248 0.00156
Mn3 0.00195 0.00168 -0.00354
Mn4 -0.00196 -0.00051 0.00012
Mn5 -0.00066 0.00014 0.00162
Mn6 0.00395 -0.00717 0.00607
Mn7 -0.00185 -0.00053 0.00120
Mn8 0.00006 0.00139 0.00421

S6 moved by 0.01500 -0.00002 0.00000
O1 0.00038 -0.00125 0.00400
O2 -0.00164 -0.00121 0.00231
O3 -0.00182 0.00120 -0.00500
O4 0.00194 0.00309 -0.00440
Si1 -0.00051 -0.00118 0.00272
Si2 0.01300 -0.00360 -0.01153
Si3 -0.00333 -0.00097 -0.01051
Si4 -0.00418 0.00363 0.00532
Si5 0.00215 0.00134 -0.00240
Si6 -0.00201 -0.00057 0.00021
Si7 -0.00037 0.00028 0.00439
Si8 0.00238 0.00147 -0.00176
Si9 -0.00145 -0.00021 -0.00137
Si10 -0.00031 0.00033 0.00183
Si11 0.00038 -0.00100 0.00225
Si12 -0.00388 -0.00364 0.00053
S1 0.00441 -0.00035 0.00047
S2 -0.00081 0.00240 -0.00183
S3 0.16542 -0.02214 -0.00052
S4 0.00243 0.00156 0.00214
S5 -0.00131 -0.03121 0.01716
S6 -0.18818 0.04871 -0.00220
S7 0.00453 0.00364 0.00891
S8 0.00582 0.00411 -0.00150
S9 -0.00172 0.00187 -0.00017
S10 0.00220 -0.00065 -0.00060
S11 0.00509 -0.00262 -0.00388
S12 -0.00015 -0.00138 0.00013
S13 -0.00044 0.00041 -0.00022
S14 0.00058 -0.00035 0.00058
S15 0.00127 -0.00181 -0.00085
S16 0.00210 -0.00021 0.00003
S17 0.00356 0.00069 -0.00236
S18 -0.00435 0.00279 -0.00018
S19 0.00293 -0.00095 0.00014
S20 -0.00122 0.00874 -0.00533
S21 0.00023 -0.00020 -0.00028
S22 -0.00122 0.00086 0.00098
S23 0.00022 0.00171 0.00273
S24 -0.00015 -0.00026 0.00138
S25 -0.00004 -0.00006 -0.00069
S26 -0.00121 0.00228 -0.00090
S27 -0.00379 0.00018 -0.00044
S28 0.00174 -0.00368 -0.00135
S29 0.00207 -0.00278 -0.00030
S30 0.00062 -0.00027 -0.00097
S31 -0.00015 0.00029 0.00035
S32 -0.00005 0.00175 0.00122
S33 -0.00035 0.00034 0.00079
S34 0.00100 -0.00015 0.00056
S35 0.00138 0.00022 -0.00283
S36 -0.00199 0.00194 -0.00025
Mn1 -0.00026 0.00043 -0.00315
Mn2 0.00168 -0.00302 0.00179
Mn3 -0.00086 0.00059 -0.00013
Mn4 -0.00183 -0.00036 0.00095
Mn5 -0.00027 -0.00114 -0.00199
Mn6 0.00340 -0.00971 0.00531
Mn7 -0.00151 0.00027 -0.00016
Mn8 -0.00154 -0.00019 0.00085

S6 moved by -0.01500 0.00002 0.00000
O1 0.00155 0.00258 -0.00236
O2 -0.00178 -0.00162 0.00215
O3 0.00252 -0.00117 0.00362
O4 0.00132 0.00258 -0.00391
Si1 0.00011 -0.00024 0.00419
Si2 -0.01063 0.00410 0.01476
Si3 0.00112 0.00343 0.01164
Si4 0.00456 -0.00019 -0.00253
Si5 0.00190 0.00217 -0.00123
Si6 -0.00143 -0.00037 -0.00001
Si7 -0.00206 -0.00035 0.00180
Si8 0.00048 -0.00158 0.00097
Si9 -0.00298 -0.00035 0.00150
Si10 -0.00057 -0.00044 0.00260
Si11 0.00060 -0.00104 0.00080
Si12 -0.00250 -0.00331 0.00107
S1 0.00218 -0.00063 0.00066
S2 -0.00065 0.00160 -0.00370
S3 -0.15593 0.01522 0.00735
S4 -0.00247 0.00071 -0.00206
S5 0.00086 0.03457 -0.01826
S6 0.17874 -0.04582 0.00120
S7 -0.00796 -0.00367 -0.00784
S8 -0.00511 -0.00270 0.00030
S9 -0.00252 0.00081 -0.00267
S10 0.00166 -0.00302 -0.00241
S11 -0.00150 -0.00092 -0.00115
S12 -0.00011 -0.00143 0.00011
S13 -0.00081 0.00038 -0.00036
S14 -0.00115 -0.00011 0.00021
S15 0.00110 -0.00202 -0.00129
S16 0.00220 -0.00052 -0.00059
S17 0.00182 -0.00279 -0.00210
S18 -0.00449 0.00204 -0.00078
S19 0.00290 -0.00056 0.00030
S20 -0.00076 0.00882 -0.00430
S21 0.00037 -0.00056 -0.00012
S22 -0.00043 0.00097 0.00085
S23 0.00031 0.00161 0.00228
S24 -0.00020 0.00000 0.00058
S25 0.00043 0.00034 -0.00109
S26 -0.00131 0.00275 -0.00126
S27 -0.00355 0.00094 -0.00075
S28 0.00296 -0.00260 -0.00139
S29 0.00189 -0.00233 -0.00091
S30 0.00119 -0.00009 -0.00006
S31 -0.00117 -0.00033 0.00014
S32 -0.00018 0.00188 0.00114
S33 -0.00035 0.00061 0.00046
S34 0.00134 0.00007 0.00104
S35 0.00189 -0.00034 -0.00406
S36 -0.00206 0.00206 0.00021
Mn1 -0.00089 -0.00027 -0.00319
Mn2 0.00140 -0.00354 0.00221
Mn3 0.00104 -0.00027 -0.00115
Mn4 -0.00126 0.00102 -0.00051
Mn5 -0.00112 0.00072 0.00083
Mn6 0.00203 -0.00713 0.00396
Mn7 -0.00139 -0.00011 0.00035
Mn8 -0.00110 0.00044 0.00270

S6 moved by 0.00208 0.01485 0.00002
O1 0.00097 0.00005 0.00191
O2 -0.00155 -0.00116 0.00213
O3 0.00236 -0.00117 -0.01169
O4 0.00178 0.00299 -0.00417
Si1 -0.00054 -0.00043 0.00258
Si2 0.00353 0.03465 0.04898
Si3 -0.00212 0.00153 0.00305
Si4 0.00120 0.00389 0.00176
Si5 0.00184 0.00124 -0.00205
Si6 -0.00187 -0.00060 0.00064
Si7 -0.00137 -0.00136 0.00367
Si8 0.00166 0.00017 -0.00030
Si9 -0.00396 -0.00344 0.00152
Si10 -0.00016 0.00000 0.00223
Si11 0.00045 -0.00158 0.00132
Si12 -0.00358 -0.00275 0.00080
S1 0.00312 -0.00093 0.00059
S2 -0.00063 0.00168 -0.00248
S3 -0.01028 0.01672 -0.00026
S4 -0.00074 0.00081 -0.00088
S5 -0.01644 0.01421 -0.00292
S6 0.02205 -0.07187 -0.04547
S7 -0.00223 -0.00251 -0.00160
S8 0.00444 0.00169 -0.00080
S9 -0.00232 0.00905 0.01135
S10 0.00207 -0.00177 -0.00121
S11 0.00263 -0.00197 -0.00308
S12 -0.00011 -0.00135 0.00025
S13 -0.00061 0.00044 -0.00016
S14 -0.00019 0.00034 0.00014
S15 0.00128 -0.00175 -0.00094
S16 0.00216 -0.00045 -0.00010
S17 0.00437 0.00136 -0.00219
S18 -0.00469 0.00238 -0.00016
S19 0.00285 -0.00090 0.00004
S20 -0.00124 0.00937 -0.00503
S21 0.00041 -0.00053 -0.00032
S22 -0.00043 0.00121 0.00084
S23 0.00020 0.00205 0.00235
S24 -0.00029 -0.00016 0.00103
S25 0.00007 0.00008 -0.00089
S26 -0.00126 0.00248 -0.00120
S27 -0.00375 0.00046 -0.00059
S28 0.00258 -0.00225 -0.00158
S29 0.00191 -0.00248 -0.00069
S30 0.00041 -0.00009 -0.00040
S31 0.00021 -0.00007 0.00028
S32 -0.00011 0.00166 0.00114
S33 0.00000 0.00039 0.00054
S34 0.00138 0.00041 0.00061
S35 0.00171 -0.00008 -0.00238
S36 -0.00194 0.00228 0.00008
Mn1 -0.00018 -0.00004 -0.00358
Mn2 0.00167 -0.00308 0.00206
Mn3 0.00047 0.00104 -0.00118
Mn4 -0.00223 -0.00027 0.00045
Mn5 -0.00342 0.00048 -0.00211
Mn6 0.00097 -0.01001 0.00605
Mn7 -0.00163 -0.00024 0.00025
Mn8 -0.00086 0.00021 0.00179

S6 moved by -0.00208 -0.01485 -0.00002
O1 0.00097 0.00128 -0.00031
O2 -0.00186 -0.00164 0.00232
O3 -0.00174 0.00107 0.01038
O4 0.00146 0.00267 -0.00413
Si1 0.00013 -0.00101 0.00432
Si2 -0.00084 -0.03369 -0.04650
Si3 -0.00006 0.00102 -0.00184
Si4 -0.00090 -0.00041 0.00110
Si5 0.00220 0.00226 -0.00159
Si6 -0.00158 -0.00035 -0.00042
Si7 -0.00106 0.00129 0.00252
Si8 0.00120 -0.00029 -0.00049
Si9 -0.00045 0.00289 -0.00135
Si10 -0.00072 -0.00010 0.00220
Si11 0.00053 -0.00045 0.00171
Si12 -0.00279 -0.00422 0.00079
S1 0.00347 -0.00005 0.00054
S2 -0.00084 0.00234 -0.00305
S3 0.00792 -0.01924 0.00605
S4 0.00072 0.00144 0.00097
S5 0.01605 -0.01046 0.00164
S6 -0.02031 0.06957 0.04635
S7 -0.00092 0.00250 0.00297
S8 -0.00371 -0.00019 -0.00041
S9 -0.00196 -0.00649 -0.01451
S10 0.00180 -0.00191 -0.00178
S11 0.00095 -0.00158 -0.00198
S12 -0.00016 -0.00146 -0.00001
S13 -0.00063 0.00036 -0.00042
S14 -0.00036 -0.00079 0.00065
S15 0.00108 -0.00208 -0.00120
S16 0.00214 -0.00028 -0.00046
S17 0.00104 -0.00344 -0.00227
S18 -0.00416 0.00244 -0.00079
S19 0.00298 -0.00062 0.00039
S20 -0.00075 0.00819 -0.00459
S21 0.00019 -0.00023 -0.00007
S22 -0.00121 0.00064 0.00099
S23 0.00033 0.00128 0.00266
S24 -0.00006 -0.00010 0.00093
S25 0.00032 0.00020 -0.00089
S26 -0.00125 0.00255 -0.00097
S27 -0.00360 0.00066 -0.00060
S28 0.00212 -0.00400 -0.00118
S29 0.00205 -0.00263 -0.00052
S30 0.00139 -0.00028 -0.00063
S31 -0.00154 0.00002 0.00021
S32 -0.00012 0.00197 0.00123
S33 -0.00070 0.00056 0.00071
S34 0.00096 -0.00048 0.00099
S35 0.00156 -0.00004 -0.00451
S36 -0.00210 0.00172 -0.00011
Mn1 -0.00097 0.00020 -0.00277
Mn2 0.00140 -0.00347 0.00195
Mn3 -0.00029 -0.00069 -0.00009
Mn4 -0.00087 0.00092 -0.00001
Mn5 0.00208 -0.00093 0.00096
Mn6 0.00451 -0.00684 0.00318
Mn7 -0.00128 0.00039 -0.00005
Mn8 -0.00178 0.00004 0.00176

S6 moved by 0.00463 0.00299 0.01395
O1 -0.00031 -0.00133 0.00382
O2 -0.00171 -0.00131 0.00242
O3 -0.00529 -0.00771 0.01967
O4 0.00205 0.00330 -0.00457
Si1 -0.00080 -0.00080 0.00176
Si2 -0.00156 0.04464 0.15149
Si3 -0.00039 -0.00062 -0.00990
Si4 -0.00076 0.00315 0.00480
Si5 0.00182 0.00097 -0.00288
Si6 -0.00154 -0.00063 0.00014
Si7 0.00007 -0.00053 0.00558
Si8 0.00220 0.00128 -0.00227
Si9 0.00362 0.00899 -0.00132
Si10 -0.00034 0.00015 0.00165
Si11 0.00058 -0.00126 0.00267
Si12 -0.00416 -0.00338 0.00055
S1 0.00387 -0.00019 0.00023
S2 -0.00062 0.00209 -0.00169
S3 0.04119 0.00007 0.01767
S4 0.00286 0.00160 0.00260
S5 0.00032 -0.01261 0.00891
S6 -0.04791 -0.04254 -0.19965
S7 0.00099 -0.00012 -0.00039
S8 0.00256 0.00184 -0.00229
S9 0.00091 0.01059 0.00868
S10 0.00181 -0.00074 -0.00028
S11 0.00452 -0.00220 -0.00422
S12 -0.00002 -0.00133 0.00032
S13 -0.00026 0.00094 0.00055
S14 0.00029 -0.00050 0.00029
S15 0.00133 -0.00175 -0.00073
S16 0.00229 -0.00028 0.00019
S17 0.00351 0.00084 -0.00317
S18 -0.00436 0.00299 0.00006
S19 0.00284 -0.00078 0.00026
S20 -0.00140 0.00905 -0.00576
S21 -0.00033 -0.00018 0.00020
S22 -0.00217 0.00038 0.00073
S23 0.00024 0.00048 0.00289
S24 0.00017 -0.00017 0.00154
S25 0.00006 0.00002 -0.00057
S26 -0.00127 0.00241 -0.00069
S27 -0.00370 0.00035 -0.00028
S28 0.00171 -0.00462 -0.00211
S29 0.00203 -0.00278 -0.00014
S30 0.00052 -0.00018 -0.00073
S31 0.00047 0.00013 0.00034
S32 -0.00009 0.00175 0.00123
S33 -0.00035 0.00048 0.00053
S34 0.00093 0.00024 0.00014
S35 0.00143 0.00011 -0.00186
S36 -0.00217 0.00192 -0.00035
Mn1 -0.00033 -0.00010 -0.00335
Mn2 0.00144 -0.00311 0.00154
Mn3 -0.00086 0.00007 -0.00030
Mn4 -0.00176 0.00010 0.00150
Mn5 -0.00318 0.00017 -0.00285
Mn6 0.00154 -0.00960 0.00737
Mn7 -0.00119 0.00041 -0.00034
Mn8 -0.00135 -0.00016 0.00040

S6 moved by -0.00463 -0.00299 -0.01395
O1 0.00228 0.00271 -0.00225
O2 -0.00171 -0.00151 0.00202
O3 0.00617 0.00784 -0.02160
O4 0.00120 0.00236 -0.00373
Si1 0.00041 -0.00063 0.00516
Si2 0.00351 -0.04767 -0.16042
Si3 -0.00182 0.00317 0.01122
Si4 0.00114 0.00029 -0.00194
Si5 0.00222 0.00254 -0.00074
Si6 -0.00191 -0.00030 0.00007
Si7 -0.00252 0.00046 0.00058
Si8 0.00064 -0.00142 0.00151
Si9 -0.00814 -0.00971 0.00149
Si10 -0.00054 -0.00026 0.00279
Si11 0.00039 -0.00078 0.00035
Si12 -0.00221 -0.00359 0.00104
S1 0.00272 -0.00078 0.00089
S2 -0.00085 0.00192 -0.00384
S3 -0.04250 -0.00352 -0.01182
S4 -0.00294 0.00065 -0.00255
S5 -0.00086 0.01654 -0.01052
S6 0.04954 0.04495 0.21280
S7 -0.00442 0.00016 0.00158
S8 -0.00179 -0.00034 0.00111
S9 -0.00515 -0.00814 -0.01176
S10 0.00204 -0.00294 -0.00273
S11 -0.00096 -0.00134 -0.00082
S12 -0.00025 -0.00148 -0.00008
S13 -0.00098 -0.00013 -0.00110
S14 -0.00082 0.00002 0.00051
S15 0.00103 -0.00208 -0.00141
S16 0.00200 -0.00045 -0.00075
S17 0.00185 -0.00297 -0.00129
S18 -0.00448 0.00183 -0.00102
S19 0.00298 -0.00073 0.00017
S20 -0.00058 0.00850 -0.00385
S21 0.00093 -0.00059 -0.00060
S22 0.00056 0.00148 0.00110
S23 0.00029 0.00287 0.00211
S24 -0.00053 -0.00008 0.00041
S25 0.00034 0.00026 -0.00121
S26 -0.00124 0.00262 -0.00147
S27 -0.00365 0.00078 -0.00092
S28 0.00300 -0.00163 -0.00062
S29 0.00193 -0.00232 -0.00108
S30 0.00127 -0.00019 -0.00029
S31 -0.00180 -0.00016 0.00014
S32 -0.00014 0.00188 0.00114
S33 -0.00034 0.00046 0.00073
S34 0.00142 -0.00031 0.00147
S35 0.00184 -0.00023 -0.00504
S36 -0.00188 0.00208 0.00032
Mn1 -0.00082 0.00026 -0.00300
Mn2 0.00163 -0.00344 0.00247
Mn3 0.00106 0.00027 -0.00100
Mn4 -0.00133 0.00056 -0.00107
Mn5 0.00185 -0.00062 0.00173
Mn6 0.00394 -0.00723 0.00188
Mn7 -0.00172 -0.00027 0.00055
Mn8 -0.00129 0.00041 0.00317

S7 moved by 0.01500 -0.00002 0.00000
O1 0.00098 -0.00004 0.00156
O2 -0.00200 -0.00178 0.00225
O3 0.02592 0.01603 -0.00780
O4 0.00261 0.00694 -0.00419
Si1 -0.00226 -0.00163 0.00422
Si2 0.12227 -0.01414 0.04523
Si3 -0.00286 0.00178 -0.00169
Si4 0.04665 0.01991 -0.03455
Si5 0.00220 0.00221 -0.00191
Si6 -0.00088 -0.00028 0.00029
Si7 -0.00187 0.00003 0.00240
Si8 0.00193 0.00033 -0.00043
Si9 -0.00723 -0.00902 0.00285
Si10 -0.00035 0.00002 0.00221
Si11 -0.00177 -0.00237 0.00242
Si12 0.00070 -0.01316 -0.00452
S1 0.02182 0.01459 -0.00067
S2 -0.00071 0.00202 -0.00534
S3 0.00050 -0.00051 0.00577
S4 0.00146 0.00148 0.00000
S5 -0.00008 0.00139 0.00010
S6 0.00713 -0.00223 0.00159
S7 -0.24907 -0.01226 0.01248
S8 -0.00335 0.00275 -0.00248
S9 0.01375 -0.01353 0.00290
S10 0.00252 -0.00176 -0.00122
S11 0.00885 -0.00252 -0.01789
S12 -0.00040 -0.00098 -0.00045
S13 -0.00097 0.00054 -0.00030
S14 -0.00038 -0.00051 0.00021
S15 0.00122 -0.00196 -0.00090
S16 0.00303 -0.00011 -0.00138
S17 0.00329 -0.00136 -0.00212
S18 -0.00430 0.00241 -0.00096
S19 0.00279 -0.00081 0.00014
S20 -0.00107 0.00832 -0.00434
S21 0.00060 -0.00051 -0.00042
S22 0.00222 0.00185 0.00120
S23 0.00045 0.00220 0.00239
S24 -0.00039 -0.00024 0.00100
S25 0.00001 0.00011 -0.00085
S26 -0.00130 0.00256 -0.00109
S27 -0.00373 0.00054 -0.00064
S28 0.00299 -0.00214 -0.00090
S29 0.00203 -0.00251 -0.00064
S30 0.00104 -0.00008 -0.00057
S31 -0.00396 0.00212 0.00065
S32 -0.00020 0.00214 0.00260
S33 -0.00047 0.00046 0.00057
S34 0.00197 -0.00036 0.00087
S35 0.00213 -0.00009 -0.00439
S36 -0.00122 0.00187 0.00005
Mn1 -0.00065 0.00014 -0.00326
Mn2 0.00177 -0.00358 0.00212
Mn3 0.00063 -0.00203 0.00250
Mn4 -0.00408 0.00350 -0.00099
Mn5 0.00565 0.00124 0.00187
Mn6 0.00833 -0.00702 0.00226
Mn7 -0.00198 0.00011 0.00000
Mn8 -0.00190 -0.00008 0.00218

S7 moved by -0.01500 0.00002 0.00000
O1 0.00098 0.00138 0.00004
O2 -0.00141 -0.00104 0.00220
O3 -0.02439 -0.01574 0.00628
O4 0.00066 -0.00128 -0.00411
Si1 0.00185 0.00017 0.00267
Si2 -0.11005 0.01387 -0.03915
Si3 0.00062 0.00078 0.00287
Si4 -0.04787 -0.01785 0.04020
Si5 0.00185 0.00130 -0.00172
Si6 -0.00257 -0.00066 -0.00008
Si7 -0.00058 -0.00012 0.00378
Si8 0.00093 -0.00045 -0.00035
Si9 0.00276 0.00839 -0.00267
Si10 -0.00053 -0.00012 0.00222
Si11 0.00273 0.00034 0.00061
Si12 -0.00713 0.00618 0.00611
S1 -0.01566 -0.01582 0.00184
S2 -0.00077 0.00200 -0.00014
S3 -0.00249 -0.00237 0.00008
S4 -0.00148 0.00077 0.00009
S5 -0.00052 0.00237 -0.00149
S6 -0.00535 0.00083 -0.00075
S7 0.23689 0.01449 -0.01770
S8 0.00418 -0.00122 0.00118
S9 -0.01777 0.01586 -0.00573
S10 0.00135 -0.00191 -0.00176
S11 -0.00525 -0.00103 0.01304
S12 0.00013 -0.00183 0.00070
S13 -0.00028 0.00024 -0.00028
S14 -0.00016 0.00004 0.00059
S15 0.00115 -0.00187 -0.00124
S16 0.00125 -0.00062 0.00083
S17 0.00207 -0.00077 -0.00233
S18 -0.00454 0.00242 -0.00001
S19 0.00304 -0.00071 0.00030
S20 -0.00092 0.00924 -0.00528
S21 0.00001 -0.00026 0.00002
S22 -0.00383 0.00000 0.00063
S23 0.00008 0.00114 0.00262
S24 0.00003 -0.00001 0.00096
S25 0.00038 0.00017 -0.00093
S26 -0.00121 0.00247 -0.00108
S27 -0.00361 0.00058 -0.00055
S28 0.00172 -0.00411 -0.00184
S29 0.00193 -0.00260 -0.00057
S30 0.00076 -0.00029 -0.00045
S31 0.00265 -0.00210 -0.00016
S32 -0.00003 0.00149 -0.00022
S33 -0.00023 0.00049 0.00068
S34 0.00038 0.00028 0.00073
S35 0.00113 -0.00002 -0.00249
S36 -0.00282 0.00213 -0.00009
Mn1 -0.00049 0.00002 -0.00310
Mn2 0.00130 -0.00296 0.00188
Mn3 -0.00045 0.00239 -0.00377
Mn4 0.00098 -0.00284 0.00142
Mn5 -0.00689 -0.00175 -0.00308
Mn6 -0.00281 -0.00982 0.00699
Mn7 -0.00093 0.00004 0.00020
Mn8 -0.00074 0.00032 0.00138

S7 moved by 0.00208 0.01485 0.00002
O1 0.00111 0.00052 0.00115
O2 -0.00187 -0.00176 0.00260
O3 0.02159 0.00787 -0.00618
O4 0.00297 0.00493 -0.00486
Si1 -0.00095 -0.00017 0.00283
Si2 -0.00697 0.01838 -0.00147
Si3 -0.00213 0.00118 -0.00100
Si4 0.03246 0.04340 -0.04580
Si5 0.00171 0.00219 -0.00226
Si6 -0.00164 -0.00032 -0.00036
Si7 -0.00151 -0.00116 0.00220
Si8 0.00175 0.00005 -0.00028
Si9 -0.00502 -0.00671 0.00232
Si10 -0.00059 -0.00037 0.00236
Si11 0.00031 -0.00315 0.00173
Si12 -0.00578 -0.00429 -0.00054
S1 0.01082 0.00077 -0.00013
S2 -0.00052 0.00062 -0.00063
S3 -0.00043 -0.00074 0.00449
S4 0.00118 0.00101 0.00025
S5 -0.00018 0.00132 0.00053
S6 0.00531 -0.00393 -0.00019
S7 -0.04780 -0.07241 0.05744
S8 0.00340 0.00245 -0.01079
S9 -0.01272 0.00274 -0.00191
S10 0.00231 -0.00204 -0.00136
S11 -0.00226 -0.00482 0.00306
S12 -0.00018 -0.00095 0.00015
S13 -0.00055 0.00043 -0.00020
S14 -0.00035 -0.00042 0.00044
S15 0.00141 -0.00200 -0.00100
S16 0.00228 -0.00054 0.00005
S17 0.00247 -0.00052 -0.00211
S18 -0.00427 0.00209 -0.00055
S19 0.00290 -0.00062 0.00028
S20 -0.00144 0.00985 -0.00489
S21 0.00055 -0.00070 -0.00035
S22 0.00075 0.00175 0.00080
S23 0.00020 0.00216 0.00230
S24 -0.00041 -0.00020 0.00098
S25 0.00014 0.00021 -0.00101
S26 -0.00117 0.00261 -0.00129
S27 -0.00376 0.00062 -0.00060
S28 0.00256 -0.00227 -0.00082
S29 0.00195 -0.00228 -0.00074
S30 0.00113 -0.00032 -0.00046
S31 0.00066 0.00506 0.00078
S32 0.00001 0.00152 0.00166
S33 -0.00048 0.00080 0.00069
S34 0.00108 0.00039 0.00088
S35 0.00143 -0.00003 -0.00250
S36 -0.00229 0.00320 0.00034
Mn1 -0.00042 -0.00025 -0.00308
Mn2 0.00146 -0.00304 0.00217
Mn3 -0.00185 0.00304 -0.00013
Mn4 -0.00091 -0.00021 -0.00008
Mn5 0.00040 0.00584 -0.00254
Mn6 0.00462 -0.01024 0.00520
Mn7 -0.00132 -0.00037 0.00062
Mn8 -0.00115 -0.00018 0.00180

S7 moved by -0.00208 -0.01485 -0.00002
O1 0.00085 0.00082 0.00045
O2 -0.00155 -0.00106 0.00185
O3 -0.02062 -0.00785 0.00475
O4 0.00027 0.00072 -0.00344
Si1 0.00054 -0.00127 0.00406
Si2 0.00876 -0.01790 0.00354
Si3 -0.00009 0.00137 0.00220
Si4 -0.03329 -0.03970 0.04994
Si5 0.00234 0.00131 -0.00137
Si6 -0.00182 -0.00061 0.00057
Si7 -0.00095 0.00108 0.00397
Si8 0.00110 -0.00017 -0.00049
Si9 0.00058 0.00610 -0.00215
Si10 -0.00029 0.00026 0.00207
Si11 0.00068 0.00111 0.00129
Si12 -0.00061 -0.00271 0.00216
S1 -0.00433 -0.00184 0.00123
S2 -0.00094 0.00338 -0.00485
S3 -0.00156 -0.00216 0.00131
S4 -0.00121 0.00125 -0.00016
S5 -0.00043 0.00243 -0.00191
S6 -0.00367 0.00252 0.00089
S7 0.04641 0.07257 -0.05674
S8 -0.00264 -0.00095 0.00975
S9 0.00842 0.00001 -0.00105
S10 0.00155 -0.00164 -0.00163
S11 0.00588 0.00127 -0.00812
S12 -0.00009 -0.00186 0.00009
S13 -0.00070 0.00035 -0.00038
S14 -0.00020 -0.00005 0.00035
S15 0.00095 -0.00183 -0.00114
S16 0.00201 -0.00019 -0.00061
S17 0.00288 -0.00162 -0.00235
S18 -0.00457 0.00274 -0.00041
S19 0.00293 -0.00090 0.00015
S20 -0.00054 0.00771 -0.00473
S21 0.00006 -0.00006 -0.00005
S22 -0.00237 0.00010 0.00103
S23 0.00033 0.00118 0.00270
S24 0.00006 -0.00006 0.00098
S25 0.00025 0.00007 -0.00077
S26 -0.00134 0.00242 -0.00088
S27 -0.00359 0.00050 -0.00060
S28 0.00215 -0.00399 -0.00192
S29 0.00201 -0.00283 -0.00047
S30 0.00067 -0.00005 -0.00057
S31 -0.00200 -0.00526 -0.00032
S32 -0.00024 0.00210 0.00071
S33 -0.00022 0.00014 0.00056
S34 0.00127 -0.00046 0.00073
S35 0.00184 -0.00008 -0.00438
S36 -0.00176 0.00081 -0.00037
Mn1 -0.00073 0.00041 -0.00327
Mn2 0.00161 -0.00350 0.00185
Mn3 0.00205 -0.00272 -0.00116
Mn4 -0.00219 0.00087 0.00052
Mn5 -0.00162 -0.00662 0.00113
Mn6 0.00080 -0.00662 0.00408
Mn7 -0.00159 0.00052 -0.00042
Mn8 -0.00149 0.00042 0.00175

S7 moved by 0.00463 0.00299 0.01395
O1 0.00032 -0.00041 0.00215
O2 -0.00193 -0.00155 0.00265
O3 -0.00593 -0.00400 -0.00329
O4 0.00281 0.00525 -0.00472
Si1 0.00055 -0.00310 0.00153
Si2 0.08069 -0.00618 0.05910
Si3 -0.00059 0.00085 -0.00233
Si4 -0.02250 -0.02240 0.06988
Si5 0.00240 0.00132 -0.00268
Si6 -0.00170 -0.00046 -0.00039
Si7 -0.00093 -0.00023 0.00457
Si8 0.00159 0.00062 -0.00129
Si9 -0.00205 0.00084 -0.00026
Si10 -0.00057 0.00024 0.00141
Si11 -0.00047 -0.00222 0.00298
Si12 -0.00414 -0.00662 -0.00138
S1 0.01359 0.00665 -0.00250
S2 -0.00235 0.00366 0.00611
S3 0.00305 0.00101 0.00729
S4 -0.00001 0.00120 0.00126
S5 -0.00084 0.00147 0.00059
S6 0.01142 -0.00504 -0.00225
S7 -0.06611 0.03431 -0.13418
S8 -0.00301 -0.00532 0.00443
S9 -0.00237 0.00127 -0.00621
S10 0.00194 -0.00063 -0.00017
S11 -0.00713 -0.00106 0.00332
S12 -0.00060 -0.00120 0.00006
S13 -0.00031 0.00040 0.00012
S14 -0.00033 -0.00034 0.00054
S15 0.00153 -0.00179 -0.00071
S16 0.00108 -0.00014 0.00116
S17 0.00253 -0.00066 -0.00271
S18 -0.00457 0.00289 0.00025
S19 0.00302 -0.00068 0.00053
S20 -0.00110 0.00873 -0.00540
S21 0.00026 -0.00040 -0.00022
S22 -0.00138 0.00077 0.00073
S23 0.00028 0.00169 0.00253
S24 -0.00010 -0.00018 0.00125
S25 0.00018 0.00002 -0.00057
S26 -0.00108 0.00216 -0.00075
S27 -0.00366 0.00033 -0.00028
S28 0.00234 -0.00337 -0.00172
S29 0.00203 -0.00265 -0.00026
S30 0.00107 -0.00034 -0.00066
S31 -0.00034 0.00404 -0.00078
S32 0.00003 0.00170 0.00162
S33 -0.00037 0.00070 0.00032
S34 0.00142 0.00006 0.00035
S35 0.00097 0.00057 -0.00195
S36 -0.00181 0.00228 -0.00039
Mn1 -0.00059 -0.00003 -0.00353
Mn2 0.00112 -0.00221 0.00114
Mn3 0.00011 -0.00034 -0.00322
Mn4 -0.00160 -0.00084 0.00233
Mn5 0.00435 -0.00369 -0.00414
Mn6 0.00263 -0.00731 0.00806
Mn7 -0.00171 0.00048 -0.00001
Mn8 -0.00115 -0.00013 0.00073

S7 moved by -0.00463 -0.00299 -0.01395
O1 0.00164 0.00175 -0.00054
O2 -0.00149 -0.00127 0.00180
O3 0.00653 0.00393 0.00202
O4 0.00044 0.00041 -0.00359
Si1 -0.00097 0.00167 0.00536
Si2 -0.07473 0.00587 -0.05661
Si3 -0.00165 0.00171 0.00351
Si4 0.02165 0.02494 -0.06663
Si5 0.00164 0.00218 -0.00095
Si6 -0.00175 -0.00047 0.00061
Si7 -0.00152 0.00016 0.00161
Si8 0.00127 -0.00074 0.00051
Si9 -0.00241 -0.00141 0.00043
Si10 -0.00031 -0.00036 0.00302
Si11 0.00144 0.00018 0.00005
Si12 -0.00222 -0.00036 0.00297
S1 -0.00705 -0.00767 0.00368
S2 0.00092 0.00032 -0.01183
S3 -0.00500 -0.00387 -0.00140
S4 -0.00001 0.00106 -0.00118
S5 0.00021 0.00229 -0.00197
S6 -0.00947 0.00360 0.00306
S7 0.06080 -0.03251 0.13511
S8 0.00375 0.00672 -0.00560
S9 -0.00202 0.00145 0.00331
S10 0.00193 -0.00305 -0.00282
S11 0.01061 -0.00245 -0.00840
S12 0.00034 -0.00161 0.00018
S13 -0.00095 0.00038 -0.00071
S14 -0.00021 -0.00013 0.00025
S15 0.00083 -0.00205 -0.00143
S16 0.00324 -0.00059 -0.00173
S17 0.00283 -0.00148 -0.00175
S18 -0.00427 0.00194 -0.00122
S19 0.00280 -0.00084 -0.00010
S20 -0.00088 0.00883 -0.00422
S21 0.00034 -0.00036 -0.00018
S22 -0.00026 0.00107 0.00110
S23 0.00025 0.00165 0.00248
S24 -0.00026 -0.00007 0.00071
S25 0.00022 0.00026 -0.00121
S26 -0.00144 0.00287 -0.00142
S27 -0.00369 0.00079 -0.00091
S28 0.00237 -0.00289 -0.00101
S29 0.00192 -0.00245 -0.00095
S30 0.00073 -0.00002 -0.00037
S31 -0.00099 -0.00411 0.00129
S32 -0.00027 0.00193 0.00075
S33 -0.00033 0.00025 0.00093
S34 0.00093 -0.00013 0.00125
S35 0.00231 -0.00068 -0.00493
S36 -0.00223 0.00172 0.00035
Mn1 -0.00055 0.00019 -0.00281
Mn2 0.00196 -0.00434 0.00287
Mn3 0.00008 0.00066 0.00196
Mn4 -0.00151 0.00151 -0.00190
Mn5 -0.00567 0.00317 0.00293
Mn6 0.00283 -0.00955 0.00121
Mn7 -0.00120 -0.00034 0.00021
Mn8 -0.00149 0.00037 0.00283

S8 moved by 0.01500 -0.00002 0.00000
O1 0.00217 0.00119 0.00107
O2 -0.00211 -0.00203 0.00239
O3 0.00082 0.00148 -0.00162
O4 0.00181 0.00475 -0.00402
Si1 -0.00106 -0.00106 0.00425
Si2 0.00199 -0.00391 0.00308
Si3 -0.00433 0.00179 -0.00184
Si4 0.05211 -0.04708 0.04227
Si5 0.00207 0.00252 -0.00160
Si6 -0.00099 -0.00001 0.00019
Si7 -0.00278 0.00204 0.00540
Si8 0.00086 -0.00042 -0.00026
Si9 -0.00430 -0.00062 0.00083
Si10 0.00007 0.00003 0.00175
Si11 -0.00091 -0.00144 0.00163
Si12 0.00260 -0.01153 -0.00292
S1 0.00939 -0.00109 0.01463
S2 -0.00057 0.00204 -0.00333
S3 -0.00322 0.00054 0.00256
S4 0.00504 0.00161 -0.00464
S5 0.00037 0.00093 0.00044
S6 0.00634 0.00269 0.00015
S7 -0.00536 0.00359 -0.00244
S8 -0.10781 0.10156 -0.00978
S9 -0.00036 0.00282 -0.00557
S10 0.00238 -0.00190 -0.00140
S11 0.00796 -0.02041 0.00332
S12 -0.00024 -0.00108 0.00040
S13 -0.00097 0.00025 -0.00016
S14 -0.00032 -0.00047 0.00026
S15 0.00090 -0.00189 -0.00133
S16 0.00280 -0.00054 -0.00102
S17 0.00451 -0.00297 -0.00243
S18 -0.00457 0.00241 -0.00101
S19 0.00280 -0.00092 0.00022
S20 0.00149 0.00417 -0.00592
S21 0.00032 -0.00033 -0.00016
S22 0.00023 0.00060 0.00122
S23 0.00047 0.00163 0.00241
S24 -0.00008 -0.00014 0.00098
S25 0.00023 0.00020 -0.00065
S26 -0.00138 0.00252 -0.00088
S27 -0.00354 0.00050 -0.00046
S28 0.00284 -0.00355 -0.00179
S29 0.00182 -0.00235 -0.00063
S30 0.00108 -0.00035 -0.00046
S31 -0.00438 0.00041 -0.00155
S32 -0.00054 0.00238 0.00220
S33 -0.00053 0.00019 0.00047
S34 0.00222 -0.00031 0.00042
S35 0.00204 -0.00029 -0.00434
S36 -0.00177 0.00149 0.00024
Mn1 -0.00099 0.00088 -0.00452
Mn2 0.00156 -0.00318 0.00195
Mn3 0.00695 -0.00935 -0.00676
Mn4 -0.00366 0.00335 -0.00181
Mn5 0.00030 -0.00027 0.00157
Mn6 0.03080 -0.03131 -0.02364
Mn7 -0.00153 0.00028 -0.00001
Mn8 -0.00107 -0.00006 0.00263

S8 moved by -0.01500 0.00002 0.00000
O1 -0.00020 0.00016 0.00053
O2 -0.00131 -0.00079 0.00206
O3 -0.00017 -0.00152 0.00024
O4 0.00144 0.00092 -0.00428
Si1 0.00065 -0.00038 0.00264
Si2 0.00073 0.00414 -0.00054
Si3 0.00208 0.00076 0.00301
Si4 -0.05165 0.05189 -0.04074
Si5 0.00198 0.00100 -0.00202
Si6 -0.00246 -0.00092 0.00002
Si7 0.00032 -0.00210 0.00081
Si8 0.00197 0.00029 -0.00052
Si9 -0.00015 0.00004 -0.00066
Si10 -0.00094 -0.00013 0.00267
Si11 0.00188 -0.00060 0.00141
Si12 -0.00899 0.00457 0.00449
S1 -0.00287 0.00014 -0.01371
S2 -0.00090 0.00197 -0.00220
S3 0.00122 -0.00340 0.00325
S4 -0.00507 0.00063 0.00480
S5 -0.00097 0.00281 -0.00181
S6 -0.00460 -0.00401 0.00054
S7 0.00217 -0.00356 0.00385
S8 0.10769 -0.10080 0.01109
S9 -0.00395 -0.00008 0.00262
S10 0.00150 -0.00178 -0.00159
S11 -0.00429 0.01704 -0.00838
S12 -0.00002 -0.00174 -0.00016
S13 -0.00029 0.00053 -0.00042
S14 -0.00023 0.00000 0.00053
S15 0.00146 -0.00195 -0.00082
S16 0.00150 -0.00020 0.00046
S17 0.00086 0.00082 -0.00203
S18 -0.00428 0.00241 0.00003
S19 0.00303 -0.00060 0.00021
S20 -0.00347 0.01336 -0.00372
S21 0.00028 -0.00043 -0.00023
S22 -0.00187 0.00124 0.00061
S23 0.00007 0.00171 0.00260
S24 -0.00028 -0.00012 0.00098
S25 0.00017 0.00008 -0.00112
S26 -0.00113 0.00250 -0.00128
S27 -0.00381 0.00062 -0.00073
S28 0.00186 -0.00272 -0.00095
S29 0.00214 -0.00276 -0.00058
S30 0.00071 -0.00001 -0.00057
S31 0.00304 -0.00043 0.00206
S32 0.00031 0.00124 0.00016
S33 -0.00017 0.00076 0.00078
S34 0.00013 0.00023 0.00117
S35 0.00124 0.00017 -0.00255
S36 -0.00227 0.00251 -0.00027
Mn1 -0.00016 -0.00071 -0.00184
Mn2 0.00152 -0.00337 0.00205
Mn3 -0.00679 0.00997 0.00579
Mn4 0.00057 -0.00267 0.00225
Mn5 -0.00165 -0.00019 -0.00273
Mn6 -0.02464 0.01331 0.03161
Mn7 -0.00138 -0.00013 0.00021
Mn8 -0.00157 0.00030 0.00093

S8 moved by 0.00208 0.01485 0.00002
O1 0.00061 0.00030 0.00110
O2 -0.00140 -0.00098 0.00235
O3 0.00132 0.00004 -0.00091
O4 0.00254 0.00319 -0.00443
Si1 0.00006 0.00030 0.00284
Si2 -0.00385 0.00310 0.00177
Si3 -0.00097 0.00142 -0.00006
Si4 -0.04252 0.08993 -0.06384
Si5 0.00166 0.00098 -0.00265
Si6 -0.00212 -0.00096 -0.00011
Si7 0.00025 -0.00287 0.00094
Si8 0.00212 0.00009 -0.00036
Si9 -0.00133 -0.00157 0.00015
Si10 -0.00102 -0.00049 0.00284
Si11 0.00086 -0.00258 0.00138
Si12 -0.00805 -0.00074 0.00014
S1 0.00487 -0.00514 0.00077
S2 -0.00070 0.00154 -0.00270
S3 -0.00052 0.00103 0.00191
S4 0.00057 0.00024 -0.00004
S5 -0.00097 0.00076 -0.00006
S6 0.00499 0.00024 0.00026
S7 -0.00014 0.00194 -0.00716
S8 0.08665 -0.13967 0.04439
S9 -0.00198 -0.00141 -0.00029
S10 0.00205 -0.00218 -0.00151
S11 -0.01470 0.02122 -0.00951
S12 -0.00012 -0.00104 0.00040
S13 -0.00042 0.00061 -0.00037
S14 -0.00049 -0.00015 0.00054
S15 0.00154 -0.00194 -0.00077
S16 0.00192 -0.00037 0.00045
S17 0.00065 0.00174 -0.00215
S18 -0.00443 0.00260 0.00133
S19 0.00297 -0.00056 0.00031
S20 -0.00444 0.01456 -0.00371
S21 0.00043 -0.00060 -0.00026
S22 -0.00170 0.00135 0.00033
S23 0.00006 0.00197 0.00244
S24 -0.00041 -0.00014 0.00098
S25 0.00028 0.00027 -0.00125
S26 -0.00119 0.00274 -0.00145
S27 -0.00384 0.00079 -0.00071
S28 0.00205 -0.00234 -0.00093
S29 0.00206 -0.00251 -0.00072
S30 0.00133 -0.00031 -0.00036
S31 0.00076 0.00027 0.00646
S32 0.00024 0.00108 0.00118
S33 -0.00037 0.00133 0.00063
S34 0.00041 0.00042 0.00115
S35 0.00143 -0.00026 -0.00286
S36 -0.00220 0.00310 -0.00020
Mn1 -0.00012 -0.00104 -0.00204
Mn2 0.00155 -0.00352 0.00224
Mn3 -0.00945 0.01357 0.00860
Mn4 0.00010 -0.00431 0.00306
Mn5 -0.00061 0.00242 -0.00132
Mn6 -0.01384 0.00240 0.01997
Mn7 -0.00134 -0.00042 0.00038
Mn8 -0.00111 0.00050 0.00147

S8 moved by -0.00208 -0.01485 -0.00002
O1 0.00136 0.00105 0.00050
O2 -0.00202 -0.00185 0.00211
O3 -0.00068 -0.00009 -0.00046
O4 0.00072 0.00250 -0.00387
Si1 -0.00047 -0.00174 0.00406
Si2 0.00655 -0.00283 0.00073
Si3 -0.00128 0.00113 0.00126
Si4 0.04049 -0.08470 0.06344
Si5 0.00237 0.00255 -0.00099
Si6 -0.00133 0.00003 0.00031
Si7 -0.00271 0.00280 0.00528
Si8 0.00072 -0.00022 -0.00043
Si9 -0.00311 0.00099 0.00001
Si10 0.00015 0.00039 0.00157
Si11 0.00011 0.00054 0.00167
Si12 0.00172 -0.00629 0.00144
S1 0.00177 0.00415 0.00045
S2 -0.00076 0.00247 -0.00283
S3 -0.00142 -0.00390 0.00391
S4 -0.00056 0.00203 0.00009
S5 0.00034 0.00299 -0.00133
S6 -0.00327 -0.00163 0.00044
S7 -0.00303 -0.00190 0.00844
S8 -0.08337 0.13883 -0.04230
S9 -0.00236 0.00415 -0.00259
S10 0.00182 -0.00150 -0.00147
S11 0.01792 -0.02432 0.00441
S12 -0.00014 -0.00177 -0.00016
S13 -0.00084 0.00016 -0.00020
S14 -0.00005 -0.00032 0.00025
S15 0.00082 -0.00190 -0.00137
S16 0.00239 -0.00037 -0.00102
S17 0.00471 -0.00389 -0.00231
S18 -0.00441 0.00222 -0.00231
S19 0.00286 -0.00096 0.00013
S20 0.00250 0.00293 -0.00592
S21 0.00017 -0.00016 -0.00013
S22 0.00006 0.00049 0.00149
S23 0.00047 0.00136 0.00257
S24 0.00006 -0.00012 0.00098
S25 0.00011 0.00001 -0.00052
S26 -0.00132 0.00228 -0.00071
S27 -0.00350 0.00033 -0.00048
S28 0.00265 -0.00393 -0.00182
S29 0.00190 -0.00260 -0.00049
S30 0.00046 -0.00006 -0.00067
S31 -0.00210 -0.00030 -0.00603
S32 -0.00047 0.00255 0.00120
S33 -0.00033 -0.00039 0.00063
S34 0.00194 -0.00050 0.00045
S35 0.00185 0.00014 -0.00403
S36 -0.00185 0.00090 0.00016
Mn1 -0.00103 0.00121 -0.00433
Mn2 0.00152 -0.00303 0.00176
Mn3 0.00923 -0.01307 -0.00943
Mn4 -0.00321 0.00496 -0.00259
Mn5 -0.00076 -0.00287 0.00016
Mn6 0.01975 -0.01920 -0.01102
Mn7 -0.00157 0.00057 -0.00018
Mn8 -0.00153 -0.00027 0.00209

S8 moved by 0.00463 0.00299 0.01395
O1 -0.00100 -0.00079 0.00154
O2 -0.00141 -0.00030 0.00224
O3 -0.00187 -0.00180 -0.00066
O4 0.00356 0.00616 -0.00490
Si1 0.00046 -0.00125 0.00116
Si2 0.00722 0.00196 0.00567
Si3 0.00336 0.00029 0.00230
Si4 0.04566 -0.05957 0.09685
Si5 0.00320 -0.00246 -0.00394
Si6 -0.00217 -0.00067 0.00064
Si7 -0.00109 -0.00016 0.00463
Si8 0.00137 0.00089 -0.00192
Si9 -0.00158 0.00095 -0.00084
Si10 -0.00057 0.00046 0.00123
Si11 -0.00046 -0.00311 0.00343
Si12 -0.00510 -0.00932 -0.00429
S1 0.01403 -0.00353 0.01164
S2 -0.00116 0.00213 -0.00127
S3 -0.00165 -0.00087 0.00202
S4 -0.00633 0.00124 0.00316
S5 -0.00035 0.00173 -0.00072
S6 0.00236 0.00036 -0.00115
S7 -0.00403 -0.00793 0.00579
S8 -0.02133 0.04106 -0.15702
S9 -0.00375 0.00142 -0.00150
S10 0.00111 -0.00096 -0.00100
S11 -0.00232 0.00388 -0.00939
S12 -0.00071 -0.00038 0.00077
S13 -0.00041 0.00038 -0.00027
S14 -0.00044 -0.00023 0.00032
S15 0.00168 -0.00099 0.00028
S16 0.00116 0.00048 0.00132
S17 0.00257 -0.00087 -0.00260
S18 -0.00562 0.00607 0.00458
S19 0.00306 -0.00081 0.00035
S20 -0.00100 0.00831 -0.00615
S21 0.00034 -0.00029 -0.00019
S22 -0.00124 0.00068 0.00090
S23 0.00021 0.00153 0.00276
S24 -0.00005 -0.00025 0.00137
S25 0.00023 -0.00008 -0.00053
S26 -0.00110 0.00207 -0.00053
S27 -0.00359 0.00036 -0.00033
S28 0.00234 -0.00337 -0.00163
S29 0.00215 -0.00305 0.00013
S30 0.00115 -0.00031 -0.00063
S31 -0.00115 0.00346 0.00780
S32 -0.00002 0.00134 0.00258
S33 -0.00034 0.00074 0.00022
S34 0.00136 0.00017 0.00025
S35 0.00084 0.00049 -0.00167
S36 -0.00189 0.00245 -0.00037
Mn1 -0.00067 0.00016 -0.00283
Mn2 0.00154 -0.00303 0.00140
Mn3 -0.00346 0.00622 0.00943
Mn4 -0.00143 -0.00073 0.00141
Mn5 0.00109 -0.00028 -0.00376
Mn6 -0.02031 0.00891 0.03320
Mn7 -0.00145 0.00037 -0.00059
Mn8 -0.00103 0.00069 -0.00071

S8 moved by -0.00463 -0.00299 -0.01395
O1 0.00293 0.00212 0.00006
O2 -0.00200 -0.00250 0.00219
O3 0.00253 0.00175 -0.00072
O4 -0.00031 -0.00051 -0.00339
Si1 -0.00087 -0.00019 0.00573
Si2 -0.00458 -0.00164 -0.00315
Si3 -0.00555 0.00226 -0.00108
Si4 -0.04731 0.06717 -0.09659
Si5 0.00086 0.00592 0.00031
Si6 -0.00128 -0.00026 -0.00041
Si7 -0.00135 0.00007 0.00152
Si8 0.00148 -0.00100 0.00113
Si9 -0.00286 -0.00155 0.00099
Si10 -0.00031 -0.00057 0.00319
Si11 0.00143 0.00107 -0.00040
Si12 -0.00130 0.00238 0.00585
S1 -0.00770 0.00266 -0.01067
S2 -0.00031 0.00188 -0.00426
S3 -0.00032 -0.00203 0.00379
S4 0.00625 0.00102 -0.00307
S5 -0.00026 0.00203 -0.00067
S6 -0.00070 -0.00177 0.00182
S7 0.00093 0.00811 -0.00450
S8 0.02407 -0.04402 0.15840
S9 -0.00060 0.00128 -0.00136
S10 0.00274 -0.00271 -0.00198
S11 0.00600 -0.00755 0.00437
S12 0.00044 -0.00243 -0.00052
S13 -0.00085 0.00041 -0.00031
S14 -0.00011 -0.00024 0.00047
S15 0.00068 -0.00283 -0.00241
S16 0.00313 -0.00121 -0.00188
S17 0.00278 -0.00126 -0.00185
S18 -0.00324 -0.00119 -0.00545
S19 0.00276 -0.00072 0.00009
S20 -0.00102 0.00933 -0.00348
S21 0.00026 -0.00047 -0.00020
S22 -0.00039 0.00117 0.00093
S23 0.00033 0.00180 0.00225
S24 -0.00030 -0.00001 0.00059
S25 0.00016 0.00036 -0.00125
S26 -0.00141 0.00295 -0.00163
S27 -0.00376 0.00076 -0.00087
S28 0.00236 -0.00288 -0.00110
S29 0.00181 -0.00206 -0.00134
S30 0.00065 -0.00006 -0.00039
S31 -0.00015 -0.00359 -0.00743
S32 -0.00020 0.00228 -0.00021
S33 -0.00036 0.00021 0.00103
S34 0.00098 -0.00024 0.00135
S35 0.00243 -0.00060 -0.00521
S36 -0.00216 0.00155 0.00034
Mn1 -0.00047 0.00001 -0.00349
Mn2 0.00154 -0.00353 0.00261
Mn3 0.00310 -0.00537 -0.01024
Mn4 -0.00167 0.00140 -0.00099
Mn5 -0.00246 -0.00017 0.00258
Mn6 0.02660 -0.02614 -0.02411
Mn7 -0.00146 -0.00022 0.00077
Mn8 -0.00161 -0.00044 0.00425

S9 moved by 0.01500 -0.00002 0.00000
O1 0.00083 0.00006 0.00137
O2 -0.00154 -0.00119 0.00170
O3 -0.00260 0.01402 -0.00443
O4 0.00374 0.00381 -0.00486
Si1 -0.00036 -0.00219 0.00282
Si2 0.05391 -0.06746 -0.01488
Si3 -0.00168 0.00244 -0.00121
Si4 -0.00464 -0.00122 0.00591
Si5 0.00233 0.00226 -0.00120
Si6 -0.00170 -0.00066 0.00033
Si7 -0.00118 0.00011 0.00253
Si8 0.00171 0.00033 -0.00060
Si9 -0.00509 -0.00371 0.00095
Si10 -0.00054 0.00019 0.00206
Si11 -0.00118 -0.00166 0.00206
Si12 -0.00750 -0.00171 0.00037
S1 0.00534 0.00049 0.00136
S2 -0.00085 0.00235 -0.00211
S3 -0.00239 0.00010 0.00650
S4 0.00107 0.00113 0.00028
S5 0.00019 0.00253 0.00121
S6 0.00125 -0.00101 0.00349
S7 0.01404 -0.01270 -0.00200
S8 0.00220 0.00069 -0.00288
S9 -0.14125 0.04211 0.00241
S10 0.00215 -0.00125 -0.00048
S11 0.00286 -0.00216 -0.00421
S12 -0.00074 -0.00090 -0.00004
S13 -0.00062 0.00042 -0.00021
S14 -0.00026 -0.00027 0.00031
S15 0.00159 -0.00224 -0.00156
S16 0.00214 -0.00029 -0.00039
S17 0.00273 -0.00103 -0.00213
S18 -0.00437 0.00224 -0.00077
S19 0.00294 -0.00077 0.00024
S20 -0.00126 0.00813 -0.00404
S21 0.00053 -0.00045 -0.00034
S22 0.00003 0.00101 0.00102
S23 0.00042 0.00199 0.00227
S24 -0.00033 -0.00020 0.00105
S25 0.00013 0.00007 -0.00084
S26 -0.00115 0.00232 -0.00100
S27 -0.00371 0.00048 -0.00052
S28 0.00270 -0.00235 -0.00101
S29 0.00206 -0.00264 -0.00057
S30 0.00093 -0.00019 -0.00057
S31 0.00809 0.00339 0.00219
S32 0.00025 0.00120 0.00181
S33 -0.00034 0.00054 0.00056
S34 0.00195 -0.00054 0.00086
S35 0.00128 0.00032 -0.00378
S36 -0.00141 0.00184 -0.00009
Mn1 -0.00059 0.00004 -0.00327
Mn2 0.00147 -0.00300 0.00169
Mn3 -0.00027 0.00039 0.00076
Mn4 -0.00258 0.00104 0.00012
Mn5 0.03375 0.00171 0.02729
Mn6 0.03897 0.01175 -0.01750
Mn7 -0.00199 0.00022 0.00018
Mn8 -0.00146 0.00008 0.00179

S9 moved by -0.01500 0.00002 0.00000
O1 0.00112 0.00127 0.00024
O2 -0.00187 -0.00162 0.00273
O3 0.00317 -0.01421 0.00306
O4 -0.00047 0.00186 -0.00344
Si1 -0.00006 0.00074 0.00406
Si2 -0.05056 0.06887 0.01766
Si3 -0.00054 0.00014 0.00240
Si4 0.00496 0.00467 -0.00307
Si5 0.00171 0.00125 -0.00242
Si6 -0.00176 -0.00028 -0.00011
Si7 -0.00123 -0.00018 0.00363
Si8 0.00115 -0.00044 -0.00018
Si9 0.00069 0.00315 -0.00081
Si10 -0.00035 -0.00029 0.00237
Si11 0.00213 -0.00038 0.00096
Si12 0.00109 -0.00524 0.00123
S1 0.00130 -0.00145 -0.00022
S2 -0.00061 0.00165 -0.00339
S3 0.00046 -0.00297 -0.00060
S4 -0.00109 0.00113 -0.00019
S5 -0.00082 0.00124 -0.00260
S6 0.00045 -0.00051 -0.00285
S7 -0.01749 0.01307 0.00331
S8 -0.00139 0.00079 0.00168
S9 0.13836 -0.03919 -0.00504
S10 0.00172 -0.00242 -0.00249
S11 0.00075 -0.00139 -0.00082
S12 0.00046 -0.00191 0.00029
S13 -0.00063 0.00036 -0.00037
S14 -0.00028 -0.00019 0.00048
S15 0.00077 -0.00160 -0.00059
S16 0.00215 -0.00044 -0.00017
S17 0.00261 -0.00111 -0.00232
S18 -0.00447 0.00259 -0.00019
S19 0.00289 -0.00075 0.00020
S20 -0.00074 0.00946 -0.00558
S21 0.00007 -0.00031 -0.00005
S22 -0.00167 0.00083 0.00080
S23 0.00012 0.00134 0.00274
S24 -0.00002 -0.00006 0.00091
S25 0.00026 0.00021 -0.00094
S26 -0.00136 0.00270 -0.00117
S27 -0.00364 0.00064 -0.00067
S28 0.00200 -0.00392 -0.00173
S29 0.00190 -0.00247 -0.00064
S30 0.00087 -0.00018 -0.00046
S31 -0.00948 -0.00354 -0.00174
S32 -0.00047 0.00242 0.00056
S33 -0.00035 0.00041 0.00070
S34 0.00041 0.00043 0.00075
S35 0.00198 -0.00041 -0.00308
S36 -0.00263 0.00215 0.00005
Mn1 -0.00055 0.00012 -0.00308
Mn2 0.00160 -0.00355 0.00231
Mn3 0.00046 -0.00006 -0.00204
Mn4 -0.00051 -0.00038 0.00031
Mn5 -0.03604 -0.00237 -0.03001
Mn6 -0.03439 -0.02976 0.02784
Mn7 -0.00092 -0.00006 0.00003
Mn8 -0.00119 0.00016 0.00176

S9 moved by 0.00208 0.01485 0.00002
O1 0.00089 0.00023 0.00137
O2 -0.00187 -0.00157 0.00243
O3 0.00549 0.03908 -0.01021
O4 0.00450 0.00417 -0.00572
Si1 -0.00178 0.00121 0.00187
Si2 -0.04552 0.13748 0.02567
Si3 -0.00209 0.00085 -0.00148
Si4 0.00333 0.00762 -0.00436
Si5 0.00230 0.00187 -0.00235
Si6 -0.00147 -0.00050 -0.00002
Si7 -0.00187 -0.00360 0.00080
Si8 0.00180 0.00033 -0.00022
Si9 -0.01052 -0.01105 0.00384
Si10 -0.00047 -0.00063 0.00218
Si11 0.00104 -0.00331 0.00273
Si12 -0.00986 0.00246 0.00213
S1 0.00303 -0.00288 -0.00004
S2 -0.00069 0.00110 -0.00280
S3 -0.00466 0.00234 0.00496
S4 0.00047 0.00125 0.00061
S5 -0.00029 0.00052 -0.00011
S6 0.00142 0.00701 0.00903
S7 -0.01398 0.00162 0.00431
S8 0.00209 -0.00224 -0.00070
S9 0.02126 -0.21692 -0.02405
S10 0.00269 -0.00179 -0.00066
S11 0.00164 -0.00271 -0.00092
S12 -0.00028 -0.00060 0.00024
S13 -0.00046 0.00078 -0.00024
S14 -0.00043 -0.00042 0.00036
S15 0.00178 -0.00201 -0.00093
S16 0.00210 -0.00069 0.00022
S17 0.00206 0.00049 -0.00208
S18 -0.00452 0.00224 -0.00023
S19 0.00287 -0.00061 0.00025
S20 -0.00138 0.01364 -0.00683
S21 0.00082 -0.00089 -0.00063
S22 0.00091 0.00201 0.00086
S23 0.00051 0.00288 0.00188
S24 -0.00060 -0.00020 0.00097
S25 0.00017 0.00019 -0.00110
S26 -0.00126 0.00268 -0.00122
S27 -0.00375 0.00055 -0.00076
S28 0.00337 0.00012 0.00014
S29 0.00194 -0.00214 -0.00059
S30 0.00119 -0.00033 -0.00053
S31 0.01319 0.00008 0.00250
S32 0.00042 0.00047 0.00152
S33 -0.00052 0.00090 0.00047
S34 0.00062 0.00210 0.00089
S35 0.00166 0.00009 0.00076
S36 -0.00226 0.00302 0.00008
Mn1 0.00004 -0.00084 -0.00173
Mn2 0.00136 -0.00304 0.00198
Mn3 -0.00024 0.00110 -0.00081
Mn4 -0.00148 -0.00068 -0.00026
Mn5 0.00439 0.00830 0.00327
Mn6 0.02295 0.01038 -0.00800
Mn7 -0.00153 -0.00110 0.00015
Mn8 -0.00053 -0.00042 0.00112

S9 moved by -0.00208 -0.01485 -0.00002
O1 0.00106 0.00111 0.00024
O2 -0.00155 -0.00125 0.00203
O3 -0.00486 -0.03812 0.00860
O4 -0.00124 0.00149 -0.00258
Si1 0.00136 -0.00266 0.00499
Si2 0.04381 -0.12822 -0.02084
Si3 -0.00015 0.00170 0.00266
Si4 -0.00300 -0.00416 0.00722
Si5 0.00175 0.00163 -0.00129
Si6 -0.00198 -0.00043 0.00023
Si7 -0.00059 0.00352 0.00538
Si8 0.00106 -0.00045 -0.00056
Si9 0.00601 0.01042 -0.00365
Si10 -0.00041 0.00052 0.00224
Si11 -0.00007 0.00127 0.00031
Si12 0.00346 -0.00944 -0.00053
S1 0.00356 0.00189 0.00116
S2 -0.00077 0.00290 -0.00270
S3 0.00270 -0.00517 0.00095
S4 -0.00050 0.00100 -0.00052
S5 -0.00034 0.00323 -0.00131
S6 0.00023 -0.00832 -0.00815
S7 0.01073 -0.00161 -0.00294
S8 -0.00126 0.00373 -0.00055
S9 -0.01992 0.21006 0.01784
S10 0.00118 -0.00188 -0.00232
S11 0.00198 -0.00085 -0.00413
S12 0.00002 -0.00221 0.00000
S13 -0.00079 0.00000 -0.00034
S14 -0.00012 -0.00005 0.00043
S15 0.00058 -0.00182 -0.00121
S16 0.00219 -0.00004 -0.00078
S17 0.00329 -0.00263 -0.00238
S18 -0.00433 0.00259 -0.00073
S19 0.00295 -0.00091 0.00019
S20 -0.00062 0.00389 -0.00276
S21 -0.00022 0.00012 0.00023
S22 -0.00252 -0.00016 0.00097
S23 0.00003 0.00046 0.00311
S24 0.00024 -0.00006 0.00099
S25 0.00022 0.00009 -0.00068
S26 -0.00125 0.00235 -0.00094
S27 -0.00360 0.00057 -0.00043
S28 0.00134 -0.00635 -0.00286
S29 0.00202 -0.00296 -0.00062
S30 0.00060 -0.00004 -0.00050
S31 -0.01457 -0.00009 -0.00203
S32 -0.00064 0.00316 0.00085
S33 -0.00018 0.00005 0.00078
S34 0.00175 -0.00222 0.00070
S35 0.00161 -0.00018 -0.00762
S36 -0.00178 0.00098 -0.00012
Mn1 -0.00118 0.00100 -0.00464
Mn2 0.00171 -0.00350 0.00202
Mn3 0.00044 -0.00076 -0.00047
Mn4 -0.00162 0.00134 0.00070
Mn5 -0.00568 -0.00865 -0.00433
Mn6 -0.01862 -0.02781 0.01818
Mn7 -0.00139 0.00124 0.00006
Mn8 -0.00210 0.00066 0.00243

S9 moved by 0.00463 0.00299 0.01395
O1 0.00053 -0.00050 0.00236
O2 -0.00230 -0.00199 0.00305
O3 -0.00089 -0.00012 -0.00591
O4 0.00410 0.00422 -0.00548
Si1 -0.00190 -0.00081 -0.00056
Si2 -0.00489 0.03421 0.03009
Si3 -0.00156 0.00201 -0.00447
Si4 0.00004 -0.00078 0.00600
Si5 0.00259 0.00156 -0.00310
Si6 -0.00113 -0.00032 -0.00052
Si7 -0.00163 -0.00039 0.00470
Si8 0.00171 0.00065 -0.00131
Si9 -0.00340 -0.00188 0.00082
Si10 -0.00043 -0.00010 0.00138
Si11 -0.00014 -0.00236 0.00294
Si12 -0.00763 -0.00036 0.00149
S1 0.00373 -0.00108 -0.00010
S2 0.00025 0.00106 0.00029
S3 -0.00568 0.00223 0.00736
S4 0.00128 0.00131 0.00196
S5 0.00213 0.00106 0.00553
S6 0.00225 0.01284 0.01032
S7 0.00442 -0.00425 -0.00522
S8 -0.00257 0.00175 -0.00042
S9 -0.03262 -0.05022 -0.08926
S10 0.00286 -0.00047 0.00114
S11 0.00236 -0.00151 -0.00401
S12 -0.00035 -0.00132 0.00043
S13 -0.00035 0.00054 0.00037
S14 -0.00035 -0.00042 0.00053
S15 0.00135 -0.00174 -0.00023
S16 0.00183 -0.00045 0.00061
S17 0.00295 -0.00065 -0.00270
S18 -0.00463 0.00272 0.00016
S19 0.00288 -0.00062 0.00046
S20 -0.00113 0.00795 -0.00505
S21 0.00028 -0.00066 -0.00032
S22 -0.00055 0.00114 0.00069
S23 0.00033 0.00204 0.00227
S24 -0.00016 -0.00018 0.00128
S25 0.00011 0.00011 -0.00059
S26 -0.00111 0.00233 -0.00081
S27 -0.00365 0.00034 -0.00024
S28 0.00251 -0.00312 -0.00162
S29 0.00192 -0.00234 -0.00035
S30 0.00110 -0.00027 -0.00063
S31 0.00821 0.00166 0.00006
S32 0.00023 0.00142 0.00109
S33 -0.00048 0.00080 0.00039
S34 0.00140 0.00077 0.00033
S35 0.00114 0.00192 0.00276
S36 -0.00190 0.00224 -0.00026
Mn1 -0.00071 -0.00005 -0.00380
Mn2 0.00099 -0.00191 0.00091
Mn3 0.00029 -0.00069 -0.00171
Mn4 -0.00211 0.00025 0.00078
Mn5 0.03167 0.00305 0.03234
Mn6 -0.00151 -0.00974 0.01317
Mn7 -0.00159 -0.00007 0.00026
Mn8 -0.00010 -0.00081 0.00038

S9 moved by -0.00463 -0.00299 -0.01395
O1 0.00142 0.00184 -0.00075
O2 -0.00111 -0.00082 0.00139
O3 0.00151 -0.00007 0.00458
O4 -0.00085 0.00144 -0.00281
Si1 0.00148 -0.00063 0.00747
Si2 0.00740 -0.03402 -0.02816
Si3 -0.00064 0.00058 0.00567
Si4 0.00025 0.00420 -0.00308
Si5 0.00145 0.00195 -0.00053
Si6 -0.00232 -0.00062 0.00074
Si7 -0.00079 0.00031 0.00146
Si8 0.00115 -0.00077 0.00052
Si9 -0.00100 0.00133 -0.00067
Si10 -0.00046 0.00000 0.00305
Si11 0.00110 0.00033 0.00008
Si12 0.00125 -0.00664 0.00009
S1 0.00287 0.00012 0.00123
S2 -0.00173 0.00296 -0.00584
S3 0.00375 -0.00499 -0.00132
S4 -0.00130 0.00094 -0.00187
S5 -0.00268 0.00271 -0.00675
S6 -0.00057 -0.01404 -0.00945
S7 -0.00747 0.00424 0.00659
S8 0.00336 -0.00024 -0.00081
S9 0.03067 0.05306 0.08894
S10 0.00100 -0.00320 -0.00411
S11 0.00126 -0.00205 -0.00105
S12 0.00009 -0.00150 -0.00019
S13 -0.00091 0.00024 -0.00096
S14 -0.00019 -0.00005 0.00026
S15 0.00101 -0.00209 -0.00192
S16 0.00247 -0.00027 -0.00117
S17 0.00240 -0.00149 -0.00176
S18 -0.00420 0.00211 -0.00112
S19 0.00295 -0.00090 -0.00003
S20 -0.00085 0.00963 -0.00458
S21 0.00032 -0.00010 -0.00008
S22 -0.00109 0.00070 0.00114
S23 0.00020 0.00129 0.00274
S24 -0.00019 -0.00008 0.00068
S25 0.00028 0.00017 -0.00119
S26 -0.00140 0.00270 -0.00135
S27 -0.00369 0.00079 -0.00096
S28 0.00219 -0.00315 -0.00112
S29 0.00204 -0.00278 -0.00086
S30 0.00069 -0.00010 -0.00039
S31 -0.00959 -0.00171 0.00044
S32 -0.00046 0.00221 0.00129
S33 -0.00022 0.00015 0.00087
S34 0.00095 -0.00087 0.00128
S35 0.00214 -0.00207 -0.00970
S36 -0.00214 0.00175 0.00023
Mn1 -0.00043 0.00020 -0.00254
Mn2 0.00209 -0.00466 0.00310
Mn3 -0.00011 0.00102 0.00045
Mn4 -0.00099 0.00042 -0.00034
Mn5 -0.03556 -0.00375 -0.03572
Mn6 0.00710 -0.00703 -0.00424
Mn7 -0.00132 0.00023 -0.00006
Mn8 -0.00255 0.00105 0.00317

S10 moved by 0.01500 -0.00002 0.00000
O1 -0.00235 0.01224 -0.00048
O2 0.00272 0.00159 0.00095
O3 0.00007 -0.00038 -0.00010
O4 0.00153 0.00295 -0.00411
Si1 0.11846 0.03455 0.07506
Si2 0.00070 -0.00062 -0.00038
Si3 0.06586 -0.06431 -0.02788
Si4 0.00016 0.00148 0.00237
Si5 -0.00394 0.00423 -0.00521
Si6 -0.00437 -0.00209 0.00180
Si7 -0.00101 0.00008 0.00279
Si8 -0.00114 -0.00391 0.00204
Si9 -0.00186 0.00013 -0.00015
Si10 -0.00162 0.00032 0.00265
Si11 0.00046 -0.00119 0.00157
Si12 -0.00282 -0.00396 0.00065
S1 0.00311 -0.00043 0.00050
S2 -0.00444 -0.00125 -0.00817
S3 -0.00113 -0.00012 0.00301
S4 0.00739 -0.00588 -0.00379
S5 -0.00520 0.00547 0.00686
S6 0.00111 -0.00061 0.00012
S7 -0.00099 0.00033 0.00042
S8 0.00083 0.00081 -0.00164
S9 -0.00194 0.00209 -0.00067
S10 -0.19658 0.01707 -0.05467
S11 0.00174 -0.00157 -0.00337
S12 -0.00081 -0.00077 0.00050
S13 0.00089 -0.00022 -0.00031
S14 -0.00024 -0.00010 0.00006
S15 0.00224 -0.00207 -0.00049
S16 0.01875 0.00568 0.00515
S17 0.00265 -0.00116 -0.00206
S18 -0.00200 0.00208 -0.00051
S19 0.00372 -0.00095 0.00009
S20 -0.00094 0.00879 -0.00466
S21 0.00102 -0.00018 -0.00018
S22 -0.00102 0.00084 0.00098
S23 0.00009 0.00159 0.00245
S24 -0.00061 0.00017 0.00048
S25 0.00081 0.00023 -0.00116
S26 -0.00078 0.00216 -0.00118
S27 -0.00335 0.00145 -0.00071
S28 0.00227 -0.00322 -0.00134
S29 0.00244 -0.00338 -0.00032
S30 0.00093 -0.00024 -0.00030
S31 -0.00080 0.00009 0.00040
S32 0.00005 0.00162 0.00106
S33 -0.00014 0.00042 0.00047
S34 0.00105 -0.00007 0.00093
S35 0.00604 0.00119 0.00635
S36 -0.00200 0.00196 -0.00004
Mn1 -0.00055 -0.00002 -0.00330
Mn2 0.00115 -0.00250 0.00172
Mn3 -0.00208 -0.00090 0.00194
Mn4 -0.00123 0.00027 0.00029
Mn5 0.00094 -0.00273 -0.00132
Mn6 0.00213 -0.00840 0.00453
Mn7 -0.00145 0.00039 -0.00019
Mn8 -0.00390 0.00096 0.00049

S10 moved by -0.01500 0.00002 0.00000
O1 0.00440 -0.01075 0.00210
O2 -0.00610 -0.00439 0.00349
O3 0.00058 0.00034 -0.00128
O4 0.00172 0.00271 -0.00419
Si1 -0.11498 -0.03325 -0.06357
Si2 0.00197 0.00089 0.00291
Si3 -0.06849 0.06525 0.02831
Si4 0.00017 0.00196 0.00051
Si5 0.00795 -0.00067 0.00155
Si6 0.00094 0.00115 -0.00158
Si7 -0.00144 -0.00015 0.00339
Si8 0.00395 0.00375 -0.00277
Si9 -0.00259 -0.00072 0.00031
Si10 0.00074 -0.00043 0.00177
Si11 0.00052 -0.00084 0.00147
Si12 -0.00356 -0.00300 0.00093
S1 0.00349 -0.00054 0.00062
S2 0.00300 0.00526 0.00266
S3 -0.00086 -0.00275 0.00282
S4 -0.00726 0.00796 0.00381
S5 0.00463 -0.00161 -0.00816
S6 0.00056 -0.00081 0.00059
S7 -0.00217 -0.00028 0.00094
S8 -0.00005 0.00070 0.00043
S9 -0.00238 0.00063 -0.00221
S10 0.19637 -0.02224 0.04756
S11 0.00186 -0.00198 -0.00168
S12 0.00055 -0.00205 -0.00026
S13 -0.00215 0.00102 -0.00027
S14 -0.00031 -0.00037 0.00073
S15 0.00012 -0.00176 -0.00165
S16 -0.01413 -0.00617 -0.00567
S17 0.00271 -0.00098 -0.00240
S18 -0.00689 0.00275 -0.00045
S19 0.00210 -0.00057 0.00034
S20 -0.00105 0.00878 -0.00497
S21 -0.00042 -0.00058 -0.00021
S22 -0.00061 0.00101 0.00085
S23 0.00045 0.00174 0.00256
S24 0.00026 -0.00043 0.00147
S25 -0.00041 0.00006 -0.00062
S26 -0.00173 0.00287 -0.00098
S27 -0.00398 -0.00032 -0.00049
S28 0.00243 -0.00305 -0.00140
S29 0.00152 -0.00172 -0.00089
S30 0.00087 -0.00013 -0.00073
S31 -0.00052 -0.00013 0.00009
S32 -0.00028 0.00201 0.00133
S33 -0.00055 0.00053 0.00078
S34 0.00130 0.00000 0.00067
S35 -0.00274 -0.00131 -0.01308
S36 -0.00204 0.00203 0.00000
Mn1 -0.00061 0.00017 -0.00304
Mn2 0.00192 -0.00407 0.00228
Mn3 0.00227 0.00123 -0.00321
Mn4 -0.00187 0.00039 0.00016
Mn5 -0.00230 0.00228 0.00015
Mn6 0.00332 -0.00845 0.00473
Mn7 -0.00145 -0.00023 0.00039
Mn8 0.00126 -0.00073 0.00306

S10 moved by 0.00208 0.01485 0.00002
O1 0.00475 0.03335 0.00273
O2 0.00350 0.00253 0.00064
O3 0.00039 0.00002 0.00015
O4 0.00118 0.00223 -0.00343
Si1 0.04133 0.03462 0.03639
Si2 0.00023 -0.00034 -0.00117
Si3 -0.04148 0.09327 0.03829
Si4 0.00012 0.00270 0.00054
Si5 -0.00614 0.00465 -0.00578
Si6 -0.00217 -0.00305 0.00152
Si7 -0.00099 -0.00030 0.00281
Si8 -0.00583 -0.00979 0.00835
Si9 -0.00209 -0.00042 0.00003
Si10 -0.00110 -0.00105 0.00374
Si11 0.00074 -0.00078 0.00100
Si12 -0.00308 -0.00349 -0.00102
S1 0.00334 -0.00026 0.00107
S2 0.00345 0.01166 0.01047
S3 -0.00193 0.00001 0.00092
S4 -0.00783 0.00069 0.00174
S5 -0.00220 0.00606 0.00728
S6 0.00203 -0.00079 0.00111
S7 -0.00142 -0.00014 0.00196
S8 0.00039 0.00043 0.00027
S9 -0.00156 0.00143 -0.00008
S10 -0.00864 -0.17578 -0.10433
S11 0.00165 -0.00213 -0.00246
S12 0.00076 -0.00130 0.00013
S13 -0.00139 0.00243 -0.00111
S14 -0.00054 0.00009 0.00009
S15 0.00162 -0.00232 -0.00061
S16 0.02123 0.00153 0.00529
S17 0.00262 -0.00108 -0.00215
S18 -0.00320 -0.00030 -0.00092
S19 0.00299 0.00021 0.00035
S20 -0.00094 0.00907 -0.00458
S21 0.00126 -0.00067 0.00018
S22 -0.00095 0.00092 0.00098
S23 0.00018 0.00187 0.00209
S24 -0.00062 0.00062 -0.00049
S25 0.00132 0.00093 -0.00164
S26 -0.00160 0.00336 -0.00144
S27 -0.00278 0.00395 -0.00148
S28 0.00224 -0.00308 -0.00133
S29 0.00193 -0.00245 -0.00106
S30 0.00098 -0.00051 -0.00022
S31 -0.00054 -0.00020 0.00103
S32 -0.00018 0.00175 0.00202
S33 -0.00024 0.00043 0.00041
S34 0.00108 0.00003 0.00094
S35 0.00111 -0.00426 -0.00500
S36 -0.00205 0.00207 0.00009
Mn1 -0.00113 -0.00096 -0.00316
Mn2 0.00231 -0.00695 0.00412
Mn3 0.00059 0.00402 0.00050
Mn4 -0.00142 0.00033 0.00021
Mn5 -0.00183 0.00196 -0.00373
Mn6 0.00218 -0.00871 0.00378
Mn7 -0.00134 -0.00014 -0.00013
Mn8 -0.00027 0.00204 0.00407

S10 moved by -0.00208 -0.01485 -0.00002
O1 -0.00281 -0.03289 -0.00127
O2 -0.00689 -0.00532 0.00380
O3 0.00027 -0.00007 -0.00153
O4 0.00207 0.00344 -0.00488
Si1 -0.04023 -0.03571 -0.02809
Si2 0.00242 0.00061 0.00370
Si3 0.04246 -0.09535 -0.04063
Si4 0.00022 0.00074 0.00234
Si5 0.01019 -0.00116 0.00211
Si6 -0.00129 0.00212 -0.00130
Si7 -0.00146 0.00022 0.00338
Si8 0.00874 0.00971 -0.00923
Si9 -0.00236 -0.00017 0.00014
Si10 0.00023 0.00094 0.00067
Si11 0.00023 -0.00126 0.00204
Si12 -0.00329 -0.00347 0.00263
S1 0.00326 -0.00072 0.00004
S2 -0.00485 -0.00751 -0.01575
S3 -0.00004 -0.00296 0.00501
S4 0.00789 0.00160 -0.00165
S5 0.00164 -0.00235 -0.00892
S6 -0.00040 -0.00062 -0.00044
S7 -0.00174 0.00019 -0.00059
S8 0.00039 0.00108 -0.00149
S9 -0.00277 0.00129 -0.00283
S10 0.00747 0.17714 0.10369
S11 0.00196 -0.00142 -0.00259
S12 -0.00102 -0.00150 0.00012
S13 0.00011 -0.00160 0.00051
S14 0.00000 -0.00056 0.00070
S15 0.00075 -0.00152 -0.00152
S16 -0.01673 -0.00226 -0.00579
S17 0.00273 -0.00106 -0.00231
S18 -0.00563 0.00511 -0.00004
S19 0.00283 -0.00173 0.00009
S20 -0.00105 0.00849 -0.00505
S21 -0.00067 -0.00010 -0.00057
S22 -0.00068 0.00093 0.00084
S23 0.00035 0.00147 0.00292
S24 0.00026 -0.00088 0.00246
S25 -0.00094 -0.00065 -0.00013
S26 -0.00091 0.00167 -0.00072
S27 -0.00457 -0.00286 0.00030
S28 0.00247 -0.00318 -0.00141
S29 0.00202 -0.00265 -0.00014
S30 0.00082 0.00014 -0.00081
S31 -0.00078 0.00016 -0.00054
S32 -0.00005 0.00187 0.00034
S33 -0.00046 0.00052 0.00084
S34 0.00126 -0.00010 0.00066
S35 0.00202 0.00413 -0.00200
S36 -0.00200 0.00193 -0.00013
Mn1 -0.00001 0.00113 -0.00318
Mn2 0.00078 0.00040 -0.00011
Mn3 -0.00039 -0.00368 -0.00178
Mn4 -0.00168 0.00033 0.00023
Mn5 0.00044 -0.00237 0.00258
Mn6 0.00329 -0.00813 0.00549
Mn7 -0.00157 0.00028 0.00032
Mn8 -0.00234 -0.00182 -0.00056

S10 moved by 0.00463 0.00299 0.01395
O1 0.00098 0.01799 -0.00390
O2 0.00119 0.00082 0.00121
O3 0.00009 -0.00062 0.00082
O4 0.00114 0.00246 -0.00338
Si1 0.10136 0.04313 0.08502
Si2 -0.00015 -0.00075 -0.00267
Si3 -0.00878 0.03998 0.03657
Si4 0.00036 0.00216 0.00080
Si5 -0.00301 0.00322 -0.00379
Si6 -0.00194 -0.00214 0.00127
Si7 -0.00095 -0.00014 0.00230
Si8 -0.00282 -0.00680 0.00560
Si9 -0.00205 0.00017 -0.00090
Si10 -0.00110 -0.00038 0.00419
Si11 0.00055 -0.00108 0.00083
Si12 -0.00256 -0.00422 -0.00102
S1 0.00315 -0.00001 0.00111
S2 0.00165 0.01225 0.00630
S3 -0.00182 0.00393 0.00666
S4 -0.00421 0.00102 -0.00349
S5 -0.00369 0.01031 0.01661
S6 0.00200 -0.00055 0.00135
S7 -0.00114 0.00017 0.00209
S8 0.00060 0.00067 -0.00025
S9 -0.00105 0.00222 0.00122
S10 -0.10661 -0.12372 -0.15811
S11 0.00157 -0.00198 -0.00245
S12 0.00019 -0.00112 -0.00012
S13 -0.00093 0.00105 -0.00098
S14 -0.00058 0.00004 0.00006
S15 0.00152 -0.00205 -0.00101
S16 0.01202 0.00190 0.00055
S17 0.00271 -0.00123 -0.00205
S18 -0.00297 0.00086 -0.00145
S19 0.00303 -0.00032 0.00009
S20 -0.00090 0.00916 -0.00452
S21 0.00097 0.00022 -0.00005
S22 -0.00089 0.00075 0.00126
S23 0.00021 0.00143 0.00256
S24 -0.00050 0.00011 -0.00018
S25 0.00101 0.00076 -0.00167
S26 -0.00155 0.00303 -0.00145
S27 -0.00311 0.00276 -0.00137
S28 0.00228 -0.00310 -0.00116
S29 0.00223 -0.00307 -0.00119
S30 0.00094 -0.00040 -0.00023
S31 -0.00097 0.00002 0.00122
S32 -0.00030 0.00177 0.00240
S33 -0.00011 0.00034 0.00045
S34 0.00107 -0.00001 0.00115
S35 0.01625 -0.00202 0.00813
S36 -0.00200 0.00202 0.00018
Mn1 -0.00093 -0.00060 -0.00275
Mn2 0.00227 -0.00617 0.00407
Mn3 0.00059 0.00209 0.00062
Mn4 -0.00135 0.00061 -0.00005
Mn5 0.00019 -0.00103 -0.00582
Mn6 0.00171 -0.00894 0.00349
Mn7 -0.00135 0.00013 -0.00054
Mn8 -0.00350 0.00288 0.00637

S10 moved by -0.00463 -0.00299 -0.01395
O1 0.00106 -0.01665 0.00561
O2 -0.00461 -0.00363 0.00324
O3 0.00057 0.00059 -0.00220
O4 0.00211 0.00319 -0.00492
Si1 -0.09490 -0.04100 -0.07362
Si2 0.00282 0.00100 0.00520
Si3 0.00746 -0.03904 -0.03570
Si4 -0.00002 0.00128 0.00206
Si5 0.00705 0.00026 0.00015
Si6 -0.00151 0.00120 -0.00106
Si7 -0.00150 0.00007 0.00388
Si8 0.00566 0.00663 -0.00636
Si9 -0.00240 -0.00076 0.00107
Si10 0.00023 0.00027 0.00026
Si11 0.00042 -0.00095 0.00220
Si12 -0.00381 -0.00274 0.00262
S1 0.00345 -0.00097 0.00001
S2 -0.00306 -0.00796 -0.01156
S3 -0.00013 -0.00683 -0.00108
S4 0.00411 0.00127 0.00361
S5 0.00309 -0.00671 -0.01839
S6 -0.00032 -0.00087 -0.00066
S7 -0.00203 -0.00012 -0.00072
S8 0.00018 0.00083 -0.00096
S9 -0.00328 0.00050 -0.00412
S10 0.10218 0.11807 0.15096
S11 0.00204 -0.00157 -0.00259
S12 -0.00045 -0.00169 0.00036
S13 -0.00032 -0.00028 0.00040
S14 0.00004 -0.00051 0.00073
S15 0.00084 -0.00178 -0.00114
S16 -0.00771 -0.00262 -0.00118
S17 0.00264 -0.00091 -0.00241
S18 -0.00586 0.00396 0.00048
S19 0.00280 -0.00120 0.00034
S20 -0.00108 0.00839 -0.00510
S21 -0.00036 -0.00097 -0.00035
S22 -0.00075 0.00110 0.00057
S23 0.00032 0.00190 0.00244
S24 0.00014 -0.00036 0.00214
S25 -0.00062 -0.00048 -0.00011
S26 -0.00096 0.00200 -0.00072
S27 -0.00424 -0.00163 0.00018
S28 0.00242 -0.00316 -0.00158
S29 0.00173 -0.00204 -0.00003
S30 0.00086 0.00003 -0.00080
S31 -0.00036 -0.00006 -0.00073
S32 0.00006 0.00186 -0.00003
S33 -0.00059 0.00061 0.00080
S34 0.00128 -0.00007 0.00046
S35 -0.01260 0.00181 -0.01478
S36 -0.00204 0.00198 -0.00022
Mn1 -0.00021 0.00076 -0.00360
Mn2 0.00081 -0.00041 -0.00005
Mn3 -0.00038 -0.00173 -0.00191
Mn4 -0.00174 0.00004 0.00049
Mn5 -0.00154 0.00058 0.00464
Mn6 0.00375 -0.00790 0.00577
Mn7 -0.00156 0.00003 0.00074
Mn8 0.00084 -0.00262 -0.00276

S11 moved by 0.01500 -0.00002 0.00000
O1 0.00086 0.00055 0.00071
O2 -0.00174 -0.00105 0.00184
O3 0.00230 0.00173 -0.00108
O4 0.00139 0.00322 -0.00399
Si1 -0.00095 -0.00067 0.00402
Si2 -0.00402 -0.00128 -0.00135
Si3 -0.00077 0.00132 0.00146
Si4 0.03543 -0.04256 -0.02641
Si5 0.00282 0.00051 -0.00186
Si6 -0.00165 -0.00029 0.00033
Si7 -0.00213 0.00144 0.00257
Si8 0.00115 0.00004 -0.00057
Si9 -0.00504 -0.00123 0.00051
Si10 -0.00030 0.00001 0.00209
Si11 0.00034 -0.00048 0.00126
Si12 -0.00050 -0.00497 0.00111
S1 -0.00003 0.00541 0.00422
S2 -0.00040 0.00184 -0.00402
S3 -0.00037 -0.00220 0.00309
S4 -0.00065 0.00158 -0.00048
S5 -0.00048 0.00242 -0.00124
S6 0.00408 -0.00032 0.00211
S7 0.00545 -0.00508 -0.01018
S8 0.00651 -0.01670 -0.00340
S9 -0.00112 0.00104 -0.00114
S10 0.00188 -0.00198 -0.00169
S11 -0.05540 0.08965 0.00911
S12 -0.00021 -0.00133 -0.00002
S13 -0.00072 0.00042 -0.00050
S14 0.00006 0.00085 0.00084
S15 0.00109 -0.00176 -0.00094
S16 0.00244 -0.00018 -0.00206
S17 0.00500 -0.00391 -0.00200
S18 -0.00462 0.00243 0.00087
S19 0.00290 -0.00080 0.00026
S20 0.00002 0.00674 -0.00477
S21 0.00031 -0.00009 -0.00022
S22 0.00165 -0.00011 0.00282
S23 0.00074 0.00147 0.00286
S24 -0.00002 -0.00022 0.00105
S25 0.00025 0.00007 -0.00080
S26 -0.00140 0.00257 -0.00088
S27 -0.00357 0.00049 -0.00066
S28 0.00279 -0.00324 -0.00128
S29 0.00198 -0.00273 -0.00037
S30 0.00149 -0.00013 -0.00022
S31 -0.00183 -0.00016 -0.00031
S32 -0.00034 0.00241 0.00203
S33 -0.00064 -0.00005 0.00047
S34 0.00146 -0.00038 0.00085
S35 0.00178 -0.00009 -0.00380
S36 -0.00207 0.00195 0.00006
Mn1 -0.00096 0.00066 -0.00276
Mn2 0.00165 -0.00363 0.00227
Mn3 0.00257 -0.00986 0.00887
Mn4 0.00470 -0.01934 0.01274
Mn5 -0.00136 0.00170 0.00091
Mn6 0.00033 -0.00676 0.00676
Mn7 -0.00102 0.00050 -0.00063
Mn8 -0.00112 0.00059 0.00151

S11 moved by -0.01500 0.00002 0.00000
O1 0.00110 0.00079 0.00090
O2 -0.00167 -0.00177 0.00261
O3 -0.00165 -0.00178 -0.00031
O4 0.00187 0.00246 -0.00432
Si1 0.00055 -0.00076 0.00287
Si2 0.00669 0.00155 0.00393
Si3 -0.00148 0.00123 -0.00029
Si4 -0.03554 0.04531 0.02877
Si5 0.00120 0.00300 -0.00177
Si6 -0.00179 -0.00063 -0.00011
Si7 -0.00032 -0.00152 0.00362
Si8 0.00171 -0.00016 -0.00021
Si9 0.00060 0.00064 -0.00034
Si10 -0.00058 -0.00011 0.00234
Si11 0.00063 -0.00157 0.00179
Si12 -0.00584 -0.00205 0.00047
S1 0.00660 -0.00631 -0.00305
S2 -0.00107 0.00217 -0.00151
S3 -0.00166 -0.00067 0.00271
S4 0.00064 0.00068 0.00056
S5 -0.00013 0.00131 -0.00012
S6 -0.00252 -0.00109 -0.00143
S7 -0.00863 0.00508 0.01139
S8 -0.00575 0.01801 0.00221
S9 -0.00322 0.00168 -0.00176
S10 0.00199 -0.00169 -0.00129
S11 0.05963 -0.09278 -0.01329
S12 -0.00005 -0.00147 0.00026
S13 -0.00054 0.00036 -0.00008
S14 -0.00060 -0.00131 -0.00004
S15 0.00128 -0.00207 -0.00120
S16 0.00186 -0.00057 0.00151
S17 0.00032 0.00181 -0.00246
S18 -0.00421 0.00240 -0.00184
S19 0.00292 -0.00072 0.00017
S20 -0.00201 0.01082 -0.00486
S21 0.00029 -0.00067 -0.00017
S22 -0.00330 0.00196 -0.00101
S23 -0.00021 0.00187 0.00214
S24 -0.00034 -0.00004 0.00090
S25 0.00014 0.00021 -0.00098
S26 -0.00111 0.00245 -0.00128
S27 -0.00378 0.00063 -0.00053
S28 0.00191 -0.00302 -0.00146
S29 0.00198 -0.00237 -0.00084
S30 0.00028 -0.00024 -0.00082
S31 0.00050 0.00012 0.00080
S32 0.00010 0.00123 0.00035
S33 -0.00005 0.00102 0.00078
S34 0.00088 0.00031 0.00075
S35 0.00149 -0.00003 -0.00308
S36 -0.00197 0.00205 -0.00010
Mn1 -0.00019 -0.00050 -0.00359
Mn2 0.00143 -0.00292 0.00173
Mn3 -0.00262 0.01035 -0.01034
Mn4 -0.00749 0.02026 -0.01239
Mn5 0.00001 -0.00214 -0.00208
Mn6 0.00514 -0.01009 0.00250
Mn7 -0.00190 -0.00035 0.00083
Mn8 -0.00153 -0.00035 0.00205

S11 moved by 0.00208 0.01485 0.00002
O1 0.00215 0.00195 0.00017
O2 -0.00239 -0.00313 0.00397
O3 -0.00151 -0.00212 0.00013
O4 0.00386 0.00913 -0.00615
Si1 0.00074 0.00038 0.00347
Si2 0.00255 0.00204 0.00064
Si3 -0.00374 0.00104 0.00081
Si4 -0.03700 0.10808 0.05878
Si5 0.00096 0.00427 -0.00311
Si6 -0.00209 0.00011 -0.00354
Si7 0.00064 -0.00276 0.00389
Si8 0.00140 -0.00119 0.00027
Si9 0.00120 0.00088 0.00007
Si10 -0.00120 -0.00074 0.00220
Si11 0.00099 -0.00641 0.00268
Si12 -0.00130 -0.01188 0.00055
S1 0.00119 0.01212 0.01171
S2 -0.00095 0.00159 -0.00218
S3 -0.00020 -0.00067 0.00284
S4 0.00123 0.00236 -0.00207
S5 -0.00033 0.00135 -0.00066
S6 0.00045 -0.00072 0.00043
S7 -0.00141 -0.00358 0.00088
S8 -0.01707 0.02349 0.00578
S9 -0.00241 0.00045 -0.00081
S10 0.00213 -0.00224 -0.00173
S11 0.08271 -0.21610 -0.01800
S12 -0.00022 -0.00039 -0.00028
S13 -0.00010 0.00031 0.00048
S14 0.00033 0.00236 0.00247
S15 0.00168 -0.00229 -0.00095
S16 0.00197 -0.00188 0.00107
S17 -0.00061 0.00296 -0.00272
S18 -0.00386 0.00142 -0.00126
S19 0.00324 -0.00014 0.00106
S20 -0.00278 0.01252 -0.00488
S21 0.00039 -0.00087 -0.00016
S22 -0.00397 0.00157 -0.00097
S23 -0.00032 0.00206 0.00193
S24 -0.00044 0.00002 0.00080
S25 0.00031 0.00044 -0.00105
S26 -0.00101 0.00249 -0.00141
S27 -0.00379 0.00100 -0.00040
S28 0.00163 -0.00301 -0.00162
S29 0.00182 -0.00172 -0.00119
S30 0.00215 0.00435 0.00030
S31 -0.00110 0.00065 0.00122
S32 -0.00049 0.00273 0.00343
S33 0.00011 0.00194 0.00109
S34 0.00022 0.00081 0.00049
S35 0.00166 -0.00042 -0.00329
S36 -0.00304 0.00594 -0.00137
Mn1 -0.00002 -0.00122 -0.00402
Mn2 0.00124 -0.00283 0.00150
Mn3 -0.00970 0.02798 -0.02985
Mn4 -0.01991 0.03729 -0.02661
Mn5 -0.00042 0.00039 -0.00134
Mn6 0.00664 -0.01141 0.00085
Mn7 -0.00113 -0.00028 0.00235
Mn8 -0.00104 -0.00049 0.00332

S11 moved by -0.00208 -0.01485 -0.00002
O1 -0.00018 -0.00060 0.00142
O2 -0.00103 0.00029 0.00050
O3 0.00214 0.00204 -0.00150
O4 -0.00059 -0.00343 -0.00216
Si1 -0.00115 -0.00183 0.00344
Si2 0.00018 -0.00179 0.00189
Si3 0.00149 0.00151 0.00039
Si4 0.04015 -0.10885 -0.06021
Si5 0.00309 -0.00073 -0.00051
Si6 -0.00136 -0.00103 0.00372
Si7 -0.00307 0.00267 0.00233
Si8 0.00145 0.00106 -0.00104
Si9 -0.00562 -0.00144 0.00010
Si10 0.00032 0.00063 0.00223
Si11 0.00000 0.00433 0.00035
Si12 -0.00509 0.00490 0.00103
S1 0.00538 -0.01321 -0.01079
S2 -0.00052 0.00242 -0.00334
S3 -0.00177 -0.00222 0.00298
S4 -0.00124 -0.00010 0.00216
S5 -0.00028 0.00241 -0.00073
S6 0.00122 -0.00067 0.00027
S7 -0.00186 0.00370 0.00062
S8 0.01824 -0.02240 -0.00702
S9 -0.00193 0.00229 -0.00210
S10 0.00174 -0.00144 -0.00126
S11 -0.08146 0.21581 0.01765
S12 -0.00004 -0.00243 0.00052
S13 -0.00115 0.00047 -0.00105
S14 -0.00083 -0.00277 -0.00164
S15 0.00068 -0.00155 -0.00120
S16 0.00233 0.00111 -0.00168
S17 0.00593 -0.00506 -0.00175
S18 -0.00498 0.00341 0.00025
S19 0.00259 -0.00138 -0.00061
S20 0.00079 0.00506 -0.00474
S21 0.00021 0.00011 -0.00024
S22 0.00232 0.00028 0.00280
S23 0.00085 0.00128 0.00307
S24 0.00009 -0.00028 0.00116
S25 0.00009 -0.00016 -0.00073
S26 -0.00150 0.00253 -0.00076
S27 -0.00356 0.00012 -0.00079
S28 0.00306 -0.00326 -0.00113
S29 0.00213 -0.00338 -0.00003
S30 -0.00035 -0.00459 -0.00128
S31 -0.00023 -0.00068 -0.00073
S32 0.00026 0.00089 -0.00108
S33 -0.00079 -0.00097 0.00017
S34 0.00212 -0.00088 0.00111
S35 0.00162 0.00030 -0.00360
S36 -0.00102 -0.00188 0.00131
Mn1 -0.00112 0.00137 -0.00236
Mn2 0.00183 -0.00372 0.00250
Mn3 0.01032 -0.02811 0.02979
Mn4 0.01559 -0.03499 0.02559
Mn5 -0.00094 -0.00087 0.00017
Mn6 -0.00117 -0.00546 0.00844
Mn7 -0.00177 0.00044 -0.00212
Mn8 -0.00160 0.00072 0.00026

S11 moved by 0.00463 0.00299 0.01395
O1 -0.00013 -0.00007 0.00119
O2 -0.00093 -0.00008 0.00255
O3 -0.00090 -0.00111 -0.00074
O4 0.00291 0.00707 -0.00507
Si1 0.00267 0.00077 0.00076
Si2 0.00705 0.00044 0.00604
Si3 0.00206 0.00153 0.00154
Si4 -0.02198 0.07067 0.07904
Si5 0.00056 -0.00084 -0.00534
Si6 -0.00275 -0.00160 -0.00048
Si7 -0.00130 0.00010 0.00510
Si8 0.00159 0.00022 -0.00164
Si9 -0.00474 0.00093 -0.00015
Si10 -0.00101 0.00018 0.00135
Si11 -0.00110 -0.00164 0.00495
Si12 0.00267 -0.01057 -0.00234
S1 -0.00134 0.01727 0.01225
S2 -0.00191 0.00230 -0.00041
S3 -0.00020 -0.00126 0.00338
S4 -0.00146 -0.00010 0.00138
S5 -0.00078 0.00195 -0.00139
S6 0.00041 -0.00094 -0.00034
S7 -0.01385 0.00510 0.00673
S8 0.00395 -0.00673 -0.00722
S9 -0.00349 0.00281 -0.00256
S10 0.00117 -0.00179 -0.00131
S11 0.01145 -0.03538 -0.16289
S12 -0.00044 -0.00054 0.00011
S13 -0.00010 0.00051 -0.00015
S14 0.00026 0.00189 0.00116
S15 0.00204 -0.00160 -0.00008
S16 -0.00082 0.00051 0.00709
S17 0.00225 -0.00066 -0.00334
S18 -0.00416 0.00196 0.00346
S19 0.00318 -0.00044 0.00068
S20 -0.00086 0.00875 -0.00552
S21 0.00019 0.00015 -0.00019
S22 0.00281 -0.00107 0.00326
S23 0.00095 0.00111 0.00327
S24 0.00014 -0.00024 0.00142
S25 0.00023 0.00004 -0.00054
S26 -0.00127 0.00235 -0.00037
S27 -0.00363 0.00064 -0.00032
S28 0.00262 -0.00361 -0.00188
S29 0.00219 -0.00313 0.00029
S30 0.00143 0.00081 -0.00114
S31 -0.00210 0.00072 0.00016
S32 -0.00069 0.00285 0.00400
S33 -0.00016 0.00147 0.00005
S34 0.00157 -0.00011 0.00005
S35 0.00104 -0.00008 -0.00196
S36 -0.00137 0.00064 -0.00027
Mn1 -0.00073 -0.00006 -0.00288
Mn2 0.00173 -0.00355 0.00144
Mn3 0.00756 -0.02609 0.03486
Mn4 0.00778 -0.02400 0.02124
Mn5 0.00027 -0.00217 -0.00326
Mn6 0.00149 -0.00842 0.00672
Mn7 -0.00104 0.00092 -0.00137
Mn8 -0.00096 0.00122 -0.00038

S11 moved by -0.00463 -0.00299 -0.01395
O1 0.00208 0.00140 0.00041
O2 -0.00248 -0.00271 0.00190
O3 0.00157 0.00108 -0.00064
O4 0.00033 -0.00149 -0.00322
Si1 -0.00307 -0.00220 0.00613
Si2 -0.00440 -0.00019 -0.00355
Si3 -0.00427 0.00103 -0.00033
Si4 0.02449 -0.07065 -0.07785
Si5 0.00348 0.00432 0.00170
Si6 -0.00071 0.00065 0.00069
Si7 -0.00115 -0.00016 0.00106
Si8 0.00126 -0.00034 0.00086
Si9 0.00029 -0.00153 0.00030
Si10 0.00013 -0.00028 0.00308
Si11 0.00208 -0.00035 -0.00191
Si12 -0.00910 0.00362 0.00394
S1 0.00793 -0.01858 -0.01135
S2 0.00044 0.00171 -0.00511
S3 -0.00178 -0.00164 0.00246
S4 0.00143 0.00235 -0.00129
S5 0.00016 0.00181 -0.00001
S6 0.00126 -0.00047 0.00104
S7 0.01085 -0.00509 -0.00541
S8 -0.00324 0.00835 0.00601
S9 -0.00084 -0.00010 -0.00033
S10 0.00269 -0.00189 -0.00168
S11 -0.01026 0.03653 0.15831
S12 0.00018 -0.00227 0.00014
S13 -0.00115 0.00027 -0.00043
S14 -0.00078 -0.00232 -0.00036
S15 0.00032 -0.00223 -0.00206
S16 0.00508 -0.00121 -0.00755
S17 0.00315 -0.00153 -0.00113
S18 -0.00467 0.00285 -0.00437
S19 0.00265 -0.00108 -0.00025
S20 -0.00113 0.00880 -0.00410
S21 0.00041 -0.00091 -0.00020
S22 -0.00447 0.00293 -0.00145
S23 -0.00042 0.00222 0.00174
S24 -0.00049 -0.00002 0.00054
S25 0.00016 0.00024 -0.00124
S26 -0.00124 0.00268 -0.00180
S27 -0.00371 0.00048 -0.00088
S28 0.00208 -0.00265 -0.00086
S29 0.00177 -0.00198 -0.00150
S30 0.00034 -0.00119 0.00007
S31 0.00079 -0.00076 0.00033
S32 0.00047 0.00078 -0.00166
S33 -0.00053 -0.00050 0.00120
S34 0.00078 0.00003 0.00155
S35 0.00223 -0.00003 -0.00492
S36 -0.00267 0.00333 0.00025
Mn1 -0.00042 0.00023 -0.00345
Mn2 0.00135 -0.00300 0.00257
Mn3 -0.00712 0.02481 -0.03475
Mn4 -0.01093 0.02531 -0.02072
Mn5 -0.00163 0.00172 0.00209
Mn6 0.00398 -0.00843 0.00251
Mn7 -0.00187 -0.00077 0.00155
Mn8 -0.00167 -0.00096 0.00393

S12 moved by 0.01500 -0.00002 0.00000
O1 0.00089 0.00088 0.00068
O2 0.00047 0.00180 -0.00560
O3 -0.00021 -0.00032 -0.00005
O4 0.00254 0.00523 -0.00971
Si1 0.00184 -0.00462 0.00174
Si2 0.00220 0.00022 0.00098
Si3 -0.00040 0.00030 0.00050
Si4 0.00062 0.00179 0.00194
Si5 0.01484 0.00820 0.02644
Si6 -0.00494 -0.00383 0.00214
Si7 -0.00171 -0.00045 0.00323
Si8 0.00161 0.00005 0.00024
Si9 -0.00185 -0.00098 -0.00122
Si10 -0.00130 -0.00006 -0.00016
Si11 -0.00069 -0.00339 0.00284
Si12 0.00088 -0.00466 0.01210
S1 0.00289 -0.00198 -0.00045
S2 -0.00055 0.00310 -0.00094
S3 -0.00106 -0.00137 0.00283
S4 -0.00071 0.00115 -0.00005
S5 -0.00035 0.00198 -0.00049
S6 0.00081 -0.00068 0.00047
S7 -0.00183 0.00002 0.00026
S8 0.00028 0.00078 -0.00119
S9 -0.00276 0.00129 -0.00147
S10 0.00125 -0.00085 -0.00112
S11 0.00172 -0.00185 -0.00280
S12 -0.18663 -0.00442 -0.02258
S13 0.00036 0.00063 -0.00016
S14 -0.00032 0.00016 -0.00026
S15 0.15325 -0.00987 0.00001
S16 0.00261 -0.00041 0.00327
S17 0.00270 -0.00092 -0.00217
S18 -0.00555 -0.00136 -0.00518
S19 0.00346 0.00002 0.00077
S20 -0.00096 0.00889 -0.00488
S21 0.00027 -0.00061 0.00044
S22 0.00003 0.00164 0.00159
S23 0.00093 0.00186 0.00158
S24 -0.00079 0.00010 0.00059
S25 0.00005 -0.00002 -0.00053
S26 -0.00068 0.00139 -0.00022
S27 -0.00375 0.00032 -0.00052
S28 0.00249 -0.00273 -0.00098
S29 0.00237 -0.00209 0.00033
S30 0.00136 -0.00035 -0.00057
S31 -0.00078 0.00084 0.00055
S32 0.01370 0.01049 -0.00385
S33 -0.00038 0.00086 0.00028
S34 0.00155 0.00024 0.00065
S35 -0.00054 0.00074 -0.00359
S36 -0.00180 0.00252 -0.00021
Mn1 -0.00060 -0.00003 -0.00316
Mn2 0.00207 -0.00161 0.00030
Mn3 0.00161 -0.00033 0.00015
Mn4 -0.00198 0.00013 -0.00007
Mn5 0.00149 -0.00086 0.00066
Mn6 0.00298 -0.00815 0.00488
Mn7 -0.00222 -0.00051 0.00085
Mn8 -0.00080 0.00167 0.00087

S12 moved by -0.01500 0.00002 0.00000
O1 0.00107 0.00045 0.00092
O2 -0.00384 -0.00463 0.01017
O3 0.00087 0.00028 -0.00133
O4 0.00066 0.00038 0.00152
Si1 -0.00215 0.00314 0.00496
Si2 0.00045 0.00005 0.00156
Si3 -0.00183 0.00226 0.00069
Si4 -0.00033 0.00164 0.00091
Si5 -0.01140 -0.00467 -0.03041
Si6 0.00151 0.00293 -0.00195
Si7 -0.00074 0.00038 0.00296
Si8 0.00124 -0.00016 -0.00102
Si9 -0.00260 0.00038 0.00140
Si10 0.00041 -0.00003 0.00458
Si11 0.00170 0.00141 0.00016
Si12 -0.00737 -0.00236 -0.01095
S1 0.00373 0.00104 0.00162
S2 -0.00097 0.00097 -0.00450
S3 -0.00090 -0.00151 0.00299
S4 0.00069 0.00111 0.00015
S5 -0.00027 0.00177 -0.00089
S6 0.00085 -0.00074 0.00022
S7 -0.00130 0.00003 0.00110
S8 0.00051 0.00073 -0.00001
S9 -0.00156 0.00143 -0.00143
S10 0.00260 -0.00283 -0.00183
S11 0.00189 -0.00169 -0.00223
S12 0.19983 -0.00059 0.02456
S13 -0.00161 0.00015 -0.00041
S14 -0.00023 -0.00063 0.00106
S15 -0.16387 0.00803 -0.00355
S16 0.00146 -0.00038 -0.00402
S17 0.00265 -0.00122 -0.00229
S18 -0.00320 0.00625 0.00433
S19 0.00236 -0.00155 -0.00034
S20 -0.00103 0.00867 -0.00474
S21 0.00032 -0.00014 -0.00085
S22 -0.00167 0.00020 0.00022
S23 -0.00040 0.00142 0.00343
S24 0.00045 -0.00036 0.00137
S25 0.00034 0.00030 -0.00125
S26 -0.00181 0.00360 -0.00194
S27 -0.00359 0.00079 -0.00067
S28 0.00221 -0.00354 -0.00176
S29 0.00158 -0.00303 -0.00155
S30 0.00043 -0.00001 -0.00045
S31 -0.00049 -0.00085 -0.00006
S32 -0.01375 -0.00672 0.00653
S33 -0.00032 0.00008 0.00098
S34 0.00079 -0.00032 0.00095
S35 0.00385 -0.00081 -0.00326
S36 -0.00225 0.00146 0.00018
Mn1 -0.00054 0.00020 -0.00320
Mn2 0.00101 -0.00488 0.00366
Mn3 -0.00145 0.00068 -0.00146
Mn4 -0.00111 0.00052 0.00051
Mn5 -0.00286 0.00040 -0.00175
Mn6 0.00247 -0.00870 0.00437
Mn7 -0.00069 0.00067 -0.00064
Mn8 -0.00184 -0.00145 0.00268

S12 moved by 0.00208 0.01485 0.00002
O1 0.00080 0.00030 0.00099
O2 -0.00300 -0.00194 0.00385
O3 0.00080 0.00045 -0.00118
O4 0.00154 0.00158 -0.00356
Si1 -0.00261 -0.00278 0.00209
Si2 0.00108 -0.00061 0.00130
Si3 -0.00130 0.00174 0.00005
Si4 -0.00258 -0.00016 0.00070
Si5 0.00620 0.00065 -0.01052
Si6 -0.00121 -0.00052 -0.00099
Si7 -0.00131 0.00049 0.00309
Si8 0.00198 0.00041 -0.00014
Si9 -0.00286 0.00002 0.00072
Si10 -0.00175 0.00218 -0.00004
Si11 0.00102 0.00081 0.00018
Si12 -0.00433 0.00368 -0.02522
S1 0.00501 0.00057 0.00533
S2 -0.00067 0.00396 -0.00229
S3 -0.00093 -0.00146 0.00291
S4 0.00024 0.00111 0.00033
S5 -0.00030 0.00188 -0.00049
S6 0.00085 -0.00065 0.00043
S7 -0.00120 0.00042 0.00062
S8 0.00070 0.00108 0.00022
S9 -0.00175 0.00209 -0.00168
S10 0.00247 -0.00169 -0.00135
S11 0.00186 -0.00077 -0.00189
S12 -0.03031 -0.19136 0.02994
S13 -0.00050 0.00063 0.00005
S14 -0.00011 -0.00026 0.00080
S15 0.03082 0.01393 0.00375
S16 0.00296 -0.00013 0.00242
S17 0.00281 -0.00135 -0.00216
S18 -0.00383 0.00504 0.00131
S19 0.00311 -0.00090 0.00087
S20 -0.00059 0.00817 -0.00416
S21 0.00000 -0.00034 -0.00010
S22 -0.00093 0.00095 0.00051
S23 0.00028 0.00178 0.00210
S24 -0.00022 -0.00004 0.00090
S25 -0.00012 -0.00030 -0.00037
S26 -0.00068 0.00245 0.00020
S27 -0.00380 0.00033 -0.00046
S28 0.00240 -0.00341 -0.00154
S29 0.00282 -0.00321 -0.00044
S30 0.00073 -0.00002 -0.00057
S31 0.00452 -0.00020 0.00553
S32 -0.00770 0.16427 -0.01379
S33 -0.00029 0.00037 0.00081
S34 0.00114 -0.00030 0.00085
S35 0.00320 0.00219 -0.00363
S36 -0.00208 0.00147 -0.00015
Mn1 -0.00061 0.00021 -0.00394
Mn2 0.00274 -0.00327 0.00058
Mn3 0.00063 -0.00008 -0.00184
Mn4 -0.00128 0.00012 0.00050
Mn5 -0.00309 -0.00199 0.00152
Mn6 0.00142 -0.00908 0.00329
Mn7 -0.00189 0.00104 0.00152
Mn8 -0.00033 0.00043 0.00223

S12 moved by -0.00208 -0.01485 -0.00002
O1 0.00114 0.00103 0.00062
O2 -0.00042 -0.00083 0.00051
O3 -0.00015 -0.00048 -0.00019
O4 0.00161 0.00398 -0.00461
Si1 0.00224 0.00139 0.00479
Si2 0.00159 0.00087 0.00123
Si3 -0.00092 0.00082 0.00114
Si4 0.00294 0.00361 0.00219
Si5 -0.00215 0.00296 0.00719
Si6 -0.00227 -0.00047 0.00122
Si7 -0.00114 -0.00058 0.00310
Si8 0.00090 -0.00053 -0.00064
Si9 -0.00159 -0.00063 -0.00055
Si10 0.00080 -0.00222 0.00436
Si11 -0.00004 -0.00281 0.00285
Si12 -0.00195 -0.01106 0.02718
S1 0.00156 -0.00151 -0.00432
S2 -0.00083 0.00005 -0.00323
S3 -0.00104 -0.00142 0.00292
S4 -0.00028 0.00114 -0.00024
S5 -0.00032 0.00187 -0.00089
S6 0.00081 -0.00076 0.00027
S7 -0.00197 -0.00037 0.00075
S8 0.00008 0.00043 -0.00144
S9 -0.00258 0.00063 -0.00121
S10 0.00139 -0.00199 -0.00163
S11 0.00174 -0.00278 -0.00316
S12 0.02776 0.20087 -0.03303
S13 -0.00075 0.00017 -0.00063
S14 -0.00043 -0.00020 -0.00001
S15 -0.02820 -0.01749 -0.00593
S16 0.00131 -0.00063 -0.00303
S17 0.00254 -0.00078 -0.00231
S18 -0.00504 -0.00028 -0.00236
S19 0.00273 -0.00060 -0.00040
S20 -0.00140 0.00940 -0.00546
S21 0.00061 -0.00042 -0.00029
S22 -0.00071 0.00093 0.00133
S23 0.00025 0.00154 0.00290
S24 -0.00015 -0.00022 0.00106
S25 0.00050 0.00057 -0.00139
S26 -0.00182 0.00257 -0.00229
S27 -0.00355 0.00080 -0.00073
S28 0.00230 -0.00285 -0.00120
S29 0.00115 -0.00192 -0.00075
S30 0.00107 -0.00035 -0.00045
S31 -0.00578 0.00019 -0.00506
S32 0.00947 -0.17291 0.01902
S33 -0.00041 0.00057 0.00044
S34 0.00121 0.00022 0.00075
S35 0.00009 -0.00232 -0.00324
S36 -0.00196 0.00252 0.00010
Mn1 -0.00054 -0.00006 -0.00242
Mn2 0.00038 -0.00333 0.00339
Mn3 -0.00044 0.00042 0.00057
Mn4 -0.00182 0.00053 -0.00006
Mn5 0.00176 0.00156 -0.00268
Mn6 0.00405 -0.00776 0.00597
Mn7 -0.00104 -0.00088 -0.00127
Mn8 -0.00233 -0.00017 0.00129

S12 moved by 0.00463 0.00299 0.01395
O1 0.00113 0.00092 0.00072
O2 -0.00022 -0.00047 -0.00172
O3 0.00016 0.00018 -0.00018
O4 0.00009 -0.00031 -0.00049
Si1 -0.00153 -0.00215 0.00556
Si2 0.00235 -0.00031 0.00058
Si3 -0.00149 0.00112 0.00039
Si4 -0.00070 0.00046 0.00121
Si5 0.01629 0.00705 0.00521
Si6 -0.00267 -0.00219 0.00126
Si7 -0.00134 0.00004 0.00301
Si8 0.00165 -0.00032 -0.00015
Si9 -0.00271 -0.00079 -0.00044
Si10 -0.00091 -0.00063 0.00103
Si11 0.00111 0.00052 0.00141
Si12 -0.00430 -0.01674 0.00138
S1 0.00443 -0.00260 0.00608
S2 0.00050 0.00214 -0.00256
S3 -0.00108 -0.00139 0.00285
S4 0.00056 0.00137 0.00014
S5 -0.00022 0.00182 -0.00056
S6 0.00083 -0.00057 0.00056
S7 -0.00211 0.00021 0.00064
S8 0.00069 0.00105 -0.00010
S9 -0.00240 0.00162 -0.00118
S10 0.00220 -0.00158 -0.00172
S11 0.00166 -0.00195 -0.00238
S12 -0.08154 -0.00943 -0.05895
S13 -0.00029 0.00066 -0.00035
S14 -0.00025 0.00002 0.00008
S15 0.05145 -0.00444 0.01675
S16 0.00468 0.00048 0.00448
S17 0.00273 -0.00116 -0.00223
S18 -0.00120 0.00407 0.00200
S19 0.00313 -0.00018 0.00055
S20 -0.00091 0.00871 -0.00469
S21 0.00054 -0.00047 0.00018
S22 -0.00036 0.00113 0.00134
S23 0.00042 0.00193 0.00196
S24 -0.00065 -0.00007 0.00082
S25 0.00008 0.00010 -0.00057
S26 -0.00092 0.00289 -0.00010
S27 -0.00370 0.00066 -0.00056
S28 0.00245 -0.00309 -0.00125
S29 0.00220 -0.00161 -0.00025
S30 0.00099 -0.00025 -0.00043
S31 0.00072 0.00087 0.00136
S32 0.00917 0.02341 0.01892
S33 -0.00041 0.00026 0.00071
S34 0.00113 -0.00015 0.00079
S35 0.00123 -0.00029 -0.00440
S36 -0.00202 0.00176 -0.00014
Mn1 -0.00069 -0.00007 -0.00330
Mn2 0.00106 -0.00376 0.00181
Mn3 0.00069 -0.00043 -0.00184
Mn4 -0.00162 0.00055 0.00011
Mn5 0.00067 -0.00033 -0.00042
Mn6 0.00276 -0.00844 0.00425
Mn7 -0.00154 0.00003 0.00070
Mn8 -0.00201 0.00012 0.00213

S12 moved by -0.00463 -0.00299 -0.01395
O1 0.00081 0.00042 0.00089
O2 -0.00323 -0.00231 0.00613
O3 0.00050 -0.00022 -0.00120
O4 0.00319 0.00603 -0.00785
Si1 0.00114 0.00074 0.00137
Si2 0.00033 0.00056 0.00196
Si3 -0.00071 0.00142 0.00081
Si4 0.00098 0.00294 0.00171
Si5 -0.01227 -0.00367 -0.00871
Si6 -0.00080 0.00129 -0.00106
Si7 -0.00111 -0.00011 0.00318
Si8 0.00120 0.00020 -0.00063
Si9 -0.00177 0.00020 0.00059
Si10 0.00005 0.00052 0.00343
Si11 -0.00014 -0.00257 0.00163
Si12 -0.00204 0.00970 0.00016
S1 0.00220 0.00156 -0.00458
S2 -0.00191 0.00185 -0.00300
S3 -0.00088 -0.00150 0.00297
S4 -0.00063 0.00089 -0.00006
S5 -0.00040 0.00194 -0.00083
S6 0.00082 -0.00084 0.00012
S7 -0.00105 -0.00015 0.00072
S8 0.00011 0.00046 -0.00113
S9 -0.00193 0.00110 -0.00173
S10 0.00166 -0.00210 -0.00127
S11 0.00194 -0.00159 -0.00268
S12 0.08216 0.00535 0.05877
S13 -0.00098 0.00010 -0.00022
S14 -0.00030 -0.00049 0.00072
S15 -0.04986 0.00114 -0.01848
S16 -0.00041 -0.00120 -0.00509
S17 0.00262 -0.00098 -0.00224
S18 -0.00787 0.00054 -0.00326
S19 0.00269 -0.00134 -0.00012
S20 -0.00107 0.00885 -0.00494
S21 0.00005 -0.00028 -0.00057
S22 -0.00126 0.00071 0.00050
S23 0.00012 0.00139 0.00305
S24 0.00029 -0.00019 0.00114
S25 0.00031 0.00018 -0.00122
S26 -0.00158 0.00219 -0.00208
S27 -0.00365 0.00046 -0.00064
S28 0.00226 -0.00317 -0.00149
S29 0.00175 -0.00349 -0.00096
S30 0.00081 -0.00012 -0.00060
S31 -0.00205 -0.00091 -0.00086
S32 -0.00935 -0.01868 -0.01659
S33 -0.00029 0.00069 0.00055
S34 0.00122 0.00007 0.00081
S35 0.00204 0.00017 -0.00248
S36 -0.00203 0.00224 0.00011
Mn1 -0.00045 0.00024 -0.00305
Mn2 0.00202 -0.00280 0.00222
Mn3 -0.00049 0.00074 0.00060
Mn4 -0.00147 0.00010 0.00034
Mn5 -0.00203 -0.00013 -0.00076
Mn6 0.00269 -0.00840 0.00503
Mn7 -0.00136 0.00013 -0.00052
Mn8 -0.00062 0.00015 0.00140

S13 moved by 0.01500 -0.00002 0.00000
O1 0.00137 0.00393 -0.00051
O2 0.02834 0.01211 -0.00892
O3 0.00022 -0.00022 -0.00037
O4 0.00116 0.00202 -0.00298
Si1 -0.00313 0.00085 0.00609
Si2 0.00153 -0.00005 0.00080
Si3 -0.00361 0.00062 0.00235
Si4 0.00094 0.00150 0.00076
Si5 -0.00461 -0.01067 0.00627
Si6 0.15410 -0.04720 0.00522
Si7 -0.00020 -0.00137 0.00492
Si8 0.00620 -0.00837 -0.00227
Si9 -0.00218 -0.00012 -0.00043
Si10 0.00905 0.00279 0.00706
Si11 -0.00055 -0.00177 -0.00239
Si12 -0.00192 -0.00300 0.00065
S1 0.00303 -0.00042 0.00064
S2 0.00169 -0.00139 0.00091
S3 -0.00084 -0.00124 0.00300
S4 0.00119 0.00081 -0.00006
S5 -0.00031 0.00196 -0.00096
S6 0.00101 -0.00072 0.00068
S7 -0.00192 0.00015 0.00111
S8 0.00006 0.00101 -0.00032
S9 -0.00216 0.00153 -0.00119
S10 0.00345 -0.00282 -0.00212
S11 0.00171 -0.00123 -0.00204
S12 0.00085 -0.00142 0.00017
S13 -0.25684 0.02169 -0.01612
S14 0.01593 -0.00581 0.00255
S15 0.00093 -0.00137 -0.00252
S16 0.00530 0.00097 -0.00173
S17 0.00856 -0.00115 -0.00968
S18 -0.00359 0.00411 -0.00072
S19 0.00702 -0.00949 -0.00319
S20 -0.00131 0.00972 -0.00631
S21 -0.00029 -0.00002 0.00043
S22 -0.00038 0.00076 0.00076
S23 0.00029 0.00160 0.00255
S24 0.00024 0.00071 0.00189
S25 -0.00302 0.00176 0.00008
S26 -0.00483 0.00405 -0.00136
S27 0.00508 0.01330 0.00380
S28 0.00226 -0.00306 -0.00146
S29 0.00096 -0.00279 -0.00169
S30 -0.00064 0.00221 0.00362
S31 -0.00139 -0.00006 0.00034
S32 -0.00034 0.00175 0.00096
S33 0.00112 -0.00069 0.00377
S34 0.00255 0.00097 0.00063
S35 0.00276 -0.00094 -0.00407
S36 -0.00148 0.00235 0.00105
Mn1 0.01671 0.01881 -0.00995
Mn2 0.01651 0.00309 0.01795
Mn3 -0.00029 -0.00028 -0.00085
Mn4 -0.00459 -0.00053 -0.00124
Mn5 -0.00090 0.00074 -0.00221
Mn6 0.00318 -0.00911 0.00469
Mn7 -0.00182 -0.00077 -0.00047
Mn8 -0.00217 0.00022 0.00239

S13 moved by -0.01500 0.00002 0.00000
O1 0.00057 -0.00258 0.00211
O2 -0.03264 -0.01516 0.01361
O3 0.00044 0.00018 -0.00101
O4 0.00210 0.00365 -0.00534
Si1 0.00274 -0.00228 0.00078
Si2 0.00113 0.00031 0.00172
Si3 0.00140 0.00194 -0.00116
Si4 -0.00062 0.00195 0.00212
Si5 0.00867 0.01429 -0.00998
Si6 -0.17046 0.05068 -0.00543
Si7 -0.00224 0.00128 0.00124
Si8 -0.00329 0.00825 0.00149
Si9 -0.00227 -0.00047 0.00059
Si10 -0.01005 -0.00287 -0.00267
Si11 0.00153 -0.00025 0.00547
Si12 -0.00447 -0.00396 0.00095
S1 0.00357 -0.00056 0.00048
S2 -0.00318 0.00541 -0.00643
S3 -0.00112 -0.00165 0.00282
S4 -0.00123 0.00144 0.00015
S5 -0.00030 0.00179 -0.00043
S6 0.00065 -0.00069 0.00002
S7 -0.00123 -0.00010 0.00025
S8 0.00073 0.00050 -0.00090
S9 -0.00217 0.00120 -0.00171
S10 0.00041 -0.00087 -0.00086
S11 0.00190 -0.00232 -0.00301
S12 -0.00112 -0.00139 0.00008
S13 0.26879 -0.02677 0.01563
S14 -0.01684 0.00545 -0.00196
S15 0.00144 -0.00247 0.00040
S16 -0.00103 -0.00171 0.00118
S17 -0.00323 -0.00096 0.00518
S18 -0.00525 0.00070 -0.00024
S19 -0.00126 0.00816 0.00371
S20 -0.00068 0.00781 -0.00327
S21 0.00089 -0.00075 -0.00083
S22 -0.00125 0.00109 0.00106
S23 0.00024 0.00173 0.00246
S24 -0.00060 -0.00096 0.00007
S25 0.00341 -0.00154 -0.00188
S26 0.00238 0.00090 -0.00090
S27 -0.01230 -0.01205 -0.00494
S28 0.00244 -0.00319 -0.00128
S29 0.00302 -0.00232 0.00049
S30 0.00246 -0.00259 -0.00474
S31 0.00007 0.00002 0.00015
S32 0.00011 0.00187 0.00140
S33 -0.00186 0.00165 -0.00255
S34 -0.00022 -0.00105 0.00097
S35 0.00051 0.00082 -0.00281
S36 -0.00257 0.00164 -0.00110
Mn1 -0.01738 -0.01768 0.00305
Mn2 -0.01298 -0.00935 -0.01294
Mn3 0.00048 0.00062 -0.00043
Mn4 0.00151 0.00119 0.00170
Mn5 -0.00046 -0.00119 0.00105
Mn6 0.00227 -0.00773 0.00458
Mn7 -0.00110 0.00094 0.00069
Mn8 -0.00047 0.00002 0.00115

S13 moved by 0.00208 0.01485 0.00002
O1 0.00247 0.00301 -0.00001
O2 0.01892 0.00178 -0.00335
O3 -0.00012 -0.00086 -0.00006
O4 0.00188 0.00338 -0.00438
Si1 -0.00006 -0.00140 0.00424
Si2 0.00131 0.00048 0.00029
Si3 -0.00140 -0.00101 0.00035
Si4 0.00036 0.00147 0.00162
Si5 -0.00097 -0.00439 0.00216
Si6 -0.04093 0.03363 -0.00206
Si7 -0.00212 0.00124 0.00387
Si8 -0.00157 -0.00186 -0.00160
Si9 -0.00208 0.00048 -0.00059
Si10 0.00034 -0.00074 -0.00179
Si11 0.00017 -0.00182 0.00088
Si12 -0.00292 -0.00375 0.00144
S1 0.00318 -0.00046 0.00043
S2 -0.00176 0.00284 -0.00486
S3 -0.00045 -0.00180 0.00280
S4 -0.00014 0.00175 0.00007
S5 -0.00040 0.00214 -0.00075
S6 0.00087 -0.00067 0.00094
S7 -0.00148 0.00006 0.00070
S8 0.00021 0.00103 -0.00059
S9 -0.00213 0.00176 -0.00135
S10 0.00154 0.00011 -0.00112
S11 0.00182 -0.00178 -0.00232
S12 0.00024 -0.00121 0.00031
S13 -0.01448 -0.08642 0.00533
S14 0.00011 -0.00181 0.00022
S15 0.00107 -0.00158 -0.00189
S16 0.00320 0.00044 -0.00072
S17 0.00362 -0.00208 -0.00270
S18 -0.00417 0.00356 -0.00052
S19 -0.00338 0.00015 0.00112
S20 -0.00066 0.00990 -0.00678
S21 0.00021 -0.00040 0.00007
S22 -0.00085 0.00075 0.00116
S23 0.00026 0.00166 0.00277
S24 0.00029 -0.00004 0.00121
S25 0.00157 0.00502 0.00192
S26 -0.00158 0.00291 0.00270
S27 0.00126 0.00229 0.00105
S28 0.00246 -0.00331 -0.00135
S29 0.00168 -0.00205 -0.00005
S30 -0.00074 -0.00102 -0.00059
S31 -0.00092 0.00019 -0.00005
S32 -0.00019 0.00173 0.00066
S33 0.00059 -0.00004 0.00167
S34 0.00166 -0.00010 0.00087
S35 0.00146 0.00044 -0.00369
S36 -0.00192 0.00217 0.00032
Mn1 0.02387 0.04041 -0.02353
Mn2 0.01306 0.00520 0.02023
Mn3 -0.00018 -0.00044 -0.00118
Mn4 -0.00195 0.00055 -0.00003
Mn5 -0.00080 -0.00060 -0.00002
Mn6 0.00306 -0.00952 0.00516
Mn7 -0.00120 -0.00021 -0.00072
Mn8 -0.00123 -0.00116 0.00209

S13 moved by -0.00208 -0.01485 -0.00002
O1 -0.00051 -0.00168 0.00161
O2 -0.02240 -0.00450 0.00781
O3 0.00078 0.00082 -0.00133
O4 0.00137 0.00227 -0.00392
Si1 -0.00035 -0.00002 0.00266
Si2 0.00135 -0.00023 0.00226
Si3 -0.00082 0.00357 0.00084
Si4 -0.00002 0.00197 0.00125
Si5 0.00498 0.00785 -0.00576
Si6 0.03811 -0.03540 0.00213
Si7 -0.00032 -0.00133 0.00232
Si8 0.00438 0.00178 0.00081
Si9 -0.00237 -0.00108 0.00077
Si10 -0.00119 0.00068 0.00623
Si11 0.00080 -0.00021 0.00214
Si12 -0.00345 -0.00321 0.00015
S1 0.00342 -0.00051 0.00070
S2 0.00030 0.00116 -0.00066
S3 -0.00152 -0.00107 0.00302
S4 0.00011 0.00050 0.00002
S5 -0.00022 0.00161 -0.00063
S6 0.00079 -0.00074 -0.00027
S7 -0.00169 -0.00001 0.00066
S8 0.00058 0.00047 -0.00063
S9 -0.00220 0.00095 -0.00156
S10 0.00234 -0.00382 -0.00186
S11 0.00179 -0.00177 -0.00273
S12 -0.00051 -0.00160 -0.00006
S13 0.01095 0.08673 -0.00464
S14 -0.00057 0.00130 0.00060
S15 0.00129 -0.00225 -0.00026
S16 0.00111 -0.00117 0.00016
S17 0.00171 -0.00003 -0.00175
S18 -0.00467 0.00127 -0.00044
S19 0.00913 -0.00167 -0.00066
S20 -0.00132 0.00767 -0.00284
S21 0.00039 -0.00036 -0.00047
S22 -0.00078 0.00110 0.00066
S23 0.00028 0.00167 0.00224
S24 -0.00065 -0.00022 0.00075
S25 -0.00116 -0.00461 -0.00366
S26 -0.00093 0.00210 -0.00486
S27 -0.00857 -0.00118 -0.00226
S28 0.00225 -0.00295 -0.00139
S29 0.00227 -0.00307 -0.00116
S30 0.00252 0.00067 -0.00042
S31 -0.00041 -0.00024 0.00054
S32 -0.00004 0.00190 0.00171
S33 -0.00129 0.00099 -0.00041
S34 0.00069 0.00003 0.00073
S35 0.00182 -0.00056 -0.00320
S36 -0.00212 0.00182 -0.00035
Mn1 -0.02343 -0.03878 0.01588
Mn2 -0.00992 -0.01208 -0.01621
Mn3 0.00038 0.00077 -0.00009
Mn4 -0.00115 0.00010 0.00047
Mn5 -0.00056 0.00015 -0.00114
Mn6 0.00240 -0.00732 0.00411
Mn7 -0.00172 0.00036 0.00092
Mn8 -0.00141 0.00141 0.00146

S13 moved by 0.00463 0.00299 0.01395
O1 0.00157 0.00270 -0.00038
O2 0.00298 0.00082 -0.00527
O3 0.00011 -0.00023 0.00011
O4 0.00069 0.00139 -0.00238
Si1 -0.00175 0.00093 0.00580
Si2 0.00106 0.00016 0.00012
Si3 -0.00184 0.00099 0.00244
Si4 0.00065 0.00135 0.00040
Si5 -0.00001 -0.00131 0.00030
Si6 0.03801 -0.00769 0.02708
Si7 -0.00183 0.00041 0.00101
Si8 0.00245 -0.00406 -0.00129
Si9 -0.00187 -0.00098 -0.00166
Si10 0.00327 -0.00319 0.00486
Si11 0.00095 -0.00175 -0.00271
Si12 -0.00245 -0.00268 -0.00058
S1 0.00325 -0.00033 0.00087
S2 0.00180 -0.00111 0.00029
S3 -0.00055 -0.00207 0.00290
S4 0.00011 0.00124 -0.00051
S5 -0.00049 0.00218 -0.00128
S6 0.00095 -0.00060 0.00133
S7 -0.00166 0.00015 0.00121
S8 0.00038 0.00079 -0.00052
S9 -0.00208 0.00152 -0.00072
S10 0.00227 -0.00248 -0.00212
S11 0.00159 -0.00088 -0.00230
S12 0.00034 -0.00107 0.00000
S13 -0.09267 -0.00390 -0.08870
S14 0.01742 -0.00668 -0.00127
S15 0.00107 -0.00184 -0.00156
S16 0.00323 -0.00024 -0.00090
S17 0.00093 -0.00114 0.00104
S18 -0.00407 0.00291 -0.00079
S19 -0.00056 -0.00059 -0.00269
S20 -0.00111 0.00727 -0.00348
S21 0.00009 0.00003 0.00008
S22 -0.00086 0.00107 0.00212
S23 0.00035 0.00160 0.00305
S24 0.00016 0.00013 0.00136
S25 -0.00003 0.00205 -0.00121
S26 -0.00464 0.00953 0.00739
S27 0.00189 0.00655 -0.00023
S28 0.00256 -0.00243 -0.00041
S29 0.00111 -0.00152 -0.00107
S30 0.00098 0.00219 0.00471
S31 -0.00076 -0.00027 0.00083
S32 -0.00020 0.00154 0.00172
S33 0.00096 -0.00081 0.00416
S34 0.00142 0.00029 0.00221
S35 0.00228 -0.00087 -0.00376
S36 -0.00200 0.00271 0.00178
Mn1 -0.00019 -0.00422 0.00345
Mn2 0.02711 0.01332 0.04700
Mn3 -0.00025 -0.00014 0.00033
Mn4 -0.00213 -0.00165 -0.00221
Mn5 -0.00086 0.00065 -0.00281
Mn6 0.00240 -0.00762 0.00402
Mn7 -0.00005 -0.00183 -0.00357
Mn8 -0.00149 -0.00031 0.00239

S13 moved by -0.00463 -0.00299 -0.01395
O1 0.00037 -0.00138 0.00199
O2 -0.00626 -0.00357 0.00969
O3 0.00055 0.00020 -0.00149
O4 0.00256 0.00427 -0.00593
Si1 0.00133 -0.00235 0.00109
Si2 0.00160 0.00009 0.00241
Si3 -0.00040 0.00158 -0.00123
Si4 -0.00032 0.00209 0.00247
Si5 0.00401 0.00474 -0.00389
Si6 -0.04142 0.00676 -0.02636
Si7 -0.00063 -0.00048 0.00517
Si8 0.00044 0.00393 0.00051
Si9 -0.00257 0.00038 0.00183
Si10 -0.00410 0.00311 -0.00036
Si11 0.00003 -0.00028 0.00577
Si12 -0.00392 -0.00429 0.00218
S1 0.00335 -0.00065 0.00025
S2 -0.00324 0.00511 -0.00579
S3 -0.00142 -0.00082 0.00292
S4 -0.00014 0.00101 0.00060
S5 -0.00013 0.00158 -0.00011
S6 0.00071 -0.00083 -0.00066
S7 -0.00150 -0.00010 0.00016
S8 0.00040 0.00072 -0.00069
S9 -0.00225 0.00120 -0.00218
S10 0.00161 -0.00121 -0.00088
S11 0.00202 -0.00267 -0.00275
S12 -0.00060 -0.00174 0.00024
S13 0.08930 0.00381 0.08436
S14 -0.01815 0.00628 0.00204
S15 0.00130 -0.00198 -0.00059
S16 0.00110 -0.00049 0.00034
S17 0.00443 -0.00100 -0.00549
S18 -0.00477 0.00192 -0.00018
S19 0.00646 -0.00098 0.00310
S20 -0.00088 0.01029 -0.00613
S21 0.00050 -0.00078 -0.00048
S22 -0.00078 0.00078 -0.00029
S23 0.00018 0.00173 0.00195
S24 -0.00052 -0.00038 0.00060
S25 0.00040 -0.00178 -0.00060
S26 0.00210 -0.00442 -0.00943
S27 -0.00919 -0.00538 -0.00096
S28 0.00214 -0.00383 -0.00233
S29 0.00284 -0.00359 -0.00015
S30 0.00072 -0.00253 -0.00580
S31 -0.00056 0.00023 -0.00034
S32 -0.00003 0.00209 0.00065
S33 -0.00169 0.00177 -0.00293
S34 0.00092 -0.00038 -0.00061
S35 0.00100 0.00075 -0.00313
S36 -0.00205 0.00128 -0.00182
Mn1 -0.00106 0.00408 -0.00952
Mn2 -0.02181 -0.01889 -0.04010
Mn3 0.00044 0.00047 -0.00162
Mn4 -0.00095 0.00231 0.00266
Mn5 -0.00050 -0.00110 0.00164
Mn6 0.00306 -0.00922 0.00524
Mn7 -0.00285 0.00198 0.00376
Mn8 -0.00116 0.00056 0.00117

S14 moved by 0.01500 -0.00002 0.00000
O1 0.00139 0.00106 0.00028
O2 -0.00414 0.00001 -0.00077
O3 0.00046 0.00031 -0.00066
O4 0.00063 0.00156 -0.00139
Si1 -0.00066 -0.00025 0.00349
Si2 0.00132 0.00005 0.00155
Si3 -0.00123 0.00164 0.00154
Si4 0.00065 0.00195 0.00150
Si5 0.00249 0.00275 -0.00305
Si6 0.00936 -0.00352 -0.00149
Si7 -0.00269 0.00289 0.00248
Si8 0.00090 -0.00060 -0.00079
Si9 -0.00217 -0.00127 -0.00107
Si10 -0.00179 -0.00134 0.00098
Si11 0.00048 -0.00438 -0.00888
Si12 -0.00210 -0.00211 -0.00052
S1 0.00309 -0.00066 0.00060
S2 -0.00032 0.00132 -0.00204
S3 -0.00118 -0.00161 0.00247
S4 -0.00016 0.00102 -0.00023
S5 -0.00041 0.00141 -0.00059
S6 0.00170 -0.00074 0.00066
S7 -0.00169 -0.00003 0.00067
S8 0.00035 0.00054 -0.00072
S9 -0.00215 0.00120 -0.00150
S10 0.00197 -0.00211 -0.00177
S11 0.00214 -0.00123 -0.00219
S12 -0.00017 -0.00124 0.00013
S13 0.01590 -0.00165 0.01393
S14 -0.20208 0.03755 0.00485
S15 0.00129 -0.00196 -0.00097
S16 0.00217 -0.00052 -0.00022
S17 0.00574 -0.00254 -0.00015
S18 -0.00453 0.00219 -0.00038
S19 0.00234 -0.00065 0.00184
S20 0.00226 0.00955 -0.00639
S21 0.00036 -0.00026 -0.00010
S22 -0.00090 0.00111 0.00129
S23 0.00027 0.00167 0.00289
S24 -0.00005 -0.00014 0.00105
S25 0.00074 0.00038 -0.00073
S26 -0.00114 0.00263 -0.00040
S27 -0.00288 0.00141 -0.00064
S28 0.00313 -0.00287 -0.00066
S29 0.00191 -0.00205 -0.00011
S30 0.16256 -0.00321 -0.02312
S31 -0.00097 -0.00025 0.00049
S32 -0.00012 0.00159 0.00150
S33 0.00742 -0.02960 0.01474
S34 0.00205 0.00034 0.00213
S35 0.00175 -0.00022 -0.00339
S36 -0.00245 0.00397 0.00034
Mn1 -0.00302 -0.00057 -0.00033
Mn2 0.00057 -0.00438 -0.00041
Mn3 0.00025 0.00038 -0.00024
Mn4 0.00124 -0.00013 0.00021
Mn5 -0.00064 0.00009 -0.00119
Mn6 0.00287 -0.00842 0.00471
Mn7 -0.00098 -0.00009 -0.00108
Mn8 -0.00109 0.00004 0.00187

S14 moved by -0.01500 0.00002 0.00000
O1 0.00055 0.00027 0.00134
O2 0.00080 -0.00275 0.00500
O3 0.00020 -0.00035 -0.00073
O4 0.00266 0.00414 -0.00698
Si1 0.00024 -0.00120 0.00341
Si2 0.00134 0.00021 0.00099
Si3 -0.00100 0.00091 -0.00037
Si4 -0.00031 0.00147 0.00135
Si5 0.00149 0.00065 -0.00053
Si6 -0.01282 0.00280 0.00125
Si7 0.00026 -0.00294 0.00368
Si8 0.00198 0.00049 0.00000
Si9 -0.00228 0.00067 0.00125
Si10 0.00094 0.00125 0.00345
Si11 0.00049 0.00241 0.01217
Si12 -0.00430 -0.00489 0.00215
S1 0.00351 -0.00031 0.00052
S2 -0.00115 0.00270 -0.00349
S3 -0.00080 -0.00128 0.00336
S4 0.00014 0.00124 0.00033
S5 -0.00020 0.00235 -0.00079
S6 -0.00003 -0.00066 0.00002
S7 -0.00147 0.00009 0.00070
S8 0.00043 0.00097 -0.00049
S9 -0.00218 0.00152 -0.00140
S10 0.00190 -0.00155 -0.00120
S11 0.00147 -0.00230 -0.00285
S12 -0.00008 -0.00158 0.00012
S13 -0.01687 0.00228 -0.01430
S14 0.21492 -0.04180 -0.00385
S15 0.00108 -0.00187 -0.00120
S16 0.00214 -0.00019 -0.00035
S17 -0.00043 0.00038 -0.00431
S18 -0.00430 0.00265 -0.00058
S19 0.00342 -0.00087 -0.00145
S20 -0.00420 0.00805 -0.00325
S21 0.00024 -0.00050 -0.00029
S22 -0.00074 0.00073 0.00054
S23 0.00027 0.00166 0.00212
S24 -0.00030 -0.00012 0.00091
S25 -0.00036 -0.00011 -0.00106
S26 -0.00137 0.00239 -0.00179
S27 -0.00447 -0.00030 -0.00056
S28 0.00158 -0.00339 -0.00209
S29 0.00205 -0.00306 -0.00110
S30 -0.17403 0.00577 0.02250
S31 -0.00035 0.00021 -0.00001
S32 -0.00011 0.00204 0.00085
S33 -0.00851 0.03124 -0.01375
S34 0.00026 -0.00044 -0.00054
S35 0.00153 0.00011 -0.00350
S36 -0.00161 -0.00001 -0.00040
Mn1 0.00190 0.00076 -0.00603
Mn2 0.00256 -0.00216 0.00443
Mn3 -0.00006 -0.00007 -0.00104
Mn4 -0.00439 0.00081 0.00022
Mn5 -0.00072 -0.00054 0.00004
Mn6 0.00259 -0.00842 0.00455
Mn7 -0.00193 0.00025 0.00132
Mn8 -0.00156 0.00020 0.00168

S14 moved by 0.00208 0.01485 0.00002
O1 0.00131 0.00095 0.00080
O2 0.00213 0.00403 -0.01519
O3 0.00034 -0.00009 -0.00073
O4 0.00152 0.00325 -0.00346
Si1 -0.00064 -0.00117 0.00388
Si2 0.00153 0.00038 0.00194
Si3 -0.00114 0.00074 0.00035
Si4 0.00135 0.00111 0.00061
Si5 -0.00037 -0.00262 -0.00013
Si6 0.00077 0.01495 0.00402
Si7 -0.00077 0.00155 0.00160
Si8 0.00072 0.00040 -0.00054
Si9 -0.00235 -0.00058 -0.00045
Si10 -0.00671 -0.00177 0.00054
Si11 0.00018 -0.00185 0.00284
Si12 -0.00298 -0.00365 0.00087
S1 0.00311 -0.00018 0.00081
S2 -0.00072 0.00203 -0.00299
S3 -0.00152 -0.00148 0.00298
S4 0.00009 0.00137 -0.00002
S5 -0.00012 0.00183 -0.00073
S6 0.00084 -0.00014 0.00003
S7 -0.00187 -0.00013 0.00069
S8 0.00016 0.00084 -0.00057
S9 -0.00220 0.00116 -0.00160
S10 0.00207 -0.00157 -0.00135
S11 0.00290 0.00067 -0.00113
S12 0.00025 -0.00146 0.00028
S13 -0.00390 -0.00063 -0.00317
S14 0.00958 -0.04660 0.00304
S15 0.00131 -0.00146 -0.00228
S16 0.00254 -0.00009 -0.00042
S17 0.00484 -0.00172 -0.00097
S18 -0.00428 0.00317 -0.00050
S19 0.00558 0.00409 0.01459
S20 0.00022 0.00857 -0.00507
S21 0.00046 -0.00044 -0.00024
S22 -0.00081 0.00086 0.00125
S23 0.00022 0.00176 0.00287
S24 -0.00017 -0.00022 0.00098
S25 0.00104 0.00006 -0.00106
S26 -0.00033 0.00200 -0.00052
S27 -0.00371 0.00010 -0.00077
S28 0.00264 -0.00285 -0.00077
S29 0.00263 -0.00099 0.00057
S30 0.00172 0.01974 -0.00529
S31 -0.00079 -0.00007 0.00029
S32 -0.00018 0.00189 0.00114
S33 -0.01681 0.00368 0.00193
S34 0.00096 -0.00048 0.00059
S35 0.00161 0.00017 -0.00353
S36 -0.00215 0.00192 0.00005
Mn1 -0.00020 0.00112 -0.00239
Mn2 0.00129 -0.00250 0.00265
Mn3 -0.00016 -0.00059 -0.00037
Mn4 -0.00069 -0.00014 -0.00150
Mn5 -0.00060 -0.00023 -0.00055
Mn6 0.00283 -0.00830 0.00455
Mn7 -0.00137 0.00040 -0.00064
Mn8 -0.00123 -0.00080 0.00215

S14 moved by -0.00208 -0.01485 -0.00002
O1 0.00064 0.00039 0.00080
O2 -0.00554 -0.00678 0.01972
O3 0.00031 0.00003 -0.00064
O4 0.00175 0.00243 -0.00485
Si1 0.00023 -0.00026 0.00302
Si2 0.00113 -0.00011 0.00057
Si3 -0.00109 0.00182 0.00085
Si4 -0.00104 0.00234 0.00227
Si5 0.00438 0.00609 -0.00348
Si6 -0.00419 -0.01602 -0.00496
Si7 -0.00168 -0.00167 0.00455
Si8 0.00214 -0.00053 -0.00024
Si9 -0.00209 0.00002 0.00062
Si10 0.00583 0.00166 0.00392
Si11 0.00077 -0.00020 0.00018
Si12 -0.00341 -0.00332 0.00074
S1 0.00349 -0.00081 0.00031
S2 -0.00074 0.00196 -0.00254
S3 -0.00044 -0.00140 0.00284
S4 -0.00012 0.00089 0.00011
S5 -0.00050 0.00193 -0.00066
S6 0.00083 -0.00129 0.00066
S7 -0.00129 0.00018 0.00068
S8 0.00063 0.00066 -0.00064
S9 -0.00213 0.00156 -0.00129
S10 0.00180 -0.00210 -0.00164
S11 0.00066 -0.00430 -0.00396
S12 -0.00051 -0.00135 -0.00004
S13 0.00269 0.00145 0.00269
S14 -0.01087 0.04660 -0.00114
S15 0.00106 -0.00237 0.00013
S16 0.00176 -0.00064 -0.00014
S17 0.00051 -0.00042 -0.00347
S18 -0.00455 0.00167 -0.00046
S19 0.00021 -0.00559 -0.01403
S20 -0.00220 0.00899 -0.00454
S21 0.00014 -0.00033 -0.00016
S22 -0.00083 0.00098 0.00058
S23 0.00031 0.00157 0.00213
S24 -0.00018 -0.00003 0.00098
S25 -0.00066 0.00022 -0.00073
S26 -0.00218 0.00303 -0.00165
S27 -0.00364 0.00103 -0.00042
S28 0.00208 -0.00342 -0.00198
S29 0.00132 -0.00411 -0.00179
S30 0.00100 -0.02038 0.00418
S31 -0.00053 0.00003 0.00020
S32 -0.00006 0.00173 0.00123
S33 0.01597 -0.00279 -0.00082
S34 0.00137 0.00040 0.00102
S35 0.00167 -0.00028 -0.00336
S36 -0.00192 0.00210 -0.00011
Mn1 -0.00093 -0.00098 -0.00395
Mn2 0.00177 -0.00407 0.00134
Mn3 0.00035 0.00092 -0.00092
Mn4 -0.00240 0.00083 0.00194
Mn5 -0.00076 -0.00022 -0.00061
Mn6 0.00263 -0.00854 0.00471
Mn7 -0.00153 -0.00024 0.00085
Mn8 -0.00141 0.00104 0.00141

S14 moved by 0.00463 0.00299 0.01395
O1 0.00171 0.00137 0.00006
O2 -0.00857 -0.01538 0.01988
O3 0.00022 -0.00011 -0.00024
O4 0.00052 0.00187 -0.00226
Si1 0.00020 -0.00058 0.00310
Si2 0.00170 0.00002 0.00125
Si3 -0.00083 0.00122 0.00189
Si4 0.00106 0.00084 0.00024
Si5 0.00652 0.00850 -0.00463
Si6 0.00660 0.00428 0.16035
Si7 -0.00311 0.00183 0.00087
Si8 0.00012 -0.00033 -0.00051
Si9 -0.00245 -0.00090 -0.00163
Si10 -0.01043 -0.00199 -0.00100
Si11 0.00363 -0.00356 -0.00685
Si12 -0.00257 -0.00268 -0.00104
S1 0.00318 -0.00016 0.00102
S2 -0.00083 0.00192 -0.00269
S3 -0.00134 -0.00168 0.00278
S4 -0.00048 0.00121 -0.00055
S5 -0.00050 0.00183 -0.00096
S6 0.00124 -0.00086 0.00026
S7 -0.00184 0.00005 0.00087
S8 0.00020 0.00086 -0.00070
S9 -0.00225 0.00126 -0.00133
S10 0.00166 -0.00210 -0.00172
S11 0.00252 0.00073 -0.00192
S12 -0.00068 -0.00090 -0.00006
S13 0.00547 -0.00087 0.00086
S14 -0.05311 0.00335 -0.21479
S15 0.00111 -0.00255 0.00045
S16 0.00146 -0.00082 -0.00007
S17 0.00846 -0.00221 -0.00069
S18 -0.00476 0.00135 -0.00070
S19 0.01024 0.00813 0.01855
S20 -0.00003 0.00850 -0.00531
S21 0.00052 -0.00030 -0.00018
S22 -0.00054 0.00107 0.00177
S23 0.00034 0.00161 0.00314
S24 -0.00010 -0.00009 0.00108
S25 0.00165 0.00025 -0.00095
S26 0.00008 0.00170 -0.00021
S27 -0.00362 0.00066 -0.00069
S28 0.00315 -0.00259 0.00014
S29 0.00304 -0.00036 0.00204
S30 0.02495 0.00539 0.01590
S31 -0.00069 -0.00017 0.00070
S32 0.00000 0.00154 0.00182
S33 0.00488 -0.01138 0.00848
S34 0.00215 0.00059 0.00315
S35 0.00135 0.00005 -0.00321
S36 -0.00224 0.00295 0.00174
Mn1 -0.00114 0.00066 -0.00030
Mn2 0.00154 -0.00254 0.00211
Mn3 0.00025 0.00000 0.00107
Mn4 -0.00038 -0.00181 -0.00329
Mn5 -0.00051 -0.00024 -0.00135
Mn6 0.00279 -0.00802 0.00427
Mn7 -0.00099 0.00026 -0.00221
Mn8 -0.00051 -0.00061 0.00219

S14 moved by -0.00463 -0.00299 -0.01395
O1 0.00024 -0.00003 0.00154
O2 0.00504 0.01236 -0.01513
O3 0.00044 0.00007 -0.00114
O4 0.00273 0.00378 -0.00603
Si1 -0.00060 -0.00086 0.00378
Si2 0.00096 0.00024 0.00129
Si3 -0.00138 0.00134 -0.00070
Si4 -0.00073 0.00261 0.00265
Si5 -0.00246 -0.00497 0.00098
Si6 -0.00866 -0.00591 -0.14875
Si7 0.00064 -0.00187 0.00532
Si8 0.00272 0.00023 -0.00028
Si9 -0.00200 0.00030 0.00179
Si10 0.00944 0.00188 0.00538
Si11 -0.00265 0.00153 0.00984
Si12 -0.00380 -0.00427 0.00263
S1 0.00342 -0.00083 0.00010
S2 -0.00065 0.00210 -0.00285
S3 -0.00062 -0.00120 0.00304
S4 0.00044 0.00105 0.00064
S5 -0.00012 0.00193 -0.00043
S6 0.00041 -0.00054 0.00043
S7 -0.00131 0.00001 0.00049
S8 0.00058 0.00064 -0.00052
S9 -0.00208 0.00146 -0.00157
S10 0.00220 -0.00157 -0.00126
S11 0.00106 -0.00432 -0.00312
S12 0.00042 -0.00191 0.00030
S13 -0.00660 0.00159 -0.00139
S14 0.05147 -0.00333 0.20320
S15 0.00125 -0.00128 -0.00258
S16 0.00283 0.00009 -0.00049
S17 -0.00309 0.00005 -0.00376
S18 -0.00408 0.00348 -0.00026
S19 -0.00442 -0.00942 -0.01768
S20 -0.00196 0.00905 -0.00432
S21 0.00008 -0.00046 -0.00021
S22 -0.00109 0.00078 0.00006
S23 0.00020 0.00172 0.00187
S24 -0.00025 -0.00017 0.00088
S25 -0.00124 0.00002 -0.00083
S26 -0.00257 0.00332 -0.00195
S27 -0.00372 0.00044 -0.00051
S28 0.00156 -0.00367 -0.00287
S29 0.00093 -0.00472 -0.00321
S30 -0.02326 -0.00541 -0.01675
S31 -0.00063 0.00013 -0.00021
S32 -0.00023 0.00208 0.00054
S33 -0.00561 0.01220 -0.00711
S34 0.00020 -0.00067 -0.00152
S35 0.00192 -0.00016 -0.00367
S36 -0.00186 0.00106 -0.00185
Mn1 -0.00001 -0.00048 -0.00605
Mn2 0.00157 -0.00398 0.00194
Mn3 -0.00006 0.00033 -0.00236
Mn4 -0.00275 0.00244 0.00371
Mn5 -0.00085 -0.00021 0.00019
Mn6 0.00267 -0.00882 0.00500
Mn7 -0.00192 -0.00010 0.00239
Mn8 -0.00212 0.00085 0.00137

S15 moved by 0.01500 -0.00002 0.00000
O1 0.00118 0.00081 0.00089
O2 -0.00306 0.00012 -0.00194
O3 0.00078 0.00071 -0.00128
O4 0.00074 0.00055 -0.00105
Si1 -0.00481 0.00069 0.00744
Si2 0.00117 -0.00053 0.00088
Si3 -0.00157 0.00101 -0.00007
Si4 -0.00022 0.00110 0.00077
Si5 0.01511 -0.00489 -0.02926
Si6 -0.00136 0.00006 -0.00099
Si7 -0.00110 0.00058 0.00298
Si8 0.00099 -0.00008 -0.00059
Si9 -0.00267 -0.00035 0.00115
Si10 -0.00007 -0.00005 0.00331
Si11 0.00143 0.00085 0.00035
Si12 -0.00448 -0.00445 -0.01150
S1 0.00351 0.00062 0.00160
S2 0.00277 0.00051 -0.00475
S3 -0.00098 -0.00140 0.00296
S4 0.00020 0.00152 0.00023
S5 -0.00024 0.00184 -0.00057
S6 0.00092 -0.00062 0.00046
S7 -0.00155 0.00025 0.00099
S8 0.00011 0.00115 -0.00006
S9 -0.00176 0.00191 -0.00152
S10 0.00299 -0.00155 -0.00154
S11 0.00171 -0.00126 -0.00168
S12 0.16469 0.00504 0.00104
S13 -0.00089 0.00031 -0.00031
S14 -0.00017 -0.00013 0.00026
S15 -0.19381 0.03069 0.01123
S16 0.00702 0.00334 0.00882
S17 0.00274 -0.00134 -0.00217
S18 -0.00389 0.00179 -0.00121
S19 0.00274 -0.00101 0.00002
S20 -0.00076 0.00833 -0.00442
S21 0.00012 -0.00108 -0.00092
S22 -0.00097 0.00067 0.00065
S23 0.00016 0.00073 0.00372
S24 0.00063 -0.00022 0.00115
S25 0.00041 0.00014 -0.00101
S26 -0.00128 0.00329 -0.00154
S27 -0.00352 0.00061 -0.00067
S28 0.00234 -0.00346 -0.00169
S29 0.00176 -0.00260 -0.00106
S30 0.00092 -0.00013 -0.00049
S31 0.00260 0.00005 0.00326
S32 0.00679 -0.03487 0.01649
S33 -0.00039 0.00024 0.00090
S34 0.00093 -0.00031 0.00095
S35 0.00620 0.00288 -0.00373
S36 -0.00219 0.00155 0.00010
Mn1 -0.00077 0.00029 -0.00352
Mn2 0.00078 -0.00399 0.00288
Mn3 0.00119 -0.00071 -0.00185
Mn4 -0.00127 0.00056 0.00022
Mn5 -0.00245 -0.00024 0.00010
Mn6 0.00199 -0.00892 0.00348
Mn7 -0.00103 0.00043 -0.00006
Mn8 -0.00038 -0.00102 0.00213

S15 moved by -0.01500 0.00002 0.00000
O1 0.00077 0.00053 0.00071
O2 -0.00034 -0.00288 0.00643
O3 -0.00014 -0.00074 -0.00008
O4 0.00251 0.00516 -0.00728
Si1 0.00446 -0.00212 -0.00060
Si2 0.00151 0.00079 0.00164
Si3 -0.00066 0.00156 0.00127
Si4 0.00058 0.00235 0.00211
Si5 -0.01159 0.00851 0.02635
Si6 -0.00207 -0.00095 0.00117
Si7 -0.00136 -0.00066 0.00320
Si8 0.00188 -0.00004 -0.00018
Si9 -0.00178 -0.00027 -0.00101
Si10 -0.00081 -0.00004 0.00111
Si11 -0.00047 -0.00290 0.00268
Si12 -0.00184 -0.00259 0.01306
S1 0.00307 -0.00160 -0.00051
S2 -0.00426 0.00350 -0.00078
S3 -0.00099 -0.00148 0.00286
S4 -0.00022 0.00073 -0.00013
S5 -0.00038 0.00192 -0.00081
S6 0.00074 -0.00079 0.00023
S7 -0.00162 -0.00020 0.00037
S8 0.00067 0.00035 -0.00115
S9 -0.00258 0.00081 -0.00137
S10 0.00086 -0.00213 -0.00144
S11 0.00190 -0.00229 -0.00337
S12 -0.15247 -0.00998 0.00039
S13 -0.00038 0.00046 -0.00026
S14 -0.00038 -0.00035 0.00053
S15 0.18400 -0.03192 -0.01514
S16 -0.00292 -0.00414 -0.00967
S17 0.00261 -0.00079 -0.00229
S18 -0.00486 0.00299 0.00029
S19 0.00308 -0.00052 0.00041
S20 -0.00123 0.00923 -0.00520
S21 0.00049 0.00035 0.00052
S22 -0.00064 0.00119 0.00118
S23 0.00038 0.00257 0.00127
S24 -0.00099 -0.00003 0.00080
S25 -0.00003 0.00014 -0.00077
S26 -0.00122 0.00172 -0.00062
S27 -0.00383 0.00051 -0.00052
S28 0.00237 -0.00280 -0.00105
S29 0.00220 -0.00250 -0.00015
S30 0.00088 -0.00023 -0.00053
S31 -0.00392 -0.00007 -0.00278
S32 -0.00677 0.03803 -0.01389
S33 -0.00031 0.00071 0.00035
S34 0.00142 0.00024 0.00065
S35 -0.00298 -0.00310 -0.00316
S36 -0.00185 0.00246 -0.00014
Mn1 -0.00037 -0.00013 -0.00283
Mn2 0.00231 -0.00256 0.00113
Mn3 -0.00103 0.00106 0.00057
Mn4 -0.00183 0.00010 0.00022
Mn5 0.00111 -0.00020 -0.00126
Mn6 0.00348 -0.00791 0.00579
Mn7 -0.00189 -0.00028 0.00026
Mn8 -0.00229 0.00126 0.00143

S15 moved by 0.00208 0.01485 0.00002
O1 0.00134 0.00101 0.00066
O2 0.00259 -0.00038 -0.01185
O3 0.00046 0.00030 -0.00074
O4 0.00130 0.00243 -0.00295
Si1 0.00024 0.00133 0.00447
Si2 0.00116 -0.00062 0.00106
Si3 -0.00183 0.00140 0.00042
Si4 -0.00018 0.00200 0.00053
Si5 0.00111 0.02750 0.02934
Si6 -0.00417 -0.00378 0.00158
Si7 -0.00100 -0.00002 0.00308
Si8 0.00136 -0.00045 -0.00033
Si9 -0.00239 -0.00005 0.00064
Si10 -0.00077 -0.00098 0.00251
Si11 0.00071 -0.00055 0.00155
Si12 -0.00453 -0.00437 0.00169
S1 0.00352 -0.00043 0.00091
S2 0.00022 0.00134 -0.00354
S3 -0.00098 -0.00137 0.00299
S4 0.00085 0.00128 0.00018
S5 -0.00025 0.00178 -0.00063
S6 0.00095 -0.00054 0.00047
S7 -0.00162 -0.00002 0.00090
S8 0.00038 0.00079 0.00044
S9 -0.00243 0.00138 -0.00116
S10 0.00193 -0.00218 -0.00151
S11 0.00194 -0.00209 -0.00204
S12 0.01266 0.01665 -0.00353
S13 -0.00012 0.00063 -0.00046
S14 -0.00030 0.00024 -0.00038
S15 0.00627 -0.05603 -0.03039
S16 0.00242 -0.00205 -0.00124
S17 0.00264 -0.00108 -0.00232
S18 -0.00624 0.00854 0.01274
S19 0.00303 -0.00042 0.00039
S20 -0.00109 0.00889 -0.00491
S21 -0.00033 -0.00034 -0.00007
S22 -0.00073 0.00098 0.00126
S23 -0.00017 0.00412 0.00215
S24 -0.00034 0.00017 0.00103
S25 0.00038 0.00044 -0.00103
S26 -0.00119 0.00292 -0.00123
S27 -0.00356 0.00075 -0.00057
S28 0.00230 -0.00324 -0.00151
S29 0.00181 -0.00199 -0.00094
S30 0.00119 -0.00038 -0.00039
S31 -0.00140 -0.00012 -0.00080
S32 -0.01655 0.00570 0.00233
S33 -0.00042 0.00045 0.00051
S34 0.00104 -0.00014 0.00080
S35 0.00532 0.00096 -0.00338
S36 -0.00210 0.00189 -0.00005
Mn1 -0.00071 -0.00018 -0.00305
Mn2 0.00091 -0.00368 0.00234
Mn3 -0.00242 0.00049 -0.00247
Mn4 -0.00148 0.00063 0.00026
Mn5 0.00013 0.00080 -0.00096
Mn6 0.00335 -0.00828 0.00454
Mn7 -0.00121 -0.00008 -0.00015
Mn8 -0.00298 -0.00194 0.00281

S15 moved by -0.00208 -0.01485 -0.00002
O1 0.00061 0.00032 0.00096
O2 -0.00604 -0.00250 0.01633
O3 0.00019 -0.00030 -0.00062
O4 0.00194 0.00321 -0.00534
Si1 -0.00070 -0.00272 0.00240
Si2 0.00152 0.00089 0.00145
Si3 -0.00039 0.00116 0.00076
Si4 0.00052 0.00144 0.00234
Si5 0.00287 -0.02343 -0.03231
Si6 0.00076 0.00289 -0.00138
Si7 -0.00145 -0.00005 0.00311
Si8 0.00150 0.00034 -0.00048
Si9 -0.00208 -0.00059 -0.00043
Si10 -0.00010 0.00086 0.00193
Si11 0.00027 -0.00148 0.00148
Si12 -0.00181 -0.00260 -0.00010
S1 0.00309 -0.00055 0.00021
S2 -0.00172 0.00266 -0.00200
S3 -0.00099 -0.00151 0.00283
S4 -0.00089 0.00097 -0.00008
S5 -0.00037 0.00197 -0.00075
S6 0.00071 -0.00087 0.00023
S7 -0.00154 0.00007 0.00047
S8 0.00040 0.00072 -0.00166
S9 -0.00191 0.00133 -0.00174
S10 0.00194 -0.00150 -0.00147
S11 0.00166 -0.00145 -0.00301
S12 -0.01376 -0.01936 0.00370
S13 -0.00114 0.00015 -0.00013
S14 -0.00024 -0.00071 0.00118
S15 -0.00310 0.05157 0.02776
S16 0.00188 0.00127 0.00063
S17 0.00272 -0.00106 -0.00215
S18 -0.00253 -0.00379 -0.01391
S19 0.00279 -0.00110 0.00004
S20 -0.00089 0.00867 -0.00471
S21 0.00092 -0.00041 -0.00033
S22 -0.00090 0.00088 0.00057
S23 0.00066 -0.00073 0.00287
S24 -0.00001 -0.00043 0.00094
S25 0.00001 -0.00016 -0.00074
S26 -0.00130 0.00212 -0.00093
S27 -0.00379 0.00037 -0.00062
S28 0.00240 -0.00302 -0.00124
S29 0.00214 -0.00311 -0.00027
S30 0.00060 0.00001 -0.00064
S31 0.00008 0.00007 0.00129
S32 0.01648 -0.00205 0.00017
S33 -0.00028 0.00050 0.00074
S34 0.00131 0.00006 0.00080
S35 -0.00209 -0.00108 -0.00350
S36 -0.00195 0.00210 0.00001
Mn1 -0.00044 0.00034 -0.00330
Mn2 0.00217 -0.00288 0.00168
Mn3 0.00262 -0.00015 0.00120
Mn4 -0.00162 0.00003 0.00018
Mn5 -0.00150 -0.00121 -0.00019
Mn6 0.00211 -0.00855 0.00472
Mn7 -0.00170 0.00023 0.00035
Mn8 0.00036 0.00218 0.00072

S15 moved by 0.00463 0.00299 0.01395
O1 0.00147 0.00115 0.00048
O2 -0.01009 -0.01140 0.02136
O3 0.00011 0.00033 -0.00027
O4 0.00052 0.00105 -0.00193
Si1 -0.00170 0.00009 0.00682
Si2 0.00103 -0.00078 0.00056
Si3 -0.00216 0.00108 -0.00007
Si4 -0.00059 0.00144 -0.00037
Si5 -0.01163 0.03218 0.14745
Si6 0.00441 0.00750 -0.00249
Si7 -0.00123 0.00027 0.00256
Si8 0.00141 -0.00012 0.00071
Si9 -0.00183 -0.00084 -0.00009
Si10 0.00053 -0.00031 0.00415
Si11 0.00110 0.00044 -0.00013
Si12 -0.00165 -0.00409 -0.00926
S1 0.00328 0.00034 0.00199
S2 0.00108 0.00130 -0.00458
S3 -0.00095 -0.00130 0.00300
S4 0.00121 0.00144 0.00032
S5 -0.00022 0.00178 -0.00043
S6 0.00108 -0.00056 0.00065
S7 -0.00142 0.00013 0.00111
S8 0.00007 0.00118 0.00110
S9 -0.00256 0.00171 -0.00046
S10 0.00277 -0.00147 -0.00170
S11 0.00192 -0.00159 -0.00127
S12 0.04919 0.00837 0.01558
S13 -0.00195 -0.00015 -0.00024
S14 -0.00015 -0.00125 0.00192
S15 -0.03937 -0.03157 -0.20260
S16 0.00536 0.00053 -0.00020
S17 0.00275 -0.00121 -0.00177
S18 -0.00329 0.01135 0.01135
S19 0.00236 -0.00192 -0.00050
S20 -0.00082 0.00837 -0.00419
S21 -0.00019 -0.00068 -0.00031
S22 -0.00008 0.00164 0.00206
S23 0.00097 0.00147 0.00233
S24 -0.00027 0.00016 0.00068
S25 0.00007 0.00033 -0.00143
S26 -0.00136 0.00318 -0.00203
S27 -0.00377 0.00043 -0.00092
S28 0.00232 -0.00315 -0.00137
S29 0.00173 -0.00228 -0.00162
S30 0.00009 0.00035 -0.00065
S31 0.00300 -0.00002 0.00340
S32 0.00116 -0.01472 0.00995
S33 -0.00020 0.00014 0.00125
S34 0.00108 -0.00015 0.00110
S35 0.00413 0.00145 -0.00468
S36 -0.00198 0.00183 0.00031
Mn1 -0.00037 0.00048 -0.00375
Mn2 0.00129 -0.00324 0.00312
Mn3 -0.00224 0.00024 -0.00346
Mn4 -0.00182 0.00035 -0.00048
Mn5 -0.00188 -0.00058 0.00044
Mn6 0.00243 -0.00884 0.00316
Mn7 -0.00145 -0.00024 0.00017
Mn8 -0.00267 -0.00164 0.00418

S15 moved by -0.00463 -0.00299 -0.01395
O1 0.00048 0.00018 0.00112
O2 0.00692 0.00878 -0.01734
O3 0.00054 -0.00038 -0.00112
O4 0.00275 0.00465 -0.00641
Si1 0.00133 -0.00151 0.00005
Si2 0.00163 0.00104 0.00200
Si3 -0.00006 0.00148 0.00127
Si4 0.00096 0.00201 0.00327
Si5 0.01615 -0.03076 -0.16233
Si6 -0.00792 -0.00852 0.00273
Si7 -0.00121 -0.00035 0.00363
Si8 0.00145 -0.00001 -0.00151
Si9 -0.00261 0.00026 0.00026
Si10 -0.00142 0.00021 0.00026
Si11 -0.00014 -0.00250 0.00318
Si12 -0.00473 -0.00289 0.01099
S1 0.00330 -0.00133 -0.00090
S2 -0.00259 0.00271 -0.00093
S3 -0.00101 -0.00158 0.00282
S4 -0.00125 0.00081 -0.00023
S5 -0.00040 0.00197 -0.00096
S6 0.00058 -0.00085 0.00004
S7 -0.00174 -0.00007 0.00025
S8 0.00071 0.00032 -0.00234
S9 -0.00179 0.00101 -0.00244
S10 0.00109 -0.00221 -0.00128
S11 0.00168 -0.00196 -0.00379
S12 -0.04830 -0.01172 -0.01542
S13 0.00071 0.00094 -0.00034
S14 -0.00040 0.00079 -0.00115
S15 0.04001 0.03026 0.21268
S16 -0.00133 -0.00130 -0.00059
S17 0.00261 -0.00092 -0.00270
S18 -0.00540 -0.00677 -0.01253
S19 0.00347 0.00041 0.00095
S20 -0.00117 0.00919 -0.00544
S21 0.00080 -0.00008 -0.00009
S22 -0.00153 0.00025 -0.00017
S23 -0.00043 0.00185 0.00270
S24 -0.00008 -0.00042 0.00129
S25 0.00033 -0.00006 -0.00034
S26 -0.00115 0.00183 -0.00013
S27 -0.00358 0.00070 -0.00026
S28 0.00239 -0.00311 -0.00138
S29 0.00223 -0.00283 0.00042
S30 0.00171 -0.00072 -0.00038
S31 -0.00438 -0.00002 -0.00296
S32 -0.00135 0.01855 -0.00775
S33 -0.00050 0.00081 -0.00001
S34 0.00127 0.00007 0.00050
S35 -0.00089 -0.00160 -0.00217
S36 -0.00206 0.00218 -0.00035
Mn1 -0.00077 -0.00032 -0.00259
Mn2 0.00180 -0.00332 0.00088
Mn3 0.00245 0.00010 0.00223
Mn4 -0.00128 0.00031 0.00092
Mn5 0.00053 0.00013 -0.00162
Mn6 0.00304 -0.00800 0.00613
Mn7 -0.00146 0.00039 0.00003
Mn8 0.00004 0.00192 -0.00065

S16 moved by 0.01500 -0.00002 0.00000
O1 0.00092 0.00391 0.00073
O2 0.02269 0.01620 -0.00257
O3 -0.00015 -0.00037 -0.00041
O4 0.00156 0.00220 -0.00360
Si1 0.04683 0.02107 -0.02878
Si2 0.00162 0.00040 0.00065
Si3 0.00529 -0.00767 -0.00445
Si4 -0.00185 0.00140 0.00260
Si5 0.11438 -0.00516 0.04574
Si6 -0.00754 -0.00791 0.00502
Si7 -0.00118 0.00005 0.00307
Si8 -0.00079 -0.00122 0.00090
Si9 -0.00143 -0.00024 0.00014
Si10 -0.00155 0.00030 0.00168
Si11 0.00094 -0.00062 0.00164
Si12 -0.00475 -0.00273 -0.00117
S1 0.00387 -0.00051 0.00081
S2 0.00846 0.00274 -0.01950
S3 -0.00093 -0.00098 0.00268
S4 -0.00401 0.00222 0.00024
S5 -0.00067 0.00231 0.00070
S6 0.00078 -0.00069 0.00052
S7 -0.00069 0.00004 -0.00077
S8 0.00104 0.00043 -0.00181
S9 -0.00217 0.00132 -0.00178
S10 0.01820 0.01487 0.00004
S11 0.00208 -0.00199 -0.00573
S12 0.00044 -0.00066 0.00252
S13 0.00255 0.00101 -0.00033
S14 -0.00026 0.00016 -0.00043
S15 0.00617 -0.00233 0.00104
S16 -0.23725 -0.03125 -0.00311
S17 0.00263 -0.00104 -0.00219
S18 0.01418 -0.01232 0.00468
S19 0.00371 0.00032 0.00062
S20 -0.00091 0.00879 -0.00479
S21 0.00044 -0.00070 -0.00016
S22 -0.00110 0.00109 0.00089
S23 0.00037 0.00166 0.00224
S24 -0.00029 0.00010 0.00068
S25 0.00099 -0.00002 -0.00091
S26 -0.00032 0.00186 -0.00113
S27 -0.00282 -0.00033 -0.00055
S28 0.00224 -0.00317 -0.00138
S29 0.00209 -0.00335 -0.00006
S30 0.00132 -0.00036 -0.00003
S31 0.00087 0.00018 0.00010
S32 0.00029 0.00152 0.00189
S33 -0.00035 0.00049 0.00019
S34 0.00096 -0.00006 0.00083
S35 -0.00213 0.00235 -0.00543
S36 -0.00208 0.00201 -0.00012
Mn1 -0.00111 0.00005 -0.00348
Mn2 -0.00137 0.00061 0.00071
Mn3 0.00558 0.00228 0.00320
Mn4 -0.00111 -0.00005 0.00034
Mn5 0.00035 -0.00233 0.00302
Mn6 0.00212 -0.00849 0.00503
Mn7 -0.00156 0.00023 0.00014
Mn8 0.00440 0.00242 -0.00061

S16 moved by -0.01500 0.00002 0.00000
O1 0.00105 -0.00257 0.00087
O2 -0.02533 -0.01860 0.00701
O3 0.00080 0.00032 -0.00097
O4 0.00170 0.00346 -0.00471
Si1 -0.04913 -0.02432 0.03833
Si2 0.00105 -0.00013 0.00188
Si3 -0.00758 0.01022 0.00563
Si4 0.00219 0.00203 0.00027
Si5 -0.10180 0.00896 -0.04531
Si6 0.00407 0.00694 -0.00478
Si7 -0.00127 -0.00012 0.00312
Si8 0.00364 0.00110 -0.00169
Si9 -0.00302 -0.00035 0.00002
Si10 0.00067 -0.00041 0.00274
Si11 0.00003 -0.00141 0.00140
Si12 -0.00164 -0.00423 0.00276
S1 0.00273 -0.00047 0.00032
S2 -0.00999 0.00124 0.01425
S3 -0.00104 -0.00190 0.00314
S4 0.00398 0.00011 -0.00015
S5 0.00005 0.00145 -0.00208
S6 0.00088 -0.00072 0.00017
S7 -0.00248 0.00001 0.00214
S8 -0.00026 0.00109 0.00060
S9 -0.00216 0.00140 -0.00112
S10 -0.01471 -0.01883 -0.00303
S11 0.00151 -0.00156 0.00071
S12 -0.00072 -0.00216 -0.00226
S13 -0.00378 -0.00022 -0.00026
S14 -0.00030 -0.00062 0.00122
S15 -0.00376 -0.00148 -0.00304
S16 0.23389 0.03228 -0.00454
S17 0.00272 -0.00110 -0.00228
S18 -0.02259 0.01675 -0.00555
S19 0.00212 -0.00182 -0.00018
S20 -0.00107 0.00877 -0.00483
S21 0.00016 -0.00007 -0.00024
S22 -0.00054 0.00076 0.00094
S23 0.00016 0.00167 0.00277
S24 -0.00006 -0.00035 0.00127
S25 -0.00059 0.00029 -0.00087
S26 -0.00219 0.00317 -0.00103
S27 -0.00452 0.00146 -0.00064
S28 0.00247 -0.00309 -0.00136
S29 0.00187 -0.00176 -0.00115
S30 0.00048 -0.00001 -0.00099
S31 -0.00219 -0.00022 0.00038
S32 -0.00051 0.00212 0.00046
S33 -0.00035 0.00046 0.00106
S34 0.00139 -0.00001 0.00077
S35 0.00546 -0.00243 -0.00155
S36 -0.00196 0.00199 0.00008
Mn1 -0.00005 0.00011 -0.00286
Mn2 0.00446 -0.00718 0.00328
Mn3 -0.00523 -0.00203 -0.00455
Mn4 -0.00199 0.00071 0.00010
Mn5 -0.00173 0.00192 -0.00418
Mn6 0.00335 -0.00836 0.00424
Mn7 -0.00135 -0.00008 0.00006
Mn8 -0.00698 -0.00217 0.00416

S16 moved by 0.00208 0.01485 0.00002
O1 0.00246 0.00338 -0.00004
O2 0.02219 0.01036 -0.00191
O3 0.00014 -0.00028 -0.00035
O4 0.00176 0.00270 -0.00396
Si1 0.03655 0.04672 -0.04300
Si2 0.00108 0.00059 0.00070
Si3 -0.00310 -0.00087 -0.00114
Si4 -0.00076 0.00253 0.00098
Si5 0.00055 0.01835 -0.00349
Si6 -0.00525 -0.00692 0.00399
Si7 -0.00128 -0.00030 0.00331
Si8 0.00103 -0.00260 -0.00053
Si9 -0.00198 -0.00017 -0.00005
Si10 -0.00076 -0.00091 0.00142
Si11 0.00080 -0.00084 0.00183
Si12 -0.00414 -0.00333 -0.00078
S1 0.00366 -0.00069 0.00070
S2 -0.00364 -0.00157 0.00041
S3 -0.00096 -0.00097 0.00284
S4 0.00030 0.00687 0.00114
S5 -0.00015 0.00182 -0.00002
S6 0.00098 -0.00081 0.00043
S7 -0.00121 -0.00018 0.00068
S8 0.00031 0.00074 0.00018
S9 -0.00210 0.00102 -0.00154
S10 0.01002 0.00151 -0.00107
S11 0.00203 -0.00333 -0.00175
S12 -0.00007 -0.00106 0.00129
S13 0.00115 0.00109 -0.00074
S14 -0.00043 0.00012 -0.00021
S15 0.00558 -0.00416 -0.00057
S16 -0.06104 -0.08456 0.05270
S17 0.00274 -0.00099 -0.00247
S18 -0.01318 0.00132 -0.00055
S19 0.00319 0.00031 0.00064
S20 -0.00103 0.00905 -0.00498
S21 0.00024 -0.00089 -0.00008
S22 -0.00084 0.00097 0.00095
S23 0.00040 0.00179 0.00215
S24 -0.00026 0.00035 0.00118
S25 -0.00010 0.00063 -0.00075
S26 -0.00141 0.00300 -0.00092
S27 -0.00429 0.00313 0.00013
S28 0.00229 -0.00308 -0.00135
S29 0.00159 -0.00162 -0.00063
S30 0.00119 -0.00045 -0.00013
S31 0.00061 -0.00019 0.00041
S32 0.00005 0.00126 0.00240
S33 -0.00041 0.00054 0.00016
S34 0.00109 0.00003 0.00067
S35 0.00493 0.00335 -0.01352
S36 -0.00211 0.00204 -0.00010
Mn1 -0.00040 -0.00035 -0.00258
Mn2 0.00243 -0.00334 0.00136
Mn3 0.00078 0.00647 -0.00144
Mn4 -0.00158 0.00045 0.00046
Mn5 -0.00238 0.00232 0.00063
Mn6 0.00278 -0.00878 0.00467
Mn7 -0.00136 -0.00025 0.00021
Mn8 0.00133 -0.00128 0.00203

S16 moved by -0.00208 -0.01485 -0.00002
O1 -0.00051 -0.00205 0.00164
O2 -0.02520 -0.01304 0.00634
O3 0.00051 0.00023 -0.00103
O4 0.00149 0.00297 -0.00435
Si1 -0.03881 -0.04849 0.05171
Si2 0.00159 -0.00033 0.00184
Si3 0.00085 0.00340 0.00235
Si4 0.00110 0.00090 0.00189
Si5 0.00282 -0.01478 -0.00055
Si6 0.00181 0.00598 -0.00376
Si7 -0.00116 0.00023 0.00288
Si8 0.00184 0.00249 -0.00027
Si9 -0.00247 -0.00041 0.00021
Si10 -0.00012 0.00080 0.00300
Si11 0.00017 -0.00119 0.00122
Si12 -0.00222 -0.00365 0.00239
S1 0.00294 -0.00029 0.00042
S2 0.00221 0.00559 -0.00595
S3 -0.00100 -0.00191 0.00298
S4 -0.00032 -0.00479 -0.00109
S5 -0.00047 0.00193 -0.00137
S6 0.00068 -0.00060 0.00026
S7 -0.00196 0.00023 0.00069
S8 0.00047 0.00078 -0.00138
S9 -0.00224 0.00171 -0.00136
S10 -0.00631 -0.00532 -0.00195
S11 0.00157 -0.00023 -0.00323
S12 -0.00022 -0.00177 -0.00107
S13 -0.00239 -0.00031 0.00015
S14 -0.00011 -0.00059 0.00101
S15 -0.00322 0.00032 -0.00155
S16 0.06757 0.08451 -0.05456
S17 0.00262 -0.00115 -0.00200
S18 0.00431 0.00357 -0.00050
S19 0.00263 -0.00182 -0.00020
S20 -0.00095 0.00851 -0.00465
S21 0.00036 0.00014 -0.00032
S22 -0.00079 0.00087 0.00088
S23 0.00014 0.00154 0.00286
S24 -0.00009 -0.00061 0.00079
S25 0.00048 -0.00035 -0.00102
S26 -0.00110 0.00202 -0.00124
S27 -0.00308 -0.00195 -0.00131
S28 0.00241 -0.00318 -0.00139
S29 0.00237 -0.00349 -0.00057
S30 0.00060 0.00008 -0.00090
S31 -0.00195 0.00016 0.00008
S32 -0.00027 0.00237 -0.00003
S33 -0.00028 0.00041 0.00109
S34 0.00125 -0.00011 0.00093
S35 -0.00170 -0.00352 0.00684
S36 -0.00194 0.00195 0.00006
Mn1 -0.00075 0.00052 -0.00377
Mn2 0.00065 -0.00321 0.00265
Mn3 -0.00043 -0.00638 -0.00007
Mn4 -0.00152 0.00022 -0.00001
Mn5 0.00103 -0.00279 -0.00180
Mn6 0.00268 -0.00806 0.00459
Mn7 -0.00155 0.00040 -0.00001
Mn8 -0.00403 0.00150 0.00154

S16 moved by 0.00463 0.00299 0.01395
O1 0.00200 0.00335 0.00007
O2 -0.00381 -0.00280 -0.00150
O3 0.00001 -0.00006 -0.00001
O4 0.00093 0.00164 -0.00277
Si1 -0.01763 -0.02357 0.05933
Si2 0.00175 -0.00027 0.00012
Si3 -0.00090 -0.00289 -0.00218
Si4 -0.00009 -0.00059 -0.00058
Si5 0.08421 -0.00107 0.06452
Si6 -0.00208 -0.00083 0.00007
Si7 -0.00140 0.00021 0.00236
Si8 0.00033 -0.00130 0.00142
Si9 -0.00212 -0.00063 -0.00047
Si10 -0.00014 -0.00013 0.00366
Si11 0.00068 -0.00025 0.00058
Si12 -0.00291 -0.00364 -0.00262
S1 0.00365 0.00047 0.00183
S2 -0.00998 0.00175 0.00134
S3 -0.00127 -0.00118 0.00285
S4 -0.00045 0.00583 -0.00068
S5 -0.00021 0.00188 0.00003
S6 0.00114 -0.00060 0.00076
S7 -0.00227 0.00044 0.00195
S8 -0.00013 0.00144 0.00087
S9 -0.00225 0.00176 -0.00075
S10 0.01319 0.00804 -0.00272
S11 0.00029 -0.00063 0.00420
S12 0.00344 0.00097 0.00428
S13 -0.00073 0.00048 -0.00051
S14 -0.00024 -0.00019 0.00026
S15 0.01222 -0.00457 -0.00253
S16 -0.07802 0.02461 -0.12841
S17 0.00281 -0.00133 -0.00193
S18 -0.00282 0.00114 -0.00458
S19 0.00287 -0.00095 -0.00003
S20 -0.00089 0.00867 -0.00444
S21 0.00068 -0.00015 0.00005
S22 -0.00052 0.00105 0.00129
S23 0.00033 0.00132 0.00230
S24 -0.00046 -0.00010 0.00036
S25 0.00045 0.00025 -0.00137
S26 -0.00139 0.00289 -0.00165
S27 -0.00348 0.00096 -0.00099
S28 0.00241 -0.00299 -0.00109
S29 0.00193 -0.00269 -0.00113
S30 0.00099 -0.00016 -0.00053
S31 -0.00008 0.00000 0.00153
S32 -0.00064 0.00120 0.00280
S33 -0.00035 0.00028 0.00097
S34 0.00116 -0.00013 0.00114
S35 -0.00169 -0.00578 -0.00017
S36 -0.00197 0.00184 0.00026
Mn1 -0.00085 0.00048 -0.00333
Mn2 0.00096 -0.00387 0.00424
Mn3 0.00596 -0.00230 -0.00348
Mn4 -0.00204 0.00115 -0.00060
Mn5 -0.00079 -0.00074 -0.00269
Mn6 0.00274 -0.00876 0.00359
Mn7 -0.00153 -0.00009 -0.00017
Mn8 -0.00098 0.00114 0.00487

S16 moved by -0.00463 -0.00299 -0.01395
O1 -0.00005 -0.00202 0.00153
O2 0.00040 -0.00002 0.00603
O3 0.00064 0.00001 -0.00137
O4 0.00232 0.00402 -0.00554
Si1 0.01664 0.02157 -0.05262
Si2 0.00091 0.00054 0.00241
Si3 -0.00132 0.00542 0.00337
Si4 0.00041 0.00404 0.00347
Si5 -0.07589 0.00431 -0.06753
Si6 -0.00140 -0.00010 0.00014
Si7 -0.00105 -0.00029 0.00383
Si8 0.00252 0.00118 -0.00220
Si9 -0.00232 0.00005 0.00064
Si10 -0.00074 0.00002 0.00076
Si11 0.00029 -0.00178 0.00247
Si12 -0.00347 -0.00332 0.00421
S1 0.00295 -0.00145 -0.00071
S2 0.00843 0.00229 -0.00696
S3 -0.00069 -0.00170 0.00297
S4 0.00041 -0.00360 0.00079
S5 -0.00041 0.00188 -0.00141
S6 0.00052 -0.00081 -0.00007
S7 -0.00087 -0.00039 -0.00061
S8 0.00091 0.00007 -0.00208
S9 -0.00208 0.00096 -0.00216
S10 -0.00941 -0.01178 -0.00022
S11 0.00336 -0.00292 -0.00938
S12 -0.00370 -0.00376 -0.00396
S13 -0.00052 0.00030 -0.00006
S14 -0.00030 -0.00028 0.00053
S15 -0.00953 0.00074 0.00054
S16 0.07844 -0.02425 0.12732
S17 0.00253 -0.00080 -0.00253
S18 -0.00605 0.00365 0.00360
S19 0.00296 -0.00056 0.00047
S20 -0.00110 0.00889 -0.00519
S21 -0.00008 -0.00061 -0.00044
S22 -0.00112 0.00080 0.00053
S23 0.00020 0.00201 0.00271
S24 0.00011 -0.00015 0.00160
S25 -0.00005 0.00003 -0.00041
S26 -0.00111 0.00214 -0.00051
S27 -0.00386 0.00015 -0.00021
S28 0.00229 -0.00327 -0.00165
S29 0.00203 -0.00242 -0.00008
S30 0.00080 -0.00022 -0.00048
S31 -0.00123 -0.00004 -0.00105
S32 0.00042 0.00243 -0.00043
S33 -0.00034 0.00066 0.00028
S34 0.00119 0.00005 0.00045
S35 0.00492 0.00559 -0.00671
S36 -0.00207 0.00215 -0.00030
Mn1 -0.00029 -0.00032 -0.00302
Mn2 0.00209 -0.00266 -0.00025
Mn3 -0.00572 0.00258 0.00216
Mn4 -0.00105 -0.00049 0.00104
Mn5 -0.00056 0.00028 0.00156
Mn6 0.00272 -0.00809 0.00568
Mn7 -0.00138 0.00024 0.00038
Mn8 -0.00164 -0.00091 -0.00133

S17 moved by 0.01500 -0.00002 0.00000
O1 0.00058 0.00009 0.00125
O2 -0.00091 -0.00161 0.00302
O3 -0.00007 0.00134 -0.00056
O4 0.00221 0.00431 -0.00529
Si1 -0.00001 -0.00064 0.00307
Si2 0.00035 0.00010 0.00145
Si3 -0.00075 0.00161 0.00026
Si4 -0.00098 0.00391 0.00269
Si5 0.00194 0.00175 -0.00202
Si6 -0.00431 0.00084 -0.00491
Si7 0.04322 -0.04306 0.03657
Si8 0.00173 0.00024 -0.00063
Si9 0.00510 -0.00698 -0.00287
Si10 -0.00168 -0.00059 0.00273
Si11 0.00074 -0.00373 0.00488
Si12 -0.00530 -0.00388 0.00152
S1 0.00375 -0.00080 0.00035
S2 -0.00078 0.00206 -0.00264
S3 -0.00016 -0.00124 0.00310
S4 -0.00013 0.00106 0.00015
S5 -0.00043 0.00148 -0.00073
S6 0.00169 0.00083 0.00061
S7 -0.00097 -0.00027 0.00038
S8 0.00222 -0.00156 -0.00083
S9 -0.00211 0.00073 -0.00104
S10 0.00190 -0.00189 -0.00143
S11 0.00416 -0.00542 -0.00301
S12 -0.00011 -0.00127 0.00014
S13 0.00528 0.00052 -0.00411
S14 0.00287 0.00153 0.00525
S15 0.00125 -0.00197 -0.00101
S16 0.00211 -0.00030 -0.00013
S17 -0.12253 0.08359 -0.01252
S18 -0.00436 0.00232 -0.00037
S19 0.00338 -0.00050 0.00072
S20 0.00512 -0.01245 0.00160
S21 0.00029 -0.00008 0.00014
S22 -0.00452 0.00043 -0.00303
S23 -0.00048 0.00216 0.00340
S24 -0.00049 0.00003 0.00085
S25 0.00079 0.00000 -0.00163
S26 -0.00084 0.00234 -0.00164
S27 -0.00396 0.00087 -0.00071
S28 0.00665 -0.00366 0.01313
S29 0.00214 -0.00244 -0.00100
S30 0.01131 0.00162 0.00073
S31 0.00054 -0.00038 0.00071
S32 0.00006 0.00172 0.00114
S33 0.00166 0.00187 0.00008
S34 -0.00291 0.00317 -0.00222
S35 0.00155 -0.00006 -0.00321
S36 -0.00175 0.00262 -0.00143
Mn1 0.00486 -0.00793 -0.00736
Mn2 0.00166 -0.00346 0.00242
Mn3 -0.00021 0.00100 -0.00132
Mn4 0.04105 -0.01502 -0.02908
Mn5 -0.00069 -0.00003 -0.00094
Mn6 0.00163 -0.00491 0.00199
Mn7 -0.00114 -0.00015 0.00163
Mn8 -0.00124 0.00015 0.00169

S17 moved by -0.01500 0.00002 0.00000
O1 0.00136 0.00124 0.00036
O2 -0.00249 -0.00121 0.00143
O3 0.00073 -0.00137 -0.00082
O4 0.00103 0.00135 -0.00301
Si1 -0.00039 -0.00079 0.00381
Si2 0.00230 0.00016 0.00109
Si3 -0.00148 0.00096 0.00093
Si4 0.00131 -0.00046 0.00020
Si5 0.00209 0.00175 -0.00161
Si6 0.00084 -0.00177 0.00506
Si7 -0.04538 0.04392 -0.03133
Si8 0.00112 -0.00034 -0.00015
Si9 -0.00954 0.00638 0.00301
Si10 0.00079 0.00048 0.00170
Si11 0.00028 0.00167 -0.00182
Si12 -0.00107 -0.00308 0.00008
S1 0.00285 -0.00018 0.00077
S2 -0.00069 0.00195 -0.00289
S3 -0.00179 -0.00165 0.00273
S4 0.00010 0.00120 -0.00006
S5 -0.00020 0.00228 -0.00066
S6 -0.00006 -0.00228 0.00007
S7 -0.00219 0.00032 0.00098
S8 -0.00143 0.00306 -0.00039
S9 -0.00222 0.00199 -0.00186
S10 0.00196 -0.00179 -0.00155
S11 -0.00052 0.00185 -0.00205
S12 -0.00015 -0.00154 0.00010
S13 -0.00650 0.00024 0.00362
S14 -0.00331 -0.00197 -0.00438
S15 0.00112 -0.00186 -0.00113
S16 0.00219 -0.00043 -0.00043
S17 0.12498 -0.08592 0.01067
S18 -0.00447 0.00251 -0.00059
S19 0.00245 -0.00102 -0.00028
S20 -0.00704 0.03021 -0.01123
S21 0.00030 -0.00068 -0.00054
S22 0.00288 0.00143 0.00488
S23 0.00102 0.00117 0.00161
S24 0.00013 -0.00029 0.00111
S25 -0.00040 0.00027 -0.00016
S26 -0.00167 0.00269 -0.00053
S27 -0.00340 0.00024 -0.00051
S28 -0.00199 -0.00259 -0.01605
S29 0.00181 -0.00266 -0.00021
S30 -0.00924 -0.00193 -0.00168
S31 -0.00187 0.00033 -0.00022
S32 -0.00029 0.00190 0.00122
S33 -0.00233 -0.00089 0.00116
S34 0.00524 -0.00328 0.00387
S35 0.00173 -0.00006 -0.00368
S36 -0.00229 0.00139 0.00138
Mn1 -0.00597 0.00825 0.00120
Mn2 0.00142 -0.00310 0.00159
Mn3 0.00040 -0.00066 0.00003
Mn4 -0.04207 0.01456 0.02768
Mn5 -0.00067 -0.00042 -0.00022
Mn6 0.00384 -0.01191 0.00728
Mn7 -0.00175 0.00029 -0.00143
Mn8 -0.00140 0.00010 0.00186

S17 moved by 0.00208 0.01485 0.00002
O1 0.00135 0.00146 0.00041
O2 -0.00172 -0.00147 0.00224
O3 0.00096 0.00019 -0.00049
O4 0.00280 0.00359 -0.00436
Si1 -0.00039 -0.00104 0.00409
Si2 0.00136 -0.00183 -0.00095
Si3 -0.00090 0.00079 0.00170
Si4 0.00078 -0.00065 0.00051
Si5 0.00245 0.00187 -0.00165
Si6 -0.00184 -0.00006 -0.00013
Si7 -0.04215 0.09639 -0.06761
Si8 0.00073 -0.00093 -0.00087
Si9 -0.00637 0.00161 -0.00096
Si10 -0.00001 0.00095 0.00172
Si11 -0.00467 0.00023 0.00143
Si12 -0.00252 -0.00504 0.00094
S1 0.00314 0.00017 0.00084
S2 -0.00071 0.00206 -0.00296
S3 -0.00162 -0.00192 0.00298
S4 -0.00017 0.00129 -0.00016
S5 0.00028 0.00331 -0.00130
S6 0.00264 0.00164 0.00137
S7 -0.00178 0.00057 0.00104
S8 -0.00123 0.00351 -0.00047
S9 -0.00212 0.00283 -0.00129
S10 0.00184 -0.00184 -0.00163
S11 -0.00068 0.00211 -0.00214
S12 0.00002 -0.00169 0.00005
S13 0.00010 -0.00059 -0.00067
S14 -0.00131 -0.00044 0.00043
S15 0.00092 -0.00189 -0.00113
S16 0.00217 -0.00028 -0.00056
S17 0.07089 -0.14447 0.05608
S18 -0.00454 0.00261 -0.00058
S19 0.00297 -0.00121 0.00015
S20 -0.01660 0.03044 -0.01131
S21 0.00027 -0.00008 0.00008
S22 -0.00049 0.00118 0.00804
S23 0.00068 0.00107 0.00252
S24 0.00013 -0.00013 0.00110
S25 0.00013 0.00015 -0.00030
S26 -0.00147 0.00227 -0.00064
S27 -0.00351 0.00064 0.00120
S28 0.00472 -0.00759 -0.00019
S29 0.00193 -0.00295 -0.00071
S30 0.00309 0.00098 -0.00075
S31 -0.00148 0.00065 -0.00049
S32 -0.00028 0.00219 0.00105
S33 0.00300 0.00092 0.00038
S34 0.00313 0.00300 -0.00664
S35 0.00165 0.00016 -0.00383
S36 -0.00133 0.00003 0.00021
Mn1 -0.00994 0.01894 0.01024
Mn2 0.00184 -0.00285 0.00187
Mn3 0.00041 -0.00073 -0.00013
Mn4 -0.00624 0.00147 0.00278
Mn5 -0.00075 -0.00078 -0.00023
Mn6 0.00307 -0.01333 0.00740
Mn7 -0.00133 0.00273 0.00016
Mn8 -0.00127 -0.00011 0.00210

S17 moved by -0.00208 -0.01485 -0.00002
O1 0.00059 -0.00015 0.00121
O2 -0.00168 -0.00133 0.00219
O3 -0.00029 -0.00020 -0.00090
O4 0.00044 0.00206 -0.00394
Si1 -0.00001 -0.00039 0.00279
Si2 0.00130 0.00208 0.00352
Si3 -0.00132 0.00178 -0.00054
Si4 -0.00043 0.00410 0.00239
Si5 0.00158 0.00162 -0.00198
Si6 -0.00163 -0.00088 0.00038
Si7 0.03729 -0.09420 0.07007
Si8 0.00212 0.00085 0.00008
Si9 0.00197 -0.00226 0.00113
Si10 -0.00087 -0.00106 0.00272
Si11 0.00566 -0.00224 0.00158
Si12 -0.00384 -0.00191 0.00066
S1 0.00346 -0.00115 0.00028
S2 -0.00076 0.00196 -0.00257
S3 -0.00033 -0.00099 0.00283
S4 0.00014 0.00097 0.00026
S5 -0.00091 0.00040 -0.00006
S6 -0.00106 -0.00311 -0.00070
S7 -0.00137 -0.00052 0.00031
S8 0.00201 -0.00201 -0.00075
S9 -0.00221 -0.00011 -0.00162
S10 0.00203 -0.00183 -0.00136
S11 0.00432 -0.00569 -0.00292
S12 -0.00028 -0.00112 0.00019
S13 -0.00134 0.00140 0.00004
S14 0.00073 -0.00004 0.00034
S15 0.00144 -0.00194 -0.00101
S16 0.00213 -0.00045 0.00001
S17 -0.06214 0.13943 -0.05751
S18 -0.00429 0.00222 -0.00038
S19 0.00286 -0.00031 0.00028
S20 0.01423 -0.01249 0.00165
S21 0.00033 -0.00068 -0.00048
S22 -0.00114 0.00069 -0.00628
S23 -0.00015 0.00227 0.00249
S24 -0.00048 -0.00013 0.00086
S25 0.00027 0.00012 -0.00149
S26 -0.00104 0.00276 -0.00153
S27 -0.00383 0.00046 -0.00242
S28 0.00003 0.00133 -0.00245
S29 0.00203 -0.00217 -0.00050
S30 -0.00129 -0.00133 -0.00026
S31 0.00015 -0.00069 0.00098
S32 0.00005 0.00144 0.00131
S33 -0.00362 0.00008 0.00088
S34 -0.00078 -0.00307 0.00814
S35 0.00162 -0.00028 -0.00306
S36 -0.00272 0.00396 -0.00024
Mn1 0.00832 -0.01848 -0.01591
Mn2 0.00124 -0.00371 0.00214
Mn3 -0.00022 0.00106 -0.00117
Mn4 0.00292 -0.00070 -0.00216
Mn5 -0.00061 0.00034 -0.00092
Mn6 0.00238 -0.00351 0.00189
Mn7 -0.00159 -0.00258 0.00003
Mn8 -0.00138 0.00036 0.00145

S17 moved by 0.00463 0.00299 0.01395
O1 0.00129 0.00183 0.00096
O2 -0.00379 -0.00291 0.00345
O3 0.00210 0.00335 -0.00146
O4 -0.00050 0.00133 -0.00454
Si1 -0.00048 -0.00020 0.00262
Si2 0.00031 -0.00169 0.00346
Si3 -0.00150 0.00099 0.00084
Si4 0.00041 0.00195 0.00286
Si5 0.00224 0.00295 -0.00355
Si6 0.00250 -0.00177 -0.00064
Si7 0.03717 -0.06097 0.09151
Si8 0.00223 -0.00458 -0.00261
Si9 -0.00266 -0.00664 -0.00537
Si10 -0.00021 -0.00061 -0.00004
Si11 0.00620 0.00093 0.00756
Si12 -0.00270 -0.00265 -0.00002
S1 0.00327 -0.00070 0.00041
S2 -0.00051 0.00145 -0.00201
S3 -0.00035 -0.00097 0.00381
S4 0.00021 0.00113 0.00011
S5 -0.00052 0.00145 -0.00127
S6 0.00133 0.00027 -0.00027
S7 -0.00135 0.00016 0.00014
S8 0.00039 0.00077 -0.00098
S9 -0.00205 0.00161 -0.00182
S10 0.00207 -0.00181 -0.00139
S11 0.00216 -0.00247 -0.00366
S12 -0.00004 -0.00136 0.00008
S13 -0.00577 0.00075 0.00401
S14 0.00237 0.00112 0.00246
S15 0.00120 -0.00201 -0.00060
S16 0.00218 -0.00056 0.00004
S17 -0.02823 0.04662 -0.14983
S18 -0.00438 0.00222 -0.00018
S19 0.00247 0.00025 0.00097
S20 -0.00414 0.01217 -0.01108
S21 -0.00019 0.00074 0.00050
S22 -0.00279 0.00472 0.01086
S23 0.00022 0.00114 0.00407
S24 0.00035 0.00087 0.00220
S25 -0.00053 0.00107 0.00061
S26 -0.00202 0.00308 0.00075
S27 -0.00405 0.00436 0.00499
S28 0.01357 -0.00642 0.01328
S29 0.00166 -0.00235 0.00081
S30 0.00360 -0.00181 -0.00180
S31 -0.00103 -0.00011 0.00019
S32 -0.00016 0.00175 0.00140
S33 0.00062 0.00226 -0.00230
S34 -0.00179 -0.00760 0.00482
S35 0.00183 -0.00045 -0.00297
S36 -0.00330 0.00177 -0.00089
Mn1 -0.00502 0.01158 0.01255
Mn2 0.00180 -0.00284 -0.00058
Mn3 -0.00006 0.00024 -0.00037
Mn4 -0.01671 0.00492 0.01518
Mn5 -0.00078 0.00004 -0.00123
Mn6 0.00243 -0.00923 0.00550
Mn7 0.00075 0.00055 -0.00278
Mn8 -0.00133 0.00034 0.00123

S17 moved by -0.00463 -0.00299 -0.01395
O1 0.00066 -0.00047 0.00063
O2 0.00036 0.00008 0.00101
O3 -0.00144 -0.00339 0.00010
O4 0.00376 0.00433 -0.00376
Si1 0.00007 -0.00123 0.00427
Si2 0.00235 0.00195 -0.00094
Si3 -0.00073 0.00156 0.00038
Si4 -0.00008 0.00148 -0.00001
Si5 0.00180 0.00056 -0.00009
Si6 -0.00592 0.00083 0.00085
Si7 -0.04120 0.06485 -0.08763
Si8 0.00064 0.00442 0.00184
Si9 -0.00182 0.00607 0.00548
Si10 -0.00067 0.00050 0.00447
Si11 -0.00522 -0.00292 -0.00452
Si12 -0.00367 -0.00432 0.00161
S1 0.00333 -0.00027 0.00072
S2 -0.00096 0.00256 -0.00352
S3 -0.00163 -0.00194 0.00202
S4 -0.00024 0.00113 -0.00002
S5 -0.00009 0.00232 -0.00013
S6 0.00034 -0.00167 0.00098
S7 -0.00181 -0.00010 0.00123
S8 0.00039 0.00075 -0.00024
S9 -0.00228 0.00111 -0.00107
S10 0.00180 -0.00187 -0.00160
S11 0.00142 -0.00104 -0.00140
S12 -0.00023 -0.00145 0.00016
S13 0.00446 0.00003 -0.00456
S14 -0.00282 -0.00158 -0.00166
S15 0.00116 -0.00182 -0.00154
S16 0.00212 -0.00018 -0.00060
S17 0.03574 -0.05369 0.14717
S18 -0.00446 0.00261 -0.00078
S19 0.00335 -0.00176 -0.00053
S20 0.00223 0.00529 0.00149
S21 0.00078 -0.00149 -0.00090
S22 0.00124 -0.00298 -0.00919
S23 0.00033 0.00219 0.00095
S24 -0.00071 -0.00112 -0.00023
S25 0.00092 -0.00079 -0.00239
S26 -0.00049 0.00196 -0.00291
S27 -0.00330 -0.00319 -0.00610
S28 -0.00917 0.00027 -0.01627
S29 0.00229 -0.00276 -0.00201
S30 -0.00186 0.00138 0.00072
S31 -0.00030 0.00007 0.00031
S32 -0.00007 0.00187 0.00097
S33 -0.00132 -0.00127 0.00352
S34 0.00418 0.00762 -0.00325
S35 0.00145 0.00033 -0.00391
S36 -0.00076 0.00221 0.00086
Mn1 0.00324 -0.01060 -0.01817
Mn2 0.00128 -0.00370 0.00456
Mn3 0.00024 0.00009 -0.00089
Mn4 0.01382 -0.00421 -0.01455
Mn5 -0.00058 -0.00049 0.00006
Mn6 0.00303 -0.00760 0.00375
Mn7 -0.00367 -0.00040 0.00296
Mn8 -0.00131 -0.00009 0.00233

S18 moved by 0.01500 -0.00002 0.00000
O1 0.00251 0.00154 0.00029
O2 -0.00569 0.00942 -0.00018
O3 0.00039 0.00008 -0.00102
O4 0.00144 0.00230 -0.00371
Si1 -0.00520 -0.00455 0.00763
Si2 0.00144 0.00037 0.00153
Si3 -0.00418 0.00215 0.00013
Si4 0.00002 0.00017 0.00147
Si5 0.06826 -0.07347 -0.02421
Si6 -0.00421 -0.00339 0.00150
Si7 -0.00132 0.00020 0.00306
Si8 -0.00010 -0.00036 0.00005
Si9 -0.00208 -0.00036 0.00037
Si10 -0.00059 0.00036 0.00190
Si11 0.00068 -0.00071 0.00126
Si12 -0.00351 -0.00216 -0.00050
S1 0.00352 -0.00002 0.00140
S2 0.00044 0.00181 -0.00458
S3 -0.00115 -0.00102 0.00268
S4 0.00691 0.00499 0.00250
S5 -0.00001 0.00150 -0.00002
S6 0.00090 -0.00098 0.00044
S7 -0.00146 0.00017 0.00045
S8 0.00024 0.00078 -0.00184
S9 -0.00212 0.00126 -0.00168
S10 0.00441 -0.00096 -0.00094
S11 0.00160 -0.00118 -0.00229
S12 -0.00129 -0.00064 0.00396
S13 0.00019 0.00053 -0.00022
S14 -0.00039 -0.00008 0.00004
S15 0.00169 -0.00390 0.00029
S16 0.02034 -0.01161 -0.00223
S17 0.00273 -0.00120 -0.00218
S18 -0.15372 0.05242 0.00080
S19 0.00329 -0.00020 0.00047
S20 -0.00089 0.00867 -0.00481
S21 0.00033 -0.00050 -0.00017
S22 -0.00094 0.00095 0.00094
S23 0.00027 0.00171 0.00242
S24 -0.00008 -0.00006 0.00083
S25 0.00095 -0.00012 -0.00082
S26 -0.00099 0.00234 -0.00105
S27 -0.00310 0.00019 -0.00059
S28 0.00234 -0.00316 -0.00139
S29 0.00194 -0.00360 0.00045
S30 0.00135 -0.00029 -0.00053
S31 0.00021 -0.00017 0.00022
S32 0.00014 0.00260 0.00308
S33 -0.00044 0.00048 0.00065
S34 0.00113 -0.00008 0.00089
S35 0.00328 0.00040 -0.00527
S36 -0.00205 0.00197 0.00005
Mn1 -0.00114 0.00022 -0.00316
Mn2 0.00022 -0.00234 0.00194
Mn3 0.03189 0.00297 0.02998
Mn4 -0.00154 0.00044 0.00007
Mn5 -0.00100 -0.00004 0.00084
Mn6 0.00235 -0.00835 0.00478
Mn7 -0.00150 0.00016 -0.00011
Mn8 0.03332 0.02241 -0.01587

S18 moved by -0.01500 0.00002 0.00000
O1 -0.00054 -0.00019 0.00131
O2 0.00221 -0.01239 0.00464
O3 0.00027 -0.00012 -0.00037
O4 0.00181 0.00336 -0.00459
Si1 0.00479 0.00315 -0.00078
Si2 0.00123 -0.00011 0.00101
Si3 0.00191 0.00043 0.00107
Si4 0.00032 0.00325 0.00139
Si5 -0.06410 0.07928 0.02125
Si6 0.00082 0.00249 -0.00132
Si7 -0.00113 -0.00027 0.00313
Si8 0.00293 0.00023 -0.00084
Si9 -0.00237 -0.00023 -0.00020
Si10 -0.00026 -0.00046 0.00251
Si11 0.00030 -0.00132 0.00177
Si12 -0.00286 -0.00479 0.00209
S1 0.00308 -0.00094 -0.00026
S2 -0.00190 0.00219 -0.00093
S3 -0.00083 -0.00186 0.00314
S4 -0.00695 -0.00282 -0.00245
S5 -0.00060 0.00225 -0.00136
S6 0.00076 -0.00043 0.00024
S7 -0.00170 -0.00011 0.00091
S8 0.00053 0.00075 0.00064
S9 -0.00221 0.00146 -0.00122
S10 -0.00048 -0.00273 -0.00205
S11 0.00201 -0.00238 -0.00272
S12 0.00105 -0.00217 -0.00366
S13 -0.00146 0.00025 -0.00036
S14 -0.00016 -0.00039 0.00076
S15 0.00072 0.00000 -0.00247
S16 -0.01645 0.01121 0.00160
S17 0.00262 -0.00094 -0.00228
S18 0.14643 -0.04853 -0.00182
S19 0.00253 -0.00133 -0.00004
S20 -0.00109 0.00889 -0.00482
S21 0.00026 -0.00026 -0.00022
S22 -0.00069 0.00090 0.00089
S23 0.00026 0.00162 0.00259
S24 -0.00027 -0.00019 0.00113
S25 -0.00055 0.00038 -0.00095
S26 -0.00152 0.00269 -0.00111
S27 -0.00424 0.00093 -0.00060
S28 0.00236 -0.00310 -0.00136
S29 0.00200 -0.00149 -0.00167
S30 0.00045 -0.00008 -0.00050
S31 -0.00153 0.00013 0.00027
S32 -0.00039 0.00104 -0.00070
S33 -0.00025 0.00047 0.00060
S34 0.00122 0.00000 0.00071
S35 0.00001 -0.00055 -0.00160
S36 -0.00200 0.00203 -0.00009
Mn1 -0.00001 -0.00005 -0.00318
Mn2 0.00287 -0.00422 0.00205
Mn3 -0.03222 -0.00284 -0.03264
Mn4 -0.00157 0.00022 0.00037
Mn5 -0.00037 -0.00041 -0.00200
Mn6 0.00311 -0.00849 0.00449
Mn7 -0.00141 -0.00001 0.00031
Mn8 -0.03676 -0.02341 0.02027

S18 moved by 0.00208 0.01485 0.00002
O1 0.00415 0.00264 -0.00082
O2 0.00134 0.03780 -0.00631
O3 -0.00002 -0.00005 -0.00011
O4 0.00156 0.00248 -0.00376
Si1 0.00247 0.00598 -0.00115
Si2 0.00170 0.00026 0.00028
Si3 -0.00905 0.00524 0.00186
Si4 -0.00145 0.00352 -0.00004
Si5 -0.05080 0.12204 0.02247
Si6 -0.01186 -0.01140 0.00702
Si7 -0.00120 -0.00058 0.00317
Si8 0.00160 -0.00216 0.00065
Si9 -0.00198 -0.00066 -0.00008
Si10 -0.00126 -0.00329 -0.00077
Si11 0.00074 -0.00058 0.00189
Si12 -0.00399 -0.00369 -0.00127
S1 0.00404 -0.00040 0.00131
S2 -0.00091 0.00074 -0.00132
S3 -0.00101 -0.00061 0.00274
S4 0.01409 0.00268 0.00325
S5 0.00066 0.00086 0.00014
S6 0.00121 -0.00082 0.00087
S7 -0.00157 -0.00028 0.00123
S8 0.00037 0.00095 0.00305
S9 -0.00233 0.00120 -0.00106
S10 0.00194 -0.00437 -0.00239
S11 0.00180 -0.00270 -0.00274
S12 -0.00406 0.00191 0.00314
S13 0.00118 0.00132 -0.00051
S14 -0.00051 0.00057 -0.00089
S15 0.00064 0.00409 0.00771
S16 -0.00969 -0.00110 0.00269
S17 0.00260 -0.00088 -0.00244
S18 0.02763 -0.19876 -0.03107
S19 0.00444 0.00281 0.00168
S20 -0.00104 0.00920 -0.00485
S21 0.00016 -0.00068 0.00013
S22 -0.00054 0.00137 0.00101
S23 0.00061 0.00168 0.00201
S24 -0.00026 0.00022 0.00078
S25 0.00007 0.00123 -0.00070
S26 -0.00200 0.00412 -0.00067
S27 -0.00381 0.00153 -0.00048
S28 0.00228 -0.00302 -0.00135
S29 0.00176 0.00315 -0.00304
S30 0.00165 -0.00078 -0.00009
S31 0.00004 0.00006 0.00087
S32 -0.00005 0.00084 0.00169
S33 -0.00051 0.00051 0.00005
S34 0.00120 0.00003 0.00055
S35 0.00377 -0.00276 -0.00391
S36 -0.00210 0.00199 -0.00036
Mn1 -0.00074 -0.00101 -0.00295
Mn2 0.00162 -0.00419 0.00125
Mn3 0.00567 0.00864 0.00529
Mn4 -0.00174 0.00062 0.00027
Mn5 -0.00107 0.00077 -0.00051
Mn6 0.00335 -0.00912 0.00396
Mn7 -0.00121 -0.00103 0.00175
Mn8 0.02042 0.02190 -0.00914

S18 moved by -0.00208 -0.01485 -0.00002
O1 -0.00220 -0.00130 0.00243
O2 -0.00484 -0.03962 0.01061
O3 0.00067 0.00000 -0.00127
O4 0.00170 0.00319 -0.00454
Si1 -0.00291 -0.00742 0.00806
Si2 0.00097 0.00000 0.00225
Si3 0.00681 -0.00270 -0.00068
Si4 0.00178 -0.00010 0.00289
Si5 0.05020 -0.11165 -0.02382
Si6 0.00832 0.01043 -0.00675
Si7 -0.00125 0.00051 0.00301
Si8 0.00124 0.00204 -0.00143
Si9 -0.00247 0.00007 0.00024
Si10 0.00037 0.00319 0.00520
Si11 0.00023 -0.00146 0.00114
Si12 -0.00240 -0.00328 0.00286
S1 0.00256 -0.00057 -0.00018
S2 -0.00055 0.00327 -0.00422
S3 -0.00096 -0.00227 0.00309
S4 -0.01421 -0.00041 -0.00319
S5 -0.00128 0.00291 -0.00153
S6 0.00045 -0.00058 -0.00018
S7 -0.00159 0.00033 0.00014
S8 0.00041 0.00057 -0.00425
S9 -0.00200 0.00152 -0.00183
S10 0.00192 0.00070 -0.00059
S11 0.00182 -0.00087 -0.00227
S12 0.00380 -0.00468 -0.00281
S13 -0.00242 -0.00054 -0.00008
S14 -0.00003 -0.00104 0.00166
S15 0.00169 -0.00788 -0.00971
S16 0.01398 0.00029 -0.00326
S17 0.00276 -0.00125 -0.00202
S18 -0.03018 0.19666 0.02667
S19 0.00140 -0.00431 -0.00124
S20 -0.00095 0.00836 -0.00477
S21 0.00044 -0.00008 -0.00052
S22 -0.00110 0.00047 0.00082
S23 -0.00007 0.00165 0.00300
S24 -0.00009 -0.00048 0.00118
S25 0.00033 -0.00097 -0.00108
S26 -0.00050 0.00090 -0.00150
S27 -0.00353 -0.00042 -0.00071
S28 0.00242 -0.00324 -0.00139
S29 0.00219 -0.00831 0.00188
S30 0.00015 0.00041 -0.00093
S31 -0.00136 -0.00009 -0.00038
S32 -0.00019 0.00279 0.00064
S33 -0.00019 0.00043 0.00120
S34 0.00115 -0.00010 0.00105
S35 -0.00046 0.00264 -0.00301
S36 -0.00194 0.00201 0.00033
Mn1 -0.00041 0.00118 -0.00339
Mn2 0.00145 -0.00236 0.00275
Mn3 -0.00541 -0.00821 -0.00645
Mn4 -0.00136 0.00005 0.00017
Mn5 -0.00029 -0.00121 -0.00065
Mn6 0.00211 -0.00773 0.00531
Mn7 -0.00170 0.00119 -0.00157
Mn8 -0.02447 -0.02262 0.01363

S18 moved by 0.00463 0.00299 0.01395
O1 0.00371 0.00251 -0.00067
O2 -0.00230 0.00202 -0.00423
O3 -0.00038 -0.00031 0.00036
O4 0.00118 0.00181 -0.00277
Si1 -0.00060 -0.00306 0.00801
Si2 0.00226 0.00007 -0.00022
Si3 -0.00641 0.00351 0.00098
Si4 -0.00148 0.00099 -0.00240
Si5 -0.00627 0.03042 0.02666
Si6 -0.00365 -0.00248 0.00164
Si7 -0.00122 -0.00010 0.00230
Si8 0.00077 -0.00123 0.00130
Si9 -0.00172 -0.00081 -0.00062
Si10 -0.00086 -0.00020 0.00367
Si11 0.00067 -0.00030 0.00072
Si12 -0.00347 -0.00249 -0.00410
S1 0.00436 0.00097 0.00322
S2 -0.00002 0.00213 -0.00444
S3 -0.00119 -0.00121 0.00294
S4 0.00971 0.00384 0.00077
S5 0.00015 0.00145 -0.00038
S6 0.00120 -0.00055 0.00087
S7 -0.00198 0.00000 0.00161
S8 -0.00014 0.00255 0.00456
S9 -0.00245 0.00157 -0.00077
S10 0.00259 -0.00250 -0.00238
S11 0.00299 -0.00268 0.00117
S12 -0.00566 0.00187 0.00550
S13 -0.00026 0.00061 -0.00054
S14 -0.00026 -0.00006 -0.00020
S15 0.00052 0.01143 0.01063
S16 0.00973 -0.00442 -0.00572
S17 0.00278 -0.00118 -0.00197
S18 -0.03834 -0.05033 -0.09496
S19 0.00312 -0.00059 0.00012
S20 -0.00103 0.00898 -0.00452
S21 0.00043 -0.00036 -0.00003
S22 -0.00032 0.00131 0.00168
S23 0.00060 0.00144 0.00228
S24 -0.00047 0.00006 0.00054
S25 0.00052 0.00059 -0.00134
S26 -0.00102 0.00264 -0.00152
S27 -0.00355 0.00072 -0.00088
S28 0.00231 -0.00294 -0.00112
S29 0.00201 -0.00364 -0.00076
S30 0.00105 -0.00020 -0.00034
S31 0.00074 -0.00001 0.00190
S32 0.00232 0.00097 0.00752
S33 -0.00039 0.00029 0.00073
S34 0.00111 -0.00003 0.00110
S35 -0.00076 0.00039 -0.00382
S36 -0.00194 0.00185 0.00029
Mn1 -0.00070 -0.00006 -0.00303
Mn2 0.00089 -0.00320 0.00254
Mn3 0.03344 0.00504 0.03980
Mn4 -0.00234 0.00176 -0.00085
Mn5 -0.00053 -0.00085 -0.00134
Mn6 0.00367 -0.00946 0.00325
Mn7 -0.00163 -0.00011 -0.00038
Mn8 -0.00150 0.00158 0.00768

S18 moved by -0.00463 -0.00299 -0.01395
O1 -0.00177 -0.00118 0.00229
O2 -0.00115 -0.00496 0.00871
O3 0.00104 0.00027 -0.00175
O4 0.00207 0.00385 -0.00553
Si1 0.00014 0.00160 -0.00108
Si2 0.00040 0.00019 0.00276
Si3 0.00419 -0.00098 0.00020
Si4 0.00180 0.00245 0.00529
Si5 0.01023 -0.02702 -0.03087
Si6 0.00024 0.00159 -0.00147
Si7 -0.00123 0.00003 0.00388
Si8 0.00208 0.00112 -0.00209
Si9 -0.00272 0.00021 0.00079
Si10 0.00001 0.00010 0.00074
Si11 0.00031 -0.00174 0.00231
Si12 -0.00288 -0.00445 0.00571
S1 0.00223 -0.00195 -0.00208
S2 -0.00145 0.00187 -0.00110
S3 -0.00077 -0.00167 0.00288
S4 -0.00981 -0.00160 -0.00068
S5 -0.00077 0.00230 -0.00100
S6 0.00045 -0.00086 -0.00018
S7 -0.00117 0.00005 -0.00025
S8 0.00092 -0.00107 -0.00581
S9 -0.00188 0.00115 -0.00214
S10 0.00127 -0.00116 -0.00059
S11 0.00060 -0.00086 -0.00624
S12 0.00542 -0.00456 -0.00502
S13 -0.00100 0.00017 -0.00004
S14 -0.00028 -0.00041 0.00100
S15 0.00182 -0.01508 -0.01258
S16 -0.00533 0.00364 0.00519
S17 0.00257 -0.00096 -0.00249
S18 0.03188 0.05535 0.09709
S19 0.00270 -0.00094 0.00032
S20 -0.00095 0.00858 -0.00510
S21 0.00017 -0.00040 -0.00037
S22 -0.00132 0.00054 0.00015
S23 -0.00006 0.00189 0.00273
S24 0.00012 -0.00032 0.00142
S25 -0.00012 -0.00033 -0.00043
S26 -0.00150 0.00239 -0.00064
S27 -0.00379 0.00039 -0.00031
S28 0.00240 -0.00332 -0.00162
S29 0.00195 -0.00144 -0.00046
S30 0.00075 -0.00017 -0.00068
S31 -0.00205 -0.00004 -0.00142
S32 -0.00248 0.00267 -0.00498
S33 -0.00031 0.00066 0.00053
S34 0.00123 -0.00005 0.00050
S35 0.00405 -0.00050 -0.00308
S36 -0.00210 0.00215 -0.00032
Mn1 -0.00045 0.00023 -0.00332
Mn2 0.00218 -0.00334 0.00147
Mn3 -0.03586 -0.00509 -0.04396
Mn4 -0.00075 -0.00112 0.00129
Mn5 -0.00083 0.00041 0.00020
Mn6 0.00178 -0.00738 0.00602
Mn7 -0.00128 0.00025 0.00059
Mn8 -0.00091 -0.00118 -0.00439

S19 moved by 0.01500 -0.00002 0.00000
O1 0.00584 0.00384 -0.00067
O2 -0.00201 0.01705 -0.00071
O3 0.00030 0.00019 -0.00089
O4 0.00142 0.00251 -0.00379
Si1 -0.00134 -0.00056 0.00399
Si2 0.00129 0.00003 0.00144
Si3 -0.00379 -0.00119 0.00201
Si4 0.00055 0.00157 0.00099
Si5 -0.00138 -0.00259 0.00144
Si6 0.05160 -0.06150 -0.01919
Si7 -0.00121 -0.00008 0.00356
Si8 -0.00521 0.00347 -0.00407
Si9 -0.00139 -0.00086 0.00066
Si10 0.12662 0.02940 0.07595
Si11 0.00040 -0.00123 0.00028
Si12 -0.00280 -0.00324 0.00071
S1 0.00320 -0.00048 0.00060
S2 -0.00031 0.00127 -0.00258
S3 -0.00094 -0.00140 0.00285
S4 0.00165 0.00033 0.00017
S5 -0.00020 0.00205 -0.00075
S6 0.00084 -0.00077 0.00028
S7 -0.00171 0.00003 0.00085
S8 0.00028 0.00083 -0.00043
S9 -0.00214 0.00132 -0.00149
S10 0.00274 -0.00186 -0.00163
S11 0.00180 -0.00145 -0.00230
S12 0.00042 -0.00129 0.00015
S13 0.00355 -0.00658 -0.00398
S14 -0.00083 0.00264 0.00793
S15 0.00101 -0.00176 -0.00164
S16 0.00295 -0.00019 -0.00063
S17 0.00314 -0.00108 -0.00286
S18 -0.00404 0.00390 -0.00070
S19 -0.19467 0.01151 -0.06467
S20 -0.00107 0.00884 -0.00549
S21 -0.00018 0.00067 -0.00023
S22 -0.00106 0.00097 0.00107
S23 0.00078 0.00140 0.00121
S24 0.00105 -0.00041 0.00162
S25 0.01976 0.00539 0.00441
S26 0.00362 0.00280 0.00799
S27 -0.00168 0.00006 -0.00052
S28 0.00212 -0.00322 -0.00167
S29 -0.00119 -0.00381 -0.00443
S30 -0.00311 0.00103 -0.00037
S31 -0.00087 -0.00004 0.00027
S32 -0.00021 0.00171 0.00118
S33 -0.00045 0.00040 0.00115
S34 0.00159 0.00022 0.00084
S35 0.00206 -0.00028 -0.00360
S36 -0.00184 0.00244 0.00103
Mn1 -0.00219 0.00004 -0.00062
Mn2 -0.00074 -0.00199 0.00149
Mn3 0.00013 -0.00002 -0.00083
Mn4 -0.00240 0.00003 -0.00031
Mn5 -0.00074 -0.00001 -0.00086
Mn6 0.00291 -0.00853 0.00466
Mn7 -0.00013 -0.00213 -0.00091
Mn8 -0.00180 0.00060 0.00202

S19 moved by -0.01500 0.00002 0.00000
O1 -0.00382 -0.00249 0.00226
O2 -0.00126 -0.01971 0.00517
O3 0.00036 -0.00024 -0.00049
O4 0.00183 0.00314 -0.00450
Si1 0.00092 -0.00088 0.00290
Si2 0.00138 0.00023 0.00109
Si3 0.00159 0.00374 -0.00081
Si4 -0.00021 0.00186 0.00188
Si5 0.00538 0.00603 -0.00501
Si6 -0.05573 0.05972 0.01915
Si7 -0.00125 0.00000 0.00262
Si8 0.00802 -0.00352 0.00325
Si9 -0.00307 0.00026 -0.00051
Si10 -0.12258 -0.02683 -0.06645
Si11 0.00056 -0.00081 0.00273
Si12 -0.00357 -0.00372 0.00089
S1 0.00340 -0.00050 0.00052
S2 -0.00116 0.00275 -0.00296
S3 -0.00102 -0.00148 0.00297
S4 -0.00169 0.00195 -0.00008
S5 -0.00042 0.00170 -0.00064
S6 0.00082 -0.00064 0.00041
S7 -0.00145 0.00003 0.00052
S8 0.00051 0.00068 -0.00079
S9 -0.00219 0.00141 -0.00141
S10 0.00112 -0.00180 -0.00135
S11 0.00181 -0.00209 -0.00274
S12 -0.00068 -0.00152 0.00009
S13 -0.00472 0.00720 0.00336
S14 0.00025 -0.00292 -0.00697
S15 0.00135 -0.00206 -0.00051
S16 0.00136 -0.00053 0.00007
S17 0.00221 -0.00106 -0.00160
S18 -0.00480 0.00094 -0.00026
S19 0.19561 -0.01529 0.05994
S20 -0.00091 0.00872 -0.00413
S21 0.00078 -0.00144 -0.00016
S22 -0.00058 0.00088 0.00077
S23 -0.00025 0.00193 0.00384
S24 -0.00140 0.00015 0.00034
S25 -0.01893 -0.00486 -0.00616
S26 -0.00607 0.00220 -0.01000
S27 -0.00570 0.00105 -0.00067
S28 0.00258 -0.00304 -0.00106
S29 0.00518 -0.00127 0.00327
S30 0.00488 -0.00140 -0.00071
S31 -0.00046 0.00000 0.00022
S32 -0.00002 0.00192 0.00118
S33 -0.00023 0.00052 0.00012
S34 0.00075 -0.00029 0.00076
S35 0.00121 0.00017 -0.00328
S36 -0.00220 0.00156 -0.00106
Mn1 0.00106 0.00014 -0.00572
Mn2 0.00382 -0.00456 0.00252
Mn3 0.00005 0.00034 -0.00045
Mn4 -0.00070 0.00062 0.00074
Mn5 -0.00061 -0.00044 -0.00031
Mn6 0.00255 -0.00831 0.00460
Mn7 -0.00278 0.00229 0.00109
Mn8 -0.00086 -0.00039 0.00153

S19 moved by 0.00208 0.01485 0.00002
O1 0.00584 0.00413 -0.00088
O2 0.00748 0.03660 0.00098
O3 -0.00002 -0.00060 -0.00005
O4 0.00161 0.00262 -0.00332
Si1 -0.00073 -0.00201 0.00480
Si2 0.00151 0.00020 0.00067
Si3 -0.00102 -0.00124 0.00178
Si4 0.00056 0.00107 0.00111
Si5 -0.00433 -0.00774 0.00670
Si6 -0.03908 0.10227 0.03476
Si7 -0.00148 0.00110 0.00200
Si8 -0.00620 0.00347 -0.00370
Si9 -0.00203 -0.00018 -0.00154
Si10 0.03726 0.03286 0.03108
Si11 -0.00022 -0.00123 -0.00109
Si12 -0.00300 -0.00355 0.00058
S1 0.00321 -0.00030 0.00066
S2 -0.00084 0.00232 -0.00330
S3 -0.00068 -0.00178 0.00293
S4 -0.00124 0.00390 -0.00100
S5 -0.00056 0.00226 -0.00102
S6 0.00064 -0.00083 0.00040
S7 -0.00165 0.00017 0.00078
S8 0.00022 0.00098 -0.00063
S9 -0.00217 0.00150 -0.00134
S10 0.00186 -0.00085 -0.00119
S11 0.00176 -0.00111 -0.00227
S12 0.00072 -0.00165 0.00054
S13 -0.00873 0.00156 0.00184
S14 -0.00024 0.00495 0.00960
S15 0.00092 -0.00152 -0.00239
S16 0.00332 0.00057 -0.00108
S17 0.00299 -0.00156 -0.00123
S18 -0.00381 0.00609 -0.00126
S19 -0.01345 -0.19074 -0.09484
S20 -0.00104 0.00824 -0.00470
S21 0.00081 0.00000 0.00002
S22 -0.00068 0.00073 0.00174
S23 0.00025 0.00160 0.00285
S24 0.00033 -0.00066 0.00139
S25 0.01869 -0.00017 0.00365
S26 -0.00276 -0.00193 -0.00347
S27 -0.00258 -0.00221 -0.00091
S28 0.00244 -0.00294 -0.00086
S29 0.00747 0.00767 0.01366
S30 -0.00165 0.00194 0.00017
S31 -0.00073 0.00003 0.00031
S32 -0.00024 0.00208 0.00086
S33 0.00015 -0.00014 0.00172
S34 0.00120 -0.00025 0.00191
S35 0.00123 0.00080 -0.00374
S36 -0.00151 0.00201 0.00156
Mn1 0.00022 0.00418 -0.00236
Mn2 0.00306 -0.00155 0.00436
Mn3 -0.00042 -0.00100 -0.00067
Mn4 -0.00220 -0.00034 -0.00110
Mn5 -0.00061 -0.00053 -0.00076
Mn6 0.00271 -0.00845 0.00467
Mn7 -0.00236 0.00275 -0.00330
Mn8 -0.00015 -0.00358 0.00391

S19 moved by -0.00208 -0.01485 -0.00002
O1 -0.00387 -0.00277 0.00248
O2 -0.01108 -0.04046 0.00338
O3 0.00068 0.00057 -0.00134
O4 0.00165 0.00304 -0.00499
Si1 0.00033 0.00058 0.00208
Si2 0.00116 0.00005 0.00187
Si3 -0.00122 0.00381 -0.00060
Si4 -0.00024 0.00238 0.00177
Si5 0.00840 0.01128 -0.01040
Si6 0.03882 -0.10952 -0.03822
Si7 -0.00096 -0.00118 0.00419
Si8 0.00909 -0.00362 0.00289
Si9 -0.00242 -0.00041 0.00173
Si10 -0.03687 -0.03282 -0.02567
Si11 0.00120 -0.00080 0.00414
Si12 -0.00337 -0.00342 0.00103
S1 0.00339 -0.00067 0.00046
S2 -0.00063 0.00169 -0.00222
S3 -0.00129 -0.00110 0.00289
S4 0.00118 -0.00159 0.00108
S5 -0.00006 0.00150 -0.00036
S6 0.00102 -0.00058 0.00029
S7 -0.00151 -0.00012 0.00058
S8 0.00057 0.00052 -0.00059
S9 -0.00216 0.00122 -0.00156
S10 0.00201 -0.00283 -0.00179
S11 0.00185 -0.00245 -0.00278
S12 -0.00098 -0.00116 -0.00030
S13 0.00760 -0.00080 -0.00243
S14 -0.00033 -0.00549 -0.00906
S15 0.00145 -0.00231 0.00026
S16 0.00097 -0.00131 0.00053
S17 0.00235 -0.00057 -0.00324
S18 -0.00504 -0.00129 0.00030
S19 0.01473 0.19635 0.09832
S20 -0.00094 0.00932 -0.00493
S21 -0.00022 -0.00074 -0.00042
S22 -0.00096 0.00111 0.00008
S23 0.00029 0.00174 0.00213
S24 -0.00068 0.00040 0.00058
S25 -0.01816 0.00041 -0.00539
S26 0.00009 0.00699 0.00120
S27 -0.00476 0.00332 -0.00027
S28 0.00226 -0.00333 -0.00189
S29 -0.00341 -0.01265 -0.01461
S30 0.00349 -0.00236 -0.00125
S31 -0.00060 -0.00007 0.00018
S32 0.00001 0.00155 0.00151
S33 -0.00085 0.00108 -0.00048
S34 0.00114 0.00017 -0.00032
S35 0.00205 -0.00092 -0.00314
S36 -0.00254 0.00198 -0.00162
Mn1 -0.00136 -0.00403 -0.00399
Mn2 0.00005 -0.00503 -0.00041
Mn3 0.00062 0.00134 -0.00061
Mn4 -0.00088 0.00101 0.00157
Mn5 -0.00075 0.00008 -0.00040
Mn6 0.00275 -0.00840 0.00459
Mn7 -0.00057 -0.00255 0.00354
Mn8 -0.00248 0.00384 -0.00035

S19 moved by 0.00463 0.00299 0.01395
O1 0.00362 0.00256 -0.00019
O2 0.00042 0.01864 -0.00523
O3 -0.00008 -0.00054 0.00005
O4 0.00129 0.00212 -0.00276
Si1 -0.00089 -0.00118 0.00519
Si2 0.00136 0.00013 0.00045
Si3 -0.00114 -0.00019 0.00168
Si4 0.00073 0.00111 0.00037
Si5 -0.00207 -0.00456 0.00349
Si6 -0.00411 0.03765 0.03191
Si7 -0.00121 0.00044 0.00184
Si8 -0.00338 0.00185 -0.00215
Si9 -0.00167 -0.00077 -0.00144
Si10 0.10445 0.03702 0.08102
Si11 0.00006 -0.00157 -0.00221
Si12 -0.00291 -0.00320 -0.00015
S1 0.00324 -0.00026 0.00086
S2 -0.00046 0.00152 -0.00330
S3 -0.00073 -0.00171 0.00297
S4 -0.00031 0.00169 -0.00068
S5 -0.00060 0.00221 -0.00107
S6 0.00072 -0.00090 0.00044
S7 -0.00170 0.00013 0.00107
S8 0.00033 0.00090 -0.00045
S9 -0.00214 0.00140 -0.00121
S10 0.00203 -0.00151 -0.00159
S11 0.00184 -0.00077 -0.00212
S12 0.00071 -0.00090 0.00027
S13 -0.00435 0.00000 -0.00299
S14 0.00113 0.01467 0.01894
S15 0.00090 -0.00160 -0.00220
S16 0.00298 0.00022 -0.00099
S17 0.00333 -0.00130 -0.00158
S18 -0.00395 0.00491 -0.00117
S19 -0.11676 -0.11902 -0.14485
S20 -0.00104 0.00852 -0.00464
S21 0.00044 -0.00008 -0.00008
S22 -0.00117 0.00087 0.00192
S23 -0.00083 0.00154 0.00472
S24 0.00009 -0.00031 0.00086
S25 0.00963 0.00128 -0.00080
S26 0.01317 -0.00064 0.00939
S27 -0.00219 -0.00085 -0.00141
S28 0.00230 -0.00262 -0.00074
S29 0.00505 0.00759 0.00839
S30 -0.00497 0.00315 0.00066
S31 -0.00067 -0.00010 0.00055
S32 -0.00025 0.00172 0.00132
S33 0.00042 -0.00101 0.00259
S34 0.00128 0.00009 0.00211
S35 0.00142 0.00039 -0.00374
S36 -0.00155 0.00264 0.00233
Mn1 0.00003 0.00192 -0.00198
Mn2 -0.00036 -0.00044 0.00653
Mn3 -0.00026 -0.00061 -0.00015
Mn4 -0.00278 -0.00067 -0.00176
Mn5 -0.00066 -0.00025 -0.00122
Mn6 0.00278 -0.00817 0.00429
Mn7 -0.00028 -0.00049 -0.00510
Mn8 -0.00028 -0.00268 0.00379

S19 moved by -0.00463 -0.00299 -0.01395
O1 -0.00168 -0.00123 0.00180
O2 -0.00374 -0.02140 0.00982
O3 0.00074 0.00050 -0.00143
O4 0.00197 0.00354 -0.00554
Si1 0.00048 -0.00026 0.00173
Si2 0.00130 0.00013 0.00209
Si3 -0.00108 0.00274 -0.00050
Si4 -0.00039 0.00234 0.00251
Si5 0.00609 0.00801 -0.00708
Si6 0.00129 -0.04012 -0.03191
Si7 -0.00124 -0.00051 0.00434
Si8 0.00624 -0.00200 0.00136
Si9 -0.00277 0.00017 0.00162
Si10 -0.09827 -0.03422 -0.07252
Si11 0.00091 -0.00047 0.00524
Si12 -0.00346 -0.00376 0.00175
S1 0.00336 -0.00072 0.00026
S2 -0.00101 0.00248 -0.00223
S3 -0.00124 -0.00118 0.00285
S4 0.00028 0.00056 0.00078
S5 -0.00002 0.00154 -0.00032
S6 0.00094 -0.00050 0.00025
S7 -0.00146 -0.00007 0.00029
S8 0.00045 0.00060 -0.00076
S9 -0.00219 0.00132 -0.00169
S10 0.00184 -0.00217 -0.00140
S11 0.00177 -0.00278 -0.00292
S12 -0.00097 -0.00191 -0.00002
S13 0.00303 0.00081 0.00243
S14 -0.00167 -0.01541 -0.01854
S15 0.00146 -0.00223 0.00006
S16 0.00132 -0.00095 0.00043
S17 0.00202 -0.00084 -0.00288
S18 -0.00489 -0.00007 0.00020
S19 0.11450 0.11630 0.14134
S20 -0.00095 0.00904 -0.00498
S21 0.00015 -0.00067 -0.00032
S22 -0.00047 0.00098 -0.00009
S23 0.00134 0.00179 0.00030
S24 -0.00044 0.00006 0.00110
S25 -0.00926 -0.00100 -0.00106
S26 -0.01533 0.00555 -0.01134
S27 -0.00515 0.00197 0.00022
S28 0.00241 -0.00364 -0.00200
S29 -0.00102 -0.01243 -0.00935
S30 0.00675 -0.00359 -0.00183
S31 -0.00066 0.00006 -0.00006
S32 0.00001 0.00190 0.00105
S33 -0.00113 0.00197 -0.00135
S34 0.00106 -0.00017 -0.00050
S35 0.00186 -0.00050 -0.00315
S36 -0.00249 0.00136 -0.00237
Mn1 -0.00116 -0.00174 -0.00438
Mn2 0.00344 -0.00609 -0.00247
Mn3 0.00045 0.00094 -0.00113
Mn4 -0.00031 0.00134 0.00220
Mn5 -0.00070 -0.00020 0.00006
Mn6 0.00268 -0.00867 0.00497
Mn7 -0.00262 0.00064 0.00528
Mn8 -0.00236 0.00289 -0.00022

S20 moved by 0.01500 -0.00002 0.00000
O1 0.00093 0.00095 0.00087
O2 -0.00196 -0.00164 0.00223
O3 0.00000 0.00039 -0.00077
O4 0.00391 0.00500 -0.00493
Si1 -0.00019 -0.00073 0.00323
Si2 0.00142 0.00090 0.00207
Si3 -0.00135 0.00112 0.00043
Si4 -0.00071 0.00351 0.00032
Si5 0.00185 0.00191 -0.00217
Si6 -0.00105 -0.00054 0.00043
Si7 0.04933 -0.05462 -0.03746
Si8 0.00244 -0.00111 -0.00084
Si9 0.00061 -0.00148 0.00057
Si10 -0.00133 0.00004 0.00280
Si11 -0.00495 -0.00264 0.00032
Si12 -0.00681 -0.00418 0.00159
S1 0.00385 -0.00065 0.00069
S2 -0.00071 0.00177 -0.00241
S3 -0.00059 -0.00072 0.00302
S4 0.00018 0.00121 -0.00003
S5 -0.00049 0.00157 -0.00083
S6 0.00060 -0.00092 0.00003
S7 -0.00166 -0.00042 0.00068
S8 0.00286 -0.00309 -0.00059
S9 -0.00242 0.00101 -0.00144
S10 0.00199 -0.00179 -0.00143
S11 0.00282 -0.00372 -0.00230
S12 -0.00009 -0.00101 0.00011
S13 -0.00094 0.00077 -0.00039
S14 0.00294 0.00051 0.00021
S15 0.00142 -0.00205 -0.00093
S16 0.00223 -0.00042 -0.00018
S17 0.00876 -0.01762 -0.00415
S18 -0.00432 0.00235 -0.00054
S19 0.00283 -0.00080 0.00020
S20 -0.07104 0.10586 0.02061
S21 0.00023 -0.00031 -0.00031
S22 -0.00181 0.00062 0.00031
S23 -0.00012 0.00218 0.00331
S24 -0.00030 -0.00001 0.00112
S25 0.00006 0.00040 -0.00244
S26 -0.00106 0.00252 -0.00148
S27 -0.00388 0.00067 0.00040
S28 -0.00157 0.00165 0.00153
S29 0.00227 -0.00273 -0.00181
S30 -0.00074 0.00171 -0.00135
S31 0.00221 -0.00195 0.00295
S32 0.00041 0.00146 0.00158
S33 0.00062 -0.00050 0.00140
S34 0.00936 -0.00427 -0.01026
S35 0.00149 0.00002 -0.00316
S36 -0.00083 0.00144 0.00018
Mn1 0.00738 -0.01391 0.01324
Mn2 0.00164 -0.00287 0.00156
Mn3 -0.00046 0.00074 0.00010
Mn4 -0.00432 0.00147 0.00130
Mn5 0.00004 0.00036 -0.00143
Mn6 0.00260 -0.01919 0.01053
Mn7 -0.00243 0.00203 0.00174
Mn8 -0.00117 -0.00026 0.00197

S20 moved by -0.01500 0.00002 0.00000
O1 0.00102 0.00038 0.00073
O2 -0.00145 -0.00117 0.00222
O3 0.00065 -0.00042 -0.00061
O4 -0.00067 0.00065 -0.00337
Si1 -0.00022 -0.00071 0.00366
Si2 0.00123 -0.00065 0.00046
Si3 -0.00087 0.00144 0.00077
Si4 0.00105 -0.00008 0.00257
Si5 0.00219 0.00159 -0.00147
Si6 -0.00242 -0.00040 -0.00022
Si7 -0.05194 0.05302 0.04245
Si8 0.00039 0.00100 0.00007
Si9 -0.00502 0.00085 -0.00041
Si10 0.00046 -0.00014 0.00163
Si11 0.00593 0.00061 0.00272
Si12 0.00046 -0.00278 0.00001
S1 0.00275 -0.00032 0.00043
S2 -0.00076 0.00224 -0.00312
S3 -0.00139 -0.00215 0.00280
S4 -0.00021 0.00105 0.00012
S5 -0.00013 0.00218 -0.00055
S6 0.00106 -0.00049 0.00066
S7 -0.00150 0.00047 0.00068
S8 -0.00210 0.00464 -0.00062
S9 -0.00191 0.00172 -0.00146
S10 0.00188 -0.00188 -0.00156
S11 0.00078 0.00018 -0.00275
S12 -0.00017 -0.00181 0.00014
S13 -0.00031 0.00001 -0.00020
S14 -0.00353 -0.00102 0.00061
S15 0.00095 -0.00178 -0.00121
S16 0.00207 -0.00031 -0.00038
S17 -0.00341 0.01528 -0.00029
S18 -0.00452 0.00248 -0.00042
S19 0.00299 -0.00072 0.00023
S20 0.06926 -0.08625 -0.02927
S21 0.00037 -0.00044 -0.00009
S22 0.00017 0.00123 0.00152
S23 0.00064 0.00116 0.00170
S24 -0.00005 -0.00025 0.00084
S25 0.00036 -0.00013 0.00066
S26 -0.00145 0.00250 -0.00068
S27 -0.00346 0.00044 -0.00160
S28 0.00624 -0.00784 -0.00421
S29 0.00169 -0.00238 0.00060
S30 0.00255 -0.00209 0.00032
S31 -0.00356 0.00192 -0.00250
S32 -0.00065 0.00217 0.00078
S33 -0.00131 0.00145 -0.00016
S34 -0.00698 0.00415 0.01169
S35 0.00179 -0.00013 -0.00373
S36 -0.00322 0.00256 -0.00022
Mn1 -0.00882 0.01395 -0.01943
Mn2 0.00143 -0.00368 0.00245
Mn3 0.00066 -0.00042 -0.00139
Mn4 0.00123 -0.00082 -0.00085
Mn5 -0.00141 -0.00081 0.00027
Mn6 0.00311 0.00212 -0.00108
Mn7 -0.00048 -0.00187 -0.00154
Mn8 -0.00147 0.00050 0.00158

S20 moved by 0.00208 0.01485 0.00002
O1 0.00057 -0.00057 0.00195
O2 -0.00055 -0.00020 0.00121
O3 0.00216 0.00571 -0.00226
O4 -0.00021 0.00073 -0.00322
Si1 -0.00050 -0.00120 0.00371
Si2 0.00133 -0.00590 0.00077
Si3 -0.00084 0.00186 -0.00096
Si4 0.00199 -0.00154 0.00307
Si5 0.00192 0.00061 -0.00096
Si6 -0.00390 -0.00005 0.00104
Si7 -0.04328 0.09287 0.05458
Si8 0.00031 0.00200 -0.00135
Si9 0.00049 -0.00760 -0.00019
Si10 0.00050 0.00094 0.00222
Si11 0.00120 0.00092 0.00043
Si12 0.00062 -0.00314 0.00056
S1 0.00252 -0.00018 0.00030
S2 -0.00091 0.00276 -0.00353
S3 -0.00045 -0.00228 0.00361
S4 0.00004 0.00102 0.00061
S5 -0.00002 0.00340 -0.00069
S6 0.00075 -0.00014 0.00048
S7 -0.00205 0.00111 0.00053
S8 -0.00383 0.00670 -0.00103
S9 -0.00285 0.00630 -0.00321
S10 0.00195 -0.00155 -0.00113
S11 -0.00007 0.00198 -0.00271
S12 -0.00001 -0.00198 0.00014
S13 0.00029 0.00143 -0.00244
S14 0.00092 -0.00045 -0.00010
S15 0.00077 -0.00176 -0.00138
S16 0.00217 -0.00010 -0.00044
S17 -0.01737 0.02088 0.00291
S18 -0.00451 0.00284 -0.00033
S19 0.00296 -0.00131 0.00004
S20 0.08290 -0.19052 -0.01351
S21 0.00027 0.00065 -0.00048
S22 -0.00144 0.00130 0.00195
S23 -0.00037 0.00241 0.00465
S24 0.00029 -0.00046 0.00102
S25 0.00030 -0.00112 0.00092
S26 -0.00125 0.00214 -0.00098
S27 -0.00329 -0.00035 -0.00118
S28 -0.00169 0.00740 0.00849
S29 0.00182 -0.00294 -0.00025
S30 0.00139 0.00120 -0.00108
S31 -0.00397 0.00125 -0.00197
S32 -0.00069 0.00239 0.00060
S33 -0.00068 -0.00034 0.00118
S34 0.00250 -0.00377 0.00031
S35 0.00184 -0.00010 -0.00398
S36 -0.00201 0.00110 0.00042
Mn1 -0.01252 0.01995 -0.02391
Mn2 0.00186 -0.00379 0.00341
Mn3 0.00090 -0.00118 -0.00199
Mn4 0.00362 -0.00103 -0.00261
Mn5 -0.00042 -0.00075 0.00204
Mn6 -0.00863 0.04108 -0.02647
Mn7 -0.00122 0.00090 -0.00031
Mn8 -0.00157 0.00048 0.00147

S20 moved by -0.00208 -0.01485 -0.00002
O1 0.00137 0.00188 -0.00033
O2 -0.00285 -0.00260 0.00322
O3 -0.00149 -0.00570 0.00087
O4 0.00344 0.00490 -0.00507
Si1 0.00009 -0.00024 0.00318
Si2 0.00134 0.00611 0.00177
Si3 -0.00138 0.00071 0.00213
Si4 -0.00163 0.00496 -0.00018
Si5 0.00212 0.00288 -0.00266
Si6 0.00042 -0.00089 -0.00080
Si7 0.04366 -0.09580 -0.05189
Si8 0.00255 -0.00208 0.00057
Si9 -0.00493 0.00699 0.00034
Si10 -0.00137 -0.00105 0.00223
Si11 -0.00017 -0.00293 0.00260
Si12 -0.00696 -0.00380 0.00103
S1 0.00407 -0.00080 0.00081
S2 -0.00056 0.00126 -0.00201
S3 -0.00150 -0.00059 0.00221
S4 -0.00007 0.00124 -0.00051
S5 -0.00059 0.00037 -0.00069
S6 0.00090 -0.00127 0.00021
S7 -0.00111 -0.00104 0.00082
S8 0.00457 -0.00513 -0.00020
S9 -0.00148 -0.00353 0.00027
S10 0.00192 -0.00213 -0.00185
S11 0.00367 -0.00550 -0.00234
S12 -0.00025 -0.00083 0.00010
S13 -0.00153 -0.00064 0.00185
S14 -0.00147 -0.00002 0.00089
S15 0.00159 -0.00207 -0.00077
S16 0.00213 -0.00062 -0.00012
S17 0.02312 -0.02339 -0.00740
S18 -0.00433 0.00199 -0.00063
S19 0.00286 -0.00021 0.00040
S20 -0.08739 0.20894 0.00874
S21 0.00033 -0.00141 0.00008
S22 -0.00019 0.00055 -0.00012
S23 0.00090 0.00093 0.00034
S24 -0.00064 0.00020 0.00093
S25 0.00010 0.00136 -0.00273
S26 -0.00126 0.00288 -0.00118
S27 -0.00406 0.00146 -0.00005
S28 0.00640 -0.01372 -0.01138
S29 0.00214 -0.00217 -0.00095
S30 0.00039 -0.00157 0.00006
S31 0.00263 -0.00129 0.00246
S32 0.00046 0.00124 0.00176
S33 -0.00003 0.00129 0.00008
S34 -0.00024 0.00373 0.00139
S35 0.00144 -0.00001 -0.00291
S36 -0.00204 0.00291 -0.00046
Mn1 0.01176 -0.01992 0.01827
Mn2 0.00121 -0.00278 0.00061
Mn3 -0.00070 0.00150 0.00069
Mn4 -0.00672 0.00166 0.00307
Mn5 -0.00093 0.00030 -0.00317
Mn6 0.01306 -0.05548 0.03381
Mn7 -0.00169 -0.00077 0.00050
Mn8 -0.00108 -0.00023 0.00208

S20 moved by 0.00463 0.00299 0.01395
O1 0.00196 0.00213 0.00115
O2 -0.00291 -0.00227 0.00285
O3 0.00093 0.00359 -0.00130
O4 0.00069 0.00191 -0.00459
Si1 -0.00065 -0.00047 0.00257
Si2 -0.00020 -0.00027 0.00437
Si3 -0.00193 -0.00002 0.00074
Si4 0.00037 0.00191 0.00371
Si5 0.00227 0.00218 -0.00326
Si6 0.00141 -0.00029 0.00026
Si7 -0.03045 0.05911 0.07732
Si8 -0.00104 -0.00201 -0.00373
Si9 0.00480 -0.00651 -0.00257
Si10 0.00252 0.00134 -0.00086
Si11 0.00560 -0.00013 0.00743
Si12 -0.00600 -0.00209 0.00110
S1 0.00348 -0.00106 0.00000
S2 -0.00052 0.00137 -0.00185
S3 0.00006 -0.00136 0.00312
S4 0.00035 0.00126 0.00015
S5 -0.00046 0.00251 -0.00100
S6 0.00027 -0.00079 -0.00048
S7 -0.00126 -0.00002 -0.00005
S8 -0.00076 0.00202 -0.00195
S9 -0.00166 0.00022 -0.00183
S10 0.00210 -0.00157 -0.00121
S11 0.00176 -0.00164 -0.00320
S12 -0.00016 -0.00079 0.00013
S13 -0.00195 -0.00095 0.00140
S14 -0.00058 -0.00011 0.00024
S15 0.00153 -0.00207 -0.00056
S16 0.00219 -0.00049 0.00012
S17 0.00623 -0.00809 -0.00850
S18 -0.00441 0.00244 -0.00017
S19 0.00227 -0.00069 0.00052
S20 0.01814 -0.01601 -0.15701
S21 0.00004 0.00057 -0.00011
S22 -0.00227 0.00156 0.00058
S23 -0.00069 0.00247 0.00532
S24 0.00080 0.00007 0.00178
S25 -0.00219 0.00217 0.00815
S26 -0.00177 0.00247 0.00043
S27 -0.00329 0.00033 0.00219
S28 -0.00485 0.01303 0.00922
S29 0.00082 -0.00210 0.00172
S30 0.00092 -0.00045 -0.00098
S31 0.00327 -0.00310 0.00300
S32 0.00059 0.00111 0.00188
S33 -0.00056 0.00030 -0.00095
S34 -0.01094 0.00326 0.00524
S35 0.00160 -0.00019 -0.00274
S36 -0.00364 0.00316 -0.00114
Mn1 0.01419 -0.02144 0.03057
Mn2 0.00163 -0.00240 -0.00012
Mn3 -0.00002 0.00001 -0.00057
Mn4 -0.00298 0.00002 0.00228
Mn5 -0.00015 0.00064 -0.00200
Mn6 0.00692 -0.03202 0.02454
Mn7 -0.00032 -0.00159 -0.00266
Mn8 -0.00110 -0.00017 0.00132

S20 moved by -0.00463 -0.00299 -0.01395
O1 0.00000 -0.00078 0.00045
O2 -0.00052 -0.00055 0.00160
O3 -0.00029 -0.00372 -0.00006
O4 0.00258 0.00376 -0.00371
Si1 0.00024 -0.00096 0.00432
Si2 0.00286 0.00059 -0.00184
Si3 -0.00031 0.00257 0.00046
Si4 -0.00005 0.00154 -0.00085
Si5 0.00177 0.00133 -0.00037
Si6 -0.00484 -0.00064 -0.00003
Si7 0.03028 -0.06189 -0.07252
Si8 0.00391 0.00186 0.00294
Si9 -0.00931 0.00594 0.00274
Si10 -0.00339 -0.00145 0.00528
Si11 -0.00464 -0.00192 -0.00442
Si12 -0.00039 -0.00487 0.00049
S1 0.00312 0.00009 0.00112
S2 -0.00094 0.00263 -0.00368
S3 -0.00202 -0.00152 0.00270
S4 -0.00038 0.00100 -0.00006
S5 -0.00015 0.00126 -0.00039
S6 0.00139 -0.00062 0.00117
S7 -0.00190 0.00007 0.00142
S8 0.00158 -0.00056 0.00071
S9 -0.00267 0.00246 -0.00105
S10 0.00177 -0.00211 -0.00178
S11 0.00186 -0.00192 -0.00184
S12 -0.00010 -0.00203 0.00011
S13 0.00069 0.00172 -0.00198
S14 0.00005 -0.00036 0.00054
S15 0.00084 -0.00176 -0.00158
S16 0.00211 -0.00025 -0.00068
S17 -0.00094 0.00605 0.00405
S18 -0.00443 0.00239 -0.00079
S19 0.00355 -0.00083 -0.00008
S20 -0.02325 0.03767 0.14718
S21 0.00056 -0.00133 -0.00028
S22 0.00065 0.00028 0.00126
S23 0.00123 0.00086 -0.00034
S24 -0.00116 -0.00032 0.00019
S25 0.00255 -0.00184 -0.00982
S26 -0.00074 0.00256 -0.00259
S27 -0.00406 0.00078 -0.00334
S28 0.00960 -0.01961 -0.01219
S29 0.00314 -0.00300 -0.00292
S30 0.00088 0.00009 -0.00005
S31 -0.00462 0.00309 -0.00254
S32 -0.00082 0.00251 0.00049
S33 -0.00014 0.00064 0.00220
S34 0.01342 -0.00335 -0.00363
S35 0.00167 0.00008 -0.00414
S36 -0.00040 0.00083 0.00111
Mn1 -0.01465 0.02004 -0.03531
Mn2 0.00145 -0.00414 0.00412
Mn3 0.00020 0.00033 -0.00070
Mn4 -0.00010 0.00063 -0.00186
Mn5 -0.00122 -0.00108 0.00081
Mn6 -0.00139 0.01562 -0.01510
Mn7 -0.00258 0.00174 0.00285
Mn8 -0.00154 0.00041 0.00224

S21 moved by 0.01500 -0.00002 0.00000
O1 0.00263 0.00358 -0.00697
O2 -0.00178 -0.00122 0.00230
O3 0.00131 0.00296 -0.00668
O4 0.00137 0.00270 -0.00402
Si1 -0.00144 -0.00119 0.00121
Si2 -0.00006 -0.00165 0.00298
Si3 -0.00391 -0.00215 0.00266
Si4 -0.00010 0.00141 0.00168
Si5 0.00193 0.00168 -0.00175
Si6 -0.00093 -0.00137 -0.00015
Si7 -0.00087 -0.00010 0.00347
Si8 0.01553 0.00658 0.02716
Si9 0.00116 -0.00051 0.01111
Si10 0.00162 -0.00319 0.00054
Si11 0.00075 -0.00094 0.00180
Si12 -0.00258 -0.00378 0.00042
S1 0.00331 -0.00018 0.00076
S2 -0.00022 0.00222 -0.00208
S3 -0.00068 -0.00158 0.00276
S4 0.00099 0.00142 0.00013
S5 -0.00025 0.00234 -0.00092
S6 0.00076 -0.00059 -0.00033
S7 -0.00129 0.00023 0.00050
S8 0.00041 0.00089 -0.00060
S9 -0.00194 0.00185 -0.00165
S10 0.00265 -0.00097 -0.00120
S11 0.00181 -0.00168 -0.00267
S12 -0.00017 -0.00171 0.00045
S13 -0.00121 0.00038 -0.00031
S14 -0.00021 -0.00008 0.00058
S15 0.00101 -0.00252 -0.00142
S16 0.00228 -0.00044 0.00010
S17 0.00267 -0.00110 -0.00274
S18 -0.00439 0.00226 -0.00032
S19 0.00243 -0.00018 0.00042
S20 -0.00106 0.00876 -0.00506
S21 -0.18686 -0.00072 -0.01180
S22 -0.00147 0.00176 0.00044
S23 0.01633 0.00920 -0.00413
S24 0.14957 -0.01081 -0.00413
S25 0.00073 -0.00011 0.00230
S26 -0.00324 0.00343 -0.00103
S27 -0.00506 -0.00314 -0.00508
S28 0.00241 -0.00415 -0.00320
S29 0.00200 -0.00197 0.00064
S30 0.00074 -0.00009 -0.00048
S31 -0.00049 0.00060 0.00061
S32 0.00015 0.00212 0.00086
S33 -0.00034 0.00039 0.00061
S34 0.00130 -0.00003 0.00047
S35 0.00257 -0.00125 -0.00271
S36 -0.00233 0.00191 -0.00033
Mn1 0.00083 -0.00042 -0.00247
Mn2 0.00228 -0.00185 0.00107
Mn3 0.00001 0.00003 -0.00061
Mn4 -0.00138 0.00066 0.00063
Mn5 -0.00134 -0.00080 -0.00005
Mn6 0.00235 -0.00856 0.00446
Mn7 0.00066 -0.00030 0.00159
Mn8 -0.00096 0.00196 0.00012

S21 moved by -0.01500 0.00002 0.00000
O1 -0.00063 -0.00226 0.00870
O2 -0.00163 -0.00160 0.00214
O3 -0.00071 -0.00306 0.00542
O4 0.00188 0.00296 -0.00429
Si1 0.00104 -0.00023 0.00568
Si2 0.00275 0.00195 -0.00048
Si3 0.00170 0.00475 -0.00149
Si4 0.00044 0.00203 0.00119
Si5 0.00211 0.00183 -0.00185
Si6 -0.00253 0.00045 0.00036
Si7 -0.00161 0.00002 0.00270
Si8 -0.01329 -0.00666 -0.02826
Si9 -0.00566 -0.00014 -0.01137
Si10 -0.00240 0.00304 0.00369
Si11 0.00020 -0.00109 0.00123
Si12 -0.00380 -0.00319 0.00117
S1 0.00328 -0.00080 0.00036
S2 -0.00125 0.00178 -0.00346
S3 -0.00129 -0.00130 0.00306
S4 -0.00102 0.00083 -0.00003
S5 -0.00036 0.00141 -0.00046
S6 0.00090 -0.00083 0.00103
S7 -0.00188 -0.00018 0.00087
S8 0.00037 0.00062 -0.00062
S9 -0.00240 0.00086 -0.00125
S10 0.00121 -0.00272 -0.00178
S11 0.00179 -0.00187 -0.00238
S12 -0.00012 -0.00110 -0.00022
S13 -0.00003 0.00039 -0.00026
S14 -0.00033 -0.00039 0.00021
S15 0.00139 -0.00131 -0.00073
S16 0.00201 -0.00029 -0.00066
S17 0.00268 -0.00104 -0.00171
S18 -0.00446 0.00256 -0.00065
S19 0.00340 -0.00136 0.00003
S20 -0.00092 0.00880 -0.00456
S21 0.20061 -0.00252 0.01269
S22 -0.00013 0.00010 0.00138
S23 -0.01561 -0.00568 0.00943
S24 -0.16262 0.01282 0.00518
S25 -0.00056 0.00033 -0.00428
S26 0.00077 0.00164 -0.00110
S27 -0.00221 0.00430 0.00398
S28 0.00230 -0.00208 0.00048
S29 0.00191 -0.00309 -0.00179
S30 0.00105 -0.00028 -0.00054
S31 -0.00083 -0.00065 -0.00013
S32 -0.00037 0.00149 0.00151
S33 -0.00036 0.00055 0.00065
S34 0.00107 -0.00005 0.00114
S35 0.00072 0.00111 -0.00417
S36 -0.00170 0.00209 0.00029
Mn1 -0.00201 0.00061 -0.00389
Mn2 0.00080 -0.00472 0.00292
Mn3 0.00019 0.00030 -0.00068
Mn4 -0.00172 -0.00001 -0.00020
Mn5 -0.00001 0.00036 -0.00110
Mn6 0.00312 -0.00828 0.00481
Mn7 -0.00358 0.00044 -0.00132
Mn8 -0.00168 -0.00165 0.00339

S21 moved by 0.00208 0.01485 0.00002
O1 -0.00018 0.00017 0.00278
O2 -0.00196 -0.00196 0.00247
O3 0.00021 -0.00114 0.00011
O4 0.00213 0.00344 -0.00458
Si1 -0.00197 0.00186 0.00089
Si2 0.00187 0.00180 -0.00017
Si3 -0.00069 0.00149 -0.00064
Si4 0.00013 0.00216 0.00135
Si5 0.00261 0.00252 -0.00163
Si6 -0.00193 0.00022 -0.00032
Si7 -0.00396 -0.00209 0.00171
Si8 0.00475 -0.00187 -0.01044
Si9 -0.00313 0.00829 -0.02591
Si10 -0.00305 -0.00233 0.00051
Si11 0.00015 -0.00160 0.00137
Si12 -0.00374 -0.00334 0.00151
S1 0.00334 -0.00079 0.00036
S2 0.00001 0.00075 -0.00269
S3 -0.00105 -0.00119 0.00290
S4 0.00014 0.00151 0.00024
S5 -0.00025 0.00166 -0.00031
S6 0.00100 -0.00086 0.00045
S7 -0.00166 -0.00025 0.00074
S8 0.00044 0.00055 -0.00048
S9 -0.00221 0.00092 -0.00165
S10 0.00224 -0.00202 -0.00080
S11 0.00209 -0.00229 -0.00196
S12 -0.00037 -0.00138 0.00013
S13 -0.00035 0.00032 0.00003
S14 -0.00014 -0.00028 0.00048
S15 0.00044 -0.00186 -0.00123
S16 0.00185 -0.00086 0.00024
S17 0.00297 -0.00082 -0.00127
S18 -0.00454 0.00211 -0.00033
S19 0.00388 -0.00045 0.00017
S20 -0.00094 0.00979 -0.00408
S21 -0.02711 -0.18849 0.03243
S22 0.00347 0.00103 0.00597
S23 -0.00350 0.16182 -0.01106
S24 0.02546 0.01656 0.00596
S25 0.00117 0.00037 0.00184
S26 0.00082 0.00459 -0.00130
S27 -0.00334 0.00288 0.00038
S28 0.00348 -0.00212 0.00360
S29 0.00138 -0.00095 -0.00020
S30 0.00088 -0.00015 -0.00047
S31 -0.00041 -0.00032 -0.00037
S32 -0.00018 0.00200 0.00093
S33 -0.00030 0.00053 0.00069
S34 0.00174 0.00037 0.00084
S35 0.00223 0.00005 -0.00224
S36 -0.00156 0.00256 -0.00016
Mn1 -0.00015 -0.00026 -0.00435
Mn2 0.00258 -0.00307 0.00231
Mn3 0.00014 0.00030 -0.00140
Mn4 -0.00278 -0.00045 -0.00118
Mn5 -0.00127 0.00074 0.00097
Mn6 0.00299 -0.00874 0.00495
Mn7 -0.00396 -0.00189 0.00188
Mn8 0.00008 0.00046 -0.00002

S21 moved by -0.00208 -0.01485 -0.00002
O1 0.00214 0.00121 -0.00127
O2 -0.00147 -0.00087 0.00199
O3 0.00034 0.00097 -0.00136
O4 0.00112 0.00223 -0.00372
Si1 0.00148 -0.00322 0.00587
Si2 0.00081 -0.00151 0.00269
Si3 -0.00155 0.00099 0.00185
Si4 0.00020 0.00128 0.00153
Si5 0.00146 0.00099 -0.00201
Si6 -0.00151 -0.00116 0.00053
Si7 0.00153 0.00203 0.00448
Si8 -0.00188 0.00187 0.00999
Si9 -0.00120 -0.00930 0.02639
Si10 0.00222 0.00227 0.00389
Si11 0.00084 -0.00044 0.00166
Si12 -0.00264 -0.00363 0.00009
S1 0.00325 -0.00019 0.00076
S2 -0.00146 0.00323 -0.00283
S3 -0.00092 -0.00169 0.00291
S4 -0.00016 0.00077 -0.00016
S5 -0.00037 0.00210 -0.00107
S6 0.00066 -0.00055 0.00025
S7 -0.00150 0.00030 0.00062
S8 0.00034 0.00096 -0.00074
S9 -0.00213 0.00178 -0.00126
S10 0.00164 -0.00164 -0.00215
S11 0.00152 -0.00126 -0.00309
S12 0.00010 -0.00144 0.00011
S13 -0.00091 0.00046 -0.00061
S14 -0.00040 -0.00018 0.00031
S15 0.00191 -0.00196 -0.00091
S16 0.00244 0.00011 -0.00077
S17 0.00238 -0.00132 -0.00320
S18 -0.00431 0.00272 -0.00062
S19 0.00192 -0.00107 0.00029
S20 -0.00105 0.00776 -0.00555
S21 0.02551 0.20033 -0.03595
S22 -0.00504 0.00084 -0.00415
S23 0.00594 -0.17091 0.01882
S24 -0.02558 -0.01663 -0.00410
S25 -0.00081 -0.00013 -0.00368
S26 -0.00332 0.00042 -0.00086
S27 -0.00405 -0.00184 -0.00164
S28 0.00121 -0.00411 -0.00646
S29 0.00252 -0.00414 -0.00099
S30 0.00092 -0.00021 -0.00056
S31 -0.00091 0.00029 0.00085
S32 -0.00005 0.00162 0.00143
S33 -0.00040 0.00041 0.00057
S34 0.00060 -0.00044 0.00077
S35 0.00107 -0.00018 -0.00457
S36 -0.00248 0.00145 0.00012
Mn1 -0.00099 0.00043 -0.00198
Mn2 0.00049 -0.00346 0.00166
Mn3 0.00005 0.00002 0.00011
Mn4 -0.00031 0.00111 0.00161
Mn5 -0.00012 -0.00117 -0.00208
Mn6 0.00247 -0.00811 0.00432
Mn7 0.00108 0.00205 -0.00168
Mn8 -0.00268 -0.00025 0.00352

S21 moved by 0.00463 0.00299 0.01395
O1 0.00242 0.00098 -0.00263
O2 -0.00173 -0.00134 0.00237
O3 -0.00125 -0.00361 0.00302
O4 0.00156 0.00299 -0.00408
Si1 -0.00126 -0.00124 0.00216
Si2 0.00222 0.00135 0.00092
Si3 -0.00152 -0.00030 0.00152
Si4 0.00020 0.00180 0.00132
Si5 0.00226 0.00132 -0.00216
Si6 -0.00187 -0.00037 -0.00019
Si7 -0.00238 -0.00136 0.00222
Si8 0.01552 0.00443 0.00478
Si9 -0.00407 -0.01229 0.00000
Si10 -0.00193 -0.00162 0.00388
Si11 0.00102 -0.00143 0.00122
Si12 -0.00317 -0.00368 0.00096
S1 0.00326 -0.00050 0.00059
S2 -0.00041 0.00243 -0.00266
S3 -0.00106 -0.00136 0.00270
S4 0.00038 0.00157 -0.00005
S5 -0.00034 0.00203 -0.00061
S6 0.00077 -0.00081 0.00062
S7 -0.00172 -0.00008 0.00072
S8 0.00044 0.00068 -0.00057
S9 -0.00224 0.00103 -0.00154
S10 0.00221 -0.00129 -0.00121
S11 0.00184 -0.00181 -0.00245
S12 0.00042 -0.00148 0.00039
S13 -0.00017 0.00055 -0.00018
S14 -0.00014 -0.00025 0.00046
S15 0.00031 -0.00186 -0.00113
S16 0.00217 -0.00038 0.00014
S17 0.00306 -0.00081 -0.00164
S18 -0.00441 0.00261 -0.00031
S19 0.00295 -0.00032 0.00034
S20 -0.00111 0.00873 -0.00456
S21 -0.07034 -0.00626 -0.05409
S22 0.00002 0.00188 0.00147
S23 0.00936 0.02422 0.02056
S24 0.04394 -0.00249 0.01703
S25 0.00286 0.00094 0.00386
S26 -0.00171 0.00243 -0.00190
S27 -0.00165 0.00122 0.00029
S28 0.00297 -0.00599 0.00486
S29 0.00255 -0.00233 0.00003
S30 0.00084 -0.00009 -0.00042
S31 -0.00050 -0.00003 0.00021
S32 -0.00021 0.00223 0.00077
S33 -0.00036 0.00053 0.00073
S34 0.00101 0.00013 0.00077
S35 0.00215 -0.00001 -0.00215
S36 -0.00225 0.00223 0.00010
Mn1 -0.00009 -0.00069 -0.00437
Mn2 0.00098 -0.00324 0.00229
Mn3 -0.00008 -0.00007 -0.00082
Mn4 -0.00161 0.00032 -0.00007
Mn5 -0.00077 -0.00028 0.00006
Mn6 0.00271 -0.00825 0.00445
Mn7 -0.00002 -0.00013 0.00069
Mn8 -0.00203 -0.00059 0.00128

S21 moved by -0.00463 -0.00299 -0.01395
O1 -0.00052 0.00041 0.00417
O2 -0.00169 -0.00147 0.00208
O3 0.00194 0.00361 -0.00442
O4 0.00168 0.00267 -0.00422
Si1 0.00085 -0.00020 0.00477
Si2 0.00043 -0.00110 0.00162
Si3 -0.00074 0.00287 -0.00035
Si4 0.00014 0.00164 0.00156
Si5 0.00178 0.00218 -0.00147
Si6 -0.00156 -0.00060 0.00040
Si7 -0.00013 0.00124 0.00398
Si8 -0.01260 -0.00467 -0.00538
Si9 -0.00037 0.01164 0.00009
Si10 0.00108 0.00154 0.00059
Si11 -0.00003 -0.00060 0.00181
Si12 -0.00321 -0.00328 0.00062
S1 0.00334 -0.00048 0.00053
S2 -0.00106 0.00158 -0.00287
S3 -0.00091 -0.00152 0.00312
S4 -0.00042 0.00066 0.00015
S5 -0.00027 0.00173 -0.00077
S6 0.00089 -0.00060 0.00007
S7 -0.00144 0.00014 0.00065
S8 0.00034 0.00083 -0.00064
S9 -0.00209 0.00169 -0.00136
S10 0.00166 -0.00240 -0.00178
S11 0.00177 -0.00174 -0.00260
S12 -0.00067 -0.00133 -0.00015
S13 -0.00112 0.00024 -0.00040
S14 -0.00040 -0.00022 0.00033
S15 0.00205 -0.00197 -0.00101
S16 0.00213 -0.00035 -0.00070
S17 0.00231 -0.00133 -0.00283
S18 -0.00443 0.00221 -0.00065
S19 0.00288 -0.00119 0.00009
S20 -0.00088 0.00883 -0.00507
S21 0.07149 0.00415 0.05293
S22 -0.00166 -0.00004 0.00037
S23 -0.00873 -0.01974 -0.01550
S24 -0.04475 0.00275 -0.01462
S25 -0.00250 -0.00065 -0.00567
S26 -0.00081 0.00260 -0.00026
S27 -0.00590 -0.00027 -0.00169
S28 0.00170 -0.00036 -0.00723
S29 0.00149 -0.00278 -0.00123
S30 0.00096 -0.00028 -0.00061
S31 -0.00082 -0.00002 0.00029
S32 -0.00003 0.00139 0.00160
S33 -0.00034 0.00042 0.00051
S34 0.00133 -0.00020 0.00083
S35 0.00113 -0.00005 -0.00473
S36 -0.00180 0.00177 -0.00014
Mn1 -0.00103 0.00084 -0.00195
Mn2 0.00212 -0.00329 0.00170
Mn3 0.00028 0.00041 -0.00046
Mn4 -0.00150 0.00033 0.00052
Mn5 -0.00058 -0.00016 -0.00124
Mn6 0.00275 -0.00859 0.00482
Mn7 -0.00288 0.00027 -0.00051
Mn8 -0.00063 0.00082 0.00231

S22 moved by 0.01500 -0.00002 0.00000
O1 0.00073 0.00011 0.00187
O2 -0.00206 -0.00184 0.00286
O3 0.03247 0.01782 -0.00874
O4 0.00136 0.00572 -0.00511
Si1 0.00005 -0.00041 0.00305
Si2 -0.00527 -0.01050 0.01092
Si3 -0.00005 0.00190 0.00048
Si4 -0.00250 0.00357 0.00416
Si5 0.00242 0.00173 -0.00293
Si6 -0.00187 -0.00023 -0.00074
Si7 0.00816 0.00433 0.00905
Si8 -0.00023 -0.00108 -0.00436
Si9 0.15083 -0.03518 0.02022
Si10 0.00079 -0.00237 0.00476
Si11 0.00739 -0.00872 -0.00022
Si12 -0.00564 -0.00415 0.00264
S1 0.00486 -0.00199 -0.00004
S2 -0.00056 0.00193 -0.00245
S3 0.00006 -0.00136 0.00310
S4 -0.00069 0.00096 0.00018
S5 -0.00051 0.00190 -0.00116
S6 0.00044 -0.00026 -0.00108
S7 0.00144 0.00117 -0.00116
S8 0.00144 -0.00028 -0.00119
S9 -0.00131 0.00296 -0.00178
S10 0.00173 -0.00195 -0.00148
S11 0.00426 -0.00530 0.00135
S12 0.00072 -0.00164 0.00037
S13 -0.00019 0.00030 -0.00046
S14 -0.00035 -0.00021 0.00072
S15 0.00101 -0.00181 -0.00026
S16 0.00187 -0.00035 0.00013
S17 -0.00098 -0.00026 -0.00341
S18 -0.00454 0.00271 0.00004
S19 0.00267 -0.00058 -0.00012
S20 -0.00197 0.00828 -0.00594
S21 -0.00036 0.00398 -0.00004
S22 -0.24831 0.00080 -0.02552
S23 0.00969 -0.00493 0.01058
S24 0.00244 -0.00096 0.00358
S25 0.00173 0.00115 -0.00138
S26 0.00271 0.00268 -0.00843
S27 -0.00266 0.00099 0.00037
S28 0.00969 -0.01250 -0.00520
S29 0.00135 -0.00147 -0.00196
S30 0.00124 0.00107 -0.00005
S31 0.00062 -0.00025 0.00002
S32 -0.00024 0.00197 0.00072
S33 -0.00086 0.00080 0.00207
S34 -0.00308 0.00081 0.00135
S35 0.00153 -0.00029 -0.00312
S36 0.00628 0.01610 0.00395
Mn1 -0.00118 -0.00061 -0.00337
Mn2 -0.00086 -0.00264 0.00223
Mn3 0.00012 0.00124 -0.00226
Mn4 0.00747 0.00377 0.00782
Mn5 -0.00123 -0.00052 -0.00081
Mn6 0.00192 -0.00820 0.00505
Mn7 0.01650 0.02250 -0.01073
Mn8 -0.00046 -0.00039 0.00182

S22 moved by -0.01500 0.00002 0.00000
O1 0.00122 0.00123 -0.00028
O2 -0.00135 -0.00097 0.00159
O3 -0.03277 -0.01829 0.00746
O4 0.00188 -0.00005 -0.00319
Si1 -0.00047 -0.00102 0.00384
Si2 0.00796 0.01086 -0.00848
Si3 -0.00217 0.00066 0.00072
Si4 0.00286 -0.00012 -0.00131
Si5 0.00162 0.00177 -0.00071
Si6 -0.00159 -0.00070 0.00095
Si7 -0.01075 -0.00440 -0.00292
Si8 0.00310 0.00097 0.00361
Si9 -0.16830 0.03760 -0.02238
Si10 -0.00167 0.00227 -0.00037
Si11 -0.00636 0.00669 0.00325
Si12 -0.00072 -0.00281 -0.00105
S1 0.00171 0.00100 0.00117
S2 -0.00091 0.00208 -0.00308
S3 -0.00204 -0.00152 0.00272
S4 0.00066 0.00130 -0.00009
S5 -0.00011 0.00185 -0.00022
S6 0.00123 -0.00116 0.00179
S7 -0.00462 -0.00113 0.00254
S8 -0.00066 0.00179 -0.00003
S9 -0.00302 -0.00026 -0.00111
S10 0.00214 -0.00173 -0.00151
S11 -0.00067 0.00175 -0.00637
S12 -0.00098 -0.00118 -0.00013
S13 -0.00106 0.00048 -0.00013
S14 -0.00019 -0.00026 0.00007
S15 0.00135 -0.00202 -0.00188
S16 0.00243 -0.00038 -0.00069
S17 0.00642 -0.00197 -0.00117
S18 -0.00430 0.00212 -0.00099
S19 0.00315 -0.00094 0.00056
S20 0.00001 0.00927 -0.00367
S21 0.00097 -0.00481 -0.00039
S22 0.26033 -0.00313 0.02975
S23 -0.00933 0.00844 -0.00585
S24 -0.00282 0.00071 -0.00164
S25 -0.00134 -0.00087 -0.00040
S26 -0.00524 0.00236 0.00624
S27 -0.00470 0.00012 -0.00158
S28 -0.00516 0.00647 0.00256
S29 0.00261 -0.00367 0.00079
S30 0.00056 -0.00144 -0.00099
S31 -0.00195 0.00021 0.00046
S32 0.00001 0.00165 0.00165
S33 0.00016 0.00015 -0.00081
S34 0.00544 -0.00097 0.00022
S35 0.00175 0.00018 -0.00377
S36 -0.01021 -0.01196 -0.00395
Mn1 0.00003 0.00080 -0.00296
Mn2 0.00396 -0.00392 0.00177
Mn3 0.00007 -0.00091 0.00098
Mn4 -0.01021 -0.00284 -0.00664
Mn5 -0.00013 0.00008 -0.00035
Mn6 0.00354 -0.00864 0.00421
Mn7 -0.01916 -0.02144 0.01041
Mn8 -0.00220 0.00064 0.00173

S22 moved by 0.00208 0.01485 0.00002
O1 0.00131 0.00142 0.00037
O2 -0.00232 -0.00235 0.00309
O3 0.02638 0.00815 -0.00493
O4 0.00347 0.00563 -0.00502
Si1 -0.00007 -0.00087 0.00363
Si2 -0.00210 -0.00641 0.00686
Si3 -0.00076 0.00105 0.00139
Si4 0.00025 0.00163 0.00267
Si5 0.00201 0.00240 -0.00347
Si6 -0.00148 0.00015 -0.00062
Si7 0.00107 0.00046 -0.00044
Si8 0.00089 -0.00092 -0.00092
Si9 -0.02832 0.02464 -0.00478
Si10 -0.00092 0.00071 0.00319
Si11 -0.00249 -0.00374 -0.00005
Si12 -0.00395 -0.00602 0.00055
S1 0.00256 0.00234 0.00057
S2 -0.00068 0.00187 -0.00255
S3 -0.00071 -0.00102 0.00345
S4 -0.00023 0.00128 -0.00020
S5 -0.00038 0.00180 -0.00164
S6 0.00072 -0.00035 -0.00049
S7 -0.00024 0.00088 -0.00019
S8 0.00022 0.00108 -0.00094
S9 -0.00195 0.00266 -0.00152
S10 0.00182 -0.00185 -0.00165
S11 0.00112 -0.00148 -0.00394
S12 0.00070 -0.00153 0.00016
S13 -0.00073 0.00023 -0.00007
S14 -0.00010 -0.00032 0.00055
S15 0.00090 -0.00182 -0.00016
S16 0.00227 -0.00033 -0.00015
S17 0.00166 -0.00065 0.00181
S18 -0.00441 0.00290 -0.00011
S19 0.00293 -0.00093 0.00014
S20 -0.00143 0.00912 -0.00427
S21 0.00103 0.00022 0.00058
S22 -0.03582 -0.09277 0.01509
S23 -0.00096 -0.00294 0.00188
S24 0.00045 -0.00042 0.00158
S25 0.00068 0.00015 -0.00096
S26 -0.00009 0.00165 -0.00218
S27 -0.00359 0.00076 -0.00037
S28 -0.00300 -0.00428 -0.00085
S29 0.00213 -0.00177 -0.00202
S30 0.00076 0.00026 -0.00047
S31 -0.00085 0.00063 0.00027
S32 -0.00019 0.00211 0.00118
S33 -0.00014 0.00028 0.00137
S34 0.00145 0.00724 0.00467
S35 0.00153 0.00013 -0.00343
S36 0.00324 0.00507 0.00154
Mn1 -0.00051 -0.00030 -0.00388
Mn2 0.00108 -0.00276 0.00185
Mn3 -0.00011 -0.00002 -0.00031
Mn4 0.00819 0.00908 0.01687
Mn5 -0.00088 -0.00077 -0.00103
Mn6 0.00295 -0.00964 0.00489
Mn7 0.02648 0.04917 -0.02891
Mn8 -0.00083 -0.00088 0.00233

S22 moved by -0.00208 -0.01485 -0.00002
O1 0.00064 -0.00009 0.00125
O2 -0.00109 -0.00046 0.00135
O3 -0.02594 -0.00815 0.00354
O4 -0.00021 0.00003 -0.00329
Si1 -0.00034 -0.00057 0.00326
Si2 0.00473 0.00664 -0.00429
Si3 -0.00147 0.00151 -0.00021
Si4 0.00010 0.00182 0.00021
Si5 0.00203 0.00109 -0.00015
Si6 -0.00197 -0.00109 0.00083
Si7 -0.00347 -0.00047 0.00665
Si8 0.00196 0.00081 0.00012
Si9 0.02490 -0.02585 0.00497
Si10 0.00005 -0.00083 0.00124
Si11 0.00343 0.00174 0.00308
Si12 -0.00242 -0.00095 0.00105
S1 0.00407 -0.00338 0.00057
S2 -0.00079 0.00214 -0.00298
S3 -0.00125 -0.00188 0.00237
S4 0.00020 0.00098 0.00030
S5 -0.00024 0.00196 0.00027
S6 0.00094 -0.00106 0.00118
S7 -0.00292 -0.00083 0.00156
S8 0.00056 0.00042 -0.00027
S9 -0.00238 0.00007 -0.00138
S10 0.00205 -0.00183 -0.00133
S11 0.00248 -0.00207 -0.00109
S12 -0.00097 -0.00129 0.00008
S13 -0.00052 0.00055 -0.00051
S14 -0.00045 -0.00015 0.00024
S15 0.00146 -0.00202 -0.00200
S16 0.00203 -0.00040 -0.00041
S17 0.00369 -0.00152 -0.00629
S18 -0.00443 0.00192 -0.00086
S19 0.00290 -0.00059 0.00030
S20 -0.00056 0.00842 -0.00535
S21 -0.00043 -0.00097 -0.00098
S22 0.03137 0.09348 -0.01186
S23 0.00156 0.00626 0.00316
S24 -0.00079 0.00016 0.00039
S25 -0.00028 0.00013 -0.00082
S26 -0.00244 0.00340 0.00001
S27 -0.00375 0.00036 -0.00082
S28 0.00768 -0.00202 -0.00188
S29 0.00183 -0.00334 0.00082
S30 0.00104 -0.00063 -0.00055
S31 -0.00047 -0.00068 0.00021
S32 -0.00004 0.00152 0.00119
S33 -0.00055 0.00066 -0.00011
S34 0.00089 -0.00713 -0.00300
S35 0.00175 -0.00024 -0.00346
S36 -0.00724 -0.00105 -0.00159
Mn1 -0.00065 0.00047 -0.00246
Mn2 0.00199 -0.00380 0.00216
Mn3 0.00030 0.00035 -0.00097
Mn4 -0.01114 -0.00866 -0.01628
Mn5 -0.00048 0.00032 -0.00013
Mn6 0.00251 -0.00720 0.00437
Mn7 -0.02764 -0.04717 0.02740
Mn8 -0.00182 0.00113 0.00123

S22 moved by 0.00463 0.00299 0.01395
O1 0.00024 -0.00061 0.00265
O2 -0.00224 -0.00184 0.00326
O3 0.01178 0.00610 -0.01034
O4 0.00206 0.00499 -0.00526
Si1 -0.00015 -0.00061 0.00258
Si2 -0.00114 -0.00406 0.00521
Si3 -0.00064 0.00217 -0.00089
Si4 -0.00126 0.00342 0.00365
Si5 0.00197 0.00199 -0.00362
Si6 -0.00127 -0.00123 -0.00203
Si7 0.00356 -0.00226 0.00629
Si8 0.00131 -0.00112 -0.00501
Si9 0.05481 -0.00985 0.03270
Si10 -0.00102 -0.00018 0.00103
Si11 0.00269 -0.00533 0.00052
Si12 -0.00419 -0.00398 0.00302
S1 0.00387 -0.00146 -0.00011
S2 -0.00070 0.00240 -0.00265
S3 -0.00052 -0.00125 0.00292
S4 -0.00015 0.00084 0.00064
S5 -0.00034 0.00171 -0.00021
S6 0.00076 -0.00059 -0.00042
S7 -0.00018 0.00038 -0.00026
S8 0.00094 -0.00006 -0.00082
S9 -0.00178 0.00201 -0.00181
S10 0.00191 -0.00181 -0.00120
S11 0.00415 -0.00474 0.00049
S12 0.00091 -0.00197 0.00051
S13 -0.00067 0.00059 0.00090
S14 0.00009 0.00002 0.00120
S15 0.00083 -0.00152 0.00044
S16 0.00207 -0.00032 0.00025
S17 -0.00228 0.00654 0.00804
S18 -0.00443 0.00268 0.00048
S19 0.00299 0.00001 0.00090
S20 -0.00192 0.00977 -0.00541
S21 -0.00018 0.00574 -0.00034
S22 -0.10456 -0.00168 -0.09006
S23 0.01491 -0.00802 0.01196
S24 0.00327 -0.00154 0.00445
S25 0.00078 0.00056 0.00036
S26 -0.00384 0.00295 0.00146
S27 -0.00310 0.00134 0.00160
S28 -0.00031 -0.00378 -0.00523
S29 0.00149 -0.00338 0.00001
S30 0.00057 0.00054 -0.00030
S31 -0.00038 0.00009 -0.00039
S32 -0.00034 0.00224 0.00052
S33 -0.00031 0.00072 0.00131
S34 0.00009 0.00253 0.00024
S35 0.00180 -0.00042 -0.00327
S36 0.00367 0.00956 0.00033
Mn1 0.00010 -0.00233 -0.00698
Mn2 0.00075 -0.00441 0.00086
Mn3 0.00013 0.00106 -0.00280
Mn4 0.01581 0.01455 0.03295
Mn5 -0.00102 -0.00033 0.00036
Mn6 0.00255 -0.00888 0.00518
Mn7 -0.00248 -0.00866 0.00899
Mn8 -0.00143 0.00072 0.00112

S22 moved by -0.00463 -0.00299 -0.01395
O1 0.00171 0.00195 -0.00104
O2 -0.00118 -0.00097 0.00119
O3 -0.01106 -0.00607 0.00899
O4 0.00118 0.00066 -0.00305
Si1 -0.00026 -0.00083 0.00431
Si2 0.00376 0.00427 -0.00262
Si3 -0.00159 0.00039 0.00208
Si4 0.00158 0.00004 -0.00078
Si5 0.00207 0.00150 -0.00001
Si6 -0.00218 0.00029 0.00224
Si7 -0.00596 0.00221 -0.00002
Si8 0.00155 0.00101 0.00424
Si9 -0.06064 0.00964 -0.03195
Si10 0.00013 0.00009 0.00337
Si11 -0.00166 0.00329 0.00252
Si12 -0.00219 -0.00297 -0.00139
S1 0.00273 0.00047 0.00121
S2 -0.00077 0.00161 -0.00288
S3 -0.00144 -0.00163 0.00290
S4 0.00012 0.00141 -0.00055
S5 -0.00028 0.00204 -0.00117
S6 0.00090 -0.00082 0.00110
S7 -0.00295 -0.00032 0.00162
S8 -0.00015 0.00156 -0.00040
S9 -0.00255 0.00071 -0.00109
S10 0.00195 -0.00186 -0.00178
S11 -0.00051 0.00117 -0.00549
S12 -0.00117 -0.00085 -0.00027
S13 -0.00059 0.00020 -0.00148
S14 -0.00063 -0.00049 -0.00041
S15 0.00153 -0.00234 -0.00262
S16 0.00223 -0.00041 -0.00080
S17 0.00755 -0.00857 -0.01235
S18 -0.00441 0.00215 -0.00144
S19 0.00284 -0.00153 -0.00046
S20 -0.00007 0.00779 -0.00423
S21 0.00076 -0.00659 -0.00008
S22 0.10285 0.00216 0.08860
S23 -0.01463 0.01158 -0.00720
S24 -0.00367 0.00132 -0.00251
S25 -0.00039 -0.00029 -0.00213
S26 0.00134 0.00208 -0.00360
S27 -0.00425 -0.00022 -0.00278
S28 0.00510 -0.00253 0.00247
S29 0.00247 -0.00173 -0.00121
S30 0.00121 -0.00092 -0.00075
S31 -0.00094 -0.00014 0.00087
S32 0.00011 0.00138 0.00184
S33 -0.00039 0.00023 -0.00005
S34 0.00223 -0.00263 0.00131
S35 0.00148 0.00030 -0.00362
S36 -0.00767 -0.00550 -0.00037
Mn1 -0.00124 0.00248 0.00061
Mn2 0.00234 -0.00215 0.00314
Mn3 0.00006 -0.00072 0.00150
Mn4 -0.01720 -0.01289 -0.03014
Mn5 -0.00035 -0.00011 -0.00152
Mn6 0.00290 -0.00795 0.00409
Mn7 -0.00051 0.00853 -0.00842
Mn8 -0.00122 -0.00047 0.00243

S23 moved by 0.01500 -0.00002 0.00000
O1 0.00030 0.00045 0.00190
O2 -0.00192 -0.00144 0.00269
O3 -0.00266 0.00488 -0.00421
O4 0.00169 0.00308 -0.00440
Si1 0.00025 -0.00076 0.00390
Si2 0.00056 -0.00010 0.00181
Si3 -0.00056 0.00161 0.00018
Si4 -0.00034 0.00217 0.00172
Si5 0.00190 0.00133 -0.00297
Si6 -0.00158 -0.00015 -0.00034
Si7 0.00153 -0.00024 0.00312
Si8 0.00119 -0.00230 -0.00298
Si9 0.01685 -0.00287 0.02011
Si10 -0.00073 0.00081 0.00327
Si11 0.00070 -0.00163 0.00133
Si12 -0.00338 -0.00327 0.00170
S1 0.00340 -0.00073 0.00027
S2 -0.00102 0.00230 -0.00278
S3 -0.00089 -0.00144 0.00281
S4 -0.00019 0.00115 0.00000
S5 -0.00034 0.00184 -0.00056
S6 0.00078 -0.00076 0.00034
S7 -0.00140 -0.00007 0.00066
S8 0.00059 0.00052 -0.00069
S9 -0.00202 0.00159 -0.00147
S10 0.00175 -0.00190 -0.00148
S11 0.00228 -0.00243 -0.00180
S12 0.00052 -0.00149 0.00008
S13 -0.00060 0.00038 -0.00021
S14 -0.00027 -0.00028 0.00048
S15 0.00110 -0.00232 -0.00019
S16 0.00225 -0.00025 -0.00027
S17 0.00193 -0.00054 -0.00216
S18 -0.00441 0.00275 -0.00020
S19 0.00342 -0.00085 -0.00111
S20 -0.00138 0.00819 -0.00559
S21 0.01625 -0.00788 0.00567
S22 0.00874 -0.00174 0.01428
S23 -0.04078 0.03461 -0.02947
S24 0.00608 -0.01831 0.00322
S25 0.00024 0.00037 -0.00173
S26 -0.00090 0.00189 -0.00136
S27 -0.00308 0.00060 0.00227
S28 -0.00303 -0.00557 -0.00474
S29 0.00284 -0.00158 -0.00160
S30 0.00093 -0.00007 -0.00046
S31 -0.00067 -0.00011 0.00007
S32 -0.00040 0.00197 0.00102
S33 -0.00034 0.00052 0.00076
S34 0.00072 0.00013 0.00100
S35 0.00145 0.00057 -0.00368
S36 -0.00171 0.00272 0.00026
Mn1 -0.00061 -0.00022 -0.00315
Mn2 0.00094 -0.00370 0.00136
Mn3 0.00002 0.00032 -0.00103
Mn4 -0.00258 -0.00144 -0.00191
Mn5 -0.00057 -0.00022 -0.00069
Mn6 0.00263 -0.00822 0.00462
Mn7 -0.00405 -0.00139 0.00018
Mn8 -0.00144 -0.00052 0.00215

S23 moved by -0.01500 0.00002 0.00000
O1 0.00165 0.00089 -0.00030
O2 -0.00149 -0.00137 0.00176
O3 0.00328 -0.00487 0.00279
O4 0.00155 0.00257 -0.00389
Si1 -0.00066 -0.00068 0.00298
Si2 0.00209 0.00036 0.00074
Si3 -0.00166 0.00093 0.00102
Si4 0.00067 0.00127 0.00115
Si5 0.00214 0.00217 -0.00065
Si6 -0.00187 -0.00080 0.00055
Si7 -0.00395 0.00018 0.00308
Si8 0.00167 0.00222 0.00216
Si9 -0.02162 0.00207 -0.02089
Si10 -0.00013 -0.00089 0.00116
Si11 0.00028 -0.00040 0.00170
Si12 -0.00300 -0.00369 -0.00012
S1 0.00320 -0.00025 0.00085
S2 -0.00045 0.00171 -0.00275
S3 -0.00108 -0.00145 0.00301
S4 0.00016 0.00111 0.00008
S5 -0.00028 0.00192 -0.00083
S6 0.00088 -0.00065 0.00035
S7 -0.00176 0.00012 0.00070
S8 0.00019 0.00099 -0.00053
S9 -0.00231 0.00114 -0.00143
S10 0.00211 -0.00178 -0.00150
S11 0.00133 -0.00111 -0.00325
S12 -0.00080 -0.00134 0.00016
S13 -0.00066 0.00041 -0.00037
S14 -0.00027 -0.00019 0.00031
S15 0.00131 -0.00150 -0.00194
S16 0.00204 -0.00048 -0.00029
S17 0.00343 -0.00160 -0.00231
S18 -0.00443 0.00208 -0.00077
S19 0.00239 -0.00067 0.00153
S20 -0.00062 0.00937 -0.00404
S21 -0.01565 0.00657 -0.00624
S22 -0.01029 0.00349 -0.01231
S23 0.04142 -0.03073 0.03578
S24 -0.00634 0.01826 -0.00138
S25 0.00014 -0.00010 -0.00006
S26 -0.00161 0.00314 -0.00080
S27 -0.00428 0.00053 -0.00351
S28 0.00773 -0.00073 0.00193
S29 0.00116 -0.00350 0.00037
S30 0.00086 -0.00030 -0.00057
S31 -0.00065 0.00007 0.00042
S32 0.00018 0.00164 0.00136
S33 -0.00036 0.00042 0.00049
S34 0.00162 -0.00022 0.00060
S35 0.00183 -0.00070 -0.00320
S36 -0.00234 0.00127 -0.00029
Mn1 -0.00053 0.00039 -0.00318
Mn2 0.00213 -0.00285 0.00264
Mn3 0.00017 0.00000 -0.00024
Mn4 -0.00050 0.00210 0.00237
Mn5 -0.00079 -0.00023 -0.00047
Mn6 0.00282 -0.00862 0.00464
Mn7 0.00112 0.00156 0.00000
Mn8 -0.00121 0.00075 0.00141

S23 moved by 0.00208 0.01485 0.00002
O1 0.00222 0.00130 -0.00088
O2 -0.00142 -0.00112 0.00194
O3 0.00476 0.01270 -0.02133
O4 0.00152 0.00254 -0.00383
Si1 0.00143 -0.00199 0.00431
Si2 -0.00188 -0.00430 0.00410
Si3 -0.00151 0.00102 0.00152
Si4 -0.00031 0.00116 0.00195
Si5 0.00176 0.00145 -0.00157
Si6 -0.00192 -0.00097 0.00027
Si7 -0.00341 0.00008 0.00280
Si8 -0.00114 0.00167 0.00819
Si9 0.00060 0.01956 0.02348
Si10 0.00078 0.00150 0.00280
Si11 0.00027 -0.00041 0.00155
Si12 -0.00296 -0.00379 0.00004
S1 0.00352 -0.00015 0.00077
S2 -0.00119 0.00358 -0.00240
S3 -0.00063 -0.00178 0.00307
S4 -0.00011 0.00098 -0.00017
S5 -0.00038 0.00211 -0.00105
S6 0.00087 -0.00034 -0.00102
S7 -0.00103 0.00043 0.00044
S8 0.00038 0.00103 -0.00081
S9 -0.00182 0.00255 -0.00141
S10 0.00184 -0.00164 -0.00176
S11 0.00167 -0.00145 -0.00304
S12 0.00018 -0.00133 0.00031
S13 -0.00069 0.00039 -0.00033
S14 -0.00027 -0.00015 0.00033
S15 0.00027 0.00054 -0.00139
S16 0.00216 -0.00022 -0.00067
S17 0.00306 -0.00167 -0.00280
S18 -0.00438 0.00247 -0.00070
S19 0.00272 -0.00081 0.00000
S20 -0.00054 0.00937 -0.00436
S21 0.00905 0.17005 -0.01506
S22 -0.00612 -0.00309 -0.00474
S23 0.02805 -0.21140 0.01591
S24 -0.03439 0.00689 -0.00679
S25 -0.00022 -0.00043 -0.00159
S26 -0.00212 0.00169 -0.00086
S27 -0.00280 -0.00086 -0.00088
S28 0.00254 -0.00038 0.00424
S29 0.00262 -0.00272 -0.00104
S30 0.00089 -0.00030 -0.00050
S31 -0.00052 0.00021 0.00054
S32 -0.00006 0.00199 0.00107
S33 -0.00034 0.00040 0.00052
S34 0.00127 -0.00024 0.00064
S35 0.00107 0.00252 -0.00455
S36 -0.00249 0.00111 0.00007
Mn1 -0.00062 0.00058 -0.00281
Mn2 0.00077 -0.00322 0.00110
Mn3 0.00011 0.00013 -0.00003
Mn4 -0.00063 0.00123 0.00188
Mn5 -0.00062 -0.00118 -0.00150
Mn6 0.00247 -0.00891 0.00477
Mn7 -0.00078 0.00147 -0.00128
Mn8 -0.00154 0.00010 0.00256

S23 moved by -0.00208 -0.01485 -0.00002
O1 -0.00026 0.00004 0.00248
O2 -0.00200 -0.00170 0.00252
O3 -0.00421 -0.01290 0.02029
O4 0.00173 0.00312 -0.00447
Si1 -0.00185 0.00056 0.00260
Si2 0.00453 0.00455 -0.00155
Si3 -0.00072 0.00154 -0.00032
Si4 0.00066 0.00227 0.00092
Si5 0.00228 0.00206 -0.00209
Si6 -0.00153 0.00003 -0.00005
Si7 0.00093 -0.00015 0.00339
Si8 0.00394 -0.00177 -0.00890
Si9 -0.00516 -0.02032 -0.02381
Si10 -0.00164 -0.00158 0.00162
Si11 0.00071 -0.00162 0.00148
Si12 -0.00341 -0.00318 0.00156
S1 0.00308 -0.00083 0.00035
S2 -0.00028 0.00040 -0.00313
S3 -0.00134 -0.00110 0.00275
S4 0.00008 0.00127 0.00026
S5 -0.00024 0.00165 -0.00033
S6 0.00079 -0.00108 0.00172
S7 -0.00213 -0.00038 0.00093
S8 0.00040 0.00048 -0.00040
S9 -0.00251 0.00016 -0.00149
S10 0.00203 -0.00204 -0.00122
S11 0.00193 -0.00210 -0.00201
S12 -0.00044 -0.00149 -0.00007
S13 -0.00057 0.00039 -0.00025
S14 -0.00028 -0.00032 0.00047
S15 0.00212 -0.00445 -0.00074
S16 0.00214 -0.00051 0.00011
S17 0.00229 -0.00048 -0.00167
S18 -0.00446 0.00236 -0.00026
S19 0.00310 -0.00071 0.00045
S20 -0.00144 0.00820 -0.00525
S21 -0.01052 -0.15860 0.01229
S22 0.00446 0.00498 0.00645
S23 -0.02466 0.20249 -0.00834
S24 0.03353 -0.00693 0.00859
S25 0.00060 0.00070 -0.00021
S26 -0.00039 0.00334 -0.00130
S27 -0.00453 0.00199 -0.00029
S28 0.00211 -0.00580 -0.00686
S29 0.00134 -0.00237 -0.00017
S30 0.00091 -0.00007 -0.00053
S31 -0.00081 -0.00025 -0.00005
S32 -0.00018 0.00164 0.00130
S33 -0.00036 0.00055 0.00073
S34 0.00107 0.00016 0.00095
S35 0.00222 -0.00262 -0.00234
S36 -0.00156 0.00289 -0.00011
Mn1 -0.00052 -0.00041 -0.00353
Mn2 0.00232 -0.00333 0.00291
Mn3 0.00008 0.00020 -0.00125
Mn4 -0.00245 -0.00055 -0.00142
Mn5 -0.00074 0.00074 0.00033
Mn6 0.00299 -0.00794 0.00450
Mn7 -0.00210 -0.00130 0.00148
Mn8 -0.00111 0.00013 0.00101

S23 moved by 0.00463 0.00299 0.01395
O1 0.00013 -0.00086 0.00405
O2 -0.00158 -0.00118 0.00226
O3 -0.00038 -0.00505 0.00169
O4 0.00215 0.00332 -0.00452
Si1 0.00032 -0.00002 0.00315
Si2 0.00256 0.00115 0.00001
Si3 -0.00068 0.00345 -0.00163
Si4 -0.00030 0.00211 0.00143
Si5 0.00203 0.00187 -0.00109
Si6 -0.00173 -0.00212 -0.00129
Si7 -0.00800 -0.00287 0.00027
Si8 0.00049 -0.00650 -0.00673
Si9 0.01827 0.01414 0.15075
Si10 -0.00038 -0.00034 0.00244
Si11 -0.00033 -0.00127 0.00085
Si12 -0.00325 -0.00339 0.00166
S1 0.00336 -0.00073 0.00032
S2 -0.00081 0.00225 -0.00283
S3 -0.00110 -0.00109 0.00288
S4 -0.00040 0.00044 0.00073
S5 -0.00021 0.00157 -0.00021
S6 0.00103 -0.00082 0.00044
S7 -0.00153 -0.00009 0.00073
S8 0.00036 0.00069 -0.00038
S9 -0.00228 0.00111 -0.00149
S10 0.00181 -0.00220 -0.00138
S11 0.00224 -0.00248 -0.00164
S12 -0.00075 -0.00166 -0.00006
S13 -0.00058 0.00063 0.00021
S14 0.00009 0.00007 0.00086
S15 0.00211 -0.00203 -0.00137
S16 0.00193 -0.00060 -0.00041
S17 0.00338 -0.00114 -0.00101
S18 -0.00449 0.00206 -0.00056
S19 0.00182 -0.00028 0.00229
S20 -0.00025 0.01066 -0.00276
S21 0.00018 0.01720 0.02157
S22 0.00855 -0.00237 0.01103
S23 -0.03664 -0.01404 -0.20165
S24 0.00874 -0.00450 0.00440
S25 0.00092 0.00114 -0.00018
S26 -0.00062 0.00281 -0.00147
S27 -0.00095 0.00068 0.00558
S28 0.00530 0.00313 0.01370
S29 0.00154 -0.00224 -0.00114
S30 0.00076 -0.00016 -0.00039
S31 -0.00072 -0.00002 -0.00016
S32 -0.00005 0.00160 0.00112
S33 -0.00023 0.00048 0.00078
S34 0.00227 0.00033 0.00098
S35 0.00158 -0.00074 -0.00405
S36 -0.00151 0.00233 -0.00006
Mn1 -0.00078 -0.00040 -0.00509
Mn2 0.00052 -0.00424 0.00090
Mn3 0.00046 0.00070 -0.00153
Mn4 -0.00300 -0.00113 -0.00163
Mn5 -0.00082 -0.00015 0.00038
Mn6 0.00306 -0.00911 0.00495
Mn7 -0.00309 -0.00129 0.00277
Mn8 -0.00054 0.00123 0.00156

S23 moved by -0.00463 -0.00299 -0.01395
O1 0.00180 0.00216 -0.00240
O2 -0.00183 -0.00163 0.00217
O3 0.00099 0.00490 -0.00281
O4 0.00110 0.00233 -0.00379
Si1 -0.00074 -0.00141 0.00374
Si2 0.00012 -0.00086 0.00248
Si3 -0.00153 -0.00086 0.00279
Si4 0.00063 0.00134 0.00143
Si5 0.00203 0.00163 -0.00249
Si6 -0.00173 0.00119 0.00150
Si7 0.00549 0.00278 0.00588
Si8 0.00233 0.00635 0.00578
Si9 -0.02168 -0.01595 -0.14089
Si10 -0.00053 0.00020 0.00197
Si11 0.00130 -0.00075 0.00218
Si12 -0.00313 -0.00356 -0.00006
S1 0.00324 -0.00025 0.00080
S2 -0.00065 0.00175 -0.00271
S3 -0.00087 -0.00179 0.00294
S4 0.00036 0.00181 -0.00063
S5 -0.00040 0.00218 -0.00117
S6 0.00063 -0.00059 0.00027
S7 -0.00164 0.00014 0.00065
S8 0.00043 0.00081 -0.00083
S9 -0.00206 0.00160 -0.00141
S10 0.00205 -0.00148 -0.00160
S11 0.00136 -0.00107 -0.00339
S12 0.00047 -0.00114 0.00030
S13 -0.00066 0.00015 -0.00079
S14 -0.00063 -0.00054 -0.00007
S15 0.00026 -0.00181 -0.00081
S16 0.00236 -0.00013 -0.00015
S17 0.00198 -0.00100 -0.00344
S18 -0.00435 0.00275 -0.00042
S19 0.00406 -0.00123 -0.00188
S20 -0.00173 0.00692 -0.00684
S21 -0.00007 -0.01866 -0.02214
S22 -0.00993 0.00408 -0.00898
S23 0.03633 0.01933 0.19659
S24 -0.00879 0.00429 -0.00235
S25 -0.00051 -0.00085 -0.00157
S26 -0.00188 0.00224 -0.00070
S27 -0.00650 0.00049 -0.00696
S28 -0.00067 -0.00922 -0.01606
S29 0.00241 -0.00287 -0.00006
S30 0.00103 -0.00021 -0.00064
S31 -0.00060 -0.00002 0.00064
S32 -0.00018 0.00202 0.00125
S33 -0.00046 0.00047 0.00048
S34 0.00008 -0.00040 0.00062
S35 0.00170 0.00061 -0.00283
S36 -0.00253 0.00166 0.00002
Mn1 -0.00038 0.00057 -0.00129
Mn2 0.00255 -0.00233 0.00312
Mn3 -0.00026 -0.00037 0.00024
Mn4 -0.00010 0.00177 0.00206
Mn5 -0.00054 -0.00028 -0.00152
Mn6 0.00241 -0.00773 0.00432
Mn7 0.00016 0.00142 -0.00253
Mn8 -0.00211 -0.00097 0.00199

S24 moved by 0.01500 -0.00002 0.00000
O1 -0.00011 0.00141 -0.00307
O2 -0.00132 -0.00100 0.00192
O3 -0.00046 -0.00219 0.00245
O4 0.00176 0.00310 -0.00419
Si1 0.00061 -0.00056 0.00465
Si2 0.00229 0.00150 -0.00007
Si3 -0.00028 0.00181 -0.00093
Si4 0.00015 0.00215 0.00109
Si5 0.00186 0.00176 -0.00081
Si6 -0.00248 -0.00094 -0.00031
Si7 -0.00136 -0.00054 0.00235
Si8 0.01320 -0.00521 -0.02001
Si9 -0.00322 -0.00105 -0.01208
Si10 -0.00511 0.00149 0.00656
Si11 0.00057 -0.00145 0.00103
Si12 -0.00353 -0.00346 0.00109
S1 0.00333 -0.00070 0.00046
S2 -0.00100 0.00204 -0.00321
S3 -0.00107 -0.00125 0.00278
S4 -0.00039 0.00107 0.00000
S5 -0.00034 0.00187 -0.00043
S6 0.00086 -0.00082 0.00073
S7 -0.00179 -0.00018 0.00088
S8 0.00049 0.00050 -0.00045
S9 -0.00232 0.00096 -0.00130
S10 0.00150 -0.00223 -0.00161
S11 0.00196 -0.00206 -0.00218
S12 -0.00075 -0.00135 -0.00019
S13 -0.00020 0.00080 -0.00015
S14 -0.00015 -0.00025 0.00043
S15 0.00200 -0.00219 -0.00139
S16 0.00203 -0.00044 -0.00053
S17 0.00237 -0.00072 -0.00163
S18 -0.00433 0.00232 -0.00081
S19 0.00413 -0.00042 0.00003
S20 -0.00111 0.00926 -0.00382
S21 0.16251 0.00225 -0.00470
S22 0.00181 0.00118 0.00371
S23 0.00657 -0.03375 0.01754
S24 -0.19123 0.03190 0.00978
S25 0.00582 0.00393 0.00824
S26 0.00388 0.00514 -0.00176
S27 -0.00384 0.00081 -0.00027
S28 0.00231 -0.00180 -0.00032
S29 0.00555 -0.00364 -0.00225
S30 0.00090 -0.00005 -0.00039
S31 -0.00054 -0.00011 0.00026
S32 -0.00010 0.00137 0.00156
S33 -0.00033 0.00050 0.00083
S34 0.00105 0.00015 0.00111
S35 0.00177 0.00106 -0.00380
S36 -0.00182 0.00242 0.00019
Mn1 0.00011 -0.00112 -0.00468
Mn2 0.00197 -0.00477 0.00252
Mn3 0.00004 0.00039 -0.00083
Mn4 -0.00204 -0.00027 -0.00092
Mn5 -0.00033 0.00007 -0.00064
Mn6 0.00291 -0.00816 0.00444
Mn7 -0.00294 0.00010 0.00046
Mn8 -0.00182 -0.00064 0.00264

S24 moved by -0.01500 0.00002 0.00000
O1 0.00210 -0.00001 0.00470
O2 -0.00209 -0.00182 0.00253
O3 0.00111 0.00218 -0.00384
O4 0.00149 0.00255 -0.00411
Si1 -0.00101 -0.00087 0.00224
Si2 0.00036 -0.00125 0.00261
Si3 -0.00193 0.00079 0.00209
Si4 0.00018 0.00128 0.00179
Si5 0.00219 0.00174 -0.00281
Si6 -0.00098 0.00001 0.00053
Si7 -0.00108 0.00048 0.00385
Si8 -0.01075 0.00528 0.01999
Si9 -0.00118 0.00040 0.01220
Si10 0.00429 -0.00159 -0.00220
Si11 0.00041 -0.00058 0.00199
Si12 -0.00283 -0.00351 0.00050
S1 0.00327 -0.00028 0.00066
S2 -0.00046 0.00197 -0.00232
S3 -0.00090 -0.00163 0.00304
S4 0.00035 0.00117 0.00010
S5 -0.00027 0.00188 -0.00095
S6 0.00080 -0.00059 -0.00004
S7 -0.00137 0.00024 0.00048
S8 0.00029 0.00101 -0.00076
S9 -0.00201 0.00176 -0.00160
S10 0.00237 -0.00146 -0.00137
S11 0.00164 -0.00148 -0.00287
S12 0.00048 -0.00145 0.00043
S13 -0.00104 -0.00003 -0.00043
S14 -0.00040 -0.00022 0.00036
S15 0.00037 -0.00164 -0.00076
S16 0.00226 -0.00029 -0.00003
S17 0.00299 -0.00142 -0.00283
S18 -0.00451 0.00251 -0.00015
S19 0.00168 -0.00110 0.00041
S20 -0.00087 0.00829 -0.00580
S21 -0.14972 -0.00540 0.00502
S22 -0.00345 0.00068 -0.00189
S23 -0.00579 0.03663 -0.01231
S24 0.17896 -0.02941 -0.00917
S25 -0.00567 -0.00372 -0.01033
S26 -0.00647 -0.00021 -0.00039
S27 -0.00342 0.00027 -0.00087
S28 0.00239 -0.00446 -0.00245
S29 -0.00161 -0.00146 0.00105
S30 0.00090 -0.00032 -0.00063
S31 -0.00078 0.00007 0.00023
S32 -0.00013 0.00225 0.00080
S33 -0.00037 0.00045 0.00043
S34 0.00129 -0.00023 0.00049
S35 0.00152 -0.00117 -0.00309
S36 -0.00223 0.00157 -0.00022
Mn1 -0.00129 0.00131 -0.00167
Mn2 0.00109 -0.00179 0.00149
Mn3 0.00016 -0.00006 -0.00045
Mn4 -0.00105 0.00094 0.00136
Mn5 -0.00104 -0.00052 -0.00051
Mn6 0.00254 -0.00868 0.00482
Mn7 0.00004 0.00006 -0.00026
Mn8 -0.00081 0.00089 0.00092

S24 moved by 0.00208 0.01485 0.00002
O1 0.00409 0.00043 -0.01205
O2 -0.00143 -0.00114 0.00211
O3 -0.00005 -0.00058 0.00049
O4 0.00180 0.00303 -0.00423
Si1 -0.00049 -0.00206 0.00387
Si2 0.00158 0.00045 0.00131
Si3 -0.00283 -0.00228 0.00209
Si4 0.00039 0.00175 0.00140
Si5 0.00197 0.00118 -0.00206
Si6 -0.00227 0.00009 0.00021
Si7 -0.00148 0.00018 0.00213
Si8 0.00213 0.02962 0.03888
Si9 -0.00316 -0.00125 0.00113
Si10 0.00036 0.00171 0.00306
Si11 0.00030 -0.00162 0.00110
Si12 -0.00343 -0.00343 0.00111
S1 0.00327 -0.00059 0.00047
S2 -0.00098 0.00268 -0.00300
S3 -0.00092 -0.00160 0.00274
S4 0.00047 0.00146 -0.00008
S5 -0.00033 0.00230 -0.00081
S6 0.00070 -0.00073 0.00040
S7 -0.00172 -0.00006 0.00070
S8 0.00040 0.00071 -0.00071
S9 -0.00226 0.00125 -0.00145
S10 0.00217 -0.00118 -0.00152
S11 0.00174 -0.00166 -0.00260
S12 0.00001 -0.00134 0.00006
S13 0.00026 0.00042 -0.00026
S14 -0.00027 -0.00033 0.00047
S15 0.00120 -0.00164 -0.00084
S16 0.00236 0.00008 -0.00046
S17 0.00279 -0.00105 -0.00114
S18 -0.00434 0.00274 -0.00041
S19 0.00281 -0.00121 0.00020
S20 -0.00090 0.00850 -0.00443
S21 0.00995 0.01848 -0.00371
S22 -0.00127 0.00078 0.00010
S23 -0.01689 0.00623 0.00392
S24 0.00468 -0.05641 -0.03905
S25 0.00001 -0.00171 -0.00243
S26 0.00204 0.00280 -0.00116
S27 -0.00384 0.00758 0.01321
S28 0.00257 -0.00297 -0.00111
S29 0.00332 -0.00295 -0.00118
S30 0.00089 -0.00011 -0.00061
S31 -0.00064 0.00000 0.00045
S32 -0.00031 0.00191 0.00123
S33 -0.00034 0.00063 0.00099
S34 0.00119 -0.00010 0.00104
S35 0.00236 0.00116 -0.00360
S36 -0.00227 0.00211 0.00038
Mn1 -0.00325 0.00068 -0.00487
Mn2 -0.00049 -0.00514 0.00330
Mn3 -0.00009 -0.00015 -0.00050
Mn4 -0.00109 0.00043 0.00008
Mn5 -0.00030 -0.00036 -0.00094
Mn6 0.00287 -0.00817 0.00467
Mn7 -0.00098 0.00093 -0.00029
Mn8 -0.00205 -0.00046 0.00221

S24 moved by -0.00208 -0.01485 -0.00002
O1 -0.00218 0.00084 0.01372
O2 -0.00199 -0.00168 0.00234
O3 0.00069 0.00053 -0.00188
O4 0.00145 0.00265 -0.00408
Si1 0.00009 0.00062 0.00304
Si2 0.00109 -0.00019 0.00122
Si3 0.00065 0.00489 -0.00091
Si4 -0.00006 0.00170 0.00148
Si5 0.00207 0.00232 -0.00159
Si6 -0.00118 -0.00102 -0.00001
Si7 -0.00097 -0.00026 0.00405
Si8 0.00070 -0.02908 -0.03929
Si9 -0.00126 0.00066 -0.00094
Si10 -0.00127 -0.00175 0.00135
Si11 0.00068 -0.00042 0.00192
Si12 -0.00294 -0.00356 0.00050
S1 0.00333 -0.00039 0.00065
S2 -0.00050 0.00133 -0.00253
S3 -0.00105 -0.00128 0.00308
S4 -0.00051 0.00079 0.00017
S5 -0.00029 0.00144 -0.00057
S6 0.00096 -0.00068 0.00029
S7 -0.00144 0.00011 0.00066
S8 0.00039 0.00080 -0.00051
S9 -0.00207 0.00148 -0.00145
S10 0.00169 -0.00249 -0.00147
S11 0.00187 -0.00190 -0.00245
S12 -0.00027 -0.00147 0.00018
S13 -0.00152 0.00036 -0.00031
S14 -0.00028 -0.00014 0.00033
S15 0.00116 -0.00219 -0.00129
S16 0.00194 -0.00080 -0.00010
S17 0.00257 -0.00109 -0.00333
S18 -0.00450 0.00209 -0.00055
S19 0.00302 -0.00032 0.00025
S20 -0.00109 0.00906 -0.00519
S21 -0.01012 -0.01908 0.00327
S22 -0.00035 0.00106 0.00173
S23 0.01758 -0.00288 0.00117
S24 -0.00444 0.05545 0.04081
S25 0.00038 0.00193 0.00061
S26 -0.00457 0.00223 -0.00099
S27 -0.00345 -0.00658 -0.01464
S28 0.00214 -0.00330 -0.00163
S29 0.00060 -0.00217 -0.00004
S30 0.00091 -0.00025 -0.00041
S31 -0.00068 -0.00003 0.00004
S32 0.00007 0.00171 0.00114
S33 -0.00036 0.00032 0.00026
S34 0.00116 0.00002 0.00056
S35 0.00095 -0.00123 -0.00328
S36 -0.00178 0.00188 -0.00041
Mn1 0.00212 -0.00052 -0.00148
Mn2 0.00359 -0.00142 0.00069
Mn3 0.00028 0.00048 -0.00078
Mn4 -0.00200 0.00024 0.00036
Mn5 -0.00105 -0.00009 -0.00022
Mn6 0.00259 -0.00868 0.00459
Mn7 -0.00194 -0.00075 0.00050
Mn8 -0.00060 0.00069 0.00135

S24 moved by 0.00463 0.00299 0.01395
O1 -0.00596 -0.00840 0.02082
O2 -0.00120 -0.00086 0.00171
O3 -0.00074 -0.00166 0.00164
O4 0.00169 0.00291 -0.00400
Si1 0.00101 -0.00116 0.00573
Si2 0.00190 0.00114 -0.00056
Si3 0.00384 0.01048 -0.00140
Si4 0.00012 0.00188 0.00087
Si5 0.00211 0.00158 -0.00036
Si6 -0.00276 -0.00051 -0.00008
Si7 -0.00154 -0.00007 0.00134
Si8 -0.00505 0.03656 0.15443
Si9 -0.00018 -0.00068 -0.01030
Si10 -0.00172 0.00106 0.00578
Si11 0.00013 -0.00177 0.00048
Si12 -0.00299 -0.00364 0.00070
S1 0.00328 -0.00046 0.00063
S2 -0.00110 0.00236 -0.00366
S3 -0.00142 -0.00120 0.00331
S4 -0.00135 0.00050 -0.00007
S5 -0.00035 0.00070 -0.00038
S6 0.00118 -0.00074 0.00090
S7 -0.00165 -0.00005 0.00100
S8 0.00042 0.00068 -0.00020
S9 -0.00216 0.00121 -0.00113
S10 0.00140 -0.00313 -0.00225
S11 0.00190 -0.00201 -0.00199
S12 -0.00063 -0.00140 -0.00002
S13 0.00051 0.00061 -0.00017
S14 -0.00017 -0.00027 0.00050
S15 0.00158 -0.00192 -0.00148
S16 0.00189 -0.00007 -0.00096
S17 0.00249 -0.00084 -0.00062
S18 -0.00452 0.00229 -0.00092
S19 0.00383 -0.00046 -0.00022
S20 -0.00088 0.00888 -0.00371
S21 0.04213 0.00954 0.01383
S22 0.00223 0.00118 0.00414
S23 0.00067 -0.01470 0.01116
S24 -0.04264 -0.03981 -0.20304
S25 0.00325 0.00090 -0.00141
S26 0.00117 0.00361 -0.00242
S27 -0.00125 0.00949 0.01058
S28 0.00201 -0.00200 -0.00015
S29 0.00451 -0.00316 -0.00237
S30 0.00092 -0.00002 -0.00044
S31 -0.00027 0.00060 0.00118
S32 0.00013 0.00154 0.00130
S33 -0.00019 0.00059 0.00123
S34 0.00135 0.00005 0.00129
S35 0.00180 0.00115 -0.00449
S36 -0.00199 0.00256 0.00062
Mn1 -0.00298 0.00031 -0.00563
Mn2 0.00015 -0.00469 0.00459
Mn3 0.00040 0.00054 -0.00104
Mn4 -0.00186 -0.00024 -0.00132
Mn5 -0.00056 -0.00054 -0.00072
Mn6 0.00256 -0.00829 0.00413
Mn7 -0.00290 -0.00017 0.00052
Mn8 -0.00154 0.00001 0.00309

S24 moved by -0.00463 -0.00299 -0.01395
O1 0.00813 0.00991 -0.01970
O2 -0.00222 -0.00195 0.00274
O3 0.00141 0.00166 -0.00306
O4 0.00156 0.00274 -0.00431
Si1 -0.00143 -0.00027 0.00114
Si2 0.00074 -0.00090 0.00312
Si3 -0.00611 -0.00803 0.00260
Si4 0.00022 0.00155 0.00201
Si5 0.00193 0.00191 -0.00329
Si6 -0.00068 -0.00042 0.00030
Si7 -0.00088 0.00000 0.00487
Si8 0.00774 -0.03934 -0.16695
Si9 -0.00427 0.00006 0.01059
Si10 0.00089 -0.00116 -0.00136
Si11 0.00085 -0.00026 0.00257
Si12 -0.00338 -0.00332 0.00090
S1 0.00332 -0.00052 0.00049
S2 -0.00036 0.00164 -0.00186
S3 -0.00054 -0.00168 0.00250
S4 0.00134 0.00177 0.00017
S5 -0.00027 0.00307 -0.00102
S6 0.00047 -0.00066 -0.00022
S7 -0.00151 0.00010 0.00036
S8 0.00036 0.00083 -0.00102
S9 -0.00217 0.00152 -0.00177
S10 0.00247 -0.00054 -0.00073
S11 0.00170 -0.00154 -0.00306
S12 0.00038 -0.00141 0.00026
S13 -0.00178 0.00017 -0.00042
S14 -0.00037 -0.00020 0.00029
S15 0.00078 -0.00191 -0.00066
S16 0.00241 -0.00066 0.00041
S17 0.00286 -0.00130 -0.00385
S18 -0.00432 0.00254 -0.00004
S19 0.00199 -0.00106 0.00066
S20 -0.00111 0.00867 -0.00591
S21 -0.04074 -0.01082 -0.01426
S22 -0.00391 0.00066 -0.00236
S23 -0.00010 0.01825 -0.00632
S24 0.04161 0.04267 0.21771
S25 -0.00314 -0.00064 -0.00057
S26 -0.00371 0.00139 0.00029
S27 -0.00599 -0.00864 -0.01200
S28 0.00269 -0.00427 -0.00261
S29 -0.00060 -0.00194 0.00117
S30 0.00087 -0.00035 -0.00059
S31 -0.00105 -0.00061 -0.00066
S32 -0.00036 0.00208 0.00107
S33 -0.00051 0.00036 0.00002
S34 0.00099 -0.00013 0.00031
S35 0.00148 -0.00128 -0.00239
S36 -0.00206 0.00143 -0.00066
Mn1 0.00186 -0.00014 -0.00067
Mn2 0.00295 -0.00184 -0.00061
Mn3 -0.00021 -0.00022 -0.00023
Mn4 -0.00123 0.00091 0.00179
Mn5 -0.00080 0.00009 -0.00044
Mn6 0.00290 -0.00855 0.00514
Mn7 0.00000 0.00033 -0.00034
Mn8 -0.00110 0.00023 0.00046

S25 moved by 0.01500 -0.00002 0.00000
O1 0.02730 0.01760 -0.00507
O2 -0.00078 0.00282 0.00169
O3 0.00031 -0.00060 -0.00011
O4 0.00128 0.00244 -0.00416
Si1 -0.00085 -0.00057 0.00258
Si2 0.00178 0.00044 0.00133
Si3 -0.00571 -0.00785 0.00467
Si4 0.00023 0.00172 0.00140
Si5 -0.00043 0.00062 -0.00068
Si6 0.00292 -0.01054 -0.00480
Si7 -0.00328 -0.00086 0.00394
Si8 0.11898 -0.01499 0.04627
Si9 -0.00347 0.00035 -0.00206
Si10 0.04959 0.02002 -0.03512
Si11 0.00079 -0.00058 0.00174
Si12 -0.00235 -0.00328 0.00101
S1 0.00317 -0.00053 0.00051
S2 -0.00078 0.00147 -0.00222
S3 -0.00071 -0.00160 0.00269
S4 0.00311 0.00213 0.00012
S5 -0.00010 0.00241 -0.00086
S6 0.00059 -0.00080 0.00029
S7 -0.00177 -0.00001 0.00073
S8 0.00042 0.00084 -0.00060
S9 -0.00223 0.00134 -0.00152
S10 0.00254 -0.00078 -0.00104
S11 0.00186 -0.00167 -0.00253
S12 -0.00028 -0.00170 0.00011
S13 -0.00383 0.00224 0.00015
S14 0.00028 0.00055 0.00160
S15 0.00141 -0.00176 -0.00132
S16 0.00295 -0.00077 -0.00018
S17 0.00327 -0.00122 -0.00317
S18 -0.00367 0.00218 -0.00034
S19 0.02204 0.01499 0.00056
S20 -0.00115 0.00891 -0.00731
S21 0.00094 0.00053 0.00229
S22 0.00072 0.00120 0.00097
S23 0.00032 0.00125 0.00334
S24 0.00561 -0.00111 0.00279
S25 -0.25088 -0.01461 0.00535
S26 -0.00471 0.00518 -0.00367
S27 0.01310 -0.01542 0.00449
S28 0.00287 -0.00307 -0.00112
S29 0.01002 -0.00298 -0.01655
S30 0.00024 0.00028 0.00000
S31 -0.00101 0.00016 0.00021
S32 -0.00004 0.00183 0.00106
S33 -0.00039 0.00028 0.00040
S34 0.00199 0.00020 -0.00040
S35 0.00241 -0.00050 -0.00337
S36 -0.00208 0.00192 -0.00055
Mn1 0.00595 0.00139 -0.00050
Mn2 0.00743 -0.00172 -0.00050
Mn3 -0.00047 0.00013 -0.00076
Mn4 -0.00222 -0.00004 0.00038
Mn5 -0.00078 -0.00016 -0.00062
Mn6 0.00295 -0.00875 0.00472
Mn7 -0.00119 -0.00224 0.00343
Mn8 -0.00419 0.00330 0.00030

S25 moved by -0.01500 0.00002 0.00000
O1 -0.02445 -0.01588 0.00658
O2 -0.00261 -0.00563 0.00276
O3 0.00035 0.00056 -0.00128
O4 0.00197 0.00322 -0.00414
Si1 0.00043 -0.00088 0.00430
Si2 0.00089 -0.00018 0.00121
Si3 0.00348 0.01036 -0.00346
Si4 0.00010 0.00173 0.00147
Si5 0.00446 0.00287 -0.00295
Si6 -0.00643 0.00960 0.00501
Si7 0.00084 0.00076 0.00224
Si8 -0.10705 0.01432 -0.04308
Si9 -0.00099 -0.00094 0.00222
Si10 -0.05249 -0.02177 0.04258
Si11 0.00019 -0.00145 0.00130
Si12 -0.00402 -0.00369 0.00059
S1 0.00343 -0.00045 0.00061
S2 -0.00069 0.00254 -0.00331
S3 -0.00126 -0.00128 0.00313
S4 -0.00312 0.00013 -0.00003
S5 -0.00053 0.00135 -0.00053
S6 0.00106 -0.00061 0.00040
S7 -0.00139 0.00006 0.00064
S8 0.00036 0.00067 -0.00062
S9 -0.00210 0.00138 -0.00138
S10 0.00133 -0.00288 -0.00194
S11 0.00175 -0.00188 -0.00252
S12 0.00002 -0.00111 0.00013
S13 0.00259 -0.00140 -0.00073
S14 -0.00082 -0.00101 -0.00081
S15 0.00096 -0.00207 -0.00082
S16 0.00136 0.00004 -0.00037
S17 0.00208 -0.00091 -0.00128
S18 -0.00517 0.00265 -0.00062
S19 -0.01669 -0.01679 -0.00010
S20 -0.00085 0.00866 -0.00225
S21 -0.00035 -0.00129 -0.00266
S22 -0.00235 0.00065 0.00085
S23 0.00023 0.00210 0.00166
S24 -0.00587 0.00086 -0.00069
S25 0.24323 0.01738 -0.01445
S26 0.00225 -0.00013 0.00142
S27 -0.02011 0.01613 -0.00560
S28 0.00183 -0.00319 -0.00161
S29 -0.00609 -0.00213 0.01557
S30 0.00156 -0.00065 -0.00103
S31 -0.00032 -0.00020 0.00028
S32 -0.00019 0.00180 0.00131
S33 -0.00031 0.00067 0.00086
S34 0.00034 -0.00028 0.00201
S35 0.00087 0.00039 -0.00351
S36 -0.00196 0.00208 0.00051
Mn1 -0.00697 -0.00131 -0.00592
Mn2 -0.00429 -0.00483 0.00449
Mn3 0.00065 0.00020 -0.00051
Mn4 -0.00087 0.00070 0.00006
Mn5 -0.00058 -0.00029 -0.00055
Mn6 0.00251 -0.00809 0.00454
Mn7 -0.00173 0.00242 -0.00323
Mn8 0.00155 -0.00307 0.00325

S25 moved by 0.00208 0.01485 0.00002
O1 0.02292 0.00910 -0.00380
O2 -0.00037 0.00049 0.00143
O3 0.00044 -0.00017 -0.00040
O4 0.00151 0.00253 -0.00390
Si1 -0.00052 -0.00182 0.00264
Si2 0.00157 0.00020 0.00142
Si3 -0.00360 -0.00552 0.00372
Si4 0.00017 0.00138 0.00163
Si5 0.00177 -0.00034 -0.00165
Si6 -0.00426 -0.00132 -0.00091
Si7 -0.00195 0.00050 0.00251
Si8 -0.00779 0.01811 -0.00487
Si9 -0.00308 -0.00027 -0.00155
Si10 0.03523 0.04225 -0.04383
Si11 0.00016 -0.00067 0.00098
Si12 -0.00299 -0.00329 0.00074
S1 0.00324 -0.00044 0.00055
S2 -0.00112 0.00303 -0.00285
S3 -0.00076 -0.00179 0.00280
S4 0.00159 0.00205 -0.00026
S5 -0.00041 0.00234 -0.00092
S6 0.00060 -0.00075 0.00028
S7 -0.00164 0.00010 0.00055
S8 0.00046 0.00089 -0.00089
S9 -0.00224 0.00141 -0.00148
S10 0.00210 -0.00091 -0.00096
S11 0.00175 -0.00145 -0.00267
S12 -0.00031 -0.00186 0.00022
S13 0.00056 0.00516 0.00027
S14 0.00005 -0.00023 0.00063
S15 0.00121 -0.00160 -0.00096
S16 0.00210 0.00009 -0.00021
S17 0.00262 -0.00105 -0.00132
S18 -0.00456 0.00352 -0.00013
S19 0.01063 0.00040 -0.00001
S20 -0.00075 0.00752 -0.00280
S21 0.00016 0.00002 0.00100
S22 0.00039 0.00083 0.00107
S23 0.00051 0.00101 0.00373
S24 0.00440 -0.00263 0.00130
S25 -0.04911 -0.07494 0.05278
S26 0.00242 0.00489 -0.01098
S27 -0.01454 0.00188 -0.00104
S28 0.00273 -0.00328 -0.00122
S29 -0.00231 -0.00563 0.00481
S30 0.00089 0.00010 -0.00027
S31 -0.00068 0.00001 0.00026
S32 0.00002 0.00196 0.00092
S33 -0.00026 0.00041 0.00084
S34 0.00131 -0.00019 0.00115
S35 0.00143 0.00051 -0.00331
S36 -0.00191 0.00174 0.00002
Mn1 -0.00011 0.00738 -0.00414
Mn2 0.00346 -0.00502 0.00255
Mn3 0.00018 -0.00041 -0.00014
Mn4 -0.00143 -0.00006 0.00011
Mn5 -0.00053 -0.00054 -0.00051
Mn6 0.00268 -0.00816 0.00488
Mn7 -0.00329 0.00293 0.00068
Mn8 -0.00075 -0.00038 0.00153

S25 moved by -0.00208 -0.01485 -0.00002
O1 -0.02064 -0.00770 0.00537
O2 -0.00305 -0.00332 0.00302
O3 0.00022 0.00013 -0.00099
O4 0.00174 0.00313 -0.00440
Si1 0.00010 0.00038 0.00424
Si2 0.00108 0.00005 0.00112
Si3 0.00138 0.00807 -0.00252
Si4 0.00017 0.00205 0.00125
Si5 0.00228 0.00385 -0.00199
Si6 0.00080 0.00035 0.00114
Si7 -0.00049 -0.00058 0.00367
Si8 0.00976 -0.01799 0.00357
Si9 -0.00136 -0.00034 0.00173
Si10 -0.03747 -0.04216 0.04957
Si11 0.00082 -0.00136 0.00205
Si12 -0.00338 -0.00367 0.00086
S1 0.00336 -0.00054 0.00057
S2 -0.00035 0.00098 -0.00268
S3 -0.00120 -0.00109 0.00302
S4 -0.00160 0.00021 0.00035
S5 -0.00021 0.00142 -0.00046
S6 0.00106 -0.00066 0.00041
S7 -0.00152 -0.00005 0.00081
S8 0.00033 0.00062 -0.00033
S9 -0.00209 0.00131 -0.00142
S10 0.00176 -0.00276 -0.00202
S11 0.00186 -0.00209 -0.00238
S12 0.00005 -0.00095 0.00002
S13 -0.00183 -0.00453 -0.00088
S14 -0.00059 -0.00023 0.00016
S15 0.00115 -0.00223 -0.00118
S16 0.00219 -0.00081 -0.00035
S17 0.00273 -0.00108 -0.00313
S18 -0.00428 0.00132 -0.00082
S19 -0.00491 -0.00202 0.00041
S20 -0.00123 0.01004 -0.00677
S21 0.00041 -0.00080 -0.00141
S22 -0.00203 0.00102 0.00075
S23 0.00003 0.00232 0.00128
S24 -0.00477 0.00236 0.00067
S25 0.05143 0.07540 -0.05518
S26 -0.00497 0.00011 0.00901
S27 0.00722 -0.00072 -0.00023
S28 0.00198 -0.00298 -0.00153
S29 0.00629 0.00052 -0.00602
S30 0.00091 -0.00047 -0.00076
S31 -0.00065 -0.00005 0.00022
S32 -0.00025 0.00166 0.00144
S33 -0.00044 0.00054 0.00042
S34 0.00103 0.00012 0.00045
S35 0.00184 -0.00062 -0.00357
S36 -0.00214 0.00226 -0.00005
Mn1 -0.00087 -0.00756 -0.00249
Mn2 -0.00042 -0.00155 0.00146
Mn3 0.00001 0.00074 -0.00114
Mn4 -0.00166 0.00071 0.00033
Mn5 -0.00083 0.00009 -0.00065
Mn6 0.00278 -0.00868 0.00440
Mn7 0.00039 -0.00280 -0.00049
Mn8 -0.00189 0.00063 0.00202

S25 moved by 0.00463 0.00299 0.01395
O1 -0.00315 -0.00224 -0.00264
O2 -0.00043 0.00137 0.00131
O3 -0.00034 -0.00101 0.00055
O4 0.00146 0.00270 -0.00371
Si1 0.00017 -0.00098 0.00486
Si2 0.00150 0.00071 0.00043
Si3 -0.00103 0.00190 0.00028
Si4 -0.00004 0.00197 0.00069
Si5 0.00102 0.00053 -0.00013
Si6 -0.00219 -0.00433 -0.00197
Si7 -0.00024 -0.00244 0.00105
Si8 0.08264 -0.00787 0.06282
Si9 -0.00141 -0.00050 -0.00303
Si10 -0.02253 -0.02222 0.06325
Si11 0.00084 -0.00140 0.00065
Si12 -0.00322 -0.00358 0.00027
S1 0.00342 -0.00036 0.00083
S2 -0.00086 0.00201 -0.00326
S3 -0.00102 -0.00146 0.00285
S4 -0.00040 0.00106 -0.00016
S5 -0.00027 0.00194 -0.00068
S6 0.00090 -0.00076 0.00058
S7 -0.00161 -0.00009 0.00100
S8 0.00063 0.00043 -0.00030
S9 -0.00215 0.00116 -0.00115
S10 0.00188 -0.00202 -0.00181
S11 0.00189 -0.00184 -0.00220
S12 0.00012 -0.00115 0.00026
S13 -0.00038 0.00436 -0.00118
S14 0.00010 -0.00019 0.00071
S15 0.00114 -0.00193 -0.00160
S16 0.00235 -0.00026 -0.00074
S17 0.00215 -0.00046 -0.00073
S18 -0.00418 0.00273 -0.00088
S19 0.01479 0.00747 -0.00196
S20 -0.00241 0.01045 0.00384
S21 0.00352 0.00212 0.00406
S22 -0.00059 0.00098 0.00236
S23 -0.00045 0.00088 0.00406
S24 0.01115 -0.00356 -0.00113
S25 -0.07138 0.03085 -0.13346
S26 -0.00496 -0.00314 0.00274
S27 -0.00331 -0.00002 -0.00538
S28 0.00233 -0.00189 -0.00001
S29 -0.00758 -0.00194 0.00500
S30 0.00074 0.00024 -0.00018
S31 -0.00033 0.00001 0.00064
S32 -0.00005 0.00147 0.00122
S33 -0.00030 0.00037 0.00114
S34 0.00016 0.00017 0.00215
S35 0.00140 0.00044 -0.00395
S36 -0.00217 0.00244 0.00067
Mn1 0.00424 -0.00251 -0.00617
Mn2 0.00153 -0.00230 0.00512
Mn3 -0.00015 0.00055 -0.00062
Mn4 -0.00145 -0.00004 -0.00094
Mn5 -0.00069 -0.00039 -0.00099
Mn6 0.00235 -0.00730 0.00380
Mn7 -0.00166 -0.00022 -0.00226
Mn8 -0.00150 -0.00093 0.00399

S25 moved by -0.00463 -0.00299 -0.01395
O1 0.00507 0.00356 0.00436
O2 -0.00298 -0.00419 0.00313
O3 0.00100 0.00097 -0.00193
O4 0.00179 0.00295 -0.00460
Si1 -0.00059 -0.00046 0.00203
Si2 0.00116 -0.00046 0.00211
Si3 -0.00122 0.00067 0.00091
Si4 0.00038 0.00146 0.00218
Si5 0.00302 0.00297 -0.00350
Si6 -0.00125 0.00337 0.00218
Si7 -0.00223 0.00238 0.00513
Si8 -0.07599 0.00712 -0.06331
Si9 -0.00305 -0.00009 0.00319
Si10 0.02078 0.02141 -0.05878
Si11 0.00013 -0.00063 0.00238
Si12 -0.00315 -0.00338 0.00133
S1 0.00318 -0.00062 0.00029
S2 -0.00061 0.00200 -0.00227
S3 -0.00095 -0.00143 0.00297
S4 0.00037 0.00119 0.00025
S5 -0.00034 0.00181 -0.00071
S6 0.00076 -0.00065 0.00011
S7 -0.00155 0.00014 0.00036
S8 0.00015 0.00108 -0.00092
S9 -0.00218 0.00156 -0.00175
S10 0.00198 -0.00165 -0.00117
S11 0.00172 -0.00170 -0.00285
S12 -0.00039 -0.00167 -0.00002
S13 -0.00089 -0.00360 0.00062
S14 -0.00064 -0.00027 0.00009
S15 0.00123 -0.00190 -0.00054
S16 0.00196 -0.00047 0.00018
S17 0.00320 -0.00168 -0.00373
S18 -0.00466 0.00209 -0.00008
S19 -0.00905 -0.00904 0.00246
S20 0.00046 0.00708 -0.01365
S21 -0.00291 -0.00287 -0.00438
S22 -0.00103 0.00087 -0.00054
S23 0.00099 0.00246 0.00095
S24 -0.01119 0.00328 0.00321
S25 0.06877 -0.02894 0.13129
S26 0.00240 0.00808 -0.00489
S27 -0.00410 0.00112 0.00418
S28 0.00238 -0.00437 -0.00274
S29 0.01142 -0.00312 -0.00626
S30 0.00105 -0.00060 -0.00085
S31 -0.00100 -0.00005 -0.00015
S32 -0.00018 0.00216 0.00115
S33 -0.00040 0.00057 0.00011
S34 0.00221 -0.00025 -0.00057
S35 0.00188 -0.00056 -0.00293
S36 -0.00188 0.00156 -0.00072
Mn1 -0.00531 0.00257 -0.00024
Mn2 0.00156 -0.00427 -0.00112
Mn3 0.00035 -0.00023 -0.00067
Mn4 -0.00165 0.00069 0.00138
Mn5 -0.00067 -0.00005 -0.00017
Mn6 0.00311 -0.00954 0.00547
Mn7 -0.00125 0.00036 0.00249
Mn8 -0.00116 0.00119 -0.00045

S26 moved by 0.01500 -0.00002 0.00000
O1 0.00160 0.00230 -0.00011
O2 -0.00152 0.00046 0.00212
O3 0.00134 0.00047 -0.00044
O4 0.00117 0.00214 -0.00395
Si1 -0.00166 0.00134 0.00555
Si2 0.00087 -0.00024 0.00143
Si3 -0.00315 0.00087 0.00144
Si4 0.00061 0.00169 0.00102
Si5 0.00044 0.00150 -0.00132
Si6 0.00403 -0.00803 -0.00331
Si7 -0.00207 -0.00032 0.00396
Si8 0.00147 -0.00426 0.00101
Si9 -0.00509 0.00014 -0.00173
Si10 0.04545 -0.04412 0.03606
Si11 0.00067 -0.00015 0.00188
Si12 -0.00254 -0.00311 0.00056
S1 0.00319 -0.00053 0.00061
S2 0.00180 -0.00281 -0.00354
S3 -0.00096 -0.00140 0.00295
S4 0.00105 0.00083 0.00036
S5 -0.00011 0.00184 -0.00083
S6 0.00088 -0.00072 0.00032
S7 -0.00162 0.00012 0.00087
S8 0.00027 0.00083 -0.00041
S9 -0.00206 0.00134 -0.00132
S10 0.00241 -0.00226 -0.00188
S11 0.00166 -0.00151 -0.00254
S12 0.00044 -0.00091 0.00018
S13 -0.00424 0.00058 -0.00274
S14 -0.00016 0.00069 0.00159
S15 0.00115 -0.00186 -0.00119
S16 0.00309 -0.00066 -0.00068
S17 0.00309 -0.00134 -0.00314
S18 -0.00415 0.00162 -0.00014
S19 0.00772 -0.00287 0.01431
S20 -0.00080 0.00876 -0.00542
S21 -0.00171 0.00200 -0.00053
S22 0.00316 0.00155 -0.00331
S23 0.00062 0.00074 0.00326
S24 0.00504 0.00252 0.00133
S25 -0.00330 0.00435 -0.00457
S26 -0.10489 0.09755 -0.00339
S27 -0.00193 0.00209 -0.00436
S28 0.00273 -0.00325 -0.00137
S29 0.00705 -0.02111 0.00522
S30 0.00035 -0.00003 -0.00037
S31 -0.00093 -0.00011 0.00041
S32 -0.00023 0.00157 0.00117
S33 -0.00049 0.00048 0.00028
S34 0.00182 -0.00025 0.00001
S35 0.00363 -0.00215 -0.00377
S36 -0.00236 0.00188 -0.00060
Mn1 0.00025 0.00008 -0.00091
Mn2 0.03546 -0.02515 -0.02688
Mn3 0.00003 0.00035 -0.00076
Mn4 -0.00145 0.00019 0.00104
Mn5 -0.00102 0.00057 -0.00186
Mn6 0.00273 -0.00837 0.00457
Mn7 0.00495 -0.00864 -0.00576
Mn8 -0.00377 0.00271 -0.00040

S26 moved by -0.01500 0.00002 0.00000
O1 0.00034 -0.00096 0.00171
O2 -0.00189 -0.00326 0.00233
O3 -0.00067 -0.00050 -0.00094
O4 0.00207 0.00351 -0.00435
Si1 0.00124 -0.00276 0.00136
Si2 0.00177 0.00050 0.00111
Si3 0.00092 0.00170 -0.00025
Si4 -0.00027 0.00175 0.00185
Si5 0.00358 0.00200 -0.00231
Si6 -0.00748 0.00708 0.00348
Si7 -0.00038 0.00024 0.00223
Si8 0.00144 0.00410 -0.00178
Si9 0.00062 -0.00073 0.00187
Si10 -0.04596 0.04492 -0.03246
Si11 0.00031 -0.00187 0.00116
Si12 -0.00383 -0.00385 0.00103
S1 0.00341 -0.00045 0.00051
S2 -0.00325 0.00678 -0.00200
S3 -0.00100 -0.00148 0.00287
S4 -0.00108 0.00143 -0.00027
S5 -0.00051 0.00191 -0.00056
S6 0.00078 -0.00069 0.00037
S7 -0.00153 -0.00007 0.00050
S8 0.00052 0.00067 -0.00080
S9 -0.00227 0.00138 -0.00158
S10 0.00146 -0.00142 -0.00111
S11 0.00195 -0.00204 -0.00250
S12 -0.00070 -0.00190 0.00006
S13 0.00297 0.00022 0.00219
S14 -0.00039 -0.00116 -0.00079
S15 0.00121 -0.00198 -0.00095
S16 0.00121 -0.00007 0.00012
S17 0.00226 -0.00079 -0.00133
S18 -0.00468 0.00321 -0.00082
S19 -0.00195 0.00139 -0.01405
S20 -0.00119 0.00880 -0.00419
S21 0.00230 -0.00274 0.00013
S22 -0.00479 0.00028 0.00518
S23 -0.00009 0.00258 0.00175
S24 -0.00532 -0.00270 0.00063
S25 0.00366 -0.00409 0.00282
S26 0.10074 -0.09258 0.00344
S27 -0.00539 -0.00095 0.00310
S28 0.00198 -0.00301 -0.00137
S29 -0.00300 0.01614 -0.00643
S30 0.00145 -0.00034 -0.00065
S31 -0.00040 0.00007 0.00007
S32 0.00000 0.00206 0.00120
S33 -0.00021 0.00047 0.00097
S34 0.00052 0.00017 0.00158
S35 -0.00034 0.00201 -0.00312
S36 -0.00169 0.00211 0.00054
Mn1 -0.00137 0.00007 -0.00543
Mn2 -0.03125 0.01731 0.02939
Mn3 0.00016 -0.00002 -0.00052
Mn4 -0.00164 0.00046 -0.00059
Mn5 -0.00034 -0.00101 0.00068
Mn6 0.00273 -0.00847 0.00469
Mn7 -0.00788 0.00905 0.00627
Mn8 0.00113 -0.00244 0.00395

S26 moved by 0.00208 0.01485 0.00002
O1 0.00214 0.00101 0.00050
O2 -0.00102 -0.00133 0.00249
O3 -0.00009 -0.00058 -0.00041
O4 0.00218 0.00377 -0.00468
Si1 0.00110 -0.00347 0.00168
Si2 0.00200 0.00034 0.00139
Si3 -0.00026 -0.00021 0.00074
Si4 -0.00010 0.00141 0.00225
Si5 0.00234 -0.00021 -0.00315
Si6 -0.00640 0.00286 -0.00080
Si7 -0.00108 0.00095 0.00246
Si8 -0.00411 0.00243 -0.00013
Si9 -0.00213 0.00026 -0.00096
Si10 -0.03966 0.09593 -0.06678
Si11 0.00002 -0.00215 0.00084
Si12 -0.00305 -0.00385 0.00235
S1 0.00322 -0.00051 0.00034
S2 -0.00383 0.00750 -0.00199
S3 -0.00085 -0.00170 0.00288
S4 -0.00085 0.00163 -0.00062
S5 -0.00052 0.00220 -0.00081
S6 0.00060 -0.00071 0.00031
S7 -0.00154 0.00013 0.00030
S8 0.00039 0.00099 -0.00110
S9 -0.00234 0.00155 -0.00160
S10 0.00164 -0.00100 -0.00107
S11 0.00184 -0.00176 -0.00272
S12 -0.00115 -0.00127 0.00084
S13 0.00043 0.00060 0.00622
S14 -0.00013 -0.00063 -0.00022
S15 0.00195 -0.00161 -0.00069
S16 0.00163 0.00018 0.00015
S17 0.00256 -0.00133 -0.00165
S18 -0.00455 0.00394 -0.00060
S19 0.00390 -0.00558 -0.00019
S20 -0.00096 0.00840 -0.00486
S21 0.00093 0.00192 -0.00105
S22 -0.00010 0.00012 0.00091
S23 -0.00031 0.00080 0.00327
S24 0.00321 0.00015 0.00136
S25 0.00235 0.00275 -0.00873
S26 0.07979 -0.14696 0.05234
S27 -0.00335 -0.00212 0.00032
S28 0.00249 -0.00341 -0.00130
S29 -0.01393 0.02159 -0.00785
S30 0.00109 0.00004 -0.00033
S31 -0.00085 0.00019 -0.00005
S32 0.00022 0.00404 -0.00044
S33 -0.00019 0.00037 0.00112
S34 0.00099 -0.00004 0.00150
S35 -0.00070 0.00292 -0.00322
S36 -0.00188 0.00240 0.00181
Mn1 -0.00057 0.00281 -0.00347
Mn2 -0.01366 0.00430 0.01323
Mn3 0.00014 -0.00039 -0.00030
Mn4 -0.00136 0.00064 -0.00017
Mn5 -0.00023 -0.00131 0.00028
Mn6 0.00281 -0.00868 0.00503
Mn7 -0.01093 0.01399 0.00992
Mn8 0.00070 -0.00429 0.00512

S26 moved by -0.00208 -0.01485 -0.00002
O1 -0.00021 0.00031 0.00113
O2 -0.00239 -0.00146 0.00195
O3 0.00076 0.00055 -0.00097
O4 0.00106 0.00186 -0.00360
Si1 -0.00151 0.00204 0.00524
Si2 0.00064 -0.00009 0.00115
Si3 -0.00195 0.00279 0.00045
Si4 0.00044 0.00203 0.00062
Si5 0.00170 0.00371 -0.00047
Si6 0.00297 -0.00385 0.00101
Si7 -0.00137 -0.00102 0.00374
Si8 0.00698 -0.00253 -0.00069
Si9 -0.00234 -0.00085 0.00113
Si10 0.03632 -0.09351 0.06735
Si11 0.00094 0.00016 0.00218
Si12 -0.00333 -0.00311 -0.00080
S1 0.00338 -0.00046 0.00078
S2 0.00241 -0.00355 -0.00355
S3 -0.00112 -0.00119 0.00294
S4 0.00082 0.00063 0.00071
S5 -0.00010 0.00155 -0.00058
S6 0.00106 -0.00070 0.00038
S7 -0.00162 -0.00008 0.00107
S8 0.00040 0.00051 -0.00011
S9 -0.00199 0.00117 -0.00129
S10 0.00222 -0.00268 -0.00192
S11 0.00176 -0.00178 -0.00233
S12 0.00089 -0.00160 -0.00061
S13 -0.00168 0.00019 -0.00686
S14 -0.00041 0.00017 0.00102
S15 0.00040 -0.00221 -0.00145
S16 0.00267 -0.00090 -0.00071
S17 0.00280 -0.00081 -0.00281
S18 -0.00429 0.00089 -0.00037
S19 0.00196 0.00403 0.00071
S20 -0.00103 0.00915 -0.00476
S21 -0.00030 -0.00266 0.00065
S22 -0.00150 0.00174 0.00088
S23 0.00084 0.00253 0.00173
S24 -0.00353 -0.00040 0.00062
S25 -0.00196 -0.00247 0.00685
S26 -0.07948 0.14892 -0.05080
S27 -0.00401 0.00324 -0.00149
S28 0.00221 -0.00285 -0.00145
S29 0.01751 -0.02620 0.00658
S30 0.00070 -0.00041 -0.00070
S31 -0.00047 -0.00023 0.00055
S32 -0.00045 -0.00048 0.00285
S33 -0.00051 0.00057 0.00013
S34 0.00136 -0.00004 0.00010
S35 0.00397 -0.00304 -0.00367
S36 -0.00216 0.00157 -0.00187
Mn1 -0.00059 -0.00266 -0.00288
Mn2 0.01702 -0.01074 -0.00937
Mn3 0.00005 0.00072 -0.00098
Mn4 -0.00174 0.00001 0.00062
Mn5 -0.00113 0.00087 -0.00145
Mn6 0.00265 -0.00816 0.00423
Mn7 0.00760 -0.01368 -0.00926
Mn8 -0.00335 0.00453 -0.00153

S26 moved by 0.00463 0.00299 0.01395
O1 -0.00096 -0.00088 0.00068
O2 0.00032 0.00214 0.00116
O3 -0.00131 -0.00116 -0.00019
O4 0.00184 0.00381 -0.00401
Si1 -0.00002 -0.00075 0.00514
Si2 0.00137 0.00090 -0.00017
Si3 -0.00067 0.00241 -0.00026
Si4 0.00000 0.00205 0.00047
Si5 0.00104 -0.00015 0.00047
Si6 -0.00381 -0.00674 -0.00455
Si7 -0.00062 -0.00027 0.00070
Si8 0.00669 0.00124 0.00431
Si9 0.00176 -0.00130 0.00180
Si10 0.03795 -0.06094 0.09188
Si11 0.00212 -0.00470 -0.00053
Si12 -0.00363 -0.00383 0.00088
S1 0.00344 -0.00038 0.00072
S2 -0.00050 0.00127 -0.00409
S3 -0.00096 -0.00134 0.00287
S4 -0.00039 0.00086 -0.00007
S5 -0.00036 0.00173 -0.00045
S6 0.00097 -0.00084 0.00069
S7 -0.00159 -0.00012 0.00104
S8 0.00055 0.00045 -0.00008
S9 -0.00209 0.00125 -0.00117
S10 0.00192 -0.00211 -0.00178
S11 0.00196 -0.00203 -0.00184
S12 0.00062 -0.00018 0.00080
S13 -0.00162 0.00401 0.00798
S14 0.00044 0.00038 0.00117
S15 0.00091 -0.00192 -0.00182
S16 0.00226 -0.00018 -0.00089
S17 0.00225 -0.00071 -0.00047
S18 -0.00434 0.00289 -0.00094
S19 0.01270 -0.00563 0.01232
S20 -0.00131 0.00884 -0.00339
S21 -0.00010 0.00053 -0.00125
S22 -0.00641 0.00087 0.00454
S23 -0.00001 0.00148 0.00252
S24 0.00132 0.00067 0.00000
S25 -0.00270 -0.00716 0.00303
S26 -0.01630 0.04618 -0.14933
S27 -0.00506 0.00066 -0.00098
S28 0.00169 -0.00238 -0.00091
S29 -0.00209 0.00324 -0.00734
S30 0.00046 0.00101 0.00036
S31 -0.00038 0.00000 0.00033
S32 -0.00025 0.00112 0.00087
S33 -0.00053 0.00066 0.00238
S34 0.00014 0.00072 0.00235
S35 0.00153 0.00007 -0.00384
S36 -0.00303 0.00571 0.00497
Mn1 0.00120 0.00018 -0.00599
Mn2 -0.01995 0.00957 0.02550
Mn3 0.00015 0.00042 -0.00107
Mn4 -0.00157 0.00037 -0.00262
Mn5 -0.00078 -0.00023 -0.00043
Mn6 0.00269 -0.00822 0.00402
Mn7 -0.00581 0.00726 0.01144
Mn8 -0.00108 -0.00078 0.00306

S26 moved by -0.00463 -0.00299 -0.01395
O1 0.00291 0.00221 0.00093
O2 -0.00373 -0.00496 0.00330
O3 0.00195 0.00110 -0.00119
O4 0.00142 0.00187 -0.00431
Si1 -0.00038 -0.00070 0.00173
Si2 0.00129 -0.00063 0.00271
Si3 -0.00155 0.00015 0.00144
Si4 0.00034 0.00139 0.00241
Si5 0.00300 0.00364 -0.00410
Si6 0.00033 0.00582 0.00471
Si7 -0.00182 0.00019 0.00548
Si8 -0.00384 -0.00131 -0.00510
Si9 -0.00618 0.00071 -0.00161
Si10 -0.04026 0.06469 -0.08960
Si11 -0.00112 0.00263 0.00357
Si12 -0.00275 -0.00313 0.00074
S1 0.00316 -0.00060 0.00039
S2 -0.00100 0.00280 -0.00146
S3 -0.00100 -0.00154 0.00295
S4 0.00037 0.00140 0.00017
S5 -0.00026 0.00202 -0.00093
S6 0.00069 -0.00057 0.00000
S7 -0.00157 0.00017 0.00033
S8 0.00024 0.00105 -0.00113
S9 -0.00224 0.00147 -0.00173
S10 0.00195 -0.00156 -0.00120
S11 0.00165 -0.00152 -0.00320
S12 -0.00089 -0.00264 -0.00053
S13 0.00041 -0.00332 -0.00869
S14 -0.00097 -0.00085 -0.00037
S15 0.00146 -0.00191 -0.00033
S16 0.00204 -0.00055 0.00034
S17 0.00310 -0.00142 -0.00399
S18 -0.00450 0.00195 -0.00002
S19 -0.00713 0.00425 -0.01207
S20 -0.00068 0.00872 -0.00623
S21 0.00071 -0.00130 0.00085
S22 0.00472 0.00098 -0.00270
S23 0.00054 0.00186 0.00248
S24 -0.00167 -0.00093 0.00194
S25 0.00314 0.00754 -0.00485
S26 0.01543 -0.04555 0.14905
S27 -0.00230 0.00044 -0.00018
S28 0.00301 -0.00387 -0.00183
S29 0.00612 -0.00845 0.00616
S30 0.00133 -0.00137 -0.00139
S31 -0.00094 -0.00004 0.00016
S32 0.00002 0.00251 0.00147
S33 -0.00018 0.00029 -0.00111
S34 0.00220 -0.00080 -0.00075
S35 0.00174 -0.00017 -0.00305
S36 -0.00102 -0.00165 -0.00492
Mn1 -0.00235 -0.00002 -0.00038
Mn2 0.02362 -0.01631 -0.02147
Mn3 0.00004 -0.00010 -0.00022
Mn4 -0.00152 0.00030 0.00304
Mn5 -0.00058 -0.00021 -0.00071
Mn6 0.00277 -0.00863 0.00525
Mn7 0.00232 -0.00656 -0.01072
Mn8 -0.00157 0.00103 0.00047

S27 moved by 0.01500 -0.00002 0.00000
O1 -0.00190 0.01513 -0.00259
O2 0.00005 -0.00045 0.00160
O3 0.00016 -0.00052 -0.00024
O4 0.00167 0.00301 -0.00442
Si1 -0.00012 -0.00056 0.00278
Si2 0.00157 0.00047 0.00112
Si3 -0.00365 -0.00211 0.00193
Si4 0.00002 0.00198 0.00130
Si5 0.00036 0.00121 -0.00132
Si6 -0.00556 0.00106 -0.00049
Si7 -0.00137 -0.00136 0.00252
Si8 0.05504 -0.06868 -0.01886
Si9 -0.00233 0.00096 -0.00158
Si10 -0.00551 -0.00307 0.00645
Si11 0.00081 -0.00103 0.00232
Si12 -0.00313 -0.00359 0.00105
S1 0.00332 -0.00051 0.00057
S2 -0.00094 0.00140 -0.00201
S3 -0.00084 -0.00150 0.00276
S4 0.00079 0.00121 0.00014
S5 -0.00019 0.00215 -0.00091
S6 0.00071 -0.00076 0.00037
S7 -0.00164 -0.00005 0.00074
S8 0.00053 0.00056 -0.00052
S9 -0.00220 0.00129 -0.00140
S10 0.00224 -0.00099 -0.00118
S11 0.00191 -0.00190 -0.00249
S12 -0.00021 -0.00152 0.00015
S13 0.00803 0.00408 0.00196
S14 0.00053 -0.00038 0.00021
S15 0.00133 -0.00182 -0.00124
S16 0.00300 -0.00112 -0.00020
S17 0.00239 -0.00086 -0.00258
S18 -0.00385 0.00219 -0.00049
S19 0.00496 0.00007 0.00097
S20 -0.00120 0.00920 -0.00440
S21 -0.00110 0.00017 0.00247
S22 0.00021 0.00086 0.00121
S23 0.00086 0.00246 0.00513
S24 -0.00037 -0.00035 0.00360
S25 0.01665 -0.01301 -0.00316
S26 0.00048 0.00260 -0.00315
S27 -0.14415 0.04375 0.00631
S28 0.00243 -0.00265 -0.00040
S29 0.00311 -0.00288 -0.00235
S30 0.00133 -0.00004 -0.00106
S31 -0.00068 0.00000 0.00030
S32 -0.00007 0.00182 0.00111
S33 -0.00021 -0.00007 0.00059
S34 0.00117 0.00003 0.00062
S35 0.00174 -0.00004 -0.00334
S36 -0.00209 0.00183 -0.00054
Mn1 0.03151 0.00108 0.02390
Mn2 0.03871 0.01798 -0.01978
Mn3 -0.00045 0.00033 -0.00057
Mn4 -0.00160 0.00033 0.00023
Mn5 -0.00068 -0.00026 -0.00065
Mn6 0.00271 -0.00820 0.00436
Mn7 -0.00185 0.00025 0.00154
Mn8 -0.00244 0.00081 0.00160

S27 moved by -0.01500 0.00002 0.00000
O1 0.00377 -0.01395 0.00422
O2 -0.00345 -0.00235 0.00285
O3 0.00049 0.00047 -0.00114
O4 0.00158 0.00266 -0.00389
Si1 -0.00026 -0.00087 0.00408
Si2 0.00110 -0.00021 0.00142
Si3 0.00147 0.00471 -0.00076
Si4 0.00031 0.00146 0.00158
Si5 0.00365 0.00228 -0.00232
Si6 0.00207 -0.00198 0.00070
Si7 -0.00108 0.00127 0.00365
Si8 -0.05153 0.06980 0.01842
Si9 -0.00211 -0.00154 0.00174
Si10 0.00461 0.00298 -0.00206
Si11 0.00017 -0.00101 0.00073
Si12 -0.00325 -0.00337 0.00055
S1 0.00328 -0.00047 0.00055
S2 -0.00054 0.00263 -0.00353
S3 -0.00113 -0.00139 0.00307
S4 -0.00083 0.00103 -0.00004
S5 -0.00043 0.00160 -0.00047
S6 0.00095 -0.00065 0.00032
S7 -0.00152 0.00011 0.00063
S8 0.00026 0.00095 -0.00070
S9 -0.00213 0.00143 -0.00150
S10 0.00161 -0.00270 -0.00181
S11 0.00170 -0.00164 -0.00256
S12 -0.00005 -0.00129 0.00010
S13 -0.00933 -0.00340 -0.00258
S14 -0.00106 -0.00009 0.00057
S15 0.00103 -0.00201 -0.00090
S16 0.00131 0.00035 -0.00035
S17 0.00295 -0.00126 -0.00186
S18 -0.00498 0.00263 -0.00047
S19 0.00092 -0.00158 -0.00052
S20 -0.00078 0.00835 -0.00519
S21 0.00174 -0.00093 -0.00281
S22 -0.00183 0.00099 0.00062
S23 -0.00034 0.00088 -0.00010
S24 0.00005 0.00000 -0.00169
S25 -0.01656 0.01362 0.00131
S26 -0.00298 0.00241 0.00100
S27 0.13818 -0.04252 -0.00740
S28 0.00227 -0.00360 -0.00233
S29 0.00085 -0.00224 0.00115
S30 0.00049 -0.00033 0.00003
S31 -0.00065 -0.00005 0.00018
S32 -0.00016 0.00180 0.00125
S33 -0.00048 0.00101 0.00065
S34 0.00117 -0.00010 0.00099
S35 0.00153 -0.00008 -0.00354
S36 -0.00196 0.00216 0.00050
Mn1 -0.03345 -0.00107 -0.03171
Mn2 -0.03658 -0.02576 0.02487
Mn3 0.00064 0.00001 -0.00070
Mn4 -0.00149 0.00033 0.00021
Mn5 -0.00067 -0.00019 -0.00051
Mn6 0.00275 -0.00864 0.00490
Mn7 -0.00106 -0.00010 -0.00134
Mn8 -0.00020 -0.00057 0.00194

S27 moved by 0.00208 0.01485 0.00002
O1 0.00596 0.04086 -0.00834
O2 0.00098 -0.00038 0.00075
O3 0.00017 -0.00056 -0.00018
O4 0.00144 0.00268 -0.00389
Si1 -0.00092 -0.00420 0.00115
Si2 0.00166 0.00051 0.00148
Si3 -0.00840 -0.00964 0.00584
Si4 0.00026 0.00112 0.00150
Si5 0.00264 -0.00021 -0.00063
Si6 -0.00850 0.00526 0.00198
Si7 -0.00274 0.00174 0.00141
Si8 -0.04655 0.13493 0.02735
Si9 -0.00292 -0.00035 -0.00208
Si10 0.00305 0.00616 -0.00347
Si11 0.00078 -0.00116 0.00079
Si12 -0.00284 -0.00347 0.00093
S1 0.00321 -0.00040 0.00053
S2 -0.00099 0.00694 -0.00486
S3 -0.00054 -0.00195 0.00249
S4 0.00164 0.00221 -0.00009
S5 -0.00018 0.00299 -0.00127
S6 0.00044 -0.00076 0.00025
S7 -0.00161 0.00008 0.00044
S8 0.00035 0.00097 -0.00084
S9 -0.00225 0.00135 -0.00165
S10 0.00286 0.00157 -0.00010
S11 0.00175 -0.00134 -0.00251
S12 -0.00037 -0.00162 0.00035
S13 0.01310 0.00090 0.00220
S14 0.00069 -0.00084 0.00033
S15 0.00125 -0.00172 -0.00129
S16 0.00140 0.00217 -0.00012
S17 0.00294 -0.00098 0.00165
S18 -0.00471 0.00341 -0.00041
S19 0.00270 -0.00335 -0.00044
S20 -0.00090 0.00791 -0.00481
S21 -0.00358 0.00259 0.00161
S22 -0.00024 0.00105 0.00162
S23 0.00037 0.00034 0.00326
S24 0.00006 0.00693 0.00949
S25 -0.01316 0.00174 0.00262
S26 0.00050 -0.00037 -0.00114
S27 0.02207 -0.21650 -0.02748
S28 0.00312 -0.00299 -0.00041
S29 0.00173 -0.00354 0.00103
S30 0.00027 0.00041 -0.00024
S31 -0.00053 0.00037 0.00025
S32 0.00012 0.00190 0.00083
S33 -0.00016 0.00035 0.00115
S34 0.00120 -0.00029 0.00137
S35 0.00098 0.00145 -0.00322
S36 -0.00213 0.00191 0.00032
Mn1 0.00326 0.00846 -0.00012
Mn2 0.02292 0.01605 -0.01094
Mn3 0.00003 -0.00105 -0.00066
Mn4 -0.00090 -0.00024 -0.00058
Mn5 -0.00016 -0.00121 0.00086
Mn6 0.00256 -0.00819 0.00470
Mn7 -0.00185 0.00100 -0.00007
Mn8 -0.00130 -0.00098 0.00129

S27 moved by -0.00208 -0.01485 -0.00002
O1 -0.00402 -0.03849 0.00976
O2 -0.00439 -0.00243 0.00370
O3 0.00049 0.00052 -0.00120
O4 0.00181 0.00298 -0.00441
Si1 0.00049 0.00277 0.00574
Si2 0.00100 -0.00025 0.00106
Si3 0.00613 0.01216 -0.00461
Si4 0.00007 0.00232 0.00137
Si5 0.00139 0.00371 -0.00301
Si6 0.00502 -0.00620 -0.00177
Si7 0.00029 -0.00182 0.00475
Si8 0.04503 -0.12644 -0.02554
Si9 -0.00154 -0.00025 0.00223
Si10 -0.00394 -0.00625 0.00790
Si11 0.00020 -0.00087 0.00223
Si12 -0.00353 -0.00349 0.00066
S1 0.00339 -0.00058 0.00059
S2 -0.00048 -0.00296 -0.00063
S3 -0.00142 -0.00094 0.00333
S4 -0.00165 0.00005 0.00018
S5 -0.00044 0.00077 -0.00012
S6 0.00122 -0.00065 0.00044
S7 -0.00155 -0.00003 0.00092
S8 0.00044 0.00054 -0.00038
S9 -0.00208 0.00137 -0.00124
S10 0.00101 -0.00522 -0.00288
S11 0.00186 -0.00221 -0.00254
S12 0.00011 -0.00119 -0.00011
S13 -0.01442 -0.00009 -0.00281
S14 -0.00123 0.00037 0.00046
S15 0.00111 -0.00211 -0.00085
S16 0.00293 -0.00295 -0.00045
S17 0.00240 -0.00113 -0.00609
S18 -0.00413 0.00142 -0.00056
S19 0.00313 0.00182 0.00088
S20 -0.00107 0.00964 -0.00478
S21 0.00419 -0.00331 -0.00193
S22 -0.00139 0.00080 0.00021
S23 0.00014 0.00299 0.00172
S24 -0.00044 -0.00712 -0.00737
S25 0.01346 -0.00152 -0.00440
S26 -0.00298 0.00539 -0.00105
S27 -0.02367 0.20852 0.02262
S28 0.00159 -0.00326 -0.00232
S29 0.00223 -0.00158 -0.00225
S30 0.00152 -0.00077 -0.00078
S31 -0.00079 -0.00041 0.00024
S32 -0.00035 0.00173 0.00154
S33 -0.00054 0.00060 0.00010
S34 0.00114 0.00021 0.00024
S35 0.00230 -0.00157 -0.00366
S36 -0.00191 0.00209 -0.00035
Mn1 -0.00432 -0.00823 -0.00611
Mn2 -0.02105 -0.02322 0.01585
Mn3 0.00016 0.00138 -0.00061
Mn4 -0.00219 0.00089 0.00101
Mn5 -0.00120 0.00077 -0.00204
Mn6 0.00290 -0.00864 0.00456
Mn7 -0.00106 -0.00085 0.00027
Mn8 -0.00136 0.00122 0.00226

S27 moved by 0.00463 0.00299 0.01395
O1 0.00017 0.00269 -0.00520
O2 0.00075 -0.00007 0.00078
O3 -0.00012 -0.00108 0.00074
O4 0.00113 0.00229 -0.00346
Si1 -0.00073 -0.00105 0.00511
Si2 0.00154 0.00072 0.00035
Si3 -0.00245 -0.00059 0.00159
Si4 0.00017 0.00162 0.00064
Si5 0.00145 0.00052 -0.00019
Si6 -0.00634 0.00255 0.00104
Si7 -0.00280 -0.00003 -0.00108
Si8 -0.00632 0.03596 0.03067
Si9 -0.00217 0.00076 -0.00493
Si10 -0.00102 -0.00263 0.00671
Si11 0.00107 -0.00111 -0.00004
Si12 -0.00260 -0.00342 0.00027
S1 0.00325 -0.00034 0.00077
S2 -0.00082 0.00093 -0.00289
S3 -0.00101 -0.00170 0.00273
S4 0.00028 0.00137 -0.00019
S5 -0.00024 0.00225 -0.00091
S6 0.00086 -0.00075 0.00061
S7 -0.00164 0.00002 0.00098
S8 0.00055 0.00061 -0.00037
S9 -0.00212 0.00118 -0.00110
S10 0.00210 -0.00174 -0.00169
S11 0.00176 -0.00153 -0.00225
S12 -0.00013 -0.00137 0.00017
S13 0.00861 0.00252 -0.00034
S14 0.00011 -0.00056 0.00029
S15 0.00117 -0.00182 -0.00148
S16 0.00228 0.00060 -0.00077
S17 0.00256 0.00069 0.00363
S18 -0.00431 0.00266 -0.00078
S19 0.00351 -0.00135 -0.00048
S20 -0.00011 0.00806 -0.00211
S21 -0.00508 0.00195 0.00304
S22 0.00050 0.00101 0.00301
S23 0.00319 0.00097 0.00900
S24 0.00011 0.01437 0.01191
S25 0.00691 -0.00433 -0.00691
S26 -0.00388 0.00330 -0.00122
S27 -0.03117 -0.05453 -0.08924
S28 0.00310 -0.00186 0.00128
S29 0.00273 -0.00233 -0.00224
S30 0.00019 0.00007 0.00062
S31 -0.00039 0.00018 0.00090
S32 0.00006 0.00165 0.00120
S33 -0.00045 0.00064 0.00156
S34 0.00085 -0.00011 0.00176
S35 0.00189 0.00028 -0.00394
S36 -0.00221 0.00236 0.00070
Mn1 0.02936 0.00214 0.02964
Mn2 -0.00154 -0.00385 0.00997
Mn3 -0.00003 -0.00002 -0.00049
Mn4 -0.00042 -0.00054 -0.00119
Mn5 -0.00087 -0.00039 -0.00122
Mn6 0.00220 -0.00711 0.00361
Mn7 -0.00147 -0.00072 -0.00090
Mn8 -0.00196 -0.00001 0.00234

S27 moved by -0.00463 -0.00299 -0.01395
O1 0.00175 -0.00150 0.00685
O2 -0.00417 -0.00275 0.00368
O3 0.00077 0.00104 -0.00212
O4 0.00212 0.00337 -0.00485
Si1 0.00035 -0.00039 0.00176
Si2 0.00112 -0.00046 0.00218
Si3 0.00026 0.00319 -0.00043
Si4 0.00016 0.00182 0.00223
Si5 0.00257 0.00298 -0.00346
Si6 0.00289 -0.00352 -0.00085
Si7 0.00034 -0.00004 0.00728
Si8 0.00895 -0.03595 -0.03205
Si9 -0.00226 -0.00132 0.00511
Si10 0.00010 0.00251 -0.00224
Si11 -0.00009 -0.00093 0.00308
Si12 -0.00377 -0.00355 0.00133
S1 0.00334 -0.00064 0.00035
S2 -0.00064 0.00311 -0.00265
S3 -0.00096 -0.00118 0.00309
S4 -0.00031 0.00089 0.00028
S5 -0.00038 0.00150 -0.00047
S6 0.00080 -0.00066 0.00008
S7 -0.00151 0.00003 0.00039
S8 0.00024 0.00089 -0.00084
S9 -0.00221 0.00155 -0.00180
S10 0.00176 -0.00195 -0.00130
S11 0.00184 -0.00202 -0.00280
S12 -0.00013 -0.00145 0.00008
S13 -0.00993 -0.00175 -0.00023
S14 -0.00065 0.00009 0.00050
S15 0.00119 -0.00201 -0.00066
S16 0.00202 -0.00136 0.00022
S17 0.00279 -0.00286 -0.00814
S18 -0.00452 0.00216 -0.00018
S19 0.00232 -0.00015 0.00092
S20 -0.00189 0.00950 -0.00752
S21 0.00570 -0.00262 -0.00327
S22 -0.00212 0.00083 -0.00118
S23 -0.00256 0.00238 -0.00382
S24 -0.00047 -0.01442 -0.00976
S25 -0.00642 0.00454 0.00515
S26 0.00138 0.00174 -0.00096
S27 0.02615 0.05549 0.09071
S28 0.00160 -0.00441 -0.00401
S29 0.00123 -0.00278 0.00102
S30 0.00163 -0.00044 -0.00166
S31 -0.00094 -0.00022 -0.00042
S32 -0.00029 0.00198 0.00117
S33 -0.00024 0.00030 -0.00032
S34 0.00150 0.00003 -0.00016
S35 0.00138 -0.00040 -0.00294
S36 -0.00183 0.00164 -0.00075
Mn1 -0.03293 -0.00213 -0.03829
Mn2 0.00479 -0.00260 -0.00628
Mn3 0.00022 0.00036 -0.00079
Mn4 -0.00269 0.00120 0.00163
Mn5 -0.00049 -0.00007 0.00007
Mn6 0.00326 -0.00975 0.00566
Mn7 -0.00145 0.00087 0.00112
Mn8 -0.00069 0.00027 0.00122

S28 moved by 0.01500 -0.00002 0.00000
O1 0.00082 0.00035 0.00141
O2 -0.00180 -0.00136 0.00227
O3 -0.00295 0.01287 -0.00175
O4 0.00625 0.00630 -0.00541
Si1 0.00000 -0.00056 0.00320
Si2 -0.00132 -0.00392 0.00409
Si3 -0.00078 0.00174 0.00058
Si4 -0.00106 0.00208 0.00182
Si5 0.00204 0.00168 -0.00176
Si6 -0.00138 -0.00095 -0.00039
Si7 0.11601 0.03745 0.07445
Si8 0.00084 -0.00090 -0.00203
Si9 0.06992 -0.06680 -0.03039
Si10 -0.00049 -0.00035 0.00298
Si11 -0.00555 0.00154 -0.00165
Si12 -0.00584 -0.00522 0.00213
S1 0.00412 -0.00059 0.00042
S2 -0.00069 0.00196 -0.00260
S3 -0.00013 -0.00137 0.00292
S4 -0.00024 0.00104 0.00006
S5 -0.00052 0.00202 -0.00087
S6 0.00022 -0.00038 -0.00022
S7 -0.00094 0.00014 0.00043
S8 0.00088 0.00038 -0.00070
S9 -0.00181 0.00234 -0.00161
S10 0.00185 -0.00195 -0.00152
S11 0.00224 -0.00256 -0.00221
S12 0.00001 -0.00137 0.00017
S13 -0.00071 0.00051 -0.00006
S14 0.00050 -0.00006 0.00096
S15 0.00117 -0.00196 -0.00109
S16 0.00204 -0.00041 -0.00017
S17 0.00701 0.00069 0.00826
S18 -0.00443 0.00234 -0.00051
S19 0.00268 -0.00064 0.00021
S20 -0.00489 0.00524 -0.01054
S21 0.00034 0.00076 0.00024
S22 0.00670 -0.00560 -0.00311
S23 -0.00511 0.00269 0.00735
S24 -0.00021 0.00009 0.00059
S25 0.00072 0.00045 -0.00115
S26 -0.00088 0.00261 -0.00194
S27 -0.00359 0.00132 0.00003
S28 -0.20015 0.01541 -0.05043
S29 0.00190 -0.00240 -0.00135
S30 0.00032 -0.00004 -0.00081
S31 0.00092 -0.00044 0.00024
S32 -0.00006 0.00195 0.00107
S33 0.00010 0.00008 0.00137
S34 0.01825 0.00569 0.00610
S35 0.00159 -0.00017 -0.00328
S36 0.00079 0.00156 -0.00009
Mn1 0.00101 -0.00257 -0.00362
Mn2 0.00107 -0.00328 0.00185
Mn3 0.00006 0.00047 -0.00084
Mn4 -0.00418 0.00084 -0.00132
Mn5 -0.00069 -0.00032 -0.00080
Mn6 0.00230 -0.00756 0.00425
Mn7 -0.00328 -0.00096 0.00292
Mn8 -0.00100 0.00011 0.00184

S28 moved by -0.01500 0.00002 0.00000
O1 0.00113 0.00098 0.00019
O2 -0.00162 -0.00146 0.00218
O3 0.00370 -0.01277 0.00040
O4 -0.00295 -0.00061 -0.00290
Si1 -0.00041 -0.00088 0.00369
Si2 0.00393 0.00415 -0.00150
Si3 -0.00145 0.00082 0.00061
Si4 0.00139 0.00136 0.00105
Si5 0.00200 0.00182 -0.00187
Si6 -0.00208 0.00001 0.00060
Si7 -0.11471 -0.03473 -0.06374
Si8 0.00202 0.00079 0.00124
Si9 -0.07449 0.06425 0.02955
Si10 -0.00040 0.00024 0.00146
Si11 0.00650 -0.00352 0.00466
Si12 -0.00052 -0.00175 -0.00052
S1 0.00247 -0.00038 0.00071
S2 -0.00078 0.00205 -0.00293
S3 -0.00183 -0.00152 0.00290
S4 0.00021 0.00122 0.00003
S5 -0.00009 0.00173 -0.00051
S6 0.00144 -0.00102 0.00090
S7 -0.00221 -0.00009 0.00094
S8 -0.00010 0.00113 -0.00051
S9 -0.00251 0.00039 -0.00130
S10 0.00201 -0.00173 -0.00147
S11 0.00136 -0.00099 -0.00283
S12 -0.00027 -0.00144 0.00008
S13 -0.00054 0.00027 -0.00052
S14 -0.00105 -0.00040 -0.00016
S15 0.00119 -0.00187 -0.00105
S16 0.00226 -0.00032 -0.00039
S17 -0.00164 -0.00282 -0.01258
S18 -0.00441 0.00249 -0.00045
S19 0.00314 -0.00088 0.00023
S20 0.00293 0.01232 0.00093
S21 0.00022 -0.00151 -0.00061
S22 -0.00816 0.00726 0.00488
S23 0.00565 0.00076 -0.00222
S24 -0.00013 -0.00035 0.00139
S25 -0.00032 -0.00017 -0.00063
S26 -0.00163 0.00243 -0.00023
S27 -0.00375 -0.00020 -0.00121
S28 0.20066 -0.02287 0.04385
S29 0.00206 -0.00271 0.00014
S30 0.00147 -0.00033 -0.00021
S31 -0.00225 0.00042 0.00024
S32 -0.00017 0.00168 0.00129
S33 -0.00080 0.00086 -0.00012
S34 -0.01557 -0.00553 -0.00447
S35 0.00169 0.00005 -0.00361
S36 -0.00490 0.00244 0.00005
Mn1 -0.00215 0.00273 -0.00274
Mn2 0.00200 -0.00328 0.00215
Mn3 0.00013 -0.00014 -0.00045
Mn4 0.00109 -0.00018 0.00175
Mn5 -0.00068 -0.00014 -0.00036
Mn6 0.00315 -0.00929 0.00500
Mn7 0.00038 0.00111 -0.00271
Mn8 -0.00164 0.00014 0.00172

S28 moved by 0.00208 0.01485 0.00002
O1 0.00101 0.00068 0.00148
O2 -0.00224 -0.00201 0.00311
O3 0.00378 0.03241 0.00260
O4 0.00676 0.00722 -0.00567
Si1 0.00000 -0.00093 0.00314
Si2 -0.00552 -0.00930 0.01037
Si3 -0.00089 0.00135 0.00062
Si4 -0.00043 0.00086 0.00303
Si5 0.00221 0.00192 -0.00262
Si6 -0.00147 -0.00066 -0.00155
Si7 0.04228 0.03626 0.03849
Si8 0.00041 -0.00070 -0.00269
Si9 -0.04196 0.08452 0.03581
Si10 -0.00031 0.00086 0.00140
Si11 -0.00763 0.00140 -0.00247
Si12 -0.00365 -0.00613 0.00208
S1 0.00344 0.00041 0.00073
S2 -0.00070 0.00222 -0.00251
S3 0.00020 -0.00179 0.00338
S4 -0.00015 0.00112 0.00012
S5 -0.00054 0.00230 -0.00122
S6 0.00021 0.00029 -0.00134
S7 -0.00052 0.00077 -0.00009
S8 0.00005 0.00156 -0.00093
S9 -0.00134 0.00461 -0.00237
S10 0.00184 -0.00179 -0.00145
S11 0.00176 -0.00174 -0.00298
S12 0.00029 -0.00174 0.00011
S13 -0.00057 0.00021 0.00050
S14 0.00009 0.00004 0.00091
S15 0.00085 -0.00198 -0.00097
S16 0.00209 -0.00031 -0.00011
S17 0.00268 -0.00522 -0.00328
S18 -0.00446 0.00252 -0.00030
S19 0.00279 -0.00054 0.00075
S20 0.00321 0.01827 0.00823
S21 -0.00071 0.00089 -0.00298
S22 -0.00914 0.00023 0.00277
S23 -0.00284 0.00484 0.00980
S24 0.00112 -0.00012 0.00169
S25 0.00033 0.00002 0.00041
S26 -0.00132 0.00226 -0.00032
S27 -0.00319 0.00073 0.00068
S28 -0.00930 -0.16923 -0.10455
S29 0.00175 -0.00288 -0.00056
S30 0.00083 -0.00016 -0.00045
S31 -0.00124 0.00162 -0.00044
S32 -0.00034 0.00235 0.00084
S33 0.00030 -0.00005 0.00129
S34 0.02030 0.00162 0.00600
S35 0.00161 -0.00013 -0.00334
S36 -0.00072 -0.00082 -0.00052
Mn1 -0.00172 0.00213 -0.00638
Mn2 0.00114 -0.00347 0.00120
Mn3 0.00018 0.00001 -0.00089
Mn4 -0.00072 0.00250 0.00247
Mn5 -0.00124 -0.00124 -0.00053
Mn6 0.00339 -0.01215 0.00665
Mn7 -0.00088 0.00401 0.00113
Mn8 -0.00115 0.00011 0.00176

S28 moved by -0.00208 -0.01485 -0.00002
O1 0.00095 0.00065 0.00013
O2 -0.00117 -0.00080 0.00133
O3 -0.00315 -0.03331 -0.00418
O4 -0.00348 -0.00153 -0.00264
Si1 -0.00042 -0.00051 0.00376
Si2 0.00823 0.00957 -0.00792
Si3 -0.00133 0.00121 0.00057
Si4 0.00077 0.00258 -0.00016
Si5 0.00183 0.00158 -0.00101
Si6 -0.00199 -0.00027 0.00177
Si7 -0.04309 -0.03590 -0.03076
Si8 0.00243 0.00059 0.00190
Si9 0.04064 -0.08906 -0.03889
Si10 -0.00057 -0.00096 0.00303
Si11 0.00861 -0.00345 0.00546
Si12 -0.00273 -0.00083 -0.00048
S1 0.00316 -0.00138 0.00040
S2 -0.00077 0.00179 -0.00302
S3 -0.00217 -0.00110 0.00244
S4 0.00011 0.00114 -0.00003
S5 -0.00008 0.00145 -0.00017
S6 0.00145 -0.00171 0.00205
S7 -0.00265 -0.00071 0.00146
S8 0.00073 -0.00005 -0.00029
S9 -0.00300 -0.00191 -0.00052
S10 0.00203 -0.00189 -0.00153
S11 0.00185 -0.00180 -0.00206
S12 -0.00055 -0.00107 0.00013
S13 -0.00068 0.00056 -0.00109
S14 -0.00064 -0.00051 -0.00012
S15 0.00151 -0.00185 -0.00117
S16 0.00221 -0.00042 -0.00045
S17 0.00252 0.00306 -0.00131
S18 -0.00439 0.00231 -0.00066
S19 0.00303 -0.00099 -0.00032
S20 -0.00513 -0.00055 -0.01759
S21 0.00132 -0.00172 0.00269
S22 0.00759 0.00164 -0.00094
S23 0.00345 -0.00152 -0.00499
S24 -0.00150 -0.00014 0.00025
S25 0.00006 0.00026 -0.00219
S26 -0.00119 0.00277 -0.00185
S27 -0.00415 0.00038 -0.00188
S28 0.00891 0.16721 0.10373
S29 0.00220 -0.00223 -0.00065
S30 0.00098 -0.00019 -0.00058
S31 -0.00011 -0.00163 0.00092
S32 0.00010 0.00127 0.00153
S33 -0.00100 0.00099 -0.00002
S34 -0.01775 -0.00170 -0.00435
S35 0.00167 0.00002 -0.00354
S36 -0.00330 0.00480 0.00049
Mn1 0.00055 -0.00193 0.00005
Mn2 0.00194 -0.00308 0.00281
Mn3 0.00001 0.00032 -0.00039
Mn4 -0.00234 -0.00185 -0.00206
Mn5 -0.00011 0.00079 -0.00062
Mn6 0.00208 -0.00469 0.00262
Mn7 -0.00202 -0.00385 -0.00093
Mn8 -0.00149 0.00013 0.00180

S28 moved by 0.00463 0.00299 0.01395
O1 0.00082 -0.00004 0.00235
O2 -0.00237 -0.00190 0.00320
O3 0.00033 0.01975 -0.00467
O4 0.00442 0.00524 -0.00517
Si1 -0.00008 -0.00071 0.00266
Si2 -0.00307 -0.00689 0.00824
Si3 -0.00094 0.00193 -0.00037
Si4 -0.00046 0.00142 0.00337
Si5 0.00210 0.00172 -0.00278
Si6 -0.00073 -0.00130 -0.00215
Si7 0.10019 0.04710 0.08580
Si8 -0.00020 -0.00107 -0.00445
Si9 -0.00986 0.03521 0.03577
Si10 -0.00009 0.00023 0.00152
Si11 -0.00429 0.00045 0.00006
Si12 -0.00342 -0.00516 0.00191
S1 0.00346 -0.00007 0.00048
S2 -0.00064 0.00224 -0.00245
S3 -0.00035 -0.00097 0.00317
S4 -0.00007 0.00096 0.00039
S5 -0.00040 0.00178 -0.00073
S6 0.00055 -0.00060 -0.00087
S7 -0.00075 0.00067 -0.00014
S8 0.00007 0.00129 -0.00094
S9 -0.00156 0.00365 -0.00233
S10 0.00192 -0.00182 -0.00129
S11 0.00200 -0.00223 -0.00302
S12 0.00036 -0.00168 0.00018
S13 -0.00072 0.00042 0.00092
S14 0.00069 0.00034 0.00185
S15 0.00081 -0.00202 -0.00093
S16 0.00209 -0.00035 0.00007
S17 0.01767 -0.00230 0.01108
S18 -0.00444 0.00244 -0.00020
S19 0.00254 -0.00015 0.00093
S20 0.00146 0.01876 0.00420
S21 -0.00158 0.00515 0.00477
S22 -0.00406 -0.00002 -0.00268
S23 -0.00493 0.00815 0.01984
S24 0.00107 0.00004 0.00189
S25 0.00060 0.00032 0.00057
S26 -0.00117 0.00256 -0.00072
S27 -0.00266 0.00158 0.00202
S28 -0.10382 -0.12431 -0.16267
S29 0.00161 -0.00275 -0.00047
S30 -0.00019 -0.00089 -0.00078
S31 -0.00092 0.00069 -0.00039
S32 -0.00041 0.00233 0.00079
S33 0.00008 0.00052 0.00021
S34 0.01083 0.00204 0.00137
S35 0.00173 -0.00037 -0.00323
S36 -0.00060 0.00032 -0.00090
Mn1 0.00009 -0.00090 -0.00824
Mn2 0.00070 -0.00378 0.00087
Mn3 0.00020 0.00023 -0.00126
Mn4 -0.00395 0.00269 0.00402
Mn5 -0.00108 -0.00085 -0.00021
Mn6 0.00332 -0.01135 0.00664
Mn7 -0.00079 0.00182 0.00145
Mn8 -0.00106 0.00045 0.00146

S28 moved by -0.00463 -0.00299 -0.01395
O1 0.00113 0.00139 -0.00075
O2 -0.00105 -0.00092 0.00125
O3 0.00042 -0.01987 0.00340
O4 -0.00117 0.00042 -0.00313
Si1 -0.00033 -0.00072 0.00423
Si2 0.00571 0.00712 -0.00570
Si3 -0.00128 0.00062 0.00157
Si4 0.00080 0.00202 -0.00049
Si5 0.00194 0.00178 -0.00086
Si6 -0.00271 0.00036 0.00235
Si7 -0.09577 -0.04341 -0.07506
Si8 0.00308 0.00095 0.00366
Si9 0.00629 -0.03724 -0.03590
Si10 -0.00080 -0.00034 0.00290
Si11 0.00528 -0.00250 0.00298
Si12 -0.00294 -0.00180 -0.00032
S1 0.00314 -0.00091 0.00064
S2 -0.00083 0.00176 -0.00308
S3 -0.00160 -0.00191 0.00265
S4 0.00004 0.00130 -0.00030
S5 -0.00022 0.00197 -0.00066
S6 0.00110 -0.00080 0.00155
S7 -0.00241 -0.00061 0.00151
S8 0.00071 0.00022 -0.00028
S9 -0.00277 -0.00093 -0.00057
S10 0.00195 -0.00185 -0.00169
S11 0.00161 -0.00132 -0.00203
S12 -0.00062 -0.00114 0.00006
S13 -0.00053 0.00036 -0.00149
S14 -0.00123 -0.00081 -0.00104
S15 0.00155 -0.00180 -0.00120
S16 0.00221 -0.00039 -0.00062
S17 -0.01192 0.00008 -0.01527
S18 -0.00440 0.00239 -0.00076
S19 0.00328 -0.00136 -0.00050
S20 -0.00339 -0.00093 -0.01357
S21 0.00221 -0.00592 -0.00543
S22 0.00235 0.00189 0.00454
S23 0.00555 -0.00493 -0.01522
S24 -0.00141 -0.00030 0.00006
S25 -0.00021 -0.00004 -0.00234
S26 -0.00134 0.00247 -0.00144
S27 -0.00469 -0.00046 -0.00321
S28 0.10021 0.11574 0.15569
S29 0.00235 -0.00236 -0.00073
S30 0.00197 0.00051 -0.00026
S31 -0.00040 -0.00074 0.00088
S32 0.00018 0.00130 0.00158
S33 -0.00078 0.00044 0.00104
S34 -0.00851 -0.00211 0.00016
S35 0.00155 0.00025 -0.00365
S36 -0.00344 0.00367 0.00086
Mn1 -0.00123 0.00105 0.00187
Mn2 0.00238 -0.00278 0.00313
Mn3 -0.00001 0.00010 -0.00002
Mn4 0.00084 -0.00201 -0.00353
Mn5 -0.00028 0.00040 -0.00096
Mn6 0.00214 -0.00551 0.00264
Mn7 -0.00210 -0.00164 -0.00126
Mn8 -0.00159 -0.00021 0.00209

S29 moved by 0.01500 -0.00002 0.00000
O1 0.00299 0.00243 0.00054
O2 -0.00195 -0.00111 0.00212
O3 0.00023 -0.00002 -0.00088
O4 0.00151 0.00306 -0.00433
Si1 -0.00104 0.00090 0.00255
Si2 0.00112 0.00020 0.00115
Si3 -0.00390 0.00025 0.00108
Si4 0.00029 0.00171 0.00130
Si5 0.00195 0.00256 -0.00138
Si6 0.00080 -0.00236 0.00062
Si7 -0.00189 0.00017 0.00370
Si8 -0.00428 -0.00127 -0.00355
Si9 -0.00180 -0.00033 0.00147
Si10 0.03297 -0.04073 -0.02406
Si11 0.00138 -0.00223 0.00151
Si12 -0.00317 -0.00357 0.00082
S1 0.00329 -0.00049 0.00057
S2 0.00020 0.00002 -0.00259
S3 -0.00094 -0.00119 0.00284
S4 0.00208 -0.00002 0.00173
S5 0.00018 0.00181 -0.00033
S6 0.00092 -0.00079 0.00039
S7 -0.00153 -0.00001 0.00074
S8 0.00023 0.00086 -0.00039
S9 -0.00208 0.00131 -0.00153
S10 0.00239 -0.00195 -0.00136
S11 0.00180 -0.00193 -0.00226
S12 0.00026 -0.00062 0.00006
S13 -0.00166 0.00024 -0.00084
S14 -0.00034 0.00044 0.00142
S15 0.00096 -0.00205 -0.00124
S16 0.00226 -0.00077 -0.00028
S17 0.00284 -0.00114 -0.00261
S18 -0.00445 0.00220 -0.00039
S19 -0.00028 0.00521 0.00328
S20 -0.00070 0.00858 -0.00611
S21 0.00032 -0.00096 0.00047
S22 -0.00144 0.00116 0.00054
S23 0.00110 0.00218 0.00165
S24 0.00335 0.00074 0.00235
S25 0.00824 -0.00534 -0.01269
S26 0.00375 -0.01418 -0.00361
S27 -0.00255 0.00015 -0.00008
S28 0.00227 -0.00335 -0.00170
S29 -0.05545 0.08451 0.01252
S30 0.00055 -0.00003 -0.00050
S31 -0.00060 0.00005 0.00012
S32 -0.00025 0.00154 0.00116
S33 -0.00046 0.00045 0.00072
S34 0.00141 0.00011 -0.00089
S35 0.00434 -0.00322 -0.00324
S36 -0.00202 0.00201 0.00148
Mn1 -0.00136 0.00223 -0.00159
Mn2 -0.00090 -0.00179 0.00362
Mn3 0.00061 0.00064 -0.00142
Mn4 -0.00141 0.00071 -0.00004
Mn5 -0.00110 0.00034 0.00003
Mn6 0.00281 -0.00884 0.00486
Mn7 -0.00014 -0.00697 0.00543
Mn8 0.00826 -0.02151 0.01709

S29 moved by -0.01500 0.00002 0.00000
O1 -0.00104 -0.00110 0.00106
O2 -0.00146 -0.00168 0.00232
O3 0.00043 -0.00002 -0.00050
O4 0.00174 0.00260 -0.00397
Si1 0.00063 -0.00235 0.00435
Si2 0.00155 0.00005 0.00138
Si3 0.00169 0.00231 0.00011
Si4 0.00005 0.00173 0.00157
Si5 0.00209 0.00093 -0.00225
Si6 -0.00422 0.00136 -0.00042
Si7 -0.00055 -0.00023 0.00248
Si8 0.00714 0.00117 0.00282
Si9 -0.00266 -0.00026 -0.00132
Si10 -0.03429 0.04009 0.02809
Si11 -0.00042 0.00021 0.00152
Si12 -0.00320 -0.00339 0.00078
S1 0.00331 -0.00049 0.00055
S2 -0.00167 0.00399 -0.00294
S3 -0.00103 -0.00169 0.00298
S4 -0.00213 0.00228 -0.00166
S5 -0.00080 0.00195 -0.00105
S6 0.00074 -0.00062 0.00031
S7 -0.00163 0.00007 0.00063
S8 0.00055 0.00065 -0.00083
S9 -0.00225 0.00142 -0.00137
S10 0.00147 -0.00173 -0.00163
S11 0.00181 -0.00161 -0.00279
S12 -0.00053 -0.00219 0.00018
S13 0.00040 0.00055 0.00027
S14 -0.00020 -0.00090 -0.00061
S15 0.00140 -0.00178 -0.00090
S16 0.00204 0.00004 -0.00028
S17 0.00251 -0.00100 -0.00185
S18 -0.00439 0.00264 -0.00057
S19 0.00608 -0.00664 -0.00279
S20 -0.00129 0.00898 -0.00351
S21 0.00023 0.00021 -0.00089
S22 -0.00018 0.00069 0.00128
S23 -0.00058 0.00112 0.00338
S24 -0.00381 -0.00100 -0.00039
S25 -0.00785 0.00557 0.01074
S26 -0.00631 0.01904 0.00147
S27 -0.00480 0.00097 -0.00112
S28 0.00243 -0.00291 -0.00104
S29 0.05996 -0.08959 -0.01278
S30 0.00124 -0.00034 -0.00053
S31 -0.00073 -0.00009 0.00037
S32 0.00003 0.00209 0.00122
S33 -0.00023 0.00049 0.00054
S34 0.00093 -0.00020 0.00251
S35 -0.00110 0.00314 -0.00364
S36 -0.00202 0.00198 -0.00152
Mn1 0.00021 -0.00206 -0.00476
Mn2 0.00399 -0.00477 0.00039
Mn3 -0.00042 -0.00031 0.00014
Mn4 -0.00169 -0.00005 0.00049
Mn5 -0.00026 -0.00079 -0.00120
Mn6 0.00265 -0.00801 0.00441
Mn7 -0.00292 0.00734 -0.00546
Mn8 -0.01063 0.02218 -0.01375

S29 moved by 0.00208 0.01485 0.00002
O1 -0.00072 -0.00133 0.00154
O2 0.00036 0.00459 0.00039
O3 0.00123 0.00106 -0.00121
O4 0.00121 0.00158 -0.00297
Si1 0.00153 -0.00384 0.00471
Si2 0.00127 -0.00086 0.00193
Si3 0.00230 0.00246 0.00057
Si4 -0.00010 0.00117 0.00173
Si5 0.00288 -0.00433 -0.00272
Si6 -0.00030 -0.00851 0.00034
Si7 -0.00035 0.00102 0.00314
Si8 0.00235 0.00192 -0.00082
Si9 -0.00421 -0.00060 0.00043
Si10 -0.03451 0.10502 0.06051
Si11 -0.00062 0.00119 0.00031
Si12 -0.00301 -0.00299 -0.00076
S1 0.00337 -0.00017 0.00095
S2 -0.00253 0.00590 -0.00291
S3 -0.00093 -0.00191 0.00306
S4 -0.00274 0.00181 -0.00162
S5 -0.00095 0.00211 -0.00135
S6 0.00062 -0.00061 0.00016
S7 -0.00153 0.00029 0.00051
S8 0.00057 0.00079 -0.00118
S9 -0.00223 0.00177 -0.00129
S10 0.00117 -0.00164 -0.00181
S11 0.00163 -0.00094 -0.00322
S12 0.00039 -0.00199 0.00112
S13 -0.00100 0.00092 0.00069
S14 0.00022 0.00134 0.00237
S15 0.00110 -0.00137 -0.00091
S16 0.00138 0.00063 -0.00039
S17 0.00280 -0.00148 -0.00201
S18 -0.00546 0.00830 -0.00258
S19 0.00121 0.01037 0.00943
S20 -0.00112 0.00840 -0.00437
S21 0.00086 0.00105 -0.00037
S22 0.00019 0.00160 -0.00052
S23 0.00133 0.00143 0.00247
S24 -0.00075 -0.00024 0.00093
S25 0.00081 -0.00360 -0.00103
S26 -0.01877 0.02643 0.00520
S27 -0.00384 -0.00042 0.00001
S28 0.00250 -0.00351 -0.00160
S29 0.07889 -0.20794 -0.01562
S30 -0.00009 0.00009 -0.00058
S31 -0.00057 -0.00016 0.00075
S32 0.00018 0.00383 0.00098
S33 0.00000 0.00017 0.00085
S34 0.00093 -0.00155 0.00182
S35 -0.00284 0.00484 -0.00388
S36 -0.00168 0.00100 -0.00083
Mn1 -0.00040 0.00077 -0.00372
Mn2 0.00587 -0.00596 -0.00149
Mn3 0.00048 -0.00026 0.00198
Mn4 -0.00147 -0.00032 0.00132
Mn5 -0.00003 -0.00152 -0.00179
Mn6 0.00248 -0.00798 0.00436
Mn7 -0.00844 0.02801 -0.02681
Mn8 -0.02092 0.03421 -0.02421

S29 moved by -0.00208 -0.01485 -0.00002
O1 0.00264 0.00263 0.00008
O2 -0.00376 -0.00735 0.00404
O3 -0.00056 -0.00108 -0.00018
O4 0.00203 0.00406 -0.00532
Si1 -0.00193 0.00238 0.00222
Si2 0.00138 0.00111 0.00061
Si3 -0.00450 0.00013 0.00062
Si4 0.00044 0.00226 0.00115
Si5 0.00118 0.00778 -0.00093
Si6 -0.00316 0.00756 -0.00013
Si7 -0.00210 -0.00111 0.00307
Si8 0.00057 -0.00204 0.00003
Si9 -0.00026 0.00000 -0.00025
Si10 0.03627 -0.10923 -0.06043
Si11 0.00160 -0.00319 0.00272
Si12 -0.00336 -0.00396 0.00233
S1 0.00323 -0.00080 0.00018
S2 0.00106 -0.00187 -0.00263
S3 -0.00104 -0.00098 0.00276
S4 0.00270 0.00044 0.00171
S5 0.00032 0.00165 -0.00004
S6 0.00104 -0.00080 0.00053
S7 -0.00163 -0.00024 0.00085
S8 0.00021 0.00072 -0.00004
S9 -0.00210 0.00095 -0.00161
S10 0.00269 -0.00204 -0.00119
S11 0.00198 -0.00260 -0.00183
S12 -0.00064 -0.00080 -0.00087
S13 -0.00025 -0.00013 -0.00127
S14 -0.00077 -0.00182 -0.00159
S15 0.00126 -0.00247 -0.00123
S16 0.00291 -0.00135 -0.00018
S17 0.00255 -0.00065 -0.00245
S18 -0.00338 -0.00339 0.00157
S19 0.00460 -0.01196 -0.00915
S20 -0.00086 0.00916 -0.00524
S21 -0.00027 -0.00182 -0.00002
S22 -0.00181 0.00026 0.00234
S23 -0.00081 0.00190 0.00253
S24 0.00041 0.00000 0.00103
S25 -0.00054 0.00394 -0.00062
S26 0.01664 -0.02189 -0.00740
S27 -0.00351 0.00156 -0.00122
S28 0.00221 -0.00275 -0.00114
S29 -0.07701 0.20660 0.01901
S30 0.00189 -0.00046 -0.00045
S31 -0.00076 0.00011 -0.00025
S32 -0.00040 -0.00017 0.00140
S33 -0.00070 0.00078 0.00039
S34 0.00142 0.00143 -0.00027
S35 0.00607 -0.00492 -0.00302
S36 -0.00238 0.00299 0.00075
Mn1 -0.00074 -0.00064 -0.00264
Mn2 -0.00280 -0.00062 0.00553
Mn3 -0.00028 0.00059 -0.00323
Mn4 -0.00163 0.00096 -0.00086
Mn5 -0.00133 0.00107 0.00060
Mn6 0.00298 -0.00885 0.00490
Mn7 0.00590 -0.02846 0.02831
Mn8 0.01708 -0.03262 0.02641

S29 moved by 0.00463 0.00299 0.01395
O1 -0.00014 -0.00035 0.00060
O2 -0.00062 0.00218 0.00112
O3 -0.00065 -0.00074 -0.00035
O4 0.00249 0.00430 -0.00385
Si1 -0.00034 -0.00075 0.00553
Si2 0.00153 0.00040 0.00012
Si3 -0.00364 0.00234 0.00044
Si4 -0.00025 0.00191 0.00054
Si5 0.00037 0.00139 0.00120
Si6 0.00396 -0.00849 -0.00212
Si7 0.00175 0.00164 0.00025
Si8 0.00667 0.00024 0.00488
Si9 0.00042 0.00000 0.00094
Si10 -0.02042 0.07009 0.08254
Si11 -0.00078 -0.00361 -0.00182
Si12 -0.00411 -0.00487 0.00075
S1 0.00350 -0.00017 0.00088
S2 -0.00063 0.00208 -0.00340
S3 -0.00110 -0.00093 0.00281
S4 0.00298 -0.00103 0.00189
S5 0.00042 0.00151 0.00004
S6 0.00110 -0.00083 0.00072
S7 -0.00159 -0.00006 0.00104
S8 0.00036 0.00069 0.00011
S9 -0.00212 0.00144 -0.00120
S10 0.00218 -0.00230 -0.00208
S11 0.00199 -0.00223 -0.00164
S12 0.00096 -0.00128 0.00036
S13 -0.00200 0.00111 -0.00051
S14 0.00027 0.00131 0.00331
S15 0.00068 -0.00210 -0.00191
S16 0.00253 -0.00038 -0.00097
S17 0.00238 -0.00122 -0.00075
S18 -0.00365 0.00106 -0.00081
S19 -0.00188 0.01676 0.00993
S20 -0.00206 0.00913 -0.00250
S21 0.00155 -0.00005 0.00018
S22 -0.00207 -0.00003 0.00180
S23 -0.00019 0.00150 0.00207
S24 -0.00082 -0.00022 0.00016
S25 -0.01225 0.00500 0.00480
S26 0.00195 -0.00474 -0.00745
S27 -0.00501 0.00201 -0.00179
S28 0.00166 -0.00313 -0.00118
S29 0.01221 -0.03541 -0.15850
S30 -0.00041 0.00094 -0.00023
S31 -0.00023 0.00013 0.00034
S32 -0.00015 0.00283 0.00098
S33 0.00000 0.00014 0.00222
S34 -0.00184 0.00080 0.00824
S35 0.00069 0.00080 -0.00460
S36 -0.00132 0.00147 0.00434
Mn1 0.00029 -0.00184 -0.00579
Mn2 0.00016 -0.00337 0.00390
Mn3 0.00058 0.00099 -0.00196
Mn4 -0.00133 0.00116 -0.00208
Mn5 -0.00084 -0.00041 -0.00040
Mn6 0.00289 -0.00877 0.00407
Mn7 0.00222 -0.02211 0.02826
Mn8 0.01170 -0.02593 0.02650

S29 moved by -0.00463 -0.00299 -0.01395
O1 0.00211 0.00170 0.00101
O2 -0.00281 -0.00508 0.00335
O3 0.00131 0.00069 -0.00103
O4 0.00077 0.00138 -0.00445
Si1 -0.00008 -0.00068 0.00134
Si2 0.00113 -0.00014 0.00242
Si3 0.00141 0.00022 0.00074
Si4 0.00058 0.00153 0.00233
Si5 0.00367 0.00216 -0.00483
Si6 -0.00747 0.00759 0.00232
Si7 -0.00418 -0.00171 0.00593
Si8 -0.00383 -0.00037 -0.00571
Si9 -0.00485 -0.00059 -0.00075
Si10 0.02171 -0.07382 -0.08006
Si11 0.00176 0.00155 0.00485
Si12 -0.00227 -0.00211 0.00085
S1 0.00310 -0.00080 0.00024
S2 -0.00083 0.00192 -0.00213
S3 -0.00087 -0.00196 0.00301
S4 -0.00303 0.00331 -0.00181
S5 -0.00104 0.00224 -0.00142
S6 0.00056 -0.00058 -0.00003
S7 -0.00157 0.00011 0.00032
S8 0.00042 0.00082 -0.00132
S9 -0.00221 0.00129 -0.00171
S10 0.00169 -0.00138 -0.00090
S11 0.00162 -0.00133 -0.00340
S12 -0.00122 -0.00153 -0.00012
S13 0.00076 -0.00034 -0.00007
S14 -0.00081 -0.00179 -0.00255
S15 0.00168 -0.00174 -0.00023
S16 0.00177 -0.00035 0.00042
S17 0.00297 -0.00092 -0.00371
S18 -0.00518 0.00372 -0.00013
S19 0.00772 -0.01860 -0.00972
S20 0.00007 0.00844 -0.00711
S21 -0.00096 -0.00073 -0.00055
S22 0.00043 0.00187 0.00002
S23 0.00073 0.00185 0.00292
S24 0.00048 -0.00003 0.00180
S25 0.01281 -0.00476 -0.00662
S26 -0.00454 0.00989 0.00530
S27 -0.00233 -0.00090 0.00061
S28 0.00304 -0.00313 -0.00156
S29 -0.01042 0.03477 0.15840
S30 0.00221 -0.00130 -0.00079
S31 -0.00109 -0.00017 0.00014
S32 -0.00007 0.00081 0.00138
S33 -0.00070 0.00080 -0.00097
S34 0.00414 -0.00086 -0.00655
S35 0.00264 -0.00096 -0.00231
S36 -0.00271 0.00251 -0.00432
Mn1 -0.00143 0.00200 -0.00057
Mn2 0.00293 -0.00319 0.00008
Mn3 -0.00039 -0.00066 0.00065
Mn4 -0.00176 -0.00048 0.00252
Mn5 -0.00053 -0.00003 -0.00074
Mn6 0.00257 -0.00808 0.00520
Mn7 -0.00504 0.02092 -0.02700
Mn8 -0.01453 0.02700 -0.02300

S30 moved by 0.01500 -0.00002 0.00000
O1 0.00067 0.00076 0.00102
O2 0.00174 0.00411 -0.00675
O3 0.00027 -0.00018 -0.00062
O4 0.00272 0.00462 -0.01016
Si1 0.00006 -0.00075 0.00354
Si2 0.00131 -0.00012 0.00075
Si3 -0.00103 0.00097 0.00044
Si4 0.00006 0.00062 0.00104
Si5 -0.00121 -0.00192 0.00050
Si6 0.01552 0.00289 0.02834
Si7 0.00217 -0.00239 0.00406
Si8 0.00250 -0.00035 -0.00069
Si9 -0.00227 0.00028 0.00087
Si10 0.00345 0.00036 0.00320
Si11 0.00198 0.00213 0.01500
Si12 -0.00504 -0.00589 0.00279
S1 0.00359 0.00013 0.00064
S2 -0.00072 0.00201 -0.00267
S3 -0.00070 -0.00142 0.00323
S4 0.00029 0.00130 0.00027
S5 -0.00038 0.00207 -0.00075
S6 0.00054 -0.00114 0.00013
S7 -0.00144 0.00024 0.00078
S8 0.00058 0.00117 -0.00049
S9 -0.00214 0.00165 -0.00130
S10 0.00197 -0.00176 -0.00147
S11 0.00242 -0.00057 -0.00238
S12 0.00034 -0.00165 0.00011
S13 -0.00206 -0.00107 0.00077
S14 0.17487 -0.02504 -0.02462
S15 0.00120 -0.00162 -0.00202
S16 0.00258 -0.00012 -0.00037
S17 0.01284 -0.00036 -0.00281
S18 -0.00397 0.00312 -0.00062
S19 -0.00113 -0.00280 -0.00435
S20 -0.00264 0.00948 -0.00438
S21 0.00014 -0.00037 -0.00021
S22 -0.00049 0.00073 0.00051
S23 0.00030 0.00165 0.00235
S24 -0.00018 -0.00013 0.00101
S25 -0.00046 0.00023 -0.00086
S26 -0.00181 0.00280 -0.00142
S27 -0.00327 -0.00011 -0.00134
S28 0.00179 -0.00312 -0.00231
S29 0.00163 -0.00351 -0.00170
S30 -0.22344 0.01727 0.00174
S31 -0.00024 0.00020 0.00003
S32 -0.00014 0.00224 0.00081
S33 0.01688 0.00223 -0.00333
S34 0.00040 0.00064 -0.00039
S35 0.00172 -0.00015 -0.00342
S36 -0.00149 -0.00037 -0.00080
Mn1 0.00267 -0.00033 -0.00474
Mn2 0.00200 -0.00366 0.00202
Mn3 -0.00033 -0.00049 -0.00074
Mn4 -0.00275 0.00395 0.00534
Mn5 -0.00077 -0.00044 -0.00045
Mn6 0.00250 -0.00842 0.00453
Mn7 -0.00170 0.00010 0.00071
Mn8 -0.00191 0.00032 0.00166

S30 moved by -0.01500 0.00002 0.00000
O1 0.00128 0.00058 0.00059
O2 -0.00513 -0.00685 0.01103
O3 0.00039 0.00016 -0.00076
O4 0.00060 0.00108 0.00169
Si1 -0.00050 -0.00069 0.00336
Si2 0.00134 0.00037 0.00179
Si3 -0.00119 0.00157 0.00074
Si4 0.00026 0.00279 0.00180
Si5 0.00522 0.00538 -0.00412
Si6 -0.01836 -0.00376 -0.02793
Si7 -0.00467 0.00248 0.00195
Si8 0.00037 0.00022 -0.00011
Si9 -0.00216 -0.00092 -0.00074
Si10 -0.00431 -0.00050 0.00123
Si11 -0.00088 -0.00399 -0.01139
Si12 -0.00139 -0.00113 -0.00115
S1 0.00302 -0.00109 0.00049
S2 -0.00073 0.00199 -0.00285
S3 -0.00128 -0.00150 0.00260
S4 -0.00031 0.00096 -0.00018
S5 -0.00023 0.00171 -0.00064
S6 0.00111 -0.00024 0.00056
S7 -0.00172 -0.00019 0.00059
S8 0.00021 0.00034 -0.00073
S9 -0.00219 0.00107 -0.00159
S10 0.00190 -0.00191 -0.00151
S11 0.00120 -0.00291 -0.00265
S12 -0.00059 -0.00117 0.00013
S13 0.00105 0.00179 -0.00116
S14 -0.16168 0.02151 0.02514
S15 0.00116 -0.00221 -0.00013
S16 0.00173 -0.00060 -0.00019
S17 -0.00771 -0.00190 -0.00154
S18 -0.00487 0.00172 -0.00035
S19 0.00687 0.00127 0.00473
S20 0.00065 0.00802 -0.00521
S21 0.00045 -0.00038 -0.00018
S22 -0.00116 0.00112 0.00134
S23 0.00023 0.00168 0.00266
S24 -0.00017 -0.00012 0.00095
S25 0.00086 0.00006 -0.00092
S26 -0.00071 0.00224 -0.00074
S27 -0.00411 0.00127 0.00019
S28 0.00295 -0.00314 -0.00036
S29 0.00233 -0.00160 0.00048
S30 0.21098 -0.01478 -0.00282
S31 -0.00107 -0.00024 0.00046
S32 -0.00009 0.00140 0.00156
S33 -0.01771 -0.00118 0.00427
S34 0.00190 -0.00077 0.00204
S35 0.00156 0.00003 -0.00346
S36 -0.00256 0.00429 0.00076
Mn1 -0.00389 0.00051 -0.00150
Mn2 0.00106 -0.00292 0.00195
Mn3 0.00052 0.00081 -0.00053
Mn4 -0.00023 -0.00332 -0.00503
Mn5 -0.00059 -0.00001 -0.00072
Mn6 0.00295 -0.00840 0.00471
Mn7 -0.00118 0.00005 -0.00051
Mn8 -0.00074 -0.00008 0.00188

S30 moved by 0.00208 0.01485 0.00002
O1 0.00121 0.00042 0.00050
O2 -0.00321 -0.00318 0.00515
O3 0.00071 0.00012 -0.00086
O4 0.00171 0.00160 -0.00388
Si1 0.00014 -0.00016 0.00296
Si2 0.00123 0.00027 0.00162
Si3 -0.00116 0.00209 0.00088
Si4 -0.00030 0.00283 0.00146
Si5 0.00258 0.00328 -0.00315
Si6 -0.00246 0.00154 -0.01017
Si7 -0.00318 -0.00267 0.00564
Si8 0.00081 -0.00032 -0.00048
Si9 -0.00347 0.00028 0.00023
Si10 -0.00131 -0.00088 0.00090
Si11 -0.00169 0.00205 -0.02304
Si12 -0.00288 -0.00220 -0.00038
S1 0.00335 -0.00092 0.00040
S2 -0.00068 0.00179 -0.00232
S3 -0.00114 -0.00134 0.00274
S4 -0.00008 0.00093 0.00007
S5 -0.00056 0.00224 -0.00040
S6 0.00070 -0.00066 0.00032
S7 -0.00146 -0.00009 0.00052
S8 0.00025 0.00071 -0.00064
S9 -0.00217 0.00126 -0.00149
S10 0.00189 -0.00215 -0.00164
S11 0.00193 0.00276 -0.00242
S12 -0.00024 -0.00125 0.00007
S13 0.00157 -0.00098 0.00186
S14 0.01843 0.01718 -0.00026
S15 0.00123 -0.00208 -0.00060
S16 0.00203 -0.00058 -0.00015
S17 0.00593 -0.00007 -0.00478
S18 -0.00446 0.00193 -0.00036
S19 0.00360 0.00095 0.00237
S20 0.00066 0.01000 -0.00590
S21 0.00038 -0.00036 -0.00013
S22 0.00048 0.00116 0.00117
S23 0.00038 0.00153 0.00250
S24 -0.00004 -0.00008 0.00110
S25 0.00057 0.00037 -0.00064
S26 -0.00117 0.00276 0.00006
S27 -0.00347 0.00103 -0.00060
S28 0.00241 -0.00314 -0.00229
S29 0.00208 -0.00243 0.00034
S30 -0.01238 -0.18277 0.05555
S31 -0.00089 -0.00030 0.00045
S32 -0.00007 0.00171 0.00138
S33 -0.00462 0.15212 -0.04163
S34 0.00230 0.00127 0.00221
S35 0.00163 -0.00026 -0.00321
S36 -0.00214 0.00256 0.00925
Mn1 -0.00262 -0.00140 -0.00285
Mn2 0.00099 -0.00404 0.00121
Mn3 0.00014 0.00091 -0.00031
Mn4 -0.00186 0.00321 0.00806
Mn5 -0.00062 0.00001 -0.00097
Mn6 0.00291 -0.00847 0.00483
Mn7 -0.00267 -0.00046 -0.00192
Mn8 -0.00123 0.00041 0.00167

S30 moved by -0.00208 -0.01485 -0.00002
O1 0.00074 0.00092 0.00110
O2 -0.00019 0.00030 -0.00061
O3 -0.00005 -0.00016 -0.00052
O4 0.00165 0.00413 -0.00453
Si1 -0.00054 -0.00127 0.00393
Si2 0.00143 -0.00001 0.00092
Si3 -0.00107 0.00048 0.00032
Si4 0.00065 0.00057 0.00138
Si5 0.00148 0.00027 -0.00051
Si6 -0.00107 -0.00251 0.01018
Si7 0.00075 0.00265 0.00046
Si8 0.00204 0.00019 -0.00030
Si9 -0.00099 -0.00086 -0.00006
Si10 0.00041 0.00075 0.00353
Si11 0.00243 -0.00385 0.02571
Si12 -0.00351 -0.00480 0.00197
S1 0.00325 -0.00004 0.00073
S2 -0.00078 0.00221 -0.00320
S3 -0.00084 -0.00154 0.00308
S4 0.00005 0.00131 0.00002
S5 -0.00006 0.00152 -0.00099
S6 0.00096 -0.00074 0.00036
S7 -0.00171 0.00015 0.00085
S8 0.00054 0.00079 -0.00057
S9 -0.00216 0.00147 -0.00141
S10 0.00198 -0.00153 -0.00135
S11 0.00164 -0.00649 -0.00263
S12 -0.00003 -0.00156 0.00017
S13 -0.00275 0.00177 -0.00237
S14 -0.01951 -0.01770 0.00106
S15 0.00113 -0.00176 -0.00154
S16 0.00225 -0.00016 -0.00040
S17 -0.00044 -0.00211 0.00035
S18 -0.00438 0.00289 -0.00060
S19 0.00230 -0.00243 -0.00191
S20 -0.00264 0.00756 -0.00371
S21 0.00022 -0.00040 -0.00026
S22 -0.00210 0.00068 0.00068
S23 0.00015 0.00180 0.00251
S24 -0.00031 -0.00018 0.00086
S25 -0.00017 -0.00009 -0.00114
S26 -0.00133 0.00227 -0.00220
S27 -0.00387 0.00009 -0.00061
S28 0.00229 -0.00313 -0.00044
S29 0.00188 -0.00267 -0.00153
S30 0.01677 0.17293 -0.05167
S31 -0.00043 0.00026 0.00004
S32 -0.00016 0.00192 0.00099
S33 0.00207 -0.14139 0.03871
S34 -0.00005 -0.00139 -0.00066
S35 0.00165 0.00014 -0.00367
S36 -0.00189 0.00144 -0.00912
Mn1 0.00145 0.00155 -0.00347
Mn2 0.00207 -0.00253 0.00278
Mn3 0.00005 -0.00058 -0.00096
Mn4 -0.00139 -0.00276 -0.00798
Mn5 -0.00074 -0.00045 -0.00020
Mn6 0.00255 -0.00837 0.00443
Mn7 -0.00026 0.00062 0.00211
Mn8 -0.00141 -0.00016 0.00189

S30 moved by 0.00463 0.00299 0.01395
O1 0.00084 0.00046 0.00125
O2 -0.00121 0.00002 -0.00079
O3 0.00062 0.00025 -0.00090
O4 -0.00010 -0.00031 -0.00066
Si1 -0.00114 -0.00086 0.00377
Si2 0.00126 -0.00007 0.00158
Si3 -0.00089 0.00094 0.00013
Si4 0.00015 0.00135 0.00194
Si5 0.00128 -0.00020 -0.00066
Si6 0.01650 0.00227 0.00194
Si7 0.00059 -0.00115 0.00510
Si8 0.00130 0.00043 -0.00118
Si9 -0.00292 -0.00031 0.00036
Si10 0.00074 -0.00111 0.00130
Si11 -0.00225 -0.01244 0.01264
Si12 -0.00183 -0.00146 0.00115
S1 0.00329 -0.00079 0.00021
S2 -0.00043 0.00174 -0.00245
S3 -0.00079 -0.00164 0.00323
S4 0.00028 0.00137 0.00034
S5 -0.00021 0.00236 -0.00094
S6 0.00031 -0.00065 0.00017
S7 -0.00157 0.00012 0.00054
S8 0.00046 0.00101 -0.00075
S9 -0.00221 0.00142 -0.00152
S10 0.00213 -0.00163 -0.00135
S11 0.00227 0.00024 -0.00330
S12 -0.00008 -0.00149 0.00023
S13 0.00328 -0.00093 0.00452
S14 0.02940 -0.00488 0.01674
S15 0.00122 -0.00175 -0.00140
S16 0.00269 -0.00004 -0.00052
S17 0.00737 -0.00105 -0.00448
S18 -0.00431 0.00291 -0.00041
S19 0.00216 -0.00030 0.00049
S20 -0.00189 0.00879 -0.00504
S21 0.00030 -0.00034 -0.00011
S22 -0.00002 0.00089 0.00095
S23 0.00035 0.00164 0.00257
S24 -0.00004 -0.00024 0.00107
S25 0.00059 0.00037 -0.00069
S26 -0.00125 0.00279 -0.00015
S27 -0.00401 0.00077 0.00042
S28 0.00193 -0.00303 -0.00201
S29 0.00191 -0.00284 -0.00043
S30 -0.06057 0.01917 -0.07887
S31 -0.00095 -0.00013 0.00010
S32 -0.00018 0.00160 0.00116
S33 0.00873 -0.00372 0.02274
S34 0.00140 0.00066 -0.00095
S35 0.00180 0.00001 -0.00354
S36 -0.00220 -0.00215 0.01318
Mn1 -0.00087 -0.00037 -0.00329
Mn2 0.00083 -0.00410 0.00095
Mn3 -0.00009 -0.00040 -0.00086
Mn4 -0.00150 0.00591 0.01156
Mn5 -0.00063 -0.00009 -0.00066
Mn6 0.00267 -0.00838 0.00495
Mn7 -0.00280 -0.00075 -0.00083
Mn8 -0.00168 0.00010 0.00148

S30 moved by -0.00463 -0.00299 -0.01395
O1 0.00112 0.00088 0.00035
O2 -0.00221 -0.00290 0.00532
O3 0.00004 -0.00029 -0.00048
O4 0.00334 0.00596 -0.00768
Si1 0.00074 -0.00057 0.00313
Si2 0.00141 0.00033 0.00096
Si3 -0.00134 0.00162 0.00107
Si4 0.00021 0.00207 0.00088
Si5 0.00277 0.00370 -0.00298
Si6 -0.01994 -0.00319 -0.00187
Si7 -0.00307 0.00115 0.00100
Si8 0.00153 -0.00049 0.00039
Si9 -0.00154 -0.00029 -0.00020
Si10 -0.00165 0.00097 0.00313
Si11 0.00328 0.01057 -0.00956
Si12 -0.00455 -0.00552 0.00045
S1 0.00331 -0.00018 0.00092
S2 -0.00104 0.00227 -0.00308
S3 -0.00118 -0.00125 0.00259
S4 -0.00031 0.00088 -0.00026
S5 -0.00041 0.00139 -0.00045
S6 0.00136 -0.00075 0.00053
S7 -0.00159 -0.00007 0.00083
S8 0.00031 0.00052 -0.00046
S9 -0.00213 0.00131 -0.00138
S10 0.00173 -0.00205 -0.00163
S11 0.00131 -0.00369 -0.00172
S12 -0.00018 -0.00132 0.00002
S13 -0.00449 0.00169 -0.00508
S14 -0.03011 0.00411 -0.01640
S15 0.00115 -0.00208 -0.00073
S16 0.00161 -0.00069 -0.00004
S17 -0.00192 -0.00112 0.00000
S18 -0.00453 0.00192 -0.00056
S19 0.00382 -0.00114 0.00007
S20 -0.00008 0.00874 -0.00459
S21 0.00030 -0.00042 -0.00029
S22 -0.00160 0.00095 0.00091
S23 0.00019 0.00169 0.00245
S24 -0.00031 -0.00004 0.00088
S25 -0.00015 -0.00009 -0.00109
S26 -0.00123 0.00222 -0.00200
S27 -0.00331 0.00032 -0.00163
S28 0.00278 -0.00323 -0.00071
S29 0.00204 -0.00224 -0.00077
S30 0.06265 -0.01826 0.07955
S31 -0.00037 0.00010 0.00039
S32 -0.00005 0.00202 0.00121
S33 -0.00957 0.00407 -0.02132
S34 0.00094 -0.00075 0.00257
S35 0.00147 -0.00012 -0.00335
S36 -0.00176 0.00616 -0.01381
Mn1 -0.00030 0.00055 -0.00304
Mn2 0.00222 -0.00245 0.00306
Mn3 0.00028 0.00073 -0.00039
Mn4 -0.00205 -0.00590 -0.01202
Mn5 -0.00073 -0.00036 -0.00051
Mn6 0.00279 -0.00847 0.00431
Mn7 -0.00005 0.00092 0.00102
Mn8 -0.00096 0.00014 0.00208

S31 moved by 0.01500 -0.00002 0.00000
O1 0.00079 0.00036 0.00113
O2 -0.00214 -0.00209 0.00339
O3 0.00084 0.00337 -0.00206
O4 0.03371 0.01752 -0.01490
Si1 0.00070 -0.00295 0.00587
Si2 0.00616 -0.00874 -0.00041
Si3 -0.00116 0.00162 0.00017
Si4 0.01033 0.00471 0.00593
Si5 0.00065 0.00066 -0.00618
Si6 -0.00046 0.00019 -0.00017
Si7 -0.00426 0.00191 0.00599
Si8 0.00166 -0.00008 -0.00086
Si9 -0.00505 -0.00107 0.00145
Si10 0.00007 0.00012 0.00154
Si11 -0.00579 -0.01510 0.00873
Si12 0.13701 -0.04996 0.00530
S1 0.00771 -0.00977 -0.00341
S2 -0.00141 0.00348 -0.00432
S3 -0.00146 -0.00097 0.00374
S4 0.00038 0.00107 -0.00011
S5 -0.00018 0.00169 -0.00078
S6 0.00134 0.00011 0.00123
S7 -0.00488 0.00180 0.00173
S8 -0.00329 0.00268 -0.00039
S9 0.00669 0.01421 0.00249
S10 0.00179 -0.00170 -0.00180
S11 0.00065 -0.00205 -0.00363
S12 -0.00027 0.00378 0.00052
S13 -0.00136 0.00023 -0.00012
S14 -0.00058 -0.00032 0.00049
S15 0.00442 -0.00311 0.00207
S16 0.00367 0.00071 -0.00040
S17 0.00388 -0.00206 -0.00281
S18 -0.00355 0.00299 0.00060
S19 0.00271 -0.00080 0.00029
S20 0.00188 0.00504 -0.00071
S21 0.00047 -0.00015 -0.00013
S22 0.00046 0.00055 0.00087
S23 0.00026 0.00182 0.00241
S24 -0.00005 -0.00013 0.00136
S25 -0.00015 0.00017 -0.00042
S26 -0.00152 0.00236 -0.00066
S27 -0.00369 0.00069 -0.00032
S28 0.00393 -0.00393 -0.00200
S29 0.00204 -0.00247 -0.00018
S30 0.00131 -0.00047 -0.00090
S31 -0.24513 0.02013 -0.01645
S32 0.01043 -0.00812 0.00900
S33 -0.00026 0.00146 -0.00004
S34 0.00440 0.00132 -0.00061
S35 0.00542 0.00016 -0.00988
S36 -0.00116 0.00383 -0.00019
Mn1 -0.00096 0.00107 -0.00494
Mn2 0.00224 -0.00393 0.00207
Mn3 -0.00011 -0.00086 -0.00120
Mn4 -0.00248 0.00034 0.00079
Mn5 0.01961 0.02001 -0.01008
Mn6 0.01943 -0.00167 0.02031
Mn7 -0.00187 -0.00012 -0.00025
Mn8 -0.00383 0.00044 0.00188

S31 moved by -0.01500 0.00002 0.00000
O1 0.00116 0.00098 0.00048
O2 -0.00128 -0.00072 0.00105
O3 -0.00019 -0.00340 0.00068
O4 -0.03143 -0.01213 0.00684
Si1 -0.00110 0.00151 0.00100
Si2 -0.00344 0.00899 0.00295
Si3 -0.00107 0.00094 0.00101
Si4 -0.01011 -0.00124 -0.00309
Si5 0.00340 0.00285 0.00259
Si6 -0.00300 -0.00113 0.00039
Si7 0.00183 -0.00199 0.00016
Si8 0.00119 -0.00003 0.00006
Si9 0.00061 0.00047 -0.00128
Si10 -0.00096 -0.00022 0.00290
Si11 0.00678 0.01321 -0.00577
Si12 -0.15518 0.04744 -0.00427
S1 -0.00119 0.00898 0.00464
S2 -0.00006 0.00050 -0.00117
S3 -0.00050 -0.00192 0.00207
S4 -0.00041 0.00119 0.00020
S5 -0.00044 0.00207 -0.00061
S6 0.00032 -0.00152 -0.00053
S7 0.00172 -0.00180 -0.00039
S8 0.00413 -0.00126 -0.00093
S9 -0.01089 -0.01135 -0.00534
S10 0.00207 -0.00198 -0.00118
S11 0.00298 -0.00150 -0.00140
S12 0.00000 -0.00667 -0.00032
S13 0.00011 0.00055 -0.00046
S14 0.00004 -0.00015 0.00031
S15 -0.00210 -0.00070 -0.00423
S16 0.00061 -0.00145 -0.00016
S17 0.00147 -0.00007 -0.00165
S18 -0.00529 0.00183 -0.00157
S19 0.00312 -0.00072 0.00015
S20 -0.00389 0.01254 -0.00890
S21 0.00013 -0.00061 -0.00026
S22 -0.00210 0.00129 0.00096
S23 0.00028 0.00152 0.00259
S24 -0.00030 -0.00013 0.00061
S25 0.00054 0.00011 -0.00136
S26 -0.00099 0.00267 -0.00151
S27 -0.00366 0.00043 -0.00087
S28 0.00077 -0.00234 -0.00074
S29 0.00192 -0.00264 -0.00103
S30 0.00048 0.00011 -0.00012
S31 0.25563 -0.02625 0.01717
S32 -0.01085 0.01198 -0.00690
S33 -0.00043 -0.00053 0.00130
S34 -0.00208 -0.00142 0.00222
S35 -0.00216 -0.00026 0.00297
S36 -0.00288 0.00014 0.00016
Mn1 -0.00019 -0.00091 -0.00141
Mn2 0.00083 -0.00262 0.00194
Mn3 0.00028 0.00121 -0.00006
Mn4 -0.00061 0.00032 -0.00035
Mn5 -0.02043 -0.01941 0.00827
Mn6 -0.01336 -0.01484 -0.00995
Mn7 -0.00104 0.00027 0.00045
Mn8 0.00120 -0.00020 0.00167

S31 moved by 0.00208 0.01485 0.00002
O1 0.00048 -0.00026 0.00155
O2 -0.00139 -0.00083 0.00192
O3 0.00192 0.00226 -0.00152
O4 0.02279 0.00611 -0.00939
Si1 -0.00098 0.00031 0.00412
Si2 -0.00191 -0.00155 0.00041
Si3 -0.00097 0.00203 -0.00014
Si4 0.00084 0.00088 -0.00257
Si5 0.00171 0.00095 -0.00220
Si6 -0.00162 -0.00075 0.00064
Si7 -0.00106 -0.00086 0.00374
Si8 0.00146 0.00045 -0.00159
Si9 -0.00258 -0.00259 -0.00020
Si10 -0.00042 -0.00028 0.00236
Si11 -0.00250 -0.00766 0.00512
Si12 -0.04481 0.03367 -0.00132
S1 -0.00312 0.00035 0.00212
S2 -0.00049 0.00305 -0.00442
S3 -0.00105 -0.00141 0.00315
S4 -0.00008 0.00097 0.00027
S5 -0.00028 0.00186 -0.00046
S6 0.00121 -0.00068 0.00054
S7 0.00007 0.00521 0.00345
S8 0.00029 0.00125 0.00301
S9 0.00250 0.00274 -0.00017
S10 0.00202 -0.00201 -0.00149
S11 0.00150 -0.00113 -0.00199
S12 0.00068 -0.00098 0.00091
S13 -0.00077 0.00059 -0.00057
S14 -0.00054 -0.00026 0.00033
S15 0.00170 -0.00219 -0.00062
S16 0.00256 -0.00041 -0.00030
S17 0.00250 -0.00049 -0.00245
S18 -0.00445 0.00259 -0.00028
S19 0.00287 -0.00071 0.00014
S20 -0.00250 0.00980 -0.00722
S21 0.00094 -0.00073 -0.00032
S22 -0.00086 0.00156 0.00095
S23 0.00018 0.00193 0.00247
S24 -0.00025 -0.00011 0.00169
S25 0.00033 0.00015 -0.00086
S26 -0.00138 0.00271 -0.00102
S27 -0.00365 0.00096 -0.00044
S28 0.00216 -0.00157 -0.00092
S29 0.00205 -0.00268 -0.00038
S30 0.00118 -0.00054 -0.00070
S31 -0.01373 -0.08888 0.00911
S32 -0.00306 -0.00258 -0.00040
S33 -0.00034 0.00116 0.00025
S34 0.00215 0.00077 0.00039
S35 0.00227 -0.00074 -0.00369
S36 -0.00162 0.00329 -0.00004
Mn1 -0.00069 -0.00032 -0.00246
Mn2 0.00191 -0.00433 0.00255
Mn3 0.00044 -0.00012 -0.00139
Mn4 -0.00148 -0.00099 0.00062
Mn5 0.02620 0.04057 -0.02358
Mn6 0.01500 0.00044 0.02219
Mn7 -0.00174 -0.00047 -0.00054
Mn8 -0.00158 0.00053 0.00159

S31 moved by -0.00208 -0.01485 -0.00002
O1 0.00148 0.00160 0.00005
O2 -0.00203 -0.00199 0.00253
O3 -0.00126 -0.00232 0.00014
O4 -0.01961 -0.00036 0.00110
Si1 0.00059 -0.00176 0.00277
Si2 0.00453 0.00184 0.00212
Si3 -0.00126 0.00052 0.00134
Si4 -0.00046 0.00261 0.00545
Si5 0.00233 0.00255 -0.00145
Si6 -0.00183 -0.00018 -0.00043
Si7 -0.00139 0.00079 0.00245
Si8 0.00140 -0.00058 0.00082
Si9 -0.00187 0.00200 0.00036
Si10 -0.00046 0.00018 0.00207
Si11 0.00346 0.00558 -0.00206
Si12 0.03883 -0.04148 0.00279
S1 0.00965 -0.00134 -0.00096
S2 -0.00097 0.00096 -0.00110
S3 -0.00091 -0.00148 0.00267
S4 0.00005 0.00129 -0.00018
S5 -0.00034 0.00190 -0.00093
S6 0.00045 -0.00073 0.00015
S7 -0.00321 -0.00502 -0.00204
S8 0.00049 0.00024 -0.00422
S9 -0.00681 -0.00002 -0.00274
S10 0.00184 -0.00166 -0.00150
S11 0.00210 -0.00243 -0.00305
S12 -0.00095 -0.00181 -0.00068
S13 -0.00048 0.00019 -0.00001
S14 0.00000 -0.00021 0.00046
S15 0.00067 -0.00164 -0.00151
S16 0.00174 -0.00031 -0.00026
S17 0.00286 -0.00165 -0.00201
S18 -0.00439 0.00224 -0.00068
S19 0.00296 -0.00081 0.00029
S20 0.00052 0.00776 -0.00238
S21 -0.00035 -0.00002 -0.00008
S22 -0.00077 0.00028 0.00087
S23 0.00036 0.00140 0.00254
S24 -0.00011 -0.00016 0.00025
S25 0.00006 0.00013 -0.00092
S26 -0.00113 0.00231 -0.00114
S27 -0.00370 0.00015 -0.00075
S28 0.00256 -0.00472 -0.00182
S29 0.00190 -0.00242 -0.00083
S30 0.00062 0.00017 -0.00033
S31 0.01032 0.08848 -0.00731
S32 0.00290 0.00618 0.00280
S33 -0.00036 -0.00022 0.00100
S34 0.00021 -0.00085 0.00121
S35 0.00098 0.00065 -0.00320
S36 -0.00243 0.00070 0.00000
Mn1 -0.00045 0.00049 -0.00390
Mn2 0.00117 -0.00222 0.00145
Mn3 -0.00026 0.00045 0.00011
Mn4 -0.00162 0.00166 -0.00018
Mn5 -0.02593 -0.03968 0.02107
Mn6 -0.00945 -0.01760 -0.01290
Mn7 -0.00117 0.00063 0.00075
Mn8 -0.00107 -0.00029 0.00196

S31 moved by 0.00463 0.00299 0.01395
O1 0.00066 0.00027 0.00161
O2 -0.00258 -0.00255 0.00387
O3 0.00104 0.00200 -0.00200
O4 0.00832 0.00584 -0.01273
Si1 -0.00062 -0.00124 0.00206
Si2 0.00231 -0.00400 0.00073
Si3 -0.00082 0.00071 -0.00112
Si4 0.00386 -0.00161 0.00371
Si5 0.00216 0.00073 -0.00631
Si6 -0.00096 0.00041 -0.00120
Si7 -0.00275 0.00177 0.00559
Si8 0.00124 0.00017 -0.00157
Si9 -0.00321 -0.00065 0.00175
Si10 -0.00017 -0.00006 0.00116
Si11 -0.00152 -0.00487 0.00343
Si12 0.03288 -0.01049 0.02602
S1 -0.00068 0.00038 -0.00240
S2 -0.00118 0.00094 -0.00155
S3 -0.00115 -0.00103 0.00321
S4 -0.00007 0.00129 0.00100
S5 -0.00013 0.00185 -0.00012
S6 0.00115 -0.00045 0.00069
S7 -0.00181 0.00202 0.00026
S8 -0.00236 0.00755 0.00712
S9 0.00308 0.00712 -0.00129
S10 0.00205 -0.00112 -0.00080
S11 0.00090 -0.00073 -0.00286
S12 0.00027 0.00505 0.00034
S13 -0.00078 0.00009 0.00032
S14 -0.00018 -0.00025 0.00079
S15 0.00498 -0.00367 0.00244
S16 0.00253 0.00010 0.00098
S17 0.00341 -0.00199 -0.00248
S18 -0.00420 0.00320 0.00141
S19 0.00287 -0.00070 0.00050
S20 0.00206 0.00549 -0.00167
S21 0.00082 -0.00101 -0.00023
S22 -0.00067 0.00100 0.00034
S23 0.00008 0.00206 0.00206
S24 -0.00014 0.00005 0.00209
S25 0.00010 0.00017 -0.00035
S26 -0.00120 0.00221 -0.00085
S27 -0.00362 0.00067 0.00016
S28 0.00276 -0.00368 -0.00196
S29 0.00190 -0.00207 -0.00040
S30 0.00087 -0.00012 -0.00079
S31 -0.08994 -0.00189 -0.08676
S32 0.01349 -0.01072 0.00910
S33 -0.00020 0.00078 0.00048
S34 0.00239 0.00018 0.00021
S35 -0.00044 0.00045 -0.00152
S36 -0.00168 0.00251 -0.00025
Mn1 -0.00084 0.00090 -0.00543
Mn2 0.00136 -0.00253 0.00132
Mn3 0.00152 -0.00172 -0.00415
Mn4 -0.00182 -0.00021 0.00078
Mn5 -0.00094 -0.00590 0.00693
Mn6 0.02927 0.00822 0.04671
Mn7 -0.00181 -0.00003 0.00097
Mn8 -0.00188 -0.00088 0.00063

S31 moved by -0.00463 -0.00299 -0.01395
O1 0.00129 0.00107 -0.00001
O2 -0.00084 -0.00027 0.00058
O3 -0.00039 -0.00205 0.00062
O4 -0.00496 -0.00010 0.00442
Si1 0.00020 -0.00019 0.00482
Si2 0.00039 0.00425 0.00181
Si3 -0.00140 0.00184 0.00232
Si4 -0.00346 0.00507 -0.00076
Si5 0.00189 0.00278 0.00269
Si6 -0.00249 -0.00134 0.00141
Si7 0.00028 -0.00182 0.00059
Si8 0.00162 -0.00030 0.00078
Si9 -0.00125 0.00008 -0.00157
Si10 -0.00071 -0.00005 0.00326
Si11 0.00246 0.00277 -0.00037
Si12 -0.03923 0.00352 -0.02392
S1 0.00733 -0.00141 0.00349
S2 -0.00029 0.00306 -0.00398
S3 -0.00082 -0.00185 0.00261
S4 0.00004 0.00097 -0.00090
S5 -0.00049 0.00191 -0.00127
S6 0.00051 -0.00096 0.00000
S7 -0.00137 -0.00198 0.00107
S8 0.00311 -0.00595 -0.00821
S9 -0.00738 -0.00435 -0.00161
S10 0.00181 -0.00256 -0.00218
S11 0.00271 -0.00282 -0.00220
S12 -0.00057 -0.00792 -0.00013
S13 -0.00048 0.00068 -0.00090
S14 -0.00036 -0.00021 0.00000
S15 -0.00267 -0.00013 -0.00460
S16 0.00176 -0.00083 -0.00154
S17 0.00195 -0.00016 -0.00198
S18 -0.00464 0.00163 -0.00237
S19 0.00295 -0.00082 -0.00007
S20 -0.00401 0.01205 -0.00790
S21 -0.00022 0.00025 -0.00017
S22 -0.00096 0.00084 0.00149
S23 0.00045 0.00127 0.00294
S24 -0.00022 -0.00033 -0.00016
S25 0.00029 0.00011 -0.00143
S26 -0.00131 0.00282 -0.00131
S27 -0.00373 0.00045 -0.00135
S28 0.00195 -0.00259 -0.00080
S29 0.00206 -0.00304 -0.00080
S30 0.00093 -0.00025 -0.00024
S31 0.08649 0.00096 0.08384
S32 -0.01393 0.01457 -0.00691
S33 -0.00050 0.00017 0.00077
S34 -0.00002 -0.00025 0.00139
S35 0.00372 -0.00057 -0.00535
S36 -0.00236 0.00149 0.00021
Mn1 -0.00031 -0.00073 -0.00093
Mn2 0.00172 -0.00402 0.00268
Mn3 -0.00132 0.00204 0.00286
Mn4 -0.00129 0.00087 -0.00034
Mn5 -0.00053 0.00517 -0.00776
Mn6 -0.02157 -0.02415 -0.03484
Mn7 -0.00111 0.00018 -0.00077
Mn8 -0.00076 0.00112 0.00292

S32 moved by 0.01500 -0.00002 0.00000
O1 0.00094 0.00066 0.00101
O2 -0.00254 -0.00187 0.00358
O3 0.00055 0.00020 -0.00112
O4 -0.00099 0.00882 -0.00836
Si1 -0.00070 0.00064 0.00447
Si2 0.00118 -0.00024 0.00122
Si3 -0.00116 0.00123 0.00024
Si4 0.00143 0.00101 0.00098
Si5 0.00180 -0.00037 -0.00505
Si6 -0.00107 0.00011 -0.00032
Si7 -0.00167 0.00042 0.00341
Si8 0.00132 -0.00034 -0.00101
Si9 -0.00229 0.00004 0.00104
Si10 -0.00027 0.00006 0.00260
Si11 -0.00020 -0.00152 0.00150
Si12 0.01776 -0.00496 0.02805
S1 -0.00143 -0.00137 0.00023
S2 0.00121 0.00357 -0.00425
S3 -0.00100 -0.00141 0.00298
S4 0.00003 0.00116 0.00016
S5 -0.00031 0.00188 -0.00059
S6 0.00090 -0.00071 0.00035
S7 -0.00167 0.00016 0.00084
S8 -0.00003 0.00117 -0.00046
S9 -0.00180 0.00184 -0.00130
S10 0.00209 -0.00192 -0.00172
S11 0.00158 -0.00212 -0.00301
S12 0.01353 -0.01251 0.00774
S13 -0.00085 0.00035 -0.00030
S14 -0.00028 -0.00029 0.00053
S15 0.00803 -0.01944 0.00175
S16 0.00254 -0.00026 -0.00101
S17 0.00286 -0.00126 -0.00230
S18 -0.00417 0.00245 0.00199
S19 0.00282 -0.00087 0.00014
S20 -0.00046 0.00812 -0.00409
S21 0.00055 -0.00048 -0.00036
S22 -0.00094 0.00086 0.00072
S23 -0.00002 0.00176 0.00265
S24 -0.00016 -0.00032 0.00128
S25 0.00027 0.00026 -0.00087
S26 -0.00137 0.00286 -0.00126
S27 -0.00362 0.00079 -0.00047
S28 0.00241 -0.00336 -0.00166
S29 0.00183 -0.00225 -0.00066
S30 0.00087 -0.00014 -0.00058
S31 0.01005 -0.00460 0.01251
S32 -0.04392 0.03503 -0.04122
S33 -0.00026 0.00051 0.00050
S34 0.00136 -0.00013 0.00080
S35 0.00213 -0.00066 -0.00359
S36 -0.00196 0.00215 0.00004
Mn1 -0.00065 0.00024 -0.00358
Mn2 0.00163 -0.00382 0.00238
Mn3 0.00003 -0.00005 -0.00085
Mn4 -0.00163 0.00042 0.00022
Mn5 -0.00295 -0.00118 -0.00013
Mn6 0.00166 -0.01005 0.00294
Mn7 -0.00135 0.00016 0.00001
Mn8 -0.00161 -0.00046 0.00124

S32 moved by -0.01500 0.00002 0.00000
O1 0.00101 0.00068 0.00059
O2 -0.00087 -0.00094 0.00085
O3 0.00010 -0.00025 -0.00026
O4 0.00422 -0.00310 0.00003
Si1 0.00030 -0.00204 0.00242
Si2 0.00148 0.00050 0.00132
Si3 -0.00106 0.00132 0.00095
Si4 -0.00105 0.00244 0.00190
Si5 0.00225 0.00391 0.00140
Si6 -0.00238 -0.00106 0.00055
Si7 -0.00078 -0.00050 0.00277
Si8 0.00153 0.00022 0.00023
Si9 -0.00216 -0.00063 -0.00087
Si10 -0.00061 -0.00017 0.00182
Si11 0.00117 -0.00052 0.00153
Si12 -0.02461 -0.00227 -0.02717
S1 0.00800 0.00035 0.00083
S2 -0.00261 0.00048 -0.00131
S3 -0.00096 -0.00147 0.00285
S4 -0.00007 0.00109 -0.00007
S5 -0.00031 0.00187 -0.00079
S6 0.00076 -0.00070 0.00034
S7 -0.00150 -0.00011 0.00052
S8 0.00082 0.00033 -0.00076
S9 -0.00253 0.00087 -0.00159
S10 0.00176 -0.00175 -0.00127
S11 0.00202 -0.00144 -0.00205
S12 -0.01386 0.00911 -0.00767
S13 -0.00040 0.00044 -0.00029
S14 -0.00027 -0.00017 0.00026
S15 -0.00558 0.01585 -0.00405
S16 0.00174 -0.00048 0.00044
S17 0.00250 -0.00088 -0.00217
S18 -0.00469 0.00239 -0.00299
S19 0.00301 -0.00064 0.00030
S20 -0.00153 0.00944 -0.00554
S21 0.00004 -0.00028 -0.00004
S22 -0.00069 0.00099 0.00110
S23 0.00056 0.00156 0.00236
S24 -0.00019 0.00007 0.00069
S25 0.00012 0.00001 -0.00091
S26 -0.00114 0.00216 -0.00090
S27 -0.00372 0.00033 -0.00072
S28 0.00230 -0.00290 -0.00108
S29 0.00211 -0.00286 -0.00054
S30 0.00093 -0.00023 -0.00045
S31 -0.01125 0.00442 -0.01189
S32 0.04400 -0.03079 0.04470
S33 -0.00043 0.00043 0.00075
S34 0.00099 0.00005 0.00080
S35 0.00114 0.00055 -0.00329
S36 -0.00208 0.00184 -0.00007
Mn1 -0.00049 -0.00008 -0.00277
Mn2 0.00145 -0.00275 0.00162
Mn3 0.00016 0.00039 -0.00041
Mn4 -0.00147 0.00024 0.00022
Mn5 0.00160 0.00075 -0.00103
Mn6 0.00382 -0.00679 0.00635
Mn7 -0.00156 -0.00001 0.00018
Mn8 -0.00103 0.00070 0.00231

S32 moved by 0.00208 0.01485 0.00002
O1 0.00111 0.00089 0.00065
O2 -0.00030 -0.00050 0.00047
O3 0.00013 -0.00036 -0.00005
O4 0.00549 0.01286 -0.02293
Si1 0.00087 0.00078 0.00393
Si2 0.00107 0.00132 0.00113
Si3 -0.00111 0.00096 0.00070
Si4 -0.00276 0.00196 0.00093
Si5 -0.00056 0.00290 0.00647
Si6 -0.00226 -0.00091 0.00099
Si7 -0.00169 -0.00081 0.00336
Si8 0.00121 -0.00031 -0.00026
Si9 -0.00189 -0.00095 -0.00092
Si10 0.00120 -0.00120 0.00303
Si11 -0.00199 -0.00710 0.00341
Si12 -0.00001 0.01875 0.02597
S1 0.00501 0.00237 0.00699
S2 0.00036 0.00207 -0.00354
S3 -0.00090 -0.00148 0.00278
S4 -0.00009 0.00108 0.00001
S5 -0.00036 0.00193 -0.00064
S6 0.00077 -0.00085 0.00033
S7 -0.00127 -0.00029 0.00054
S8 0.00090 0.00000 -0.00110
S9 -0.00272 0.00017 -0.00138
S10 0.00176 -0.00188 -0.00150
S11 0.00236 -0.00097 -0.00185
S12 0.00948 0.17054 -0.01639
S13 -0.00072 0.00030 -0.00054
S14 -0.00050 -0.00013 0.00018
S15 -0.03420 0.00469 -0.00838
S16 0.00191 -0.00086 -0.00083
S17 0.00261 -0.00070 -0.00236
S18 -0.00361 0.00135 -0.00105
S19 0.00280 -0.00050 0.00009
S20 -0.00127 0.00931 -0.00548
S21 0.00064 -0.00025 0.00009
S22 -0.00068 0.00119 0.00124
S23 0.00040 0.00183 0.00221
S24 -0.00061 0.00000 0.00084
S25 0.00022 0.00030 -0.00129
S26 -0.00151 0.00485 -0.00225
S27 -0.00366 0.00067 -0.00077
S28 0.00249 -0.00264 -0.00102
S29 0.00169 -0.00049 0.00011
S30 0.00131 -0.00034 -0.00085
S31 -0.00914 -0.00359 -0.00765
S32 0.02751 -0.21042 0.01414
S33 -0.00030 0.00141 0.00001
S34 0.00162 0.00042 0.00067
S35 0.00079 -0.00097 -0.00316
S36 -0.00191 0.00301 0.00010
Mn1 -0.00049 0.00001 -0.00251
Mn2 0.00143 -0.00326 0.00272
Mn3 0.00004 0.00073 -0.00033
Mn4 -0.00169 -0.00032 0.00027
Mn5 0.00034 0.00153 -0.00223
Mn6 0.00382 -0.00741 0.00664
Mn7 -0.00141 -0.00089 -0.00074
Mn8 -0.00171 0.00021 0.00098

S32 moved by -0.00208 -0.01485 -0.00002
O1 0.00084 0.00045 0.00095
O2 -0.00312 -0.00231 0.00400
O3 0.00053 0.00032 -0.00133
O4 -0.00235 -0.00729 0.01493
Si1 -0.00128 -0.00221 0.00295
Si2 0.00160 -0.00105 0.00140
Si3 -0.00111 0.00160 0.00050
Si4 0.00306 0.00149 0.00195
Si5 0.00456 0.00060 -0.01009
Si6 -0.00119 -0.00001 -0.00079
Si7 -0.00075 0.00073 0.00282
Si8 0.00165 0.00020 -0.00051
Si9 -0.00255 0.00036 0.00107
Si10 -0.00209 0.00110 0.00139
Si11 0.00297 0.00508 -0.00037
Si12 -0.00658 -0.02595 -0.02486
S1 0.00158 -0.00325 -0.00572
S2 -0.00181 0.00195 -0.00201
S3 -0.00106 -0.00140 0.00304
S4 0.00006 0.00117 0.00009
S5 -0.00026 0.00183 -0.00074
S6 0.00089 -0.00056 0.00036
S7 -0.00190 0.00034 0.00082
S8 -0.00011 0.00151 -0.00012
S9 -0.00161 0.00256 -0.00152
S10 0.00211 -0.00179 -0.00148
S11 0.00125 -0.00256 -0.00318
S12 -0.01179 -0.16125 0.01413
S13 -0.00054 0.00047 -0.00003
S14 -0.00005 -0.00034 0.00062
S15 0.03606 -0.00830 0.00613
S16 0.00239 0.00013 0.00026
S17 0.00274 -0.00143 -0.00211
S18 -0.00522 0.00350 0.00011
S19 0.00303 -0.00102 0.00035
S20 -0.00072 0.00825 -0.00415
S21 -0.00005 -0.00051 -0.00049
S22 -0.00096 0.00066 0.00059
S23 0.00014 0.00149 0.00280
S24 0.00027 -0.00027 0.00111
S25 0.00017 -0.00003 -0.00049
S26 -0.00100 0.00017 0.00010
S27 -0.00369 0.00044 -0.00042
S28 0.00221 -0.00362 -0.00172
S29 0.00226 -0.00466 -0.00133
S30 0.00048 -0.00003 -0.00018
S31 0.00778 0.00363 0.00800
S32 -0.02485 0.20181 -0.00905
S33 -0.00040 -0.00047 0.00124
S34 0.00072 -0.00050 0.00093
S35 0.00249 0.00086 -0.00372
S36 -0.00214 0.00098 -0.00014
Mn1 -0.00065 0.00015 -0.00384
Mn2 0.00166 -0.00329 0.00129
Mn3 0.00015 -0.00039 -0.00095
Mn4 -0.00140 0.00097 0.00018
Mn5 -0.00167 -0.00197 0.00106
Mn6 0.00166 -0.00941 0.00264
Mn7 -0.00150 0.00104 0.00094
Mn8 -0.00093 0.00004 0.00258

S32 moved by 0.00463 0.00299 0.01395
O1 0.00090 0.00064 0.00114
O2 -0.00288 -0.00291 0.00557
O3 0.00097 0.00040 -0.00145
O4 0.00036 -0.00473 0.00007
Si1 -0.00042 -0.00113 0.00312
Si2 0.00013 0.00014 0.00117
Si3 -0.00103 0.00021 -0.00088
Si4 -0.00759 -0.00085 -0.00070
Si5 0.00138 -0.00461 -0.00881
Si6 -0.00093 0.00160 -0.00231
Si7 -0.00150 0.00039 0.00311
Si8 0.00144 0.00006 -0.00033
Si9 -0.00197 -0.00008 0.00142
Si10 -0.00031 0.00076 0.00174
Si11 0.00200 0.00098 0.00051
Si12 0.02599 0.01399 0.15122
S1 0.00912 0.00565 0.01494
S2 -0.00115 0.00229 -0.00311
S3 -0.00076 -0.00138 0.00285
S4 -0.00006 0.00132 0.00056
S5 -0.00030 0.00200 -0.00003
S6 0.00087 -0.00079 0.00039
S7 -0.00022 0.00026 0.00064
S8 0.00133 0.00057 0.00045
S9 -0.00159 0.00149 -0.00174
S10 0.00183 -0.00107 -0.00048
S11 0.00264 0.00031 -0.00037
S12 0.00078 0.01391 0.02166
S13 -0.00092 -0.00011 0.00036
S14 -0.00002 -0.00031 0.00095
S15 0.01028 -0.00650 0.00270
S16 0.00288 0.00062 0.00060
S17 0.00268 -0.00116 -0.00202
S18 -0.00247 0.00248 0.00561
S19 0.00286 -0.00104 0.00037
S20 -0.00053 0.00810 -0.00404
S21 0.00014 -0.00057 -0.00046
S22 -0.00126 0.00101 0.00039
S23 0.00005 0.00164 0.00249
S24 0.00009 -0.00016 0.00103
S25 0.00011 -0.00002 -0.00084
S26 -0.00135 0.00153 -0.00133
S27 -0.00372 0.00032 -0.00049
S28 0.00229 -0.00341 -0.00168
S29 0.00186 -0.00224 -0.00063
S30 0.00062 0.00003 -0.00056
S31 0.00813 -0.00463 0.00828
S32 -0.04790 -0.01293 -0.20175
S33 -0.00030 0.00029 0.00099
S34 0.00110 -0.00019 0.00090
S35 0.00233 0.00024 -0.00360
S36 -0.00213 0.00162 -0.00006
Mn1 -0.00040 0.00048 -0.00414
Mn2 0.00208 -0.00249 0.00161
Mn3 0.00016 -0.00016 -0.00262
Mn4 -0.00114 -0.00040 0.00049
Mn5 -0.00230 -0.00126 0.00202
Mn6 0.00136 -0.00945 0.00352
Mn7 -0.00162 0.00022 0.00106
Mn8 -0.00203 -0.00094 0.00047

S32 moved by -0.00463 -0.00299 -0.01395
O1 0.00105 0.00069 0.00046
O2 -0.00056 0.00007 -0.00107
O3 -0.00031 -0.00044 0.00005
O4 0.00283 0.01024 -0.00807
Si1 -0.00002 -0.00034 0.00375
Si2 0.00252 0.00012 0.00137
Si3 -0.00120 0.00235 0.00206
Si4 0.00783 0.00427 0.00354
Si5 0.00264 0.00810 0.00501
Si6 -0.00251 -0.00250 0.00249
Si7 -0.00094 -0.00046 0.00306
Si8 0.00143 -0.00017 -0.00044
Si9 -0.00248 -0.00050 -0.00124
Si10 -0.00058 -0.00085 0.00268
Si11 -0.00100 -0.00296 0.00248
Si12 -0.03058 -0.02202 -0.13966
S1 -0.00251 -0.00643 -0.01341
S2 -0.00033 0.00171 -0.00241
S3 -0.00121 -0.00150 0.00297
S4 0.00003 0.00094 -0.00047
S5 -0.00032 0.00175 -0.00135
S6 0.00079 -0.00062 0.00030
S7 -0.00292 -0.00021 0.00072
S8 -0.00054 0.00093 -0.00166
S9 -0.00273 0.00123 -0.00116
S10 0.00206 -0.00261 -0.00252
S11 0.00097 -0.00383 -0.00465
S12 -0.00150 -0.01741 -0.02153
S13 -0.00034 0.00089 -0.00093
S14 -0.00052 -0.00016 -0.00015
S15 -0.00762 0.00272 -0.00475
S16 0.00143 -0.00134 -0.00113
S17 0.00268 -0.00097 -0.00244
S18 -0.00646 0.00241 -0.00678
S19 0.00296 -0.00048 0.00007
S20 -0.00146 0.00945 -0.00557
S21 0.00045 -0.00019 0.00006
S22 -0.00038 0.00083 0.00143
S23 0.00048 0.00169 0.00251
S24 -0.00044 -0.00009 0.00092
S25 0.00028 0.00030 -0.00094
S26 -0.00116 0.00348 -0.00083
S27 -0.00362 0.00079 -0.00070
S28 0.00241 -0.00286 -0.00107
S29 0.00211 -0.00286 -0.00059
S30 0.00117 -0.00039 -0.00046
S31 -0.00920 0.00444 -0.00761
S32 0.04599 0.01830 0.19362
S33 -0.00039 0.00065 0.00028
S34 0.00123 0.00010 0.00071
S35 0.00096 -0.00034 -0.00329
S36 -0.00192 0.00236 0.00002
Mn1 -0.00074 -0.00031 -0.00222
Mn2 0.00100 -0.00405 0.00238
Mn3 0.00002 0.00049 0.00129
Mn4 -0.00195 0.00106 -0.00005
Mn5 0.00093 0.00079 -0.00313
Mn6 0.00409 -0.00740 0.00574
Mn7 -0.00129 -0.00005 -0.00084
Mn8 -0.00062 0.00118 0.00310

S33 moved by 0.01500 -0.00002 0.00000
O1 0.00087 0.00071 0.00120
O2 -0.00275 -0.00219 0.00396
O3 0.00036 0.00024 -0.00082
O4 -0.00110 0.00617 -0.00731
Si1 -0.00060 -0.00060 0.00335
Si2 0.00128 0.00020 0.00181
Si3 -0.00173 0.00099 0.00002
Si4 0.00054 0.00194 0.00102
Si5 0.00262 0.00248 -0.00225
Si6 -0.00197 -0.00331 -0.00591
Si7 -0.00448 -0.00075 0.00404
Si8 0.00174 0.00009 -0.00086
Si9 -0.00212 -0.00118 -0.00026
Si10 -0.00062 -0.00060 0.00207
Si11 0.02022 -0.00049 0.01383
Si12 -0.00370 -0.00420 0.00051
S1 0.00323 -0.00055 0.00079
S2 -0.00061 0.00189 -0.00265
S3 -0.00117 -0.00184 0.00299
S4 0.00031 0.00121 0.00016
S5 0.00033 0.00182 -0.00066
S6 0.00083 -0.00035 0.00026
S7 -0.00170 -0.00009 0.00072
S8 0.00022 0.00076 -0.00054
S9 -0.00216 0.00119 -0.00155
S10 0.00214 -0.00175 -0.00132
S11 0.00151 -0.00128 -0.00233
S12 -0.00016 -0.00134 0.00005
S13 0.00087 0.00113 0.00048
S14 0.00770 -0.01804 0.00727
S15 0.00114 -0.00198 -0.00088
S16 0.00215 -0.00043 -0.00027
S17 0.00464 0.00195 -0.00251
S18 -0.00451 0.00227 -0.00046
S19 0.00280 -0.00024 0.00097
S20 -0.00003 0.00832 -0.00526
S21 0.00031 -0.00033 -0.00023
S22 -0.00133 0.00121 0.00107
S23 0.00027 0.00168 0.00262
S24 -0.00016 -0.00012 0.00115
S25 0.00016 0.00024 -0.00085
S26 -0.00140 0.00270 -0.00126
S27 -0.00354 0.00074 -0.00079
S28 0.00281 -0.00253 -0.00119
S29 0.00187 -0.00219 -0.00027
S30 0.01815 -0.00595 0.00491
S31 -0.00058 -0.00002 0.00038
S32 -0.00003 0.00185 0.00120
S33 -0.04332 0.02443 -0.02069
S34 0.00483 0.00191 0.01002
S35 0.00174 -0.00017 -0.00342
S36 -0.00605 -0.00306 -0.00552
Mn1 -0.00150 -0.00011 -0.00175
Mn2 0.00118 -0.00332 0.00156
Mn3 0.00020 0.00027 -0.00038
Mn4 -0.00078 -0.00021 -0.00200
Mn5 -0.00078 -0.00007 -0.00063
Mn6 0.00252 -0.00813 0.00449
Mn7 0.00057 -0.00112 0.00028
Mn8 -0.00122 0.00017 0.00167

S33 moved by -0.01500 0.00002 0.00000
O1 0.00108 0.00062 0.00040
O2 -0.00066 -0.00063 0.00050
O3 0.00030 -0.00028 -0.00056
O4 0.00442 -0.00054 -0.00101
Si1 0.00019 -0.00084 0.00354
Si2 0.00139 0.00006 0.00073
Si3 -0.00048 0.00156 0.00116
Si4 -0.00021 0.00150 0.00184
Si5 0.00142 0.00103 -0.00139
Si6 -0.00149 0.00235 0.00614
Si7 0.00202 0.00064 0.00216
Si8 0.00112 -0.00021 0.00008
Si9 -0.00233 0.00058 0.00042
Si10 -0.00026 0.00049 0.00236
Si11 -0.01910 -0.00109 -0.00967
Si12 -0.00268 -0.00277 0.00109
S1 0.00338 -0.00043 0.00034
S2 -0.00086 0.00212 -0.00288
S3 -0.00080 -0.00105 0.00283
S4 -0.00033 0.00106 -0.00006
S5 -0.00095 0.00196 -0.00072
S6 0.00082 -0.00106 0.00043
S7 -0.00146 0.00014 0.00064
S8 0.00057 0.00074 -0.00068
S9 -0.00217 0.00153 -0.00134
S10 0.00173 -0.00192 -0.00166
S11 0.00210 -0.00227 -0.00271
S12 -0.00010 -0.00147 0.00019
S13 -0.00212 -0.00035 -0.00106
S14 -0.00827 0.01732 -0.00633
S15 0.00122 -0.00185 -0.00126
S16 0.00215 -0.00030 -0.00028
S17 0.00064 -0.00418 -0.00196
S18 -0.00432 0.00256 -0.00050
S19 0.00302 -0.00128 -0.00055
S20 -0.00197 0.00924 -0.00436
S21 0.00029 -0.00043 -0.00017
S22 -0.00031 0.00065 0.00076
S23 0.00026 0.00165 0.00239
S24 -0.00020 -0.00013 0.00081
S25 0.00023 0.00004 -0.00093
S26 -0.00111 0.00233 -0.00090
S27 -0.00381 0.00039 -0.00040
S28 0.00190 -0.00372 -0.00155
S29 0.00209 -0.00293 -0.00094
S30 -0.01642 0.00605 -0.00590
S31 -0.00075 -0.00002 0.00011
S32 -0.00020 0.00178 0.00117
S33 0.04266 -0.02404 0.02074
S34 -0.00254 -0.00198 -0.00851
S35 0.00153 0.00006 -0.00346
S36 0.00198 0.00707 0.00548
Mn1 0.00035 0.00026 -0.00460
Mn2 0.00190 -0.00323 0.00244
Mn3 -0.00001 0.00006 -0.00090
Mn4 -0.00231 0.00090 0.00245
Mn5 -0.00058 -0.00038 -0.00053
Mn6 0.00293 -0.00871 0.00477
Mn7 -0.00348 0.00127 -0.00009
Mn8 -0.00143 0.00007 0.00188

S33 moved by 0.00208 0.01485 0.00002
O1 0.00107 0.00114 0.00090
O2 -0.00025 -0.00079 0.00084
O3 0.00036 0.00005 -0.00056
O4 0.00657 0.00992 -0.02426
Si1 -0.00012 -0.00077 0.00367
Si2 0.00144 -0.00040 0.00071
Si3 -0.00131 0.00079 0.00106
Si4 0.00033 0.00047 0.00032
Si5 0.00186 0.00164 -0.00122
Si6 -0.00244 0.00000 0.00701
Si7 -0.00039 0.00192 0.00173
Si8 0.00165 -0.00059 -0.00055
Si9 -0.00236 -0.00016 -0.00010
Si10 0.00013 0.00035 0.00230
Si11 0.00467 0.03404 0.05278
Si12 -0.00750 -0.01013 0.00251
S1 0.00344 0.00043 0.00130
S2 -0.00075 0.00209 -0.00295
S3 -0.00087 -0.00126 0.00329
S4 0.00011 0.00140 0.00023
S5 -0.00039 0.00227 -0.00164
S6 0.00070 -0.00072 0.00040
S7 -0.00161 0.00034 0.00086
S8 0.00009 0.00166 -0.00042
S9 -0.00210 0.00175 -0.00123
S10 0.00190 -0.00186 -0.00158
S11 0.00124 -0.00019 -0.00161
S12 0.00025 -0.00155 -0.00021
S13 -0.00156 0.00015 -0.00108
S14 -0.02916 0.00470 -0.00277
S15 0.00095 -0.00192 -0.00132
S16 0.00216 -0.00031 -0.00050
S17 0.00432 -0.00045 -0.00091
S18 -0.00443 0.00243 -0.00068
S19 0.00284 -0.00129 -0.00112
S20 -0.00183 0.00803 -0.00459
S21 0.00022 -0.00030 -0.00013
S22 -0.00055 0.00073 0.00114
S23 0.00032 0.00159 0.00253
S24 -0.00015 0.00002 0.00109
S25 -0.00001 0.00012 -0.00092
S26 -0.00127 0.00244 -0.00088
S27 -0.00419 0.00053 -0.00025
S28 0.00203 -0.00351 -0.00108
S29 0.00194 -0.00281 -0.00083
S30 0.00628 0.14059 -0.03403
S31 0.00033 0.00053 0.00014
S32 -0.00006 0.00275 0.00078
S33 0.01607 -0.19005 -0.00446
S34 0.00118 -0.00411 0.00117
S35 0.00167 -0.00007 -0.00364
S36 -0.00237 0.00600 0.00432
Mn1 0.00060 0.00115 -0.00329
Mn2 0.00211 -0.00304 0.00230
Mn3 0.00023 -0.00017 -0.00035
Mn4 -0.00117 0.00290 -0.00006
Mn5 -0.00090 -0.00063 -0.00037
Mn6 0.00245 -0.00877 0.00433
Mn7 -0.00248 0.00075 -0.00009
Mn8 -0.00129 0.00018 0.00195

S33 moved by -0.00208 -0.01485 -0.00002
O1 0.00087 0.00020 0.00072
O2 -0.00316 -0.00201 0.00359
O3 0.00031 -0.00008 -0.00083
O4 -0.00326 -0.00428 0.01579
Si1 -0.00029 -0.00067 0.00322
Si2 0.00121 0.00065 0.00183
Si3 -0.00091 0.00174 0.00014
Si4 0.00001 0.00297 0.00257
Si5 0.00217 0.00185 -0.00242
Si6 -0.00098 -0.00097 -0.00679
Si7 -0.00209 -0.00201 0.00446
Si8 0.00123 0.00049 -0.00026
Si9 -0.00210 -0.00044 0.00027
Si10 -0.00100 -0.00046 0.00213
Si11 -0.00363 -0.03560 -0.04961
Si12 0.00114 0.00318 -0.00091
S1 0.00316 -0.00142 -0.00018
S2 -0.00071 0.00192 -0.00258
S3 -0.00110 -0.00161 0.00254
S4 -0.00014 0.00087 -0.00013
S5 -0.00022 0.00149 0.00022
S6 0.00096 -0.00069 0.00029
S7 -0.00155 -0.00029 0.00050
S8 0.00070 -0.00014 -0.00080
S9 -0.00223 0.00097 -0.00167
S10 0.00196 -0.00181 -0.00140
S11 0.00238 -0.00338 -0.00345
S12 -0.00051 -0.00126 0.00045
S13 0.00034 0.00064 0.00053
S14 0.02882 -0.00532 0.00366
S15 0.00142 -0.00191 -0.00082
S16 0.00213 -0.00042 -0.00006
S17 0.00103 -0.00175 -0.00357
S18 -0.00441 0.00240 -0.00028
S19 0.00299 -0.00023 0.00154
S20 -0.00016 0.00952 -0.00503
S21 0.00038 -0.00046 -0.00026
S22 -0.00107 0.00112 0.00069
S23 0.00022 0.00174 0.00248
S24 -0.00021 -0.00028 0.00088
S25 0.00039 0.00016 -0.00086
S26 -0.00124 0.00259 -0.00128
S27 -0.00315 0.00059 -0.00094
S28 0.00268 -0.00275 -0.00167
S29 0.00201 -0.00230 -0.00037
S30 -0.00226 -0.15077 0.03679
S31 -0.00166 -0.00057 0.00035
S32 -0.00017 0.00088 0.00159
S33 -0.01946 0.20081 0.00192
S34 0.00116 0.00408 0.00050
S35 0.00160 -0.00005 -0.00324
S36 -0.00158 -0.00212 -0.00446
Mn1 -0.00175 -0.00099 -0.00304
Mn2 0.00097 -0.00352 0.00170
Mn3 -0.00004 0.00050 -0.00094
Mn4 -0.00196 -0.00235 0.00049
Mn5 -0.00046 0.00019 -0.00079
Mn6 0.00300 -0.00807 0.00493
Mn7 -0.00042 -0.00061 0.00028
Mn8 -0.00136 0.00006 0.00159

S33 moved by 0.00463 0.00299 0.01395
O1 0.00095 0.00129 0.00124
O2 -0.00255 -0.00372 0.00588
O3 0.00083 0.00051 -0.00094
O4 0.00083 -0.00347 0.00057
Si1 0.00030 -0.00016 0.00257
Si2 0.00140 0.00000 0.00216
Si3 -0.00135 0.00083 0.00116
Si4 0.00052 0.00185 0.00187
Si5 0.00267 0.00423 -0.00405
Si6 -0.00387 -0.00493 -0.00947
Si7 -0.00490 -0.00236 0.00865
Si8 0.00191 -0.00134 -0.00181
Si9 -0.00331 -0.00057 -0.00063
Si10 -0.00133 -0.00063 0.00037
Si11 0.01179 0.04374 0.13818
Si12 -0.00107 -0.00112 -0.00035
S1 0.00312 -0.00090 0.00049
S2 -0.00067 0.00163 -0.00213
S3 -0.00096 -0.00111 0.00269
S4 0.00027 0.00165 0.00051
S5 -0.00016 0.00093 -0.00077
S6 0.00095 -0.00071 0.00021
S7 -0.00167 0.00013 0.00043
S8 0.00014 0.00096 -0.00091
S9 -0.00222 0.00126 -0.00162
S10 0.00184 -0.00200 -0.00155
S11 0.00146 -0.00085 -0.00291
S12 -0.00039 -0.00120 0.00018
S13 0.00252 0.00111 0.00220
S14 0.00923 -0.00479 0.00512
S15 0.00138 -0.00208 -0.00049
S16 0.00175 -0.00075 0.00024
S17 0.00309 -0.00024 -0.00472
S18 -0.00443 0.00183 -0.00031
S19 0.00335 0.00023 0.00176
S20 -0.00017 0.00891 -0.00678
S21 0.00027 -0.00029 -0.00009
S22 0.00043 0.00147 0.00113
S23 0.00041 0.00154 0.00267
S24 0.00002 0.00022 0.00153
S25 -0.00007 0.00039 -0.00035
S26 -0.00162 0.00306 0.00064
S27 -0.00378 0.00109 0.00027
S28 0.00311 -0.00252 -0.00201
S29 0.00203 -0.00230 0.00096
S30 0.00320 -0.00961 0.02505
S31 -0.00106 -0.00017 0.00038
S32 -0.00019 0.00145 0.00161
S33 -0.02790 -0.03156 -0.18944
S34 0.00716 0.00156 0.00936
S35 0.00168 -0.00045 -0.00292
S36 -0.00157 0.00969 0.01113
Mn1 0.00004 -0.00019 -0.00256
Mn2 0.00160 -0.00362 0.00043
Mn3 0.00012 0.00049 0.00002
Mn4 -0.00275 0.00041 0.00280
Mn5 -0.00065 0.00003 -0.00117
Mn6 0.00257 -0.00850 0.00517
Mn7 -0.00292 -0.00093 -0.00294
Mn8 -0.00138 0.00060 0.00130

S33 moved by -0.00463 -0.00299 -0.01395
O1 0.00099 0.00005 0.00039
O2 -0.00083 0.00094 -0.00147
O3 -0.00018 -0.00055 -0.00045
O4 0.00247 0.00927 -0.00928
Si1 -0.00072 -0.00128 0.00433
Si2 0.00126 0.00025 0.00037
Si3 -0.00090 0.00173 0.00002
Si4 -0.00020 0.00158 0.00098
Si5 0.00136 -0.00075 0.00043
Si6 0.00042 0.00403 0.00984
Si7 0.00249 0.00234 -0.00257
Si8 0.00096 0.00123 0.00102
Si9 -0.00113 -0.00002 0.00080
Si10 0.00047 0.00054 0.00408
Si11 -0.01111 -0.04732 -0.14574
Si12 -0.00533 -0.00588 0.00200
S1 0.00349 -0.00007 0.00063
S2 -0.00081 0.00238 -0.00340
S3 -0.00101 -0.00178 0.00314
S4 -0.00029 0.00062 -0.00041
S5 -0.00045 0.00283 -0.00060
S6 0.00070 -0.00070 0.00049
S7 -0.00149 -0.00007 0.00094
S8 0.00065 0.00055 -0.00030
S9 -0.00212 0.00147 -0.00127
S10 0.00203 -0.00167 -0.00143
S11 0.00214 -0.00268 -0.00213
S12 0.00013 -0.00162 0.00007
S13 -0.00382 -0.00033 -0.00281
S14 -0.01005 0.00424 -0.00444
S15 0.00098 -0.00175 -0.00165
S16 0.00256 0.00003 -0.00080
S17 0.00231 -0.00190 0.00031
S18 -0.00441 0.00300 -0.00066
S19 0.00247 -0.00177 -0.00133
S20 -0.00183 0.00863 -0.00281
S21 0.00033 -0.00047 -0.00030
S22 -0.00207 0.00038 0.00070
S23 0.00013 0.00179 0.00233
S24 -0.00037 -0.00048 0.00043
S25 0.00046 -0.00011 -0.00144
S26 -0.00089 0.00197 -0.00282
S27 -0.00359 0.00001 -0.00145
S28 0.00159 -0.00374 -0.00072
S29 0.00193 -0.00281 -0.00218
S30 -0.00104 0.00947 -0.02608
S31 -0.00025 0.00014 0.00010
S32 -0.00004 0.00218 0.00074
S33 0.02748 0.03392 0.20218
S34 -0.00509 -0.00167 -0.00806
S35 0.00160 0.00033 -0.00397
S36 -0.00236 -0.00593 -0.01136
Mn1 -0.00117 0.00037 -0.00378
Mn2 0.00149 -0.00293 0.00359
Mn3 0.00008 -0.00016 -0.00131
Mn4 -0.00035 0.00024 -0.00243
Mn5 -0.00071 -0.00048 0.00002
Mn6 0.00289 -0.00834 0.00409
Mn7 0.00001 0.00110 0.00318
Mn8 -0.00127 -0.00035 0.00226

S34 moved by 0.01500 -0.00002 0.00000
O1 0.00065 0.00040 0.00098
O2 -0.00161 -0.00184 0.00276
O3 0.00009 0.00314 -0.00060
O4 0.02625 0.02249 -0.00856
Si1 -0.00011 -0.00059 0.00345
Si2 -0.00080 -0.00102 0.00242
Si3 -0.00037 0.00139 0.00075
Si4 -0.00124 0.00225 0.00081
Si5 0.00239 0.00202 -0.00192
Si6 -0.00352 -0.00020 -0.00168
Si7 0.04459 0.01891 -0.02836
Si8 0.00177 0.00009 -0.00095
Si9 0.00453 -0.00887 -0.00468
Si10 -0.00223 -0.00027 0.00351
Si11 0.11262 -0.00763 0.04287
Si12 -0.00906 -0.01102 0.00485
S1 0.00421 0.00059 0.00097
S2 -0.00066 0.00199 -0.00276
S3 -0.00081 -0.00183 0.00292
S4 -0.00032 0.00128 0.00002
S5 -0.00026 0.00205 -0.00089
S6 0.00066 -0.00047 0.00008
S7 -0.00078 -0.00018 0.00073
S8 0.00144 -0.00016 -0.00055
S9 -0.00139 0.00068 -0.00132
S10 0.00181 -0.00191 -0.00155
S11 0.00209 -0.00277 -0.00198
S12 0.00025 -0.00150 -0.00004
S13 0.00076 0.00069 -0.00055
S14 0.00063 -0.00057 0.00121
S15 0.00093 -0.00202 -0.00107
S16 0.00193 -0.00042 -0.00021
S17 -0.00138 0.00149 -0.00466
S18 -0.00447 0.00245 -0.00054
S19 0.00334 -0.00079 0.00020
S20 0.00716 0.00903 -0.02054
S21 0.00041 0.00018 -0.00053
S22 -0.00507 0.00184 0.00099
S23 -0.00019 0.00183 0.00380
S24 -0.00029 -0.00010 0.00120
S25 0.00102 0.00017 -0.00226
S26 -0.00061 0.00224 -0.00235
S27 -0.00367 0.00059 -0.00095
S28 0.01908 0.01356 -0.00020
S29 0.00221 -0.00283 -0.00382
S30 0.00014 0.00112 -0.00028
S31 0.00258 0.00051 0.00036
S32 0.00007 0.00224 0.00096
S33 0.00335 -0.00004 0.00615
S34 -0.23680 -0.03182 0.00372
S35 0.00159 -0.00003 -0.00337
S36 0.01809 -0.01206 0.00343
Mn1 0.00097 -0.00186 0.00056
Mn2 0.00097 -0.00329 0.00246
Mn3 -0.00011 0.00044 -0.00058
Mn4 0.00441 0.00313 -0.00236
Mn5 -0.00123 -0.00019 -0.00089
Mn6 0.00017 -0.00432 0.00315
Mn7 0.00468 0.00212 0.00374
Mn8 -0.00086 -0.00029 0.00192

S34 moved by -0.01500 0.00002 0.00000
O1 0.00130 0.00094 0.00062
O2 -0.00180 -0.00097 0.00169
O3 0.00059 -0.00318 -0.00078
O4 -0.02222 -0.01634 0.00025
Si1 -0.00031 -0.00085 0.00345
Si2 0.00345 0.00127 0.00011
Si3 -0.00185 0.00117 0.00044
Si4 0.00157 0.00119 0.00206
Si5 0.00165 0.00148 -0.00171
Si6 0.00005 -0.00073 0.00189
Si7 -0.04903 -0.02069 0.03727
Si8 0.00108 -0.00020 0.00017
Si9 -0.00904 0.00826 0.00483
Si10 0.00134 0.00015 0.00090
Si11 -0.10294 0.00605 -0.03612
Si12 0.00266 0.00401 -0.00323
S1 0.00239 -0.00154 0.00016
S2 -0.00080 0.00202 -0.00277
S3 -0.00116 -0.00106 0.00290
S4 0.00029 0.00097 0.00007
S5 -0.00036 0.00171 -0.00050
S6 0.00100 -0.00094 0.00061
S7 -0.00238 0.00023 0.00064
S8 -0.00065 0.00167 -0.00066
S9 -0.00293 0.00205 -0.00158
S10 0.00206 -0.00177 -0.00144
S11 0.00151 -0.00077 -0.00306
S12 -0.00051 -0.00132 0.00028
S13 -0.00200 0.00009 -0.00004
S14 -0.00117 0.00010 -0.00044
S15 0.00143 -0.00181 -0.00108
S16 0.00236 -0.00031 -0.00035
S17 0.00678 -0.00359 0.00010
S18 -0.00438 0.00238 -0.00043
S19 0.00249 -0.00073 0.00024
S20 -0.00920 0.00851 0.01118
S21 0.00018 -0.00094 0.00013
S22 0.00345 0.00010 0.00084
S23 0.00072 0.00150 0.00121
S24 -0.00006 -0.00016 0.00075
S25 -0.00064 0.00012 0.00050
S26 -0.00191 0.00279 0.00019
S27 -0.00367 0.00053 -0.00024
S28 -0.01477 -0.02010 -0.00254
S29 0.00173 -0.00228 0.00264
S30 0.00164 -0.00146 -0.00072
S31 -0.00389 -0.00054 0.00013
S32 -0.00030 0.00139 0.00140
S33 -0.00402 0.00097 -0.00478
S34 0.23140 0.03317 -0.00883
S35 0.00168 -0.00009 -0.00352
S36 -0.02163 0.01566 -0.00341
Mn1 -0.00213 0.00207 -0.00690
Mn2 0.00211 -0.00327 0.00154
Mn3 0.00030 -0.00011 -0.00070
Mn4 -0.00744 -0.00246 0.00278
Mn5 -0.00014 -0.00027 -0.00026
Mn6 0.00529 -0.01254 0.00610
Mn7 -0.00744 -0.00205 -0.00362
Mn8 -0.00178 0.00054 0.00162

S34 moved by 0.00208 0.01485 0.00002
O1 0.00081 0.00038 0.00113
O2 -0.00146 -0.00142 0.00240
O3 0.00184 0.00242 -0.00142
O4 0.02684 0.01670 -0.00894
Si1 -0.00023 -0.00098 0.00363
Si2 0.00088 -0.00235 0.00135
Si3 -0.00095 0.00148 0.00037
Si4 -0.00027 0.00100 0.00075
Si5 0.00219 0.00183 -0.00176
Si6 -0.00285 -0.00039 -0.00125
Si7 0.03426 0.04258 -0.04103
Si8 0.00121 0.00028 -0.00093
Si9 -0.00448 -0.00167 -0.00183
Si10 -0.00119 0.00076 0.00181
Si11 -0.00003 0.01440 -0.00012
Si12 -0.00666 -0.01009 0.00400
S1 0.00363 0.00060 0.00104
S2 -0.00077 0.00228 -0.00294
S3 -0.00101 -0.00192 0.00303
S4 -0.00002 0.00118 0.00010
S5 -0.00016 0.00202 -0.00090
S6 0.00069 -0.00021 0.00054
S7 -0.00179 0.00047 0.00079
S8 0.00027 0.00113 -0.00040
S9 -0.00255 0.00352 -0.00087
S10 0.00188 -0.00178 -0.00147
S11 0.00151 -0.00102 -0.00260
S12 0.00020 -0.00172 -0.00005
S13 0.00056 0.00023 -0.00026
S14 0.00024 -0.00078 0.00116
S15 0.00088 -0.00199 -0.00109
S16 0.00210 -0.00030 -0.00037
S17 0.00529 0.00185 -0.01218
S18 -0.00447 0.00249 -0.00048
S19 0.00322 -0.00101 0.00032
S20 -0.00403 0.00565 -0.00143
S21 0.00032 0.00010 -0.00015
S22 -0.00051 0.00800 0.00184
S23 0.00038 0.00146 0.00306
S24 -0.00001 -0.00021 0.00106
S25 0.00054 -0.00004 -0.00089
S26 -0.00138 0.00251 -0.00037
S27 -0.00361 0.00031 -0.00068
S28 0.01019 0.00002 -0.00105
S29 0.00216 -0.00411 0.00014
S30 0.00149 0.00123 -0.00022
S31 0.00115 0.00067 -0.00010
S32 -0.00018 0.00235 0.00093
S33 0.00208 -0.00399 0.00340
S34 -0.06265 -0.08058 0.04954
S35 0.00172 0.00002 -0.00367
S36 -0.00972 0.00029 0.00091
Mn1 -0.00185 0.00252 -0.00222
Mn2 0.00167 -0.00359 0.00211
Mn3 0.00016 -0.00007 -0.00058
Mn4 0.00159 -0.00033 0.00139
Mn5 -0.00050 -0.00068 0.00003
Mn6 0.00362 -0.00862 0.00394
Mn7 -0.00088 0.00690 -0.00048
Mn8 -0.00141 0.00022 0.00197

S34 moved by -0.00208 -0.01485 -0.00002
O1 0.00114 0.00096 0.00047
O2 -0.00195 -0.00139 0.00204
O3 -0.00119 -0.00247 0.00003
O4 -0.02315 -0.01087 0.00059
Si1 -0.00018 -0.00045 0.00327
Si2 0.00179 0.00261 0.00117
Si3 -0.00128 0.00108 0.00082
Si4 0.00060 0.00244 0.00211
Si5 0.00185 0.00167 -0.00186
Si6 -0.00059 -0.00055 0.00148
Si7 -0.03833 -0.04278 0.04875
Si8 0.00165 -0.00040 0.00015
Si9 0.00000 0.00102 0.00202
Si10 0.00031 -0.00087 0.00262
Si11 0.00036 -0.01641 0.00278
Si12 0.00029 0.00313 -0.00239
S1 0.00297 -0.00157 0.00008
S2 -0.00070 0.00173 -0.00259
S3 -0.00096 -0.00096 0.00279
S4 -0.00001 0.00108 0.00000
S5 -0.00046 0.00173 -0.00048
S6 0.00097 -0.00120 0.00015
S7 -0.00138 -0.00041 0.00057
S8 0.00051 0.00038 -0.00081
S9 -0.00180 -0.00075 -0.00201
S10 0.00199 -0.00190 -0.00151
S11 0.00210 -0.00253 -0.00245
S12 -0.00046 -0.00110 0.00029
S13 -0.00183 0.00056 -0.00032
S14 -0.00078 0.00031 -0.00037
S15 0.00149 -0.00184 -0.00106
S16 0.00220 -0.00043 -0.00019
S17 0.00002 -0.00403 0.00791
S18 -0.00437 0.00234 -0.00048
S19 0.00260 -0.00051 0.00011
S20 0.00207 0.01192 -0.00821
S21 0.00027 -0.00086 -0.00024
S22 -0.00111 -0.00637 -0.00006
S23 0.00016 0.00187 0.00195
S24 -0.00035 -0.00005 0.00089
S25 -0.00016 0.00032 -0.00089
S26 -0.00114 0.00253 -0.00178
S27 -0.00374 0.00082 -0.00051
S28 -0.00564 -0.00642 -0.00173
S29 0.00179 -0.00101 -0.00129
S30 0.00031 -0.00159 -0.00080
S31 -0.00246 -0.00071 0.00059
S32 -0.00006 0.00128 0.00144
S33 -0.00281 0.00489 -0.00216
S34 0.06696 0.08112 -0.04891
S35 0.00156 -0.00014 -0.00322
S36 0.00562 0.00375 -0.00103
Mn1 0.00071 -0.00238 -0.00414
Mn2 0.00141 -0.00297 0.00190
Mn3 0.00004 0.00040 -0.00071
Mn4 -0.00473 0.00097 -0.00094
Mn5 -0.00086 0.00023 -0.00118
Mn6 0.00184 -0.00822 0.00532
Mn7 -0.00185 -0.00703 0.00043
Mn8 -0.00124 0.00003 0.00159

S34 moved by 0.00463 0.00299 0.01395
O1 0.00069 0.00058 0.00136
O2 -0.00231 -0.00228 0.00342
O3 0.00133 0.00254 -0.00125
O4 0.00072 0.00172 -0.00850
Si1 -0.00032 -0.00039 0.00268
Si2 0.00032 -0.00113 0.00312
Si3 -0.00099 0.00113 0.00012
Si4 0.00031 0.00185 0.00289
Si5 0.00212 0.00251 -0.00279
Si6 -0.00134 -0.00097 -0.00314
Si7 -0.01903 -0.02194 0.05955
Si8 0.00199 -0.00063 -0.00149
Si9 -0.00209 -0.00413 -0.00275
Si10 -0.00059 -0.00243 0.00020
Si11 0.07915 -0.00337 0.05989
Si12 -0.00357 -0.00400 0.00055
S1 0.00326 -0.00073 0.00034
S2 -0.00066 0.00187 -0.00238
S3 -0.00068 -0.00130 0.00317
S4 0.00025 0.00126 0.00047
S5 -0.00028 0.00177 -0.00088
S6 0.00054 -0.00069 -0.00025
S7 -0.00133 0.00012 0.00023
S8 0.00032 0.00095 -0.00106
S9 -0.00197 0.00168 -0.00181
S10 0.00201 -0.00174 -0.00122
S11 0.00187 -0.00220 -0.00308
S12 -0.00009 -0.00143 0.00006
S13 -0.00015 0.00053 0.00109
S14 0.00134 -0.00083 0.00279
S15 0.00119 -0.00198 -0.00082
S16 0.00211 -0.00050 0.00008
S17 -0.00080 -0.00635 0.00146
S18 -0.00436 0.00220 -0.00017
S19 0.00313 0.00022 0.00130
S20 -0.00956 0.00915 -0.00100
S21 0.00003 -0.00005 -0.00023
S22 -0.00142 0.00613 -0.00032
S23 0.00035 0.00150 0.00314
S24 0.00011 0.00005 0.00142
S25 -0.00062 0.00059 0.00034
S26 -0.00183 0.00319 0.00033
S27 -0.00383 0.00107 0.00018
S28 0.01357 0.00638 -0.00287
S29 0.00053 -0.00175 0.00623
S30 -0.00033 0.00202 -0.00211
S31 -0.00071 0.00007 0.00010
S32 -0.00007 0.00192 0.00119
S33 0.00992 -0.00149 0.00893
S34 -0.07326 0.02061 -0.12249
S35 0.00183 -0.00040 -0.00311
S36 -0.00074 0.00124 -0.00543
Mn1 -0.00038 -0.00070 -0.00542
Mn2 0.00162 -0.00358 0.00096
Mn3 -0.00002 0.00014 -0.00095
Mn4 -0.00095 0.00206 0.00394
Mn5 -0.00097 0.00018 -0.00071
Mn6 0.00238 -0.00910 0.00656
Mn7 0.00418 -0.00214 -0.00274
Mn8 -0.00190 0.00100 0.00090

S34 moved by -0.00463 -0.00299 -0.01395
O1 0.00125 0.00075 0.00024
O2 -0.00110 -0.00053 0.00103
O3 -0.00067 -0.00258 -0.00013
O4 0.00253 0.00392 0.00027
Si1 -0.00008 -0.00106 0.00422
Si2 0.00234 0.00138 -0.00058
Si3 -0.00123 0.00143 0.00107
Si4 0.00002 0.00159 -0.00002
Si5 0.00193 0.00099 -0.00084
Si6 -0.00213 0.00004 0.00334
Si7 0.01593 0.02127 -0.05350
Si8 0.00087 0.00051 0.00070
Si9 -0.00236 0.00352 0.00291
Si10 -0.00031 0.00234 0.00424
Si11 -0.07431 0.00111 -0.05657
Si12 -0.00283 -0.00296 0.00105
S1 0.00335 -0.00024 0.00079
S2 -0.00081 0.00214 -0.00315
S3 -0.00129 -0.00159 0.00265
S4 -0.00028 0.00100 -0.00038
S5 -0.00034 0.00199 -0.00050
S6 0.00112 -0.00072 0.00094
S7 -0.00183 -0.00007 0.00114
S8 0.00047 0.00056 -0.00015
S9 -0.00236 0.00103 -0.00109
S10 0.00185 -0.00194 -0.00176
S11 0.00174 -0.00135 -0.00196
S12 -0.00017 -0.00139 0.00018
S13 -0.00109 0.00026 -0.00167
S14 -0.00185 0.00034 -0.00199
S15 0.00117 -0.00185 -0.00132
S16 0.00219 -0.00023 -0.00064
S17 0.00611 0.00414 -0.00591
S18 -0.00448 0.00264 -0.00080
S19 0.00270 -0.00174 -0.00087
S20 0.00749 0.00844 -0.00871
S21 0.00057 -0.00071 -0.00017
S22 -0.00021 -0.00430 0.00219
S23 0.00019 0.00183 0.00188
S24 -0.00047 -0.00031 0.00054
S25 0.00102 -0.00032 -0.00214
S26 -0.00068 0.00184 -0.00250
S27 -0.00351 0.00005 -0.00138
S28 -0.00896 -0.01270 0.00018
S29 0.00348 -0.00336 -0.00757
S30 0.00211 -0.00229 0.00106
S31 -0.00062 -0.00011 0.00039
S32 -0.00016 0.00171 0.00118
S33 -0.01036 0.00239 -0.00736
S34 0.07226 -0.01962 0.12377
S35 0.00144 0.00029 -0.00378
S36 -0.00332 0.00271 0.00538
Mn1 -0.00075 0.00085 -0.00089
Mn2 0.00146 -0.00298 0.00305
Mn3 0.00021 0.00019 -0.00033
Mn4 -0.00212 -0.00141 -0.00351
Mn5 -0.00039 -0.00063 -0.00046
Mn6 0.00305 -0.00771 0.00269
Mn7 -0.00703 0.00222 0.00288
Mn8 -0.00074 -0.00076 0.00266

S35 moved by 0.01500 -0.00002 0.00000
O1 0.00066 0.00223 0.00078
O2 -0.00122 0.00006 0.00141
O3 -0.00027 -0.00088 -0.00020
O4 0.00269 0.00330 -0.00399
Si1 0.04983 -0.04673 0.03929
Si2 0.00164 0.00084 0.00124
Si3 0.00614 -0.00567 -0.00247
Si4 -0.00064 0.00154 0.00253
Si5 0.00283 -0.00235 -0.00067
Si6 -0.00380 -0.00067 0.00105
Si7 -0.00091 -0.00002 0.00266
Si8 0.00021 -0.00017 0.00003
Si9 -0.00169 0.00020 -0.00056
Si10 -0.00154 0.00252 0.00422
Si11 0.00005 -0.00158 0.00160
Si12 -0.00604 -0.00271 -0.00110
S1 0.00369 -0.00063 0.00059
S2 0.00560 -0.01855 0.00359
S3 -0.00092 -0.00115 0.00315
S4 -0.00346 0.00116 -0.00310
S5 -0.00113 0.00247 0.00016
S6 0.00057 -0.00059 0.00019
S7 -0.00108 -0.00025 -0.00015
S8 0.00079 0.00048 -0.00154
S9 -0.00252 0.00143 -0.00190
S10 0.00630 -0.00292 0.01272
S11 0.00195 -0.00177 -0.00321
S12 -0.00234 0.00048 0.00001
S13 0.00050 0.00005 0.00010
S14 -0.00016 -0.00028 0.00006
S15 0.00579 0.00122 -0.00055
S16 -0.00166 0.00349 -0.00337
S17 0.00259 -0.00104 -0.00200
S18 -0.00277 0.00434 -0.00405
S19 0.00334 -0.00123 -0.00006
S20 -0.00114 0.00900 -0.00484
S21 0.00123 0.00007 -0.00005
S22 -0.00093 0.00083 0.00114
S23 0.00007 0.00111 0.00262
S24 -0.00006 0.00055 0.00096
S25 0.00097 -0.00018 -0.00134
S26 0.00074 -0.00013 -0.00129
S27 -0.00357 -0.00012 -0.00021
S28 0.00231 -0.00316 -0.00125
S29 0.00471 -0.00746 -0.00151
S30 0.00098 -0.00020 -0.00036
S31 0.00313 0.00010 -0.00325
S32 0.00039 0.00088 0.00196
S33 -0.00024 0.00049 0.00063
S34 0.00113 0.00005 0.00101
S35 -0.11514 0.09487 -0.00568
S36 -0.00189 0.00202 0.00014
Mn1 -0.00061 0.00029 -0.00329
Mn2 0.00014 0.00005 -0.00073
Mn3 0.00067 -0.00011 0.00167
Mn4 -0.00149 0.00037 0.00012
Mn5 0.00648 -0.00932 -0.00740
Mn6 0.00297 -0.00856 0.00552
Mn7 -0.00168 0.00104 -0.00108
Mn8 0.03781 -0.01912 -0.02993

S35 moved by -0.01500 0.00002 0.00000
O1 0.00129 -0.00088 0.00083
O2 -0.00221 -0.00288 0.00304
O3 0.00092 0.00083 -0.00118
O4 0.00058 0.00236 -0.00431
Si1 -0.05003 0.04649 -0.03351
Si2 0.00103 -0.00057 0.00130
Si3 -0.00835 0.00821 0.00362
Si4 0.00097 0.00190 0.00035
Si5 0.00127 0.00582 -0.00295
Si6 0.00035 -0.00026 -0.00084
Si7 -0.00153 -0.00005 0.00352
Si8 0.00263 0.00004 -0.00081
Si9 -0.00275 -0.00078 0.00072
Si10 0.00065 -0.00262 0.00023
Si11 0.00091 -0.00047 0.00143
Si12 -0.00035 -0.00425 0.00269
S1 0.00292 -0.00035 0.00053
S2 -0.00703 0.02277 -0.00914
S3 -0.00105 -0.00173 0.00267
S4 0.00341 0.00111 0.00321
S5 0.00051 0.00128 -0.00155
S6 0.00109 -0.00082 0.00050
S7 -0.00208 0.00030 0.00151
S8 -0.00001 0.00102 0.00032
S9 -0.00182 0.00128 -0.00103
S10 -0.00247 -0.00074 -0.01587
S11 0.00166 -0.00178 -0.00184
S12 0.00206 -0.00327 0.00023
S13 -0.00175 0.00073 -0.00068
S14 -0.00039 -0.00019 0.00073
S15 -0.00338 -0.00497 -0.00158
S16 0.00593 -0.00425 0.00285
S17 0.00277 -0.00110 -0.00246
S18 -0.00604 0.00052 0.00303
S19 0.00249 -0.00029 0.00049
S20 -0.00085 0.00856 -0.00478
S21 -0.00061 -0.00084 -0.00034
S22 -0.00071 0.00102 0.00069
S23 0.00046 0.00223 0.00238
S24 -0.00031 -0.00083 0.00099
S25 -0.00057 0.00045 -0.00044
S26 -0.00324 0.00515 -0.00087
S27 -0.00378 0.00124 -0.00098
S28 0.00240 -0.00310 -0.00149
S29 -0.00073 0.00231 0.00029
S30 0.00082 -0.00016 -0.00067
S31 -0.00445 -0.00015 0.00378
S32 -0.00061 0.00273 0.00041
S33 -0.00045 0.00045 0.00063
S34 0.00122 -0.00013 0.00060
S35 0.11658 -0.09543 0.00159
S36 -0.00215 0.00197 -0.00018
Mn1 -0.00054 -0.00012 -0.00306
Mn2 0.00294 -0.00658 0.00474
Mn3 -0.00046 0.00043 -0.00294
Mn4 -0.00161 0.00029 0.00031
Mn5 -0.00784 0.00912 0.00655
Mn6 0.00249 -0.00829 0.00375
Mn7 -0.00123 -0.00088 0.00127
Mn8 -0.03894 0.01813 0.03170

S35 moved by 0.00208 0.01485 0.00002
O1 0.00162 0.00082 0.00111
O2 -0.00036 -0.00075 0.00182
O3 0.00090 0.00105 -0.00126
O4 0.00126 0.00231 -0.00387
Si1 -0.04170 0.09105 -0.06264
Si2 0.00058 -0.00067 0.00081
Si3 -0.00537 0.00347 -0.00050
Si4 0.00036 0.00254 0.00076
Si5 -0.00363 0.00327 -0.00163
Si6 -0.00120 -0.00213 0.00019
Si7 -0.00141 -0.00030 0.00384
Si8 0.00149 -0.00205 -0.00232
Si9 -0.00205 -0.00092 0.00186
Si10 0.00020 -0.00279 0.00081
Si11 0.00115 -0.00056 0.00184
Si12 -0.00321 -0.00303 -0.00038
S1 0.00341 -0.00069 0.00068
S2 -0.01627 0.02286 -0.00893
S3 -0.00097 -0.00117 0.00310
S4 0.00041 0.00091 0.00588
S5 0.00023 0.00133 -0.00067
S6 0.00107 -0.00075 0.00042
S7 -0.00154 0.00002 0.00123
S8 0.00022 0.00055 -0.00005
S9 -0.00185 0.00144 0.00047
S10 0.00380 -0.00637 -0.00097
S11 0.00179 -0.00213 -0.00256
S12 0.00035 0.00101 -0.00086
S13 -0.00134 0.00096 -0.00094
S14 -0.00042 0.00001 0.00047
S15 0.00481 -0.00087 -0.00048
S16 0.00400 0.00328 -0.00827
S17 0.00267 -0.00084 -0.00266
S18 -0.00373 -0.00009 -0.00005
S19 0.00275 0.00006 0.00053
S20 -0.00094 0.00876 -0.00497
S21 -0.00074 -0.00006 0.00016
S22 -0.00106 0.00113 0.00060
S23 0.00087 0.00404 0.00108
S24 0.00093 0.00100 0.00168
S25 -0.00014 0.00072 -0.00041
S26 -0.00303 0.00541 -0.00100
S27 -0.00364 0.00197 -0.00051
S28 0.00223 -0.00319 -0.00163
S29 -0.00077 0.00207 0.00010
S30 0.00082 -0.00038 -0.00035
S31 0.00008 -0.00072 0.00038
S32 -0.00066 0.00086 0.00198
S33 -0.00044 0.00048 0.00025
S34 0.00120 0.00005 0.00044
S35 0.08111 -0.13933 0.04775
S36 -0.00221 0.00208 -0.00022
Mn1 -0.00057 -0.00048 -0.00292
Mn2 0.00225 -0.00788 0.00492
Mn3 0.00010 0.00279 -0.00071
Mn4 -0.00146 0.00011 0.00061
Mn5 -0.01112 0.01485 0.01126
Mn6 0.00284 -0.00807 0.00432
Mn7 -0.00112 -0.00097 0.00088
Mn8 -0.01254 0.00393 0.00950

S35 moved by -0.00208 -0.01485 -0.00002
O1 0.00034 0.00054 0.00048
O2 -0.00307 -0.00208 0.00264
O3 -0.00026 -0.00112 -0.00010
O4 0.00200 0.00336 -0.00444
Si1 0.03884 -0.09032 0.06602
Si2 0.00208 0.00097 0.00172
Si3 0.00318 -0.00097 0.00169
Si4 -0.00003 0.00090 0.00212
Si5 0.00768 0.00026 -0.00204
Si6 -0.00225 0.00122 0.00003
Si7 -0.00103 0.00023 0.00233
Si8 0.00136 0.00192 0.00156
Si9 -0.00240 0.00033 -0.00173
Si10 -0.00108 0.00269 0.00364
Si11 -0.00019 -0.00149 0.00120
Si12 -0.00318 -0.00394 0.00198
S1 0.00319 -0.00029 0.00044
S2 0.01443 -0.01847 0.00337
S3 -0.00099 -0.00171 0.00272
S4 -0.00044 0.00136 -0.00584
S5 -0.00085 0.00242 -0.00071
S6 0.00058 -0.00066 0.00026
S7 -0.00161 0.00003 0.00012
S8 0.00057 0.00096 -0.00117
S9 -0.00248 0.00125 -0.00340
S10 0.00010 0.00267 -0.00193
S11 0.00182 -0.00142 -0.00249
S12 -0.00058 -0.00380 0.00109
S13 0.00009 -0.00019 0.00036
S14 -0.00012 -0.00048 0.00033
S15 -0.00239 -0.00294 -0.00164
S16 0.00030 -0.00399 0.00759
S17 0.00269 -0.00130 -0.00180
S18 -0.00512 0.00491 -0.00089
S19 0.00308 -0.00159 -0.00010
S20 -0.00105 0.00881 -0.00465
S21 0.00135 -0.00076 -0.00057
S22 -0.00057 0.00072 0.00124
S23 -0.00034 -0.00078 0.00397
S24 -0.00132 -0.00127 0.00027
S25 0.00053 -0.00044 -0.00137
S26 0.00053 -0.00039 -0.00116
S27 -0.00371 -0.00085 -0.00069
S28 0.00247 -0.00307 -0.00110
S29 0.00476 -0.00721 -0.00133
S30 0.00098 0.00001 -0.00067
S31 -0.00138 0.00069 0.00008
S32 0.00042 0.00277 0.00039
S33 -0.00025 0.00046 0.00101
S34 0.00115 -0.00013 0.00117
S35 -0.07473 0.13652 -0.05153
S36 -0.00183 0.00192 0.00018
Mn1 -0.00058 0.00065 -0.00343
Mn2 0.00082 0.00132 -0.00089
Mn3 0.00008 -0.00247 -0.00058
Mn4 -0.00164 0.00055 -0.00018
Mn5 0.00933 -0.01516 -0.01192
Mn6 0.00261 -0.00879 0.00495
Mn7 -0.00179 0.00112 -0.00069
Mn8 0.00991 -0.00350 -0.00589

S35 moved by 0.00463 0.00299 0.01395
O1 0.00269 0.00406 -0.00007
O2 -0.00359 -0.00289 0.00198
O3 0.00066 0.00118 -0.00065
O4 -0.00003 0.00173 -0.00337
Si1 0.04105 -0.06060 0.09200
Si2 0.00218 -0.00440 -0.00045
Si3 -0.00208 -0.00526 -0.00478
Si4 0.00059 0.00132 -0.00070
Si5 0.00705 0.00349 0.00326
Si6 -0.00121 0.00036 -0.00076
Si7 -0.00141 0.00044 0.00229
Si8 0.00037 -0.00184 0.00192
Si9 -0.00270 -0.00062 0.00021
Si10 -0.00012 0.00004 0.00377
Si11 0.00053 -0.00004 0.00006
Si12 0.00053 -0.00510 0.00167
S1 0.00277 0.00034 0.00108
S2 -0.00458 0.00690 -0.00921
S3 -0.00136 -0.00026 0.00338
S4 -0.00198 0.00409 0.00809
S5 -0.00021 0.00162 0.00100
S6 0.00138 0.00024 0.00153
S7 -0.00232 0.00095 0.00213
S8 -0.00036 0.00131 0.00115
S9 -0.00252 0.00541 0.00435
S10 0.01242 -0.00568 0.01154
S11 0.00150 -0.00165 -0.00117
S12 -0.00080 -0.00056 -0.00098
S13 -0.00104 0.00026 -0.00040
S14 -0.00022 -0.00029 0.00055
S15 0.00293 -0.00074 -0.00200
S16 -0.00034 -0.00780 0.00311
S17 0.00287 -0.00141 -0.00177
S18 -0.00554 0.00225 -0.00114
S19 0.00285 -0.00098 0.00001
S20 -0.00076 0.00830 -0.00412
S21 0.00102 0.00080 0.00078
S22 -0.00059 0.00091 0.00099
S23 0.00011 0.00100 0.00191
S24 -0.00024 0.00019 0.00020
S25 0.00041 0.00028 -0.00147
S26 -0.00136 0.00261 -0.00147
S27 -0.00354 0.00085 -0.00104
S28 0.00247 -0.00308 -0.00125
S29 0.00235 -0.00339 -0.00183
S30 0.00092 -0.00002 -0.00058
S31 -0.00545 0.00048 0.00306
S32 -0.00022 0.00165 0.00139
S33 -0.00032 0.00029 0.00111
S34 0.00124 -0.00021 0.00114
S35 -0.01744 0.04378 -0.15253
S36 -0.00197 0.00183 0.00024
Mn1 -0.00064 0.00032 -0.00379
Mn2 0.00127 -0.00419 0.00319
Mn3 0.00214 0.00064 -0.00331
Mn4 -0.00165 0.00051 -0.00037
Mn5 -0.00628 0.00852 0.01318
Mn6 0.00307 -0.00793 0.00220
Mn7 -0.00160 0.00009 0.00033
Mn8 -0.02290 0.00991 0.02443

S35 moved by -0.00463 -0.00299 -0.01395
O1 -0.00074 -0.00273 0.00169
O2 0.00018 0.00007 0.00247
O3 0.00000 -0.00120 -0.00075
O4 0.00327 0.00392 -0.00493
Si1 -0.04312 0.06302 -0.08731
Si2 0.00050 0.00461 0.00300
Si3 -0.00018 0.00784 0.00593
Si4 -0.00025 0.00211 0.00357
Si5 -0.00302 0.00006 -0.00689
Si6 -0.00224 -0.00129 0.00096
Si7 -0.00104 -0.00051 0.00390
Si8 0.00248 0.00171 -0.00272
Si9 -0.00175 0.00002 -0.00002
Si10 -0.00076 -0.00015 0.00063
Si11 0.00044 -0.00198 0.00297
Si12 -0.00687 -0.00187 -0.00006
S1 0.00382 -0.00131 0.00004
S2 0.00318 -0.00299 0.00370
S3 -0.00061 -0.00261 0.00244
S4 0.00202 -0.00192 -0.00813
S5 -0.00040 0.00213 -0.00237
S6 0.00028 -0.00164 -0.00083
S7 -0.00084 -0.00090 -0.00077
S8 0.00114 0.00021 -0.00236
S9 -0.00180 -0.00263 -0.00715
S10 -0.00884 0.00212 -0.01474
S11 0.00210 -0.00189 -0.00387
S12 0.00054 -0.00226 0.00122
S13 -0.00021 0.00052 -0.00018
S14 -0.00032 -0.00018 0.00024
S15 -0.00056 -0.00308 -0.00015
S16 0.00468 0.00717 -0.00369
S17 0.00249 -0.00073 -0.00269
S18 -0.00332 0.00256 0.00021
S19 0.00298 -0.00053 0.00043
S20 -0.00122 0.00926 -0.00549
S21 -0.00044 -0.00158 -0.00115
S22 -0.00104 0.00094 0.00083
S23 0.00043 0.00235 0.00307
S24 -0.00010 -0.00045 0.00176
S25 -0.00002 0.00000 -0.00030
S26 -0.00115 0.00242 -0.00069
S27 -0.00381 0.00028 -0.00015
S28 0.00223 -0.00318 -0.00150
S29 0.00157 -0.00167 0.00061
S30 0.00087 -0.00035 -0.00044
S31 0.00408 -0.00052 -0.00256
S32 -0.00001 0.00199 0.00098
S33 -0.00038 0.00066 0.00014
S34 0.00111 0.00014 0.00046
S35 0.02273 -0.04848 0.14745
S36 -0.00208 0.00216 -0.00027
Mn1 -0.00051 -0.00016 -0.00257
Mn2 0.00180 -0.00235 0.00079
Mn3 -0.00196 -0.00032 0.00201
Mn4 -0.00144 0.00014 0.00082
Mn5 0.00427 -0.00833 -0.01372
Mn6 0.00240 -0.00890 0.00705
Mn7 -0.00132 0.00006 -0.00011
Mn8 0.02077 -0.00975 -0.02081

S36 moved by 0.01500 -0.00002 0.00000
O1 0.00104 0.00085 0.00048
O2 -0.00188 -0.00206 0.00300
O3 0.00226 0.00108 -0.00126
O4 -0.00337 0.01126 -0.00540
Si1 -0.00030 -0.00041 0.00334
Si2 -0.00038 -0.00030 0.00193
Si3 -0.00108 0.00107 0.00075
Si4 0.00012 0.00222 0.00111
Si5 0.00224 0.00215 -0.00211
Si6 -0.00297 -0.00020 -0.00110
Si7 -0.00668 -0.00507 0.00866
Si8 0.00178 0.00013 -0.00009
Si9 -0.00561 0.00094 -0.00053
Si10 -0.00036 -0.00148 0.00214
Si11 0.07536 -0.08138 -0.02512
Si12 -0.00498 -0.00621 0.00176
S1 0.00356 -0.00016 0.00076
S2 -0.00065 0.00192 -0.00280
S3 -0.00095 -0.00153 0.00296
S4 -0.00004 0.00108 0.00010
S5 -0.00026 0.00190 -0.00076
S6 0.00087 -0.00063 0.00016
S7 -0.00078 -0.00037 0.00073
S8 0.00064 0.00054 -0.00050
S9 -0.00155 0.00103 -0.00145
S10 0.00196 -0.00187 -0.00147
S11 0.00175 -0.00278 -0.00159
S12 0.00009 -0.00150 0.00007
S13 -0.00008 0.00042 -0.00045
S14 -0.00070 -0.00029 0.00034
S15 0.00101 -0.00197 -0.00096
S16 0.00209 -0.00044 -0.00019
S17 0.00295 -0.00041 -0.00382
S18 -0.00445 0.00234 -0.00037
S19 0.00309 -0.00026 0.00056
S20 0.00021 0.00862 -0.00691
S21 -0.00002 0.00013 -0.00045
S22 0.00741 0.00501 0.00337
S23 0.00059 0.00115 0.00306
S24 0.00003 -0.00040 0.00100
S25 0.00013 0.00026 -0.00105
S26 -0.00160 0.00271 -0.00208
S27 -0.00374 0.00046 -0.00076
S28 0.00524 -0.00223 -0.00099
S29 0.00198 -0.00221 0.00009
S30 0.00146 -0.00041 -0.00092
S31 0.00019 0.00027 0.00026
S32 -0.00006 0.00192 0.00103
S33 -0.00435 0.00061 0.00231
S34 0.02080 -0.01040 -0.00217
S35 0.00177 -0.00026 -0.00339
S36 -0.15383 0.06417 0.01382
Mn1 -0.00052 0.00012 -0.00205
Mn2 0.00134 -0.00319 0.00214
Mn3 0.00003 0.00029 -0.00091
Mn4 0.02712 0.01711 -0.01868
Mn5 -0.00137 -0.00007 -0.00042
Mn6 0.00146 -0.00747 0.00450
Mn7 0.03336 0.00387 0.02881
Mn8 -0.00138 0.00037 0.00154

S36 moved by -0.01500 0.00002 0.00000
O1 0.00091 0.00049 0.00112
O2 -0.00154 -0.00076 0.00146
O3 -0.00158 -0.00110 -0.00012
O4 0.00658 -0.00575 -0.00290
Si1 -0.00011 -0.00102 0.00356
Si2 0.00302 0.00055 0.00060
Si3 -0.00115 0.00149 0.00044
Si4 0.00025 0.00122 0.00174
Si5 0.00180 0.00136 -0.00152
Si6 -0.00049 -0.00073 0.00131
Si7 0.00424 0.00504 -0.00252
Si8 0.00108 -0.00024 -0.00068
Si9 0.00111 -0.00151 0.00070
Si10 -0.00052 0.00137 0.00227
Si11 -0.07445 0.08205 0.02906
Si12 -0.00132 -0.00072 -0.00019
S1 0.00303 -0.00083 0.00036
S2 -0.00082 0.00209 -0.00274
S3 -0.00102 -0.00135 0.00286
S4 0.00001 0.00118 0.00000
S5 -0.00036 0.00185 -0.00062
S6 0.00079 -0.00078 0.00053
S7 -0.00238 0.00040 0.00064
S8 0.00014 0.00097 -0.00071
S9 -0.00277 0.00169 -0.00144
S10 0.00191 -0.00181 -0.00151
S11 0.00185 -0.00075 -0.00347
S12 -0.00036 -0.00131 0.00017
S13 -0.00117 0.00037 -0.00013
S14 0.00014 -0.00018 0.00046
S15 0.00135 -0.00187 -0.00118
S16 0.00221 -0.00029 -0.00037
S17 0.00241 -0.00175 -0.00063
S18 -0.00439 0.00249 -0.00059
S19 0.00274 -0.00125 -0.00012
S20 -0.00219 0.00893 -0.00269
S21 0.00061 -0.00089 0.00005
S22 -0.00905 -0.00326 -0.00157
S23 -0.00004 0.00218 0.00195
S24 -0.00038 0.00014 0.00095
S25 0.00025 0.00002 -0.00073
S26 -0.00093 0.00234 -0.00006
S27 -0.00361 0.00066 -0.00044
S28 -0.00046 -0.00405 -0.00176
S29 0.00198 -0.00292 -0.00126
S30 0.00038 -0.00001 -0.00019
S31 -0.00152 -0.00030 0.00022
S32 -0.00018 0.00170 0.00134
S33 0.00368 0.00030 -0.00112
S34 -0.01892 0.01065 0.00373
S35 0.00151 0.00015 -0.00351
S36 0.15166 -0.06172 -0.01392
Mn1 -0.00063 0.00004 -0.00430
Mn2 0.00174 -0.00337 0.00187
Mn3 0.00016 0.00004 -0.00037
Mn4 -0.03079 -0.01733 0.02003
Mn5 0.00001 -0.00037 -0.00073
Mn6 0.00400 -0.00938 0.00476
Mn7 -0.03713 -0.00402 -0.03013
Mn8 -0.00127 -0.00012 0.00202

S36 moved by 0.00208 0.01485 0.00002
O1 0.00069 0.00055 0.00132
O2 -0.00172 -0.00156 0.00261
O3 0.00408 0.00208 -0.00223
O4 0.00264 0.03918 -0.00828
Si1 -0.00013 -0.00109 0.00345
Si2 0.00130 -0.00204 0.00254
Si3 -0.00102 0.00119 0.00036
Si4 -0.00108 -0.00097 -0.00059
Si5 0.00213 0.00209 -0.00169
Si6 -0.00227 -0.00102 -0.00150
Si7 0.00157 0.00567 -0.00074
Si8 0.00183 -0.00014 -0.00135
Si9 -0.01014 0.00422 0.00061
Si10 -0.00166 0.00185 0.00079
Si11 -0.05660 0.12236 0.03332
Si12 -0.01312 -0.01472 0.00691
S1 0.00494 0.00260 0.00190
S2 -0.00077 0.00240 -0.00285
S3 -0.00112 -0.00174 0.00320
S4 0.00021 0.00139 0.00008
S5 -0.00012 0.00197 -0.00098
S6 0.00078 -0.00041 0.00019
S7 -0.00159 0.00118 0.00077
S8 -0.00007 0.00189 -0.00020
S9 -0.00223 0.00235 -0.00136
S10 0.00190 -0.00177 -0.00147
S11 0.00175 0.00198 -0.00463
S12 0.00043 -0.00202 -0.00019
S13 -0.00020 0.00052 0.00031
S14 0.00164 -0.00060 0.00082
S15 0.00071 -0.00196 -0.00108
S16 0.00215 -0.00033 -0.00044
S17 0.00332 -0.00303 -0.00246
S18 -0.00445 0.00240 -0.00061
S19 0.00338 -0.00074 0.00082
S20 -0.00138 0.00793 -0.00351
S21 0.00017 0.00026 -0.00008
S22 0.01417 0.00261 0.00441
S23 0.00103 0.00061 0.00291
S24 0.00027 -0.00011 0.00143
S25 0.00010 -0.00010 -0.00036
S26 -0.00142 0.00298 0.00264
S27 -0.00385 0.00048 -0.00016
S28 0.00230 -0.00576 -0.00236
S29 0.00200 -0.00351 -0.00083
S30 -0.00135 0.00067 -0.00446
S31 0.00129 0.00106 -0.00004
S32 0.00005 0.00282 0.00050
S33 -0.00595 0.00527 0.00992
S34 -0.00979 -0.00135 0.00412
S35 0.00168 -0.00001 -0.00364
S36 0.04195 -0.18943 -0.03870
Mn1 -0.00058 0.00076 -0.00359
Mn2 0.00230 -0.00397 0.00137
Mn3 0.00038 -0.00055 0.00045
Mn4 0.01388 0.01765 -0.00939
Mn5 -0.00097 -0.00127 -0.00021
Mn6 0.00267 -0.00926 0.00390
Mn7 0.00540 0.00806 0.00663
Mn8 -0.00155 0.00044 0.00173

S36 moved by -0.00208 -0.01485 -0.00002
O1 0.00125 0.00078 0.00029
O2 -0.00169 -0.00124 0.00184
O3 -0.00343 -0.00212 0.00085
O4 0.00048 -0.03258 -0.00008
Si1 -0.00029 -0.00034 0.00345
Si2 0.00134 0.00230 -0.00001
Si3 -0.00121 0.00137 0.00083
Si4 0.00140 0.00442 0.00347
Si5 0.00191 0.00141 -0.00193
Si6 -0.00118 0.00008 0.00171
Si7 -0.00405 -0.00577 0.00694
Si8 0.00103 0.00002 0.00056
Si9 0.00567 -0.00483 -0.00044
Si10 0.00078 -0.00198 0.00362
Si11 0.05282 -0.11786 -0.02763
Si12 0.00665 0.00770 -0.00526
S1 0.00167 -0.00355 -0.00077
S2 -0.00069 0.00161 -0.00268
S3 -0.00084 -0.00114 0.00262
S4 -0.00024 0.00086 0.00001
S5 -0.00049 0.00178 -0.00040
S6 0.00088 -0.00100 0.00050
S7 -0.00156 -0.00114 0.00059
S8 0.00086 -0.00038 -0.00101
S9 -0.00210 0.00037 -0.00154
S10 0.00196 -0.00191 -0.00151
S11 0.00185 -0.00557 -0.00038
S12 -0.00069 -0.00080 0.00042
S13 -0.00106 0.00026 -0.00089
S14 -0.00218 0.00014 -0.00003
S15 0.00166 -0.00187 -0.00106
S16 0.00215 -0.00040 -0.00011
S17 0.00204 0.00089 -0.00202
S18 -0.00439 0.00243 -0.00035
S19 0.00245 -0.00077 -0.00038
S20 -0.00060 0.00963 -0.00612
S21 0.00043 -0.00102 -0.00031
S22 -0.01591 -0.00076 -0.00262
S23 -0.00049 0.00273 0.00209
S24 -0.00063 -0.00015 0.00053
S25 0.00028 0.00038 -0.00141
S26 -0.00110 0.00207 -0.00481
S27 -0.00350 0.00064 -0.00102
S28 0.00239 -0.00050 -0.00038
S29 0.00197 -0.00161 -0.00034
S30 0.00312 -0.00106 0.00332
S31 -0.00260 -0.00109 0.00052
S32 -0.00028 0.00081 0.00186
S33 0.00520 -0.00429 -0.00851
S34 0.01214 0.00118 -0.00252
S35 0.00159 -0.00011 -0.00325
S36 -0.03986 0.18660 0.03508
Mn1 -0.00056 -0.00059 -0.00276
Mn2 0.00078 -0.00260 0.00263
Mn3 -0.00019 0.00089 -0.00175
Mn4 -0.01792 -0.01755 0.01071
Mn5 -0.00039 0.00083 -0.00095
Mn6 0.00278 -0.00757 0.00537
Mn7 -0.00830 -0.00782 -0.00642
Mn8 -0.00110 -0.00018 0.00182

S36 moved by 0.00463 0.00299 0.01395
O1 0.00045 0.00052 0.00165
O2 -0.00209 -0.00281 0.00417
O3 0.00313 0.00175 -0.00182
O4 0.00091 0.00560 -0.00987
Si1 -0.00008 -0.00061 0.00262
Si2 0.00071 -0.00103 0.00294
Si3 -0.00091 0.00094 0.00008
Si4 -0.00043 0.00182 0.00268
Si5 0.00224 0.00285 -0.00287
Si6 -0.00383 -0.00081 -0.00459
Si7 -0.00142 -0.00226 0.00707
Si8 0.00240 -0.00060 -0.00179
Si9 -0.00701 0.00191 -0.00029
Si10 -0.00160 -0.00092 -0.00174
Si11 -0.01172 0.03484 0.03681
Si12 -0.00501 -0.00574 0.00218
S1 0.00353 -0.00037 0.00047
S2 -0.00078 0.00214 -0.00249
S3 -0.00091 -0.00151 0.00308
S4 0.00041 0.00124 0.00059
S5 -0.00007 0.00185 -0.00082
S6 0.00062 -0.00050 -0.00003
S7 -0.00129 0.00047 0.00025
S8 0.00060 0.00072 -0.00089
S9 -0.00207 0.00157 -0.00168
S10 0.00191 -0.00173 -0.00130
S11 0.00185 -0.00256 -0.00270
S12 -0.00014 -0.00164 0.00000
S13 0.00061 0.00060 0.00121
S14 0.00034 -0.00030 0.00217
S15 0.00115 -0.00198 -0.00074
S16 0.00204 -0.00044 0.00004
S17 0.00158 -0.00088 -0.00326
S18 -0.00437 0.00206 -0.00012
S19 0.00403 0.00074 0.00217
S20 -0.00054 0.00895 -0.00641
S21 -0.00011 -0.00020 -0.00001
S22 0.00819 0.00337 0.00126
S23 0.00076 0.00136 0.00261
S24 0.00016 0.00014 0.00158
S25 -0.00033 0.00023 0.00001
S26 -0.00191 0.00444 0.00410
S27 -0.00421 0.00090 0.00025
S28 0.00308 -0.00386 -0.00222
S29 0.00336 -0.00358 0.00358
S30 -0.00013 0.00870 0.01064
S31 -0.00020 0.00028 0.00002
S32 -0.00001 0.00215 0.00093
S33 -0.00777 0.00638 0.01501
S34 0.00777 -0.00280 -0.00592
S35 0.00183 -0.00031 -0.00322
S36 -0.02235 -0.05436 -0.09887
Mn1 0.00007 -0.00037 -0.00368
Mn2 0.00268 -0.00410 0.00066
Mn3 -0.00008 0.00026 -0.00109
Mn4 -0.00551 -0.00149 0.00914
Mn5 -0.00085 -0.00039 -0.00042
Mn6 0.00224 -0.00837 0.00494
Mn7 0.03125 0.00613 0.03319
Mn8 -0.00215 0.00166 0.00073

S36 moved by -0.00463 -0.00299 -0.01395
O1 0.00151 0.00083 -0.00006
O2 -0.00132 -0.00002 0.00029
O3 -0.00248 -0.00180 0.00044
O4 0.00231 -0.00008 0.00160
Si1 -0.00033 -0.00082 0.00427
Si2 0.00194 0.00129 -0.00041
Si3 -0.00131 0.00161 0.00112
Si4 0.00080 0.00161 0.00017
Si5 0.00180 0.00065 -0.00077
Si6 0.00035 -0.00012 0.00482
Si7 -0.00108 0.00215 -0.00084
Si8 0.00046 0.00049 0.00101
Si9 0.00255 -0.00252 0.00045
Si10 0.00071 0.00083 0.00618
Si11 0.01246 -0.03680 -0.03437
Si12 -0.00131 -0.00118 -0.00061
S1 0.00306 -0.00062 0.00065
S2 -0.00069 0.00187 -0.00304
S3 -0.00106 -0.00137 0.00274
S4 -0.00045 0.00102 -0.00050
S5 -0.00055 0.00190 -0.00057
S6 0.00104 -0.00091 0.00072
S7 -0.00186 -0.00043 0.00112
S8 0.00018 0.00079 -0.00032
S9 -0.00226 0.00115 -0.00122
S10 0.00195 -0.00195 -0.00169
S11 0.00176 -0.00096 -0.00235
S12 -0.00012 -0.00117 0.00024
S13 -0.00186 0.00018 -0.00180
S14 -0.00088 -0.00017 -0.00132
S15 0.00122 -0.00185 -0.00140
S16 0.00226 -0.00029 -0.00060
S17 0.00379 -0.00125 -0.00122
S18 -0.00447 0.00277 -0.00084
S19 0.00180 -0.00226 -0.00173
S20 -0.00144 0.00860 -0.00322
S21 0.00071 -0.00056 -0.00039
S22 -0.00985 -0.00153 0.00060
S23 -0.00023 0.00197 0.00241
S24 -0.00052 -0.00040 0.00038
S25 0.00073 0.00005 -0.00179
S26 -0.00060 0.00056 -0.00630
S27 -0.00314 0.00022 -0.00144
S28 0.00163 -0.00238 -0.00051
S29 0.00057 -0.00151 -0.00483
S30 0.00190 -0.00897 -0.01131
S31 -0.00114 -0.00032 0.00047
S32 -0.00022 0.00147 0.00145
S33 0.00695 -0.00529 -0.01348
S34 -0.00531 0.00267 0.00752
S35 0.00144 0.00020 -0.00367
S36 0.02118 0.05874 0.10128
Mn1 -0.00121 0.00054 -0.00265
Mn2 0.00039 -0.00245 0.00335
Mn3 0.00027 0.00006 -0.00017
Mn4 0.00245 0.00215 -0.00894
Mn5 -0.00051 -0.00005 -0.00074
Mn6 0.00322 -0.00846 0.00433
Mn7 -0.03669 -0.00647 -0.03531
Mn8 -0.00049 -0.00144 0.00282

Mn1 moved by 0.01500 -0.00002 0.00000
O1 0.00135 -0.00419 0.00121
O2 -0.00497 -0.00309 0.00312
O3 0.00080 0.00086 -0.00119
O4 0.00132 0.00215 -0.00344
Si1 -0.00093 -0.00093 0.00344
Si2 0.00128 -0.00087 0.00134
Si3 0.00020 0.00401 0.00038
Si4 0.00049 0.00114 0.00156
Si5 0.00432 0.00306 -0.00284
Si6 0.01199 0.00127 -0.00001
Si7 -0.00919 0.01110 0.00118
Si8 -0.01180 0.01560 0.00282
Si9 -0.00307 -0.00115 0.00046
Si10 0.00185 -0.00047 -0.00235
Si11 -0.00006 -0.00076 -0.00063
Si12 -0.00279 -0.00317 0.00027
S1 0.00322 -0.00044 0.00059
S2 -0.00020 0.00233 -0.00257
S3 -0.00144 -0.00184 0.00302
S4 -0.00051 0.00098 -0.00008
S5 -0.00023 0.00185 -0.00072
S6 0.00115 -0.00035 0.00043
S7 -0.00166 0.00020 0.00065
S8 -0.00003 0.00128 -0.00069
S9 -0.00218 0.00198 -0.00173
S10 0.00196 -0.00241 -0.00177
S11 0.00142 -0.00116 -0.00269
S12 -0.00016 -0.00144 0.00001
S13 0.01622 0.02138 -0.00981
S14 -0.00272 0.00047 0.00045
S15 0.00098 -0.00202 -0.00077
S16 0.00162 -0.00011 -0.00046
S17 0.00808 -0.01113 -0.00640
S18 -0.00499 0.00233 -0.00041
S19 0.00129 0.00026 0.00116
S20 0.00722 -0.00462 0.01087
S21 0.00172 -0.00016 -0.00020
S22 -0.00142 0.00108 0.00180
S23 0.00022 0.00162 0.00231
S24 0.00052 -0.00294 -0.00125
S25 0.00662 -0.00039 0.00225
S26 -0.00044 0.00240 0.00058
S27 0.02926 -0.00013 0.02301
S28 0.00393 -0.00451 -0.00089
S29 0.00119 -0.00228 0.00053
S30 0.00418 -0.00269 -0.00137
S31 -0.00106 -0.00008 0.00010
S32 -0.00020 0.00190 0.00137
S33 -0.00128 0.00179 0.00133
S34 0.00273 -0.00155 0.00081
S35 0.00160 -0.00005 -0.00350
S36 -0.00196 0.00199 0.00067
Mn1 -0.06122 -0.01065 -0.02716
Mn2 -0.00794 -0.00751 0.00042
Mn3 0.00059 -0.00007 -0.00055
Mn4 0.00117 -0.00026 -0.00036
Mn5 -0.00052 -0.00015 -0.00040
Mn6 0.00421 -0.00991 0.00514
Mn7 -0.00104 0.00060 -0.00087
Mn8 -0.00067 -0.00015 0.00183

Mn1 moved by -0.01500 0.00002 0.00000
O1 0.00060 0.00552 0.00039
O2 0.00150 0.00027 0.00133
O3 -0.00015 -0.00090 -0.00019
O4 0.00193 0.00350 -0.00484
Si1 0.00052 -0.00051 0.00346
Si2 0.00138 0.00112 0.00119
Si3 -0.00242 -0.00144 0.00081
Si4 -0.00015 0.00230 0.00132
Si5 -0.00027 0.00045 -0.00079
Si6 -0.01543 -0.00233 0.00033
Si7 0.00672 -0.01117 0.00510
Si8 0.01463 -0.01576 -0.00364
Si9 -0.00137 0.00056 -0.00029
Si10 -0.00270 0.00041 0.00679
Si11 0.00101 -0.00128 0.00360
Si12 -0.00356 -0.00378 0.00132
S1 0.00338 -0.00053 0.00053
S2 -0.00127 0.00168 -0.00297
S3 -0.00053 -0.00104 0.00280
S4 0.00048 0.00128 0.00017
S5 -0.00039 0.00190 -0.00066
S6 0.00052 -0.00106 0.00026
S7 -0.00150 -0.00014 0.00072
S8 0.00081 0.00024 -0.00053
S9 -0.00215 0.00074 -0.00117
S10 0.00190 -0.00127 -0.00122
S11 0.00219 -0.00239 -0.00235
S12 -0.00010 -0.00138 0.00023
S13 -0.01789 -0.02146 0.00973
S14 0.00220 -0.00095 0.00034
S15 0.00139 -0.00181 -0.00138
S16 0.00268 -0.00062 -0.00010
S17 -0.00274 0.00886 0.00180
S18 -0.00386 0.00250 -0.00055
S19 0.00453 -0.00178 -0.00075
S20 -0.00898 0.02228 -0.02060
S21 -0.00112 -0.00060 -0.00018
S22 -0.00021 0.00077 0.00001
S23 0.00031 0.00171 0.00269
S24 -0.00087 0.00268 0.00321
S25 -0.00629 0.00068 -0.00398
S26 -0.00207 0.00262 -0.00275
S27 -0.03570 0.00140 -0.02273
S28 0.00078 -0.00176 -0.00185
S29 0.00276 -0.00283 -0.00173
S30 -0.00238 0.00233 0.00033
S31 -0.00028 0.00005 0.00038
S32 -0.00004 0.00172 0.00100
S33 0.00057 -0.00083 -0.00003
S34 -0.00037 0.00148 0.00079
S35 0.00168 -0.00007 -0.00339
S36 -0.00208 0.00202 -0.00069
Mn1 0.05953 0.01168 0.01898
Mn2 0.01101 0.00098 0.00353
Mn3 -0.00039 0.00039 -0.00073
Mn4 -0.00430 0.00090 0.00079
Mn5 -0.00084 -0.00030 -0.00075
Mn6 0.00125 -0.00696 0.00412
Mn7 -0.00188 -0.00045 0.00106
Mn8 -0.00197 0.00040 0.00173

Mn1 moved by 0.00208 0.01485 0.00002
O1 -0.00205 -0.00296 0.00057
O2 -0.00797 -0.00415 0.00428
O3 0.00025 0.00048 -0.00125
O4 0.00196 0.00308 -0.00434
Si1 0.00000 0.00027 0.00275
Si2 0.00121 0.00066 0.00241
Si3 0.00048 0.00567 -0.00018
Si4 -0.00045 0.00312 0.00148
Si5 0.00297 0.00469 -0.00384
Si6 0.01552 -0.00744 0.00143
Si7 0.00968 -0.01882 0.00497
Si8 0.01262 0.00339 0.01040
Si9 -0.00029 -0.00098 0.00200
Si10 -0.00941 -0.00867 0.00755
Si11 0.00041 -0.00168 0.00213
Si12 -0.00438 -0.00335 0.00076
S1 0.00357 -0.00074 0.00058
S2 -0.00019 0.00145 -0.00189
S3 -0.00170 -0.00048 0.00267
S4 -0.00041 0.00060 0.00009
S5 -0.00021 0.00097 -0.00035
S6 0.00122 -0.00082 0.00009
S7 -0.00153 -0.00029 0.00061
S8 0.00111 -0.00040 -0.00053
S9 -0.00221 0.00054 -0.00141
S10 0.00184 -0.00295 -0.00200
S11 0.00233 -0.00307 -0.00260
S12 -0.00025 -0.00126 -0.00005
S13 0.01909 0.03964 -0.01938
S14 -0.00126 0.00101 0.00098
S15 0.00136 -0.00222 -0.00061
S16 0.00205 -0.00076 0.00022
S17 -0.00437 0.01720 0.00710
S18 -0.00437 0.00129 -0.00043
S19 0.00265 0.00349 0.00144
S20 -0.01377 0.02885 -0.02512
S21 -0.00001 -0.00063 -0.00079
S22 -0.00160 0.00065 -0.00125
S23 -0.00004 0.00220 0.00194
S24 -0.00129 0.00026 0.00114
S25 0.00239 0.00751 -0.00508
S26 -0.00113 0.00524 -0.00135
S27 0.00185 0.00861 0.00268
S28 -0.00005 -0.00092 -0.00199
S29 0.00400 -0.00211 -0.00329
S30 0.00093 -0.00195 -0.00067
S31 0.00025 -0.00057 0.00088
S32 0.00003 0.00174 0.00159
S33 -0.00066 0.00175 0.00025
S34 -0.00055 0.00247 0.00004
S35 0.00184 -0.00065 -0.00314
S36 -0.00197 0.00267 -0.00057
Mn1 -0.01927 -0.07357 0.01742
Mn2 -0.00371 -0.00716 -0.00450
Mn3 -0.00007 0.00120 -0.00058
Mn4 -0.00511 0.00228 0.00195
Mn5 -0.00055 0.00026 -0.00111
Mn6 0.00206 -0.00488 0.00313
Mn7 -0.00110 -0.00100 0.00119
Mn8 -0.00178 0.00128 0.00158

Mn1 moved by -0.00208 -0.01485 -0.00002
O1 0.00399 0.00430 0.00100
O2 0.00452 0.00134 0.00017
O3 0.00040 -0.00052 -0.00013
O4 0.00129 0.00257 -0.00396
Si1 -0.00041 -0.00170 0.00415
Si2 0.00145 -0.00040 0.00011
Si3 -0.00268 -0.00307 0.00137
Si4 0.00079 0.00032 0.00140
Si5 0.00108 -0.00118 0.00021
Si6 -0.01899 0.00647 -0.00122
Si7 -0.01213 0.01877 0.00132
Si8 -0.00969 -0.00357 -0.01101
Si9 -0.00415 0.00039 -0.00183
Si10 0.00849 0.00851 -0.00310
Si11 0.00057 -0.00035 0.00089
Si12 -0.00198 -0.00361 0.00083
S1 0.00303 -0.00023 0.00054
S2 -0.00128 0.00255 -0.00364
S3 -0.00027 -0.00239 0.00314
S4 0.00037 0.00165 0.00000
S5 -0.00041 0.00278 -0.00103
S6 0.00044 -0.00058 0.00060
S7 -0.00163 0.00034 0.00075
S8 -0.00033 0.00191 -0.00068
S9 -0.00212 0.00219 -0.00148
S10 0.00202 -0.00073 -0.00099
S11 0.00128 -0.00048 -0.00244
S12 -0.00001 -0.00155 0.00029
S13 -0.02191 -0.04043 0.02008
S14 0.00073 -0.00147 -0.00019
S15 0.00100 -0.00161 -0.00153
S16 0.00225 0.00003 -0.00078
S17 0.01012 -0.01969 -0.01221
S18 -0.00447 0.00354 -0.00053
S19 0.00319 -0.00501 -0.00100
S20 0.01147 -0.01116 0.01483
S21 0.00061 -0.00014 0.00040
S22 -0.00003 0.00119 0.00306
S23 0.00057 0.00114 0.00307
S24 0.00093 -0.00050 0.00082
S25 -0.00210 -0.00691 0.00347
S26 -0.00138 -0.00021 -0.00083
S27 -0.00938 -0.00757 -0.00404
S28 0.00475 -0.00533 -0.00075
S29 -0.00004 -0.00300 0.00207
S30 0.00086 0.00158 -0.00034
S31 -0.00159 0.00053 -0.00040
S32 -0.00027 0.00189 0.00077
S33 -0.00004 -0.00080 0.00101
S34 0.00290 -0.00256 0.00157
S35 0.00144 0.00053 -0.00375
S36 -0.00207 0.00133 0.00054
Mn1 0.01991 0.07533 -0.02394
Mn2 0.00681 0.00066 0.00847
Mn3 0.00026 -0.00087 -0.00071
Mn4 0.00198 -0.00162 -0.00150
Mn5 -0.00082 -0.00071 -0.00005
Mn6 0.00340 -0.01199 0.00613
Mn7 -0.00182 0.00115 -0.00099
Mn8 -0.00087 -0.00103 0.00197

Mn1 moved by 0.00463 0.00299 0.01395
O1 -0.00277 -0.00888 0.00434
O2 -0.00068 -0.00076 0.00228
O3 0.00039 0.00024 -0.00213
O4 0.00272 0.00414 -0.00497
Si1 0.00021 -0.00157 0.00328
Si2 0.00193 -0.00074 0.00120
Si3 0.00117 0.00607 -0.00415
Si4 0.00040 0.00172 0.00306
Si5 0.00243 0.00111 -0.00048
Si6 -0.00418 0.00010 -0.00458
Si7 -0.00209 0.00307 0.02637
Si8 0.00430 0.02238 0.01185
Si9 -0.00253 0.00165 0.00645
Si10 -0.00789 -0.00307 0.00924
Si11 -0.00326 -0.00186 0.00072
Si12 -0.00223 -0.00441 0.00272
S1 0.00301 -0.00058 0.00014
S2 -0.00108 0.00447 -0.00423
S3 -0.00080 0.00005 0.00322
S4 -0.00047 0.00057 0.00108
S5 -0.00036 0.00098 0.00040
S6 0.00101 -0.00101 0.00022
S7 -0.00167 0.00011 0.00030
S8 -0.00082 0.00191 -0.00014
S9 -0.00226 0.00275 -0.00241
S10 0.00180 -0.00220 -0.00121
S11 0.00218 -0.00269 -0.00225
S12 -0.00014 -0.00210 0.00008
S13 0.00234 -0.00301 0.00516
S14 0.00149 0.00057 0.00244
S15 0.00084 -0.00184 -0.00140
S16 0.00169 0.00022 -0.00042
S17 -0.00096 0.01229 0.01212
S18 -0.00456 0.00237 -0.00035
S19 0.00477 0.00082 0.00106
S20 0.01355 -0.01219 0.02738
S21 0.00130 -0.00157 -0.00149
S22 -0.00133 0.00028 -0.00287
S23 0.00021 0.00210 0.00036
S24 -0.00160 -0.00224 -0.00133
S25 0.00497 0.00036 -0.00440
S26 0.00111 0.00246 -0.00405
S27 0.03360 0.00123 0.03323
S28 0.00190 -0.00602 -0.00564
S29 0.00364 -0.00310 -0.00377
S30 0.00031 -0.00073 -0.00052
S31 -0.00223 0.00076 -0.00157
S32 -0.00048 0.00250 0.00034
S33 0.00065 0.00079 0.00097
S34 0.00473 0.00046 -0.00286
S35 0.00156 0.00008 -0.00402
S36 -0.00095 0.00159 -0.00068
Mn1 -0.04415 0.00380 -0.12537
Mn2 -0.00446 -0.01261 0.01111
Mn3 0.00064 0.00028 -0.00351
Mn4 -0.00707 0.00233 0.00305
Mn5 -0.00058 -0.00068 0.00241
Mn6 0.00523 -0.01482 0.00772
Mn7 -0.00258 0.00096 0.00489
Mn8 -0.00192 0.00110 0.00163

Mn1 moved by -0.00463 -0.00299 -0.01395
O1 0.00472 0.01017 -0.00273
O2 -0.00278 -0.00207 0.00217
O3 0.00026 -0.00028 0.00075
O4 0.00053 0.00151 -0.00333
Si1 -0.00062 0.00014 0.00361
Si2 0.00074 0.00100 0.00134
Si3 -0.00339 -0.00349 0.00534
Si4 -0.00007 0.00172 -0.00019
Si5 0.00162 0.00241 -0.00316
Si6 0.00083 -0.00104 0.00483
Si7 -0.00029 -0.00314 -0.02053
Si8 -0.00136 -0.02228 -0.01247
Si9 -0.00190 -0.00225 -0.00629
Si10 0.00698 0.00296 -0.00480
Si11 0.00424 -0.00018 0.00232
Si12 -0.00414 -0.00255 -0.00113
S1 0.00358 -0.00040 0.00098
S2 -0.00039 -0.00044 -0.00130
S3 -0.00117 -0.00293 0.00260
S4 0.00043 0.00169 -0.00099
S5 -0.00026 0.00277 -0.00178
S6 0.00065 -0.00040 0.00048
S7 -0.00149 -0.00006 0.00106
S8 0.00161 -0.00041 -0.00107
S9 -0.00207 -0.00003 -0.00049
S10 0.00207 -0.00148 -0.00177
S11 0.00142 -0.00085 -0.00280
S12 -0.00012 -0.00071 0.00017
S13 -0.00335 0.00414 -0.00597
S14 -0.00203 -0.00105 -0.00166
S15 0.00153 -0.00199 -0.00074
S16 0.00261 -0.00095 -0.00014
S17 0.00688 -0.01518 -0.01732
S18 -0.00428 0.00246 -0.00061
S19 0.00105 -0.00233 -0.00061
S20 -0.01620 0.03124 -0.03861
S21 -0.00070 0.00081 0.00110
S22 -0.00030 0.00156 0.00469
S23 0.00032 0.00124 0.00465
S24 0.00125 0.00197 0.00329
S25 -0.00459 0.00001 0.00269
S26 -0.00360 0.00256 0.00188
S27 -0.03861 0.00007 -0.03208
S28 0.00280 -0.00023 0.00292
S29 0.00032 -0.00201 0.00257
S30 0.00146 0.00038 -0.00050
S31 0.00089 -0.00080 0.00205
S32 0.00025 0.00113 0.00203
S33 -0.00135 0.00015 0.00028
S34 -0.00239 -0.00053 0.00446
S35 0.00171 -0.00020 -0.00286
S36 -0.00309 0.00240 0.00065
Mn1 0.04041 -0.00501 0.11923
Mn2 0.00750 0.00593 -0.00698
Mn3 -0.00045 0.00005 0.00223
Mn4 0.00396 -0.00168 -0.00263
Mn5 -0.00078 0.00023 -0.00356
Mn6 0.00022 -0.00205 0.00153
Mn7 -0.00033 -0.00081 -0.00469
Mn8 -0.00073 -0.00086 0.00192

Mn2 moved by 0.01500 -0.00002 0.00000
O1 0.00053 -0.00611 0.00240
O2 -0.00604 -0.00452 0.00336
O3 -0.00022 0.00002 -0.00161
O4 0.00208 0.00347 -0.00419
Si1 0.00239 -0.00650 0.00161
Si2 0.00137 0.00020 0.00208
Si3 0.00105 0.00269 -0.00100
Si4 -0.00034 0.00151 0.00171
Si5 0.00757 0.00429 -0.00151
Si6 0.01031 -0.00015 0.00329
Si7 -0.00016 0.00028 0.00317
Si8 -0.00861 0.01444 0.00327
Si9 -0.00019 -0.00103 0.00347
Si10 0.00519 -0.01321 0.01070
Si11 0.00077 -0.00223 0.00164
Si12 -0.00455 -0.00389 0.00051
S1 0.00357 -0.00043 0.00063
S2 -0.00051 -0.00946 0.00535
S3 -0.00127 -0.00115 0.00289
S4 -0.00085 0.00146 0.00004
S5 -0.00039 0.00173 -0.00016
S6 0.00097 -0.00059 0.00017
S7 -0.00135 -0.00008 0.00018
S8 0.00041 0.00077 -0.00061
S9 -0.00223 0.00119 -0.00198
S10 0.00155 -0.00101 -0.00076
S11 0.00192 -0.00209 -0.00229
S12 0.00040 -0.00029 -0.00081
S13 0.01393 0.00978 0.01861
S14 -0.00128 -0.00033 0.00074
S15 0.00042 -0.00244 -0.00097
S16 -0.00078 0.00096 -0.00020
S17 0.00279 -0.00078 -0.00205
S18 -0.00575 0.00269 -0.00079
S19 0.00064 0.00108 -0.00146
S20 -0.00089 0.00909 -0.00482
S21 0.00103 0.00058 -0.00126
S22 -0.00324 0.00080 0.00089
S23 -0.00034 0.00096 0.00175
S24 0.00027 -0.00225 -0.00021
S25 0.00606 0.00128 -0.00310
S26 0.03149 -0.01700 -0.03051
S27 0.03450 0.01811 -0.02067
S28 0.00188 -0.00347 -0.00205
S29 -0.00046 0.00219 -0.00230
S30 0.00136 -0.00080 -0.00129
S31 0.00004 0.00026 -0.00025
S32 -0.00002 0.00168 0.00175
S33 -0.00071 0.00110 0.00067
S34 0.00060 0.00017 0.00103
S35 0.00025 0.00085 -0.00347
S36 -0.00222 0.00280 0.00111
Mn1 -0.01005 -0.00391 -0.00556
Mn2 -0.08848 0.01083 0.01946
Mn3 0.00092 -0.00040 -0.00149
Mn4 -0.00128 0.00114 -0.00010
Mn5 0.00080 -0.00129 0.00214
Mn6 0.00287 -0.00867 0.00498
Mn7 0.00211 -0.00272 -0.00468
Mn8 0.00015 -0.00161 0.00258

Mn2 moved by -0.01500 0.00002 0.00000
O1 0.00141 0.00745 -0.00079
O2 0.00261 0.00169 0.00112
O3 0.00088 -0.00005 0.00022
O4 0.00117 0.00219 -0.00413
Si1 -0.00287 0.00506 0.00536
Si2 0.00129 0.00005 0.00046
Si3 -0.00328 -0.00013 0.00219
Si4 0.00069 0.00193 0.00117
Si5 -0.00351 -0.00079 -0.00213
Si6 -0.01373 -0.00081 -0.00322
Si7 -0.00228 -0.00035 0.00302
Si8 0.01146 -0.01458 -0.00406
Si9 -0.00425 0.00042 -0.00326
Si10 -0.00614 0.01318 -0.00623
Si11 0.00020 0.00020 0.00141
Si12 -0.00181 -0.00307 0.00111
S1 0.00303 -0.00055 0.00049
S2 -0.00122 0.01361 -0.01096
S3 -0.00070 -0.00173 0.00293
S4 0.00083 0.00080 0.00005
S5 -0.00023 0.00202 -0.00122
S6 0.00069 -0.00082 0.00052
S7 -0.00182 0.00013 0.00119
S8 0.00037 0.00074 -0.00060
S9 -0.00210 0.00153 -0.00091
S10 0.00232 -0.00267 -0.00223
S11 0.00169 -0.00146 -0.00275
S12 -0.00066 -0.00252 0.00106
S13 -0.01557 -0.00924 -0.02006
S14 0.00071 -0.00013 0.00007
S15 0.00194 -0.00139 -0.00117
S16 0.00507 -0.00165 -0.00037
S17 0.00255 -0.00135 -0.00240
S18 -0.00310 0.00215 -0.00017
S19 0.00519 -0.00260 0.00191
S20 -0.00110 0.00846 -0.00480
S21 -0.00044 -0.00133 0.00085
S22 0.00158 0.00104 0.00094
S23 0.00086 0.00235 0.00324
S24 -0.00061 0.00199 0.00218
S25 -0.00565 -0.00101 0.00131
S26 -0.03522 0.02331 0.02987
S27 -0.04078 -0.01572 0.01835
S28 0.00282 -0.00279 -0.00070
S29 0.00442 -0.00726 0.00108
S30 0.00043 0.00043 0.00025
S31 -0.00138 -0.00030 0.00073
S32 -0.00021 0.00195 0.00060
S33 0.00001 -0.00015 0.00057
S34 0.00174 -0.00025 0.00057
S35 0.00306 -0.00100 -0.00344
S36 -0.00182 0.00120 -0.00115
Mn1 0.00890 0.00404 -0.00073
Mn2 0.09250 -0.01984 -0.01486
Mn3 -0.00073 0.00073 0.00020
Mn4 -0.00181 -0.00048 0.00055
Mn5 -0.00217 0.00085 -0.00333
Mn6 0.00259 -0.00817 0.00428
Mn7 -0.00502 0.00285 0.00484
Mn8 -0.00280 0.00184 0.00098

Mn2 moved by 0.00208 0.01485 0.00002
O1 -0.00208 -0.00713 0.00353
O2 -0.00112 0.00067 0.00137
O3 0.00192 0.00272 -0.00195
O4 0.00046 0.00086 -0.00304
Si1 -0.00664 0.01201 0.01147
Si2 0.00014 -0.00186 0.00147
Si3 -0.00076 0.00843 0.00062
Si4 0.00062 0.00229 0.00045
Si5 -0.00094 0.00088 -0.00184
Si6 0.00425 -0.00473 -0.00238
Si7 -0.00063 0.00016 0.00342
Si8 0.00469 0.01852 -0.00264
Si9 -0.00340 -0.00245 0.00286
Si10 -0.00941 0.00649 0.00082
Si11 0.00068 0.00106 0.00111
Si12 -0.00222 -0.00263 -0.00084
S1 0.00330 -0.00044 0.00094
S2 -0.01221 0.04391 -0.03249
S3 -0.00118 -0.00161 0.00321
S4 0.00011 -0.00006 -0.00017
S5 -0.00020 0.00118 -0.00136
S6 0.00111 -0.00053 0.00037
S7 -0.00185 0.00028 0.00179
S8 0.00049 0.00050 -0.00032
S9 -0.00190 0.00153 -0.00019
S10 0.00265 -0.00549 -0.00389
S11 0.00147 -0.00133 -0.00277
S12 0.00156 -0.00144 -0.00101
S13 0.00757 0.00960 0.01581
S14 -0.00152 0.00069 0.00138
S15 0.00037 -0.00229 -0.00072
S16 0.00559 -0.00079 -0.00205
S17 0.00252 -0.00057 -0.00179
S18 -0.00367 0.00141 -0.00054
S19 0.00387 0.00106 0.00224
S20 -0.00058 0.00827 -0.00390
S21 0.00184 -0.00025 -0.00079
S22 -0.00053 0.00134 -0.00060
S23 -0.00024 0.00169 0.00149
S24 -0.00160 -0.00208 0.00015
S25 0.00255 -0.00165 -0.00024
S26 -0.01782 0.01010 0.01337
S27 0.02382 0.01983 -0.01516
S28 0.00228 -0.00338 -0.00196
S29 0.00311 -0.00476 -0.00082
S30 0.00059 -0.00097 -0.00123
S31 -0.00121 -0.00094 0.00139
S32 -0.00063 0.00188 0.00224
S33 -0.00044 0.00081 0.00022
S34 0.00108 -0.00032 0.00058
S35 0.00473 -0.00501 -0.00443
S36 -0.00196 0.00141 -0.00062
Mn1 -0.00609 -0.00381 -0.01126
Mn2 0.00305 -0.10573 0.02523
Mn3 -0.00032 0.00123 0.00034
Mn4 -0.00090 -0.00030 0.00121
Mn5 -0.00144 0.00356 -0.00675
Mn6 0.00259 -0.00725 0.00348
Mn7 -0.00230 0.00256 0.00324
Mn8 -0.00318 0.00291 0.00194

Mn2 moved by -0.00208 -0.01485 -0.00002
O1 0.00402 0.00853 -0.00192
O2 -0.00232 -0.00351 0.00309
O3 -0.00126 -0.00276 0.00057
O4 0.00280 0.00481 -0.00527
Si1 0.00629 -0.01357 -0.00451
Si2 0.00252 0.00211 0.00106
Si3 -0.00145 -0.00590 0.00056
Si4 -0.00028 0.00116 0.00243
Si5 0.00500 0.00264 -0.00181
Si6 -0.00764 0.00377 0.00258
Si7 -0.00181 -0.00024 0.00277
Si8 -0.00167 -0.01853 0.00173
Si9 -0.00104 0.00186 -0.00267
Si10 0.00844 -0.00664 0.00369
Si11 0.00030 -0.00311 0.00194
Si12 -0.00415 -0.00434 0.00245
S1 0.00330 -0.00054 0.00018
S2 0.01170 -0.04214 0.02888
S3 -0.00079 -0.00127 0.00261
S4 -0.00015 0.00232 0.00026
S5 -0.00042 0.00257 -0.00002
S6 0.00055 -0.00088 0.00032
S7 -0.00131 -0.00023 -0.00043
S8 0.00029 0.00101 -0.00089
S9 -0.00243 0.00119 -0.00271
S10 0.00121 0.00184 0.00092
S11 0.00214 -0.00223 -0.00227
S12 -0.00182 -0.00136 0.00126
S13 -0.00890 -0.00860 -0.01650
S14 0.00096 -0.00116 -0.00058
S15 0.00199 -0.00154 -0.00143
S16 -0.00131 0.00006 0.00150
S17 0.00283 -0.00156 -0.00267
S18 -0.00517 0.00343 -0.00043
S19 0.00195 -0.00257 -0.00181
S20 -0.00141 0.00930 -0.00572
S21 -0.00122 -0.00052 0.00039
S22 -0.00112 0.00051 0.00243
S23 0.00077 0.00165 0.00351
S24 0.00123 0.00181 0.00182
S25 -0.00214 0.00193 -0.00155
S26 0.01499 -0.00523 -0.01532
S27 -0.02998 -0.01806 0.01308
S28 0.00242 -0.00289 -0.00079
S29 0.00084 -0.00031 -0.00041
S30 0.00120 0.00061 0.00020
S31 -0.00012 0.00090 -0.00090
S32 0.00040 0.00174 0.00011
S33 -0.00026 0.00014 0.00103
S34 0.00126 0.00025 0.00102
S35 -0.00142 0.00486 -0.00247
S36 -0.00208 0.00259 0.00058
Mn1 0.00496 0.00392 0.00491
Mn2 -0.00191 0.10083 -0.02226
Mn3 0.00051 -0.00090 -0.00162
Mn4 -0.00219 0.00097 -0.00077
Mn5 0.00007 -0.00401 0.00555
Mn6 0.00288 -0.00959 0.00578
Mn7 -0.00059 -0.00242 -0.00307
Mn8 0.00053 -0.00267 0.00162

Mn2 moved by 0.00463 0.00299 0.01395
O1 0.00100 0.00213 0.00079
O2 -0.00853 -0.00534 0.00572
O3 0.00023 0.00028 -0.00215
O4 0.00231 0.00372 -0.00518
Si1 0.00389 -0.00398 -0.00731
Si2 0.00216 -0.00007 0.00332
Si3 -0.00101 0.00037 0.00078
Si4 -0.00073 0.00166 0.00302
Si5 0.00447 0.00498 -0.00555
Si6 0.02004 -0.00708 -0.00259
Si7 -0.00032 -0.00042 0.00582
Si8 0.00333 -0.00261 -0.00538
Si9 -0.00204 0.00040 0.00307
Si10 -0.00244 0.00360 -0.01128
Si11 -0.00011 -0.00067 0.00384
Si12 -0.00384 -0.00401 0.00172
S1 0.00343 -0.00056 0.00030
S2 0.00362 -0.02120 0.01874
S3 -0.00125 -0.00108 0.00272
S4 0.00018 0.00120 0.00038
S5 -0.00030 0.00193 -0.00028
S6 0.00073 -0.00055 -0.00012
S7 -0.00146 0.00019 -0.00017
S8 0.00037 0.00094 -0.00120
S9 -0.00242 0.00137 -0.00235
S10 0.00171 -0.00032 -0.00006
S11 0.00202 -0.00227 -0.00305
S12 -0.00119 -0.00219 0.00017
S13 0.01844 0.01950 0.04245
S14 -0.00305 0.00085 0.00133
S15 0.00161 -0.00194 -0.00016
S16 0.00083 -0.00053 0.00212
S17 0.00306 -0.00107 -0.00475
S18 -0.00469 0.00159 0.00012
S19 0.00200 0.00241 0.00432
S20 -0.00129 0.01013 -0.00690
S21 -0.00005 0.00035 -0.00013
S22 -0.00123 0.00080 -0.00058
S23 -0.00061 0.00069 0.00133
S24 0.00014 0.00004 0.00269
S25 -0.00001 0.00093 0.00233
S26 -0.02160 0.01274 0.02243
S27 -0.00860 -0.00063 0.00829
S28 0.00206 -0.00401 -0.00261
S29 0.00301 -0.00517 0.00104
S30 0.00100 -0.00125 -0.00178
S31 -0.00051 0.00038 -0.00047
S32 0.00016 0.00241 0.00093
S33 -0.00088 0.00106 -0.00096
S34 0.00142 0.00000 -0.00037
S35 -0.00066 0.00228 -0.00227
S36 -0.00194 0.00149 -0.00107
Mn1 -0.00577 -0.00766 0.00525
Mn2 -0.00586 0.00106 -0.08871
Mn3 0.00030 0.00026 -0.00071
Mn4 -0.00184 0.00151 0.00195
Mn5 0.00005 -0.00125 0.00248
Mn6 0.00310 -0.00944 0.00554
Mn7 -0.00177 0.00161 0.00326
Mn8 -0.00067 0.00045 -0.00012

Mn2 moved by -0.00463 -0.00299 -0.01395
O1 0.00095 -0.00075 0.00082
O2 0.00517 0.00255 -0.00128
O3 0.00042 -0.00031 0.00075
O4 0.00094 0.00194 -0.00312
Si1 -0.00428 0.00258 0.01425
Si2 0.00051 0.00031 -0.00078
Si3 -0.00121 0.00218 0.00042
Si4 0.00106 0.00177 -0.00014
Si5 -0.00045 -0.00150 0.00193
Si6 -0.02359 0.00611 0.00269
Si7 -0.00212 0.00035 0.00037
Si8 -0.00047 0.00238 0.00453
Si9 -0.00239 -0.00100 -0.00286
Si10 0.00162 -0.00372 0.01575
Si11 0.00109 -0.00136 -0.00079
Si12 -0.00253 -0.00295 -0.00013
S1 0.00317 -0.00042 0.00083
S2 -0.00510 0.02470 -0.02431
S3 -0.00071 -0.00180 0.00310
S4 -0.00021 0.00106 -0.00029
S5 -0.00032 0.00183 -0.00110
S6 0.00093 -0.00085 0.00080
S7 -0.00170 -0.00013 0.00153
S8 0.00041 0.00057 -0.00002
S9 -0.00191 0.00136 -0.00054
S10 0.00215 -0.00334 -0.00292
S11 0.00159 -0.00128 -0.00200
S12 0.00095 -0.00061 0.00006
S13 -0.02194 -0.01963 -0.04601
S14 0.00251 -0.00132 -0.00051
S15 0.00074 -0.00189 -0.00198
S16 0.00347 -0.00021 -0.00268
S17 0.00228 -0.00107 0.00030
S18 -0.00415 0.00324 -0.00109
S19 0.00384 -0.00395 -0.00388
S20 -0.00069 0.00742 -0.00271
S21 0.00064 -0.00108 -0.00028
S22 -0.00043 0.00105 0.00240
S23 0.00111 0.00261 0.00366
S24 -0.00049 -0.00030 -0.00070
S25 0.00039 -0.00065 -0.00412
S26 0.01857 -0.00754 -0.02462
S27 0.00099 0.00159 -0.00925
S28 0.00264 -0.00225 -0.00014
S29 0.00093 0.00009 -0.00226
S30 0.00080 0.00089 0.00075
S31 -0.00081 -0.00042 0.00097
S32 -0.00040 0.00121 0.00144
S33 0.00018 -0.00011 0.00221
S34 0.00092 -0.00008 0.00198
S35 0.00396 -0.00242 -0.00463
S36 -0.00210 0.00250 0.00104
Mn1 0.00468 0.00793 -0.01172
Mn2 0.01195 -0.00617 0.09572
Mn3 -0.00011 0.00007 -0.00057
Mn4 -0.00125 -0.00085 -0.00150
Mn5 -0.00142 0.00080 -0.00368
Mn6 0.00235 -0.00740 0.00372
Mn7 -0.00114 -0.00148 -0.00309
Mn8 -0.00198 -0.00020 0.00368

Mn3 moved by 0.01500 -0.00002 0.00000
O1 -0.00236 -0.00143 0.00168
O2 -0.00090 -0.00542 0.00272
O3 0.00002 -0.00056 -0.00016
O4 0.00224 0.00385 -0.00472
Si1 0.00320 -0.00001 -0.00175
Si2 0.00159 0.00055 0.00114
Si3 0.01252 0.00414 0.00091
Si4 -0.00774 0.01292 -0.00260
Si5 -0.01356 0.01485 -0.00053
Si6 -0.00037 0.00204 -0.00007
Si7 -0.00078 -0.00067 0.00277
Si8 0.00375 0.00138 -0.00174
Si9 -0.00221 0.00011 -0.00044
Si10 -0.00116 -0.00028 0.00204
Si11 0.00036 -0.00186 0.00218
Si12 -0.00417 -0.00437 0.00093
S1 0.00493 -0.00151 0.00139
S2 -0.00191 0.00228 -0.00112
S3 0.00027 -0.00305 0.00419
S4 0.01998 0.02768 -0.00951
S5 -0.00219 0.00255 -0.00222
S6 -0.00012 -0.00018 -0.00047
S7 -0.00102 -0.00202 0.00096
S8 0.00730 -0.00979 -0.00433
S9 -0.00253 0.00107 -0.00104
S10 -0.00024 -0.00104 -0.00043
S11 0.00451 -0.01240 0.00695
S12 0.00140 -0.00108 0.00018
S13 -0.00101 0.00016 -0.00049
S14 -0.00012 -0.00051 0.00057
S15 0.00229 -0.00461 -0.00338
S16 0.00750 -0.00051 0.00427
S17 0.00237 -0.00070 -0.00237
S18 0.02796 0.00357 0.02659
S19 0.00295 -0.00129 -0.00006
S20 -0.00155 0.00967 -0.00494
S21 0.00021 -0.00033 -0.00037
S22 -0.00080 0.00071 0.00098
S23 0.00019 0.00170 0.00291
S24 -0.00023 -0.00031 0.00136
S25 -0.00037 0.00031 -0.00101
S26 -0.00132 0.00257 -0.00102
S27 -0.00422 0.00057 -0.00055
S28 0.00231 -0.00304 -0.00126
S29 0.00250 -0.00224 -0.00033
S30 0.00048 -0.00008 -0.00060
S31 -0.00085 0.00036 0.00175
S32 -0.00018 0.00177 0.00129
S33 -0.00024 0.00059 0.00059
S34 0.00097 0.00005 0.00073
S35 0.00221 -0.00013 -0.00142
S36 -0.00209 0.00230 -0.00025
Mn1 -0.00008 -0.00015 -0.00270
Mn2 0.00237 -0.00381 0.00206
Mn3 -0.05623 -0.02065 -0.01978
Mn4 -0.00030 0.00007 0.00057
Mn5 -0.00013 0.00020 -0.00212
Mn6 0.00635 -0.01001 0.00321
Mn7 -0.00125 0.00020 -0.00001
Mn8 -0.01044 -0.00414 -0.00113

Mn3 moved by -0.01500 0.00002 0.00000
O1 0.00425 0.00275 -0.00007
O2 -0.00251 0.00260 0.00173
O3 0.00063 0.00051 -0.00121
O4 0.00101 0.00181 -0.00358
Si1 -0.00361 -0.00139 0.00867
Si2 0.00105 -0.00031 0.00135
Si3 -0.01473 -0.00171 0.00037
Si4 0.00804 -0.00945 0.00556
Si5 0.01762 -0.01140 -0.00316
Si6 -0.00308 -0.00296 0.00028
Si7 -0.00167 0.00059 0.00341
Si8 -0.00089 -0.00149 0.00095
Si9 -0.00222 -0.00069 0.00061
Si10 0.00028 0.00018 0.00239
Si11 0.00062 -0.00018 0.00085
Si12 -0.00220 -0.00259 0.00067
S1 0.00168 0.00052 -0.00027
S2 0.00044 0.00173 -0.00441
S3 -0.00224 0.00017 0.00162
S4 -0.02044 -0.02645 0.01010
S5 0.00157 0.00120 0.00083
S6 0.00178 -0.00121 0.00119
S7 -0.00212 0.00208 0.00041
S8 -0.00643 0.01103 0.00283
S9 -0.00180 0.00166 -0.00185
S10 0.00410 -0.00263 -0.00257
S11 -0.00069 0.00866 -0.01173
S12 -0.00166 -0.00173 0.00007
S13 -0.00025 0.00062 -0.00009
S14 -0.00043 0.00005 0.00022
S15 0.00007 0.00078 0.00124
S16 -0.00330 -0.00019 -0.00478
S17 0.00298 -0.00143 -0.00209
S18 -0.03615 0.00145 -0.02617
S19 0.00288 -0.00023 0.00049
S20 -0.00043 0.00789 -0.00468
S21 0.00039 -0.00043 -0.00003
S22 -0.00084 0.00114 0.00084
S23 0.00034 0.00164 0.00210
S24 -0.00012 0.00005 0.00060
S25 0.00076 -0.00003 -0.00077
S26 -0.00118 0.00246 -0.00115
S27 -0.00313 0.00055 -0.00064
S28 0.00239 -0.00322 -0.00148
S29 0.00146 -0.00287 -0.00089
S30 0.00132 -0.00029 -0.00043
S31 -0.00047 -0.00040 -0.00127
S32 -0.00005 0.00186 0.00108
S33 -0.00045 0.00035 0.00067
S34 0.00138 -0.00013 0.00088
S35 0.00107 0.00002 -0.00548
S36 -0.00196 0.00171 0.00022
Mn1 -0.00106 0.00032 -0.00365
Mn2 0.00071 -0.00274 0.00194
Mn3 0.05608 0.02235 0.01657
Mn4 -0.00278 0.00057 -0.00013
Mn5 -0.00124 -0.00064 0.00096
Mn6 -0.00091 -0.00682 0.00606
Mn7 -0.00166 -0.00005 0.00021
Mn8 0.00780 0.00440 0.00463

Mn3 moved by 0.00208 0.01485 0.00002
O1 -0.00552 -0.00344 0.00277
O2 -0.00438 -0.00459 0.00168
O3 0.00054 0.00024 -0.00081
O4 0.00157 0.00322 -0.00446
Si1 -0.00744 -0.00981 0.00690
Si2 0.00179 -0.00120 0.00221
Si3 0.01762 -0.00266 0.00308
Si4 0.01035 -0.01823 0.00281
Si5 0.00992 0.00648 0.00905
Si6 0.00039 0.00380 0.00031
Si7 -0.00191 0.00118 0.00327
Si8 0.00242 0.00313 -0.00261
Si9 -0.00346 -0.00028 -0.00006
Si10 -0.00016 0.00083 0.00130
Si11 0.00002 -0.00072 0.00192
Si12 -0.00123 -0.00424 0.00239
S1 0.00123 0.00186 0.00028
S2 0.00103 0.00285 -0.00504
S3 -0.00140 -0.00336 0.00364
S4 0.02557 0.04916 -0.02093
S5 -0.00216 0.00326 -0.00227
S6 0.00112 0.00017 -0.00019
S7 -0.00369 0.00293 0.00023
S8 -0.00804 0.01388 0.00489
S9 -0.00199 0.00222 -0.00257
S10 0.00059 0.00227 0.00019
S11 -0.00797 0.02643 -0.03188
S12 -0.00042 -0.00154 -0.00029
S13 -0.00113 -0.00018 -0.00038
S14 -0.00003 -0.00107 0.00034
S15 0.00046 -0.00184 -0.00112
S16 0.00501 0.00584 -0.00423
S17 0.00346 -0.00203 -0.00223
S18 0.00287 0.01052 0.00585
S19 0.00274 -0.00198 -0.00034
S20 -0.00049 0.00748 -0.00488
S21 0.00015 -0.00021 -0.00047
S22 0.00024 0.00056 0.00159
S23 0.00041 0.00162 0.00309
S24 0.00004 -0.00050 0.00144
S25 0.00008 -0.00041 -0.00036
S26 -0.00108 0.00194 -0.00073
S27 -0.00360 -0.00067 -0.00058
S28 0.00265 -0.00332 -0.00135
S29 0.00252 -0.00300 0.00026
S30 0.00020 0.00067 -0.00109
S31 -0.00171 -0.00011 -0.00119
S32 -0.00034 0.00240 0.00079
S33 -0.00023 0.00014 0.00101
S34 0.00142 -0.00030 0.00073
S35 0.00146 0.00260 -0.00315
S36 -0.00191 0.00131 0.00017
Mn1 -0.00073 0.00112 -0.00314
Mn2 0.00110 -0.00220 0.00205
Mn3 -0.02804 -0.08617 0.03252
Mn4 -0.00272 0.00404 -0.00086
Mn5 -0.00001 -0.00124 0.00027
Mn6 0.00073 -0.00545 0.00660
Mn7 -0.00137 0.00056 -0.00055
Mn8 -0.00653 -0.00393 -0.00585

Mn3 moved by -0.00208 -0.01485 -0.00002
O1 0.00743 0.00476 -0.00116
O2 0.00096 0.00178 0.00274
O3 0.00011 -0.00028 -0.00057
O4 0.00168 0.00243 -0.00384
Si1 0.00701 0.00834 0.00001
Si2 0.00087 0.00146 0.00032
Si3 -0.01987 0.00515 -0.00189
Si4 -0.01002 0.02167 0.00017
Si5 -0.00583 -0.00304 -0.01252
Si6 -0.00381 -0.00470 -0.00010
Si7 -0.00054 -0.00125 0.00292
Si8 0.00045 -0.00324 0.00183
Si9 -0.00098 -0.00031 0.00023
Si10 -0.00071 -0.00093 0.00314
Si11 0.00096 -0.00132 0.00109
Si12 -0.00513 -0.00272 -0.00080
S1 0.00536 -0.00282 0.00085
S2 -0.00249 0.00116 -0.00050
S3 -0.00056 0.00049 0.00218
S4 -0.02758 -0.04899 0.02242
S5 0.00155 0.00050 0.00090
S6 0.00053 -0.00159 0.00088
S7 0.00053 -0.00288 0.00114
S8 0.00916 -0.01256 -0.00653
S9 -0.00234 0.00050 -0.00033
S10 0.00329 -0.00595 -0.00317
S11 0.01122 -0.02954 0.02565
S12 0.00015 -0.00127 0.00054
S13 -0.00013 0.00096 -0.00020
S14 -0.00052 0.00059 0.00045
S15 0.00190 -0.00197 -0.00101
S16 -0.00079 -0.00637 0.00377
S17 0.00190 -0.00011 -0.00223
S18 -0.01187 -0.00581 -0.00697
S19 0.00308 0.00046 0.00077
S20 -0.00149 0.01008 -0.00474
S21 0.00044 -0.00055 0.00008
S22 -0.00189 0.00129 0.00024
S23 0.00012 0.00172 0.00192
S24 -0.00039 0.00024 0.00052
S25 0.00030 0.00068 -0.00142
S26 -0.00143 0.00309 -0.00144
S27 -0.00375 0.00179 -0.00061
S28 0.00205 -0.00294 -0.00139
S29 0.00144 -0.00211 -0.00147
S30 0.00160 -0.00103 0.00006
S31 0.00039 0.00007 0.00167
S32 0.00011 0.00123 0.00157
S33 -0.00047 0.00080 0.00025
S34 0.00093 0.00022 0.00088
S35 0.00182 -0.00272 -0.00376
S36 -0.00214 0.00270 -0.00020
Mn1 -0.00041 -0.00095 -0.00321
Mn2 0.00198 -0.00435 0.00196
Mn3 0.03047 0.08832 -0.03377
Mn4 -0.00036 -0.00342 0.00129
Mn5 -0.00136 0.00079 -0.00142
Mn6 0.00470 -0.01139 0.00268
Mn7 -0.00154 -0.00041 0.00075
Mn8 0.00390 0.00423 0.00938

Mn3 moved by 0.00463 0.00299 0.01395
O1 0.00194 0.00104 0.00089
O2 -0.00526 -0.01077 0.00553
O3 0.00161 0.00135 -0.00196
O4 0.00143 0.00273 -0.00539
Si1 -0.00683 -0.00433 0.00934
Si2 -0.00238 -0.00098 0.00165
Si3 -0.00273 0.00144 -0.00354
Si4 -0.00062 0.00360 0.02447
Si5 0.00059 0.02478 0.01110
Si6 0.00129 0.00431 -0.00497
Si7 -0.00142 0.00022 0.00471
Si8 0.00172 -0.00024 0.00044
Si9 -0.00176 -0.00088 0.00214
Si10 0.00004 -0.00108 0.00155
Si11 0.00109 -0.00150 0.00106
Si12 -0.00283 -0.00113 0.00714
S1 0.00219 -0.00343 -0.00370
S2 0.00085 0.00177 -0.00574
S3 0.00052 -0.00022 0.00301
S4 0.00425 -0.00019 0.00385
S5 -0.00036 0.00115 0.00145
S6 0.00109 -0.00096 0.00032
S7 0.00107 0.00012 -0.00291
S8 -0.00499 0.00952 0.00906
S9 -0.00093 0.00111 -0.00300
S10 0.00344 -0.00005 -0.00053
S11 0.00934 -0.02761 0.03172
S12 0.00099 -0.00258 -0.00114
S13 -0.00103 -0.00028 0.00078
S14 0.00019 -0.00028 0.00198
S15 0.00023 -0.00423 -0.00386
S16 0.00786 -0.00030 -0.00356
S17 0.00212 -0.00059 -0.00193
S18 0.03644 0.00596 0.04158
S19 0.00271 -0.00116 0.00058
S20 -0.00036 0.00742 -0.00473
S21 0.00028 -0.00104 -0.00034
S22 -0.00211 0.00132 -0.00069
S23 -0.00009 0.00229 0.00184
S24 -0.00032 -0.00010 0.00080
S25 -0.00010 0.00056 -0.00085
S26 -0.00135 0.00275 -0.00145
S27 -0.00375 0.00028 -0.00045
S28 0.00222 -0.00335 -0.00185
S29 0.00151 0.00000 -0.00196
S30 0.00054 0.00033 -0.00092
S31 -0.00146 -0.00056 -0.00282
S32 -0.00039 0.00225 -0.00082
S33 -0.00005 0.00068 0.00123
S34 0.00122 -0.00001 0.00042
S35 0.00391 0.00010 -0.00611
S36 -0.00227 0.00301 -0.00065
Mn1 -0.00038 0.00027 -0.00594
Mn2 0.00090 -0.00218 0.00200
Mn3 -0.03999 0.00916 -0.12736
Mn4 0.00157 -0.00518 0.00285
Mn5 -0.00132 0.00078 0.00407
Mn6 -0.00082 -0.00460 0.00867
Mn7 -0.00147 -0.00038 0.00285
Mn8 -0.00776 -0.01012 0.01007

Mn3 moved by -0.00463 -0.00299 -0.01395
O1 -0.00003 0.00028 0.00072
O2 0.00184 0.00791 -0.00107
O3 -0.00096 -0.00140 0.00058
O4 0.00182 0.00293 -0.00291
Si1 0.00640 0.00289 -0.00245
Si2 0.00504 0.00124 0.00088
Si3 0.00059 0.00112 0.00478
Si4 0.00105 -0.00014 -0.02194
Si5 0.00349 -0.02106 -0.01456
Si6 -0.00472 -0.00522 0.00517
Si7 -0.00103 -0.00030 0.00148
Si8 0.00114 0.00013 -0.00124
Si9 -0.00268 0.00029 -0.00198
Si10 -0.00092 0.00097 0.00287
Si11 -0.00011 -0.00054 0.00197
Si12 -0.00353 -0.00585 -0.00556
S1 0.00440 0.00248 0.00484
S2 -0.00232 0.00224 0.00021
S3 -0.00249 -0.00266 0.00281
S4 -0.00395 0.00290 -0.00397
S5 -0.00026 0.00261 -0.00285
S6 0.00057 -0.00045 0.00037
S7 -0.00422 -0.00006 0.00427
S8 0.00628 -0.00852 -0.01078
S9 -0.00340 0.00161 0.00010
S10 0.00041 -0.00361 -0.00244
S11 -0.00600 0.02560 -0.03816
S12 -0.00125 -0.00023 0.00140
S13 -0.00022 0.00105 -0.00136
S14 -0.00074 -0.00019 -0.00119
S15 0.00214 0.00039 0.00173
S16 -0.00355 -0.00038 0.00305
S17 0.00324 -0.00155 -0.00253
S18 -0.04277 -0.00073 -0.03962
S19 0.00311 -0.00036 -0.00014
S20 -0.00163 0.01015 -0.00489
S21 0.00032 0.00028 -0.00005
S22 0.00047 0.00053 0.00252
S23 0.00062 0.00104 0.00317
S24 -0.00003 -0.00016 0.00116
S25 0.00049 -0.00028 -0.00092
S26 -0.00116 0.00228 -0.00071
S27 -0.00360 0.00084 -0.00075
S28 0.00249 -0.00291 -0.00089
S29 0.00244 -0.00509 0.00075
S30 0.00126 -0.00071 -0.00010
S31 0.00013 0.00052 0.00330
S32 0.00015 0.00139 0.00318
S33 -0.00065 0.00026 0.00003
S34 0.00112 -0.00006 0.00118
S35 -0.00062 -0.00021 -0.00078
S36 -0.00178 0.00099 0.00062
Mn1 -0.00076 -0.00011 -0.00041
Mn2 0.00218 -0.00437 0.00200
Mn3 0.03697 -0.01082 0.12521
Mn4 -0.00465 0.00581 -0.00242
Mn5 -0.00004 -0.00123 -0.00523
Mn6 0.00626 -0.01224 0.00058
Mn7 -0.00143 0.00053 -0.00264
Mn8 0.00507 0.01023 -0.00639

Mn4 moved by 0.01500 -0.00002 0.00000
O1 0.00157 0.00128 0.00062
O2 -0.00225 -0.00099 0.00097
O3 -0.00337 -0.00298 0.00033
O4 0.00187 -0.00276 -0.00290
Si1 -0.00068 -0.00110 0.00374
Si2 0.00605 0.00223 0.00122
Si3 -0.00283 0.00095 0.00018
Si4 0.00359 -0.00436 -0.00220
Si5 0.00174 0.00174 -0.00055
Si6 0.00209 -0.00148 0.00434
Si7 0.00699 -0.01367 0.01306
Si8 0.00166 -0.00115 0.00030
Si9 0.00846 0.00082 0.00328
Si10 0.00128 0.00039 0.00233
Si11 -0.01216 0.01046 0.00363
Si12 -0.00045 -0.00215 -0.00082
S1 0.00282 0.00066 0.00147
S2 -0.00062 0.00179 -0.00258
S3 -0.00051 -0.00011 0.00213
S4 0.00079 0.00155 -0.00053
S5 -0.00057 0.00153 -0.00009
S6 0.00055 -0.00135 0.00035
S7 -0.00411 0.00104 0.00126
S8 -0.00171 0.00271 -0.00020
S9 -0.00320 0.00158 -0.00175
S10 0.00225 -0.00175 -0.00141
S11 0.00777 -0.02074 0.00966
S12 -0.00057 -0.00107 0.00012
S13 -0.00368 0.00041 0.00009
S14 0.00257 0.00025 0.00065
S15 0.00146 -0.00188 -0.00146
S16 0.00259 -0.00046 -0.00094
S17 0.04318 -0.01096 -0.02931
S18 -0.00441 0.00222 -0.00130
S19 0.00206 -0.00131 -0.00072
S20 -0.00375 0.01440 -0.00664
S21 0.00047 -0.00166 -0.00004
S22 0.00790 0.00933 0.01360
S23 -0.00078 0.00274 0.00106
S24 -0.00068 0.00040 0.00069
S25 -0.00048 0.00035 -0.00061
S26 -0.00116 0.00269 -0.00118
S27 -0.00373 0.00121 0.00050
S28 -0.00028 -0.00194 -0.00332
S29 0.00212 -0.00250 -0.00043
S30 -0.00039 -0.00023 0.00021
S31 -0.00160 0.00019 0.00023
S32 -0.00020 0.00168 0.00168
S33 0.00042 0.00077 -0.00098
S34 0.00710 0.00232 -0.00104
S35 0.00170 0.00003 -0.00359
S36 0.02725 0.01442 -0.01690
Mn1 0.00215 -0.00388 -0.00917
Mn2 0.00180 -0.00266 0.00146
Mn3 0.00134 -0.00120 0.00258
Mn4 -0.09207 0.01797 0.01340
Mn5 -0.00005 -0.00074 -0.00117
Mn6 0.00402 -0.01071 0.00539
Mn7 -0.01002 -0.00429 -0.00099
Mn8 -0.00132 -0.00003 0.00232

Mn4 moved by -0.01500 0.00002 0.00000
O1 0.00038 0.00006 0.00098
O2 -0.00116 -0.00182 0.00347
O3 0.00400 0.00293 -0.00169
O4 0.00137 0.00841 -0.00540
Si1 0.00028 -0.00033 0.00315
Si2 -0.00338 -0.00197 0.00130
Si3 0.00062 0.00161 0.00103
Si4 -0.00329 0.00780 0.00514
Si5 0.00230 0.00176 -0.00308
Si6 -0.00553 0.00054 -0.00411
Si7 -0.00956 0.01370 -0.00686
Si8 0.00119 0.00104 -0.00108
Si9 -0.01286 -0.00146 -0.00320
Si10 -0.00216 -0.00050 0.00210
Si11 0.01313 -0.01254 -0.00056
Si12 -0.00592 -0.00480 0.00242
S1 0.00378 -0.00164 -0.00035
S2 -0.00085 0.00221 -0.00295
S3 -0.00146 -0.00278 0.00370
S4 -0.00082 0.00070 0.00063
S5 -0.00005 0.00223 -0.00130
S6 0.00111 -0.00005 0.00035
S7 0.00096 -0.00097 0.00010
S8 0.00252 -0.00124 -0.00103
S9 -0.00113 0.00115 -0.00115
S10 0.00161 -0.00193 -0.00158
S11 -0.00442 0.01695 -0.01457
S12 0.00031 -0.00174 0.00012
S13 0.00242 0.00037 -0.00066
S14 -0.00306 -0.00069 0.00017
S15 0.00090 -0.00195 -0.00068
S16 0.00171 -0.00027 0.00038
S17 -0.03996 0.00991 0.02665
S18 -0.00443 0.00261 0.00034
S19 0.00376 -0.00021 0.00114
S20 0.00178 0.00318 -0.00298
S21 0.00013 0.00089 -0.00036
S22 -0.00979 -0.00767 -0.01233
S23 0.00130 0.00061 0.00394
S24 0.00032 -0.00066 0.00126
S25 0.00087 -0.00007 -0.00117
S26 -0.00135 0.00234 -0.00098
S27 -0.00362 -0.00010 -0.00170
S28 0.00499 -0.00432 0.00060
S29 0.00184 -0.00261 -0.00078
S30 0.00214 -0.00010 -0.00123
S31 0.00028 -0.00023 0.00026
S32 -0.00003 0.00195 0.00069
S33 -0.00111 0.00018 0.00224
S34 -0.00475 -0.00241 0.00264
S35 0.00158 -0.00014 -0.00329
S36 -0.03065 -0.00955 0.01600
Mn1 -0.00332 0.00403 0.00281
Mn2 0.00127 -0.00390 0.00254
Mn3 -0.00114 0.00154 -0.00389
Mn4 0.09105 -0.01887 -0.01354
Mn5 -0.00131 0.00029 0.00000
Mn6 0.00143 -0.00613 0.00388
Mn7 0.00712 0.00440 0.00125
Mn8 -0.00132 0.00027 0.00124

Mn4 moved by 0.00208 0.01485 0.00002
O1 -0.00012 -0.00126 0.00188
O2 -0.00001 0.00181 -0.00016
O3 0.00014 0.00095 -0.00105
O4 -0.00175 -0.00529 -0.00108
Si1 0.00009 -0.00016 0.00273
Si2 -0.00108 0.00048 0.00118
Si3 -0.00028 0.00228 -0.00079
Si4 -0.00469 0.01390 0.00944
Si5 0.00086 -0.00107 -0.00103
Si6 -0.00164 -0.00238 0.00552
Si7 -0.00972 0.00189 0.00428
Si8 0.00192 0.00158 -0.00030
Si9 0.00606 -0.00389 -0.00149
Si10 0.00090 0.00044 0.00283
Si11 0.00192 0.01902 -0.00362
Si12 -0.00174 0.00390 0.00088
S1 0.00349 -0.00386 -0.00179
S2 -0.00109 0.00240 -0.00314
S3 0.00111 -0.00071 0.00185
S4 -0.00062 0.00016 0.00109
S5 -0.00071 0.00166 0.00045
S6 0.00011 -0.00129 0.00044
S7 0.00120 -0.00081 -0.00131
S8 0.00309 -0.00404 -0.00160
S9 -0.00161 0.00028 -0.00157
S10 0.00192 -0.00182 -0.00116
S11 -0.01631 0.03361 -0.02817
S12 -0.00039 -0.00154 0.00047
S13 -0.00191 0.00074 -0.00213
S14 -0.00035 -0.00059 -0.00160
S15 0.00145 -0.00164 -0.00124
S16 0.00184 -0.00021 0.00059
S17 -0.00611 0.00051 0.00288
S18 -0.00431 0.00265 0.00085
S19 0.00250 -0.00147 -0.00075
S20 -0.00024 0.00807 -0.00545
S21 0.00065 -0.00139 -0.00012
S22 0.00362 0.01057 0.01433
S23 -0.00163 0.00296 0.00109
S24 -0.00085 0.00013 0.00049
S25 -0.00027 -0.00017 -0.00105
S26 -0.00138 0.00287 -0.00109
S27 -0.00368 0.00009 -0.00125
S28 0.00249 -0.00085 0.00024
S29 0.00237 -0.00324 0.00032
S30 0.00442 0.00236 0.00430
S31 -0.00079 -0.00132 -0.00005
S32 -0.00004 0.00114 0.00059
S33 -0.00079 0.00326 0.00012
S34 0.00477 -0.00074 0.00170
S35 0.00169 -0.00027 -0.00323
S36 0.01951 0.01917 -0.01356
Mn1 -0.00076 0.00155 -0.00212
Mn2 0.00237 -0.00394 0.00308
Mn3 0.00003 0.00374 -0.00678
Mn4 0.00257 -0.09167 0.02479
Mn5 -0.00089 0.00088 0.00028
Mn6 0.00123 -0.00579 0.00538
Mn7 -0.00702 -0.00489 -0.00604
Mn8 -0.00157 0.00128 0.00069

Mn4 moved by -0.00208 -0.01485 -0.00002
O1 0.00208 0.00260 -0.00029
O2 -0.00341 -0.00462 0.00461
O3 0.00048 -0.00101 -0.00031
O4 0.00498 0.01099 -0.00721
Si1 -0.00050 -0.00128 0.00416
Si2 0.00376 -0.00021 0.00133
Si3 -0.00194 0.00028 0.00200
Si4 0.00509 -0.01057 -0.00650
Si5 0.00318 0.00458 -0.00260
Si6 -0.00180 0.00145 -0.00529
Si7 0.00721 -0.00205 0.00198
Si8 0.00093 -0.00171 -0.00048
Si9 -0.01044 0.00327 0.00165
Si10 -0.00177 -0.00055 0.00160
Si11 -0.00079 -0.02083 0.00650
Si12 -0.00462 -0.01089 0.00070
S1 0.00310 0.00290 0.00292
S2 -0.00038 0.00161 -0.00239
S3 -0.00309 -0.00217 0.00399
S4 0.00059 0.00210 -0.00100
S5 0.00009 0.00209 -0.00184
S6 0.00156 -0.00011 0.00025
S7 -0.00437 0.00087 0.00269
S8 -0.00227 0.00550 0.00037
S9 -0.00272 0.00244 -0.00132
S10 0.00195 -0.00186 -0.00183
S11 0.02110 -0.03893 0.02464
S12 0.00012 -0.00127 -0.00022
S13 0.00065 0.00004 0.00156
S14 -0.00020 0.00011 0.00239
S15 0.00091 -0.00219 -0.00091
S16 0.00246 -0.00052 -0.00115
S17 0.01168 -0.00286 -0.00749
S18 -0.00453 0.00217 -0.00181
S19 0.00332 -0.00005 0.00118
S20 -0.00174 0.00952 -0.00419
S21 -0.00005 0.00062 -0.00028
S22 -0.00542 -0.00862 -0.01275
S23 0.00216 0.00038 0.00391
S24 0.00049 -0.00038 0.00147
S25 0.00066 0.00045 -0.00073
S26 -0.00113 0.00216 -0.00107
S27 -0.00366 0.00104 0.00006
S28 0.00221 -0.00540 -0.00299
S29 0.00158 -0.00187 -0.00152
S30 -0.00245 -0.00259 -0.00503
S31 -0.00054 0.00128 0.00054
S32 -0.00019 0.00249 0.00178
S33 0.00009 -0.00223 0.00116
S34 -0.00240 0.00067 -0.00011
S35 0.00159 0.00016 -0.00365
S36 -0.02265 -0.01458 0.01271
Mn1 -0.00038 -0.00141 -0.00425
Mn2 0.00070 -0.00261 0.00092
Mn3 0.00016 -0.00342 0.00547
Mn4 -0.00821 0.09344 -0.02492
Mn5 -0.00047 -0.00133 -0.00144
Mn6 0.00422 -0.01106 0.00390
Mn7 0.00411 0.00500 0.00627
Mn8 -0.00108 -0.00104 0.00286

Mn4 moved by 0.00463 0.00299 0.01395
O1 0.00152 0.00114 -0.00013
O2 -0.00114 0.00016 -0.00032
O3 -0.00715 -0.00489 0.00249
O4 0.00131 0.00432 -0.00249
Si1 -0.00082 -0.00113 0.00487
Si2 0.00401 0.00328 -0.00295
Si3 -0.00193 0.00088 0.00105
Si4 0.00224 -0.00186 -0.00834
Si5 0.00217 0.00069 0.00102
Si6 -0.00059 -0.00088 0.00727
Si7 -0.00128 0.00089 -0.00850
Si8 0.00119 0.00082 0.00227
Si9 0.02074 -0.00464 0.00055
Si10 0.00153 0.00042 0.00537
Si11 0.00218 -0.00699 -0.00948
Si12 -0.00277 -0.00395 0.00098
S1 0.00329 0.00099 0.00180
S2 -0.00066 0.00191 -0.00340
S3 -0.00148 -0.00187 0.00229
S4 0.00016 0.00145 -0.00063
S5 -0.00034 0.00209 -0.00031
S6 0.00128 -0.00089 0.00139
S7 -0.00284 0.00001 0.00295
S8 -0.00153 0.00324 0.00051
S9 -0.00243 0.00077 -0.00088
S10 0.00208 -0.00182 -0.00169
S11 0.01141 -0.02618 0.01825
S12 -0.00057 -0.00104 0.00010
S13 -0.00312 0.00043 -0.00253
S14 0.00051 -0.00179 -0.00309
S15 0.00131 -0.00181 -0.00192
S16 0.00232 -0.00015 -0.00119
S17 -0.01386 0.00232 0.01318
S18 -0.00453 0.00248 -0.00148
S19 0.00210 -0.00224 -0.00181
S20 -0.00063 0.00741 -0.00312
S21 0.00080 -0.00231 -0.00027
S22 0.00846 0.01935 0.03223
S23 -0.00240 0.00407 0.00024
S24 -0.00151 0.00009 -0.00041
S25 0.00006 0.00001 -0.00202
S26 -0.00050 0.00216 -0.00408
S27 -0.00368 -0.00010 -0.00167
S28 0.00023 -0.00002 0.00215
S29 0.00185 -0.00162 -0.00281
S30 0.00627 0.00745 0.00969
S31 -0.00042 0.00008 0.00050
S32 -0.00013 0.00168 0.00146
S33 -0.00230 0.00114 0.00338
S34 0.00116 0.00190 0.00467
S35 0.00158 0.00031 -0.00409
S36 -0.00774 0.00180 0.00932
Mn1 -0.00038 0.00095 -0.00201
Mn2 0.00148 -0.00226 0.00369
Mn3 0.00075 -0.00055 0.00176
Mn4 -0.01288 0.00903 -0.07851
Mn5 -0.00055 -0.00033 -0.00041
Mn6 0.00346 -0.00850 0.00291
Mn7 -0.00634 -0.00725 0.00941
Mn8 -0.00092 -0.00065 0.00279

Mn4 moved by -0.00463 -0.00299 -0.01395
O1 0.00043 0.00019 0.00173
O2 -0.00227 -0.00296 0.00475
O3 0.00785 0.00488 -0.00387
O4 0.00194 0.00137 -0.00580
Si1 0.00040 -0.00031 0.00203
Si2 -0.00137 -0.00304 0.00551
Si3 -0.00028 0.00168 0.00013
Si4 -0.00190 0.00535 0.01128
Si5 0.00187 0.00279 -0.00465
Si6 -0.00284 -0.00007 -0.00700
Si7 -0.00110 -0.00099 0.01476
Si8 0.00167 -0.00093 -0.00305
Si9 -0.02528 0.00400 -0.00050
Si10 -0.00241 -0.00052 -0.00095
Si11 -0.00119 0.00482 0.01244
Si12 -0.00360 -0.00302 0.00062
S1 0.00330 -0.00196 -0.00068
S2 -0.00081 0.00210 -0.00214
S3 -0.00047 -0.00100 0.00352
S4 -0.00019 0.00081 0.00073
S5 -0.00029 0.00166 -0.00107
S6 0.00037 -0.00052 -0.00070
S7 -0.00031 0.00004 -0.00159
S8 0.00234 -0.00177 -0.00174
S9 -0.00190 0.00196 -0.00202
S10 0.00179 -0.00185 -0.00129
S11 -0.00775 0.02208 -0.02335
S12 0.00031 -0.00178 0.00014
S13 0.00184 0.00035 0.00194
S14 -0.00103 0.00131 0.00387
S15 0.00105 -0.00201 -0.00022
S16 0.00198 -0.00058 0.00063
S17 0.01915 -0.00450 -0.01787
S18 -0.00431 0.00236 0.00052
S19 0.00372 0.00072 0.00224
S20 -0.00137 0.01017 -0.00651
S21 -0.00021 0.00154 -0.00013
S22 -0.01182 -0.01849 -0.03286
S23 0.00293 -0.00071 0.00477
S24 0.00115 -0.00035 0.00236
S25 0.00032 0.00027 0.00025
S26 -0.00202 0.00286 0.00193
S27 -0.00366 0.00122 0.00048
S28 0.00450 -0.00626 -0.00490
S29 0.00210 -0.00350 0.00161
S30 -0.00407 -0.00721 -0.01003
S31 -0.00091 -0.00012 -0.00001
S32 -0.00011 0.00195 0.00091
S33 0.00158 -0.00019 -0.00209
S34 0.00118 -0.00199 -0.00308
S35 0.00170 -0.00042 -0.00280
S36 0.00354 0.00211 -0.00915
Mn1 -0.00077 -0.00081 -0.00438
Mn2 0.00160 -0.00429 0.00032
Mn3 -0.00056 0.00089 -0.00309
Mn4 0.01123 -0.00726 0.08098
Mn5 -0.00082 -0.00012 -0.00074
Mn6 0.00199 -0.00834 0.00637
Mn7 0.00349 0.00749 -0.00933
Mn8 -0.00173 0.00090 0.00076

Mn5 moved by 0.01500 -0.00002 0.00000
O1 0.00153 0.00174 0.00021
O2 -0.00209 -0.00187 0.00283
O3 0.00054 -0.00493 -0.00024
O4 -0.00179 0.00084 -0.00318
Si1 -0.00831 0.01076 0.00043
Si2 -0.01148 0.01638 0.00454
Si3 -0.00188 0.00035 0.00091
Si4 0.00190 0.00110 -0.00317
Si5 0.00207 0.00202 -0.00226
Si6 -0.00153 -0.00030 -0.00031
Si7 -0.00201 -0.00013 0.00319
Si8 0.00127 -0.00111 -0.00002
Si9 -0.00071 0.00235 0.00005
Si10 -0.00013 -0.00069 0.00219
Si11 0.00307 0.00064 0.00048
Si12 0.01140 -0.00200 -0.00048
S1 0.00166 0.00085 0.00182
S2 0.00444 -0.00997 0.00929
S3 0.00047 -0.00136 0.00284
S4 -0.00057 0.00128 0.00120
S5 -0.00035 0.00196 -0.00073
S6 0.00125 -0.00354 -0.00189
S7 0.00466 0.00016 0.00399
S8 0.00137 0.00069 0.00098
S9 0.03325 0.00162 0.02386
S10 0.00356 -0.00322 -0.00081
S11 0.00111 -0.00142 -0.00135
S12 0.00203 -0.00415 0.00144
S13 -0.00086 0.00031 -0.00040
S14 -0.00023 -0.00016 0.00055
S15 -0.00060 -0.00084 -0.00199
S16 0.00320 -0.00223 -0.00035
S17 0.00267 -0.00114 -0.00232
S18 -0.00474 0.00207 -0.00013
S19 0.00285 -0.00068 0.00024
S20 -0.00027 0.00894 -0.00451
S21 -0.00036 -0.00086 0.00003
S22 -0.00137 0.00079 0.00076
S23 0.00038 0.00171 0.00231
S24 0.00018 0.00020 0.00093
S25 0.00009 0.00030 -0.00090
S26 -0.00160 0.00302 -0.00118
S27 -0.00368 0.00109 -0.00092
S28 0.00235 -0.00370 -0.00168
S29 0.00156 -0.00184 -0.00078
S30 0.00081 -0.00011 -0.00045
S31 0.01911 0.02295 -0.01131
S32 -0.00237 0.00315 -0.00009
S33 -0.00045 0.00026 0.00074
S34 0.00062 0.00023 0.00061
S35 0.00882 -0.01152 -0.00920
S36 -0.00271 0.00180 0.00007
Mn1 -0.00041 0.00020 -0.00314
Mn2 0.00303 -0.00427 0.00252
Mn3 0.00064 0.00077 -0.00165
Mn4 -0.00092 0.00002 0.00022
Mn5 -0.06428 -0.01479 -0.01800
Mn6 -0.00730 -0.01270 0.00322
Mn7 -0.00098 -0.00020 0.00032
Mn8 0.00211 -0.00079 0.00065

Mn5 moved by -0.01500 0.00002 0.00000
O1 0.00042 -0.00040 0.00140
O2 -0.00133 -0.00096 0.00164
O3 0.00012 0.00488 -0.00114
O4 0.00499 0.00483 -0.00513
Si1 0.00787 -0.01218 0.00656
Si2 0.01411 -0.01616 -0.00204
Si3 -0.00034 0.00221 0.00028
Si4 -0.00154 0.00238 0.00605
Si5 0.00196 0.00147 -0.00144
Si6 -0.00191 -0.00062 0.00051
Si7 -0.00044 0.00005 0.00300
Si8 0.00159 0.00099 -0.00077
Si9 -0.00374 -0.00293 0.00011
Si10 -0.00074 0.00059 0.00224
Si11 -0.00209 -0.00267 0.00255
Si12 -0.01778 -0.00509 0.00221
S1 0.00493 -0.00183 -0.00071
S2 -0.00567 0.01396 -0.01476
S3 -0.00244 -0.00152 0.00299
S4 0.00054 0.00098 -0.00112
S5 -0.00027 0.00180 -0.00066
S6 0.00041 0.00213 0.00258
S7 -0.00788 -0.00010 -0.00259
S8 -0.00058 0.00082 -0.00221
S9 -0.03653 0.00131 -0.02519
S10 0.00031 -0.00047 -0.00218
S11 0.00249 -0.00213 -0.00369
S12 -0.00231 0.00135 -0.00120
S13 -0.00041 0.00048 -0.00019
S14 -0.00031 -0.00031 0.00025
S15 0.00296 -0.00298 -0.00012
S16 0.00111 0.00151 -0.00021
S17 0.00269 -0.00100 -0.00215
S18 -0.00410 0.00277 -0.00082
S19 0.00298 -0.00084 0.00019
S20 -0.00171 0.00863 -0.00511
S21 0.00097 0.00011 -0.00042
S22 -0.00027 0.00105 0.00106
S23 0.00015 0.00162 0.00270
S24 -0.00053 -0.00046 0.00104
S25 0.00030 -0.00002 -0.00088
S26 -0.00091 0.00201 -0.00098
S27 -0.00367 0.00004 -0.00028
S28 0.00236 -0.00256 -0.00106
S29 0.00240 -0.00327 -0.00042
S30 0.00099 -0.00025 -0.00058
S31 -0.02093 -0.02396 0.01244
S32 0.00217 0.00048 0.00244
S33 -0.00025 0.00068 0.00052
S34 0.00172 -0.00030 0.00099
S35 -0.00549 0.01117 0.00203
S36 -0.00133 0.00219 -0.00010
Mn1 -0.00073 -0.00003 -0.00321
Mn2 0.00006 -0.00231 0.00149
Mn3 -0.00046 -0.00044 0.00036
Mn4 -0.00218 0.00063 0.00022
Mn5 0.06229 0.01544 0.01474
Mn6 0.01275 -0.00412 0.00598
Mn7 -0.00192 0.00035 -0.00012
Mn8 -0.00478 0.00104 0.00291

Mn5 moved by 0.00208 0.01485 0.00002
O1 0.00096 0.00119 0.00009
O2 -0.00160 -0.00123 0.00224
O3 -0.00295 -0.00385 -0.00091
O4 -0.00444 0.00011 -0.00248
Si1 0.01055 -0.01948 0.00407
Si2 0.01270 0.00457 0.01203
Si3 0.00083 0.00055 0.00242
Si4 -0.00829 -0.00670 0.00732
Si5 0.00240 0.00057 -0.00132
Si6 -0.00279 -0.00025 0.00028
Si7 -0.00103 0.00099 0.00246
Si8 0.00123 0.00048 0.00104
Si9 -0.00041 0.00404 -0.00075
Si10 -0.00086 0.00136 0.00236
Si11 0.00140 0.00202 -0.00032
Si12 0.01406 -0.01063 0.00307
S1 0.00291 0.00372 0.00185
S2 -0.01254 0.02519 -0.02600
S3 -0.00142 -0.00165 0.00237
S4 -0.00075 0.00100 -0.00166
S5 -0.00064 0.00245 -0.00110
S6 -0.00003 -0.00026 0.00058
S7 0.00074 0.00621 -0.00423
S8 0.00049 0.00340 -0.00101
S9 0.00466 0.00952 0.00311
S10 -0.00032 0.00049 -0.00197
S11 0.00362 -0.00136 -0.00515
S12 -0.00044 -0.00347 0.00077
S13 0.00029 -0.00013 0.00041
S14 0.00004 -0.00027 0.00031
S15 0.00091 -0.00076 -0.00179
S16 0.00020 0.00222 -0.00074
S17 0.00287 -0.00166 -0.00190
S18 -0.00428 0.00333 -0.00137
S19 0.00312 -0.00108 0.00020
S20 -0.00032 0.00819 -0.00392
S21 -0.00036 0.00059 -0.00026
S22 -0.00120 0.00040 0.00099
S23 0.00029 0.00071 0.00275
S24 0.00016 -0.00026 0.00059
S25 0.00025 -0.00016 -0.00102
S26 -0.00052 0.00139 -0.00111
S27 -0.00371 -0.00034 -0.00059
S28 0.00226 -0.00421 -0.00183
S29 0.00248 -0.00383 -0.00072
S30 0.00067 0.00009 -0.00034
S31 0.02089 0.03989 -0.02112
S32 -0.00139 0.00388 -0.00016
S33 -0.00021 0.00001 0.00096
S34 0.00113 -0.00046 0.00129
S35 -0.00631 0.01457 0.00405
S36 -0.00197 0.00090 -0.00001
Mn1 -0.00048 0.00057 -0.00377
Mn2 0.00070 0.00050 0.00049
Mn3 0.00058 -0.00083 0.00039
Mn4 -0.00197 0.00147 0.00003
Mn5 -0.02364 -0.07467 0.02703
Mn6 -0.00285 -0.01250 -0.00176
Mn7 -0.00162 0.00106 0.00019
Mn8 -0.00406 0.00241 0.00362

Mn5 moved by -0.00208 -0.01485 -0.00002
O1 0.00098 0.00014 0.00152
O2 -0.00181 -0.00159 0.00221
O3 0.00359 0.00380 -0.00050
O4 0.00765 0.00555 -0.00582
Si1 -0.01096 0.01804 0.00292
Si2 -0.00993 -0.00436 -0.00930
Si3 -0.00305 0.00201 -0.00123
Si4 0.00859 0.01009 -0.00441
Si5 0.00164 0.00293 -0.00232
Si6 -0.00065 -0.00068 -0.00007
Si7 -0.00141 -0.00106 0.00374
Si8 0.00162 -0.00060 -0.00184
Si9 -0.00402 -0.00460 0.00091
Si10 -0.00002 -0.00146 0.00207
Si11 -0.00041 -0.00404 0.00336
Si12 -0.02044 0.00363 -0.00147
S1 0.00371 -0.00470 -0.00073
S2 0.01070 -0.02085 0.01954
S3 -0.00056 -0.00123 0.00346
S4 0.00072 0.00125 0.00174
S5 0.00002 0.00131 -0.00029
S6 0.00169 -0.00113 0.00012
S7 -0.00399 -0.00587 0.00573
S8 0.00029 -0.00189 -0.00022
S9 -0.00916 -0.00690 -0.00614
S10 0.00418 -0.00416 -0.00101
S11 -0.00001 -0.00219 0.00009
S12 0.00020 0.00066 -0.00052
S13 -0.00156 0.00092 -0.00100
S14 -0.00059 -0.00020 0.00048
S15 0.00144 -0.00307 -0.00035
S16 0.00410 -0.00295 0.00019
S17 0.00249 -0.00047 -0.00256
S18 -0.00456 0.00150 0.00041
S19 0.00271 -0.00044 0.00024
S20 -0.00167 0.00936 -0.00571
S21 0.00096 -0.00134 -0.00013
S22 -0.00045 0.00144 0.00084
S23 0.00024 0.00262 0.00226
S24 -0.00052 0.00000 0.00138
S25 0.00014 0.00044 -0.00075
S26 -0.00199 0.00364 -0.00105
S27 -0.00363 0.00147 -0.00060
S28 0.00244 -0.00205 -0.00091
S29 0.00148 -0.00128 -0.00049
S30 0.00113 -0.00045 -0.00069
S31 -0.02384 -0.04140 0.02297
S32 0.00116 -0.00026 0.00253
S33 -0.00049 0.00093 0.00029
S34 0.00121 0.00039 0.00031
S35 0.00993 -0.01487 -0.01142
S36 -0.00208 0.00310 -0.00003
Mn1 -0.00067 -0.00041 -0.00257
Mn2 0.00238 -0.00708 0.00351
Mn3 -0.00040 0.00115 -0.00166
Mn4 -0.00113 -0.00080 0.00042
Mn5 0.02414 0.07540 -0.02836
Mn6 0.00832 -0.00428 0.01099
Mn7 -0.00128 -0.00091 0.00000
Mn8 0.00138 -0.00217 -0.00006

Mn5 moved by 0.00463 0.00299 0.01395
O1 0.00100 0.00101 -0.00069
O2 -0.00057 -0.00007 0.00144
O3 -0.00347 -0.00931 0.00309
O4 0.00309 0.00356 -0.00425
Si1 -0.00122 0.00033 0.02626
Si2 0.00443 0.02317 0.01201
Si3 -0.00080 0.00375 0.00703
Si4 -0.00665 -0.00064 0.00877
Si5 -0.00161 0.00025 -0.00262
Si6 -0.00104 -0.00118 0.00207
Si7 -0.00067 -0.00107 0.00292
Si8 0.00196 -0.00088 -0.00050
Si9 0.00048 0.00427 -0.00425
Si10 -0.00037 0.00009 0.00407
Si11 0.00074 -0.00206 0.00295
Si12 -0.00625 -0.00236 -0.00438
S1 0.00534 0.00082 0.00117
S2 0.00981 -0.01968 0.02671
S3 -0.00018 -0.00283 0.00174
S4 -0.00044 0.00053 -0.00328
S5 -0.00069 0.00214 -0.00293
S6 -0.00054 -0.00267 -0.00182
S7 0.00295 -0.00073 -0.00324
S8 0.00269 0.00029 -0.00386
S9 0.03687 0.00300 0.03272
S10 0.00124 -0.00461 -0.00577
S11 0.00337 -0.00249 -0.00566
S12 0.00154 -0.00077 0.00003
S13 -0.00202 0.00101 -0.00206
S14 -0.00077 -0.00011 -0.00018
S15 0.00126 -0.00184 -0.00056
S16 0.00540 0.00031 -0.00378
S17 0.00238 -0.00084 -0.00280
S18 -0.00316 0.00238 -0.00174
S19 0.00268 -0.00093 -0.00031
S20 -0.00144 0.01127 -0.00624
S21 0.00047 0.00104 0.00005
S22 -0.00126 0.00039 0.00198
S23 0.00020 0.00064 0.00366
S24 -0.00007 -0.00039 0.00084
S25 0.00015 0.00019 -0.00134
S26 -0.00238 0.00340 -0.00079
S27 -0.00375 0.00190 -0.00160
S28 0.00213 -0.00344 -0.00112
S29 0.00253 -0.00381 -0.00044
S30 0.00095 -0.00049 -0.00049
S31 0.00103 -0.00485 0.00675
S32 -0.00059 0.00100 0.00333
S33 -0.00040 0.00053 0.00010
S34 0.00072 0.00056 0.00069
S35 -0.00417 0.01120 0.00929
S36 -0.00206 0.00205 0.00005
Mn1 -0.00035 -0.00031 -0.00024
Mn2 0.00432 -0.00894 0.00539
Mn3 -0.00108 0.00112 0.00420
Mn4 -0.00200 0.00136 0.00034
Mn5 -0.03992 0.00788 -0.12012
Mn6 -0.00295 -0.01750 0.01471
Mn7 -0.00104 0.00023 -0.00288
Mn8 -0.00583 0.00315 0.00563

Mn5 moved by -0.00463 -0.00299 -0.01395
O1 0.00095 0.00033 0.00230
O2 -0.00284 -0.00275 0.00301
O3 0.00412 0.00923 -0.00446
O4 0.00012 0.00209 -0.00405
Si1 0.00089 -0.00174 -0.01970
Si2 -0.00167 -0.02270 -0.00932
Si3 -0.00141 -0.00120 -0.00585
Si4 0.00696 0.00408 -0.00589
Si5 0.00565 0.00326 -0.00102
Si6 -0.00240 0.00025 -0.00186
Si7 -0.00178 0.00099 0.00326
Si8 0.00090 0.00076 -0.00029
Si9 -0.00492 -0.00484 0.00442
Si10 -0.00052 -0.00019 0.00035
Si11 0.00024 0.00004 0.00007
Si12 -0.00002 -0.00461 0.00602
S1 0.00125 -0.00178 -0.00004
S2 -0.01172 0.02511 -0.03358
S3 -0.00178 -0.00005 0.00410
S4 0.00041 0.00173 0.00336
S5 0.00006 0.00163 0.00154
S6 0.00220 0.00125 0.00251
S7 -0.00612 0.00085 0.00466
S8 -0.00189 0.00121 0.00265
S9 -0.03878 -0.00001 -0.03335
S10 0.00261 0.00095 0.00281
S11 0.00024 -0.00106 0.00062
S12 -0.00180 -0.00203 0.00021
S13 0.00076 -0.00022 0.00147
S14 0.00023 -0.00036 0.00097
S15 0.00110 -0.00200 -0.00158
S16 -0.00110 -0.00103 0.00322
S17 0.00297 -0.00130 -0.00166
S18 -0.00568 0.00245 0.00078
S19 0.00315 -0.00058 0.00075
S20 -0.00055 0.00631 -0.00338
S21 0.00013 -0.00180 -0.00044
S22 -0.00037 0.00145 -0.00015
S23 0.00034 0.00269 0.00135
S24 -0.00028 0.00014 0.00113
S25 0.00024 0.00009 -0.00044
S26 -0.00012 0.00162 -0.00137
S27 -0.00360 -0.00078 0.00041
S28 0.00258 -0.00283 -0.00162
S29 0.00142 -0.00129 -0.00077
S30 0.00084 0.00013 -0.00053
S31 -0.00209 0.00514 -0.00653
S32 0.00037 0.00263 -0.00098
S33 -0.00030 0.00041 0.00116
S34 0.00162 -0.00063 0.00092
S35 0.00804 -0.01193 -0.01682
S36 -0.00198 0.00195 -0.00009
Mn1 -0.00080 0.00047 -0.00611
Mn2 -0.00124 0.00235 -0.00140
Mn3 0.00127 -0.00079 -0.00548
Mn4 -0.00110 -0.00070 0.00011
Mn5 0.03552 -0.00989 0.11891
Mn6 0.00837 0.00052 -0.00529
Mn7 -0.00187 -0.00008 0.00308
Mn8 0.00316 -0.00291 -0.00209

Mn6 moved by 0.01500 -0.00002 0.00000
O1 0.00053 0.00097 -0.00019
O2 -0.00119 -0.00058 0.00184
O3 -0.00019 -0.00666 0.00098
O4 -0.00294 -0.00045 -0.00281
Si1 0.00089 -0.00013 0.00349
Si2 -0.00860 0.01450 0.00447
Si3 0.00117 0.00036 0.00468
Si4 0.00653 -0.01102 0.00914
Si5 0.00230 0.00032 -0.00132
Si6 -0.00285 -0.00073 0.00051
Si7 0.00142 -0.00536 0.00149
Si8 0.00129 -0.00014 0.00051
Si9 0.00014 0.00115 -0.00120
Si10 -0.00076 -0.00025 0.00247
Si11 0.00561 0.00162 0.00129
Si12 0.00989 -0.00380 0.00357
S1 0.00079 0.00126 -0.00069
S2 -0.00055 0.00215 -0.00283
S3 -0.00055 -0.00051 0.00167
S4 -0.00267 0.00100 -0.00029
S5 -0.00080 0.00131 -0.00174
S6 0.00152 -0.00259 -0.00076
S7 0.00400 0.00118 -0.00152
S8 0.02772 -0.01951 -0.02992
S9 0.03501 0.01780 -0.02220
S10 0.00133 -0.00232 -0.00230
S11 -0.00060 0.00253 -0.00399
S12 0.00012 -0.00277 0.00036
S13 -0.00017 0.00066 -0.00085
S14 -0.00013 -0.00015 0.00040
S15 0.00043 -0.00118 -0.00132
S16 0.00153 -0.00023 -0.00010
S17 0.00158 -0.00057 -0.00230
S18 -0.00481 0.00309 0.00052
S19 0.00309 -0.00081 0.00022
S20 -0.00138 -0.00210 0.00208
S21 -0.00009 -0.00006 -0.00016
S22 -0.00163 0.00126 0.00092
S23 0.00017 0.00142 0.00294
S24 0.00001 -0.00001 0.00071
S25 0.00041 0.00006 -0.00135
S26 -0.00125 0.00259 -0.00114
S27 -0.00369 0.00039 -0.00113
S28 0.00193 -0.00241 -0.00075
S29 0.00206 -0.00282 -0.00040
S30 0.00068 0.00002 -0.00055
S31 0.01547 0.00985 0.01947
S32 -0.00120 0.00307 -0.00019
S33 -0.00055 0.00023 0.00057
S34 -0.00139 0.00123 0.00102
S35 0.00188 0.00002 -0.00318
S36 -0.00330 0.00213 -0.00015
Mn1 0.00090 -0.00081 -0.00078
Mn2 0.00168 -0.00345 0.00239
Mn3 0.00373 -0.00236 -0.00514
Mn4 -0.00026 -0.00137 0.00094
Mn5 -0.01071 -0.00446 -0.00238
Mn6 -0.08190 0.00709 0.02434
Mn7 -0.00073 -0.00050 -0.00069
Mn8 -0.00094 0.00084 0.00134

Mn6 moved by -0.01500 0.00002 0.00000
O1 0.00142 0.00038 0.00178
O2 -0.00223 -0.00223 0.00261
O3 0.00084 0.00662 -0.00235
O4 0.00617 0.00609 -0.00546
Si1 -0.00129 -0.00130 0.00341
Si2 0.01127 -0.01426 -0.00195
Si3 -0.00338 0.00218 -0.00343
Si4 -0.00624 0.01453 -0.00622
Si5 0.00174 0.00318 -0.00230
Si6 -0.00060 -0.00020 -0.00029
Si7 -0.00393 0.00528 0.00476
Si8 0.00156 0.00001 -0.00129
Si9 -0.00459 -0.00173 0.00137
Si10 -0.00012 0.00014 0.00195
Si11 -0.00461 -0.00366 0.00174
Si12 -0.01624 -0.00320 -0.00210
S1 0.00580 -0.00224 0.00182
S2 -0.00091 0.00186 -0.00270
S3 -0.00143 -0.00236 0.00414
S4 0.00261 0.00126 0.00037
S5 0.00016 0.00242 0.00032
S6 0.00015 0.00117 0.00146
S7 -0.00714 -0.00113 0.00288
S8 -0.02772 0.02216 0.03003
S9 -0.03834 -0.01387 0.01818
S10 0.00253 -0.00137 -0.00070
S11 0.00420 -0.00604 -0.00107
S12 -0.00038 -0.00005 -0.00012
S13 -0.00109 0.00012 0.00027
S14 -0.00041 -0.00031 0.00039
S15 0.00192 -0.00264 -0.00083
S16 0.00276 -0.00050 -0.00046
S17 0.00380 -0.00160 -0.00217
S18 -0.00404 0.00173 -0.00148
S19 0.00273 -0.00071 0.00022
S20 -0.00087 0.01988 -0.01183
S21 0.00069 -0.00070 -0.00023
S22 0.00000 0.00059 0.00090
S23 0.00036 0.00192 0.00207
S24 -0.00036 -0.00025 0.00125
S25 -0.00002 0.00022 -0.00042
S26 -0.00126 0.00244 -0.00102
S27 -0.00365 0.00073 -0.00006
S28 0.00278 -0.00386 -0.00200
S29 0.00190 -0.00229 -0.00081
S30 0.00112 -0.00040 -0.00047
S31 -0.01733 -0.01019 -0.01995
S32 0.00096 0.00059 0.00255
S33 -0.00014 0.00073 0.00067
S34 0.00373 -0.00128 0.00057
S35 0.00139 -0.00014 -0.00370
S36 -0.00076 0.00188 0.00011
Mn1 -0.00206 0.00097 -0.00559
Mn2 0.00140 -0.00311 0.00161
Mn3 -0.00353 0.00267 0.00382
Mn4 -0.00285 0.00202 -0.00050
Mn5 0.00935 0.00399 0.00129
Mn6 0.08805 -0.02620 -0.01413
Mn7 -0.00218 0.00064 0.00088
Mn8 -0.00170 -0.00059 0.00222

Mn6 moved by 0.00208 0.01485 0.00002
O1 0.00266 0.00355 -0.00083
O2 -0.00301 -0.00323 0.00351
O3 -0.00273 -0.00753 0.00186
O4 0.00198 0.00486 -0.00469
Si1 0.00041 -0.00035 0.00368
Si2 0.00462 0.01803 -0.00157
Si3 -0.00225 -0.00057 0.00375
Si4 -0.00939 0.00901 -0.00072
Si5 0.00233 0.00354 -0.00211
Si6 -0.00044 0.00036 -0.00129
Si7 -0.00783 0.01336 0.01200
Si8 0.00006 -0.00218 0.00007
Si9 -0.00186 0.00654 0.00045
Si10 0.00015 0.00057 0.00129
Si11 -0.00236 -0.00206 0.00120
Si12 0.00337 -0.00806 -0.00159
S1 0.00445 0.00149 0.00283
S2 -0.00033 0.00137 -0.00184
S3 0.00032 -0.00108 0.00229
S4 0.00034 0.00143 -0.00152
S5 -0.00097 0.00186 -0.00199
S6 -0.00036 -0.00238 -0.00034
S7 0.00058 -0.00182 0.00154
S8 -0.01811 0.01171 0.01848
S9 0.02404 0.02008 -0.01643
S10 0.00187 -0.00220 -0.00210
S11 0.00311 -0.00437 -0.00259
S12 0.00017 -0.00230 0.00019
S13 -0.00125 -0.00058 0.00093
S14 -0.00025 -0.00010 0.00079
S15 0.00058 -0.00161 -0.00143
S16 0.00200 -0.00069 -0.00051
S17 0.00600 -0.00641 -0.00310
S18 -0.00440 0.00181 -0.00133
S19 0.00283 -0.00077 0.00052
S20 -0.01102 0.05571 -0.03538
S21 0.00011 -0.00063 0.00010
S22 -0.00072 -0.00028 0.00061
S23 0.00045 0.00112 0.00188
S24 0.00010 0.00011 0.00094
S25 -0.00010 0.00043 0.00028
S26 -0.00121 0.00226 -0.00083
S27 -0.00346 0.00073 0.00062
S28 0.00314 -0.00687 -0.00384
S29 0.00158 -0.00210 -0.00091
S30 0.00086 -0.00020 -0.00045
S31 0.00812 0.00958 0.01629
S32 -0.00188 0.00323 0.00017
S33 -0.00009 0.00005 0.00052
S34 0.00488 -0.00063 -0.00109
S35 0.00154 0.00033 -0.00293
S36 -0.00126 0.00104 -0.00009
Mn1 -0.00183 0.00371 -0.00998
Mn2 0.00131 -0.00210 0.00080
Mn3 -0.00097 0.00300 0.00263
Mn4 -0.00363 0.00304 0.00035
Mn5 -0.00632 -0.00435 -0.00825
Mn6 0.00644 -0.11899 0.02522
Mn7 -0.00187 0.00119 0.00111
Mn8 -0.00049 -0.00065 0.00281

Mn6 moved by -0.00208 -0.01485 -0.00002
O1 -0.00071 -0.00222 0.00243
O2 -0.00040 0.00043 0.00093
O3 0.00337 0.00755 -0.00325
O4 0.00124 0.00078 -0.00359
Si1 -0.00082 -0.00109 0.00322
Si2 -0.00179 -0.01768 0.00398
Si3 0.00003 0.00313 -0.00254
Si4 0.00963 -0.00560 0.00367
Si5 0.00171 -0.00004 -0.00152
Si6 -0.00301 -0.00129 0.00151
Si7 0.00543 -0.01358 -0.00576
Si8 0.00280 0.00206 -0.00086
Si9 -0.00257 -0.00716 -0.00030
Si10 -0.00103 -0.00068 0.00314
Si11 0.00336 0.00005 0.00183
Si12 -0.00968 0.00106 0.00318
S1 0.00215 -0.00246 -0.00171
S2 -0.00114 0.00265 -0.00369
S3 -0.00227 -0.00180 0.00353
S4 -0.00038 0.00083 0.00162
S5 0.00034 0.00190 0.00059
S6 0.00201 0.00096 0.00104
S7 -0.00373 0.00187 -0.00019
S8 0.01840 -0.01028 -0.01930
S9 -0.02727 -0.01675 0.01265
S10 0.00199 -0.00148 -0.00088
S11 0.00049 0.00086 -0.00248
S12 -0.00044 -0.00052 0.00005
S13 -0.00001 0.00136 -0.00151
S14 -0.00029 -0.00036 -0.00001
S15 0.00178 -0.00222 -0.00071
S16 0.00230 -0.00003 -0.00004
S17 -0.00061 0.00424 -0.00137
S18 -0.00444 0.00302 0.00037
S19 0.00300 -0.00074 -0.00009
S20 0.01000 -0.04076 0.02777
S21 0.00049 -0.00013 -0.00049
S22 -0.00092 0.00213 0.00121
S23 0.00008 0.00222 0.00313
S24 -0.00046 -0.00036 0.00101
S25 0.00049 -0.00016 -0.00206
S26 -0.00130 0.00277 -0.00133
S27 -0.00389 0.00039 -0.00182
S28 0.00155 0.00063 0.00111
S29 0.00238 -0.00301 -0.00030
S30 0.00094 -0.00016 -0.00057
S31 -0.00953 -0.00942 -0.01591
S32 0.00165 0.00042 0.00220
S33 -0.00061 0.00090 0.00073
S34 -0.00255 0.00055 0.00270
S35 0.00173 -0.00044 -0.00396
S36 -0.00279 0.00296 0.00005
Mn1 0.00067 -0.00357 0.00360
Mn2 0.00176 -0.00446 0.00321
Mn3 0.00118 -0.00269 -0.00395
Mn4 0.00053 -0.00239 0.00010
Mn5 0.00497 0.00385 0.00710
Mn6 -0.00263 0.10415 -0.01729
Mn7 -0.00104 -0.00104 -0.00092
Mn8 -0.00216 0.00090 0.00074

Mn6 moved by 0.00463 0.00299 0.01395
O1 0.00120 0.00138 -0.00070
O2 -0.00108 -0.00071 0.00126
O3 0.00031 0.00171 -0.00077
O4 -0.00529 -0.00111 -0.00078
Si1 0.00071 -0.00063 0.00599
Si2 0.00351 -0.00326 -0.00356
Si3 -0.00129 0.00161 0.00429
Si4 -0.00345 0.00540 -0.01324
Si5 0.00158 0.00230 0.00056
Si6 -0.00230 -0.00107 0.00084
Si7 0.00289 -0.00301 -0.00680
Si8 0.00216 -0.00051 0.00167
Si9 -0.00212 -0.00127 0.00021
Si10 -0.00118 -0.00026 0.00379
Si11 0.00293 0.00265 -0.00175
Si12 0.01850 -0.01121 -0.00120
S1 0.00260 0.00307 0.00502
S2 -0.00085 0.00325 -0.00493
S3 -0.00175 -0.00036 0.00264
S4 -0.00051 0.00100 -0.00170
S5 -0.00115 0.00069 -0.00229
S6 0.00142 -0.00031 0.00218
S7 -0.00179 0.00081 0.00421
S8 -0.02156 0.01544 0.02816
S9 -0.00792 0.00011 0.00778
S10 0.00165 -0.00284 -0.00279
S11 0.00336 -0.00493 -0.00068
S12 0.00023 -0.00327 0.00001
S13 -0.00057 0.00075 -0.00093
S14 -0.00015 -0.00027 0.00011
S15 -0.00023 -0.00158 -0.00236
S16 0.00231 -0.00041 -0.00144
S17 0.00059 0.00092 -0.00136
S18 -0.00439 0.00183 -0.00166
S19 0.00298 -0.00074 -0.00008
S20 0.00214 -0.01382 0.01497
S21 -0.00001 -0.00002 -0.00033
S22 -0.00063 0.00096 0.00123
S23 0.00027 0.00162 0.00279
S24 -0.00025 0.00002 0.00044
S25 0.00029 0.00040 -0.00169
S26 -0.00130 0.00287 -0.00173
S27 -0.00388 0.00065 -0.00146
S28 0.00204 -0.00174 0.00000
S29 0.00213 -0.00282 -0.00118
S30 0.00074 0.00007 -0.00021
S31 0.01868 0.01875 0.04066
S32 -0.00235 0.00456 -0.00044
S33 -0.00049 0.00005 0.00123
S34 -0.00017 -0.00026 0.00297
S35 0.00250 -0.00037 -0.00587
S36 -0.00234 0.00117 0.00042
Mn1 0.00006 -0.00092 -0.00063
Mn2 0.00186 -0.00421 0.00291
Mn3 -0.00042 0.00205 0.00279
Mn4 -0.00090 0.00100 -0.00164
Mn5 -0.00590 -0.00800 0.00896
Mn6 -0.00062 -0.00822 -0.08735
Mn7 -0.00124 0.00009 0.00023
Mn8 -0.00157 0.00097 0.00325

Mn6 moved by -0.00463 -0.00299 -0.01395
O1 0.00075 -0.00003 0.00228
O2 -0.00234 -0.00211 0.00319
O3 0.00034 -0.00171 -0.00061
O4 0.00858 0.00679 -0.00752
Si1 -0.00111 -0.00080 0.00091
Si2 -0.00084 0.00340 0.00604
Si3 -0.00092 0.00093 -0.00304
Si4 0.00385 -0.00197 0.01615
Si5 0.00247 0.00121 -0.00418
Si6 -0.00115 0.00013 -0.00063
Si7 -0.00534 0.00298 0.01305
Si8 0.00070 0.00037 -0.00245
Si9 -0.00233 0.00067 -0.00004
Si10 0.00028 0.00015 0.00064
Si11 -0.00197 -0.00471 0.00480
Si12 -0.02496 0.00421 0.00269
S1 0.00402 -0.00406 -0.00389
S2 -0.00062 0.00074 -0.00058
S3 -0.00023 -0.00249 0.00317
S4 0.00045 0.00126 0.00178
S5 0.00048 0.00301 0.00086
S6 0.00025 -0.00109 -0.00146
S7 -0.00139 -0.00075 -0.00285
S8 0.02158 -0.01355 -0.02921
S9 0.00336 0.00248 -0.01044
S10 0.00221 -0.00085 -0.00021
S11 0.00023 0.00141 -0.00438
S12 -0.00050 0.00044 0.00023
S13 -0.00068 0.00002 0.00036
S14 -0.00039 -0.00019 0.00068
S15 0.00258 -0.00225 0.00021
S16 0.00198 -0.00032 0.00088
S17 0.00479 -0.00309 -0.00311
S18 -0.00445 0.00300 0.00070
S19 0.00285 -0.00077 0.00052
S20 -0.00418 0.03103 -0.02473
S21 0.00061 -0.00074 -0.00007
S22 -0.00100 0.00088 0.00060
S23 0.00026 0.00172 0.00222
S24 -0.00011 -0.00027 0.00152
S25 0.00011 -0.00011 -0.00009
S26 -0.00121 0.00216 -0.00044
S27 -0.00346 0.00047 0.00027
S28 0.00265 -0.00452 -0.00274
S29 0.00183 -0.00229 -0.00003
S30 0.00106 -0.00044 -0.00082
S31 -0.02228 -0.01966 -0.04288
S32 0.00213 -0.00090 0.00281
S33 -0.00021 0.00089 0.00002
S34 0.00252 0.00019 -0.00138
S35 0.00076 0.00025 -0.00101
S36 -0.00170 0.00283 -0.00046
Mn1 -0.00121 0.00107 -0.00576
Mn2 0.00122 -0.00234 0.00109
Mn3 0.00062 -0.00173 -0.00411
Mn4 -0.00220 -0.00034 0.00209
Mn5 0.00459 0.00766 -0.01027
Mn6 0.00940 -0.00762 0.09936
Mn7 -0.00167 0.00007 -0.00003
Mn8 -0.00107 -0.00073 0.00031

Mn7 moved by 0.01500 -0.00002 0.00000
O1 0.00067 0.00022 0.00116
O2 -0.00110 -0.00029 0.00149
O3 -0.00218 -0.00192 0.00015
O4 0.00271 -0.00120 -0.00394
Si1 0.00013 -0.00130 0.00326
Si2 0.00365 0.00144 0.00005
Si3 -0.00131 0.00148 0.00012
Si4 -0.00050 0.00142 0.00140
Si5 0.00182 0.00089 -0.00103
Si6 -0.00213 -0.00122 0.00014
Si7 0.00200 0.00041 -0.00163
Si8 0.00190 0.00048 0.00011
Si9 0.01069 0.00374 -0.00133
Si10 -0.00684 0.01044 -0.00195
Si11 -0.01619 0.01289 0.00344
Si12 -0.00181 -0.00112 0.00081
S1 0.00332 -0.00098 0.00024
S2 -0.00118 0.00275 -0.00292
S3 -0.00103 -0.00136 0.00263
S4 0.00011 0.00097 0.00014
S5 -0.00031 0.00186 -0.00026
S6 0.00077 -0.00088 0.00069
S7 -0.00211 0.00023 0.00053
S8 0.00032 0.00088 -0.00061
S9 -0.00270 0.00136 -0.00142
S10 0.00193 -0.00172 -0.00140
S11 0.00224 -0.00151 -0.00228
S12 -0.00090 -0.00173 0.00035
S13 -0.00099 0.00070 0.00126
S14 0.00020 -0.00022 0.00073
S15 0.00161 -0.00173 -0.00124
S16 0.00204 -0.00026 -0.00035
S17 0.00298 -0.00099 0.00002
S18 -0.00447 0.00268 -0.00071
S19 0.00424 -0.00186 0.00127
S20 -0.00197 0.00915 -0.00335
S21 0.00241 -0.00321 0.00124
S22 0.01691 0.02527 -0.01109
S23 -0.00229 0.00269 0.00139
S24 -0.00166 0.00057 -0.00022
S25 0.00048 -0.00175 -0.00079
S26 0.00520 -0.00788 -0.00553
S27 -0.00406 0.00022 -0.00040
S28 0.00052 -0.00230 -0.00025
S29 0.00344 -0.01016 0.00463
S30 0.00064 -0.00137 -0.00166
S31 -0.00108 -0.00025 0.00005
S32 -0.00001 0.00184 0.00097
S33 0.00167 -0.00085 -0.00134
S34 0.00718 -0.00039 0.00493
S35 0.00141 0.00031 -0.00359
S36 0.03370 0.00410 0.02514
Mn1 -0.00015 0.00039 -0.00459
Mn2 0.00509 -0.00464 0.00077
Mn3 0.00030 0.00022 -0.00074
Mn4 -0.01012 -0.00408 -0.00128
Mn5 -0.00021 -0.00046 -0.00024
Mn6 0.00346 -0.00895 0.00474
Mn7 -0.05815 -0.02305 -0.00988
Mn8 -0.00029 0.00003 0.00216

Mn7 moved by -0.01500 0.00002 0.00000
O1 0.00127 0.00111 0.00046
O2 -0.00232 -0.00253 0.00296
O3 0.00279 0.00188 -0.00155
O4 0.00054 0.00686 -0.00437
Si1 -0.00055 -0.00014 0.00364
Si2 -0.00098 -0.00118 0.00249
Si3 -0.00091 0.00109 0.00106
Si4 0.00083 0.00203 0.00148
Si5 0.00222 0.00260 -0.00261
Si6 -0.00132 0.00029 0.00007
Si7 -0.00444 -0.00045 0.00784
Si8 0.00093 -0.00061 -0.00096
Si9 -0.01514 -0.00447 0.00163
Si10 0.00592 -0.01051 0.00647
Si11 0.01717 -0.01497 -0.00046
Si12 -0.00456 -0.00583 0.00078
S1 0.00328 0.00000 0.00088
S2 -0.00029 0.00126 -0.00261
S3 -0.00094 -0.00152 0.00319
S4 -0.00015 0.00129 -0.00006
S5 -0.00031 0.00190 -0.00112
S6 0.00089 -0.00053 0.00000
S7 -0.00106 -0.00018 0.00083
S8 0.00046 0.00063 -0.00061
S9 -0.00163 0.00136 -0.00148
S10 0.00193 -0.00195 -0.00158
S11 0.00137 -0.00203 -0.00277
S12 0.00064 -0.00108 -0.00011
S13 -0.00027 0.00008 -0.00185
S14 -0.00074 -0.00025 0.00006
S15 0.00075 -0.00210 -0.00089
S16 0.00225 -0.00047 -0.00021
S17 0.00237 -0.00115 -0.00449
S18 -0.00438 0.00216 -0.00026
S19 0.00158 0.00033 -0.00084
S20 -0.00002 0.00841 -0.00627
S21 -0.00182 0.00248 -0.00165
S22 -0.01875 -0.02422 0.01343
S23 0.00287 0.00064 0.00361
S24 0.00132 -0.00082 0.00221
S25 -0.00006 0.00204 -0.00099
S26 -0.00763 0.01266 0.00308
S27 -0.00327 0.00091 -0.00078
S28 0.00417 -0.00396 -0.00251
S29 0.00066 0.00482 -0.00555
S30 0.00116 0.00100 0.00062
S31 -0.00025 0.00020 0.00043
S32 -0.00022 0.00178 0.00140
S33 -0.00238 0.00179 0.00259
S34 -0.00493 0.00035 -0.00327
S35 0.00186 -0.00043 -0.00329
S36 -0.03680 0.00021 -0.02366
Mn1 -0.00100 -0.00023 -0.00176
Mn2 -0.00204 -0.00191 0.00324
Mn3 -0.00011 0.00011 -0.00054
Mn4 0.00702 0.00475 0.00168
Mn5 -0.00115 0.00002 -0.00093
Mn6 0.00201 -0.00790 0.00453
Mn7 0.05447 0.02423 0.00795
Mn8 -0.00233 0.00019 0.00140

Mn7 moved by 0.00208 0.01485 0.00002
O1 0.00111 0.00085 0.00075
O2 -0.00167 -0.00094 0.00144
O3 -0.00550 -0.00345 0.00060
O4 -0.00129 -0.00083 -0.00416
Si1 -0.00087 0.00061 0.00351
Si2 0.00238 0.00308 -0.00096
Si3 -0.00248 0.00128 0.00047
Si4 0.00026 0.00241 0.00045
Si5 0.00165 0.00241 -0.00030
Si6 0.00047 -0.00140 0.00183
Si7 -0.00882 -0.00914 0.00698
Si8 0.00206 -0.00118 0.00060
Si9 0.01614 -0.00420 0.00343
Si10 0.00924 -0.02048 0.00249
Si11 0.00876 0.00536 0.01211
Si12 -0.00140 0.00046 0.00028
S1 0.00315 -0.00144 0.00012
S2 -0.00022 0.00070 -0.00282
S3 -0.00102 -0.00124 0.00247
S4 0.00108 0.00067 0.00080
S5 -0.00009 0.00179 -0.00004
S6 0.00101 -0.00107 0.00076
S7 -0.00162 -0.00040 0.00118
S8 0.00058 0.00025 -0.00025
S9 -0.00211 0.00017 -0.00140
S10 0.00224 -0.00208 -0.00147
S11 0.00229 -0.00216 -0.00164
S12 -0.00082 -0.00041 0.00007
S13 -0.00153 0.00026 -0.00179
S14 -0.00038 0.00011 0.00061
S15 0.00160 -0.00209 -0.00150
S16 0.00229 -0.00070 -0.00044
S17 0.00251 0.00163 -0.00193
S18 -0.00434 0.00134 -0.00049
S19 0.00091 0.00205 -0.00015
S20 0.00081 0.00940 -0.00715
S21 0.00023 -0.00269 0.00033
S22 0.02262 0.04848 -0.02598
S23 -0.00155 0.00340 0.00105
S24 -0.00036 0.00080 0.00036
S25 -0.00206 0.00306 -0.00110
S26 -0.00895 0.01607 0.00515
S27 -0.00355 0.00141 -0.00167
S28 0.00109 0.00106 0.00009
S29 -0.00501 0.02593 -0.02733
S30 0.00089 -0.00089 -0.00145
S31 -0.00092 -0.00058 0.00028
S32 -0.00002 0.00084 0.00148
S33 -0.00125 0.00114 -0.00051
S34 0.00404 0.00670 -0.00301
S35 0.00256 -0.00118 -0.00351
S36 0.00676 0.00960 0.00719
Mn1 0.00000 -0.00103 -0.00234
Mn2 -0.00074 -0.00059 0.00378
Mn3 0.00025 0.00064 -0.00127
Mn4 -0.00704 -0.00460 -0.00549
Mn5 -0.00089 0.00077 -0.00050
Mn6 0.00227 -0.00730 0.00459
Mn7 -0.03190 -0.08685 0.03500
Mn8 -0.00286 0.00416 0.00042

Mn7 moved by -0.00208 -0.01485 -0.00002
O1 0.00084 0.00048 0.00086
O2 -0.00175 -0.00188 0.00302
O3 0.00612 0.00341 -0.00199
O4 0.00453 0.00650 -0.00416
Si1 0.00046 -0.00205 0.00338
Si2 0.00029 -0.00282 0.00349
Si3 0.00026 0.00128 0.00072
Si4 0.00008 0.00103 0.00243
Si5 0.00240 0.00108 -0.00335
Si6 -0.00391 0.00046 -0.00162
Si7 0.00635 0.00903 -0.00078
Si8 0.00079 0.00106 -0.00139
Si9 -0.02061 0.00357 -0.00325
Si10 -0.01013 0.02036 0.00204
Si11 -0.00770 -0.00745 -0.00892
Si12 -0.00496 -0.00741 0.00132
S1 0.00345 0.00046 0.00100
S2 -0.00124 0.00330 -0.00271
S3 -0.00095 -0.00165 0.00335
S4 -0.00112 0.00159 -0.00071
S5 -0.00053 0.00197 -0.00134
S6 0.00065 -0.00034 -0.00007
S7 -0.00155 0.00045 0.00018
S8 0.00020 0.00126 -0.00097
S9 -0.00223 0.00255 -0.00150
S10 0.00163 -0.00160 -0.00151
S11 0.00132 -0.00139 -0.00341
S12 0.00056 -0.00240 0.00017
S13 0.00027 0.00051 0.00120
S14 -0.00017 -0.00058 0.00018
S15 0.00077 -0.00174 -0.00064
S16 0.00201 -0.00003 -0.00012
S17 0.00285 -0.00377 -0.00255
S18 -0.00450 0.00350 -0.00047
S19 0.00491 -0.00356 0.00059
S20 -0.00279 0.00816 -0.00248
S21 0.00038 0.00193 -0.00072
S22 -0.02600 -0.04862 0.02954
S23 0.00209 -0.00007 0.00396
S24 0.00001 -0.00106 0.00160
S25 0.00246 -0.00279 -0.00067
S26 0.00676 -0.01122 -0.00774
S27 -0.00379 -0.00029 0.00047
S28 0.00363 -0.00732 -0.00283
S29 0.00867 -0.03045 0.02486
S30 0.00091 0.00053 0.00042
S31 -0.00041 0.00053 0.00020
S32 -0.00021 0.00278 0.00089
S33 0.00054 -0.00019 0.00178
S34 -0.00179 -0.00656 0.00474
S35 0.00072 0.00107 -0.00337
S36 -0.01091 -0.00572 -0.00727
Mn1 -0.00115 0.00119 -0.00400
Mn2 0.00379 -0.00596 0.00023
Mn3 -0.00006 -0.00031 -0.00001
Mn4 0.00396 0.00531 0.00589
Mn5 -0.00047 -0.00122 -0.00066
Mn6 0.00319 -0.00954 0.00468
Mn7 0.03087 0.08859 -0.03511
Mn8 0.00024 -0.00395 0.00313

Mn7 moved by 0.00463 0.00299 0.01395
O1 0.00216 0.00207 -0.00035
O2 -0.00181 -0.00132 0.00080
O3 0.00241 0.00073 -0.00033
O4 -0.00166 -0.00645 -0.00116
Si1 -0.00034 -0.00071 0.00515
Si2 0.00150 -0.00033 0.00241
Si3 -0.00038 0.00069 0.00271
Si4 0.00075 0.00074 0.00134
Si5 0.00268 0.00093 -0.00228
Si6 -0.00092 0.00254 0.00637
Si7 -0.00812 -0.00381 0.01004
Si8 -0.00220 -0.00101 -0.00018
Si9 -0.00547 0.00068 -0.00690
Si10 -0.00187 0.00074 0.02447
Si11 -0.00112 0.02149 0.01401
Si12 -0.00040 0.00121 -0.00393
S1 0.00306 -0.00083 0.00081
S2 -0.00021 0.00067 -0.00257
S3 -0.00093 -0.00210 0.00283
S4 -0.00121 0.00161 -0.00151
S5 -0.00072 0.00229 -0.00149
S6 0.00061 -0.00065 0.00012
S7 -0.00183 0.00050 0.00056
S8 0.00031 0.00097 -0.00124
S9 -0.00224 0.00115 -0.00130
S10 0.00173 -0.00203 -0.00198
S11 0.00135 0.00043 -0.00398
S12 0.00021 -0.00008 0.00030
S13 -0.00145 -0.00024 -0.00350
S14 -0.00128 -0.00070 -0.00128
S15 0.00124 -0.00211 -0.00104
S16 0.00218 -0.00030 -0.00064
S17 0.00415 -0.00064 -0.00485
S18 -0.00461 0.00386 -0.00131
S19 0.00195 -0.00357 -0.00377
S20 0.00062 0.00842 -0.00800
S21 0.00223 -0.00015 0.00014
S22 -0.00067 -0.00723 0.00906
S23 -0.00073 0.00099 0.00480
S24 -0.00029 -0.00017 0.00092
S25 0.00292 0.00032 -0.00433
S26 -0.00636 0.01189 0.00957
S27 -0.00242 0.00029 -0.00214
S28 0.00419 -0.00145 -0.00040
S29 0.00594 -0.02495 0.02669
S30 0.00139 -0.00263 -0.00172
S31 -0.00116 -0.00076 0.00129
S32 -0.00015 0.00084 0.00233
S33 0.00021 0.00004 -0.00322
S34 0.00688 0.00032 -0.00255
S35 0.00067 0.00071 -0.00311
S36 0.03828 0.00661 0.03413
Mn1 -0.00124 0.00109 0.00144
Mn2 -0.00235 0.00046 0.00588
Mn3 0.00008 -0.00032 0.00211
Mn4 -0.00612 -0.00760 0.00964
Mn5 -0.00038 -0.00003 -0.00353
Mn6 0.00211 -0.00729 0.00480
Mn7 -0.03343 0.00904 -0.11512
Mn8 0.00224 -0.00484 0.00499

Mn7 moved by -0.00463 -0.00299 -0.01395
O1 -0.00021 -0.00074 0.00196
O2 -0.00160 -0.00149 0.00365
O3 -0.00179 -0.00078 -0.00106
O4 0.00491 0.01207 -0.00714
Si1 -0.00007 -0.00073 0.00174
Si2 0.00116 0.00059 0.00012
Si3 -0.00184 0.00187 -0.00152
Si4 -0.00042 0.00270 0.00152
Si5 0.00137 0.00256 -0.00135
Si6 -0.00252 -0.00350 -0.00616
Si7 0.00565 0.00373 -0.00385
Si8 0.00505 0.00089 -0.00061
Si9 0.00113 -0.00126 0.00714
Si10 0.00109 -0.00081 -0.02035
Si11 0.00216 -0.02332 -0.01082
Si12 -0.00597 -0.00815 0.00553
S1 0.00354 -0.00015 0.00031
S2 -0.00126 0.00335 -0.00295
S3 -0.00104 -0.00078 0.00299
S4 0.00117 0.00065 0.00160
S5 0.00010 0.00147 0.00011
S6 0.00105 -0.00076 0.00057
S7 -0.00134 -0.00044 0.00081
S8 0.00047 0.00054 0.00003
S9 -0.00209 0.00157 -0.00160
S10 0.00214 -0.00165 -0.00100
S11 0.00226 -0.00396 -0.00107
S12 -0.00047 -0.00273 -0.00006
S13 0.00019 0.00102 0.00291
S14 0.00073 0.00024 0.00207
S15 0.00113 -0.00172 -0.00110
S16 0.00211 -0.00043 0.00008
S17 0.00121 -0.00150 0.00039
S18 -0.00424 0.00098 0.00035
S19 0.00387 0.00207 0.00422
S20 -0.00261 0.00914 -0.00161
S21 -0.00164 -0.00059 -0.00054
S22 -0.00073 0.00943 -0.00756
S23 0.00129 0.00234 0.00019
S24 -0.00006 -0.00010 0.00104
S25 -0.00252 -0.00003 0.00255
S26 0.00438 -0.00741 -0.01228
S27 -0.00493 0.00083 0.00095
S28 0.00050 -0.00480 -0.00234
S29 -0.00210 0.02112 -0.02896
S30 0.00041 0.00226 0.00069
S31 -0.00017 0.00072 -0.00081
S32 -0.00009 0.00278 0.00004
S33 -0.00091 0.00090 0.00449
S34 -0.00454 -0.00033 0.00422
S35 0.00261 -0.00083 -0.00378
S36 -0.03988 -0.00209 -0.03180
Mn1 0.00009 -0.00093 -0.00779
Mn2 0.00540 -0.00702 -0.00189
Mn3 0.00011 0.00065 -0.00339
Mn4 0.00301 0.00816 -0.00908
Mn5 -0.00098 -0.00042 0.00237
Mn6 0.00335 -0.00956 0.00447
Mn7 0.02724 -0.01068 0.11483
Mn8 -0.00487 0.00505 -0.00145

Mn8 moved by 0.01500 -0.00002 0.00000
O1 -0.00281 -0.00249 0.00163
O2 -0.00160 -0.00749 0.00349
O3 0.00092 0.00066 -0.00077
O4 0.00105 0.00277 -0.00488
Si1 0.00752 -0.01456 0.01202
Si2 0.00161 -0.00134 0.00176
Si3 0.00945 0.00302 0.00466
Si4 0.00133 0.00191 0.00123
Si5 -0.01029 0.01407 0.00233
Si6 0.00105 0.00062 -0.00170
Si7 -0.00175 -0.00044 0.00331
Si8 0.00655 0.00236 -0.00003
Si9 -0.00385 -0.00079 -0.00054
Si10 0.00312 -0.00686 -0.00220
Si11 0.00033 -0.00061 0.00233
Si12 -0.00093 -0.00451 0.00405
S1 0.00273 -0.00079 -0.00010
S2 -0.00347 0.00710 -0.00445
S3 -0.00094 -0.00240 0.00326
S4 0.01403 0.00958 0.01930
S5 -0.00128 0.00230 -0.00197
S6 0.00060 -0.00021 0.00027
S7 -0.00216 0.00028 0.00100
S8 0.00065 0.00093 -0.00042
S9 -0.00230 0.00217 -0.00026
S10 -0.00065 -0.00043 -0.00327
S11 0.00201 -0.00152 -0.00227
S12 0.00038 -0.00047 -0.00100
S13 -0.00148 0.00060 -0.00023
S14 -0.00003 -0.00018 0.00117
S15 0.00214 -0.00373 -0.00245
S16 0.00784 0.00155 -0.00223
S17 0.00276 -0.00103 -0.00228
S18 0.03107 0.02077 -0.01666
S19 0.00244 0.00049 0.00123
S20 -0.00084 0.00851 -0.00457
S21 0.00066 0.00097 -0.00135
S22 0.00005 0.00130 0.00043
S23 0.00015 0.00146 0.00342
S24 -0.00068 -0.00079 0.00105
S25 -0.00268 0.00113 -0.00033
S26 -0.00369 0.00489 -0.00052
S27 -0.00479 0.00075 -0.00095
S28 0.00267 -0.00300 -0.00122
S29 0.01133 -0.02334 0.01496
S30 0.00032 -0.00001 -0.00074
S31 -0.00319 0.00008 0.00046
S32 -0.00041 0.00146 0.00059
S33 -0.00024 0.00050 0.00052
S34 0.00163 -0.00019 0.00006
S35 0.03921 -0.01614 -0.03519
S36 -0.00208 0.00178 -0.00084
Mn1 0.00007 -0.00047 -0.00392
Mn2 0.00301 -0.00537 0.00266
Mn3 -0.00903 -0.00384 -0.00361
Mn4 -0.00155 0.00008 0.00071
Mn5 0.00276 -0.00347 -0.00588
Mn6 0.00311 -0.00763 0.00407
Mn7 -0.00044 -0.00163 0.00395
Mn8 -0.10138 0.02164 0.01089

Mn8 moved by -0.01500 0.00002 0.00000
O1 0.00474 0.00381 0.00000
O2 -0.00183 0.00467 0.00097
O3 -0.00026 -0.00069 -0.00063
O4 0.00220 0.00290 -0.00343
Si1 -0.00802 0.01321 -0.00510
Si2 0.00105 0.00160 0.00079
Si3 -0.01162 -0.00049 -0.00358
Si4 -0.00099 0.00153 0.00164
Si5 0.01433 -0.01060 -0.00595
Si6 -0.00450 -0.00155 0.00191
Si7 -0.00069 0.00036 0.00288
Si8 -0.00368 -0.00248 -0.00077
Si9 -0.00059 0.00019 0.00073
Si10 -0.00404 0.00674 0.00669
Si11 0.00064 -0.00143 0.00071
Si12 -0.00544 -0.00247 -0.00242
S1 0.00386 -0.00019 0.00122
S2 0.00200 -0.00306 -0.00109
S3 -0.00103 -0.00049 0.00256
S4 -0.01428 -0.00750 -0.01992
S5 0.00064 0.00147 0.00056
S6 0.00105 -0.00120 0.00041
S7 -0.00100 -0.00023 0.00036
S8 0.00014 0.00058 -0.00079
S9 -0.00203 0.00055 -0.00264
S10 0.00451 -0.00325 0.00029
S11 0.00160 -0.00203 -0.00278
S12 -0.00065 -0.00234 0.00124
S13 0.00022 0.00018 -0.00035
S14 -0.00051 -0.00029 -0.00038
S15 0.00023 -0.00010 0.00031
S16 -0.00353 -0.00228 0.00167
S17 0.00260 -0.00111 -0.00218
S18 -0.03900 -0.01469 0.01482
S19 0.00338 -0.00200 -0.00080
S20 -0.00114 0.00905 -0.00505
S21 -0.00006 -0.00172 0.00097
S22 -0.00169 0.00054 0.00139
S23 0.00038 0.00187 0.00157
S24 0.00033 0.00053 0.00091
S25 0.00306 -0.00083 -0.00146
S26 0.00121 0.00010 -0.00166
S27 -0.00256 0.00038 -0.00024
S28 0.00203 -0.00326 -0.00152
S29 -0.00757 0.01781 -0.01589
S30 0.00148 -0.00036 -0.00028
S31 0.00185 -0.00012 0.00003
S32 0.00017 0.00216 0.00176
S33 -0.00046 0.00045 0.00073
S34 0.00071 0.00012 0.00155
S35 -0.03755 0.01726 0.03012
S36 -0.00196 0.00222 0.00081
Mn1 -0.00122 0.00063 -0.00244
Mn2 0.00006 -0.00119 0.00135
Mn3 0.00921 0.00413 0.00240
Mn4 -0.00155 0.00058 -0.00027
Mn5 -0.00412 0.00299 0.00469
Mn6 0.00235 -0.00921 0.00520
Mn7 -0.00246 0.00180 -0.00378
Mn8 0.09997 -0.02324 -0.00780

Mn8 moved by 0.00208 0.01485 0.00002
O1 0.00137 0.00220 -0.00013
O2 -0.00495 -0.00987 0.00508
O3 -0.00069 -0.00193 0.00033
O4 0.00307 0.00539 -0.00544
Si1 -0.00909 0.00340 0.00327
Si2 0.00181 0.00151 0.00103
Si3 0.00528 -0.00165 -0.00094
Si4 0.00079 0.00188 0.00147
Si5 0.00250 0.02181 -0.00250
Si6 -0.00057 0.00702 -0.00019
Si7 -0.00092 0.00048 0.00224
Si8 -0.00087 0.00014 0.00014
Si9 -0.00157 0.00094 -0.00148
Si10 -0.00578 0.01214 0.00919
Si11 -0.00032 -0.00337 0.00142
Si12 -0.00398 -0.00530 0.00387
S1 0.00312 -0.00077 -0.00005
S2 0.00006 0.00075 -0.00318
S3 -0.00063 -0.00215 0.00314
S4 0.00737 0.00997 0.01656
S5 -0.00223 0.00239 -0.00175
S6 0.00048 -0.00051 0.00010
S7 -0.00186 -0.00021 0.00058
S8 0.00025 0.00119 -0.00001
S9 -0.00223 0.00094 -0.00215
S10 0.00241 0.00018 0.00052
S11 0.00229 -0.00241 -0.00134
S12 0.00150 -0.00119 -0.00058
S13 -0.00065 -0.00087 -0.00050
S14 -0.00032 -0.00113 -0.00005
S15 0.00017 -0.00408 -0.00237
S16 0.00522 -0.00180 0.00015
S17 0.00271 -0.00130 -0.00197
S18 0.02385 0.02446 -0.01327
S19 0.00333 -0.00436 -0.00195
S20 -0.00135 0.00915 -0.00505
S21 0.00213 -0.00008 -0.00172
S22 -0.00121 0.00004 0.00184
S23 -0.00038 0.00171 0.00399
S24 -0.00100 -0.00069 0.00123
S25 0.00295 -0.00067 -0.00278
S26 0.00097 -0.00194 -0.00180
S27 -0.00315 -0.00061 -0.00076
S28 0.00238 -0.00312 -0.00100
S29 -0.01769 0.03030 -0.02655
S30 0.00102 0.00010 -0.00069
S31 -0.00070 0.00035 -0.00098
S32 -0.00073 0.00193 0.00012
S33 -0.00028 0.00053 0.00109
S34 0.00082 0.00009 0.00174
S35 -0.01152 0.00380 0.00729
S36 -0.00179 0.00224 0.00138
Mn1 -0.00075 0.00120 -0.00240
Mn2 0.00004 -0.00054 0.00236
Mn3 -0.00540 -0.00390 -0.00974
Mn4 -0.00169 0.00148 -0.00074
Mn5 -0.00110 0.00173 0.00168
Mn6 0.00349 -0.00918 0.00542
Mn7 -0.00138 0.00391 -0.00549
Mn8 0.00542 -0.09168 0.02232

Mn8 moved by -0.00208 -0.01485 -0.00002
O1 0.00055 -0.00089 0.00175
O2 0.00152 0.00711 -0.00063
O3 0.00135 0.00190 -0.00173
O4 0.00018 0.00027 -0.00286
Si1 0.00860 -0.00491 0.00371
Si2 0.00085 -0.00126 0.00152
Si3 -0.00743 0.00420 0.00212
Si4 -0.00045 0.00156 0.00141
Si5 0.00170 -0.01816 -0.00125
Si6 -0.00287 -0.00799 0.00039
Si7 -0.00152 -0.00055 0.00395
Si8 0.00373 -0.00025 -0.00095
Si9 -0.00287 -0.00154 0.00168
Si10 0.00498 -0.01233 -0.00469
Si11 0.00129 0.00134 0.00162
Si12 -0.00238 -0.00166 -0.00226
S1 0.00347 -0.00021 0.00117
S2 -0.00153 0.00329 -0.00237
S3 -0.00134 -0.00074 0.00268
S4 -0.00745 -0.00749 -0.01653
S5 0.00160 0.00137 0.00035
S6 0.00117 -0.00090 0.00058
S7 -0.00130 0.00026 0.00078
S8 0.00053 0.00032 -0.00120
S9 -0.00211 0.00178 -0.00075
S10 0.00145 -0.00384 -0.00352
S11 0.00131 -0.00113 -0.00371
S12 -0.00174 -0.00162 0.00082
S13 -0.00061 0.00166 -0.00008
S14 -0.00022 0.00067 0.00084
S15 0.00218 0.00023 0.00024
S16 -0.00090 0.00108 -0.00072
S17 0.00264 -0.00084 -0.00250
S18 -0.03130 -0.01862 0.01139
S19 0.00248 0.00285 0.00240
S20 -0.00064 0.00841 -0.00457
S21 -0.00153 -0.00067 0.00134
S22 -0.00043 0.00180 -0.00002
S23 0.00091 0.00162 0.00100
S24 0.00065 0.00044 0.00073
S25 -0.00256 0.00095 0.00100
S26 -0.00344 0.00692 -0.00038
S27 -0.00420 0.00173 -0.00043
S28 0.00232 -0.00314 -0.00175
S29 0.02283 -0.03688 0.02679
S30 0.00078 -0.00046 -0.00034
S31 -0.00064 -0.00040 0.00147
S32 0.00049 0.00170 0.00223
S33 -0.00041 0.00042 0.00016
S34 0.00152 -0.00017 -0.00014
S35 0.01475 -0.00416 -0.01418
S36 -0.00225 0.00175 -0.00142
Mn1 -0.00039 -0.00104 -0.00395
Mn2 0.00303 -0.00602 0.00166
Mn3 0.00560 0.00418 0.00844
Mn4 -0.00140 -0.00082 0.00118
Mn5 -0.00025 -0.00220 -0.00288
Mn6 0.00197 -0.00766 0.00385
Mn7 -0.00152 -0.00376 0.00565
Mn8 -0.01078 0.09248 -0.01913

Mn8 moved by 0.00463 0.00299 0.01395
O1 -0.00626 -0.00439 0.00427
O2 -0.00175 -0.00056 0.00222
O3 0.00096 0.00064 -0.00159
O4 0.00161 0.00319 -0.00551
Si1 -0.00188 0.00219 -0.00990
Si2 0.00093 0.00061 0.00338
Si3 0.02244 -0.00188 -0.00037
Si4 0.00122 0.00150 0.00388
Si5 0.00335 0.00058 -0.00646
Si6 -0.00159 -0.00090 0.00043
Si7 -0.00199 -0.00038 0.00447
Si8 0.00442 0.00321 -0.00420
Si9 -0.00291 -0.00085 0.00078
Si10 0.00169 -0.00470 -0.00909
Si11 0.00097 -0.00126 0.00343
Si12 -0.00292 -0.00294 0.00433
S1 0.00291 -0.00141 -0.00068
S2 0.00013 -0.00024 -0.00113
S3 -0.00061 -0.00334 0.00339
S4 0.01798 0.01980 0.04859
S5 -0.00347 0.00358 -0.00320
S6 -0.00016 -0.00039 -0.00086
S7 -0.00143 0.00002 -0.00041
S8 0.00122 0.00049 -0.00308
S9 -0.00220 0.00089 -0.00252
S10 0.00012 0.00129 0.00287
S11 0.00172 -0.00037 -0.00460
S12 -0.00050 -0.00053 0.00018
S13 -0.00029 0.00041 0.00005
S14 -0.00013 -0.00007 0.00083
S15 0.00158 -0.00193 0.00041
S16 0.00214 0.00042 0.00298
S17 0.00263 -0.00078 -0.00278
S18 -0.00600 0.00328 0.00610
S19 0.00309 0.00084 0.00157
S20 -0.00084 0.00847 -0.00524
S21 -0.00074 -0.00139 -0.00054
S22 -0.00061 0.00136 0.00019
S23 0.00045 0.00230 0.00259
S24 0.00031 -0.00014 0.00204
S25 -0.00143 0.00021 0.00157
S26 -0.00351 0.00568 0.00016
S27 -0.00404 -0.00006 -0.00003
S28 0.00251 -0.00312 -0.00158
S29 0.01493 -0.02772 0.02392
S30 0.00066 -0.00017 -0.00086
S31 -0.00129 -0.00010 -0.00108
S32 -0.00084 0.00104 -0.00021
S33 -0.00040 0.00068 0.00021
S34 0.00137 0.00011 -0.00018
S35 -0.01910 0.00732 0.01924
S36 -0.00221 0.00198 -0.00093
Mn1 -0.00038 -0.00004 -0.00334
Mn2 0.00239 -0.00326 0.00011
Mn3 -0.00623 -0.00850 0.00721
Mn4 -0.00108 -0.00060 0.00125
Mn5 -0.00085 0.00113 0.00219
Mn6 0.00258 -0.00732 0.00602
Mn7 -0.00080 -0.00096 0.00343
Mn8 -0.01785 0.00711 -0.09391

Mn8 moved by -0.00463 -0.00299 -0.01395
O1 0.00825 0.00576 -0.00268
O2 -0.00167 -0.00222 0.00223
O3 -0.00031 -0.00068 0.00021
O4 0.00164 0.00248 -0.00281
Si1 0.00154 -0.00364 0.01685
Si2 0.00174 -0.00034 -0.00083
Si3 -0.02475 0.00439 0.00144
Si4 -0.00087 0.00195 -0.00101
Si5 0.00072 0.00282 0.00276
Si6 -0.00186 -0.00005 -0.00021
Si7 -0.00047 0.00030 0.00172
Si8 -0.00158 -0.00335 0.00343
Si9 -0.00154 0.00025 -0.00062
Si10 -0.00255 0.00463 0.01356
Si11 0.00001 -0.00079 -0.00039
Si12 -0.00343 -0.00403 -0.00268
S1 0.00368 0.00043 0.00180
S2 -0.00161 0.00427 -0.00441
S3 -0.00136 0.00044 0.00243
S4 -0.02022 -0.01848 -0.05192
S5 0.00283 0.00020 0.00180
S6 0.00182 -0.00101 0.00154
S7 -0.00174 0.00003 0.00178
S8 -0.00044 0.00101 0.00188
S9 -0.00213 0.00183 -0.00038
S10 0.00376 -0.00498 -0.00586
S11 0.00189 -0.00320 -0.00044
S12 0.00024 -0.00225 0.00005
S13 -0.00096 0.00037 -0.00064
S14 -0.00042 -0.00040 -0.00004
S15 0.00079 -0.00190 -0.00252
S16 0.00215 -0.00115 -0.00354
S17 0.00272 -0.00135 -0.00168
S18 -0.00314 0.00132 -0.00689
S19 0.00273 -0.00234 -0.00113
S20 -0.00115 0.00909 -0.00438
S21 0.00136 0.00064 0.00013
S22 -0.00102 0.00048 0.00164
S23 0.00008 0.00103 0.00242
S24 -0.00067 -0.00012 -0.00008
S25 0.00182 0.00007 -0.00336
S26 0.00101 -0.00069 -0.00234
S27 -0.00331 0.00118 -0.00117
S28 0.00220 -0.00314 -0.00116
S29 -0.01080 0.02186 -0.02504
S30 0.00114 -0.00020 -0.00017
S31 -0.00006 0.00006 0.00156
S32 0.00057 0.00255 0.00255
S33 -0.00029 0.00027 0.00105
S34 0.00098 -0.00018 0.00178
S35 0.02193 -0.00735 -0.02620
S36 -0.00183 0.00202 0.00090
Mn1 -0.00076 0.00020 -0.00300
Mn2 0.00068 -0.00329 0.00391
Mn3 0.00648 0.00893 -0.00860
Mn4 -0.00202 0.00126 -0.00081
Mn5 -0.00051 -0.00160 -0.00338
Mn6 0.00289 -0.00952 0.00325
Mn7 -0.00210 0.00112 -0.00327
Mn8 0.01795 -0.00500 0.10098
```

### The modes' shifts

Each relaxed mode's eigenvector was applied to the two cells' dynamical matrices, which gives its frequency in each to first order and keeps the modes paired. The bulk modulus from the two cells is 0.4756/0.02400 = 19.8 GPa. For the highest mode the slope is (1115.76 − 1111.34)/0.4756 = 9.30 cm⁻¹ per GPa, and its Grüneisen parameter, the modulus times the slope over the frequency, is 19.8 × 9.30/1113.9 = 0.17. An error bar is half the difference between the slopes from squeezing and from stretching, so it holds both the noise and the curvature.

| cm⁻¹ | Symmetry | Squeezed | Stretched | Slope (cm⁻¹ per GPa) | Grüneisen parameter | Kinetic energy and motion |
| --- | --- | --- | --- | --- | --- | --- |
| 19.68 | A | 20.40 | 19.65 | 1.58 ± 1.50 | 1.60 | S 68% |
| 24.19 | A | 24.65 | 24.94 | -0.61 ± 2.56 | -0.50 | S 67% |
| 32.99 | A | 32.92 | 33.49 | -1.20 ± 0.91 | -0.72 | S 58%, Mn 23% |
| 34.19 | A | 34.87 | 34.08 | 1.65 ± 1.19 | 0.96 | S 66% |
| 39.61 | A | 40.09 | 39.46 | 1.33 ± 0.70 | 0.66 | S 61%, Mn 23% |
| 43.08 | A | 43.64 | 43.09 | 1.16 ± 1.21 | 0.53 | S 64%, Mn 16% |
| 43.66 | A | 43.95 | 43.82 | 0.29 ± 0.94 | 0.13 | S 71%, Mn 18% |
| 48.35 | A | 48.66 | 48.49 | 0.37 ± 0.94 | 0.15 | S 68%, Mn 21% |
| 48.97 | A | 49.65 | 48.72 | 1.95 ± 0.93 | 0.79 | S 60%, Mn 31% |
| 53.71 | A | 54.04 | 53.80 | 0.49 ± 0.88 | 0.18 | S 62%, Mn 29% |
| 55.31 | A | 55.67 | 55.18 | 1.02 ± 0.51 | 0.36 | S 56%, Mn 33% |
| 58.88 | A | 60.14 | 57.88 | 4.76 ± 0.57 | 1.60 | S 65%, Mn 25% |
| 60.69 | A | 60.70 | 60.89 | -0.39 ± 0.44 | -0.13 | S 46%, Mn 46% |
| 63.29 | A | 63.60 | 63.44 | 0.34 ± 0.97 | 0.11 | S 63%, Mn 31% |
| 65.06 | A | 65.36 | 65.01 | 0.74 ± 0.54 | 0.22 | S 53%, Mn 40% |
| 67.34 | A | 68.29 | 66.74 | 3.27 ± 0.75 | 0.96 | S 72%, Mn 18% |
| 68.10 | A | 69.04 | 67.42 | 3.41 ± 0.59 | 0.99 | S 62%, Mn 28% |
| 71.16 | A | 72.06 | 70.69 | 2.88 ± 0.89 | 0.80 | S 72%, Mn 24% |
| 73.73 | A | 74.88 | 72.97 | 4.01 ± 0.83 | 1.08 | S 67%, Mn 28% |
| 74.02 | A | 75.28 | 73.14 | 4.49 ± 0.81 | 1.20 | S 67%, Mn 26% |
| 75.82 | A | 76.25 | 75.79 | 0.96 ± 0.86 | 0.25 | S 55%, Mn 39% |
| 78.67 | A | 79.26 | 78.26 | 2.11 ± 0.41 | 0.53 | S 54%, Mn 36% |
| 80.90 | A | 82.03 | 80.18 | 3.90 ± 0.87 | 0.96 | S 51%, Mn 42% |
| 83.09 | A | 83.92 | 82.48 | 3.03 ± 0.47 | 0.72 | S 69%, Mn 22% |
| 85.60 | A | 86.49 | 85.03 | 3.08 ± 0.71 | 0.71 | S 64%, Mn 27% |
| 89.43 | A | 89.84 | 89.24 | 1.28 ± 0.48 | 0.28 | S 65%, Mn 28% |
| 90.67 | A | 91.57 | 90.09 | 3.12 ± 0.70 | 0.68 | S 56%, Mn 34% |
| 92.32 | A | 93.73 | 91.21 | 5.30 ± 0.63 | 1.14 | S 77%, Mn 15% |
| 93.30 | A | 94.00 | 92.78 | 2.56 ± 0.39 | 0.54 | S 63%, Mn 31% |
| 96.33 | A | 97.58 | 95.28 | 4.82 ± 0.46 | 0.99 | S 56%, Mn 36% |
| 97.56 | A | 98.46 | 96.82 | 3.45 ± 0.34 | 0.70 | S 60%, Mn 26% |
| 97.85 | A | 98.80 | 97.08 | 3.63 ± 0.39 | 0.74 | S 56%, Mn 33% |
| 100.45 | A | 101.60 | 99.53 | 4.34 ± 0.50 | 0.86 | S 63%, Mn 26% |
| 102.13 | A | 103.31 | 101.13 | 4.59 ± 0.41 | 0.89 | S 73%, Mn 16% |
| 105.85 | A | 107.09 | 104.82 | 4.77 ± 0.43 | 0.89 | S 77%, Mn 17% |
| 110.52 | A | 111.66 | 109.55 | 4.45 ± 0.40 | 0.80 | S 64%, Mn 24% |
| 113.66 | A | 114.14 | 113.32 | 1.72 ± 0.27 | 0.30 | S 62%, Mn 21% |
| 116.60 | A | 117.62 | 115.74 | 3.96 ± 0.35 | 0.67 | S 73% |
| 117.55 | A | 118.43 | 116.78 | 3.46 ± 0.27 | 0.58 | S 58%, Mn 26% |
| 119.52 | A | 120.75 | 118.42 | 4.89 ± 0.31 | 0.81 | S 64%, Mn 25% |
| 120.80 | A | 121.86 | 119.94 | 4.04 ± 0.45 | 0.66 | S 60%, Mn 23% |
| 123.19 | A | 124.51 | 122.02 | 5.24 ± 0.31 | 0.84 | S 67%, Mn 17% |
| 124.67 | A | 125.66 | 123.85 | 3.80 ± 0.39 | 0.60 | S 63%, Mn 21% |
| 127.43 | A | 128.75 | 126.29 | 5.17 ± 0.40 | 0.80 | S 55%, Mn 26% |
| 128.77 | A | 130.18 | 127.48 | 5.67 ± 0.30 | 0.87 | S 62%, Mn 21% |
| 131.27 | A | 132.89 | 129.75 | 6.59 ± 0.25 | 1.00 | S 60%, Mn 23% |
| 132.01 | A | 133.08 | 131.09 | 4.19 ± 0.33 | 0.63 | S 72% |
| 133.33 | A | 134.83 | 131.90 | 6.16 ± 0.20 | 0.91 | S 67%, Mn 25% |
| 136.55 | A | 137.75 | 135.47 | 4.78 ± 0.29 | 0.69 | S 64%, Mn 21% |
| 140.12 | A | 141.24 | 139.06 | 4.58 ± 0.15 | 0.65 | S 56%, Mn 30% |
| 141.32 | A | 141.99 | 140.75 | 2.62 ± 0.23 | 0.37 | S 60%, Si 17% |
| 144.92 | A | 145.96 | 144.02 | 4.09 ± 0.34 | 0.56 | S 70%, Si 15% |
| 146.71 | A | 147.95 | 145.57 | 5.01 ± 0.23 | 0.68 | S 62%, Si 18%, Mn 18% |
| 149.30 | A | 150.34 | 148.35 | 4.19 ± 0.19 | 0.56 | S 65%, Mn 17%, Si 16% |
| 150.93 | A | 152.30 | 149.65 | 5.56 ± 0.19 | 0.73 | S 69% |
| 151.40 | A | 153.01 | 149.91 | 6.51 ± 0.26 | 0.85 | S 71% |
| 154.11 | A | 155.16 | 153.14 | 4.24 ± 0.22 | 0.55 | S 70% |
| 158.61 | A | 159.28 | 157.95 | 2.79 ± 0.02 | 0.35 | S 60%, Mn 26% |
| 159.94 | A | 161.50 | 158.45 | 6.42 ± 0.16 | 0.80 | S 56%, Mn 31% |
| 162.60 | A | 162.99 | 162.23 | 1.60 ± 0.06 | 0.20 | S 55%, Mn 21%, Si 18% |
| 165.78 | A | 166.27 | 165.30 | 2.04 ± 0.06 | 0.24 | S 50%, Si 23%, Mn 22% |
| 169.98 | A | 170.94 | 169.07 | 3.94 ± 0.12 | 0.46 | S 62%, Mn 23% |
| 174.48 | A | 175.99 | 173.07 | 6.14 ± 0.27 | 0.70 | S 68%, Mn 15% |
| 179.22 | A | 180.21 | 178.28 | 4.05 ± 0.14 | 0.45 | S 54%, Mn 31% |
| 181.41 | A | 181.93 | 180.99 | 1.97 ± 0.21 | 0.22 | S 63%, Si 19%, Mn 16% |
| 185.01 | A | 185.81 | 184.20 | 3.40 ± 0.02 | 0.36 | S 58%, Mn 23%, Si 15% |
| 186.23 | A | 187.68 | 184.88 | 5.89 ± 0.23 | 0.63 | S 74% |
| 187.79 | A | 188.54 | 187.06 | 3.11 ± 0.07 | 0.33 | S 65%, Mn 17%, Si 15% |
| 192.73 | A | 193.78 | 191.76 | 4.23 ± 0.18 | 0.44 | S 75% |
| 192.94 | A | 193.89 | 192.02 | 3.95 ± 0.08 | 0.41 | S 60%, Mn 20%, Si 17% |
| 198.27 | A | 199.42 | 197.19 | 4.68 ± 0.17 | 0.47 | S 71% |
| 199.43 | A | 199.85 | 199.05 | 1.67 ± 0.10 | 0.17 | S 65%, Si 18% |
| 204.90 | A | 205.23 | 204.58 | 1.36 ± 0.03 | 0.13 | S 60%, Si 19%, Mn 17% |
| 206.36 | A | 207.00 | 205.75 | 2.64 ± 0.07 | 0.25 | S 69% |
| 208.06 | A | 208.70 | 207.47 | 2.58 ± 0.12 | 0.25 | S 64%, Si 17% |
| 210.69 | A | 211.43 | 209.99 | 3.04 ± 0.11 | 0.29 | S 62% |
| 212.87 | A | 214.05 | 211.80 | 4.71 ± 0.27 | 0.44 | S 65%, Mn 16% |
| 216.39 | A | 217.27 | 215.58 | 3.54 ± 0.15 | 0.32 | S 64%, Mn 20% |
| 217.50 | A | 218.56 | 216.44 | 4.46 ± 0.04 | 0.41 | S 67%, Mn 18% |
| 220.81 | A | 221.37 | 220.25 | 2.35 ± 0.03 | 0.21 | S 70% |
| 222.19 | A | 223.50 | 220.94 | 5.39 ± 0.15 | 0.48 | S 65%, Mn 17% |
| 225.06 | A | 225.76 | 224.37 | 2.91 ± 0.05 | 0.26 | S 73%, Si 15% |
| 227.67 | A | 228.30 | 227.08 | 2.57 ± 0.12 | 0.22 | S 63%, Si 16% |
| 231.76 | A | 232.33 | 231.24 | 2.28 ± 0.10 | 0.19 | S 67% |
| 234.54 | A | 235.59 | 233.53 | 4.33 ± 0.10 | 0.37 | S 66% |
| 237.30 | A | 238.36 | 236.30 | 4.33 ± 0.16 | 0.36 | S 58%, Mn 17%, Si 15% |
| 240.43 | A | 241.30 | 239.64 | 3.49 ± 0.18 | 0.29 | S 56%, Mn 16% |
| 241.35 | A | 242.15 | 240.60 | 3.25 ± 0.15 | 0.27 | S 69%, Si 15% |
| 243.10 | A | 244.09 | 242.18 | 4.03 ± 0.18 | 0.33 | S 68%, Si 16% |
| 246.10 | A | 247.65 | 244.64 | 6.33 ± 0.20 | 0.51 | S 65% |
| 248.32 | A | 249.31 | 247.40 | 4.01 ± 0.19 | 0.32 | S 60% |
| 249.42 | A | 249.79 | 249.08 | 1.48 ± 0.09 | 0.12 | S 46%, O 20%, Mn 18% |
| 251.66 | A | 252.30 | 251.08 | 2.57 ± 0.13 | 0.20 | S 47%, Mn 18%, Si 18% |
| 255.58 | A | 255.82 | 255.32 | 1.05 ± 0.02 | 0.08 | S 66%, Mn 16% |
| 260.72 | A | 261.25 | 260.17 | 2.29 ± 0.04 | 0.17 | S 59% |
| 262.26 | A | 262.77 | 261.76 | 2.11 ± 0.02 | 0.16 | S 67% |
| 265.62 | A | 266.49 | 264.73 | 3.70 ± 0.01 | 0.28 | S 68%, Mn 17% |
| 266.48 | A | 267.19 | 265.78 | 2.96 ± 0.03 | 0.22 | S 69%, Si 16% |
| 270.71 | A | 271.24 | 270.19 | 2.20 ± 0.04 | 0.16 | S 61%, Si 22% |
| 272.32 | A | 273.44 | 271.12 | 4.87 ± 0.16 | 0.35 | S 65%, Mn 25% |
| 279.16 | A | 279.54 | 278.77 | 1.62 ± 0.03 | 0.11 | S 54%, Si 17% |
| 286.08 | A | 286.80 | 285.38 | 2.99 ± 0.03 | 0.21 | S 73% |
| 287.08 | A | 287.50 | 286.70 | 1.68 ± 0.10 | 0.12 | S 58%, O 29% |
| 292.98 | A | 294.50 | 291.47 | 6.37 ± 0.06 | 0.43 | S 73%, Mn 15% |
| 294.48 | A | 295.61 | 293.34 | 4.76 ± 0.02 | 0.32 | S 76% |
| 300.52 | A | 301.85 | 299.14 | 5.70 ± 0.10 | 0.38 | S 63%, O 16% |
| 302.49 | A | 303.46 | 301.43 | 4.27 ± 0.15 | 0.28 | S 67%, O 16% |
| 306.92 | A | 306.70 | 307.23 | -1.13 ± 0.18 | -0.07 | S 49%, O 35% |
| 307.84 | A | 309.26 | 306.02 | 6.81 ± 0.81 | 0.44 | S 73%, Mn 16% |
| 309.51 | A | 310.92 | 308.01 | 6.11 ± 0.19 | 0.39 | S 63%, O 18% |
| 312.75 | A | 314.61 | 310.87 | 7.86 ± 0.03 | 0.50 | S 68%, O 16% |
| 316.32 | A | 317.88 | 314.56 | 6.98 ± 0.36 | 0.44 | S 64%, O 17% |
| 317.25 | A | 318.55 | 315.93 | 5.51 ± 0.01 | 0.34 | S 68%, O 23% |
| 323.13 | A | 324.88 | 321.33 | 7.45 ± 0.06 | 0.46 | S 70%, Mn 18% |
| 325.95 | A | 327.50 | 324.35 | 6.62 ± 0.05 | 0.40 | S 63%, O 17%, Mn 16% |
| 327.46 | A | 329.04 | 325.93 | 6.54 ± 0.13 | 0.40 | S 52%, O 31% |
| 330.93 | A | 332.60 | 329.25 | 7.04 ± 0.01 | 0.42 | S 55%, O 24%, Mn 16% |
| 350.81 | A | 351.80 | 349.42 | 5.00 ± 0.81 | 0.28 | S 83% |
| 356.17 | A | 357.58 | 354.47 | 6.53 ± 0.61 | 0.36 | S 82% |
| 359.71 | A | 361.47 | 357.81 | 7.70 ± 0.26 | 0.42 | S 79% |
| 366.13 | A | 367.65 | 364.52 | 6.58 ± 0.16 | 0.36 | S 72% |
| 371.47 | A | 372.32 | 370.45 | 3.94 ± 0.36 | 0.21 | S 87% |
| 376.33 | A | 377.25 | 375.10 | 4.52 ± 0.63 | 0.24 | S 86% |
| 378.90 | A | 380.05 | 377.65 | 5.03 ± 0.19 | 0.26 | S 87% |
| 383.24 | A | 384.67 | 381.66 | 6.33 ± 0.29 | 0.33 | S 83% |
| 390.22 | A | 390.87 | 389.23 | 3.44 ± 0.69 | 0.17 | S 85% |
| 394.27 | A | 395.31 | 392.96 | 4.95 ± 0.57 | 0.25 | S 87% |
| 403.24 | A | 404.35 | 401.98 | 4.98 ± 0.29 | 0.24 | S 79%, Si 16% |
| 406.41 | A | 407.46 | 405.17 | 4.81 ± 0.38 | 0.23 | S 90% |
| 409.50 | A | 410.66 | 408.06 | 5.46 ± 0.56 | 0.26 | S 91% |
| 412.15 | A | 413.32 | 410.87 | 5.15 ± 0.25 | 0.25 | S 79%, Si 18%; stretches Si–S |
| 419.61 | A | 420.48 | 418.56 | 4.03 ± 0.36 | 0.19 | S 85%; stretches Si–S |
| 425.49 | A | 425.99 | 424.83 | 2.42 ± 0.32 | 0.11 | S 85% |
| 429.70 | A | 429.99 | 429.29 | 1.49 ± 0.26 | 0.07 | S 94%; stretches S–S |
| 431.96 | A | 432.54 | 431.27 | 2.66 ± 0.23 | 0.12 | S 89%; stretches S–S |
| 437.21 | A | 438.17 | 435.97 | 4.64 ± 0.58 | 0.21 | S 95%; stretches S–S |
| 443.40 | A | 443.43 | 443.30 | 0.26 ± 0.16 | 0.01 | S 91%; stretches S–S |
| 469.38 | A | 469.88 | 468.83 | 2.21 ± 0.12 | 0.09 | S 92%; stretches S–S |
| 471.86 | A | 472.01 | 471.45 | 1.18 ± 0.58 | 0.05 | S 91%; stretches S–S |
| 473.27 | A | 472.87 | 473.42 | -1.15 ± 0.52 | -0.05 | S 98%; stretches S–S |
| 474.26 | A | 474.90 | 473.43 | 3.09 ± 0.38 | 0.13 | S 63%, Si 36%; stretches Si–S |
| 476.25 | A | 476.79 | 475.54 | 2.63 ± 0.37 | 0.11 | S 52%, Si 47%; stretches Si–S |
| 478.82 | A | 479.50 | 477.92 | 3.32 ± 0.44 | 0.14 | S 95%; stretches S–S |
| 481.95 | A | 482.81 | 480.96 | 3.88 ± 0.24 | 0.16 | S 51%, Si 48%; stretches Si–S |
| 485.87 | A | 487.21 | 484.33 | 6.05 ± 0.43 | 0.25 | S 52%, Si 47%; stretches Si–S |
| 505.89 | A | 506.31 | 505.28 | 2.18 ± 0.39 | 0.09 | Si 59%, S 40%; stretches Si–S |
| 509.12 | A | 510.47 | 507.56 | 6.11 ± 0.41 | 0.24 | Si 59%, S 40%; stretches Si–S |
| 512.76 | A | 513.81 | 511.58 | 4.70 ± 0.24 | 0.18 | Si 55%, S 44%; stretches Si–S |
| 513.20 | A | 514.39 | 511.84 | 5.35 ± 0.36 | 0.21 | Si 55%, S 44%; stretches Si–S |
| 517.93 | A | 518.69 | 517.01 | 3.53 ± 0.30 | 0.14 | Si 61%, S 38%; stretches Si–S |
| 523.46 | A | 524.94 | 521.81 | 6.59 ± 0.31 | 0.25 | Si 60%, S 40%; stretches Si–S |
| 523.76 | A | 525.08 | 522.34 | 5.75 ± 0.17 | 0.22 | Si 61%, S 38%; stretches Si–S |
| 525.70 | A | 526.66 | 524.58 | 4.38 ± 0.29 | 0.16 | Si 60%, S 39%; stretches Si–S |
| 537.72 | A | 539.49 | 535.70 | 7.96 ± 0.52 | 0.29 | Si 64%, S 35%; stretches Si–S |
| 538.02 | A | 540.04 | 535.68 | 9.16 ± 0.63 | 0.34 | Si 63%, S 36%; stretches Si–S |
| 541.67 | A | 543.25 | 539.88 | 7.08 ± 0.43 | 0.26 | Si 63%, S 37%; stretches Si–S |
| 544.28 | A | 545.36 | 542.95 | 5.06 ± 0.49 | 0.18 | Si 65%, S 35%; stretches Si–S |
| 547.21 | A | 548.31 | 545.91 | 5.05 ± 0.39 | 0.18 | Si 64%, S 35%; stretches Si–S |
| 547.62 | A | 549.41 | 545.62 | 7.98 ± 0.42 | 0.29 | Si 64%, S 35%; stretches Si–S |
| 552.12 | A | 553.29 | 550.77 | 5.30 ± 0.38 | 0.19 | Si 63%, S 36%; stretches Si–S |
| 555.62 | A | 557.09 | 554.00 | 6.51 ± 0.31 | 0.23 | Si 63%, S 37%; stretches Si–S |
| 558.57 | A | 559.47 | 557.52 | 4.10 ± 0.32 | 0.15 | Si 64%, S 35%; stretches Si–S |
| 561.57 | A | 562.50 | 560.46 | 4.28 ± 0.39 | 0.15 | Si 64%, S 35%; stretches Si–S |
| 565.91 | A | 566.77 | 564.91 | 3.90 ± 0.28 | 0.14 | Si 65%, S 35%; stretches Si–S |
| 572.35 | A | 573.29 | 571.25 | 4.30 ± 0.32 | 0.15 | Si 66%, S 33%; stretches Si–S |
| 589.65 | A | 590.85 | 588.28 | 5.40 ± 0.33 | 0.18 | Si 68%, S 31%; stretches Si–S |
| 590.02 | A | 591.28 | 588.61 | 5.62 ± 0.29 | 0.19 | Si 69%, S 30%; stretches Si–S |
| 594.02 | A | 595.22 | 592.69 | 5.33 ± 0.24 | 0.18 | Si 69%, S 30%; stretches Si–S |
| 599.89 | A | 601.19 | 598.47 | 5.72 ± 0.26 | 0.19 | Si 68%, S 32%; stretches Si–S |
| 659.33 | A | 660.89 | 657.42 | 7.31 ± 0.70 | 0.22 | Si 91%; stretches Si–O symmetrically |
| 662.75 | A | 664.53 | 660.79 | 7.87 ± 0.37 | 0.24 | Si 91%; stretches Si–O symmetrically |
| 663.30 | A | 664.65 | 661.62 | 6.36 ± 0.65 | 0.19 | Si 92%; stretches Si–O symmetrically |
| 668.08 | A | 670.55 | 665.36 | 10.91 ± 0.48 | 0.32 | Si 88%; stretches Si–O symmetrically |
| 1072.92 | A | 1073.13 | 1072.09 | 2.19 ± 1.29 | 0.04 | O 80%, Si 19%; stretches Si–O out of phase |
| 1094.89 | A | 1095.26 | 1093.70 | 3.29 ± 1.70 | 0.06 | O 81%, Si 19%; stretches Si–O out of phase |
| 1101.80 | A | 1104.66 | 1098.40 | 13.16 ± 1.11 | 0.24 | O 81%, Si 19%; stretches Si–O out of phase |
| 1113.89 | A | 1115.76 | 1111.34 | 9.30 ± 1.39 | 0.17 | O 80%, Si 19%; stretches Si–O out of phase |

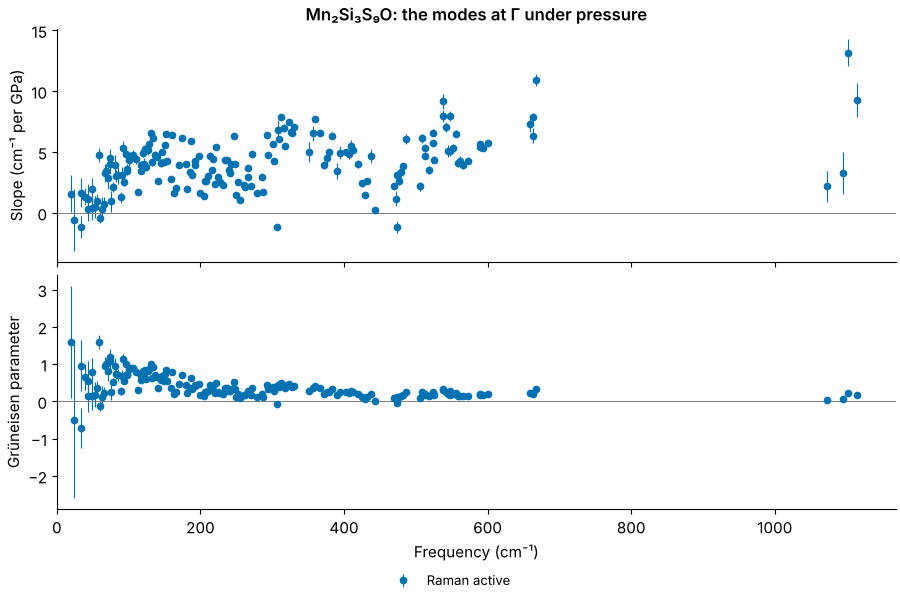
The slope with pressure (top) and the Grüneisen parameter (bottom) of each mode at Γ of polymorph F3 of Mn2Si3S9O. An error bar is half the difference between the slopes from squeezing and from stretching.

The error bars are numerical, and rounded up. They leave out the functional's own error, which is usually the larger, and all effects of temperature.


```
Our DFT code, r²SCAN+rVV10+U with spin, the forces in the squeezed cell: 60 atoms (P1 at rest), 3×2×2 k-points, 500 eV, 11 s (median of 361 runs) on one NVIDIA GB200 GPU
Our DFT code, r²SCAN+rVV10+U with spin, the forces in the stretched cell: 60 atoms (P1 at rest), 3×2×2 k-points, 500 eV, 12 s (median of 361 runs) on one NVIDIA GB200 GPU
```

## Thermal expansion and heat capacity of polymorph F3

The phonons here are calculated in the learned interatomic potential that was used for the structure search.

A harmonic crystal doesn't expand. A real one does because its frequencies change with strain, so that straining it can lower the phonons' free energy at the cost of some elastic energy. Two routes are taken. The first expands to first order about the static structure, which gives every direction. The second finds the least of the free energy over several volumes, which also gives the bulk modulus against temperature, but it keeps the static shape of the cell at each volume. Neither includes the change of frequency that the phonons' own amplitudes bring.

Polymorph F3's values are those of ordering F3-1 (P1, 60 atoms) alone. It stands for 100% of the weight at 300 K, which is its own and that of any other orderings that weren't calculated and are assigned to it. It is periodic, so disorder among the sites isn't included.

### Polymorph F3

The ordering (P1, 60 atoms) was taken from DFT and relaxed again in the learned potential, since phonons need a structure at rest in the forces that are used. Its volume went from 22.914 to 22.938 Å³ per atom, a change of 0.1%, and the furthest that an atom moved within the cell was 0.130 Å. The conventional cell is then a = 9.623, b = 11.698 and c = 13.274 Å, with α = 76.2°, β = 72.0° and γ = 81.7°.

The force constants come from moving each of the 60 atoms of the primitive cell by ±0.02 Å along three axes, in a supercell of 1800 atoms whose shortest repeat is 37.0 Å. On a mesh of 8×6×6 wave vectors, which avoids Γ, the frequencies reach 34.05 THz and average 8.82 THz. The lowest is 0.11 THz, so none is imaginary.

The mesh's modes are spread as follows, per atom of the crystal. Each mode is divided among the elements by their shares of its kinetic energy.

| Frequency (THz) | All | O | Si | S | Mn |
| --- | --- | --- | --- | --- | --- |
| 0.00 to 1.14 | 0.0899 | 0.0050 | 0.0121 | 0.0578 | 0.0151 |
| 1.14 to 2.27 | 0.2961 | 0.0099 | 0.0234 | 0.1864 | 0.0765 |
| 2.27 to 3.41 | 0.2932 | 0.0069 | 0.0220 | 0.1832 | 0.0810 |
| 3.41 to 4.54 | 0.2596 | 0.0094 | 0.0309 | 0.1647 | 0.0546 |
| 4.54 to 5.68 | 0.2356 | 0.0076 | 0.0358 | 0.1447 | 0.0476 |
| 5.68 to 6.81 | 0.2302 | 0.0111 | 0.0313 | 0.1562 | 0.0315 |
| 6.81 to 7.95 | 0.2262 | 0.0260 | 0.0306 | 0.1374 | 0.0322 |
| 7.95 to 9.08 | 0.1780 | 0.0147 | 0.0206 | 0.1176 | 0.0250 |
| 9.08 to 10.22 | 0.1912 | 0.0396 | 0.0094 | 0.1184 | 0.0238 |
| 10.22 to 11.35 | 0.0721 | 0.0046 | 0.0031 | 0.0576 | 0.0069 |
| 11.35 to 12.49 | 0.1288 | 0.0055 | 0.0074 | 0.1119 | 0.0040 |
| 12.49 to 13.62 | 0.0657 | 0.0019 | 0.0093 | 0.0541 | 0.0005 |
| 13.62 to 14.76 | 0.1333 | 0.0002 | 0.0084 | 0.1247 | 0.0001 |
| 14.76 to 15.89 | 0.1292 | 0.0005 | 0.0658 | 0.0626 | 0.0002 |
| 15.89 to 17.03 | 0.2038 | 0.0007 | 0.1273 | 0.0753 | 0.0006 |
| 17.03 to 18.16 | 0.1019 | 0.0004 | 0.0676 | 0.0336 | 0.0003 |
| 18.16 to 19.30 | 0.0318 | 0.0002 | 0.0219 | 0.0097 | 0.0001 |
| 19.30 to 20.43 | 0.0667 | 0.0023 | 0.0603 | 0.0040 | 0.0000 |
| 31.78 to 32.92 | 0.0162 | 0.0130 | 0.0031 | 0.0000 | 0.0000 |
| 32.92 to 34.05 | 0.0505 | 0.0407 | 0.0097 | 0.0001 | 0.0000 |

#### Heat capacity and entropy

With x = hν/kT, a mode adds k·x²eˣ/(eˣ − 1)² to the heat capacity, k[x/(eˣ − 1) − ln(1 − e⁻ˣ)] to the entropy, and hν/2 + kT ln(1 − e⁻ˣ) to the free energy. These are averaged over the mesh, and given per atom. The mean square frequency is 119.89 THz², which corresponds to a Debye temperature of (h/k)·√(5⟨ν²⟩/3) = 678 K.

| T (K) | Free energy (meV) | Energy (meV) | Entropy (k) | Cv (k) | Cv (J/(g K)) |
| --- | --- | --- | --- | --- | --- |
| 0 | 54.70 | 54.70 | 0.0000 | 0.0000 | 0.0000 |
| 30 | 54.57 | 55.01 | 0.1716 | 0.3325 | 0.0832 |
| 40 | 54.37 | 55.37 | 0.2898 | 0.4958 | 0.1240 |
| 50 | 54.06 | 55.86 | 0.4173 | 0.6521 | 0.1631 |
| 75 | 52.81 | 57.66 | 0.7503 | 1.0048 | 0.2513 |
| 100 | 50.83 | 60.15 | 1.0815 | 1.3030 | 0.3259 |
| 125 | 48.16 | 63.24 | 1.3999 | 1.5538 | 0.3886 |
| 150 | 44.81 | 66.82 | 1.7024 | 1.7645 | 0.4413 |
| 200 | 36.26 | 75.16 | 2.2570 | 2.0870 | 0.5220 |
| 250 | 25.45 | 84.66 | 2.7482 | 2.3098 | 0.5777 |
| 300 | 12.66 | 94.97 | 3.1839 | 2.4653 | 0.6166 |
| 350 | −1.91 | 105.84 | 3.5727 | 2.5761 | 0.6443 |
| 400 | −18.07 | 117.12 | 3.9223 | 2.6572 | 0.6646 |
| 450 | −35.67 | 128.71 | 4.2389 | 2.7178 | 0.6797 |
| 500 | −54.56 | 140.52 | 4.5278 | 2.7642 | 0.6913 |
| 600 | −95.84 | 164.64 | 5.0379 | 2.8290 | 0.7075 |
| 700 | −141.19 | 189.22 | 5.4774 | 2.8708 | 0.7180 |
| 800 | −190.08 | 214.08 | 5.8627 | 2.8992 | 0.7251 |
| 900 | −242.11 | 239.16 | 6.2054 | 2.9193 | 0.7301 |
| 1000 | −296.93 | 264.38 | 6.5138 | 2.9340 | 0.7338 |

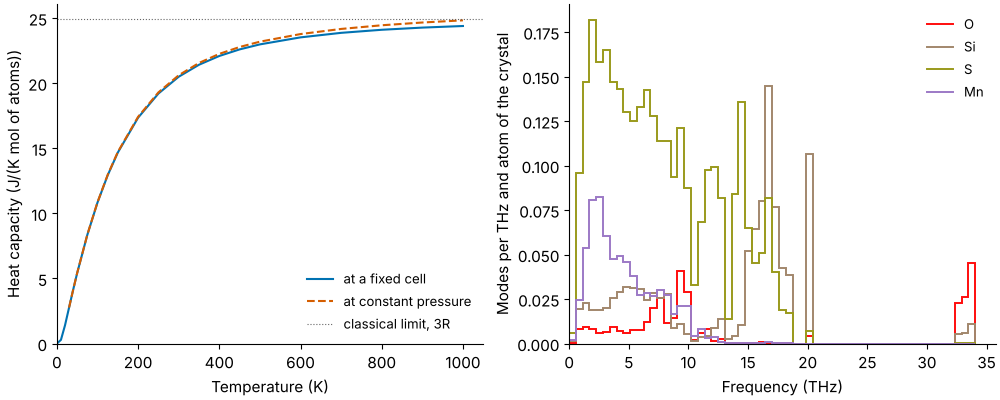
The lattice's heat capacity in F3 (left), and the density of the phonons from which it comes, divided among the elements by their shares of each mode's kinetic energy (right).

#### Stiffness

The cell was strained by ±0.6% in each of the six Voigt directions, with shears as engineering strains, and its atoms were relaxed each time. x, y and z are the Cartesian axes in which the conventional cell's unit vectors are a = (1.000, 0.000, 0.000), b = (0.145, 0.989, 0.000), c = (0.308, 0.196, 0.931). Stresses are in GPa, and positive in tension.

| Strain | xx | yy | zz | yz | xz | xy | Energy (meV/atom) | Largest shift (Å) |
| --- | --- | --- | --- | --- | --- | --- | --- | --- |
| +xx | 0.182 | 0.116 | 0.086 | −0.010 | −0.007 | 0.066 | 0.083 | 0.035 |
| −xx | −0.191 | −0.117 | −0.088 | 0.010 | 0.008 | −0.067 | 0.085 | 0.032 |
| +yy | 0.114 | 0.276 | 0.082 | −0.033 | −0.004 | 0.015 | 0.123 | 0.040 |
| −yy | −0.119 | −0.286 | −0.083 | 0.035 | 0.004 | −0.014 | 0.126 | 0.040 |
| +zz | 0.085 | 0.083 | 0.290 | 0.003 | 0.001 | 0.006 | 0.129 | 0.045 |
| −zz | −0.090 | −0.083 | −0.295 | −0.006 | 0.002 | −0.005 | 0.130 | 0.047 |
| +yz | −0.010 | −0.035 | 0.004 | 0.061 | −0.009 | 0.009 | 0.030 | 0.021 |
| −yz | 0.010 | 0.033 | −0.005 | −0.062 | 0.009 | −0.010 | 0.030 | 0.023 |
| +xz | −0.007 | −0.003 | 0.000 | −0.010 | 0.058 | −0.018 | 0.028 | 0.021 |
| −xz | 0.007 | 0.004 | 0.000 | 0.009 | −0.058 | 0.017 | 0.028 | 0.022 |
| +xy | 0.067 | 0.015 | 0.006 | 0.009 | −0.017 | 0.108 | 0.050 | 0.018 |
| −xy | −0.066 | −0.014 | −0.004 | −0.011 | 0.018 | −0.107 | 0.050 | 0.019 |

Each column of the stiffness is the difference between two such stresses over 0.012. So C₁₁ = (0.182 − (−0.191))/0.012 = 31.1 GPa. Making the matrix symmetric and giving it the relaxed structure's symmetry changes no entry by more than 0.1 GPa.

| C (GPa) | xx | yy | zz | yz | xz | xy |
| --- | --- | --- | --- | --- | --- | --- |
| xx | 31.1 | 19.4 | 14.5 | −1.7 | −1.2 | 11.1 |
| yy | 19.4 | 46.8 | 13.8 | −5.7 | −0.6 | 2.4 |
| zz | 14.5 | 13.8 | 48.8 | 0.8 | 0.0 | 0.9 |
| yz | −1.7 | −5.7 | 0.8 | 10.3 | −1.5 | 1.6 |
| xz | −1.2 | −0.6 | 0.0 | −1.5 | 9.6 | −2.9 |
| xy | 11.1 | 2.4 | 0.9 | 1.6 | −2.9 | 17.9 |

Its least eigenvalue is 7.5 GPa, so it resists every strain. Its inverse is the compliance S, and one over the sum of S's upper left nine entries is the static bulk modulus under even pressure, 20.5 GPa.

#### Grüneisen parameters

The force constants were calculated again in each of the twelve strained cells. A mode with eigenvector e and angular frequency ω then has γᵢ = −⟨e|∂D/∂εᵢ|e⟩/(2ω²) = −∂ln ω/∂εᵢ, where D is the dynamical matrix, and its volume parameter is the mean of γ along x, y and z. The optical modes at Γ are these. Modes within 0.005 THz share their mean. No separate long-range electric term is added to the phonons, so the splitting of longitudinal from transverse optical modes is missing at Γ and rough near it.

| Mode | THz | Mostly | γ xx | γ yy | γ zz | γ volume |
| --- | --- | --- | --- | --- | --- | --- |
| 4 | 0.60 | S 69% | 3.01 | 2.05 | 4.30 | 3.12 |
| 5 | 0.79 | S 67% | −2.47 | −5.77 | −1.30 | −3.18 |
| 6 | 0.98 | S 59% | −0.14 | 1.72 | 3.10 | 1.56 |
| 7 | 1.00 | S 67% | −0.39 | −0.04 | 0.15 | −0.10 |
| 8 | 1.17 | S 64% | 0.65 | 1.70 | 3.30 | 1.88 |
| 9 | 1.28 | S 66% | 1.16 | 2.31 | 5.26 | 2.91 |
| 10 | 1.34 | S 69% | 0.04 | −2.32 | −0.10 | −0.80 |
| 11 | 1.47 | S 66% | −0.21 | −0.80 | 0.28 | −0.24 |
| 12 | 1.50 | S 67% | 0.38 | −1.01 | 1.03 | 0.13 |
| 13 | 1.62 | S 64% | 0.04 | 0.54 | 1.65 | 0.74 |
| 14 | 1.68 | S 58% | 0.06 | 0.26 | 0.35 | 0.22 |
| 15 | 1.78 | S 65% | 1.35 | 0.80 | 2.71 | 1.62 |
| 16 | 1.86 | Mn 53% | −0.23 | −1.26 | 0.49 | −0.34 |
| 17 | 1.91 | S 69% | 0.71 | −0.42 | 0.54 | 0.28 |
| 18 | 2.01 | S 59% | 0.70 | −1.06 | −0.56 | −0.31 |
| 19 | 2.03 | S 68% | 1.07 | 1.06 | 0.48 | 0.87 |
| 20 | 2.09 | S 57% | 0.23 | −0.51 | 1.78 | 0.50 |
| 21 | 2.20 | S 75% | 1.07 | −1.35 | −0.32 | −0.20 |
| 22 | 2.24 | S 62% | 1.21 | −0.88 | 0.79 | 0.37 |
| 23 | 2.26 | S 67% | 1.11 | −0.54 | 2.05 | 0.87 |
| 24 | 2.30 | S 58% | 0.72 | −0.15 | 0.77 | 0.45 |
| 25 | 2.40 | S 56% | 0.79 | 0.09 | 0.88 | 0.59 |
| 26 | 2.45 | S 56% | 1.00 | 0.09 | 1.43 | 0.84 |
| 27 | 2.53 | S 67% | 0.93 | −0.15 | 1.23 | 0.67 |
| 28 | 2.60 | S 62% | 0.98 | −0.21 | 0.57 | 0.44 |
| 29 | 2.66 | S 63% | 0.56 | 0.36 | 1.22 | 0.71 |
| 30 | 2.73 | S 57% | 0.34 | 0.41 | 0.38 | 0.38 |
| 31 | 2.78 | S 76% | 1.55 | 0.06 | 1.61 | 1.07 |
| 32 | 2.82 | S 63% | 0.75 | 0.32 | 0.45 | 0.51 |
| 33 | 2.90 | S 50% | 0.91 | 0.59 | 1.50 | 1.00 |
| 34 | 2.94 | S 63% | 0.90 | 0.42 | 1.11 | 0.81 |
| 35 | 2.98 | S 58% | 0.81 | 0.48 | 1.03 | 0.77 |
| 36 | 3.03 | S 64% | 0.80 | 0.34 | 1.37 | 0.84 |
| 37 | 3.06 | S 73% | 0.85 | 0.31 | 1.33 | 0.83 |
| 38 | 3.23 | S 74% | 1.06 | −0.13 | 1.20 | 0.71 |
| 39 | 3.34 | S 63% | 0.73 | 0.43 | 1.38 | 0.84 |
| 40 | 3.47 | S 63% | 0.21 | −0.01 | 0.47 | 0.22 |
| 41 | 3.53 | S 68% | 0.79 | 0.48 | 0.90 | 0.72 |
| 42 | 3.58 | S 59% | 0.71 | 0.29 | 0.41 | 0.47 |
| 43 | 3.62 | S 63% | 0.60 | 0.45 | 1.29 | 0.78 |
| 44 | 3.66 | S 60% | 0.40 | 0.58 | 1.09 | 0.69 |
| 45 | 3.73 | S 66% | 0.59 | 0.35 | 1.34 | 0.76 |
| 46 | 3.76 | S 63% | 0.43 | 0.19 | 0.52 | 0.38 |
| 47 | 3.85 | S 58% | 0.56 | 0.67 | 1.15 | 0.80 |
| 48 | 3.91 | S 67% | 0.90 | 0.55 | 1.04 | 0.83 |
| 49 | 3.98 | S 55% | 0.88 | 0.73 | 0.86 | 0.82 |
| 50 | 4.01 | S 71% | 0.70 | 0.41 | 0.57 | 0.56 |
| 51 | 4.04 | S 66% | 0.83 | 0.49 | 1.04 | 0.79 |
| 52 | 4.11 | S 64% | 0.80 | 0.50 | 1.04 | 0.78 |
| 53 | 4.24 | S 56% | 0.65 | 0.73 | 0.54 | 0.64 |
| 54 | 4.28 | S 57% | 0.41 | 0.23 | 0.55 | 0.40 |
| 55 | 4.38 | S 71% | 0.75 | 0.33 | 0.86 | 0.65 |
| 56 | 4.42 | S 60% | 0.67 | 0.52 | 0.87 | 0.68 |
| 57 | 4.52 | S 65% | 0.27 | 0.49 | 0.86 | 0.54 |
| 58 | 4.56 | S 71% | 0.47 | 0.53 | 1.36 | 0.79 |
| 59 | 4.58 | S 70% | 0.68 | 0.58 | 1.15 | 0.80 |
| 60 | 4.69 | S 69% | 0.47 | 0.20 | 0.51 | 0.39 |
| 61 | 4.81 | S 54% | 0.08 | 0.34 | 0.60 | 0.34 |
| 62 | 4.85 | S 58% | 0.67 | 0.85 | 1.12 | 0.88 |
| 63 | 4.95 | S 61% | 0.11 | 0.18 | 0.52 | 0.27 |
| 64 | 5.02 | S 49% | 0.10 | 0.56 | 0.53 | 0.40 |
| 65 | 5.14 | S 61% | 0.36 | 0.33 | 0.59 | 0.43 |
| 66 | 5.30 | S 68% | 0.66 | 0.49 | 1.09 | 0.75 |
| 67 | 5.40 | S 54% | 0.46 | 0.35 | 0.24 | 0.35 |
| 68 | 5.49 | S 62% | 0.10 | 0.25 | 0.43 | 0.26 |
| 69 | 5.60 | S 58% | 0.10 | 0.45 | 0.87 | 0.47 |
| 70 | 5.63 | S 74% | 0.47 | 0.26 | 0.77 | 0.50 |
| 71 | 5.68 | S 64% | 0.43 | 0.26 | 0.69 | 0.46 |
| 72 | 5.81 | S 70% | 0.33 | 0.46 | 0.79 | 0.53 |
| 73 | 5.84 | S 68% | 0.52 | 0.35 | 0.56 | 0.48 |
| 74 | 6.01 | S 72% | 0.52 | 0.21 | 0.59 | 0.44 |
| 75 | 6.05 | S 66% | 0.19 | 0.08 | 0.40 | 0.22 |
| 76 | 6.21 | S 59% | 0.09 | 0.22 | 0.61 | 0.30 |
| 77 | 6.26 | S 69% | 0.18 | 0.26 | 0.48 | 0.31 |
| 78 | 6.31 | S 64% | 0.22 | 0.20 | 0.40 | 0.27 |
| 79 | 6.39 | S 61% | 0.23 | 0.19 | 0.37 | 0.27 |
| 80 | 6.41 | S 65% | 0.44 | 0.52 | 0.50 | 0.49 |
| 81 | 6.55 | S 69% | 0.28 | 0.16 | 0.49 | 0.31 |
| 82 | 6.58 | S 67% | 0.42 | 0.25 | 0.57 | 0.42 |
| 83 | 6.68 | S 72% | 0.36 | 0.38 | 0.75 | 0.50 |
| 84 | 6.70 | S 65% | 0.41 | 0.47 | 0.60 | 0.50 |
| 85 | 6.80 | S 68% | 0.31 | 0.32 | 0.39 | 0.34 |
| 86 | 6.91 | S 64% | 0.34 | 0.31 | 0.33 | 0.32 |
| 87 | 7.01 | S 67% | 0.26 | 0.22 | 0.47 | 0.31 |
| 88 | 7.12 | S 67% | 0.36 | 0.09 | 0.49 | 0.31 |
| 89 | 7.20 | S 57% | 0.39 | 0.29 | 0.32 | 0.34 |
| 90 | 7.31 | S 56% | 0.31 | 0.32 | 0.49 | 0.38 |
| 91 | 7.31 | S 71% | 0.32 | 0.18 | 0.39 | 0.30 |
| 92 | 7.39 | S 68% | 0.43 | 0.21 | 0.29 | 0.31 |
| 93 | 7.47 | S 66% | 0.65 | 0.61 | 0.59 | 0.61 |
| 94 | 7.54 | S 58% | 0.31 | 0.44 | 0.62 | 0.46 |
| 95 | 7.56 | S 44% | 0.16 | 0.29 | 0.50 | 0.32 |
| 96 | 7.63 | S 43% | 0.20 | 0.22 | 0.38 | 0.27 |
| 97 | 7.77 | S 66% | 0.18 | 0.23 | 0.27 | 0.23 |
| 98 | 7.89 | S 60% | 0.24 | 0.19 | 0.31 | 0.25 |
| 99 | 7.97 | S 67% | 0.24 | 0.27 | 0.33 | 0.28 |
| 100 | 8.05 | S 67% | 0.41 | 0.36 | 0.52 | 0.43 |
| 101 | 8.08 | S 69% | 0.28 | 0.13 | 0.23 | 0.21 |
| 102 | 8.19 | S 61% | 0.24 | 0.24 | 0.25 | 0.24 |
| 103 | 8.26 | S 65% | 0.42 | 0.57 | 0.46 | 0.48 |
| 104 | 8.47 | S 56% | 0.15 | 0.22 | 0.27 | 0.21 |
| 105 | 8.70 | S 76% | 0.24 | 0.22 | 0.40 | 0.29 |
| 106 | 8.75 | S 57% | 0.07 | 0.15 | 0.19 | 0.14 |
| 107 | 8.87 | S 73% | 0.35 | 0.71 | 0.97 | 0.68 |
| 108 | 8.92 | S 76% | 0.25 | 0.56 | 0.36 | 0.39 |
| 109 | 9.12 | S 66% | 0.39 | 0.63 | 0.51 | 0.51 |
| 110 | 9.19 | S 64% | 0.17 | 0.56 | 0.51 | 0.41 |
| 111 | 9.33 | S 49% | −0.13 | −0.07 | 0.01 | −0.06 |
| 112 | 9.34 | S 72% | 0.19 | 0.94 | 0.82 | 0.65 |
| 113 | 9.40 | S 60% | 0.26 | 0.68 | 0.61 | 0.51 |
| 114 | 9.47 | S 68% | 0.37 | 0.89 | 0.76 | 0.67 |
| 115 | 9.60 | S 57% | 0.24 | 0.69 | 0.47 | 0.47 |
| 116 | 9.61 | S 72% | 0.34 | 0.54 | 0.46 | 0.45 |
| 117 | 9.82 | S 69% | 0.39 | 0.89 | 0.64 | 0.64 |
| 118 | 9.89 | S 63% | 0.37 | 0.65 | 0.60 | 0.54 |
| 119 | 9.93 | S 52% | 0.40 | 0.63 | 0.39 | 0.47 |
| 120 | 10.03 | S 55% | 0.43 | 0.80 | 0.62 | 0.62 |
| 121 | 10.63 | S 83% | 0.19 | 0.75 | 0.44 | 0.46 |
| 122 | 10.78 | S 82% | 0.22 | 0.74 | 0.45 | 0.47 |
| 123 | 10.88 | S 80% | 0.27 | 0.80 | 0.43 | 0.50 |
| 124 | 11.09 | S 72% | 0.32 | 0.67 | 0.39 | 0.46 |
| 125 | 11.34 | S 88% | 0.29 | 0.40 | 0.24 | 0.31 |
| 126 | 11.47 | S 87% | 0.23 | 0.47 | 0.35 | 0.35 |
| 127 | 11.55 | S 88% | 0.33 | 0.41 | 0.27 | 0.34 |
| 128 | 11.67 | S 84% | 0.38 | 0.55 | 0.49 | 0.47 |
| 129 | 11.89 | S 87% | 0.18 | 0.38 | 0.30 | 0.29 |
| 130 | 11.98 | S 88% | 0.21 | 0.46 | 0.42 | 0.37 |
| 131 | 12.35 | S 88% | 0.27 | 0.34 | 0.38 | 0.33 |
| 132 | 12.40 | S 86% | 0.26 | 0.38 | 0.33 | 0.32 |
| 133 | 12.48 | S 88% | 0.23 | 0.35 | 0.17 | 0.25 |
| 134 | 12.65 | S 77% | 0.26 | 0.28 | 0.27 | 0.27 |
| 135 | 12.89 | S 84% | 0.18 | 0.23 | 0.27 | 0.23 |
| 136 | 13.09 | S 81% | 0.15 | 0.19 | 0.24 | 0.19 |
| 137 | 13.84 | S 95% | 0.20 | 0.05 | −0.07 | 0.06 |
| 138 | 13.87 | S 94% | 0.14 | 0.01 | −0.15 | 0.00 |
| 139 | 14.05 | S 95% | 0.27 | 0.23 | 0.16 | 0.22 |
| 140 | 14.32 | S 88% | 0.02 | 0.18 | −0.02 | 0.06 |
| 141 | 14.56 | S 91% | 0.12 | 0.24 | 0.10 | 0.15 |
| 142 | 14.59 | S 94% | 0.11 | 0.24 | 0.09 | 0.15 |
| 143 | 14.67 | S 96% | −0.02 | 0.30 | 0.14 | 0.14 |
| 144 | 14.71 | S 81% | 0.20 | 0.36 | 0.28 | 0.28 |
| 145 | 14.76 | S 66% | 0.25 | 0.24 | 0.20 | 0.23 |
| 146 | 14.79 | S 67% | 0.28 | 0.27 | 0.24 | 0.26 |
| 147 | 14.95 | S 52% | 0.38 | 0.33 | 0.37 | 0.36 |
| 148 | 15.04 | S 51% | 0.42 | 0.36 | 0.40 | 0.39 |
| 149 | 15.63 | Si 59% | 0.09 | 0.15 | 0.19 | 0.14 |
| 150 | 15.72 | Si 59% | 0.28 | 0.37 | 0.42 | 0.36 |
| 151 | 15.76 | Si 53% | 0.31 | 0.20 | 0.18 | 0.23 |
| 152 | 15.80 | Si 57% | 0.34 | 0.30 | 0.21 | 0.28 |
| 153 | 15.95 | Si 61% | 0.27 | 0.16 | 0.05 | 0.16 |
| 154 | 16.11 | Si 62% | 0.37 | 0.32 | 0.27 | 0.32 |
| 155 | 16.13 | Si 59% | 0.35 | 0.32 | 0.22 | 0.30 |
| 156 | 16.19 | Si 62% | 0.22 | 0.28 | 0.31 | 0.27 |
| 157 | 16.44 | Si 63% | 0.17 | 0.36 | 0.26 | 0.26 |
| 158 | 16.47 | Si 64% | 0.27 | 0.42 | 0.30 | 0.33 |
| 159 | 16.56 | Si 63% | 0.13 | 0.34 | 0.27 | 0.25 |
| 160 | 16.67 | Si 65% | 0.18 | 0.27 | 0.18 | 0.21 |
| 161 | 16.75 | Si 63% | 0.22 | 0.35 | 0.33 | 0.30 |
| 162 | 16.78 | Si 64% | 0.17 | 0.18 | 0.18 | 0.18 |
| 163 | 16.91 | Si 64% | 0.11 | 0.21 | 0.21 | 0.18 |
| 164 | 17.00 | Si 64% | 0.16 | 0.22 | 0.32 | 0.23 |
| 165 | 17.13 | Si 65% | 0.07 | 0.20 | 0.14 | 0.14 |
| 166 | 17.25 | Si 65% | 0.05 | 0.15 | 0.15 | 0.12 |
| 167 | 17.36 | Si 65% | 0.08 | 0.12 | 0.15 | 0.12 |
| 168 | 17.53 | Si 66% | 0.10 | 0.15 | 0.17 | 0.14 |
| 169 | 18.01 | Si 68% | 0.17 | 0.26 | 0.17 | 0.20 |
| 170 | 18.04 | Si 69% | 0.20 | 0.30 | 0.14 | 0.21 |
| 171 | 18.13 | Si 69% | 0.20 | 0.27 | 0.19 | 0.22 |
| 172 | 18.29 | Si 68% | 0.17 | 0.27 | 0.20 | 0.21 |
| 173 | 19.98 | Si 92% | 0.31 | 0.45 | 0.32 | 0.36 |
| 174 | 20.13 | Si 91% | 0.33 | 0.34 | 0.21 | 0.29 |
| 175 | 20.14 | Si 91% | 0.33 | 0.34 | 0.21 | 0.29 |
| 176 | 20.23 | Si 88% | 0.43 | 0.56 | 0.48 | 0.49 |
| 177 | 32.76 | O 80% | 0.19 | 0.25 | −0.12 | 0.11 |
| 178 | 33.30 | O 81% | 0.34 | 0.32 | −0.07 | 0.20 |
| 179 | 33.48 | O 81% | 0.38 | 0.43 | 0.17 | 0.33 |
| 180 | 33.83 | O 80% | 0.37 | 0.32 | 0.09 | 0.26 |

Over the whole mesh, with the branches numbered by frequency at each wave vector:

| Branch | Range (THz) | Mean γ | Its standard deviation | Heat capacity at 300 K (k) | Mostly |
| --- | --- | --- | --- | --- | --- |
| 1 | 0.11 to 0.90 | −1.17 | 1.16 | 0.999 | S 63% |
| 2 | 0.24 to 0.96 | −0.62 | 0.89 | 0.999 | S 64% |
| 3 | 0.44 to 1.04 | 0.11 | 0.80 | 0.998 | S 64% |
| 4 | 0.64 to 1.13 | 0.07 | 0.96 | 0.998 | S 65% |
| 5 | 0.80 to 1.22 | 0.36 | 0.81 | 0.998 | S 65% |
| 6 | 0.96 to 1.29 | 0.59 | 0.72 | 0.997 | S 65% |
| 7 | 1.00 to 1.37 | 0.64 | 0.59 | 0.997 | S 64% |
| 8 | 1.14 to 1.45 | 0.79 | 0.64 | 0.996 | S 64% |
| 9 | 1.25 to 1.49 | 0.60 | 0.60 | 0.996 | S 64% |
| 10 | 1.32 to 1.58 | 0.56 | 0.50 | 0.995 | S 63% |
| 11 | 1.40 to 1.62 | 0.45 | 0.42 | 0.995 | S 63% |
| 12 | 1.51 to 1.67 | 0.41 | 0.38 | 0.995 | S 61% |
| 13 | 1.60 to 1.76 | 0.47 | 0.37 | 0.994 | S 62% |
| 14 | 1.66 to 1.79 | 0.41 | 0.33 | 0.994 | S 62% |
| 15 | 1.70 to 1.86 | 0.74 | 0.39 | 0.993 | S 63% |
| 16 | 1.77 to 1.92 | 0.52 | 0.42 | 0.993 | S 64% |
| 17 | 1.80 to 1.97 | 0.57 | 0.30 | 0.992 | S 63% |
| 18 | 1.85 to 2.03 | 0.64 | 0.36 | 0.992 | S 66% |
| 19 | 1.90 to 2.06 | 0.80 | 0.37 | 0.992 | S 63% |
| 20 | 1.97 to 2.13 | 0.61 | 0.32 | 0.991 | S 62% |
| 21 | 2.03 to 2.20 | 0.56 | 0.38 | 0.990 | S 63% |
| 22 | 2.06 to 2.24 | 0.66 | 0.31 | 0.990 | S 65% |
| 23 | 2.13 to 2.32 | 0.50 | 0.27 | 0.989 | S 59% |
| 24 | 2.21 to 2.37 | 0.51 | 0.37 | 0.989 | S 60% |
| 25 | 2.27 to 2.41 | 0.64 | 0.36 | 0.988 | S 60% |
| 26 | 2.32 to 2.48 | 0.68 | 0.25 | 0.988 | S 60% |
| 27 | 2.40 to 2.53 | 0.63 | 0.19 | 0.987 | S 60% |
| 28 | 2.49 to 2.61 | 0.53 | 0.16 | 0.986 | S 59% |
| 29 | 2.54 to 2.66 | 0.49 | 0.14 | 0.986 | S 59% |
| 30 | 2.60 to 2.75 | 0.53 | 0.16 | 0.985 | S 59% |
| 31 | 2.68 to 2.80 | 0.55 | 0.15 | 0.984 | S 60% |
| 32 | 2.74 to 2.85 | 0.62 | 0.18 | 0.984 | S 61% |
| 33 | 2.79 to 2.93 | 0.76 | 0.20 | 0.983 | S 62% |
| 34 | 2.87 to 3.00 | 0.77 | 0.17 | 0.982 | S 63% |
| 35 | 2.90 to 3.06 | 0.78 | 0.16 | 0.981 | S 64% |
| 36 | 3.00 to 3.09 | 0.73 | 0.15 | 0.981 | S 64% |
| 37 | 3.05 to 3.17 | 0.76 | 0.17 | 0.980 | S 67% |
| 38 | 3.11 to 3.27 | 0.80 | 0.14 | 0.979 | S 68% |
| 39 | 3.16 to 3.35 | 0.80 | 0.15 | 0.978 | S 67% |
| 40 | 3.23 to 3.45 | 0.75 | 0.16 | 0.977 | S 66% |
| 41 | 3.28 to 3.53 | 0.70 | 0.15 | 0.976 | S 67% |
| 42 | 3.34 to 3.59 | 0.75 | 0.20 | 0.975 | S 67% |
| 43 | 3.44 to 3.64 | 0.72 | 0.18 | 0.974 | S 65% |
| 44 | 3.54 to 3.73 | 0.60 | 0.16 | 0.972 | S 65% |
| 45 | 3.62 to 3.78 | 0.62 | 0.13 | 0.971 | S 62% |
| 46 | 3.67 to 3.84 | 0.62 | 0.11 | 0.971 | S 63% |
| 47 | 3.73 to 3.90 | 0.68 | 0.10 | 0.970 | S 64% |
| 48 | 3.85 to 3.97 | 0.73 | 0.11 | 0.968 | S 64% |
| 49 | 3.90 to 4.05 | 0.76 | 0.08 | 0.967 | S 63% |
| 50 | 3.94 to 4.10 | 0.74 | 0.10 | 0.966 | S 65% |
| 51 | 4.03 to 4.18 | 0.66 | 0.10 | 0.965 | S 63% |
| 52 | 4.11 to 4.27 | 0.69 | 0.12 | 0.963 | S 64% |
| 53 | 4.20 to 4.34 | 0.64 | 0.14 | 0.962 | S 62% |
| 54 | 4.26 to 4.39 | 0.59 | 0.13 | 0.961 | S 61% |
| 55 | 4.30 to 4.47 | 0.64 | 0.11 | 0.960 | S 62% |
| 56 | 4.39 to 4.58 | 0.68 | 0.12 | 0.958 | S 61% |
| 57 | 4.47 to 4.66 | 0.64 | 0.12 | 0.957 | S 60% |
| 58 | 4.51 to 4.70 | 0.68 | 0.13 | 0.956 | S 61% |
| 59 | 4.60 to 4.82 | 0.64 | 0.14 | 0.954 | S 61% |
| 60 | 4.65 to 4.90 | 0.57 | 0.12 | 0.953 | S 61% |
| 61 | 4.75 to 4.95 | 0.51 | 0.10 | 0.951 | S 62% |
| 62 | 4.81 to 5.01 | 0.54 | 0.14 | 0.950 | S 63% |
| 63 | 4.92 to 5.11 | 0.50 | 0.11 | 0.948 | S 60% |
| 64 | 4.95 to 5.19 | 0.54 | 0.11 | 0.947 | S 61% |
| 65 | 5.10 to 5.31 | 0.41 | 0.08 | 0.944 | S 62% |
| 66 | 5.22 to 5.37 | 0.43 | 0.10 | 0.942 | S 62% |
| 67 | 5.28 to 5.45 | 0.42 | 0.08 | 0.941 | S 60% |
| 68 | 5.39 to 5.54 | 0.41 | 0.09 | 0.938 | S 61% |
| 69 | 5.46 to 5.62 | 0.42 | 0.07 | 0.937 | S 62% |
| 70 | 5.55 to 5.67 | 0.40 | 0.06 | 0.936 | S 64% |
| 71 | 5.62 to 5.76 | 0.35 | 0.08 | 0.934 | S 65% |
| 72 | 5.73 to 5.83 | 0.40 | 0.07 | 0.932 | S 68% |
| 73 | 5.77 to 5.92 | 0.40 | 0.07 | 0.930 | S 69% |
| 74 | 5.84 to 6.03 | 0.36 | 0.06 | 0.928 | S 70% |
| 75 | 5.95 to 6.10 | 0.33 | 0.10 | 0.926 | S 67% |
| 76 | 6.04 to 6.23 | 0.32 | 0.07 | 0.924 | S 66% |
| 77 | 6.09 to 6.26 | 0.34 | 0.09 | 0.922 | S 65% |
| 78 | 6.18 to 6.34 | 0.34 | 0.06 | 0.920 | S 65% |
| 79 | 6.30 to 6.43 | 0.37 | 0.06 | 0.917 | S 67% |
| 80 | 6.40 to 6.50 | 0.37 | 0.08 | 0.916 | S 66% |
| 81 | 6.47 to 6.56 | 0.35 | 0.05 | 0.914 | S 68% |
| 82 | 6.53 to 6.63 | 0.41 | 0.07 | 0.912 | S 70% |
| 83 | 6.63 to 6.70 | 0.47 | 0.06 | 0.910 | S 74% |
| 84 | 6.69 to 6.83 | 0.37 | 0.06 | 0.908 | S 70% |
| 85 | 6.76 to 6.91 | 0.34 | 0.05 | 0.906 | S 67% |
| 86 | 6.86 to 6.99 | 0.35 | 0.05 | 0.904 | S 62% |
| 87 | 6.94 to 7.10 | 0.37 | 0.06 | 0.901 | S 64% |
| 88 | 7.05 to 7.17 | 0.32 | 0.05 | 0.898 | S 65% |
| 89 | 7.15 to 7.22 | 0.29 | 0.04 | 0.897 | S 58% |
| 90 | 7.25 to 7.33 | 0.34 | 0.04 | 0.894 | S 66% |
| 91 | 7.30 to 7.37 | 0.35 | 0.03 | 0.893 | S 59% |
| 92 | 7.36 to 7.43 | 0.37 | 0.05 | 0.891 | S 65% |
| 93 | 7.43 to 7.53 | 0.43 | 0.07 | 0.889 | S 60% |
| 94 | 7.49 to 7.61 | 0.45 | 0.08 | 0.887 | S 52% |
| 95 | 7.55 to 7.65 | 0.42 | 0.06 | 0.886 | S 50% |
| 96 | 7.61 to 7.77 | 0.38 | 0.05 | 0.883 | S 55% |
| 97 | 7.76 to 7.87 | 0.27 | 0.04 | 0.879 | S 66% |
| 98 | 7.90 to 7.96 | 0.31 | 0.04 | 0.876 | S 63% |
| 99 | 7.96 to 8.00 | 0.36 | 0.04 | 0.875 | S 69% |
| 100 | 8.04 to 8.08 | 0.32 | 0.03 | 0.872 | S 68% |
| 101 | 8.08 to 8.21 | 0.28 | 0.05 | 0.870 | S 63% |
| 102 | 8.17 to 8.27 | 0.28 | 0.04 | 0.868 | S 63% |
| 103 | 8.24 to 8.33 | 0.31 | 0.05 | 0.866 | S 61% |
| 104 | 8.35 to 8.47 | 0.23 | 0.03 | 0.862 | S 54% |
| 105 | 8.70 to 8.76 | 0.25 | 0.09 | 0.852 | S 71% |
| 106 | 8.74 to 8.84 | 0.18 | 0.08 | 0.851 | S 60% |
| 107 | 8.84 to 8.95 | 0.59 | 0.07 | 0.847 | S 74% |
| 108 | 8.91 to 9.02 | 0.53 | 0.04 | 0.845 | S 75% |
| 109 | 9.02 to 9.16 | 0.54 | 0.03 | 0.841 | S 71% |
| 110 | 9.16 to 9.25 | 0.24 | 0.07 | 0.837 | S 58% |
| 111 | 9.26 to 9.33 | 0.29 | 0.16 | 0.834 | S 59% |
| 112 | 9.33 to 9.39 | 0.44 | 0.12 | 0.833 | S 61% |
| 113 | 9.37 to 9.46 | 0.35 | 0.15 | 0.831 | S 60% |
| 114 | 9.45 to 9.54 | 0.55 | 0.05 | 0.828 | S 63% |
| 115 | 9.53 to 9.64 | 0.56 | 0.05 | 0.825 | S 68% |
| 116 | 9.62 to 9.75 | 0.60 | 0.10 | 0.822 | S 67% |
| 117 | 9.74 to 9.88 | 0.56 | 0.10 | 0.818 | S 64% |
| 118 | 9.82 to 9.94 | 0.48 | 0.03 | 0.815 | S 60% |
| 119 | 9.89 to 10.04 | 0.55 | 0.06 | 0.813 | S 58% |
| 120 | 9.99 to 10.16 | 0.62 | 0.03 | 0.809 | S 59% |
| 121 | 10.63 to 10.72 | 0.46 | 0.01 | 0.789 | S 80% |
| 122 | 10.74 to 10.83 | 0.44 | 0.02 | 0.785 | S 82% |
| 123 | 10.85 to 10.99 | 0.45 | 0.03 | 0.781 | S 79% |
| 124 | 10.92 to 11.08 | 0.53 | 0.04 | 0.778 | S 77% |
| 125 | 11.34 to 11.37 | 0.31 | 0.00 | 0.765 | S 88% |
| 126 | 11.46 to 11.50 | 0.34 | 0.01 | 0.761 | S 87% |
| 127 | 11.55 to 11.61 | 0.34 | 0.02 | 0.757 | S 87% |
| 128 | 11.66 to 11.72 | 0.49 | 0.01 | 0.753 | S 84% |
| 129 | 11.89 to 12.00 | 0.28 | 0.03 | 0.744 | S 87% |
| 130 | 11.98 to 12.10 | 0.36 | 0.02 | 0.741 | S 88% |
| 131 | 12.14 to 12.37 | 0.35 | 0.03 | 0.734 | S 87% |
| 132 | 12.16 to 12.40 | 0.35 | 0.03 | 0.732 | S 88% |
| 133 | 12.47 to 12.71 | 0.22 | 0.02 | 0.721 | S 85% |
| 134 | 12.64 to 12.83 | 0.26 | 0.01 | 0.715 | S 80% |
| 135 | 12.84 to 12.92 | 0.23 | 0.01 | 0.710 | S 84% |
| 136 | 12.99 to 13.12 | 0.19 | 0.00 | 0.704 | S 80% |
| 137 | 13.85 to 13.89 | 0.07 | 0.00 | 0.674 | S 95% |
| 138 | 13.87 to 13.92 | −0.01 | 0.01 | 0.673 | S 95% |
| 139 | 14.05 to 14.09 | 0.21 | 0.01 | 0.666 | S 96% |
| 140 | 14.32 to 14.36 | 0.05 | 0.01 | 0.656 | S 89% |
| 141 | 14.56 to 14.58 | 0.13 | 0.01 | 0.648 | S 94% |
| 142 | 14.58 to 14.61 | 0.17 | 0.01 | 0.647 | S 91% |
| 143 | 14.67 to 14.67 | 0.14 | 0.00 | 0.644 | S 98% |
| 144 | 14.71 to 14.73 | 0.27 | 0.01 | 0.642 | S 90% |
| 145 | 14.76 to 14.84 | 0.25 | 0.01 | 0.640 | S 56% |
| 146 | 14.79 to 14.89 | 0.26 | 0.01 | 0.639 | S 64% |
| 147 | 14.94 to 15.06 | 0.36 | 0.01 | 0.633 | S 52% |
| 148 | 15.00 to 15.20 | 0.39 | 0.02 | 0.629 | S 50% |
| 149 | 15.62 to 15.70 | 0.14 | 0.02 | 0.608 | Si 59% |
| 150 | 15.73 to 15.83 | 0.26 | 0.05 | 0.603 | Si 57% |
| 151 | 15.76 to 15.87 | 0.30 | 0.04 | 0.602 | Si 59% |
| 152 | 15.80 to 15.92 | 0.30 | 0.02 | 0.600 | Si 59% |
| 153 | 15.91 to 16.01 | 0.21 | 0.04 | 0.597 | Si 61% |
| 154 | 15.99 to 16.11 | 0.26 | 0.04 | 0.593 | Si 60% |
| 155 | 16.05 to 16.14 | 0.29 | 0.02 | 0.592 | Si 61% |
| 156 | 16.07 to 16.21 | 0.29 | 0.02 | 0.590 | Si 61% |
| 157 | 16.40 to 16.57 | 0.28 | 0.03 | 0.577 | Si 63% |
| 158 | 16.48 to 16.63 | 0.28 | 0.03 | 0.575 | Si 63% |
| 159 | 16.56 to 16.67 | 0.27 | 0.02 | 0.573 | Si 64% |
| 160 | 16.63 to 16.74 | 0.24 | 0.03 | 0.570 | Si 64% |
| 161 | 16.73 to 16.81 | 0.23 | 0.02 | 0.567 | Si 63% |
| 162 | 16.78 to 16.84 | 0.21 | 0.03 | 0.565 | Si 63% |
| 163 | 16.88 to 16.93 | 0.22 | 0.02 | 0.562 | Si 64% |
| 164 | 16.96 to 17.03 | 0.25 | 0.01 | 0.559 | Si 64% |
| 165 | 17.14 to 17.20 | 0.12 | 0.01 | 0.553 | Si 65% |
| 166 | 17.23 to 17.35 | 0.11 | 0.02 | 0.549 | Si 65% |
| 167 | 17.32 to 17.44 | 0.12 | 0.02 | 0.545 | Si 65% |
| 168 | 17.37 to 17.62 | 0.14 | 0.01 | 0.541 | Si 66% |
| 169 | 17.91 to 18.10 | 0.20 | 0.01 | 0.523 | Si 69% |
| 170 | 18.00 to 18.15 | 0.19 | 0.01 | 0.520 | Si 68% |
| 171 | 18.13 to 18.39 | 0.22 | 0.01 | 0.514 | Si 69% |
| 172 | 18.22 to 18.49 | 0.21 | 0.01 | 0.510 | Si 69% |
| 173 | 19.98 to 20.01 | 0.37 | 0.00 | 0.454 | Si 91% |
| 174 | 20.12 to 20.13 | 0.31 | 0.01 | 0.450 | Si 91% |
| 175 | 20.14 to 20.17 | 0.28 | 0.01 | 0.449 | Si 91% |
| 176 | 20.23 to 20.24 | 0.49 | 0.00 | 0.446 | Si 88% |
| 177 | 32.76 to 32.94 | 0.09 | 0.01 | 0.146 | O 80% |
| 178 | 33.32 to 33.48 | 0.23 | 0.05 | 0.138 | O 81% |
| 179 | 33.46 to 33.74 | 0.26 | 0.07 | 0.135 | O 81% |
| 180 | 33.62 to 34.05 | 0.29 | 0.03 | 0.132 | O 81% |

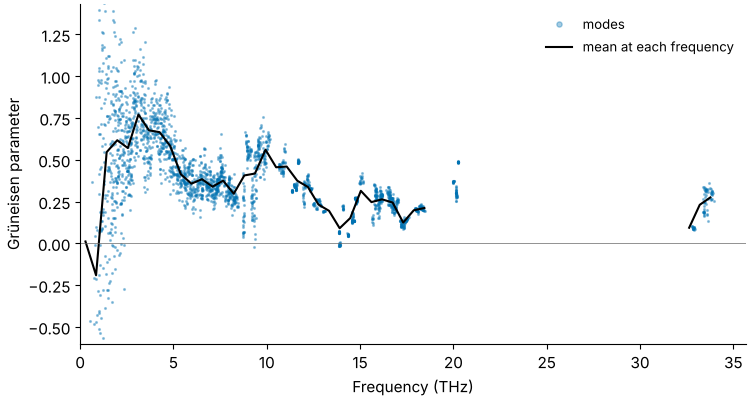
The volume Grüneisen parameters of 2,500 modes of F3 picked at random from the mesh, of which 34 lie outside the plot. A positive one softens as the crystal swells. Modes with a negative one hold 3.3% of the heat capacity at 300 K.

#### Expansion to first order

Warming at a fixed cell builds up a thermal pressure, positive in compression, whose slope with temperature is Σ c·γᵢ/V over the modes, where c is a mode's heat capacity. Letting the cell yield turns that into α = S·Σ c·γ/V. At 300 K, Cv = 2.4653 k per atom and V = 22.938 Å³ per atom, so Cv/V = 1.4838 MPa/K.

| Direction | γ, weighted by heat capacity | Thermal pressure's slope (MPa/K) | α (10⁻⁶/K) |
| --- | --- | --- | --- |
| xx | 0.443 | 0.657 | 22.07 |
| yy | 0.227 | 0.337 | −4.88 |
| zz | 0.626 | 0.929 | 13.99 |
| yz | 0.042 | 0.063 | 5.80 |
| xz | −0.095 | −0.141 | −15.26 |
| xy | 0.042 | 0.063 | −13.18 |

The first three add up to a volume coefficient of 31.2×10⁻⁶/K, and the shears are engineering strains. The tensor's principal values are −6.5, 9.4, 28.2×10⁻⁶/K. Zero-point motion alone swells the static cell by 0.50% in volume. The heat capacity at constant pressure adds T·V·α·C·α, which is 0.0137 k per atom at 300 K.

| T (K) | γ = αBV/Cv | α along a (10⁻⁶/K) | along b | along c | α volume | Volume over the static one (%) | Cp (J/(K mol of atoms)) |
| --- | --- | --- | --- | --- | --- | --- | --- |
| 30 | 0.656 | 9.11 | −6.12 | −0.28 | 6.39 | 0.508 | 2.766 |
| 40 | 0.654 | 11.89 | −7.40 | 0.59 | 9.50 | 0.516 | 4.126 |
| 50 | 0.640 | 14.00 | −8.17 | 1.52 | 12.23 | 0.527 | 5.427 |
| 75 | 0.593 | 17.30 | −8.88 | 3.60 | 17.46 | 0.564 | 8.368 |
| 100 | 0.552 | 19.04 | −8.80 | 5.21 | 21.07 | 0.613 | 10.857 |
| 125 | 0.521 | 20.05 | −8.45 | 6.42 | 23.69 | 0.669 | 12.952 |
| 150 | 0.496 | 20.68 | −8.03 | 7.34 | 25.66 | 0.731 | 14.715 |
| 200 | 0.464 | 21.42 | −7.24 | 8.61 | 28.36 | 0.866 | 17.420 |
| 250 | 0.444 | 21.82 | −6.64 | 9.41 | 30.06 | 1.013 | 19.295 |
| 300 | 0.432 | 22.07 | −6.21 | 9.91 | 31.18 | 1.166 | 20.611 |
| 350 | 0.423 | 22.24 | −5.89 | 10.25 | 31.94 | 1.324 | 21.557 |
| 400 | 0.417 | 22.36 | −5.65 | 10.49 | 32.49 | 1.485 | 22.254 |
| 450 | 0.413 | 22.45 | −5.47 | 10.65 | 32.89 | 1.648 | 22.782 |
| 500 | 0.410 | 22.51 | −5.33 | 10.77 | 33.20 | 1.814 | 23.191 |
| 600 | 0.406 | 22.61 | −5.13 | 10.93 | 33.61 | 2.148 | 23.776 |
| 700 | 0.403 | 22.67 | −5.00 | 11.03 | 33.88 | 2.485 | 24.169 |
| 800 | 0.401 | 22.71 | −4.92 | 11.09 | 34.05 | 2.825 | 24.451 |
| 900 | 0.400 | 22.74 | −4.85 | 11.14 | 34.18 | 3.166 | 24.663 |
| 1000 | 0.399 | 22.76 | −4.81 | 11.17 | 34.27 | 3.509 | 24.830 |

Under 30 K the mesh is too coarse for the few modes that count.

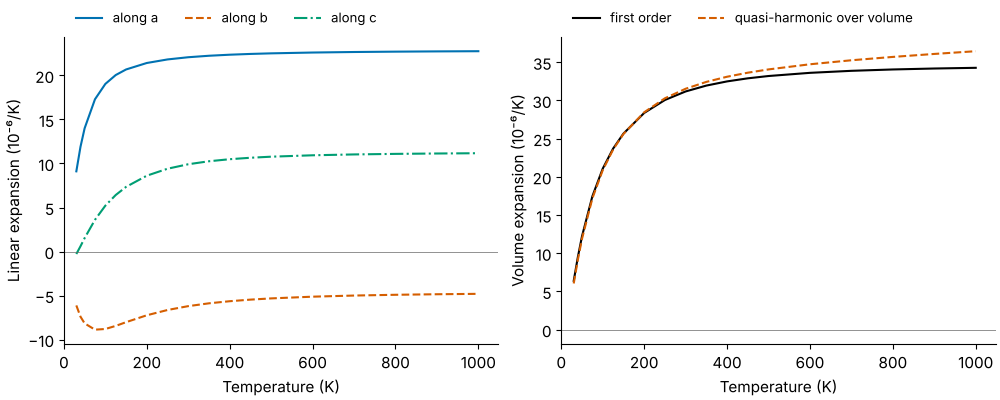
The coefficients of thermal expansion of F3, along the conventional cell's axes to first order (left) and of its volume (right). The quasi-harmonic curve ends where its least free energy leaves the volumes in the fit, or at 1,000 K.

#### The quasi-harmonic approximation over volume

At each of these volumes the cell's shape and the atoms were relaxed in the static potential, and the phonons were calculated again. Energies are in meV per atom, the static one being measured from the static minimum.

| Change (%) | Volume (Å³/atom) | Static energy | Static pressure (GPa) | Lowest mode (THz) | Mean (THz) | Phonons' free energy at 0 K | 300 K | 600 K | 900 K | In the fit |
| --- | --- | --- | --- | --- | --- | --- | --- | --- | --- | --- |
| −3.5 | 22.135 | 1.91 | 0.790 | 0.13 | 8.903 | 55.23 | 13.85 | −93.65 | −238.88 | yes |
| −2.0 | 22.479 | 0.61 | 0.432 | 0.12 | 8.866 | 55.00 | 13.34 | −94.58 | −240.25 | yes |
| −1.0 | 22.709 | 0.15 | 0.210 | 0.12 | 8.842 | 54.85 | 13.00 | −95.21 | −241.18 | yes |
| 0.0 | 22.938 | 0.00 | 0.000 | 0.11 | 8.818 | 54.70 | 12.66 | −95.83 | −242.10 | yes |
| 1.0 | 23.167 | 0.14 | −0.201 | 0.11 | 8.795 | 54.56 | 12.32 | −96.46 | −243.03 | yes |
| 2.0 | 23.397 | 0.57 | −0.392 | 0.11 | 8.771 | 54.41 | 11.98 | −97.09 | −243.95 | yes |
| 3.5 | 23.741 | 1.71 | −0.665 | 0.12 | 8.736 | 54.19 | 11.47 | −98.02 | −245.33 | yes |
| 5.0 | 24.085 | 3.42 | −0.923 | 0.11 | 8.701 | 53.98 | 10.99 | −98.91 | −246.64 | yes |
| 7.0 | 24.544 | 6.53 | −1.251 | 0.12 | 8.654 | 53.68 | 10.29 | −100.20 | −248.53 | yes |
| 9.5 | 25.117 | 11.68 | −1.614 | 0.14 | 8.601 | 53.35 | 9.52 | −101.61 | −250.62 | yes |

The static energy is fitted by a third-order Birch–Murnaghan curve, which gives the calculated pressures within 0.02 GPa, and the phonons' free energy by a parabola, which misses it at 300 K by at most 0.029 meV per atom. Their sum F is least at the equilibrium volume. There B = V·∂²F/∂V², α = (∂s/∂V)/B with s the entropy, and Cp = Cv + T·V·B·α².

| T (K) | Volume (Å³/atom) | B (GPa) | α volume (10⁻⁶/K) | The same to first order | Cp (J/(K mol of atoms)) |
| --- | --- | --- | --- | --- | --- |
| 0 | 23.0582 | 20.3 | 0.0 | 0.0 | 0.000 |
| 50 | 23.0641 | 20.3 | 11.9 | 12.2 | 5.444 |
| 75 | 23.0723 | 20.3 | 17.2 | 17.5 | 8.383 |
| 100 | 23.0835 | 20.2 | 20.9 | 21.1 | 10.868 |
| 125 | 23.0962 | 20.2 | 23.6 | 23.7 | 12.961 |
| 150 | 23.1104 | 20.2 | 25.6 | 25.7 | 14.721 |
| 200 | 23.1417 | 20.1 | 28.5 | 28.4 | 17.419 |
| 250 | 23.1760 | 20.0 | 30.3 | 30.1 | 19.289 |
| 300 | 23.2117 | 20.0 | 31.5 | 31.2 | 20.599 |
| 350 | 23.2490 | 19.9 | 32.4 | 31.9 | 21.539 |
| 400 | 23.2870 | 19.8 | 33.1 | 32.5 | 22.231 |
| 450 | 23.3258 | 19.7 | 33.6 | 32.9 | 22.753 |
| 500 | 23.3653 | 19.6 | 34.1 | 33.2 | 23.157 |
| 600 | 23.4458 | 19.4 | 34.7 | 33.6 | 23.733 |
| 700 | 23.5286 | 19.3 | 35.3 | 33.9 | 24.118 |
| 800 | 23.6121 | 19.1 | 35.7 | 34.1 | 24.392 |
| 900 | 23.6971 | 18.9 | 36.1 | 34.2 | 24.597 |
| 1000 | 23.7828 | 18.7 | 36.4 | 34.3 | 24.759 |

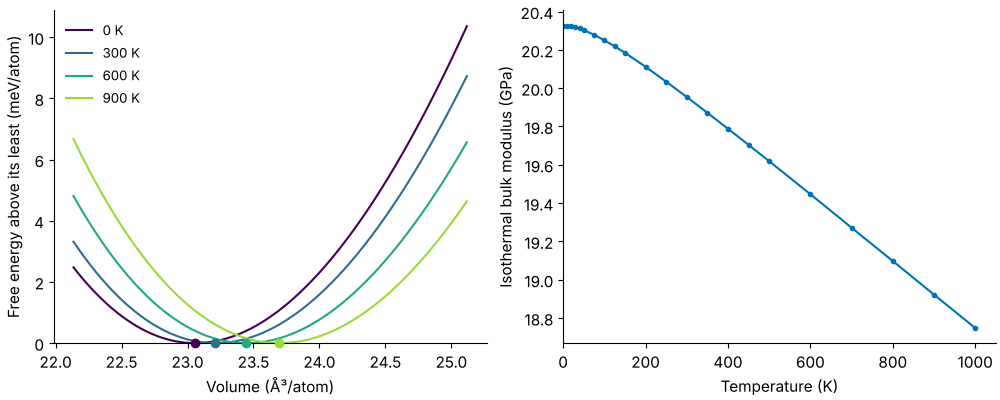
The fitted quasi-harmonic free energy of F3 against volume, each curve measured from its own lowest value, with a dot on each minimum that lies inside the range (left). The bulk modulus is the curvature at the minimum (right).

#### Error bars

The first-order calculation was repeated with a supercell of 840 atoms, a mesh of 6×4×4 and strains of ±1.0%. Its lowest mode is 0.25 THz. At 300 K the two runs give the following.

| Run | α along a (10⁻⁶/K) | along b | along c | α volume | γ = αBV/Cv | Static B (GPa) | Cp (J/(K mol of atoms)) | Entropy (J/(K mol of atoms)) |
| --- | --- | --- | --- | --- | --- | --- | --- | --- |
| Main | 22.07 | −6.21 | 9.91 | 31.18 | 0.43 | 20.55 | 20.61 | 26.47 |
| Repeated | 21.38 | −5.95 | 10.32 | 30.76 | 0.43 | 20.58 | 20.61 | 26.47 |

The fit over volume was repeated without an outer volume.

| Fit | B (GPa) | α volume (10⁻⁶/K) |
| --- | --- | --- |
| All volumes | 19.95 | 31.53 |
| Without the smallest | 19.86 | 31.89 |
| Without the largest | 19.84 | 31.75 |

The potential was tested against r²SCAN+rVV10 (with 4 of the cell's spins up and 4 down, and U = 1.80 eV on Mn, from the calculation of U) in a cell of 60 atoms of F3, at rest and with every atom moved at random by about 0.06 Å along each axis, one way and then the opposite way. The part of the forces that changes sign is harmonic, and the part that keeps its sign is anharmonic.

| Part | DFT's rms force (eV/Å) | The potential's over DFT's, by least squares | Rms miss |
| --- | --- | --- | --- |
| Harmonic | 1.3080 | 1.02 | 4% |
| Anharmonic | 0.3008 | 1.02 | 3% |

Scaling each set of constants to match DFT gives a further row. The expansion goes as the cubic constants over the square of the harmonic ones, γ as their plain ratio, B as the harmonic ones, and the entropy as −1.5R times their logarithm.

| Value | Source | Arithmetic | Change |
| --- | --- | --- | --- |
| Volume expansion, first order (10⁻⁶/K) | supercell, mesh and strain | 30.76 − 31.18 | −0.42 |
| Volume expansion, first order (10⁻⁶/K) | the two theories | 31.53 − 31.18 | 0.35 |
| Volume expansion, first order (10⁻⁶/K) | the potential against DFT | 31.18 × (1.02²/1.02 − 1) | 0.62 |
| Volume expansion, quasi-harmonic over volume (10⁻⁶/K) | the two theories | 31.18 − 31.53 | −0.35 |
| Volume expansion, quasi-harmonic over volume (10⁻⁶/K) | the fit's range | 31.89 − 31.53 | 0.36 |
| Volume expansion, quasi-harmonic over volume (10⁻⁶/K) | the potential against DFT | 31.53 × (1.02²/1.02 − 1) | 0.63 |
| Grüneisen parameter, αBV/Cv | supercell, mesh and strain | 0.43 − 0.43 | 0.00 |
| Grüneisen parameter, αBV/Cv | the two theories | 0.35 × 0.0138, which is BV/Cv in 10⁶ K | 0.00 |
| Grüneisen parameter, αBV/Cv | the potential against DFT | 0.43 × (1.02/1.02 − 1) | 0.00 |
| Cp (J/(K mol of atoms)) | supercell, mesh and strain | 20.61 − 20.61 | 0.00 |
| Cp (J/(K mol of atoms)) | the expansion's bar | 2 × 0.83/44.12 × 0.11, which is Cp − Cv; 44.12 is the sum of the principal expansions without their signs | 0.00 |
| Vibrational entropy (J/(K mol of atoms)) | supercell, mesh and strain | 26.47 − 26.47 | 0.00 |
| Vibrational entropy (J/(K mol of atoms)) | the potential against DFT | 1.5R × ln 1.02 | 0.25 |
| Static bulk modulus (GPa) | supercell, mesh and strain | 20.58 − 20.55 | 0.03 |
| Static bulk modulus (GPa) | the potential against DFT | 20.55 × (1/1.02 − 1) | −0.40 |
| Bulk modulus, quasi-harmonic over volume (GPa) | the fit's range | 19.84 − 19.95 | −0.11 |
| Bulk modulus, quasi-harmonic over volume (GPa) | the potential against DFT | 19.95 × (1/1.02 − 1) | −0.39 |

A value's bar is the root of the sum of the squares of its changes, and at least one in the last place that is printed.

### The polymorph's values

| At 300 K | Value | Error bar | The bar covers |
| --- | --- | --- | --- |
| Volume expansion, first order (10⁻⁶/K) | 31.2 | ±0.8 | supercell, mesh and strain; the two theories; the potential against DFT |
| Volume expansion, quasi-harmonic over volume (10⁻⁶/K) | 31.5 | ±0.8 | the two theories; the fit's range; the potential against DFT |
| Grüneisen parameter, αBV/Cv | 0.43 | ±0.01 | supercell, mesh and strain; the two theories; the potential against DFT |
| Cp (J/(K mol of atoms)) | 20.61 | ±0.01 | supercell, mesh and strain; the expansion's bar |
| Vibrational entropy (J/(K mol of atoms)) | 26.47 | ±0.25 | supercell, mesh and strain; the potential against DFT |
| Static bulk modulus (GPa) | 20.5 | ±0.4 | supercell, mesh and strain; the potential against DFT |
| Bulk modulus, quasi-harmonic over volume (GPa) | 20.0 | ±0.4 | the fit's range; the potential against DFT |
| Cp (J/(g K)) | 0.620 | ±0.001 | supercell, mesh and strain; the expansion's bar |
| Debye temperature of the hot limit, from the mean square frequency (K) | 678 | not calculated | nothing |

The linear expansion of F3 at 300 K, to first order and in 10⁻⁶/K, is:

| Run | Along a | Along b | Along c | Least principal value | Middle | Greatest |
| --- | --- | --- | --- | --- | --- | --- |
| Main | 22.1 | −6.2 | 9.9 | −6.5 | 9.4 | 28.2 |
| Repeated with other settings | 21.4 | −5.9 | 10.3 | −6.2 | 9.8 | 27.2 |

As a test, six supercells were drawn from the harmonic phonons' own distribution of displacements, with zero-point motion. This is the rms force that the harmonic constants miss in them, as a share of the whole, at the first of 100, 300 and 600 K where it passes 40%. The test's supercell is smaller than the phonons', and has harmonic constants of its own. A large share need not shift an element's mean frequency much.

| T (K) | All atoms of F3 | O | Si | S | Mn |
| --- | --- | --- | --- | --- | --- |
| 600 | 36% | 32% | 32% | 40% | 43% |

No bar covers anharmonicity beyond the quasi-harmonic level or the functional's error. The test against DFT enters only as overall ratios of the forces in a fixed cell, and strains nothing, so the potential's error can be far over these bars, most of all in the bulk modulus. The potential has no spins, so magnetic order, its heat capacity and its coupling to the lattice are left out. For Mn in F3 43% of the rms force isn't harmonic at 600 K, so that element's motion is rough from there. No separate long-range electric term is added to the phonons, so the splitting of longitudinal from transverse optical modes is missing at Γ and rough near it. Values above room temperature assume that the phase survives.

## Thermal conductivity of the lattice of polymorph F3

The phonons here are calculated in the learned interatomic potential that was used for the structure search.

Phonons carry heat in two ways. Each mode travels as a particle until it is scattered, which gives κ = Σ c·v·v·τ/V from its heat capacity c, group velocity v and lifetime τ. Where branches lie closer together than their widths, heat also passes between them like a wave. That second part, the coherence, comes from the terms of the Green–Kubo formula that join two different branches at one wave vector, each weighted by a Lorentzian of their difference in frequency with the sum of their widths. It is negligible in simple crystals, but its share grows with temperature, and it can dominate in large or soft cells. Both need the modes' widths, and so the cubic part of the energy.

Polymorph F3's values are those of ordering F3-1 (P1, 60 atoms) alone. It stands for 100% of the weight at 300 K, which is its own and that of any other orderings that weren't calculated and are assigned to it. It is periodic, so disorder among the sites isn't included.

### Polymorph F3

The structure (60 atoms in the primitive cell) is at rest in the potential, and its harmonic constants come from a supercell of 1800 atoms.

#### How anharmonic it is

Six supercells were drawn at each temperature from the harmonic phonons' own distribution of displacements, with zero-point motion and without modes under 0.3 THz. The measure is the rms of the force that the harmonic constants miss, over the rms of the whole force. The test's supercell is smaller than the phonons', and has harmonic constants of its own. Perturbation theory is taken here to be rough where that passes 0.4.

| T (K) | All atoms | O | Si | S | Mn |
| --- | --- | --- | --- | --- | --- |
| 100 | 0.175 | 0.169 | 0.172 | 0.176 | 0.214 |
| 300 | 0.269 | 0.248 | 0.247 | 0.282 | 0.361 |
| 600 | 0.365 | 0.316 | 0.323 | 0.397 | 0.435 |

#### Third-order force constants

Each atom of the primitive cell was moved by ±0.03 Å along each axis, together with each atom within 6.05 Å of it, in a supercell of 120 atoms. That took 86,184 supercells. From the force F on a third atom, Φ = −[F(+,+) − F(+,−) − F(−,+) + F(−,−)]/(4h²), where h is the step. The constants were kept for the 47,454 ordered sets of three atoms, the first in the primitive cell, that all lie within that range of one another. They should not depend on the order of the three, and averaging over the orders changed them by 0.29%. They should also sum to zero over any one atom, since moving the whole crystal costs nothing. The cut-off breaks that rule slightly, and restoring it changed them by 0.47%.

#### Widths

A mode decays into two others, or merges with one, at a rate given by the golden rule, and its width is that rate over 2π. The sum runs over a mesh of 60 wave vectors, of which 31 are distinct, with tetrahedra for the conservation of energy. Natural isotopes add a width that doesn't depend on temperature. Widths here are full widths in THz, and a lifetime is τ = 1/(2π × width). These are the optical modes at Γ. The rule fails for a mode that is wider than its frequency, and overstates the isotopes' width in a flat branch. No separate long-range electric term is added to the phonons, so the splitting of longitudinal from transverse optical modes is missing at Γ and rough near it.

| Mode | THz | Width at 100 K | 300 K | 600 K | From isotopes | Lifetime at 300 K (ps) |
| --- | --- | --- | --- | --- | --- | --- |
| 4 | 0.60 | 0.0174 | 0.0564 | 0.1138 | 0.0000 | 2.82 |
| 5 | 0.79 | 0.0202 | 0.0678 | 0.1377 | 0.0000 | 2.35 |
| 6 | 0.98 | 0.0111 | 0.0367 | 0.0741 | 0.0000 | 4.34 |
| 7 | 1.00 | 0.0186 | 0.0606 | 0.1222 | 0.0000 | 2.63 |
| 8 | 1.17 | 0.0164 | 0.0542 | 0.1096 | 0.0000 | 2.94 |
| 9 | 1.28 | 0.0285 | 0.0947 | 0.1917 | 0.0000 | 1.68 |
| 10 | 1.34 | 0.0253 | 0.0849 | 0.1719 | 0.0001 | 1.87 |
| 11 | 1.47 | 0.0198 | 0.0670 | 0.1360 | 0.0001 | 2.37 |
| 12 | 1.50 | 0.0226 | 0.0760 | 0.1542 | 0.0001 | 2.09 |
| 13 | 1.62 | 0.0295 | 0.0978 | 0.1982 | 0.0001 | 1.63 |
| 14 | 1.68 | 0.0170 | 0.0571 | 0.1158 | 0.0000 | 2.79 |
| 15 | 1.78 | 0.0255 | 0.0851 | 0.1723 | 0.0002 | 1.87 |
| 16 | 1.86 | 0.0229 | 0.0792 | 0.1612 | 0.0001 | 2.01 |
| 17 | 1.91 | 0.0284 | 0.0965 | 0.1961 | 0.0002 | 1.65 |
| 18 | 2.01 | 0.0339 | 0.1124 | 0.2277 | 0.0001 | 1.41 |
| 19 | 2.03 | 0.0422 | 0.1360 | 0.2746 | 0.0001 | 1.17 |
| 20 | 2.09 | 0.0473 | 0.1580 | 0.3200 | 0.0002 | 1.01 |
| 21 | 2.20 | 0.0652 | 0.2200 | 0.4461 | 0.0003 | 0.723 |
| 22 | 2.24 | 0.0496 | 0.1674 | 0.3397 | 0.0002 | 0.950 |
| 23 | 2.26 | 0.0666 | 0.2257 | 0.4577 | 0.0003 | 0.704 |
| 24 | 2.30 | 0.0466 | 0.1533 | 0.3101 | 0.0002 | 1.04 |
| 25 | 2.40 | 0.0357 | 0.1182 | 0.2397 | 0.0001 | 1.35 |
| 26 | 2.45 | 0.0516 | 0.1743 | 0.3535 | 0.0001 | 0.913 |
| 27 | 2.53 | 0.0442 | 0.1444 | 0.2920 | 0.0002 | 1.10 |
| 28 | 2.60 | 0.0375 | 0.1238 | 0.2507 | 0.0002 | 1.28 |
| 29 | 2.66 | 0.0393 | 0.1290 | 0.2611 | 0.0003 | 1.23 |
| 30 | 2.73 | 0.0323 | 0.1105 | 0.2249 | 0.0002 | 1.44 |
| 31 | 2.78 | 0.0344 | 0.1114 | 0.2253 | 0.0004 | 1.42 |
| 32 | 2.82 | 0.0302 | 0.0977 | 0.1976 | 0.0002 | 1.63 |
| 33 | 2.90 | 0.0427 | 0.1408 | 0.2853 | 0.0003 | 1.13 |
| 34 | 2.94 | 0.0455 | 0.1464 | 0.2957 | 0.0003 | 1.09 |
| 35 | 2.98 | 0.0593 | 0.1903 | 0.3842 | 0.0004 | 0.835 |
| 36 | 3.03 | 0.0468 | 0.1514 | 0.3059 | 0.0007 | 1.05 |
| 37 | 3.06 | 0.0431 | 0.1376 | 0.2776 | 0.0003 | 1.15 |
| 38 | 3.23 | 0.0438 | 0.1462 | 0.2972 | 0.0006 | 1.08 |
| 39 | 3.34 | 0.0363 | 0.1167 | 0.2363 | 0.0002 | 1.36 |
| 40 | 3.47 | 0.0369 | 0.1181 | 0.2387 | 0.0003 | 1.34 |
| 41 | 3.53 | 0.0328 | 0.1054 | 0.2135 | 0.0004 | 1.50 |
| 42 | 3.58 | 0.0485 | 0.1558 | 0.3152 | 0.0002 | 1.02 |
| 43 | 3.62 | 0.0463 | 0.1501 | 0.3039 | 0.0003 | 1.06 |
| 44 | 3.66 | 0.0489 | 0.1544 | 0.3114 | 0.0004 | 1.03 |
| 45 | 3.73 | 0.0427 | 0.1349 | 0.2721 | 0.0004 | 1.18 |
| 46 | 3.76 | 0.0543 | 0.1719 | 0.3472 | 0.0005 | 0.923 |
| 47 | 3.85 | 0.0427 | 0.1345 | 0.2714 | 0.0002 | 1.18 |
| 48 | 3.91 | 0.0633 | 0.1952 | 0.3929 | 0.0008 | 0.812 |
| 49 | 3.98 | 0.0518 | 0.1624 | 0.3276 | 0.0005 | 0.977 |
| 50 | 4.01 | 0.0740 | 0.2287 | 0.4604 | 0.0007 | 0.694 |
| 51 | 4.04 | 0.0706 | 0.2203 | 0.4443 | 0.0007 | 0.720 |
| 52 | 4.11 | 0.0596 | 0.1871 | 0.3781 | 0.0004 | 0.849 |
| 53 | 4.24 | 0.0740 | 0.2247 | 0.4519 | 0.0007 | 0.706 |
| 54 | 4.28 | 0.0564 | 0.1728 | 0.3482 | 0.0005 | 0.918 |
| 55 | 4.38 | 0.0784 | 0.2384 | 0.4794 | 0.0007 | 0.666 |
| 56 | 4.42 | 0.0539 | 0.1695 | 0.3427 | 0.0005 | 0.936 |
| 57 | 4.52 | 0.0376 | 0.1196 | 0.2422 | 0.0005 | 1.33 |
| 58 | 4.56 | 0.0640 | 0.1973 | 0.3976 | 0.0006 | 0.804 |
| 59 | 4.58 | 0.0567 | 0.1747 | 0.3518 | 0.0006 | 0.908 |
| 60 | 4.69 | 0.0661 | 0.2044 | 0.4121 | 0.0004 | 0.777 |
| 61 | 4.81 | 0.0493 | 0.1541 | 0.3110 | 0.0006 | 1.03 |
| 62 | 4.85 | 0.0783 | 0.2375 | 0.4770 | 0.0008 | 0.668 |
| 63 | 4.95 | 0.0422 | 0.1339 | 0.2710 | 0.0009 | 1.18 |
| 64 | 5.02 | 0.0358 | 0.1148 | 0.2327 | 0.0005 | 1.38 |
| 65 | 5.14 | 0.0618 | 0.1909 | 0.3852 | 0.0003 | 0.833 |
| 66 | 5.30 | 0.0724 | 0.2253 | 0.4550 | 0.0010 | 0.703 |
| 67 | 5.40 | 0.0678 | 0.2184 | 0.4432 | 0.0009 | 0.726 |
| 68 | 5.49 | 0.0307 | 0.0979 | 0.1984 | 0.0010 | 1.61 |
| 69 | 5.60 | 0.0688 | 0.2089 | 0.4203 | 0.0008 | 0.759 |
| 70 | 5.63 | 0.0493 | 0.1523 | 0.3072 | 0.0025 | 1.03 |
| 71 | 5.68 | 0.0596 | 0.1830 | 0.3692 | 0.0015 | 0.862 |
| 72 | 5.81 | 0.0488 | 0.1513 | 0.3060 | 0.0005 | 1.05 |
| 73 | 5.84 | 0.0589 | 0.1859 | 0.3764 | 0.0009 | 0.852 |
| 74 | 6.01 | 0.0617 | 0.1942 | 0.3931 | 0.0015 | 0.813 |
| 75 | 6.05 | 0.0579 | 0.1842 | 0.3736 | 0.0006 | 0.861 |
| 76 | 6.21 | 0.0417 | 0.1331 | 0.2697 | 0.0007 | 1.19 |
| 77 | 6.26 | 0.0466 | 0.1463 | 0.2961 | 0.0012 | 1.08 |
| 78 | 6.31 | 0.0431 | 0.1349 | 0.2733 | 0.0004 | 1.18 |
| 79 | 6.39 | 0.0414 | 0.1320 | 0.2679 | 0.0031 | 1.18 |
| 80 | 6.41 | 0.0537 | 0.1703 | 0.3446 | 0.0009 | 0.930 |
| 81 | 6.55 | 0.0515 | 0.1564 | 0.3148 | 0.0005 | 1.01 |
| 82 | 6.58 | 0.0608 | 0.1873 | 0.3777 | 0.0024 | 0.839 |
| 83 | 6.68 | 0.0442 | 0.1377 | 0.2781 | 0.0029 | 1.13 |
| 84 | 6.70 | 0.0554 | 0.1727 | 0.3492 | 0.0001 | 0.921 |
| 85 | 6.80 | 0.0382 | 0.1178 | 0.2377 | 0.0017 | 1.33 |
| 86 | 6.91 | 0.0506 | 0.1551 | 0.3134 | 0.0023 | 1.01 |
| 87 | 7.01 | 0.0442 | 0.1338 | 0.2698 | 0.0054 | 1.14 |
| 88 | 7.12 | 0.0551 | 0.1732 | 0.3534 | 0.0047 | 0.894 |
| 89 | 7.20 | 0.0473 | 0.1458 | 0.2949 | 0.0020 | 1.08 |
| 90 | 7.31 | 0.0503 | 0.1555 | 0.3145 | 0.0030 | 1.00 |
| 91 | 7.31 | 0.0447 | 0.1348 | 0.2717 | 0.0033 | 1.15 |
| 92 | 7.39 | 0.0521 | 0.1566 | 0.3156 | 0.0067 | 0.975 |
| 93 | 7.47 | 0.0534 | 0.1671 | 0.3382 | 0.0075 | 0.912 |
| 94 | 7.54 | 0.0526 | 0.1607 | 0.3243 | 0.0040 | 0.966 |
| 95 | 7.56 | 0.0629 | 0.1917 | 0.3870 | 0.0019 | 0.822 |
| 96 | 7.63 | 0.0562 | 0.1655 | 0.3328 | 0.0007 | 0.958 |
| 97 | 7.77 | 0.0640 | 0.1922 | 0.3869 | 0.0032 | 0.815 |
| 98 | 7.89 | 0.0532 | 0.1605 | 0.3244 | 0.0000 | 0.992 |
| 99 | 7.97 | 0.0616 | 0.1836 | 0.3705 | 0.0125 | 0.812 |
| 100 | 8.05 | 0.0632 | 0.1863 | 0.3755 | 0.0086 | 0.817 |
| 101 | 8.08 | 0.0492 | 0.1445 | 0.2914 | 0.0000 | 1.10 |
| 102 | 8.19 | 0.0396 | 0.1144 | 0.2301 | 0.0021 | 1.37 |
| 103 | 8.26 | 0.0590 | 0.1678 | 0.3355 | 0.0063 | 0.914 |
| 104 | 8.47 | 0.0466 | 0.1307 | 0.2614 | 0.0003 | 1.22 |
| 105 | 8.70 | 0.0615 | 0.1679 | 0.3343 | 0.0000 | 0.948 |
| 106 | 8.75 | 0.0625 | 0.1766 | 0.3540 | 0.0131 | 0.839 |
| 107 | 8.87 | 0.0797 | 0.2159 | 0.4287 | 0.0200 | 0.675 |
| 108 | 8.92 | 0.0630 | 0.1701 | 0.3384 | 0.0100 | 0.884 |
| 109 | 9.12 | 0.0816 | 0.2138 | 0.4232 | 0.0049 | 0.728 |
| 110 | 9.19 | 0.0694 | 0.1992 | 0.4016 | 0.0094 | 0.763 |
| 111 | 9.33 | 0.0433 | 0.1303 | 0.2650 | 0.0000 | 1.22 |
| 112 | 9.34 | 0.0864 | 0.2402 | 0.4820 | 0.0114 | 0.633 |
| 113 | 9.40 | 0.0650 | 0.1773 | 0.3531 | 0.0107 | 0.847 |
| 114 | 9.47 | 0.0919 | 0.2409 | 0.4769 | 0.0019 | 0.655 |
| 115 | 9.60 | 0.0729 | 0.1963 | 0.3901 | 0.0103 | 0.770 |
| 116 | 9.61 | 0.0681 | 0.1780 | 0.3524 | 0.0061 | 0.864 |
| 117 | 9.82 | 0.0860 | 0.2293 | 0.4549 | 0.0030 | 0.685 |
| 118 | 9.89 | 0.0760 | 0.1986 | 0.3936 | 0.0074 | 0.773 |
| 119 | 9.93 | 0.0639 | 0.1695 | 0.3367 | 0.0041 | 0.917 |
| 120 | 10.03 | 0.0658 | 0.1853 | 0.3782 | 0.0062 | 0.831 |
| 121 | 10.63 | 0.0747 | 0.1958 | 0.3892 | 0.0000 | 0.813 |
| 122 | 10.78 | 0.0656 | 0.1742 | 0.3476 | 0.0567 | 0.689 |
| 123 | 10.88 | 0.0644 | 0.1804 | 0.3679 | 0.0477 | 0.698 |
| 124 | 11.09 | 0.0774 | 0.1932 | 0.3804 | 0.0000 | 0.824 |
| 125 | 11.34 | 0.0657 | 0.1685 | 0.3338 | 0.1175 | 0.557 |
| 126 | 11.47 | 0.0608 | 0.1592 | 0.3167 | 0.0671 | 0.703 |
| 127 | 11.55 | 0.0562 | 0.1474 | 0.2933 | 0.0439 | 0.832 |
| 128 | 11.67 | 0.0617 | 0.1606 | 0.3192 | 0.0895 | 0.636 |
| 129 | 11.89 | 0.0794 | 0.1993 | 0.3937 | 0.0000 | 0.798 |
| 130 | 11.98 | 0.0780 | 0.1976 | 0.3910 | 0.0038 | 0.790 |
| 131 | 12.35 | 0.0533 | 0.1385 | 0.2757 | 0.0041 | 1.12 |
| 132 | 12.40 | 0.0707 | 0.1750 | 0.3454 | 0.0001 | 0.909 |
| 133 | 12.48 | 0.0525 | 0.1408 | 0.2818 | 0.0000 | 1.13 |
| 134 | 12.65 | 0.0323 | 0.0969 | 0.2003 | 0.0007 | 1.63 |
| 135 | 12.89 | 0.0447 | 0.1222 | 0.2451 | 0.0303 | 1.04 |
| 136 | 13.09 | 0.0419 | 0.1155 | 0.2312 | 0.0235 | 1.14 |
| 137 | 13.84 | 0.0259 | 0.0696 | 0.1386 | 0.0000 | 2.29 |
| 138 | 13.87 | 0.0308 | 0.0863 | 0.1726 | 0.0879 | 0.914 |
| 139 | 14.05 | 0.0188 | 0.0499 | 0.0991 | 0.0000 | 3.19 |
| 140 | 14.32 | 0.0236 | 0.0567 | 0.1108 | 0.0271 | 1.90 |
| 141 | 14.56 | 0.0282 | 0.0672 | 0.1313 | the rule fails | none |
| 142 | 14.59 | 0.0277 | 0.0627 | 0.1213 | 0.1708 | 0.682 |
| 143 | 14.67 | 0.0212 | 0.0507 | 0.0989 | the rule fails | none |
| 144 | 14.71 | 0.0340 | 0.0862 | 0.1697 | the rule fails | none |
| 145 | 14.76 | 0.0529 | 0.1447 | 0.2879 | 0.0000 | 1.10 |
| 146 | 14.79 | 0.0475 | 0.1290 | 0.2566 | 0.0410 | 0.936 |
| 147 | 14.95 | 0.0541 | 0.1451 | 0.2882 | 0.1265 | 0.586 |
| 148 | 15.04 | 0.0473 | 0.1360 | 0.2728 | 0.0924 | 0.697 |
| 149 | 15.63 | 0.0430 | 0.1008 | 0.1969 | 0.0677 | 0.945 |
| 150 | 15.72 | 0.0380 | 0.0955 | 0.1881 | 0.0000 | 1.67 |
| 151 | 15.76 | 0.0475 | 0.1125 | 0.2192 | 0.0230 | 1.18 |
| 152 | 15.80 | 0.0487 | 0.1223 | 0.2409 | 0.0637 | 0.856 |
| 153 | 15.95 | 0.0535 | 0.1258 | 0.2446 | 0.0732 | 0.800 |
| 154 | 16.11 | 0.0590 | 0.1336 | 0.2603 | 0.0693 | 0.784 |
| 155 | 16.13 | 0.0492 | 0.1201 | 0.2365 | 0.0585 | 0.891 |
| 156 | 16.19 | 0.0397 | 0.0957 | 0.1926 | 0.0081 | 1.53 |
| 157 | 16.44 | 0.0351 | 0.0815 | 0.1587 | 0.0398 | 1.31 |
| 158 | 16.47 | 0.0434 | 0.0984 | 0.1916 | 0.0830 | 0.877 |
| 159 | 16.56 | 0.0475 | 0.1088 | 0.2104 | 0.0758 | 0.862 |
| 160 | 16.67 | 0.0543 | 0.1243 | 0.2536 | 0.0476 | 0.926 |
| 161 | 16.75 | 0.0576 | 0.1312 | 0.2588 | 0.0712 | 0.786 |
| 162 | 16.78 | 0.0524 | 0.1155 | 0.2292 | 0.0473 | 0.978 |
| 163 | 16.91 | 0.0575 | 0.1276 | 0.2517 | 0.1999 | 0.486 |
| 164 | 17.00 | 0.0498 | 0.1117 | 0.2166 | 0.2088 | 0.497 |
| 165 | 17.13 | 0.0479 | 0.1019 | 0.1985 | 0.0000 | 1.56 |
| 166 | 17.25 | 0.0519 | 0.1076 | 0.2056 | 0.1433 | 0.634 |
| 167 | 17.36 | 0.0556 | 0.1114 | 0.2103 | 0.1295 | 0.661 |
| 168 | 17.53 | 0.0671 | 0.1334 | 0.2514 | 0.0271 | 0.992 |
| 169 | 18.01 | 0.0448 | 0.0962 | 0.1834 | 0.1051 | 0.791 |
| 170 | 18.04 | 0.0488 | 0.1048 | 0.1995 | 0.0826 | 0.849 |
| 171 | 18.13 | 0.0573 | 0.1186 | 0.2239 | 0.0011 | 1.33 |
| 172 | 18.29 | 0.0535 | 0.1065 | 0.1997 | 0.0570 | 0.973 |
| 173 | 19.98 | 0.1093 | 0.1877 | 0.3405 | the rule fails | none |
| 174 | 20.13 | 0.0948 | 0.1602 | 0.2897 | the rule fails | none |
| 175 | 20.14 | 0.0685 | 0.1189 | 0.2159 | 0.0000 | 1.34 |
| 176 | 20.23 | 0.0854 | 0.1814 | 0.3853 | the rule fails | none |
| 177 | 32.76 | 0.2179 | 0.2956 | 0.4804 | 0.0000 | 0.538 |
| 178 | 33.30 | 0.1041 | 0.1241 | 0.1891 | 0.0000 | 1.28 |
| 179 | 33.48 | 0.0354 | 0.0448 | 0.0702 | 0.0057 | 3.15 |
| 180 | 33.83 | 0.1613 | 0.2168 | 0.3479 | 0.0890 | 0.521 |

Over the whole mesh at 300 K, with the branches numbered by frequency and the means weighted by heat capacity:

| Branch | Mean THz | Heat capacity (kJ/(m³ K)) | Mean speed (km/s) | Mean width (THz) | Particle conductivity (mW/(m K)) |
| --- | --- | --- | --- | --- | --- |
| 1 | 0.66 | 9.9 | 1.170 | 0.0358 | 69.4 |
| 2 | 0.79 | 9.9 | 1.124 | 0.0375 | 67.3 |
| 3 | 0.91 | 9.8 | 0.878 | 0.0469 | 13.6 |
| 4 | 0.98 | 10.0 | 0.744 | 0.0553 | 12.2 |
| 5 | 1.06 | 10.0 | 0.815 | 0.0523 | 9.5 |
| 6 | 1.15 | 10.0 | 0.689 | 0.0548 | 7.3 |
| 7 | 1.21 | 10.0 | 0.758 | 0.0558 | 7.5 |
| 8 | 1.30 | 10.0 | 0.648 | 0.0582 | 5.6 |
| 9 | 1.38 | 10.0 | 0.659 | 0.0617 | 5.4 |
| 10 | 1.46 | 10.0 | 0.665 | 0.0626 | 5.3 |
| 11 | 1.53 | 10.0 | 0.458 | 0.0748 | 2.0 |
| 12 | 1.59 | 10.0 | 0.511 | 0.0720 | 2.8 |
| 13 | 1.65 | 10.0 | 0.400 | 0.0821 | 1.8 |
| 14 | 1.72 | 10.0 | 0.417 | 0.0870 | 1.5 |
| 15 | 1.78 | 10.0 | 0.393 | 0.0977 | 1.1 |
| 16 | 1.84 | 10.0 | 0.339 | 0.1006 | 0.8 |
| 17 | 1.89 | 10.0 | 0.363 | 0.1015 | 0.8 |
| 18 | 1.94 | 10.0 | 0.405 | 0.1139 | 1.0 |
| 19 | 1.99 | 9.9 | 0.377 | 0.1252 | 0.7 |
| 20 | 2.05 | 9.9 | 0.410 | 0.1268 | 0.9 |
| 21 | 2.12 | 9.9 | 0.396 | 0.1445 | 0.9 |
| 22 | 2.17 | 9.9 | 0.437 | 0.1418 | 0.9 |
| 23 | 2.23 | 9.9 | 0.387 | 0.1402 | 0.9 |
| 24 | 2.29 | 9.9 | 0.409 | 0.1449 | 0.8 |
| 25 | 2.34 | 9.9 | 0.382 | 0.1404 | 0.7 |
| 26 | 2.40 | 9.9 | 0.355 | 0.1337 | 0.7 |
| 27 | 2.48 | 9.9 | 0.324 | 0.1300 | 0.6 |
| 28 | 2.54 | 9.9 | 0.283 | 0.1323 | 0.4 |
| 29 | 2.60 | 9.9 | 0.320 | 0.1305 | 0.6 |
| 30 | 2.67 | 9.9 | 0.307 | 0.1294 | 0.5 |
| 31 | 2.73 | 9.9 | 0.346 | 0.1273 | 0.6 |
| 32 | 2.79 | 9.9 | 0.276 | 0.1355 | 0.4 |
| 33 | 2.86 | 9.9 | 0.304 | 0.1434 | 0.4 |
| 34 | 2.92 | 9.9 | 0.335 | 0.1385 | 0.5 |
| 35 | 2.97 | 9.8 | 0.343 | 0.1356 | 0.6 |
| 36 | 3.03 | 9.8 | 0.273 | 0.1347 | 0.4 |
| 37 | 3.10 | 9.8 | 0.310 | 0.1450 | 0.5 |
| 38 | 3.18 | 9.8 | 0.385 | 0.1519 | 0.6 |
| 39 | 3.25 | 9.8 | 0.507 | 0.1462 | 1.1 |
| 40 | 3.32 | 9.8 | 0.478 | 0.1396 | 1.2 |
| 41 | 3.39 | 9.8 | 0.538 | 0.1537 | 1.3 |
| 42 | 3.46 | 9.8 | 0.563 | 0.1567 | 1.3 |
| 43 | 3.54 | 9.8 | 0.506 | 0.1592 | 1.1 |
| 44 | 3.63 | 9.8 | 0.372 | 0.1563 | 0.5 |
| 45 | 3.70 | 9.7 | 0.315 | 0.1596 | 0.4 |
| 46 | 3.75 | 9.7 | 0.306 | 0.1579 | 0.4 |
| 47 | 3.81 | 9.7 | 0.334 | 0.1699 | 0.4 |
| 48 | 3.91 | 9.7 | 0.324 | 0.1730 | 0.4 |
| 49 | 3.98 | 9.7 | 0.349 | 0.2065 | 0.4 |
| 50 | 4.03 | 9.7 | 0.372 | 0.1945 | 0.5 |
| 51 | 4.12 | 9.7 | 0.330 | 0.2070 | 0.3 |
| 52 | 4.19 | 9.7 | 0.361 | 0.2173 | 0.4 |
| 53 | 4.26 | 9.7 | 0.332 | 0.2102 | 0.4 |
| 54 | 4.32 | 9.6 | 0.365 | 0.2150 | 0.4 |
| 55 | 4.39 | 9.6 | 0.468 | 0.2164 | 0.6 |
| 56 | 4.48 | 9.6 | 0.430 | 0.2150 | 0.6 |
| 57 | 4.55 | 9.6 | 0.430 | 0.2091 | 0.6 |
| 58 | 4.62 | 9.6 | 0.445 | 0.2221 | 0.6 |
| 59 | 4.72 | 9.6 | 0.449 | 0.2124 | 0.7 |
| 60 | 4.78 | 9.6 | 0.505 | 0.1940 | 0.8 |
| 61 | 4.86 | 9.5 | 0.486 | 0.1756 | 0.9 |
| 62 | 4.92 | 9.5 | 0.464 | 0.1813 | 0.8 |
| 63 | 5.00 | 9.5 | 0.467 | 0.1662 | 0.9 |
| 64 | 5.09 | 9.5 | 0.433 | 0.1828 | 0.8 |
| 65 | 5.21 | 9.5 | 0.440 | 0.1671 | 0.8 |
| 66 | 5.30 | 9.5 | 0.470 | 0.1729 | 0.8 |
| 67 | 5.38 | 9.4 | 0.320 | 0.1805 | 0.4 |
| 68 | 5.47 | 9.4 | 0.377 | 0.1565 | 0.5 |
| 69 | 5.54 | 9.4 | 0.417 | 0.1595 | 0.7 |
| 70 | 5.61 | 9.4 | 0.317 | 0.1610 | 0.4 |
| 71 | 5.68 | 9.4 | 0.355 | 0.1635 | 0.5 |
| 72 | 5.76 | 9.4 | 0.234 | 0.1671 | 0.2 |
| 73 | 5.85 | 9.3 | 0.297 | 0.1712 | 0.3 |
| 74 | 5.94 | 9.3 | 0.379 | 0.1700 | 0.5 |
| 75 | 6.02 | 9.3 | 0.363 | 0.1689 | 0.5 |
| 76 | 6.11 | 9.3 | 0.359 | 0.1641 | 0.5 |
| 77 | 6.18 | 9.3 | 0.389 | 0.1712 | 0.6 |
| 78 | 6.27 | 9.2 | 0.511 | 0.1686 | 0.9 |
| 79 | 6.38 | 9.2 | 0.288 | 0.1784 | 0.3 |
| 80 | 6.45 | 9.2 | 0.285 | 0.1666 | 0.3 |
| 81 | 6.52 | 9.2 | 0.217 | 0.1659 | 0.2 |
| 82 | 6.59 | 9.2 | 0.285 | 0.1538 | 0.3 |
| 83 | 6.66 | 9.1 | 0.203 | 0.1417 | 0.2 |
| 84 | 6.75 | 9.1 | 0.308 | 0.1356 | 0.4 |
| 85 | 6.83 | 9.1 | 0.366 | 0.1374 | 0.6 |
| 86 | 6.92 | 9.1 | 0.308 | 0.1506 | 0.4 |
| 87 | 7.01 | 9.0 | 0.329 | 0.1419 | 0.5 |
| 88 | 7.12 | 9.0 | 0.214 | 0.1739 | 0.1 |
| 89 | 7.19 | 9.0 | 0.130 | 0.1524 | 0.1 |
| 90 | 7.28 | 9.0 | 0.172 | 0.1627 | 0.1 |
| 91 | 7.34 | 9.0 | 0.160 | 0.1729 | 0.1 |
| 92 | 7.40 | 8.9 | 0.170 | 0.1783 | 0.1 |
| 93 | 7.47 | 8.9 | 0.230 | 0.1829 | 0.2 |
| 94 | 7.54 | 8.9 | 0.226 | 0.1719 | 0.2 |
| 95 | 7.59 | 8.9 | 0.266 | 0.1700 | 0.2 |
| 96 | 7.69 | 8.9 | 0.287 | 0.1669 | 0.3 |
| 97 | 7.81 | 8.8 | 0.194 | 0.1962 | 0.1 |
| 98 | 7.93 | 8.8 | 0.144 | 0.1879 | 0.1 |
| 99 | 7.98 | 8.8 | 0.077 | 0.2405 | 0.0 |
| 100 | 8.06 | 8.8 | 0.110 | 0.1836 | 0.0 |
| 101 | 8.13 | 8.7 | 0.263 | 0.1577 | 0.3 |
| 102 | 8.22 | 8.7 | 0.204 | 0.1516 | 0.2 |
| 103 | 8.28 | 8.7 | 0.196 | 0.1564 | 0.1 |
| 104 | 8.41 | 8.6 | 0.219 | 0.1320 | 0.2 |
| 105 | 8.73 | 8.5 | 0.138 | 0.2190 | 0.0 |
| 106 | 8.77 | 8.5 | 0.151 | 0.1925 | 0.1 |
| 107 | 8.90 | 8.5 | 0.239 | 0.2368 | 0.1 |
| 108 | 8.96 | 8.5 | 0.262 | 0.2025 | 0.2 |
| 109 | 9.08 | 8.4 | 0.334 | 0.2231 | 0.3 |
| 110 | 9.20 | 8.4 | 0.177 | 0.1844 | 0.1 |
| 111 | 9.30 | 8.4 | 0.163 | 0.1998 | 0.1 |
| 112 | 9.36 | 8.4 | 0.165 | 0.2116 | 0.1 |
| 113 | 9.41 | 8.3 | 0.243 | 0.1971 | 0.2 |
| 114 | 9.50 | 8.3 | 0.234 | 0.2169 | 0.2 |
| 115 | 9.58 | 8.3 | 0.278 | 0.2566 | 0.2 |
| 116 | 9.68 | 8.2 | 0.356 | 0.2209 | 0.3 |
| 117 | 9.79 | 8.2 | 0.310 | 0.2135 | 0.3 |
| 118 | 9.88 | 8.2 | 0.279 | 0.1928 | 0.2 |
| 119 | 9.97 | 8.2 | 0.413 | 0.2035 | 0.5 |
| 120 | 10.07 | 8.1 | 0.326 | 0.2340 | 0.2 |
| 121 | 10.67 | 7.9 | 0.197 | 0.2434 | 0.1 |
| 122 | 10.79 | 7.9 | 0.197 | 0.2114 | 0.1 |
| 123 | 10.88 | 7.8 | 0.224 | 0.2031 | 0.2 |
| 124 | 10.98 | 7.8 | 0.299 | 0.2085 | 0.2 |
| 125 | 11.36 | 7.7 | 0.055 | 0.3128 | 0.0 |
| 126 | 11.48 | 7.6 | 0.061 | 0.2879 | 0.0 |
| 127 | 11.57 | 7.6 | 0.104 | 0.2191 | 0.0 |
| 128 | 11.68 | 7.6 | 0.092 | 0.2396 | 0.0 |
| 129 | 11.95 | 7.5 | 0.264 | 0.2119 | 0.2 |
| 130 | 12.04 | 7.4 | 0.281 | 0.2341 | 0.2 |
| 131 | 12.24 | 7.4 | 0.620 | 0.1708 | 1.0 |
| 132 | 12.28 | 7.3 | 0.589 | 0.1931 | 0.8 |
| 133 | 12.60 | 7.2 | 0.724 | 0.1463 | 1.6 |
| 134 | 12.74 | 7.2 | 0.586 | 0.1189 | 1.5 |
| 135 | 12.88 | 7.1 | 0.295 | 0.1433 | 0.3 |
| 136 | 13.06 | 7.1 | 0.318 | 0.1337 | 0.4 |
| 137 | 13.87 | 6.8 | 0.082 | 0.4967 | 0.0 |
| 138 | 13.90 | 6.8 | 0.099 | 0.4298 | 0.0 |
| 139 | 14.07 | 6.7 | 0.074 | 0.4605 | 0.0 |
| 140 | 14.34 | 6.6 | 0.085 | 0.5285 | 0.0 |
| 141 | 14.57 | 6.5 | 0.041 | the rule fails | 0.0 |
| 142 | 14.60 | 6.5 | 0.048 | 0.4718 | 0.0 |
| 143 | 14.67 | 6.5 | 0.010 | the rule fails | 0.0 |
| 144 | 14.72 | 6.4 | 0.047 | the rule fails | 0.0 |
| 145 | 14.79 | 6.4 | 0.152 | 0.2741 | 0.0 |
| 146 | 14.83 | 6.4 | 0.174 | 0.2076 | 0.1 |
| 147 | 14.98 | 6.3 | 0.172 | 0.2386 | 0.1 |
| 148 | 15.08 | 6.3 | 0.311 | 0.1986 | 0.2 |
| 149 | 15.66 | 6.1 | 0.147 | 0.3011 | 0.0 |
| 150 | 15.78 | 6.1 | 0.205 | 0.2195 | 0.1 |
| 151 | 15.82 | 6.0 | 0.208 | 0.1822 | 0.1 |
| 152 | 15.86 | 6.0 | 0.254 | 0.1648 | 0.2 |
| 153 | 15.95 | 6.0 | 0.238 | 0.1747 | 0.2 |
| 154 | 16.05 | 6.0 | 0.231 | 0.1715 | 0.1 |
| 155 | 16.09 | 5.9 | 0.201 | 0.2219 | 0.1 |
| 156 | 16.15 | 5.9 | 0.246 | 0.1645 | 0.1 |
| 157 | 16.48 | 5.8 | 0.303 | 0.1819 | 0.2 |
| 158 | 16.56 | 5.8 | 0.305 | 0.1828 | 0.2 |
| 159 | 16.62 | 5.7 | 0.267 | 0.1898 | 0.1 |
| 160 | 16.69 | 5.7 | 0.203 | 0.1777 | 0.1 |
| 161 | 16.77 | 5.7 | 0.188 | 0.2049 | 0.1 |
| 162 | 16.81 | 5.7 | 0.104 | 0.2602 | 0.0 |
| 163 | 16.91 | 5.6 | 0.088 | 0.3483 | 0.0 |
| 164 | 17.00 | 5.6 | 0.139 | 0.2465 | 0.0 |
| 165 | 17.17 | 5.5 | 0.128 | 0.3592 | 0.0 |
| 166 | 17.28 | 5.5 | 0.253 | 0.2249 | 0.1 |
| 167 | 17.37 | 5.5 | 0.308 | 0.2009 | 0.2 |
| 168 | 17.48 | 5.4 | 0.460 | 0.1732 | 0.4 |
| 169 | 17.99 | 5.2 | 0.329 | 0.1979 | 0.2 |
| 170 | 18.06 | 5.2 | 0.325 | 0.2122 | 0.2 |
| 171 | 18.23 | 5.2 | 0.440 | 0.1774 | 0.4 |
| 172 | 18.35 | 5.1 | 0.575 | 0.1587 | 0.7 |
| 173 | 20.00 | 4.6 | 0.049 | the rule fails | 0.0 |
| 174 | 20.12 | 4.5 | 0.036 | the rule fails | 0.0 |
| 175 | 20.16 | 4.5 | 0.063 | 1.1324 | 0.0 |
| 176 | 20.23 | 4.5 | 0.024 | the rule fails | 0.0 |
| 177 | 32.84 | 1.5 | 0.324 | 0.7004 | 0.0 |
| 178 | 33.41 | 1.4 | 0.357 | 0.2542 | 0.0 |
| 179 | 33.57 | 1.4 | 0.641 | 0.1405 | 0.3 |
| 180 | 33.80 | 1.3 | 0.807 | 0.1751 | 0.3 |

The heat capacity comes to 1.48 MJ/(m³ K), and the last column to 0.272 W/(m K). The mean mode moves at 0.34 km/s and has a width of 0.23 THz, against a mean spacing between branches of 34.05/180 = 0.19 THz. Weighted by the particle conductivity, the median speed is 1.63 km/s, the median lifetime 5.1 ps and the median mean free path 8.1 nm.

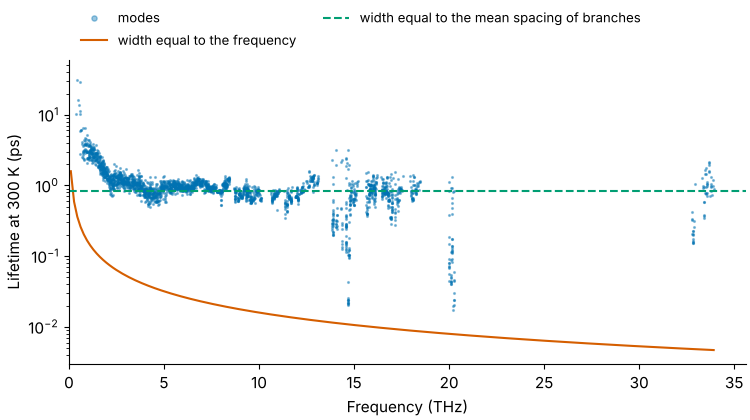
The lifetimes at 300 K of 2,500 modes of F3, picked at random from the mesh's distinct wave vectors. Modes below the dashed line overlap their neighbours, as do some above it where branches crowd. Below the solid line a mode would hardly oscillate, and none of those drawn lies there. The short lifetimes in flat branches from 14.6 THz up are probably artefacts of the rule for isotopes, which fails there.

#### The conductivity

Conductivities are in W/(m K). x, y and z are the Cartesian axes in which the conventional cell's unit vectors are a = (1.000, 0.000, 0.000), b = (0.145, 0.989, 0.000), c = (0.308, 0.196, 0.931).

| T (K) | xx | yy | zz | yz | xz | xy | Mean as particles | Mean between branches | Mean in total | Width ÷ frequency, capped at 100%, mean by heat capacity |
| --- | --- | --- | --- | --- | --- | --- | --- | --- | --- | --- |
| 50 | 1.658 | 2.210 | 1.639 | −0.313 | −0.081 | 0.421 | 1.775 | 0.061 | 1.836 | 0.6% |
| 100 | 0.871 | 1.155 | 0.887 | −0.168 | −0.019 | 0.244 | 0.805 | 0.166 | 0.971 | 1.3% |
| 150 | 0.691 | 0.905 | 0.711 | −0.135 | −0.007 | 0.206 | 0.533 | 0.236 | 0.769 | 1.8% |
| 200 | 0.618 | 0.798 | 0.637 | −0.121 | −0.002 | 0.192 | 0.402 | 0.282 | 0.684 | 2.2% |
| 300 | 0.554 | 0.700 | 0.573 | −0.107 | 0.003 | 0.178 | 0.272 | 0.337 | 0.609 | 3.1% |
| 400 | 0.526 | 0.655 | 0.546 | −0.100 | 0.006 | 0.170 | 0.207 | 0.369 | 0.576 | 4.0% |
| 500 | 0.511 | 0.630 | 0.531 | −0.096 | 0.008 | 0.163 | 0.168 | 0.390 | 0.558 | 4.8% |
| 600 | 0.503 | 0.615 | 0.523 | −0.093 | 0.009 | 0.158 | 0.141 | 0.406 | 0.547 | 5.7% |
| 750 | 0.497 | 0.601 | 0.517 | −0.090 | 0.010 | 0.151 | 0.114 | 0.424 | 0.538 | 7.1% |
| 900 | 0.494 | 0.593 | 0.514 | −0.089 | 0.011 | 0.144 | 0.096 | 0.438 | 0.534 | 8.5% |

At 300 K the principal values are 0.408, 0.571 and 0.848, and the terms between branches give 55% of the mean. From 300 to 600 K the mean goes as T to the power −0.16, where particles with a classical heat capacity would give −1. The value at 50 K hangs on few modes, and is the least sure.

With the heat capacity C, the mean conductivity gives the diffusivity κ/C, which sets how fast a change of temperature spreads, and the effusivity √(κC), which sets how much heat a surface takes up.

| T (K) | κ (W/(m K)) | C (MJ/(m³ K)) | Diffusivity (mm²/s) | Effusivity (W √s/(m² K)) |
| --- | --- | --- | --- | --- |
| 100 | 0.971 | 0.784 | 1.24 | 870 |
| 300 | 0.609 | 1.48 | 0.411 | 950 |
| 600 | 0.547 | 1.70 | 0.321 | 960 |

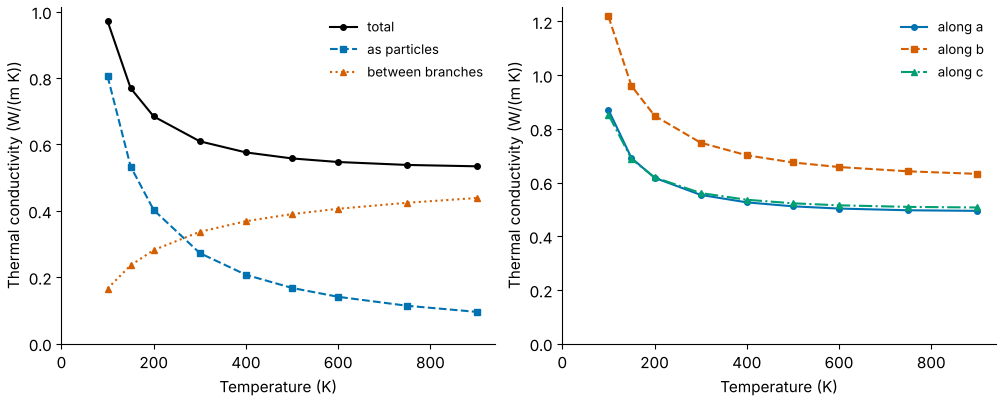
The lattice's thermal conductivity of F3, from the first run (on a mesh, with Lorentzian lines), as the mean over directions with its two parts (left), and in total along the conventional cell's axes (right).

#### Which phonons carry it

| Frequency (THz) | Particle conductivity at 300 K (mW/(m K)) |
| --- | --- |
| 0.00 to 1.70 | 209.6 |
| 1.70 to 3.41 | 20.9 |
| 3.41 to 5.11 | 14.5 |
| 5.11 to 6.81 | 9.7 |
| 6.81 to 8.51 | 3.6 |
| 8.51 to 10.22 | 2.9 |
| 10.22 to 11.92 | 0.6 |
| 11.92 to 13.62 | 5.9 |
| 13.62 to 15.32 | 0.4 |
| 15.32 to 17.03 | 1.6 |
| 17.03 to 18.73 | 2.1 |
| 18.73 to 20.43 | 0.0 |
| 20.43 to 22.13 | 0.0 |
| 22.13 to 23.84 | 0.0 |
| 23.84 to 25.54 | 0.0 |
| 25.54 to 27.24 | 0.0 |
| 27.24 to 28.94 | 0.0 |
| 28.94 to 30.65 | 0.0 |
| 30.65 to 32.35 | 0.0 |
| 32.35 to 34.05 | 0.7 |

| Mean free path up to (nm) | Share of the particle conductivity |
| --- | --- |
| 0.12 | 0.2% |
| 0.24 | 1.8% |
| 0.48 | 8.8% |
| 0.96 | 20.1% |
| 1.9 | 28.0% |
| 3.9 | 37.3% |
| 7.7 | 48.9% |
| 15 | 56.3% |
| 31 | 78.5% |
| 62 | 81.6% |

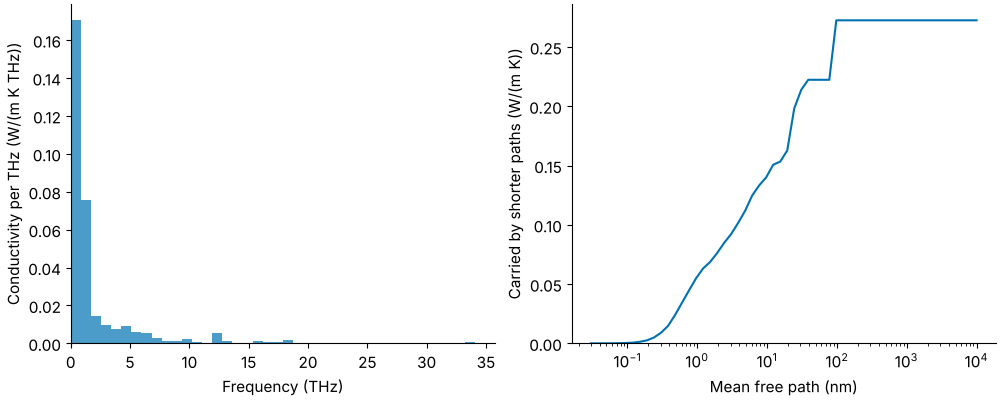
Which phonons of F3 carry the particle part of the conductivity at 300 K, by frequency (left) and accumulated over mean free path (right). Half of it comes from under 0.8 THz, and half from paths shorter than 8.1 nm.

Walls a distance L apart add a rate of about v/L to each mode. This is the mean conductivity with them, taking the terms between branches as unchanged, beside that of an isotopically pure crystal.

| T (K) | Large crystal | L = 10 nm | L = 30 nm | L = 100 nm | L = 1,000 nm | No isotopes |
| --- | --- | --- | --- | --- | --- | --- |
| 100 | 0.971 | 0.422 | 0.553 | 0.707 | 0.914 | 0.974 |
| 300 | 0.609 | 0.484 | 0.528 | 0.568 | 0.603 | 0.614 |
| 600 | 0.547 | 0.499 | 0.519 | 0.535 | 0.545 | 0.551 |

#### Convergence

At 300 K, as means over directions in W/(m K):

| Run | Wave vectors | Range of the constants (Å) | As particles | Between branches | Total |
| --- | --- | --- | --- | --- | --- |
| Main | 60 | 6.05 | 0.272 | 0.337 | 0.609 |
| Coarser mesh | 27 | 6.05 | 0.203 | 0.334 | 0.536 |
| Coarser mesh and shorter range | 27 | 4.96 | 0.207 | 0.333 | 0.540 |

The bar below also uses the test against r²SCAN+rVV10 that was made for the thermal expansion, in which the potential's harmonic forces were 1.02 times DFT's, and its anharmonic ones 1.02 times.

The runs' differences give an error bar on the mean at 300 K. Where the finer mesh gives more, what a mesh misses is taken to go as its spacing. The particle part goes as the harmonic constants to the power 3.5, over the square of the cubic ones, and the coherence roughly as the root of the harmonic ones. Scaling each set to match DFT's forces gives the last two rows.

| Source | Arithmetic | Change (W/(m K)) |
| --- | --- | --- |
| Mesh, carried on to an endless one | (0.609 − 0.536)/(∛(60/27) − 1) | 0.239 |
| Range of the constants | 0.540 − 0.536 | 0.004 |
| The potential against DFT, in the particle part | 0.272 × (1.02²/1.02^3.5 − 1) | −0.008 |
| The potential against DFT, in the coherence | 0.337 × (1/√1.02 − 1) | −0.003 |

The root of the sum of their squares is 0.239 W/(m K).

A finite mesh misses the longest sound waves, and relaxation times treat collisions that keep the crystal momentum as if they resisted the flow. Both tend to make the value too low, and leaving out four-phonon scattering and defects makes it too high.

### The polymorph's values

At 300 K the mean is 0.61 ± 0.24 W/(m K). That bar is the mean's alone, and covers the mesh and the range of the third-order constants, and the potential's difference from DFT. It doesn't cover the harmonic supercell's size, four-phonon scattering, the shift of frequencies with temperature or defects, which may matter more.

At 300 K F3 conducts 0.554, 0.748 and 0.561 W/(m K) along its conventional axes a, b and c. Half of its particle part comes from mean free paths under 8.1 nm, and grains of 30 nm would bring the mean down to 0.528 W/(m K).

In F3 a coarser mesh changes the value at 300 K by −12%, so it isn't converged to better than that. The potential has no spins, so magnetic order, its heat capacity and its coupling to the lattice are left out. For Mn in F3 43% of the rms force isn't harmonic at 600 K, so that element's motion is rough from there. No separate long-range electric term is added to the phonons, so the splitting of longitudinal from transverse optical modes is missing at Γ and rough near it. The values are for a perfect crystal, and assume that the phase survives at each temperature.



## Inelastic neutron scattering of polymorph F3

The phonons here are calculated in the learned interatomic potential that was used for the structure search.

A neutron that creates a phonon loses that phonon's energy, so the scattering at each momentum transfer Q maps the spectrum. For one mode of angular frequency ω and eigenvector e, the strength is |Σ b·exp(−Q·U·Q/2)·(Q·e)/√m|²·(n + 1)·ħ/(2ω). Σ runs over the primitive cell's N atoms, b is the natural element's coherent scattering length in pymatgen's table, U the atom's mean square displacement, m its mass and n the mode's occupation. The dynamical matrix is taken at Q with the atoms' positions in its phases, so e already holds the phase factor through which the atoms interfere. S(Q, E) is the sum of the strengths in an energy bin, averaged over the directions of Q, and divided by N and by the bin's width. Modes under 0.1 THz are left out.

Polymorph F3's values are those of ordering F3-1 (P1, 60 atoms) alone. It stands for 100% of the weight at 300 K, which is its own and that of any other orderings that weren't calculated and are assigned to it. It is periodic, so disorder among the sites isn't included.

### Polymorph F3

The phonons are the learned potential's, from a supercell of 1800 atoms. In each of 40 shells of Q, 0.25 1/Å thick, 100 vectors were drawn at random. The table gives S(Q, E) in thousandths of fm² per meV and atom, averaged over ranges of Q in 1/Å. Empty rows are skipped. Below the optical modes the scattering comes from few of the vectors, and is the least sure. Warming fills the low modes, but its thermal factor also weakens every one-phonon line, so the warm spectrum can lie under the cold one at high energies.

| Energy (meV) | 20 K, Q 0 to 2 | 20 K, Q 2 to 4 | 20 K, Q 4 to 6 | 20 K, Q 6 to 8 | 20 K, Q 8 to 10 | 300 K, Q 2 to 10 |
| --- | --- | --- | --- | --- | --- | --- |
| 0.0 to 2.6 | 0.8 | 4.7 | 29.8 | 36.2 | 38.4 | 125.3 |
| 2.6 to 5.2 | 4.3 | 27.5 | 72.6 | 135.8 | 181.1 | 245.3 |
| 5.2 to 7.8 | 3.5 | 20.3 | 51.6 | 95.5 | 137.1 | 121.8 |
| 7.8 to 10.5 | 2.5 | 14.5 | 38.1 | 71.4 | 100.2 | 68.7 |
| 10.5 to 13.1 | 1.8 | 10.3 | 26.8 | 49.9 | 67.3 | 40.0 |
| 13.1 to 15.7 | 1.3 | 8.8 | 21.9 | 39.5 | 55.5 | 28.3 |
| 15.7 to 18.3 | 1.0 | 7.3 | 17.0 | 32.2 | 47.4 | 21.3 |
| 18.3 to 20.9 | 0.7 | 6.1 | 14.7 | 27.5 | 40.3 | 17.3 |
| 20.9 to 23.5 | 0.6 | 5.2 | 12.7 | 23.2 | 33.9 | 13.5 |
| 23.5 to 26.1 | 0.4 | 4.7 | 11.3 | 20.0 | 30.1 | 11.0 |
| 26.1 to 28.8 | 0.5 | 4.7 | 12.2 | 20.6 | 30.0 | 10.1 |
| 28.8 to 31.4 | 0.6 | 6.2 | 14.4 | 24.7 | 37.9 | 11.4 |
| 31.4 to 34.0 | 0.4 | 4.0 | 10.2 | 17.0 | 27.1 | 8.0 |
| 34.0 to 36.6 | 0.2 | 2.5 | 6.6 | 11.2 | 16.7 | 4.6 |
| 36.6 to 39.2 | 0.4 | 4.5 | 10.8 | 18.8 | 26.7 | 7.0 |
| 39.2 to 41.8 | 0.5 | 4.4 | 10.3 | 17.3 | 24.0 | 6.2 |
| 41.8 to 44.5 | 0.1 | 0.5 | 1.1 | 1.8 | 2.8 | 0.8 |
| 44.5 to 47.1 | 0.2 | 1.5 | 3.2 | 5.7 | 8.8 | 2.3 |
| 47.1 to 49.7 | 0.2 | 1.4 | 3.3 | 5.8 | 8.7 | 2.3 |
| 49.7 to 52.3 | 0.1 | 0.8 | 2.4 | 3.5 | 5.9 | 1.6 |
| 52.3 to 54.9 | 0.2 | 0.7 | 2.6 | 3.5 | 6.1 | 1.6 |
| 54.9 to 57.5 | 0.1 | 0.3 | 1.0 | 1.3 | 2.1 | 0.5 |
| 57.5 to 60.1 | 0.1 | 0.4 | 1.2 | 1.7 | 2.8 | 0.6 |
| 60.1 to 62.8 | 0.4 | 1.6 | 5.4 | 8.0 | 12.1 | 3.2 |
| 62.8 to 65.4 | 0.1 | 0.6 | 1.7 | 2.8 | 4.8 | 1.3 |
| 65.4 to 68.0 | 0.3 | 1.6 | 4.9 | 7.9 | 11.7 | 3.4 |
| 68.0 to 70.6 | 0.5 | 2.0 | 6.3 | 10.0 | 14.8 | 4.4 |
| 70.6 to 73.2 | 0.2 | 0.9 | 3.1 | 5.0 | 7.3 | 2.0 |
| 73.2 to 75.8 | 0.2 | 0.9 | 2.6 | 4.0 | 6.4 | 1.8 |
| 75.8 to 78.4 | 0.0 | 0.1 | 0.5 | 0.6 | 1.3 | 0.3 |
| 81.1 to 83.7 | 0.2 | 1.1 | 2.8 | 5.1 | 7.6 | 2.1 |
| 83.7 to 86.3 | 0.0 | 0.2 | 0.4 | 0.8 | 1.1 | 0.3 |
| 133.4 to 136.0 | 0.1 | 0.5 | 0.9 | 2.3 | 2.9 | 0.7 |
| 136.0 to 138.6 | 0.1 | 0.8 | 1.5 | 3.6 | 4.5 | 1.1 |
| 138.6 to 141.2 | 0.1 | 1.1 | 1.9 | 4.5 | 5.2 | 1.4 |

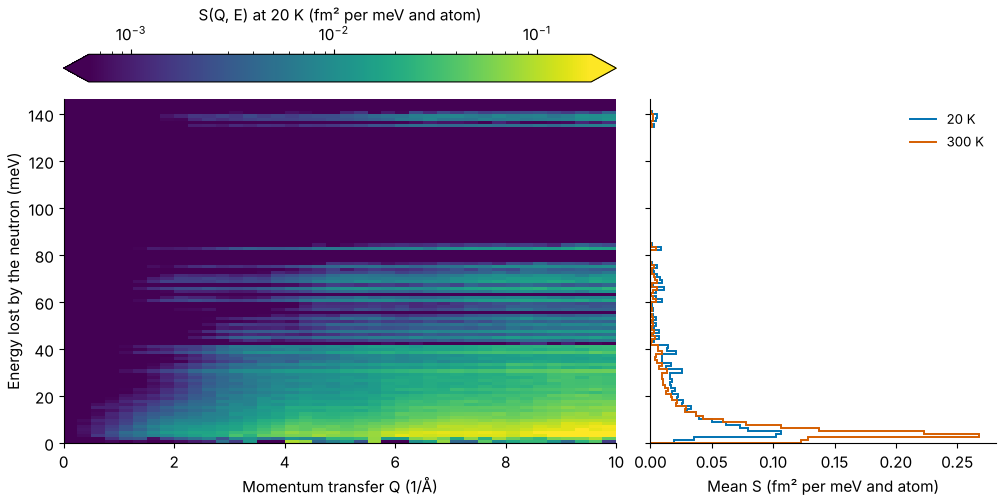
The coherent one-phonon scattering by a powder of F3 at 20 K (left, on a logarithmic scale), and its mean over Q from 2 to 10 1/Å at two temperatures (right). The speckle comes from sampling 100 vectors in each shell of Q.

These are the peaks of the mean spectrum at 20 K. A peak is a bin, 1.31 meV wide, that stands over three combined standard errors above the dip between it and any higher one. The search starts after the first bin that lies wholly above 0.1 THz, and at most the ten highest are listed.

| Energy (meV) | THz | S (fm² per meV and atom) | Standard error of S over ten batches of directions |
| --- | --- | --- | --- |
| 4.6 | 1.11 | 0.1061 | ±0.0014 |
| 15.0 | 3.64 | 0.0327 | ±0.0005 |
| 22.9 | 5.53 | 0.0203 | ±0.0004 |
| 26.8 | 6.48 | 0.0176 | ±0.0003 |
| 30.7 | 7.43 | 0.0254 | ±0.0004 |
| 33.3 | 8.06 | 0.0166 | ±0.0002 |
| 38.6 | 9.33 | 0.0211 | ±0.0003 |
| 41.2 | 9.96 | 0.0145 | ±0.0002 |
| 66.0 | 15.97 | 0.0110 | ±0.0002 |
| 68.6 | 16.60 | 0.0092 | ±0.0002 |

### Limits

As a test, six supercells were drawn from the harmonic phonons' own distribution of displacements, with zero-point motion. This is the rms force that the harmonic constants miss in them, as a share of the whole, at the first of 100, 300 and 600 K where it passes 40%. The test's supercell is smaller than the phonons', and has harmonic constants of its own. A large share need not shift an element's mean frequency much.

| T (K) | All atoms of F3 | O | Si | S | Mn |
| --- | --- | --- | --- | --- | --- |
| 600 | 36% | 32% | 32% | 40% | 43% |

The bars cover the sampling alone. Incoherent scattering, absorption, scattering by several phonons and the modes' widths are left out, as is which Q and E an instrument can reach. For Mn in F3 43% of the rms force isn't harmonic at 600 K, so that element's motion is rough from there. No separate long-range electric term is added to the phonons, so the splitting of longitudinal from transverse optical modes is missing at Γ and rough near it. The potential has no spins, and magnetic scattering is left out.

## Powder patterns and thermal motion of polymorph F3

DFT here is VASP in r²SCAN+rVV10.

The phonons here are calculated in the learned interatomic potential that was used for the structure search.

A powder pattern is how a laboratory would recognise the phase. The lines' places follow from the cell by Bragg's law, λ = 2d sin θ, and their strengths from the structure factor F = Σ f·exp(−2π² g·U·g)·exp(2πi g·r), summed over the atoms. Here g is the reciprocal vector of length 1/d, r an atom's place, U its tensor of mean square displacements, and f its scattering strength. For X-rays f starts at the atomic number and falls with sin θ/λ, and for neutrons it's a fixed length, which doesn't grow with the atomic number. Both come from standard tables for neutral, natural atoms. The wavelength is set to λ = 1.5406 Å (copper Kα₁) throughout.

Polymorph F3's values are those of ordering F3-1 (P1, 60 atoms) alone. It stands for 100% of the weight at 300 K, which is its own and that of any other orderings that weren't calculated and are assigned to it. It is periodic, so disorder among the sites isn't included.

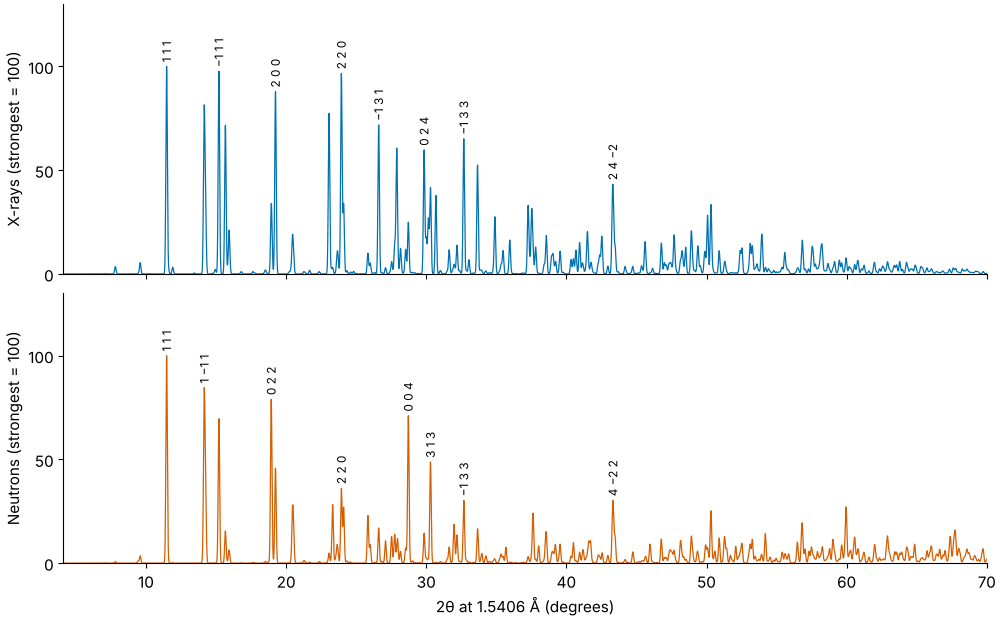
The calculated powder pattern of F3, for X-rays (top) and neutrons (bottom). Lines are given a full width of 0.12°, and some strong peaks are labelled, in the conventional cell of F3, by the reflection that adds the most at their top.

### Polymorph F3

DFT's static cell, in P1, has a = 9.628, b = 11.673 and c = 13.258 Å, with α = 76.4°, β = 72.2° and γ = 81.8°. The thermal strain comes from the learned potential's phonons in twelve strained cells. To first order it is the elastic compliance times Σ E·γ/V, where E is a mode's energy with its zero-point part, γ its Grüneisen tensor and V the volume. At 300 K that gives 0.71%, −0.08% and 0.38% along a, b and c. The cell then has a = 9.697, b = 11.664 and c = 13.309 Å, with α = 76.4°, β = 72.5° and γ = 81.9°, which is 1.2% larger in volume. The fractional coordinates are left as DFT's.

#### Thermal motion

An atom of mass m has U = Σ E·e·e*/(m·ω²), averaged over the mesh's wave vectors and summed over the branches, where E is a mode's energy with its zero-point part and e the atom's part of its eigenvector. These come from the learned potential's harmonic phonons, on a mesh of 8×6×6. A finite mesh misses a little of the longest waves' motion. At 300 K the distinct sites have the following, in Å², with B = 8π²U for the mean.

| Element and Wyckoff letter | x | y | z | Least U | Middle | Greatest | Mean U | B |
| --- | --- | --- | --- | --- | --- | --- | --- | --- |
| O a | 0.2629 | 0.6227 | 0.6303 | 0.0115 | 0.0354 | 0.0423 | 0.0298 | 2.35 |
| O a | 0.7162 | 0.1460 | 0.6514 | 0.0115 | 0.0342 | 0.0489 | 0.0315 | 2.49 |
| O a | 0.2624 | 0.1242 | 0.1129 | 0.0114 | 0.0341 | 0.0375 | 0.0277 | 2.19 |
| O a | 0.7061 | 0.6492 | 0.1446 | 0.0107 | 0.0375 | 0.0524 | 0.0335 | 2.65 |
| Si a | 0.2918 | 0.9265 | 0.7635 | 0.0131 | 0.0142 | 0.0173 | 0.0149 | 1.17 |
| Si a | 0.1705 | 0.0178 | 0.1966 | 0.0119 | 0.0176 | 0.0216 | 0.0170 | 1.34 |
| Si a | 0.3288 | 0.7513 | 0.5876 | 0.0121 | 0.0150 | 0.0220 | 0.0164 | 1.29 |
| Si a | 0.8108 | 0.9394 | 0.2691 | 0.0133 | 0.0135 | 0.0193 | 0.0154 | 1.22 |
| Si a | 0.6360 | 0.0278 | 0.7191 | 0.0120 | 0.0175 | 0.0205 | 0.0167 | 1.32 |
| Si a | 0.8151 | 0.2583 | 0.6004 | 0.0107 | 0.0150 | 0.0207 | 0.0155 | 1.22 |
| Si a | 0.2861 | 0.4227 | 0.2613 | 0.0129 | 0.0134 | 0.0171 | 0.0145 | 1.14 |
| Si a | 0.1684 | 0.5147 | 0.7065 | 0.0117 | 0.0171 | 0.0201 | 0.0163 | 1.29 |
| Si a | 0.3362 | 0.2495 | 0.0837 | 0.0118 | 0.0134 | 0.0209 | 0.0154 | 1.21 |
| Si a | 0.8098 | 0.4394 | 0.7630 | 0.0131 | 0.0150 | 0.0180 | 0.0154 | 1.21 |
| Si a | 0.6404 | 0.5242 | 0.2081 | 0.0112 | 0.0185 | 0.0246 | 0.0181 | 1.43 |
| Si a | 0.8041 | 0.7629 | 0.1030 | 0.0105 | 0.0156 | 0.0241 | 0.0167 | 1.32 |
| S a | 0.6758 | 0.8945 | 0.1856 | 0.0164 | 0.0203 | 0.0344 | 0.0237 | 1.87 |
| S a | 0.1439 | 0.0294 | 0.8672 | 0.0117 | 0.0144 | 0.0580 | 0.0281 | 2.22 |
| S a | 0.3282 | 0.9744 | 0.3762 | 0.0171 | 0.0212 | 0.0425 | 0.0269 | 2.13 |
| S a | 0.5455 | 0.7195 | 0.5981 | 0.0169 | 0.0191 | 0.0258 | 0.0206 | 1.63 |
| S a | 0.3349 | 0.7915 | 0.4186 | 0.0149 | 0.0248 | 0.0605 | 0.0334 | 2.64 |
| S a | 0.1194 | 0.0323 | 0.3622 | 0.0172 | 0.0254 | 0.0375 | 0.0267 | 2.11 |
| S a | 0.9761 | 0.0389 | 0.1426 | 0.0136 | 0.0173 | 0.0251 | 0.0187 | 1.47 |
| S a | 0.8767 | 0.7999 | 0.3810 | 0.0133 | 0.0165 | 0.0510 | 0.0270 | 2.13 |
| S a | 0.2865 | 0.8568 | 0.1636 | 0.0162 | 0.0183 | 0.0212 | 0.0186 | 1.47 |
| S a | 0.1806 | 0.8796 | 0.6643 | 0.0151 | 0.0206 | 0.0359 | 0.0239 | 1.89 |
| S a | 0.6796 | 0.0526 | 0.3699 | 0.0121 | 0.0143 | 0.0662 | 0.0309 | 2.44 |
| S a | 0.7787 | 0.9970 | 0.9018 | 0.0162 | 0.0213 | 0.0435 | 0.0270 | 2.13 |
| S a | 0.0310 | 0.2068 | 0.6058 | 0.0160 | 0.0176 | 0.0224 | 0.0187 | 1.47 |
| S a | 0.8453 | 0.3014 | 0.4288 | 0.0153 | 0.0212 | 0.0430 | 0.0265 | 2.09 |
| S a | 0.5654 | 0.0249 | 0.8888 | 0.0172 | 0.0275 | 0.0396 | 0.0281 | 2.22 |
| S a | 0.4561 | 0.0393 | 0.6500 | 0.0135 | 0.0169 | 0.0237 | 0.0180 | 1.42 |
| S a | 0.3445 | 0.2783 | 0.3728 | 0.0128 | 0.0165 | 0.0247 | 0.0180 | 1.42 |
| S a | 0.7744 | 0.8777 | 0.6792 | 0.0157 | 0.0189 | 0.0233 | 0.0193 | 1.52 |
| S a | 0.6870 | 0.4025 | 0.6670 | 0.0149 | 0.0195 | 0.0471 | 0.0272 | 2.15 |
| S a | 0.1345 | 0.5251 | 0.3634 | 0.0116 | 0.0145 | 0.0610 | 0.0290 | 2.29 |
| S a | 0.3243 | 0.4877 | 0.8831 | 0.0155 | 0.0218 | 0.0384 | 0.0252 | 1.99 |
| S a | 0.5432 | 0.2092 | 0.1116 | 0.0166 | 0.0186 | 0.0218 | 0.0190 | 1.50 |
| S a | 0.3744 | 0.3073 | 0.9100 | 0.0134 | 0.0224 | 0.0735 | 0.0364 | 2.88 |
| S a | 0.1089 | 0.5198 | 0.8741 | 0.0162 | 0.0249 | 0.0408 | 0.0273 | 2.16 |
| S a | 0.9815 | 0.5396 | 0.6438 | 0.0137 | 0.0172 | 0.0229 | 0.0179 | 1.42 |
| S a | 0.8650 | 0.2924 | 0.8738 | 0.0134 | 0.0168 | 0.0477 | 0.0260 | 2.05 |
| S a | 0.2871 | 0.3564 | 0.6683 | 0.0149 | 0.0171 | 0.0206 | 0.0175 | 1.38 |
| S a | 0.1790 | 0.3731 | 0.1611 | 0.0138 | 0.0194 | 0.0326 | 0.0220 | 1.73 |
| S a | 0.6815 | 0.5510 | 0.8667 | 0.0121 | 0.0145 | 0.0552 | 0.0273 | 2.15 |
| S a | 0.6263 | 0.3372 | 0.4362 | 0.0137 | 0.0224 | 0.0271 | 0.0211 | 1.66 |
| S a | 0.0184 | 0.7047 | 0.1129 | 0.0187 | 0.0205 | 0.0249 | 0.0213 | 1.68 |
| S a | 0.8289 | 0.8168 | 0.9306 | 0.0158 | 0.0228 | 0.0741 | 0.0375 | 2.96 |
| S a | 0.5867 | 0.5171 | 0.3804 | 0.0161 | 0.0245 | 0.0484 | 0.0297 | 2.34 |
| S a | 0.4542 | 0.5319 | 0.1460 | 0.0134 | 0.0177 | 0.0245 | 0.0185 | 1.46 |
| S a | 0.3555 | 0.7829 | 0.8738 | 0.0129 | 0.0173 | 0.0379 | 0.0227 | 1.79 |
| S a | 0.7835 | 0.3802 | 0.1631 | 0.0166 | 0.0207 | 0.0220 | 0.0198 | 1.56 |
| Mn a | 0.1753 | 0.3792 | 0.5190 | 0.0125 | 0.0210 | 0.0279 | 0.0205 | 1.62 |
| Mn a | 0.0949 | 0.2223 | 0.7685 | 0.0127 | 0.0195 | 0.0278 | 0.0200 | 1.58 |
| Mn a | 0.6807 | 0.8938 | 0.5236 | 0.0129 | 0.0209 | 0.0339 | 0.0226 | 1.78 |
| Mn a | 0.5977 | 0.2395 | 0.2774 | 0.0128 | 0.0197 | 0.0237 | 0.0187 | 1.48 |
| Mn a | 0.1655 | 0.8719 | 0.0207 | 0.0126 | 0.0247 | 0.0298 | 0.0223 | 1.76 |
| Mn a | 0.0965 | 0.7225 | 0.2704 | 0.0128 | 0.0193 | 0.0325 | 0.0215 | 1.70 |
| Mn a | 0.6700 | 0.3838 | 0.0187 | 0.0133 | 0.0234 | 0.0322 | 0.0230 | 1.81 |
| Mn a | 0.5931 | 0.7294 | 0.7674 | 0.0130 | 0.0202 | 0.0332 | 0.0222 | 1.75 |

| T (K) | Mean U of O | Mean U of Si | Mean U of S | Mean U of Mn |
| --- | --- | --- | --- | --- |
| 0 | 0.0051 | 0.0026 | 0.0037 | 0.0030 |
| 100 | 0.0117 | 0.0062 | 0.0090 | 0.0077 |
| 200 | 0.0210 | 0.0110 | 0.0166 | 0.0144 |
| 300 | 0.0306 | 0.0160 | 0.0244 | 0.0213 |
| 400 | 0.0404 | 0.0211 | 0.0323 | 0.0283 |
| 600 | 0.0601 | 0.0314 | 0.0483 | 0.0423 |
| 900 | 0.0899 | 0.0469 | 0.0722 | 0.0634 |

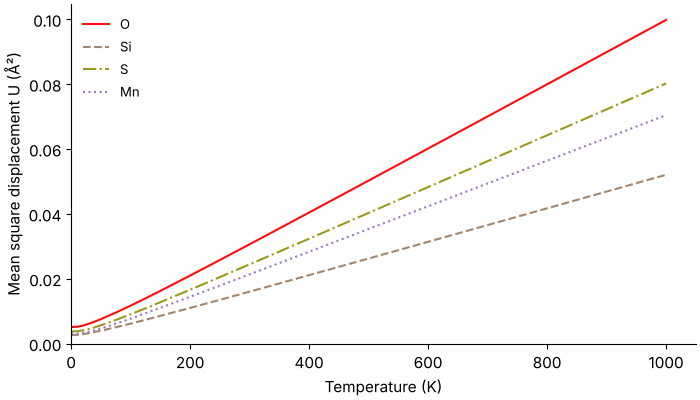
The harmonic mean square displacement along one direction in F3, averaged over directions and over each element's atoms. What remains at 0 K is zero-point motion.

#### The strongest X-ray line, worked through

For 1 1 1, d = 7.7067 Å, so 2θ = 11.47° and sin θ/λ = 0.0649 per Å. Each element's sum is over its atoms in the calculated cell of 60, and holds their phases and thermal factors.

| Element | f (electrons) | Sum, real part | Imaginary part |
| --- | --- | --- | --- |
| O | 7.67 | −3.964 | −0.181 |
| Si | 13.09 | −0.916 | −0.918 |
| S | 15.16 | 0.613 | −1.902 |
| Mn | 23.85 | 6.787 | 4.026 |

Adding f times each sum gives |F| = 139.5 electrons. The line's strength is |F|² times the number of equivalent reflections, 2, times the Lorentz and polarisation factor (1 + cos²2θ)/(sin²θ·cos θ) = 197.2. Neutrons have the same form without the factor 1 + cos²2θ.

#### Lines

From 2θ = 3.1° to 70°, 342 distinct reflections reach 1% of the strongest for X-rays or for neutrons. These are the 150 strongest. Reflections that overlap are listed apart.

| h k l | d (Å) | 2θ (°) | Equivalents | X-ray F (electrons) | X-ray strength (strongest = 100) | Neutron F (fm) | Neutron strength (strongest = 100) |
| --- | --- | --- | --- | --- | --- | --- | --- |
| 1 0 0 | 9.2188 | 9.59 | 2 | 27.2 | 5.5 | 8.9 | 3.5 |
| 1 1 1 | 7.7067 | 11.47 | 2 | 139.5 | 100.0 | 56.4 | 100.0 |
| 1 −1 1 | 6.2535 | 14.15 | 2 | 149.8 | 75.3 | 60.9 | 77.1 |
| 0 0 2 | 6.2114 | 14.25 | 2 | 98.8 | 32.3 | 43.0 | 37.8 |
| −1 1 1 | 5.8223 | 15.21 | 2 | 183.6 | 97.7 | 62.1 | 69.6 |
| 0 2 0 | 5.6519 | 15.67 | 2 | 162.0 | 71.6 | 30.2 | 15.5 |
| 1 1 −1 | 5.5570 | 15.94 | 2 | 88.9 | 20.8 | 19.5 | 6.2 |
| 0 2 2 | 4.6826 | 18.94 | 2 | 121.9 | 27.5 | 81.0 | 77.0 |
| 2 1 1 | 4.6724 | 18.98 | 2 | 67.3 | 8.3 | 14.1 | 2.3 |
| 2 0 0 | 4.6094 | 19.24 | 2 | 221.1 | 87.4 | 63.4 | 45.7 |
| 1 1 3 | 4.3384 | 20.45 | 2 | 101.6 | 16.3 | 46.7 | 22.0 |
| 2 0 2 | 4.3229 | 20.53 | 2 | 64.1 | 6.4 | 36.8 | 13.6 |
| 2 2 2 | 3.8534 | 23.06 | 2 | 251.1 | 77.5 | 24.6 | 4.8 |
| 0 2 −2 | 3.8113 | 23.32 | 2 | 49.7 | 3.0 | 60.0 | 28.1 |
| 1 3 1 | 3.7606 | 23.64 | 2 | 78.8 | 7.2 | 32.0 | 7.8 |
| 2 1 −1 | 3.7506 | 23.70 | 2 | 68.2 | 5.4 | 11.4 | 1.0 |
| 2 2 0 | 3.7134 | 23.94 | 2 | 285.6 | 92.6 | 68.1 | 34.5 |
| 1 −1 3 | 3.6890 | 24.11 | 2 | 172.2 | 33.2 | 60.4 | 26.7 |
| 2 −2 0 | 3.4458 | 25.84 | 2 | 100.0 | 9.7 | 59.2 | 22.5 |
| −1 1 3 | 3.4246 | 26.00 | 2 | 72.5 | 5.0 | 36.9 | 8.7 |
| −1 3 1 | 3.3478 | 26.61 | 2 | 280.9 | 71.8 | 52.8 | 16.9 |
| 2 0 −2 | 3.2887 | 27.09 | 2 | 58.6 | 3.0 | 42.8 | 10.8 |
| 1 3 3 | 3.2378 | 27.53 | 2 | 82.3 | 5.7 | 47.4 | 12.8 |
| 1 −3 1 | 3.2122 | 27.75 | 2 | 119.7 | 11.9 | 47.6 | 12.7 |
| 1 3 −1 | 3.1964 | 27.89 | 2 | 258.1 | 54.8 | 18.0 | 1.8 |
| 3 1 1 | 3.1894 | 27.95 | 2 | 98.9 | 8.0 | 43.9 | 10.6 |
| 1 1 −3 | 3.1660 | 28.16 | 2 | 122.3 | 12.1 | 32.2 | 5.7 |
| 2 −2 2 | 3.1268 | 28.52 | 2 | 118.5 | 11.0 | 34.6 | 6.4 |
| 0 0 4 | 3.1057 | 28.72 | 2 | 178.7 | 24.7 | 116.2 | 70.9 |
| 0 2 4 | 2.9914 | 29.84 | 2 | 204.9 | 29.9 | 31.7 | 4.9 |
| 2 0 4 | 2.9908 | 29.85 | 2 | 195.9 | 27.3 | 42.2 | 8.7 |
| 3 −1 1 | 2.9762 | 30.00 | 2 | 153.8 | 16.7 | 21.7 | 2.3 |
| 2 2 4 | 2.9616 | 30.15 | 2 | 190.3 | 25.2 | 16.8 | 1.4 |
| 3 1 3 | 2.9472 | 30.30 | 2 | 244.7 | 41.3 | 101.3 | 48.7 |
| −2 2 2 | 2.9111 | 30.69 | 2 | 236.1 | 37.4 | 8.1 | 0.3 |
| 0 4 0 | 2.8260 | 31.64 | 2 | 135.7 | 11.6 | 41.9 | 7.7 |
| 0 4 2 | 2.7962 | 31.98 | 2 | 80.7 | 4.0 | 65.2 | 18.2 |
| 2 2 −2 | 2.7785 | 32.19 | 2 | 151.2 | 13.8 | 56.6 | 13.6 |
| 3 1 −1 | 2.7387 | 32.67 | 2 | 157.6 | 14.6 | 32.4 | 4.3 |
| −1 3 3 | 2.7382 | 32.68 | 2 | 289.2 | 49.0 | 76.0 | 23.8 |
| −3 1 1 | 2.7087 | 33.04 | 2 | 107.5 | 6.6 | 9.6 | 0.4 |
| 1 1 5 | 2.6606 | 33.66 | 2 | 305.4 | 51.3 | 39.2 | 6.0 |
| 3 −1 3 | 2.6600 | 33.67 | 2 | 47.4 | 1.2 | 52.1 | 10.6 |
| 3 3 3 | 2.5689 | 34.90 | 2 | 230.3 | 26.9 | 19.4 | 1.4 |
| 1 −3 3 | 2.5283 | 35.48 | 2 | 144.7 | 10.3 | 28.4 | 2.9 |
| 0 2 −4 | 2.5140 | 35.68 | 2 | 16.7 | 0.1 | 46.8 | 7.7 |
| 2 4 0 | 2.4955 | 35.96 | 2 | 183.8 | 16.1 | 6.5 | 0.1 |
| 1 3 5 | 2.4119 | 37.25 | 2 | 172.4 | 13.1 | 17.7 | 1.0 |
| 2 −2 4 | 2.4099 | 37.28 | 2 | 219.2 | 21.1 | 25.9 | 2.2 |
| 1 −1 5 | 2.4026 | 37.40 | 2 | 106.6 | 5.0 | 11.7 | 0.4 |
| 0 4 −2 | 2.3948 | 37.53 | 2 | 260.2 | 29.3 | 32.9 | 3.4 |
| 4 0 2 | 2.3888 | 37.62 | 2 | 143.0 | 8.8 | 85.0 | 23.0 |
| 1 3 −3 | 2.3777 | 37.81 | 2 | 173.6 | 12.8 | 24.0 | 1.8 |
| 2 4 4 | 2.3646 | 38.02 | 2 | 28.7 | 0.3 | 50.8 | 8.1 |
| 4 2 2 | 2.3362 | 38.50 | 2 | 25.8 | 0.3 | 45.6 | 6.4 |
| 3 1 5 | 2.3326 | 38.57 | 2 | 200.2 | 16.3 | 56.1 | 9.6 |
| 1 5 1 | 2.3113 | 38.94 | 2 | 127.6 | 6.5 | 25.8 | 2.0 |
| 4 0 0 | 2.3047 | 39.05 | 2 | 140.9 | 7.9 | 31.7 | 3.0 |
| −1 1 5 | 2.2770 | 39.55 | 2 | 119.3 | 5.5 | 44.3 | 5.7 |
| 3 3 −1 | 2.2764 | 39.56 | 2 | 116.4 | 5.2 | 33.6 | 3.3 |
| 1 5 3 | 2.2347 | 40.33 | 2 | 135.7 | 6.8 | 34.3 | 3.3 |
| −3 3 1 | 2.2257 | 40.50 | 2 | 138.3 | 7.0 | 59.0 | 9.7 |
| −2 2 4 | 2.2161 | 40.68 | 2 | 176.6 | 11.3 | 18.9 | 1.0 |
| −2 4 2 | 2.2025 | 40.94 | 2 | 205.2 | 15.0 | 43.8 | 5.2 |
| 3 3 5 | 2.1896 | 41.19 | 2 | 86.1 | 2.6 | 45.0 | 5.5 |
| −3 1 3 | 2.1742 | 41.50 | 2 | 196.8 | 13.4 | 4.8 | 0.1 |
| −1 5 1 | 2.1741 | 41.50 | 2 | 134.9 | 6.3 | 36.1 | 3.5 |
| 2 2 6 | 2.1692 | 41.60 | 2 | 72.9 | 1.8 | 58.1 | 9.0 |
| 2 −4 2 | 2.1634 | 41.72 | 2 | 47.6 | 0.8 | 57.2 | 8.6 |
| 3 1 −3 | 2.1311 | 42.38 | 2 | 160.7 | 8.5 | 32.3 | 2.7 |
| 3 −1 5 | 2.1243 | 42.52 | 2 | 211.9 | 14.7 | 12.2 | 0.4 |
| 2 4 −2 | 2.0887 | 43.28 | 2 | 281.8 | 25.0 | 61.1 | 9.3 |
| −1 3 5 | 2.0880 | 43.30 | 2 | 62.7 | 1.2 | 52.3 | 6.8 |
| 0 2 6 | 2.0864 | 43.33 | 2 | 206.7 | 13.4 | 44.4 | 4.9 |
| 4 −2 2 | 2.0858 | 43.35 | 2 | 136.9 | 5.9 | 67.8 | 11.4 |
| 3 −3 3 | 2.0845 | 43.37 | 2 | 152.4 | 7.3 | 36.2 | 3.2 |
| 4 −2 0 | 2.0794 | 43.49 | 2 | 182.3 | 10.4 | 59.4 | 8.6 |
| −1 5 3 | 2.0241 | 44.74 | 2 | 107.5 | 3.4 | 47.5 | 5.3 |
| 4 0 −2 | 1.9876 | 45.61 | 2 | 224.3 | 14.1 | 25.4 | 1.5 |
| 3 5 1 | 1.9727 | 45.97 | 2 | 39.5 | 0.4 | 62.6 | 8.7 |
| −3 3 3 | 1.9408 | 46.77 | 2 | 146.0 | 5.6 | 65.1 | 9.2 |
| 2 4 6 | 1.9399 | 46.79 | 2 | 142.9 | 5.4 | 17.7 | 0.7 |
| 1 −3 5 | 1.9324 | 46.99 | 2 | 137.4 | 4.9 | 31.8 | 2.2 |
| 0 4 −4 | 1.9057 | 47.68 | 2 | 266.5 | 18.0 | 52.1 | 5.7 |
| 4 −2 4 | 1.8889 | 48.14 | 2 | 141.4 | 5.0 | 63.9 | 8.4 |
| 0 6 0 | 1.8840 | 48.27 | 2 | 195.5 | 9.4 | 21.8 | 1.0 |
| 4 2 −2 | 1.8753 | 48.51 | 2 | 214.0 | 11.2 | 9.9 | 0.2 |
| 0 4 6 | 1.8608 | 48.91 | 2 | 264.7 | 16.8 | 75.4 | 11.4 |
| 4 2 6 | 1.8587 | 48.97 | 2 | 158.2 | 6.0 | 32.2 | 2.1 |
| 2 −2 6 | 1.8445 | 49.37 | 2 | 200.1 | 9.4 | 26.4 | 1.4 |
| 0 2 −6 | 1.8275 | 49.86 | 2 | 197.3 | 8.9 | 16.0 | 0.5 |
| 1 3 7 | 1.8250 | 49.93 | 2 | 130.9 | 3.9 | 61.7 | 7.4 |
| 5 3 3 | 1.8203 | 50.07 | 2 | 348.5 | 27.5 | 54.9 | 5.8 |
| 3 1 7 | 1.8129 | 50.29 | 2 | 206.1 | 9.5 | 71.0 | 9.7 |
| 4 0 6 | 1.8116 | 50.33 | 2 | 334.5 | 25.1 | 93.5 | 16.7 |
| 1 3 −5 | 1.8027 | 50.59 | 2 | 32.6 | 0.2 | 54.8 | 5.7 |
| 2 6 0 | 1.7924 | 50.90 | 2 | 216.8 | 10.3 | 78.4 | 11.5 |
| 3 5 −1 | 1.7811 | 51.25 | 2 | 67.3 | 1.0 | 52.6 | 5.1 |
| 0 6 4 | 1.7797 | 51.29 | 2 | 126.6 | 3.4 | 61.9 | 7.1 |
| 3 3 7 | 1.7749 | 51.44 | 2 | 49.9 | 0.5 | 58.0 | 6.2 |
| 1 −1 7 | 1.7546 | 52.08 | 2 | 48.9 | 0.5 | 65.7 | 7.8 |
| 5 1 −1 | 1.7450 | 52.39 | 2 | 182.9 | 6.8 | 13.2 | 0.3 |
| −3 5 1 | 1.7406 | 52.53 | 2 | 210.9 | 9.0 | 61.2 | 6.7 |
| 4 −4 0 | 1.7229 | 53.12 | 2 | 242.5 | 11.7 | 60.8 | 6.5 |
| −3 1 5 | 1.7185 | 53.26 | 2 | 210.3 | 8.7 | 68.3 | 8.1 |
| 2 −6 0 | 1.6992 | 53.92 | 2 | 250.0 | 12.0 | 44.0 | 3.3 |
| 4 −4 2 | 1.6974 | 53.98 | 2 | 234.5 | 10.5 | 29.0 | 1.4 |
| 2 4 −4 | 1.6911 | 54.20 | 2 | 78.9 | 1.2 | 88.5 | 13.3 |
| 1 7 1 | 1.6523 | 55.58 | 2 | 227.9 | 9.3 | 38.3 | 2.4 |
| 5 −3 1 | 1.6278 | 56.49 | 2 | 58.6 | 0.6 | 61.0 | 5.9 |
| −3 3 5 | 1.6202 | 56.78 | 2 | 83.8 | 1.2 | 68.1 | 7.3 |
| 2 6 6 | 1.6189 | 56.82 | 2 | 213.9 | 7.8 | 71.8 | 8.1 |
| 2 −6 2 | 1.6061 | 57.32 | 2 | 40.7 | 0.3 | 56.4 | 4.9 |
| −4 2 4 | 1.6021 | 57.48 | 2 | 67.0 | 0.7 | 62.4 | 6.0 |
| 1 1 −7 | 1.6012 | 57.51 | 2 | 229.6 | 8.7 | 17.1 | 0.5 |
| 5 5 3 | 1.5912 | 57.91 | 2 | 119.2 | 2.3 | 57.1 | 5.0 |
| 5 −3 3 | 1.5852 | 58.15 | 2 | 237.1 | 9.1 | 46.3 | 3.3 |
| 2 2 −6 | 1.5830 | 58.24 | 2 | 244.0 | 9.6 | 31.4 | 1.5 |
| 0 2 8 | 1.5820 | 58.27 | 2 | 148.5 | 3.5 | 65.1 | 6.4 |
| 2 4 8 | 1.5724 | 58.67 | 2 | 173.4 | 4.8 | 42.1 | 2.7 |
| −2 4 6 | 1.5694 | 58.79 | 2 | 108.3 | 1.8 | 67.2 | 6.7 |
| −5 3 1 | 1.5643 | 59.00 | 2 | 94.5 | 1.4 | 72.6 | 7.8 |
| 0 6 6 | 1.5609 | 59.14 | 2 | 170.0 | 4.5 | 48.0 | 3.4 |
| 0 0 8 | 1.5528 | 59.48 | 2 | 193.5 | 5.7 | 27.6 | 1.1 |
| 1 7 −1 | 1.5492 | 59.63 | 2 | 170.5 | 4.4 | 72.1 | 7.6 |
| 4 2 8 | 1.5425 | 59.92 | 2 | 99.3 | 1.5 | 73.0 | 7.7 |
| 5 5 1 | 1.5415 | 59.96 | 2 | 151.5 | 3.5 | 108.9 | 17.2 |
| 1 −5 5 | 1.5339 | 60.29 | 2 | 61.9 | 0.6 | 56.9 | 4.7 |
| 5 3 7 | 1.5272 | 60.58 | 2 | 105.1 | 1.6 | 75.4 | 8.1 |
| 1 −3 7 | 1.5232 | 60.76 | 2 | 175.9 | 4.5 | 37.4 | 2.0 |
| −5 1 3 | 1.5216 | 60.83 | 2 | 158.4 | 3.7 | 62.6 | 5.5 |
| 6 2 0 | 1.5121 | 61.25 | 2 | 163.5 | 3.8 | 56.1 | 4.4 |
| 4 0 8 | 1.4954 | 62.01 | 2 | 31.6 | 0.1 | 58.1 | 4.6 |
| 6 4 2 | 1.4777 | 62.84 | 2 | 94.1 | 1.2 | 62.1 | 5.2 |
| 1 5 −5 | 1.4759 | 62.92 | 2 | 193.1 | 5.0 | 89.4 | 10.8 |
| 3 −3 7 | 1.4653 | 63.43 | 2 | 147.9 | 2.9 | 62.1 | 5.1 |
| 5 −3 5 | 1.4580 | 63.78 | 2 | 198.3 | 5.2 | 54.3 | 3.9 |
| 5 −1 7 | 1.4483 | 64.26 | 2 | 145.7 | 2.7 | 68.2 | 6.1 |
| 3 3 9 | 1.4461 | 64.37 | 2 | 137.4 | 2.4 | 60.4 | 4.8 |
| 2 8 2 | 1.4366 | 64.85 | 2 | 92.9 | 1.1 | 76.0 | 7.5 |
| 2 8 4 | 1.4194 | 65.73 | 2 | 140.9 | 2.4 | 64.9 | 5.3 |
| 2 6 8 | 1.4021 | 66.65 | 2 | 33.7 | 0.1 | 65.0 | 5.2 |
| 6 4 0 | 1.3952 | 67.02 | 2 | 4.2 | 0.0 | 65.1 | 5.2 |
| 4 4 −4 | 1.3893 | 67.35 | 2 | 98.4 | 1.1 | 62.5 | 4.8 |
| 1 7 −3 | 1.3882 | 67.41 | 2 | 52.7 | 0.3 | 85.9 | 9.0 |
| 2 4 −6 | 1.3841 | 67.63 | 2 | 59.4 | 0.4 | 73.3 | 6.5 |
| 4 −4 6 | 1.3827 | 67.71 | 2 | 66.6 | 0.5 | 63.4 | 4.9 |
| 2 6 −4 | 1.3820 | 67.75 | 2 | 91.6 | 1.0 | 76.5 | 7.1 |
| 4 −6 2 | 1.3776 | 68.00 | 2 | 59.9 | 0.4 | 65.5 | 5.2 |
| 5 7 3 | 1.3475 | 69.73 | 2 | 74.1 | 0.6 | 64.6 | 4.9 |

### Limits

As a test, six supercells were drawn from the harmonic phonons' own distribution of displacements, with zero-point motion. This is the rms force that the harmonic constants miss in them, as a share of the whole, at the first of 100, 300 and 600 K where it passes 40%. The test's supercell is smaller than the phonons', and has harmonic constants of its own. A large share need not shift an element's mean frequency much.

| T (K) | All atoms of F3 | O | Si | S | Mn |
| --- | --- | --- | --- | --- | --- |
| 600 | 36% | 32% | 32% | 40% | 43% |

Texture, absorption, anomalous scattering and diffuse scattering are left out. Each ordering is periodic, so lines that come only from its order would be weaker, broader or absent in a disordered sample. The neutron pattern is the nuclei's alone, with no magnetic lines. For Mn in F3 43% of the rms force isn't harmonic at 600 K, so that element's motion is rough from there. No separate long-range electric term is added to the phonons, so the splitting of longitudinal from transverse optical modes is missing at Γ and rough near it. Fluorescence from Mn would raise the background at this wavelength (copper Kα₁).

## Local structure and the atoms' vibrations of polymorph F3

The phonons here are calculated in the learned interatomic potential that was used for the structure search.

Total scattering and X-ray absorption fine structure see distances between atoms, blurred by vibration. Neighbours tend to move together, so the blur is less than their separate motions would give. For two atoms joined by the unit vector d, the mean square relative displacement is σ² = d·U₁·d + d·U₂·d − 2⟨(d·u₁)(d·u₂)⟩, where U is an atom's own mean square displacement and the last term is summed over all the phonons with their phases.

Polymorph F3's values are those of ordering F3-1 (P1, 60 atoms) alone. It stands for 100% of the weight at 300 K, which is its own and that of any other orderings that weren't calculated and are assigned to it. It is periodic, so disorder among the sites isn't included.

### Polymorph F3

The phonons are the learned potential's, from a supercell of 1800 atoms and a mesh of 8×6×6 wave vectors. Distances are those of its static structure, with no thermal expansion.

#### Near contacts

Each row is a set of contacts that symmetry makes equal, in the first shell of its two elements. Two elements are listed if their shortest distance is within 1.25 times the larger of their nearest-neighbour distances. A shell ends at the widest gap in their distances that begins within 1.35 times the shortest. σ² is in Å². The last column is the share of the two atoms' separate motion at 300 K that their moving together removes.

| Pair | Length (Å) | In the primitive cell | σ² at 20 K | σ² at 100 K | σ² at 200 K | σ² at 300 K | σ² at 450 K | σ² at 600 K | Correlation |
| --- | --- | --- | --- | --- | --- | --- | --- | --- | --- |
| Si–O | 1.605 | 1 | 0.0017 | 0.0017 | 0.0017 | 0.0018 | 0.0019 | 0.0022 | 93% |
| Si–O | 1.608 | 1 | 0.0017 | 0.0017 | 0.0017 | 0.0018 | 0.0020 | 0.0022 | 94% |
| Si–O | 1.609 | 1 | 0.0017 | 0.0017 | 0.0017 | 0.0018 | 0.0020 | 0.0022 | 93% |
| Si–O | 1.613 | 1 | 0.0017 | 0.0017 | 0.0018 | 0.0018 | 0.0020 | 0.0023 | 94% |
| Si–O | 1.616 | 1 | 0.0017 | 0.0017 | 0.0018 | 0.0018 | 0.0020 | 0.0023 | 92% |
| Si–O | 1.617 | 1 | 0.0017 | 0.0017 | 0.0018 | 0.0018 | 0.0020 | 0.0023 | 92% |
| Si–O | 1.622 | 1 | 0.0018 | 0.0018 | 0.0018 | 0.0019 | 0.0021 | 0.0024 | 92% |
| Si–O | 1.623 | 1 | 0.0018 | 0.0018 | 0.0018 | 0.0019 | 0.0021 | 0.0024 | 92% |
| Si–S | 2.089 | 1 | 0.0021 | 0.0021 | 0.0022 | 0.0025 | 0.0031 | 0.0038 | 91% |
| Si–S | 2.090 | 1 | 0.0021 | 0.0021 | 0.0022 | 0.0025 | 0.0031 | 0.0038 | 90% |
| Si–S | 2.092 | 1 | 0.0021 | 0.0021 | 0.0022 | 0.0025 | 0.0031 | 0.0038 | 91% |
| Si–S | 2.092 | 1 | 0.0021 | 0.0021 | 0.0022 | 0.0025 | 0.0031 | 0.0038 | 94% |
| Si–S | 2.094 | 1 | 0.0021 | 0.0021 | 0.0022 | 0.0025 | 0.0031 | 0.0039 | 91% |
| Si–S | 2.094 | 1 | 0.0021 | 0.0021 | 0.0022 | 0.0025 | 0.0031 | 0.0038 | 92% |
| Si–S | 2.102 | 1 | 0.0021 | 0.0021 | 0.0023 | 0.0025 | 0.0032 | 0.0039 | 93% |
| Si–S | 2.103 | 1 | 0.0021 | 0.0021 | 0.0023 | 0.0025 | 0.0032 | 0.0039 | 93% |
| Si–S | 2.103 | 1 | 0.0021 | 0.0021 | 0.0022 | 0.0025 | 0.0031 | 0.0039 | 91% |
| Si–S | 2.104 | 1 | 0.0021 | 0.0021 | 0.0022 | 0.0025 | 0.0031 | 0.0038 | 90% |
| Si–S | 2.106 | 1 | 0.0021 | 0.0021 | 0.0023 | 0.0025 | 0.0032 | 0.0039 | 91% |
| Si–S | 2.107 | 1 | 0.0021 | 0.0021 | 0.0023 | 0.0025 | 0.0032 | 0.0039 | 90% |
| Si–S | 2.107 | 1 | 0.0021 | 0.0021 | 0.0023 | 0.0026 | 0.0032 | 0.0040 | 94% |
| Si–S | 2.108 | 1 | 0.0021 | 0.0021 | 0.0023 | 0.0026 | 0.0032 | 0.0040 | 93% |
| Si–S | 2.108 | 1 | 0.0021 | 0.0021 | 0.0023 | 0.0026 | 0.0032 | 0.0040 | 93% |
| Si–S | 2.109 | 1 | 0.0021 | 0.0021 | 0.0023 | 0.0026 | 0.0032 | 0.0040 | 93% |
| Si–S | 2.118 | 1 | 0.0021 | 0.0022 | 0.0023 | 0.0026 | 0.0033 | 0.0041 | 93% |
| Si–S | 2.123 | 1 | 0.0022 | 0.0022 | 0.0023 | 0.0027 | 0.0034 | 0.0042 | 93% |
| Si–S | 2.124 | 1 | 0.0022 | 0.0022 | 0.0023 | 0.0027 | 0.0034 | 0.0042 | 92% |
| Si–S | 2.126 | 1 | 0.0022 | 0.0022 | 0.0024 | 0.0027 | 0.0034 | 0.0042 | 93% |
| Si–S | 2.126 | 1 | 0.0022 | 0.0022 | 0.0024 | 0.0027 | 0.0034 | 0.0042 | 93% |
| Si–S | 2.127 | 1 | 0.0022 | 0.0022 | 0.0024 | 0.0027 | 0.0034 | 0.0042 | 92% |
| Si–S | 2.127 | 1 | 0.0022 | 0.0022 | 0.0024 | 0.0027 | 0.0034 | 0.0042 | 91% |
| Si–S | 2.128 | 1 | 0.0021 | 0.0022 | 0.0023 | 0.0026 | 0.0033 | 0.0041 | 92% |
| Si–S | 2.130 | 1 | 0.0021 | 0.0022 | 0.0023 | 0.0026 | 0.0033 | 0.0041 | 93% |
| Si–S | 2.133 | 1 | 0.0022 | 0.0022 | 0.0023 | 0.0027 | 0.0033 | 0.0041 | 93% |
| Si–S | 2.133 | 1 | 0.0022 | 0.0022 | 0.0024 | 0.0027 | 0.0035 | 0.0043 | 93% |
| Si–S | 2.145 | 1 | 0.0022 | 0.0022 | 0.0024 | 0.0027 | 0.0035 | 0.0043 | 91% |
| Si–S | 2.157 | 1 | 0.0022 | 0.0023 | 0.0024 | 0.0028 | 0.0036 | 0.0044 | 91% |
| Si–S | 2.158 | 1 | 0.0023 | 0.0024 | 0.0026 | 0.0030 | 0.0038 | 0.0048 | 91% |
| Si–S | 2.158 | 1 | 0.0023 | 0.0023 | 0.0025 | 0.0029 | 0.0036 | 0.0045 | 93% |
| Si–S | 2.159 | 1 | 0.0023 | 0.0024 | 0.0026 | 0.0030 | 0.0038 | 0.0048 | 91% |
| Si–S | 2.159 | 1 | 0.0023 | 0.0024 | 0.0026 | 0.0030 | 0.0039 | 0.0048 | 90% |
| Si–S | 2.162 | 1 | 0.0024 | 0.0024 | 0.0026 | 0.0031 | 0.0039 | 0.0049 | 90% |
| Si–S | 2.164 | 1 | 0.0024 | 0.0024 | 0.0026 | 0.0031 | 0.0040 | 0.0049 | 91% |
| Si–S | 2.164 | 1 | 0.0023 | 0.0023 | 0.0025 | 0.0029 | 0.0036 | 0.0045 | 91% |
| Si–S | 2.165 | 1 | 0.0023 | 0.0023 | 0.0025 | 0.0029 | 0.0036 | 0.0045 | 90% |
| Si–S | 2.168 | 1 | 0.0024 | 0.0024 | 0.0027 | 0.0031 | 0.0040 | 0.0050 | 91% |
| Si–S | 2.169 | 1 | 0.0024 | 0.0024 | 0.0027 | 0.0032 | 0.0041 | 0.0051 | 89% |
| Si–S | 2.175 | 1 | 0.0024 | 0.0025 | 0.0027 | 0.0032 | 0.0042 | 0.0052 | 89% |
| S–S | 2.064 | 1 | 0.0021 | 0.0021 | 0.0023 | 0.0026 | 0.0033 | 0.0041 | 93% |
| S–S | 2.064 | 1 | 0.0022 | 0.0022 | 0.0023 | 0.0027 | 0.0034 | 0.0043 | 95% |
| S–S | 2.065 | 1 | 0.0022 | 0.0022 | 0.0024 | 0.0027 | 0.0034 | 0.0043 | 94% |
| S–S | 2.072 | 1 | 0.0022 | 0.0022 | 0.0024 | 0.0027 | 0.0035 | 0.0044 | 95% |
| S–S | 2.073 | 1 | 0.0022 | 0.0022 | 0.0024 | 0.0027 | 0.0035 | 0.0043 | 95% |
| S–S | 2.076 | 1 | 0.0022 | 0.0022 | 0.0024 | 0.0028 | 0.0035 | 0.0044 | 95% |
| S–S | 2.081 | 1 | 0.0023 | 0.0023 | 0.0024 | 0.0028 | 0.0036 | 0.0045 | 95% |
| S–S | 2.084 | 1 | 0.0023 | 0.0023 | 0.0024 | 0.0028 | 0.0036 | 0.0045 | 95% |
| Mn–S | 2.390 | 1 | 0.0027 | 0.0029 | 0.0037 | 0.0048 | 0.0067 | 0.0086 | 86% |
| Mn–S | 2.396 | 1 | 0.0026 | 0.0028 | 0.0036 | 0.0047 | 0.0065 | 0.0084 | 81% |
| Mn–S | 2.396 | 1 | 0.0027 | 0.0029 | 0.0037 | 0.0048 | 0.0067 | 0.0087 | 87% |
| Mn–S | 2.398 | 1 | 0.0028 | 0.0030 | 0.0038 | 0.0050 | 0.0069 | 0.0090 | 86% |
| Mn–S | 2.404 | 1 | 0.0027 | 0.0029 | 0.0037 | 0.0048 | 0.0067 | 0.0087 | 81% |
| Mn–S | 2.404 | 1 | 0.0027 | 0.0029 | 0.0037 | 0.0048 | 0.0067 | 0.0087 | 81% |
| Mn–S | 2.408 | 1 | 0.0027 | 0.0029 | 0.0038 | 0.0049 | 0.0069 | 0.0089 | 80% |
| Mn–S | 2.422 | 1 | 0.0029 | 0.0031 | 0.0040 | 0.0052 | 0.0073 | 0.0095 | 86% |
| Mn–S | 2.423 | 1 | 0.0028 | 0.0030 | 0.0040 | 0.0052 | 0.0073 | 0.0095 | 82% |
| Mn–S | 2.428 | 1 | 0.0029 | 0.0032 | 0.0041 | 0.0055 | 0.0077 | 0.0100 | 85% |
| Mn–S | 2.430 | 1 | 0.0029 | 0.0032 | 0.0041 | 0.0054 | 0.0076 | 0.0099 | 85% |
| Mn–S | 2.443 | 1 | 0.0029 | 0.0032 | 0.0043 | 0.0058 | 0.0081 | 0.0106 | 80% |
| Mn–S | 2.446 | 1 | 0.0029 | 0.0032 | 0.0043 | 0.0057 | 0.0080 | 0.0104 | 79% |
| Mn–S | 2.448 | 1 | 0.0031 | 0.0033 | 0.0044 | 0.0059 | 0.0083 | 0.0108 | 86% |
| Mn–S | 2.450 | 1 | 0.0029 | 0.0032 | 0.0043 | 0.0057 | 0.0080 | 0.0105 | 80% |
| Mn–S | 2.459 | 1 | 0.0032 | 0.0036 | 0.0049 | 0.0066 | 0.0094 | 0.0123 | 87% |
| Mn–S | 2.459 | 1 | 0.0031 | 0.0033 | 0.0044 | 0.0059 | 0.0083 | 0.0108 | 85% |
| Mn–S | 2.464 | 1 | 0.0031 | 0.0034 | 0.0045 | 0.0060 | 0.0085 | 0.0111 | 85% |
| Mn–S | 2.467 | 1 | 0.0032 | 0.0035 | 0.0047 | 0.0063 | 0.0089 | 0.0116 | 84% |
| Mn–S | 2.469 | 1 | 0.0031 | 0.0034 | 0.0046 | 0.0061 | 0.0086 | 0.0112 | 82% |
| Mn–S | 2.472 | 1 | 0.0032 | 0.0035 | 0.0048 | 0.0064 | 0.0091 | 0.0118 | 86% |
| Mn–S | 2.473 | 1 | 0.0033 | 0.0038 | 0.0053 | 0.0072 | 0.0103 | 0.0135 | 83% |
| Mn–S | 2.477 | 1 | 0.0034 | 0.0039 | 0.0055 | 0.0075 | 0.0107 | 0.0141 | 85% |
| Mn–S | 2.478 | 1 | 0.0032 | 0.0035 | 0.0048 | 0.0064 | 0.0090 | 0.0118 | 83% |
| Mn–S | 2.482 | 1 | 0.0032 | 0.0035 | 0.0048 | 0.0064 | 0.0091 | 0.0119 | 81% |
| Mn–S | 2.492 | 1 | 0.0032 | 0.0036 | 0.0049 | 0.0066 | 0.0094 | 0.0123 | 79% |
| Mn–S | 2.505 | 1 | 0.0034 | 0.0038 | 0.0053 | 0.0072 | 0.0102 | 0.0134 | 81% |
| Mn–S | 2.514 | 1 | 0.0036 | 0.0041 | 0.0059 | 0.0081 | 0.0116 | 0.0153 | 80% |
| Mn–S | 2.548 | 1 | 0.0038 | 0.0046 | 0.0068 | 0.0094 | 0.0136 | 0.0178 | 76% |
| Mn–S | 2.553 | 1 | 0.0039 | 0.0048 | 0.0073 | 0.0102 | 0.0148 | 0.0194 | 76% |
| Mn–S | 2.569 | 1 | 0.0041 | 0.0055 | 0.0087 | 0.0122 | 0.0178 | 0.0235 | 72% |
| Mn–S | 2.569 | 1 | 0.0040 | 0.0053 | 0.0082 | 0.0116 | 0.0168 | 0.0222 | 73% |
| Mn–S | 2.772 | 1 | 0.0054 | 0.0080 | 0.0135 | 0.0195 | 0.0287 | 0.0380 | 53% |
| Mn–S | 2.843 | 1 | 0.0066 | 0.0110 | 0.0193 | 0.0281 | 0.0416 | 0.0553 | 40% |
| Mn–S | 2.871 | 1 | 0.0072 | 0.0128 | 0.0230 | 0.0337 | 0.0500 | 0.0665 | 36% |
| Mn–S | 2.879 | 1 | 0.0073 | 0.0132 | 0.0238 | 0.0348 | 0.0517 | 0.0687 | 33% |
| Mn–S | 2.885 | 1 | 0.0075 | 0.0139 | 0.0250 | 0.0368 | 0.0546 | 0.0725 | 31% |

Where a shell is narrow, a measurement sees its thermal σ² and the static variance of its lengths added together. By kind, and split at any gap of over 0.2 Å, these are:

| Pair | Contacts in the primitive cell | Mean length (Å) | Static variance (Å²) | Thermal σ² at 20 K (Å²) | At 300 K | Range of lengths (Å) | Range of σ² at 300 K |
| --- | --- | --- | --- | --- | --- | --- | --- |
| Si–O | 8 | 1.614 | 0.0000 | 0.0017 | 0.0018 | 1.605 to 1.623 | 0.0018 to 0.0019 |
| Si–S | 40 | 2.128 | 0.0007 | 0.0022 | 0.0027 | 2.089 to 2.175 | 0.0025 to 0.0032 |
| S–S | 8 | 2.072 | 0.0001 | 0.0022 | 0.0027 | 2.064 to 2.084 | 0.0026 to 0.0028 |
| Mn–S from 2.39 Å | 32 | 2.460 | 0.0025 | 0.0031 | 0.0065 | 2.390 to 2.569 | 0.0047 to 0.0122 |
| Mn–S from 2.77 Å | 5 | 2.850 | 0.0017 | 0.0068 | 0.0306 | 2.772 to 2.885 | 0.0195 to 0.0368 |

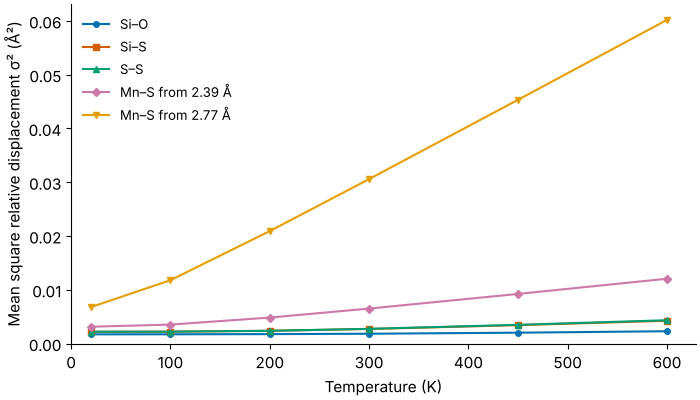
The mean σ² of each kind of near contact in F3. A stiff bond has a small value that rises slowly.

#### Pair distribution

Every pair within 13.5 Å adds a Gaussian of variance σ² at its distance. With ρᵢⱼ(r) the pairs of two elements per Å and per atom, each counted from both of its atoms, ρ the atoms per Å³ and w an element's weight, G(r) = Σ wᵢ·wⱼ·ρᵢⱼ(r)/(⟨w⟩²·r) − 4πr·ρ. Here ρ = 1/22.938. For X-rays w is taken as the atomic number, and for neutrons it is the natural element's scattering length in pymatgen's table. That length is negative for Mn, whose pairs with the other elements give negative peaks. At 300 K, in 1/Å²:

| r (Å) | X-rays | neutrons |
| --- | --- | --- |
| 1.20 | −0.66 | −0.66 |
| 1.30 | −0.71 | −0.71 |
| 1.40 | −0.77 | −0.77 |
| 1.50 | −0.80 | −0.62 |
| 1.60 | −0.26 | 5.09 |
| 1.70 | −0.85 | −0.11 |
| 1.80 | −0.99 | −0.99 |
| 1.90 | −1.04 | −1.03 |
| 2.00 | −0.39 | 0.22 |
| 2.10 | 3.02 | 7.95 |
| 2.20 | 0.45 | 2.58 |
| 2.30 | −0.56 | −1.90 |
| 2.40 | 1.29 | −4.42 |
| 2.50 | 1.01 | −4.21 |
| 2.60 | −0.57 | −2.44 |
| 2.70 | −1.17 | −1.82 |
| 2.80 | −1.25 | −1.45 |
| 2.90 | −1.10 | −0.26 |
| 3.00 | −0.83 | 1.07 |
| 3.10 | −0.53 | 0.69 |
| 3.20 | 0.04 | 0.28 |
| 3.30 | 0.36 | 0.22 |
| 3.40 | 0.60 | 0.70 |
| 3.50 | 0.66 | 0.73 |
| 3.60 | 0.57 | 0.34 |
| 3.70 | 0.51 | −0.33 |
| 3.80 | 0.35 | −0.86 |
| 3.90 | 0.22 | −0.89 |
| 4.00 | 0.14 | −0.73 |
| 4.10 | 0.00 | −0.53 |
| 4.20 | −0.11 | −0.10 |
| 4.30 | −0.08 | 0.53 |
| 4.40 | −0.03 | 0.92 |
| 4.50 | −0.05 | 0.74 |
| 4.60 | −0.14 | 0.17 |
| 4.70 | −0.23 | −0.29 |
| 4.80 | −0.31 | −0.64 |
| 4.90 | −0.39 | −1.07 |
| 5.00 | −0.40 | −1.25 |
| 5.10 | −0.28 | −1.16 |
| 5.20 | −0.12 | −0.87 |
| 5.30 | −0.10 | −0.61 |
| 5.40 | −0.09 | −0.41 |
| 5.50 | 0.01 | −0.23 |
| 5.60 | 0.01 | −0.31 |
| 5.70 | −0.04 | −0.51 |
| 5.80 | −0.03 | −0.47 |
| 5.90 | −0.03 | −0.27 |
| 6.00 | −0.07 | −0.10 |
| 6.10 | −0.11 | −0.05 |
| 6.20 | −0.07 | −0.14 |
| 6.30 | 0.07 | −0.27 |
| 6.40 | 0.21 | −0.36 |
| 6.50 | 0.27 | −0.19 |
| 6.60 | 0.22 | 0.33 |
| 6.70 | 0.18 | 1.01 |
| 6.80 | 0.19 | 1.53 |
| 6.90 | 0.21 | 1.65 |
| 7.00 | 0.15 | 1.27 |
| 7.10 | −0.02 | 0.62 |
| 7.20 | −0.21 | 0.06 |
| 7.30 | −0.33 | −0.23 |
| 7.40 | −0.34 | −0.24 |
| 7.50 | −0.14 | 0.06 |
| 7.60 | 0.24 | 0.61 |
| 7.70 | 0.59 | 0.98 |
| 7.80 | 0.68 | 0.82 |
| 7.90 | 0.57 | 0.40 |
| 8.00 | 0.37 | 0.13 |

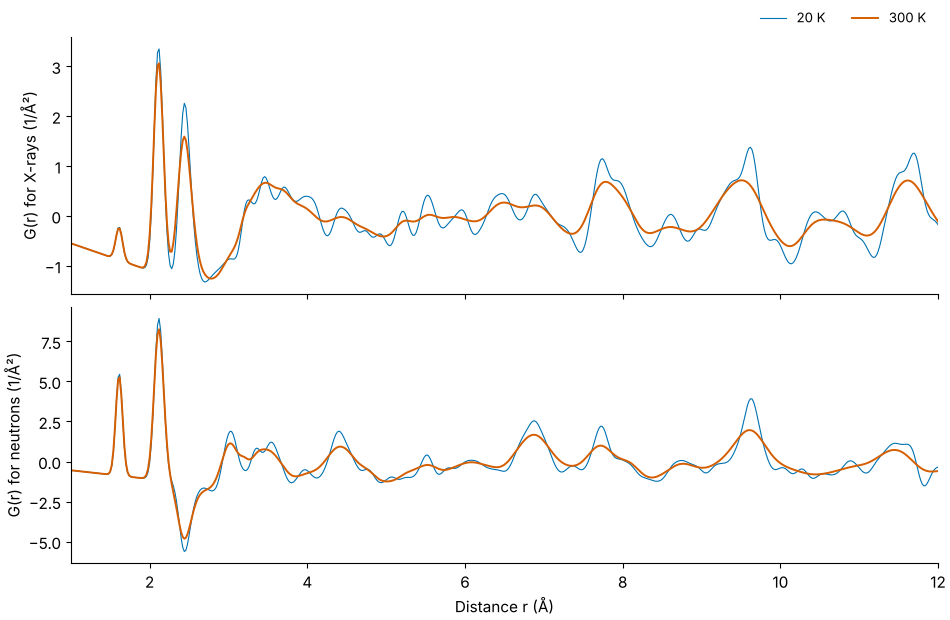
The reduced pair distribution function of F3 at 20 and 300 K, weighted for X-rays and for neutrons. The peaks' widths come from harmonic vibration alone, with no instrument's blur.

#### Kinetic energies and isotopes

An atom's kinetic energy K is half of its share of every mode's energy, and its mean force constant is its mass times its mean square angular frequency. K exceeds the classical 3kT/2 by an amount that, when hot, goes as the force constant over the mass, so among one element's sites the stiffest draws the heavy isotopes most. Modes too soft to count elsewhere are given their classical energy here. For a nominal isotope one unit heavier than the element's mean mass m, whether or not it has one, ln β = (K/kT − 3/2)/(m + 1), to first order in the mass. For the first site below at 300 K that is (60.599/25.852 − 1.5)/(16.00 + 1) = 49.65×10⁻³. Between two phases at equilibrium the difference of their 1000 ln β is the vibrational part of the fractionation, per thousand. In the heaviest elements the nucleus's size matters more.

| Element | Atoms | Nearest neighbour (Å) | K at 20 K (meV) | K at 300 K | K at 600 K | Force constant (N/m) | 1000 ln β at 300 K | At 600 K |
| --- | --- | --- | --- | --- | --- | --- | --- | --- |
| O | 1 | 1.608 | 45.108 | 60.599 | 90.875 | 371 | 49.65 | 15.15 |
| O | 1 | 1.609 | 44.609 | 60.373 | 90.750 | 368 | 49.14 | 15.01 |
| O | 1 | 1.613 | 45.437 | 60.460 | 90.672 | 364 | 49.34 | 14.92 |
| O | 1 | 1.605 | 44.502 | 60.245 | 90.656 | 365 | 48.85 | 14.91 |
| Si | 1 | 2.094 | 37.405 | 52.163 | 84.760 | 330 | 17.80 | 4.79 |
| Si | 1 | 1.613 | 41.695 | 55.384 | 86.767 | 428 | 22.09 | 6.13 |
| Si | 1 | 1.617 | 41.998 | 55.408 | 86.755 | 427 | 22.12 | 6.12 |
| Si | 1 | 2.089 | 37.625 | 52.323 | 84.854 | 334 | 18.01 | 4.85 |
| Si | 1 | 1.609 | 41.700 | 55.371 | 86.762 | 428 | 22.07 | 6.12 |
| Si | 1 | 1.616 | 42.063 | 55.455 | 86.783 | 428 | 22.18 | 6.14 |
| Si | 1 | 2.090 | 37.324 | 52.120 | 84.738 | 329 | 17.74 | 4.78 |
| Si | 1 | 1.608 | 41.884 | 55.507 | 86.846 | 432 | 22.25 | 6.18 |
| Si | 1 | 1.622 | 41.731 | 55.222 | 86.641 | 421 | 21.87 | 6.04 |
| Si | 1 | 2.092 | 37.553 | 52.274 | 84.825 | 333 | 17.95 | 4.83 |
| Si | 1 | 1.605 | 41.853 | 55.489 | 86.844 | 432 | 22.22 | 6.18 |
| Si | 1 | 1.623 | 41.811 | 55.210 | 86.622 | 420 | 21.85 | 6.03 |
| S | 1 | 2.118 | 25.124 | 45.868 | 81.309 | 195 | 8.30 | 2.20 |
| S | 1 | 2.106 | 23.111 | 44.908 | 80.776 | 167 | 7.17 | 1.88 |
| S | 1 | 2.072 | 23.646 | 45.208 | 80.940 | 175 | 7.52 | 1.98 |
| S | 1 | 2.103 | 24.154 | 44.914 | 80.767 | 166 | 7.18 | 1.88 |
| S | 1 | 2.072 | 23.464 | 45.297 | 80.996 | 178 | 7.63 | 2.01 |
| S | 1 | 2.076 | 23.878 | 45.350 | 81.023 | 180 | 7.69 | 2.03 |
| S | 1 | 2.159 | 24.908 | 45.448 | 81.062 | 181 | 7.80 | 2.05 |
| S | 1 | 2.089 | 22.669 | 44.700 | 80.668 | 161 | 6.93 | 1.82 |
| S | 1 | 2.109 | 24.753 | 44.979 | 80.793 | 167 | 7.26 | 1.89 |
| S | 1 | 2.123 | 24.794 | 45.724 | 81.229 | 191 | 8.13 | 2.15 |
| S | 1 | 2.104 | 23.179 | 45.003 | 80.829 | 169 | 7.28 | 1.91 |
| S | 1 | 2.065 | 23.679 | 45.211 | 80.941 | 175 | 7.53 | 1.98 |
| S | 1 | 2.094 | 23.994 | 44.823 | 80.722 | 164 | 7.07 | 1.85 |
| S | 1 | 2.064 | 24.438 | 45.564 | 81.139 | 186 | 7.94 | 2.10 |
| S | 1 | 2.081 | 23.817 | 45.328 | 81.011 | 179 | 7.66 | 2.02 |
| S | 1 | 2.164 | 24.707 | 45.291 | 80.973 | 177 | 7.62 | 2.00 |
| S | 1 | 2.090 | 23.833 | 44.871 | 80.751 | 165 | 7.13 | 1.87 |
| S | 1 | 2.108 | 24.723 | 45.004 | 80.807 | 168 | 7.28 | 1.90 |
| S | 1 | 2.124 | 24.704 | 45.713 | 81.223 | 190 | 8.11 | 2.15 |
| S | 1 | 2.103 | 23.043 | 44.918 | 80.783 | 167 | 7.18 | 1.89 |
| S | 1 | 2.064 | 23.742 | 45.201 | 80.934 | 175 | 7.52 | 1.98 |
| S | 1 | 2.102 | 23.977 | 44.796 | 80.704 | 163 | 7.04 | 1.84 |
| S | 1 | 2.064 | 23.347 | 45.290 | 80.992 | 178 | 7.62 | 2.01 |
| S | 1 | 2.084 | 23.632 | 45.274 | 80.984 | 178 | 7.60 | 2.01 |
| S | 1 | 2.158 | 25.005 | 45.466 | 81.070 | 182 | 7.83 | 2.06 |
| S | 1 | 2.092 | 22.758 | 44.679 | 80.654 | 160 | 6.90 | 1.81 |
| S | 1 | 2.108 | 24.829 | 45.018 | 80.815 | 168 | 7.30 | 1.91 |
| S | 1 | 2.126 | 24.929 | 45.726 | 81.228 | 190 | 8.13 | 2.15 |
| S | 1 | 2.107 | 22.994 | 44.877 | 80.759 | 166 | 7.14 | 1.87 |
| S | 1 | 2.064 | 25.629 | 45.875 | 81.293 | 194 | 8.30 | 2.19 |
| S | 1 | 2.107 | 23.725 | 44.698 | 80.650 | 160 | 6.93 | 1.81 |
| S | 1 | 2.065 | 23.115 | 45.195 | 80.943 | 176 | 7.51 | 1.98 |
| S | 1 | 2.073 | 23.289 | 45.100 | 80.886 | 172 | 7.40 | 1.95 |
| S | 1 | 2.168 | 24.472 | 45.167 | 80.905 | 173 | 7.48 | 1.96 |
| S | 1 | 2.094 | 23.063 | 44.732 | 80.680 | 162 | 6.97 | 1.83 |
| S | 1 | 2.092 | 24.551 | 44.984 | 80.803 | 168 | 7.26 | 1.90 |
| Mn | 1 | 2.450 | 13.957 | 40.967 | 78.672 | 98 | 1.51 | 0.39 |
| Mn | 1 | 2.398 | 15.028 | 41.310 | 78.850 | 114 | 1.75 | 0.45 |
| Mn | 1 | 2.423 | 14.033 | 41.071 | 78.728 | 103 | 1.59 | 0.41 |
| Mn | 1 | 2.408 | 14.850 | 41.166 | 78.774 | 107 | 1.65 | 0.42 |
| Mn | 1 | 2.446 | 13.948 | 40.993 | 78.686 | 99 | 1.53 | 0.39 |
| Mn | 1 | 2.390 | 15.063 | 41.333 | 78.862 | 115 | 1.77 | 0.45 |
| Mn | 1 | 2.422 | 13.931 | 41.033 | 78.708 | 101 | 1.56 | 0.40 |
| Mn | 1 | 2.396 | 15.063 | 41.330 | 78.860 | 114 | 1.76 | 0.45 |

### Limits

As a test, six supercells were drawn from the harmonic phonons' own distribution of displacements, with zero-point motion. This is the rms force that the harmonic constants miss in them, as a share of the whole, at the first of 100, 300 and 600 K where it passes 40%. The test's supercell is smaller than the phonons', and has harmonic constants of its own. A large share need not shift an element's mean frequency much.

| T (K) | All atoms of F3 | O | Si | S | Mn |
| --- | --- | --- | --- | --- | --- |
| 600 | 36% | 32% | 32% | 40% | 43% |

The motion is harmonic, so the peaks are symmetric. These values have no error bar of their own. The potential has no spins, so magnetic order, its heat capacity and its coupling to the lattice are left out. For Mn in F3 43% of the rms force isn't harmonic at 600 K, so that element's motion is rough from there. No separate long-range electric term is added to the phonons, so the splitting of longitudinal from transverse optical modes is missing at Γ and rough near it.
